# Simulated properties of Mg5Zn8Sn5O4F28, polymorph F1 (part 2 of 4)

The nominal charges in Mg5Zn8Sn5O4F28 are Mg +2, Zn +2, Sn +2, O -2 and F -1. A structure search gave the polymorphs and their orderings their names. “The learned potential” is the interatomic potential of that search. PET-MAD and PET-OMat are open learned potentials, and are named wherever they're used. Our DFT code, like VASP, is a plane-wave DFT code. These logs supplement a report on the compound, whose other calculations supply the inputs that aren't derived here.

F1-1, one ordering of polymorph F1, as relaxed in r²SCAN+rVV10 with no U, in fractional coordinates:
P1; a 6.460, b 9.990, c 10.483, α 70.9, β 89.7, γ 84.8
Mg 0.406 0.332 0.203
Mg 0.893 0.339 0.046
Mg 0.447 0.999 0.168
Mg 0.450 0.957 0.889
Mg 0.950 0.001 0.016
Zn 0.935 0.017 0.320
Zn 0.408 0.328 0.883
Zn 0.660 0.649 0.764
Zn 0.670 0.668 0.126
Zn 0.429 0.969 0.473
Zn 0.900 0.355 0.737
Zn 0.877 0.388 0.333
Zn 0.608 0.638 0.441
Sn 0.838 0.025 0.669
Sn 0.226 0.631 0.946
Sn 0.326 0.318 0.559
Sn 0.092 0.681 0.284
Sn 0.197 0.609 0.645
O 0.796 0.596 0.314
O 0.413 0.541 0.823
O 0.362 0.539 0.501
O 0.193 0.372 0.728
F 0.855 0.503 0.110
F 0.869 0.486 0.866
F 0.600 0.331 0.344
F 0.200 0.372 0.044
F 0.398 0.127 0.274
F 0.406 0.117 0.972
F 0.746 0.020 0.160
F 0.934 0.224 0.239
F 0.847 0.804 0.732
F 0.436 0.544 0.121
F 0.595 0.314 0.055
F 0.155 0.960 0.889
F 0.478 0.845 0.090
F 0.473 0.771 0.603
F 0.945 0.207 0.946
F 0.528 0.749 0.904
F 0.184 0.392 0.310
F 0.767 0.562 0.616
F 0.739 0.995 0.885
F 0.715 0.017 0.466
F 0.501 0.004 0.690
F 0.627 0.293 0.748
F 0.912 0.795 0.090
F 0.937 0.807 0.389
F 0.962 0.338 0.532
F 0.483 0.845 0.347
F 0.135 0.004 0.474
F 0.142 0.981 0.171
Mg has 6 F at 1.91–2.05 Å; Zn has 4 to 6 O/F at 1.90–2.28 Å (uncounted ones from 2.21); Sn has 3 or 4 O/F at 2.09–2.35 Å.
By those neighbours, the Mg polyhedra share corners and edges with one another and form chains; the Zn polyhedra share corners and edges with one another and form sheets; the Sn polyhedra share corners and edges with one another and form isolated groups. All the bonds between cations and anions together form a three-dimensional network.

A calculation below may use another cell or other axes, or relax the structure again.

## Vibrations at the zone centre, in DFT: polymorph F1 of Mg5Zn8Sn5O4F28

The state of this polymorph that was run is F1-1.

### The relaxed cell

Frequencies are curvatures of the energy at its minimum, and a low one moves a lot with a small error in the structure. So the cell and the atoms were relaxed again with the settings that give the forces: r²SCAN+rVV10 in our DFT code, with projector-augmented waves up to 500 eV and a mesh of 4×3×3 k-points through Γ. All the runs here are without spin polarisation or spin–orbit coupling. Our DFT code's steps follow, between which the energy can also shift slightly as the basis follows the cell. The aim was forces under 0.004 eV/Å and stresses under 0.01 GPa.

| Step | Energy above the lowest (meV/atom) | Largest force component (eV/Å) | Pressure (GPa) |
| --- | --- | --- | --- |
| 1 | 0.143 | 0.0735 | -0.087 |
| 2 | 0.054 | 0.0454 | 0.024 |
| 3 | 0.017 | 0.0228 | 0.015 |
| 4 | 0.017 | 0.0319 | -0.001 |
| 5 | 0.009 | 0.0046 | 0.001 |
| 6 | 0.010 | 0.0024 | -0.002 |
| 7 | 0.000 | 0.0023 | -0.003 |

The volume went from 12.729 to 12.740 Å³ per atom. The total energy at rest is -1827.8024 eV per atom, which compares only with runs of the same build and settings. The space group is P1 and the point group 1. The gap on this mesh is 3.22 eV. The primitive cell that it returned, averaged over that symmetry, has these vectors, as rows in Å. They fix the Cartesian axes x, y and z of every tensor below:

```
 6.4651  -0.0018  -0.0019
 0.9111   9.9558   0.0023
 0.0491   3.4430   9.8973
```

| Atom | Fractional coordinates in the primitive cell |
| --- | --- |
| O1 | 0.79568 0.59611 0.31360 |
| O2 | 0.41411 0.54032 0.82311 |
| O3 | 0.36178 0.53918 0.50179 |
| O4 | 0.19253 0.37246 0.72863 |
| F1 | 0.85449 0.50307 0.11031 |
| F2 | 0.86891 0.48664 0.86523 |
| F3 | 0.60144 0.33132 0.34432 |
| F4 | 0.20004 0.37345 0.04420 |
| F5 | 0.39817 0.12627 0.27479 |
| F6 | 0.40573 0.11774 0.97148 |
| F7 | 0.74643 0.02039 0.16004 |
| F8 | 0.93471 0.22408 0.23989 |
| F9 | 0.84627 0.80455 0.73180 |
| F10 | 0.43612 0.54422 0.12101 |
| F11 | 0.59431 0.31333 0.05570 |
| F12 | 0.15404 0.95987 0.88789 |
| F13 | 0.47904 0.84485 0.09015 |
| F14 | 0.47311 0.77002 0.60393 |
| F15 | 0.94579 0.20742 0.94505 |
| F16 | 0.52833 0.74870 0.90426 |
| F17 | 0.18388 0.39179 0.31087 |
| F18 | 0.76674 0.56233 0.61547 |
| F19 | 0.73826 0.99567 0.88397 |
| F20 | 0.71530 0.01611 0.46571 |
| F21 | 0.50165 0.00329 0.68811 |
| F22 | 0.62703 0.29456 0.74778 |
| F23 | 0.91097 0.79547 0.09063 |
| F24 | 0.93666 0.80729 0.38778 |
| F25 | 0.96274 0.34023 0.53166 |
| F26 | 0.48337 0.84460 0.34798 |
| F27 | 0.13562 0.00138 0.47423 |
| F28 | 0.14238 0.98087 0.17154 |
| Mg1 | 0.40651 0.33197 0.20447 |
| Mg2 | 0.89283 0.33928 0.04658 |
| Mg3 | 0.44777 0.99898 0.16849 |
| Mg4 | 0.44926 0.95722 0.88809 |
| Mg5 | 0.94946 0.00179 0.01476 |
| Zn1 | 0.93623 0.01712 0.32043 |
| Zn2 | 0.40786 0.32788 0.88298 |
| Zn3 | 0.66112 0.64896 0.76422 |
| Zn4 | 0.66967 0.66789 0.12629 |
| Zn5 | 0.42980 0.96783 0.47464 |
| Zn6 | 0.90015 0.35550 0.73632 |
| Zn7 | 0.87763 0.38862 0.33305 |
| Zn8 | 0.60686 0.63762 0.44045 |
| Sn1 | 0.83743 0.02505 0.66852 |
| Sn2 | 0.22803 0.62978 0.94581 |
| Sn3 | 0.32519 0.31884 0.55962 |
| Sn4 | 0.09003 0.68186 0.28319 |
| Sn5 | 0.19841 0.60902 0.64597 |

### Displaced cells and force constants

Each atom that symmetry doesn't relate to an earlier one was moved by 0.015 Å, in as many directions as its site's symmetry needs, and in both senses unless symmetry turns one into the other. That takes 300 cells, where there would be 300 without symmetry. Our DFT code returned these energies in eV (at zero smearing) and forces along x, y and z in eV/Å, with the shifts in Å:

```
at rest; energy -91390.120727
O1 -0.00045 -0.00005 -0.00004
O2 -0.00005 0.00024 -0.00062
O3 -0.00059 -0.00210 0.00117
O4 -0.00024 -0.00034 -0.00041
F1 0.00019 0.00013 -0.00042
F2 0.00014 -0.00046 -0.00051
F3 -0.00023 0.00003 0.00036
F4 0.00002 0.00082 -0.00074
F5 -0.00003 -0.00002 0.00044
F6 -0.00026 0.00004 -0.00060
F7 0.00004 -0.00023 -0.00038
F8 -0.00021 0.00019 -0.00024
F9 0.00047 0.00007 0.00000
F10 -0.00074 0.00048 -0.00112
F11 -0.00032 0.00006 -0.00055
F12 -0.00049 -0.00019 -0.00075
F13 -0.00007 -0.00035 -0.00019
F14 -0.00106 -0.00012 -0.00006
F15 -0.00032 -0.00062 -0.00089
F16 0.00072 0.00023 -0.00156
F17 0.00041 0.00038 0.00182
F18 -0.00053 -0.00021 0.00018
F19 0.00108 -0.00007 -0.00111
F20 0.00072 0.00066 0.00235
F21 -0.00016 0.00009 -0.00011
F22 0.00080 -0.00095 -0.00046
F23 0.00009 0.00041 -0.00082
F24 0.00052 0.00043 0.00023
F25 0.00064 0.00019 0.00152
F26 -0.00024 -0.00029 0.00032
F27 -0.00060 0.00047 0.00118
F28 -0.00004 -0.00027 -0.00038
Mg1 -0.00015 -0.00091 0.00002
Mg2 0.00012 0.00013 0.00147
Mg3 0.00005 0.00053 0.00046
Mg4 -0.00027 0.00051 0.00182
Mg5 -0.00026 0.00089 0.00151
Zn1 0.00053 0.00006 -0.00103
Zn2 -0.00011 -0.00003 0.00171
Zn3 -0.00006 -0.00090 0.00076
Zn4 0.00002 -0.00053 0.00047
Zn5 0.00053 -0.00025 -0.00171
Zn6 -0.00014 0.00120 0.00018
Zn7 0.00005 -0.00011 -0.00070
Zn8 0.00073 0.00052 -0.00104
Sn1 -0.00084 -0.00003 -0.00141
Sn2 -0.00003 -0.00182 0.00172
Sn3 -0.00036 0.00169 -0.00174
Sn4 0.00015 -0.00042 -0.00026
Sn5 0.00076 0.00083 0.00012

O1 moved by 0.01500 0.00000 0.00000; energy -91390.119320
O1 -0.18793 0.00985 0.04946
O2 0.00134 -0.00042 -0.00122
O3 0.01665 -0.00477 -0.00268
O4 0.00014 -0.00026 -0.00159
F1 -0.00786 0.00098 -0.00409
F2 -0.00009 -0.00037 -0.00122
F3 0.00446 0.00892 -0.00030
F4 0.00029 0.00120 -0.00081
F5 0.00075 0.00021 0.00101
F6 0.00005 0.00011 -0.00105
F7 -0.00163 0.00008 -0.00077
F8 -0.00102 0.00153 -0.00020
F9 0.00022 -0.00062 0.00004
F10 0.00939 0.00312 0.00272
F11 -0.00039 0.00059 -0.00022
F12 0.00012 -0.00033 -0.00165
F13 0.00701 -0.00611 0.00273
F14 -0.00068 -0.00081 -0.00045
F15 -0.00049 0.00015 -0.00170
F16 0.00126 -0.00002 -0.00092
F17 0.00754 -0.00376 0.00156
F18 -0.00297 -0.00096 -0.00623
F19 0.00055 0.00003 -0.00192
F20 -0.00036 0.00131 0.00287
F21 -0.00040 0.00001 -0.00017
F22 0.00092 -0.00060 -0.00065
F23 -0.00677 0.00114 -0.00798
F24 -0.00348 0.01020 0.00447
F25 0.00035 -0.00237 0.00654
F26 0.00847 -0.00969 0.00284
F27 0.00066 0.00101 0.00214
F28 0.00059 0.00649 -0.00288
Mg1 -0.00404 -0.00233 -0.00016
Mg2 0.00056 -0.00108 0.00173
Mg3 -0.00311 0.00073 -0.00012
Mg4 -0.00065 0.00111 0.00149
Mg5 0.00127 -0.00114 0.00468
Zn1 0.00227 -0.00482 -0.00171
Zn2 -0.00015 -0.00044 0.00212
Zn3 -0.00031 0.00000 0.00180
Zn4 0.01911 -0.00013 0.01061
Zn5 -0.00024 0.00109 -0.00144
Zn6 0.00041 -0.00044 0.00075
Zn7 0.01290 -0.01421 0.00051
Zn8 0.04587 -0.02004 -0.04021
Sn1 -0.00035 0.00011 -0.00126
Sn2 -0.00317 0.00067 0.00175
Sn3 -0.00342 -0.00046 -0.00165
Sn4 0.08696 0.02250 -0.01735
Sn5 -0.00067 0.00309 0.00077

O1 moved by -0.01500 0.00000 0.00000; energy -91390.119357
O1 0.18226 -0.01563 -0.05075
O2 -0.00142 0.00089 -0.00002
O3 -0.01803 0.00051 0.00517
O4 -0.00065 -0.00045 0.00079
F1 0.00807 -0.00047 0.00352
F2 0.00035 -0.00055 0.00021
F3 -0.00473 -0.00889 0.00102
F4 -0.00027 0.00045 -0.00067
F5 -0.00081 -0.00022 -0.00013
F6 -0.00056 -0.00003 -0.00017
F7 0.00171 -0.00053 0.00000
F8 0.00059 -0.00110 -0.00028
F9 0.00072 0.00075 -0.00005
F10 -0.01091 -0.00224 -0.00503
F11 -0.00023 -0.00047 -0.00089
F12 -0.00110 -0.00005 0.00015
F13 -0.00710 0.00546 -0.00317
F14 -0.00143 0.00054 0.00033
F15 -0.00017 -0.00137 -0.00009
F16 0.00019 0.00047 -0.00219
F17 -0.00665 0.00441 0.00208
F18 0.00186 0.00053 0.00645
F19 0.00161 -0.00017 -0.00030
F20 0.00180 0.00004 0.00183
F21 0.00009 0.00016 -0.00005
F22 0.00069 -0.00130 -0.00028
F23 0.00674 -0.00034 0.00627
F24 0.00442 -0.00924 -0.00397
F25 0.00082 0.00276 -0.00358
F26 -0.00891 0.00923 -0.00216
F27 -0.00188 -0.00006 0.00023
F28 -0.00068 -0.00696 0.00209
Mg1 0.00371 0.00053 0.00019
Mg2 -0.00031 0.00127 0.00119
Mg3 0.00318 0.00029 0.00107
Mg4 0.00010 -0.00008 0.00218
Mg5 -0.00178 0.00292 -0.00163
Zn1 -0.00120 0.00489 -0.00034
Zn2 -0.00008 0.00037 0.00131
Zn3 0.00017 -0.00176 -0.00027
Zn4 -0.01911 -0.00082 -0.01062
Zn5 0.00129 -0.00160 -0.00201
Zn6 -0.00069 0.00282 -0.00035
Zn7 -0.01290 0.01417 -0.00193
Zn8 -0.04635 0.02343 0.04139
Sn1 -0.00133 -0.00019 -0.00154
Sn2 0.00312 -0.00427 0.00171
Sn3 0.00272 0.00388 -0.00185
Sn4 -0.07921 -0.02051 0.01564
Sn5 0.00220 -0.00144 -0.00055

O1 moved by 0.00137 0.01494 0.00000; energy -91390.119358
O1 -0.00586 -0.18154 -0.03060
O2 0.00077 -0.00110 0.00116
O3 0.00154 -0.00557 0.00487
O4 -0.00090 -0.00405 -0.00184
F1 -0.00381 0.01036 0.02682
F2 0.00031 -0.00053 0.00221
F3 0.01735 0.01519 -0.00093
F4 -0.00092 0.00093 0.00099
F5 0.00031 0.00461 -0.00006
F6 -0.00023 0.00185 -0.00177
F7 0.00022 0.00238 -0.00151
F8 -0.00084 0.00579 -0.00002
F9 0.00090 0.00147 -0.00006
F10 0.00411 -0.00145 0.00162
F11 0.00059 0.00159 0.00105
F12 -0.00027 -0.00015 -0.00232
F13 -0.00203 0.00144 -0.00416
F14 -0.00154 -0.00027 0.00178
F15 -0.00036 0.00080 -0.00134
F16 0.00035 -0.00110 -0.00158
F17 -0.01151 0.00149 0.00253
F18 0.00079 -0.00264 0.00767
F19 0.00110 0.00026 -0.00311
F20 0.00066 0.00320 0.00330
F21 -0.00004 0.00092 -0.00033
F22 0.00066 -0.00148 -0.00137
F23 0.00700 0.00256 -0.01348
F24 0.01740 0.02139 0.00435
F25 -0.00634 0.00323 -0.01473
F26 -0.00642 0.01143 0.00058
F27 -0.00028 0.00288 0.00220
F28 0.00007 0.00175 -0.00156
Mg1 -0.00263 -0.00463 -0.00537
Mg2 0.00059 -0.00545 -0.00207
Mg3 0.00078 -0.00509 0.00354
Mg4 -0.00017 0.00014 0.00457
Mg5 -0.00081 -0.00268 0.00486
Zn1 0.00004 -0.01078 0.00075
Zn2 -0.00009 -0.00057 0.00137
Zn3 -0.00052 -0.00076 -0.00201
Zn4 0.00010 0.01583 0.00072
Zn5 0.00056 -0.00569 -0.00381
Zn6 -0.00104 0.00385 0.00242
Zn7 -0.00393 0.05079 -0.00501
Zn8 -0.02905 0.02768 0.02549
Sn1 -0.00147 -0.00276 0.00007
Sn2 -0.00001 0.00136 -0.00068
Sn3 0.00237 0.00670 0.00351
Sn4 0.02193 0.03249 -0.00602
Sn5 0.00052 0.00397 -0.00273

O1 moved by -0.00137 -0.01494 0.00000; energy -91390.119327
O1 0.00250 0.18845 0.02876
O2 -0.00088 0.00159 -0.00239
O3 -0.00262 0.00144 -0.00263
O4 0.00043 0.00339 0.00103
F1 0.00425 -0.01015 -0.02823
F2 -0.00004 -0.00040 -0.00324
F3 -0.01820 -0.01548 0.00171
F4 0.00097 0.00072 -0.00248
F5 -0.00039 -0.00466 0.00093
F6 -0.00029 -0.00179 0.00056
F7 -0.00014 -0.00283 0.00073
F8 0.00043 -0.00538 -0.00043
F9 0.00005 -0.00135 0.00006
F10 -0.00557 0.00247 -0.00385
F11 -0.00122 -0.00147 -0.00218
F12 -0.00070 -0.00023 0.00084
F13 0.00190 -0.00221 0.00382
F14 -0.00059 0.00002 -0.00190
F15 -0.00029 -0.00204 -0.00044
F16 0.00109 0.00156 -0.00153
F17 0.01252 -0.00081 0.00112
F18 -0.00186 0.00219 -0.00733
F19 0.00105 -0.00040 0.00091
F20 0.00077 -0.00187 0.00141
F21 -0.00027 -0.00075 0.00012
F22 0.00094 -0.00041 0.00045
F23 -0.00679 -0.00183 0.01163
F24 -0.01588 -0.01980 -0.00361
F25 0.00770 -0.00287 0.01797
F26 0.00583 -0.01194 0.00005
F27 -0.00092 -0.00193 0.00017
F28 -0.00013 -0.00235 0.00078
Mg1 0.00235 0.00282 0.00547
Mg2 -0.00035 0.00573 0.00503
Mg3 -0.00066 0.00619 -0.00259
Mg4 -0.00037 0.00090 -0.00095
Mg5 0.00027 0.00448 -0.00184
Zn1 0.00100 0.01085 -0.00276
Zn2 -0.00012 0.00050 0.00206
Zn3 0.00040 -0.00102 0.00353
Zn4 0.00024 -0.01702 0.00080
Zn5 0.00050 0.00521 0.00037
Zn6 0.00075 -0.00147 -0.00207
Zn7 0.00548 -0.05766 0.00427
Zn8 0.02969 -0.02701 -0.02673
Sn1 -0.00020 0.00270 -0.00292
Sn2 -0.00007 -0.00501 0.00411
Sn3 -0.00310 -0.00338 -0.00702
Sn4 -0.02050 -0.03336 0.00541
Sn5 0.00099 -0.00229 0.00300

O1 moved by 0.00007 0.00493 0.01417; energy -91390.118950
O1 0.05420 -0.09544 -0.21760
O2 0.00003 0.00163 0.00463
O3 -0.01167 0.00060 0.00251
O4 0.00085 -0.00124 0.00149
F1 -0.00909 0.03212 0.02790
F2 0.00080 0.00045 0.00510
F3 0.00320 0.00265 -0.00393
F4 -0.00123 0.00212 0.00076
F5 -0.00001 0.00167 -0.00094
F6 -0.00020 -0.00095 0.00023
F7 0.00004 -0.00070 -0.00208
F8 -0.00044 0.00319 -0.00193
F9 0.00048 0.00066 0.00130
F10 0.00935 0.00401 0.00348
F11 0.00074 0.00163 0.00068
F12 -0.00061 -0.00089 0.00084
F13 0.00453 -0.00679 0.00339
F14 -0.00148 0.00117 0.00092
F15 -0.00035 -0.00060 0.00049
F16 0.00115 0.00063 0.00110
F17 -0.00337 0.00098 -0.00113
F18 0.00196 0.00217 0.02185
F19 0.00094 -0.00058 0.00123
F20 0.00097 0.00179 0.00249
F21 -0.00028 0.00011 0.00110
F22 -0.00013 -0.00163 0.00094
F23 -0.01905 -0.01417 0.00836
F24 0.01354 0.01333 -0.00266
F25 0.00420 -0.00682 0.00513
F26 -0.00577 0.00849 -0.00305
F27 -0.00068 0.00154 0.00114
F28 -0.00003 -0.00086 -0.00219
Mg1 -0.00115 -0.00402 0.00144
Mg2 0.00054 -0.00725 -0.00209
Mg3 -0.00006 0.00161 0.00443
Mg4 -0.00035 0.00202 -0.00146
Mg5 0.00033 0.00494 0.00049
Zn1 0.00035 -0.00444 0.00262
Zn2 -0.00017 -0.00031 -0.00187
Zn3 0.00105 -0.00465 -0.00644
Zn4 0.02373 0.00072 0.05767
Zn5 0.00064 -0.00324 -0.00181
Zn6 -0.00131 0.00391 -0.00573
Zn7 -0.00174 0.01593 0.01334
Zn8 -0.05738 0.03784 0.06491
Sn1 -0.00048 -0.00022 -0.00407
Sn2 -0.00005 -0.00320 -0.00540
Sn3 -0.00206 0.00540 -0.00063
Sn4 -0.00345 0.00459 0.02731
Sn5 -0.00112 0.00016 -0.00430

O1 moved by -0.00007 -0.00493 -0.01417; energy -91390.118946
O1 -0.04687 0.09210 0.21993
O2 -0.00015 -0.00115 -0.00585
O3 0.01048 -0.00472 -0.00023
O4 -0.00132 0.00054 -0.00233
F1 0.00972 -0.03290 -0.02967
F2 -0.00051 -0.00138 -0.00611
F3 -0.00359 -0.00252 0.00467
F4 0.00129 -0.00048 -0.00224
F5 -0.00005 -0.00170 0.00182
F6 -0.00031 0.00101 -0.00143
F7 0.00003 0.00024 0.00132
F8 0.00003 -0.00282 0.00147
F9 0.00048 -0.00051 -0.00131
F10 -0.01094 -0.00307 -0.00572
F11 -0.00139 -0.00152 -0.00178
F12 -0.00036 0.00052 -0.00233
F13 -0.00472 0.00608 -0.00377
F14 -0.00065 -0.00140 -0.00107
F15 -0.00030 -0.00065 -0.00227
F16 0.00031 -0.00015 -0.00416
F17 0.00414 -0.00018 0.00480
F18 -0.00298 -0.00255 -0.02099
F19 0.00121 0.00044 -0.00344
F20 0.00046 -0.00046 0.00220
F21 -0.00004 0.00006 -0.00133
F22 0.00171 -0.00029 -0.00187
F23 0.01949 0.01538 -0.01025
F24 -0.01235 -0.01216 0.00304
F25 -0.00290 0.00709 -0.00214
F26 0.00520 -0.00901 0.00365
F27 -0.00053 -0.00060 0.00122
F28 -0.00003 0.00026 0.00145
Mg1 0.00085 0.00220 -0.00145
Mg2 -0.00030 0.00758 0.00503
Mg3 0.00018 -0.00051 -0.00351
Mg4 -0.00020 -0.00099 0.00509
Mg5 -0.00087 -0.00316 0.00251
Zn1 0.00070 0.00455 -0.00466
Zn2 -0.00003 0.00026 0.00529
Zn3 -0.00114 0.00280 0.00792
Zn4 -0.02651 -0.00113 -0.06240
Zn5 0.00041 0.00274 -0.00159
Zn6 0.00100 -0.00145 0.00607
Zn7 0.00183 -0.01601 -0.01453
Zn8 0.05381 -0.03386 -0.06331
Sn1 -0.00119 0.00014 0.00127
Sn2 -0.00006 -0.00047 0.00882
Sn3 0.00133 -0.00200 -0.00281
Sn4 0.00299 -0.00567 -0.02760
Sn5 0.00258 0.00151 0.00456

O2 moved by 0.01500 0.00000 0.00000; energy -91390.119326
O1 0.00092 0.00065 -0.00020
O2 -0.18732 -0.01788 0.02409
O3 -0.01107 0.00448 0.00006
O4 0.00752 0.01250 0.00648
F1 0.00282 0.00235 0.00112
F2 0.02482 -0.01171 0.00563
F3 -0.00041 0.00073 0.00116
F4 0.00380 0.00337 -0.00757
F5 -0.00054 -0.00016 0.00102
F6 -0.00131 -0.00142 -0.00011
F7 0.00066 -0.00118 0.00045
F8 0.00049 0.00027 0.00051
F9 0.00269 0.00029 -0.00147
F10 -0.00621 0.00438 0.00017
F11 -0.00033 -0.00348 0.00869
F12 -0.00117 -0.00311 0.00039
F13 -0.00076 0.00015 0.00157
F14 -0.00876 0.00907 -0.01813
F15 0.00101 -0.00280 -0.00048
F16 -0.00560 0.02278 0.01038
F17 0.00049 0.00109 0.00159
F18 0.01148 -0.00467 -0.01310
F19 0.00205 -0.00018 -0.00082
F20 0.00164 0.00073 0.00162
F21 0.00004 0.00147 -0.00090
F22 0.00225 -0.00830 -0.00487
F23 0.00301 -0.00155 -0.00184
F24 0.00293 -0.00198 0.00371
F25 0.00195 0.00050 0.00160
F26 -0.00048 -0.00144 -0.00093
F27 -0.00176 -0.00025 0.00094
F28 -0.00044 -0.00112 0.00022
Mg1 0.00292 -0.00258 -0.00238
Mg2 -0.00573 0.00196 -0.00546
Mg3 0.00061 0.00162 -0.00044
Mg4 0.00217 -0.00194 0.00127
Mg5 -0.00126 0.00387 0.00036
Zn1 0.00001 0.00252 -0.00186
Zn2 0.01455 0.01829 -0.00455
Zn3 0.05006 0.02164 -0.00887
Zn4 -0.00217 -0.00221 -0.00362
Zn5 0.00174 -0.00271 0.00117
Zn6 -0.00887 0.00734 0.00519
Zn7 -0.00045 -0.00116 -0.00121
Zn8 0.00280 0.00265 0.00368
Sn1 -0.00272 -0.00079 -0.00027
Sn2 0.05457 -0.04551 -0.03982
Sn3 0.00192 -0.00073 -0.00089
Sn4 -0.00144 -0.00135 -0.00158
Sn5 0.04683 -0.00444 0.03825

O2 moved by -0.01500 0.00000 0.00000; energy -91390.119347
O1 -0.00183 -0.00075 0.00011
O2 0.18333 0.01336 -0.02276
O3 0.00996 -0.00876 0.00228
O4 -0.00791 -0.01342 -0.00739
F1 -0.00242 -0.00208 -0.00196
F2 -0.02402 0.01060 -0.00652
F3 -0.00004 -0.00067 -0.00045
F4 -0.00370 -0.00180 0.00623
F5 0.00048 0.00012 -0.00014
F6 0.00080 0.00148 -0.00108
F7 -0.00058 0.00074 -0.00122
F8 -0.00091 0.00012 -0.00099
F9 -0.00177 -0.00030 0.00148
F10 0.00479 -0.00348 -0.00236
F11 -0.00041 0.00356 -0.00984
F12 0.00018 0.00275 -0.00190
F13 0.00063 -0.00084 -0.00194
F14 0.00658 -0.00929 0.01801
F15 -0.00166 0.00155 -0.00131
F16 0.00700 -0.02223 -0.01348
F17 0.00034 -0.00033 0.00205
F18 -0.01240 0.00419 0.01333
F19 0.00011 0.00004 -0.00140
F20 -0.00019 0.00060 0.00308
F21 -0.00034 -0.00130 0.00067
F22 -0.00071 0.00635 0.00396
F23 -0.00283 0.00238 0.00019
F24 -0.00190 0.00287 -0.00326
F25 -0.00067 -0.00012 0.00146
F26 0.00001 0.00086 0.00158
F27 0.00054 0.00119 0.00143
F28 0.00036 0.00058 -0.00098
Mg1 -0.00323 0.00078 0.00245
Mg2 0.00598 -0.00167 0.00835
Mg3 -0.00052 -0.00058 0.00138
Mg4 -0.00273 0.00296 0.00239
Mg5 0.00074 -0.00210 0.00267
Zn1 0.00105 -0.00242 -0.00019
Zn2 -0.01452 -0.01798 0.00781
Zn3 -0.04503 -0.02014 0.00829
Zn4 0.00220 0.00114 0.00455
Zn5 -0.00069 0.00222 -0.00462
Zn6 0.00855 -0.00487 -0.00479
Zn7 0.00056 0.00095 -0.00019
Zn8 -0.00133 -0.00162 -0.00576
Sn1 0.00105 0.00076 -0.00256
Sn2 -0.05554 0.04379 0.04492
Sn3 -0.00263 0.00410 -0.00261
Sn4 0.00176 0.00050 0.00105
Sn5 -0.04653 0.00624 -0.04003

O2 moved by 0.00137 0.01494 0.00000; energy -91390.119141
O1 -0.00098 -0.00126 0.00188
O2 -0.03229 -0.20871 -0.00171
O3 0.00359 -0.00755 0.00626
O4 0.02880 0.01530 0.02619
F1 -0.00204 -0.00464 0.00251
F2 0.00056 -0.00940 -0.00041
F3 -0.00103 -0.00088 0.00159
F4 0.00859 -0.00713 -0.01139
F5 0.00026 0.00128 -0.00099
F6 0.00003 0.00211 -0.00093
F7 -0.00023 0.00150 -0.00112
F8 -0.00051 0.00030 -0.00145
F9 0.00273 0.00227 -0.00292
F10 0.00225 -0.00315 0.00298
F11 -0.00849 -0.00101 -0.01708
F12 -0.00104 0.00364 -0.00188
F13 -0.00043 0.00337 0.00163
F14 -0.00364 0.00608 -0.01735
F15 -0.00059 0.00104 -0.00313
F16 0.00641 0.02799 0.01195
F17 0.00088 -0.00117 0.00368
F18 -0.00199 -0.00522 0.00192
F19 0.00161 0.00253 -0.00197
F20 0.00135 0.00161 0.00215
F21 0.00043 0.00222 -0.00143
F22 -0.00883 0.01058 0.00834
F23 -0.00033 0.00342 0.00249
F24 -0.00036 0.00233 0.00010
F25 0.00240 0.00183 0.00678
F26 -0.00012 -0.00001 -0.00057
F27 -0.00117 0.00140 0.00104
F28 0.00003 0.00121 -0.00084
Mg1 -0.00109 0.00391 0.00290
Mg2 0.00242 0.00486 0.00305
Mg3 -0.00018 -0.00364 0.00218
Mg4 -0.00011 -0.00925 0.00339
Mg5 -0.00003 -0.00480 0.00255
Zn1 0.00058 -0.00207 0.00022
Zn2 0.00234 0.05716 -0.01408
Zn3 0.03472 0.03162 -0.00797
Zn4 -0.00107 -0.00078 -0.00525
Zn5 0.00101 -0.00441 0.00112
Zn6 -0.00053 0.00544 -0.00037
Zn7 -0.00020 0.00223 -0.00412
Zn8 0.00134 0.00254 -0.00285
Sn1 -0.00196 -0.00561 0.00067
Sn2 -0.02741 0.05854 0.03464
Sn3 0.00197 -0.00099 -0.01226
Sn4 -0.00023 -0.00025 -0.00461
Sn5 -0.00753 0.02365 -0.01555

O2 moved by -0.00137 -0.01494 0.00000; energy -91390.119108
O1 0.00008 0.00119 -0.00193
O2 0.03268 0.21441 -0.00362
O3 -0.00483 0.00346 -0.00395
O4 -0.02992 -0.01646 -0.02747
F1 0.00240 0.00490 -0.00332
F2 -0.00038 0.00853 -0.00067
F3 0.00058 0.00094 -0.00086
F4 -0.00862 0.00875 0.01006
F5 -0.00032 -0.00133 0.00188
F6 -0.00054 -0.00188 -0.00036
F7 0.00031 -0.00195 0.00037
F8 0.00010 0.00007 0.00099
F9 -0.00172 -0.00218 0.00288
F10 -0.00368 0.00414 -0.00514
F11 0.00795 0.00116 0.01612
F12 0.00005 -0.00405 0.00040
F13 0.00028 -0.00403 -0.00197
F14 0.00159 -0.00632 0.01695
F15 -0.00006 -0.00228 0.00136
F16 -0.00452 -0.02659 -0.01459
F17 -0.00006 0.00195 -0.00003
F18 0.00097 0.00489 -0.00153
F19 0.00056 -0.00266 -0.00025
F20 0.00010 -0.00029 0.00253
F21 -0.00074 -0.00204 0.00118
F22 0.01064 -0.01274 -0.00945
F23 0.00054 -0.00258 -0.00412
F24 0.00142 -0.00148 0.00044
F25 -0.00113 -0.00145 -0.00378
F26 -0.00035 -0.00058 0.00123
F27 -0.00005 -0.00048 0.00132
F28 -0.00011 -0.00176 0.00008
Mg1 0.00078 -0.00570 -0.00289
Mg2 -0.00216 -0.00458 -0.00009
Mg3 0.00028 0.00471 -0.00125
Mg4 -0.00040 0.01019 0.00025
Mg5 -0.00051 0.00658 0.00046
Zn1 0.00047 0.00223 -0.00230
Zn2 -0.00344 -0.06424 0.02008
Zn3 -0.03312 -0.03311 0.00896
Zn4 0.00108 -0.00032 0.00610
Zn5 0.00006 0.00393 -0.00455
Zn6 0.00022 -0.00313 0.00076
Zn7 0.00031 -0.00247 0.00270
Zn8 0.00011 -0.00150 0.00072
Sn1 0.00026 0.00559 -0.00345
Sn2 0.02555 -0.06088 -0.02938
Sn3 -0.00271 0.00434 0.00884
Sn4 0.00053 -0.00066 0.00399
Sn5 0.00941 -0.02224 0.01629

O2 moved by 0.00007 0.00493 0.01417; energy -91390.119559
O1 -0.00122 0.00127 0.00524
O2 0.01906 -0.07242 -0.13955
O3 0.00036 0.00185 0.01025
O4 0.01363 0.01412 0.00198
F1 -0.00165 -0.00109 0.00403
F2 0.00026 -0.00343 -0.00878
F3 -0.00039 0.00017 0.00377
F4 -0.00831 -0.00591 0.00691
F5 -0.00016 -0.00140 0.00308
F6 -0.00025 0.00015 -0.00237
F7 0.00034 -0.00023 0.00090
F8 -0.00029 -0.00113 0.00229
F9 0.00144 -0.00065 -0.00554
F10 0.00014 0.00371 0.00718
F11 0.00415 -0.00688 0.00545
F12 -0.00106 0.00528 -0.00293
F13 -0.00004 0.00235 0.00197
F14 -0.00123 -0.01185 0.01068
F15 -0.00029 -0.00070 -0.00451
F16 0.00834 0.01762 -0.00192
F17 0.00022 0.00091 0.00596
F18 -0.00051 0.00278 0.00447
F19 0.00163 0.00117 -0.00353
F20 -0.00021 -0.00031 0.00283
F21 -0.00010 0.00037 -0.00290
F22 -0.00245 0.00517 -0.00054
F23 0.00020 0.00321 0.00539
F24 0.00001 0.00133 0.00592
F25 0.00170 0.00214 0.00538
F26 -0.00017 -0.00076 0.00360
F27 0.00036 -0.00088 0.00267
F28 -0.00022 -0.00004 0.00105
Mg1 0.00004 0.00215 -0.00879
Mg2 0.00027 0.00424 0.00310
Mg3 0.00021 0.00052 -0.00226
Mg4 -0.00184 -0.00568 0.00526
Mg5 0.00048 -0.00244 0.00134
Zn1 0.00021 0.00207 -0.00495
Zn2 -0.00075 0.00903 0.01651
Zn3 -0.01025 0.00212 0.02186
Zn4 -0.00262 -0.00476 -0.00651
Zn5 0.00125 0.00377 -0.00557
Zn6 -0.00090 -0.00073 0.00634
Zn7 -0.00038 -0.00081 -0.00691
Zn8 0.00189 0.00032 -0.00979
Sn1 -0.00081 -0.00106 0.00320
Sn2 -0.03040 0.04187 0.05219
Sn3 0.00015 -0.00499 -0.00726
Sn4 -0.00122 -0.00280 -0.01288
Sn5 0.01133 0.00128 0.02669

O2 moved by -0.00007 -0.00493 -0.01417; energy -91390.119582
O1 0.00033 -0.00136 -0.00531
O2 -0.01306 0.06860 0.13801
O3 -0.00170 -0.00605 -0.00809
O4 -0.01433 -0.01500 -0.00269
F1 0.00205 0.00134 -0.00487
F2 -0.00017 0.00256 0.00771
F3 -0.00006 -0.00011 -0.00304
F4 0.00818 0.00736 -0.00826
F5 0.00010 0.00137 -0.00220
F6 -0.00026 -0.00009 0.00118
F7 -0.00026 -0.00022 -0.00166
F8 -0.00013 0.00151 -0.00277
F9 -0.00049 0.00079 0.00552
F10 -0.00161 -0.00260 -0.00911
F11 -0.00476 0.00686 -0.00661
F12 0.00009 -0.00565 0.00144
F13 -0.00009 -0.00303 -0.00235
F14 -0.00081 0.01183 -0.01091
F15 -0.00037 -0.00053 0.00272
F16 -0.00670 -0.01687 -0.00130
F17 0.00060 -0.00015 -0.00231
F18 -0.00043 -0.00319 -0.00412
F19 0.00053 -0.00130 0.00131
F20 0.00166 0.00164 0.00186
F21 -0.00021 -0.00020 0.00267
F22 0.00405 -0.00711 -0.00032
F23 -0.00002 -0.00237 -0.00704
F24 0.00104 -0.00046 -0.00542
F25 -0.00042 -0.00175 -0.00231
F26 -0.00030 0.00018 -0.00294
F27 -0.00158 0.00181 -0.00031
F28 0.00014 -0.00050 -0.00181
Mg1 -0.00035 -0.00390 0.00880
Mg2 0.00001 -0.00398 -0.00010
Mg3 -0.00011 0.00054 0.00319
Mg4 0.00130 0.00668 -0.00161
Mg5 -0.00101 0.00420 0.00168
Zn1 0.00085 -0.00194 0.00289
Zn2 0.00050 -0.00852 -0.01325
Zn3 0.00967 -0.00402 -0.02012
Zn4 0.00260 0.00365 0.00744
Zn5 -0.00019 -0.00426 0.00215
Zn6 0.00062 0.00310 -0.00600
Zn7 0.00049 0.00059 0.00550
Zn8 -0.00045 0.00071 0.00771
Sn1 -0.00087 0.00100 -0.00600
Sn2 0.02702 -0.04196 -0.04611
Sn3 -0.00086 0.00839 0.00374
Sn4 0.00155 0.00190 0.01232
Sn5 -0.01182 0.00055 -0.02891

O3 moved by 0.01500 0.00000 0.00000; energy -91390.119431
O1 0.01700 0.00048 -0.01211
O2 -0.01054 0.00540 -0.00127
O3 -0.17348 -0.04375 0.09279
O4 0.00476 0.00711 -0.01380
F1 0.00098 -0.00058 -0.00266
F2 0.00220 0.00055 0.00018
F3 -0.00082 -0.00250 -0.00005
F4 0.00020 0.00162 -0.00181
F5 -0.00033 0.00104 -0.00033
F6 -0.00070 0.00063 -0.00130
F7 0.00066 -0.00025 -0.00143
F8 0.00005 -0.00015 -0.00086
F9 0.00362 -0.00228 0.00010
F10 -0.00395 0.00132 -0.00381
F11 -0.00068 0.00030 -0.00167
F12 -0.00050 -0.00068 -0.00055
F13 -0.00084 -0.00076 -0.00142
F14 -0.00441 0.00694 0.00600
F15 0.00048 -0.00034 -0.00144
F16 -0.00024 -0.00032 -0.00156
F17 0.00091 0.00122 0.00132
F18 0.02044 0.00427 0.01950
F19 0.00115 -0.00049 -0.00061
F20 0.00151 0.00146 0.00328
F21 -0.00012 0.00102 0.00017
F22 -0.00012 -0.00352 0.00272
F23 0.00639 -0.00038 0.00245
F24 0.00127 0.00220 -0.00150
F25 0.00064 0.00245 0.00183
F26 -0.00095 0.01097 -0.00538
F27 -0.00141 0.00049 0.00206
F28 -0.00059 -0.00158 -0.00113
Mg1 0.00094 -0.00113 0.00253
Mg2 -0.00038 0.00008 0.00279
Mg3 0.00072 -0.00055 0.00436
Mg4 0.00013 0.00106 0.00200
Mg5 -0.00067 0.00209 0.00191
Zn1 -0.00006 -0.00035 -0.00050
Zn2 0.00337 -0.00167 0.00180
Zn3 -0.00079 -0.00479 -0.00687
Zn4 0.00029 -0.00069 0.00654
Zn5 0.00142 -0.00456 -0.00351
Zn6 -0.00707 0.00415 -0.00511
Zn7 -0.00333 0.00369 0.00053
Zn8 0.07895 0.02512 -0.03316
Sn1 -0.00107 0.00157 -0.00339
Sn2 0.00376 -0.00275 0.00655
Sn3 0.02423 0.02121 -0.01157
Sn4 -0.01160 0.00095 0.00027
Sn5 0.04849 -0.03528 -0.04289

O3 moved by -0.01500 0.00000 0.00000; energy -91390.119486
O1 -0.01768 -0.00053 0.01186
O2 0.01049 -0.00498 0.00006
O3 0.16484 0.03430 -0.08905
O4 -0.00510 -0.00791 0.01326
F1 -0.00060 0.00083 0.00181
F2 -0.00191 -0.00148 -0.00119
F3 0.00036 0.00252 0.00074
F4 -0.00015 0.00002 0.00033
F5 0.00026 -0.00106 0.00123
F6 0.00019 -0.00056 0.00009
F7 -0.00058 -0.00020 0.00066
F8 -0.00047 0.00052 0.00038
F9 -0.00265 0.00242 -0.00013
F10 0.00248 -0.00037 0.00157
F11 0.00004 -0.00019 0.00057
F12 -0.00047 0.00031 -0.00097
F13 0.00071 0.00007 0.00103
F14 0.00231 -0.00709 -0.00612
F15 -0.00113 -0.00090 -0.00036
F16 0.00168 0.00078 -0.00156
F17 -0.00006 -0.00049 0.00233
F18 -0.02102 -0.00458 -0.01877
F19 0.00101 0.00035 -0.00162
F20 -0.00008 -0.00012 0.00143
F21 -0.00023 -0.00079 -0.00043
F22 0.00171 0.00159 -0.00360
F23 -0.00624 0.00124 -0.00416
F24 -0.00023 -0.00133 0.00196
F25 0.00064 -0.00222 0.00127
F26 0.00049 -0.01146 0.00600
F27 0.00021 0.00047 0.00032
F28 0.00052 0.00106 0.00037
Mg1 -0.00123 -0.00066 -0.00250
Mg2 0.00063 0.00019 0.00017
Mg3 -0.00063 0.00159 -0.00344
Mg4 -0.00068 -0.00005 0.00170
Mg5 0.00015 -0.00033 0.00113
Zn1 0.00111 0.00045 -0.00158
Zn2 -0.00357 0.00161 0.00166
Zn3 0.00065 0.00296 0.00836
Zn4 -0.00025 -0.00037 -0.00558
Zn5 -0.00035 0.00399 0.00007
Zn6 0.00673 -0.00172 0.00541
Zn7 0.00341 -0.00386 -0.00191
Zn8 -0.07064 -0.02031 0.02783
Sn1 -0.00058 -0.00164 0.00059
Sn2 -0.00385 -0.00087 -0.00310
Sn3 -0.02474 -0.01752 0.00796
Sn4 0.01192 -0.00188 -0.00064
Sn5 -0.04747 0.03820 0.04454

O3 moved by 0.00137 0.01494 0.00000; energy -91390.119296
O1 -0.00156 -0.00321 0.00287
O2 0.00556 -0.00536 0.00557
O3 -0.05412 -0.18326 0.01370
O4 0.01081 -0.01810 -0.01794
F1 0.00000 -0.00170 0.00145
F2 -0.00104 -0.00525 0.00266
F3 -0.00240 0.00023 0.00416
F4 -0.00034 -0.00169 0.00084
F5 -0.00031 0.00314 0.00164
F6 -0.00042 0.00054 -0.00282
F7 0.00052 0.00091 -0.00103
F8 -0.00011 0.00142 0.00135
F9 -0.00059 0.01091 -0.00129
F10 0.00213 -0.00184 0.00251
F11 -0.00015 -0.00096 0.00081
F12 -0.00021 0.00195 -0.00352
F13 -0.00011 0.00088 -0.00154
F14 -0.00110 0.01243 0.00399
F15 0.00007 -0.00105 -0.00290
F16 0.00176 0.00266 -0.00195
F17 0.00354 -0.00067 0.00904
F18 0.00487 -0.00641 0.00644
F19 0.00087 0.00055 -0.00404
F20 0.00094 0.00377 0.00413
F21 -0.00466 0.00994 -0.00420
F22 -0.00305 -0.00480 -0.00509
F23 -0.00241 0.00294 -0.00325
F24 0.00239 0.00120 -0.00112
F25 0.00979 -0.00386 0.00311
F26 0.00038 0.01369 -0.00747
F27 -0.00021 0.00496 0.00264
F28 -0.00037 0.00092 -0.00092
Mg1 0.00047 -0.00077 -0.00643
Mg2 -0.00009 0.00286 -0.00071
Mg3 0.00044 -0.00313 0.00417
Mg4 -0.00005 -0.00415 0.00815
Mg5 -0.00042 -0.00120 0.00434
Zn1 0.00000 -0.00414 -0.00211
Zn2 0.00197 0.00734 0.00567
Zn3 -0.00075 -0.00356 -0.00322
Zn4 0.00008 0.00030 0.00025
Zn5 0.00164 -0.01529 -0.00329
Zn6 -0.00291 0.01166 0.00204
Zn7 -0.00131 0.00408 -0.00754
Zn8 0.04238 0.02487 -0.01863
Sn1 0.00126 -0.01063 0.00221
Sn2 -0.00353 -0.00222 -0.00586
Sn3 0.00726 0.09697 -0.01729
Sn4 0.00439 0.00323 -0.00092
Sn5 -0.02134 0.05897 0.03131

O3 moved by -0.00137 -0.01494 0.00000; energy -91390.119324
O1 0.00053 0.00323 -0.00286
O2 -0.00570 0.00591 -0.00683
O3 0.05445 0.18624 -0.01542
O4 -0.01126 0.01754 0.01728
F1 0.00038 0.00201 -0.00229
F2 0.00130 0.00436 -0.00369
F3 0.00198 -0.00020 -0.00349
F4 0.00039 0.00336 -0.00233
F5 0.00024 -0.00318 -0.00079
F6 -0.00009 -0.00048 0.00164
F7 -0.00043 -0.00138 0.00026
F8 -0.00031 -0.00105 -0.00185
F9 0.00158 -0.01088 0.00129
F10 -0.00361 0.00284 -0.00476
F11 -0.00049 0.00109 -0.00193
F12 -0.00078 -0.00235 0.00207
F13 -0.00003 -0.00161 0.00119
F14 -0.00091 -0.01234 -0.00392
F15 -0.00072 -0.00019 0.00112
F16 -0.00032 -0.00222 -0.00114
F17 -0.00279 0.00136 -0.00554
F18 -0.00601 0.00594 -0.00614
F19 0.00129 -0.00070 0.00187
F20 0.00053 -0.00246 0.00054
F21 0.00438 -0.00982 0.00401
F22 0.00468 0.00294 0.00420
F23 0.00270 -0.00215 0.00174
F24 -0.00136 -0.00038 0.00154
F25 -0.00861 0.00424 -0.00007
F26 -0.00079 -0.01415 0.00798
F27 -0.00104 -0.00406 -0.00030
F28 0.00028 -0.00153 0.00017
Mg1 -0.00078 -0.00105 0.00654
Mg2 0.00034 -0.00263 0.00367
Mg3 -0.00033 0.00423 -0.00322
Mg4 -0.00050 0.00522 -0.00458
Mg5 -0.00010 0.00303 -0.00137
Zn1 0.00105 0.00431 0.00009
Zn2 -0.00219 -0.00746 -0.00224
Zn3 0.00060 0.00182 0.00472
Zn4 -0.00009 -0.00139 0.00064
Zn5 -0.00058 0.01484 -0.00009
Zn6 0.00264 -0.00932 -0.00169
Zn7 0.00145 -0.00439 0.00621
Zn8 -0.03901 -0.02373 0.01582
Sn1 -0.00295 0.01066 -0.00509
Sn2 0.00348 -0.00144 0.00931
Sn3 -0.00996 -0.10223 0.01646
Sn4 -0.00414 -0.00401 0.00047
Sn5 0.02156 -0.05637 -0.02922

O3 moved by 0.00007 0.00493 0.01417; energy -91390.119731
O1 -0.00494 0.00275 0.00126
O2 0.00100 0.00323 0.00898
O3 0.07387 -0.05840 -0.12219
O4 -0.01213 -0.01877 0.01170
F1 -0.00037 0.00213 0.00304
F2 -0.00150 -0.00155 0.00344
F3 -0.00021 0.00342 0.00064
F4 -0.00045 0.00029 0.00224
F5 -0.00009 -0.00013 0.00060
F6 -0.00012 -0.00223 0.00127
F7 0.00038 -0.00130 0.00023
F8 -0.00014 0.00101 0.00078
F9 -0.00187 0.00704 0.00041
F10 0.00300 0.00109 0.00518
F11 0.00008 -0.00002 0.00222
F12 -0.00074 0.00030 0.00016
F13 -0.00045 -0.00120 0.00234
F14 0.00053 0.00586 -0.00236
F15 -0.00093 -0.00251 0.00224
F16 0.00185 0.00291 0.00062
F17 0.00182 0.00559 0.00276
F18 0.00097 -0.00177 -0.00298
F19 0.00123 -0.00055 0.00036
F20 0.00080 0.00084 0.00088
F21 -0.00170 0.00343 -0.00096
F22 0.00049 -0.00470 -0.00095
F23 0.00835 -0.00173 0.01109
F24 0.00189 -0.00320 -0.00607
F25 0.00112 -0.00092 -0.00308
F26 -0.00054 -0.00462 -0.00138
F27 -0.00087 0.00153 -0.00057
F28 -0.00032 -0.00436 0.00096
Mg1 0.00012 -0.00321 -0.00484
Mg2 0.00031 0.00010 -0.00343
Mg3 0.00089 0.00302 -0.00137
Mg4 -0.00037 -0.00030 0.00060
Mg5 -0.00025 0.00491 -0.00276
Zn1 0.00020 0.00184 0.00096
Zn2 -0.00190 0.00420 -0.00399
Zn3 0.00007 -0.00434 -0.00154
Zn4 -0.00278 -0.00357 -0.00549
Zn5 0.00012 -0.00287 0.00278
Zn6 0.00280 0.00534 0.00193
Zn7 0.00037 -0.00417 -0.00025
Zn8 -0.01300 0.00024 0.01750
Sn1 0.00018 -0.00475 0.00041
Sn2 -0.00126 -0.00742 -0.01211
Sn3 -0.00450 0.01542 0.02130
Sn4 -0.01366 0.00780 0.00079
Sn5 -0.03744 0.05432 0.06661

O3 moved by -0.00007 -0.00493 -0.01417; energy -91390.119750
O1 0.00404 -0.00289 -0.00130
O2 -0.00117 -0.00266 -0.01006
O3 -0.07058 0.04965 0.11936
O4 0.01130 0.01775 -0.01218
F1 0.00075 -0.00187 -0.00387
F2 0.00176 0.00061 -0.00447
F3 -0.00020 -0.00344 0.00007
F4 0.00049 0.00134 -0.00371
F5 0.00002 0.00009 0.00030
F6 -0.00039 0.00230 -0.00248
F7 -0.00031 0.00086 -0.00099
F8 -0.00027 -0.00064 -0.00124
F9 0.00283 -0.00687 -0.00044
F10 -0.00446 -0.00013 -0.00740
F11 -0.00071 0.00013 -0.00332
F12 -0.00024 -0.00066 -0.00168
F13 0.00032 0.00051 -0.00272
F14 -0.00262 -0.00593 0.00223
F15 0.00027 0.00127 -0.00403
F16 -0.00040 -0.00244 -0.00374
F17 -0.00110 -0.00494 0.00083
F18 -0.00203 0.00132 0.00324
F19 0.00093 0.00040 -0.00261
F20 0.00063 0.00050 0.00382
F21 0.00135 -0.00319 0.00069
F22 0.00112 0.00276 0.00001
F23 -0.00823 0.00257 -0.01280
F24 -0.00088 0.00411 0.00657
F25 0.00023 0.00127 0.00614
F26 0.00007 0.00400 0.00206
F27 -0.00033 -0.00056 0.00295
F28 0.00025 0.00384 -0.00172
Mg1 -0.00042 0.00144 0.00487
Mg2 -0.00006 0.00017 0.00638
Mg3 -0.00080 -0.00196 0.00227
Mg4 -0.00018 0.00131 0.00310
Mg5 -0.00027 -0.00314 0.00580
Zn1 0.00085 -0.00174 -0.00304
Zn2 0.00168 -0.00421 0.00741
Zn3 -0.00024 0.00253 0.00308
Zn4 0.00280 0.00249 0.00642
Zn5 0.00094 0.00231 -0.00621
Zn6 -0.00307 -0.00293 -0.00151
Zn7 -0.00028 0.00394 -0.00121
Zn8 0.01403 0.00088 -0.01900
Sn1 -0.00183 0.00465 -0.00319
Sn2 0.00118 0.00376 0.01552
Sn3 0.00381 -0.01138 -0.02488
Sn4 0.01405 -0.00868 -0.00140
Sn5 0.03530 -0.04848 -0.06196

O4 moved by 0.01500 0.00000 0.00000; energy -91390.118857
O1 -0.00006 -0.00075 0.00135
O2 0.00765 0.02918 0.00423
O3 0.00426 0.00857 -0.01508
O4 -0.24719 -0.01643 0.00156
F1 -0.00001 -0.00060 -0.00161
F2 0.00857 -0.01578 -0.00938
F3 0.00405 0.00024 -0.00157
F4 -0.00250 0.00092 -0.00020
F5 0.00002 -0.00067 0.00017
F6 0.00004 -0.00625 0.00546
F7 0.00109 0.00016 -0.00110
F8 -0.00025 -0.00023 -0.00092
F9 0.00062 -0.00030 -0.00040
F10 -0.00073 0.00079 -0.00126
F11 0.00120 -0.00020 -0.00120
F12 -0.00148 0.00067 -0.00094
F13 0.00009 -0.00076 0.00012
F14 -0.00437 -0.00201 -0.00026
F15 0.00463 0.00559 -0.01836
F16 0.00159 0.00190 -0.00107
F17 -0.00434 0.00167 -0.00196
F18 0.00687 -0.00919 0.00690
F19 0.00233 0.00016 -0.00118
F20 0.00161 0.00059 0.00307
F21 0.00128 -0.00080 0.00054
F22 0.02221 -0.00843 -0.00384
F23 -0.00062 0.00092 -0.00152
F24 0.00026 0.00084 0.00109
F25 0.00391 0.01402 0.03023
F26 -0.00001 0.00021 0.00051
F27 -0.00148 -0.00048 0.00142
F28 -0.00084 0.00033 -0.00098
Mg1 -0.00060 -0.00039 0.00171
Mg2 -0.00060 0.00271 0.00769
Mg3 -0.00018 0.00093 -0.00085
Mg4 -0.00003 0.00194 0.00219
Mg5 -0.00070 -0.00364 0.00351
Zn1 0.00069 0.00008 -0.00062
Zn2 0.02732 -0.00160 0.02525
Zn3 -0.00671 0.00206 0.00232
Zn4 -0.00067 -0.00026 0.00029
Zn5 0.00035 0.00250 -0.00253
Zn6 0.12135 0.01707 -0.00581
Zn7 -0.00076 -0.00056 -0.00596
Zn8 -0.00447 -0.00108 -0.00427
Sn1 -0.00332 -0.00034 -0.00165
Sn2 0.00497 -0.00362 0.00036
Sn3 0.02907 -0.01528 -0.01605
Sn4 0.00305 -0.00185 -0.00015
Sn5 0.02277 -0.00252 0.00072

O4 moved by -0.01500 0.00000 0.00000; energy -91390.118806
O1 -0.00085 0.00066 -0.00144
O2 -0.00778 -0.02834 -0.00528
O3 -0.00560 -0.01272 0.01718
O4 0.25837 0.01724 -0.00472
F1 0.00039 0.00088 0.00079
F2 -0.00844 0.01517 0.00860
F3 -0.00456 -0.00018 0.00234
F4 0.00257 0.00072 -0.00128
F5 -0.00009 0.00064 0.00072
F6 -0.00056 0.00630 -0.00662
F7 -0.00102 -0.00061 0.00035
F8 -0.00017 0.00061 0.00045
F9 0.00036 0.00039 0.00038
F10 -0.00075 0.00018 -0.00097
F11 -0.00189 0.00030 0.00007
F12 0.00051 -0.00106 -0.00055
F13 -0.00022 0.00006 -0.00049
F14 0.00214 0.00178 0.00013
F15 -0.00530 -0.00692 0.01690
F16 -0.00015 -0.00143 -0.00205
F17 0.00521 -0.00091 0.00558
F18 -0.00817 0.00903 -0.00672
F19 -0.00018 -0.00032 -0.00104
F20 -0.00018 0.00073 0.00161
F21 -0.00161 0.00099 -0.00079
F22 -0.01976 0.00643 0.00291
F23 0.00080 -0.00009 -0.00013
F24 0.00080 0.00003 -0.00060
F25 -0.00269 -0.01385 -0.02769
F26 -0.00046 -0.00079 0.00015
F27 0.00028 0.00140 0.00095
F28 0.00076 -0.00088 0.00023
Mg1 0.00029 -0.00142 -0.00168
Mg2 0.00085 -0.00247 -0.00480
Mg3 0.00028 0.00013 0.00176
Mg4 -0.00051 -0.00090 0.00147
Mg5 0.00017 0.00545 -0.00052
Zn1 0.00036 0.00005 -0.00146
Zn2 -0.02599 0.00162 -0.01952
Zn3 0.00664 -0.00394 -0.00079
Zn4 0.00072 -0.00081 0.00064
Zn5 0.00072 -0.00299 -0.00092
Zn6 -0.13496 -0.01606 0.00674
Zn7 0.00090 0.00035 0.00461
Zn8 0.00600 0.00212 0.00224
Sn1 0.00168 0.00035 -0.00113
Sn2 -0.00503 -0.00002 0.00312
Sn3 -0.02985 0.01831 0.01206
Sn4 -0.00274 0.00098 -0.00040
Sn5 -0.02131 0.00385 -0.00039

O4 moved by 0.00137 0.01494 0.00000; energy -91390.119798
O1 -0.00033 -0.00384 0.00044
O2 0.01381 0.01774 0.01014
O3 0.00733 -0.01964 -0.01315
O4 -0.04101 -0.12108 -0.02008
F1 -0.00010 -0.00129 0.00224
F2 -0.00386 -0.00047 0.00329
F3 -0.00587 -0.00009 0.00876
F4 -0.00069 -0.00150 0.00313
F5 0.00010 0.00184 0.00074
F6 -0.00220 0.00321 -0.00666
F7 -0.00009 0.00066 -0.00175
F8 -0.00051 0.00161 0.00071
F9 -0.00002 0.00855 -0.00055
F10 0.00167 -0.00110 0.00292
F11 0.00032 -0.00167 0.00105
F12 -0.00049 0.00350 -0.00219
F13 -0.00027 0.00169 -0.00061
F14 0.01148 0.00625 -0.00348
F15 0.00385 -0.00192 -0.00991
F16 0.00161 0.00453 0.00001
F17 0.00420 -0.00244 0.01083
F18 -0.00030 -0.00382 -0.00085
F19 0.00127 0.00128 -0.00165
F20 0.00106 0.00339 0.00315
F21 0.00025 0.00345 -0.00129
F22 -0.00004 -0.00566 -0.00195
F23 -0.00078 0.00203 -0.00112
F24 -0.00110 0.00173 -0.00477
F25 0.00681 0.00233 0.01484
F26 0.00002 0.00068 -0.00169
F27 -0.00077 0.00470 0.00034
F28 0.00027 0.00080 -0.00190
Mg1 -0.00062 -0.00059 -0.00674
Mg2 0.00057 0.00516 -0.00085
Mg3 0.00025 -0.00181 0.00344
Mg4 0.00104 -0.00641 0.00365
Mg5 -0.00125 -0.00309 0.00458
Zn1 0.00105 -0.00392 0.00122
Zn2 0.00551 0.01531 0.00860
Zn3 -0.00474 -0.00182 0.00056
Zn4 -0.00051 -0.00102 -0.00128
Zn5 -0.00107 -0.01000 0.00183
Zn6 0.01659 0.01854 0.00092
Zn7 -0.00005 0.00309 -0.00694
Zn8 -0.00104 0.00338 0.00154
Sn1 -0.00104 -0.01047 0.00031
Sn2 0.00132 -0.00510 -0.00823
Sn3 -0.00734 0.04499 0.00946
Sn4 0.00156 0.00311 0.00272
Sn5 -0.00593 0.04520 -0.00381

O4 moved by -0.00137 -0.01494 0.00000; energy -91390.119835
O1 -0.00058 0.00374 -0.00052
O2 -0.01344 -0.01691 -0.01108
O3 -0.00851 0.01543 0.01548
O4 0.03860 0.11538 0.02272
F1 0.00048 0.00154 -0.00308
F2 0.00405 -0.00053 -0.00427
F3 0.00541 0.00014 -0.00803
F4 0.00074 0.00308 -0.00462
F5 -0.00017 -0.00187 0.00012
F6 0.00170 -0.00302 0.00545
F7 0.00017 -0.00111 0.00097
F8 0.00009 -0.00122 -0.00120
F9 0.00097 -0.00842 0.00054
F10 -0.00313 0.00205 -0.00513
F11 -0.00095 0.00177 -0.00216
F12 -0.00050 -0.00389 0.00073
F13 0.00013 -0.00237 0.00023
F14 -0.01352 -0.00647 0.00335
F15 -0.00447 0.00079 0.00801
F16 -0.00017 -0.00406 -0.00311
F17 -0.00337 0.00318 -0.00717
F18 -0.00073 0.00332 0.00126
F19 0.00089 -0.00141 -0.00055
F20 0.00039 -0.00205 0.00153
F21 -0.00057 -0.00324 0.00104
F22 0.00148 0.00377 0.00108
F23 0.00095 -0.00119 -0.00053
F24 0.00212 -0.00085 0.00521
F25 -0.00563 -0.00187 -0.01184
F26 -0.00049 -0.00126 0.00232
F27 -0.00045 -0.00373 0.00201
F28 -0.00034 -0.00134 0.00112
Mg1 0.00033 -0.00121 0.00679
Mg2 -0.00035 -0.00485 0.00384
Mg3 -0.00015 0.00285 -0.00249
Mg4 -0.00162 0.00744 -0.00004
Mg5 0.00073 0.00480 -0.00156
Zn1 0.00000 0.00401 -0.00324
Zn2 -0.00585 -0.01541 -0.00543
Zn3 0.00457 0.00006 0.00096
Zn4 0.00054 -0.00005 0.00220
Zn5 0.00211 0.00946 -0.00523
Zn6 -0.01617 -0.01560 -0.00071
Zn7 0.00015 -0.00329 0.00552
Zn8 0.00249 -0.00232 -0.00363
Sn1 -0.00060 0.01038 -0.00313
Sn2 -0.00138 0.00152 0.01162
Sn3 0.00729 -0.04217 -0.01430
Sn4 -0.00124 -0.00394 -0.00324
Sn5 0.00793 -0.03901 0.00217

O4 moved by 0.00007 0.00493 0.01417; energy -91390.119395
O1 -0.00153 -0.00252 0.00243
O2 0.01094 0.03019 -0.00362
O3 -0.01070 -0.02353 0.01409
O4 -0.00707 -0.05769 -0.16673
F1 -0.00030 0.00128 0.00357
F2 -0.00790 0.00927 0.00235
F3 -0.00542 0.00075 0.00953
F4 -0.00064 0.00674 0.00919
F5 0.00003 0.00126 0.00381
F6 0.00284 -0.01148 0.00713
F7 0.00020 -0.00055 0.00194
F8 -0.00063 0.00209 0.00348
F9 0.00206 0.00356 -0.00179
F10 0.00010 0.00086 0.00191
F11 0.00008 0.00087 0.00257
F12 -0.00120 -0.00115 -0.00246
F13 0.00023 -0.00185 0.00158
F14 0.00008 0.00210 -0.00336
F15 -0.00750 -0.00696 0.00778
F16 0.00185 0.00365 -0.00039
F17 0.00331 -0.00114 0.01021
F18 -0.00142 -0.00235 -0.00420
F19 0.00188 -0.00164 -0.00422
F20 -0.00028 0.00174 0.00250
F21 -0.00089 0.00314 -0.00414
F22 0.00496 -0.00525 -0.01041
F23 0.00087 -0.00013 0.00178
F24 -0.00003 0.00037 -0.00123
F25 0.01373 0.00981 0.01760
F26 -0.00022 -0.00194 0.00137
F27 0.00031 0.00247 0.00188
F28 -0.00029 -0.00127 0.00197
Mg1 -0.00160 -0.00338 -0.01131
Mg2 0.00330 -0.00223 -0.00729
Mg3 -0.00007 0.00178 -0.00547
Mg4 -0.00114 0.00322 0.00555
Mg5 0.00067 0.00590 -0.00052
Zn1 0.00035 -0.00153 -0.00423
Zn2 0.01158 0.00186 0.03428
Zn3 -0.00297 -0.00536 0.00721
Zn4 -0.00094 -0.00071 -0.00345
Zn5 0.00060 -0.00551 -0.00182
Zn6 0.00391 0.00602 0.01671
Zn7 0.00037 0.00055 -0.00901
Zn8 0.00533 0.00492 0.00017
Sn1 -0.00016 -0.00350 0.00476
Sn2 0.00237 -0.01050 -0.00255
Sn3 -0.01661 0.04332 0.04913
Sn4 -0.00159 0.00393 -0.00345
Sn5 -0.00091 0.00058 0.02520

O4 moved by -0.00007 -0.00493 -0.01417; energy -91390.119390
O1 0.00065 0.00246 -0.00252
O2 -0.01077 -0.02947 0.00230
O3 0.00989 0.01966 -0.01209
O4 0.00050 0.06061 0.16888
F1 0.00068 -0.00100 -0.00442
F2 0.00798 -0.01015 -0.00339
F3 0.00499 -0.00069 -0.00887
F4 0.00067 -0.00499 -0.01050
F5 -0.00010 -0.00131 -0.00293
F6 -0.00332 0.01147 -0.00831
F7 -0.00012 0.00010 -0.00270
F8 0.00021 -0.00172 -0.00396
F9 -0.00110 -0.00348 0.00177
F10 -0.00159 0.00012 -0.00416
F11 -0.00072 -0.00077 -0.00374
F12 0.00023 0.00077 0.00097
F13 -0.00036 0.00115 -0.00195
F14 -0.00232 -0.00237 0.00325
F15 0.00675 0.00566 -0.00958
F16 -0.00041 -0.00320 -0.00273
F17 -0.00248 0.00192 -0.00655
F18 0.00042 0.00187 0.00464
F19 0.00028 0.00150 0.00201
F20 0.00173 -0.00042 0.00220
F21 0.00058 -0.00299 0.00393
F22 -0.00345 0.00334 0.00953
F23 -0.00068 0.00096 -0.00343
F24 0.00108 0.00049 0.00174
F25 -0.01306 -0.00974 -0.01502
F26 -0.00025 0.00137 -0.00071
F27 -0.00153 -0.00156 0.00050
F28 0.00021 0.00073 -0.00273
Mg1 0.00128 0.00157 0.01137
Mg2 -0.00300 0.00250 0.01024
Mg3 0.00016 -0.00070 0.00640
Mg4 0.00060 -0.00219 -0.00190
Mg5 -0.00120 -0.00414 0.00355
Zn1 0.00071 0.00168 0.00216
Zn2 -0.00928 -0.00196 -0.02853
Zn3 0.00286 0.00356 -0.00565
Zn4 0.00098 -0.00036 0.00440
Zn5 0.00047 0.00509 -0.00164
Zn6 -0.00302 -0.00351 -0.01641
Zn7 -0.00029 -0.00079 0.00767
Zn8 -0.00390 -0.00393 -0.00230
Sn1 -0.00153 0.00350 -0.00761
Sn2 -0.00245 0.00681 0.00606
Sn3 0.01853 -0.04341 -0.05735
Sn4 0.00191 -0.00482 0.00291
Sn5 0.00256 0.00080 -0.02482

F1 moved by 0.01500 0.00000 0.00000; energy -91390.120262
O1 -0.00837 -0.00347 -0.00890
O2 0.00259 -0.00226 -0.00176
O3 0.00022 -0.00237 0.00066
O4 -0.00045 -0.00062 -0.00084
F1 -0.06206 0.04437 0.00945
F2 -0.00270 -0.00019 -0.00108
F3 0.00189 0.00145 -0.00349
F4 0.01420 -0.00730 -0.00611
F5 0.00054 -0.00008 0.00038
F6 0.00022 -0.00012 -0.00030
F7 -0.00036 -0.00038 -0.00063
F8 -0.00283 -0.00323 0.00170
F9 0.00008 0.00003 -0.00007
F10 0.02427 0.00049 0.00188
F11 0.00606 0.00759 0.00261
F12 -0.00046 0.00090 -0.00068
F13 0.00006 -0.00082 0.00004
F14 -0.00090 -0.00002 -0.00022
F15 -0.00084 -0.00094 -0.00100
F16 0.00710 -0.00025 0.00237
F17 0.00677 -0.00013 0.00836
F18 -0.00070 -0.00028 -0.00066
F19 0.00088 -0.00019 -0.00083
F20 0.00056 0.00067 0.00231
F21 -0.00016 -0.00006 0.00007
F22 0.00093 -0.00103 -0.00034
F23 -0.00263 -0.00065 -0.00065
F24 -0.00025 0.00006 0.00023
F25 0.00029 0.00043 0.00127
F26 -0.00003 -0.00064 0.00008
F27 -0.00049 0.00036 0.00124
F28 0.00005 -0.00058 -0.00042
Mg1 -0.00812 -0.00354 0.00115
Mg2 0.00869 -0.00216 0.00144
Mg3 -0.00043 0.00114 0.00059
Mg4 -0.00108 0.00102 0.00108
Mg5 0.00027 0.00127 0.00099
Zn1 0.00087 0.00102 -0.00117
Zn2 -0.00268 0.00091 0.00130
Zn3 -0.00015 -0.00139 -0.00067
Zn4 0.02163 -0.02859 0.00003
Zn5 0.00032 -0.00011 -0.00145
Zn6 0.00011 0.00118 0.00046
Zn7 0.00728 -0.00173 -0.00327
Zn8 -0.00063 0.00133 0.00058
Sn1 -0.00052 -0.00015 -0.00133
Sn2 -0.01113 -0.00130 -0.00089
Sn3 -0.00104 0.00167 -0.00226
Sn4 0.00241 -0.00231 -0.00203
Sn5 0.00067 0.00106 0.00074

F1 moved by -0.01500 0.00000 0.00000; energy -91390.120252
O1 0.00756 0.00318 0.00865
O2 -0.00266 0.00268 0.00047
O3 -0.00137 -0.00184 0.00166
O4 -0.00005 -0.00008 0.00001
F1 0.06322 -0.04597 -0.01049
F2 0.00296 -0.00069 0.00023
F3 -0.00229 -0.00140 0.00426
F4 -0.01381 0.00858 0.00446
F5 -0.00061 0.00005 0.00051
F6 -0.00073 0.00018 -0.00090
F7 0.00045 -0.00006 -0.00013
F8 0.00236 0.00378 -0.00225
F9 0.00087 0.00011 0.00005
F10 -0.02656 0.00058 -0.00413
F11 -0.00671 -0.00761 -0.00375
F12 -0.00052 -0.00124 -0.00081
F13 -0.00017 0.00011 -0.00039
F14 -0.00122 -0.00021 0.00008
F15 0.00018 -0.00027 -0.00077
F16 -0.00559 0.00073 -0.00551
F17 -0.00588 0.00086 -0.00451
F18 -0.00037 -0.00015 0.00102
F19 0.00128 0.00005 -0.00139
F20 0.00089 0.00066 0.00237
F21 -0.00015 0.00023 -0.00030
F22 0.00068 -0.00087 -0.00059
F23 0.00278 0.00146 -0.00099
F24 0.00126 0.00082 0.00023
F25 0.00098 -0.00005 0.00175
F26 -0.00043 0.00004 0.00056
F27 -0.00073 0.00058 0.00110
F28 -0.00014 0.00004 -0.00033
Mg1 0.00778 0.00179 -0.00117
Mg2 -0.00845 0.00286 0.00163
Mg3 0.00052 -0.00007 0.00032
Mg4 0.00053 -0.00002 0.00257
Mg5 -0.00079 0.00050 0.00201
Zn1 0.00018 -0.00095 -0.00086
Zn2 0.00244 -0.00095 0.00215
Zn3 -0.00001 -0.00037 0.00219
Zn4 -0.02206 0.02933 0.00102
Zn5 0.00073 -0.00038 -0.00196
Zn6 -0.00039 0.00121 -0.00010
Zn7 -0.00713 0.00153 0.00186
Zn8 0.00204 -0.00027 -0.00261
Sn1 -0.00116 0.00007 -0.00146
Sn2 0.01103 -0.00229 0.00443
Sn3 0.00032 0.00172 -0.00122
Sn4 -0.00201 0.00144 0.00148
Sn5 0.00087 0.00061 -0.00047

F1 moved by 0.00137 0.01494 0.00000; energy -91390.119467
O1 -0.00046 0.00983 0.03016
O2 0.00239 -0.00495 -0.00028
O3 -0.00122 -0.00391 0.00386
O4 -0.00099 -0.00172 0.00122
F1 0.04064 -0.17208 -0.04786
F2 -0.00003 -0.00088 0.01281
F3 0.00313 -0.00152 -0.00342
F4 -0.01191 0.00237 0.00450
F5 -0.00009 0.00191 -0.00104
F6 0.00001 0.00297 -0.00041
F7 0.00055 0.00304 0.00020
F8 -0.00258 0.02133 -0.01377
F9 0.00062 0.00059 -0.00076
F10 -0.00995 -0.00837 -0.00080
F11 0.01019 0.00789 0.00393
F12 -0.00049 0.00126 -0.00155
F13 -0.00035 0.00125 -0.00054
F14 -0.00132 0.00022 -0.00014
F15 -0.00073 0.00311 0.00160
F16 -0.00239 0.00055 -0.00707
F17 -0.00224 -0.00321 -0.00019
F18 0.00016 -0.00051 0.00385
F19 0.00128 0.00122 -0.00236
F20 0.00130 0.00126 0.00083
F21 0.00004 0.00052 -0.00097
F22 0.00102 -0.00079 0.00047
F23 0.00941 0.01401 0.00001
F24 0.00051 0.00408 0.00072
F25 0.00089 -0.00094 0.00157
F26 -0.00068 0.00239 0.00051
F27 -0.00140 0.00137 -0.00034
F28 -0.00028 0.00304 0.00004
Mg1 -0.00218 0.00274 0.00285
Mg2 -0.00088 0.05814 0.01510
Mg3 -0.00011 -0.00449 0.00099
Mg4 0.00009 -0.00312 0.00330
Mg5 -0.00076 -0.00608 0.00291
Zn1 -0.00007 -0.00880 0.00226
Zn2 -0.00097 -0.00074 -0.00431
Zn3 -0.00195 0.00285 0.00020
Zn4 -0.02814 0.05325 0.00069
Zn5 0.00084 -0.00247 -0.00056
Zn6 -0.00016 0.00070 -0.00340
Zn7 0.00021 0.01388 0.00705
Zn8 0.00410 -0.00188 -0.00536
Sn1 -0.00120 -0.00117 0.00111
Sn2 0.00202 0.00860 0.00105
Sn3 -0.00034 0.00415 -0.00144
Sn4 -0.00676 -0.00272 -0.00531
Sn5 0.00118 0.00185 -0.00194

F1 moved by -0.00137 -0.01494 0.00000; energy -91390.119447
O1 -0.00048 -0.00994 -0.02971
O2 -0.00250 0.00545 -0.00096
O3 0.00005 -0.00029 -0.00152
O4 0.00052 0.00103 -0.00205
F1 -0.03786 0.17517 0.04850
F2 0.00030 0.00004 -0.01381
F3 -0.00355 0.00163 0.00412
F4 0.01207 -0.00070 -0.00602
F5 0.00002 -0.00194 0.00193
F6 -0.00052 -0.00291 -0.00080
F7 -0.00049 -0.00350 -0.00096
F8 0.00224 -0.02145 0.01369
F9 0.00034 -0.00046 0.00076
F10 0.00856 0.00925 -0.00141
F11 -0.01104 -0.00792 -0.00513
F12 -0.00048 -0.00165 0.00005
F13 0.00025 -0.00203 0.00021
F14 -0.00080 -0.00047 0.00002
F15 0.00009 -0.00438 -0.00344
F16 0.00376 -0.00011 0.00391
F17 0.00296 0.00401 0.00375
F18 -0.00122 0.00008 -0.00347
F19 0.00087 -0.00137 0.00012
F20 0.00013 0.00007 0.00388
F21 -0.00035 -0.00034 0.00075
F22 0.00057 -0.00112 -0.00141
F23 -0.00899 -0.01275 -0.00164
F24 0.00053 -0.00323 -0.00026
F25 0.00039 0.00132 0.00144
F26 0.00021 -0.00298 0.00014
F27 0.00021 -0.00044 0.00272
F28 0.00022 -0.00359 -0.00080
Mg1 0.00190 -0.00463 -0.00285
Mg2 0.00163 -0.06450 -0.01468
Mg3 0.00021 0.00556 -0.00007
Mg4 -0.00062 0.00415 0.00035
Mg5 0.00022 0.00784 0.00014
Zn1 0.00114 0.00896 -0.00435
Zn2 0.00077 0.00066 0.00778
Zn3 0.00182 -0.00463 0.00129
Zn4 0.02503 -0.05019 0.00057
Zn5 0.00021 0.00198 -0.00287
Zn6 -0.00013 0.00168 0.00378
Zn7 -0.00010 -0.01416 -0.00832
Zn8 -0.00265 0.00293 0.00329
Sn1 -0.00048 0.00110 -0.00391
Sn2 -0.00203 -0.01223 0.00232
Sn3 -0.00038 -0.00075 -0.00200
Sn4 0.00704 0.00194 0.00470
Sn5 0.00034 -0.00019 0.00218

F1 moved by 0.00007 0.00493 0.01417; energy -91390.119821
O1 -0.00394 0.03027 0.03012
O2 0.00213 0.00124 0.00307
O3 -0.00294 -0.00072 0.00485
O4 -0.00160 0.00183 0.00323
F1 0.02418 -0.10373 -0.09163
F2 -0.00091 0.00958 0.02614
F3 -0.00703 -0.00332 0.00279
F4 -0.00900 0.00445 -0.00070
F5 0.00005 0.00011 -0.00096
F6 -0.00018 0.00155 -0.00094
F7 -0.00032 0.00047 -0.00158
F8 0.00026 -0.00629 -0.00478
F9 -0.00019 -0.00184 0.00133
F10 -0.00506 -0.00181 -0.00706
F11 0.00557 0.00542 -0.00157
F12 -0.00009 -0.00110 -0.00081
F13 -0.00002 -0.00067 -0.00219
F14 -0.00117 -0.00060 0.00161
F15 -0.00062 0.00246 -0.00034
F16 -0.00075 -0.00220 -0.00159
F17 0.01007 -0.00187 0.00530
F18 0.00052 0.00026 0.00610
F19 0.00081 0.00011 -0.00095
F20 0.00069 0.00086 0.00328
F21 -0.00014 -0.00045 0.00072
F22 0.00150 0.00018 0.00125
F23 0.00177 0.00337 -0.00404
F24 0.00162 0.00358 0.00136
F25 0.00184 0.00006 0.00548
F26 -0.00106 0.00223 0.00050
F27 -0.00035 0.00053 0.00183
F28 0.00016 0.00071 -0.00162
Mg1 -0.00041 0.00178 0.00814
Mg2 -0.00028 0.03284 0.02168
Mg3 -0.00013 -0.00130 0.00267
Mg4 0.00015 0.00170 0.00208
Mg5 -0.00060 -0.00131 0.00380
Zn1 0.00067 -0.00071 -0.00061
Zn2 -0.00084 -0.00258 -0.00166
Zn3 -0.00285 0.00188 -0.00677
Zn4 -0.01445 0.02920 0.01101
Zn5 0.00059 -0.00042 -0.00309
Zn6 0.00027 -0.00287 -0.00579
Zn7 -0.00091 0.00328 0.01041
Zn8 0.00549 -0.00282 -0.00798
Sn1 -0.00068 0.00137 -0.00390
Sn2 0.00494 0.00031 0.00260
Sn3 -0.00081 0.00054 -0.00710
Sn4 -0.00729 -0.00528 0.00101
Sn5 0.00128 -0.00024 -0.00471

F1 moved by -0.00007 -0.00493 -0.01417; energy -91390.119834
O1 0.00282 -0.02929 -0.02930
O2 -0.00227 -0.00072 -0.00426
O3 0.00174 -0.00348 -0.00251
O4 0.00115 -0.00252 -0.00405
F1 -0.02364 0.10607 0.08962
F2 0.00122 -0.01095 -0.02814
F3 0.00646 0.00333 -0.00205
F4 0.00912 -0.00283 -0.00071
F5 -0.00011 -0.00015 0.00183
F6 -0.00033 -0.00148 -0.00026
F7 0.00040 -0.00093 0.00081
F8 -0.00069 0.00677 0.00417
F9 0.00115 0.00199 -0.00133
F10 0.00380 0.00278 0.00483
F11 -0.00622 -0.00530 0.00053
F12 -0.00089 0.00072 -0.00067
F13 -0.00010 -0.00006 0.00181
F14 -0.00096 0.00038 -0.00174
F15 -0.00003 -0.00372 -0.00143
F16 0.00221 0.00267 -0.00146
F17 -0.00906 0.00260 -0.00164
F18 -0.00159 -0.00068 -0.00573
F19 0.00134 -0.00026 -0.00125
F20 0.00076 0.00047 0.00141
F21 -0.00017 0.00061 -0.00094
F22 0.00009 -0.00209 -0.00217
F23 -0.00166 -0.00262 0.00234
F24 -0.00054 -0.00268 -0.00090
F25 -0.00056 0.00031 -0.00245
F26 0.00057 -0.00278 0.00013
F27 -0.00087 0.00041 0.00052
F28 -0.00024 -0.00126 0.00085
Mg1 0.00008 -0.00363 -0.00804
Mg2 0.00072 -0.03535 -0.01918
Mg3 0.00022 0.00237 -0.00172
Mg4 -0.00070 -0.00065 0.00155
Mg5 0.00007 0.00312 -0.00079
Zn1 0.00038 0.00078 -0.00141
Zn2 0.00063 0.00250 0.00506
Zn3 0.00279 -0.00375 0.00830
Zn4 0.01407 -0.02969 -0.01034
Zn5 0.00047 -0.00009 -0.00033
Zn6 -0.00057 0.00534 0.00618
Zn7 0.00105 -0.00384 -0.01001
Zn8 -0.00397 0.00383 0.00587
Sn1 -0.00099 -0.00143 0.00107
Sn2 -0.00506 -0.00399 0.00076
Sn3 0.00008 0.00285 0.00362
Sn4 0.00754 0.00443 -0.00143
Sn5 0.00022 0.00188 0.00495

F2 moved by 0.01500 0.00000 0.00000; energy -91390.120263
O1 -0.00067 0.00014 0.00058
O2 0.02412 -0.00149 0.00006
O3 0.00149 -0.00349 -0.00010
O4 0.00828 -0.00518 -0.00728
F1 -0.00263 0.00018 -0.00166
F2 -0.06180 0.03284 -0.02748
F3 0.00013 -0.00013 -0.00003
F4 0.01058 -0.00012 0.00726
F5 0.00035 -0.00015 0.00034
F6 0.00026 0.00018 -0.00056
F7 -0.00021 -0.00005 -0.00038
F8 -0.00066 0.00011 -0.00006
F9 -0.00203 -0.00482 0.00153
F10 0.00124 -0.00014 0.00021
F11 0.00521 0.00271 -0.00651
F12 -0.00048 0.00045 -0.00094
F13 0.00009 -0.00043 -0.00035
F14 0.00143 0.00004 0.00050
F15 -0.00345 -0.00408 -0.00016
F16 0.00557 -0.00191 -0.00334
F17 0.00004 0.00059 0.00193
F18 -0.00178 0.00274 0.01262
F19 0.00089 -0.00017 -0.00136
F20 0.00073 0.00061 0.00254
F21 0.00008 -0.00017 0.00005
F22 0.00331 0.00192 0.00093
F23 -0.00033 0.00042 -0.00077
F24 0.00007 0.00058 0.00022
F25 0.00017 0.00028 0.00160
F26 -0.00011 -0.00030 0.00051
F27 -0.00059 0.00053 0.00120
F28 -0.00001 -0.00030 -0.00026
Mg1 -0.00268 -0.00018 -0.00001
Mg2 0.00950 -0.00035 0.00094
Mg3 -0.00031 0.00037 0.00051
Mg4 -0.00099 0.00080 0.00197
Mg5 0.00020 0.00113 0.00135
Zn1 0.00080 0.00006 -0.00115
Zn2 -0.00776 -0.00238 0.00193
Zn3 0.02136 -0.02248 0.01626
Zn4 -0.00016 -0.00011 0.00115
Zn5 0.00019 0.00009 -0.00198
Zn6 0.00565 -0.00013 0.00217
Zn7 0.00033 -0.00036 -0.00069
Zn8 -0.00117 0.00032 -0.00329
Sn1 -0.00055 0.00110 -0.00183
Sn2 -0.00976 -0.00190 0.00415
Sn3 -0.00119 0.00286 -0.00034
Sn4 0.00084 -0.00055 -0.00041
Sn5 -0.00364 0.00034 -0.00160

F2 moved by -0.01500 0.00000 0.00000; energy -91390.120254
O1 -0.00024 -0.00025 -0.00067
O2 -0.02472 0.00203 -0.00138
O3 -0.00262 -0.00076 0.00242
O4 -0.00874 0.00431 0.00632
F1 0.00303 0.00000 0.00066
F2 0.06309 -0.03559 0.02809
F3 -0.00057 0.00020 0.00074
F4 -0.01033 0.00168 -0.00844
F5 -0.00041 0.00011 0.00054
F6 -0.00078 -0.00011 -0.00065
F7 0.00029 -0.00039 -0.00040
F8 0.00024 0.00028 -0.00044
F9 0.00296 0.00491 -0.00153
F10 -0.00267 0.00109 -0.00240
F11 -0.00587 -0.00266 0.00551
F12 -0.00051 -0.00079 -0.00056
F13 -0.00022 -0.00026 -0.00002
F14 -0.00350 -0.00027 -0.00061
F15 0.00273 0.00303 -0.00170
F16 -0.00407 0.00241 0.00023
F17 0.00077 0.00017 0.00171
F18 0.00084 -0.00322 -0.01213
F19 0.00128 0.00004 -0.00085
F20 0.00071 0.00072 0.00216
F21 -0.00038 0.00035 -0.00028
F22 -0.00163 -0.00383 -0.00187
F23 0.00050 0.00041 -0.00087
F24 0.00096 0.00030 0.00023
F25 0.00110 0.00011 0.00146
F26 -0.00036 -0.00029 0.00014
F27 -0.00063 0.00042 0.00115
F28 -0.00008 -0.00024 -0.00051
Mg1 0.00236 -0.00162 0.00003
Mg2 -0.00921 0.00080 0.00171
Mg3 0.00040 0.00069 0.00042
Mg4 0.00044 0.00020 0.00169
Mg5 -0.00072 0.00058 0.00169
Zn1 0.00026 0.00004 -0.00089
Zn2 0.00752 0.00239 0.00151
Zn3 -0.02243 0.02249 -0.01613
Zn4 0.00016 -0.00093 -0.00022
Zn5 0.00086 -0.00059 -0.00144
Zn6 -0.00590 0.00258 -0.00183
Zn7 -0.00022 0.00014 -0.00069
Zn8 0.00260 0.00073 0.00118
Sn1 -0.00113 -0.00117 -0.00098
Sn2 0.00964 -0.00179 -0.00076
Sn3 0.00048 0.00053 -0.00314
Sn4 -0.00051 -0.00030 -0.00011
Sn5 0.00517 0.00136 0.00190

F2 moved by 0.00137 0.01494 0.00000; energy -91390.120060
O1 -0.00038 -0.00011 0.00101
O2 -0.00887 -0.00789 -0.00089
O3 0.00062 -0.00710 0.00162
O4 -0.01480 0.00068 0.00876
F1 0.00019 -0.00040 0.01046
F2 0.02904 -0.09122 0.03232
F3 -0.00071 -0.00060 0.00100
F4 -0.00328 -0.00322 -0.00234
F5 0.00007 0.00045 -0.00057
F6 -0.00038 0.00194 -0.00138
F7 0.00057 0.00082 -0.00188
F8 -0.00029 -0.00036 -0.00211
F9 0.00598 0.01531 -0.00653
F10 0.00090 -0.00175 0.00208
F11 0.00480 -0.00072 -0.00477
F12 -0.00128 0.00302 -0.00049
F13 -0.00020 0.00163 0.00032
F14 -0.00085 0.00024 -0.00123
F15 -0.00370 0.02490 -0.01127
F16 -0.00002 0.00444 -0.00034
F17 0.00079 -0.00050 0.00302
F18 0.00191 -0.01116 0.00120
F19 0.00166 0.00226 -0.00020
F20 0.00094 0.00113 0.00182
F21 -0.00032 0.00139 -0.00050
F22 0.00931 0.00447 0.00283
F23 0.00025 0.00185 -0.00028
F24 0.00009 0.00145 -0.00049
F25 0.00095 0.00098 0.00396
F26 -0.00020 0.00013 -0.00026
F27 -0.00079 0.00109 0.00070
F28 -0.00043 0.00103 -0.00179
Mg1 -0.00041 0.00176 0.00101
Mg2 0.00060 0.02190 -0.01468
Mg3 -0.00001 -0.00155 0.00180
Mg4 -0.00023 -0.00474 0.00183
Mg5 -0.00073 -0.00680 0.00342
Zn1 0.00051 -0.00112 0.00125
Zn2 -0.00194 0.00393 0.00270
Zn3 -0.01835 0.02486 -0.01033
Zn4 -0.00006 -0.00259 -0.00258
Zn5 0.00076 -0.00196 0.00004
Zn6 0.00104 0.01388 -0.00357
Zn7 -0.00034 0.00161 -0.00302
Zn8 0.00063 0.00085 -0.00125
Sn1 -0.00111 -0.00783 -0.00024
Sn2 -0.00342 0.00337 -0.00060
Sn3 0.00022 0.00136 -0.00804
Sn4 0.00002 -0.00079 -0.00089
Sn5 0.00121 0.00971 -0.00068

F2 moved by -0.00137 -0.01494 0.00000; energy -91390.120066
O1 -0.00053 0.00001 -0.00109
O2 0.00889 0.00833 -0.00035
O3 -0.00178 0.00294 0.00072
O4 0.01448 -0.00134 -0.00963
F1 0.00019 0.00054 -0.01130
F2 -0.02768 0.09174 -0.03221
F3 0.00026 0.00067 -0.00030
F4 0.00322 0.00490 0.00078
F5 -0.00014 -0.00047 0.00144
F6 -0.00013 -0.00186 0.00018
F7 -0.00050 -0.00127 0.00113
F8 -0.00013 0.00076 0.00161
F9 -0.00495 -0.01490 0.00638
F10 -0.00234 0.00269 -0.00427
F11 -0.00544 0.00089 0.00368
F12 0.00031 -0.00341 -0.00100
F13 0.00007 -0.00233 -0.00067
F14 -0.00127 -0.00051 0.00114
F15 0.00318 -0.02699 0.00991
F16 0.00142 -0.00394 -0.00275
F17 0.00004 0.00127 0.00060
F18 -0.00293 0.01076 -0.00063
F19 0.00049 -0.00241 -0.00202
F20 0.00050 0.00020 0.00286
F21 -0.00001 -0.00122 0.00026
F22 -0.00790 -0.00647 -0.00382
F23 -0.00007 -0.00104 -0.00135
F24 0.00096 -0.00060 0.00096
F25 0.00033 -0.00058 -0.00092
F26 -0.00027 -0.00072 0.00092
F27 -0.00041 -0.00016 0.00165
F28 0.00035 -0.00158 0.00105
Mg1 0.00012 -0.00356 -0.00093
Mg2 -0.00029 -0.02189 0.01870
Mg3 0.00010 0.00260 -0.00089
Mg4 -0.00031 0.00575 0.00181
Mg5 0.00021 0.00863 -0.00043
Zn1 0.00054 0.00124 -0.00331
Zn2 0.00175 -0.00409 0.00068
Zn3 0.01668 -0.02562 0.01058
Zn4 0.00007 0.00156 0.00348
Zn5 0.00031 0.00148 -0.00346
Zn6 -0.00123 -0.01312 0.00264
Zn7 0.00045 -0.00184 0.00166
Zn8 0.00081 0.00019 -0.00087
Sn1 -0.00056 0.00774 -0.00253
Sn2 0.00335 -0.00682 0.00406
Sn3 -0.00092 0.00200 0.00459
Sn4 0.00029 -0.00005 0.00034
Sn5 0.00034 -0.00808 0.00088

F2 moved by 0.00007 0.00493 0.01417; energy -91390.119785
O1 -0.00109 0.00259 0.00498
O2 0.00225 -0.00279 -0.00885
O3 0.00038 -0.00076 0.00428
O4 -0.01365 0.00444 0.00418
F1 -0.00036 0.01286 0.02642
F2 -0.01516 0.00311 -0.13344
F3 -0.00113 0.00025 0.00285
F4 0.00921 -0.00045 0.00314
F5 -0.00011 -0.00099 0.00209
F6 -0.00028 -0.00014 -0.00208
F7 0.00007 -0.00073 -0.00011
F8 -0.00006 -0.00167 0.00295
F9 0.00001 -0.00166 -0.00123
F10 -0.00125 0.00099 0.00020
F11 -0.00635 -0.00390 0.00174
F12 -0.00076 0.00103 -0.00157
F13 -0.00018 0.00045 0.00014
F14 -0.00207 -0.00203 -0.00026
F15 -0.00058 -0.00260 -0.00767
F16 0.00229 0.00164 -0.00332
F17 0.00127 0.00081 0.00484
F18 0.00781 -0.00226 0.03352
F19 0.00118 0.00024 -0.00220
F20 0.00050 0.00057 0.00330
F21 -0.00002 0.00040 -0.00088
F22 0.00723 0.00366 -0.00079
F23 0.00115 0.00117 0.00033
F24 0.00004 0.00079 0.00171
F25 0.00066 0.00138 0.00462
F26 -0.00010 -0.00090 0.00157
F27 -0.00026 0.00023 0.00223
F28 0.00001 -0.00054 -0.00012
Mg1 0.00019 -0.00096 -0.00458
Mg2 -0.00041 -0.01004 0.04014
Mg3 0.00024 0.00136 -0.00035
Mg4 -0.00074 -0.00141 0.00344
Mg5 -0.00016 0.00062 0.00223
Zn1 0.00050 0.00180 -0.00327
Zn2 0.00013 0.00291 0.01083
Zn3 0.01134 -0.01025 0.01970
Zn4 0.00189 -0.00687 -0.00254
Zn5 0.00062 0.00085 -0.00352
Zn6 0.00188 0.01107 0.01445
Zn7 -0.00035 -0.00074 -0.00824
Zn8 -0.00137 0.00082 -0.00830
Sn1 -0.00104 -0.00106 -0.00065
Sn2 -0.00621 -0.00311 0.00701
Sn3 -0.00013 -0.00095 -0.00712
Sn4 -0.00095 -0.00145 -0.00402
Sn5 0.00387 0.00226 0.00218

F2 moved by -0.00007 -0.00493 -0.01417; energy -91390.119806
O1 0.00020 -0.00265 -0.00506
O2 -0.00212 0.00327 0.00764
O3 -0.00161 -0.00342 -0.00193
O4 0.01341 -0.00519 -0.00502
F1 0.00071 -0.01218 -0.02628
F2 0.01549 -0.00086 0.13087
F3 0.00066 -0.00019 -0.00212
F4 -0.00903 0.00205 -0.00459
F5 0.00005 0.00095 -0.00121
F6 -0.00023 0.00020 0.00087
F7 0.00001 0.00028 -0.00066
F8 -0.00036 0.00203 -0.00341
F9 0.00089 0.00166 0.00128
F10 -0.00026 -0.00002 -0.00246
F11 0.00568 0.00397 -0.00287
F12 -0.00021 -0.00140 0.00008
F13 0.00004 -0.00115 -0.00052
F14 -0.00006 0.00181 0.00015
F15 -0.00009 0.00154 0.00585
F16 -0.00083 -0.00122 0.00017
F17 -0.00042 -0.00004 -0.00120
F18 -0.00929 0.00199 -0.03443
F19 0.00098 -0.00038 -0.00002
F20 0.00094 0.00076 0.00141
F21 -0.00029 -0.00024 0.00066
F22 -0.00573 -0.00564 -0.00013
F23 -0.00095 -0.00033 -0.00199
F24 0.00101 0.00009 -0.00125
F25 0.00062 -0.00100 -0.00156
F26 -0.00038 0.00033 -0.00093
F27 -0.00095 0.00071 0.00014
F28 -0.00009 0.00000 -0.00066
Mg1 -0.00049 -0.00084 0.00463
Mg2 0.00074 0.00848 -0.03425
Mg3 -0.00014 -0.00030 0.00129
Mg4 0.00019 0.00245 0.00021
Mg5 -0.00037 0.00113 0.00081
Zn1 0.00056 -0.00167 0.00121
Zn2 -0.00036 -0.00303 -0.00741
Zn3 -0.01163 0.00869 -0.01810
Zn4 -0.00180 0.00573 0.00350
Zn5 0.00043 -0.00134 0.00008
Zn6 -0.00211 -0.01055 -0.01531
Zn7 0.00045 0.00054 0.00678
Zn8 0.00289 0.00021 0.00628
Sn1 -0.00064 0.00105 -0.00219
Sn2 0.00611 -0.00051 -0.00348
Sn3 -0.00059 0.00433 0.00365
Sn4 0.00123 0.00057 0.00349
Sn5 -0.00233 -0.00064 -0.00203

F3 moved by 0.01500 0.00000 0.00000; energy -91390.119213
O1 0.00411 0.01749 -0.00255
O2 -0.00024 -0.00055 -0.00051
O3 -0.00117 -0.00424 0.00191
O4 0.00406 -0.00637 -0.00382
F1 0.00227 0.00333 -0.00875
F2 0.00048 -0.00098 -0.00128
F3 -0.20319 -0.05000 -0.02955
F4 0.00229 0.00097 0.00023
F5 0.00377 0.01027 0.00243
F6 -0.00030 0.00057 -0.00092
F7 -0.00134 -0.00054 -0.00098
F8 0.01176 -0.01931 -0.01206
F9 0.00037 -0.00040 0.00010
F10 -0.00046 -0.00513 0.00605
F11 -0.00290 0.00049 0.00079
F12 -0.00009 -0.00006 -0.00111
F13 -0.00044 0.00001 -0.00079
F14 -0.00143 -0.00015 0.00012
F15 -0.00024 -0.00058 -0.00204
F16 0.00038 0.00000 -0.00168
F17 0.02243 -0.00402 0.00152
F18 -0.00051 0.00000 0.00130
F19 0.00064 0.00005 -0.00118
F20 -0.00133 0.00008 0.00338
F21 -0.00139 0.00140 -0.00040
F22 -0.00113 -0.00156 -0.00084
F23 0.00125 0.00113 -0.00167
F24 0.00160 0.00137 0.00062
F25 0.01390 0.00291 0.01459
F26 -0.00084 0.00136 0.00038
F27 0.00134 0.00052 0.00212
F28 0.00115 -0.00060 -0.00075
Mg1 0.03669 0.01095 0.03160
Mg2 0.00024 0.00092 0.00709
Mg3 0.00044 -0.00214 -0.00036
Mg4 0.00000 -0.00013 0.00303
Mg5 -0.00049 0.00072 0.00252
Zn1 0.00064 0.00492 -0.00334
Zn2 0.00053 0.00009 0.00214
Zn3 0.00044 -0.00095 0.00069
Zn4 0.00435 -0.00121 0.00349
Zn5 0.00056 -0.00291 -0.00002
Zn6 -0.00102 0.00068 -0.00196
Zn7 0.11239 0.03021 -0.00530
Zn8 0.00435 -0.00076 -0.00372
Sn1 0.00054 0.00061 -0.00277
Sn2 -0.00215 -0.00076 0.00047
Sn3 -0.00605 0.01010 0.00296
Sn4 -0.00682 -0.00008 -0.00045
Sn5 0.00052 0.00233 -0.00075

F3 moved by -0.01500 0.00000 0.00000; energy -91390.119263
O1 -0.00508 -0.01736 0.00244
O2 0.00013 0.00104 -0.00071
O3 0.00001 0.00005 0.00042
O4 -0.00455 0.00574 0.00305
F1 -0.00191 -0.00301 0.00776
F2 -0.00021 0.00006 0.00027
F3 0.19402 0.04738 0.03418
F4 -0.00223 0.00068 -0.00172
F5 -0.00380 -0.01039 -0.00160
F6 -0.00021 -0.00050 -0.00028
F7 0.00140 0.00009 0.00021
F8 -0.01199 0.01921 0.01129
F9 0.00058 0.00053 -0.00011
F10 -0.00093 0.00604 -0.00821
F11 0.00228 -0.00033 -0.00179
F12 -0.00088 -0.00032 -0.00038
F13 0.00031 -0.00072 0.00042
F14 -0.00069 -0.00008 -0.00025
F15 -0.00042 -0.00066 0.00025
F16 0.00106 0.00045 -0.00142
F17 -0.02249 0.00502 0.00205
F18 -0.00056 -0.00041 -0.00093
F19 0.00152 -0.00020 -0.00104
F20 0.00276 0.00129 0.00129
F21 0.00108 -0.00124 0.00017
F22 0.00274 -0.00034 -0.00007
F23 -0.00107 -0.00031 0.00002
F24 -0.00056 -0.00049 -0.00015
F25 -0.01245 -0.00245 -0.01125
F26 0.00037 -0.00194 0.00027
F27 -0.00254 0.00041 0.00024
F28 -0.00122 0.00005 -0.00002
Mg1 -0.03911 -0.01382 -0.03455
Mg2 0.00006 -0.00067 -0.00413
Mg3 -0.00035 0.00320 0.00128
Mg4 -0.00054 0.00117 0.00061
Mg5 -0.00004 0.00106 0.00050
Zn1 0.00046 -0.00478 0.00126
Zn2 -0.00077 -0.00017 0.00125
Zn3 -0.00056 -0.00085 0.00082
Zn4 -0.00427 0.00019 -0.00259
Zn5 0.00046 0.00241 -0.00340
Zn6 0.00075 0.00171 0.00230
Zn7 -0.10099 -0.02675 0.00319
Zn8 -0.00288 0.00183 0.00165
Sn1 -0.00220 -0.00066 -0.00002
Sn2 0.00205 -0.00287 0.00294
Sn3 0.00523 -0.00676 -0.00645
Sn4 0.00713 -0.00079 -0.00008
Sn5 0.00100 -0.00069 0.00100

F3 moved by 0.00137 0.01494 0.00000; energy -91390.120281
O1 0.00897 0.01620 -0.00267
O2 0.00063 -0.00081 -0.00012
O3 -0.00317 -0.00183 0.00475
O4 0.00037 -0.00106 0.00007
F1 0.00179 -0.00131 -0.00408
F2 0.00000 -0.00113 -0.00013
F3 -0.06722 -0.05348 -0.01407
F4 0.00063 -0.00077 0.00083
F5 0.00735 0.01186 0.00319
F6 -0.00010 0.00070 0.00011
F7 -0.00049 0.00137 0.00031
F8 -0.00802 0.00048 0.00293
F9 0.00048 0.00112 -0.00057
F10 -0.00477 0.00125 -0.00863
F11 -0.00041 0.00013 0.00470
F12 -0.00063 0.00031 -0.00117
F13 -0.00038 0.00135 -0.00088
F14 -0.00087 0.00119 -0.00064
F15 -0.00050 -0.00057 -0.00003
F16 0.00072 0.00057 -0.00229
F17 -0.00025 -0.00346 0.00144
F18 -0.00032 0.00008 0.00147
F19 0.00135 0.00024 -0.00191
F20 -0.00067 0.00545 -0.00168
F21 0.00012 -0.00037 -0.00060
F22 0.00045 -0.00132 -0.00006
F23 0.00063 0.00186 -0.00243
F24 0.00061 0.00414 0.00083
F25 0.00429 -0.00012 0.00587
F26 -0.00067 0.00329 0.00002
F27 -0.00026 0.00094 0.00014
F28 0.00045 0.00185 -0.00003
Mg1 0.01319 0.01477 0.01343
Mg2 0.00143 0.00296 -0.00106
Mg3 -0.00006 -0.00461 -0.00138
Mg4 -0.00036 -0.00053 0.00251
Mg5 -0.00010 -0.00090 0.00133
Zn1 0.00253 -0.00550 -0.00096
Zn2 -0.00086 0.00045 -0.00074
Zn3 -0.00007 -0.00146 0.00089
Zn4 0.00023 -0.00284 0.00545
Zn5 -0.00160 -0.00492 0.00247
Zn6 -0.00008 0.00177 -0.00171
Zn7 0.04595 0.01668 -0.00185
Zn8 0.00228 -0.00480 -0.00422
Sn1 -0.00010 0.00001 0.00276
Sn2 0.00056 -0.00053 0.00318
Sn3 -0.00012 0.00516 -0.00373
Sn4 -0.00383 -0.00358 0.00028
Sn5 0.00088 -0.00025 -0.00131

F3 moved by -0.00137 -0.01494 0.00000; energy -91390.120280
O1 -0.00962 -0.01602 0.00253
O2 -0.00073 0.00128 -0.00111
O3 0.00194 -0.00233 -0.00234
O4 -0.00084 0.00031 -0.00091
F1 -0.00142 0.00153 0.00326
F2 0.00027 0.00020 -0.00088
F3 0.06584 0.05385 0.01527
F4 -0.00058 0.00242 -0.00230
F5 -0.00766 -0.01217 -0.00243
F6 -0.00041 -0.00062 -0.00133
F7 0.00058 -0.00182 -0.00108
F8 0.00770 0.00002 -0.00343
F9 0.00047 -0.00098 0.00057
F10 0.00327 -0.00033 0.00635
F11 -0.00022 0.00002 -0.00581
F12 -0.00034 -0.00069 -0.00033
F13 0.00024 -0.00205 0.00050
F14 -0.00126 -0.00144 0.00052
F15 -0.00015 -0.00066 -0.00176
F16 0.00071 -0.00012 -0.00082
F17 0.00114 0.00420 0.00219
F18 -0.00073 -0.00051 -0.00109
F19 0.00081 -0.00039 -0.00031
F20 0.00216 -0.00427 0.00648
F21 -0.00043 0.00056 0.00038
F22 0.00115 -0.00059 -0.00087
F23 -0.00044 -0.00103 0.00077
F24 0.00045 -0.00327 -0.00036
F25 -0.00299 0.00047 -0.00285
F26 0.00020 -0.00389 0.00063
F27 -0.00096 0.00000 0.00223
F28 -0.00054 -0.00240 -0.00073
Mg1 -0.01373 -0.01636 -0.01362
Mg2 -0.00117 -0.00272 0.00398
Mg3 0.00016 0.00570 0.00234
Mg4 -0.00018 0.00155 0.00115
Mg5 -0.00043 0.00267 0.00171
Zn1 -0.00151 0.00561 -0.00106
Zn2 0.00065 -0.00052 0.00418
Zn3 -0.00005 -0.00033 0.00060
Zn4 -0.00020 0.00181 -0.00448
Zn5 0.00269 0.00446 -0.00595
Zn6 -0.00022 0.00065 0.00208
Zn7 -0.04485 -0.01737 0.00041
Zn8 -0.00083 0.00581 0.00211
Sn1 -0.00159 -0.00010 -0.00561
Sn2 -0.00063 -0.00310 0.00024
Sn3 -0.00054 -0.00170 0.00024
Sn4 0.00410 0.00276 -0.00081
Sn5 0.00066 0.00192 0.00153

F3 moved by 0.00007 0.00493 0.01417; energy -91390.120138
O1 0.00184 0.00354 -0.00473
O2 0.00093 0.00102 0.00256
O3 -0.00180 0.00172 0.00133
O4 -0.00200 0.00776 0.00625
F1 -0.00297 -0.00364 0.00217
F2 -0.00028 -0.00001 0.00190
F3 -0.04499 -0.02691 -0.07326
F4 0.00125 0.00033 0.00231
F5 0.00453 0.00849 -0.00128
F6 0.00011 0.00093 0.00115
F7 -0.00027 0.00114 0.00000
F8 -0.00920 0.00660 0.00017
F9 -0.00001 -0.00174 0.00098
F10 0.00489 -0.00862 0.00921
F11 0.00030 0.00381 0.00983
F12 -0.00033 -0.00056 0.00045
F13 -0.00005 -0.00049 -0.00005
F14 -0.00082 0.00017 -0.00012
F15 -0.00078 -0.00001 0.00145
F16 0.00028 -0.00036 -0.00013
F17 0.00364 -0.00221 -0.00306
F18 -0.00060 0.00085 0.00055
F19 0.00079 0.00019 0.00054
F20 0.00051 -0.00057 -0.00011
F21 0.00054 -0.00152 0.00037
F22 0.00124 -0.00014 0.00131
F23 -0.00037 0.00060 -0.00158
F24 0.00081 0.00082 -0.00027
F25 0.00177 0.00292 0.00466
F26 -0.00047 0.00141 -0.00078
F27 -0.00057 -0.00003 -0.00096
F28 0.00015 0.00103 -0.00003
Mg1 0.03321 0.01617 0.04705
Mg2 0.00383 -0.00100 -0.00402
Mg3 -0.00021 -0.00292 -0.00044
Mg4 -0.00028 0.00126 -0.00056
Mg5 -0.00013 -0.00017 -0.00030
Zn1 0.00082 -0.00356 0.00262
Zn2 -0.00272 -0.00181 -0.00532
Zn3 0.00044 -0.00083 -0.00119
Zn4 0.00201 0.00443 0.00171
Zn5 0.00056 -0.00050 0.00268
Zn6 0.00138 -0.00045 -0.00389
Zn7 0.00533 0.00359 0.00797
Zn8 0.00021 -0.00289 0.00006
Sn1 -0.00054 0.00312 -0.00282
Sn2 -0.00187 -0.00036 -0.00399
Sn3 0.00026 -0.00699 -0.00123
Sn4 -0.00057 -0.00096 0.00176
Sn5 0.00013 -0.00264 -0.00095

F3 moved by -0.00007 -0.00493 -0.01417; energy -91390.120110
O1 -0.00280 -0.00382 0.00463
O2 -0.00104 -0.00051 -0.00380
O3 0.00060 -0.00588 0.00100
O4 0.00150 -0.00835 -0.00701
F1 0.00340 0.00393 -0.00296
F2 0.00055 -0.00090 -0.00291
F3 0.04913 0.02834 0.07719
F4 -0.00123 0.00132 -0.00378
F5 -0.00464 -0.00855 0.00220
F6 -0.00062 -0.00088 -0.00234
F7 0.00035 -0.00160 -0.00074
F8 0.00889 -0.00615 -0.00054
F9 0.00096 0.00186 -0.00098
F10 -0.00643 0.00972 -0.01150
F11 -0.00096 -0.00378 -0.01114
F12 -0.00065 0.00018 -0.00193
F13 -0.00008 -0.00022 -0.00031
F14 -0.00130 -0.00040 -0.00002
F15 0.00014 -0.00123 -0.00323
F16 0.00116 0.00082 -0.00297
F17 -0.00268 0.00296 0.00668
F18 -0.00047 -0.00127 -0.00020
F19 0.00137 -0.00033 -0.00274
F20 0.00094 0.00192 0.00476
F21 -0.00084 0.00168 -0.00060
F22 0.00036 -0.00177 -0.00226
F23 0.00055 0.00022 -0.00004
F24 0.00022 0.00002 0.00072
F25 -0.00051 -0.00251 -0.00171
F26 0.00000 -0.00201 0.00142
F27 -0.00066 0.00096 0.00330
F28 -0.00023 -0.00157 -0.00072
Mg1 -0.03726 -0.01907 -0.05017
Mg2 -0.00364 0.00126 0.00693
Mg3 0.00031 0.00399 0.00135
Mg4 -0.00027 -0.00022 0.00419
Mg5 -0.00040 0.00196 0.00330
Zn1 0.00024 0.00364 -0.00467
Zn2 0.00252 0.00174 0.00876
Zn3 -0.00056 -0.00097 0.00271
Zn4 -0.00199 -0.00548 -0.00084
Zn5 0.00047 0.00000 -0.00607
Zn6 -0.00166 0.00284 0.00425
Zn7 -0.00605 -0.00402 -0.00933
Zn8 0.00122 0.00392 -0.00208
Sn1 -0.00112 -0.00316 0.00003
Sn2 0.00181 -0.00328 0.00741
Sn3 -0.00098 0.01028 -0.00215
Sn4 0.00093 0.00015 -0.00229
Sn5 0.00139 0.00426 0.00121

F4 moved by 0.01500 0.00000 0.00000; energy -91390.119692
O1 -0.00016 -0.00101 -0.00103
O2 0.00368 0.00859 -0.01232
O3 -0.00042 -0.00248 0.00080
O4 -0.00276 -0.00082 -0.00091
F1 0.01402 -0.01299 -0.00537
F2 0.01048 -0.00463 0.01041
F3 0.00203 0.00044 0.00153
F4 -0.13754 -0.00377 -0.01348
F5 -0.00038 -0.00251 0.00354
F6 -0.00066 -0.00461 -0.00051
F7 0.00142 -0.00025 -0.00013
F8 0.00670 0.00416 -0.00970
F9 0.00029 -0.00017 0.00013
F10 0.00744 0.01385 0.00107
F11 0.03793 -0.00627 0.00064
F12 -0.00100 -0.00001 -0.00064
F13 -0.00005 -0.00025 -0.00011
F14 -0.00102 0.00064 -0.00113
F15 0.00542 0.00690 0.00339
F16 0.00009 0.00059 -0.00123
F17 -0.00235 0.00023 0.00130
F18 -0.00030 -0.00043 0.00096
F19 0.00172 0.00019 -0.00100
F20 0.00153 0.00083 0.00202
F21 0.00001 0.00011 -0.00014
F22 0.00267 -0.00126 -0.00109
F23 -0.00025 0.00017 -0.00095
F24 0.00038 0.00065 0.00003
F25 0.00036 0.00005 0.00117
F26 -0.00016 -0.00066 0.00028
F27 -0.00148 0.00070 0.00072
F28 -0.00075 0.00044 -0.00061
Mg1 0.02082 0.00023 0.01130
Mg2 0.02213 0.00297 0.00188
Mg3 0.00061 0.00230 -0.00037
Mg4 -0.00027 0.00144 0.00230
Mg5 -0.00077 -0.00147 0.00210
Zn1 -0.00005 -0.00281 0.00050
Zn2 0.00520 0.00096 0.00523
Zn3 -0.00446 0.00021 -0.00061
Zn4 -0.00453 0.00101 0.00090
Zn5 0.00061 -0.00025 -0.00234
Zn6 -0.00079 -0.00001 -0.00387
Zn7 -0.00121 0.00170 0.00310
Zn8 0.00017 0.00073 -0.00083
Sn1 -0.00110 -0.00017 -0.00143
Sn2 0.01204 -0.00644 0.00402
Sn3 -0.00001 0.00207 -0.00142
Sn4 0.00118 -0.00030 0.00030
Sn5 0.00347 0.00143 0.00158

F4 moved by -0.01500 0.00000 0.00000; energy -91390.119677
O1 -0.00073 0.00094 0.00097
O2 -0.00383 -0.00802 0.01094
O3 -0.00077 -0.00172 0.00154
O4 0.00231 0.00015 0.00013
F1 -0.01398 0.01365 0.00469
F2 -0.01042 0.00381 -0.01174
F3 -0.00249 -0.00036 -0.00079
F4 0.14042 0.00620 0.01081
F5 0.00028 0.00249 -0.00267
F6 0.00013 0.00467 -0.00069
F7 -0.00135 -0.00022 -0.00063
F8 -0.00719 -0.00385 0.00944
F9 0.00067 0.00031 -0.00012
F10 -0.00884 -0.01265 -0.00321
F11 -0.03731 0.00605 -0.00166
F12 0.00003 -0.00042 -0.00085
F13 -0.00009 -0.00046 -0.00027
F14 -0.00111 -0.00088 0.00101
F15 -0.00611 -0.00830 -0.00527
F16 0.00125 -0.00014 -0.00189
F17 0.00321 0.00050 0.00223
F18 -0.00076 0.00000 -0.00061
F19 0.00043 -0.00035 -0.00121
F20 -0.00010 0.00050 0.00269
F21 -0.00033 0.00006 -0.00008
F22 -0.00110 -0.00065 0.00016
F23 0.00046 0.00065 -0.00071
F24 0.00067 0.00021 0.00043
F25 0.00093 0.00033 0.00188
F26 -0.00031 0.00008 0.00037
F27 0.00028 0.00024 0.00165
F28 0.00069 -0.00100 -0.00016
Mg1 -0.02003 -0.00192 -0.00968
Mg2 -0.02680 -0.00358 0.00112
Mg3 -0.00049 -0.00124 0.00130
Mg4 -0.00025 -0.00039 0.00135
Mg5 0.00022 0.00330 0.00093
Zn1 0.00109 0.00297 -0.00259
Zn2 -0.00510 -0.00129 -0.00217
Zn3 0.00438 -0.00206 0.00214
Zn4 0.00460 -0.00215 0.00005
Zn5 0.00045 -0.00024 -0.00109
Zn6 0.00049 0.00244 0.00430
Zn7 0.00129 -0.00194 -0.00456
Zn8 0.00130 0.00031 -0.00126
Sn1 -0.00058 0.00012 -0.00140
Sn2 -0.01200 0.00288 -0.00062
Sn3 -0.00070 0.00131 -0.00206
Sn4 -0.00090 -0.00055 -0.00082
Sn5 -0.00194 0.00022 -0.00135

F4 moved by 0.00137 0.01494 0.00000; energy -91390.120338
O1 -0.00005 -0.00008 0.00121
O2 0.00286 -0.00726 -0.00582
O3 0.00023 -0.00474 0.00148
O4 -0.00038 -0.00269 0.00654
F1 -0.00647 0.00114 0.00222
F2 0.00024 -0.00485 0.00063
F3 0.00012 -0.00154 0.00048
F4 -0.01765 -0.05139 -0.00440
F5 -0.00246 0.00286 -0.00621
F6 -0.00270 0.00963 0.00116
F7 -0.00004 0.00148 -0.00107
F8 0.00491 -0.00054 -0.00781
F9 -0.00021 0.00179 -0.00238
F10 0.00826 0.01006 0.00237
F11 -0.00723 -0.00490 -0.00139
F12 -0.00074 0.00618 -0.00067
F13 -0.00021 0.00344 0.00009
F14 -0.00131 0.00064 -0.00146
F15 0.00731 0.00723 0.00560
F16 0.00940 0.00186 -0.00258
F17 -0.00028 -0.00051 0.00652
F18 -0.00041 -0.00130 0.00048
F19 0.00096 0.00210 -0.00053
F20 0.00051 0.00078 0.00075
F21 0.00010 0.00081 -0.00078
F22 0.00074 -0.00097 0.00142
F23 -0.00036 0.00259 0.00073
F24 -0.00018 0.00269 -0.00013
F25 0.00083 0.00030 0.00238
F26 -0.00037 0.00148 -0.00043
F27 -0.00052 0.00092 -0.00016
F28 0.00061 0.00290 -0.00145
Mg1 0.00619 0.01434 0.00636
Mg2 0.00097 0.01386 0.00095
Mg3 0.00176 -0.00645 0.00312
Mg4 -0.00181 -0.00711 0.00102
Mg5 -0.00046 -0.00682 0.00092
Zn1 -0.00028 -0.00346 0.00258
Zn2 0.00723 0.00577 -0.00879
Zn3 -0.00187 0.00167 0.00244
Zn4 -0.00245 -0.00339 -0.00180
Zn5 0.00075 -0.00229 0.00189
Zn6 -0.00119 0.00338 -0.00441
Zn7 0.00040 0.00386 -0.00132
Zn8 0.00084 -0.00024 -0.00104
Sn1 -0.00057 -0.00287 0.00062
Sn2 -0.00732 0.00534 0.00649
Sn3 0.00013 0.00202 -0.00472
Sn4 0.00043 -0.00263 -0.00189
Sn5 0.00169 0.00501 0.00076

F4 moved by -0.00137 -0.01494 0.00000; energy -91390.120319
O1 -0.00085 -0.00004 -0.00129
O2 -0.00296 0.00759 0.00462
O3 -0.00139 0.00052 0.00085
O4 -0.00011 0.00200 -0.00735
F1 0.00678 -0.00095 -0.00304
F2 0.00012 0.00388 -0.00153
F3 -0.00058 0.00159 0.00021
F4 0.01762 0.05192 0.00354
F5 0.00241 -0.00285 0.00712
F6 0.00227 -0.00968 -0.00241
F7 0.00012 -0.00190 0.00032
F8 -0.00531 0.00103 0.00729
F9 0.00114 -0.00165 0.00234
F10 -0.00940 -0.00881 -0.00445
F11 0.00639 0.00512 0.00031
F12 -0.00025 -0.00648 -0.00084
F13 0.00008 -0.00413 -0.00045
F14 -0.00082 -0.00089 0.00133
F15 -0.00815 -0.00855 -0.00749
F16 -0.00781 -0.00141 -0.00053
F17 0.00112 0.00120 -0.00292
F18 -0.00065 0.00087 -0.00010
F19 0.00121 -0.00224 -0.00170
F20 0.00093 0.00055 0.00392
F21 -0.00041 -0.00063 0.00054
F22 0.00085 -0.00092 -0.00233
F23 0.00054 -0.00176 -0.00234
F24 0.00122 -0.00182 0.00059
F25 0.00045 0.00008 0.00065
F26 -0.00010 -0.00206 0.00108
F27 -0.00069 0.00003 0.00251
F28 -0.00069 -0.00344 0.00072
Mg1 -0.00643 -0.01619 -0.00626
Mg2 -0.00097 -0.01359 0.00195
Mg3 -0.00169 0.00750 -0.00224
Mg4 0.00123 0.00810 0.00264
Mg5 -0.00004 0.00858 0.00207
Zn1 0.00134 0.00352 -0.00462
Zn2 -0.00732 -0.00599 0.01198
Zn3 0.00174 -0.00338 -0.00093
Zn4 0.00242 0.00236 0.00270
Zn5 0.00031 0.00178 -0.00529
Zn6 0.00090 -0.00101 0.00477
Zn7 -0.00033 -0.00403 -0.00003
Zn8 0.00061 0.00128 -0.00104
Sn1 -0.00109 0.00279 -0.00337
Sn2 0.00734 -0.00770 -0.00356
Sn3 -0.00085 0.00138 0.00126
Sn4 -0.00012 0.00182 0.00133
Sn5 -0.00018 -0.00331 -0.00053

F4 moved by 0.00007 0.00493 0.01417; energy -91390.120137
O1 -0.00039 0.00163 0.00131
O2 -0.00561 -0.01186 0.00883
O3 -0.00134 -0.00134 0.00370
O4 0.00027 0.00251 0.01036
F1 -0.00736 0.00625 -0.00133
F2 0.00723 -0.00393 0.00414
F3 0.00077 0.00090 0.00293
F4 -0.01497 -0.01877 -0.07649
F5 0.00214 -0.00547 0.00431
F6 -0.00157 0.00657 -0.00277
F7 -0.00011 -0.00083 -0.00188
F8 -0.00692 -0.00465 0.00468
F9 0.00006 -0.00085 0.00010
F10 0.00538 0.01165 -0.00349
F11 -0.00157 -0.00309 -0.00939
F12 -0.00026 0.00039 -0.00068
F13 -0.00032 0.00093 -0.00135
F14 -0.00125 -0.00171 0.00212
F15 0.00447 0.00455 -0.00080
F16 0.00014 -0.00081 -0.00343
F17 -0.00155 0.00781 0.01772
F18 -0.00035 -0.00015 0.00232
F19 0.00080 0.00062 -0.00068
F20 0.00088 0.00066 0.00405
F21 -0.00013 0.00000 0.00044
F22 0.00033 0.00025 0.00152
F23 0.00059 0.00064 -0.00170
F24 0.00031 0.00080 0.00125
F25 0.00110 0.00118 0.00523
F26 -0.00013 -0.00102 0.00099
F27 -0.00058 0.00006 0.00259
F28 0.00000 -0.00065 -0.00174
Mg1 0.00688 0.00351 0.02014
Mg2 0.00408 0.00492 0.01467
Mg3 -0.00020 0.00219 0.00390
Mg4 -0.00007 -0.00120 0.00171
Mg5 -0.00057 -0.00104 0.00392
Zn1 0.00104 0.00340 -0.00217
Zn2 0.00523 0.00085 0.00467
Zn3 0.00145 0.00225 -0.00050
Zn4 -0.00092 -0.00450 0.00160
Zn5 0.00037 0.00154 -0.00505
Zn6 -0.00169 -0.00006 -0.00324
Zn7 0.00347 -0.00270 -0.00497
Zn8 0.00105 0.00027 -0.00364
Sn1 -0.00075 -0.00022 -0.00365
Sn2 0.00043 0.00092 0.01594
Sn3 -0.00001 -0.00176 -0.01019
Sn4 0.00025 -0.00324 -0.00101
Sn5 -0.00018 0.00264 -0.00499

F4 moved by -0.00007 -0.00493 -0.01417; energy -91390.120155
O1 -0.00051 -0.00171 -0.00141
O2 0.00570 0.01261 -0.01021
O3 0.00016 -0.00282 -0.00137
O4 -0.00080 -0.00322 -0.01140
F1 0.00771 -0.00601 0.00041
F2 -0.00710 0.00306 -0.00517
F3 -0.00119 -0.00083 -0.00221
F4 0.01260 0.02046 0.07371
F5 -0.00219 0.00539 -0.00342
F6 0.00108 -0.00661 0.00161
F7 0.00020 0.00038 0.00111
F8 0.00642 0.00496 -0.00516
F9 0.00090 0.00097 -0.00008
F10 -0.00672 -0.01057 0.00122
F11 0.00076 0.00327 0.00833
F12 -0.00072 -0.00081 -0.00081
F13 0.00018 -0.00164 0.00098
F14 -0.00087 0.00148 -0.00225
F15 -0.00519 -0.00584 -0.00094
F16 0.00122 0.00127 0.00033
F17 0.00234 -0.00684 -0.01363
F18 -0.00072 -0.00026 -0.00196
F19 0.00136 -0.00077 -0.00152
F20 0.00057 0.00067 0.00064
F21 -0.00018 0.00016 -0.00066
F22 0.00128 -0.00215 -0.00242
F23 -0.00041 0.00018 0.00003
F24 0.00074 0.00007 -0.00079
F25 0.00016 -0.00081 -0.00218
F26 -0.00034 0.00043 -0.00034
F27 -0.00064 0.00088 -0.00023
F28 -0.00008 0.00011 0.00097
Mg1 -0.00538 -0.00522 -0.01818
Mg2 -0.00368 -0.00464 -0.01171
Mg3 0.00030 -0.00113 -0.00297
Mg4 -0.00046 0.00227 0.00194
Mg5 0.00003 0.00282 -0.00090
Zn1 0.00002 -0.00328 0.00014
Zn2 -0.00490 -0.00139 -0.00196
Zn3 -0.00158 -0.00407 0.00200
Zn4 0.00094 0.00345 -0.00064
Zn5 0.00069 -0.00203 0.00162
Zn6 0.00144 0.00246 0.00358
Zn7 -0.00331 0.00248 0.00361
Zn8 0.00040 0.00076 0.00157
Sn1 -0.00093 0.00018 0.00081
Sn2 -0.00036 -0.00453 -0.01254
Sn3 -0.00075 0.00515 0.00670
Sn4 0.00008 0.00236 0.00051
Sn5 0.00171 -0.00105 0.00524

F5 moved by 0.01500 0.00000 0.00000; energy -91390.120340
O1 0.00033 0.00024 -0.00012
O2 -0.00056 0.00058 -0.00087
O3 -0.00088 -0.00235 0.00120
O4 -0.00018 -0.00021 -0.00039
F1 0.00076 0.00003 -0.00030
F2 0.00052 -0.00039 -0.00062
F3 0.00356 0.00727 0.00271
F4 -0.00030 -0.00159 0.00239
F5 -0.05151 -0.00618 0.00946
F6 -0.00136 -0.00009 -0.00049
F7 0.00984 -0.00662 -0.00526
F8 0.00688 -0.00147 0.00029
F9 0.00055 -0.00014 0.00021
F10 -0.00119 0.00087 -0.00134
F11 0.00197 0.00323 -0.00764
F12 -0.00039 -0.00016 -0.00031
F13 -0.00061 -0.00057 -0.00030
F14 -0.00144 -0.00005 0.00000
F15 0.00053 -0.00061 -0.00073
F16 0.00054 0.00020 -0.00157
F17 0.00099 -0.00332 0.00097
F18 -0.00050 -0.00021 0.00019
F19 0.00100 -0.00021 -0.00133
F20 0.00931 -0.00051 0.01181
F21 -0.00027 0.00027 0.00008
F22 0.00076 -0.00105 -0.00075
F23 0.00073 0.00026 -0.00075
F24 0.00147 0.00048 0.00016
F25 0.00083 0.00022 0.00135
F26 -0.00320 -0.00296 0.00126
F27 0.00732 0.00315 -0.00868
F28 0.00850 0.00902 0.00478
Mg1 0.00994 0.00744 -0.00348
Mg2 -0.00380 0.00029 0.00034
Mg3 0.01060 -0.00546 -0.00333
Mg4 0.00014 0.00060 0.00187
Mg5 -0.00352 0.00124 0.00118
Zn1 -0.01295 -0.00126 -0.00115
Zn2 0.00165 0.00002 0.00252
Zn3 0.00001 -0.00089 0.00081
Zn4 -0.00014 -0.00054 0.00059
Zn5 0.00890 -0.00095 -0.00108
Zn6 -0.00035 0.00118 0.00024
Zn7 -0.00369 0.00055 -0.00005
Zn8 0.00066 0.00084 -0.00133
Sn1 -0.00261 -0.00054 -0.00297
Sn2 0.00065 -0.00120 0.00144
Sn3 0.00044 0.00185 -0.00138
Sn4 -0.00080 -0.00089 0.00010
Sn5 0.00090 0.00063 0.00029

F5 moved by -0.01500 0.00000 0.00000; energy -91390.120338
O1 -0.00123 -0.00032 0.00004
O2 0.00046 -0.00010 -0.00037
O3 -0.00029 -0.00185 0.00114
O4 -0.00029 -0.00047 -0.00043
F1 -0.00038 0.00025 -0.00054
F2 -0.00024 -0.00053 -0.00040
F3 -0.00402 -0.00709 -0.00196
F4 0.00036 0.00324 -0.00388
F5 0.05195 0.00626 -0.00899
F6 0.00085 0.00016 -0.00069
F7 -0.00961 0.00599 0.00435
F8 -0.00745 0.00193 -0.00080
F9 0.00040 0.00027 -0.00022
F10 -0.00029 0.00008 -0.00088
F11 -0.00263 -0.00307 0.00645
F12 -0.00058 -0.00021 -0.00118
F13 0.00048 -0.00012 -0.00007
F14 -0.00068 -0.00019 -0.00014
F15 -0.00118 -0.00062 -0.00107
F16 0.00090 0.00025 -0.00154
F17 -0.00014 0.00411 0.00267
F18 -0.00056 -0.00021 0.00018
F19 0.00115 0.00006 -0.00088
F20 -0.00778 0.00179 -0.00686
F21 -0.00005 -0.00010 -0.00030
F22 0.00084 -0.00086 -0.00017
F23 -0.00054 0.00055 -0.00089
F24 -0.00043 0.00037 0.00031
F25 0.00045 0.00016 0.00170
F26 0.00269 0.00251 -0.00064
F27 -0.00858 -0.00229 0.01132
F28 -0.00867 -0.00979 -0.00567
Mg1 -0.01047 -0.00966 0.00370
Mg2 0.00404 -0.00004 0.00265
Mg3 -0.01067 0.00690 0.00449
Mg4 -0.00068 0.00042 0.00178
Mg5 0.00299 0.00055 0.00187
Zn1 0.01402 0.00145 -0.00096
Zn2 -0.00186 -0.00008 0.00090
Zn3 -0.00012 -0.00091 0.00071
Zn4 0.00019 -0.00053 0.00035
Zn5 -0.00788 0.00054 -0.00249
Zn6 0.00006 0.00122 0.00012
Zn7 0.00379 -0.00081 -0.00136
Zn8 0.00081 0.00017 -0.00074
Sn1 0.00095 0.00047 0.00014
Sn2 -0.00072 -0.00242 0.00200
Sn3 -0.00116 0.00154 -0.00210
Sn4 0.00110 0.00006 -0.00064
Sn5 0.00062 0.00102 -0.00004

F5 moved by 0.00137 0.01494 0.00000; energy -91390.119318
O1 -0.00016 0.00460 0.00011
O2 -0.00024 0.00159 -0.00256
O3 0.00042 0.00093 0.00000
O4 -0.00089 0.00159 0.00029
F1 0.00018 0.00205 -0.00095
F2 0.00004 0.00002 -0.00171
F3 0.01054 0.01188 0.00570
F4 -0.00251 0.00367 -0.00726
F5 -0.01185 -0.18782 0.00591
F6 -0.00048 -0.00228 0.00302
F7 -0.00645 0.00051 0.00304
F8 -0.00136 -0.00412 0.00014
F9 0.00019 0.00011 -0.00034
F10 -0.00059 0.00431 -0.00312
F11 0.00435 0.00017 -0.00943
F12 -0.00051 0.00043 0.00001
F13 -0.00050 0.00317 0.00156
F14 -0.00062 0.00130 -0.00289
F15 -0.00013 -0.00263 -0.00026
F16 0.00133 0.00136 -0.00166
F17 -0.00544 0.01062 0.00501
F18 -0.00091 0.00062 -0.00067
F19 0.00109 0.00007 -0.00068
F20 -0.00387 -0.00296 -0.00002
F21 -0.00003 -0.00074 -0.00051
F22 0.00133 -0.00112 -0.00014
F23 0.00016 0.00207 -0.00097
F24 -0.00060 0.00315 0.00010
F25 0.00054 0.00064 0.00326
F26 -0.00449 0.02673 -0.00861
F27 0.00697 -0.00256 -0.00357
F28 0.01102 0.00751 0.00547
Mg1 0.00913 0.06666 -0.02193
Mg2 -0.00033 0.00160 0.00325
Mg3 -0.00475 0.05693 0.02557
Mg4 -0.00036 -0.00020 0.00029
Mg5 -0.00090 0.00061 -0.00256
Zn1 -0.00147 0.00579 -0.00019
Zn2 0.00039 0.00279 0.00430
Zn3 0.00023 -0.00217 0.00266
Zn4 -0.00018 -0.00531 0.00041
Zn5 0.00090 0.01218 -0.00162
Zn6 0.00011 0.00118 0.00002
Zn7 -0.00129 -0.00370 -0.00118
Zn8 0.00245 -0.00703 0.00219
Sn1 -0.00110 0.00130 -0.00021
Sn2 0.00010 -0.00550 0.00451
Sn3 0.00021 -0.00177 -0.00627
Sn4 -0.00004 -0.00693 0.00046
Sn5 0.00031 -0.00124 0.00202

F5 moved by -0.00137 -0.01494 0.00000; energy -91390.119328
O1 -0.00073 -0.00468 -0.00020
O2 0.00013 -0.00111 0.00132
O3 -0.00162 -0.00515 0.00237
O4 0.00041 -0.00227 -0.00110
F1 0.00020 -0.00179 0.00010
F2 0.00023 -0.00094 0.00069
F3 -0.01074 -0.01157 -0.00489
F4 0.00254 -0.00205 0.00574
F5 0.01007 0.18611 0.00081
F6 -0.00003 0.00238 -0.00419
F7 0.00651 -0.00090 -0.00381
F8 0.00096 0.00444 -0.00061
F9 0.00076 0.00004 0.00032
F10 -0.00089 -0.00331 0.00085
F11 -0.00498 -0.00011 0.00830
F12 -0.00047 -0.00080 -0.00152
F13 0.00037 -0.00388 -0.00196
F14 -0.00151 -0.00151 0.00277
F15 -0.00052 0.00139 -0.00151
F16 0.00011 -0.00090 -0.00146
F17 0.00616 -0.00967 -0.00132
F18 -0.00015 -0.00104 0.00105
F19 0.00108 -0.00021 -0.00155
F20 0.00516 0.00431 0.00460
F21 -0.00028 0.00090 0.00026
F22 0.00027 -0.00079 -0.00078
F23 0.00002 -0.00123 -0.00069
F24 0.00164 -0.00224 0.00036
F25 0.00074 -0.00026 -0.00018
F26 0.00417 -0.02810 0.00954
F27 -0.00807 0.00357 0.00588
F28 -0.01131 -0.00815 -0.00637
Mg1 -0.00852 -0.06175 0.01903
Mg2 0.00058 -0.00130 -0.00031
Mg3 0.00558 -0.06034 -0.02802
Mg4 -0.00018 0.00120 0.00338
Mg5 0.00039 0.00115 0.00558
Zn1 0.00253 -0.00574 -0.00190
Zn2 -0.00061 -0.00283 -0.00089
Zn3 -0.00035 0.00037 -0.00114
Zn4 0.00021 0.00424 0.00055
Zn5 0.00019 -0.01288 -0.00130
Zn6 -0.00039 0.00123 0.00033
Zn7 0.00139 0.00350 -0.00021
Zn8 -0.00102 0.00811 -0.00433
Sn1 -0.00058 -0.00135 -0.00253
Sn2 -0.00015 0.00187 -0.00104
Sn3 -0.00093 0.00516 0.00273
Sn4 0.00036 0.00604 -0.00099
Sn5 0.00123 0.00287 -0.00178

F5 moved by 0.00007 0.00493 0.01417; energy -91390.119977
O1 0.00016 0.00095 -0.00118
O2 0.00045 -0.00073 0.00188
O3 -0.00098 0.00014 0.00050
O4 -0.00072 0.00061 0.00308
F1 0.00011 -0.00064 -0.00150
F2 0.00000 -0.00125 0.00108
F3 0.00511 0.00622 -0.00060
F4 0.00212 -0.00474 0.00319
F5 0.00605 -0.05704 -0.08601
F6 -0.00048 0.00242 0.00764
F7 -0.00855 0.00400 0.00003
F8 0.00003 -0.00093 -0.00414
F9 0.00037 -0.00112 0.00117
F10 -0.00053 -0.00020 -0.00155
F11 -0.00682 -0.00591 0.00658
F12 0.00022 0.00066 0.00139
F13 -0.00053 0.00310 0.00017
F14 -0.00122 -0.00229 0.00128
F15 -0.00021 -0.00084 0.00150
F16 0.00027 0.00038 -0.00052
F17 -0.00152 0.00408 0.00052
F18 -0.00043 -0.00049 0.00055
F19 0.00000 0.00100 0.00271
F20 0.01719 -0.00015 0.00927
F21 -0.00017 0.00072 0.00269
F22 0.00069 -0.00012 0.00181
F23 -0.00022 0.00200 -0.00143
F24 0.00070 -0.00061 -0.00134
F25 0.00036 0.00099 0.00188
F26 0.00001 -0.00277 -0.00721
F27 -0.01882 -0.00301 0.00773
F28 0.00957 0.00834 0.00004
Mg1 -0.00020 0.00493 0.01328
Mg2 0.00096 0.00245 0.00153
Mg3 -0.00461 0.03893 0.03720
Mg4 0.00041 -0.00242 -0.00258
Mg5 -0.00096 -0.00183 -0.00281
Zn1 0.00099 0.00395 0.01240
Zn2 -0.00066 0.00244 -0.00617
Zn3 0.00009 0.00058 -0.00152
Zn4 0.00051 -0.00181 0.00142
Zn5 0.00041 0.00381 0.01061
Zn6 0.00017 0.00089 -0.00256
Zn7 -0.00075 -0.00107 0.00155
Zn8 0.00029 0.00061 -0.00028
Sn1 -0.00070 -0.00159 -0.01002
Sn2 0.00019 0.00041 -0.00018
Sn3 0.00054 -0.00220 -0.00410
Sn4 0.00014 -0.00287 0.00254
Sn5 0.00091 0.00205 -0.00152

F5 moved by -0.00007 -0.00493 -0.01417; energy -91390.119953
O1 -0.00107 -0.00105 0.00110
O2 -0.00055 0.00121 -0.00311
O3 -0.00019 -0.00431 0.00182
O4 0.00023 -0.00129 -0.00390
F1 0.00027 0.00089 0.00067
F2 0.00027 0.00033 -0.00210
F3 -0.00553 -0.00613 0.00125
F4 -0.00209 0.00643 -0.00465
F5 -0.00672 0.06272 0.08747
F6 -0.00002 -0.00240 -0.00898
F7 0.00870 -0.00447 -0.00076
F8 -0.00041 0.00132 0.00366
F9 0.00058 0.00125 -0.00117
F10 -0.00095 0.00113 -0.00066
F11 0.00628 0.00612 -0.00770
F12 -0.00120 -0.00105 -0.00288
F13 0.00040 -0.00384 -0.00054
F14 -0.00090 0.00208 -0.00143
F15 -0.00045 -0.00039 -0.00328
F16 0.00117 0.00007 -0.00259
F17 0.00236 -0.00333 0.00307
F18 -0.00063 0.00006 -0.00019
F19 0.00217 -0.00114 -0.00491
F20 -0.01543 0.00143 -0.00452
F21 -0.00014 -0.00055 -0.00289
F22 0.00092 -0.00177 -0.00273
F23 0.00041 -0.00118 -0.00021
F24 0.00034 0.00146 0.00179
F25 0.00091 -0.00061 0.00115
F26 -0.00050 0.00233 0.00776
F27 0.01725 0.00386 -0.00530
F28 -0.00975 -0.00898 -0.00076
Mg1 -0.00017 -0.00716 -0.01304
Mg2 -0.00071 -0.00219 0.00138
Mg3 0.00526 -0.04232 -0.03850
Mg4 -0.00096 0.00348 0.00622
Mg5 0.00044 0.00361 0.00582
Zn1 0.00006 -0.00387 -0.01437
Zn2 0.00044 -0.00256 0.00961
Zn3 -0.00021 -0.00236 0.00303
Zn4 -0.00048 0.00077 -0.00050
Zn5 0.00070 -0.00505 -0.01254
Zn6 -0.00046 0.00150 0.00293
Zn7 0.00086 0.00088 -0.00293
Zn8 0.00117 0.00041 -0.00177
Sn1 -0.00098 0.00151 0.00718
Sn2 -0.00025 -0.00402 0.00360
Sn3 -0.00126 0.00557 0.00066
Sn4 0.00016 0.00204 -0.00307
Sn5 0.00062 -0.00039 0.00177

F6 moved by 0.01500 0.00000 0.00000; energy -91390.120307
O1 -0.00015 -0.00004 0.00001
O2 -0.00111 0.00064 -0.00075
O3 -0.00103 -0.00222 0.00136
O4 0.00009 -0.00233 0.00356
F1 0.00067 0.00035 -0.00042
F2 0.00066 -0.00063 -0.00048
F3 -0.00028 0.00019 0.00069
F4 -0.00036 -0.00164 -0.00129
F5 -0.00114 -0.00014 0.00023
F6 -0.05565 -0.00645 -0.00008
F7 0.00845 -0.00106 0.00774
F8 0.00057 0.00023 -0.00034
F9 0.00057 -0.00048 -0.00005
F10 -0.00127 0.00072 -0.00128
F11 0.00276 0.00761 0.00323
F12 0.00824 0.01131 0.00434
F13 -0.00352 -0.00282 0.00097
F14 -0.00131 -0.00025 -0.00001
F15 0.00747 -0.00268 0.00000
F16 0.00013 0.00001 -0.00165
F17 0.00044 0.00047 0.00170
F18 -0.00040 0.00004 0.00005
F19 0.01347 -0.01021 -0.00876
F20 0.00044 0.00063 0.00243
F21 -0.00074 -0.00004 -0.00062
F22 0.00475 0.00092 -0.00635
F23 0.00104 0.00023 -0.00062
F24 0.00108 0.00026 0.00021
F25 0.00091 0.00044 0.00154
F26 -0.00070 -0.00041 0.00050
F27 -0.00049 0.00022 0.00078
F28 0.00758 0.00264 -0.01012
Mg1 0.00186 -0.00130 -0.00057
Mg2 -0.00367 0.00107 0.00226
Mg3 0.01065 -0.00062 0.00389
Mg4 0.01095 -0.00125 0.00132
Mg5 -0.01284 -0.00042 0.00207
Zn1 -0.00266 0.00048 -0.00116
Zn2 0.00666 0.00552 -0.00166
Zn3 0.00002 -0.00086 0.00080
Zn4 -0.00018 -0.00008 0.00020
Zn5 0.00091 -0.00014 -0.00168
Zn6 -0.00340 0.00112 -0.00098
Zn7 -0.00021 -0.00025 -0.00072
Zn8 0.00089 0.00060 -0.00102
Sn1 -0.00273 0.00108 0.00133
Sn2 0.00098 -0.00219 0.00168
Sn3 0.00091 0.00115 -0.00233
Sn4 -0.00056 -0.00117 0.00009
Sn5 0.00123 0.00179 -0.00011

F6 moved by -0.01500 0.00000 0.00000; energy -91390.120313
O1 -0.00076 -0.00005 -0.00010
O2 0.00100 -0.00013 -0.00050
O3 -0.00015 -0.00198 0.00098
O4 -0.00051 0.00164 -0.00434
F1 -0.00029 -0.00008 -0.00042
F2 -0.00038 -0.00028 -0.00055
F3 -0.00018 -0.00012 0.00003
F4 0.00043 0.00329 -0.00020
F5 0.00108 0.00010 0.00063
F6 0.05547 0.00701 -0.00110
F7 -0.00825 0.00058 -0.00830
F8 -0.00099 0.00017 -0.00013
F9 0.00038 0.00061 0.00004
F10 -0.00020 0.00025 -0.00095
F11 -0.00344 -0.00740 -0.00432
F12 -0.00932 -0.01196 -0.00596
F13 0.00334 0.00227 -0.00142
F14 -0.00081 0.00002 -0.00012
F15 -0.00832 0.00154 -0.00183
F16 0.00130 0.00045 -0.00145
F17 0.00040 0.00030 0.00194
F18 -0.00066 -0.00047 0.00032
F19 -0.01106 0.00976 0.00635
F20 0.00100 0.00070 0.00226
F21 0.00041 0.00022 0.00040
F22 -0.00317 -0.00278 0.00535
F23 -0.00086 0.00059 -0.00102
F24 -0.00004 0.00059 0.00026
F25 0.00038 -0.00005 0.00151
F26 0.00023 -0.00018 0.00013
F27 -0.00071 0.00071 0.00158
F28 -0.00775 -0.00326 0.00957
Mg1 -0.00217 -0.00050 0.00061
Mg2 0.00393 -0.00086 0.00067
Mg3 -0.01065 0.00177 -0.00320
Mg4 -0.01154 0.00242 0.00237
Mg5 0.01235 0.00227 0.00093
Zn1 0.00371 -0.00038 -0.00092
Zn2 -0.00705 -0.00605 0.00530
Zn3 -0.00013 -0.00094 0.00071
Zn4 0.00024 -0.00101 0.00074
Zn5 0.00015 -0.00036 -0.00174
Zn6 0.00311 0.00127 0.00139
Zn7 0.00032 0.00002 -0.00068
Zn8 0.00057 0.00044 -0.00106
Sn1 0.00107 -0.00113 -0.00410
Sn2 -0.00106 -0.00143 0.00176
Sn3 -0.00162 0.00224 -0.00116
Sn4 0.00086 0.00034 -0.00062
Sn5 0.00030 -0.00013 0.00035

F6 moved by 0.00137 0.01494 0.00000; energy -91390.119607
O1 -0.00034 0.00177 -0.00169
O2 -0.00160 0.00235 -0.00125
O3 -0.00003 -0.00166 -0.00137
O4 -0.00650 0.00317 -0.01346
F1 0.00009 0.00311 0.00016
F2 0.00033 0.00140 -0.00135
F3 0.00030 0.00065 0.00113
F4 -0.00469 0.01076 0.00274
F5 -0.00026 -0.00237 0.00375
F6 -0.01257 -0.14905 0.03337
F7 -0.00127 -0.00372 -0.00196
F8 0.00011 -0.00146 0.00159
F9 0.00023 0.00153 0.00037
F10 0.00037 0.00415 -0.00104
F11 0.01353 0.01433 0.01179
F12 0.01369 0.01135 0.00590
F13 -0.00545 0.02800 -0.01598
F14 -0.00019 0.00138 -0.00089
F15 -0.00091 -0.00477 -0.00041
F16 0.00187 0.00538 -0.00016
F17 -0.00001 0.00169 0.00224
F18 -0.00106 0.00102 -0.00116
F19 -0.01080 0.00422 0.00621
F20 0.00135 0.00112 0.00371
F21 -0.00107 0.00082 0.00399
F22 0.00837 -0.00314 -0.00952
F23 -0.00157 0.00209 -0.00284
F24 0.00050 0.00096 -0.00070
F25 0.00002 -0.00101 -0.00024
F26 -0.00029 -0.00040 -0.00192
F27 -0.00118 0.00045 0.00151
F28 0.00487 -0.00218 -0.00647
Mg1 0.00107 -0.00444 -0.00597
Mg2 -0.00218 -0.00038 0.00062
Mg3 0.00056 0.01812 -0.00061
Mg4 0.00102 0.01878 0.00215
Mg5 -0.00323 0.00612 0.00417
Zn1 0.00016 0.00273 -0.00007
Zn2 0.00475 0.05596 -0.01922
Zn3 -0.00029 -0.00486 0.00091
Zn4 0.00348 -0.00946 0.00210
Zn5 0.00004 0.00017 -0.00281
Zn6 -0.00013 0.00148 0.00083
Zn7 0.00004 -0.00168 -0.00089
Zn8 0.00057 -0.00071 0.00145
Sn1 -0.00004 -0.00097 -0.00847
Sn2 -0.00094 -0.01140 0.00189
Sn3 -0.00128 0.00468 0.00174
Sn4 0.00053 -0.00285 0.00289
Sn5 -0.00005 -0.00317 0.00321

F6 moved by -0.00137 -0.01494 0.00000; energy -91390.119615
O1 -0.00054 -0.00186 0.00163
O2 0.00148 -0.00198 0.00000
O3 -0.00114 -0.00255 0.00370
O4 0.00594 -0.00386 0.01252
F1 0.00029 -0.00283 -0.00099
F2 -0.00005 -0.00234 0.00032
F3 -0.00075 -0.00059 -0.00040
F4 0.00462 -0.00894 -0.00410
F5 0.00019 0.00229 -0.00291
F6 0.01104 0.14759 -0.03030
F7 0.00124 0.00329 0.00109
F8 -0.00052 0.00181 -0.00205
F9 0.00072 -0.00138 -0.00039
F10 -0.00186 -0.00319 -0.00119
F11 -0.01380 -0.01389 -0.01258
F12 -0.01497 -0.01189 -0.00755
F13 0.00546 -0.02945 0.01612
F14 -0.00194 -0.00162 0.00075
F15 0.00030 0.00348 -0.00135
F16 -0.00043 -0.00495 -0.00297
F17 0.00084 -0.00092 0.00141
F18 -0.00001 -0.00144 0.00152
F19 0.01304 -0.00432 -0.00845
F20 0.00009 0.00020 0.00096
F21 0.00077 -0.00064 -0.00423
F22 -0.00669 0.00117 0.00850
F23 0.00177 -0.00123 0.00120
F24 0.00054 -0.00006 0.00115
F25 0.00126 0.00139 0.00328
F26 -0.00018 -0.00016 0.00255
F27 -0.00003 0.00048 0.00084
F28 -0.00488 0.00173 0.00564
Mg1 -0.00135 0.00267 0.00595
Mg2 0.00240 0.00070 0.00233
Mg3 -0.00044 -0.01706 0.00177
Mg4 -0.00129 -0.02129 -0.00012
Mg5 0.00271 -0.00444 -0.00119
Zn1 0.00089 -0.00258 -0.00192
Zn2 -0.00440 -0.05042 0.01948
Zn3 0.00016 0.00306 0.00062
Zn4 -0.00349 0.00842 -0.00118
Zn5 0.00101 -0.00067 -0.00058
Zn6 -0.00016 0.00094 -0.00049
Zn7 0.00006 0.00148 -0.00052
Zn8 0.00089 0.00174 -0.00353
Sn1 -0.00162 0.00090 0.00567
Sn2 0.00089 0.00775 0.00158
Sn3 0.00055 -0.00128 -0.00523
Sn4 -0.00023 0.00196 -0.00342
Sn5 0.00158 0.00483 -0.00295

F6 moved by 0.00007 0.00493 0.01417; energy -91390.120022
O1 -0.00084 -0.00052 0.00061
O2 -0.00007 0.00063 -0.00248
O3 -0.00106 -0.00400 0.00293
O4 0.00342 -0.00538 0.00512
F1 0.00043 0.00126 -0.00063
F2 0.00023 -0.00059 -0.00200
F3 -0.00035 0.00095 0.00210
F4 -0.00141 0.00582 -0.00240
F5 0.00002 0.00265 0.00874
F6 -0.00258 -0.01683 -0.09341
F7 0.00850 -0.00216 0.00413
F8 -0.00028 0.00191 0.00075
F9 0.00064 0.00141 -0.00011
F10 -0.00142 0.00132 -0.00198
F11 0.00576 0.00844 -0.00132
F12 0.00922 0.00873 -0.00160
F13 0.00063 -0.00714 -0.00323
F14 -0.00138 -0.00028 0.00092
F15 -0.00046 -0.00155 -0.00499
F16 0.00097 0.00187 -0.00299
F17 0.00061 0.00083 0.00373
F18 -0.00031 -0.00124 0.00110
F19 -0.00969 0.00588 0.00036
F20 0.00147 0.00185 0.00577
F21 -0.00141 0.00203 0.00376
F22 -0.00537 -0.00439 0.00467
F23 0.00039 -0.00014 -0.00221
F24 0.00073 -0.00119 0.00159
F25 0.00119 0.00029 0.00347
F26 0.00002 -0.00251 0.00341
F27 -0.00118 0.00102 0.00360
F28 -0.00911 -0.00551 0.00609
Mg1 -0.00001 -0.00695 -0.00255
Mg2 -0.00082 -0.00136 0.00405
Mg3 0.00242 -0.00025 0.03676
Mg4 -0.00021 0.01174 0.01998
Mg5 -0.00017 0.00503 0.01137
Zn1 0.00082 -0.00126 -0.00694
Zn2 -0.00146 -0.00323 0.01645
Zn3 -0.00042 -0.00164 0.00110
Zn4 -0.00049 0.00001 0.00140
Zn5 0.00011 -0.00034 -0.00779
Zn6 0.00042 0.00302 0.00125
Zn7 -0.00014 -0.00107 -0.00295
Zn8 0.00095 0.00216 -0.00328
Sn1 0.00063 -0.00284 -0.00763
Sn2 -0.00014 -0.00491 0.00451
Sn3 -0.00064 0.00283 -0.00722
Sn4 0.00014 0.00224 -0.00128
Sn5 0.00170 0.00338 -0.00073

F6 moved by -0.00007 -0.00493 -0.01417; energy -91390.120050
O1 -0.00006 0.00042 -0.00070
O2 -0.00003 -0.00015 0.00126
O3 -0.00013 -0.00019 -0.00058
O4 -0.00387 0.00473 -0.00585
F1 -0.00005 -0.00100 -0.00021
F2 0.00004 -0.00034 0.00098
F3 -0.00009 -0.00087 -0.00139
F4 0.00147 -0.00417 0.00087
F5 -0.00008 -0.00263 -0.00771
F6 0.00147 0.02031 0.08873
F7 -0.00831 0.00167 -0.00488
F8 -0.00015 -0.00151 -0.00124
F9 0.00031 -0.00128 0.00011
F10 -0.00005 -0.00036 -0.00026
F11 -0.00635 -0.00824 0.00008
F12 -0.01031 -0.00920 0.00018
F13 -0.00079 0.00659 0.00274
F14 -0.00074 0.00002 -0.00104
F15 -0.00015 0.00031 0.00320
F16 0.00047 -0.00143 -0.00011
F17 0.00022 -0.00006 -0.00009
F18 -0.00075 0.00081 -0.00072
F19 0.01196 -0.00607 -0.00250
F20 -0.00001 -0.00052 -0.00107
F21 0.00113 -0.00190 -0.00403
F22 0.00702 0.00258 -0.00559
F23 -0.00021 0.00096 0.00057
F24 0.00032 0.00204 -0.00113
F25 0.00010 0.00010 -0.00041
F26 -0.00048 0.00189 -0.00273
F27 -0.00004 -0.00009 -0.00124
F28 0.00890 0.00488 -0.00679
Mg1 -0.00030 0.00507 0.00263
Mg2 0.00107 0.00163 -0.00107
Mg3 -0.00197 0.00008 -0.03210
Mg4 -0.00020 -0.01265 -0.01701
Mg5 -0.00037 -0.00330 -0.00832
Zn1 0.00024 0.00137 0.00488
Zn2 0.00123 0.00293 -0.01278
Zn3 0.00031 -0.00014 0.00040
Zn4 0.00055 -0.00110 -0.00046
Zn5 0.00094 -0.00013 0.00433
Zn6 -0.00072 -0.00061 -0.00091
Zn7 0.00025 0.00084 0.00156
Zn8 0.00050 -0.00110 0.00119
Sn1 -0.00233 0.00277 0.00481
Sn2 0.00007 0.00131 -0.00106
Sn3 -0.00006 0.00050 0.00374
Sn4 0.00016 -0.00307 0.00076
Sn5 -0.00017 -0.00170 0.00095

F7 moved by 0.01500 0.00000 0.00000; energy -91390.119427
O1 -0.00212 0.00029 -0.00015
O2 0.00057 -0.00009 -0.00019
O3 0.00003 -0.00168 0.00138
O4 0.00082 -0.00056 -0.00017
F1 -0.00021 0.00069 -0.00100
F2 -0.00011 0.00009 -0.00067
F3 -0.00159 -0.00038 0.00018
F4 0.00141 0.00062 -0.00084
F5 0.00961 -0.00732 -0.00609
F6 0.00803 -0.00197 0.00884
F7 -0.17256 -0.00078 0.00016
F8 0.00247 0.01403 0.00071
F9 0.00029 0.00003 0.00009
F10 -0.00025 0.00052 -0.00122
F11 -0.00211 -0.00381 0.00100
F12 0.00152 -0.00070 -0.00175
F13 0.00621 0.00921 0.00273
F14 -0.00094 0.00003 -0.00101
F15 0.00204 0.00391 -0.00950
F16 0.00079 0.00111 -0.00084
F17 0.00157 -0.00001 0.00197
F18 -0.00071 -0.00014 0.00018
F19 -0.00134 0.00019 -0.00002
F20 -0.00242 0.00088 0.00384
F21 -0.00042 0.00010 0.00025
F22 -0.00028 -0.00109 -0.00003
F23 -0.00129 -0.00701 -0.00180
F24 0.00143 -0.00902 0.00641
F25 0.00080 0.00030 0.00185
F26 0.00593 0.00497 -0.00833
F27 0.00139 0.00062 0.00180
F28 0.04320 -0.00751 -0.00036
Mg1 -0.00114 0.00334 0.00020
Mg2 0.00177 -0.00384 0.00381
Mg3 0.05448 0.00472 -0.00212
Mg4 -0.00151 -0.00187 -0.00203
Mg5 0.02275 -0.00352 -0.00860
Zn1 0.01999 0.00482 0.01183
Zn2 -0.00079 0.00315 -0.00121
Zn3 0.00045 -0.00126 0.00077
Zn4 0.00325 -0.00363 0.00076
Zn5 -0.00073 0.00087 0.00304
Zn6 0.00025 0.00058 0.00190
Zn7 0.00076 -0.00246 -0.00189
Zn8 0.00215 -0.00212 0.00039
Sn1 -0.00018 -0.00017 -0.00222
Sn2 -0.00124 -0.00170 0.00165
Sn3 -0.00068 0.00183 -0.00212
Sn4 -0.00139 0.00483 -0.00146
Sn5 -0.00005 0.00094 -0.00018

F7 moved by -0.01500 0.00000 0.00000; energy -91390.119400
O1 0.00122 -0.00038 0.00006
O2 -0.00068 0.00057 -0.00105
O3 -0.00121 -0.00252 0.00096
O4 -0.00130 -0.00012 -0.00066
F1 0.00059 -0.00042 0.00016
F2 0.00039 -0.00102 -0.00035
F3 0.00115 0.00045 0.00054
F4 -0.00136 0.00104 -0.00064
F5 -0.00982 0.00747 0.00713
F6 -0.00867 0.00209 -0.01029
F7 0.17773 0.00154 -0.00136
F8 -0.00293 -0.01356 -0.00117
F9 0.00066 0.00012 -0.00010
F10 -0.00122 0.00044 -0.00102
F11 0.00154 0.00390 -0.00209
F12 -0.00251 0.00032 0.00024
F13 -0.00639 -0.01010 -0.00316
F14 -0.00119 -0.00027 0.00089
F15 -0.00274 -0.00513 0.00765
F16 0.00065 -0.00066 -0.00228
F17 -0.00075 0.00078 0.00167
F18 -0.00035 -0.00028 0.00019
F19 0.00351 -0.00030 -0.00211
F20 0.00392 0.00043 0.00080
F21 0.00011 0.00007 -0.00048
F22 0.00189 -0.00082 -0.00090
F23 0.00139 0.00792 0.00014
F24 -0.00047 0.00990 -0.00595
F25 0.00048 0.00008 0.00119
F26 -0.00643 -0.00565 0.00913
F27 -0.00265 0.00031 0.00055
F28 -0.04188 0.00667 -0.00035
Mg1 0.00082 -0.00518 -0.00014
Mg2 -0.00148 0.00414 -0.00088
Mg3 -0.06236 -0.00450 0.00343
Mg4 0.00093 0.00293 0.00572
Mg5 -0.02211 0.00458 0.01014
Zn1 -0.01803 -0.00421 -0.01234
Zn2 0.00055 -0.00326 0.00466
Zn3 -0.00057 -0.00053 0.00074
Zn4 -0.00326 0.00256 0.00017
Zn5 0.00176 -0.00137 -0.00653
Zn6 -0.00053 0.00183 -0.00154
Zn7 -0.00065 0.00224 0.00050
Zn8 -0.00071 0.00318 -0.00248
Sn1 -0.00148 0.00011 -0.00059
Sn2 0.00118 -0.00193 0.00180
Sn3 -0.00004 0.00156 -0.00135
Sn4 0.00176 -0.00569 0.00093
Sn5 0.00158 0.00071 0.00042

F7 moved by 0.00137 0.01494 0.00000; energy -91390.120249
O1 -0.00029 0.00256 -0.00143
O2 -0.00095 0.00202 -0.00122
O3 -0.00055 -0.00092 -0.00035
O4 0.00024 0.00048 -0.00102
F1 0.00000 0.00347 -0.00088
F2 0.00028 0.00061 -0.00142
F3 -0.00067 0.00162 0.00123
F4 0.00013 0.00249 -0.00197
F5 -0.00545 0.00057 0.00390
F6 -0.00028 -0.00359 -0.00051
F7 -0.01731 -0.06215 -0.01501
F8 0.00697 0.01534 0.00282
F9 0.00037 -0.00018 0.00046
F10 -0.00041 0.00246 -0.00125
F11 -0.00418 0.00818 -0.00572
F12 -0.00073 -0.00058 0.00055
F13 0.00766 0.00673 0.00322
F14 -0.00099 -0.00046 -0.00042
F15 0.00316 -0.00045 -0.00790
F16 0.00119 0.00156 -0.00043
F17 0.00096 0.00257 0.00232
F18 -0.00077 0.00007 -0.00057
F19 0.00061 0.00038 0.00458
F20 -0.00060 0.00093 0.00702
F21 -0.00018 0.00019 0.00106
F22 0.00052 -0.00113 -0.00088
F23 -0.00704 0.01718 0.00128
F24 -0.00216 -0.00122 -0.00365
F25 0.00063 0.00060 0.00169
F26 0.00398 -0.00073 -0.00517
F27 -0.00042 -0.00030 0.00228
F28 0.00016 -0.00670 -0.00251
Mg1 0.00153 -0.00508 -0.00055
Mg2 -0.00306 -0.00613 0.00632
Mg3 0.01045 0.01324 0.00166
Mg4 -0.00177 0.00138 -0.00184
Mg5 -0.00153 0.01481 0.00539
Zn1 0.00490 0.01190 0.00503
Zn2 0.00131 0.00052 0.00454
Zn3 0.00020 -0.00181 0.00089
Zn4 -0.00131 -0.00818 0.00085
Zn5 0.00090 0.00309 -0.00295
Zn6 -0.00001 0.00049 0.00199
Zn7 0.00021 -0.00597 -0.00226
Zn8 0.00050 -0.00093 0.00120
Sn1 -0.00056 -0.00042 -0.00591
Sn2 0.00019 -0.00514 0.00171
Sn3 -0.00042 0.00042 -0.00196
Sn4 0.00381 -0.00406 0.00457
Sn5 0.00073 0.00028 0.00120

F7 moved by -0.00137 -0.01494 0.00000; energy -91390.120257
O1 -0.00060 -0.00265 0.00137
O2 0.00084 -0.00154 -0.00003
O3 -0.00062 -0.00328 0.00269
O4 -0.00072 -0.00118 0.00021
F1 0.00039 -0.00320 0.00003
F2 -0.00001 -0.00154 0.00039
F3 0.00021 -0.00155 -0.00050
F4 -0.00009 -0.00085 0.00049
F5 0.00533 -0.00064 -0.00300
F6 -0.00018 0.00364 -0.00062
F7 0.01692 0.06156 0.01439
F8 -0.00715 -0.01464 -0.00315
F9 0.00058 0.00032 -0.00047
F10 -0.00107 -0.00149 -0.00098
F11 0.00342 -0.00782 0.00446
F12 -0.00024 0.00023 -0.00204
F13 -0.00802 -0.00756 -0.00368
F14 -0.00113 0.00023 0.00028
F15 -0.00379 -0.00083 0.00606
F16 0.00025 -0.00111 -0.00269
F17 -0.00012 -0.00180 0.00133
F18 -0.00029 -0.00049 0.00094
F19 0.00155 -0.00050 -0.00680
F20 0.00204 0.00039 -0.00232
F21 -0.00013 -0.00002 -0.00128
F22 0.00108 -0.00078 -0.00004
F23 0.00747 -0.01686 -0.00308
F24 0.00322 0.00219 0.00415
F25 0.00065 -0.00022 0.00136
F26 -0.00448 0.00018 0.00584
F27 -0.00080 0.00123 0.00007
F28 -0.00043 0.00620 0.00174
Mg1 -0.00182 0.00328 0.00058
Mg2 0.00327 0.00637 -0.00331
Mg3 -0.01009 -0.01198 -0.00074
Mg4 0.00122 -0.00040 0.00549
Mg5 0.00115 -0.01299 -0.00253
Zn1 -0.00373 -0.01189 -0.00689
Zn2 -0.00151 -0.00053 -0.00111
Zn3 -0.00032 0.00002 0.00063
Zn4 0.00137 0.00714 0.00008
Zn5 0.00015 -0.00358 -0.00045
Zn6 -0.00028 0.00193 -0.00164
Zn7 -0.00009 0.00572 0.00083
Zn8 0.00096 0.00195 -0.00329
Sn1 -0.00111 0.00035 0.00310
Sn2 -0.00026 0.00152 0.00175
Sn3 -0.00030 0.00296 -0.00153
Sn4 -0.00354 0.00318 -0.00515
Sn5 0.00080 0.00137 -0.00095

F7 moved by 0.00007 0.00493 0.01417; energy -91390.120005
O1 -0.00072 -0.00022 -0.00185
O2 0.00042 0.00006 0.00073
O3 -0.00158 -0.00224 0.00145
O4 -0.00079 -0.00129 0.00213
F1 -0.00010 0.00179 -0.00195
F2 0.00020 -0.00155 -0.00003
F3 -0.00090 0.00128 0.00077
F4 0.00027 0.00070 -0.00240
F5 -0.00664 0.00404 0.00085
F6 0.00703 -0.00322 0.00439
F7 -0.00273 -0.03448 -0.08952
F8 0.00535 0.01615 -0.00391
F9 0.00044 0.00041 0.00099
F10 -0.00039 0.00096 -0.00193
F11 -0.00015 -0.00210 -0.00342
F12 -0.00148 0.00147 0.00144
F13 0.00559 0.00611 -0.00113
F14 -0.00131 -0.00127 0.00164
F15 -0.00612 -0.00823 0.00636
F16 0.00116 0.00170 -0.00081
F17 0.00115 0.00141 0.00244
F18 -0.00041 -0.00089 0.00117
F19 0.00071 0.00512 0.01231
F20 -0.00201 0.00462 0.01456
F21 0.00003 0.00096 0.00305
F22 0.00118 -0.00127 0.00124
F23 -0.00523 0.01407 -0.00377
F24 0.00668 -0.01610 0.00713
F25 0.00079 0.00050 0.00268
F26 -0.00514 -0.00528 0.00316
F27 -0.00045 0.00090 0.00319
F28 0.00167 -0.00451 -0.01107
Mg1 -0.00032 -0.00368 0.00327
Mg2 0.00090 0.00329 0.00762
Mg3 -0.00468 0.00550 0.01534
Mg4 -0.00325 -0.00278 -0.00248
Mg5 -0.00468 0.00715 0.02101
Zn1 0.01280 0.01109 0.02807
Zn2 -0.00063 0.00437 -0.00005
Zn3 -0.00024 -0.00088 -0.00106
Zn4 -0.00060 -0.00553 0.00312
Zn5 0.00297 0.00028 -0.00627
Zn6 0.00009 0.00288 -0.00379
Zn7 0.00020 -0.00398 -0.00201
Zn8 0.00109 0.00344 -0.00214
Sn1 -0.00058 -0.00345 -0.01335
Sn2 -0.00013 -0.00347 0.00168
Sn3 -0.00043 0.00084 -0.00436
Sn4 0.00041 0.00263 0.00720
Sn5 0.00050 0.00273 -0.00171

F7 moved by -0.00007 -0.00493 -0.01417; energy -91390.120020
O1 -0.00018 0.00014 0.00175
O2 -0.00053 0.00042 -0.00195
O3 0.00040 -0.00195 0.00088
O4 0.00031 0.00061 -0.00295
F1 0.00048 -0.00152 0.00111
F2 0.00007 0.00062 -0.00098
F3 0.00044 -0.00121 -0.00006
F4 -0.00021 0.00094 0.00093
F5 0.00649 -0.00406 -0.00004
F6 -0.00765 0.00334 -0.00558
F7 -0.00169 0.03428 0.08834
F8 -0.00568 -0.01556 0.00333
F9 0.00051 -0.00029 -0.00099
F10 -0.00108 0.00000 -0.00030
F11 -0.00047 0.00214 0.00236
F12 0.00053 -0.00185 -0.00292
F13 -0.00578 -0.00681 0.00082
F14 -0.00082 0.00102 -0.00178
F15 0.00556 0.00709 -0.00818
F16 0.00028 -0.00125 -0.00229
F17 -0.00032 -0.00064 0.00119
F18 -0.00066 0.00047 -0.00081
F19 0.00145 -0.00540 -0.01480
F20 0.00336 -0.00323 -0.00964
F21 -0.00036 -0.00079 -0.00328
F22 0.00042 -0.00063 -0.00216
F23 0.00547 -0.01336 0.00219
F24 -0.00557 0.01672 -0.00658
F25 0.00049 -0.00011 0.00036
F26 0.00463 0.00466 -0.00257
F27 -0.00078 0.00002 -0.00089
F28 -0.00194 0.00397 0.01025
Mg1 0.00000 0.00190 -0.00321
Mg2 -0.00061 -0.00299 -0.00469
Mg3 0.00522 -0.00440 -0.01447
Mg4 0.00275 0.00381 0.00609
Mg5 0.00612 -0.00632 -0.01996
Zn1 -0.00948 -0.01014 -0.02756
Zn2 0.00041 -0.00444 0.00344
Zn3 0.00012 -0.00091 0.00257
Zn4 0.00064 0.00443 -0.00220
Zn5 -0.00186 -0.00075 0.00288
Zn6 -0.00038 -0.00049 0.00416
Zn7 -0.00009 0.00374 0.00061
Zn8 0.00037 -0.00242 0.00008
Sn1 -0.00113 0.00339 0.01056
Sn2 0.00006 -0.00015 0.00175
Sn3 -0.00029 0.00253 0.00089
Sn4 -0.00010 -0.00351 -0.00770
Sn5 0.00102 -0.00107 0.00196

F8 moved by 0.01500 0.00000 0.00000; energy -91390.120355
O1 -0.00126 -0.00061 -0.00010
O2 0.00064 -0.00012 -0.00059
O3 -0.00033 -0.00202 0.00121
O4 -0.00028 -0.00064 -0.00075
F1 -0.00239 -0.00210 0.00089
F2 -0.00031 -0.00050 -0.00033
F3 0.01156 -0.00880 -0.00605
F4 0.00701 0.00538 -0.00949
F5 0.00722 -0.00188 0.00129
F6 0.00052 0.00027 -0.00076
F7 0.00276 0.00657 0.00306
F8 -0.04941 -0.00677 -0.00278
F9 0.00044 0.00026 -0.00015
F10 0.00019 0.00030 -0.00082
F11 0.00871 -0.00074 0.00836
F12 -0.00056 -0.00011 -0.00096
F13 0.00042 -0.00024 -0.00019
F14 -0.00083 -0.00013 -0.00002
F15 -0.00156 -0.00077 -0.00130
F16 0.00102 0.00026 -0.00151
F17 0.00747 0.01122 0.00629
F18 -0.00052 -0.00025 0.00017
F19 0.00111 0.00003 -0.00090
F20 0.00339 0.00178 -0.00207
F21 -0.00001 -0.00002 -0.00024
F22 0.00080 -0.00085 -0.00014
F23 -0.00046 0.00059 -0.00095
F24 -0.00029 0.00054 0.00034
F25 0.00027 0.00010 0.00185
F26 0.00034 -0.00058 0.00032
F27 0.00028 -0.00135 0.00523
F28 -0.00002 -0.00424 -0.00173
Mg1 -0.01263 -0.00189 -0.00007
Mg2 0.00987 -0.00177 0.00764
Mg3 -0.00402 0.00138 0.00132
Mg4 -0.00058 0.00039 0.00179
Mg5 0.00196 0.00073 0.00135
Zn1 0.00654 0.00879 -0.00494
Zn2 -0.00270 0.00017 0.00097
Zn3 -0.00018 -0.00087 0.00062
Zn4 -0.00021 0.00002 0.00029
Zn5 -0.00264 0.00016 -0.00280
Zn6 0.00009 0.00121 0.00019
Zn7 0.00844 -0.00206 -0.00198
Zn8 0.00051 0.00085 -0.00092
Sn1 0.00009 0.00007 -0.00049
Sn2 -0.00089 -0.00356 0.00249
Sn3 -0.00182 0.00194 -0.00242
Sn4 0.00142 -0.00105 -0.00033
Sn5 0.00078 0.00093 0.00004

F8 moved by -0.01500 0.00000 0.00000; energy -91390.120363
O1 0.00036 0.00051 0.00000
O2 -0.00075 0.00062 -0.00066
O3 -0.00085 -0.00217 0.00113
O4 -0.00021 -0.00004 -0.00007
F1 0.00280 0.00227 -0.00167
F2 0.00058 -0.00043 -0.00068
F3 -0.01219 0.00917 0.00698
F4 -0.00688 -0.00363 0.00783
F5 -0.00712 0.00176 -0.00037
F6 -0.00103 -0.00022 -0.00044
F7 -0.00264 -0.00709 -0.00383
F8 0.04861 0.00639 0.00222
F9 0.00051 -0.00012 0.00014
F10 -0.00166 0.00068 -0.00142
F11 -0.00950 0.00089 -0.00972
F12 -0.00042 -0.00026 -0.00053
F13 -0.00056 -0.00046 -0.00018
F14 -0.00129 -0.00010 -0.00011
F15 0.00091 -0.00046 -0.00046
F16 0.00042 0.00019 -0.00160
F17 -0.00659 -0.01018 -0.00255
F18 -0.00054 -0.00018 0.00020
F19 0.00105 -0.00018 -0.00132
F20 -0.00192 -0.00047 0.00679
F21 -0.00030 0.00019 0.00001
F22 0.00081 -0.00106 -0.00079
F23 0.00064 0.00023 -0.00070
F24 0.00134 0.00030 0.00012
F25 0.00100 0.00028 0.00118
F26 -0.00081 -0.00002 0.00033
F27 -0.00156 0.00227 -0.00289
F28 -0.00010 0.00368 0.00099
Mg1 0.01229 -0.00001 0.00013
Mg2 -0.00947 0.00192 -0.00429
Mg3 0.00411 -0.00027 -0.00037
Mg4 0.00004 0.00064 0.00186
Mg5 -0.00249 0.00103 0.00167
Zn1 -0.00525 -0.00801 0.00260
Zn2 0.00249 -0.00023 0.00249
Zn3 0.00006 -0.00093 0.00089
Zn4 0.00023 -0.00107 0.00064
Zn5 0.00371 -0.00064 -0.00067
Zn6 -0.00038 0.00120 0.00017
Zn7 -0.00827 0.00172 0.00054
Zn8 0.00094 0.00019 -0.00116
Sn1 -0.00177 -0.00014 -0.00233
Sn2 0.00083 -0.00010 0.00096
Sn3 0.00111 0.00144 -0.00108
Sn4 -0.00110 0.00020 -0.00020
Sn5 0.00075 0.00072 0.00021

F8 moved by 0.00137 0.01494 0.00000; energy -91390.119610
O1 0.00079 0.00536 0.00123
O2 0.00009 0.00030 -0.00203
O3 -0.00090 -0.00082 0.00161
O4 -0.00067 0.00109 0.00108
F1 -0.00359 0.02192 -0.01498
F2 0.00001 -0.00103 -0.00224
F3 -0.01845 0.00115 0.00592
F4 0.00462 0.00003 -0.00619
F5 -0.00109 -0.00428 0.00075
F6 -0.00015 -0.00156 0.00175
F7 0.01386 0.01398 0.01166
F8 -0.01081 -0.14798 0.04456
F9 0.00037 0.00087 -0.00080
F10 -0.00211 0.00182 -0.00294
F11 -0.00101 -0.00401 -0.00152
F12 -0.00089 0.00109 -0.00001
F13 -0.00036 0.00320 0.00017
F14 -0.00089 0.00228 -0.00188
F15 -0.00047 -0.00286 0.00380
F16 0.00103 0.00163 -0.00245
F17 0.02005 0.01240 0.00745
F18 -0.00061 0.00058 0.00027
F19 0.00148 0.00075 -0.00049
F20 0.00793 -0.00006 -0.00805
F21 0.00031 -0.00090 -0.00114
F22 0.00139 -0.00133 0.00052
F23 0.00064 0.00440 -0.00168
F24 -0.00089 0.00460 0.00045
F25 0.00171 0.00138 0.00689
F26 -0.00034 0.00295 -0.00104
F27 -0.01009 0.00121 -0.01153
F28 -0.00817 0.01249 0.00666
Mg1 -0.00157 0.00640 0.00337
Mg2 -0.00039 0.01830 -0.00870
Mg3 -0.00128 -0.00067 -0.00038
Mg4 -0.00052 -0.00112 0.00107
Mg5 0.00048 -0.00379 -0.00535
Zn1 0.00718 0.06844 -0.02685
Zn2 -0.00068 0.00278 0.00143
Zn3 0.00017 -0.00229 0.00273
Zn4 0.00271 -0.00917 0.00096
Zn5 0.00184 -0.00154 0.00004
Zn6 0.00018 0.00216 -0.00251
Zn7 0.00037 0.00814 -0.00102
Zn8 0.00150 -0.00373 -0.00124
Sn1 -0.00081 0.00177 0.00222
Sn2 -0.00100 -0.00398 0.00500
Sn3 -0.00150 0.00028 -0.00811
Sn4 -0.00040 -0.01113 0.00046
Sn5 0.00086 -0.00143 0.00106

F8 moved by -0.00137 -0.01494 0.00000; energy -91390.119579
O1 -0.00169 -0.00547 -0.00128
O2 -0.00019 0.00016 0.00082
O3 -0.00028 -0.00337 0.00074
O4 0.00018 -0.00177 -0.00187
F1 0.00386 -0.02110 0.01364
F2 0.00027 0.00008 0.00125
F3 0.01774 -0.00119 -0.00515
F4 -0.00461 0.00151 0.00476
F5 0.00099 0.00430 0.00009
F6 -0.00036 0.00167 -0.00296
F7 -0.01412 -0.01473 -0.01272
F8 0.01130 0.15340 -0.04953
F9 0.00058 -0.00073 0.00080
F10 0.00061 -0.00088 0.00070
F11 0.00051 0.00411 0.00053
F12 -0.00009 -0.00146 -0.00149
F13 0.00022 -0.00391 -0.00056
F14 -0.00123 -0.00252 0.00175
F15 -0.00018 0.00168 -0.00554
F16 0.00039 -0.00118 -0.00067
F17 -0.01868 -0.01141 -0.00368
F18 -0.00045 -0.00100 0.00011
F19 0.00068 -0.00089 -0.00173
F20 -0.00657 0.00141 0.01284
F21 -0.00062 0.00107 0.00092
F22 0.00021 -0.00057 -0.00143
F23 -0.00044 -0.00358 0.00003
F24 0.00194 -0.00358 0.00000
F25 -0.00043 -0.00098 -0.00381
F26 -0.00014 -0.00352 0.00170
F27 0.00898 -0.00023 0.01403
F28 0.00829 -0.01326 -0.00760
Mg1 0.00127 -0.00810 -0.00326
Mg2 0.00059 -0.01809 0.01144
Mg3 0.00140 0.00167 0.00130
Mg4 -0.00002 0.00213 0.00259
Mg5 -0.00102 0.00553 0.00843
Zn1 -0.00684 -0.07575 0.02874
Zn2 0.00045 -0.00287 0.00193
Zn3 -0.00030 0.00051 -0.00122
Zn4 -0.00263 0.00807 -0.00003
Zn5 -0.00077 0.00102 -0.00344
Zn6 -0.00047 0.00024 0.00283
Zn7 -0.00052 -0.00619 0.00069
Zn8 -0.00004 0.00477 -0.00086
Sn1 -0.00088 -0.00184 -0.00502
Sn2 0.00093 0.00041 -0.00156
Sn3 0.00077 0.00310 0.00459
Sn4 0.00070 0.01026 -0.00101
Sn5 0.00066 0.00308 -0.00083

F8 moved by 0.00007 0.00493 0.01417; energy -91390.120022
O1 0.00002 0.00194 -0.00140
O2 0.00068 -0.00094 0.00186
O3 -0.00128 -0.00011 0.00177
O4 -0.00102 0.00111 0.00347
F1 0.00089 -0.00595 -0.00504
F2 0.00028 -0.00241 0.00270
F3 -0.01766 0.00469 0.00133
F4 -0.00762 -0.00583 0.00483
F5 -0.00006 -0.00108 -0.00349
F6 -0.00034 0.00122 0.00058
F7 0.00547 0.00707 -0.00096
F8 -0.00464 -0.00616 -0.09658
F9 0.00014 -0.00137 0.00088
F10 -0.00078 0.00002 -0.00293
F11 0.00916 -0.00201 0.00444
F12 -0.00045 0.00051 0.00063
F13 -0.00015 0.00097 -0.00044
F14 -0.00109 -0.00133 0.00093
F15 -0.00024 0.00267 0.00836
F16 0.00026 0.00005 -0.00120
F17 0.01370 0.00846 0.00086
F18 -0.00040 0.00000 0.00125
F19 0.00081 0.00100 0.00153
F20 -0.00323 -0.00137 0.00635
F21 -0.00036 -0.00004 0.00128
F22 0.00149 -0.00011 0.00187
F23 -0.00030 0.00150 -0.00193
F24 0.00041 0.00115 -0.00055
F25 0.00207 0.00273 0.00682
F26 -0.00014 -0.00011 -0.00110
F27 0.00464 -0.00368 0.00640
F28 -0.00263 0.00554 -0.00163
Mg1 0.00025 0.00380 0.01034
Mg2 0.00386 -0.00252 0.04731
Mg3 -0.00044 -0.00091 0.00297
Mg4 0.00007 -0.00046 -0.00015
Mg5 -0.00046 -0.00529 -0.00097
Zn1 -0.00018 -0.00483 0.01248
Zn2 -0.00064 -0.00066 -0.00407
Zn3 -0.00017 0.00052 -0.00129
Zn4 -0.00014 -0.00079 0.00254
Zn5 -0.00034 0.00179 -0.00066
Zn6 0.00012 0.00084 -0.00615
Zn7 -0.00073 0.00405 0.01197
Zn8 0.00079 -0.00059 -0.00139
Sn1 -0.00006 0.00047 -0.00723
Sn2 0.00082 0.00162 0.00066
Sn3 -0.00130 -0.00176 -0.00729
Sn4 0.00012 -0.00423 0.00190
Sn5 0.00077 0.00085 -0.00192

F8 moved by -0.00007 -0.00493 -0.01417; energy -91390.120011
O1 -0.00091 -0.00205 0.00131
O2 -0.00079 0.00144 -0.00310
O3 0.00011 -0.00408 0.00055
O4 0.00056 -0.00178 -0.00430
F1 -0.00050 0.00612 0.00426
F2 -0.00002 0.00152 -0.00375
F3 0.01693 -0.00459 -0.00067
F4 0.00776 0.00756 -0.00634
F5 -0.00004 0.00104 0.00436
F6 -0.00017 -0.00117 -0.00177
F7 -0.00540 -0.00756 0.00034
F8 0.00493 0.00319 0.10063
F9 0.00080 0.00150 -0.00089
F10 -0.00068 0.00095 0.00070
F11 -0.00991 0.00216 -0.00557
F12 -0.00053 -0.00089 -0.00212
F13 0.00001 -0.00166 0.00007
F14 -0.00103 0.00111 -0.00107
F15 -0.00042 -0.00398 -0.01033
F16 0.00119 0.00041 -0.00191
F17 -0.01270 -0.00761 0.00270
F18 -0.00067 -0.00042 -0.00089
F19 0.00134 -0.00115 -0.00374
F20 0.00468 0.00264 -0.00172
F21 0.00005 0.00020 -0.00152
F22 0.00010 -0.00180 -0.00280
F23 0.00048 -0.00066 0.00029
F24 0.00063 -0.00028 0.00101
F25 -0.00076 -0.00230 -0.00369
F26 -0.00033 -0.00046 0.00174
F27 -0.00586 0.00453 -0.00409
F28 0.00253 -0.00608 0.00097
Mg1 -0.00054 -0.00555 -0.01032
Mg2 -0.00408 0.00436 -0.04897
Mg3 0.00053 0.00196 -0.00208
Mg4 -0.00061 0.00149 0.00379
Mg5 -0.00006 0.00713 0.00394
Zn1 0.00128 0.00540 -0.01487
Zn2 0.00042 0.00059 0.00750
Zn3 0.00006 -0.00233 0.00281
Zn4 0.00016 -0.00028 -0.00160
Zn5 0.00141 -0.00230 -0.00273
Zn6 -0.00040 0.00154 0.00654
Zn7 0.00069 -0.00295 -0.01283
Zn8 0.00066 0.00161 -0.00067
Sn1 -0.00161 -0.00050 0.00444
Sn2 -0.00088 -0.00527 0.00278
Sn3 0.00056 0.00514 0.00381
Sn4 0.00020 0.00334 -0.00242
Sn5 0.00075 0.00078 0.00218

F9 moved by 0.01500 0.00000 0.00000; energy -91390.120201
O1 -0.00070 0.00040 -0.00019
O2 0.00218 0.00226 -0.00033
O3 0.00257 -0.00351 -0.00087
O4 -0.00012 -0.00089 0.00145
F1 -0.00021 0.00031 -0.00119
F2 -0.00236 0.00525 -0.00295
F3 -0.00033 0.00004 -0.00015
F4 -0.00017 0.00014 -0.00095
F5 0.00004 -0.00031 0.00043
F6 -0.00016 -0.00022 -0.00034
F7 -0.00014 -0.00031 -0.00039
F8 -0.00025 0.00009 -0.00055
F9 -0.07015 -0.03060 0.01173
F10 0.00166 0.00082 -0.00026
F11 -0.00016 0.00023 -0.00090
F12 0.00088 -0.00003 -0.00042
F13 0.00011 -0.00142 -0.00116
F14 0.01326 0.00278 0.01048
F15 -0.00043 0.00007 -0.00063
F16 0.01605 -0.00272 -0.01602
F17 0.00043 0.00046 0.00141
F18 -0.00170 0.00497 0.00330
F19 -0.00084 -0.00241 0.00033
F20 -0.00118 -0.00261 0.00258
F21 0.00297 -0.01172 0.00304
F22 0.00023 0.00093 0.00049
F23 -0.00057 0.00020 -0.00110
F24 0.00005 0.00068 0.00024
F25 0.00150 0.00220 0.00055
F26 -0.00023 -0.00007 0.00137
F27 0.00069 0.00016 0.00125
F28 0.00011 -0.00028 -0.00036
Mg1 -0.00023 -0.00058 0.00056
Mg2 0.00043 -0.00078 0.00292
Mg3 -0.00007 0.00108 0.00024
Mg4 -0.00191 0.00477 0.00317
Mg5 0.00004 0.00069 0.00082
Zn1 0.00080 0.00029 -0.00065
Zn2 -0.00045 -0.00139 0.00115
Zn3 0.03226 0.02709 -0.00729
Zn4 0.00082 -0.00077 0.00327
Zn5 -0.00101 0.00301 -0.00558
Zn6 0.00045 -0.00269 -0.00101
Zn7 0.00008 -0.00062 0.00086
Zn8 -0.00023 -0.00163 -0.00295
Sn1 0.01383 0.01231 -0.00479
Sn2 -0.00590 -0.00187 0.00446
Sn3 -0.00081 0.00131 -0.00203
Sn4 0.00070 -0.00080 0.00031
Sn5 -0.00192 -0.00426 -0.00339

F9 moved by -0.01500 0.00000 0.00000; energy -91390.120175
O1 -0.00020 -0.00050 0.00012
O2 -0.00228 -0.00180 -0.00094
O3 -0.00371 -0.00076 0.00318
O4 -0.00037 0.00014 -0.00225
F1 0.00058 -0.00005 0.00036
F2 0.00262 -0.00618 0.00192
F3 -0.00012 0.00002 0.00088
F4 0.00021 0.00147 -0.00052
F5 -0.00010 0.00027 0.00045
F6 -0.00034 0.00029 -0.00087
F7 0.00022 -0.00014 -0.00038
F8 -0.00018 0.00030 0.00008
F9 0.07357 0.03415 -0.01268
F10 -0.00310 0.00013 -0.00192
F11 -0.00047 -0.00011 -0.00021
F12 -0.00186 -0.00030 -0.00106
F13 -0.00024 0.00074 0.00079
F14 -0.01567 -0.00309 -0.01084
F15 -0.00023 -0.00131 -0.00117
F16 -0.01489 0.00323 0.01326
F17 0.00040 0.00030 0.00224
F18 0.00063 -0.00542 -0.00293
F19 0.00303 0.00224 -0.00258
F20 0.00266 0.00395 0.00214
F21 -0.00347 0.01214 -0.00331
F22 0.00139 -0.00286 -0.00143
F23 0.00074 0.00065 -0.00055
F24 0.00099 0.00020 0.00022
F25 -0.00025 -0.00188 0.00253
F26 -0.00024 -0.00051 -0.00073
F27 -0.00191 0.00082 0.00109
F28 -0.00019 -0.00026 -0.00040
Mg1 -0.00008 -0.00121 -0.00054
Mg2 -0.00018 0.00106 0.00003
Mg3 0.00017 -0.00002 0.00069
Mg4 0.00133 -0.00378 0.00048
Mg5 -0.00054 0.00108 0.00223
Zn1 0.00027 -0.00019 -0.00141
Zn2 0.00022 0.00135 0.00229
Zn3 -0.03417 -0.03172 0.00946
Zn4 -0.00081 -0.00031 -0.00235
Zn5 0.00204 -0.00354 0.00218
Zn6 -0.00071 0.00514 0.00139
Zn7 0.00003 0.00042 -0.00230
Zn8 0.00167 0.00267 0.00087
Sn1 -0.01552 -0.01304 0.00216
Sn2 0.00584 -0.00170 -0.00099
Sn3 0.00010 0.00212 -0.00146
Sn4 -0.00038 -0.00005 -0.00084
Sn5 0.00347 0.00590 0.00358

F9 moved by 0.00137 0.01494 0.00000; energy -91390.119454
O1 -0.00115 0.00147 0.00004
O2 0.00048 0.00267 -0.00212
O3 -0.00265 0.00889 0.00446
O4 -0.00056 0.00817 0.00051
F1 0.00012 0.00069 -0.00270
F2 -0.00489 0.01545 -0.00777
F3 -0.00071 0.00113 -0.00198
F4 -0.00023 0.00252 -0.00232
F5 -0.00023 0.00000 -0.00083
F6 -0.00079 0.00151 0.00032
F7 -0.00002 -0.00048 0.00008
F8 -0.00002 0.00096 -0.00206
F9 -0.03692 -0.16828 0.03882
F10 -0.00198 0.00154 -0.00382
F11 -0.00013 0.00132 -0.00167
F12 0.00180 -0.00223 0.00269
F13 -0.00013 -0.00271 0.00000
F14 0.00872 -0.00507 0.01142
F15 0.00007 0.00297 -0.00041
F16 0.00716 -0.00932 -0.00870
F17 0.00063 0.00124 -0.00038
F18 -0.00089 0.01091 0.00680
F19 -0.00152 0.00295 0.00681
F20 -0.00260 -0.00518 -0.00304
F21 -0.01128 0.00109 -0.00035
F22 -0.00137 0.00571 0.00221
F23 0.00051 -0.00163 0.00039
F24 0.00085 -0.00191 0.00172
F25 0.00421 0.00879 -0.00207
F26 -0.00030 -0.00199 0.00173
F27 0.00203 -0.00319 -0.00050
F28 0.00009 -0.00096 0.00007
Mg1 0.00011 -0.00241 0.00318
Mg2 0.00009 -0.00386 0.00611
Mg3 0.00030 0.00179 -0.00035
Mg4 0.00231 0.00558 -0.00361
Mg5 -0.00210 0.00050 -0.00346
Zn1 -0.00049 0.00339 0.00140
Zn2 0.00094 -0.00552 0.00102
Zn3 0.02590 0.02807 -0.00825
Zn4 0.00092 0.00152 0.00282
Zn5 0.00190 0.00824 -0.00265
Zn6 -0.00126 -0.01291 -0.00300
Zn7 0.00004 -0.00337 0.00509
Zn8 -0.00027 -0.00064 -0.00585
Sn1 0.01496 0.11833 -0.03336
Sn2 -0.00027 -0.00171 0.00486
Sn3 -0.00183 -0.00805 -0.00091
Sn4 -0.00063 -0.00038 -0.00165
Sn5 0.00105 -0.00557 0.00120

F9 moved by -0.00137 -0.01494 0.00000; energy -91390.119481
O1 0.00026 -0.00155 -0.00015
O2 -0.00052 -0.00209 0.00087
O3 0.00146 -0.01307 -0.00214
O4 0.00010 -0.00877 -0.00133
F1 0.00027 -0.00040 0.00185
F2 0.00525 -0.01669 0.00695
F3 0.00025 -0.00105 0.00267
F4 0.00028 -0.00083 0.00084
F5 0.00016 -0.00004 0.00171
F6 0.00028 -0.00145 -0.00152
F7 0.00010 0.00003 -0.00083
F8 -0.00039 -0.00058 0.00157
F9 0.04077 0.16199 -0.03628
F10 0.00047 -0.00056 0.00154
F11 -0.00052 -0.00119 0.00057
F12 -0.00277 0.00184 -0.00417
F13 -0.00001 0.00199 -0.00038
F14 -0.01083 0.00494 -0.01160
F15 -0.00071 -0.00422 -0.00135
F16 -0.00558 0.00986 0.00551
F17 0.00021 -0.00046 0.00399
F18 -0.00018 -0.01152 -0.00659
F19 0.00364 -0.00296 -0.00891
F20 0.00404 0.00643 0.00775
F21 0.01082 -0.00094 0.00013
F22 0.00292 -0.00758 -0.00310
F23 -0.00033 0.00245 -0.00206
F24 0.00019 0.00278 -0.00125
F25 -0.00289 -0.00835 0.00507
F26 -0.00017 0.00140 -0.00108
F27 -0.00325 0.00411 0.00287
F28 -0.00017 0.00041 -0.00083
Mg1 -0.00041 0.00059 -0.00311
Mg2 0.00014 0.00411 -0.00321
Mg3 -0.00020 -0.00071 0.00128
Mg4 -0.00286 -0.00445 0.00726
Mg5 0.00156 0.00131 0.00646
Zn1 0.00154 -0.00325 -0.00348
Zn2 -0.00113 0.00542 0.00239
Zn3 -0.02981 -0.03329 0.01077
Zn4 -0.00087 -0.00260 -0.00183
Zn5 -0.00087 -0.00870 -0.00082
Zn6 0.00093 0.01526 0.00334
Zn7 0.00006 0.00312 -0.00642
Zn8 0.00174 0.00165 0.00380
Sn1 -0.01579 -0.10838 0.02703
Sn2 0.00021 -0.00202 -0.00140
Sn3 0.00110 0.01138 -0.00256
Sn4 0.00094 -0.00049 0.00114
Sn5 0.00049 0.00715 -0.00097

F9 moved by 0.00007 0.00493 0.01417; energy -91390.120517
O1 -0.00063 0.00038 0.00133
O2 -0.00133 -0.00166 -0.00574
O3 -0.00124 0.00031 0.00317
O4 -0.00073 0.00197 -0.00177
F1 0.00012 -0.00041 0.00043
F2 -0.00004 -0.00154 -0.00198
F3 -0.00028 -0.00016 0.00078
F4 0.00006 -0.00087 -0.00038
F5 0.00010 -0.00033 0.00130
F6 -0.00048 0.00090 -0.00055
F7 0.00011 0.00013 0.00061
F8 -0.00028 -0.00029 0.00031
F9 0.00095 -0.01889 -0.02317
F10 0.00066 -0.00022 0.00122
F11 -0.00029 -0.00011 -0.00061
F12 -0.00012 0.00100 -0.00119
F13 -0.00026 0.00039 0.00095
F14 0.00559 0.00063 0.00252
F15 -0.00019 -0.00017 -0.00121
F16 -0.00892 -0.00088 0.00322
F17 0.00039 0.00041 0.00232
F18 -0.00057 0.00355 0.00122
F19 0.00122 0.00743 -0.00133
F20 0.00044 -0.00455 0.00501
F21 -0.00100 -0.00001 -0.00320
F22 0.00100 -0.00072 -0.00101
F23 0.00101 0.00026 0.00111
F24 -0.00036 0.00154 0.00148
F25 0.00087 0.00092 0.00182
F26 -0.00011 -0.00008 0.00153
F27 -0.00022 -0.00064 0.00116
F28 -0.00007 -0.00003 0.00039
Mg1 -0.00021 0.00011 -0.00111
Mg2 0.00040 0.00080 0.00132
Mg3 0.00009 0.00001 -0.00108
Mg4 0.00179 -0.00199 0.00219
Mg5 -0.00124 -0.00094 -0.00039
Zn1 0.00125 0.00046 -0.00356
Zn2 0.00003 -0.00016 0.00292
Zn3 0.00512 0.00551 0.00567
Zn4 -0.00027 -0.00058 -0.00282
Zn5 -0.00132 0.00170 -0.00338
Zn6 -0.00032 0.00021 0.00174
Zn7 0.00004 -0.00011 -0.00146
Zn8 0.00050 -0.00075 -0.00333
Sn1 -0.00049 0.00567 0.01200
Sn2 -0.00079 0.00283 0.00377
Sn3 -0.00044 0.00058 -0.00185
Sn4 -0.00017 -0.00129 -0.00333
Sn5 0.00054 -0.00027 0.00294

F9 moved by -0.00007 -0.00493 -0.01417; energy -91390.120517
O1 -0.00027 -0.00048 -0.00140
O2 0.00124 0.00211 0.00450
O3 0.00006 -0.00454 -0.00082
O4 0.00024 -0.00268 0.00095
F1 0.00026 0.00067 -0.00127
F2 0.00029 0.00065 0.00093
F3 -0.00017 0.00023 -0.00005
F4 -0.00002 0.00249 -0.00109
F5 -0.00017 0.00030 -0.00042
F6 -0.00004 -0.00082 -0.00067
F7 -0.00004 -0.00057 -0.00137
F8 -0.00014 0.00069 -0.00079
F9 -0.00014 0.01932 0.02286
F10 -0.00212 0.00117 -0.00342
F11 -0.00034 0.00023 -0.00050
F12 -0.00083 -0.00135 -0.00031
F13 0.00012 -0.00109 -0.00132
F14 -0.00779 -0.00089 -0.00261
F15 -0.00046 -0.00106 -0.00059
F16 0.01017 0.00128 -0.00630
F17 0.00044 0.00036 0.00134
F18 -0.00051 -0.00402 -0.00084
F19 0.00089 -0.00733 -0.00082
F20 0.00095 0.00600 -0.00045
F21 0.00074 0.00014 0.00296
F22 0.00061 -0.00121 0.00006
F23 -0.00081 0.00057 -0.00273
F24 0.00141 -0.00069 -0.00104
F25 0.00039 -0.00058 0.00126
F26 -0.00036 -0.00051 -0.00088
F27 -0.00097 0.00160 0.00120
F28 0.00000 -0.00051 -0.00115
Mg1 -0.00009 -0.00192 0.00114
Mg2 -0.00015 -0.00054 0.00164
Mg3 0.00001 0.00104 0.00201
Mg4 -0.00231 0.00300 0.00150
Mg5 0.00070 0.00269 0.00341
Zn1 -0.00021 -0.00037 0.00152
Zn2 -0.00025 0.00011 0.00053
Zn3 -0.00480 -0.00686 -0.00417
Zn4 0.00031 -0.00048 0.00372
Zn5 0.00240 -0.00221 -0.00006
Zn6 0.00004 0.00223 -0.00136
Zn7 0.00007 -0.00010 0.00002
Zn8 0.00097 0.00181 0.00125
Sn1 -0.00124 -0.00670 -0.01453
Sn2 0.00069 -0.00642 -0.00032
Sn3 -0.00027 0.00284 -0.00164
Sn4 0.00046 0.00046 0.00278
Sn5 0.00098 0.00195 -0.00266

F10 moved by 0.01500 0.00000 0.00000; energy -91390.119923
O1 0.00976 0.00390 0.00935
O2 -0.00551 0.00368 -0.00085
O3 -0.00380 0.00107 0.00402
O4 -0.00023 0.00206 -0.00035
F1 0.02604 -0.01165 -0.00121
F2 0.00209 0.00098 -0.00155
F3 -0.00004 -0.00403 0.00775
F4 0.00812 0.00880 0.00275
F5 -0.00048 0.00019 0.00059
F6 -0.00079 0.00121 -0.00173
F7 0.00052 0.00006 -0.00012
F8 0.00071 -0.00126 0.00021
F9 0.00285 -0.00137 0.00195
F10 -0.10684 -0.02906 -0.02466
F11 -0.00175 -0.00650 -0.00395
F12 -0.00118 -0.00284 -0.00168
F13 -0.00287 0.00980 -0.00264
F14 -0.00195 -0.00100 0.00062
F15 0.00031 -0.00028 -0.00157
F16 -0.00374 0.00472 -0.01661
F17 0.00814 0.00255 -0.00591
F18 0.00023 0.00030 0.00165
F19 0.00183 0.00013 -0.00219
F20 0.00076 0.00049 0.00315
F21 0.00003 0.00021 -0.00070
F22 0.00067 -0.00052 -0.00047
F23 0.00227 0.00151 -0.00129
F24 0.00228 -0.00009 0.00075
F25 0.00154 -0.00004 0.00287
F26 -0.00067 0.00036 0.00154
F27 -0.00047 0.00028 0.00180
F28 -0.00042 -0.00006 -0.00015
Mg1 0.01124 0.00899 -0.00174
Mg2 -0.00454 0.00488 0.00526
Mg3 0.00063 -0.00208 -0.00053
Mg4 0.00147 -0.00112 0.00527
Mg5 -0.00126 0.00048 0.00319
Zn1 0.00022 0.00078 -0.00243
Zn2 0.00185 -0.00218 0.00341
Zn3 -0.00088 0.00047 0.00290
Zn4 0.02313 0.01554 0.00391
Zn5 0.00086 0.00008 -0.00311
Zn6 -0.00060 0.00048 -0.00011
Zn7 -0.00541 0.00277 -0.00623
Zn8 0.00315 -0.00102 -0.00556
Sn1 -0.00174 0.00201 -0.00225
Sn2 0.03656 -0.00832 0.03431
Sn3 0.00012 0.00039 -0.00282
Sn4 -0.00486 -0.00379 -0.00408
Sn5 0.00261 -0.00191 -0.00081

F10 moved by -0.01500 0.00000 0.00000; energy -91390.119955
O1 -0.01054 -0.00395 -0.00930
O2 0.00549 -0.00328 -0.00033
O3 0.00263 -0.00529 -0.00169
O4 -0.00025 -0.00275 -0.00047
F1 -0.02478 0.01159 0.00034
F2 -0.00182 -0.00192 0.00053
F3 -0.00051 0.00408 -0.00705
F4 -0.00816 -0.00744 -0.00433
F5 0.00042 -0.00020 0.00027
F6 0.00029 -0.00113 0.00053
F7 -0.00045 -0.00051 -0.00065
F8 -0.00114 0.00164 -0.00068
F9 -0.00191 0.00152 -0.00197
F10 0.10328 0.02775 0.02413
F11 0.00103 0.00670 0.00289
F12 0.00021 0.00248 0.00020
F13 0.00268 -0.01044 0.00225
F14 -0.00017 0.00076 -0.00075
F15 -0.00097 -0.00096 -0.00022
F16 0.00512 -0.00428 0.01349
F17 -0.00734 -0.00187 0.00975
F18 -0.00129 -0.00073 -0.00128
F19 0.00032 -0.00027 -0.00002
F20 0.00068 0.00084 0.00154
F21 -0.00035 -0.00003 0.00048
F22 0.00093 -0.00139 -0.00045
F23 -0.00210 -0.00072 -0.00034
F24 -0.00124 0.00098 -0.00029
F25 -0.00025 0.00041 0.00017
F26 0.00020 -0.00094 -0.00090
F27 -0.00073 0.00066 0.00056
F28 0.00034 -0.00048 -0.00061
Mg1 -0.01147 -0.01091 0.00183
Mg2 0.00484 -0.00456 -0.00230
Mg3 -0.00054 0.00313 0.00145
Mg4 -0.00202 0.00214 -0.00162
Mg5 0.00073 0.00130 -0.00017
Zn1 0.00084 -0.00067 0.00039
Zn2 -0.00209 0.00211 -0.00002
Zn3 0.00077 -0.00226 -0.00139
Zn4 -0.02049 -0.01409 -0.00286
Zn5 0.00020 -0.00059 -0.00030
Zn6 0.00032 0.00193 0.00047
Zn7 0.00554 -0.00296 0.00478
Zn8 -0.00168 0.00206 0.00348
Sn1 0.00008 -0.00209 -0.00055
Sn2 -0.03784 0.00506 -0.03303
Sn3 -0.00085 0.00301 -0.00064
Sn4 0.00511 0.00298 0.00362
Sn5 -0.00111 0.00360 0.00108

F10 moved by 0.00137 0.01494 0.00000; energy -91390.119908
O1 0.00316 -0.00190 0.00532
O2 0.00335 -0.00341 0.00405
O3 -0.00005 -0.00420 0.00293
O4 0.00006 -0.00170 0.00053
F1 0.00241 -0.00972 0.00014
F2 -0.00029 -0.00247 0.00068
F3 -0.00575 0.00098 -0.00901
F4 0.01376 0.00962 0.00827
F5 0.00032 0.00375 -0.00154
F6 -0.00007 0.00379 -0.00111
F7 0.00014 0.00176 -0.00054
F8 -0.00031 0.00143 -0.00116
F9 0.00105 0.00094 -0.00090
F10 -0.03937 -0.10594 0.03015
F11 -0.00684 0.01573 0.00670
F12 -0.00107 -0.00014 -0.00120
F13 -0.00185 0.01495 -0.00298
F14 -0.00121 -0.00023 0.00005
F15 -0.00046 0.00100 0.00008
F16 -0.00008 0.00357 -0.01755
F17 0.00851 -0.00123 -0.00640
F18 -0.00033 -0.00061 0.00129
F19 0.00181 0.00088 -0.00205
F20 0.00048 0.00126 0.00178
F21 -0.00003 0.00077 -0.00108
F22 0.00044 -0.00082 0.00016
F23 0.00146 0.00055 -0.00153
F24 -0.00064 0.00350 0.00121
F25 0.00093 -0.00053 0.00093
F26 -0.00030 0.00130 0.00107
F27 -0.00036 0.00105 0.00083
F28 -0.00038 0.00173 -0.00048
Mg1 0.00505 0.02552 -0.00604
Mg2 0.00131 0.00143 0.00047
Mg3 -0.00013 -0.00612 -0.00049
Mg4 0.00062 -0.00328 0.00520
Mg5 -0.00042 -0.00189 0.00225
Zn1 0.00062 -0.00343 -0.00014
Zn2 -0.00092 -0.00266 -0.00456
Zn3 -0.00009 0.00204 0.00132
Zn4 0.02417 0.02505 0.00248
Zn5 0.00060 -0.00216 -0.00042
Zn6 -0.00022 0.00188 -0.00097
Zn7 0.00048 0.00533 -0.00055
Zn8 0.00177 0.00015 -0.00353
Sn1 -0.00131 -0.00130 0.00033
Sn2 -0.00706 0.01583 -0.01278
Sn3 -0.00040 0.00396 0.00014
Sn4 -0.00218 0.00186 0.00099
Sn5 -0.00042 0.00218 -0.00236

F10 moved by -0.00137 -0.01494 0.00000; energy -91390.119881
O1 -0.00402 0.00180 -0.00536
O2 -0.00348 0.00397 -0.00530
O3 -0.00115 0.00005 -0.00056
O4 -0.00054 0.00106 -0.00137
F1 -0.00213 0.01002 -0.00101
F2 0.00058 0.00160 -0.00171
F3 0.00533 -0.00088 0.00981
F4 -0.01412 -0.00832 -0.00995
F5 -0.00039 -0.00383 0.00246
F6 -0.00045 -0.00372 -0.00013
F7 -0.00004 -0.00222 -0.00022
F8 -0.00011 -0.00104 0.00070
F9 -0.00007 -0.00083 0.00092
F10 0.03642 0.11002 -0.03421
F11 0.00644 -0.01611 -0.00802
F12 0.00008 -0.00029 -0.00030
F13 0.00172 -0.01522 0.00252
F14 -0.00092 -0.00002 -0.00016
F15 -0.00019 -0.00225 -0.00190
F16 0.00157 -0.00315 0.01415
F17 -0.00770 0.00205 0.01008
F18 -0.00073 0.00020 -0.00092
F19 0.00036 -0.00103 -0.00018
F20 0.00097 0.00008 0.00294
F21 -0.00028 -0.00061 0.00086
F22 0.00116 -0.00108 -0.00109
F23 -0.00128 0.00023 -0.00012
F24 0.00168 -0.00263 -0.00073
F25 0.00035 0.00092 0.00213
F26 -0.00017 -0.00190 -0.00040
F27 -0.00085 -0.00012 0.00155
F28 0.00029 -0.00228 -0.00028
Mg1 -0.00621 -0.03101 0.00793
Mg2 -0.00107 -0.00122 0.00250
Mg3 0.00023 0.00717 0.00138
Mg4 -0.00115 0.00433 -0.00148
Mg5 -0.00012 0.00370 0.00080
Zn1 0.00044 0.00356 -0.00195
Zn2 0.00072 0.00258 0.00810
Zn3 -0.00004 -0.00383 0.00018
Zn4 -0.02188 -0.02487 -0.00141
Zn5 0.00045 0.00168 -0.00304
Zn6 -0.00007 0.00050 0.00135
Zn7 -0.00038 -0.00556 -0.00084
Zn8 -0.00030 0.00090 0.00142
Sn1 -0.00037 0.00127 -0.00316
Sn2 0.00723 -0.01976 0.01653
Sn3 -0.00032 -0.00059 -0.00363
Sn4 0.00246 -0.00269 -0.00150
Sn5 0.00197 -0.00058 0.00259

F10 moved by 0.00007 0.00493 0.01417; energy -91390.120131
O1 0.00417 0.00150 0.00529
O2 0.00236 0.00266 0.00765
O3 -0.00287 0.00080 0.00669
O4 -0.00028 0.00297 0.00161
F1 0.00304 -0.00277 -0.00619
F2 0.00117 0.00173 0.00024
F3 0.00472 -0.00736 0.01012
F4 0.00638 0.00657 -0.00122
F5 -0.00012 -0.00062 -0.00003
F6 -0.00034 0.00134 -0.00162
F7 -0.00004 0.00031 -0.00122
F8 0.00001 -0.00111 -0.00177
F9 0.00138 -0.00221 0.00287
F10 -0.03243 -0.00206 -0.08186
F11 -0.00338 0.00720 -0.00191
F12 -0.00048 -0.00290 -0.00143
F13 -0.00084 0.00522 -0.00394
F14 -0.00149 -0.00104 0.00204
F15 -0.00026 0.00021 -0.00129
F16 -0.00327 -0.00877 0.00507
F17 -0.00738 -0.00326 0.00847
F18 0.00029 0.00059 0.00282
F19 0.00102 -0.00039 -0.00153
F20 0.00066 0.00082 0.00386
F21 -0.00015 -0.00080 0.00090
F22 0.00087 -0.00016 0.00064
F23 0.00066 -0.00006 -0.00499
F24 -0.00132 0.00491 0.00340
F25 0.00116 0.00023 0.00477
F26 -0.00020 0.00093 0.00141
F27 -0.00029 0.00045 0.00224
F28 -0.00011 0.00118 -0.00155
Mg1 0.00238 0.00567 0.00932
Mg2 -0.00044 0.00015 0.00518
Mg3 -0.00025 -0.00176 0.00153
Mg4 0.00049 0.00300 0.00435
Mg5 -0.00063 0.00052 0.00430
Zn1 0.00058 -0.00099 -0.00140
Zn2 -0.00030 -0.00399 0.00081
Zn3 0.00106 -0.00160 -0.00277
Zn4 0.00003 0.00154 0.00946
Zn5 0.00064 0.00022 -0.00420
Zn6 -0.00017 -0.00025 -0.00193
Zn7 -0.00245 0.00233 -0.00161
Zn8 0.00212 -0.00172 -0.00672
Sn1 -0.00093 0.00275 -0.00450
Sn2 0.02435 -0.00650 0.04054
Sn3 -0.00014 0.00035 -0.00745
Sn4 0.00059 -0.00357 0.00103
Sn5 0.00040 -0.00224 -0.00549

F10 moved by -0.00007 -0.00493 -0.01417; energy -91390.120145
O1 -0.00501 -0.00160 -0.00535
O2 -0.00257 -0.00220 -0.00913
O3 0.00168 -0.00500 -0.00435
O4 -0.00021 -0.00366 -0.00242
F1 -0.00284 0.00309 0.00534
F2 -0.00090 -0.00266 -0.00123
F3 -0.00509 0.00725 -0.00930
F4 -0.00645 -0.00503 -0.00020
F5 0.00006 0.00061 0.00089
F6 -0.00017 -0.00126 0.00042
F7 0.00012 -0.00076 0.00045
F8 -0.00044 0.00151 0.00128
F9 -0.00044 0.00236 -0.00288
F10 0.03334 0.00244 0.08247
F11 0.00278 -0.00714 0.00088
F12 -0.00049 0.00252 -0.00006
F13 0.00072 -0.00598 0.00355
F14 -0.00064 0.00081 -0.00218
F15 -0.00039 -0.00145 -0.00049
F16 0.00483 0.00946 -0.00835
F17 0.00810 0.00394 -0.00482
F18 -0.00135 -0.00102 -0.00244
F19 0.00114 0.00025 -0.00067
F20 0.00079 0.00052 0.00083
F21 -0.00016 0.00097 -0.00112
F22 0.00073 -0.00175 -0.00156
F23 -0.00050 0.00089 0.00333
F24 0.00234 -0.00401 -0.00293
F25 0.00012 0.00015 -0.00172
F26 -0.00027 -0.00151 -0.00077
F27 -0.00091 0.00049 0.00012
F28 0.00004 -0.00172 0.00078
Mg1 -0.00267 -0.00735 -0.00931
Mg2 0.00072 0.00006 -0.00225
Mg3 0.00034 0.00282 -0.00058
Mg4 -0.00103 -0.00198 -0.00072
Mg5 0.00010 0.00125 -0.00128
Zn1 0.00047 0.00109 -0.00064
Zn2 0.00008 0.00394 0.00258
Zn3 -0.00120 -0.00019 0.00427
Zn4 0.00002 -0.00258 -0.00863
Zn5 0.00042 -0.00073 0.00079
Zn6 -0.00011 0.00265 0.00228
Zn7 0.00254 -0.00253 0.00026
Zn8 -0.00068 0.00274 0.00462
Sn1 -0.00074 -0.00283 0.00169
Sn2 -0.02660 0.00346 -0.03964
Sn3 -0.00057 0.00305 0.00397
Sn4 -0.00025 0.00272 -0.00153
Sn5 0.00117 0.00390 0.00578

F11 moved by 0.01500 0.00000 0.00000; energy -91390.119483
O1 -0.00054 0.00087 0.00077
O2 0.00003 -0.00804 0.00699
O3 -0.00095 -0.00190 0.00152
O4 0.00133 0.00015 -0.00017
F1 0.00659 0.01029 0.00231
F2 0.00569 0.00422 -0.00859
F3 -0.00283 0.00016 0.00095
F4 0.03701 -0.00924 0.00139
F5 0.00229 0.00445 -0.00803
F6 0.00286 0.01341 0.00110
F7 -0.00182 -0.00386 0.00106
F8 0.00896 -0.00143 0.01049
F9 0.00063 0.00025 -0.00004
F10 -0.00209 -0.00611 -0.00208
F11 -0.16639 0.00448 0.01098
F12 0.00061 -0.00058 -0.00071
F13 -0.00049 0.00025 -0.00077
F14 -0.00116 -0.00053 0.00067
F15 0.00949 -0.00864 -0.00776
F16 -0.00020 -0.00003 -0.00185
F17 0.00273 -0.00022 0.00081
F18 -0.00061 0.00001 -0.00039
F19 0.00008 -0.00042 -0.00132
F20 -0.00041 0.00052 0.00282
F21 -0.00044 0.00010 0.00007
F22 -0.00192 -0.00082 0.00024
F23 0.00058 0.00035 -0.00087
F24 0.00082 0.00000 0.00055
F25 0.00102 0.00037 0.00193
F26 -0.00054 0.00038 0.00036
F27 0.00078 0.00024 0.00164
F28 0.00171 -0.00066 -0.00047
Mg1 0.02453 -0.00686 -0.01418
Mg2 0.05895 0.00533 -0.00113
Mg3 0.00141 -0.00386 0.00280
Mg4 0.00029 -0.00150 0.00085
Mg5 -0.00140 0.00514 0.00148
Zn1 -0.00034 0.00371 -0.00421
Zn2 0.01239 0.00151 0.00456
Zn3 0.00337 -0.00264 0.00256
Zn4 0.00306 -0.00293 0.00032
Zn5 0.00068 -0.00077 -0.00020
Zn6 -0.00081 0.00183 0.00513
Zn7 -0.00084 -0.00291 -0.00446
Zn8 0.00132 0.00020 -0.00128
Sn1 -0.00059 0.00022 -0.00158
Sn2 -0.00242 0.00395 0.00011
Sn3 -0.00038 0.00137 -0.00219
Sn4 -0.00106 -0.00032 -0.00068
Sn5 -0.00106 0.00049 -0.00148

F11 moved by -0.01500 0.00000 0.00000; energy -91390.119519
O1 -0.00037 -0.00096 -0.00084
O2 -0.00005 0.00848 -0.00819
O3 -0.00023 -0.00230 0.00082
O4 -0.00176 -0.00084 -0.00065
F1 -0.00618 -0.00985 -0.00310
F2 -0.00538 -0.00506 0.00743
F3 0.00235 -0.00012 -0.00030
F4 -0.03823 0.01133 -0.00293
F5 -0.00231 -0.00450 0.00898
F6 -0.00333 -0.01345 -0.00234
F7 0.00184 0.00344 -0.00184
F8 -0.00924 0.00177 -0.01071
F9 0.00032 -0.00011 0.00003
F10 0.00069 0.00699 -0.00013
F11 0.16048 -0.00603 -0.01227
F12 -0.00158 0.00020 -0.00079
F13 0.00036 -0.00095 0.00040
F14 -0.00097 0.00029 -0.00079
F15 -0.00998 0.00722 0.00582
F16 0.00164 0.00049 -0.00126
F17 -0.00189 0.00100 0.00285
F18 -0.00046 -0.00043 0.00075
F19 0.00208 0.00027 -0.00089
F20 0.00185 0.00081 0.00188
F21 0.00013 0.00007 -0.00029
F22 0.00348 -0.00107 -0.00113
F23 -0.00040 0.00048 -0.00077
F24 0.00022 0.00086 -0.00009
F25 0.00026 0.00002 0.00112
F26 0.00007 -0.00096 0.00029
F27 -0.00198 0.00070 0.00073
F28 -0.00178 0.00011 -0.00028
Mg1 -0.02584 0.00581 0.01582
Mg2 -0.05110 -0.00409 0.00369
Mg3 -0.00136 0.00489 -0.00186
Mg4 -0.00084 0.00252 0.00279
Mg5 0.00089 -0.00333 0.00152
Zn1 0.00142 -0.00355 0.00215
Zn2 -0.01320 -0.00184 -0.00216
Zn3 -0.00346 0.00085 -0.00104
Zn4 -0.00298 0.00186 0.00061
Zn5 0.00038 0.00027 -0.00321
Zn6 0.00054 0.00058 -0.00471
Zn7 0.00099 0.00266 0.00303
Zn8 0.00014 0.00084 -0.00080
Sn1 -0.00108 -0.00029 -0.00123
Sn2 0.00225 -0.00763 0.00335
Sn3 -0.00036 0.00202 -0.00129
Sn4 0.00136 -0.00053 0.00014
Sn5 0.00257 0.00115 0.00172

F11 moved by 0.00137 0.01494 0.00000; energy -91390.120251
O1 0.00007 0.00152 0.00118
O2 -0.00357 -0.00133 -0.00690
O3 -0.00038 -0.00313 0.00149
O4 -0.00035 -0.00199 0.00107
F1 0.00846 0.00834 0.00297
F2 0.00332 -0.00110 -0.00504
F3 -0.00005 0.00005 0.00441
F4 -0.00261 -0.00460 -0.00231
F5 0.00330 0.00027 -0.00661
F6 0.00737 0.01452 0.00355
F7 -0.00391 0.00768 -0.00530
F8 -0.00022 -0.00393 -0.00012
F9 0.00066 0.00132 -0.00062
F10 -0.00754 0.01665 0.00071
F11 -0.00979 -0.06276 -0.01257
F12 0.00004 0.00183 -0.00022
F13 -0.00034 0.00311 -0.00088
F14 -0.00102 0.00058 -0.00080
F15 -0.00585 0.00006 0.00255
F16 0.00087 0.00172 -0.00252
F17 0.00004 0.00024 0.00323
F18 -0.00067 -0.00075 0.00007
F19 0.00054 0.00138 0.00008
F20 0.00056 0.00060 0.00192
F21 -0.00009 0.00041 0.00021
F22 -0.00046 -0.00086 0.00311
F23 0.00030 0.00248 -0.00122
F24 -0.00018 0.00255 -0.00022
F25 0.00087 0.00016 0.00259
F26 -0.00014 0.00114 -0.00063
F27 -0.00021 0.00061 0.00080
F28 0.00015 0.00086 -0.00154
Mg1 -0.00380 0.01447 0.00754
Mg2 0.01162 0.01341 0.00250
Mg3 -0.00333 -0.00639 0.00549
Mg4 -0.00011 -0.00481 0.00040
Mg5 0.00117 -0.00322 0.00098
Zn1 0.00210 0.00080 0.00199
Zn2 -0.00011 0.01025 0.00109
Zn3 -0.00012 -0.00225 0.00350
Zn4 -0.00117 -0.00764 -0.00012
Zn5 0.00053 -0.00127 0.00029
Zn6 0.00078 0.00415 -0.00158
Zn7 -0.00172 0.00039 -0.00418
Zn8 0.00113 -0.00072 -0.00118
Sn1 -0.00071 -0.00139 -0.00221
Sn2 0.00360 -0.00417 0.00649
Sn3 -0.00053 0.00202 -0.00431
Sn4 0.00024 -0.00325 -0.00029
Sn5 0.00120 0.00202 0.00113

F11 moved by -0.00137 -0.01494 0.00000; energy -91390.120248
O1 -0.00097 -0.00162 -0.00125
O2 0.00344 0.00171 0.00563
O3 -0.00080 -0.00107 0.00085
O4 -0.00013 0.00131 -0.00188
F1 -0.00785 -0.00792 -0.00374
F2 -0.00303 0.00015 0.00401
F3 -0.00041 -0.00001 -0.00369
F4 0.00280 0.00616 0.00085
F5 -0.00339 -0.00026 0.00755
F6 -0.00815 -0.01479 -0.00494
F7 0.00411 -0.00837 0.00469
F8 -0.00026 0.00433 -0.00044
F9 0.00029 -0.00119 0.00061
F10 0.00584 -0.01520 -0.00281
F11 0.00953 0.06320 0.01124
F12 -0.00103 -0.00221 -0.00128
F13 0.00021 -0.00382 0.00051
F14 -0.00110 -0.00082 0.00068
F15 0.00525 -0.00126 -0.00436
F16 0.00056 -0.00127 -0.00061
F17 0.00080 0.00051 0.00041
F18 -0.00039 0.00032 0.00030
F19 0.00163 -0.00153 -0.00231
F20 0.00088 0.00073 0.00277
F21 -0.00022 -0.00024 -0.00045
F22 0.00207 -0.00104 -0.00404
F23 -0.00010 -0.00166 -0.00043
F24 0.00122 -0.00168 0.00069
F25 0.00041 0.00022 0.00046
F26 -0.00033 -0.00172 0.00129
F27 -0.00101 0.00034 0.00155
F28 -0.00023 -0.00140 0.00079
Mg1 0.00331 -0.01637 -0.00730
Mg2 -0.01153 -0.01336 0.00045
Mg3 0.00347 0.00748 -0.00463
Mg4 -0.00044 0.00587 0.00327
Mg5 -0.00172 0.00499 0.00205
Zn1 -0.00106 -0.00073 -0.00405
Zn2 -0.00014 -0.01029 0.00228
Zn3 0.00000 0.00048 -0.00199
Zn4 0.00119 0.00655 0.00105
Zn5 0.00053 0.00077 -0.00371
Zn6 -0.00107 -0.00176 0.00193
Zn7 0.00183 -0.00058 0.00277
Zn8 0.00033 0.00177 -0.00092
Sn1 -0.00097 0.00132 -0.00059
Sn2 -0.00362 0.00059 -0.00300
Sn3 -0.00019 0.00137 0.00083
Sn4 0.00006 0.00240 -0.00025
Sn5 0.00032 -0.00037 -0.00091

F11 moved by 0.00007 0.00493 0.01417; energy -91390.120035
O1 0.00004 0.00195 0.00104
O2 0.00751 -0.01646 0.00883
O3 -0.00157 -0.00104 0.00355
O4 -0.00090 0.00069 0.00271
F1 0.00573 0.00656 -0.00188
F2 -0.00461 -0.00426 0.00177
F3 0.00113 0.00496 0.01056
F4 -0.00064 -0.00162 -0.00983
F5 -0.00568 -0.00789 0.00823
F6 0.00574 0.01563 -0.00381
F7 0.00021 -0.00241 -0.00326
F8 0.00816 -0.00291 0.00511
F9 0.00021 -0.00056 0.00010
F10 -0.00616 0.01322 -0.00445
F11 0.01370 -0.03351 -0.08574
F12 0.00013 0.00103 -0.00043
F13 -0.00051 0.00141 -0.00173
F14 -0.00139 -0.00164 0.00193
F15 -0.00702 0.00340 -0.00061
F16 0.00049 -0.00034 -0.00331
F17 -0.00086 0.00250 0.00446
F18 -0.00004 -0.00062 0.00201
F19 0.00038 0.00109 -0.00028
F20 0.00124 0.00056 0.00480
F21 -0.00016 0.00026 0.00088
F22 -0.00160 0.00198 0.00711
F23 0.00065 0.00074 -0.00167
F24 0.00062 0.00028 0.00120
F25 0.00124 0.00111 0.00463
F26 -0.00013 -0.00158 0.00095
F27 -0.00098 0.00003 0.00314
F28 0.00025 -0.00098 -0.00245
Mg1 -0.01171 0.00946 0.02936
Mg2 -0.00425 0.00494 0.01708
Mg3 0.00087 0.00400 0.00671
Mg4 0.00005 -0.00315 0.00105
Mg5 -0.00060 -0.00163 0.00488
Zn1 0.00004 0.00502 -0.00278
Zn2 0.00140 0.00648 0.01657
Zn3 0.00134 0.00227 -0.00063
Zn4 -0.00075 -0.00525 0.00175
Zn5 0.00048 0.00224 -0.00636
Zn6 0.00270 0.00119 -0.00400
Zn7 -0.00401 -0.00463 -0.00514
Zn8 0.00102 0.00039 -0.00382
Sn1 -0.00071 -0.00096 -0.00509
Sn2 0.00004 -0.00008 0.01053
Sn3 -0.00038 -0.00116 -0.00845
Sn4 -0.00048 -0.00181 -0.00095
Sn5 -0.00028 0.00114 -0.00427

F11 moved by -0.00007 -0.00493 -0.01417; energy -91390.120054
O1 -0.00094 -0.00204 -0.00114
O2 -0.00768 0.01721 -0.01013
O3 0.00039 -0.00314 -0.00122
O4 0.00045 -0.00135 -0.00346
F1 -0.00533 -0.00633 0.00097
F2 0.00493 0.00337 -0.00274
F3 -0.00156 -0.00479 -0.00964
F4 0.00089 0.00322 0.00841
F5 0.00554 0.00777 -0.00731
F6 -0.00636 -0.01580 0.00272
F7 -0.00015 0.00204 0.00245
F8 -0.00846 0.00325 -0.00560
F9 0.00074 0.00068 -0.00010
F10 0.00465 -0.01217 0.00216
F11 -0.01011 0.03288 0.08397
F12 -0.00111 -0.00141 -0.00106
F13 0.00038 -0.00212 0.00137
F14 -0.00073 0.00141 -0.00207
F15 0.00646 -0.00466 -0.00111
F16 0.00095 0.00080 0.00021
F17 0.00166 -0.00171 -0.00082
F18 -0.00102 0.00021 -0.00164
F19 0.00178 -0.00123 -0.00192
F20 0.00021 0.00076 -0.00012
F21 -0.00015 -0.00010 -0.00111
F22 0.00328 -0.00396 -0.00822
F23 -0.00048 0.00010 0.00002
F24 0.00042 0.00059 -0.00074
F25 0.00004 -0.00072 -0.00159
F26 -0.00034 0.00099 -0.00031
F27 -0.00023 0.00091 -0.00078
F28 -0.00034 0.00044 0.00168
Mg1 0.00898 -0.01000 -0.02670
Mg2 0.00412 -0.00471 -0.01411
Mg3 -0.00082 -0.00299 -0.00577
Mg4 -0.00059 0.00419 0.00259
Mg5 0.00009 0.00337 -0.00188
Zn1 0.00103 -0.00490 0.00077
Zn2 -0.00317 -0.00706 -0.01523
Zn3 -0.00147 -0.00406 0.00212
Zn4 0.00078 0.00420 -0.00080
Zn5 0.00058 -0.00272 0.00294
Zn6 -0.00304 0.00118 0.00434
Zn7 0.00407 0.00439 0.00377
Zn8 0.00043 0.00064 0.00175
Sn1 -0.00096 0.00091 0.00228
Sn2 -0.00011 -0.00349 -0.00713
Sn3 -0.00031 0.00452 0.00497
Sn4 0.00079 0.00095 0.00044
Sn5 0.00181 0.00051 0.00451

F12 moved by 0.01500 0.00000 0.00000; energy -91390.119305
O1 0.00017 0.00011 -0.00023
O2 -0.00075 -0.00024 -0.00104
O3 -0.00060 -0.00181 0.00080
O4 -0.00124 -0.00025 -0.00119
F1 0.00023 0.00013 0.00000
F2 0.00016 -0.00127 -0.00051
F3 0.00017 -0.00015 0.00058
F4 -0.00049 0.00064 -0.00043
F5 0.00006 -0.00004 0.00119
F6 0.00855 0.01373 0.00502
F7 0.00206 -0.00065 -0.00130
F8 -0.00028 -0.00020 -0.00006
F9 0.00185 0.00222 -0.00040
F10 -0.00145 -0.00004 -0.00093
F11 0.00078 0.00050 -0.00006
F12 -0.19057 0.01343 0.02283
F13 0.00747 -0.00316 0.00843
F14 -0.00088 -0.00025 -0.00053
F15 0.00021 -0.00705 -0.00167
F16 0.00490 -0.00690 -0.00076
F17 0.00013 0.00045 0.00188
F18 -0.00048 -0.00037 0.00013
F19 0.02781 -0.00097 0.00199
F20 0.00343 0.00303 0.00554
F21 0.01181 0.00037 -0.00783
F22 0.00230 -0.00157 -0.00104
F23 0.00561 0.00622 -0.00964
F24 0.00034 0.00090 0.00014
F25 -0.00017 -0.00076 0.00177
F26 -0.00017 0.00011 0.00096
F27 -0.00191 0.00095 0.00135
F28 -0.00252 -0.00049 -0.00120
Mg1 -0.00018 -0.00081 -0.00076
Mg2 -0.00003 0.00181 0.00194
Mg3 -0.00082 -0.00128 -0.00421
Mg4 0.10367 -0.00193 0.00257
Mg5 0.02851 -0.01170 -0.01537
Zn1 0.00117 -0.00014 -0.00136
Zn2 -0.00083 -0.00328 0.00373
Zn3 -0.00185 0.00008 0.00242
Zn4 -0.00448 0.00053 -0.00112
Zn5 -0.00016 -0.00040 -0.00041
Zn6 0.00014 0.00301 -0.00099
Zn7 0.00010 0.00032 -0.00145
Zn8 0.00044 0.00070 -0.00111
Sn1 -0.00959 -0.00523 -0.01034
Sn2 0.00422 0.00128 0.00080
Sn3 0.00000 0.00107 -0.00079
Sn4 0.00200 -0.00150 0.00202
Sn5 0.00122 0.00089 0.00062

F12 moved by -0.01500 0.00000 0.00000; energy -91390.119363
O1 -0.00106 -0.00021 0.00015
O2 0.00060 0.00073 -0.00016
O3 -0.00058 -0.00238 0.00153
O4 0.00075 -0.00044 0.00038
F1 0.00017 0.00014 -0.00085
F2 0.00013 0.00034 -0.00049
F3 -0.00062 0.00022 0.00013
F4 0.00053 0.00105 -0.00106
F5 -0.00013 0.00001 -0.00032
F6 -0.00901 -0.01343 -0.00611
F7 -0.00197 0.00021 0.00055
F8 -0.00014 0.00059 -0.00042
F9 -0.00090 -0.00211 0.00037
F10 -0.00006 0.00099 -0.00131
F11 -0.00141 -0.00037 -0.00105
F12 0.18091 -0.01509 -0.02652
F13 -0.00755 0.00243 -0.00866
F14 -0.00126 0.00000 0.00040
F15 -0.00081 0.00580 -0.00010
F16 -0.00340 0.00723 -0.00233
F17 0.00070 0.00032 0.00175
F18 -0.00059 -0.00006 0.00024
F19 -0.02650 0.00097 -0.00425
F20 -0.00199 -0.00172 -0.00089
F21 -0.01205 -0.00021 0.00748
F22 -0.00069 -0.00031 0.00011
F23 -0.00543 -0.00543 0.00814
F24 0.00071 -0.00004 0.00032
F25 0.00145 0.00116 0.00127
F26 -0.00030 -0.00069 -0.00031
F27 0.00071 -0.00002 0.00099
F28 0.00245 -0.00010 0.00034
Mg1 -0.00011 -0.00100 0.00082
Mg2 0.00026 -0.00155 0.00101
Mg3 0.00096 0.00233 0.00513
Mg4 -0.09331 0.00275 0.00107
Mg5 -0.03070 0.01481 0.02033
Zn1 -0.00015 0.00027 -0.00067
Zn2 0.00063 0.00319 -0.00030
Zn3 0.00173 -0.00183 -0.00091
Zn4 0.00451 -0.00156 0.00202
Zn5 0.00123 -0.00008 -0.00299
Zn6 -0.00044 -0.00061 0.00134
Zn7 0.00000 -0.00054 0.00006
Zn8 0.00102 0.00035 -0.00097
Sn1 0.00782 0.00521 0.00770
Sn2 -0.00418 -0.00494 0.00263
Sn3 -0.00071 0.00230 -0.00269
Sn4 -0.00172 0.00065 -0.00254
Sn5 0.00031 0.00076 -0.00039

F12 moved by 0.00137 0.01494 0.00000; energy -91390.120393
O1 -0.00053 0.00003 -0.00082
O2 -0.00300 0.00430 0.00365
O3 -0.00108 0.00011 0.00087
O4 0.00054 0.00328 -0.00277
F1 0.00124 0.00150 -0.00181
F2 0.00074 0.00262 -0.00034
F3 -0.00006 0.00050 -0.00017
F4 0.00018 0.00707 -0.00225
F5 0.00000 0.00059 0.00120
F6 0.01229 0.01191 0.00570
F7 -0.00028 -0.00063 0.00141
F8 -0.00014 0.00142 0.00009
F9 0.00072 -0.00177 0.00189
F10 -0.00342 0.00076 -0.00403
F11 -0.00060 0.00215 0.00007
F12 -0.00272 -0.04426 -0.01666
F13 -0.00087 -0.00400 -0.00112
F14 -0.00086 -0.00042 0.00092
F15 -0.00491 0.01047 0.00070
F16 -0.00235 0.00289 -0.00225
F17 0.00035 0.00075 0.00093
F18 -0.00065 0.00067 0.00023
F19 -0.00011 -0.00392 -0.00253
F20 0.00037 0.00044 0.00228
F21 -0.00079 -0.00164 -0.00021
F22 0.00069 -0.00037 -0.00169
F23 0.00279 -0.00007 -0.00494
F24 0.00088 -0.00112 0.00063
F25 0.00034 0.00001 0.00108
F26 -0.00012 -0.00103 0.00094
F27 -0.00027 0.00022 0.00152
F28 -0.00043 -0.00055 0.00490
Mg1 0.00042 -0.00326 0.00087
Mg2 -0.00070 -0.00534 0.00036
Mg3 -0.00152 0.00257 -0.00400
Mg4 0.00672 0.01206 0.00262
Mg5 -0.00892 0.02023 0.01046
Zn1 0.00101 -0.00014 -0.00332
Zn2 -0.00086 -0.00794 0.00363
Zn3 0.00077 -0.00221 -0.00087
Zn4 0.00007 0.00061 0.00218
Zn5 0.00060 0.00062 -0.00296
Zn6 0.00096 -0.00268 0.00386
Zn7 0.00011 -0.00116 0.00029
Zn8 0.00053 0.00084 -0.00111
Sn1 -0.00247 0.00471 -0.00251
Sn2 0.00530 -0.01000 0.00181
Sn3 -0.00072 0.00027 0.00098
Sn4 0.00050 0.00111 0.00125
Sn5 0.00020 -0.00215 -0.00097

F12 moved by -0.00137 -0.01494 0.00000; energy -91390.120400
O1 -0.00036 -0.00011 0.00073
O2 0.00296 -0.00384 -0.00496
O3 -0.00009 -0.00433 0.00145
O4 -0.00101 -0.00397 0.00193
F1 -0.00089 -0.00122 0.00099
F2 -0.00049 -0.00355 -0.00070
F3 -0.00039 -0.00044 0.00090
F4 -0.00013 -0.00552 0.00082
F5 -0.00007 -0.00064 -0.00031
F6 -0.01250 -0.01169 -0.00675
F7 0.00037 0.00016 -0.00218
F8 -0.00028 -0.00105 -0.00055
F9 0.00020 0.00193 -0.00194
F10 0.00201 0.00023 0.00185
F11 -0.00003 -0.00204 -0.00117
F12 0.00275 0.04375 0.01443
F13 0.00066 0.00336 0.00067
F14 -0.00126 0.00021 -0.00107
F15 0.00414 -0.01152 -0.00242
F16 0.00387 -0.00244 -0.00085
F17 0.00048 0.00002 0.00272
F18 -0.00042 -0.00110 0.00012
F19 0.00236 0.00375 0.00034
F20 0.00109 0.00091 0.00246
F21 0.00046 0.00184 0.00004
F22 0.00090 -0.00155 0.00076
F23 -0.00261 0.00096 0.00328
F24 0.00015 0.00200 -0.00018
F25 0.00094 0.00035 0.00196
F26 -0.00035 0.00045 -0.00030
F27 -0.00095 0.00073 0.00085
F28 0.00035 -0.00003 -0.00569
Mg1 -0.00074 0.00146 -0.00087
Mg2 0.00097 0.00562 0.00256
Mg3 0.00163 -0.00145 0.00495
Mg4 -0.00793 -0.01121 0.00101
Mg5 0.00781 -0.01837 -0.00693
Zn1 0.00004 0.00027 0.00126
Zn2 0.00062 0.00790 -0.00018
Zn3 -0.00089 0.00039 0.00241
Zn4 -0.00004 -0.00176 -0.00125
Zn5 0.00044 -0.00113 -0.00047
Zn6 -0.00123 0.00509 -0.00345
Zn7 0.00000 0.00094 -0.00171
Zn8 0.00092 0.00019 -0.00095
Sn1 0.00081 -0.00486 -0.00034
Sn2 -0.00549 0.00639 0.00164
Sn3 -0.00001 0.00315 -0.00444
Sn4 -0.00019 -0.00199 -0.00174
Sn5 0.00133 0.00381 0.00127

F12 moved by 0.00007 0.00493 0.01417; energy -91390.120213
O1 -0.00135 -0.00145 0.00179
O2 0.00005 0.00043 -0.00095
O3 -0.00055 -0.00404 0.00293
O4 -0.00014 -0.00052 -0.00239
F1 0.00061 -0.00018 -0.00070
F2 0.00016 0.00084 -0.00136
F3 -0.00053 -0.00017 0.00149
F4 0.00019 0.00299 -0.00122
F5 0.00039 0.00088 0.00256
F6 0.00852 0.00953 -0.00171
F7 -0.00107 0.00097 0.00196
F8 -0.00039 0.00134 0.00098
F9 0.00082 0.00262 -0.00092
F10 -0.00251 0.00024 -0.00266
F11 -0.00040 0.00123 -0.00022
F12 0.02820 -0.03276 -0.06083
F13 0.00695 -0.00429 0.00415
F14 -0.00072 0.00131 0.00042
F15 -0.00292 0.00642 -0.00294
F16 -0.00082 0.00164 -0.00473
F17 0.00083 -0.00029 0.00296
F18 -0.00046 0.00007 0.00062
F19 -0.00104 -0.00199 -0.00770
F20 0.00230 0.00408 0.00837
F21 -0.00284 0.00083 0.00216
F22 0.00112 -0.00206 -0.00238
F23 -0.00548 -0.00626 0.00589
F24 0.00009 0.00070 0.00163
F25 0.00032 -0.00145 0.00244
F26 0.00006 0.00012 0.00263
F27 -0.00080 0.00148 0.00350
F28 -0.00061 0.00368 0.01060
Mg1 -0.00013 -0.00189 -0.00100
Mg2 0.00000 -0.00275 0.00111
Mg3 -0.00337 -0.00194 -0.00451
Mg4 -0.00087 0.00536 0.01627
Mg5 -0.02094 0.01972 0.03472
Zn1 0.00264 -0.00296 -0.00769
Zn2 -0.00033 -0.00343 0.00506
Zn3 -0.00046 -0.00331 0.00159
Zn4 0.00095 0.00431 0.00084
Zn5 -0.00055 -0.00238 -0.00628
Zn6 0.00004 0.00162 0.00351
Zn7 0.00021 0.00099 -0.00270
Zn8 0.00121 0.00062 -0.00305
Sn1 -0.00650 -0.00396 -0.00100
Sn2 0.00033 -0.00386 0.00520
Sn3 -0.00030 0.00552 -0.00249
Sn4 -0.00063 0.00293 -0.00578
Sn5 0.00066 -0.00047 -0.00017

F12 moved by -0.00007 -0.00493 -0.01417; energy -91390.120249
O1 0.00044 0.00135 -0.00188
O2 -0.00018 0.00008 -0.00025
O3 -0.00063 -0.00015 -0.00059
O4 -0.00034 -0.00017 0.00160
F1 -0.00022 0.00045 -0.00015
F2 0.00011 -0.00175 0.00035
F3 0.00007 0.00024 -0.00078
F4 -0.00014 -0.00132 -0.00027
F5 -0.00045 -0.00090 -0.00169
F6 -0.00894 -0.00943 0.00041
F7 0.00113 -0.00142 -0.00273
F8 -0.00003 -0.00093 -0.00147
F9 0.00011 -0.00251 0.00092
F10 0.00102 0.00073 0.00041
F11 -0.00023 -0.00112 -0.00089
F12 -0.02600 0.03074 0.05731
F13 -0.00700 0.00355 -0.00452
F14 -0.00141 -0.00156 -0.00054
F15 0.00226 -0.00765 0.00111
F16 0.00224 -0.00113 0.00163
F17 0.00000 0.00106 0.00067
F18 -0.00060 -0.00050 -0.00025
F19 0.00331 0.00184 0.00553
F20 -0.00087 -0.00279 -0.00372
F21 0.00256 -0.00066 -0.00237
F22 0.00047 0.00017 0.00148
F23 0.00556 0.00702 -0.00750
F24 0.00095 0.00014 -0.00116
F25 0.00097 0.00185 0.00060
F26 -0.00053 -0.00072 -0.00198
F27 -0.00041 -0.00054 -0.00113
F28 0.00052 -0.00412 -0.01113
Mg1 -0.00017 0.00007 0.00107
Mg2 0.00024 0.00300 0.00186
Mg3 0.00343 0.00300 0.00547
Mg4 -0.00038 -0.00437 -0.01270
Mg5 0.01774 -0.01638 -0.02963
Zn1 -0.00156 0.00307 0.00564
Zn2 0.00012 0.00339 -0.00164
Zn3 0.00035 0.00153 -0.00011
Zn4 -0.00089 -0.00537 0.00013
Zn5 0.00161 0.00190 0.00287
Zn6 -0.00034 0.00078 -0.00317
Zn7 -0.00011 -0.00122 0.00132
Zn8 0.00024 0.00043 0.00097
Sn1 0.00490 0.00394 -0.00194
Sn2 -0.00037 0.00019 -0.00178
Sn3 -0.00042 -0.00217 -0.00101
Sn4 0.00094 -0.00374 0.00525
Sn5 0.00087 0.00214 0.00039

F13 moved by 0.01500 0.00000 0.00000; energy -91390.120219
O1 0.00657 -0.00268 0.00576
O2 -0.00073 -0.00006 -0.00048
O3 -0.00135 -0.00207 0.00077
O4 -0.00008 -0.00056 -0.00001
F1 0.00029 -0.00017 -0.00027
F2 0.00029 -0.00061 -0.00057
F3 -0.00060 -0.00025 0.00047
F4 0.00005 0.00067 -0.00095
F5 -0.00057 -0.00042 0.00007
F6 -0.00365 -0.00522 0.00201
F7 0.00635 0.00714 0.00309
F8 0.00028 -0.00014 -0.00021
F9 0.00065 -0.00001 -0.00018
F10 -0.00350 -0.00105 -0.00139
F11 -0.00074 -0.00018 -0.00094
F12 0.00698 -0.00162 0.00700
F13 -0.06777 0.04363 -0.00622
F14 -0.00118 -0.00013 -0.00021
F15 0.00039 -0.00084 -0.00086
F16 -0.00688 -0.00193 -0.00759
F17 0.00072 0.00102 0.00180
F18 -0.00052 -0.00020 0.00052
F19 0.00567 0.00223 -0.00888
F20 0.00054 0.00066 0.00246
F21 -0.00059 0.00027 -0.00019
F22 0.00053 -0.00085 -0.00025
F23 0.02101 0.00091 0.00116
F24 0.00175 -0.00012 -0.00005
F25 0.00099 0.00001 0.00208
F26 -0.00259 0.00028 0.00001
F27 -0.00056 0.00031 0.00077
F28 0.01105 -0.00795 -0.00592
Mg1 0.00030 -0.00029 0.00000
Mg2 -0.00035 0.00074 0.00178
Mg3 0.00906 0.00072 0.00217
Mg4 0.01106 -0.00075 -0.00060
Mg5 -0.00944 -0.00119 0.00261
Zn1 -0.00257 0.00058 -0.00079
Zn2 0.00027 0.00131 0.00114
Zn3 -0.00016 -0.00022 0.00130
Zn4 0.02490 -0.03126 0.00816
Zn5 0.00083 -0.00033 -0.00148
Zn6 -0.00033 0.00136 -0.00012
Zn7 -0.00055 0.00128 -0.00101
Zn8 0.00208 -0.00007 -0.00220
Sn1 -0.00208 0.00020 0.00010
Sn2 0.00074 -0.00386 0.00109
Sn3 -0.00045 0.00160 -0.00204
Sn4 -0.00688 -0.00085 -0.00314
Sn5 0.00075 0.00100 0.00023

F13 moved by -0.01500 0.00000 0.00000; energy -91390.120225
O1 -0.00754 0.00256 -0.00580
O2 0.00065 0.00054 -0.00075
O3 0.00019 -0.00213 0.00160
O4 -0.00039 -0.00013 -0.00078
F1 0.00006 0.00046 -0.00057
F2 -0.00002 -0.00031 -0.00044
F3 0.00015 0.00031 0.00024
F4 0.00000 0.00096 -0.00052
F5 0.00051 0.00036 0.00079
F6 0.00321 0.00510 -0.00312
F7 -0.00624 -0.00745 -0.00381
F8 -0.00070 0.00054 -0.00027
F9 0.00029 0.00014 0.00017
F10 0.00206 0.00203 -0.00084
F11 0.00010 0.00030 -0.00017
F12 -0.00805 0.00130 -0.00870
F13 0.06676 -0.04224 0.00531
F14 -0.00094 -0.00010 0.00007
F15 -0.00104 -0.00039 -0.00094
F16 0.00826 0.00260 0.00468
F17 0.00011 -0.00027 0.00184
F18 -0.00055 -0.00022 -0.00015
F19 -0.00348 -0.00233 0.00655
F20 0.00090 0.00067 0.00223
F21 0.00026 -0.00010 -0.00001
F22 0.00107 -0.00105 -0.00066
F23 -0.02023 -0.00016 -0.00276
F24 -0.00072 0.00100 0.00052
F25 0.00029 0.00037 0.00097
F26 0.00212 -0.00090 0.00051
F27 -0.00064 0.00063 0.00159
F28 -0.01134 0.00768 0.00531
Mg1 -0.00061 -0.00151 0.00005
Mg2 0.00060 -0.00048 0.00118
Mg3 -0.00899 -0.00008 -0.00138
Mg4 -0.01165 0.00171 0.00440
Mg5 0.00896 0.00290 0.00045
Zn1 0.00364 -0.00048 -0.00129
Zn2 -0.00048 -0.00133 0.00226
Zn3 0.00005 -0.00161 0.00019
Zn4 -0.02429 0.02820 -0.00680
Zn5 0.00022 -0.00014 -0.00194
Zn6 0.00004 0.00104 0.00048
Zn7 0.00067 -0.00149 -0.00038
Zn8 -0.00061 0.00108 0.00013
Sn1 0.00043 -0.00026 -0.00291
Sn2 -0.00086 0.00026 0.00236
Sn3 -0.00027 0.00180 -0.00145
Sn4 0.00720 0.00002 0.00254
Sn5 0.00077 0.00065 0.00000

F13 moved by 0.00137 0.01494 0.00000; energy -91390.119425
O1 -0.00552 0.00207 -0.00707
O2 0.00037 0.00387 0.00095
O3 -0.00108 -0.00081 -0.00022
O4 -0.00064 0.00171 -0.00269
F1 -0.00027 0.00183 -0.00130
F2 0.00007 0.00151 -0.00036
F3 0.00011 0.00167 -0.00035
F4 0.00012 0.00459 -0.00072
F5 -0.00031 0.00350 0.00286
F6 -0.00316 0.02889 -0.01792
F7 0.01032 0.00676 0.00456
F8 -0.00005 0.00371 -0.00008
F9 -0.00058 -0.00218 0.00154
F10 0.00898 0.01430 -0.00021
F11 0.00025 0.00345 0.00008
F12 -0.00254 -0.00377 -0.00291
F13 0.03523 -0.17767 -0.02670
F14 -0.00090 -0.00108 0.00216
F15 -0.00049 0.00131 -0.00249
F16 0.00124 0.01754 0.02968
F17 0.00026 0.00178 0.00089
F18 -0.00066 0.00013 -0.00041
F19 0.00528 -0.00196 -0.00694
F20 0.00073 0.00071 0.00320
F21 -0.00035 -0.00089 -0.00044
F22 0.00158 -0.00012 -0.00212
F23 -0.00897 -0.00730 0.00013
F24 0.00197 -0.00469 0.00050
F25 0.00023 0.00085 0.00010
F26 -0.00013 -0.00253 0.01005
F27 -0.00069 0.00043 0.00204
F28 -0.01003 0.00265 0.00476
Mg1 -0.00055 -0.00792 0.00131
Mg2 -0.00021 -0.00484 0.00194
Mg3 -0.00044 0.05875 0.01758
Mg4 -0.00015 0.01732 0.00445
Mg5 -0.00107 0.00526 0.00386
Zn1 -0.00006 -0.00101 -0.00683
Zn2 -0.00072 -0.00950 0.00595
Zn3 0.00165 -0.00372 -0.00317
Zn4 -0.02435 0.04406 -0.01049
Zn5 0.00066 -0.00034 -0.00509
Zn6 -0.00029 -0.00080 0.00191
Zn7 0.00062 -0.00456 0.00055
Zn8 -0.00119 0.00500 0.00009
Sn1 -0.00079 0.00253 -0.00005
Sn2 -0.00654 -0.00658 -0.00295
Sn3 -0.00015 0.00029 0.00056
Sn4 0.00276 0.00588 0.00001
Sn5 0.00038 -0.00003 -0.00022

F13 moved by -0.00137 -0.01494 0.00000; energy -91390.119448
O1 0.00471 -0.00216 0.00702
O2 -0.00049 -0.00338 -0.00220
O3 -0.00010 -0.00338 0.00254
O4 0.00015 -0.00239 0.00184
F1 0.00063 -0.00148 0.00048
F2 0.00020 -0.00243 -0.00066
F3 -0.00055 -0.00160 0.00108
F4 -0.00010 -0.00294 -0.00076
F5 0.00024 -0.00351 -0.00194
F6 0.00254 -0.02808 0.01621
F7 -0.01006 -0.00710 -0.00524
F8 -0.00036 -0.00332 -0.00039
F9 0.00153 0.00233 -0.00155
F10 -0.01068 -0.01374 -0.00203
F11 -0.00087 -0.00333 -0.00119
F12 0.00166 0.00335 0.00151
F13 -0.03797 0.17461 0.02344
F14 -0.00122 0.00085 -0.00230
F15 -0.00016 -0.00257 0.00070
F16 0.00027 -0.01727 -0.03353
F17 0.00056 -0.00099 0.00276
F18 -0.00041 -0.00055 0.00077
F19 -0.00316 0.00176 0.00477
F20 0.00072 0.00062 0.00151
F21 0.00004 0.00107 0.00024
F22 0.00003 -0.00179 0.00118
F23 0.00910 0.00821 -0.00181
F24 -0.00093 0.00554 -0.00004
F25 0.00105 -0.00047 0.00294
F26 -0.00034 0.00187 -0.00945
F27 -0.00052 0.00051 0.00033
F28 0.00986 -0.00320 -0.00548
Mg1 0.00025 0.00613 -0.00130
Mg2 0.00045 0.00509 0.00101
Mg3 0.00022 -0.05189 -0.01382
Mg4 -0.00041 -0.01629 -0.00094
Mg5 0.00053 -0.00340 -0.00080
Zn1 0.00110 0.00114 0.00475
Zn2 0.00049 0.00938 -0.00248
Zn3 -0.00178 0.00192 0.00470
Zn4 0.02745 -0.04883 0.01250
Zn5 0.00040 -0.00014 0.00165
Zn6 0.00000 0.00321 -0.00154
Zn7 -0.00051 0.00432 -0.00195
Zn8 0.00265 -0.00397 -0.00215
Sn1 -0.00088 -0.00261 -0.00282
Sn2 0.00652 0.00289 0.00646
Sn3 -0.00057 0.00310 -0.00403
Sn4 -0.00246 -0.00674 -0.00048
Sn5 0.00115 0.00168 0.00048

F13 moved by 0.00007 0.00493 0.01417; energy -91390.119670
O1 0.00045 -0.00333 0.00241
O2 0.00175 0.00298 0.00151
O3 -0.00189 -0.00287 0.00366
O4 -0.00008 -0.00009 0.00075
F1 0.00024 0.00031 -0.00258
F2 -0.00004 0.00067 -0.00029
F3 -0.00068 -0.00002 0.00046
F4 0.00013 0.00232 -0.00198
F5 -0.00022 0.00284 0.00101
F6 0.00003 -0.00585 -0.00390
F7 0.00605 0.00490 -0.00092
F8 -0.00017 0.00171 -0.00057
F9 -0.00079 -0.00040 0.00155
F10 0.00031 0.00280 -0.00369
F11 -0.00067 0.00058 -0.00167
F12 0.00665 -0.00289 0.00316
F13 0.00846 -0.08458 -0.11910
F14 -0.00087 -0.00045 0.00381
F15 -0.00024 -0.00082 -0.00225
F16 -0.00095 0.03405 0.03039
F17 0.00108 -0.00060 0.00200
F18 -0.00014 -0.00012 0.00206
F19 -0.00560 -0.00339 0.00460
F20 0.00177 0.00228 0.00516
F21 -0.00067 -0.00014 0.00341
F22 0.00076 -0.00120 0.00003
F23 -0.00232 -0.00082 -0.00548
F24 0.00117 0.00030 0.00138
F25 0.00089 -0.00035 0.00283
F26 -0.00054 0.00663 0.02233
F27 -0.00133 0.00138 0.00289
F28 -0.00742 0.00381 -0.00042
Mg1 -0.00031 -0.00291 0.00195
Mg2 -0.00018 -0.00128 0.00326
Mg3 0.00014 0.04039 0.02701
Mg4 0.00060 0.00153 0.03108
Mg5 -0.00058 0.00393 0.00916
Zn1 0.00033 -0.00239 -0.00426
Zn2 -0.00002 -0.00023 0.00191
Zn3 0.00170 -0.00559 -0.00464
Zn4 -0.00297 0.00770 0.00772
Zn5 0.00061 -0.00421 -0.00743
Zn6 0.00004 0.00138 -0.00070
Zn7 0.00011 0.00158 -0.00073
Zn8 0.00025 0.00461 -0.00689
Sn1 0.00001 -0.00045 -0.00793
Sn2 -0.00576 -0.00798 0.00318
Sn3 -0.00047 0.00281 -0.00366
Sn4 0.00062 0.00099 0.00134
Sn5 0.00071 0.00049 -0.00295

F13 moved by -0.00007 -0.00493 -0.01417; energy -91390.119669
O1 -0.00139 0.00323 -0.00259
O2 -0.00190 -0.00254 -0.00274
O3 0.00070 -0.00133 -0.00135
O4 -0.00039 -0.00061 -0.00156
F1 0.00014 -0.00005 0.00175
F2 0.00032 -0.00161 -0.00072
F3 0.00023 0.00009 0.00024
F4 -0.00008 -0.00067 0.00051
F5 0.00015 -0.00285 -0.00014
F6 -0.00052 0.00574 0.00281
F7 -0.00593 -0.00533 0.00010
F8 -0.00025 -0.00132 0.00009
F9 0.00176 0.00055 -0.00157
F10 -0.00170 -0.00173 0.00149
F11 0.00003 -0.00046 0.00056
F12 -0.00772 0.00256 -0.00468
F13 -0.00811 0.08023 0.12210
F14 -0.00127 0.00019 -0.00391
F15 -0.00041 -0.00041 0.00047
F16 0.00259 -0.03494 -0.03470
F17 -0.00025 0.00138 0.00163
F18 -0.00093 -0.00031 -0.00169
F19 0.00784 0.00330 -0.00684
F20 -0.00031 -0.00094 -0.00046
F21 0.00036 0.00032 -0.00366
F22 0.00083 -0.00071 -0.00095
F23 0.00231 0.00163 0.00383
F24 -0.00011 0.00053 -0.00094
F25 0.00039 0.00074 0.00020
F26 0.00007 -0.00694 -0.02091
F27 0.00011 -0.00043 -0.00053
F28 0.00727 -0.00433 -0.00038
Mg1 0.00001 0.00106 -0.00189
Mg2 0.00043 0.00154 -0.00032
Mg3 -0.00017 -0.03617 -0.02526
Mg4 -0.00135 0.00047 -0.03102
Mg5 0.00006 -0.00211 -0.00618
Zn1 0.00073 0.00251 0.00223
Zn2 -0.00019 0.00021 0.00149
Zn3 -0.00186 0.00386 0.00619
Zn4 0.00279 -0.00840 -0.00679
Zn5 0.00046 0.00365 0.00398
Zn6 -0.00033 0.00103 0.00106
Zn7 0.00000 -0.00184 -0.00066
Zn8 0.00117 -0.00348 0.00480
Sn1 -0.00170 0.00037 0.00512
Sn2 0.00574 0.00437 0.00018
Sn3 -0.00025 0.00057 0.00020
Sn4 -0.00027 -0.00181 -0.00181
Sn5 0.00084 0.00118 0.00320

F14 moved by 0.01500 0.00000 0.00000; energy -91390.120313
O1 -0.00008 -0.00056 -0.00031
O2 -0.00766 -0.00164 -0.00018
O3 -0.00392 -0.00187 0.00277
O4 -0.00345 0.01240 -0.00356
F1 0.00035 -0.00014 -0.00043
F2 0.00258 -0.00047 -0.00156
F3 -0.00060 0.00026 0.00053
F4 0.00007 0.00058 -0.00085
F5 -0.00041 0.00045 0.00012
F6 -0.00050 0.00093 -0.00125
F7 0.00016 -0.00017 -0.00066
F8 0.00002 0.00034 -0.00032
F9 0.01509 0.00867 0.00413
F10 -0.00162 0.00041 -0.00154
F11 -0.00041 0.00011 -0.00092
F12 -0.00029 -0.00001 -0.00044
F13 -0.00018 -0.00017 -0.00003
F14 -0.05419 0.00823 -0.02811
F15 0.00000 -0.00023 -0.00143
F16 -0.00151 0.00093 0.00118
F17 0.00071 0.00031 0.00218
F18 0.01579 -0.01763 0.00072
F19 0.00108 0.00045 -0.00052
F20 0.00553 0.00498 -0.00048
F21 -0.00188 0.00340 0.00091
F22 -0.00032 -0.00091 -0.00005
F23 0.00065 0.00021 -0.00042
F24 0.00193 -0.00067 0.00034
F25 0.00157 0.00051 0.00182
F26 -0.00529 0.00058 -0.00232
F27 0.00562 -0.00277 0.00390
F28 -0.00019 -0.00020 -0.00043
Mg1 0.00002 -0.00119 0.00018
Mg2 -0.00001 0.00026 0.00192
Mg3 0.00026 -0.00001 0.00137
Mg4 0.00061 -0.00068 0.00114
Mg5 -0.00065 0.00039 0.00131
Zn1 -0.00203 -0.00011 -0.00055
Zn2 0.00173 0.00010 0.00347
Zn3 0.01361 -0.00453 0.01571
Zn4 -0.00006 -0.00013 -0.00016
Zn5 0.00460 -0.00673 0.00388
Zn6 -0.00416 0.00144 -0.00104
Zn7 -0.00029 0.00004 -0.00080
Zn8 0.00384 0.00689 0.00378
Sn1 -0.00365 -0.00643 -0.00135
Sn2 0.00224 -0.00046 0.00379
Sn3 0.00087 -0.00071 -0.00431
Sn4 -0.00099 0.00030 -0.00158
Sn5 0.01537 -0.00471 0.00045

F14 moved by -0.01500 0.00000 0.00000; energy -91390.120346
O1 -0.00083 0.00047 0.00021
O2 0.00767 0.00221 -0.00116
O3 0.00280 -0.00227 -0.00045
O4 0.00306 -0.01330 0.00281
F1 0.00003 0.00041 -0.00040
F2 -0.00235 -0.00045 0.00059
F3 0.00015 -0.00020 0.00018
F4 -0.00002 0.00107 -0.00063
F5 0.00035 -0.00051 0.00078
F6 0.00000 -0.00087 0.00006
F7 -0.00009 -0.00029 -0.00009
F8 -0.00044 0.00004 -0.00015
F9 -0.01385 -0.00831 -0.00399
F10 0.00016 0.00055 -0.00068
F11 -0.00023 0.00001 -0.00018
F12 -0.00068 -0.00037 -0.00105
F13 0.00005 -0.00052 -0.00033
F14 0.05183 -0.00679 0.02594
F15 -0.00065 -0.00102 -0.00034
F16 0.00295 -0.00046 -0.00431
F17 0.00012 0.00046 0.00145
F18 -0.01680 0.01683 -0.00037
F19 0.00107 -0.00060 -0.00170
F20 -0.00418 -0.00362 0.00513
F21 0.00149 -0.00334 -0.00120
F22 0.00191 -0.00101 -0.00087
F23 -0.00048 0.00062 -0.00123
F24 -0.00088 0.00156 0.00010
F25 -0.00029 -0.00015 0.00121
F26 0.00479 -0.00108 0.00328
F27 -0.00678 0.00376 -0.00158
F28 0.00012 -0.00035 -0.00032
Mg1 -0.00032 -0.00060 -0.00015
Mg2 0.00026 0.00001 0.00100
Mg3 -0.00017 0.00110 -0.00050
Mg4 -0.00116 0.00172 0.00253
Mg5 0.00012 0.00139 0.00170
Zn1 0.00309 0.00022 -0.00151
Zn2 -0.00197 -0.00019 -0.00008
Zn3 -0.01314 0.00207 -0.01280
Zn4 0.00011 -0.00096 0.00109
Zn5 -0.00344 0.00593 -0.00707
Zn6 0.00390 0.00103 0.00138
Zn7 0.00040 -0.00025 -0.00059
Zn8 -0.00227 -0.00596 -0.00583
Sn1 0.00202 0.00631 -0.00142
Sn2 -0.00238 -0.00316 -0.00035
Sn3 -0.00162 0.00412 0.00088
Sn4 0.00128 -0.00117 0.00107
Sn5 -0.01478 0.00592 -0.00007

F14 moved by 0.00137 0.01494 0.00000; energy -91390.120014
O1 -0.00109 -0.00017 0.00132
O2 0.00837 0.00544 -0.01482
O3 0.00598 0.00950 0.00336
O4 -0.00243 0.00741 -0.00060
F1 0.00030 0.00045 -0.00106
F2 0.00051 -0.00009 -0.00276
F3 -0.00030 0.00137 0.00022
F4 0.00078 0.00150 -0.00267
F5 0.00000 0.00142 -0.00236
F6 -0.00041 0.00163 -0.00134
F7 0.00019 -0.00058 -0.00149
F8 -0.00020 0.00261 -0.00237
F9 0.00467 -0.00452 0.00300
F10 -0.00170 0.00046 -0.00212
F11 -0.00073 0.00080 -0.00245
F12 -0.00059 -0.00048 0.00091
F13 -0.00010 -0.00130 -0.00017
F14 0.00176 -0.09583 0.06077
F15 -0.00016 0.00078 -0.00204
F16 -0.00007 -0.00260 0.00057
F17 0.00049 0.00125 0.00193
F18 -0.01024 0.01349 -0.00042
F19 0.00149 0.00047 0.00171
F20 0.01412 0.00780 -0.00177
F21 0.00548 0.01744 0.00953
F22 0.00086 0.00133 -0.00038
F23 0.00088 -0.00084 0.00012
F24 0.00111 -0.00401 0.00085
F25 0.00066 0.00243 0.00249
F26 0.00111 -0.01326 -0.00226
F27 -0.01395 0.00529 -0.00469
F28 -0.00018 -0.00131 -0.00130
Mg1 -0.00011 -0.00346 0.00224
Mg2 0.00011 -0.00135 0.00420
Mg3 0.00018 0.00120 0.00333
Mg4 0.00071 -0.00029 -0.00341
Mg5 -0.00067 0.00063 0.00122
Zn1 0.00061 0.00303 0.00552
Zn2 0.00059 -0.00421 0.00425
Zn3 -0.00976 0.01323 -0.01138
Zn4 -0.00022 0.00085 -0.00034
Zn5 -0.00248 0.04044 -0.02787
Zn6 -0.00054 -0.00441 0.00262
Zn7 -0.00018 -0.00270 -0.00092
Zn8 0.00089 0.00234 -0.01039
Sn1 -0.00661 -0.00321 -0.00779
Sn2 0.00017 0.00379 0.00479
Sn3 0.00049 -0.00710 -0.00249
Sn4 -0.00099 0.00251 -0.00231
Sn5 0.00113 0.00090 -0.00097

F14 moved by -0.00137 -0.01494 0.00000; energy -91390.120034
O1 0.00018 0.00009 -0.00140
O2 -0.00850 -0.00494 0.01387
O3 -0.00739 -0.01403 -0.00112
O4 0.00194 -0.00800 -0.00021
F1 0.00008 -0.00017 0.00021
F2 -0.00025 -0.00081 0.00174
F3 -0.00015 -0.00130 0.00049
F4 -0.00074 0.00015 0.00119
F5 -0.00007 -0.00147 0.00328
F6 -0.00010 -0.00156 0.00014
F7 -0.00012 0.00012 0.00073
F8 -0.00022 -0.00221 0.00188
F9 -0.00382 0.00447 -0.00298
F10 0.00022 0.00051 -0.00011
F11 0.00010 -0.00068 0.00134
F12 -0.00038 0.00010 -0.00238
F13 -0.00004 0.00060 -0.00020
F14 -0.00351 0.09290 -0.05832
F15 -0.00048 -0.00201 0.00025
F16 0.00154 0.00301 -0.00373
F17 0.00034 -0.00048 0.00169
F18 0.00956 -0.01413 0.00088
F19 0.00068 -0.00061 -0.00390
F20 -0.01243 -0.00638 0.00637
F21 -0.00565 -0.01676 -0.00947
F22 0.00074 -0.00322 -0.00053
F23 -0.00071 0.00167 -0.00177
F24 -0.00007 0.00486 -0.00037
F25 0.00061 -0.00205 0.00056
F26 -0.00159 0.01267 0.00312
F27 0.01255 -0.00431 0.00696
F28 0.00011 0.00076 0.00054
Mg1 -0.00020 0.00165 -0.00218
Mg2 0.00014 0.00160 -0.00124
Mg3 -0.00009 -0.00011 -0.00243
Mg4 -0.00124 0.00135 0.00700
Mg5 0.00014 0.00114 0.00180
Zn1 0.00044 -0.00288 -0.00753
Zn2 -0.00080 0.00412 -0.00081
Zn3 0.00980 -0.01492 0.01315
Zn4 0.00026 -0.00192 0.00129
Zn5 0.00311 -0.03780 0.02109
Zn6 0.00024 0.00680 -0.00228
Zn7 0.00029 0.00246 -0.00047
Zn8 0.00058 -0.00150 0.00822
Sn1 0.00487 0.00321 0.00491
Sn2 -0.00026 -0.00743 -0.00132
Sn3 -0.00119 0.01049 -0.00104
Sn4 0.00132 -0.00338 0.00179
Sn5 0.00009 0.00037 0.00128

F14 moved by 0.00007 0.00493 0.01417; energy -91390.120110
O1 -0.00104 0.00170 0.00080
O2 -0.01421 -0.01286 0.01071
O3 0.00737 0.00491 -0.00156
O4 -0.00109 -0.00131 -0.00259
F1 0.00008 0.00017 0.00107
F2 0.00071 -0.00150 -0.00105
F3 -0.00007 -0.00010 0.00046
F4 -0.00074 -0.00018 0.00125
F5 0.00005 -0.00223 0.00182
F6 -0.00025 -0.00024 0.00041
F7 -0.00080 -0.00059 0.00106
F8 -0.00017 -0.00075 0.00067
F9 0.01165 0.00840 -0.00010
F10 -0.00039 0.00051 0.00066
F11 0.00024 -0.00046 0.00109
F12 -0.00097 0.00070 -0.00008
F13 -0.00020 0.00146 0.00293
F14 -0.02511 0.02756 -0.09635
F15 -0.00033 -0.00103 -0.00035
F16 -0.00016 0.00300 0.00627
F17 0.00020 0.00082 0.00193
F18 -0.00389 0.00059 -0.00873
F19 0.00175 0.00054 -0.00081
F20 -0.00376 -0.00311 0.00065
F21 0.00213 0.00892 -0.00062
F22 0.00101 -0.00132 -0.00126
F23 0.00051 0.00074 0.00084
F24 -0.00119 0.00165 -0.00013
F25 0.00066 0.00044 0.00059
F26 -0.00148 0.00138 0.03610
F27 0.00463 -0.00291 0.00079
F28 0.00082 -0.00030 0.00105
Mg1 -0.00005 0.00044 -0.00220
Mg2 0.00019 0.00116 -0.00016
Mg3 -0.00025 0.00292 -0.00601
Mg4 -0.00009 -0.00277 -0.00074
Mg5 -0.00019 0.00035 -0.00081
Zn1 0.00046 0.00088 -0.00238
Zn2 0.00002 0.00411 0.00116
Zn3 0.01651 -0.00723 0.02818
Zn4 -0.00078 -0.00219 -0.00361
Zn5 0.00262 -0.01475 0.02021
Zn6 -0.00031 0.00131 0.00139
Zn7 0.00012 -0.00068 -0.00094
Zn8 0.00461 -0.01138 -0.00082
Sn1 -0.00296 -0.00368 0.00404
Sn2 0.00429 -0.00289 -0.00287
Sn3 -0.00070 -0.00059 0.00073
Sn4 -0.00070 -0.00173 -0.00196
Sn5 0.00120 0.00216 0.00927

F14 moved by -0.00007 -0.00493 -0.01417; energy -91390.120114
O1 0.00014 -0.00181 -0.00087
O2 0.01396 0.01303 -0.01178
O3 -0.00866 -0.00929 0.00394
O4 0.00055 0.00072 0.00174
F1 0.00030 0.00008 -0.00191
F2 -0.00046 0.00061 -0.00002
F3 -0.00038 0.00016 0.00026
F4 0.00078 0.00182 -0.00272
F5 -0.00012 0.00222 -0.00092
F6 -0.00027 0.00032 -0.00163
F7 0.00090 0.00015 -0.00183
F8 -0.00025 0.00112 -0.00114
F9 -0.01055 -0.00820 0.00005
F10 -0.00110 0.00044 -0.00289
F11 -0.00087 0.00058 -0.00220
F12 -0.00001 -0.00107 -0.00142
F13 0.00007 -0.00216 -0.00332
F14 0.02155 -0.02743 0.09611
F15 -0.00032 -0.00020 -0.00145
F16 0.00160 -0.00249 -0.00916
F17 0.00063 -0.00006 0.00172
F18 0.00286 -0.00094 0.00918
F19 0.00041 -0.00068 -0.00142
F20 0.00513 0.00440 0.00409
F21 -0.00241 -0.00862 0.00034
F22 0.00060 -0.00059 0.00033
F23 -0.00032 0.00010 -0.00248
F24 0.00224 -0.00078 0.00061
F25 0.00062 -0.00005 0.00247
F26 0.00107 -0.00186 -0.03694
F27 -0.00576 0.00384 0.00163
F28 -0.00092 -0.00024 -0.00182
Mg1 -0.00025 -0.00225 0.00223
Mg2 0.00006 -0.00089 0.00312
Mg3 0.00035 -0.00191 0.00700
Mg4 -0.00045 0.00375 0.00441
Mg5 -0.00034 0.00142 0.00385
Zn1 0.00059 -0.00079 0.00027
Zn2 -0.00022 -0.00416 0.00230
Zn3 -0.01531 0.00442 -0.02522
Zn4 0.00080 0.00114 0.00453
Zn5 -0.00161 0.01495 -0.02379
Zn6 0.00000 0.00106 -0.00100
Zn7 -0.00001 0.00048 -0.00047
Zn8 -0.00315 0.01241 -0.00145
Sn1 0.00129 0.00363 -0.00679
Sn2 -0.00429 -0.00070 0.00631
Sn3 0.00000 0.00398 -0.00425
Sn4 0.00102 0.00089 0.00140
Sn5 0.00046 -0.00055 -0.00902

F15 moved by 0.01500 0.00000 0.00000; energy -91390.120368
O1 -0.00061 -0.00007 -0.00006
O2 0.00128 -0.00014 -0.00045
O3 0.00022 -0.00177 0.00042
O4 0.00471 0.00342 -0.00935
F1 -0.00032 -0.00024 -0.00060
F2 -0.00293 -0.00370 0.00038
F3 -0.00013 -0.00015 -0.00006
F4 0.00581 0.00813 0.00187
F5 0.00082 0.00010 0.00053
F6 0.00773 -0.00133 -0.00033
F7 0.00244 0.00303 -0.00767
F8 -0.00144 0.00016 -0.00014
F9 0.00037 0.00046 0.00001
F10 -0.00010 0.00030 -0.00098
F11 0.00934 -0.00632 -0.00542
F12 0.00001 -0.00480 -0.00189
F13 0.00065 -0.00059 -0.00002
F14 -0.00074 0.00001 -0.00012
F15 -0.04754 -0.00011 0.00764
F16 0.00130 0.00032 -0.00159
F17 0.00033 0.00040 0.00215
F18 -0.00060 -0.00052 0.00054
F19 0.00390 0.00624 0.00156
F20 0.00096 0.00069 0.00228
F21 0.00032 0.00011 0.00019
F22 0.00955 -0.00156 0.00779
F23 -0.00043 0.00079 -0.00105
F24 0.00010 0.00071 0.00013
F25 0.00040 -0.00006 0.00151
F26 0.00022 -0.00012 0.00022
F27 -0.00075 0.00065 0.00139
F28 -0.00017 -0.00310 0.00451
Mg1 -0.00302 -0.00028 0.00037
Mg2 0.01095 -0.00711 -0.00243
Mg3 -0.00435 0.00063 -0.00078
Mg4 -0.00401 0.00146 0.00239
Mg5 0.00952 0.00745 -0.00103
Zn1 0.00292 -0.00008 -0.00057
Zn2 -0.01180 -0.00100 0.00240
Zn3 -0.00064 -0.00032 0.00042
Zn4 -0.00022 -0.00049 0.00062
Zn5 0.00023 -0.00036 -0.00169
Zn6 0.00680 0.00103 0.00016
Zn7 0.00037 0.00004 -0.00068
Zn8 0.00037 0.00043 -0.00123
Sn1 0.00018 -0.00111 -0.00313
Sn2 -0.00089 -0.00285 0.00232
Sn3 -0.00246 0.00299 -0.00084
Sn4 0.00085 -0.00018 -0.00036
Sn5 0.00043 -0.00114 0.00066

F15 moved by -0.01500 0.00000 0.00000; energy -91390.120380
O1 -0.00029 -0.00002 -0.00003
O2 -0.00138 0.00064 -0.00080
O3 -0.00139 -0.00242 0.00192
O4 -0.00522 -0.00404 0.00838
F1 0.00070 0.00050 -0.00024
F2 0.00324 0.00265 -0.00135
F3 -0.00031 0.00022 0.00078
F4 -0.00572 -0.00633 -0.00328
F5 -0.00089 -0.00014 0.00037
F6 -0.00805 0.00132 -0.00085
F7 -0.00234 -0.00352 0.00699
F8 0.00102 0.00022 -0.00037
F9 0.00057 -0.00033 -0.00001
F10 -0.00137 0.00068 -0.00125
F11 -0.01014 0.00662 0.00446
F12 -0.00101 0.00439 0.00040
F13 -0.00078 -0.00013 -0.00035
F14 -0.00139 -0.00025 -0.00001
F15 0.04653 -0.00125 -0.00905
F16 0.00014 0.00014 -0.00152
F17 0.00049 0.00037 0.00149
F18 -0.00045 0.00009 -0.00016
F19 -0.00174 -0.00649 -0.00380
F20 0.00048 0.00064 0.00241
F21 -0.00063 0.00006 -0.00042
F22 -0.00803 -0.00032 -0.00895
F23 0.00062 0.00005 -0.00060
F24 0.00094 0.00016 0.00033
F25 0.00087 0.00044 0.00154
F26 -0.00069 -0.00046 0.00043
F27 -0.00047 0.00029 0.00096
F28 0.00006 0.00255 -0.00525
Mg1 0.00272 -0.00154 -0.00035
Mg2 -0.01052 0.00701 0.00515
Mg3 0.00445 0.00046 0.00166
Mg4 0.00347 -0.00039 0.00127
Mg5 -0.00988 -0.00516 0.00383
Zn1 -0.00186 0.00019 -0.00146
Zn2 0.01157 0.00086 0.00110
Zn3 0.00049 -0.00145 0.00108
Zn4 0.00025 -0.00057 0.00032
Zn5 0.00082 -0.00013 -0.00173
Zn6 -0.00705 0.00132 0.00030
Zn7 -0.00026 -0.00025 -0.00071
Zn8 0.00108 0.00061 -0.00086
Sn1 -0.00186 0.00105 0.00032
Sn2 0.00084 -0.00080 0.00113
Sn3 0.00175 0.00040 -0.00263
Sn4 -0.00054 -0.00067 -0.00016
Sn5 0.00110 0.00279 -0.00041

F15 moved by 0.00137 0.01494 0.00000; energy -91390.119288
O1 0.00029 0.00130 -0.00049
O2 -0.00210 0.00204 -0.00134
O3 -0.00023 -0.00254 -0.00072
O4 0.00640 -0.00199 -0.00720
F1 -0.00019 0.00388 0.00153
F2 -0.00375 0.02594 -0.01191
F3 -0.00018 0.00006 0.00095
F4 0.00820 0.00872 0.00248
F5 0.00005 -0.00202 0.00090
F6 -0.00165 -0.00399 -0.00019
F7 0.00475 -0.00012 -0.00906
F8 -0.00048 -0.00208 0.00405
F9 0.00116 0.00365 -0.00078
F10 -0.00034 0.00205 -0.00078
F11 -0.00732 0.00083 0.00280
F12 -0.00677 0.01087 0.00254
F13 -0.00023 0.00159 -0.00106
F14 -0.00064 0.00125 -0.00099
F15 -0.00334 -0.19146 0.00430
F16 0.00154 0.00328 -0.00149
F17 0.00036 0.00123 0.00250
F18 -0.00103 -0.00001 -0.00203
F19 0.00912 0.01037 0.00542
F20 0.00159 0.00128 0.00350
F21 0.00057 0.00050 0.00169
F22 -0.00141 -0.00508 -0.00086
F23 0.00030 0.00485 -0.00351
F24 0.00023 0.00205 -0.00081
F25 0.00041 -0.00074 0.00098
F26 -0.00024 0.00055 -0.00103
F27 -0.00117 0.00059 0.00145
F28 -0.00327 0.00143 -0.00824
Mg1 -0.00059 -0.00068 -0.00372
Mg2 -0.00627 0.06087 0.02896
Mg3 -0.00010 0.00193 0.00230
Mg4 0.00012 -0.00195 0.00135
Mg5 0.00554 0.06731 -0.01852
Zn1 0.00107 0.00347 0.00183
Zn2 -0.00155 0.00530 0.00302
Zn3 0.00307 -0.00648 0.00432
Zn4 -0.00027 -0.00516 0.00078
Zn5 0.00017 -0.00069 -0.00146
Zn6 0.00023 0.01297 0.00117
Zn7 0.00017 -0.00102 -0.00214
Zn8 0.00094 -0.00060 0.00073
Sn1 -0.00144 -0.00379 -0.00865
Sn2 -0.00140 -0.00899 0.00249
Sn3 -0.00093 0.00403 -0.00034
Sn4 0.00083 -0.00385 0.00247
Sn5 -0.00026 -0.00094 0.00279

F15 moved by -0.00137 -0.01494 0.00000; energy -91390.119297
O1 -0.00120 -0.00140 0.00042
O2 0.00198 -0.00160 0.00008
O3 -0.00094 -0.00168 0.00309
O4 -0.00696 0.00119 0.00644
F1 0.00057 -0.00360 -0.00234
F2 0.00388 -0.02602 0.01054
F3 -0.00028 0.00001 -0.00023
F4 -0.00800 -0.00699 -0.00386
F5 -0.00012 0.00199 -0.00003
F6 0.00111 0.00412 -0.00102
F7 -0.00468 -0.00028 0.00832
F8 0.00006 0.00243 -0.00456
F9 -0.00020 -0.00350 0.00075
F10 -0.00113 -0.00109 -0.00144
F11 0.00670 -0.00076 -0.00391
F12 0.00593 -0.01146 -0.00409
F13 0.00009 -0.00229 0.00070
F14 -0.00149 -0.00149 0.00085
F15 0.00418 0.19208 -0.01205
F16 -0.00011 -0.00284 -0.00162
F17 0.00047 -0.00047 0.00116
F18 -0.00003 -0.00045 0.00239
F19 -0.00718 -0.01075 -0.00773
F20 -0.00015 0.00005 0.00118
F21 -0.00089 -0.00032 -0.00194
F22 0.00317 0.00319 0.00004
F23 -0.00012 -0.00406 0.00191
F24 0.00081 -0.00118 0.00127
F25 0.00088 0.00113 0.00209
F26 -0.00023 -0.00113 0.00168
F27 -0.00004 0.00035 0.00090
F28 0.00321 -0.00194 0.00752
Mg1 0.00027 -0.00111 0.00375
Mg2 0.00571 -0.05591 -0.02272
Mg3 0.00020 -0.00089 -0.00136
Mg4 -0.00067 0.00294 0.00229
Mg5 -0.00668 -0.07264 0.02462
Zn1 -0.00001 -0.00337 -0.00385
Zn2 0.00131 -0.00529 0.00044
Zn3 -0.00313 0.00467 -0.00275
Zn4 0.00032 0.00410 0.00013
Zn5 0.00089 0.00019 -0.00195
Zn6 -0.00056 -0.01044 -0.00113
Zn7 -0.00006 0.00081 0.00072
Zn8 0.00052 0.00165 -0.00282
Sn1 -0.00024 0.00372 0.00593
Sn2 0.00131 0.00538 0.00096
Sn3 0.00021 -0.00067 -0.00320
Sn4 -0.00054 0.00301 -0.00304
Sn5 0.00179 0.00266 -0.00255

F15 moved by 0.00007 0.00493 0.01417; energy -91390.119997
O1 -0.00096 0.00005 0.00132
O2 -0.00037 -0.00131 -0.00371
O3 -0.00100 -0.00410 0.00433
O4 -0.01469 -0.00786 0.00872
F1 -0.00003 0.00379 -0.00007
F2 -0.00031 -0.00200 -0.00743
F3 -0.00130 0.00097 0.00258
F4 0.00667 0.00909 -0.00175
F5 0.00014 -0.00011 0.00277
F6 -0.00007 -0.00090 -0.00469
F7 -0.00660 -0.00621 0.00629
F8 -0.00067 0.00395 0.00905
F9 0.00095 0.00165 -0.00071
F10 -0.00126 0.00200 -0.00176
F11 -0.00932 0.00436 -0.00041
F12 -0.00333 0.00515 -0.00215
F13 -0.00010 -0.00121 -0.00132
F14 -0.00145 -0.00071 0.00055
F15 0.00789 -0.05948 -0.08159
F16 0.00120 0.00068 -0.00258
F17 0.00121 0.00118 0.00448
F18 0.00014 -0.00244 0.00143
F19 0.00517 0.00515 -0.00146
F20 0.00092 0.00167 0.00576
F21 0.00043 0.00069 0.00041
F22 0.01725 -0.00116 0.00531
F23 0.00045 -0.00037 -0.00125
F24 0.00069 -0.00091 0.00153
F25 0.00107 0.00088 0.00468
F26 -0.00024 -0.00149 0.00205
F27 -0.00034 0.00082 0.00369
F28 0.00355 -0.00684 0.00501
Mg1 -0.00020 -0.00366 -0.00372
Mg2 -0.00544 0.04115 0.03762
Mg3 0.00025 0.00289 0.00074
Mg4 -0.00027 -0.00004 0.00437
Mg5 -0.00001 0.00743 0.01496
Zn1 0.00071 0.00255 -0.00985
Zn2 -0.00033 0.00310 0.01332
Zn3 -0.00035 -0.00072 0.00216
Zn4 0.00033 -0.00159 0.00068
Zn5 0.00030 -0.00025 -0.00496
Zn6 -0.00041 0.00739 0.00665
Zn7 0.00000 -0.00350 -0.00532
Zn8 0.00118 0.00176 -0.00365
Sn1 -0.00179 -0.00397 -0.00539
Sn2 -0.00072 -0.00531 0.00569
Sn3 -0.00027 -0.00013 -0.00927
Sn4 -0.00040 0.00171 -0.00205
Sn5 0.00170 0.00622 -0.00113

F15 moved by -0.00007 -0.00493 -0.01417; energy -91390.120039
O1 0.00006 -0.00013 -0.00141
O2 0.00027 0.00181 0.00249
O3 -0.00018 -0.00008 -0.00201
O4 0.01446 0.00732 -0.00961
F1 0.00041 -0.00349 -0.00078
F2 0.00061 0.00091 0.00652
F3 0.00084 -0.00090 -0.00187
F4 -0.00657 -0.00739 0.00025
F5 -0.00020 0.00006 -0.00190
F6 -0.00048 0.00097 0.00350
F7 0.00660 0.00566 -0.00706
F8 0.00024 -0.00349 -0.00937
F9 -0.00001 -0.00154 0.00072
F10 -0.00022 -0.00104 -0.00048
F11 0.00863 -0.00423 -0.00075
F12 0.00237 -0.00554 0.00072
F13 -0.00003 0.00052 0.00094
F14 -0.00068 0.00047 -0.00067
F15 -0.00774 0.05297 0.07943
F16 0.00024 -0.00022 -0.00053
F17 -0.00037 -0.00040 -0.00084
F18 -0.00120 0.00202 -0.00105
F19 -0.00305 -0.00531 -0.00068
F20 0.00052 -0.00035 -0.00107
F21 -0.00074 -0.00052 -0.00062
F22 -0.01601 -0.00072 -0.00630
F23 -0.00026 0.00123 -0.00042
F24 0.00036 0.00178 -0.00108
F25 0.00021 -0.00049 -0.00165
F26 -0.00023 0.00091 -0.00141
F27 -0.00086 0.00011 -0.00133
F28 -0.00359 0.00622 -0.00578
Mg1 -0.00011 0.00185 0.00378
Mg2 0.00511 -0.03662 -0.03272
Mg3 -0.00015 -0.00182 0.00023
Mg4 -0.00027 0.00103 -0.00075
Mg5 -0.00048 -0.00523 -0.01216
Zn1 0.00035 -0.00237 0.00779
Zn2 0.00012 -0.00312 -0.00998
Zn3 0.00021 -0.00107 -0.00068
Zn4 -0.00029 0.00050 0.00026
Zn5 0.00076 -0.00024 0.00154
Zn6 0.00003 -0.00446 -0.00774
Zn7 0.00012 0.00324 0.00392
Zn8 0.00028 -0.00072 0.00158
Sn1 0.00013 0.00393 0.00254
Sn2 0.00066 0.00166 -0.00225
Sn3 -0.00045 0.00352 0.00582
Sn4 0.00071 -0.00258 0.00155
Sn5 -0.00017 -0.00460 0.00137

F16 moved by 0.01500 0.00000 0.00000; energy -91390.120360
O1 0.00008 -0.00045 0.00055
O2 -0.00625 0.00633 0.00526
O3 -0.00154 -0.00098 0.00197
O4 0.00064 0.00047 0.00050
F1 0.00651 -0.00356 -0.00070
F2 0.00493 -0.00167 0.00151
F3 -0.00057 0.00007 -0.00012
F4 -0.00054 0.00944 -0.00430
F5 -0.00021 0.00061 -0.00025
F6 -0.00084 0.00122 -0.00076
F7 0.00010 0.00024 -0.00008
F8 0.00009 0.00048 -0.00083
F9 0.01607 0.00508 -0.01212
F10 -0.00510 0.00010 -0.00526
F11 -0.00124 0.00030 -0.00087
F12 0.00364 -0.00364 -0.00117
F13 -0.00760 0.00070 -0.00259
F14 -0.00328 -0.00071 -0.00076
F15 0.00026 0.00014 -0.00066
F16 -0.04941 -0.00795 0.02127
F17 0.00084 0.00004 0.00099
F18 -0.00007 -0.00086 0.00012
F19 0.00530 0.00709 -0.00228
F20 0.00046 0.00056 0.00149
F21 -0.00290 0.00071 -0.00111
F22 0.00021 0.00005 -0.00002
F23 0.00553 0.00098 0.00090
F24 0.00115 -0.00024 0.00033
F25 0.00101 0.00063 0.00150
F26 -0.00033 -0.00037 0.00038
F27 -0.00038 0.00033 0.00077
F28 -0.00004 0.00007 -0.00034
Mg1 0.00132 -0.00160 0.00237
Mg2 -0.00246 -0.00050 0.00189
Mg3 0.00039 -0.00089 0.00026
Mg4 0.01228 -0.00872 0.00309
Mg5 -0.00307 -0.00047 0.00125
Zn1 0.00020 -0.00013 -0.00050
Zn2 0.00107 -0.00295 0.00085
Zn3 0.00509 0.00490 0.00351
Zn4 0.00185 0.00147 -0.01199
Zn5 0.00106 -0.00029 -0.00096
Zn6 -0.00070 0.00077 -0.00033
Zn7 -0.00027 0.00038 -0.00041
Zn8 0.00126 0.00093 -0.00135
Sn1 -0.00281 -0.00495 0.00311
Sn2 0.01987 -0.00535 0.00124
Sn3 -0.00030 0.00068 -0.00181
Sn4 -0.00179 0.00083 -0.00099
Sn5 0.00041 0.00071 -0.00257

F16 moved by -0.01500 0.00000 0.00000; energy -91390.120332
O1 -0.00099 0.00038 -0.00063
O2 0.00637 -0.00577 -0.00650
O3 0.00038 -0.00324 0.00036
O4 -0.00110 -0.00115 -0.00132
F1 -0.00618 0.00378 -0.00005
F2 -0.00470 0.00066 -0.00257
F3 0.00011 0.00000 0.00084
F4 0.00062 -0.00795 0.00288
F5 0.00015 -0.00065 0.00114
F6 0.00033 -0.00119 -0.00045
F7 -0.00004 -0.00070 -0.00069
F8 -0.00051 -0.00011 0.00037
F9 -0.01487 -0.00489 0.01173
F10 0.00375 0.00094 0.00298
F11 0.00060 -0.00019 -0.00024
F12 -0.00466 0.00337 -0.00033
F13 0.00755 -0.00164 0.00192
F14 0.00118 0.00050 0.00067
F15 -0.00091 -0.00140 -0.00113
F16 0.05208 0.00979 -0.02429
F17 -0.00001 0.00073 0.00267
F18 -0.00100 0.00045 0.00025
F19 -0.00317 -0.00716 0.00006
F20 0.00097 0.00077 0.00321
F21 0.00254 -0.00064 0.00103
F22 0.00139 -0.00196 -0.00090
F23 -0.00531 -0.00009 -0.00249
F24 -0.00011 0.00112 0.00013
F25 0.00027 -0.00025 0.00155
F26 -0.00014 -0.00022 0.00026
F27 -0.00082 0.00061 0.00160
F28 -0.00002 -0.00062 -0.00043
Mg1 -0.00165 -0.00022 -0.00235
Mg2 0.00275 0.00082 0.00104
Mg3 -0.00030 0.00202 0.00069
Mg4 -0.01279 0.00985 0.00057
Mg5 0.00255 0.00224 0.00178
Zn1 0.00086 0.00026 -0.00155
Zn2 -0.00130 0.00290 0.00260
Zn3 -0.00508 -0.00703 -0.00219
Zn4 -0.00158 -0.00264 0.01308
Zn5 -0.00001 -0.00020 -0.00250
Zn6 0.00042 0.00165 0.00072
Zn7 0.00038 -0.00061 -0.00103
Zn8 0.00020 0.00009 -0.00073
Sn1 0.00121 0.00485 -0.00592
Sn2 -0.02214 0.00080 0.00256
Sn3 -0.00042 0.00272 -0.00168
Sn4 0.00208 -0.00170 0.00043
Sn5 0.00105 0.00095 0.00282

F16 moved by 0.00137 0.01494 0.00000; energy -91390.119767
O1 -0.00065 -0.00140 0.00087
O2 0.02149 0.02559 0.00902
O3 -0.00122 0.00051 0.00319
O4 0.00148 0.00386 0.00182
F1 0.00028 0.00021 -0.00316
F2 -0.00154 0.00381 -0.00032
F3 -0.00048 0.00040 -0.00044
F4 0.00033 0.00326 -0.00273
F5 -0.00008 0.00118 0.00015
F6 -0.00053 0.00535 -0.00067
F7 0.00093 0.00107 0.00077
F8 -0.00014 0.00163 -0.00098
F9 -0.00113 -0.00883 0.00108
F10 0.00332 0.00341 -0.01204
F11 -0.00066 0.00161 -0.00170
F12 -0.00719 0.00282 -0.00044
F13 -0.00304 0.01748 0.03024
F14 -0.00057 -0.00304 0.00377
F15 -0.00018 0.00252 -0.00146
F16 -0.01197 -0.12825 -0.02073
F17 0.00076 0.00015 0.00077
F18 -0.00031 0.00053 0.00180
F19 0.00995 0.00890 -0.00410
F20 0.00063 -0.00014 0.00095
F21 0.00266 0.00607 -0.01318
F22 0.00039 0.00136 -0.00019
F23 0.00314 -0.00159 0.00132
F24 0.00100 -0.00073 0.00123
F25 0.00073 0.00106 0.00203
F26 -0.00027 -0.00054 0.00273
F27 -0.00034 -0.00013 0.00064
F28 -0.00102 0.00043 0.00100
Mg1 -0.00021 -0.00338 0.00242
Mg2 0.00000 -0.00331 0.00343
Mg3 0.00033 -0.00486 -0.00270
Mg4 -0.00320 0.02796 0.00066
Mg5 -0.00118 -0.00201 -0.00189
Zn1 0.00026 -0.00043 -0.00159
Zn2 -0.00004 -0.00870 0.00405
Zn3 -0.00416 0.01587 0.00532
Zn4 -0.00253 0.01306 -0.00423
Zn5 0.00117 0.00190 -0.00072
Zn6 -0.00055 -0.00224 -0.00008
Zn7 0.00006 -0.00012 0.00054
Zn8 0.00061 0.00144 -0.00361
Sn1 -0.00601 0.00229 0.00577
Sn2 0.00185 0.01307 0.00301
Sn3 0.00022 -0.00165 -0.00210
Sn4 -0.00063 0.00175 -0.00280
Sn5 -0.00185 0.00082 -0.00676

F16 moved by -0.00137 -0.01494 0.00000; energy -91390.119773
O1 -0.00026 0.00130 -0.00097
O2 -0.02221 -0.02600 -0.01065
O3 0.00004 -0.00469 -0.00087
O4 -0.00200 -0.00457 -0.00267
F1 0.00010 0.00012 0.00229
F2 0.00187 -0.00475 -0.00067
F3 0.00003 -0.00033 0.00114
F4 -0.00030 -0.00152 0.00124
F5 0.00001 -0.00121 0.00073
F6 0.00002 -0.00524 -0.00052
F7 -0.00085 -0.00152 -0.00152
F8 -0.00027 -0.00122 0.00049
F9 0.00198 0.00890 -0.00099
F10 -0.00483 -0.00240 0.01002
F11 0.00003 -0.00147 0.00061
F12 0.00613 -0.00316 -0.00105
F13 0.00282 -0.01796 -0.02986
F14 -0.00155 0.00281 -0.00388
F15 -0.00047 -0.00373 -0.00032
F16 0.01497 0.12557 0.01833
F17 0.00007 0.00062 0.00285
F18 -0.00076 -0.00093 -0.00142
F19 -0.00756 -0.00880 0.00183
F20 0.00081 0.00146 0.00373
F21 -0.00296 -0.00584 0.01274
F22 0.00122 -0.00326 -0.00075
F23 -0.00299 0.00236 -0.00297
F24 0.00005 0.00158 -0.00078
F25 0.00055 -0.00068 0.00100
F26 -0.00021 -0.00006 -0.00207
F27 -0.00087 0.00106 0.00171
F28 0.00093 -0.00097 -0.00175
Mg1 -0.00008 0.00154 -0.00235
Mg2 0.00023 0.00352 -0.00049
Mg3 -0.00023 0.00591 0.00360
Mg4 0.00186 -0.02246 0.00261
Mg5 0.00063 0.00378 0.00485
Zn1 0.00080 0.00054 -0.00046
Zn2 -0.00016 0.00863 -0.00065
Zn3 0.00459 -0.01849 -0.00481
Zn4 0.00259 -0.01402 0.00530
Zn5 -0.00011 -0.00237 -0.00270
Zn6 0.00026 0.00462 0.00045
Zn7 0.00005 -0.00011 -0.00191
Zn8 0.00084 -0.00039 0.00154
Sn1 0.00429 -0.00228 -0.00851
Sn2 -0.00257 -0.01712 0.00050
Sn3 -0.00094 0.00502 -0.00135
Sn4 0.00095 -0.00258 0.00230
Sn5 0.00342 0.00079 0.00706

F16 moved by 0.00007 0.00493 0.01417; energy -91390.119971
O1 0.00007 -0.00057 0.00289
O2 0.01844 0.01994 -0.00184
O3 -0.00078 -0.00166 0.00414
O4 0.00077 0.00246 0.00098
F1 0.00382 -0.00534 0.00052
F2 -0.00221 0.00227 -0.00268
F3 -0.00042 -0.00054 0.00177
F4 0.00044 0.00043 -0.00285
F5 -0.00006 0.00027 0.00143
F6 -0.00043 0.00310 -0.00255
F7 0.00102 0.00120 0.00037
F8 -0.00015 -0.00019 0.00018
F9 -0.01410 -0.00838 0.00733
F10 -0.01361 -0.01245 0.00700
F11 -0.00068 -0.00032 -0.00238
F12 -0.00202 0.00013 -0.00358
F13 -0.00676 0.03672 0.03235
F14 0.00171 0.00071 0.00817
F15 -0.00032 0.00045 -0.00214
F16 0.01864 -0.06159 -0.08389
F17 0.00043 -0.00031 0.00343
F18 -0.00062 0.00124 0.00220
F19 0.00330 0.00165 -0.00537
F20 0.00009 0.00060 0.00375
F21 -0.00151 -0.00662 0.00438
F22 0.00072 -0.00022 -0.00054
F23 0.00621 0.00214 0.00081
F24 0.00022 0.00153 0.00187
F25 0.00100 0.00007 0.00335
F26 -0.00033 0.00067 0.00425
F27 0.00002 0.00038 0.00251
F28 -0.00120 0.00103 0.00057
Mg1 0.00046 0.00217 -0.00066
Mg2 -0.00004 0.00109 0.00414
Mg3 0.00027 -0.00638 -0.00255
Mg4 -0.00116 0.00959 0.01467
Mg5 -0.00070 -0.00142 0.00334
Zn1 0.00054 -0.00090 -0.00389
Zn2 -0.00014 -0.00490 0.00522
Zn3 -0.00394 0.00602 0.01142
Zn4 -0.00579 0.00459 -0.00645
Zn5 0.00027 0.00088 -0.00649
Zn6 -0.00011 -0.00023 0.00056
Zn7 -0.00035 0.00139 -0.00342
Zn8 0.00135 -0.00048 -0.00600
Sn1 0.00106 0.00537 -0.00068
Sn2 -0.00012 0.00469 0.01760
Sn3 -0.00027 0.00167 -0.00416
Sn4 -0.00101 -0.00051 -0.00474
Sn5 -0.00208 -0.00143 -0.00438

F16 moved by -0.00007 -0.00493 -0.01417; energy -91390.120015
O1 -0.00097 0.00046 -0.00300
O2 -0.01884 -0.01987 0.00075
O3 -0.00041 -0.00255 -0.00179
O4 -0.00126 -0.00316 -0.00179
F1 -0.00336 0.00555 -0.00139
F2 0.00253 -0.00320 0.00168
F3 -0.00003 0.00060 -0.00106
F4 -0.00042 0.00130 0.00135
F5 -0.00001 -0.00030 -0.00055
F6 -0.00009 -0.00302 0.00131
F7 -0.00093 -0.00164 -0.00114
F8 -0.00026 0.00058 -0.00067
F9 0.01537 0.00867 -0.00742
F10 0.01191 0.01307 -0.00905
F11 0.00005 0.00044 0.00127
F12 0.00110 -0.00055 0.00206
F13 0.00635 -0.03592 -0.03151
F14 -0.00392 -0.00099 -0.00855
F15 -0.00033 -0.00169 0.00035
F16 -0.01802 0.06263 0.08023
F17 0.00040 0.00107 0.00021
F18 -0.00045 -0.00166 -0.00180
F19 -0.00119 -0.00185 0.00315
F20 0.00136 0.00074 0.00096
F21 0.00118 0.00687 -0.00458
F22 0.00088 -0.00168 -0.00039
F23 -0.00594 -0.00129 -0.00248
F24 0.00083 -0.00067 -0.00140
F25 0.00028 0.00031 -0.00031
F26 -0.00014 -0.00125 -0.00359
F27 -0.00124 0.00057 -0.00014
F28 0.00110 -0.00156 -0.00133
Mg1 -0.00074 -0.00397 0.00072
Mg2 0.00027 -0.00085 -0.00117
Mg3 -0.00017 0.00736 0.00348
Mg4 0.00060 -0.00831 -0.01111
Mg5 0.00017 0.00320 -0.00027
Zn1 0.00052 0.00100 0.00183
Zn2 -0.00007 0.00484 -0.00181
Zn3 0.00465 -0.00935 -0.01117
Zn4 0.00610 -0.00563 0.00815
Zn5 0.00079 -0.00143 0.00307
Zn6 -0.00018 0.00264 -0.00021
Zn7 0.00045 -0.00160 0.00203
Zn8 0.00010 0.00155 0.00391
Sn1 -0.00270 -0.00547 -0.00219
Sn2 0.00011 -0.00848 -0.01415
Sn3 -0.00046 0.00173 0.00068
Sn4 0.00132 -0.00032 0.00421
Sn5 0.00364 0.00311 0.00460

F17 moved by 0.01500 0.00000 0.00000; energy -91390.119579
O1 0.00657 -0.01259 0.00037
O2 0.00001 0.00071 -0.00099
O3 -0.00011 0.00103 0.00163
O4 -0.00499 0.00389 0.00121
F1 0.00647 -0.00302 0.01064
F2 -0.00023 -0.00006 0.00024
F3 0.02268 -0.00276 0.00461
F4 -0.00276 0.00039 -0.00257
F5 0.00051 -0.00589 0.00043
F6 -0.00024 -0.00040 -0.00025
F7 0.00120 0.00020 0.00024
F8 0.00680 0.01876 0.00706
F9 0.00049 0.00027 -0.00010
F10 0.00703 0.00796 -0.01206
F11 0.00199 -0.00054 -0.00171
F12 -0.00077 -0.00022 -0.00029
F13 0.00023 -0.00052 0.00058
F14 -0.00076 -0.00007 -0.00031
F15 -0.00040 -0.00067 -0.00004
F16 0.00114 0.00054 -0.00166
F17 -0.15260 0.02046 0.03989
F18 -0.00039 -0.00072 -0.00090
F19 0.00139 -0.00014 -0.00086
F20 0.00194 0.00034 0.00173
F21 0.00099 -0.00140 0.00036
F22 0.00347 0.00005 0.00040
F23 -0.00100 -0.00018 -0.00035
F24 -0.00020 -0.00002 0.00002
F25 0.00298 -0.00304 -0.02331
F26 0.00034 -0.00203 0.00015
F27 -0.00197 0.00050 0.00028
F28 -0.00084 -0.00014 0.00006
Mg1 0.03003 -0.01699 -0.01653
Mg2 -0.00007 -0.00139 -0.00315
Mg3 -0.00018 0.00252 0.00070
Mg4 -0.00046 0.00096 0.00058
Mg5 -0.00010 0.00098 0.00042
Zn1 0.00020 -0.00317 0.00123
Zn2 -0.00043 0.00000 0.00166
Zn3 -0.00062 -0.00062 0.00088
Zn4 -0.00503 -0.00054 -0.00231
Zn5 0.00069 0.00160 -0.00223
Zn6 -0.00005 0.00230 0.00363
Zn7 0.06204 0.00027 -0.00701
Zn8 -0.00278 0.00128 0.00212
Sn1 -0.00239 -0.00018 -0.00090
Sn2 0.00283 -0.00315 0.00436
Sn3 0.00924 -0.00541 -0.00838
Sn4 0.00643 0.00112 -0.00011
Sn5 0.00161 -0.00025 0.00056

F17 moved by -0.01500 0.00000 0.00000; energy -91390.119538
O1 -0.00762 0.01285 -0.00046
O2 -0.00013 -0.00023 -0.00025
O3 -0.00109 -0.00523 0.00073
O4 0.00455 -0.00459 -0.00202
F1 -0.00618 0.00336 -0.01178
F2 0.00050 -0.00088 -0.00127
F3 -0.02225 0.00276 -0.00378
F4 0.00280 0.00129 0.00122
F5 -0.00061 0.00587 0.00045
F6 -0.00028 0.00047 -0.00096
F7 -0.00112 -0.00066 -0.00101
F8 -0.00726 -0.01884 -0.00774
F9 0.00046 -0.00014 0.00009
F10 -0.00845 -0.00691 0.00959
F11 -0.00263 0.00065 0.00057
F12 -0.00020 -0.00015 -0.00120
F13 -0.00038 -0.00017 -0.00095
F14 -0.00136 -0.00017 0.00018
F15 -0.00024 -0.00057 -0.00175
F16 0.00029 -0.00008 -0.00147
F17 0.15901 -0.01810 -0.03540
F18 -0.00068 0.00030 0.00128
F19 0.00076 0.00000 -0.00135
F20 -0.00051 0.00098 0.00297
F21 -0.00131 0.00159 -0.00059
F22 -0.00190 -0.00196 -0.00134
F23 0.00124 0.00103 -0.00126
F24 0.00131 0.00083 0.00039
F25 -0.00165 0.00351 0.02684
F26 -0.00083 0.00146 0.00050
F27 0.00077 0.00044 0.00209
F28 0.00077 -0.00044 -0.00081
Mg1 -0.02824 0.01341 0.01467
Mg2 0.00026 0.00167 0.00614
Mg3 0.00029 -0.00145 0.00022
Mg4 -0.00008 0.00006 0.00308
Mg5 -0.00044 0.00081 0.00259
Zn1 0.00084 0.00336 -0.00331
Zn2 0.00023 -0.00006 0.00177
Zn3 0.00050 -0.00118 0.00064
Zn4 0.00507 -0.00059 0.00329
Zn5 0.00038 -0.00210 -0.00120
Zn6 -0.00023 0.00010 -0.00329
Zn7 -0.07026 -0.00042 0.00665
Zn8 0.00427 -0.00027 -0.00424
Sn1 0.00072 0.00012 -0.00192
Sn2 -0.00286 -0.00046 -0.00092
Sn3 -0.00991 0.00883 0.00500
Sn4 -0.00631 -0.00194 -0.00040
Sn5 -0.00009 0.00190 -0.00029

F17 moved by 0.00137 0.01494 0.00000; energy -91390.120390
O1 -0.00390 0.00026 0.00011
O2 0.00066 -0.00135 0.00048
O3 0.00033 -0.00289 0.00720
O4 0.00062 -0.00294 -0.00088
F1 0.00030 -0.00375 -0.00047
F2 0.00031 -0.00134 0.00033
F3 -0.00274 -0.00363 -0.00078
F4 -0.00036 -0.00004 0.00711
F5 -0.00363 0.00986 0.00070
F6 -0.00017 0.00130 -0.00057
F7 -0.00025 0.00204 -0.00003
F8 0.01093 0.01278 0.00500
F9 0.00056 0.00094 -0.00028
F10 0.00217 -0.00072 -0.00527
F11 -0.00071 -0.00006 0.00159
F12 -0.00045 0.00017 -0.00155
F13 0.00061 0.00096 -0.00164
F14 -0.00111 0.00075 0.00008
F15 -0.00031 0.00023 -0.00029
F16 0.00041 0.00004 -0.00222
F17 0.00485 -0.04589 -0.01352
F18 -0.00003 -0.00062 0.00160
F19 0.00115 0.00039 -0.00214
F20 0.00040 0.00163 0.00140
F21 -0.00006 0.00040 -0.00048
F22 0.00018 -0.00149 -0.00085
F23 -0.00362 0.00030 -0.00553
F24 -0.00489 0.00841 0.00521
F25 -0.00083 -0.00336 0.00165
F26 0.00044 0.00326 0.00071
F27 -0.00024 0.00228 0.00015
F28 0.00028 0.00505 -0.00134
Mg1 -0.01047 0.01765 0.00768
Mg2 -0.00165 0.00155 -0.00307
Mg3 -0.00075 -0.00509 -0.00018
Mg4 -0.00031 -0.00054 0.00318
Mg5 0.00026 -0.00202 0.00301
Zn1 -0.00019 -0.00941 0.00076
Zn2 0.00043 -0.00010 -0.00037
Zn3 -0.00024 -0.00081 0.00025
Zn4 0.00026 0.00185 0.00244
Zn5 0.00145 -0.00436 0.00091
Zn6 -0.00037 0.00211 -0.00057
Zn7 0.00039 0.00761 0.00037
Zn8 0.00051 0.00009 -0.00344
Sn1 -0.00109 -0.00094 0.00051
Sn2 0.00045 0.00177 0.00213
Sn3 -0.00225 0.01002 -0.00406
Sn4 0.01113 -0.00316 -0.00199
Sn5 0.00147 0.00085 -0.00304

F17 moved by -0.00137 -0.01494 0.00000; energy -91390.120378
O1 0.00295 -0.00047 -0.00018
O2 -0.00076 0.00182 -0.00170
O3 -0.00146 -0.00128 -0.00474
O4 -0.00107 0.00215 0.00003
F1 0.00013 0.00396 -0.00029
F2 -0.00004 0.00040 -0.00134
F3 0.00217 0.00371 0.00149
F4 0.00041 0.00173 -0.00859
F5 0.00367 -0.01005 0.00015
F6 -0.00034 -0.00121 -0.00067
F7 0.00032 -0.00248 -0.00076
F8 -0.01167 -0.01251 -0.00559
F9 0.00040 -0.00078 0.00027
F10 -0.00363 0.00161 0.00304
F11 0.00007 0.00020 -0.00270
F12 -0.00052 -0.00055 0.00004
F13 -0.00073 -0.00166 0.00124
F14 -0.00102 -0.00099 -0.00019
F15 -0.00034 -0.00145 -0.00152
F16 0.00102 0.00040 -0.00089
F17 -0.00511 0.04673 0.01803
F18 -0.00103 0.00018 -0.00121
F19 0.00101 -0.00054 -0.00010
F20 0.00104 -0.00028 0.00333
F21 -0.00027 -0.00020 0.00025
F22 0.00140 -0.00044 -0.00012
F23 0.00372 0.00049 0.00379
F24 0.00581 -0.00741 -0.00462
F25 0.00213 0.00369 0.00119
F26 -0.00089 -0.00384 -0.00003
F27 -0.00097 -0.00134 0.00224
F28 -0.00035 -0.00551 0.00053
Mg1 0.01095 -0.01967 -0.00819
Mg2 0.00189 -0.00134 0.00601
Mg3 0.00082 0.00614 0.00115
Mg4 -0.00024 0.00156 0.00051
Mg5 -0.00077 0.00378 0.00008
Zn1 0.00126 0.00946 -0.00282
Zn2 -0.00064 0.00004 0.00383
Zn3 0.00011 -0.00098 0.00124
Zn4 -0.00021 -0.00282 -0.00149
Zn5 -0.00041 0.00385 -0.00440
Zn6 0.00008 0.00032 0.00098
Zn7 0.00021 -0.00768 -0.00183
Zn8 0.00092 0.00100 0.00133
Sn1 -0.00058 0.00084 -0.00332
Sn2 -0.00052 -0.00536 0.00126
Sn3 0.00153 -0.00648 0.00063
Sn4 -0.01058 0.00248 0.00139
Sn5 0.00007 0.00085 0.00323

F17 moved by 0.00007 0.00493 0.01417; energy -91390.120196
O1 -0.00198 0.00103 -0.00322
O2 -0.00004 0.00150 0.00327
O3 -0.00074 0.00457 0.00169
O4 -0.00342 0.00760 0.00471
F1 0.00609 -0.00347 0.00357
F2 0.00031 0.00038 0.00237
F3 -0.00192 -0.00144 -0.00489
F4 -0.00046 0.00497 0.01578
F5 -0.00205 0.00649 -0.00180
F6 -0.00034 0.00086 0.00119
F7 0.00006 0.00097 0.00020
F8 0.00748 0.00881 -0.00126
F9 0.00010 -0.00170 0.00111
F10 -0.00729 -0.00718 0.00694
F11 -0.00145 0.00146 0.00234
F12 -0.00041 -0.00092 0.00043
F13 0.00012 -0.00080 -0.00018
F14 -0.00074 0.00026 0.00005
F15 -0.00001 0.00026 0.00175
F16 -0.00018 -0.00075 0.00016
F17 0.04043 -0.03288 -0.06545
F18 -0.00040 0.00118 0.00050
F19 0.00107 0.00000 0.00017
F20 0.00082 0.00024 0.00001
F21 0.00097 -0.00318 0.00119
F22 0.00339 0.00147 0.00413
F23 -0.00181 0.00043 -0.00260
F24 0.00057 0.00054 0.00022
F25 -0.00846 0.00102 0.01822
F26 -0.00030 0.00124 -0.00060
F27 -0.00072 0.00034 -0.00092
F28 0.00007 0.00138 -0.00021
Mg1 -0.01667 0.01475 0.02199
Mg2 -0.00346 -0.00271 -0.00400
Mg3 0.00006 -0.00227 -0.00027
Mg4 -0.00009 0.00189 -0.00101
Mg5 -0.00032 -0.00006 0.00003
Zn1 0.00016 -0.00373 0.00201
Zn2 0.00105 -0.00343 -0.00602
Zn3 0.00043 -0.00097 -0.00159
Zn4 0.00150 0.00476 0.00212
Zn5 0.00080 -0.00043 0.00240
Zn6 0.00020 -0.00133 -0.00450
Zn7 -0.01236 0.00344 0.01073
Zn8 -0.00053 -0.00089 0.00082
Sn1 -0.00155 0.00315 -0.00171
Sn2 0.00002 0.00274 -0.00729
Sn3 -0.00093 -0.00697 -0.00409
Sn4 0.00193 0.00050 0.00346
Sn5 0.00094 -0.00309 -0.00196

F17 moved by -0.00007 -0.00493 -0.01417; energy -91390.120135
O1 0.00113 -0.00124 0.00312
O2 -0.00007 -0.00099 -0.00451
O3 -0.00036 -0.00865 0.00067
O4 0.00289 -0.00822 -0.00554
F1 -0.00580 0.00377 -0.00436
F2 -0.00004 -0.00129 -0.00338
F3 0.00134 0.00151 0.00557
F4 0.00052 -0.00350 -0.01770
F5 0.00199 -0.00652 0.00271
F6 -0.00017 -0.00081 -0.00237
F7 0.00003 -0.00142 -0.00094
F8 -0.00797 -0.00836 0.00091
F9 0.00084 0.00182 -0.00111
F10 0.00597 0.00824 -0.00920
F11 0.00085 -0.00134 -0.00343
F12 -0.00057 0.00055 -0.00190
F13 -0.00026 0.00009 -0.00017
F14 -0.00138 -0.00048 -0.00020
F15 -0.00065 -0.00151 -0.00351
F16 0.00163 0.00121 -0.00326
F17 -0.04179 0.03506 0.06976
F18 -0.00066 -0.00159 -0.00015
F19 0.00109 -0.00015 -0.00237
F20 0.00064 0.00108 0.00465
F21 -0.00126 0.00330 -0.00141
F22 -0.00174 -0.00334 -0.00500
F23 0.00200 0.00040 0.00099
F24 0.00052 0.00026 0.00019
F25 0.00927 -0.00068 -0.01477
F26 -0.00017 -0.00184 0.00123
F27 -0.00050 0.00060 0.00325
F28 -0.00016 -0.00194 -0.00053
Mg1 0.01857 -0.01790 -0.02316
Mg2 0.00376 0.00298 0.00688
Mg3 0.00004 0.00335 0.00116
Mg4 -0.00045 -0.00084 0.00462
Mg5 -0.00021 0.00185 0.00295
Zn1 0.00089 0.00383 -0.00404
Zn2 -0.00129 0.00337 0.00944
Zn3 -0.00055 -0.00083 0.00311
Zn4 -0.00150 -0.00584 -0.00124
Zn5 0.00026 -0.00005 -0.00577
Zn6 -0.00050 0.00371 0.00485
Zn7 0.01277 -0.00364 -0.01222
Zn8 0.00194 0.00193 -0.00282
Sn1 -0.00014 -0.00318 -0.00108
Sn2 -0.00010 -0.00644 0.01074
Sn3 0.00035 0.01028 0.00105
Sn4 -0.00166 -0.00128 -0.00396
Sn5 0.00060 0.00471 0.00223

F18 moved by 0.01500 0.00000 0.00000; energy -91390.120243
O1 -0.00290 0.00153 0.00209
O2 0.01193 -0.00235 0.00029
O3 0.01996 0.00138 0.00132
O4 0.00733 -0.00083 -0.00123
F1 0.00003 0.00084 0.00045
F2 -0.00125 0.00210 0.00759
F3 -0.00020 0.00024 0.00022
F4 0.00024 0.00092 -0.00058
F5 0.00000 -0.00040 0.00068
F6 -0.00012 -0.00051 -0.00018
F7 -0.00014 -0.00045 -0.00017
F8 -0.00020 0.00012 -0.00008
F9 -0.00071 -0.00022 0.00006
F10 0.00004 0.00061 -0.00029
F11 -0.00038 -0.00008 0.00002
F12 -0.00044 -0.00030 -0.00063
F13 -0.00005 -0.00048 0.00028
F14 0.01526 -0.01138 0.00025
F15 -0.00040 -0.00111 -0.00002
F16 0.00119 0.00041 -0.00172
F17 0.00055 0.00087 0.00178
F18 -0.06386 0.01779 -0.03707
F19 0.00094 -0.00015 -0.00099
F20 0.00018 0.00035 0.00216
F21 -0.00060 -0.00011 -0.00037
F22 -0.00016 0.00216 -0.00304
F23 0.00041 0.00016 0.00015
F24 0.00037 0.00042 -0.00091
F25 0.00239 -0.00458 -0.00164
F26 0.00045 -0.00178 0.00150
F27 0.00012 0.00065 0.00092
F28 0.00016 -0.00067 -0.00014
Mg1 -0.00009 -0.00097 -0.00054
Mg2 0.00008 0.00030 0.00013
Mg3 0.00005 0.00129 -0.00061
Mg4 -0.00044 0.00076 0.00176
Mg5 -0.00015 0.00159 0.00088
Zn1 0.00070 0.00020 -0.00089
Zn2 -0.00147 -0.00010 0.00124
Zn3 0.00549 -0.00744 -0.00200
Zn4 -0.00022 -0.00120 -0.00063
Zn5 -0.00007 0.00170 -0.00236
Zn6 0.00443 -0.00309 0.00265
Zn7 0.00051 -0.00107 0.00045
Zn8 0.01602 -0.00362 0.02673
Sn1 0.00007 0.00003 -0.00128
Sn2 -0.00163 -0.00169 0.00003
Sn3 -0.00339 -0.00167 0.00152
Sn4 -0.00116 0.00093 -0.00066
Sn5 -0.00888 0.00892 0.00284

F18 moved by -0.01500 0.00000 0.00000; energy -91390.120256
O1 0.00192 -0.00157 -0.00206
O2 -0.01196 0.00281 -0.00130
O3 -0.02149 -0.00575 0.00082
O4 -0.00771 0.00011 0.00046
F1 0.00035 -0.00057 -0.00128
F2 0.00137 -0.00300 -0.00872
F3 -0.00024 -0.00017 0.00050
F4 -0.00022 0.00072 -0.00090
F5 -0.00006 0.00037 0.00020
F6 -0.00038 0.00057 -0.00102
F7 0.00022 0.00000 -0.00059
F8 -0.00022 0.00027 -0.00041
F9 0.00161 0.00029 -0.00006
F10 -0.00148 0.00035 -0.00192
F11 -0.00024 0.00019 -0.00112
F12 -0.00054 -0.00006 -0.00086
F13 -0.00008 -0.00022 -0.00065
F14 -0.01733 0.01150 -0.00041
F15 -0.00025 -0.00012 -0.00178
F16 0.00027 0.00004 -0.00140
F17 0.00027 -0.00010 0.00185
F18 0.06340 -0.01863 0.03877
F19 0.00122 0.00000 -0.00122
F20 0.00128 0.00099 0.00253
F21 0.00030 0.00029 0.00015
F22 0.00188 -0.00405 0.00210
F23 -0.00025 0.00067 -0.00179
F24 0.00066 0.00045 0.00137
F25 -0.00117 0.00494 0.00467
F26 -0.00091 0.00117 -0.00087
F27 -0.00134 0.00030 0.00143
F28 -0.00023 0.00012 -0.00062
Mg1 -0.00021 -0.00084 0.00058
Mg2 0.00016 -0.00005 0.00286
Mg3 0.00005 -0.00022 0.00153
Mg4 -0.00011 0.00026 0.00188
Mg5 -0.00037 0.00017 0.00214
Zn1 0.00037 -0.00007 -0.00115
Zn2 0.00122 0.00007 0.00217
Zn3 -0.00558 0.00590 0.00373
Zn4 0.00024 0.00014 0.00153
Zn5 0.00111 -0.00222 -0.00102
Zn6 -0.00472 0.00522 -0.00210
Zn7 -0.00039 0.00081 -0.00185
Zn8 -0.01487 0.00482 -0.03052
Sn1 -0.00174 -0.00009 -0.00154
Sn2 0.00156 -0.00195 0.00335
Sn3 0.00265 0.00510 -0.00500
Sn4 0.00153 -0.00178 0.00014
Sn5 0.01042 -0.00714 -0.00263

F18 moved by 0.00137 0.01494 0.00000; energy -91390.120218
O1 -0.00144 -0.00221 0.00352
O2 -0.00338 -0.00464 0.00422
O3 0.00579 -0.00828 0.00182
O4 -0.00857 -0.00312 -0.00170
F1 0.00011 -0.00008 0.00026
F2 0.00297 -0.01146 0.00182
F3 -0.00002 0.00033 0.00136
F4 -0.00017 -0.00023 -0.00029
F5 -0.00003 0.00077 -0.00012
F6 0.00001 0.00119 -0.00206
F7 0.00009 0.00003 -0.00118
F8 -0.00024 0.00098 -0.00028
F9 0.00559 0.01088 0.00025
F10 -0.00015 0.00005 -0.00004
F11 -0.00010 -0.00050 -0.00074
F12 -0.00063 0.00070 -0.00074
F13 -0.00005 -0.00003 -0.00015
F14 -0.01696 0.01435 -0.00454
F15 -0.00064 -0.00041 -0.00324
F16 0.00011 0.00102 -0.00031
F17 -0.00008 0.00008 0.00340
F18 0.01173 -0.06883 -0.00825
F19 0.00104 0.00106 -0.00087
F20 0.00164 0.00197 0.00237
F21 0.00006 0.00205 0.00032
F22 0.01322 0.01011 -0.00855
F23 0.00004 0.00038 -0.00017
F24 0.00273 0.00052 -0.00279
F25 -0.00532 0.01048 0.00794
F26 -0.00095 -0.00013 -0.00215
F27 -0.00170 0.00180 0.00082
F28 -0.00002 -0.00018 -0.00114
Mg1 -0.00021 -0.00114 -0.00080
Mg2 0.00029 0.00146 0.00181
Mg3 0.00014 -0.00021 0.00225
Mg4 -0.00028 -0.00199 0.00162
Mg5 -0.00024 -0.00049 0.00241
Zn1 0.00036 -0.00142 0.00066
Zn2 -0.00175 0.00434 0.00623
Zn3 -0.00668 0.01666 0.00874
Zn4 -0.00065 -0.00046 -0.00107
Zn5 0.00097 -0.00545 0.00180
Zn6 -0.00206 0.01390 0.00020
Zn7 -0.00051 -0.00078 -0.00515
Zn8 0.00119 0.00881 0.00015
Sn1 -0.00173 -0.00764 -0.00103
Sn2 0.00064 -0.00162 -0.00095
Sn3 0.00085 0.00085 -0.00529
Sn4 0.00019 0.00275 -0.00026
Sn5 0.00476 0.01385 -0.00011

F18 moved by -0.00137 -0.01494 0.00000; energy -91390.120223
O1 0.00049 0.00220 -0.00349
O2 0.00328 0.00513 -0.00550
O3 -0.00681 0.00423 0.00050
O4 0.00819 0.00244 0.00091
F1 0.00027 0.00037 -0.00109
F2 -0.00274 0.01054 -0.00299
F3 -0.00043 -0.00025 -0.00066
F4 0.00021 0.00188 -0.00118
F5 -0.00003 -0.00081 0.00099
F6 -0.00052 -0.00113 0.00087
F7 -0.00002 -0.00048 0.00041
F8 -0.00017 -0.00059 -0.00020
F9 -0.00455 -0.01056 -0.00021
F10 -0.00132 0.00093 -0.00219
F11 -0.00053 0.00063 -0.00036
F12 -0.00034 -0.00108 -0.00074
F13 -0.00008 -0.00068 -0.00021
F14 0.01438 -0.01433 0.00433
F15 -0.00001 -0.00082 0.00147
F16 0.00133 -0.00059 -0.00280
F17 0.00091 0.00070 0.00022
F18 -0.01290 0.06894 0.00581
F19 0.00112 -0.00121 -0.00133
F20 -0.00020 -0.00065 0.00230
F21 -0.00039 -0.00188 -0.00055
F22 -0.01195 -0.01229 0.00788
F23 0.00014 0.00043 -0.00146
F24 -0.00166 0.00033 0.00321
F25 0.00681 -0.01038 -0.00510
F26 0.00048 -0.00048 0.00279
F27 0.00048 -0.00087 0.00153
F28 -0.00006 -0.00037 0.00038
Mg1 -0.00009 -0.00068 0.00085
Mg2 -0.00005 -0.00123 0.00115
Mg3 -0.00004 0.00130 -0.00134
Mg4 -0.00025 0.00304 0.00201
Mg5 -0.00029 0.00228 0.00059
Zn1 0.00069 0.00156 -0.00270
Zn2 0.00156 -0.00446 -0.00284
Zn3 0.00599 -0.01756 -0.00593
Zn4 0.00067 -0.00061 0.00197
Zn5 0.00010 0.00496 -0.00519
Zn6 0.00249 -0.01278 0.00125
Zn7 0.00063 0.00051 0.00382
Zn8 0.00047 -0.00783 -0.00181
Sn1 0.00005 0.00757 -0.00177
Sn2 -0.00070 -0.00199 0.00440
Sn3 -0.00159 0.00246 0.00187
Sn4 0.00013 -0.00357 -0.00028
Sn5 -0.00323 -0.01223 0.00039

F18 moved by 0.00007 0.00493 0.01417; energy -91390.119737
O1 -0.00661 0.00677 0.01961
O2 -0.01405 0.00146 0.00435
O3 0.01898 0.00006 -0.00327
O4 0.00319 -0.00283 -0.00473
F1 -0.00062 0.00358 0.00447
F2 0.01305 -0.00446 0.03475
F3 0.00089 0.00123 0.00068
F4 0.00071 0.00068 0.00147
F5 -0.00003 -0.00056 0.00091
F6 -0.00030 -0.00082 0.00024
F7 0.00006 -0.00085 0.00059
F8 -0.00024 0.00052 0.00080
F9 0.00516 0.00977 -0.00104
F10 0.00081 0.00125 0.00151
F11 -0.00079 -0.00019 0.00121
F12 -0.00059 0.00017 -0.00034
F13 0.00025 -0.00082 0.00188
F14 -0.00614 0.00419 -0.01029
F15 -0.00010 -0.00267 0.00027
F16 0.00045 0.00201 0.00031
F17 -0.00077 0.00169 0.00219
F18 -0.02896 -0.02815 -0.12996
F19 0.00120 -0.00016 -0.00067
F20 0.00076 0.00019 0.00102
F21 -0.00051 0.00094 -0.00066
F22 -0.00296 -0.00546 -0.00189
F23 -0.00032 -0.00068 0.00233
F24 -0.00246 -0.00249 0.00126
F25 -0.00330 0.00732 0.00003
F26 0.00126 -0.00403 0.00083
F27 -0.00104 0.00042 0.00016
F28 -0.00005 -0.00132 0.00076
Mg1 -0.00024 -0.00176 -0.00272
Mg2 0.00024 0.00207 -0.00556
Mg3 0.00010 0.00234 -0.00174
Mg4 -0.00019 -0.00022 0.00072
Mg5 -0.00016 0.00249 -0.00087
Zn1 0.00058 0.00234 -0.00103
Zn2 0.00095 0.00256 0.00075
Zn3 -0.00483 0.01410 0.02489
Zn4 -0.00215 -0.00201 -0.00694
Zn5 0.00025 -0.00012 0.00148
Zn6 0.00094 0.00274 0.01252
Zn7 0.00070 -0.00593 -0.00277
Zn8 0.02020 -0.00278 0.04469
Sn1 -0.00104 -0.00344 0.00135
Sn2 0.00010 -0.00529 -0.00267
Sn3 0.00078 -0.00150 0.00381
Sn4 0.00481 0.00202 -0.00398
Sn5 0.00196 0.00567 0.00926

F18 moved by -0.00007 -0.00493 -0.01417; energy -91390.119734
O1 0.00587 -0.00701 -0.02016
O2 0.01371 -0.00100 -0.00560
O3 -0.02026 -0.00426 0.00571
O4 -0.00376 0.00215 0.00389
F1 0.00101 -0.00333 -0.00531
F2 -0.01230 0.00335 -0.03440
F3 -0.00136 -0.00118 0.00005
F4 -0.00064 0.00096 -0.00294
F5 -0.00004 0.00053 -0.00003
F6 -0.00021 0.00090 -0.00147
F7 0.00002 0.00040 -0.00135
F8 -0.00018 -0.00015 -0.00126
F9 -0.00413 -0.00947 0.00101
F10 -0.00231 -0.00029 -0.00376
F11 0.00014 0.00030 -0.00233
F12 -0.00038 -0.00054 -0.00116
F13 -0.00039 0.00013 -0.00227
F14 0.00400 -0.00453 0.01010
F15 -0.00055 0.00141 -0.00209
F16 0.00100 -0.00158 -0.00346
F17 0.00161 -0.00093 0.00147
F18 0.03142 0.02497 0.13120
F19 0.00095 0.00003 -0.00156
F20 0.00068 0.00114 0.00369
F21 0.00019 -0.00077 0.00043
F22 0.00467 0.00365 0.00087
F23 0.00052 0.00153 -0.00400
F24 0.00353 0.00342 -0.00082
F25 0.00463 -0.00702 0.00310
F26 -0.00175 0.00346 -0.00019
F27 -0.00016 0.00052 0.00221
F28 -0.00003 0.00078 -0.00152
Mg1 -0.00006 -0.00004 0.00276
Mg2 0.00001 -0.00175 0.00846
Mg3 -0.00001 -0.00129 0.00267
Mg4 -0.00035 0.00123 0.00295
Mg5 -0.00037 -0.00073 0.00391
Zn1 0.00047 -0.00223 -0.00104
Zn2 -0.00118 -0.00260 0.00276
Zn3 0.00363 -0.01345 -0.02097
Zn4 0.00222 0.00093 0.00793
Zn5 0.00081 -0.00036 -0.00494
Zn6 -0.00111 -0.00057 -0.01197
Zn7 -0.00061 0.00578 0.00133
Zn8 -0.02163 0.00465 -0.05100
Sn1 -0.00063 0.00334 -0.00415
Sn2 -0.00020 0.00165 0.00616
Sn3 -0.00151 0.00486 -0.00736
Sn4 -0.00459 -0.00290 0.00345
Sn5 -0.00043 -0.00407 -0.00902

F19 moved by 0.01500 0.00000 0.00000; energy -91390.119345
O1 -0.00098 0.00003 -0.00020
O2 0.00092 0.00068 -0.00020
O3 -0.00052 -0.00231 0.00140
O4 0.00102 -0.00026 0.00040
F1 -0.00001 0.00036 -0.00077
F2 -0.00006 0.00015 -0.00062
F3 -0.00067 0.00034 -0.00005
F4 0.00067 0.00064 -0.00097
F5 -0.00011 -0.00001 -0.00071
F6 0.01188 -0.01288 -0.00747
F7 -0.00239 -0.00049 -0.00071
F8 -0.00018 0.00059 -0.00066
F9 -0.00146 -0.00232 0.00103
F10 0.00001 0.00114 -0.00141
F11 -0.00131 -0.00039 -0.00113
F12 0.02706 -0.00399 -0.00188
F13 0.00449 0.00344 -0.00857
F14 -0.00106 0.00029 0.00050
F15 0.00249 0.00735 0.00070
F16 0.00496 0.00858 -0.00212
F17 0.00073 0.00043 0.00179
F18 -0.00067 -0.00024 0.00033
F19 -0.18443 -0.02736 -0.03845
F20 -0.00481 -0.00340 -0.00332
F21 0.00779 0.00676 0.02546
F22 -0.00137 -0.00282 0.00115
F23 0.00020 -0.00582 0.00842
F24 0.00069 -0.00032 0.00012
F25 0.00179 0.00181 0.00126
F26 -0.00030 -0.00087 -0.00045
F27 0.00227 -0.00080 -0.00013
F28 0.00194 -0.00011 0.00027
Mg1 -0.00015 -0.00099 0.00095
Mg2 0.00055 -0.00155 0.00103
Mg3 -0.00063 0.00226 0.00604
Mg4 0.06740 0.01333 0.00128
Mg5 0.04269 0.01449 0.03318
Zn1 0.00010 0.00085 0.00056
Zn2 -0.00036 0.00441 -0.00004
Zn3 0.00149 -0.00222 -0.00071
Zn4 0.00342 -0.00300 0.00308
Zn5 0.00089 -0.00060 -0.00455
Zn6 0.00058 -0.00046 0.00134
Zn7 -0.00004 -0.00096 0.00038
Zn8 0.00094 0.00043 -0.00097
Sn1 0.02077 0.00454 -0.01159
Sn2 -0.00369 -0.00200 0.00187
Sn3 -0.00159 0.00205 -0.00291
Sn4 -0.00112 0.00037 -0.00157
Sn5 0.00016 0.00092 -0.00039

F19 moved by -0.01500 0.00000 0.00000; energy -91390.119283
O1 0.00008 -0.00012 0.00012
O2 -0.00103 -0.00020 -0.00106
O3 -0.00066 -0.00189 0.00094
O4 -0.00150 -0.00042 -0.00124
F1 0.00039 -0.00009 -0.00006
F2 0.00033 -0.00107 -0.00041
F3 0.00022 -0.00028 0.00078
F4 -0.00063 0.00101 -0.00050
F5 0.00004 -0.00003 0.00160
F6 -0.01264 0.01331 0.00647
F7 0.00247 0.00001 -0.00011
F8 -0.00024 -0.00021 0.00019
F9 0.00241 0.00252 -0.00102
F10 -0.00149 -0.00018 -0.00081
F11 0.00069 0.00052 0.00003
F12 -0.02724 0.00346 0.00040
F13 -0.00466 -0.00421 0.00836
F14 -0.00106 -0.00053 -0.00064
F15 -0.00316 -0.00849 -0.00246
F16 -0.00351 -0.00823 -0.00099
F17 0.00010 0.00034 0.00185
F18 -0.00039 -0.00019 0.00004
F19 0.19255 0.02809 0.03352
F20 0.00631 0.00475 0.00802
F21 -0.00822 -0.00676 -0.02613
F22 0.00300 0.00087 -0.00206
F23 -0.00011 0.00667 -0.01008
F24 0.00035 0.00120 0.00035
F25 -0.00052 -0.00145 0.00180
F26 -0.00017 0.00029 0.00111
F27 -0.00353 0.00177 0.00253
F28 -0.00203 -0.00043 -0.00100
Mg1 -0.00015 -0.00082 -0.00092
Mg2 -0.00030 0.00180 0.00191
Mg3 0.00069 -0.00121 -0.00517
Mg4 -0.07639 -0.01417 0.00256
Mg5 -0.04090 -0.01160 -0.02737
Zn1 0.00097 -0.00074 -0.00264
Zn2 0.00011 -0.00453 0.00351
Zn3 -0.00164 0.00041 0.00224
Zn4 -0.00342 0.00194 -0.00215
Zn5 0.00017 0.00010 0.00115
Zn6 -0.00085 0.00287 -0.00095
Zn7 0.00015 0.00075 -0.00179
Zn8 0.00052 0.00061 -0.00112
Sn1 -0.02255 -0.00470 0.00847
Sn2 0.00365 -0.00159 0.00157
Sn3 0.00087 0.00134 -0.00055
Sn4 0.00144 -0.00122 0.00105
Sn5 0.00137 0.00072 0.00065

F19 moved by 0.00137 0.01494 0.00000; energy -91390.120287
O1 -0.00040 0.00028 -0.00071
O2 -0.00008 0.00288 -0.00019
O3 -0.00100 -0.00147 0.00045
O4 0.00012 0.00098 -0.00247
F1 0.00005 0.00146 -0.00070
F2 0.00002 0.00195 -0.00101
F3 -0.00014 0.00036 0.00049
F4 0.00035 0.00296 -0.00077
F5 -0.00017 0.00013 0.00142
F6 -0.00915 0.00401 0.00334
F7 0.00007 0.00016 0.00501
F8 -0.00010 0.00103 0.00059
F9 -0.00198 0.00292 0.00667
F10 -0.00047 0.00148 -0.00180
F11 -0.00076 0.00151 0.00010
F12 0.00098 -0.00427 -0.00156
F13 0.00262 -0.00204 -0.00378
F14 -0.00054 0.00042 0.00045
F15 0.00639 0.01022 0.00131
F16 0.00809 0.00907 -0.00263
F17 0.00037 0.00086 0.00174
F18 -0.00062 0.00092 -0.00031
F19 -0.04362 -0.05494 -0.02283
F20 0.00007 0.00095 0.00278
F21 0.00553 -0.00154 0.01027
F22 -0.00054 0.00562 -0.00575
F23 -0.00548 0.00267 -0.01157
F24 0.00078 -0.00055 0.00055
F25 0.00025 -0.00062 0.00130
F26 -0.00035 -0.00082 0.00073
F27 -0.00022 0.00050 0.00163
F28 0.00057 -0.00131 0.00116
Mg1 0.00000 -0.00240 -0.00065
Mg2 -0.00001 -0.00436 -0.00019
Mg3 0.00122 0.00315 -0.00226
Mg4 0.02125 0.01407 0.00318
Mg5 0.01350 0.01530 0.01327
Zn1 -0.00012 0.00000 -0.00376
Zn2 0.00172 -0.00512 0.00266
Zn3 -0.00041 -0.00537 -0.00023
Zn4 -0.00025 -0.00265 0.00407
Zn5 0.00020 -0.00042 -0.00396
Zn6 -0.00235 -0.00187 0.00467
Zn7 0.00015 -0.00101 -0.00076
Zn8 0.00075 0.00054 -0.00071
Sn1 0.00366 0.00862 -0.00417
Sn2 -0.00190 -0.00547 0.00241
Sn3 0.00039 0.00228 0.00032
Sn4 0.00096 -0.00002 0.00160
Sn5 0.00055 -0.00104 0.00055

F19 moved by -0.00137 -0.01494 0.00000; energy -91390.120288
O1 -0.00050 -0.00037 0.00062
O2 -0.00004 -0.00240 -0.00106
O3 -0.00018 -0.00275 0.00187
O4 -0.00059 -0.00167 0.00162
F1 0.00033 -0.00119 -0.00013
F2 0.00026 -0.00286 -0.00001
F3 -0.00031 -0.00030 0.00023
F4 -0.00030 -0.00131 -0.00070
F5 0.00011 -0.00017 -0.00052
F6 0.00851 -0.00397 -0.00449
F7 0.00001 -0.00062 -0.00574
F8 -0.00032 -0.00065 -0.00105
F9 0.00300 -0.00298 -0.00689
F10 -0.00100 -0.00051 -0.00042
F11 0.00011 -0.00139 -0.00120
F12 -0.00204 0.00390 0.00007
F13 -0.00275 0.00139 0.00340
F14 -0.00159 -0.00064 -0.00060
F15 -0.00681 -0.01118 -0.00300
F16 -0.00688 -0.00886 -0.00045
F17 0.00046 -0.00009 0.00191
F18 -0.00045 -0.00135 0.00066
F19 0.04591 0.05445 0.02005
F20 0.00144 0.00044 0.00199
F21 -0.00588 0.00182 -0.01051
F22 0.00207 -0.00731 0.00468
F23 0.00573 -0.00179 0.01004
F24 0.00026 0.00143 -0.00009
F25 0.00102 0.00097 0.00175
F26 -0.00013 0.00025 -0.00009
F27 -0.00103 0.00047 0.00077
F28 -0.00065 0.00076 -0.00192
Mg1 -0.00031 0.00060 0.00067
Mg2 0.00026 0.00460 0.00310
Mg3 -0.00113 -0.00207 0.00319
Mg4 -0.02192 -0.01273 0.00047
Mg5 -0.01377 -0.01371 -0.01001
Zn1 0.00118 0.00010 0.00167
Zn2 -0.00191 0.00505 0.00075
Zn3 0.00031 0.00360 0.00177
Zn4 0.00028 0.00156 -0.00317
Zn5 0.00085 -0.00010 0.00053
Zn6 0.00203 0.00425 -0.00424
Zn7 -0.00004 0.00079 -0.00066
Zn8 0.00071 0.00049 -0.00136
Sn1 -0.00546 -0.00873 0.00160
Sn2 0.00187 0.00184 0.00102
Sn3 -0.00110 0.00114 -0.00377
Sn4 -0.00065 -0.00083 -0.00212
Sn5 0.00097 0.00269 -0.00028

F19 moved by 0.00007 0.00493 0.01417; energy -91390.119754
O1 -0.00119 -0.00178 0.00271
O2 0.00019 0.00027 -0.00260
O3 -0.00025 -0.00472 0.00340
O4 -0.00021 -0.00042 -0.00402
F1 0.00041 -0.00063 0.00005
F2 -0.00014 0.00120 -0.00206
F3 -0.00026 -0.00061 0.00231
F4 0.00021 0.00208 -0.00052
F5 -0.00029 0.00047 0.00444
F6 -0.01065 0.00927 -0.00037
F7 0.00112 0.00527 0.01324
F8 0.00003 0.00105 0.00247
F9 0.00109 0.00836 -0.00062
F10 -0.00169 0.00001 -0.00149
F11 -0.00064 0.00170 0.00009
F12 0.00219 -0.00306 -0.00704
F13 -0.00663 -0.00593 0.00629
F14 -0.00033 0.00264 -0.00050
F15 0.00433 0.00871 -0.00274
F16 0.00201 0.00033 -0.00521
F17 0.00062 -0.00044 0.00340
F18 -0.00045 0.00036 0.00040
F19 -0.04494 -0.03464 -0.12365
F20 0.00747 0.00768 0.01439
F21 0.01518 0.00472 0.01837
F22 0.00093 -0.00256 -0.00373
F23 0.00907 -0.01365 0.01580
F24 0.00015 0.00211 0.00226
F25 -0.00064 -0.00417 0.00318
F26 -0.00047 0.00119 0.00363
F27 -0.00492 0.00446 0.00803
F28 0.00120 0.00045 0.00354
Mg1 -0.00003 -0.00135 -0.00278
Mg2 -0.00023 -0.00363 0.00011
Mg3 0.00433 -0.00236 -0.00781
Mg4 0.01278 0.00788 0.01583
Mg5 0.02506 0.01429 0.03389
Zn1 -0.00087 -0.00441 -0.01271
Zn2 0.00038 -0.00493 0.00625
Zn3 -0.00193 -0.00471 0.00342
Zn4 0.00155 0.00655 -0.00155
Zn5 -0.00040 -0.00442 -0.00716
Zn6 -0.00047 0.00130 0.00620
Zn7 0.00025 0.00219 -0.00472
Zn8 0.00128 0.00014 -0.00341
Sn1 -0.01276 -0.00257 0.02463
Sn2 -0.00037 -0.00126 0.00434
Sn3 0.00024 0.00688 -0.00123
Sn4 -0.00228 0.00193 -0.00775
Sn5 0.00095 -0.00120 0.00100

F19 moved by -0.00007 -0.00493 -0.01417; energy -91390.119779
O1 0.00028 0.00169 -0.00281
O2 -0.00029 0.00022 0.00140
O3 -0.00093 0.00054 -0.00106
O4 -0.00026 -0.00026 0.00324
F1 -0.00003 0.00091 -0.00091
F2 0.00041 -0.00213 0.00105
F3 -0.00020 0.00069 -0.00161
F4 -0.00017 -0.00043 -0.00097
F5 0.00022 -0.00050 -0.00359
F6 0.01006 -0.00922 -0.00095
F7 -0.00101 -0.00561 -0.01374
F8 -0.00044 -0.00063 -0.00297
F9 -0.00012 -0.00837 0.00058
F10 0.00022 0.00097 -0.00076
F11 0.00000 -0.00158 -0.00122
F12 -0.00331 0.00271 0.00556
F13 0.00640 0.00517 -0.00667
F14 -0.00179 -0.00290 0.00039
F15 -0.00495 -0.00995 0.00090
F16 -0.00050 0.00026 0.00211
F17 0.00021 0.00122 0.00023
F18 -0.00062 -0.00080 -0.00002
F19 0.04307 0.03446 0.12291
F20 -0.00611 -0.00640 -0.00975
F21 -0.01616 -0.00470 -0.01915
F22 0.00067 0.00059 0.00288
F23 -0.00876 0.01427 -0.01736
F24 0.00091 -0.00129 -0.00180
F25 0.00194 0.00459 -0.00014
F26 0.00000 -0.00180 -0.00299
F27 0.00377 -0.00357 -0.00573
F28 -0.00125 -0.00100 -0.00433
Mg1 -0.00027 -0.00048 0.00286
Mg2 0.00047 0.00388 0.00287
Mg3 -0.00418 0.00344 0.00879
Mg4 -0.01299 -0.00676 -0.01209
Mg5 -0.02248 -0.01156 -0.02855
Zn1 0.00190 0.00455 0.01069
Zn2 -0.00061 0.00492 -0.00282
Zn3 0.00183 0.00290 -0.00197
Zn4 -0.00151 -0.00765 0.00256
Zn5 0.00145 0.00396 0.00374
Zn6 0.00022 0.00112 -0.00589
Zn7 -0.00014 -0.00244 0.00335
Zn8 0.00018 0.00092 0.00133
Sn1 0.01237 0.00194 -0.03091
Sn2 0.00027 -0.00243 -0.00089
Sn3 -0.00099 -0.00353 -0.00229
Sn4 0.00259 -0.00276 0.00725
Sn5 0.00057 0.00287 -0.00078

F20 moved by 0.01500 0.00000 0.00000; energy -91390.119534
O1 -0.00153 -0.00001 0.00022
O2 0.00086 0.00078 -0.00180
O3 0.00020 -0.00197 0.00121
O4 0.00065 -0.00009 -0.00156
F1 0.00003 0.00074 -0.00066
F2 0.00015 -0.00024 -0.00082
F3 -0.00227 -0.00122 0.00058
F4 0.00084 0.00055 -0.00048
F5 0.00845 -0.00527 0.01928
F6 -0.00054 0.00069 -0.00006
F7 -0.00312 -0.00126 -0.00284
F8 0.00244 0.00727 -0.00693
F9 -0.00145 -0.00306 0.00082
F10 -0.00070 0.00023 -0.00110
F11 -0.00144 0.00001 0.00001
F12 0.00220 -0.00079 0.00110
F13 -0.00025 -0.00033 0.00090
F14 0.00378 0.01264 -0.00919
F15 -0.00009 0.00022 -0.00098
F16 0.00047 0.00016 -0.00221
F17 0.00164 -0.00005 0.00206
F18 -0.00108 0.00076 -0.00011
F19 -0.00446 -0.00025 0.00616
F20 -0.15850 -0.01622 0.01853
F21 -0.00052 -0.00721 -0.01846
F22 -0.00066 0.00038 -0.00036
F23 0.00027 -0.00029 -0.00010
F24 0.00340 -0.01353 -0.00150
F25 0.00205 0.00118 0.00078
F26 0.00228 0.01124 0.00674
F27 0.02490 0.00206 0.00670
F28 0.00214 -0.00030 -0.00041
Mg1 0.00016 0.00344 -0.00201
Mg2 0.00036 -0.00086 0.00332
Mg3 0.00073 -0.00221 -0.00529
Mg4 0.00022 0.00138 0.00470
Mg5 -0.00140 0.00075 -0.00007
Zn1 0.01735 -0.00322 -0.01675
Zn2 0.00039 -0.00079 0.00150
Zn3 0.00257 -0.00147 0.00362
Zn4 0.00067 -0.00048 0.00009
Zn5 0.08186 0.01244 -0.00623
Zn6 -0.00076 -0.00145 0.00052
Zn7 0.00066 -0.00254 -0.00091
Zn8 0.00294 -0.00326 -0.00089
Sn1 0.02111 0.00869 0.00054
Sn2 -0.00087 -0.00087 0.00232
Sn3 -0.00177 0.00229 -0.00123
Sn4 -0.00194 0.00246 0.00036
Sn5 -0.00248 -0.00107 0.00084

F20 moved by -0.01500 0.00000 0.00000; energy -91390.119473
O1 0.00063 -0.00009 -0.00030
O2 -0.00097 -0.00031 0.00058
O3 -0.00139 -0.00223 0.00113
O4 -0.00114 -0.00060 0.00075
F1 0.00035 -0.00046 -0.00018
F2 0.00012 -0.00068 -0.00020
F3 0.00183 0.00125 0.00015
F4 -0.00080 0.00111 -0.00100
F5 -0.00863 0.00536 -0.01888
F6 0.00003 -0.00063 -0.00116
F7 0.00322 0.00081 0.00210
F8 -0.00287 -0.00681 0.00637
F9 0.00240 0.00325 -0.00086
F10 -0.00077 0.00073 -0.00113
F11 0.00082 0.00012 -0.00113
F12 -0.00322 0.00042 -0.00264
F13 0.00011 -0.00037 -0.00128
F14 -0.00593 -0.01313 0.00923
F15 -0.00057 -0.00147 -0.00081
F16 0.00098 0.00029 -0.00090
F17 -0.00081 0.00083 0.00158
F18 0.00002 -0.00119 0.00048
F19 0.00666 0.00011 -0.00839
F20 0.16775 0.02071 -0.01297
F21 0.00024 0.00747 0.01852
F22 0.00228 -0.00229 -0.00056
F23 -0.00009 0.00113 -0.00155
F24 -0.00241 0.01430 0.00196
F25 -0.00078 -0.00081 0.00228
F26 -0.00274 -0.01204 -0.00621
F27 -0.02521 -0.00126 -0.00423
F28 -0.00226 -0.00025 -0.00035
Mg1 -0.00049 -0.00530 0.00206
Mg2 -0.00011 0.00113 -0.00036
Mg3 -0.00066 0.00331 0.00626
Mg4 -0.00076 -0.00035 -0.00106
Mg5 0.00087 0.00104 0.00312
Zn1 -0.01488 0.00276 0.01292
Zn2 -0.00061 0.00073 0.00193
Zn3 -0.00273 -0.00034 -0.00212
Zn4 -0.00064 -0.00059 0.00085
Zn5 -0.09079 -0.01528 0.00338
Zn6 0.00047 0.00388 -0.00016
Zn7 -0.00053 0.00232 -0.00051
Zn8 -0.00151 0.00433 -0.00120
Sn1 -0.02275 -0.00859 -0.00290
Sn2 0.00082 -0.00278 0.00112
Sn3 0.00106 0.00108 -0.00226
Sn4 0.00226 -0.00332 -0.00088
Sn5 0.00404 0.00274 -0.00061

F20 moved by 0.00137 0.01494 0.00000; energy -91390.120374
O1 0.00009 0.00243 0.00030
O2 0.00010 0.00123 -0.00208
O3 0.00027 0.00095 0.00029
O4 -0.00023 0.00241 -0.00032
F1 0.00019 0.00078 -0.00045
F2 0.00008 0.00002 -0.00079
F3 -0.00104 0.00491 -0.00269
F4 0.00026 0.00089 -0.00075
F5 -0.00037 -0.00405 0.00263
F6 -0.00031 0.00056 0.00054
F7 -0.00002 -0.00006 0.00346
F8 0.00116 -0.00004 -0.00267
F9 -0.00298 -0.00576 -0.00354
F10 -0.00091 0.00106 -0.00117
F11 -0.00056 0.00000 -0.00058
F12 0.00213 -0.00069 0.00320
F13 -0.00009 -0.00030 0.00159
F14 0.00361 0.00773 -0.00719
F15 -0.00028 0.00007 -0.00004
F16 0.00059 -0.00057 -0.00142
F17 0.00020 0.00132 0.00105
F18 -0.00090 0.00121 -0.00081
F19 -0.00349 0.00055 0.00679
F20 -0.03228 -0.04496 -0.01475
F21 -0.00241 -0.00195 0.00053
F22 0.00008 0.00047 -0.00011
F23 0.00051 -0.00002 0.00067
F24 -0.00719 0.01350 0.00464
F25 0.00062 0.00141 0.00064
F26 0.00433 0.00791 0.00539
F27 -0.00191 -0.00209 -0.00057
F28 -0.00003 -0.00039 0.00112
Mg1 0.00117 -0.00002 0.00128
Mg2 0.00021 -0.00027 0.00181
Mg3 -0.00099 0.00145 -0.00399
Mg4 0.00004 0.00135 0.00018
Mg5 -0.00028 0.00006 -0.00330
Zn1 -0.00079 0.00708 0.00237
Zn2 0.00009 -0.00122 0.00128
Zn3 0.00121 -0.00141 0.00396
Zn4 -0.00004 -0.00124 -0.00060
Zn5 0.02978 0.00962 -0.00083
Zn6 -0.00032 -0.00207 0.00028
Zn7 -0.00185 -0.00331 0.00096
Zn8 0.00049 -0.00482 0.00000
Sn1 0.01199 0.01643 0.00400
Sn2 -0.00018 -0.00107 0.00194
Sn3 -0.00027 -0.00170 -0.00133
Sn4 0.00082 -0.00469 -0.00271
Sn5 -0.00033 -0.00270 0.00178

F20 moved by -0.00137 -0.01494 0.00000; energy -91390.120353
O1 -0.00098 -0.00253 -0.00039
O2 -0.00020 -0.00075 0.00085
O3 -0.00145 -0.00516 0.00205
O4 -0.00025 -0.00309 -0.00049
F1 0.00020 -0.00052 -0.00039
F2 0.00019 -0.00095 -0.00022
F3 0.00055 -0.00469 0.00330
F4 -0.00022 0.00074 -0.00072
F5 0.00036 0.00398 -0.00165
F6 -0.00019 -0.00049 -0.00174
F7 0.00011 -0.00037 -0.00420
F8 -0.00156 0.00035 0.00219
F9 0.00391 0.00584 0.00356
F10 -0.00057 -0.00010 -0.00107
F11 -0.00007 0.00011 -0.00052
F12 -0.00309 0.00032 -0.00468
F13 -0.00005 -0.00039 -0.00197
F14 -0.00583 -0.00801 0.00712
F15 -0.00038 -0.00131 -0.00174
F16 0.00085 0.00103 -0.00169
F17 0.00062 -0.00057 0.00258
F18 -0.00016 -0.00164 0.00118
F19 0.00564 -0.00067 -0.00901
F20 0.03415 0.04613 0.01924
F21 0.00209 0.00206 -0.00081
F22 0.00152 -0.00239 -0.00082
F23 -0.00033 0.00086 -0.00232
F24 0.00844 -0.01285 -0.00432
F25 0.00066 -0.00104 0.00242
F26 -0.00493 -0.00861 -0.00484
F27 0.00064 0.00303 0.00289
F28 -0.00005 -0.00014 -0.00187
Mg1 -0.00146 -0.00175 -0.00123
Mg2 0.00004 0.00054 0.00112
Mg3 0.00109 -0.00043 0.00491
Mg4 -0.00059 -0.00034 0.00349
Mg5 -0.00024 0.00170 0.00631
Zn1 0.00174 -0.00681 -0.00430
Zn2 -0.00031 0.00117 0.00214
Zn3 -0.00132 -0.00038 -0.00247
Zn4 0.00007 0.00017 0.00154
Zn5 -0.02911 -0.00974 -0.00257
Zn6 0.00004 0.00449 0.00008
Zn7 0.00192 0.00308 -0.00235
Zn8 0.00097 0.00588 -0.00209
Sn1 -0.01351 -0.01651 -0.00655
Sn2 0.00012 -0.00256 0.00150
Sn3 -0.00045 0.00509 -0.00216
Sn4 -0.00052 0.00384 0.00219
Sn5 0.00186 0.00436 -0.00154

F20 moved by 0.00007 0.00493 0.01417; energy -91390.120087
O1 0.00024 0.00162 -0.00008
O2 -0.00072 0.00044 -0.00056
O3 0.00056 0.00054 -0.00116
O4 0.00044 0.00127 -0.00046
F1 0.00017 -0.00112 0.00102
F2 0.00030 -0.00081 0.00052
F3 0.00055 -0.00234 -0.00169
F4 -0.00023 -0.00062 0.00147
F5 0.00837 -0.00419 0.00861
F6 -0.00019 0.00150 0.00273
F7 0.00152 0.00411 0.01144
F8 -0.00398 -0.00952 0.00648
F9 -0.00040 -0.00695 0.00335
F10 -0.00004 0.00006 0.00060
F11 0.00007 -0.00040 0.00204
F12 0.00337 -0.00071 0.00671
F13 0.00004 0.00045 0.00292
F14 -0.00225 -0.00138 -0.00271
F15 -0.00037 0.00071 0.00242
F16 -0.00013 -0.00129 0.00034
F17 -0.00027 -0.00016 -0.00045
F18 -0.00082 0.00029 -0.00149
F19 -0.00568 0.00099 0.01315
F20 0.00715 -0.03169 -0.08222
F21 -0.00746 0.00490 0.01282
F22 -0.00096 0.00173 0.00054
F23 0.00043 0.00049 0.00183
F24 -0.00683 0.01887 0.00091
F25 0.00081 0.00248 -0.00243
F26 0.00402 0.00821 0.00149
F27 -0.00698 -0.00164 -0.00836
F28 -0.00095 0.00171 0.00291
Mg1 -0.00048 0.00415 -0.00217
Mg2 0.00038 0.00143 -0.00416
Mg3 -0.00308 -0.00285 -0.00683
Mg4 0.00078 0.00049 -0.00460
Mg5 0.00044 -0.00265 -0.00971
Zn1 -0.00495 0.00376 0.01587
Zn2 0.00011 -0.00133 -0.00160
Zn3 0.00203 0.00266 0.00077
Zn4 -0.00047 -0.00043 -0.00220
Zn5 0.00001 0.00182 0.01012
Zn6 -0.00091 -0.00339 -0.00061
Zn7 0.00063 0.00303 0.00318
Zn8 -0.00002 -0.00368 0.00289
Sn1 0.01407 0.01645 0.01607
Sn2 -0.00012 0.00096 -0.00103
Sn3 -0.00089 -0.00148 0.00222
Sn4 0.00181 -0.00627 -0.00282
Sn5 0.00082 -0.00020 0.00188

F20 moved by -0.00007 -0.00493 -0.01417; energy -91390.120021
O1 -0.00115 -0.00171 0.00001
O2 0.00061 0.00005 -0.00071
O3 -0.00172 -0.00472 0.00350
O4 -0.00090 -0.00194 -0.00038
F1 0.00021 0.00138 -0.00185
F2 -0.00003 -0.00011 -0.00155
F3 -0.00101 0.00235 0.00243
F4 0.00028 0.00226 -0.00294
F5 -0.00859 0.00420 -0.00763
F6 -0.00033 -0.00141 -0.00393
F7 -0.00148 -0.00463 -0.01241
F8 0.00362 0.01001 -0.00699
F9 0.00136 0.00699 -0.00329
F10 -0.00144 0.00090 -0.00282
F11 -0.00071 0.00053 -0.00314
F12 -0.00430 0.00032 -0.00812
F13 -0.00018 -0.00116 -0.00327
F14 0.00018 0.00131 0.00244
F15 -0.00027 -0.00192 -0.00420
F16 0.00157 0.00172 -0.00345
F17 0.00110 0.00092 0.00409
F18 -0.00025 -0.00070 0.00185
F19 0.00776 -0.00114 -0.01528
F20 -0.00886 0.03238 0.08552
F21 0.00676 -0.00460 -0.01260
F22 0.00253 -0.00361 -0.00147
F23 -0.00024 0.00032 -0.00345
F24 0.00794 -0.01818 -0.00037
F25 0.00048 -0.00208 0.00543
F26 -0.00457 -0.00879 -0.00077
F27 0.00567 0.00260 0.01072
F28 0.00088 -0.00224 -0.00362
Mg1 0.00017 -0.00593 0.00216
Mg2 -0.00014 -0.00119 0.00710
Mg3 0.00324 0.00389 0.00769
Mg4 -0.00133 0.00055 0.00822
Mg5 -0.00099 0.00442 0.01268
Zn1 0.00797 -0.00420 -0.01961
Zn2 -0.00032 0.00124 0.00503
Zn3 -0.00211 -0.00445 0.00081
Zn4 0.00051 -0.00062 0.00311
Zn5 0.00155 -0.00232 -0.01354
Zn6 0.00061 0.00572 0.00099
Zn7 -0.00049 -0.00323 -0.00459
Zn8 0.00149 0.00467 -0.00498
Sn1 -0.01448 -0.01537 -0.01631
Sn2 0.00004 -0.00456 0.00447
Sn3 0.00014 0.00486 -0.00566
Sn4 -0.00151 0.00543 0.00226
Sn5 0.00067 0.00180 -0.00161

F21 moved by 0.01500 0.00000 0.00000; energy -91390.120052
O1 -0.00070 0.00009 -0.00022
O2 0.00015 0.00082 -0.00075
O3 -0.00053 -0.00665 0.00114
O4 0.00122 -0.00007 -0.00130
F1 0.00018 0.00033 -0.00047
F2 0.00036 -0.00064 -0.00030
F3 -0.00146 0.00042 0.00096
F4 0.00019 0.00107 -0.00080
F5 -0.00014 0.00012 0.00037
F6 -0.00082 -0.00085 -0.00165
F7 -0.00023 -0.00023 -0.00018
F8 -0.00007 0.00065 -0.00062
F9 0.00375 -0.01146 0.00306
F10 -0.00054 0.00059 -0.00115
F11 -0.00060 0.00015 -0.00059
F12 0.01142 -0.00190 -0.00295
F13 -0.00049 -0.00051 -0.00069
F14 -0.00271 0.00567 0.00035
F15 0.00015 0.00008 -0.00051
F16 -0.00199 0.00337 -0.00409
F17 0.00157 0.00038 0.00300
F18 -0.00098 0.00006 -0.00028
F19 0.00909 0.00498 0.01387
F20 0.00031 -0.00158 -0.00446
F21 -0.09085 -0.00222 0.00242
F22 -0.00093 -0.00030 -0.00063
F23 0.00061 -0.00021 -0.00006
F24 0.00079 -0.00034 0.00002
F25 0.00330 0.00361 -0.00065
F26 -0.00041 -0.00048 0.00087
F27 0.00900 -0.00223 -0.00084
F28 0.00035 -0.00052 -0.00057
Mg1 0.00003 -0.00122 -0.00023
Mg2 0.00007 -0.00042 0.00136
Mg3 0.00053 0.00071 0.00062
Mg4 0.01069 0.00178 0.00806
Mg5 -0.00338 0.00100 -0.00064
Zn1 -0.00080 0.00096 0.00063
Zn2 0.00042 0.00025 0.00156
Zn3 0.00441 0.00044 0.00081
Zn4 0.00072 -0.00035 0.00088
Zn5 0.00369 -0.00419 -0.01286
Zn6 -0.00046 -0.00171 -0.00037
Zn7 0.00014 -0.00086 0.00081
Zn8 0.00192 0.00028 -0.00143
Sn1 0.05141 0.00878 -0.00296
Sn2 -0.00189 -0.00288 0.00242
Sn3 -0.00432 0.00458 -0.00134
Sn4 -0.00073 0.00021 -0.00052
Sn5 -0.00149 0.00048 0.00090

F21 moved by -0.01500 0.00000 0.00000; energy -91390.120088
O1 -0.00021 -0.00018 0.00013
O2 -0.00024 -0.00032 -0.00048
O3 -0.00064 0.00244 0.00120
O4 -0.00167 -0.00063 0.00046
F1 0.00020 -0.00006 -0.00037
F2 -0.00009 -0.00029 -0.00071
F3 0.00100 -0.00035 -0.00025
F4 -0.00015 0.00058 -0.00068
F5 0.00009 -0.00015 0.00050
F6 0.00033 0.00090 0.00043
F7 0.00030 -0.00023 -0.00058
F8 -0.00035 -0.00026 0.00013
F9 -0.00269 0.01133 -0.00300
F10 -0.00092 0.00038 -0.00109
F11 -0.00004 -0.00003 -0.00052
F12 -0.01245 0.00154 0.00169
F13 0.00036 -0.00020 0.00030
F14 0.00065 -0.00580 -0.00047
F15 -0.00080 -0.00130 -0.00127
F16 0.00346 -0.00279 0.00087
F17 -0.00073 0.00038 0.00066
F18 -0.00009 -0.00048 0.00064
F19 -0.00691 -0.00501 -0.01574
F20 0.00107 0.00287 0.00905
F21 0.08436 0.00202 -0.00235
F22 0.00251 -0.00161 -0.00028
F23 -0.00043 0.00103 -0.00158
F24 0.00025 0.00119 0.00044
F25 -0.00195 -0.00320 0.00367
F26 -0.00006 -0.00011 -0.00021
F27 -0.01019 0.00311 0.00308
F28 -0.00042 -0.00002 -0.00019
Mg1 -0.00033 -0.00059 0.00027
Mg2 0.00018 0.00067 0.00159
Mg3 -0.00044 0.00036 0.00031
Mg4 -0.01135 -0.00073 -0.00428
Mg5 0.00288 0.00077 0.00363
Zn1 0.00189 -0.00083 -0.00265
Zn2 -0.00064 -0.00030 0.00187
Zn3 -0.00447 -0.00228 0.00071
Zn4 -0.00067 -0.00072 0.00007
Zn5 -0.00278 0.00365 0.00929
Zn6 0.00018 0.00406 0.00073
Zn7 -0.00004 0.00063 -0.00219
Zn8 -0.00046 0.00076 -0.00066
Sn1 -0.04687 -0.00831 -0.00045
Sn2 0.00177 -0.00074 0.00101
Sn3 0.00356 -0.00124 -0.00210
Sn4 0.00103 -0.00105 -0.00001
Sn5 0.00298 0.00118 -0.00064

F21 moved by 0.00137 0.01494 0.00000; energy -91390.120377
O1 -0.00055 0.00081 -0.00033
O2 0.00133 0.00230 -0.00102
O3 0.00033 0.00731 0.00124
O4 -0.00099 0.00309 0.00157
F1 0.00005 0.00059 -0.00114
F2 -0.00010 0.00085 -0.00061
F3 0.00098 -0.00052 -0.00108
F4 0.00007 0.00157 -0.00108
F5 0.00014 -0.00085 0.00140
F6 -0.00044 0.00069 0.00112
F7 0.00004 -0.00013 0.00052
F8 -0.00030 -0.00075 -0.00006
F9 -0.01102 0.00110 -0.00046
F10 -0.00060 0.00117 -0.00229
F11 -0.00033 0.00039 -0.00048
F12 0.00089 -0.00211 0.00042
F13 0.00007 -0.00136 -0.00014
F14 0.00210 0.01693 0.00327
F15 -0.00026 -0.00016 -0.00036
F16 0.00115 0.00638 -0.01086
F17 -0.00098 0.00082 -0.00166
F18 -0.00077 0.00179 0.00035
F19 0.00853 -0.00198 0.00597
F20 -0.00663 -0.00084 0.00726
F21 -0.01021 -0.04578 -0.00296
F22 0.00164 0.00051 -0.00030
F23 -0.00018 -0.00018 -0.00076
F24 0.00015 0.00132 0.00085
F25 -0.00290 0.00116 0.00140
F26 -0.00024 0.00099 0.00165
F27 0.00431 -0.00123 0.00097
F28 -0.00002 -0.00017 0.00022
Mg1 -0.00045 -0.00030 0.00126
Mg2 0.00010 -0.00062 0.00149
Mg3 -0.00005 0.00087 -0.00139
Mg4 0.00017 0.01216 0.00758
Mg5 -0.00092 0.00077 -0.00029
Zn1 0.00142 -0.00005 -0.00312
Zn2 0.00002 -0.00269 0.00081
Zn3 0.00210 -0.00766 0.00313
Zn4 0.00086 -0.00025 0.00247
Zn5 -0.00180 0.00066 -0.01285
Zn6 -0.00036 -0.00105 -0.00028
Zn7 0.00074 -0.00035 0.00095
Zn8 0.00010 -0.00247 -0.00186
Sn1 0.01613 0.01814 0.00140
Sn2 -0.00239 -0.00374 0.00347
Sn3 -0.00084 -0.00060 -0.00485
Sn4 0.00075 -0.00184 -0.00014
Sn5 -0.00089 -0.00468 -0.00043

F21 moved by -0.00137 -0.01494 0.00000; energy -91390.120371
O1 -0.00035 -0.00090 0.00024
O2 -0.00145 -0.00182 -0.00019
O3 -0.00149 -0.01145 0.00109
O4 0.00052 -0.00381 -0.00236
F1 0.00033 -0.00033 0.00030
F2 0.00038 -0.00178 -0.00040
F3 -0.00142 0.00058 0.00179
F4 -0.00002 0.00008 -0.00040
F5 -0.00020 0.00081 -0.00051
F6 -0.00007 -0.00064 -0.00232
F7 0.00004 -0.00033 -0.00129
F8 -0.00012 0.00112 -0.00042
F9 0.01215 -0.00103 0.00050
F10 -0.00087 -0.00021 0.00006
F11 -0.00031 -0.00028 -0.00063
F12 -0.00185 0.00174 -0.00197
F13 -0.00021 0.00067 -0.00025
F14 -0.00432 -0.01771 -0.00358
F15 -0.00039 -0.00110 -0.00143
F16 0.00031 -0.00597 0.00793
F17 0.00179 -0.00005 0.00525
F18 -0.00029 -0.00223 0.00002
F19 -0.00641 0.00171 -0.00820
F20 0.00807 0.00224 -0.00254
F21 0.00997 0.04682 0.00315
F22 -0.00001 -0.00237 -0.00062
F23 0.00036 0.00102 -0.00090
F24 0.00089 -0.00044 -0.00039
F25 0.00411 -0.00081 0.00166
F26 -0.00023 -0.00156 -0.00102
F27 -0.00556 0.00220 0.00141
F28 -0.00006 -0.00038 -0.00099
Mg1 0.00014 -0.00149 -0.00121
Mg2 0.00014 0.00090 0.00145
Mg3 0.00014 0.00019 0.00233
Mg4 -0.00071 -0.01120 -0.00412
Mg5 0.00040 0.00102 0.00336
Zn1 -0.00036 0.00016 0.00105
Zn2 -0.00023 0.00263 0.00260
Zn3 -0.00225 0.00589 -0.00166
Zn4 -0.00083 -0.00083 -0.00153
Zn5 0.00283 -0.00127 0.00935
Zn6 0.00006 0.00349 0.00064
Zn7 -0.00062 0.00014 -0.00235
Zn8 0.00134 0.00353 -0.00019
Sn1 -0.01783 -0.01837 -0.00426
Sn2 0.00234 0.00009 -0.00004
Sn3 0.00009 0.00404 0.00129
Sn4 -0.00043 0.00097 -0.00037
Sn5 0.00246 0.00636 0.00065

F21 moved by 0.00007 0.00493 0.01417; energy -91390.120017
O1 -0.00054 0.00001 0.00116
O2 -0.00035 -0.00026 -0.00312
O3 -0.00002 -0.00285 0.00174
O4 0.00010 -0.00038 -0.00339
F1 0.00032 -0.00055 0.00046
F2 0.00021 -0.00039 -0.00120
F3 -0.00007 -0.00059 0.00052
F4 0.00000 0.00045 -0.00009
F5 0.00020 -0.00067 0.00366
F6 -0.00079 0.00424 0.00253
F7 0.00039 0.00088 0.00270
F8 -0.00036 -0.00107 0.00156
F9 -0.00045 0.00028 -0.00317
F10 -0.00126 -0.00016 -0.00019
F11 -0.00014 0.00047 0.00036
F12 -0.00762 -0.00025 0.00179
F13 -0.00009 -0.00101 0.00350
F14 0.00102 0.01421 -0.00247
F15 -0.00003 0.00122 -0.00081
F16 -0.00009 -0.01006 0.00414
F17 0.00038 0.00014 0.00210
F18 -0.00084 0.00088 -0.00044
F19 0.02806 0.00689 0.01715
F20 -0.01880 0.00238 0.01586
F21 0.00107 -0.01822 -0.09465
F22 0.00140 0.00059 -0.00205
F23 0.00119 -0.00095 0.00206
F24 -0.00030 0.00309 0.00108
F25 0.00122 -0.00008 0.00150
F26 -0.00036 0.00198 0.00262
F27 0.00591 0.00031 0.00334
F28 -0.00026 0.00048 0.00200
Mg1 -0.00012 0.00051 -0.00200
Mg2 0.00011 -0.00016 0.00013
Mg3 0.00012 -0.00112 -0.00524
Mg4 -0.00326 0.00828 0.03946
Mg5 -0.00239 -0.00167 -0.00432
Zn1 0.00236 -0.00217 -0.00772
Zn2 0.00050 -0.00355 0.00275
Zn3 0.00030 -0.00027 0.00618
Zn4 -0.00090 0.00122 -0.00289
Zn5 -0.00362 -0.00783 -0.01302
Zn6 -0.00127 0.00026 0.00210
Zn7 0.00020 0.00098 -0.00141
Zn8 0.00143 -0.00168 -0.00194
Sn1 -0.00444 0.00756 0.02603
Sn2 0.00227 0.00184 0.00198
Sn3 0.00054 -0.00029 0.00075
Sn4 -0.00029 -0.00103 -0.00320
Sn5 -0.00070 -0.00189 0.00209

F21 moved by -0.00007 -0.00493 -0.01417; energy -91390.120042
O1 -0.00037 -0.00013 -0.00123
O2 0.00023 0.00074 0.00189
O3 -0.00118 -0.00144 0.00062
O4 -0.00059 -0.00032 0.00254
F1 0.00007 0.00082 -0.00130
F2 0.00006 -0.00052 0.00017
F3 -0.00040 0.00068 0.00022
F4 0.00004 0.00121 -0.00140
F5 -0.00028 0.00065 -0.00282
F6 0.00027 -0.00412 -0.00371
F7 -0.00031 -0.00134 -0.00347
F8 -0.00006 0.00150 -0.00205
F9 0.00136 -0.00001 0.00314
F10 -0.00022 0.00113 -0.00205
F11 -0.00049 -0.00034 -0.00147
F12 0.00654 -0.00015 -0.00333
F13 -0.00004 0.00028 -0.00385
F14 -0.00318 -0.01475 0.00246
F15 -0.00062 -0.00245 -0.00100
F16 0.00153 0.01043 -0.00725
F17 0.00046 0.00063 0.00158
F18 -0.00021 -0.00131 0.00082
F19 -0.02520 -0.00688 -0.01875
F20 0.02096 -0.00118 -0.01175
F21 -0.00117 0.01840 0.08956
F22 0.00022 -0.00248 0.00110
F23 -0.00099 0.00176 -0.00370
F24 0.00136 -0.00227 -0.00062
F25 0.00008 0.00042 0.00158
F26 -0.00011 -0.00261 -0.00197
F27 -0.00735 0.00067 -0.00095
F28 0.00018 -0.00104 -0.00276
Mg1 -0.00018 -0.00236 0.00204
Mg2 0.00014 0.00040 0.00284
Mg3 -0.00002 0.00219 0.00617
Mg4 0.00171 -0.00674 -0.03063
Mg5 0.00183 0.00345 0.00735
Zn1 -0.00137 0.00230 0.00573
Zn2 -0.00071 0.00345 0.00071
Zn3 -0.00046 -0.00159 -0.00468
Zn4 0.00093 -0.00226 0.00382
Zn5 0.00462 0.00722 0.00914
Zn6 0.00098 0.00218 -0.00170
Zn7 -0.00011 -0.00121 -0.00003
Zn8 0.00003 0.00276 -0.00016
Sn1 0.00267 -0.00773 -0.02895
Sn2 -0.00233 -0.00549 0.00148
Sn3 -0.00123 0.00370 -0.00416
Sn4 0.00058 0.00022 0.00265
Sn5 0.00226 0.00357 -0.00184

F22 moved by 0.01500 0.00000 0.00000; energy -91390.119494
O1 -0.00034 -0.00019 -0.00097
O2 0.00146 -0.00968 -0.00062
O3 -0.00149 -0.00588 0.00216
O4 0.02036 -0.00288 0.00481
F1 0.00031 0.00035 0.00025
F2 0.00260 0.00802 0.00346
F3 -0.00216 -0.00014 0.00088
F4 0.00192 0.00059 -0.00118
F5 -0.00007 0.00052 0.00013
F6 0.00371 0.00720 -0.00963
F7 -0.00105 -0.00041 0.00008
F8 -0.00022 0.00079 0.00028
F9 -0.00011 -0.00203 0.00094
F10 -0.00087 0.00013 -0.00092
F11 -0.00302 -0.00097 -0.00280
F12 0.00100 -0.00043 -0.00033
F13 -0.00034 0.00045 -0.00051
F14 -0.00218 0.00005 0.00010
F15 0.00851 -0.00376 0.01795
F16 0.00013 -0.00014 -0.00151
F17 0.00310 -0.00047 0.00479
F18 -0.00161 0.01257 -0.00831
F19 -0.00112 -0.00115 -0.00058
F20 -0.00075 0.00007 0.00072
F21 -0.00188 0.00107 0.00018
F22 -0.16679 -0.02660 0.02221
F23 0.00040 0.00004 -0.00044
F24 0.00104 0.00013 -0.00005
F25 0.01350 -0.00361 -0.00858
F26 -0.00046 -0.00029 0.00011
F27 0.00068 0.00051 0.00053
F28 0.00097 -0.00070 0.00002
Mg1 0.00007 -0.00091 -0.00033
Mg2 0.00067 -0.00318 -0.00316
Mg3 0.00038 -0.00030 0.00283
Mg4 -0.00013 -0.00318 0.00190
Mg5 -0.00041 0.00525 -0.00097
Zn1 0.00024 0.00014 -0.00101
Zn2 0.01305 -0.00507 -0.00971
Zn3 0.00436 -0.00343 -0.00045
Zn4 0.00057 -0.00060 0.00052
Zn5 0.00106 -0.00146 -0.00156
Zn6 0.11244 0.02678 -0.00431
Zn7 -0.00022 0.00028 0.00115
Zn8 0.00384 0.00085 0.00173
Sn1 0.00279 0.00222 -0.00120
Sn2 -0.00212 -0.00027 0.00258
Sn3 -0.00869 0.00511 -0.00963
Sn4 -0.00128 0.00047 -0.00047
Sn5 -0.00193 0.00417 -0.00112

F22 moved by -0.01500 0.00000 0.00000; energy -91390.119515
O1 -0.00056 0.00011 0.00088
O2 -0.00149 0.01015 -0.00061
O3 0.00034 0.00171 0.00017
O4 -0.02163 0.00249 -0.00577
F1 0.00007 -0.00008 -0.00109
F2 -0.00234 -0.00880 -0.00439
F3 0.00171 0.00021 -0.00019
F4 -0.00185 0.00105 -0.00031
F5 0.00001 -0.00055 0.00074
F6 -0.00421 -0.00720 0.00854
F7 0.00112 -0.00005 -0.00085
F8 -0.00021 -0.00040 -0.00077
F9 0.00106 0.00218 -0.00094
F10 -0.00061 0.00083 -0.00132
F11 0.00238 0.00107 0.00164
F12 -0.00198 0.00005 -0.00117
F13 0.00020 -0.00115 0.00013
F14 0.00006 -0.00028 -0.00023
F15 -0.00907 0.00245 -0.01933
F16 0.00131 0.00059 -0.00160
F17 -0.00227 0.00124 -0.00120
F18 0.00043 -0.01288 0.00861
F19 0.00325 0.00107 -0.00166
F20 0.00220 0.00126 0.00398
F21 0.00156 -0.00090 -0.00039
F22 0.15929 0.01972 -0.02395
F23 -0.00022 0.00079 -0.00122
F24 0.00000 0.00074 0.00051
F25 -0.01217 0.00392 0.01138
F26 -0.00001 -0.00029 0.00053
F27 -0.00189 0.00043 0.00184
F28 -0.00105 0.00015 -0.00078
Mg1 -0.00039 -0.00089 0.00041
Mg2 -0.00039 0.00342 0.00611
Mg3 -0.00030 0.00136 -0.00190
Mg4 -0.00046 0.00419 0.00176
Mg5 -0.00008 -0.00345 0.00401
Zn1 0.00082 -0.00002 -0.00104
Zn2 -0.01466 0.00597 0.01475
Zn3 -0.00446 0.00167 0.00196
Zn4 -0.00053 -0.00047 0.00043
Zn5 0.00000 0.00097 -0.00187
Zn6 -0.10139 -0.02070 0.00382
Zn7 0.00036 -0.00050 -0.00251
Zn8 -0.00238 0.00020 -0.00383
Sn1 -0.00443 -0.00234 -0.00166
Sn2 0.00204 -0.00335 0.00087
Sn3 0.00779 -0.00174 0.00619
Sn4 0.00158 -0.00133 -0.00005
Sn5 0.00340 -0.00259 0.00137

F22 moved by 0.00137 0.01494 0.00000; energy -91390.120299
O1 -0.00009 -0.00063 -0.00064
O2 -0.00728 0.01173 0.00164
O3 -0.00322 -0.00609 -0.00139
O4 -0.00568 -0.00466 -0.00298
F1 0.00012 0.00032 0.00078
F2 0.00327 0.00553 0.00295
F3 -0.00101 -0.00029 0.00138
F4 -0.00011 0.00079 0.00048
F5 -0.00013 -0.00012 0.00133
F6 0.00194 -0.00159 -0.00430
F7 -0.00019 -0.00040 -0.00062
F8 -0.00011 -0.00014 0.00083
F9 0.00230 0.00631 -0.00191
F10 -0.00031 0.00054 -0.00029
F11 -0.00044 0.00003 0.00234
F12 -0.00098 0.00044 -0.00209
F13 0.00001 0.00055 -0.00076
F14 -0.00112 0.00216 -0.00123
F15 -0.00017 -0.00497 0.00193
F16 0.00166 0.00241 -0.00156
F17 0.00166 -0.00031 0.00484
F18 0.00254 0.01196 -0.00930
F19 -0.00092 0.00635 -0.00494
F20 0.00191 0.00192 0.00454
F21 0.00033 0.00153 0.00103
F22 -0.03758 -0.05297 -0.00092
F23 -0.00043 0.00152 -0.00164
F24 0.00055 0.00156 -0.00036
F25 0.00473 -0.00299 -0.00073
F26 -0.00039 0.00060 0.00001
F27 -0.00146 0.00193 0.00271
F28 0.00018 -0.00009 -0.00052
Mg1 0.00051 -0.00074 -0.00265
Mg2 -0.00076 0.00115 -0.00191
Mg3 0.00003 0.00026 0.00134
Mg4 -0.00308 -0.00358 0.00485
Mg5 0.00148 0.00193 0.00392
Zn1 0.00053 -0.00084 -0.00222
Zn2 -0.00680 0.01196 0.01081
Zn3 -0.00080 -0.00838 0.00086
Zn4 0.00001 -0.00183 0.00052
Zn5 0.00057 -0.00303 -0.00223
Zn6 0.04797 0.01990 -0.00094
Zn7 -0.00051 0.00104 -0.00211
Zn8 0.00252 -0.00003 0.00307
Sn1 -0.00061 -0.00778 -0.00400
Sn2 0.00080 -0.00509 -0.00075
Sn3 -0.00342 0.01228 -0.00247
Sn4 0.00033 -0.00063 0.00047
Sn5 0.00159 0.00048 0.00281

F22 moved by -0.00137 -0.01494 0.00000; energy -91390.120324
O1 -0.00081 0.00053 0.00056
O2 0.00704 -0.01111 -0.00281
O3 0.00204 0.00189 0.00374
O4 0.00529 0.00390 0.00223
F1 0.00026 -0.00006 -0.00161
F2 -0.00292 -0.00641 -0.00392
F3 0.00056 0.00036 -0.00066
F4 0.00016 0.00083 -0.00197
F5 0.00007 0.00010 -0.00047
F6 -0.00246 0.00175 0.00311
F7 0.00027 -0.00005 -0.00015
F8 -0.00031 0.00053 -0.00132
F9 -0.00138 -0.00625 0.00193
F10 -0.00116 0.00042 -0.00194
F11 -0.00020 0.00007 -0.00346
F12 0.00001 -0.00080 0.00062
F13 -0.00015 -0.00125 0.00039
F14 -0.00102 -0.00241 0.00110
F15 -0.00054 0.00376 -0.00384
F16 -0.00023 -0.00197 -0.00155
F17 -0.00083 0.00108 -0.00120
F18 -0.00346 -0.01220 0.00948
F19 0.00316 -0.00672 0.00289
F20 -0.00048 -0.00059 0.00012
F21 -0.00066 -0.00142 -0.00129
F22 0.03816 0.05137 -0.00023
F23 0.00062 -0.00070 0.00001
F24 0.00050 -0.00070 0.00082
F25 -0.00348 0.00340 0.00386
F26 -0.00008 -0.00120 0.00063
F27 0.00027 -0.00100 -0.00037
F28 -0.00026 -0.00045 -0.00025
Mg1 -0.00082 -0.00106 0.00271
Mg2 0.00101 -0.00085 0.00487
Mg3 0.00007 0.00079 -0.00039
Mg4 0.00258 0.00463 -0.00126
Mg5 -0.00203 -0.00022 -0.00091
Zn1 0.00052 0.00095 0.00020
Zn2 0.00628 -0.01217 -0.00711
Zn3 0.00069 0.00659 0.00064
Zn4 0.00003 0.00077 0.00040
Zn5 0.00050 0.00254 -0.00116
Zn6 -0.04710 -0.01784 0.00123
Zn7 0.00062 -0.00126 0.00068
Zn8 -0.00105 0.00109 -0.00514
Sn1 -0.00109 0.00782 0.00125
Sn2 -0.00087 0.00149 0.00417
Sn3 0.00273 -0.00896 -0.00103
Sn4 -0.00003 -0.00021 -0.00101
Sn5 -0.00005 0.00124 -0.00258

F22 moved by 0.00007 0.00493 0.01417; energy -91390.120332
O1 -0.00051 -0.00108 0.00149
O2 -0.00664 0.01314 -0.00307
O3 0.00155 -0.00797 0.00144
O4 -0.00571 -0.00283 -0.01094
F1 0.00029 0.00107 0.00136
F2 0.00243 0.00431 -0.00089
F3 -0.00080 0.00035 0.00233
F4 -0.00066 0.00265 0.00100
F5 -0.00034 0.00026 0.00290
F6 -0.00520 -0.00881 0.00640
F7 0.00040 -0.00071 0.00137
F8 0.00013 0.00096 0.00212
F9 0.00199 0.00461 -0.00204
F10 -0.00060 0.00111 0.00004
F11 0.00038 0.00344 0.00704
F12 -0.00123 -0.00108 -0.00274
F13 0.00016 -0.00166 0.00067
F14 -0.00066 0.00066 -0.00126
F15 0.00749 -0.00315 0.00573
F16 0.00146 0.00119 -0.00172
F17 0.00157 -0.00024 0.00742
F18 -0.00195 -0.00419 -0.00137
F19 0.00197 -0.00294 -0.00397
F20 0.00125 0.00142 0.00401
F21 -0.00011 0.00071 -0.00136
F22 0.01556 -0.02024 -0.04823
F23 0.00051 0.00003 0.00041
F24 0.00032 0.00048 0.00022
F25 0.00283 -0.00126 0.00486
F26 -0.00021 -0.00070 0.00121
F27 -0.00082 0.00189 0.00275
F28 -0.00037 -0.00104 0.00138
Mg1 0.00165 -0.00294 -0.00589
Mg2 -0.00235 -0.00283 -0.00276
Mg3 0.00012 0.00200 -0.00399
Mg4 -0.00047 0.00320 0.00529
Mg5 -0.00033 0.00515 0.00059
Zn1 0.00018 -0.00062 -0.00423
Zn2 -0.01045 0.00960 0.02377
Zn3 -0.00185 -0.00414 0.00453
Zn4 -0.00055 -0.00074 -0.00115
Zn5 0.00089 -0.00243 -0.00286
Zn6 0.00614 0.00648 0.01083
Zn7 -0.00138 -0.00031 -0.00592
Zn8 0.00123 0.00242 -0.00236
Sn1 -0.00278 -0.00476 0.00231
Sn2 0.00131 -0.00528 0.00013
Sn3 -0.00649 0.01145 -0.00004
Sn4 -0.00044 0.00160 -0.00228
Sn5 0.00103 0.00181 0.00548

F22 moved by -0.00007 -0.00493 -0.01417; energy -91390.120362
O1 -0.00039 0.00100 -0.00157
O2 0.00649 -0.01254 0.00177
O3 -0.00273 0.00382 0.00091
O4 0.00536 0.00213 0.01016
F1 0.00010 -0.00080 -0.00221
F2 -0.00212 -0.00527 -0.00017
F3 0.00035 -0.00028 -0.00160
F4 0.00070 -0.00101 -0.00250
F5 0.00027 -0.00030 -0.00202
F6 0.00460 0.00874 -0.00753
F7 -0.00032 0.00026 -0.00214
F8 -0.00055 -0.00059 -0.00260
F9 -0.00106 -0.00452 0.00204
F10 -0.00087 -0.00013 -0.00228
F11 -0.00098 -0.00326 -0.00799
F12 0.00025 0.00071 0.00126
F13 -0.00029 0.00095 -0.00104
F14 -0.00146 -0.00091 0.00114
F15 -0.00799 0.00188 -0.00756
F16 -0.00002 -0.00073 -0.00140
F17 -0.00076 0.00102 -0.00383
F18 0.00088 0.00362 0.00187
F19 0.00017 0.00286 0.00173
F20 0.00020 -0.00009 0.00069
F21 -0.00019 -0.00055 0.00115
F22 -0.01129 0.01765 0.04587
F23 -0.00032 0.00081 -0.00207
F24 0.00072 0.00038 0.00025
F25 -0.00159 0.00170 -0.00177
F26 -0.00026 0.00011 -0.00055
F27 -0.00039 -0.00097 -0.00039
F28 0.00029 0.00049 -0.00214
Mg1 -0.00194 0.00112 0.00593
Mg2 0.00255 0.00310 0.00574
Mg3 -0.00002 -0.00093 0.00491
Mg4 -0.00011 -0.00219 -0.00163
Mg5 -0.00018 -0.00339 0.00246
Zn1 0.00088 0.00075 0.00219
Zn2 0.00828 -0.00866 -0.01887
Zn3 0.00171 0.00240 -0.00299
Zn4 0.00059 -0.00034 0.00209
Zn5 0.00016 0.00197 -0.00057
Zn6 -0.00725 -0.00425 -0.01056
Zn7 0.00149 0.00008 0.00454
Zn8 0.00020 -0.00139 0.00023
Sn1 0.00113 0.00471 -0.00518
Sn2 -0.00137 0.00165 0.00333
Sn3 0.00576 -0.00822 -0.00361
Sn4 0.00076 -0.00246 0.00176
Sn5 0.00052 -0.00012 -0.00526

F23 moved by 0.01500 0.00000 0.00000; energy -91390.120107
O1 -0.00716 0.00750 -0.02300
O2 0.00287 -0.00047 -0.00028
O3 0.00574 -0.00525 0.01100
O4 -0.00095 -0.00115 0.00069
F1 -0.00248 0.00957 -0.00188
F2 -0.00028 -0.00027 0.00054
F3 0.00093 0.00046 -0.00028
F4 -0.00033 0.00040 -0.00006
F5 0.00061 0.00000 0.00010
F6 0.00070 -0.00172 0.00032
F7 -0.00125 -0.00742 -0.00357
F8 -0.00076 0.00078 -0.00086
F9 -0.00018 0.00056 0.00079
F10 0.00145 0.00168 -0.00092
F11 0.00017 0.00021 -0.00001
F12 0.00503 0.00205 -0.00746
F13 0.02020 -0.01115 0.00106
F14 -0.00050 0.00063 0.00011
F15 -0.00085 -0.00037 -0.00060
F16 0.00610 0.00280 0.00391
F17 -0.00070 -0.00320 0.00105
F18 -0.00021 -0.00029 -0.00023
F19 0.00129 -0.00570 0.01029
F20 0.00091 0.00107 0.00256
F21 0.00037 -0.00023 0.00115
F22 0.00111 -0.00151 0.00017
F23 -0.08230 -0.02410 -0.00280
F24 -0.00352 0.00427 -0.00091
F25 -0.00058 0.00031 0.00048
F26 0.00139 0.00039 -0.00108
F27 -0.00072 0.00085 0.00142
F28 0.00499 0.00563 0.00250
Mg1 -0.00143 -0.00112 0.00101
Mg2 0.00085 -0.00200 0.00018
Mg3 -0.00413 0.00530 0.00347
Mg4 -0.00535 0.00299 -0.00371
Mg5 0.01157 0.01349 -0.00235
Zn1 0.00272 -0.00152 0.00015
Zn2 -0.00051 0.00108 0.00004
Zn3 -0.00034 -0.00320 -0.00155
Zn4 0.02261 0.01187 0.00153
Zn5 0.00002 -0.00056 -0.00152
Zn6 0.00033 0.00149 -0.00032
Zn7 0.00241 -0.00237 0.00167
Zn8 -0.00448 0.00102 0.00215
Sn1 0.00053 -0.00050 -0.00462
Sn2 -0.00302 -0.00456 -0.00263
Sn3 0.00051 0.00544 -0.00284
Sn4 0.02484 -0.00262 0.01813
Sn5 0.00171 -0.00050 -0.00300

F23 moved by -0.01500 0.00000 0.00000; energy -91390.120090
O1 0.00636 -0.00761 0.02299
O2 -0.00297 0.00094 -0.00097
O3 -0.00689 0.00104 -0.00868
O4 0.00047 0.00046 -0.00151
F1 0.00292 -0.00939 0.00106
F2 0.00055 -0.00067 -0.00156
F3 -0.00138 -0.00040 0.00100
F4 0.00038 0.00124 -0.00141
F5 -0.00066 -0.00003 0.00078
F6 -0.00120 0.00181 -0.00154
F7 0.00143 0.00691 0.00277
F8 0.00034 -0.00040 0.00038
F9 0.00113 -0.00041 -0.00081
F10 -0.00292 -0.00068 -0.00130
F11 -0.00080 -0.00010 -0.00109
F12 -0.00601 -0.00236 0.00582
F13 -0.02103 0.01077 -0.00147
F14 -0.00163 -0.00086 -0.00025
F15 0.00019 -0.00089 -0.00117
F16 -0.00474 -0.00237 -0.00711
F17 0.00154 0.00396 0.00258
F18 -0.00086 -0.00013 0.00060
F19 0.00098 0.00559 -0.01251
F20 0.00054 0.00026 0.00213
F21 -0.00067 0.00041 -0.00137
F22 0.00049 -0.00040 -0.00109
F23 0.08534 0.02708 -0.00031
F24 0.00454 -0.00335 0.00134
F25 0.00186 0.00006 0.00257
F26 -0.00187 -0.00097 0.00174
F27 -0.00050 0.00009 0.00094
F28 -0.00506 -0.00599 -0.00319
Mg1 0.00113 -0.00069 -0.00097
Mg2 -0.00060 0.00228 0.00277
Mg3 0.00419 -0.00431 -0.00258
Mg4 0.00478 -0.00200 0.00743
Mg5 -0.01222 -0.01163 0.00534
Zn1 -0.00164 0.00166 -0.00217
Zn2 0.00029 -0.00114 0.00339
Zn3 0.00021 0.00142 0.00309
Zn4 -0.02531 -0.01524 0.00002
Zn5 0.00104 0.00006 -0.00190
Zn6 -0.00062 0.00092 0.00067
Zn7 -0.00230 0.00215 -0.00308
Zn8 0.00593 0.00003 -0.00423
Sn1 -0.00220 0.00043 0.00178
Sn2 0.00300 0.00089 0.00602
Sn3 -0.00124 -0.00205 -0.00064
Sn4 -0.02418 0.00147 -0.01756
Sn5 -0.00019 0.00216 0.00326

F23 moved by 0.00137 0.01494 0.00000; energy -91390.119819
O1 -0.00035 0.00282 -0.01833
O2 -0.00174 0.00334 0.00124
O3 -0.00086 0.00025 -0.00119
O4 0.00021 0.00115 -0.00145
F1 -0.00113 0.01425 -0.00205
F2 0.00010 0.00100 -0.00014
F3 0.00059 0.00146 0.00002
F4 -0.00024 0.00299 -0.00120
F5 -0.00012 0.00165 0.00152
F6 -0.00035 0.00155 -0.00169
F7 -0.00764 0.01707 0.00778
F8 -0.00008 0.00423 -0.00053
F9 0.00019 -0.00191 0.00061
F10 0.00057 0.00067 -0.00161
F11 -0.00034 0.00215 -0.00089
F12 0.00582 -0.00105 -0.00804
F13 0.00239 -0.00918 0.00136
F14 -0.00122 -0.00129 0.00072
F15 0.00000 0.00386 -0.00327
F16 0.00175 -0.00156 0.00145
F17 -0.00028 0.00006 0.00179
F18 -0.00076 -0.00022 -0.00102
F19 -0.00516 0.00219 -0.01579
F20 0.00003 0.00032 0.00260
F21 -0.00073 -0.00048 -0.00124
F22 0.00045 0.00014 -0.00122
F23 -0.03271 -0.11980 0.05343
F24 0.00375 -0.00554 0.00222
F25 0.00025 0.00121 0.00032
F26 -0.00062 -0.00307 0.00184
F27 -0.00009 0.00025 0.00171
F28 0.00962 0.00741 0.00665
Mg1 -0.00044 -0.00392 0.00051
Mg2 0.00001 -0.00650 0.00098
Mg3 0.00180 0.00188 -0.00089
Mg4 -0.00008 0.00424 0.00199
Mg5 0.01043 0.04646 -0.01293
Zn1 -0.00059 -0.00275 -0.00799
Zn2 0.00007 -0.00365 0.00326
Zn3 0.00062 -0.00027 -0.00056
Zn4 0.02163 0.02189 -0.00264
Zn5 0.00066 0.00100 -0.00296
Zn6 -0.00026 -0.00107 0.00242
Zn7 0.00122 -0.00461 0.00147
Zn8 -0.00084 0.00428 0.00031
Sn1 -0.00093 0.00244 0.00298
Sn2 -0.00037 -0.00051 0.00327
Sn3 -0.00037 -0.00062 -0.00044
Sn4 -0.00430 0.01507 -0.01459
Sn5 0.00039 0.00075 0.00020

F23 moved by -0.00137 -0.01494 0.00000; energy -91390.119829
O1 -0.00059 -0.00281 0.01850
O2 0.00164 -0.00288 -0.00252
O3 -0.00039 -0.00441 0.00335
O4 -0.00067 -0.00183 0.00060
F1 0.00146 -0.01443 0.00127
F2 0.00017 -0.00192 -0.00090
F3 -0.00105 -0.00137 0.00070
F4 0.00030 -0.00133 -0.00028
F5 0.00005 -0.00167 -0.00062
F6 -0.00016 -0.00148 0.00047
F7 0.00746 -0.01702 -0.00833
F8 -0.00034 -0.00382 0.00007
F9 0.00076 0.00204 -0.00062
F10 -0.00205 0.00034 -0.00059
F11 -0.00031 -0.00202 -0.00022
F12 -0.00678 0.00064 0.00651
F13 -0.00243 0.00842 -0.00171
F14 -0.00091 0.00104 -0.00085
F15 -0.00065 -0.00504 0.00144
F16 -0.00031 0.00202 -0.00458
F17 0.00112 0.00079 0.00186
F18 -0.00031 -0.00020 0.00138
F19 0.00726 -0.00238 0.01345
F20 0.00141 0.00101 0.00211
F21 0.00041 0.00066 0.00100
F22 0.00115 -0.00204 0.00028
F23 0.03358 0.11603 -0.05332
F24 -0.00270 0.00634 -0.00171
F25 0.00104 -0.00082 0.00271
F26 0.00014 0.00243 -0.00118
F27 -0.00112 0.00069 0.00066
F28 -0.00943 -0.00769 -0.00727
Mg1 0.00015 0.00206 -0.00049
Mg2 0.00022 0.00677 0.00199
Mg3 -0.00171 -0.00076 0.00181
Mg4 -0.00047 -0.00320 0.00165
Mg5 -0.00963 -0.03981 0.01363
Zn1 0.00164 0.00285 0.00583
Zn2 -0.00028 0.00357 0.00021
Zn3 -0.00074 -0.00152 0.00209
Zn4 -0.02348 -0.02384 0.00390
Zn5 0.00040 -0.00148 -0.00048
Zn6 -0.00003 0.00346 -0.00201
Zn7 -0.00113 0.00432 -0.00294
Zn8 0.00234 -0.00320 -0.00237
Sn1 -0.00074 -0.00250 -0.00578
Sn2 0.00031 -0.00313 0.00013
Sn3 -0.00036 0.00394 -0.00300
Sn4 0.00457 -0.01572 0.01402
Sn5 0.00112 0.00094 0.00011

F23 moved by 0.00007 0.00493 0.01417; energy -91390.120205
O1 -0.00704 -0.01073 0.00781
O2 -0.00162 0.00449 0.00508
O3 0.00231 -0.00391 0.01302
O4 -0.00073 -0.00006 0.00191
F1 -0.00002 0.00542 -0.00438
F2 0.00019 0.00051 0.00058
F3 -0.00078 -0.00096 0.00000
F4 -0.00018 0.00300 -0.00228
F5 -0.00001 0.00039 0.00023
F6 -0.00012 -0.00136 -0.00169
F7 -0.00336 0.00776 -0.00141
F8 -0.00027 0.00070 -0.00116
F9 0.00014 0.00059 0.00168
F10 -0.00079 -0.00012 -0.00522
F11 -0.00038 0.00037 -0.00139
F12 -0.00690 -0.00361 0.00484
F13 0.00212 -0.00225 -0.00462
F14 -0.00075 0.00034 0.00154
F15 -0.00042 -0.00172 -0.00119
F16 0.00252 0.00147 0.00028
F17 0.00064 -0.00412 0.00158
F18 0.00030 0.00031 0.00277
F19 0.00769 -0.01009 0.01408
F20 0.00117 0.00189 0.00458
F21 0.00036 -0.00009 0.00236
F22 0.00104 -0.00140 0.00080
F23 -0.01067 0.01330 -0.07783
F24 0.00083 0.00270 0.00177
F25 0.00072 -0.00082 0.00349
F26 0.00018 0.00181 0.00060
F27 -0.00073 0.00114 0.00239
F28 0.00395 0.00320 -0.00142
Mg1 -0.00058 -0.00062 0.00278
Mg2 -0.00025 -0.00155 0.00262
Mg3 0.00028 0.00095 0.00383
Mg4 -0.00204 0.00249 0.00127
Mg5 0.00164 0.00855 0.00961
Zn1 0.00022 -0.00339 -0.00210
Zn2 -0.00039 -0.00051 0.00099
Zn3 0.00016 -0.00332 -0.00278
Zn4 -0.00899 -0.00542 0.01298
Zn5 0.00024 -0.00138 -0.00386
Zn6 0.00030 0.00164 -0.00207
Zn7 0.00082 0.00381 0.00141
Zn8 0.00021 -0.00170 -0.00422
Sn1 -0.00038 -0.00028 -0.01000
Sn2 0.00293 -0.00691 0.00328
Sn3 -0.00005 0.00550 -0.00537
Sn4 0.01509 -0.00419 0.02877
Sn5 0.00137 -0.00180 -0.00598

F23 moved by -0.00007 -0.00493 -0.01417; energy -91390.120233
O1 0.00600 0.01038 -0.00774
O2 0.00156 -0.00405 -0.00635
O3 -0.00347 -0.00029 -0.01068
O4 0.00025 -0.00064 -0.00273
F1 0.00038 -0.00510 0.00355
F2 0.00009 -0.00144 -0.00159
F3 0.00033 0.00102 0.00071
F4 0.00021 -0.00138 0.00081
F5 -0.00005 -0.00043 0.00064
F6 -0.00039 0.00141 0.00051
F7 0.00339 -0.00814 0.00056
F8 -0.00015 -0.00033 0.00068
F9 0.00081 -0.00045 -0.00170
F10 -0.00065 0.00108 0.00301
F11 -0.00024 -0.00026 0.00029
F12 0.00601 0.00332 -0.00635
F13 -0.00212 0.00149 0.00427
F14 -0.00138 -0.00058 -0.00168
F15 -0.00023 0.00046 -0.00057
F16 -0.00109 -0.00100 -0.00338
F17 0.00019 0.00486 0.00206
F18 -0.00137 -0.00074 -0.00241
F19 -0.00568 0.01021 -0.01644
F20 0.00027 -0.00056 0.00010
F21 -0.00068 0.00027 -0.00259
F22 0.00056 -0.00051 -0.00172
F23 0.00934 -0.01169 0.07412
F24 0.00029 -0.00185 -0.00121
F25 0.00056 0.00120 -0.00044
F26 -0.00065 -0.00239 0.00003
F27 -0.00047 -0.00020 -0.00003
F28 -0.00397 -0.00370 0.00062
Mg1 0.00028 -0.00118 -0.00273
Mg2 0.00050 0.00182 0.00031
Mg3 -0.00020 0.00016 -0.00289
Mg4 0.00151 -0.00148 0.00232
Mg5 -0.00220 -0.00704 -0.00652
Zn1 0.00084 0.00350 0.00010
Zn2 0.00017 0.00047 0.00242
Zn3 -0.00028 0.00154 0.00430
Zn4 0.00931 0.00444 -0.01215
Zn5 0.00082 0.00088 0.00046
Zn6 -0.00059 0.00077 0.00242
Zn7 -0.00071 -0.00402 -0.00280
Zn8 0.00125 0.00273 0.00216
Sn1 -0.00130 0.00019 0.00721
Sn2 -0.00305 0.00330 0.00016
Sn3 -0.00068 -0.00211 0.00189
Sn4 -0.01352 0.00263 -0.02726
Sn5 0.00015 0.00347 0.00624

F24 moved by 0.01500 0.00000 0.00000; energy -91390.120382
O1 -0.00438 0.01694 0.00772
O2 0.00236 -0.00087 -0.00078
O3 0.00015 -0.00029 0.00199
O4 -0.00051 -0.00194 -0.00044
F1 -0.00057 0.00019 0.00070
F2 -0.00031 -0.00086 -0.00088
F3 0.00085 0.00001 0.00067
F4 -0.00012 0.00014 -0.00073
F5 0.00091 -0.00122 0.00105
F6 0.00030 -0.00004 -0.00036
F7 0.00104 -0.00299 0.00708
F8 -0.00102 -0.00115 0.00011
F9 0.00001 0.00045 -0.00107
F10 0.00102 -0.00085 -0.00260
F11 -0.00001 -0.00067 -0.00020
F12 -0.00067 0.00020 -0.00133
F13 0.00117 0.00099 0.00002
F14 0.00032 0.00035 -0.00204
F15 -0.00075 -0.00087 -0.00063
F16 0.00135 0.00065 -0.00203
F17 -0.00033 -0.00492 0.00370
F18 -0.00067 0.00198 -0.00372
F19 0.00125 0.00018 -0.00159
F20 0.00366 -0.00740 -0.00267
F21 0.00011 -0.00031 -0.00085
F22 0.00132 -0.00098 -0.00066
F23 -0.00394 0.00404 -0.00178
F24 -0.04644 0.02086 0.02573
F25 0.00010 0.00031 0.00157
F26 0.01002 -0.00173 0.00193
F27 0.00210 0.00561 0.00418
F28 0.00263 0.00178 -0.00643
Mg1 -0.00139 0.00157 -0.00033
Mg2 0.00058 0.00111 0.00107
Mg3 -0.00434 0.00100 -0.00261
Mg4 -0.00081 0.00000 0.00233
Mg5 0.00214 -0.00036 0.00074
Zn1 0.00753 0.01563 -0.00777
Zn2 -0.00044 0.00092 0.00157
Zn3 -0.00086 -0.00116 0.00363
Zn4 -0.00133 -0.00170 -0.00169
Zn5 -0.00508 0.00207 -0.00020
Zn6 0.00067 0.00079 0.00103
Zn7 0.00295 -0.00096 -0.00131
Zn8 -0.00814 -0.00906 0.00074
Sn1 0.00035 0.00128 0.00173
Sn2 -0.00091 -0.00070 0.00373
Sn3 -0.00082 0.00228 -0.00271
Sn4 0.03802 -0.04089 -0.02952
Sn5 0.00086 0.00062 0.00391

F24 moved by -0.01500 0.00000 0.00000; energy -91390.120363
O1 0.00352 -0.01718 -0.00785
O2 -0.00247 0.00136 -0.00045
O3 -0.00135 -0.00392 0.00032
O4 0.00004 0.00124 -0.00037
F1 0.00094 0.00007 -0.00155
F2 0.00059 -0.00007 -0.00013
F3 -0.00131 0.00005 0.00004
F4 0.00017 0.00151 -0.00075
F5 -0.00098 0.00121 -0.00018
F6 -0.00081 0.00010 -0.00084
F7 -0.00086 0.00258 -0.00782
F8 0.00061 0.00154 -0.00060
F9 0.00095 -0.00030 0.00106
F10 -0.00250 0.00181 0.00037
F11 -0.00062 0.00079 -0.00091
F12 -0.00031 -0.00057 -0.00016
F13 -0.00131 -0.00169 -0.00039
F14 -0.00248 -0.00058 0.00194
F15 0.00009 -0.00037 -0.00115
F16 0.00009 -0.00019 -0.00108
F17 0.00117 0.00569 -0.00006
F18 -0.00038 -0.00245 0.00417
F19 0.00091 -0.00032 -0.00062
F20 -0.00215 0.00883 0.00736
F21 -0.00042 0.00048 0.00063
F22 0.00028 -0.00093 -0.00026
F23 0.00412 -0.00317 0.00012
F24 0.04800 -0.01860 -0.02457
F25 0.00118 0.00007 0.00147
F26 -0.01087 0.00124 -0.00139
F27 -0.00341 -0.00461 -0.00185
F28 -0.00277 -0.00225 0.00559
Mg1 0.00109 -0.00338 0.00037
Mg2 -0.00033 -0.00084 0.00187
Mg3 0.00444 0.00003 0.00360
Mg4 0.00027 0.00102 0.00131
Mg5 -0.00267 0.00213 0.00224
Zn1 -0.00677 -0.01598 0.00593
Zn2 0.00022 -0.00098 0.00185
Zn3 0.00074 -0.00065 -0.00215
Zn4 0.00138 0.00064 0.00264
Zn5 0.00618 -0.00267 -0.00327
Zn6 -0.00096 0.00163 -0.00068
Zn7 -0.00284 0.00076 -0.00009
Zn8 0.00967 0.01027 -0.00284
Sn1 -0.00203 -0.00135 -0.00454
Sn2 0.00084 -0.00294 -0.00029
Sn3 0.00009 0.00112 -0.00076
Sn4 -0.03769 0.03881 0.02832
Sn5 0.00068 0.00102 -0.00365

F24 moved by 0.00137 0.01494 0.00000; energy -91390.119476
O1 0.00871 0.02084 0.00701
O2 -0.00226 0.00227 -0.00044
O3 0.00123 -0.00130 -0.00285
O4 0.00013 0.00080 -0.00091
F1 -0.00025 0.00381 0.00168
F2 0.00024 0.00051 -0.00054
F3 0.00079 0.00364 -0.00046
F4 0.00023 0.00300 -0.00114
F5 0.00010 0.00257 -0.00155
F6 -0.00037 0.00056 -0.00246
F7 -0.00936 -0.00137 -0.01676
F8 -0.00017 0.00407 -0.00084
F9 0.00067 -0.00228 0.00190
F10 -0.00112 0.00347 0.00236
F11 -0.00072 0.00215 -0.00144
F12 -0.00003 -0.00176 0.00005
F13 -0.00051 -0.00529 0.00148
F14 -0.00204 -0.00443 0.00256
F15 -0.00009 0.00095 -0.00284
F16 0.00010 -0.00084 -0.00006
F17 -0.00007 0.00788 -0.00063
F18 -0.00057 0.00009 -0.00331
F19 0.00034 -0.00097 0.00097
F20 -0.01304 0.01453 0.01662
F21 -0.00089 0.00100 0.00234
F22 0.00054 0.00021 -0.00083
F23 0.00351 -0.00554 0.00366
F24 0.01450 -0.16987 -0.01048
F25 0.00015 0.00176 -0.00073
F26 -0.00002 -0.00760 0.00047
F27 0.01686 0.01309 0.01511
F28 0.00991 -0.00530 -0.01454
Mg1 0.00058 -0.00802 0.00072
Mg2 -0.00017 -0.00487 0.00327
Mg3 0.00110 0.00447 0.00248
Mg4 0.00018 0.00279 -0.00013
Mg5 -0.00071 0.00645 0.00580
Zn1 0.00697 0.06558 -0.02358
Zn2 0.00009 -0.00287 0.00316
Zn3 0.00047 0.00160 -0.00103
Zn4 -0.00117 0.00133 -0.00552
Zn5 -0.00086 0.00384 -0.00342
Zn6 -0.00009 -0.00109 0.00195
Zn7 -0.00055 -0.01032 0.00140
Zn8 -0.00434 0.00623 0.00307
Sn1 -0.00059 -0.00225 -0.01108
Sn2 0.00072 -0.00365 -0.00258
Sn3 0.00023 -0.00247 0.00130
Sn4 -0.02914 0.05990 0.03242
Sn5 0.00072 0.00274 -0.00164

F24 moved by -0.00137 -0.01494 0.00000; energy -91390.119479
O1 -0.00996 -0.02168 -0.00748
O2 0.00212 -0.00178 -0.00084
O3 -0.00242 -0.00289 0.00516
O4 -0.00062 -0.00142 0.00009
F1 0.00064 -0.00357 -0.00256
F2 0.00004 -0.00143 -0.00050
F3 -0.00126 -0.00359 0.00117
F4 -0.00019 -0.00135 -0.00035
F5 -0.00017 -0.00260 0.00240
F6 -0.00015 -0.00048 0.00125
F7 0.00932 0.00082 0.01581
F8 -0.00026 -0.00383 0.00042
F9 0.00028 0.00239 -0.00190
F10 -0.00038 -0.00252 -0.00461
F11 0.00008 -0.00203 0.00032
F12 -0.00094 0.00138 -0.00154
F13 0.00038 0.00459 -0.00185
F14 -0.00008 0.00416 -0.00267
F15 -0.00056 -0.00218 0.00105
F16 0.00133 0.00128 -0.00306
F17 0.00091 -0.00705 0.00426
F18 -0.00051 -0.00051 0.00371
F19 0.00182 0.00083 -0.00317
F20 0.01413 -0.01288 -0.01162
F21 0.00058 -0.00082 -0.00253
F22 0.00106 -0.00210 -0.00009
F23 -0.00334 0.00638 -0.00531
F24 -0.01611 0.16750 0.01675
F25 0.00114 -0.00137 0.00379
F26 -0.00037 0.00697 0.00019
F27 -0.01765 -0.01186 -0.01242
F28 -0.00991 0.00465 0.01366
Mg1 -0.00087 0.00619 -0.00066
Mg2 0.00041 0.00513 -0.00031
Mg3 -0.00101 -0.00338 -0.00158
Mg4 -0.00072 -0.00176 0.00377
Mg5 0.00018 -0.00467 -0.00279
Zn1 -0.00521 -0.05809 0.01851
Zn2 -0.00030 0.00278 0.00028
Zn3 -0.00059 -0.00337 0.00255
Zn4 0.00120 -0.00243 0.00650
Zn5 0.00190 -0.00422 0.00002
Zn6 -0.00020 0.00347 -0.00159
Zn7 0.00061 0.01012 -0.00280
Zn8 0.00571 -0.00534 -0.00514
Sn1 -0.00108 0.00218 0.00818
Sn2 -0.00078 0.00004 0.00607
Sn3 -0.00094 0.00581 -0.00478
Sn4 0.03183 -0.06434 -0.03567
Sn5 0.00086 -0.00112 0.00189

F24 moved by 0.00007 0.00493 0.01417; energy -91390.120067
O1 0.00667 0.00987 -0.00189
O2 0.00248 0.00047 0.00529
O3 -0.00163 -0.00300 -0.00610
O4 0.00069 -0.00476 -0.00039
F1 0.00006 0.00181 0.00122
F2 0.00018 -0.00082 0.00122
F3 0.00045 0.00175 -0.00060
F4 -0.00009 0.00123 0.00027
F5 -0.00008 0.00074 -0.00175
F6 -0.00033 -0.00068 0.00045
F7 0.00278 -0.00470 0.00238
F8 -0.00007 0.00174 -0.00131
F9 0.00056 0.00071 0.00143
F10 -0.00040 0.00238 0.00293
F11 -0.00015 0.00030 0.00028
F12 -0.00042 -0.00032 0.00079
F13 -0.00052 -0.00172 0.00143
F14 -0.00131 -0.00097 0.00027
F15 -0.00033 -0.00108 0.00011
F16 0.00059 0.00082 0.00026
F17 0.00010 0.00764 -0.00064
F18 -0.00162 -0.00294 0.00114
F19 0.00072 -0.00006 0.00151
F20 -0.00549 0.00985 0.00621
F21 -0.00060 0.00100 0.00135
F22 0.00044 -0.00111 -0.00040
F23 0.00029 0.00028 0.00146
F24 0.02941 -0.06867 -0.06930
F25 0.00041 0.00059 -0.00097
F26 -0.00063 -0.00283 -0.00277
F27 0.00703 0.00817 0.00409
F28 -0.00454 -0.00413 0.00303
Mg1 0.00074 -0.00423 -0.00050
Mg2 0.00008 -0.00067 0.00026
Mg3 0.00027 0.00233 0.00241
Mg4 0.00000 0.00063 -0.00090
Mg5 -0.00028 0.00273 -0.00190
Zn1 -0.00150 -0.01024 0.01041
Zn2 -0.00015 0.00096 0.00017
Zn3 0.00058 -0.00075 -0.00229
Zn4 -0.00092 -0.00145 -0.00308
Zn5 0.00064 -0.00034 -0.00013
Zn6 0.00004 0.00252 -0.00039
Zn7 -0.00156 -0.00505 0.00137
Zn8 0.00417 0.00770 0.00534
Sn1 -0.00064 -0.00373 -0.00703
Sn2 0.00017 -0.00447 -0.00558
Sn3 -0.00020 0.00061 0.00236
Sn4 -0.03185 0.05422 0.04701
Sn5 -0.00428 0.00769 0.00143

F24 moved by -0.00007 -0.00493 -0.01417; energy -91390.120042
O1 -0.00765 -0.01012 0.00184
O2 -0.00254 0.00001 -0.00648
O3 0.00048 -0.00121 0.00844
O4 -0.00117 0.00404 -0.00043
F1 0.00032 -0.00155 -0.00206
F2 0.00009 -0.00011 -0.00223
F3 -0.00090 -0.00170 0.00131
F4 0.00014 0.00041 -0.00174
F5 0.00002 -0.00079 0.00263
F6 -0.00018 0.00074 -0.00164
F7 -0.00269 0.00435 -0.00310
F8 -0.00035 -0.00136 0.00082
F9 0.00038 -0.00055 -0.00142
F10 -0.00106 -0.00142 -0.00516
F11 -0.00048 -0.00019 -0.00138
F12 -0.00056 -0.00005 -0.00228
F13 0.00038 0.00104 -0.00179
F14 -0.00083 0.00075 -0.00042
F15 -0.00032 -0.00017 -0.00188
F16 0.00085 -0.00035 -0.00336
F17 0.00073 -0.00690 0.00428
F18 0.00054 0.00247 -0.00075
F19 0.00143 -0.00008 -0.00372
F20 0.00689 -0.00840 -0.00160
F21 0.00029 -0.00083 -0.00158
F22 0.00116 -0.00080 -0.00052
F23 -0.00005 0.00046 -0.00317
F24 -0.03058 0.07379 0.07124
F25 0.00087 -0.00021 0.00401
F26 0.00020 0.00225 0.00340
F27 -0.00821 -0.00715 -0.00183
F28 0.00453 0.00371 -0.00380
Mg1 -0.00104 0.00244 0.00054
Mg2 0.00016 0.00095 0.00266
Mg3 -0.00019 -0.00126 -0.00151
Mg4 -0.00054 0.00038 0.00453
Mg5 -0.00025 -0.00098 0.00487
Zn1 0.00251 0.00990 -0.01209
Zn2 -0.00007 -0.00100 0.00324
Zn3 -0.00069 -0.00104 0.00379
Zn4 0.00096 0.00037 0.00400
Zn5 0.00044 -0.00015 -0.00325
Zn6 -0.00032 -0.00011 0.00074
Zn7 0.00167 0.00485 -0.00276
Zn8 -0.00275 -0.00671 -0.00735
Sn1 -0.00103 0.00362 0.00422
Sn2 -0.00025 0.00083 0.00900
Sn3 -0.00052 0.00278 -0.00583
Sn4 0.03435 -0.05893 -0.04930
Sn5 0.00575 -0.00599 -0.00119

F25 moved by 0.01500 0.00000 0.00000; energy -91390.120356
O1 -0.00063 -0.00711 0.00619
O2 0.00126 0.00190 -0.00007
O3 -0.00060 0.00719 -0.00159
O4 0.00301 0.00565 0.01179
F1 -0.00015 0.00041 0.00077
F2 -0.00033 -0.00011 -0.00061
F3 0.01294 0.00247 0.00057
F4 -0.00027 0.00104 -0.00032
F5 0.00015 -0.00014 0.00018
F6 0.00001 -0.00061 0.00020
F7 0.00020 -0.00025 -0.00022
F8 -0.00057 0.00131 0.00089
F9 0.00135 0.00355 -0.00096
F10 0.00016 0.00069 -0.00064
F11 0.00007 0.00025 0.00001
F12 -0.00130 -0.00041 -0.00100
F13 0.00028 -0.00080 0.00024
F14 -0.00013 -0.00018 -0.00003
F15 -0.00056 -0.00083 -0.00036
F16 0.00109 0.00028 -0.00120
F17 0.00268 -0.00133 -0.00708
F18 0.00128 -0.00647 -0.00185
F19 0.00224 -0.00056 -0.00231
F20 0.00215 0.00051 0.00257
F21 0.00249 -0.00370 0.00179
F22 0.01368 0.00204 0.00089
F23 -0.00114 0.00013 -0.00063
F24 -0.00002 -0.00002 0.00014
F25 -0.05052 0.00404 -0.01668
F26 0.00011 -0.00051 0.00000
F27 -0.00179 0.00055 0.00118
F28 -0.00020 -0.00023 -0.00023
Mg1 -0.00209 -0.00085 -0.00021
Mg2 0.00044 -0.00024 0.00040
Mg3 -0.00012 0.00096 0.00015
Mg4 -0.00050 0.00139 0.00016
Mg5 0.00001 0.00126 0.00142
Zn1 0.00066 -0.00068 -0.00089
Zn2 -0.00261 -0.00034 -0.00092
Zn3 -0.00156 -0.00059 0.00184
Zn4 -0.00099 -0.00043 -0.00167
Zn5 0.00050 0.00151 -0.00059
Zn6 0.00427 0.00347 0.00880
Zn7 0.00632 0.00030 -0.00019
Zn8 -0.00478 0.00261 -0.00071
Sn1 -0.00689 -0.00158 -0.00014
Sn2 0.00013 -0.00260 0.00070
Sn3 0.01339 -0.00925 -0.00059
Sn4 0.00495 -0.00071 0.00098
Sn5 0.00188 -0.00299 -0.00022

F25 moved by -0.01500 0.00000 0.00000; energy -91390.120352
O1 -0.00017 0.00693 -0.00621
O2 -0.00137 -0.00140 -0.00116
O3 -0.00060 -0.01129 0.00390
O4 -0.00357 -0.00623 -0.01238
F1 0.00053 -0.00015 -0.00158
F2 0.00060 -0.00082 -0.00041
F3 -0.01340 -0.00243 -0.00001
F4 0.00031 0.00060 -0.00115
F5 -0.00023 0.00010 0.00069
F6 -0.00052 0.00068 -0.00139
F7 -0.00012 -0.00020 -0.00055
F8 0.00016 -0.00090 -0.00134
F9 -0.00040 -0.00342 0.00096
F10 -0.00163 0.00028 -0.00159
F11 -0.00069 -0.00013 -0.00111
F12 0.00032 0.00004 -0.00048
F13 -0.00041 0.00009 -0.00060
F14 -0.00199 -0.00006 -0.00010
F15 -0.00009 -0.00040 -0.00142
F16 0.00035 0.00017 -0.00191
F17 -0.00195 0.00207 0.01053
F18 -0.00228 0.00605 0.00222
F19 -0.00007 0.00041 0.00009
F20 -0.00068 0.00081 0.00213
F21 -0.00276 0.00382 -0.00200
F22 -0.01200 -0.00386 -0.00161
F23 0.00131 0.00070 -0.00101
F24 0.00106 0.00087 0.00032
F25 0.04885 -0.00361 0.01943
F26 -0.00058 -0.00009 0.00064
F27 0.00057 0.00039 0.00116
F28 0.00012 -0.00032 -0.00052
Mg1 0.00182 -0.00098 0.00025
Mg2 -0.00020 0.00049 0.00252
Mg3 0.00021 0.00011 0.00077
Mg4 -0.00004 -0.00035 0.00346
Mg5 -0.00053 0.00051 0.00159
Zn1 0.00038 0.00078 -0.00115
Zn2 0.00242 0.00026 0.00432
Zn3 0.00144 -0.00119 -0.00032
Zn4 0.00101 -0.00064 0.00257
Zn5 0.00057 -0.00197 -0.00282
Zn6 -0.00462 -0.00102 -0.00827
Zn7 -0.00614 -0.00054 -0.00153
Zn8 0.00617 -0.00161 -0.00132
Sn1 0.00516 0.00159 -0.00270
Sn2 -0.00019 -0.00103 0.00272
Sn3 -0.01129 0.01235 -0.00257
Sn4 -0.00458 -0.00009 -0.00153
Sn5 -0.00031 0.00466 0.00046

F25 moved by 0.00137 0.01494 0.00000; energy -91390.120490
O1 -0.00305 0.00256 -0.00800
O2 0.00037 0.00199 0.00093
O3 0.00178 -0.00553 0.00123
O4 0.01398 0.00097 0.01071
F1 0.00040 -0.00100 -0.00003
F2 0.00019 0.00033 0.00047
F3 0.00365 -0.00027 0.00344
F4 -0.00014 0.00096 0.00032
F5 0.00002 0.00042 0.00110
F6 0.00001 -0.00124 0.00000
F7 0.00016 0.00017 -0.00018
F8 -0.00033 0.00149 0.00210
F9 0.00258 0.00871 -0.00221
F10 -0.00088 -0.00021 -0.00077
F11 -0.00011 0.00003 0.00048
F12 -0.00151 -0.00029 -0.00247
F13 -0.00022 0.00028 -0.00096
F14 -0.00066 0.00209 -0.00058
F15 -0.00059 -0.00154 0.00019
F16 0.00119 0.00106 -0.00194
F17 -0.00270 -0.00298 0.00311
F18 -0.00519 0.01021 0.00387
F19 0.00279 -0.00104 -0.00548
F20 0.00184 0.00179 0.00436
F21 0.00343 0.00043 -0.00046
F22 -0.00177 -0.00355 -0.00093
F23 0.00011 0.00139 -0.00221
F24 0.00059 0.00194 0.00009
F25 0.00002 -0.03196 -0.01399
F26 -0.00045 0.00125 0.00020
F27 -0.00172 0.00168 0.00190
F28 -0.00016 0.00039 -0.00029
Mg1 -0.00069 -0.00087 -0.00225
Mg2 0.00022 0.00057 -0.00075
Mg3 -0.00006 -0.00030 0.00020
Mg4 -0.00091 0.00056 0.00351
Mg5 0.00021 0.00129 0.00276
Zn1 0.00055 -0.00283 -0.00230
Zn2 -0.00217 0.00048 -0.00134
Zn3 -0.00081 -0.00506 -0.00078
Zn4 0.00056 0.00002 0.00261
Zn5 0.00039 -0.00269 -0.00198
Zn6 0.00025 0.00704 -0.00145
Zn7 0.00197 0.00776 0.00145
Zn8 0.00373 -0.00191 0.00127
Sn1 -0.00491 -0.00214 0.00064
Sn2 0.00023 -0.00319 0.00089
Sn3 -0.00928 0.01715 0.00092
Sn4 -0.00150 -0.00251 0.00273
Sn5 -0.00146 -0.00390 -0.00015

F25 moved by -0.00137 -0.01494 0.00000; energy -91390.120485
O1 0.00210 -0.00271 0.00780
O2 -0.00048 -0.00154 -0.00215
O3 -0.00287 0.00131 0.00110
O4 -0.01439 -0.00176 -0.01139
F1 -0.00001 0.00125 -0.00079
F2 0.00009 -0.00129 -0.00148
F3 -0.00409 0.00036 -0.00268
F4 0.00019 0.00068 -0.00178
F5 -0.00008 -0.00044 -0.00023
F6 -0.00052 0.00132 -0.00121
F7 -0.00008 -0.00062 -0.00058
F8 -0.00009 -0.00108 -0.00259
F9 -0.00165 -0.00869 0.00223
F10 -0.00059 0.00116 -0.00144
F11 -0.00053 0.00009 -0.00158
F12 0.00055 -0.00008 0.00099
F13 0.00008 -0.00098 0.00059
F14 -0.00148 -0.00232 0.00044
F15 -0.00006 0.00032 -0.00199
F16 0.00024 -0.00061 -0.00117
F17 0.00341 0.00378 0.00063
F18 0.00396 -0.01038 -0.00337
F19 -0.00066 0.00092 0.00334
F20 -0.00041 -0.00045 0.00032
F21 -0.00382 -0.00022 0.00022
F22 0.00338 0.00162 -0.00006
F23 0.00008 -0.00056 0.00057
F24 0.00045 -0.00109 0.00036
F25 0.00149 0.03197 0.01621
F26 -0.00003 -0.00184 0.00044
F27 0.00052 -0.00075 0.00045
F28 0.00008 -0.00093 -0.00047
Mg1 0.00039 -0.00097 0.00226
Mg2 0.00002 -0.00031 0.00369
Mg3 0.00016 0.00136 0.00072
Mg4 0.00038 0.00045 0.00014
Mg5 -0.00074 0.00046 0.00024
Zn1 0.00051 0.00295 0.00027
Zn2 0.00194 -0.00053 0.00479
Zn3 0.00071 0.00327 0.00226
Zn4 -0.00053 -0.00107 -0.00168
Zn5 0.00066 0.00218 -0.00143
Zn6 -0.00056 -0.00458 0.00204
Zn7 -0.00176 -0.00784 -0.00257
Zn8 -0.00225 0.00297 -0.00331
Sn1 0.00331 0.00204 -0.00344
Sn2 -0.00030 -0.00043 0.00253
Sn3 0.00846 -0.01362 -0.00439
Sn4 0.00180 0.00168 -0.00322
Sn5 0.00296 0.00558 0.00035

F25 moved by 0.00007 0.00493 0.01417; energy -91390.119929
O1 0.00346 -0.01485 0.00636
O2 0.00012 0.00581 0.00198
O3 0.00045 -0.00204 -0.00388
O4 0.03219 0.01029 0.01582
F1 0.00004 -0.00016 0.00363
F2 0.00023 0.00211 0.00210
F3 0.01279 0.00287 0.00344
F4 -0.00036 0.00173 0.00300
F5 -0.00018 0.00177 0.00047
F6 -0.00016 -0.00206 0.00211
F7 0.00039 0.00003 0.00079
F8 0.00007 0.00559 0.00397
F9 0.00023 -0.00041 0.00071
F10 0.00047 -0.00043 0.00245
F11 0.00012 0.00102 0.00254
F12 -0.00057 -0.00066 -0.00025
F13 0.00040 -0.00152 0.00135
F14 -0.00066 0.00150 -0.00148
F15 -0.00043 -0.00145 0.00280
F16 0.00084 0.00100 -0.00004
F17 -0.02399 0.00171 0.01797
F18 -0.00511 0.00989 -0.00238
F19 0.00137 -0.00058 -0.00083
F20 0.00035 0.00027 -0.00063
F21 -0.00106 0.00038 -0.00034
F22 -0.00997 -0.00324 0.00318
F23 -0.00086 -0.00030 0.00105
F24 0.00060 -0.00120 -0.00156
F25 -0.01499 -0.02368 -0.10533
F26 -0.00003 -0.00093 -0.00066
F27 -0.00095 0.00111 -0.00074
F28 -0.00027 -0.00051 0.00079
Mg1 0.00125 -0.00475 -0.00650
Mg2 0.00010 -0.00172 -0.00552
Mg3 0.00007 0.00081 -0.00149
Mg4 -0.00029 0.00181 0.00063
Mg5 -0.00008 0.00273 -0.00131
Zn1 0.00007 -0.00298 0.00019
Zn2 -0.00241 -0.00163 -0.00709
Zn3 0.00057 -0.00371 -0.00065
Zn4 -0.00141 0.00073 -0.00431
Zn5 0.00084 -0.00133 0.00097
Zn6 -0.00114 0.00063 0.00226
Zn7 0.00937 0.00915 0.03420
Zn8 -0.00064 0.00216 0.00693
Sn1 -0.00072 -0.00031 0.00136
Sn2 0.00024 -0.00331 -0.00361
Sn3 -0.00284 0.01004 0.02036
Sn4 0.00399 0.00511 0.00033
Sn5 -0.00154 -0.00643 0.00483

F25 moved by -0.00007 -0.00493 -0.01417; energy -91390.119869
O1 -0.00441 0.01494 -0.00643
O2 -0.00022 -0.00526 -0.00322
O3 -0.00161 -0.00229 0.00621
O4 -0.03172 -0.01060 -0.01615
F1 0.00033 0.00044 -0.00444
F2 0.00004 -0.00302 -0.00313
F3 -0.01350 -0.00284 -0.00271
F4 0.00041 -0.00006 -0.00449
F5 0.00012 -0.00182 0.00043
F6 -0.00035 0.00210 -0.00330
F7 -0.00031 -0.00049 -0.00156
F8 -0.00050 -0.00529 -0.00452
F9 0.00074 0.00063 -0.00074
F10 -0.00194 0.00141 -0.00470
F11 -0.00076 -0.00090 -0.00365
F12 -0.00041 0.00028 -0.00127
F13 -0.00053 0.00082 -0.00172
F14 -0.00146 -0.00173 0.00135
F15 -0.00023 0.00021 -0.00458
F16 0.00060 -0.00053 -0.00308
F17 0.02550 -0.00092 -0.01486
F18 0.00396 -0.01014 0.00266
F19 0.00080 0.00042 -0.00144
F20 0.00109 0.00107 0.00536
F21 0.00076 -0.00016 0.00009
F22 0.01123 0.00125 -0.00410
F23 0.00104 0.00113 -0.00269
F24 0.00044 0.00208 0.00202
F25 0.01718 0.02311 0.11196
F26 -0.00044 0.00035 0.00132
F27 -0.00025 -0.00017 0.00313
F28 0.00020 -0.00004 -0.00155
Mg1 -0.00159 0.00297 0.00655
Mg2 0.00015 0.00196 0.00848
Mg3 0.00003 0.00027 0.00240
Mg4 -0.00026 -0.00078 0.00306
Mg5 -0.00044 -0.00092 0.00434
Zn1 0.00099 0.00313 -0.00228
Zn2 0.00216 0.00156 0.01047
Zn3 -0.00070 0.00188 0.00217
Zn4 0.00144 -0.00181 0.00524
Zn5 0.00021 0.00080 -0.00443
Zn6 0.00049 0.00248 0.00000
Zn7 -0.01088 -0.00985 -0.04103
Zn8 0.00211 -0.00107 -0.00903
Sn1 -0.00096 0.00021 -0.00416
Sn2 -0.00029 -0.00036 0.00707
Sn3 0.00232 -0.00647 -0.02370
Sn4 -0.00368 -0.00596 -0.00090
Sn5 0.00306 0.00803 -0.00448

F26 moved by 0.01500 0.00000 0.00000; energy -91390.120443
O1 0.00821 -0.00702 -0.00348
O2 -0.00029 0.00038 -0.00060
O3 -0.00127 -0.00143 0.00062
O4 -0.00001 -0.00011 -0.00048
F1 0.00039 -0.00033 -0.00112
F2 0.00026 -0.00044 -0.00037
F3 -0.00084 -0.00035 0.00025
F4 0.00010 0.00068 -0.00058
F5 -0.00296 -0.00416 0.00218
F6 -0.00072 0.00002 -0.00033
F7 0.00624 0.00350 -0.00693
F8 0.00037 0.00004 -0.00009
F9 0.00047 0.00000 0.00015
F10 -0.00117 0.00045 -0.00107
F11 -0.00063 0.00018 -0.00048
F12 -0.00042 -0.00008 -0.00048
F13 -0.00242 0.00000 -0.00056
F14 -0.00609 0.00172 -0.00215
F15 0.00013 -0.00066 -0.00088
F16 0.00062 0.00021 -0.00165
F17 0.00100 0.00098 0.00154
F18 0.00015 -0.00099 0.00206
F19 0.00101 -0.00018 -0.00132
F20 0.00320 0.00511 0.00537
F21 -0.00034 0.00009 -0.00025
F22 0.00057 -0.00108 -0.00039
F23 0.00171 -0.00012 -0.00021
F24 0.01111 -0.00038 0.00002
F25 0.00099 -0.00005 0.00182
F26 -0.03757 0.01607 -0.00584
F27 0.00455 -0.00265 -0.00040
F28 0.00859 -0.00223 0.00637
Mg1 0.00039 -0.00011 -0.00029
Mg2 -0.00024 0.00021 0.00149
Mg3 0.01011 -0.00165 0.00163
Mg4 0.00002 0.00043 0.00198
Mg5 -0.00291 0.00110 0.00136
Zn1 -0.00807 -0.00190 -0.00115
Zn2 0.00011 -0.00001 0.00161
Zn3 0.00045 -0.00135 0.00027
Zn4 0.00064 0.00037 0.00236
Zn5 0.00791 -0.00277 -0.00188
Zn6 -0.00049 0.00164 -0.00031
Zn7 -0.00068 0.00154 -0.00083
Zn8 0.00753 -0.00397 0.00289
Sn1 -0.00167 -0.00036 -0.00216
Sn2 0.00011 -0.00190 0.00161
Sn3 -0.00038 0.00172 -0.00161
Sn4 -0.00805 -0.00029 0.00131
Sn5 0.00018 0.00015 0.00103

F26 moved by -0.01500 0.00000 0.00000; energy -91390.120452
O1 -0.00917 0.00687 0.00340
O2 0.00020 0.00011 -0.00064
O3 0.00017 -0.00274 0.00171
O4 -0.00046 -0.00058 -0.00035
F1 -0.00001 0.00059 0.00028
F2 0.00001 -0.00049 -0.00065
F3 0.00038 0.00041 0.00047
F4 -0.00005 0.00096 -0.00090
F5 0.00294 0.00399 -0.00124
F6 0.00021 0.00004 -0.00087
F7 -0.00612 -0.00387 0.00604
F8 -0.00079 0.00035 -0.00039
F9 0.00047 0.00013 -0.00016
F10 -0.00030 0.00051 -0.00117
F11 -0.00001 -0.00006 -0.00063
F12 -0.00055 -0.00030 -0.00102
F13 0.00229 -0.00065 0.00029
F14 0.00399 -0.00192 0.00179
F15 -0.00078 -0.00057 -0.00091
F16 0.00082 0.00025 -0.00146
F17 -0.00016 -0.00025 0.00211
F18 -0.00121 0.00056 -0.00167
F19 0.00114 0.00003 -0.00089
F20 -0.00181 -0.00372 -0.00062
F21 0.00001 0.00007 0.00002
F22 0.00103 -0.00082 -0.00054
F23 -0.00155 0.00095 -0.00145
F24 -0.00978 0.00118 0.00046
F25 0.00029 0.00043 0.00123
F26 0.03689 -0.01625 0.00649
F27 -0.00576 0.00365 0.00280
F28 -0.00882 0.00177 -0.00735
Mg1 -0.00069 -0.00166 0.00032
Mg2 0.00049 0.00005 0.00146
Mg3 -0.01000 0.00254 -0.00042
Mg4 -0.00056 0.00060 0.00166
Mg5 0.00239 0.00068 0.00170
Zn1 0.00915 0.00193 -0.00090
Zn2 -0.00033 -0.00005 0.00182
Zn3 -0.00055 -0.00046 0.00126
Zn4 -0.00058 -0.00146 -0.00141
Zn5 -0.00678 0.00209 -0.00165
Zn6 0.00020 0.00076 0.00068
Zn7 0.00079 -0.00174 -0.00058
Zn8 -0.00626 0.00482 -0.00487
Sn1 0.00001 0.00030 -0.00065
Sn2 -0.00019 -0.00173 0.00185
Sn3 -0.00035 0.00166 -0.00187
Sn4 0.00839 -0.00048 -0.00181
Sn5 0.00132 0.00151 -0.00079

F26 moved by 0.00137 0.01494 0.00000; energy -91390.119902
O1 -0.00897 0.01178 0.00451
O2 -0.00121 0.00065 -0.00124
O3 0.01040 0.01075 -0.00789
O4 0.00027 0.00061 -0.00247
F1 -0.00013 0.00280 0.00120
F2 0.00014 -0.00003 -0.00129
F3 0.00137 0.00344 0.00095
F4 -0.00034 0.00262 -0.00213
F5 -0.00309 0.02767 -0.01190
F6 -0.00041 -0.00008 -0.00285
F7 0.00588 -0.00086 -0.00592
F8 -0.00044 0.00343 -0.00118
F9 0.00069 -0.00166 0.00083
F10 -0.00013 0.00203 -0.00037
F11 0.00033 0.00144 -0.00239
F12 -0.00008 -0.00096 0.00000
F13 0.00030 -0.00251 0.00774
F14 -0.00069 -0.01300 0.00587
F15 -0.00012 0.00019 -0.00243
F16 0.00064 0.00000 -0.00047
F17 -0.00127 0.00416 0.00214
F18 -0.00193 0.00002 -0.00369
F19 0.00049 -0.00056 0.00063
F20 0.01266 0.00833 0.00907
F21 -0.00036 0.00137 0.00185
F22 0.00078 -0.00006 -0.00119
F23 0.00091 -0.00243 0.00241
F24 -0.00004 -0.00676 0.00003
F25 0.00046 0.00173 0.00034
F26 0.01210 -0.11129 0.02034
F27 -0.00921 0.00370 0.00422
F28 -0.00383 -0.00362 -0.00341
Mg1 -0.00077 -0.01013 0.00208
Mg2 -0.00007 -0.00267 0.00305
Mg3 -0.00057 0.02377 -0.01189
Mg4 -0.00002 0.00211 -0.00013
Mg5 -0.00072 0.00395 0.00307
Zn1 -0.00092 0.00294 0.00089
Zn2 0.00029 -0.00146 0.00446
Zn3 -0.00062 0.00145 0.00053
Zn4 -0.00055 -0.00224 -0.00526
Zn5 -0.00256 0.02409 0.00254
Zn6 -0.00013 -0.00077 0.00237
Zn7 0.00008 -0.00823 -0.00054
Zn8 -0.00707 0.02325 -0.00788
Sn1 -0.00123 -0.00135 -0.00836
Sn2 0.00017 -0.00289 0.00105
Sn3 -0.00051 -0.00597 0.00007
Sn4 0.00008 0.00634 -0.00166
Sn5 -0.00008 0.00496 0.00430

F26 moved by -0.00137 -0.01494 0.00000; energy -91390.119912
O1 0.00828 -0.01204 -0.00468
O2 0.00111 -0.00015 0.00000
O3 -0.01180 -0.01516 0.01039
O4 -0.00077 -0.00128 0.00168
F1 0.00051 -0.00254 -0.00206
F2 0.00013 -0.00089 0.00027
F3 -0.00181 -0.00337 -0.00023
F4 0.00038 -0.00097 0.00063
F5 0.00289 -0.02691 0.01239
F6 -0.00010 0.00013 0.00167
F7 -0.00581 0.00034 0.00514
F8 0.00002 -0.00307 0.00069
F9 0.00025 0.00178 -0.00084
F10 -0.00135 -0.00105 -0.00187
F11 -0.00095 -0.00132 0.00127
F12 -0.00089 0.00058 -0.00147
F13 -0.00044 0.00194 -0.00805
F14 -0.00142 0.01275 -0.00628
F15 -0.00053 -0.00144 0.00066
F16 0.00081 0.00047 -0.00264
F17 0.00210 -0.00338 0.00150
F18 0.00087 -0.00045 0.00407
F19 0.00166 0.00042 -0.00283
F20 -0.01099 -0.00688 -0.00428
F21 0.00004 -0.00121 -0.00207
F22 0.00082 -0.00184 0.00028
F23 -0.00074 0.00329 -0.00408
F24 0.00101 0.00768 0.00043
F25 0.00082 -0.00135 0.00272
F26 -0.01330 0.11056 -0.02197
F27 0.00790 -0.00275 -0.00183
F28 0.00385 0.00302 0.00271
Mg1 0.00046 0.00828 -0.00200
Mg2 0.00031 0.00295 -0.00009
Mg3 0.00056 -0.02227 0.01161
Mg4 -0.00052 -0.00108 0.00373
Mg5 0.00019 -0.00218 -0.00009
Zn1 0.00197 -0.00272 -0.00289
Zn2 -0.00050 0.00140 -0.00104
Zn3 0.00053 -0.00327 0.00101
Zn4 0.00061 0.00111 0.00624
Zn5 0.00318 -0.02232 -0.00402
Zn6 -0.00015 0.00317 -0.00202
Zn7 0.00003 0.00804 -0.00086
Zn8 0.00984 -0.02515 0.00766
Sn1 -0.00044 0.00129 0.00550
Sn2 -0.00024 -0.00075 0.00241
Sn3 -0.00022 0.00938 -0.00358
Sn4 0.00019 -0.00735 0.00113
Sn5 0.00160 -0.00339 -0.00406

F26 moved by 0.00007 0.00493 0.01417; energy -91390.119808
O1 -0.00119 0.00413 -0.00177
O2 -0.00164 -0.00039 0.00272
O3 -0.00223 -0.00463 -0.00119
O4 0.00010 -0.00196 0.00060
F1 -0.00015 0.00123 0.00026
F2 0.00031 -0.00090 0.00068
F3 0.00037 0.00087 -0.00045
F4 -0.00014 0.00070 -0.00028
F5 -0.00004 0.00032 -0.00807
F6 -0.00012 -0.00212 0.00245
F7 -0.00641 -0.00496 0.00242
F8 -0.00031 -0.00003 -0.00152
F9 0.00155 0.00075 0.00103
F10 0.00062 0.00158 0.00002
F11 -0.00006 -0.00040 -0.00021
F12 0.00024 0.00009 0.00160
F13 -0.00012 0.00804 0.02044
F14 -0.00349 -0.00682 0.04007
F15 -0.00036 -0.00162 0.00077
F16 0.00075 0.00241 0.00193
F17 -0.00032 0.00198 0.00089
F18 0.00011 -0.00257 0.00020
F19 0.00016 0.00023 0.00262
F20 0.01076 0.00740 0.00408
F21 0.00029 0.00174 0.00240
F22 0.00060 -0.00093 0.00027
F23 -0.00099 0.00103 0.00000
F24 0.00161 -0.00194 -0.00292
F25 0.00027 0.00063 0.00015
F26 -0.00061 -0.01883 -0.12357
F27 -0.00846 0.00423 0.00080
F28 0.00696 -0.00314 0.00216
Mg1 -0.00024 -0.00196 0.00076
Mg2 0.00032 0.00082 0.00061
Mg3 0.00041 -0.00435 0.03086
Mg4 -0.00011 0.00035 -0.00535
Mg5 -0.00012 0.00080 -0.00289
Zn1 0.00086 0.00375 0.00840
Zn2 -0.00019 0.00193 -0.00043
Zn3 -0.00285 0.00121 -0.00558
Zn4 0.00238 -0.00788 -0.00194
Zn5 -0.00330 0.02076 0.02264
Zn6 -0.00016 0.00213 -0.00113
Zn7 -0.00012 -0.00294 0.00088
Zn8 0.00294 -0.00113 0.01146
Sn1 -0.00162 -0.00243 -0.00722
Sn2 -0.00011 -0.00371 -0.00196
Sn3 -0.00002 0.00099 -0.00076
Sn4 -0.00041 -0.00062 0.00406
Sn5 0.00424 0.00620 -0.00101

F26 moved by -0.00007 -0.00493 -0.01417; energy -91390.119809
O1 0.00022 -0.00416 0.00177
O2 0.00149 0.00084 -0.00394
O3 0.00116 0.00052 0.00345
O4 -0.00057 0.00127 -0.00145
F1 0.00053 -0.00096 -0.00108
F2 -0.00003 -0.00003 -0.00170
F3 -0.00082 -0.00080 0.00116
F4 0.00018 0.00094 -0.00119
F5 -0.00001 -0.00051 0.00896
F6 -0.00039 0.00222 -0.00367
F7 0.00654 0.00456 -0.00317
F8 -0.00011 0.00042 0.00104
F9 -0.00058 -0.00060 -0.00104
F10 -0.00211 -0.00062 -0.00223
F11 -0.00057 0.00052 -0.00089
F12 -0.00122 -0.00046 -0.00310
F13 -0.00003 -0.00901 -0.02159
F14 0.00128 0.00641 -0.03871
F15 -0.00029 0.00039 -0.00256
F16 0.00068 -0.00198 -0.00505
F17 0.00115 -0.00121 0.00275
F18 -0.00117 0.00213 0.00014
F19 0.00201 -0.00037 -0.00484
F20 -0.00915 -0.00596 0.00061
F21 -0.00060 -0.00155 -0.00264
F22 0.00100 -0.00097 -0.00120
F23 0.00121 -0.00021 -0.00161
F24 -0.00064 0.00280 0.00338
F25 0.00101 -0.00024 0.00288
F26 0.00084 0.01395 0.12423
F27 0.00716 -0.00324 0.00155
F28 -0.00711 0.00264 -0.00291
Mg1 -0.00005 0.00017 -0.00075
Mg2 -0.00007 -0.00057 0.00233
Mg3 -0.00047 0.00699 -0.03229
Mg4 -0.00043 0.00065 0.00906
Mg5 -0.00040 0.00097 0.00590
Zn1 0.00020 -0.00359 -0.01045
Zn2 -0.00003 -0.00200 0.00387
Zn3 0.00267 -0.00295 0.00706
Zn4 -0.00241 0.00691 0.00283
Zn5 0.00393 -0.01848 -0.02427
Zn6 -0.00013 0.00027 0.00151
Zn7 0.00023 0.00268 -0.00228
Zn8 -0.00149 0.00214 -0.01365
Sn1 -0.00007 0.00235 0.00441
Sn2 0.00007 0.00010 0.00538
Sn3 -0.00071 0.00234 -0.00269
Sn4 0.00073 -0.00023 -0.00464
Sn5 -0.00267 -0.00447 0.00131

F27 moved by 0.01500 0.00000 0.00000; energy -91390.119261
O1 0.00082 0.00015 -0.00020
O2 -0.00122 -0.00022 0.00057
O3 -0.00140 -0.00161 0.00072
O4 -0.00112 -0.00041 0.00059
F1 0.00032 -0.00069 0.00014
F2 0.00016 -0.00065 -0.00008
F3 0.00172 0.00021 0.00034
F4 -0.00086 0.00099 -0.00076
F5 0.00793 0.00689 -0.02130
F6 -0.00015 -0.00055 -0.00100
F7 0.00208 -0.00021 -0.00020
F8 0.00074 -0.00946 0.00866
F9 0.00178 0.00260 -0.00048
F10 -0.00061 0.00072 -0.00087
F11 0.00107 0.00034 -0.00106
F12 -0.00179 0.00028 -0.00110
F13 -0.00003 -0.00044 -0.00092
F14 0.00517 -0.01413 0.01033
F15 -0.00046 -0.00117 -0.00042
F16 0.00094 0.00047 -0.00097
F17 -0.00096 0.00087 0.00154
F18 0.00020 -0.00138 0.00012
F19 0.00398 0.00007 -0.00575
F20 0.02531 -0.00293 -0.00319
F21 0.00948 0.00420 0.00551
F22 0.00208 -0.00194 -0.00035
F23 -0.00002 0.00094 -0.00114
F24 0.00330 0.01743 0.00233
F25 -0.00054 -0.00082 0.00151
F26 0.00494 -0.00944 -0.00487
F27 -0.19675 0.01837 -0.02201
F28 -0.00342 0.00114 0.00236
Mg1 -0.00079 -0.00543 0.00152
Mg2 -0.00011 0.00105 -0.00123
Mg3 -0.00034 0.00360 0.00564
Mg4 -0.00101 -0.00006 0.00046
Mg5 0.00019 0.00079 0.00161
Zn1 0.01966 0.00342 0.01878
Zn2 -0.00051 0.00055 0.00170
Zn3 -0.00286 -0.00047 -0.00240
Zn4 -0.00068 -0.00040 0.00049
Zn5 0.12647 -0.01779 0.00036
Zn6 0.00038 0.00315 -0.00003
Zn7 -0.00024 0.00289 -0.00020
Zn8 -0.00191 0.00378 -0.00054
Sn1 -0.00990 -0.00184 0.00843
Sn2 0.00067 -0.00253 0.00074
Sn3 0.00120 0.00124 -0.00154
Sn4 0.00286 -0.00432 -0.00136
Sn5 0.00421 0.00277 -0.00048

F27 moved by -0.01500 0.00000 0.00000; energy -91390.119334
O1 -0.00171 -0.00025 0.00011
O2 0.00108 0.00070 -0.00181
O3 0.00021 -0.00259 0.00162
O4 0.00064 -0.00025 -0.00142
F1 0.00007 0.00095 -0.00098
F2 0.00012 -0.00027 -0.00094
F3 -0.00216 -0.00013 0.00038
F4 0.00090 0.00066 -0.00072
F5 -0.00796 -0.00679 0.02173
F6 -0.00037 0.00062 -0.00020
F7 -0.00195 -0.00022 -0.00053
F8 -0.00110 0.00987 -0.00917
F9 -0.00082 -0.00247 0.00049
F10 -0.00087 0.00024 -0.00136
F11 -0.00169 -0.00021 -0.00006
F12 0.00082 -0.00065 -0.00037
F13 -0.00011 -0.00026 0.00055
F14 -0.00723 0.01362 -0.01027
F15 -0.00018 -0.00006 -0.00136
F16 0.00049 -0.00002 -0.00213
F17 0.00178 -0.00011 0.00210
F18 -0.00125 0.00095 0.00025
F19 -0.00183 -0.00021 0.00359
F20 -0.02479 0.00421 0.00796
F21 -0.00972 -0.00396 -0.00558
F22 -0.00049 0.00004 -0.00057
F23 0.00021 -0.00011 -0.00050
F24 -0.00221 -0.01669 -0.00189
F25 0.00182 0.00121 0.00153
F26 -0.00537 0.00869 0.00541
F27 0.18454 -0.01418 0.02668
F28 0.00332 -0.00166 -0.00306
Mg1 0.00051 0.00359 -0.00148
Mg2 0.00036 -0.00078 0.00416
Mg3 0.00047 -0.00252 -0.00470
Mg4 0.00048 0.00108 0.00316
Mg5 -0.00074 0.00097 0.00138
Zn1 -0.02013 -0.00383 -0.02311
Zn2 0.00030 -0.00062 0.00174
Zn3 0.00273 -0.00130 0.00388
Zn4 0.00071 -0.00067 0.00044
Zn5 -0.11216 0.01493 -0.00363
Zn6 -0.00068 -0.00075 0.00039
Zn7 0.00033 -0.00309 -0.00119
Zn8 0.00336 -0.00271 -0.00154
Sn1 0.00812 0.00175 -0.01134
Sn2 -0.00073 -0.00110 0.00271
Sn3 -0.00191 0.00214 -0.00193
Sn4 -0.00256 0.00344 0.00082
Sn5 -0.00264 -0.00114 0.00073

F27 moved by 0.00137 0.01494 0.00000; energy -91390.120513
O1 0.00019 0.00233 0.00025
O2 -0.00087 0.00121 -0.00226
O3 -0.00065 0.00247 0.00065
O4 -0.00126 0.00395 0.00033
F1 0.00009 0.00097 -0.00062
F2 0.00019 0.00014 -0.00093
F3 0.00001 0.00051 -0.00033
F4 0.00017 0.00126 -0.00132
F5 0.00339 -0.00276 -0.00395
F6 -0.00049 -0.00001 -0.00005
F7 0.00038 -0.00100 0.00037
F8 -0.00194 0.00015 -0.00406
F9 0.00026 -0.00333 0.00003
F10 -0.00091 0.00111 -0.00132
F11 -0.00042 0.00024 -0.00111
F12 -0.00012 -0.00045 0.00039
F13 -0.00022 -0.00038 0.00071
F14 -0.00374 0.00375 -0.00445
F15 -0.00016 -0.00056 -0.00051
F16 0.00061 -0.00033 -0.00140
F17 0.00032 0.00224 0.00103
F18 -0.00030 0.00100 -0.00033
F19 0.00006 0.00007 0.00266
F20 0.00471 -0.00237 0.00051
F21 -0.00195 -0.00103 0.00072
F22 0.00096 0.00042 0.00056
F23 0.00046 0.00021 -0.00006
F24 0.00576 0.01389 0.00423
F25 0.00061 0.00131 0.00178
F26 -0.00289 0.00242 0.00259
F27 -0.00126 -0.02896 -0.00941
F28 -0.00074 0.00009 0.00301
Mg1 -0.00080 -0.00209 0.00177
Mg2 0.00017 -0.00036 0.00260
Mg3 0.00084 0.00284 -0.00122
Mg4 0.00041 0.00116 -0.00014
Mg5 -0.00113 0.00095 -0.00097
Zn1 0.00787 0.00973 0.00967
Zn2 0.00019 -0.00105 0.00162
Zn3 0.00084 -0.00074 0.00233
Zn4 -0.00005 -0.00120 -0.00021
Zn5 -0.01397 0.00694 0.00017
Zn6 -0.00060 -0.00098 -0.00011
Zn7 0.00112 -0.00376 0.00096
Zn8 0.00003 -0.00236 -0.00022
Sn1 0.00122 0.00690 -0.00298
Sn2 0.00009 -0.00181 0.00253
Sn3 0.00013 -0.00328 -0.00243
Sn4 0.00138 -0.00577 -0.00262
Sn5 0.00197 -0.00362 0.00154

F27 moved by -0.00137 -0.01494 0.00000; energy -91390.120502
O1 -0.00110 -0.00243 -0.00034
O2 0.00077 -0.00072 0.00104
O3 -0.00052 -0.00663 0.00167
O4 0.00077 -0.00464 -0.00112
F1 0.00029 -0.00071 -0.00022
F2 0.00008 -0.00106 -0.00008
F3 -0.00046 -0.00045 0.00104
F4 -0.00013 0.00038 -0.00015
F5 -0.00348 0.00263 0.00492
F6 -0.00002 0.00008 -0.00114
F7 -0.00030 0.00056 -0.00113
F8 0.00150 0.00014 0.00357
F9 0.00068 0.00345 -0.00004
F10 -0.00056 -0.00014 -0.00091
F11 -0.00021 -0.00012 0.00001
F12 -0.00085 0.00007 -0.00188
F13 0.00008 -0.00031 -0.00109
F14 0.00164 -0.00392 0.00430
F15 -0.00049 -0.00068 -0.00127
F16 0.00084 0.00079 -0.00171
F17 0.00051 -0.00147 0.00260
F18 -0.00077 -0.00142 0.00070
F19 0.00209 -0.00021 -0.00488
F20 -0.00316 0.00370 0.00413
F21 0.00162 0.00118 -0.00097
F22 0.00065 -0.00232 -0.00147
F23 -0.00028 0.00062 -0.00159
F24 -0.00493 -0.01324 -0.00391
F25 0.00067 -0.00092 0.00128
F26 0.00245 -0.00297 -0.00194
F27 0.00115 0.02957 0.01184
F28 0.00066 -0.00060 -0.00376
Mg1 0.00049 0.00032 -0.00172
Mg2 0.00007 0.00063 0.00033
Mg3 -0.00074 -0.00181 0.00213
Mg4 -0.00095 -0.00014 0.00379
Mg5 0.00060 0.00082 0.00398
Zn1 -0.00681 -0.00935 -0.01172
Zn2 -0.00041 0.00099 0.00178
Zn3 -0.00095 -0.00106 -0.00081
Zn4 0.00009 0.00013 0.00115
Zn5 0.01404 -0.00709 -0.00357
Zn6 0.00032 0.00339 0.00046
Zn7 -0.00098 0.00354 -0.00232
Zn8 0.00143 0.00339 -0.00185
Sn1 -0.00286 -0.00695 0.00019
Sn2 -0.00016 -0.00183 0.00091
Sn3 -0.00086 0.00663 -0.00106
Sn4 -0.00108 0.00493 0.00211
Sn5 -0.00047 0.00527 -0.00131

F27 moved by 0.00007 0.00493 0.01417; energy -91390.120251
O1 0.00063 0.00161 -0.00029
O2 -0.00053 0.00046 0.00033
O3 0.00023 0.00072 -0.00121
O4 -0.00033 0.00028 0.00077
F1 0.00022 -0.00103 0.00066
F2 0.00018 -0.00071 0.00054
F3 0.00068 -0.00089 -0.00163
F4 -0.00034 -0.00026 0.00091
F5 -0.00847 -0.00467 0.00737
F6 -0.00071 0.00039 0.00189
F7 0.00070 0.00052 0.00158
F8 0.00301 -0.01195 0.00781
F9 0.00044 -0.00273 0.00056
F10 -0.00021 0.00029 0.00000
F11 0.00004 -0.00028 0.00137
F12 -0.00016 0.00001 0.00185
F13 -0.00051 0.00049 0.00155
F14 0.00046 -0.00421 -0.00026
F15 -0.00006 -0.00034 0.00165
F16 0.00028 -0.00044 -0.00003
F17 -0.00043 0.00006 -0.00020
F18 -0.00071 -0.00009 -0.00090
F19 -0.00059 0.00049 0.00700
F20 0.00658 -0.00236 -0.00695
F21 -0.00287 -0.00044 0.00218
F22 0.00019 0.00106 0.00092
F23 0.00044 0.00080 0.00049
F24 0.00502 0.01718 0.00005
F25 0.00067 0.00128 -0.00057
F26 -0.00276 0.00386 -0.00019
F27 -0.01733 -0.01742 -0.06196
F28 -0.00189 0.00445 0.00831
Mg1 0.00027 0.00274 -0.00072
Mg2 0.00002 0.00141 -0.00322
Mg3 0.00256 -0.00157 -0.00365
Mg4 0.00109 0.00005 -0.00336
Mg5 -0.00231 -0.00095 -0.00534
Zn1 0.02013 0.00912 0.03639
Zn2 0.00005 -0.00047 -0.00132
Zn3 0.00025 0.00101 -0.00032
Zn4 -0.00044 -0.00074 -0.00112
Zn5 -0.01160 0.00514 0.00883
Zn6 -0.00065 -0.00087 -0.00104
Zn7 -0.00005 0.00203 0.00318
Zn8 -0.00051 -0.00178 0.00238
Sn1 0.00603 0.00637 -0.00355
Sn2 0.00025 -0.00060 -0.00091
Sn3 0.00024 -0.00184 0.00068
Sn4 0.00168 -0.00659 -0.00145
Sn5 0.00107 0.00143 0.00095

F27 moved by -0.00007 -0.00493 -0.01417; energy -91390.120199
O1 -0.00154 -0.00170 0.00021
O2 0.00042 0.00003 -0.00159
O3 -0.00140 -0.00489 0.00355
O4 -0.00015 -0.00094 -0.00160
F1 0.00016 0.00130 -0.00150
F2 0.00009 -0.00021 -0.00156
F3 -0.00114 0.00095 0.00234
F4 0.00039 0.00191 -0.00239
F5 0.00856 0.00469 -0.00643
F6 0.00020 -0.00031 -0.00309
F7 -0.00061 -0.00095 -0.00229
F8 -0.00347 0.01250 -0.00836
F9 0.00050 0.00284 -0.00057
F10 -0.00127 0.00067 -0.00223
F11 -0.00068 0.00040 -0.00247
F12 -0.00081 -0.00039 -0.00334
F13 0.00037 -0.00119 -0.00191
F14 -0.00262 0.00409 0.00001
F15 -0.00059 -0.00088 -0.00343
F16 0.00115 0.00088 -0.00308
F17 0.00127 0.00069 0.00384
F18 -0.00035 -0.00032 0.00127
F19 0.00273 -0.00064 -0.00913
F20 -0.00506 0.00369 0.01162
F21 0.00249 0.00057 -0.00243
F22 0.00139 -0.00293 -0.00183
F23 -0.00026 0.00002 -0.00212
F24 -0.00407 -0.01649 0.00047
F25 0.00062 -0.00088 0.00361
F26 0.00229 -0.00439 0.00089
F27 0.01985 0.01864 0.06702
F28 0.00187 -0.00508 -0.00924
Mg1 -0.00056 -0.00452 0.00074
Mg2 0.00022 -0.00116 0.00617
Mg3 -0.00250 0.00261 0.00453
Mg4 -0.00163 0.00098 0.00699
Mg5 0.00179 0.00272 0.00835
Zn1 -0.02202 -0.00962 -0.04125
Zn2 -0.00025 0.00039 0.00474
Zn3 -0.00035 -0.00280 0.00187
Zn4 0.00048 -0.00032 0.00204
Zn5 0.01178 -0.00551 -0.01205
Zn6 0.00035 0.00323 0.00141
Zn7 0.00015 -0.00225 -0.00458
Zn8 0.00198 0.00279 -0.00447
Sn1 -0.00764 -0.00628 0.00080
Sn2 -0.00032 -0.00301 0.00435
Sn3 -0.00096 0.00520 -0.00414
Sn4 -0.00138 0.00576 0.00091
Sn5 0.00045 0.00018 -0.00069

F28 moved by 0.01500 0.00000 0.00000; energy -91390.119482
O1 0.00022 -0.00001 -0.00006
O2 -0.00046 0.00035 -0.00084
O3 -0.00115 -0.00238 0.00095
O4 -0.00104 0.00004 -0.00081
F1 0.00029 -0.00013 -0.00011
F2 0.00017 -0.00086 -0.00032
F3 0.00096 0.00043 0.00042
F4 -0.00070 0.00154 -0.00094
F5 0.00859 0.01052 0.00707
F6 0.00744 0.00428 -0.01176
F7 0.04190 -0.00370 0.00252
F8 -0.00015 -0.00807 -0.00010
F9 0.00063 0.00019 -0.00009
F10 -0.00112 0.00018 -0.00108
F11 0.00143 0.00010 -0.00026
F12 -0.00299 -0.00034 -0.00124
F13 0.01123 -0.01151 -0.00425
F14 -0.00122 -0.00025 0.00091
F15 -0.00041 -0.00388 0.00403
F16 0.00071 -0.00076 -0.00244
F17 -0.00039 0.00079 0.00181
F18 -0.00034 -0.00021 0.00018
F19 0.00307 0.00035 0.00002
F20 0.00294 0.00047 0.00144
F21 0.00023 0.00007 -0.00034
F22 0.00181 -0.00082 -0.00087
F23 0.00512 0.00945 0.00015
F24 0.00323 0.01011 -0.00790
F25 0.00048 0.00009 0.00131
F26 0.00854 -0.00500 0.00946
F27 -0.00400 0.00007 -0.00068
F28 -0.16664 -0.00345 -0.01359
Mg1 -0.00090 -0.00404 0.00068
Mg2 0.00058 0.00254 -0.00001
Mg3 0.04399 0.00415 0.00021
Mg4 -0.00159 0.00257 0.00593
Mg5 0.02671 0.00398 0.01872
Zn1 0.01268 -0.00268 -0.00376
Zn2 -0.00076 -0.00323 0.00349
Zn3 -0.00056 -0.00056 0.00071
Zn4 -0.00422 0.00154 0.00018
Zn5 0.00003 -0.00173 -0.00675
Zn6 -0.00024 0.00156 -0.00101
Zn7 -0.00023 0.00146 0.00017
Zn8 -0.00100 0.00301 -0.00233
Sn1 -0.00106 0.00006 -0.00116
Sn2 0.00095 -0.00186 0.00189
Sn3 -0.00018 0.00157 -0.00147
Sn4 0.00572 -0.00651 0.00157
Sn5 0.00158 0.00056 0.00038

F28 moved by -0.01500 0.00000 0.00000; energy -91390.119502
O1 -0.00105 -0.00009 -0.00002
O2 0.00034 0.00014 -0.00040
O3 -0.00005 -0.00182 0.00136
O4 0.00056 -0.00072 -0.00002
F1 0.00010 0.00040 -0.00072
F2 0.00010 -0.00007 -0.00070
F3 -0.00141 -0.00035 0.00030
F4 0.00074 0.00011 -0.00053
F5 -0.00858 -0.01032 -0.00605
F6 -0.00789 -0.00413 0.01031
F7 -0.04319 0.00348 -0.00339
F8 -0.00023 0.00847 -0.00038
F9 0.00032 -0.00005 0.00008
F10 -0.00036 0.00078 -0.00114
F11 -0.00205 0.00004 -0.00085
F12 0.00199 -0.00001 -0.00018
F13 -0.01116 0.01052 0.00376
F14 -0.00091 0.00001 -0.00102
F15 -0.00018 0.00261 -0.00579
F16 0.00073 0.00120 -0.00069
F17 0.00121 0.00001 0.00183
F18 -0.00073 -0.00021 0.00019
F19 -0.00090 -0.00050 -0.00226
F20 -0.00146 0.00086 0.00326
F21 -0.00054 0.00010 0.00011
F22 -0.00020 -0.00108 -0.00007
F23 -0.00494 -0.00874 -0.00185
F24 -0.00217 -0.00931 0.00849
F25 0.00080 0.00029 0.00173
F26 -0.00886 0.00430 -0.00858
F27 0.00275 0.00086 0.00300
F28 0.16274 0.00213 0.01389
Mg1 0.00061 0.00218 -0.00063
Mg2 -0.00037 -0.00226 0.00295
Mg3 -0.03736 -0.00248 0.00062
Mg4 0.00109 -0.00153 -0.00222
Mg5 -0.02842 -0.00261 -0.01760
Zn1 -0.01233 0.00337 0.00268
Zn2 0.00056 0.00313 -0.00003
Zn3 0.00044 -0.00123 0.00081
Zn4 0.00423 -0.00255 0.00073
Zn5 0.00106 0.00121 0.00327
Zn6 -0.00005 0.00085 0.00137
Zn7 0.00032 -0.00168 -0.00156
Zn8 0.00245 -0.00191 0.00024
Sn1 -0.00064 -0.00013 -0.00165
Sn2 -0.00100 -0.00177 0.00155
Sn3 -0.00054 0.00181 -0.00200
Sn4 -0.00549 0.00561 -0.00206
Sn5 -0.00005 0.00110 -0.00012

F28 moved by 0.00137 0.01494 0.00000; energy -91390.120343
O1 0.00624 0.00141 -0.00117
O2 -0.00094 0.00181 -0.00094
O3 -0.00194 -0.00078 -0.00360
O4 0.00028 0.00070 -0.00184
F1 -0.00011 0.00345 -0.00052
F2 0.00011 0.00080 -0.00123
F3 -0.00045 0.00222 0.00099
F4 0.00068 0.00399 -0.00225
F5 0.01025 0.00796 0.00777
F6 0.00336 -0.00185 -0.00629
F7 -0.00303 -0.00638 -0.00253
F8 -0.00421 0.01277 0.00135
F9 0.00048 -0.00060 0.00047
F10 -0.00056 0.00244 -0.00029
F11 -0.00054 0.00122 -0.00168
F12 -0.00091 -0.00042 0.00341
F13 -0.00678 0.00230 0.00249
F14 -0.00100 -0.00117 0.00035
F15 -0.00316 0.00101 -0.00801
F16 0.00106 0.00081 -0.00050
F17 0.00049 0.00566 0.00174
F18 -0.00091 -0.00008 -0.00096
F19 0.00142 -0.00107 0.00013
F20 0.00091 0.00052 0.00438
F21 -0.00037 0.00021 0.00063
F22 0.00047 -0.00073 -0.00137
F23 0.00622 0.00816 0.00039
F24 0.00276 -0.00378 -0.00285
F25 0.00067 0.00083 0.00104
F26 -0.00146 -0.00382 -0.00084
F27 0.00048 0.00064 0.00595
F28 -0.01774 -0.04953 -0.01563
Mg1 -0.00067 -0.00749 0.00040
Mg2 0.00186 -0.00569 0.00499
Mg3 0.00691 0.01392 0.00154
Mg4 0.00086 0.00322 -0.00014
Mg5 0.00551 0.01544 0.00879
Zn1 0.00201 0.01069 -0.00085
Zn2 -0.00046 -0.00218 0.00467
Zn3 0.00017 -0.00117 0.00068
Zn4 -0.00136 -0.00402 -0.00051
Zn5 -0.00116 0.00295 -0.00570
Zn6 -0.00011 -0.00005 0.00275
Zn7 -0.00067 -0.00701 -0.00169
Zn8 0.00055 0.00222 0.00087
Sn1 -0.00070 0.00008 -0.00437
Sn2 0.00010 -0.00535 0.00081
Sn3 -0.00034 -0.00082 -0.00040
Sn4 -0.00478 -0.00455 0.00761
Sn5 0.00042 0.00114 0.00195

F28 moved by -0.00137 -0.01494 0.00000; energy -91390.120350
O1 -0.00727 -0.00148 0.00109
O2 0.00084 -0.00134 -0.00030
O3 0.00079 -0.00342 0.00601
O4 -0.00077 -0.00140 0.00105
F1 0.00049 -0.00319 -0.00033
F2 0.00016 -0.00174 0.00021
F3 -0.00002 -0.00216 -0.00027
F4 -0.00063 -0.00235 0.00075
F5 -0.01007 -0.00789 -0.00675
F6 -0.00390 0.00184 0.00515
F7 0.00333 0.00588 0.00177
F8 0.00367 -0.01220 -0.00176
F9 0.00047 0.00075 -0.00049
F10 -0.00091 -0.00148 -0.00197
F11 -0.00009 -0.00112 0.00057
F12 -0.00007 0.00009 -0.00490
F13 0.00674 -0.00297 -0.00291
F14 -0.00112 0.00095 -0.00049
F15 0.00249 -0.00229 0.00619
F16 0.00038 -0.00035 -0.00261
F17 0.00035 -0.00495 0.00191
F18 -0.00015 -0.00034 0.00134
F19 0.00074 0.00095 -0.00233
F20 0.00055 0.00080 0.00030
F21 0.00006 -0.00004 -0.00085
F22 0.00113 -0.00118 0.00046
F23 -0.00627 -0.00754 -0.00212
F24 -0.00174 0.00477 0.00333
F25 0.00061 -0.00046 0.00203
F26 0.00094 0.00331 0.00141
F27 -0.00170 0.00028 -0.00360
F28 0.01785 0.04903 0.01456
Mg1 0.00035 0.00570 -0.00034
Mg2 -0.00159 0.00597 -0.00200
Mg3 -0.00689 -0.01300 -0.00058
Mg4 -0.00139 -0.00224 0.00376
Mg5 -0.00610 -0.01360 -0.00585
Zn1 -0.00119 -0.01053 -0.00088
Zn2 0.00024 0.00217 -0.00126
Zn3 -0.00029 -0.00063 0.00084
Zn4 0.00143 0.00294 0.00147
Zn5 0.00223 -0.00341 0.00230
Zn6 -0.00018 0.00246 -0.00241
Zn7 0.00080 0.00681 0.00028
Zn8 0.00091 -0.00125 -0.00295
Sn1 -0.00098 -0.00015 0.00155
Sn2 -0.00018 0.00171 0.00266
Sn3 -0.00038 0.00422 -0.00312
Sn4 0.00517 0.00359 -0.00821
Sn5 0.00112 0.00049 -0.00172

F28 moved by 0.00007 0.00493 0.01417; energy -91390.120019
O1 -0.00056 -0.00047 -0.00191
O2 0.00023 0.00027 0.00088
O3 -0.00174 -0.00210 0.00107
O4 -0.00061 -0.00139 0.00195
F1 0.00005 0.00164 -0.00183
F2 0.00025 -0.00139 -0.00001
F3 -0.00067 0.00111 0.00079
F4 0.00004 0.00083 -0.00223
F5 0.00810 0.00754 0.00122
F6 -0.00849 -0.00553 0.00598
F7 -0.00200 -0.00419 -0.01115
F8 -0.00281 0.01148 -0.00346
F9 0.00049 0.00026 0.00078
F10 -0.00045 0.00102 -0.00196
F11 -0.00053 -0.00065 -0.00261
F12 -0.00128 0.00477 0.00961
F13 -0.00785 0.00613 -0.00101
F14 -0.00109 -0.00134 0.00179
F15 0.00334 -0.00785 0.00475
F16 0.00088 0.00174 -0.00068
F17 0.00087 0.00121 0.00226
F18 -0.00043 -0.00091 0.00120
F19 0.00173 0.00098 0.00271
F20 0.00070 0.00204 0.00580
F21 -0.00041 0.00072 0.00231
F22 0.00104 -0.00104 0.00106
F23 0.00467 0.00909 -0.00367
F24 -0.00456 -0.01420 0.00740
F25 0.00079 0.00048 0.00251
F26 0.00567 -0.00487 0.00343
F27 0.00244 0.00355 0.01063
F28 -0.01277 -0.02974 -0.08884
Mg1 -0.00050 -0.00376 0.00295
Mg2 -0.00024 0.00224 0.00638
Mg3 0.00446 0.00622 0.01502
Mg4 0.00386 -0.00220 -0.00271
Mg5 0.01144 0.00847 0.03114
Zn1 -0.00156 0.00806 0.01480
Zn2 0.00036 0.00406 0.00030
Zn3 -0.00019 -0.00096 -0.00112
Zn4 -0.00021 -0.00465 0.00302
Zn5 -0.00321 -0.00020 -0.00676
Zn6 -0.00013 0.00269 -0.00333
Zn7 0.00019 -0.00317 -0.00161
Zn8 0.00124 0.00378 -0.00210
Sn1 -0.00076 -0.00218 -0.00930
Sn2 0.00016 -0.00441 0.00155
Sn3 -0.00038 0.00084 -0.00408
Sn4 -0.00004 0.00308 0.00886
Sn5 0.00042 0.00290 -0.00178

F28 moved by -0.00007 -0.00493 -0.01417; energy -91390.120027
O1 -0.00028 0.00037 0.00182
O2 -0.00034 0.00021 -0.00211
O3 0.00055 -0.00209 0.00122
O4 0.00014 0.00070 -0.00277
F1 0.00034 -0.00137 0.00100
F2 0.00003 0.00046 -0.00101
F3 0.00022 -0.00104 -0.00008
F4 0.00000 0.00080 0.00076
F5 -0.00803 -0.00748 -0.00040
F6 0.00810 0.00569 -0.00719
F7 0.00228 0.00369 0.01034
F8 0.00236 -0.01095 0.00291
F9 0.00046 -0.00014 -0.00079
F10 -0.00102 -0.00005 -0.00026
F11 -0.00011 0.00077 0.00151
F12 0.00032 -0.00525 -0.01135
F13 0.00778 -0.00684 0.00070
F14 -0.00103 0.00109 -0.00192
F15 -0.00403 0.00669 -0.00655
F16 0.00056 -0.00129 -0.00242
F17 -0.00004 -0.00041 0.00136
F18 -0.00063 0.00048 -0.00084
F19 0.00040 -0.00113 -0.00493
F20 0.00075 -0.00072 -0.00114
F21 0.00010 -0.00055 -0.00254
F22 0.00055 -0.00086 -0.00199
F23 -0.00457 -0.00834 0.00205
F24 0.00545 0.01482 -0.00681
F25 0.00049 -0.00010 0.00053
F26 -0.00606 0.00424 -0.00281
F27 -0.00357 -0.00254 -0.00807
F28 0.01665 0.02887 0.08940
Mg1 0.00021 0.00196 -0.00290
Mg2 0.00048 -0.00195 -0.00345
Mg3 -0.00466 -0.00519 -0.01410
Mg4 -0.00446 0.00322 0.00634
Mg5 -0.01448 -0.00723 -0.03081
Zn1 0.00122 -0.00703 -0.01539
Zn2 -0.00057 -0.00412 0.00311
Zn3 0.00008 -0.00082 0.00263
Zn4 0.00026 0.00357 -0.00211
Zn5 0.00421 -0.00028 0.00336
Zn6 -0.00015 -0.00030 0.00370
Zn7 -0.00009 0.00292 0.00021
Zn8 0.00023 -0.00273 0.00004
Sn1 -0.00089 0.00212 0.00650
Sn2 -0.00023 0.00081 0.00187
Sn3 -0.00034 0.00252 0.00062
Sn4 0.00027 -0.00394 -0.00934
Sn5 0.00109 -0.00123 0.00204

Mg1 moved by 0.01500 0.00000 0.00000; energy -91390.119621
O1 -0.00433 -0.00220 -0.00035
O2 0.00302 -0.00097 -0.00001
O3 0.00049 -0.00156 0.00126
O4 -0.00069 -0.00077 -0.00177
F1 -0.00777 -0.00126 -0.00016
F2 -0.00239 -0.00050 -0.00011
F3 0.03870 0.01060 0.03544
F4 0.01989 0.00522 0.00335
F5 0.01027 0.00810 -0.00245
F6 0.00176 0.00106 -0.00082
F7 -0.00092 0.00156 -0.00115
F8 -0.01265 -0.00003 0.00029
F9 0.00040 0.00034 -0.00016
F10 0.01057 0.00503 -0.00008
F11 0.02539 -0.00617 -0.01034
F12 -0.00053 0.00040 -0.00092
F13 0.00039 -0.00079 -0.00021
F14 -0.00089 -0.00009 0.00003
F15 -0.00319 -0.00078 -0.00085
F16 0.00220 0.00003 -0.00087
F17 0.02851 -0.01217 -0.01138
F18 -0.00047 -0.00028 0.00011
F19 0.00108 0.00008 -0.00103
F20 0.00107 0.00196 0.00154
F21 0.00003 -0.00022 0.00002
F22 0.00104 -0.00031 0.00121
F23 -0.00119 0.00023 -0.00121
F24 -0.00072 0.00128 0.00089
F25 -0.00132 -0.00018 0.00317
F26 0.00031 -0.00098 0.00046
F27 -0.00128 -0.00011 0.00182
F28 -0.00081 -0.00070 -0.00059
Mg1 -0.14727 -0.00270 -0.01226
Mg2 0.02815 0.00010 -0.00041
Mg3 -0.00424 0.00091 0.00203
Mg4 -0.00075 0.00026 0.00153
Mg5 0.00138 0.00028 0.00152
Zn1 0.00533 -0.00065 -0.00050
Zn2 -0.01240 0.00111 -0.00084
Zn3 -0.00016 -0.00054 -0.00015
Zn4 0.00264 0.00526 -0.00091
Zn5 -0.00185 0.00015 -0.00341
Zn6 0.00097 0.00120 -0.00021
Zn7 0.03246 0.00288 -0.00004
Zn8 0.00010 0.00206 -0.00044
Sn1 -0.00028 -0.00044 -0.00032
Sn2 -0.00791 -0.01200 0.00654
Sn3 -0.00696 0.00181 -0.00684
Sn4 0.00402 -0.00599 -0.00033
Sn5 0.00074 0.00053 -0.00008

Mg1 moved by -0.01500 0.00000 0.00000; energy -91390.119627
O1 0.00343 0.00208 0.00024
O2 -0.00313 0.00146 -0.00124
O3 -0.00167 -0.00263 0.00107
O4 0.00020 0.00009 0.00096
F1 0.00814 0.00139 -0.00063
F2 0.00266 -0.00042 -0.00089
F3 -0.03710 -0.00948 -0.03175
F4 -0.02097 -0.00370 -0.00630
F5 -0.01013 -0.00770 0.00320
F6 -0.00227 -0.00101 -0.00039
F7 0.00104 -0.00198 0.00040
F8 0.01227 0.00054 -0.00086
F9 0.00055 -0.00020 0.00015
F10 -0.01214 -0.00417 -0.00210
F11 -0.02499 0.00560 0.00770
F12 -0.00045 -0.00077 -0.00057
F13 -0.00052 0.00010 -0.00017
F14 -0.00123 -0.00015 -0.00016
F15 0.00255 -0.00045 -0.00091
F16 -0.00076 0.00043 -0.00226
F17 -0.02976 0.01471 0.01690
F18 -0.00059 -0.00014 0.00026
F19 0.00108 -0.00023 -0.00118
F20 0.00043 -0.00062 0.00314
F21 -0.00034 0.00040 -0.00025
F22 0.00057 -0.00160 -0.00214
F23 0.00137 0.00059 -0.00044
F24 0.00176 -0.00041 -0.00043
F25 0.00259 0.00056 -0.00012
F26 -0.00078 0.00035 0.00020
F27 0.00002 0.00107 0.00052
F28 0.00070 0.00018 -0.00016
Mg1 0.14683 -0.00158 0.01056
Mg2 -0.02789 0.00009 0.00300
Mg3 0.00433 0.00025 -0.00108
Mg4 0.00021 0.00077 0.00212
Mg5 -0.00190 0.00148 0.00149
Zn1 -0.00428 0.00059 -0.00146
Zn2 0.01220 -0.00117 0.00433
Zn3 0.00003 -0.00125 0.00165
Zn4 -0.00272 -0.00626 0.00184
Zn5 0.00291 -0.00060 -0.00010
Zn6 -0.00126 0.00120 0.00057
Zn7 -0.03234 -0.00287 -0.00107
Zn8 0.00134 -0.00102 -0.00164
Sn1 -0.00140 0.00038 -0.00248
Sn2 0.00798 0.00834 -0.00302
Sn3 0.00627 0.00156 0.00333
Sn4 -0.00367 0.00514 -0.00018
Sn5 0.00079 0.00112 0.00033

Mg1 moved by 0.00137 0.01494 0.00000; energy -91390.119330
O1 -0.00224 -0.00381 -0.00211
O2 -0.00145 0.00511 0.00090
O3 -0.00072 -0.00188 -0.00135
O4 0.00024 -0.00011 -0.00324
F1 -0.00321 0.00397 0.00109
F2 0.00062 0.00214 -0.00146
F3 0.01564 0.01525 0.01701
F4 0.00303 0.01643 -0.00092
F5 0.00899 0.06070 -0.01410
F6 -0.00047 -0.00339 -0.00569
F7 0.00417 -0.00463 -0.00182
F8 -0.00226 0.00746 0.00220
F9 0.00078 -0.00144 0.00159
F10 0.01068 0.03015 -0.00463
F11 -0.00427 0.01554 0.00326
F12 -0.00039 -0.00250 -0.00096
F13 0.00058 -0.00747 0.00019
F14 -0.00134 -0.00264 0.00224
F15 0.00004 -0.00050 -0.00385
F16 0.00017 -0.00218 0.00259
F17 -0.01238 0.01929 0.01110
F18 -0.00059 -0.00044 -0.00066
F19 0.00099 -0.00155 -0.00103
F20 0.00510 0.00124 0.00739
F21 -0.00045 0.00068 0.00120
F22 0.00081 -0.00073 -0.00251
F23 -0.00024 -0.00257 0.00048
F24 0.00288 -0.00683 -0.00070
F25 0.00053 0.00021 -0.00239
F26 0.00059 -0.00963 0.00242
F27 -0.00515 -0.00038 0.00536
F28 -0.00319 -0.00661 -0.00120
Mg1 -0.01401 -0.18434 -0.00216
Mg2 -0.00092 -0.00929 0.00413
Mg3 -0.00032 0.02698 0.00731
Mg4 -0.00015 0.00588 0.00178
Mg5 -0.00058 0.00609 0.00433
Zn1 0.00107 0.00548 -0.00458
Zn2 0.00160 -0.00354 0.01439
Zn3 0.00049 -0.00133 -0.00162
Zn4 0.01140 0.01308 -0.00123
Zn5 -0.00021 0.00949 -0.02048
Zn6 -0.00066 -0.00005 0.00350
Zn7 0.00177 -0.00529 0.00138
Zn8 -0.00001 0.00655 0.00016
Sn1 -0.00100 -0.00029 -0.00569
Sn2 -0.01295 -0.00194 -0.02150
Sn3 -0.00042 0.00060 0.00866
Sn4 -0.00330 0.01142 0.00075
Sn5 0.00070 0.00167 0.00045

Mg1 moved by -0.00137 -0.01494 0.00000; energy -91390.119340
O1 0.00132 0.00377 0.00200
O2 0.00133 -0.00457 -0.00215
O3 -0.00045 -0.00230 0.00365
O4 -0.00072 -0.00055 0.00242
F1 0.00355 -0.00364 -0.00194
F2 -0.00035 -0.00304 0.00042
F3 -0.01595 -0.01545 -0.01610
F4 -0.00285 -0.01472 -0.00045
F5 -0.00995 -0.06760 0.01791
F6 -0.00004 0.00345 0.00457
F7 -0.00414 0.00419 0.00107
F8 0.00188 -0.00716 -0.00267
F9 0.00017 0.00157 -0.00159
F10 -0.01125 -0.02540 0.00061
F11 0.00373 -0.01538 -0.00453
F12 -0.00058 0.00213 -0.00052
F13 -0.00071 0.00678 -0.00055
F14 -0.00078 0.00241 -0.00238
F15 -0.00068 -0.00078 0.00207
F16 0.00128 0.00264 -0.00569
F17 0.01253 -0.01835 -0.00695
F18 -0.00048 0.00003 0.00101
F19 0.00116 0.00140 -0.00116
F20 -0.00367 0.00008 -0.00272
F21 0.00014 -0.00051 -0.00142
F22 0.00079 -0.00117 0.00158
F23 0.00042 0.00341 -0.00211
F24 -0.00183 0.00768 0.00114
F25 0.00075 0.00019 0.00548
F26 -0.00106 0.00904 -0.00179
F27 0.00395 0.00132 -0.00301
F28 0.00314 0.00609 0.00044
Mg1 0.01409 0.18585 0.00046
Mg2 0.00114 0.00959 -0.00115
Mg3 0.00042 -0.02622 -0.00639
Mg4 -0.00040 -0.00486 0.00184
Mg5 0.00005 -0.00430 -0.00135
Zn1 -0.00002 -0.00532 0.00256
Zn2 -0.00180 0.00357 -0.01090
Zn3 -0.00061 -0.00048 0.00314
Zn4 -0.01126 -0.01407 0.00212
Zn5 0.00127 -0.01002 0.01713
Zn6 0.00038 0.00245 -0.00313
Zn7 -0.00165 0.00497 -0.00276
Zn8 0.00147 -0.00551 -0.00221
Sn1 -0.00067 0.00024 0.00287
Sn2 0.01277 -0.00179 0.02477
Sn3 -0.00030 0.00270 -0.01220
Sn4 0.00356 -0.01227 -0.00125
Sn5 0.00083 -0.00003 -0.00017

Mg1 moved by 0.00007 0.00493 0.01417; energy -91390.119329
O1 -0.00111 -0.00636 0.00252
O2 -0.00286 0.00479 -0.00993
O3 0.00171 -0.00844 -0.00230
O4 0.00155 -0.00685 -0.01038
F1 0.00039 0.00402 0.00725
F2 0.00033 0.00131 -0.00576
F3 0.03717 0.01538 0.05156
F4 0.00953 0.01086 0.01543
F5 -0.00051 0.00213 0.01493
F6 -0.00094 -0.00669 -0.00293
F7 0.00160 -0.00228 0.00258
F8 -0.00067 0.00576 0.00978
F9 0.00110 0.00250 -0.00163
F10 0.00086 0.00293 0.00963
F11 -0.01528 0.01302 0.02485
F12 -0.00120 -0.00007 -0.00216
F13 0.00011 -0.00143 0.00141
F14 -0.00101 0.00113 -0.00224
F15 0.00021 -0.00414 -0.00439
F16 0.00273 0.00150 -0.00164
F17 -0.02024 0.01650 0.02531
F18 -0.00108 -0.00103 -0.00257
F19 0.00193 -0.00127 -0.00367
F20 0.00025 0.00220 0.00143
F21 -0.00050 0.00149 -0.00212
F22 0.00043 -0.00341 -0.00622
F23 0.00096 -0.00018 0.00223
F24 0.00100 -0.00130 -0.00084
F25 0.00045 -0.00191 -0.00557
F26 -0.00027 -0.00142 0.00110
F27 -0.00068 0.00173 0.00130
F28 -0.00045 -0.00207 0.00216
Mg1 -0.01297 -0.06296 -0.17513
Mg2 -0.00280 -0.00145 -0.00216
Mg3 0.00118 0.00951 -0.00672
Mg4 -0.00093 0.00211 0.00477
Mg5 -0.00029 0.00501 0.00069
Zn1 0.00018 -0.00168 -0.00579
Zn2 0.00248 0.00851 0.03024
Zn3 -0.00137 -0.00348 0.00541
Zn4 -0.00194 -0.00145 -0.00557
Zn5 0.00002 -0.00484 -0.00066
Zn6 -0.00134 0.00335 0.00812
Zn7 0.00411 0.00438 -0.00553
Zn8 0.00118 0.00394 0.00147
Sn1 -0.00068 -0.00219 0.00471
Sn2 0.00158 -0.02203 0.01093
Sn3 -0.00374 0.01339 0.02247
Sn4 -0.00170 0.00852 -0.00317
Sn5 0.00147 0.00299 0.00677

Mg1 moved by -0.00007 -0.00493 -0.01417; energy -91390.119338
O1 0.00020 0.00628 -0.00259
O2 0.00277 -0.00438 0.00873
O3 -0.00288 0.00418 0.00466
O4 -0.00198 0.00610 0.00955
F1 0.00002 -0.00376 -0.00811
F2 -0.00007 -0.00224 0.00473
F3 -0.03386 -0.01418 -0.04764
F4 -0.01121 -0.00934 -0.01885
F5 0.00054 -0.00159 -0.01431
F6 0.00042 0.00682 0.00172
F7 -0.00151 0.00182 -0.00337
F8 0.00024 -0.00537 -0.01026
F9 -0.00015 -0.00236 0.00162
F10 -0.00242 -0.00224 -0.01174
F11 0.01699 -0.01416 -0.02858
F12 0.00023 -0.00029 0.00066
F13 -0.00025 0.00076 -0.00180
F14 -0.00112 -0.00138 0.00213
F15 -0.00085 0.00291 0.00259
F16 -0.00129 -0.00104 -0.00150
F17 0.01891 -0.01436 -0.02048
F18 0.00002 0.00060 0.00295
F19 0.00022 0.00113 0.00145
F20 0.00121 -0.00086 0.00331
F21 0.00018 -0.00130 0.00189
F22 0.00114 0.00150 0.00529
F23 -0.00076 0.00101 -0.00388
F24 0.00005 0.00216 0.00131
F25 0.00086 0.00230 0.00868
F26 -0.00020 0.00079 -0.00043
F27 -0.00054 -0.00079 0.00110
F28 0.00036 0.00151 -0.00295
Mg1 0.01048 0.05970 0.17546
Mg2 0.00305 0.00174 0.00518
Mg3 -0.00108 -0.00843 0.00777
Mg4 0.00039 -0.00113 -0.00111
Mg5 -0.00025 -0.00324 0.00236
Zn1 0.00088 0.00184 0.00372
Zn2 -0.00268 -0.00866 -0.02710
Zn3 0.00126 0.00171 -0.00389
Zn4 0.00192 0.00031 0.00651
Zn5 0.00104 0.00435 -0.00287
Zn6 0.00104 -0.00094 -0.00776
Zn7 -0.00399 -0.00463 0.00408
Zn8 0.00029 -0.00287 -0.00359
Sn1 -0.00099 0.00210 -0.00755
Sn2 -0.00165 0.01854 -0.00737
Sn3 0.00293 -0.00989 -0.02577
Sn4 0.00200 -0.00937 0.00262
Sn5 0.00004 -0.00130 -0.00655

Mg2 moved by 0.01500 0.00000 0.00000; energy -91390.119584
O1 -0.00001 0.00040 0.00027
O2 -0.00590 0.00305 -0.00140
O3 -0.00110 -0.00227 0.00143
O4 -0.00094 0.00019 0.00277
F1 0.00878 -0.00221 -0.00039
F2 0.00949 -0.00098 -0.00081
F3 -0.00016 0.00132 0.00384
F4 0.02701 0.00000 0.00369
F5 -0.00395 -0.00009 0.00134
F6 -0.00405 -0.00189 -0.00090
F7 0.00163 -0.00354 0.00156
F8 0.00939 -0.00113 0.00415
F9 0.00079 0.00002 0.00031
F10 -0.00544 0.00206 -0.00227
F11 0.05082 0.00619 -0.00734
F12 -0.00062 -0.00102 -0.00059
F13 -0.00054 -0.00064 -0.00041
F14 -0.00120 -0.00013 0.00001
F15 0.01032 -0.00740 -0.00399
F16 -0.00190 0.00034 -0.00175
F17 0.00028 -0.00139 -0.00141
F18 -0.00058 -0.00004 0.00023
F19 0.00149 -0.00025 -0.00142
F20 0.00094 0.00073 0.00261
F21 -0.00021 0.00007 -0.00012
F22 0.00131 -0.00188 -0.00272
F23 0.00083 0.00025 -0.00116
F24 0.00098 0.00010 0.00030
F25 0.00097 0.00027 0.00148
F26 -0.00060 -0.00044 0.00058
F27 -0.00083 0.00054 0.00106
F28 0.00045 0.00142 -0.00136
Mg1 0.02785 -0.00446 -0.00185
Mg2 -0.15209 -0.00066 0.00505
Mg3 0.00528 0.00233 -0.00037
Mg4 0.00064 0.00144 0.00215
Mg5 -0.00430 0.00067 0.00266
Zn1 -0.00311 -0.00093 -0.00174
Zn2 0.02543 -0.00127 0.00694
Zn3 0.00010 -0.00316 0.00350
Zn4 0.00013 -0.00360 0.00013
Zn5 0.00094 -0.00022 -0.00216
Zn6 -0.00525 0.00199 -0.00046
Zn7 -0.00610 0.00034 -0.00171
Zn8 0.00103 0.00049 -0.00122
Sn1 -0.00124 0.00031 -0.00168
Sn2 0.01157 0.01220 -0.00466
Sn3 0.00127 0.00113 -0.00176
Sn4 -0.00089 0.00004 0.00002
Sn5 0.00127 0.00175 -0.00043

Mg2 moved by -0.01500 0.00000 0.00000; energy -91390.119565
O1 -0.00089 -0.00046 -0.00032
O2 0.00581 -0.00262 0.00024
O3 -0.00009 -0.00193 0.00091
O4 0.00052 -0.00086 -0.00356
F1 -0.00836 0.00191 -0.00064
F2 -0.00923 -0.00015 0.00024
F3 -0.00035 -0.00127 -0.00317
F4 -0.02193 0.00249 -0.00515
F5 0.00389 0.00010 -0.00053
F6 0.00355 0.00202 -0.00029
F7 -0.00162 0.00310 -0.00233
F8 -0.00995 0.00163 -0.00507
F9 0.00017 0.00013 -0.00032
F10 0.00395 -0.00118 0.00004
F11 -0.05923 -0.00704 0.00668
F12 -0.00033 0.00063 -0.00091
F13 0.00040 -0.00006 0.00003
F14 -0.00093 -0.00012 -0.00013
F15 -0.01115 0.00661 0.00244
F16 0.00330 0.00010 -0.00136
F17 0.00061 0.00213 0.00500
F18 -0.00050 -0.00039 0.00011
F19 0.00064 0.00010 -0.00079
F20 0.00048 0.00060 0.00210
F21 -0.00011 0.00010 -0.00010
F22 0.00024 -0.00001 0.00182
F23 -0.00063 0.00059 -0.00048
F24 0.00007 0.00076 0.00016
F25 0.00033 0.00012 0.00158
F26 0.00012 -0.00013 0.00006
F27 -0.00036 0.00040 0.00132
F28 -0.00049 -0.00197 0.00059
Mg1 -0.02818 0.00273 0.00212
Mg2 0.15532 0.00110 -0.00250
Mg3 -0.00518 -0.00135 0.00133
Mg4 -0.00117 -0.00043 0.00148
Mg5 0.00378 0.00120 0.00034
Zn1 0.00418 0.00114 -0.00037
Zn2 -0.02568 0.00112 -0.00375
Zn3 -0.00012 0.00133 -0.00196
Zn4 0.00000 0.00248 0.00081
Zn5 0.00011 -0.00028 -0.00124
Zn6 0.00496 0.00046 0.00100
Zn7 0.00622 -0.00064 0.00016
Zn8 0.00044 0.00055 -0.00086
Sn1 -0.00042 -0.00037 -0.00113
Sn2 -0.01164 -0.01562 0.00801
Sn3 -0.00199 0.00226 -0.00172
Sn4 0.00117 -0.00088 -0.00055
Sn5 0.00022 -0.00009 0.00065

Mg2 moved by 0.00137 0.01494 0.00000; energy -91390.119255
O1 -0.00158 -0.00549 -0.00592
O2 0.00121 0.00510 0.00204
O3 -0.00069 0.00064 0.00019
O4 0.00228 0.00447 -0.00430
F1 -0.00178 0.06485 0.01543
F2 0.00039 0.02152 -0.01835
F3 0.00058 0.00294 -0.00148
F4 0.00549 0.01412 0.00001
F5 -0.00022 0.00139 0.00248
F6 0.00036 -0.00080 -0.00198
F7 -0.00375 -0.00637 0.00512
F8 -0.00116 0.01852 -0.00977
F9 -0.00041 -0.00384 0.00210
F10 0.00355 0.00155 -0.00151
F11 0.00947 0.01372 -0.00066
F12 0.00117 -0.00590 -0.00180
F13 0.00050 -0.00539 0.00005
F14 -0.00094 -0.00160 0.00154
F15 -0.00598 0.05537 0.01768
F16 -0.00018 -0.00311 0.00063
F17 -0.00113 0.00183 -0.00202
F18 -0.00037 0.00113 0.00172
F19 -0.00055 -0.00441 -0.00356
F20 -0.00025 0.00035 0.00387
F21 -0.00070 -0.00062 -0.00016
F22 -0.00244 0.00026 -0.00423
F23 -0.00198 -0.00603 -0.00038
F24 0.00153 -0.00468 0.00114
F25 0.00031 0.00067 -0.00059
F26 -0.00019 -0.00312 0.00205
F27 0.00029 -0.00011 0.00273
F28 0.00237 -0.00615 0.00381
Mg1 0.00241 -0.01071 0.00139
Mg2 -0.01505 -0.19626 -0.02023
Mg3 0.00162 0.00556 -0.00244
Mg4 -0.00018 0.00743 0.00227
Mg5 -0.00054 0.02663 0.00118
Zn1 -0.00049 0.00595 -0.01435
Zn2 0.00375 -0.00949 0.00548
Zn3 -0.00371 0.00312 -0.00762
Zn4 -0.00740 0.01845 0.00396
Zn5 0.00045 0.00171 -0.00437
Zn6 0.00019 -0.01224 0.01598
Zn7 0.00037 -0.00734 0.01698
Zn8 -0.00088 0.00297 -0.00044
Sn1 -0.00037 0.00412 -0.00059
Sn2 0.01063 0.00345 -0.00525
Sn3 -0.00004 0.00063 0.00277
Sn4 0.00265 0.00728 0.00117
Sn5 0.00136 -0.00202 -0.00174

Mg2 moved by -0.00137 -0.01494 0.00000; energy -91390.119263
O1 0.00069 0.00540 0.00583
O2 -0.00135 -0.00453 -0.00329
O3 -0.00049 -0.00483 0.00213
O4 -0.00275 -0.00516 0.00346
F1 0.00164 -0.05788 -0.01379
F2 -0.00017 -0.02230 0.01648
F3 -0.00103 -0.00284 0.00221
F4 -0.00545 -0.01250 -0.00151
F5 0.00016 -0.00147 -0.00158
F6 -0.00087 0.00081 0.00080
F7 0.00391 0.00600 -0.00599
F8 0.00075 -0.01796 0.00932
F9 0.00137 0.00398 -0.00210
F10 -0.00499 -0.00053 -0.00073
F11 -0.00989 -0.01341 -0.00050
F12 -0.00214 0.00552 0.00033
F13 -0.00063 0.00470 -0.00042
F14 -0.00118 0.00137 -0.00167
F15 0.00611 -0.06142 -0.02278
F16 0.00161 0.00357 -0.00372
F17 0.00195 -0.00102 0.00566
F18 -0.00070 -0.00156 -0.00138
F19 0.00271 0.00428 0.00139
F20 0.00169 0.00097 0.00083
F21 0.00039 0.00079 -0.00006
F22 0.00404 -0.00218 0.00331
F23 0.00216 0.00689 -0.00128
F24 -0.00049 0.00556 -0.00070
F25 0.00097 -0.00028 0.00363
F26 -0.00028 0.00254 -0.00142
F27 -0.00149 0.00104 -0.00035
F28 -0.00249 0.00564 -0.00462
Mg1 -0.00270 0.00883 -0.00145
Mg2 0.01468 0.19416 0.02490
Mg3 -0.00156 -0.00446 0.00338
Mg4 -0.00037 -0.00640 0.00136
Mg5 0.00005 -0.02513 0.00172
Zn1 0.00158 -0.00572 0.01245
Zn2 -0.00396 0.00952 -0.00194
Zn3 0.00361 -0.00498 0.00911
Zn4 0.00741 -0.01944 -0.00298
Zn5 0.00060 -0.00219 0.00095
Zn6 -0.00047 0.01472 -0.01557
Zn7 -0.00027 0.00699 -0.01830
Zn8 0.00233 -0.00194 -0.00161
Sn1 -0.00130 -0.00418 -0.00225
Sn2 -0.01056 -0.00717 0.00864
Sn3 -0.00069 0.00275 -0.00624
Sn4 -0.00233 -0.00816 -0.00166
Sn5 0.00016 0.00366 0.00201

Mg2 moved by 0.00007 0.00493 0.01417; energy -91390.119101
O1 -0.00059 -0.00526 -0.00435
O2 -0.00600 0.00383 0.00116
O3 0.00063 -0.00340 -0.00330
O4 0.00647 -0.00154 -0.00959
F1 -0.00075 0.03586 0.02014
F2 -0.00040 -0.00817 0.03498
F3 0.00536 -0.00193 -0.00485
F4 0.00140 0.00473 0.01275
F5 -0.00110 0.00225 0.00057
F6 0.00080 -0.00108 0.00179
F7 0.00096 0.00217 0.00604
F8 0.00512 -0.00461 0.05045
F9 0.00154 0.00309 -0.00099
F10 0.00437 -0.00049 0.00295
F11 -0.00047 0.00557 0.01477
F12 0.00050 -0.00313 -0.00111
F13 0.00041 -0.00160 0.00155
F14 -0.00059 0.00193 -0.00207
F15 -0.00588 0.04156 0.03141
F16 0.00090 0.00095 0.00118
F17 -0.00450 -0.00302 -0.00343
F18 -0.00177 0.00064 -0.00646
F19 0.00011 -0.00302 -0.00277
F20 0.00213 0.00074 -0.00285
F21 -0.00045 -0.00012 -0.00149
F22 -0.00463 -0.00333 -0.00490
F23 -0.00183 -0.00207 0.00063
F24 0.00047 0.00048 -0.00127
F25 -0.00049 -0.00167 -0.00547
F26 -0.00020 0.00026 -0.00048
F27 -0.00285 0.00159 -0.00344
F28 -0.00065 0.00117 0.00477
Mg1 -0.00164 -0.00142 -0.00414
Mg2 0.00209 -0.08521 -0.20135
Mg3 -0.00010 -0.00043 -0.00389
Mg4 -0.00054 0.00300 0.00106
Mg5 0.00086 0.01492 -0.00795
Zn1 -0.00085 -0.01783 0.00587
Zn2 0.00149 -0.00214 -0.00151
Zn3 0.00786 -0.01164 0.00746
Zn4 -0.00582 0.01079 -0.00080
Zn5 0.00104 -0.00259 0.00220
Zn6 -0.00103 0.00810 0.03167
Zn7 -0.00001 0.01740 0.02535
Zn8 -0.00003 0.00111 0.00468
Sn1 -0.00082 0.00121 0.00565
Sn2 -0.00087 -0.00480 -0.00788
Sn3 -0.00020 0.00609 0.00979
Sn4 0.00293 0.00311 0.00153
Sn5 -0.00243 -0.00203 0.00592

Mg2 moved by -0.00007 -0.00493 -0.01417; energy -91390.119057
O1 -0.00032 0.00513 0.00431
O2 0.00590 -0.00336 -0.00246
O3 -0.00180 -0.00083 0.00565
O4 -0.00702 0.00083 0.00880
F1 0.00097 -0.03290 -0.02052
F2 0.00061 0.00900 -0.03894
F3 -0.00576 0.00199 0.00555
F4 -0.00170 -0.00309 -0.01425
F5 0.00102 -0.00228 0.00036
F6 -0.00131 0.00112 -0.00303
F7 -0.00088 -0.00264 -0.00678
F8 -0.00507 0.00349 -0.04625
F9 -0.00059 -0.00293 0.00097
F10 -0.00584 0.00149 -0.00515
F11 0.00045 -0.00539 -0.01592
F12 -0.00148 0.00276 -0.00039
F13 -0.00055 0.00089 -0.00192
F14 -0.00154 -0.00217 0.00193
F15 0.00579 -0.04696 -0.03521
F16 0.00055 -0.00049 -0.00430
F17 0.00528 0.00376 0.00706
F18 0.00070 -0.00110 0.00682
F19 0.00204 0.00287 0.00054
F20 -0.00069 0.00060 0.00755
F21 0.00013 0.00030 0.00126
F22 0.00628 0.00144 0.00398
F23 0.00202 0.00291 -0.00226
F24 0.00057 0.00038 0.00173
F25 0.00176 0.00205 0.00850
F26 -0.00027 -0.00086 0.00114
F27 0.00164 -0.00065 0.00581
F28 0.00057 -0.00173 -0.00551
Mg1 0.00132 -0.00046 0.00399
Mg2 -0.00286 0.08669 0.20415
Mg3 0.00021 0.00153 0.00479
Mg4 -0.00001 -0.00199 0.00261
Mg5 -0.00138 -0.01313 0.01100
Zn1 0.00190 0.01789 -0.00794
Zn2 -0.00172 0.00214 0.00513
Zn3 -0.00799 0.00987 -0.00592
Zn4 0.00586 -0.01187 0.00169
Zn5 0.00002 0.00209 -0.00564
Zn6 0.00075 -0.00580 -0.03171
Zn7 0.00012 -0.01738 -0.02641
Zn8 0.00149 -0.00005 -0.00677
Sn1 -0.00085 -0.00130 -0.00844
Sn2 0.00074 0.00104 0.01140
Sn3 -0.00051 -0.00269 -0.01327
Sn4 -0.00263 -0.00392 -0.00209
Sn5 0.00397 0.00373 -0.00566

Mg3 moved by 0.01500 0.00000 0.00000; energy -91390.119410
O1 -0.00356 0.00096 -0.00051
O2 0.00050 -0.00004 -0.00035
O3 0.00007 -0.00178 0.00194
O4 -0.00048 -0.00012 -0.00061
F1 -0.00028 0.00002 -0.00056
F2 -0.00022 -0.00049 -0.00029
F3 0.00018 -0.00011 0.00013
F4 0.00056 0.00250 -0.00159
F5 0.01068 -0.00644 -0.00285
F6 0.01043 -0.00047 0.00198
F7 0.06253 0.00518 -0.00786
F8 -0.00427 -0.00081 -0.00040
F9 0.00036 0.00033 -0.00005
F10 -0.00016 0.00024 -0.00135
F11 0.00110 -0.00349 0.00157
F12 -0.00140 -0.00168 -0.00380
F13 0.00895 -0.00126 0.00045
F14 -0.00085 -0.00001 -0.00040
F15 -0.00472 -0.00039 -0.00072
F16 0.00106 0.00047 -0.00142
F17 0.00017 -0.00037 0.00209
F18 -0.00053 -0.00012 0.00021
F19 0.00044 0.00118 0.00300
F20 0.00145 -0.00044 -0.00063
F21 0.00034 -0.00005 0.00001
F22 0.00115 -0.00100 -0.00038
F23 -0.00407 0.00260 -0.00130
F24 -0.00388 0.00192 -0.00003
F25 0.00047 0.00010 0.00157
F26 0.00981 -0.00169 0.00107
F27 -0.00104 0.00129 0.00356
F28 0.03732 0.00265 0.00315
Mg1 -0.00444 -0.00095 0.00124
Mg2 0.00535 0.00128 0.00088
Mg3 -0.17599 0.00180 0.00363
Mg4 -0.00728 0.00148 0.00168
Mg5 0.02885 -0.00092 0.00154
Zn1 0.03109 -0.00087 0.00215
Zn2 -0.00319 -0.00131 0.00107
Zn3 -0.00014 -0.00108 0.00065
Zn4 -0.00049 -0.00454 0.00040
Zn5 -0.00593 0.00073 -0.00339
Zn6 0.00027 0.00119 0.00004
Zn7 0.00088 0.00023 -0.00053
Zn8 0.00019 -0.00120 0.00020
Sn1 0.00072 -0.00006 -0.00199
Sn2 -0.00077 -0.00191 0.00209
Sn3 -0.00052 0.00183 -0.00200
Sn4 0.00846 0.00516 -0.00315
Sn5 0.00075 0.00047 -0.00015

Mg3 moved by -0.01500 0.00000 0.00000; energy -91390.119417
O1 0.00272 -0.00106 0.00043
O2 -0.00062 0.00052 -0.00088
O3 -0.00127 -0.00243 0.00039
O4 -0.00002 -0.00056 -0.00022
F1 0.00067 0.00025 -0.00027
F2 0.00049 -0.00044 -0.00072
F3 -0.00061 0.00018 0.00058
F4 -0.00054 -0.00086 0.00012
F5 -0.01059 0.00591 0.00344
F6 -0.01087 0.00048 -0.00286
F7 -0.05432 -0.00480 0.00668
F8 0.00385 0.00113 -0.00009
F9 0.00060 -0.00019 0.00004
F10 -0.00133 0.00071 -0.00088
F11 -0.00167 0.00360 -0.00267
F12 0.00038 0.00132 0.00234
F13 -0.00910 0.00108 -0.00056
F14 -0.00128 -0.00024 0.00031
F15 0.00407 -0.00089 -0.00100
F16 0.00037 -0.00004 -0.00172
F17 0.00065 0.00116 0.00154
F18 -0.00053 -0.00031 0.00016
F19 0.00176 -0.00130 -0.00516
F20 0.00006 0.00177 0.00529
F21 -0.00064 0.00022 -0.00023
F22 0.00047 -0.00090 -0.00055
F23 0.00426 -0.00169 -0.00035
F24 0.00491 -0.00100 0.00046
F25 0.00080 0.00028 0.00146
F26 -0.01031 0.00128 -0.00079
F27 -0.00023 -0.00036 -0.00123
F28 -0.04405 -0.00380 -0.00385
Mg1 0.00413 -0.00096 -0.00119
Mg2 -0.00511 -0.00095 0.00203
Mg3 0.17445 -0.00109 -0.00232
Mg4 0.00674 -0.00038 0.00212
Mg5 -0.02939 0.00262 0.00127
Zn1 -0.03001 0.00109 -0.00397
Zn2 0.00296 0.00116 0.00241
Zn3 0.00000 -0.00071 0.00086
Zn4 0.00042 0.00352 0.00052
Zn5 0.00701 -0.00128 -0.00021
Zn6 -0.00056 0.00122 0.00030
Zn7 -0.00077 -0.00043 -0.00086
Zn8 0.00121 0.00232 -0.00232
Sn1 -0.00241 -0.00001 -0.00083
Sn2 0.00073 -0.00173 0.00136
Sn3 -0.00020 0.00155 -0.00147
Sn4 -0.00814 -0.00614 0.00268
Sn5 0.00079 0.00118 0.00040

Mg3 moved by 0.00137 0.01494 0.00000; energy -91390.119338
O1 -0.00051 -0.00562 0.00298
O2 0.00109 -0.00406 0.00089
O3 -0.00160 -0.00566 0.00511
O4 0.00013 -0.00268 0.00169
F1 0.00075 -0.00496 -0.00061
F2 -0.00005 -0.00252 0.00111
F3 -0.00285 -0.00489 -0.00160
F4 0.00185 -0.00618 0.00344
F5 -0.00556 0.06092 0.02413
F6 -0.00048 0.01766 -0.00673
F7 0.00977 0.01233 -0.00006
F8 0.00024 -0.00111 -0.00135
F9 0.00101 0.00129 -0.00097
F10 -0.00327 -0.00596 -0.00130
F11 -0.00460 -0.00685 0.00569
F12 -0.00236 0.00183 -0.00438
F13 0.00133 0.05188 0.01964
F14 -0.00160 0.00059 0.00222
F15 -0.00065 0.00083 0.00110
F16 -0.00070 -0.00501 -0.00695
F17 0.00237 -0.00548 0.00088
F18 0.00022 -0.00103 0.00238
F19 0.00275 0.00248 -0.00467
F20 -0.00197 0.00177 -0.00187
F21 0.00006 0.00039 -0.00196
F22 0.00001 -0.00114 0.00115
F23 0.00448 0.00146 -0.00077
F24 0.00062 0.00440 0.00076
F25 0.00105 -0.00069 0.00210
F26 -0.00136 0.02263 -0.01313
F27 0.00241 0.00260 -0.00152
F28 0.00710 0.01324 0.00137
Mg1 -0.00022 0.02581 0.00041
Mg2 0.00246 0.00506 -0.00131
Mg3 -0.01425 -0.18495 -0.04099
Mg4 -0.00010 -0.00688 0.02155
Mg5 0.00275 -0.00846 0.00268
Zn1 0.00386 -0.00907 0.00151
Zn2 -0.00149 0.00552 -0.01064
Zn3 -0.00089 0.00133 0.00075
Zn4 -0.00915 0.02069 0.00023
Zn5 0.00097 -0.01649 0.01239
Zn6 -0.00006 0.00266 -0.00231
Zn7 0.00050 0.00789 -0.00033
Zn8 -0.00044 0.00676 -0.00920
Sn1 -0.00089 -0.00046 0.00422
Sn2 0.00238 0.00714 0.00244
Sn3 -0.00074 0.00560 -0.00218
Sn4 0.00415 0.00325 -0.00520
Sn5 0.00144 0.00219 -0.00282

Mg3 moved by -0.00137 -0.01494 0.00000; energy -91390.119312
O1 -0.00038 0.00552 -0.00310
O2 -0.00120 0.00454 -0.00209
O3 0.00041 0.00146 -0.00279
O4 -0.00061 0.00201 -0.00253
F1 -0.00037 0.00522 -0.00023
F2 0.00032 0.00160 -0.00211
F3 0.00240 0.00495 0.00229
F4 -0.00177 0.00778 -0.00486
F5 0.00479 -0.05636 -0.01987
F6 -0.00004 -0.01766 0.00542
F7 -0.01001 -0.01297 -0.00065
F8 -0.00066 0.00156 0.00085
F9 -0.00006 -0.00116 0.00097
F10 0.00181 0.00690 -0.00091
F11 0.00387 0.00687 -0.00667
F12 0.00140 -0.00225 0.00289
F13 -0.00114 -0.05847 -0.02281
F14 -0.00053 -0.00084 -0.00232
F15 -0.00001 -0.00202 -0.00291
F16 0.00214 0.00545 0.00384
F17 -0.00154 0.00626 0.00274
F18 -0.00128 0.00060 -0.00202
F19 -0.00059 -0.00266 0.00244
F20 0.00341 -0.00042 0.00658
F21 -0.00038 -0.00022 0.00174
F22 0.00160 -0.00075 -0.00209
F23 -0.00433 -0.00069 -0.00086
F24 0.00045 -0.00362 -0.00028
F25 0.00023 0.00107 0.00093
F26 0.00098 -0.02353 0.01475
F27 -0.00362 -0.00165 0.00390
F28 -0.00689 -0.01367 -0.00211
Mg1 -0.00012 -0.02734 -0.00024
Mg2 -0.00217 -0.00484 0.00424
Mg3 0.01478 0.18784 0.04043
Mg4 -0.00043 0.00805 -0.01797
Mg5 -0.00328 0.01033 0.00045
Zn1 -0.00280 0.00907 -0.00368
Zn2 0.00124 -0.00570 0.01395
Zn3 0.00077 -0.00311 0.00073
Zn4 0.00926 -0.02188 0.00065
Zn5 0.00008 0.01591 -0.01589
Zn6 -0.00023 -0.00027 0.00268
Zn7 -0.00038 -0.00814 -0.00105
Zn8 0.00189 -0.00565 0.00716
Sn1 -0.00079 0.00040 -0.00703
Sn2 -0.00245 -0.01074 0.00096
Sn3 0.00002 -0.00223 -0.00126
Sn4 -0.00390 -0.00401 0.00470
Sn5 0.00008 -0.00053 0.00305

Mg3 moved by 0.00007 0.00493 0.01417; energy -91390.119111
O1 -0.00096 0.00104 0.00392
O2 -0.00055 0.00054 -0.00345
O3 0.00275 -0.00012 -0.00048
O4 -0.00134 0.00180 -0.00666
F1 0.00052 -0.00105 0.00154
F2 0.00012 0.00013 -0.00125
F3 -0.00188 -0.00329 -0.00057
F4 -0.00018 0.00110 0.00317
F5 -0.00597 0.04741 0.03785
F6 0.00259 0.00493 0.03037
F7 -0.00111 0.00517 0.01436
F8 0.00084 -0.00107 0.00224
F9 0.00044 -0.00028 -0.00161
F10 -0.00253 -0.00244 0.00016
F11 0.00046 0.00250 0.00604
F12 -0.00547 -0.00330 -0.00549
F13 0.00185 0.03104 0.02733
F14 -0.00036 0.00279 -0.00674
F15 -0.00146 0.00168 -0.00064
F16 0.00004 -0.00447 -0.00534
F17 0.00129 -0.00218 0.00102
F18 -0.00130 0.00131 -0.00191
F19 0.00690 -0.00232 -0.00962
F20 -0.00567 -0.00267 -0.00492
F21 0.00004 -0.00158 -0.00581
F22 0.00276 -0.00040 -0.00460
F23 0.00451 -0.00084 0.00307
F24 -0.00227 0.00391 0.00164
F25 0.00049 -0.00032 -0.00015
F26 0.00017 -0.00466 0.03237
F27 0.00530 -0.00089 -0.00318
F28 0.00131 0.00512 0.01432
Mg1 0.00141 0.01422 -0.00938
Mg2 -0.00006 -0.00096 -0.00281
Mg3 0.00285 -0.10010 -0.19403
Mg4 -0.00077 0.01758 0.03082
Mg5 0.00087 -0.00003 -0.00301
Zn1 0.00094 -0.00202 -0.00600
Zn2 -0.00144 -0.01745 0.00968
Zn3 0.00013 -0.00059 0.00553
Zn4 -0.00739 0.01243 -0.00553
Zn5 -0.00043 0.00560 0.03334
Zn6 -0.00062 -0.00067 0.00357
Zn7 0.00041 0.00250 -0.00086
Zn8 0.00445 -0.01289 0.00441
Sn1 -0.00120 0.00400 0.01327
Sn2 0.00197 0.00218 0.00274
Sn3 -0.00080 0.00295 0.00380
Sn4 -0.00104 -0.00258 -0.00690
Sn5 -0.00067 -0.00272 0.00438

Mg3 moved by -0.00007 -0.00493 -0.01417; energy -91390.119093
O1 0.00005 -0.00115 -0.00399
O2 0.00044 -0.00005 0.00220
O3 -0.00393 -0.00410 0.00284
O4 0.00087 -0.00249 0.00584
F1 -0.00014 0.00132 -0.00239
F2 0.00015 -0.00105 0.00022
F3 0.00143 0.00335 0.00130
F4 0.00022 0.00057 -0.00466
F5 0.00535 -0.04307 -0.03466
F6 -0.00345 -0.00382 -0.03533
F7 0.00053 -0.00567 -0.01508
F8 -0.00126 0.00150 -0.00269
F9 0.00051 0.00043 0.00159
F10 0.00104 0.00340 -0.00240
F11 -0.00109 -0.00236 -0.00718
F12 0.00455 0.00295 0.00402
F13 -0.00188 -0.03481 -0.02865
F14 -0.00176 -0.00298 0.00661
F15 0.00082 -0.00292 -0.00120
F16 0.00140 0.00494 0.00219
F17 -0.00046 0.00295 0.00263
F18 0.00023 -0.00174 0.00229
F19 -0.00481 0.00219 0.00745
F20 0.00706 0.00399 0.00960
F21 -0.00036 0.00175 0.00559
F22 -0.00116 -0.00151 0.00368
F23 -0.00433 0.00164 -0.00475
F24 0.00331 -0.00305 -0.00114
F25 0.00080 0.00069 0.00320
F26 -0.00049 0.00255 -0.02934
F27 -0.00646 0.00182 0.00554
F28 -0.00086 -0.00564 -0.01507
Mg1 -0.00171 -0.01604 0.00939
Mg2 0.00029 0.00119 0.00579
Mg3 -0.00192 0.10044 0.19500
Mg4 0.00021 -0.01687 -0.02765
Mg5 -0.00141 0.00187 0.00623
Zn1 0.00013 0.00206 0.00373
Zn2 0.00123 0.01746 -0.00625
Zn3 -0.00025 -0.00123 -0.00400
Zn4 0.00743 -0.01348 0.00649
Zn5 0.00145 -0.00601 -0.03627
Zn6 0.00033 0.00308 -0.00320
Zn7 -0.00030 -0.00272 -0.00056
Zn8 -0.00299 0.01393 -0.00651
Sn1 -0.00046 -0.00407 -0.01609
Sn2 -0.00203 -0.00583 0.00073
Sn3 0.00007 0.00046 -0.00730
Sn4 0.00137 0.00181 0.00632
Sn5 0.00220 0.00436 -0.00413

Mg4 moved by 0.01500 0.00000 0.00000; energy -91390.118848
O1 -0.00082 0.00009 -0.00016
O2 0.00237 0.00016 -0.00226
O3 -0.00019 -0.00191 0.00100
O4 -0.00001 0.00097 -0.00179
F1 -0.00061 0.00057 -0.00012
F2 -0.00057 -0.00036 -0.00103
F3 0.00005 -0.00008 0.00039
F4 0.00000 -0.00068 0.00000
F5 0.00038 -0.00014 0.00121
F6 0.01100 0.00003 -0.00079
F7 -0.00116 -0.00162 -0.00308
F8 -0.00052 -0.00003 0.00020
F9 -0.00114 0.00283 0.00123
F10 0.00098 0.00120 -0.00057
F11 0.00026 0.00018 -0.00026
F12 0.09249 -0.00171 -0.00089
F13 0.01128 -0.00125 0.00094
F14 -0.00018 0.00077 -0.00019
F15 -0.00407 0.00010 -0.00114
F16 0.01323 -0.00340 -0.00129
F17 0.00023 0.00037 0.00202
F18 -0.00070 -0.00021 0.00027
F19 0.07725 0.01600 0.00686
F20 0.00123 0.00094 0.00338
F21 0.01086 -0.00046 -0.00249
F22 0.00098 -0.00382 0.00034
F23 -0.00497 0.00110 -0.00295
F24 -0.00001 0.00093 0.00035
F25 0.00041 -0.00044 0.00173
F26 0.00005 -0.00007 0.00043
F27 -0.00136 0.00123 0.00237
F28 -0.00139 0.00097 0.00358
Mg1 -0.00063 -0.00074 -0.00074
Mg2 0.00102 0.00015 0.00119
Mg3 -0.00697 0.00130 -0.00038
Mg4 -0.24998 -0.00865 0.01487
Mg5 0.03090 -0.00119 0.00054
Zn1 0.00248 -0.00047 -0.00213
Zn2 -0.00311 -0.00038 0.00321
Zn3 -0.00109 -0.00495 0.00021
Zn4 -0.00051 -0.00529 0.00618
Zn5 -0.00054 -0.00129 -0.00313
Zn6 0.00265 0.00160 0.00078
Zn7 0.00017 -0.00002 -0.00115
Zn8 0.00047 0.00023 -0.00105
Sn1 0.02281 -0.00290 -0.02599
Sn2 -0.00381 0.00881 0.00066
Sn3 -0.00164 0.00154 -0.00072
Sn4 0.00181 -0.00025 -0.00049
Sn5 0.00063 0.00026 0.00085

Mg4 moved by -0.01500 0.00000 0.00000; energy -91390.118843
O1 -0.00006 -0.00018 0.00008
O2 -0.00252 0.00031 0.00103
O3 -0.00100 -0.00228 0.00133
O4 -0.00049 -0.00166 0.00096
F1 0.00100 -0.00030 -0.00072
F2 0.00085 -0.00057 0.00002
F3 -0.00049 0.00015 0.00033
F4 0.00003 0.00236 -0.00148
F5 -0.00045 0.00011 -0.00032
F6 -0.01149 -0.00023 -0.00056
F7 0.00127 0.00116 0.00229
F8 0.00010 0.00041 -0.00068
F9 0.00211 -0.00266 -0.00122
F10 -0.00250 -0.00026 -0.00166
F11 -0.00087 -0.00005 -0.00084
F12 -0.10448 0.00159 -0.00052
F13 -0.01144 0.00058 -0.00161
F14 -0.00195 -0.00103 0.00006
F15 0.00342 -0.00139 -0.00065
F16 -0.01185 0.00397 -0.00184
F17 0.00060 0.00040 0.00162
F18 -0.00036 -0.00022 0.00010
F19 -0.06655 -0.01426 -0.00918
F20 0.00026 0.00040 0.00133
F21 -0.01118 0.00068 0.00247
F22 0.00065 0.00190 -0.00126
F23 0.00515 -0.00022 0.00122
F24 0.00106 -0.00006 0.00011
F25 0.00086 0.00081 0.00132
F26 -0.00053 -0.00051 0.00024
F27 0.00013 -0.00028 0.00000
F28 0.00129 -0.00153 -0.00437
Mg1 0.00033 -0.00107 0.00077
Mg2 -0.00079 0.00013 0.00177
Mg3 0.00706 -0.00031 0.00117
Mg4 0.25198 0.00764 -0.01061
Mg5 -0.03146 0.00307 0.00261
Zn1 -0.00143 0.00059 0.00009
Zn2 0.00288 0.00023 0.00025
Zn3 0.00091 0.00319 0.00134
Zn4 0.00042 0.00425 -0.00528
Zn5 0.00160 0.00080 -0.00025
Zn6 -0.00293 0.00082 -0.00043
Zn7 -0.00007 -0.00019 -0.00026
Zn8 0.00098 0.00082 -0.00104
Sn1 -0.02444 0.00280 0.02281
Sn2 0.00390 -0.01249 0.00278
Sn3 0.00093 0.00182 -0.00273
Sn4 -0.00148 -0.00061 0.00000
Sn5 0.00092 0.00139 -0.00059

Mg4 moved by 0.00137 0.01494 0.00000; energy -91390.119824
O1 0.00011 -0.00048 0.00169
O2 -0.00227 -0.00926 -0.00396
O3 -0.00001 -0.00681 0.00196
O4 0.00121 -0.00729 0.00480
F1 0.00063 -0.00351 0.00211
F2 0.00037 -0.00572 -0.00076
F3 -0.00085 -0.00096 0.00148
F4 0.00093 -0.00699 0.00016
F5 0.00010 -0.00073 -0.00237
F6 -0.00119 0.02205 0.00608
F7 -0.00247 0.00077 -0.00448
F8 -0.00036 -0.00143 -0.00068
F9 0.00457 0.00490 -0.00414
F10 -0.00221 -0.00311 0.00282
F11 -0.00227 -0.00509 -0.00260
F12 0.00656 0.01158 0.00027
F13 -0.00024 0.01650 -0.00541
F14 -0.00218 -0.00077 -0.00324
F15 0.00026 -0.00305 -0.00061
F16 -0.00695 0.02363 -0.00091
F17 0.00085 -0.00071 0.00365
F18 -0.00030 -0.00275 0.00032
F19 0.02132 0.01331 0.00304
F20 0.00163 0.00144 0.00211
F21 0.00211 0.01162 0.00365
F22 -0.00289 -0.00500 0.00381
F23 0.00212 0.00394 -0.00013
F24 -0.00003 0.00279 -0.00043
F25 0.00149 0.00012 0.00292
F26 -0.00030 0.00133 -0.00038
F27 -0.00124 0.00123 0.00054
F28 0.00188 0.00240 -0.00376
Mg1 -0.00045 0.00450 -0.00019
Mg2 0.00114 0.00696 0.00171
Mg3 0.00033 -0.00702 0.02122
Mg4 -0.03187 -0.11824 -0.00554
Mg5 0.00207 -0.00636 0.00490
Zn1 0.00085 -0.00023 0.00246
Zn2 0.00024 0.02674 -0.00505
Zn3 -0.00524 0.01229 0.01062
Zn4 -0.00704 0.00195 -0.01498
Zn5 0.00061 -0.00267 0.00225
Zn6 0.00122 0.00629 -0.00224
Zn7 -0.00026 0.00216 -0.00299
Zn8 0.00120 0.00078 -0.00141
Sn1 -0.00119 -0.01221 -0.00574
Sn2 0.01718 0.02078 -0.00287
Sn3 -0.00163 0.00550 -0.00887
Sn4 -0.00005 -0.00213 -0.00221
Sn5 0.00246 0.00702 0.00138

Mg4 moved by -0.00137 -0.01494 0.00000; energy -91390.119803
O1 -0.00101 0.00036 -0.00176
O2 0.00217 0.00974 0.00274
O3 -0.00118 0.00262 0.00040
O4 -0.00166 0.00658 -0.00555
F1 -0.00025 0.00378 -0.00297
F2 -0.00010 0.00480 -0.00025
F3 0.00039 0.00103 -0.00077
F4 -0.00088 0.00867 -0.00166
F5 -0.00016 0.00071 0.00322
F6 0.00041 -0.01839 -0.00563
F7 0.00253 -0.00120 0.00371
F8 -0.00006 0.00184 0.00018
F9 -0.00365 -0.00485 0.00417
F10 0.00072 0.00407 -0.00508
F11 0.00164 0.00521 0.00147
F12 -0.00670 -0.01182 -0.00174
F13 0.00014 -0.01717 0.00493
F14 0.00005 0.00049 0.00315
F15 -0.00090 0.00187 -0.00118
F16 0.00927 -0.02781 -0.00184
F17 -0.00001 0.00147 -0.00002
F18 -0.00076 0.00232 0.00007
F19 -0.01908 -0.01374 -0.00528
F20 -0.00018 -0.00014 0.00253
F21 -0.00240 -0.01141 -0.00368
F22 0.00442 0.00306 -0.00468
F23 -0.00192 -0.00316 -0.00148
F24 0.00108 -0.00194 0.00090
F25 -0.00020 0.00028 0.00014
F26 -0.00017 -0.00192 0.00105
F27 0.00004 -0.00030 0.00180
F28 -0.00196 -0.00291 0.00302
Mg1 0.00015 -0.00632 0.00027
Mg2 -0.00090 -0.00671 0.00126
Mg3 -0.00024 0.00794 -0.02021
Mg4 0.03001 0.12067 0.00665
Mg5 -0.00257 0.00799 -0.00198
Zn1 0.00020 0.00035 -0.00449
Zn2 -0.00047 -0.02660 0.00849
Zn3 0.00518 -0.01415 -0.00918
Zn4 0.00711 -0.00289 0.01603
Zn5 0.00047 0.00223 -0.00562
Zn6 -0.00148 -0.00390 0.00259
Zn7 0.00037 -0.00238 0.00160
Zn8 0.00026 0.00028 -0.00071
Sn1 -0.00063 0.01221 0.00313
Sn2 -0.01744 -0.02462 0.00639
Sn3 0.00090 -0.00217 0.00534
Sn4 0.00034 0.00131 0.00165
Sn5 -0.00093 -0.00535 -0.00117

Mg4 moved by 0.00007 0.00493 0.01417; energy -91390.119644
O1 -0.00058 0.00246 -0.00367
O2 -0.00138 -0.00137 0.00120
O3 -0.00026 0.00236 -0.00192
O4 0.00057 -0.00094 0.00444
F1 -0.00035 0.00038 0.00018
F2 0.00037 -0.00221 0.00103
F3 0.00070 0.00025 -0.00184
F4 0.00077 -0.00254 -0.00028
F5 0.00004 -0.00173 -0.00439
F6 -0.00136 0.00870 0.01985
F7 -0.00444 -0.00302 -0.00485
F8 -0.00028 -0.00107 -0.00211
F9 0.00313 -0.00366 0.00075
F10 0.00199 0.00215 0.00171
F11 -0.00189 -0.00292 -0.00155
F12 0.00038 0.00441 0.01384
F13 -0.00268 0.00759 0.02997
F14 -0.00211 -0.00520 -0.00199
F15 0.00049 -0.00193 0.00195
F16 -0.00108 0.00773 0.01188
F17 -0.00062 0.00140 -0.00086
F18 -0.00051 -0.00122 -0.00084
F19 0.00494 0.00526 0.01350
F20 0.00372 -0.00091 -0.00356
F21 0.00663 0.00862 0.03180
F22 -0.00034 0.00069 0.00336
F23 -0.00438 0.00221 -0.00124
F24 0.00083 -0.00068 -0.00206
F25 -0.00063 0.00191 0.00016
F26 -0.00012 -0.00160 -0.00648
F27 -0.00206 -0.00105 -0.00361
F28 0.00450 -0.00163 -0.00539
Mg1 -0.00051 0.00088 0.00290
Mg2 0.00075 0.00279 0.00062
Mg3 0.00013 0.01695 0.03027
Mg4 0.00711 -0.04577 -0.13900
Mg5 -0.00115 0.00003 -0.00444
Zn1 0.00043 0.00383 0.00863
Zn2 0.00099 0.01290 -0.00861
Zn3 -0.00093 0.00806 -0.00017
Zn4 0.00813 -0.01919 0.00085
Zn5 0.00209 0.00618 0.01414
Zn6 -0.00023 0.00092 -0.00275
Zn7 0.00021 -0.00205 0.00214
Zn8 -0.00040 0.00023 0.00427
Sn1 -0.02752 -0.00315 0.00266
Sn2 0.00328 0.00225 -0.00654
Sn3 0.00156 -0.00806 0.00077
Sn4 0.00016 -0.00330 0.00530
Sn5 0.00186 0.00408 -0.00006

Mg4 moved by -0.00007 -0.00493 -0.01417; energy -91390.119586
O1 -0.00032 -0.00255 0.00359
O2 0.00126 0.00183 -0.00248
O3 -0.00091 -0.00657 0.00424
O4 -0.00105 0.00027 -0.00529
F1 0.00073 -0.00012 -0.00100
F2 -0.00009 0.00128 -0.00206
F3 -0.00116 -0.00018 0.00256
F4 -0.00072 0.00417 -0.00118
F5 -0.00011 0.00168 0.00527
F6 0.00073 -0.00682 -0.02024
F7 0.00447 0.00254 0.00407
F8 -0.00013 0.00144 0.00164
F9 -0.00220 0.00380 -0.00079
F10 -0.00346 -0.00118 -0.00392
F11 0.00126 0.00304 0.00046
F12 -0.00043 -0.00479 -0.01532
F13 0.00272 -0.00906 -0.02674
F14 -0.00001 0.00501 0.00186
F15 -0.00114 0.00072 -0.00371
F16 0.00251 -0.00732 -0.01490
F17 0.00145 -0.00063 0.00451
F18 -0.00056 0.00081 0.00119
F19 -0.00355 -0.00558 -0.01584
F20 -0.00228 0.00221 0.00821
F21 -0.00594 -0.00903 -0.03729
F22 0.00194 -0.00258 -0.00430
F23 0.00455 -0.00138 -0.00035
F24 0.00021 0.00156 0.00251
F25 0.00192 -0.00154 0.00288
F26 -0.00036 0.00103 0.00712
F27 0.00087 0.00198 0.00598
F28 -0.00452 0.00108 0.00461
Mg1 0.00021 -0.00267 -0.00288
Mg2 -0.00050 -0.00252 0.00230
Mg3 -0.00002 -0.01558 -0.02886
Mg4 -0.00919 0.04624 0.14315
Mg5 0.00062 0.00168 0.00727
Zn1 0.00062 -0.00370 -0.01065
Zn2 -0.00120 -0.01298 0.01202
Zn3 0.00081 -0.00988 0.00177
Zn4 -0.00806 0.01803 0.00001
Zn5 -0.00102 -0.00667 -0.01762
Zn6 -0.00007 0.00147 0.00314
Zn7 -0.00010 0.00183 -0.00354
Zn8 0.00187 0.00079 -0.00634
Sn1 0.02611 0.00318 -0.00534
Sn2 -0.00328 -0.00576 0.00998
Sn3 -0.00229 0.01149 -0.00421
Sn4 0.00014 0.00243 -0.00584
Sn5 -0.00035 -0.00245 0.00034

Mg5 moved by 0.01500 0.00000 0.00000; energy -91390.119611
O1 0.00107 -0.00073 0.00083
O2 -0.00105 0.00058 0.00006
O3 -0.00100 -0.00222 0.00123
O4 -0.00065 -0.00130 0.00092
F1 0.00071 -0.00041 -0.00059
F2 0.00059 -0.00096 -0.00023
F3 -0.00046 0.00022 0.00044
F4 -0.00046 0.00065 -0.00099
F5 -0.00329 -0.00037 -0.00018
F6 -0.01289 -0.00188 0.00025
F7 0.02189 -0.00331 -0.00432
F8 0.00201 0.00075 -0.00064
F9 0.00076 -0.00180 -0.00038
F10 -0.00173 0.00042 -0.00148
F11 -0.00148 0.00160 -0.00146
F12 0.02993 -0.01198 -0.01847
F13 -0.00928 -0.00023 -0.00054
F14 -0.00145 -0.00049 0.00014
F15 0.00929 0.00433 -0.00242
F16 -0.00208 -0.00040 -0.00176
F17 0.00059 0.00088 0.00159
F18 -0.00042 -0.00020 0.00029
F19 0.04167 0.00923 0.01902
F20 -0.00042 0.00075 0.00309
F21 -0.00330 -0.00029 -0.00220
F22 0.00061 0.00082 -0.00114
F23 0.01207 0.00942 -0.00198
F24 0.00293 -0.00024 0.00044
F25 0.00091 0.00064 0.00155
F26 -0.00289 -0.00051 0.00055
F27 -0.00014 -0.00044 -0.00067
F28 0.02813 0.00323 0.01295
Mg1 0.00149 -0.00137 0.00016
Mg2 -0.00391 0.00015 0.00264
Mg3 0.02916 0.00095 0.00158
Mg4 0.03092 -0.00012 0.00076
Mg5 -0.14836 -0.01032 -0.01351
Zn1 -0.01502 0.00119 -0.00196
Zn2 0.00399 0.00082 0.00118
Zn3 0.00050 0.00022 0.00060
Zn4 0.00349 0.00425 -0.00155
Zn5 0.00227 0.00008 -0.00143
Zn6 -0.00263 0.00114 -0.00124
Zn7 -0.00039 -0.00025 -0.00059
Zn8 0.00117 0.00090 -0.00145
Sn1 -0.00905 0.00354 0.01147
Sn2 0.00170 -0.00546 0.00180
Sn3 0.00043 0.00140 -0.00233
Sn4 -0.00685 -0.00424 0.00032
Sn5 0.00084 0.00142 -0.00038

Mg5 moved by -0.01500 0.00000 0.00000; energy -91390.119615
O1 -0.00198 0.00064 -0.00090
O2 0.00095 -0.00010 -0.00129
O3 -0.00018 -0.00198 0.00111
O4 0.00021 0.00061 -0.00172
F1 -0.00034 0.00066 -0.00025
F2 -0.00033 0.00006 -0.00080
F3 0.00000 -0.00016 0.00028
F4 0.00053 0.00098 -0.00048
F5 0.00322 0.00033 0.00103
F6 0.01231 0.00178 -0.00136
F7 -0.02298 0.00350 0.00495
F8 -0.00243 -0.00036 0.00018
F9 0.00018 0.00193 0.00037
F10 0.00027 0.00055 -0.00075
F11 0.00081 -0.00151 0.00034
F12 -0.02928 0.01027 0.01504
F13 0.00912 -0.00031 0.00009
F14 -0.00068 0.00025 -0.00027
F15 -0.01010 -0.00613 0.00083
F16 0.00353 0.00089 -0.00133
F17 0.00024 -0.00012 0.00205
F18 -0.00065 -0.00023 0.00008
F19 -0.04191 -0.01051 -0.02400
F20 0.00185 0.00058 0.00161
F21 0.00296 0.00046 0.00197
F22 0.00094 -0.00274 0.00025
F23 -0.01173 -0.00849 0.00031
F24 -0.00189 0.00110 0.00003
F25 0.00037 -0.00026 0.00149
F26 0.00242 -0.00008 0.00007
F27 -0.00107 0.00138 0.00303
F28 -0.02700 -0.00338 -0.01187
Mg1 -0.00179 -0.00042 -0.00010
Mg2 0.00417 0.00002 0.00028
Mg3 -0.02908 0.00022 -0.00029
Mg4 -0.03144 0.00092 0.00257
Mg5 0.14861 0.01415 0.01789
Zn1 0.01609 -0.00110 -0.00016
Zn2 -0.00420 -0.00072 0.00216
Zn3 -0.00060 -0.00202 0.00091
Zn4 -0.00334 -0.00541 0.00251
Zn5 -0.00122 -0.00057 -0.00199
Zn6 0.00235 0.00123 0.00169
Zn7 0.00050 0.00002 -0.00082
Zn8 0.00030 0.00013 -0.00063
Sn1 0.00742 -0.00360 -0.01424
Sn2 -0.00181 0.00184 0.00163
Sn3 -0.00116 0.00198 -0.00116
Sn4 0.00707 0.00346 -0.00096
Sn5 0.00068 0.00024 0.00062

Mg5 moved by 0.00137 0.01494 0.00000; energy -91390.119223
O1 -0.00234 -0.00351 0.00549
O2 0.00282 -0.00568 -0.00198
O3 0.00057 -0.00433 0.00618
O4 -0.00481 -0.00396 0.00627
F1 0.00062 -0.00691 -0.00034
F2 0.00045 -0.00824 0.00195
F3 -0.00041 -0.00172 -0.00015
F4 -0.00241 -0.00668 -0.00018
F5 0.00001 -0.00033 -0.00238
F6 -0.00275 0.00531 0.00199
F7 -0.00197 0.01372 0.00140
F8 -0.00016 -0.00439 -0.00525
F9 0.00030 -0.00051 -0.00180
F10 -0.00124 -0.00229 -0.00058
F11 0.00382 -0.00429 -0.00174
F12 -0.01076 0.01929 0.00948
F13 -0.00292 0.00413 0.00142
F14 -0.00160 -0.00037 -0.00053
F15 0.00717 0.07288 -0.02008
F16 -0.00088 -0.00262 -0.00303
F17 0.00051 -0.00248 0.00179
F18 0.00019 -0.00166 0.00239
F19 0.01779 0.01424 0.00965
F20 0.00047 -0.00014 -0.00104
F21 -0.00034 -0.00009 -0.00297
F22 0.00512 -0.00010 0.00373
F23 0.01302 0.04072 -0.00625
F24 -0.00049 0.00602 0.00025
F25 0.00104 0.00062 0.00331
F26 -0.00027 0.00272 -0.00079
F27 -0.00065 0.00046 -0.00095
F28 0.00572 0.01420 0.00404
Mg1 -0.00059 0.00429 0.00258
Mg2 -0.00051 0.02618 0.00736
Mg3 0.00094 -0.00869 0.00276
Mg4 0.00043 -0.00648 0.00331
Mg5 -0.02574 -0.20036 0.00565
Zn1 0.00049 -0.00237 0.01372
Zn2 -0.00020 0.00556 -0.00283
Zn3 -0.00099 0.00378 0.00087
Zn4 0.01129 0.01134 -0.00383
Zn5 0.00105 -0.00123 0.00157
Zn6 -0.00112 0.00899 -0.01876
Zn7 -0.00023 0.00606 -0.00058
Zn8 0.00126 -0.00111 -0.00369
Sn1 -0.00049 -0.00123 0.01175
Sn2 -0.00333 0.01137 0.00291
Sn3 0.00001 0.00175 -0.00600
Sn4 -0.00974 0.00392 -0.02354
Sn5 0.00180 0.00424 -0.00253

Mg5 moved by -0.00137 -0.01494 0.00000; energy -91390.119209
O1 0.00143 0.00341 -0.00558
O2 -0.00294 0.00618 0.00078
O3 -0.00176 0.00014 -0.00385
O4 0.00432 0.00327 -0.00706
F1 -0.00024 0.00717 -0.00051
F2 -0.00018 0.00734 -0.00296
F3 -0.00003 0.00179 0.00085
F4 0.00243 0.00832 -0.00129
F5 -0.00008 0.00034 0.00326
F6 0.00221 -0.00516 -0.00321
F7 0.00199 -0.01420 -0.00207
F8 -0.00025 0.00480 0.00469
F9 0.00065 0.00061 0.00182
F10 -0.00024 0.00324 -0.00166
F11 -0.00441 0.00440 0.00062
F12 0.01020 -0.01970 -0.01138
F13 0.00282 -0.00490 -0.00178
F14 -0.00053 0.00012 0.00041
F15 -0.00721 -0.06689 0.01525
F16 0.00232 0.00304 -0.00006
F17 0.00031 0.00325 0.00184
F18 -0.00125 0.00123 -0.00201
F19 -0.01581 -0.01419 -0.01212
F20 0.00097 0.00146 0.00573
F21 0.00001 0.00025 0.00271
F22 -0.00351 -0.00178 -0.00464
F23 -0.01422 -0.04489 0.00688
F24 0.00154 -0.00521 0.00023
F25 0.00024 -0.00022 -0.00027
F26 -0.00020 -0.00333 0.00147
F27 -0.00056 0.00048 0.00331
F28 -0.00587 -0.01484 -0.00484
Mg1 0.00029 -0.00612 -0.00250
Mg2 0.00074 -0.02563 -0.00441
Mg3 -0.00084 0.00972 -0.00185
Mg4 -0.00101 0.00758 0.00034
Mg5 0.02588 0.19966 -0.00136
Zn1 0.00055 0.00237 -0.01582
Zn2 -0.00001 -0.00566 0.00624
Zn3 0.00087 -0.00556 0.00062
Zn4 -0.01133 -0.01246 0.00481
Zn5 0.00001 0.00074 -0.00500
Zn6 0.00083 -0.00657 0.01905
Zn7 0.00033 -0.00628 -0.00079
Zn8 0.00020 0.00218 0.00160
Sn1 -0.00118 0.00125 -0.01446
Sn2 0.00332 -0.01502 0.00050
Sn3 -0.00073 0.00160 0.00253
Sn4 0.01012 -0.00474 0.02317
Sn5 -0.00028 -0.00257 0.00276

Mg5 moved by 0.00007 0.00493 0.01417; energy -91390.119334
O1 0.00187 0.00173 -0.00025
O2 -0.00017 -0.00063 -0.00164
O3 0.00018 -0.00016 -0.00238
O4 0.00018 0.00123 -0.00127
F1 -0.00016 -0.00083 0.00145
F2 0.00007 -0.00116 0.00035
F3 0.00067 -0.00082 -0.00152
F4 -0.00020 -0.00223 0.00207
F5 -0.00027 -0.00394 -0.00345
F6 -0.00020 0.00430 0.00921
F7 -0.01098 0.00951 0.02023
F8 -0.00040 -0.00789 -0.00205
F9 -0.00025 -0.00469 -0.00088
F10 0.00071 0.00011 0.00167
F11 0.00105 -0.00192 0.00265
F12 -0.02027 0.01553 0.03093
F13 0.00023 0.00326 0.00728
F14 -0.00141 -0.00044 -0.00247
F15 -0.00053 0.00175 0.01408
F16 0.00002 -0.00387 0.00086
F17 -0.00058 0.00091 -0.00015
F18 -0.00089 0.00023 -0.00180
F19 0.03266 0.01232 0.02897
F20 -0.00082 -0.00401 -0.00843
F21 -0.00214 -0.00151 -0.00631
F22 -0.00013 0.00178 -0.00087
F23 0.00070 0.00227 0.00931
F24 -0.00060 0.00648 -0.00460
F25 0.00068 0.00151 -0.00113
F26 -0.00034 0.00223 -0.00497
F27 -0.00054 -0.00186 -0.00551
F28 0.01956 0.01007 0.03116
Mg1 -0.00032 0.00352 -0.00093
Mg2 0.00111 0.00831 -0.00603
Mg3 -0.00027 -0.00148 -0.00382
Mg4 -0.00180 0.00157 -0.00464
Mg5 -0.01993 -0.05955 -0.17759
Zn1 0.00009 0.01250 0.03138
Zn2 -0.00015 -0.00175 -0.00269
Zn3 0.00114 0.00266 0.00194
Zn4 -0.00154 -0.00205 -0.00427
Zn5 0.00184 0.00191 0.00755
Zn6 -0.00106 -0.00382 0.00161
Zn7 -0.00030 0.00157 0.00281
Zn8 -0.00002 -0.00233 0.00329
Sn1 0.00297 0.01037 0.03175
Sn2 -0.00129 0.00642 -0.00207
Sn3 -0.00026 -0.00120 0.00289
Sn4 0.00137 -0.01622 0.00549
Sn5 0.00067 0.00032 0.00281

Mg5 moved by -0.00007 -0.00493 -0.01417; energy -91390.119283
O1 -0.00277 -0.00183 0.00021
O2 0.00006 0.00112 0.00039
O3 -0.00135 -0.00405 0.00473
O4 -0.00064 -0.00191 0.00041
F1 0.00054 0.00108 -0.00227
F2 0.00020 0.00027 -0.00139
F3 -0.00112 0.00088 0.00224
F4 0.00026 0.00389 -0.00353
F5 0.00020 0.00391 0.00434
F6 -0.00029 -0.00423 -0.01041
F7 0.00918 -0.00902 -0.01903
F8 -0.00002 0.00821 0.00158
F9 0.00122 0.00487 0.00086
F10 -0.00219 0.00085 -0.00390
F11 -0.00169 0.00204 -0.00373
F12 0.02187 -0.01749 -0.03451
F13 -0.00038 -0.00396 -0.00764
F14 -0.00071 0.00022 0.00233
F15 -0.00018 -0.00362 -0.01558
F16 0.00143 0.00431 -0.00399
F17 0.00141 -0.00015 0.00379
F18 -0.00017 -0.00065 0.00217
F19 -0.03352 -0.01340 -0.03342
F20 0.00231 0.00536 0.01315
F21 0.00186 0.00167 0.00604
F22 0.00172 -0.00370 -0.00008
F23 -0.00040 -0.00102 -0.01113
F24 0.00162 -0.00554 0.00505
F25 0.00060 -0.00115 0.00418
F26 -0.00013 -0.00281 0.00563
F27 -0.00070 0.00281 0.00787
F28 -0.01721 -0.01008 -0.02919
Mg1 0.00002 -0.00532 0.00094
Mg2 -0.00087 -0.00807 0.00886
Mg3 0.00036 0.00252 0.00468
Mg4 0.00126 -0.00052 0.00836
Mg5 0.01928 0.06251 0.18016
Zn1 0.00096 -0.01225 -0.03307
Zn2 -0.00007 0.00165 0.00614
Zn3 -0.00127 -0.00448 -0.00040
Zn4 0.00163 0.00105 0.00518
Zn5 -0.00079 -0.00243 -0.01097
Zn6 0.00078 0.00624 -0.00115
Zn7 0.00040 -0.00175 -0.00421
Zn8 0.00147 0.00335 -0.00538
Sn1 -0.00478 -0.01053 -0.03479
Sn2 0.00122 -0.01004 0.00553
Sn3 -0.00046 0.00461 -0.00635
Sn4 -0.00108 0.01528 -0.00613
Sn5 0.00086 0.00131 -0.00255

Zn1 moved by 0.01500 0.00000 0.00000; energy -91390.120028
O1 0.00127 -0.00069 -0.00002
O2 -0.00057 0.00035 -0.00099
O3 -0.00117 -0.00257 0.00099
O4 -0.00007 0.00016 -0.00078
F1 0.00053 -0.00048 -0.00006
F2 0.00041 -0.00051 -0.00053
F3 -0.00017 0.00203 -0.00004
F4 -0.00053 0.00006 0.00007
F5 -0.01353 -0.00086 0.00129
F6 -0.00344 -0.00004 -0.00024
F7 0.01865 0.00214 0.00970
F8 0.00558 0.00645 -0.00320
F9 0.00074 -0.00097 0.00113
F10 -0.00105 0.00060 -0.00110
F11 -0.00122 0.00171 -0.00164
F12 0.00017 0.00024 0.00132
F13 -0.00317 -0.00063 -0.00027
F14 -0.00362 0.00021 -0.00025
F15 0.00207 -0.00031 -0.00084
F16 0.00039 -0.00001 -0.00146
F17 0.00012 -0.00032 0.00168
F18 -0.00037 -0.00039 0.00031
F19 0.00065 -0.00069 -0.00236
F20 0.01620 -0.00182 -0.00283
F21 -0.00151 0.00110 0.00152
F22 0.00051 -0.00092 -0.00084
F23 0.00227 -0.00090 -0.00071
F24 0.00778 0.00601 -0.00392
F25 0.00078 0.00020 0.00104
F26 -0.00885 -0.00088 0.00092
F27 0.01995 0.00627 0.02249
F28 0.01277 -0.00005 -0.00247
Mg1 0.00466 -0.00072 -0.00043
Mg2 -0.00352 -0.00059 0.00036
Mg3 0.03060 0.00100 0.00041
Mg4 0.00169 0.00065 0.00166
Mg5 -0.01583 0.00229 0.00065
Zn1 -0.09371 -0.01349 -0.01449
Zn2 0.00117 -0.00023 0.00236
Zn3 0.00055 -0.00010 0.00044
Zn4 0.00027 0.00068 0.00045
Zn5 0.03857 -0.00075 -0.00027
Zn6 -0.00051 0.00090 0.00040
Zn7 -0.00291 0.00105 0.00008
Zn8 0.00183 0.00243 -0.00169
Sn1 -0.01063 -0.00380 -0.01104
Sn2 0.00033 -0.00140 0.00164
Sn3 0.00036 0.00212 -0.00121
Sn4 -0.00547 -0.00427 0.00180
Sn5 0.00092 -0.00023 0.00095

Zn1 moved by -0.01500 0.00000 0.00000; energy -91390.120011
O1 -0.00220 0.00059 -0.00007
O2 0.00047 0.00013 -0.00024
O3 0.00000 -0.00162 0.00135
O4 -0.00040 -0.00086 -0.00004
F1 -0.00016 0.00079 -0.00081
F2 -0.00014 -0.00042 -0.00050
F3 -0.00035 -0.00200 0.00076
F4 0.00061 0.00158 -0.00155
F5 0.01344 0.00070 -0.00037
F6 0.00293 0.00011 -0.00094
F7 -0.01937 -0.00304 -0.01184
F8 -0.00620 -0.00651 0.00291
F9 0.00020 0.00112 -0.00115
F10 -0.00042 0.00036 -0.00114
F11 0.00054 -0.00161 0.00055
F12 -0.00115 -0.00061 -0.00282
F13 0.00304 -0.00004 -0.00009
F14 0.00150 -0.00042 0.00008
F15 -0.00271 -0.00095 -0.00097
F16 0.00105 0.00047 -0.00166
F17 0.00076 0.00107 0.00197
F18 -0.00070 -0.00003 0.00007
F19 0.00151 0.00054 0.00013
F20 -0.01603 0.00369 0.00910
F21 0.00119 -0.00094 -0.00175
F22 0.00109 -0.00099 -0.00008
F23 -0.00209 0.00174 -0.00095
F24 -0.00651 -0.00487 0.00419
F25 0.00051 0.00019 0.00202
F26 0.00837 0.00045 -0.00032
F27 -0.01984 -0.00483 -0.01802
F28 -0.01225 -0.00095 0.00090
Mg1 -0.00496 -0.00093 0.00042
Mg2 0.00378 0.00081 0.00273
Mg3 -0.03050 -0.00009 0.00023
Mg4 -0.00223 0.00036 0.00199
Mg5 0.01528 -0.00049 0.00241
Zn1 0.09497 0.01368 0.01071
Zn2 -0.00139 0.00018 0.00106
Zn3 -0.00066 -0.00171 0.00109
Zn4 -0.00021 -0.00178 0.00049
Zn5 -0.03751 0.00026 -0.00280
Zn6 0.00022 0.00151 -0.00003
Zn7 0.00305 -0.00139 -0.00155
Zn8 -0.00030 -0.00147 -0.00037
Sn1 0.00900 0.00374 0.00826
Sn2 -0.00041 -0.00223 0.00181
Sn3 -0.00110 0.00128 -0.00228
Sn4 0.00565 0.00360 -0.00223
Sn5 0.00057 0.00189 -0.00071

Zn1 moved by 0.00137 0.01494 0.00000; energy -91390.119148
O1 -0.00512 -0.01047 -0.00115
O2 0.00235 -0.00212 0.00227
O3 -0.00104 -0.00633 0.00448
O4 -0.00021 -0.00426 -0.00076
F1 0.00120 -0.00889 0.00195
F2 0.00017 -0.00165 0.00174
F3 0.00464 -0.00579 -0.00142
F4 -0.00291 -0.00247 0.00401
F5 -0.00262 0.00585 0.00258
F6 -0.00012 0.00266 -0.00289
F7 0.00616 0.01155 0.00760
F8 0.00906 0.07573 -0.03274
F9 0.00074 0.00326 -0.00061
F10 -0.00004 -0.00306 -0.00097
F11 0.00323 0.00066 0.00442
F12 -0.00063 -0.00034 -0.00368
F13 0.00018 -0.00153 -0.00238
F14 -0.00146 0.00285 -0.00022
F15 -0.00023 0.00287 0.00050
F16 0.00049 -0.00027 -0.00238
F17 -0.00288 -0.00882 0.00100
F18 -0.00038 -0.00173 0.00312
F19 0.00183 -0.00026 -0.00591
F20 -0.00075 0.00756 0.00350
F21 0.00061 0.00000 -0.00224
F22 0.00085 -0.00184 -0.00091
F23 -0.00129 -0.00238 -0.00349
F24 0.01655 0.05769 -0.03028
F25 -0.00008 -0.00264 -0.00078
F26 -0.00290 0.00260 0.00322
F27 0.00485 0.01006 0.00973
F28 -0.00176 0.01062 0.00348
Mg1 -0.00033 0.00453 -0.00378
Mg2 -0.00125 0.00600 -0.01959
Mg3 0.00186 -0.00837 0.00145
Mg4 -0.00062 0.00029 0.00586
Mg5 -0.00054 -0.00140 0.01537
Zn1 -0.02179 -0.20951 0.02537
Zn2 -0.00045 -0.00105 -0.00090
Zn3 -0.00033 -0.00139 -0.00076
Zn4 0.00086 0.00662 0.00306
Zn5 0.00411 -0.01193 -0.00231
Zn6 -0.00029 0.00357 -0.00032
Zn7 -0.00029 0.02789 0.00504
Zn8 0.00585 0.00662 -0.00516
Sn1 -0.00309 -0.00199 0.01033
Sn2 -0.00018 0.00239 0.00050
Sn3 0.00017 0.00835 0.00109
Sn4 -0.00975 0.03586 0.00878
Sn5 -0.00246 0.00445 -0.00485

Zn1 moved by -0.00137 -0.01494 0.00000; energy -91390.119142
O1 0.00424 0.01038 0.00106
O2 -0.00247 0.00261 -0.00351
O3 -0.00013 0.00214 -0.00218
O4 -0.00026 0.00358 -0.00007
F1 -0.00082 0.00916 -0.00278
F2 0.00010 0.00073 -0.00275
F3 -0.00503 0.00583 0.00212
F4 0.00294 0.00412 -0.00546
F5 0.00253 -0.00578 -0.00174
F6 -0.00040 -0.00256 0.00165
F7 -0.00630 -0.01189 -0.00870
F8 -0.00878 -0.06811 0.02836
F9 0.00021 -0.00315 0.00061
F10 -0.00143 0.00403 -0.00124
F11 -0.00384 -0.00051 -0.00550
F12 -0.00034 -0.00005 0.00218
F13 -0.00031 0.00077 0.00202
F14 -0.00066 -0.00315 0.00012
F15 -0.00041 -0.00406 -0.00230
F16 0.00094 0.00071 -0.00072
F17 0.00368 0.00958 0.00262
F18 -0.00068 0.00131 -0.00277
F19 0.00033 0.00010 0.00370
F20 0.00225 -0.00637 0.00119
F21 -0.00093 0.00019 0.00206
F22 0.00075 -0.00005 -0.00002
F23 0.00148 0.00318 0.00189
F24 -0.01627 -0.06408 0.03390
F25 0.00135 0.00302 0.00377
F26 0.00248 -0.00328 -0.00256
F27 -0.00599 -0.00937 -0.00728
F28 0.00197 -0.01122 -0.00458
Mg1 0.00004 -0.00640 0.00379
Mg2 0.00148 -0.00574 0.02240
Mg3 -0.00175 0.00950 -0.00051
Mg4 0.00008 0.00076 -0.00222
Mg5 0.00001 0.00329 -0.01229
Zn1 0.02261 0.21013 -0.02580
Zn2 0.00024 0.00094 0.00433
Zn3 0.00021 -0.00037 0.00226
Zn4 -0.00085 -0.00766 -0.00218
Zn5 -0.00309 0.01152 -0.00114
Zn6 0.00000 -0.00119 0.00071
Zn7 0.00039 -0.02792 -0.00642
Zn8 -0.00445 -0.00557 0.00312
Sn1 0.00140 0.00185 -0.01329
Sn2 0.00012 -0.00601 0.00291
Sn3 -0.00087 -0.00499 -0.00451
Sn4 0.01020 -0.03711 -0.00938
Sn5 0.00401 -0.00277 0.00511

Zn1 moved by 0.00007 0.00493 0.01417; energy -91390.119535
O1 -0.00269 -0.00176 0.00263
O2 -0.00003 0.00073 -0.00401
O3 -0.00022 -0.00458 0.00465
O4 0.00015 0.00042 -0.00443
F1 0.00037 0.00034 -0.00036
F2 0.00002 0.00132 -0.00277
F3 -0.00082 -0.00169 0.00337
F4 0.00054 0.00304 -0.00152
F5 -0.00062 0.00271 0.01424
F6 -0.00024 0.00177 -0.00758
F7 0.01191 0.00775 0.02688
F8 -0.00101 -0.00244 0.01266
F9 0.00092 0.00345 -0.00358
F10 -0.00184 0.00029 -0.00180
F11 -0.00214 0.00333 -0.00176
F12 -0.00089 -0.00238 -0.00769
F13 0.00033 -0.00622 -0.00224
F14 -0.00067 0.00701 -0.00358
F15 0.00006 0.00314 -0.01014
F16 0.00115 -0.00050 -0.00449
F17 0.00150 -0.00112 0.00407
F18 -0.00036 0.00087 0.00062
F19 0.00286 -0.00282 -0.01344
F20 -0.01520 0.00775 0.01995
F21 0.00170 -0.00208 -0.00684
F22 0.00085 -0.00240 -0.00341
F23 0.00067 -0.00708 -0.00052
F24 -0.00067 0.00119 0.00764
F25 0.00053 -0.00198 0.00246
F26 -0.00103 0.00250 0.01005
F27 0.02198 0.01217 0.04070
F28 -0.00330 0.00315 0.01523
Mg1 0.00011 -0.00253 -0.00477
Mg2 -0.00088 -0.01052 0.00596
Mg3 0.00276 -0.00022 -0.00483
Mg4 -0.00149 0.00381 0.01163
Mg5 -0.00080 0.01406 0.03322
Zn1 -0.01638 -0.04316 -0.15219
Zn2 0.00043 -0.00342 0.00792
Zn3 -0.00070 -0.00451 0.00529
Zn4 0.00111 0.00459 0.00043
Zn5 0.00474 -0.01113 -0.00884
Zn6 -0.00014 0.00130 0.00585
Zn7 0.00098 0.00315 -0.00659
Zn8 0.00167 -0.00036 -0.00524
Sn1 -0.00448 0.00884 0.03149
Sn2 -0.00028 -0.00195 0.00564
Sn3 -0.00042 0.00725 -0.00146
Sn4 -0.00103 0.01312 -0.01038
Sn5 0.00094 -0.00419 0.00183

Zn1 moved by -0.00007 -0.00493 -0.01417; energy -91390.119564
O1 0.00178 0.00165 -0.00273
O2 -0.00006 -0.00025 0.00278
O3 -0.00098 0.00037 -0.00230
O4 -0.00064 -0.00112 0.00362
F1 0.00001 -0.00002 -0.00052
F2 0.00026 -0.00225 0.00174
F3 0.00033 0.00176 -0.00262
F4 -0.00048 -0.00139 0.00001
F5 0.00057 -0.00279 -0.01335
F6 -0.00027 -0.00172 0.00638
F7 -0.01412 -0.00907 -0.03026
F8 0.00053 0.00246 -0.01283
F9 0.00004 -0.00328 0.00355
F10 0.00036 0.00068 -0.00045
F11 0.00149 -0.00325 0.00062
F12 -0.00011 0.00202 0.00619
F13 -0.00046 0.00555 0.00186
F14 -0.00145 -0.00724 0.00345
F15 -0.00072 -0.00444 0.00842
F16 0.00030 0.00097 0.00137
F17 -0.00064 0.00192 -0.00039
F18 -0.00070 -0.00130 -0.00022
F19 -0.00067 0.00269 0.01119
F20 0.01463 -0.00588 -0.01364
F21 -0.00197 0.00227 0.00664
F22 0.00077 0.00048 0.00249
F23 -0.00049 0.00800 -0.00116
F24 0.00182 0.00000 -0.00742
F25 0.00075 0.00234 0.00062
F26 0.00054 -0.00307 -0.00942
F27 -0.02021 -0.01062 -0.03552
F28 0.00466 -0.00463 -0.01752
Mg1 -0.00042 0.00071 0.00484
Mg2 0.00114 0.01087 -0.00286
Mg3 -0.00266 0.00130 0.00582
Mg4 0.00094 -0.00280 -0.00798
Mg5 0.00028 -0.01248 -0.03060
Zn1 0.01738 0.04397 0.14971
Zn2 -0.00065 0.00340 -0.00448
Zn3 0.00056 0.00269 -0.00378
Zn4 -0.00107 -0.00572 0.00054
Zn5 -0.00368 0.01060 0.00535
Zn6 -0.00014 0.00114 -0.00552
Zn7 -0.00086 -0.00349 0.00508
Zn8 -0.00016 0.00142 0.00313
Sn1 0.00269 -0.00884 -0.03406
Sn2 0.00021 -0.00171 -0.00217
Sn3 -0.00031 -0.00386 -0.00207
Sn4 0.00128 -0.01387 0.01005
Sn5 0.00058 0.00586 -0.00161

Zn2 moved by 0.01500 0.00000 0.00000; energy -91390.120097
O1 -0.00049 -0.00003 -0.00012
O2 0.01440 0.00168 -0.00186
O3 0.00288 -0.00034 -0.00136
O4 0.02558 0.00285 0.00827
F1 -0.00237 -0.00052 -0.00097
F2 -0.00750 -0.00168 0.00022
F3 0.00042 -0.00079 -0.00213
F4 0.00505 0.00771 0.00235
F5 0.00172 0.00033 -0.00026
F6 0.00667 0.00414 -0.00349
F7 -0.00061 0.00126 -0.00145
F8 -0.00280 -0.00013 -0.00069
F9 0.00014 0.00113 -0.00023
F10 0.00124 -0.00053 -0.00097
F11 0.01274 -0.00098 0.00261
F12 -0.00124 -0.00086 -0.00075
F13 0.00031 -0.00102 0.00014
F14 0.00078 0.00042 -0.00015
F15 -0.01201 -0.00093 -0.00097
F16 0.00191 0.00019 -0.00157
F17 0.00009 0.00094 0.00286
F18 -0.00188 -0.00176 0.00187
F19 0.00086 0.00178 -0.00123
F20 0.00123 0.00082 0.00252
F21 0.00038 0.00017 0.00049
F22 0.01523 -0.00922 -0.00842
F23 -0.00031 0.00063 -0.00119
F24 0.00019 0.00067 0.00011
F25 -0.00188 -0.00165 -0.00025
F26 -0.00001 0.00008 0.00011
F27 -0.00102 0.00081 0.00122
F28 -0.00072 -0.00055 0.00021
Mg1 -0.01244 0.00191 0.00181
Mg2 0.02567 0.00173 0.00264
Mg3 -0.00304 -0.00054 -0.00062
Mg4 -0.00327 0.00119 0.00281
Mg5 0.00384 0.00035 0.00164
Zn1 0.00181 -0.00041 -0.00029
Zn2 -0.08383 0.00349 -0.01169
Zn3 0.00073 0.00473 -0.00143
Zn4 -0.00009 0.00031 0.00084
Zn5 0.00018 -0.00051 -0.00127
Zn6 0.03210 0.00399 -0.00185
Zn7 0.00144 0.00032 -0.00003
Zn8 -0.00066 0.00055 -0.00220
Sn1 0.00005 -0.00330 -0.00306
Sn2 -0.00575 -0.01124 0.00428
Sn3 -0.01281 0.00759 0.00530
Sn4 0.00094 -0.00083 0.00019
Sn5 -0.00393 -0.01393 0.00795

Zn2 moved by -0.01500 0.00000 0.00000; energy -91390.120101
O1 -0.00042 -0.00007 0.00004
O2 -0.01466 -0.00141 0.00070
O3 -0.00406 -0.00387 0.00370
O4 -0.02773 -0.00366 -0.01126
F1 0.00275 0.00075 0.00012
F2 0.00778 0.00063 -0.00117
F3 -0.00087 0.00085 0.00284
F4 -0.00526 -0.00597 -0.00358
F5 -0.00179 -0.00035 0.00116
F6 -0.00703 -0.00376 0.00218
F7 0.00073 -0.00169 0.00067
F8 0.00239 0.00052 0.00018
F9 0.00081 -0.00101 0.00022
F10 -0.00271 0.00148 -0.00125
F11 -0.01285 0.00133 -0.00285
F12 0.00022 0.00049 -0.00075
F13 -0.00044 0.00027 -0.00048
F14 -0.00291 -0.00064 -0.00002
F15 0.01137 -0.00019 -0.00086
F16 -0.00046 0.00029 -0.00152
F17 0.00075 -0.00019 0.00077
F18 0.00081 0.00132 -0.00147
F19 0.00134 -0.00190 -0.00099
F20 0.00022 0.00051 0.00218
F21 -0.00068 0.00000 -0.00073
F22 -0.01247 0.00647 0.00610
F23 0.00049 0.00020 -0.00045
F24 0.00085 0.00020 0.00035
F25 0.00314 0.00202 0.00327
F26 -0.00046 -0.00067 0.00054
F27 -0.00020 0.00013 0.00114
F28 0.00060 0.00002 -0.00097
Mg1 0.01216 -0.00374 -0.00178
Mg2 -0.02544 -0.00133 0.00056
Mg3 0.00312 0.00163 0.00141
Mg4 0.00272 -0.00005 0.00090
Mg5 -0.00436 0.00129 0.00143
Zn1 -0.00075 0.00051 -0.00175
Zn2 0.08361 -0.00316 0.01778
Zn3 -0.00098 -0.00644 0.00291
Zn4 0.00010 -0.00135 0.00008
Zn5 0.00088 0.00000 -0.00215
Zn6 -0.03231 -0.00161 0.00185
Zn7 -0.00133 -0.00053 -0.00136
Zn8 0.00210 0.00049 0.00011
Sn1 -0.00174 0.00322 0.00024
Sn2 0.00584 0.00757 -0.00093
Sn3 0.01210 -0.00418 -0.00874
Sn4 -0.00063 -0.00001 -0.00073
Sn5 0.00560 0.01560 -0.00765

Zn2 moved by 0.00137 0.01494 0.00000; energy -91390.119306
O1 -0.00085 -0.00053 -0.00019
O2 0.01983 0.06295 -0.01334
O3 -0.00191 0.00564 0.00274
O4 0.00071 0.01551 -0.00279
F1 0.00088 -0.00069 -0.00288
F2 -0.00296 0.00369 0.00123
F3 -0.00003 0.00044 -0.00191
F4 0.00153 0.00728 -0.00119
F5 0.00017 0.00280 0.00204
F6 0.00584 0.05031 -0.02089
F7 0.00316 0.00013 0.00406
F8 -0.00024 0.00296 -0.00190
F9 -0.00092 -0.00518 0.00171
F10 -0.00270 -0.00202 -0.00444
F11 0.00257 0.01003 0.00341
F12 -0.00375 -0.00785 -0.00167
F13 0.00128 -0.00995 0.00292
F14 -0.00074 -0.00425 0.00574
F15 -0.00229 0.00468 0.00053
F16 -0.00209 -0.00817 -0.00375
F17 0.00041 0.00037 -0.00165
F18 -0.00074 0.00408 0.00152
F19 0.00548 -0.00537 -0.00440
F20 0.00001 -0.00045 0.00141
F21 0.00016 -0.00259 -0.00280
F22 -0.00328 0.01094 0.00402
F23 0.00116 -0.00327 -0.00010
F24 0.00144 -0.00246 0.00226
F25 0.00011 0.00054 -0.00053
F26 -0.00019 -0.00169 0.00287
F27 -0.00006 -0.00057 0.00110
F28 -0.00325 -0.00219 0.00464
Mg1 -0.00012 -0.00435 0.01048
Mg2 0.00124 -0.00914 0.00258
Mg3 -0.00146 0.00615 -0.01994
Mg4 -0.00084 0.02713 0.00627
Mg5 0.00087 0.00641 -0.00219
Zn1 0.00044 -0.00094 -0.00421
Zn2 -0.00474 -0.19011 0.03355
Zn3 0.01161 0.00784 -0.00610
Zn4 0.00037 0.00638 0.00198
Zn5 0.00078 0.00309 -0.00356
Zn6 -0.00259 -0.00989 0.00216
Zn7 0.00035 -0.00090 0.00275
Zn8 0.00053 0.00101 -0.00338
Sn1 -0.00195 0.00717 0.00343
Sn2 -0.01151 0.02695 0.01138
Sn3 0.00228 -0.00252 0.01083
Sn4 -0.00050 0.00243 -0.00184
Sn5 -0.01352 -0.00180 -0.02200

Zn2 moved by -0.00137 -0.01494 0.00000; energy -91390.119318
O1 -0.00004 0.00046 0.00009
O2 -0.01900 -0.05543 0.00965
O3 0.00073 -0.00979 -0.00043
O4 -0.00096 -0.01610 0.00215
F1 -0.00050 0.00100 0.00204
F2 0.00318 -0.00455 -0.00225
F3 -0.00042 -0.00036 0.00263
F4 -0.00166 -0.00551 -0.00006
F5 -0.00024 -0.00287 -0.00115
F6 -0.00695 -0.05573 0.02286
F7 -0.00311 -0.00060 -0.00485
F8 -0.00017 -0.00259 0.00145
F9 0.00187 0.00531 -0.00170
F10 0.00122 0.00300 0.00218
F11 -0.00310 -0.00999 -0.00431
F12 0.00282 0.00752 0.00018
F13 -0.00142 0.00928 -0.00331
F14 -0.00136 0.00401 -0.00587
F15 0.00168 -0.00600 -0.00228
F16 0.00353 0.00864 0.00065
F17 0.00042 0.00041 0.00529
F18 -0.00033 -0.00445 -0.00116
F19 -0.00338 0.00527 0.00223
F20 0.00143 0.00178 0.00330
F21 -0.00049 0.00277 0.00261
F22 0.00516 -0.01277 -0.00520
F23 -0.00098 0.00411 -0.00157
F24 -0.00039 0.00332 -0.00180
F25 0.00116 -0.00019 0.00352
F26 -0.00028 0.00111 -0.00223
F27 -0.00115 0.00151 0.00126
F28 0.00320 0.00164 -0.00544
Mg1 -0.00016 0.00246 -0.01050
Mg2 -0.00104 0.00936 0.00035
Mg3 0.00157 -0.00510 0.02102
Mg4 0.00030 -0.02637 -0.00262
Mg5 -0.00141 -0.00460 0.00524
Zn1 0.00062 0.00109 0.00216
Zn2 0.00405 0.18800 -0.03121
Zn3 -0.01164 -0.00956 0.00754
Zn4 -0.00031 -0.00747 -0.00102
Zn5 0.00027 -0.00357 0.00012
Zn6 0.00227 0.01226 -0.00178
Zn7 -0.00024 0.00066 -0.00414
Zn8 0.00092 0.00002 0.00131
Sn1 0.00030 -0.00722 -0.00631
Sn2 0.01126 -0.03021 -0.00785
Sn3 -0.00301 0.00600 -0.01420
Sn4 0.00081 -0.00330 0.00133
Sn5 0.01491 0.00338 0.02207

Zn2 moved by 0.00007 0.00493 0.01417; energy -91390.119749
O1 -0.00020 -0.00058 -0.00354
O2 0.00008 0.00394 0.01604
O3 -0.00102 0.00411 -0.00524
O4 0.01923 0.00952 0.02699
F1 0.00008 -0.00585 -0.00259
F2 -0.00047 0.00185 0.00886
F3 0.00023 -0.00219 -0.00655
F4 0.00363 -0.00720 0.00625
F5 0.00076 0.00333 -0.00778
F6 -0.00159 -0.00053 0.01308
F7 -0.00168 0.00280 -0.00162
F8 -0.00087 0.00096 -0.00652
F9 -0.00051 -0.00228 0.00196
F10 0.00019 -0.00652 -0.00095
F11 0.00426 0.00281 0.01790
F12 0.00034 -0.00109 0.00171
F13 -0.00016 0.00051 -0.00034
F14 0.00067 0.00076 0.00047
F15 -0.00008 0.00234 0.01082
F16 -0.00106 -0.00023 0.00045
F17 0.00039 -0.00164 -0.00639
F18 -0.00101 0.00556 -0.00194
F19 0.00089 -0.00083 0.00196
F20 0.00027 -0.00009 -0.00116
F21 -0.00021 -0.00163 0.00028
F22 -0.01148 0.01221 0.01857
F23 -0.00112 0.00078 -0.00182
F24 0.00069 0.00085 -0.00112
F25 -0.00194 -0.00234 -0.00696
F26 -0.00033 0.00186 -0.00189
F27 -0.00043 0.00005 -0.00186
F28 0.00057 0.00177 -0.00105
Mg1 -0.00225 0.01018 0.02806
Mg2 0.00490 0.00008 -0.00263
Mg3 -0.00102 -0.00923 0.00566
Mg4 0.00101 0.00284 -0.00473
Mg5 -0.00045 -0.00154 -0.00266
Zn1 0.00108 -0.00283 0.00499
Zn2 -0.01352 -0.03054 -0.12893
Zn3 0.00155 -0.00225 -0.00504
Zn4 0.00156 0.00363 0.00218
Zn5 0.00039 -0.00074 0.00389
Zn6 -0.00464 -0.00593 -0.00635
Zn7 0.00111 0.00322 0.00877
Zn8 -0.00069 -0.00190 0.00420
Sn1 -0.00110 0.00595 -0.00082
Sn2 -0.00158 0.01947 -0.01054
Sn3 0.00338 0.00981 0.02819
Sn4 0.00168 -0.00156 0.00383
Sn5 0.00042 -0.02164 0.00590

Zn2 moved by -0.00007 -0.00493 -0.01417; energy -91390.119695
O1 -0.00070 0.00047 0.00345
O2 -0.00031 -0.00371 -0.01716
O3 -0.00011 -0.00838 0.00759
O4 -0.02229 -0.01017 -0.03020
F1 0.00030 0.00607 0.00176
F2 0.00077 -0.00280 -0.00983
F3 -0.00071 0.00224 0.00725
F4 -0.00413 0.00925 -0.00690
F5 -0.00082 -0.00330 0.00859
F6 0.00112 0.00075 -0.01445
F7 0.00176 -0.00322 0.00089
F8 0.00046 -0.00055 0.00601
F9 0.00147 0.00243 -0.00198
F10 -0.00165 0.00739 -0.00125
F11 -0.00334 -0.00215 -0.01687
F12 -0.00134 0.00068 -0.00322
F13 0.00003 -0.00127 0.00001
F14 -0.00279 -0.00097 -0.00065
F15 -0.00060 -0.00353 -0.01259
F16 0.00250 0.00071 -0.00353
F17 0.00047 0.00237 0.01002
F18 -0.00007 -0.00601 0.00229
F19 0.00130 0.00066 -0.00421
F20 0.00117 0.00143 0.00583
F21 -0.00010 0.00181 -0.00053
F22 0.01511 -0.01512 -0.02095
F23 0.00131 0.00004 0.00020
F24 0.00035 0.00001 0.00157
F25 0.00323 0.00269 0.00995
F26 -0.00014 -0.00244 0.00254
F27 -0.00077 0.00090 0.00420
F28 -0.00067 -0.00231 0.00033
Mg1 0.00197 -0.01184 -0.02764
Mg2 -0.00465 0.00015 0.00550
Mg3 0.00110 0.01021 -0.00488
Mg4 -0.00156 -0.00169 0.00846
Mg5 -0.00006 0.00332 0.00565
Zn1 -0.00003 0.00290 -0.00703
Zn2 0.01302 0.03045 0.13350
Zn3 -0.00177 0.00042 0.00659
Zn4 -0.00152 -0.00463 -0.00127
Zn5 0.00067 0.00021 -0.00727
Zn6 0.00442 0.00836 0.00675
Zn7 -0.00101 -0.00341 -0.01014
Zn8 0.00216 0.00296 -0.00627
Sn1 -0.00057 -0.00602 -0.00194
Sn2 0.00156 -0.02298 0.01374
Sn3 -0.00428 -0.00649 -0.03200
Sn4 -0.00138 0.00074 -0.00437
Sn5 0.00108 0.02341 -0.00554

Zn3 moved by 0.01500 0.00000 0.00000; energy -91390.119336
O1 -0.00068 -0.00049 0.00127
O2 0.04487 0.02837 -0.02066
O3 -0.00135 -0.00266 0.00158
O4 -0.00691 -0.00438 -0.00208
F1 0.00013 -0.00175 -0.00275
F2 0.02250 -0.02096 0.01906
F3 0.00027 -0.00002 0.00091
F4 -0.00439 -0.00058 0.00139
F5 0.00003 0.00027 0.00050
F6 -0.00018 -0.00019 -0.00091
F7 0.00055 -0.00001 -0.00065
F8 -0.00033 0.00044 -0.00044
F9 0.03457 0.02645 -0.00392
F10 -0.00159 0.00053 0.00005
F11 0.00309 -0.00031 0.00104
F12 -0.00228 0.00081 -0.00151
F13 -0.00017 0.00139 0.00111
F14 0.01206 -0.01085 0.01980
F15 -0.00089 0.00254 -0.00229
F16 0.00578 -0.00449 -0.00430
F17 -0.00014 0.00026 0.00239
F18 0.00495 -0.00716 -0.00200
F19 0.00265 -0.00057 -0.00293
F20 0.00337 0.00169 0.00416
F21 0.00428 0.00187 -0.00036
F22 0.00520 -0.00211 -0.00196
F23 -0.00017 0.00112 -0.00083
F24 -0.00027 0.00103 0.00071
F25 -0.00085 -0.00044 0.00241
F26 0.00026 -0.00092 -0.00239
F27 -0.00340 0.00162 0.00111
F28 -0.00054 0.00001 -0.00061
Mg1 -0.00025 -0.00035 -0.00157
Mg2 0.00023 -0.00355 0.01113
Mg3 -0.00002 -0.00029 0.00094
Mg4 -0.00126 -0.00465 0.00270
Mg5 0.00028 -0.00009 0.00312
Zn1 0.00113 -0.00026 -0.00159
Zn2 0.00075 0.01155 -0.00055
Zn3 -0.18480 -0.01602 -0.00447
Zn4 -0.00357 0.00051 -0.00228
Zn5 -0.00048 -0.00836 0.00402
Zn6 0.00237 -0.01137 -0.00429
Zn7 0.00011 0.00003 -0.00141
Zn8 -0.00488 0.00465 -0.00255
Sn1 -0.00297 0.01726 -0.00743
Sn2 0.03132 -0.00938 -0.01263
Sn3 0.00002 0.00361 -0.00157
Sn4 0.00176 -0.00061 -0.00072
Sn5 0.03979 0.00685 0.01222

Zn3 moved by -0.01500 0.00000 0.00000; energy -91390.119319
O1 -0.00021 0.00039 -0.00137
O2 -0.05021 -0.03112 0.02165
O3 0.00008 -0.00144 0.00081
O4 0.00645 0.00375 0.00121
F1 0.00027 0.00202 0.00192
F2 -0.02129 0.01825 -0.01869
F3 -0.00073 0.00009 -0.00019
F4 0.00445 0.00224 -0.00284
F5 -0.00010 -0.00030 0.00038
F6 -0.00033 0.00027 -0.00030
F7 -0.00047 -0.00044 -0.00011
F8 -0.00009 -0.00005 -0.00003
F9 -0.03186 -0.02336 0.00324
F10 0.00006 0.00043 -0.00231
F11 -0.00374 0.00043 -0.00216
F12 0.00130 -0.00119 0.00002
F13 0.00003 -0.00208 -0.00146
F14 -0.01469 0.01127 -0.02144
F15 0.00024 -0.00379 0.00051
F16 -0.00438 0.00523 0.00145
F17 0.00098 0.00051 0.00125
F18 -0.00611 0.00658 0.00221
F19 -0.00048 0.00043 0.00072
F20 -0.00192 -0.00036 0.00053
F21 -0.00460 -0.00169 0.00012
F22 -0.00363 0.00020 0.00105
F23 0.00038 -0.00029 -0.00081
F24 0.00133 -0.00018 -0.00023
F25 0.00215 0.00081 0.00062
F26 -0.00074 0.00033 0.00303
F27 0.00218 -0.00069 0.00125
F28 0.00046 -0.00055 -0.00014
Mg1 -0.00005 -0.00147 0.00161
Mg2 0.00000 0.00382 -0.00821
Mg3 0.00012 0.00135 -0.00002
Mg4 0.00074 0.00563 0.00095
Mg5 -0.00082 0.00188 -0.00011
Zn1 -0.00008 0.00039 -0.00047
Zn2 -0.00097 -0.01165 0.00400
Zn3 0.18846 0.01567 0.00430
Zn4 0.00360 -0.00158 0.00315
Zn5 0.00156 0.00785 -0.00744
Zn6 -0.00275 0.01381 0.00463
Zn7 0.00000 -0.00025 0.00001
Zn8 0.00642 -0.00358 0.00058
Sn1 0.00128 -0.01729 0.00462
Sn2 -0.03156 0.00576 0.01634
Sn3 -0.00075 -0.00026 -0.00189
Sn4 -0.00149 -0.00024 0.00017
Sn5 -0.03854 -0.00549 -0.01213

Zn3 moved by 0.00137 0.01494 0.00000; energy -91390.119534
O1 0.00040 -0.00004 -0.00388
O2 0.02411 0.03326 -0.00969
O3 -0.00450 -0.00453 -0.00158
O4 0.00214 -0.00196 -0.00486
F1 -0.00032 0.00375 0.00103
F2 -0.01943 0.02454 -0.01753
F3 -0.00023 -0.00053 0.00067
F4 0.00075 0.00311 0.00195
F5 -0.00002 -0.00126 0.00244
F6 -0.00020 -0.00395 -0.00005
F7 -0.00028 -0.00109 -0.00009
F8 -0.00019 -0.00119 0.00173
F9 0.03469 0.03198 -0.00415
F10 0.00055 0.00330 -0.00273
F11 -0.00174 -0.00118 0.00335
F12 0.00030 -0.00148 -0.00290
F13 0.00062 -0.00307 -0.00406
F14 -0.00319 0.01316 -0.00935
F15 0.00018 -0.00597 0.00111
F16 0.00687 0.01685 0.00092
F17 0.00065 0.00043 0.00178
F18 -0.00637 0.01642 0.00770
F19 -0.00010 -0.00450 -0.00376
F20 0.00041 0.00030 0.00644
F21 0.00161 -0.00670 0.00299
F22 -0.00133 -0.00828 -0.00151
F23 -0.00224 0.00132 -0.00368
F24 0.00020 0.00300 -0.00045
F25 0.00080 -0.00406 0.00012
F26 -0.00063 0.00205 0.00142
F27 -0.00046 0.00071 0.00314
F28 0.00025 -0.00054 -0.00038
Mg1 0.00019 -0.00130 -0.00271
Mg2 -0.00209 0.00407 -0.01045
Mg3 -0.00014 0.00269 0.00008
Mg4 -0.00445 0.01367 0.00670
Mg5 0.00091 0.00537 0.00384
Zn1 0.00138 -0.00056 -0.00467
Zn2 0.00546 0.00921 -0.00274
Zn3 -0.03474 -0.15597 0.02481
Zn4 0.00319 -0.00370 0.01089
Zn5 -0.00264 0.00180 -0.01008
Zn6 -0.00945 0.02481 0.00272
Zn7 0.00028 0.00131 -0.00057
Zn8 0.00704 -0.00456 0.01186
Sn1 0.00591 0.02806 -0.01107
Sn2 -0.00780 -0.02514 0.00020
Sn3 -0.00021 0.00867 0.00123
Sn4 0.00064 -0.00266 0.00319
Sn5 0.00316 -0.00957 0.01061

Zn3 moved by -0.00137 -0.01494 0.00000; energy -91390.119571
O1 -0.00130 -0.00006 0.00379
O2 -0.02610 -0.03308 0.00909
O3 0.00335 0.00026 0.00393
O4 -0.00262 0.00120 0.00403
F1 0.00070 -0.00348 -0.00185
F2 0.02135 -0.02647 0.01779
F3 -0.00022 0.00060 0.00005
F4 -0.00071 -0.00148 -0.00340
F5 -0.00005 0.00123 -0.00156
F6 -0.00030 0.00402 -0.00117
F7 0.00036 0.00064 -0.00069
F8 -0.00023 0.00157 -0.00221
F9 -0.02998 -0.02855 0.00322
F10 -0.00202 -0.00233 0.00051
F11 0.00111 0.00130 -0.00448
F12 -0.00127 0.00111 0.00139
F13 -0.00075 0.00238 0.00367
F14 0.00092 -0.01357 0.00910
F15 -0.00084 0.00471 -0.00291
F16 -0.00595 -0.01554 -0.00312
F17 0.00019 0.00033 0.00188
F18 0.00591 -0.01777 -0.00866
F19 0.00224 0.00433 0.00154
F20 0.00105 0.00104 -0.00172
F21 -0.00191 0.00678 -0.00315
F22 0.00295 0.00644 0.00059
F23 0.00241 -0.00048 0.00201
F24 0.00085 -0.00213 0.00090
F25 0.00048 0.00444 0.00294
F26 0.00016 -0.00264 -0.00080
F27 -0.00078 0.00025 -0.00078
F28 -0.00033 0.00000 -0.00039
Mg1 -0.00050 -0.00050 0.00274
Mg2 0.00237 -0.00377 0.01340
Mg3 0.00024 -0.00163 0.00087
Mg4 0.00383 -0.01257 -0.00296
Mg5 -0.00142 -0.00359 -0.00079
Zn1 -0.00032 0.00067 0.00263
Zn2 -0.00581 -0.00928 0.00624
Zn3 0.03086 0.15246 -0.02378
Zn4 -0.00315 0.00260 -0.00993
Zn5 0.00366 -0.00240 0.00665
Zn6 0.00936 -0.02260 -0.00238
Zn7 -0.00017 -0.00153 -0.00085
Zn8 -0.00559 0.00566 -0.01394
Sn1 -0.00739 -0.02795 0.00815
Sn2 0.00776 0.02141 0.00314
Sn3 -0.00053 -0.00526 -0.00473
Sn4 -0.00033 0.00182 -0.00370
Sn5 -0.00160 0.01143 -0.01032

Zn3 moved by 0.00007 0.00493 0.01417; energy -91390.119883
O1 0.00080 -0.00274 -0.00758
O2 -0.00099 0.00323 0.02033
O3 -0.00900 -0.00597 -0.00096
O4 0.00218 -0.00111 0.00467
F1 -0.00135 0.00101 -0.00730
F2 0.00815 -0.00292 0.01584
F3 -0.00030 0.00000 -0.00156
F4 -0.00092 0.00334 -0.00173
F5 0.00002 0.00136 -0.00181
F6 -0.00020 -0.00115 -0.00011
F7 -0.00007 -0.00040 -0.00213
F8 -0.00033 0.00162 -0.00229
F9 0.00226 0.00106 0.00671
F10 0.00177 0.00177 -0.00533
F11 0.00083 0.00211 -0.00152
F12 0.00140 -0.00234 0.00000
F13 0.00069 -0.00509 -0.00560
F14 0.01068 -0.00778 0.02670
F15 -0.00045 0.00090 0.00006
F16 0.00504 0.01103 0.00951
F17 0.00061 -0.00007 -0.00040
F18 -0.00487 0.01162 0.02218
F19 -0.00075 -0.00235 0.00107
F20 0.00325 0.00331 0.00262
F21 0.00034 0.00009 0.00556
F22 -0.00115 -0.00314 0.00290
F23 -0.00288 -0.00037 -0.00492
F24 0.00315 -0.00069 -0.00238
F25 0.00175 -0.00272 0.00014
F26 -0.00084 0.00029 -0.00550
F27 -0.00345 0.00228 0.00013
F28 0.00002 -0.00044 -0.00222
Mg1 -0.00089 -0.00325 0.00457
Mg2 0.00197 -0.00668 0.00677
Mg3 -0.00011 0.00130 0.00507
Mg4 -0.00216 0.01447 -0.00088
Mg5 -0.00003 0.00254 0.00334
Zn1 0.00048 -0.00152 0.00281
Zn2 -0.00031 -0.00351 -0.00335
Zn3 -0.00960 -0.02789 -0.10938
Zn4 0.00381 0.00390 0.01761
Zn5 0.00154 -0.01221 0.00644
Zn6 -0.00638 0.01092 -0.01520
Zn7 0.00026 0.00119 0.00479
Zn8 0.00742 0.00725 0.02317
Sn1 -0.00026 0.00252 -0.00975
Sn2 -0.01969 -0.01060 0.00435
Sn3 0.00004 0.00557 -0.00191
Sn4 0.00043 0.00077 0.00710
Sn5 0.00802 0.00951 -0.01068

Zn3 moved by -0.00007 -0.00493 -0.01417; energy -91390.119855
O1 -0.00173 0.00266 0.00750
O2 0.00101 -0.00257 -0.02168
O3 0.00794 0.00180 0.00327
O4 -0.00267 0.00038 -0.00554
F1 0.00169 -0.00069 0.00642
F2 -0.00786 0.00187 -0.01707
F3 -0.00014 0.00008 0.00226
F4 0.00097 -0.00168 0.00030
F5 -0.00008 -0.00139 0.00268
F6 -0.00031 0.00120 -0.00109
F7 0.00015 -0.00007 0.00137
F8 -0.00009 -0.00122 0.00181
F9 -0.00155 -0.00105 -0.00672
F10 -0.00317 -0.00079 0.00310
F11 -0.00146 -0.00198 0.00045
F12 -0.00235 0.00196 -0.00148
F13 -0.00081 0.00435 0.00522
F14 -0.01422 0.00860 -0.02838
F15 -0.00019 -0.00218 -0.00183
F16 -0.00430 -0.00904 -0.01135
F17 0.00021 0.00085 0.00403
F18 0.00490 -0.01445 -0.02420
F19 0.00288 0.00219 -0.00325
F20 -0.00182 -0.00200 0.00204
F21 -0.00069 0.00009 -0.00576
F22 0.00276 0.00124 -0.00386
F23 0.00303 0.00118 0.00328
F24 -0.00213 0.00154 0.00284
F25 -0.00047 0.00312 0.00288
F26 0.00038 -0.00092 0.00614
F27 0.00224 -0.00134 0.00222
F28 -0.00010 -0.00011 0.00147
Mg1 0.00058 0.00140 -0.00454
Mg2 -0.00170 0.00690 -0.00392
Mg3 0.00021 -0.00020 -0.00416
Mg4 0.00159 -0.01332 0.00448
Mg5 -0.00049 -0.00073 -0.00035
Zn1 0.00057 0.00167 -0.00485
Zn2 0.00011 0.00354 0.00675
Zn3 0.01088 0.02624 0.11390
Zn4 -0.00376 -0.00491 -0.01653
Zn5 -0.00050 0.01175 -0.00984
Zn6 0.00613 -0.00853 0.01572
Zn7 -0.00015 -0.00145 -0.00616
Zn8 -0.00606 -0.00630 -0.02556
Sn1 -0.00140 -0.00279 0.00699
Sn2 0.01935 0.00678 -0.00103
Sn3 -0.00077 -0.00222 -0.00152
Sn4 -0.00010 -0.00161 -0.00762
Sn5 -0.00653 -0.00780 0.01115

Zn4 moved by 0.01500 0.00000 0.00000; energy -91390.119452
O1 0.01870 -0.00188 0.02760
O2 -0.00227 -0.00062 -0.00305
O3 -0.00035 -0.00202 -0.00183
O4 -0.00093 -0.00079 -0.00126
F1 0.02228 -0.02954 -0.00575
F2 -0.00002 -0.00051 0.00146
F3 0.00406 -0.00015 0.00251
F4 -0.00453 -0.00120 -0.00100
F5 -0.00020 -0.00019 0.00103
F6 -0.00046 0.00357 -0.00239
F7 0.00331 -0.00187 -0.00048
F8 -0.00043 0.00288 -0.00133
F9 0.00130 0.00089 -0.00060
F10 0.01978 0.02031 -0.00858
F11 0.00269 -0.00139 -0.00087
F12 -0.00499 0.00027 0.00009
F13 0.02420 -0.02752 0.00624
F14 -0.00115 -0.00036 -0.00082
F15 -0.00056 -0.00090 -0.00047
F16 0.00234 -0.00252 -0.00704
F17 -0.00461 0.00109 0.00318
F18 -0.00076 -0.00085 -0.00189
F19 0.00452 -0.00065 0.00070
F20 0.00138 0.00055 0.00187
F21 0.00054 0.00087 -0.00137
F22 0.00135 -0.00101 -0.00105
F23 0.02542 0.02214 -0.01817
F24 -0.00079 -0.00066 -0.00040
F25 -0.00035 0.00082 -0.00019
F26 0.00036 -0.00092 0.00309
F27 -0.00130 0.00046 0.00070
F28 -0.00428 -0.00129 -0.00024
Mg1 0.00253 0.01018 -0.00589
Mg2 0.00018 -0.00729 -0.00211
Mg3 -0.00040 -0.00871 -0.00420
Mg4 -0.00071 -0.00656 0.01289
Mg5 0.00315 0.01197 -0.00404
Zn1 0.00076 0.00091 -0.00017
Zn2 -0.00020 0.00030 0.00323
Zn3 -0.00364 0.00263 0.00358
Zn4 -0.17000 0.02142 -0.04613
Zn5 0.00069 -0.00075 -0.00158
Zn6 0.00001 0.00092 0.00073
Zn7 -0.00037 -0.00910 0.01040
Zn8 -0.00460 0.00352 -0.00108
Sn1 -0.00156 -0.00068 -0.00151
Sn2 0.03080 0.00022 0.01919
Sn3 0.00031 0.00108 -0.00124
Sn4 0.03700 0.00111 0.02589
Sn5 0.00177 0.00181 0.00233

Zn4 moved by -0.01500 0.00000 0.00000; energy -91390.119452
O1 -0.01953 0.00178 -0.02656
O2 0.00209 0.00113 0.00185
O3 -0.00089 -0.00214 0.00411
O4 0.00046 0.00013 0.00044
F1 -0.02141 0.02783 0.00475
F2 0.00030 -0.00041 -0.00249
F3 -0.00455 0.00021 -0.00180
F4 0.00460 0.00286 -0.00049
F5 0.00013 0.00017 -0.00014
F6 -0.00005 -0.00347 0.00117
F7 -0.00320 0.00141 -0.00028
F8 0.00001 -0.00252 0.00087
F9 -0.00033 -0.00075 0.00059
F10 -0.02384 -0.02196 0.00629
F11 -0.00335 0.00152 -0.00024
F12 0.00399 -0.00066 -0.00158
F13 -0.02498 0.02897 -0.00705
F14 -0.00098 0.00011 0.00069
F15 -0.00009 -0.00035 -0.00132
F16 -0.00110 0.00295 0.00368
F17 0.00548 -0.00030 0.00045
F18 -0.00030 0.00043 0.00228
F19 -0.00232 0.00051 -0.00291
F20 0.00007 0.00078 0.00283
F21 -0.00085 -0.00069 0.00113
F22 0.00025 -0.00089 0.00012
F23 -0.02248 -0.01882 0.01569
F24 0.00191 0.00147 0.00084
F25 0.00165 -0.00045 0.00326
F26 -0.00086 0.00035 -0.00242
F27 0.00009 0.00047 0.00166
F28 0.00418 0.00073 -0.00050
Mg1 -0.00283 -0.01207 0.00596
Mg2 0.00006 0.00761 0.00509
Mg3 0.00052 0.00971 0.00509
Mg4 0.00022 0.00755 -0.00918
Mg5 -0.00368 -0.01012 0.00703
Zn1 0.00029 -0.00076 -0.00189
Zn2 -0.00001 -0.00039 0.00021
Zn3 0.00352 -0.00439 -0.00202
Zn4 0.17000 -0.02252 0.04751
Zn5 0.00038 0.00025 -0.00185
Zn6 -0.00030 0.00149 -0.00037
Zn7 0.00038 0.00893 -0.01184
Zn8 0.00615 -0.00252 -0.00113
Sn1 -0.00013 0.00062 -0.00129
Sn2 -0.03095 -0.00397 -0.01597
Sn3 -0.00105 0.00228 -0.00223
Sn4 -0.03647 -0.00187 -0.02595
Sn5 -0.00024 -0.00017 -0.00207

Zn4 moved by 0.00137 0.01494 0.00000; energy -91390.119362
O1 0.00158 0.01619 -0.00257
O2 -0.00192 0.00006 -0.00523
O3 -0.00074 -0.00124 -0.00259
O4 -0.00003 -0.00090 -0.00049
F1 -0.02507 0.04979 0.01115
F2 0.00052 -0.00258 -0.00622
F3 -0.00053 -0.00224 0.00654
F4 0.00118 -0.00241 -0.00390
F5 -0.00005 -0.00481 0.00079
F6 0.00020 -0.00863 0.00295
F7 -0.00277 -0.00779 -0.00308
F8 0.00030 -0.00823 0.00240
F9 0.00033 0.00224 -0.00085
F10 0.01481 0.02534 -0.00794
F11 -0.00241 -0.00692 -0.00314
F12 0.00014 0.00095 0.00405
F13 -0.02898 0.04807 -0.00855
F14 -0.00066 0.00122 -0.00237
F15 -0.00031 -0.00528 -0.00033
F16 0.00287 0.01334 -0.00135
F17 -0.00001 0.00277 0.00672
F18 -0.00122 -0.00014 -0.00158
F19 -0.00108 -0.00201 0.00725
F20 0.00083 -0.00006 0.00264
F21 0.00009 0.00044 0.00151
F22 0.00078 -0.00226 -0.00027
F23 0.01675 0.02437 -0.01538
F24 -0.00078 0.00235 -0.00147
F25 0.00065 0.00078 0.00252
F26 0.00074 -0.00210 -0.00665
F27 -0.00053 -0.00021 0.00115
F28 0.00161 -0.00401 -0.00344
Mg1 0.00577 0.01314 -0.00601
Mg2 -0.00284 0.01863 0.00640
Mg3 -0.00407 0.02140 0.00620
Mg4 -0.00510 0.00269 -0.01782
Mg5 0.00492 0.01336 -0.00466
Zn1 0.00179 0.00716 0.00206
Zn2 0.00070 0.00686 0.00380
Zn3 0.00064 -0.00379 0.00680
Zn4 0.00670 -0.18266 0.01581
Zn5 0.00011 0.00237 0.00032
Zn6 0.00008 0.00384 0.00094
Zn7 -0.00736 0.00258 -0.02280
Zn8 0.00106 -0.00468 0.00617
Sn1 -0.00013 -0.00177 -0.00701
Sn2 0.00859 -0.01179 0.02012
Sn3 -0.00027 0.00037 -0.00471
Sn4 0.01246 -0.01466 0.01791
Sn5 0.00060 0.00090 0.00417

Zn4 moved by -0.00137 -0.01494 0.00000; energy -91390.119373
O1 -0.00260 -0.01626 0.00189
O2 0.00182 0.00038 0.00401
O3 -0.00046 -0.00297 0.00495
O4 -0.00045 0.00020 -0.00032
F1 0.02866 -0.05369 -0.01251
F2 -0.00026 0.00165 0.00525
F3 0.00007 0.00231 -0.00589
F4 -0.00113 0.00400 0.00244
F5 -0.00001 0.00478 0.00008
F6 -0.00069 0.00870 -0.00414
F7 0.00280 0.00727 0.00228
F8 -0.00074 0.00862 -0.00289
F9 0.00064 -0.00208 0.00082
F10 -0.01866 -0.02574 0.00564
F11 0.00181 0.00709 0.00207
F12 -0.00112 -0.00131 -0.00554
F13 0.02577 -0.04508 0.00716
F14 -0.00147 -0.00144 0.00222
F15 -0.00035 0.00404 -0.00144
F16 -0.00154 -0.01287 -0.00183
F17 0.00085 -0.00203 -0.00308
F18 0.00016 -0.00029 0.00199
F19 0.00322 0.00186 -0.00939
F20 0.00061 0.00139 0.00204
F21 -0.00040 -0.00025 -0.00174
F22 0.00082 0.00035 -0.00065
F23 -0.01458 -0.02263 0.01329
F24 0.00180 -0.00142 0.00193
F25 0.00063 -0.00042 0.00054
F26 -0.00119 0.00154 0.00723
F27 -0.00068 0.00115 0.00120
F28 -0.00169 0.00350 0.00267
Mg1 -0.00620 -0.01499 0.00607
Mg2 0.00319 -0.01845 -0.00349
Mg3 0.00404 -0.02022 -0.00525
Mg4 0.00449 -0.00174 0.02136
Mg5 -0.00533 -0.01157 0.00764
Zn1 -0.00071 -0.00706 -0.00406
Zn2 -0.00094 -0.00691 -0.00041
Zn3 -0.00078 0.00206 -0.00526
Zn4 -0.00613 0.18256 -0.01213
Zn5 0.00095 -0.00287 -0.00371
Zn6 -0.00037 -0.00142 -0.00061
Zn7 0.00757 -0.00273 0.02159
Zn8 0.00044 0.00562 -0.00833
Sn1 -0.00154 0.00167 0.00420
Sn2 -0.00864 0.00829 -0.01671
Sn3 -0.00046 0.00305 0.00124
Sn4 -0.01222 0.01365 -0.01845
Sn5 0.00093 0.00076 -0.00394

Zn4 moved by 0.00007 0.00493 0.01417; energy -91390.119918
O1 0.01115 0.00409 0.06167
O2 -0.00443 -0.00479 -0.00729
O3 0.00511 -0.00251 -0.00573
O4 -0.00032 -0.00213 -0.00377
F1 -0.00950 0.01780 0.01443
F2 0.00091 -0.00407 -0.00445
F3 0.00244 0.00374 0.00209
F4 0.00092 -0.00236 0.00007
F5 0.00008 -0.00167 0.00154
F6 -0.00036 -0.00131 0.00098
F7 -0.00069 -0.00231 0.00129
F8 -0.00019 -0.00218 0.00257
F9 0.00303 0.00270 -0.00421
F10 0.00736 0.00996 0.00535
F11 -0.00123 -0.00276 0.00004
F12 -0.00164 0.00193 0.00054
F13 -0.00248 0.00389 0.00826
F14 -0.00151 -0.00039 -0.00461
F15 -0.00017 -0.00185 -0.00062
F16 -0.01048 0.00119 -0.00772
F17 -0.00225 0.00326 0.00438
F18 -0.00178 -0.00151 -0.00730
F19 0.00275 0.00250 -0.00162
F20 0.00038 -0.00056 0.00016
F21 0.00028 0.00203 -0.00353
F22 0.00082 -0.00133 -0.00202
F23 0.00528 0.00438 0.00856
F24 -0.00194 -0.00442 -0.00192
F25 -0.00133 0.00259 -0.00364
F26 0.00186 -0.00652 -0.00247
F27 -0.00053 -0.00041 -0.00016
F28 0.00036 -0.00239 0.00151
Mg1 0.00047 0.00203 -0.00736
Mg2 -0.00119 0.00977 0.00084
Mg3 -0.00133 0.00741 -0.00351
Mg4 0.00354 -0.01369 0.00082
Mg5 -0.00059 0.00075 -0.00369
Zn1 0.00092 0.00487 -0.00098
Zn2 0.00052 0.00360 0.00363
Zn3 -0.00228 0.00809 0.01615
Zn4 -0.03928 -0.04310 -0.10008
Zn5 0.00050 0.00240 0.00278
Zn6 -0.00032 0.00249 0.00482
Zn7 0.00519 -0.01940 -0.00613
Zn8 -0.00767 0.00751 0.02271
Sn1 -0.00262 -0.00338 0.00474
Sn2 0.01504 0.00634 0.00528
Sn3 0.00019 -0.00066 0.00232
Sn4 0.02533 0.00676 -0.00281
Sn5 0.00163 0.00367 0.00807

Zn4 moved by -0.00007 -0.00493 -0.01417; energy -91390.119934
O1 -0.00942 -0.00474 -0.05612
O2 0.00441 0.00531 0.00605
O3 -0.00623 -0.00167 0.00808
O4 -0.00016 0.00147 0.00295
F1 0.01023 -0.01794 -0.01493
F2 -0.00066 0.00319 0.00343
F3 -0.00289 -0.00366 -0.00133
F4 -0.00088 0.00400 -0.00159
F5 -0.00014 0.00163 -0.00064
F6 -0.00015 0.00142 -0.00222
F7 0.00076 0.00189 -0.00202
F8 -0.00022 0.00254 -0.00303
F9 -0.00213 -0.00261 0.00424
F10 -0.00895 -0.00891 -0.00752
F11 0.00059 0.00287 -0.00118
F12 0.00068 -0.00232 -0.00208
F13 0.00267 -0.00518 -0.00869
F14 -0.00060 0.00016 0.00450
F15 -0.00048 0.00062 -0.00118
F16 0.01182 -0.00072 0.00394
F17 0.00307 -0.00250 -0.00071
F18 0.00071 0.00110 0.00769
F19 -0.00060 -0.00267 -0.00065
F20 0.00106 0.00188 0.00455
F21 -0.00060 -0.00188 0.00333
F22 0.00078 -0.00057 0.00110
F23 -0.00529 -0.00376 -0.01016
F24 0.00294 0.00531 0.00239
F25 0.00261 -0.00221 0.00670
F26 -0.00231 0.00588 0.00313
F27 -0.00067 0.00134 0.00254
F28 -0.00043 0.00187 -0.00224
Mg1 -0.00075 -0.00375 0.00737
Mg2 0.00145 -0.00949 0.00219
Mg3 0.00143 -0.00641 0.00435
Mg4 -0.00413 0.01489 0.00295
Mg5 0.00004 0.00093 0.00679
Zn1 0.00014 -0.00475 -0.00112
Zn2 -0.00074 -0.00370 -0.00016
Zn3 0.00218 -0.01002 -0.01482
Zn4 0.03646 0.04379 0.09541
Zn5 0.00055 -0.00287 -0.00623
Zn6 0.00004 -0.00011 -0.00446
Zn7 -0.00506 0.01912 0.00461
Zn8 0.00908 -0.00644 -0.02449
Sn1 0.00097 0.00338 -0.00757
Sn2 -0.01533 -0.01007 -0.00162
Sn3 -0.00092 0.00403 -0.00582
Sn4 -0.02488 -0.00762 0.00211
Sn5 -0.00012 -0.00204 -0.00785

Zn5 moved by 0.01500 0.00000 0.00000; energy -91390.118710
O1 -0.00120 0.00005 0.00005
O2 0.00114 0.00060 0.00002
O3 0.00028 -0.00107 0.00037
O4 -0.00043 -0.00191 0.00022
F1 -0.00001 0.00047 -0.00047
F2 -0.00020 -0.00020 -0.00050
F3 -0.00016 -0.00213 0.00116
F4 0.00009 0.00104 -0.00098
F5 0.00837 -0.00042 0.00036
F6 0.00013 -0.00049 -0.00087
F7 -0.00118 0.00027 0.00204
F8 -0.00339 0.00177 -0.00169
F9 -0.00104 0.00161 -0.00252
F10 -0.00041 0.00053 -0.00101
F11 -0.00016 0.00005 -0.00061
F12 -0.00119 -0.00004 -0.00194
F13 0.00024 -0.00025 -0.00015
F14 0.00291 -0.00308 0.00307
F15 -0.00062 -0.00096 -0.00102
F16 0.00126 0.00081 -0.00203
F17 0.00056 0.00131 0.00178
F18 -0.00111 0.00027 -0.00028
F19 0.00146 -0.00043 -0.00198
F20 0.09199 0.02377 -0.00677
F21 0.00315 -0.00248 -0.00351
F22 0.00134 -0.00097 -0.00008
F23 -0.00042 0.00060 -0.00119
F24 -0.00512 -0.00037 0.00069
F25 0.00059 0.00006 0.00190
F26 0.00707 -0.00378 -0.00223
F27 0.11223 -0.02318 -0.00316
F28 -0.00058 -0.00192 -0.00371
Mg1 -0.00254 -0.00148 -0.00031
Mg2 0.00054 0.00002 0.00204
Mg3 -0.00644 0.00160 -0.00078
Mg4 -0.00134 0.00067 0.00339
Mg5 0.00148 0.00125 0.00276
Zn1 0.03855 0.00020 0.00304
Zn2 -0.00046 0.00025 0.00147
Zn3 -0.00113 -0.00396 0.00287
Zn4 0.00016 -0.00097 0.00059
Zn5 -0.26904 0.00296 -0.00168
Zn6 0.00041 0.00158 0.00017
Zn7 0.00265 -0.00070 -0.00093
Zn8 -0.00021 -0.00381 -0.00087
Sn1 0.02274 0.00935 0.01535
Sn2 -0.00039 -0.00252 0.00123
Sn3 -0.00131 0.00094 -0.00190
Sn4 0.00139 0.00064 0.00045
Sn5 -0.00068 0.00449 -0.00188

Zn5 moved by -0.01500 0.00000 0.00000; energy -91390.118678
O1 0.00033 -0.00015 -0.00014
O2 -0.00129 -0.00013 -0.00124
O3 -0.00149 -0.00315 0.00198
O4 -0.00006 0.00125 -0.00103
F1 0.00040 -0.00021 -0.00037
F2 0.00047 -0.00072 -0.00052
F3 -0.00026 0.00219 -0.00043
F4 -0.00006 0.00062 -0.00050
F5 -0.00841 0.00041 0.00048
F6 -0.00064 0.00055 -0.00035
F7 0.00131 -0.00071 -0.00276
F8 0.00297 -0.00143 0.00125
F9 0.00201 -0.00144 0.00247
F10 -0.00107 0.00044 -0.00122
F11 -0.00045 0.00008 -0.00051
F12 0.00020 -0.00033 0.00044
F13 -0.00037 -0.00046 -0.00024
F14 -0.00513 0.00326 -0.00358
F15 -0.00003 -0.00029 -0.00076
F16 0.00018 -0.00036 -0.00107
F17 0.00025 -0.00053 0.00186
F18 0.00007 -0.00071 0.00065
F19 0.00074 0.00029 -0.00027
F20 -0.08065 -0.01969 0.01082
F21 -0.00333 0.00275 0.00342
F22 0.00028 -0.00094 -0.00085
F23 0.00060 0.00024 -0.00045
F24 0.00614 0.00137 -0.00018
F25 0.00067 0.00031 0.00114
F26 -0.00762 0.00332 0.00304
F27 -0.12638 0.02686 0.00543
F28 0.00045 0.00139 0.00299
Mg1 0.00222 -0.00043 0.00038
Mg2 -0.00029 0.00025 0.00088
Mg3 0.00651 -0.00048 0.00189
Mg4 0.00080 0.00034 0.00022
Mg5 -0.00201 0.00052 0.00026
Zn1 -0.03754 -0.00008 -0.00541
Zn2 0.00024 -0.00032 0.00197
Zn3 0.00091 0.00218 -0.00142
Zn4 -0.00014 -0.00009 0.00034
Zn5 0.27329 -0.00997 -0.00104
Zn6 -0.00069 0.00084 0.00020
Zn7 -0.00254 0.00052 -0.00048
Zn8 0.00158 0.00496 -0.00122
Sn1 -0.02438 -0.00925 -0.01780
Sn2 0.00035 -0.00113 0.00221
Sn3 0.00061 0.00244 -0.00157
Sn4 -0.00104 -0.00156 -0.00101
Sn5 0.00234 -0.00282 0.00212

Zn5 moved by 0.00137 0.01494 0.00000; energy -91390.119921
O1 0.00081 -0.00561 -0.00125
O2 -0.00241 -0.00368 0.00505
O3 -0.00475 -0.01672 0.00349
O4 0.00249 -0.01049 -0.00252
F1 0.00031 -0.00207 0.00018
F2 0.00045 -0.00219 0.00124
F3 -0.00289 -0.00461 0.00175
F4 0.00002 -0.00119 0.00183
F5 -0.00002 0.01263 0.00052
F6 -0.00011 0.00040 -0.00090
F7 0.00104 0.00304 -0.00077
F8 -0.00010 -0.00094 0.00222
F9 0.00360 0.00836 -0.00102
F10 -0.00038 -0.00146 0.00007
F11 -0.00082 -0.00091 0.00239
F12 -0.00071 0.00071 -0.00341
F13 -0.00014 -0.00044 -0.00429
F14 -0.00680 0.03767 -0.02751
F15 -0.00046 -0.00107 -0.00078
F16 0.00072 0.00241 -0.00112
F17 0.00228 -0.00380 0.00311
F18 0.00136 -0.00556 0.00212
F19 0.00075 -0.00023 -0.00554
F20 0.02258 0.01092 0.00075
F21 -0.00376 0.00124 -0.00872
F22 -0.00038 -0.00363 -0.00183
F23 -0.00026 0.00169 -0.00247
F24 0.00237 0.00411 -0.00117
F25 0.00240 -0.00241 0.00133
F26 -0.00177 0.02167 0.01167
F27 -0.00550 0.00657 0.00351
F28 -0.00155 0.00287 -0.00180
Mg1 0.00000 0.00873 -0.00827
Mg2 0.00019 0.00206 -0.00160
Mg3 0.00046 -0.01560 0.01216
Mg4 -0.00140 -0.00183 0.00956
Mg5 0.00022 -0.00009 0.00427
Zn1 0.00350 -0.01156 -0.00792
Zn2 -0.00038 0.00334 0.00005
Zn3 -0.00822 0.00168 -0.01261
Zn4 -0.00046 0.00210 0.00232
Zn5 -0.01895 -0.10503 0.02493
Zn6 -0.00029 0.00651 -0.00085
Zn7 0.00108 0.00674 -0.00236
Zn8 -0.00455 0.02371 -0.00229
Sn1 0.00973 -0.00321 0.01241
Sn2 0.00084 -0.00193 -0.00169
Sn3 -0.00342 0.01760 -0.00032
Sn4 0.00224 0.00303 0.00212
Sn5 0.01096 0.01649 -0.00609

Zn5 moved by -0.00137 -0.01494 0.00000; energy -91390.119897
O1 -0.00172 0.00551 0.00118
O2 0.00227 0.00414 -0.00629
O3 0.00361 0.01245 -0.00116
O4 -0.00293 0.00975 0.00163
F1 0.00008 0.00235 -0.00102
F2 -0.00017 0.00126 -0.00228
F3 0.00240 0.00468 -0.00100
F4 0.00002 0.00285 -0.00332
F5 -0.00007 -0.01249 -0.00008
F6 -0.00040 -0.00032 -0.00033
F7 -0.00097 -0.00352 -0.00002
F8 -0.00032 0.00140 -0.00274
F9 -0.00264 -0.00826 0.00103
F10 -0.00110 0.00243 -0.00230
F11 0.00019 0.00104 -0.00351
F12 -0.00026 -0.00109 0.00194
F13 0.00000 -0.00028 0.00393
F14 0.00509 -0.04114 0.03080
F15 -0.00018 -0.00015 -0.00103
F16 0.00071 -0.00197 -0.00198
F17 -0.00143 0.00458 0.00056
F18 -0.00243 0.00513 -0.00178
F19 0.00139 0.00008 0.00337
F20 -0.02066 -0.00987 0.00398
F21 0.00347 -0.00093 0.00867
F22 0.00195 0.00172 0.00087
F23 0.00046 -0.00088 0.00085
F24 -0.00133 -0.00335 0.00163
F25 -0.00106 0.00280 0.00172
F26 0.00172 -0.02453 -0.01296
F27 0.00528 -0.00588 -0.00120
F28 0.00148 -0.00346 0.00101
Mg1 -0.00031 -0.01060 0.00825
Mg2 0.00006 -0.00182 0.00458
Mg3 -0.00036 0.01679 -0.01118
Mg4 0.00087 0.00285 -0.00594
Mg5 -0.00075 0.00188 -0.00124
Zn1 -0.00241 0.01177 0.00609
Zn2 0.00018 -0.00341 0.00343
Zn3 0.00811 -0.00344 0.01415
Zn4 0.00050 -0.00316 -0.00141
Zn5 0.01757 0.11063 -0.02955
Zn6 -0.00002 -0.00413 0.00124
Zn7 -0.00096 -0.00701 0.00093
Zn8 0.00611 -0.02287 0.00018
Sn1 -0.01136 0.00302 -0.01542
Sn2 -0.00090 -0.00169 0.00513
Sn3 0.00264 -0.01420 -0.00317
Sn4 -0.00197 -0.00383 -0.00268
Sn5 -0.00946 -0.01483 0.00641

Zn5 moved by 0.00007 0.00493 0.01417; energy -91390.120081
O1 0.00026 -0.00388 0.00013
O2 0.00187 0.00138 -0.00345
O3 -0.00368 -0.00833 0.00692
O4 -0.00009 -0.00025 -0.00238
F1 0.00048 0.00047 -0.00198
F2 -0.00001 0.00064 -0.00231
F3 0.00049 0.00241 0.00382
F4 -0.00057 0.00361 -0.00442
F5 0.00041 0.00429 0.01139
F6 -0.00019 -0.00090 -0.00637
F7 0.00489 -0.00076 -0.00461
F8 -0.00110 0.00153 0.00102
F9 -0.00213 0.00226 -0.00172
F10 -0.00195 0.00121 -0.00369
F11 0.00093 0.00150 -0.00485
F12 0.00069 -0.00118 -0.00574
F13 0.00011 -0.00358 -0.00614
F14 0.00207 -0.01106 0.02051
F15 -0.00035 -0.00054 -0.00417
F16 0.00144 0.00184 -0.00650
F17 0.00055 0.00154 0.00544
F18 -0.00052 0.00136 0.00288
F19 -0.00177 -0.00201 -0.00733
F20 0.00091 0.00475 0.01351
F21 -0.01195 -0.00898 -0.01037
F22 0.00055 -0.00236 -0.00188
F23 0.00016 -0.00035 -0.00311
F24 0.00272 -0.00012 0.00190
F25 0.00228 -0.00102 0.00427
F26 -0.00091 0.00918 0.02590
F27 -0.00310 0.00468 0.01191
F28 -0.00522 -0.00255 -0.00463
Mg1 -0.00160 -0.01538 0.00458
Mg2 -0.00030 -0.00171 0.00524
Mg3 -0.00113 0.00866 0.03418
Mg4 -0.00198 0.00360 0.01898
Mg5 0.00012 0.00365 0.01057
Zn1 0.00173 -0.00439 -0.01014
Zn2 0.00023 -0.00069 0.00735
Zn3 0.00267 -0.00842 0.00728
Zn4 -0.00001 0.00223 0.00494
Zn5 0.00055 -0.00875 -0.08571
Zn6 -0.00014 0.00183 0.00163
Zn7 -0.00028 0.00035 -0.00406
Zn8 -0.00235 0.01558 -0.01584
Sn1 0.02026 0.00407 -0.00167
Sn2 -0.00125 -0.00445 0.00756
Sn3 -0.00211 0.00993 -0.00666
Sn4 0.00142 0.00449 -0.00075
Sn5 -0.00314 -0.00532 -0.00145

Zn5 moved by -0.00007 -0.00493 -0.01417; energy -91390.120112
O1 -0.00115 0.00380 -0.00023
O2 -0.00199 -0.00091 0.00228
O3 0.00250 0.00407 -0.00461
O4 -0.00037 -0.00048 0.00157
F1 -0.00010 -0.00019 0.00113
F2 0.00028 -0.00157 0.00130
F3 -0.00096 -0.00232 -0.00311
F4 0.00062 -0.00196 0.00294
F5 -0.00052 -0.00357 -0.01210
F6 -0.00032 0.00095 0.00518
F7 -0.00488 0.00029 0.00385
F8 0.00068 -0.00110 -0.00156
F9 0.00306 -0.00208 0.00174
F10 0.00048 -0.00024 0.00146
F11 -0.00157 -0.00139 0.00374
F12 -0.00163 0.00081 0.00423
F13 -0.00025 0.00291 0.00576
F14 -0.00416 0.01010 -0.02050
F15 -0.00030 -0.00071 0.00239
F16 0.00001 -0.00132 0.00336
F17 0.00030 -0.00076 -0.00179
F18 -0.00054 -0.00182 -0.00251
F19 0.00385 0.00185 0.00513
F20 0.00007 -0.00349 -0.00872
F21 0.01152 0.00930 0.01060
F22 0.00104 0.00045 0.00096
F23 0.00002 0.00120 0.00146
F24 -0.00168 0.00090 -0.00149
F25 -0.00097 0.00140 -0.00122
F26 0.00083 -0.01248 -0.02710
F27 0.00273 -0.00389 -0.00961
F28 0.00522 0.00200 0.00387
Mg1 0.00131 0.01361 -0.00452
Mg2 0.00054 0.00198 -0.00227
Mg3 0.00125 -0.00768 -0.03379
Mg4 0.00142 -0.00255 -0.01514
Mg5 -0.00065 -0.00187 -0.00755
Zn1 -0.00067 0.00463 0.00844
Zn2 -0.00044 0.00066 -0.00394
Zn3 -0.00282 0.00659 -0.00586
Zn4 0.00005 -0.00332 -0.00398
Zn5 -0.00050 0.01102 0.08552
Zn6 -0.00014 0.00059 -0.00128
Zn7 0.00038 -0.00062 0.00267
Zn8 0.00384 -0.01457 0.01386
Sn1 -0.02153 -0.00420 -0.00150
Sn2 0.00117 0.00077 -0.00413
Sn3 0.00136 -0.00652 0.00315
Sn4 -0.00114 -0.00532 0.00026
Sn5 0.00472 0.00709 0.00166

Zn6 moved by 0.01500 0.00000 0.00000; energy -91390.118397
O1 0.00010 -0.00099 -0.00094
O2 -0.00877 0.00062 -0.00153
O3 -0.00750 -0.00427 0.00507
O4 0.13460 0.00492 0.00069
F1 0.00044 0.00010 0.00005
F2 0.00590 0.00011 0.00131
F3 -0.00113 0.00018 0.00192
F4 -0.00060 -0.00017 -0.00206
F5 -0.00024 0.00025 0.00068
F6 -0.00351 0.00036 -0.00011
F7 0.00042 -0.00013 -0.00016
F8 0.00002 0.00050 -0.00006
F9 0.00106 -0.00108 0.00020
F10 -0.00120 0.00045 -0.00113
F11 -0.00101 0.00105 0.00213
F12 -0.00019 0.00088 -0.00092
F13 -0.00025 -0.00048 0.00005
F14 -0.00512 -0.00014 -0.00020
F15 0.00659 -0.00086 -0.00107
F16 0.00016 -0.00013 -0.00139
F17 0.00052 0.00015 0.00228
F18 0.00405 -0.00278 0.00208
F19 0.00178 -0.00233 -0.00069
F20 0.00010 0.00054 0.00159
F21 -0.00049 -0.00009 -0.00124
F22 0.10221 0.03503 -0.00671
F23 0.00057 0.00026 -0.00030
F24 0.00134 0.00041 0.00043
F25 0.00509 0.00017 0.00059
F26 -0.00058 -0.00025 0.00030
F27 -0.00007 -0.00004 0.00083
F28 -0.00013 -0.00023 -0.00038
Mg1 0.00096 -0.00153 -0.00103
Mg2 -0.00498 0.00091 0.00019
Mg3 0.00046 0.00057 -0.00005
Mg4 0.00251 0.00160 0.00135
Mg5 -0.00275 0.00018 0.00080
Zn1 0.00016 -0.00005 -0.00099
Zn2 0.03207 -0.00539 -0.00127
Zn3 0.00257 -0.01060 -0.00250
Zn4 0.00018 -0.00032 0.00020
Zn5 0.00108 -0.00044 -0.00166
Zn6 -0.31113 -0.03805 0.02117
Zn7 -0.00078 0.00048 -0.00228
Zn8 0.00553 -0.00056 0.00593
Sn1 -0.00242 0.00563 0.00173
Sn2 0.00087 -0.00091 0.00233
Sn3 0.02789 -0.00755 -0.01477
Sn4 -0.00095 0.00000 -0.00110
Sn5 0.01449 0.02407 -0.00936

Zn6 moved by -0.01500 0.00000 0.00000; energy -91390.118414
O1 -0.00100 0.00091 0.00084
O2 0.00867 -0.00022 0.00029
O3 0.00630 0.00004 -0.00270
O4 -0.12171 -0.00458 -0.00205
F1 -0.00006 0.00018 -0.00087
F2 -0.00564 -0.00110 -0.00242
F3 0.00064 -0.00012 -0.00120
F4 0.00068 0.00181 0.00056
F5 0.00017 -0.00028 0.00020
F6 0.00300 -0.00026 -0.00113
F7 -0.00036 -0.00033 -0.00059
F8 -0.00044 -0.00011 -0.00040
F9 -0.00010 0.00122 -0.00021
F10 -0.00028 0.00051 -0.00110
F11 0.00034 -0.00094 -0.00326
F12 -0.00077 -0.00126 -0.00057
F13 0.00012 -0.00022 -0.00043
F14 0.00295 -0.00010 0.00008
F15 -0.00727 -0.00039 -0.00070
F16 0.00127 0.00058 -0.00172
F17 0.00035 0.00062 0.00137
F18 -0.00510 0.00262 -0.00192
F19 0.00035 0.00220 -0.00153
F20 0.00133 0.00079 0.00310
F21 0.00015 0.00027 0.00102
F22 -0.11163 -0.04101 0.00661
F23 -0.00038 0.00057 -0.00134
F24 -0.00029 0.00045 0.00004
F25 -0.00379 0.00018 0.00234
F26 0.00011 -0.00034 0.00035
F27 -0.00113 0.00098 0.00154
F28 0.00007 -0.00032 -0.00037
Mg1 -0.00127 -0.00028 0.00108
Mg2 0.00523 -0.00070 0.00261
Mg3 -0.00037 0.00048 0.00099
Mg4 -0.00306 -0.00061 0.00231
Mg5 0.00223 0.00168 0.00219
Zn1 0.00089 0.00018 -0.00107
Zn2 -0.03234 0.00538 0.00489
Zn3 -0.00255 0.00876 0.00403
Zn4 -0.00013 -0.00075 0.00074
Zn5 -0.00002 -0.00006 -0.00178
Zn6 0.30817 0.04322 -0.02037
Zn7 0.00091 -0.00069 0.00094
Zn8 -0.00400 0.00162 -0.00799
Sn1 0.00080 -0.00569 -0.00456
Sn2 -0.00098 -0.00270 0.00114
Sn3 -0.02848 0.01079 0.01101
Sn4 0.00123 -0.00085 0.00056
Sn5 -0.01289 -0.02209 0.00946

Zn6 moved by 0.00137 0.01494 0.00000; energy -91390.120004
O1 -0.00202 0.00269 0.00173
O2 0.00525 0.00407 -0.00406
O3 0.00171 0.00800 0.00230
O4 0.02772 0.01534 -0.00075
F1 0.00020 -0.00036 -0.00455
F2 -0.00076 0.01405 0.00701
F3 -0.00081 0.00065 -0.00145
F4 -0.00126 0.00306 -0.00298
F5 -0.00007 -0.00002 0.00016
F6 -0.00063 0.00031 0.00129
F7 -0.00055 -0.00089 0.00166
F8 -0.00019 0.00117 -0.00092
F9 -0.00337 -0.01375 0.00374
F10 -0.00151 0.00124 -0.00291
F11 0.00025 0.00306 -0.00131
F12 0.00133 -0.00414 0.00107
F13 0.00008 -0.00239 0.00072
F14 -0.00124 -0.00575 0.00202
F15 0.00019 0.01104 0.00137
F16 0.00024 -0.00320 -0.00188
F17 0.00152 0.00116 -0.00110
F18 -0.00464 0.01395 -0.00320
F19 -0.00050 -0.00320 0.00003
F20 -0.00197 -0.00237 -0.00141
F21 -0.00303 -0.00194 -0.00052
F22 0.03342 0.01932 -0.00129
F23 0.00042 -0.00189 0.00047
F24 0.00018 -0.00180 0.00243
F25 0.00331 0.00576 -0.00163
F26 0.00017 -0.00229 0.00201
F27 0.00137 -0.00194 -0.00018
F28 0.00031 -0.00156 0.00165
Mg1 -0.00005 -0.00222 0.00263
Mg2 0.00042 -0.01341 0.01341
Mg3 0.00007 0.00201 -0.00208
Mg4 0.00037 0.00570 -0.00026
Mg5 -0.00053 0.00863 -0.00653
Zn1 0.00020 0.00246 -0.00180
Zn2 0.00562 -0.01192 -0.00227
Zn3 -0.01247 0.02319 0.00214
Zn4 -0.00025 0.00214 0.00090
Zn5 0.00094 0.00503 -0.00291
Zn6 -0.06745 -0.09220 0.00255
Zn7 0.00173 -0.00285 0.00778
Zn8 -0.00631 -0.00009 -0.01403
Sn1 0.00457 0.01813 0.00016
Sn2 0.00315 0.00253 0.00550
Sn3 -0.00549 -0.00683 0.00370
Sn4 0.00043 -0.00032 -0.00249
Sn5 0.01988 0.00264 -0.00590

Zn6 moved by -0.00137 -0.01494 0.00000; energy -91390.119981
O1 0.00112 -0.00276 -0.00182
O2 -0.00532 -0.00346 0.00279
O3 -0.00289 -0.01206 0.00001
O4 -0.02855 -0.01666 -0.00006
F1 0.00018 0.00063 0.00369
F2 0.00088 -0.01331 -0.00667
F3 0.00037 -0.00059 0.00215
F4 0.00130 -0.00137 0.00151
F5 0.00000 -0.00003 0.00074
F6 0.00012 -0.00031 -0.00244
F7 0.00062 0.00042 -0.00240
F8 -0.00023 -0.00080 0.00046
F9 0.00433 0.01393 -0.00377
F10 0.00002 -0.00027 0.00066
F11 -0.00088 -0.00291 0.00022
F12 -0.00233 0.00376 -0.00259
F13 -0.00021 0.00168 -0.00110
F14 -0.00091 0.00551 -0.00213
F15 -0.00080 -0.01236 -0.00296
F16 0.00122 0.00365 -0.00125
F17 -0.00069 -0.00038 0.00469
F18 0.00281 -0.01300 0.00246
F19 0.00268 0.00303 -0.00228
F20 0.00346 0.00373 0.00618
F21 0.00278 0.00210 0.00029
F22 -0.03322 -0.02102 0.00047
F23 -0.00024 0.00272 -0.00213
F24 0.00086 0.00268 -0.00194
F25 -0.00198 -0.00545 0.00442
F26 -0.00064 0.00172 -0.00135
F27 -0.00261 0.00288 0.00258
F28 -0.00039 0.00101 -0.00239
Mg1 -0.00025 0.00040 -0.00258
Mg2 -0.00018 0.01354 -0.01046
Mg3 0.00002 -0.00093 0.00298
Mg4 -0.00092 -0.00462 0.00393
Mg5 0.00002 -0.00679 0.00961
Zn1 0.00087 -0.00234 -0.00031
Zn2 -0.00581 0.01172 0.00550
Zn3 0.01212 -0.02474 -0.00060
Zn4 0.00028 -0.00321 0.00006
Zn5 0.00011 -0.00551 -0.00055
Zn6 0.06970 0.09192 -0.00257
Zn7 -0.00160 0.00262 -0.00911
Zn8 0.00773 0.00109 0.01189
Sn1 -0.00635 -0.01825 -0.00297
Sn2 -0.00319 -0.00618 -0.00202
Sn3 0.00471 0.01031 -0.00694
Sn4 -0.00012 -0.00056 0.00196
Sn5 -0.01810 -0.00116 0.00610

Zn6 moved by 0.00007 0.00493 0.01417; energy -91390.120133
O1 -0.00046 0.00292 -0.00604
O2 0.00665 0.00056 0.00480
O3 -0.00462 0.00348 0.00237
O4 -0.00041 0.00613 0.01551
F1 0.00045 -0.00347 -0.00658
F2 0.00159 0.00180 0.01831
F3 -0.00239 -0.00137 -0.00377
F4 -0.00428 -0.00243 -0.00344
F5 0.00002 -0.00017 -0.00236
F6 -0.00142 0.00084 0.00087
F7 0.00147 0.00113 -0.00425
F8 -0.00020 -0.00201 -0.00594
F9 -0.00194 -0.00735 0.00379
F10 -0.00124 -0.00035 -0.00343
F11 0.00457 -0.00106 -0.00434
F12 -0.00100 0.00204 0.00197
F13 -0.00030 0.00063 -0.00134
F14 -0.00215 0.00047 0.00098
F15 -0.00034 0.00408 0.00739
F16 0.00008 -0.00110 -0.00120
F17 0.00401 -0.00039 -0.00349
F18 0.00035 0.00369 0.01164
F19 0.00163 0.00307 0.00386
F20 0.00017 -0.00027 0.00029
F21 -0.00161 -0.00097 0.00181
F22 0.00550 0.00414 0.01038
F23 -0.00028 0.00180 -0.00339
F24 0.00120 0.00130 -0.00019
F25 0.00954 -0.00071 0.00156
F26 -0.00056 0.00117 -0.00118
F27 -0.00017 -0.00056 -0.00041
F28 -0.00105 0.00186 -0.00411
Mg1 -0.00051 0.00185 0.00774
Mg2 -0.00033 0.01075 0.03215
Mg3 -0.00008 -0.00135 0.00384
Mg4 0.00044 -0.00014 -0.00100
Mg5 -0.00168 -0.01439 0.00644
Zn1 0.00063 0.00033 0.00460
Zn2 -0.00076 -0.00183 -0.00690
Zn3 -0.00844 0.01006 -0.01521
Zn4 0.00044 0.00104 0.00500
Zn5 0.00064 0.00050 -0.00029
Zn6 0.00445 -0.02790 -0.07500
Zn7 0.00328 0.00256 0.01991
Zn8 0.00462 -0.00413 0.00469
Sn1 0.00343 0.00884 -0.00901
Sn2 0.00404 0.00308 0.00175
Sn3 -0.02231 0.00049 -0.00371
Sn4 -0.00096 -0.00454 0.00458
Sn5 0.00024 -0.00414 -0.00966

Zn6 moved by -0.00007 -0.00493 -0.01417; energy -91390.120123
O1 -0.00043 -0.00309 0.00599
O2 -0.00672 0.00003 -0.00595
O3 0.00345 -0.00769 -0.00014
O4 -0.00066 -0.00681 -0.01644
F1 -0.00007 0.00370 0.00574
F2 -0.00136 -0.00096 -0.01801
F3 0.00199 0.00145 0.00449
F4 0.00425 0.00405 0.00197
F5 -0.00008 0.00015 0.00323
F6 0.00089 -0.00080 -0.00200
F7 -0.00138 -0.00157 0.00348
F8 -0.00022 0.00242 0.00545
F9 0.00290 0.00752 -0.00380
F10 -0.00022 0.00130 0.00121
F11 -0.00513 0.00119 0.00323
F12 0.00001 -0.00242 -0.00346
F13 0.00017 -0.00135 0.00098
F14 0.00004 -0.00067 -0.00112
F15 -0.00019 -0.00582 -0.00769
F16 0.00136 0.00156 -0.00190
F17 -0.00324 0.00116 0.00712
F18 -0.00146 -0.00394 -0.01135
F19 0.00055 -0.00324 -0.00608
F20 0.00129 0.00160 0.00440
F21 0.00132 0.00114 -0.00205
F22 -0.00341 -0.00588 -0.01128
F23 0.00046 -0.00097 0.00175
F24 -0.00015 -0.00043 0.00063
F25 -0.00808 0.00036 -0.00033
F26 0.00009 -0.00175 0.00181
F27 -0.00106 0.00151 0.00276
F28 0.00096 -0.00239 0.00334
Mg1 0.00021 -0.00367 -0.00769
Mg2 0.00057 -0.01035 -0.02872
Mg3 0.00017 0.00240 -0.00293
Mg4 -0.00098 0.00121 0.00462
Mg5 0.00114 0.01608 -0.00342
Zn1 0.00042 -0.00024 -0.00662
Zn2 0.00060 0.00164 0.01000
Zn3 0.00824 -0.01186 0.01655
Zn4 -0.00042 -0.00209 -0.00409
Zn5 0.00042 -0.00101 -0.00310
Zn6 -0.00516 0.02952 0.07415
Zn7 -0.00321 -0.00280 -0.02154
Zn8 -0.00318 0.00523 -0.00667
Sn1 -0.00516 -0.00890 0.00628
Sn2 -0.00406 -0.00669 0.00163
Sn3 0.02200 0.00300 0.00059
Sn4 0.00130 0.00372 -0.00510
Sn5 0.00116 0.00552 0.01003

Zn7 moved by 0.01500 0.00000 0.00000; energy -91390.118931
O1 0.01255 -0.00602 0.00006
O2 -0.00056 0.00003 -0.00100
O3 -0.00396 -0.00320 0.00189
O4 -0.00102 -0.00039 -0.00005
F1 0.00740 -0.00036 -0.00132
F2 0.00042 -0.00089 -0.00080
F3 0.10094 0.03400 -0.00628
F4 -0.00121 0.00131 0.00272
F5 -0.00377 -0.00099 -0.00005
F6 -0.00052 0.00005 -0.00082
F7 0.00074 -0.00014 -0.00026
F8 0.00813 -0.00016 -0.00093
F9 0.00050 0.00005 -0.00001
F10 -0.00621 0.00138 -0.00401
F11 -0.00125 -0.00163 -0.00422
F12 -0.00043 -0.00014 -0.00060
F13 -0.00069 0.00028 -0.00035
F14 -0.00141 -0.00032 0.00008
F15 -0.00001 -0.00053 -0.00100
F16 0.00039 0.00026 -0.00199
F17 0.07071 -0.00576 -0.01034
F18 -0.00009 -0.00081 0.00110
F19 0.00098 0.00003 -0.00094
F20 0.00130 -0.00128 0.00362
F21 -0.00008 0.00077 -0.00019
F22 0.00049 -0.00150 -0.00179
F23 0.00248 0.00139 -0.00036
F24 0.00344 -0.00042 -0.00121
F25 0.00682 0.00151 0.01184
F26 -0.00098 -0.00019 0.00011
F27 -0.00088 0.00155 0.00071
F28 -0.00031 -0.00100 0.00002
Mg1 0.03223 -0.00224 0.00448
Mg2 -0.00604 0.00104 0.00119
Mg3 0.00088 0.00088 0.00070
Mg4 -0.00015 0.00018 0.00211
Mg5 -0.00071 0.00065 0.00123
Zn1 -0.00245 0.00004 -0.00003
Zn2 0.00128 0.00013 0.00277
Zn3 0.00001 -0.00068 0.00090
Zn4 -0.00027 -0.00801 0.00852
Zn5 0.00312 0.00052 -0.00234
Zn6 -0.00098 0.00294 0.00297
Zn7 -0.23913 -0.02609 -0.00603
Zn8 0.00353 -0.00623 -0.00447
Sn1 -0.00204 -0.00020 -0.00351
Sn2 0.00199 -0.00056 0.00140
Sn3 0.02015 0.00101 0.00828
Sn4 -0.00637 0.01810 -0.00226
Sn5 0.00100 0.00167 0.00045

Zn7 moved by -0.01500 0.00000 0.00000; energy -91390.118917
O1 -0.01325 0.00576 -0.00012
O2 0.00045 0.00045 -0.00023
O3 0.00278 -0.00105 0.00042
O4 0.00063 -0.00034 -0.00078
F1 -0.00702 0.00066 0.00048
F2 -0.00014 -0.00004 -0.00024
F3 -0.11243 -0.03779 0.00769
F4 0.00129 0.00035 -0.00414
F5 0.00371 0.00102 0.00093
F6 0.00001 0.00002 -0.00039
F7 -0.00068 -0.00032 -0.00051
F8 -0.00858 0.00047 0.00044
F9 0.00045 0.00007 0.00001
F10 0.00473 -0.00049 0.00188
F11 0.00058 0.00176 0.00315
F12 -0.00053 -0.00024 -0.00090
F13 0.00054 -0.00097 -0.00003
F14 -0.00072 0.00008 -0.00021
F15 -0.00064 -0.00071 -0.00081
F16 0.00104 0.00019 -0.00113
F17 -0.06158 0.00615 0.01283
F18 -0.00098 0.00041 -0.00071
F19 0.00117 -0.00017 -0.00127
F20 0.00011 0.00262 0.00108
F21 -0.00026 -0.00058 -0.00004
F22 0.00107 -0.00042 0.00086
F23 -0.00224 -0.00053 -0.00128
F24 -0.00235 0.00127 0.00165
F25 -0.00564 -0.00108 -0.00855
F26 0.00049 -0.00037 0.00054
F27 -0.00030 -0.00061 0.00167
F28 0.00025 0.00043 -0.00078
Mg1 -0.03256 0.00025 -0.00464
Mg2 0.00627 -0.00071 0.00191
Mg3 -0.00077 0.00016 0.00021
Mg4 -0.00039 0.00084 0.00155
Mg5 0.00018 0.00113 0.00180
Zn1 0.00351 0.00019 -0.00207
Zn2 -0.00149 -0.00020 0.00065
Zn3 -0.00011 -0.00112 0.00062
Zn4 0.00048 0.00690 -0.00754
Zn5 -0.00207 -0.00105 -0.00107
Zn6 0.00070 -0.00056 -0.00269
Zn7 0.24188 0.03017 0.00463
Zn8 -0.00197 0.00728 0.00236
Sn1 0.00040 0.00016 0.00069
Sn2 -0.00210 -0.00305 0.00199
Sn3 -0.02090 0.00246 -0.01144
Sn4 0.00642 -0.01881 0.00171
Sn5 0.00050 -0.00001 -0.00018

Zn7 moved by 0.00137 0.01494 0.00000; energy -91390.119680
O1 -0.01417 0.05825 -0.00276
O2 -0.00115 0.00267 -0.00224
O3 0.00287 0.00173 -0.00443
O4 -0.00076 0.00292 -0.00077
F1 -0.00079 0.01425 -0.00168
F2 -0.00009 0.00124 -0.00182
F3 0.03729 0.01792 -0.00140
F4 0.00171 0.00462 -0.00448
F5 0.00030 -0.00379 0.00064
F6 -0.00041 -0.00154 -0.00107
F7 -0.00223 -0.00583 -0.00246
F8 -0.00118 0.00645 0.00036
F9 -0.00004 -0.00313 0.00110
F10 0.00161 0.00577 -0.00065
F11 -0.00316 0.00063 -0.00588
F12 -0.00006 -0.00127 0.00081
F13 0.00125 -0.00485 0.00319
F14 -0.00095 -0.00272 0.00023
F15 -0.00016 -0.00154 -0.00411
F16 0.00118 0.00019 -0.00001
F17 0.00651 0.00734 0.00189
F18 -0.00143 -0.00082 -0.00573
F19 0.00022 -0.00088 0.00164
F20 -0.00162 -0.00248 0.00677
F21 -0.00089 -0.00004 0.00110
F22 0.00116 0.00012 -0.00116
F23 -0.00194 -0.00375 0.00484
F24 -0.00007 -0.00976 -0.00158
F25 0.00160 0.00796 0.00964
F26 0.00132 -0.00856 0.00021
F27 0.00232 -0.00334 0.00471
F28 0.00149 -0.00739 -0.00109
Mg1 0.00565 -0.00633 0.00711
Mg2 0.00005 -0.00691 0.02219
Mg3 0.00046 0.00855 0.00045
Mg4 -0.00018 0.00274 -0.00099
Mg5 -0.00044 0.00704 0.00106
Zn1 0.00147 0.02770 -0.00708
Zn2 0.00044 -0.00083 0.00557
Zn3 0.00009 0.00053 0.00168
Zn4 -0.00903 0.00223 -0.02037
Zn5 0.00016 0.00675 -0.00366
Zn6 0.00037 -0.00145 0.00419
Zn7 -0.04840 -0.13642 -0.00203
Zn8 -0.01078 0.01234 0.01146
Sn1 0.00052 0.00255 -0.00973
Sn2 0.00031 -0.00554 0.00074
Sn3 0.00413 -0.00871 -0.00345
Sn4 0.02422 0.02392 -0.00478
Sn5 0.00114 0.00151 0.00380

Zn7 moved by -0.00137 -0.01494 0.00000; energy -91390.119706
O1 0.01177 -0.05171 0.00198
O2 0.00104 -0.00218 0.00100
O3 -0.00403 -0.00585 0.00673
O4 0.00029 -0.00354 0.00000
F1 0.00114 -0.01399 0.00079
F2 0.00036 -0.00217 0.00079
F3 -0.03874 -0.01748 0.00217
F4 -0.00169 -0.00302 0.00300
F5 -0.00038 0.00371 0.00024
F6 -0.00010 0.00160 -0.00011
F7 0.00233 0.00541 0.00173
F8 0.00106 -0.00816 -0.00184
F9 0.00099 0.00326 -0.00111
F10 -0.00309 -0.00476 -0.00161
F11 0.00256 -0.00054 0.00480
F12 -0.00092 0.00090 -0.00229
F13 -0.00139 0.00416 -0.00355
F14 -0.00117 0.00251 -0.00038
F15 -0.00049 0.00030 0.00237
F16 0.00026 0.00028 -0.00311
F17 -0.00621 -0.00680 0.00183
F18 0.00036 0.00041 0.00605
F19 0.00194 0.00074 -0.00385
F20 0.00311 0.00383 -0.00216
F21 0.00058 0.00019 -0.00133
F22 0.00044 -0.00201 0.00027
F23 0.00214 0.00459 -0.00648
F24 0.00112 0.01068 0.00205
F25 -0.00038 -0.00780 -0.00686
F26 -0.00181 0.00799 0.00042
F27 -0.00358 0.00431 -0.00241
F28 -0.00158 0.00685 0.00036
Mg1 -0.00598 0.00469 -0.00694
Mg2 0.00019 0.00735 -0.01944
Mg3 -0.00036 -0.00749 0.00046
Mg4 -0.00037 -0.00172 0.00462
Mg5 -0.00009 -0.00528 0.00191
Zn1 -0.00043 -0.02789 0.00509
Zn2 -0.00066 0.00077 -0.00219
Zn3 -0.00020 -0.00233 -0.00014
Zn4 0.00899 -0.00336 0.02112
Zn5 0.00090 -0.00725 0.00026
Zn6 -0.00064 0.00381 -0.00392
Zn7 0.05131 0.13135 0.00300
Zn8 0.01214 -0.01122 -0.01347
Sn1 -0.00220 -0.00257 0.00697
Sn2 -0.00039 0.00189 0.00273
Sn3 -0.00496 0.01199 -0.00020
Sn4 -0.02361 -0.02451 0.00417
Sn5 0.00039 0.00010 -0.00352

Zn7 moved by 0.00007 0.00493 0.01417; energy -91390.119856
O1 -0.00389 0.01372 0.01454
O2 -0.00087 -0.00215 -0.00623
O3 0.00178 -0.00744 0.00212
O4 -0.00541 -0.00471 -0.00694
F1 -0.00272 0.01240 0.00595
F2 0.00005 -0.00211 -0.00765
F3 0.00603 0.00441 0.00886
F4 0.00420 0.00113 -0.00604
F5 0.00079 -0.00177 0.00292
F6 -0.00032 -0.00064 -0.00296
F7 -0.00186 -0.00344 -0.00191
F8 -0.00190 0.00122 0.01247
F9 0.00180 0.00434 -0.00224
F10 -0.00500 0.00282 -0.00205
F11 -0.00474 -0.00266 -0.00562
F12 -0.00106 0.00047 -0.00260
F13 0.00008 -0.00063 0.00046
F14 -0.00112 -0.00119 -0.00012
F15 -0.00027 -0.00227 -0.00610
F16 0.00117 0.00134 -0.00415
F17 -0.00572 0.00454 0.01313
F18 0.00026 -0.00478 -0.00232
F19 0.00182 -0.00048 -0.00420
F20 -0.00026 0.00125 0.00714
F21 0.00102 0.00146 -0.00090
F22 0.00267 -0.00206 -0.00540
F23 0.00160 0.00089 0.00245
F24 -0.00032 -0.00085 0.00104
F25 0.00224 0.00478 0.04362
F26 0.00018 -0.00285 0.00183
F27 0.00084 0.00069 0.00573
F28 0.00129 -0.00360 -0.00120
Mg1 0.00143 -0.00072 -0.00311
Mg2 -0.00061 0.01440 0.02819
Mg3 0.00032 0.00349 0.00021
Mg4 -0.00066 -0.00088 0.00448
Mg5 -0.00020 0.00300 0.00487
Zn1 0.00168 0.01457 -0.01074
Zn2 0.00066 0.00290 0.01130
Zn3 -0.00069 -0.00022 0.00646
Zn4 0.00750 -0.02134 -0.00425
Zn5 0.00013 0.00051 -0.00519
Zn6 -0.00146 0.00844 0.01941
Zn7 -0.01660 -0.04513 -0.10681
Zn8 -0.00350 0.00982 -0.00263
Sn1 -0.00423 -0.00781 0.00158
Sn2 -0.00314 -0.00426 0.00976
Sn3 0.02036 0.00204 -0.00056
Sn4 0.00433 0.00326 -0.01013
Sn5 0.00228 0.00610 0.00355

Zn7 moved by -0.00007 -0.00493 -0.01417; energy -91390.119889
O1 0.00300 -0.01379 -0.01489
O2 0.00078 0.00262 0.00501
O3 -0.00297 0.00325 0.00028
O4 0.00489 0.00406 0.00616
F1 0.00311 -0.01194 -0.00850
F2 0.00021 0.00118 0.00668
F3 -0.00566 -0.00405 -0.00815
F4 -0.00422 0.00052 0.00457
F5 -0.00087 0.00169 -0.00207
F6 -0.00019 0.00073 0.00174
F7 0.00194 0.00300 0.00113
F8 0.00164 -0.00218 -0.01360
F9 -0.00084 -0.00419 0.00223
F10 0.00356 -0.00184 -0.00027
F11 0.00418 0.00281 0.00452
F12 0.00009 -0.00084 0.00110
F13 -0.00022 -0.00006 -0.00086
F14 -0.00101 0.00094 0.00001
F15 -0.00039 0.00106 0.00432
F16 0.00027 -0.00090 0.00104
F17 0.00630 -0.00369 -0.00935
F18 -0.00130 0.00430 0.00270
F19 0.00034 0.00034 0.00197
F20 0.00171 0.00007 -0.00241
F21 -0.00132 -0.00129 0.00069
F22 -0.00104 0.00017 0.00446
F23 -0.00142 -0.00007 -0.00414
F24 0.00137 0.00177 -0.00054
F25 0.00055 -0.00404 -0.03523
F26 -0.00066 0.00229 -0.00117
F27 -0.00206 0.00024 -0.00335
F28 -0.00137 0.00308 0.00042
Mg1 -0.00174 -0.00099 0.00344
Mg2 0.00087 -0.01446 -0.02564
Mg3 -0.00022 -0.00244 0.00076
Mg4 0.00012 0.00191 -0.00083
Mg5 -0.00033 -0.00125 -0.00182
Zn1 -0.00063 -0.01450 0.00874
Zn2 -0.00089 -0.00298 -0.00788
Zn3 0.00055 -0.00154 -0.00496
Zn4 -0.00756 0.02045 0.00537
Zn5 0.00093 -0.00099 0.00172
Zn6 0.00119 -0.00602 -0.01893
Zn7 0.01436 0.04551 0.10271
Zn8 0.00494 -0.00876 0.00040
Sn1 0.00253 0.00772 -0.00444
Sn2 0.00312 0.00066 -0.00631
Sn3 -0.02084 0.00126 -0.00309
Sn4 -0.00412 -0.00431 0.00961
Sn5 -0.00073 -0.00443 -0.00333

Zn8 moved by 0.01500 0.00000 0.00000; energy -91390.119332
O1 0.04659 -0.03484 -0.04909
O2 0.00198 0.00068 0.00046
O3 0.07075 0.02997 -0.02385
O4 -0.00547 -0.00163 0.00498
F1 -0.00114 0.00364 0.00337
F2 -0.00174 -0.00037 -0.00278
F3 0.00339 0.00126 -0.00063
F4 -0.00054 0.00100 -0.00045
F5 -0.00011 0.00175 -0.00064
F6 -0.00009 -0.00015 -0.00030
F7 0.00148 -0.00059 0.00012
F8 -0.00042 0.00098 -0.00045
F9 -0.00046 -0.00086 0.00008
F10 0.00167 0.00130 0.00007
F11 0.00028 0.00041 -0.00036
F12 -0.00078 -0.00036 -0.00017
F13 0.00127 -0.00241 0.00002
F14 0.00197 -0.00021 0.00411
F15 -0.00068 -0.00038 -0.00050
F16 0.00125 0.00006 -0.00084
F17 -0.00310 0.00051 0.00049
F18 0.01501 -0.00130 0.02333
F19 0.00129 -0.00008 -0.00052
F20 0.00296 0.00022 0.00169
F21 0.00104 -0.00064 0.00088
F22 0.00391 0.00055 -0.00046
F23 -0.00509 -0.00070 -0.00094
F24 -0.00840 -0.00381 0.00544
F25 -0.00484 0.00371 -0.00114
F26 0.00678 -0.00929 0.00574
F27 -0.00326 0.00001 0.00002
F28 -0.00178 -0.00030 0.00018
Mg1 -0.00077 -0.00160 0.00074
Mg2 0.00042 -0.00151 0.00124
Mg3 -0.00045 -0.00061 0.00482
Mg4 -0.00053 0.00101 0.00045
Mg5 0.00017 0.00139 0.00054
Zn1 0.00159 0.00518 -0.00184
Zn2 -0.00149 -0.00011 0.00023
Zn3 -0.00572 0.00595 0.00549
Zn4 -0.00537 0.00027 -0.00863
Zn5 -0.00035 -0.00556 -0.00317
Zn6 0.00461 -0.00628 0.00689
Zn7 0.00278 -0.01188 -0.00110
Zn8 -0.18591 0.02214 0.05400
Sn1 -0.00166 0.00069 -0.00162
Sn2 -0.00015 -0.00198 -0.00067
Sn3 0.00684 0.01684 -0.00642
Sn4 0.03901 -0.00466 -0.00242
Sn5 0.02322 -0.00738 -0.01642

Zn8 moved by -0.01500 0.00000 0.00000; energy -91390.119286
O1 -0.04562 0.03263 0.04563
O2 -0.00214 -0.00018 -0.00171
O3 -0.07885 -0.03819 0.02929
O4 0.00499 0.00097 -0.00575
F1 0.00152 -0.00339 -0.00423
F2 0.00203 -0.00054 0.00177
F3 -0.00384 -0.00121 0.00133
F4 0.00059 0.00066 -0.00103
F5 0.00004 -0.00176 0.00151
F6 -0.00042 0.00021 -0.00090
F7 -0.00138 0.00014 -0.00088
F8 0.00000 -0.00060 -0.00003
F9 0.00143 0.00099 -0.00008
F10 -0.00316 -0.00033 -0.00230
F11 -0.00091 -0.00029 -0.00075
F12 -0.00020 -0.00002 -0.00132
F13 -0.00141 0.00170 -0.00042
F14 -0.00414 0.00004 -0.00416
F15 0.00003 -0.00086 -0.00128
F16 0.00018 0.00039 -0.00227
F17 0.00395 0.00028 0.00314
F18 -0.01588 0.00082 -0.02145
F19 0.00087 -0.00007 -0.00169
F20 -0.00149 0.00111 0.00300
F21 -0.00134 0.00082 -0.00110
F22 -0.00232 -0.00246 -0.00046
F23 0.00533 0.00154 -0.00068
F24 0.00941 0.00466 -0.00491
F25 0.00611 -0.00330 0.00417
F26 -0.00701 0.00892 -0.00522
F27 0.00202 0.00092 0.00232
F28 0.00167 -0.00026 -0.00093
Mg1 0.00048 -0.00023 -0.00069
Mg2 -0.00017 0.00177 0.00171
Mg3 0.00056 0.00165 -0.00384
Mg4 -0.00001 0.00002 0.00320
Mg5 -0.00070 0.00040 0.00247
Zn1 -0.00054 -0.00496 -0.00024
Zn2 0.00127 0.00003 0.00319
Zn3 0.00558 -0.00776 -0.00405
Zn4 0.00539 -0.00133 0.00963
Zn5 0.00144 0.00499 -0.00028
Zn6 -0.00491 0.00870 -0.00653
Zn7 -0.00271 0.01165 -0.00032
Zn8 0.19223 -0.01500 -0.05731
Sn1 -0.00002 -0.00075 -0.00120
Sn2 0.00009 -0.00167 0.00412
Sn3 -0.00760 -0.01347 0.00296
Sn4 -0.03863 0.00366 0.00158
Sn5 -0.02185 0.00900 0.01690

Zn8 moved by 0.00137 0.01494 0.00000; energy -91390.120065
O1 -0.01753 0.02633 0.02309
O2 0.00225 0.00211 -0.00136
O3 0.02804 0.02317 -0.00911
O4 -0.00231 0.00252 0.00373
F1 0.00087 -0.00205 -0.00273
F2 -0.00023 -0.00010 -0.00050
F3 -0.00119 -0.00504 -0.00150
F4 0.00018 0.00005 -0.00069
F5 0.00029 -0.00746 0.00309
F6 -0.00016 -0.00122 0.00158
F7 -0.00248 -0.00146 0.00320
F8 0.00009 -0.00402 0.00008
F9 -0.00176 -0.00096 -0.00101
F10 -0.00206 0.00031 -0.00326
F11 -0.00058 -0.00113 -0.00024
F12 -0.00034 0.00011 -0.00071
F13 -0.00051 0.00402 0.00253
F14 0.00562 0.00130 -0.01275
F15 -0.00045 -0.00172 0.00085
F16 0.00119 0.00110 -0.00288
F17 0.00088 -0.00015 0.00039
F18 -0.00345 0.00843 -0.00492
F19 0.00101 -0.00004 -0.00149
F20 -0.00287 -0.00440 -0.00037
F21 -0.00029 -0.00297 -0.00133
F22 0.00140 -0.00142 0.00175
F23 0.00010 0.00402 -0.00447
F24 -0.00996 0.00678 0.00605
F25 0.00224 -0.00214 0.00389
F26 -0.00460 0.02495 -0.01032
F27 0.00239 -0.00275 -0.00025
F28 0.00226 0.00125 0.00257
Mg1 0.00132 0.00493 0.00160
Mg2 0.00012 0.00245 0.00119
Mg3 -0.00177 0.00681 -0.01554
Mg4 -0.00059 0.00083 0.00132
Mg5 0.00016 -0.00076 -0.00099
Zn1 0.00259 0.00645 -0.00412
Zn2 -0.00021 0.00046 -0.00116
Zn3 0.00355 -0.00583 0.01022
Zn4 0.00255 -0.00588 0.00891
Zn5 -0.00397 0.02309 0.00585
Zn6 -0.00080 0.00008 -0.00398
Zn7 -0.00635 0.01121 0.00474
Zn8 0.00328 -0.09002 0.00541
Sn1 0.00061 0.00471 0.00228
Sn2 -0.00083 -0.00251 0.00342
Sn3 0.00569 0.01331 -0.00872
Sn4 -0.00204 -0.02040 -0.00034
Sn5 -0.00140 -0.01636 -0.00298

Zn8 moved by -0.00137 -0.01494 0.00000; energy -91390.120064
O1 0.01731 -0.02617 -0.02366
O2 -0.00237 -0.00162 0.00015
O3 -0.03072 -0.02750 0.01209
O4 0.00183 -0.00323 -0.00452
F1 -0.00048 0.00228 0.00187
F2 0.00052 -0.00082 -0.00048
F3 0.00073 0.00512 0.00224
F4 -0.00013 0.00158 -0.00077
F5 -0.00035 0.00742 -0.00220
F6 -0.00035 0.00128 -0.00277
F7 0.00254 0.00100 -0.00393
F8 -0.00052 0.00440 -0.00054
F9 0.00270 0.00111 0.00098
F10 0.00058 0.00064 0.00104
F11 -0.00005 0.00124 -0.00085
F12 -0.00064 -0.00048 -0.00079
F13 0.00038 -0.00468 -0.00289
F14 -0.00773 -0.00134 0.01257
F15 -0.00021 0.00047 -0.00262
F16 0.00025 -0.00063 -0.00024
F17 -0.00002 0.00089 0.00325
F18 0.00212 -0.00879 0.00480
F19 0.00115 -0.00011 -0.00074
F20 0.00429 0.00568 0.00504
F21 -0.00002 0.00312 0.00109
F22 0.00018 -0.00052 -0.00267
F23 0.00007 -0.00317 0.00280
F24 0.01091 -0.00578 -0.00555
F25 -0.00098 0.00248 -0.00085
F26 0.00292 -0.02259 0.00922
F27 -0.00359 0.00368 0.00260
F28 -0.00233 -0.00177 -0.00332
Mg1 -0.00164 -0.00672 -0.00160
Mg2 0.00013 -0.00217 0.00172
Mg3 0.00183 -0.00571 0.01637
Mg4 0.00005 0.00019 0.00235
Mg5 -0.00068 0.00252 0.00400
Zn1 -0.00149 -0.00630 0.00203
Zn2 -0.00001 -0.00051 0.00457
Zn3 -0.00362 0.00389 -0.00872
Zn4 -0.00250 0.00484 -0.00789
Zn5 0.00492 -0.02332 -0.00923
Zn6 0.00050 0.00243 0.00431
Zn7 0.00659 -0.01144 -0.00622
Zn8 0.00066 0.08758 -0.00540
Sn1 -0.00227 -0.00475 -0.00503
Sn2 0.00076 -0.00113 0.00002
Sn3 -0.00655 -0.00989 0.00532
Sn4 0.00233 0.01944 -0.00012
Sn5 0.00295 0.01792 0.00316

Zn8 moved by 0.00007 0.00493 0.01417; energy -91390.119442
O1 -0.04348 0.03625 0.06145
O2 0.00516 -0.00126 -0.00896
O3 -0.02135 -0.00822 0.02117
O4 -0.00386 0.00339 0.00113
F1 0.00194 -0.00492 -0.00676
F2 -0.00206 -0.00032 -0.00774
F3 -0.00317 -0.00444 0.00181
F4 0.00029 0.00055 -0.00334
F5 -0.00020 0.00062 0.00100
F6 -0.00021 0.00199 -0.00295
F7 0.00053 0.00138 -0.00105
F8 0.00001 -0.00141 -0.00043
F9 -0.00205 -0.00469 -0.00108
F10 -0.00549 -0.00154 -0.00682
F11 -0.00064 -0.00044 -0.00321
F12 -0.00049 -0.00016 -0.00273
F13 -0.00134 0.00228 -0.00554
F14 0.00562 -0.00888 -0.00076
F15 -0.00053 0.00072 -0.00354
F16 0.00057 -0.00190 -0.00613
F17 0.00367 -0.00234 0.00407
F18 0.02670 0.00074 0.04837
F19 0.00111 0.00024 -0.00372
F20 -0.00037 -0.00001 0.00508
F21 -0.00060 -0.00167 -0.00116
F22 0.00355 0.00252 -0.00231
F23 0.00322 0.00263 -0.00559
F24 -0.00096 0.00636 0.00704
F25 0.00160 0.00148 0.00961
F26 0.00201 0.00001 0.01230
F27 0.00092 0.00015 0.00392
F28 -0.00045 0.00215 -0.00117
Mg1 0.00091 0.00209 0.00270
Mg2 -0.00005 0.00150 0.00693
Mg3 0.00065 -0.00524 0.00333
Mg4 -0.00038 0.00029 0.00711
Mg5 -0.00052 -0.00214 0.00592
Zn1 0.00055 -0.00186 -0.00485
Zn2 -0.00120 -0.00201 0.00679
Zn3 -0.00016 0.00973 0.02400
Zn4 0.00106 0.00451 0.02455
Zn5 -0.00075 0.00636 -0.01372
Zn6 0.00611 -0.01192 0.00879
Zn7 -0.00534 0.01603 -0.00459
Zn8 0.05422 -0.02709 -0.17116
Sn1 0.00017 0.00318 -0.00149
Sn2 -0.00025 0.00195 0.01161
Sn3 -0.00136 -0.00178 -0.00880
Sn4 -0.01538 -0.00950 -0.00338
Sn5 -0.00798 -0.00536 0.00428

Zn8 moved by -0.00007 -0.00493 -0.01417; energy -91390.119461
O1 0.04744 -0.03938 -0.06530
O2 -0.00518 0.00174 0.00768
O3 0.02057 0.00418 -0.01950
O4 0.00338 -0.00404 -0.00191
F1 -0.00158 0.00517 0.00587
F2 0.00232 -0.00058 0.00672
F3 0.00272 0.00452 -0.00111
F4 -0.00024 0.00111 0.00185
F5 0.00014 -0.00062 -0.00013
F6 -0.00030 -0.00192 0.00174
F7 -0.00045 -0.00183 0.00026
F8 -0.00043 0.00180 -0.00005
F9 0.00297 0.00478 0.00107
F10 0.00404 0.00252 0.00459
F11 0.00001 0.00057 0.00209
F12 -0.00047 -0.00022 0.00124
F13 0.00122 -0.00301 0.00517
F14 -0.00770 0.00872 0.00080
F15 -0.00012 -0.00195 0.00175
F16 0.00088 0.00235 0.00301
F17 -0.00282 0.00309 -0.00044
F18 -0.02484 -0.00186 -0.04379
F19 0.00104 -0.00039 0.00150
F20 0.00181 0.00135 -0.00035
F21 0.00028 0.00181 0.00094
F22 -0.00194 -0.00440 0.00138
F23 -0.00308 -0.00179 0.00390
F24 0.00208 -0.00547 -0.00660
F25 -0.00032 -0.00110 -0.00655
F26 -0.00249 -0.00075 -0.01141
F27 -0.00212 0.00079 -0.00153
F28 0.00037 -0.00269 0.00038
Mg1 -0.00123 -0.00393 -0.00263
Mg2 0.00030 -0.00125 -0.00396
Mg3 -0.00056 0.00630 -0.00230
Mg4 -0.00017 0.00076 -0.00347
Mg5 0.00000 0.00392 -0.00287
Zn1 0.00050 0.00193 0.00281
Zn2 0.00097 0.00191 -0.00335
Zn3 0.00012 -0.01144 -0.02215
Zn4 -0.00094 -0.00565 -0.02388
Zn5 0.00181 -0.00684 0.01011
Zn6 -0.00636 0.01427 -0.00840
Zn7 0.00551 -0.01627 0.00320
Zn8 -0.06116 0.03181 0.16897
Sn1 -0.00183 -0.00321 -0.00135
Sn2 0.00014 -0.00557 -0.00815
Sn3 0.00067 0.00523 0.00525
Sn4 0.01574 0.00867 0.00295
Sn5 0.00929 0.00691 -0.00408

Sn1 moved by 0.01500 0.00000 0.00000; energy -91390.119829
O1 0.00004 -0.00073 0.00057
O2 -0.00195 -0.00070 -0.00025
O3 -0.00083 -0.00001 0.00149
O4 -0.00273 -0.00034 0.00032
F1 0.00051 -0.00026 -0.00012
F2 0.00043 -0.00078 -0.00061
F3 0.00112 0.00066 0.00044
F4 -0.00023 0.00111 -0.00074
F5 -0.00183 -0.00012 0.00065
F6 -0.00217 0.00099 0.00063
F7 0.00069 -0.00001 -0.00016
F8 0.00073 0.00014 0.00060
F9 0.01519 0.01439 -0.00466
F10 -0.00165 0.00009 -0.00107
F11 -0.00008 0.00017 -0.00046
F12 -0.00916 -0.00105 -0.00652
F13 -0.00134 -0.00019 0.00067
F14 -0.00392 -0.00557 -0.00040
F15 0.00071 -0.00131 -0.00167
F16 -0.00131 -0.00473 0.00216
F17 -0.00113 0.00027 0.00113
F18 0.00037 -0.00119 0.00029
F19 0.02270 0.00255 -0.01521
F20 0.02259 0.01130 0.01328
F21 0.04560 0.01226 -0.00810
F22 0.00437 -0.00099 -0.00250
F23 0.00147 0.00019 -0.00025
F24 0.00172 0.00057 0.00038
F25 -0.00537 -0.00340 0.00292
F26 -0.00109 -0.00061 -0.00037
F27 -0.00958 0.00336 0.00753
F28 -0.00024 -0.00011 -0.00036
Mg1 0.00042 -0.00112 0.00025
Mg2 -0.00029 0.00064 0.00130
Mg3 0.00163 0.00034 0.00012
Mg4 0.02338 -0.00190 -0.02559
Mg5 -0.00860 0.00199 0.00524
Zn1 -0.00938 -0.00129 -0.00431
Zn2 0.00081 -0.00124 0.00184
Zn3 -0.00208 0.00602 -0.00102
Zn4 -0.00069 0.00024 -0.00170
Zn5 0.02417 0.00810 0.01720
Zn6 -0.00180 0.00680 0.00278
Zn7 -0.00118 0.00136 -0.00478
Zn8 -0.00008 0.00203 -0.00050
Sn1 -0.11772 -0.04083 0.01800
Sn2 0.00421 -0.00306 0.00193
Sn3 0.00920 -0.00484 0.00038
Sn4 0.00035 -0.00049 -0.00057
Sn5 0.00398 0.00130 -0.00021

Sn1 moved by -0.01500 0.00000 0.00000; energy -91390.119819
O1 -0.00094 0.00064 -0.00065
O2 0.00182 0.00119 -0.00099
O3 -0.00034 -0.00429 0.00085
O4 0.00227 -0.00036 -0.00115
F1 -0.00013 0.00053 -0.00072
F2 -0.00014 -0.00018 -0.00039
F3 -0.00161 -0.00057 0.00027
F4 0.00028 0.00054 -0.00074
F5 0.00173 0.00008 0.00025
F6 0.00162 -0.00094 -0.00185
F7 -0.00061 -0.00044 -0.00060
F8 -0.00113 0.00024 -0.00107
F9 -0.01416 -0.01373 0.00448
F10 0.00017 0.00087 -0.00116
F11 -0.00056 -0.00005 -0.00065
F12 0.00825 0.00065 0.00488
F13 0.00117 -0.00051 -0.00105
F14 0.00176 0.00543 0.00025
F15 -0.00133 0.00007 -0.00011
F16 0.00270 0.00526 -0.00531
F17 0.00198 0.00050 0.00253
F18 -0.00144 0.00075 0.00005
F19 -0.02062 -0.00264 0.01339
F20 -0.02129 -0.01027 -0.00916
F21 -0.05269 -0.01287 0.00869
F22 -0.00285 -0.00081 0.00161
F23 -0.00126 0.00063 -0.00137
F24 -0.00065 0.00029 0.00007
F25 0.00667 0.00375 0.00013
F26 0.00059 0.00002 0.00103
F27 0.00843 -0.00238 -0.00503
F28 0.00018 -0.00043 -0.00040
Mg1 -0.00070 -0.00069 -0.00021
Mg2 0.00053 -0.00038 0.00163
Mg3 -0.00149 0.00073 0.00080
Mg4 -0.02387 0.00296 0.02974
Mg5 0.00788 -0.00021 -0.00226
Zn1 0.01024 0.00142 0.00227
Zn2 -0.00098 0.00118 0.00157
Zn3 0.00217 -0.00772 0.00253
Zn4 0.00074 -0.00131 0.00263
Zn5 -0.02296 -0.00876 -0.02095
Zn6 0.00143 -0.00444 -0.00242
Zn7 0.00126 -0.00160 0.00340
Zn8 0.00156 -0.00100 -0.00157
Sn1 0.12305 0.04113 -0.02140
Sn2 -0.00431 -0.00061 0.00152
Sn3 -0.00990 0.00836 -0.00389
Sn4 -0.00007 -0.00035 0.00003
Sn5 -0.00250 0.00036 0.00048

Sn1 moved by 0.00137 0.01494 0.00000; energy -91390.119357
O1 -0.00026 -0.00287 0.00080
O2 -0.00099 -0.00540 0.00024
O3 0.00099 -0.01270 0.00001
O4 -0.00084 -0.01075 -0.00042
F1 0.00011 -0.00103 0.00147
F2 0.00129 -0.00840 0.00110
F3 0.00054 0.00010 0.00369
F4 -0.00015 -0.00197 0.00002
F5 -0.00070 0.00136 -0.00168
F6 0.00067 -0.00087 -0.00310
F7 -0.00004 -0.00058 -0.00384
F8 -0.00002 0.00202 -0.00029
F9 0.01391 0.10825 -0.03110
F10 0.00122 -0.00103 0.00233
F11 -0.00004 -0.00130 -0.00107
F12 -0.00647 0.00504 -0.00720
F13 0.00004 0.00219 -0.00141
F14 -0.00764 -0.00329 -0.00297
F15 -0.00131 -0.00432 -0.00388
F16 -0.00433 0.00247 0.00357
F17 0.00012 -0.00050 0.00542
F18 -0.00038 -0.00793 -0.00072
F19 0.00770 0.00847 -0.00772
F20 0.01122 0.01730 0.01436
F21 0.01282 0.01877 0.00106
F22 0.00342 -0.00900 -0.00289
F23 -0.00024 0.00288 -0.00187
F24 0.00193 -0.00192 -0.00281
F25 -0.00152 -0.00206 0.00206
F26 -0.00064 -0.00164 -0.00181
F27 -0.00315 0.00781 0.00588
F28 0.00003 -0.00015 -0.00268
Mg1 -0.00050 -0.00118 -0.00213
Mg2 0.00043 0.00429 0.00137
Mg3 0.00017 0.00009 0.00484
Mg4 -0.00090 -0.01166 0.00003
Mg5 0.00252 -0.00064 0.01337
Zn1 -0.00413 -0.00160 0.00863
Zn2 -0.00329 0.00735 0.00551
Zn3 0.01689 0.02608 -0.00583
Zn4 -0.00070 -0.00210 -0.00273
Zn5 0.01194 -0.00334 0.00574
Zn6 0.00541 0.01950 0.00366
Zn7 -0.00025 0.00258 -0.01023
Zn8 0.00136 0.00535 0.00072
Sn1 -0.05218 -0.17678 0.02078
Sn2 -0.00292 0.00278 -0.00321
Sn3 0.00165 0.01161 -0.00573
Sn4 -0.00007 0.00291 0.00098
Sn5 -0.00279 0.01584 -0.00034

Sn1 moved by -0.00137 -0.01494 0.00000; energy -91390.119309
O1 -0.00065 0.00274 -0.00084
O2 0.00090 0.00583 -0.00152
O3 -0.00216 0.00849 0.00237
O4 0.00032 0.01003 -0.00041
F1 0.00028 0.00130 -0.00231
F2 -0.00102 0.00743 -0.00214
F3 -0.00098 0.00000 -0.00295
F4 0.00019 0.00361 -0.00152
F5 0.00063 -0.00136 0.00250
F6 -0.00119 0.00103 0.00188
F7 0.00012 0.00013 0.00308
F8 -0.00040 -0.00157 -0.00022
F9 -0.01407 -0.11871 0.03490
F10 -0.00270 0.00199 -0.00456
F11 -0.00059 0.00143 -0.00007
F12 0.00552 -0.00533 0.00578
F13 -0.00018 -0.00293 0.00108
F14 0.00556 0.00298 0.00290
F15 0.00065 0.00312 0.00203
F16 0.00579 -0.00209 -0.00669
F17 0.00070 0.00128 -0.00174
F18 -0.00067 0.00746 0.00111
F19 -0.00544 -0.00851 0.00543
F20 -0.01001 -0.01603 -0.01023
F21 -0.01314 -0.01848 -0.00130
F22 -0.00177 0.00703 0.00191
F23 0.00044 -0.00210 0.00028
F24 -0.00089 0.00272 0.00330
F25 0.00274 0.00247 0.00099
F26 0.00017 0.00099 0.00246
F27 0.00206 -0.00689 -0.00369
F28 -0.00011 -0.00040 0.00192
Mg1 0.00020 -0.00068 0.00218
Mg2 -0.00018 -0.00404 0.00163
Mg3 -0.00006 0.00098 -0.00391
Mg4 0.00049 0.01269 0.00340
Mg5 -0.00311 0.00230 -0.01043
Zn1 0.00516 0.00180 -0.01057
Zn2 0.00303 -0.00742 -0.00196
Zn3 -0.01713 -0.02803 0.00745
Zn4 0.00073 0.00109 0.00363
Zn5 -0.01089 0.00304 -0.00912
Zn6 -0.00558 -0.01687 -0.00316
Zn7 0.00033 -0.00284 0.00869
Zn8 0.00008 -0.00426 -0.00286
Sn1 0.05145 0.18705 -0.02657
Sn2 0.00285 -0.00633 0.00667
Sn3 -0.00226 -0.00828 0.00219
Sn4 0.00036 -0.00370 -0.00157
Sn5 0.00436 -0.01413 0.00057

Sn1 moved by 0.00007 0.00493 0.01417; energy -91390.119819
O1 -0.00026 0.00047 -0.00297
O2 0.00075 0.00027 0.00362
O3 -0.00193 -0.00199 0.00129
O4 -0.00060 -0.00211 0.00521
F1 0.00021 0.00214 -0.00311
F2 0.00012 -0.00197 0.00043
F3 -0.00130 0.00410 -0.00141
F4 -0.00004 0.00178 -0.00336
F5 -0.00167 0.00166 -0.00927
F6 0.00267 -0.00727 -0.00527
F7 -0.00078 -0.00455 -0.01202
F8 0.00069 0.00410 -0.00726
F9 0.00141 0.00910 0.01230
F10 -0.00086 0.00172 -0.00365
F11 -0.00039 -0.00116 -0.00413
F12 -0.01081 0.00131 -0.00203
F13 0.00142 0.00170 -0.00757
F14 -0.00314 -0.00703 0.00644
F15 -0.00232 -0.00864 -0.00343
F16 0.00336 0.00752 -0.00140
F17 0.00084 0.00187 0.00206
F18 -0.00039 -0.00240 0.00250
F19 -0.00743 0.00111 0.02746
F20 0.00469 0.01010 0.01915
F21 0.00179 0.00872 0.02703
F22 0.00176 -0.00609 0.00346
F23 -0.00309 0.00571 -0.01137
F24 0.00390 -0.00969 -0.00314
F25 0.00131 0.00140 0.00376
F26 -0.00106 -0.00720 -0.00392
F27 0.00809 0.00040 0.00108
F28 0.00021 -0.00306 -0.00806
Mg1 0.00073 -0.00510 0.00687
Mg2 -0.00002 0.00234 0.00817
Mg3 -0.00050 0.00577 0.01473
Mg4 -0.02430 -0.00561 0.00673
Mg5 0.01313 0.01175 0.03480
Zn1 -0.00978 0.01150 0.03069
Zn2 -0.00274 0.00722 0.00181
Zn3 -0.00001 -0.00064 -0.00676
Zn4 -0.00031 -0.00642 0.00747
Zn5 0.01923 0.01022 -0.00390
Zn6 0.00469 0.00825 -0.00690
Zn7 -0.00198 -0.00697 0.00205
Zn8 0.00075 0.00553 -0.00171
Sn1 0.00503 -0.03816 -0.11370
Sn2 -0.00005 -0.00939 0.00226
Sn3 -0.00213 -0.00150 -0.00945
Sn4 0.00063 0.00236 0.00868
Sn5 0.00044 0.00691 -0.00428

Sn1 moved by -0.00007 -0.00493 -0.01417; energy -91390.119862
O1 -0.00063 -0.00053 0.00285
O2 -0.00088 0.00022 -0.00483
O3 0.00078 -0.00215 0.00099
O4 0.00014 0.00144 -0.00597
F1 0.00017 -0.00187 0.00228
F2 0.00017 0.00099 -0.00140
F3 0.00086 -0.00408 0.00209
F4 0.00008 -0.00016 0.00190
F5 0.00162 -0.00172 0.01017
F6 -0.00315 0.00728 0.00408
F7 0.00086 0.00410 0.01125
F8 -0.00112 -0.00379 0.00682
F9 -0.00050 -0.00840 -0.01243
F10 -0.00059 -0.00076 0.00145
F11 -0.00023 0.00125 0.00305
F12 0.00973 -0.00166 0.00076
F13 -0.00155 -0.00236 0.00718
F14 0.00100 0.00681 -0.00666
F15 0.00164 0.00730 0.00169
F16 -0.00193 -0.00701 -0.00163
F17 -0.00001 -0.00110 0.00153
F18 -0.00068 0.00196 -0.00216
F19 0.00831 -0.00063 -0.02587
F20 -0.00450 -0.01008 -0.01739
F21 -0.00195 -0.00850 -0.02723
F22 -0.00021 0.00420 -0.00429
F23 0.00325 -0.00481 0.00963
F24 -0.00289 0.01067 0.00362
F25 0.00000 -0.00094 -0.00077
F26 0.00060 0.00666 0.00454
F27 -0.00932 0.00041 0.00105
F28 -0.00030 0.00253 0.00730
Mg1 -0.00104 0.00336 -0.00683
Mg2 0.00027 -0.00201 -0.00527
Mg3 0.00058 -0.00471 -0.01380
Mg4 0.02344 0.00649 -0.00324
Mg5 -0.01345 -0.00986 -0.03140
Zn1 0.01099 -0.01150 -0.03308
Zn2 0.00250 -0.00723 0.00154
Zn3 0.00005 -0.00096 0.00824
Zn4 0.00033 0.00528 -0.00654
Zn5 -0.01842 -0.01078 0.00067
Zn6 -0.00496 -0.00589 0.00714
Zn7 0.00212 0.00679 -0.00334
Zn8 0.00069 -0.00454 -0.00030
Sn1 -0.00403 0.03830 0.11011
Sn2 -0.00004 0.00577 0.00111
Sn3 0.00138 0.00475 0.00602
Sn4 -0.00028 -0.00330 -0.00916
Sn5 0.00106 -0.00524 0.00455

Sn2 moved by 0.01500 0.00000 0.00000; energy -91390.119667
O1 -0.00360 0.00026 -0.00016
O2 0.05568 -0.03243 -0.02124
O3 0.00323 -0.00597 0.00119
O4 0.00473 0.00054 0.00180
F1 -0.01086 0.00319 0.00378
F2 -0.00953 -0.00290 -0.00605
F3 -0.00231 0.00082 -0.00185
F4 0.01195 -0.00775 0.00260
F5 0.00066 0.00004 0.00066
F6 0.00078 -0.00099 -0.00037
F7 -0.00117 0.00010 -0.00060
F8 -0.00108 -0.00068 0.00097
F9 -0.00540 0.00031 -0.00082
F10 0.03720 -0.01030 0.03050
F11 -0.00261 0.00392 -0.00180
F12 0.00368 0.00489 -0.00216
F13 0.00077 -0.00699 -0.00398
F14 0.00125 -0.00011 0.00446
F15 -0.00120 -0.00189 -0.00118
F16 0.02309 0.00104 -0.00211
F17 0.00324 0.00062 0.00181
F18 -0.00212 0.00061 0.00008
F19 -0.00260 -0.00164 -0.00088
F20 -0.00012 0.00059 0.00230
F21 -0.00198 -0.00213 0.00311
F22 -0.00125 0.00007 0.00060
F23 -0.00294 0.00032 0.00235
F24 -0.00037 0.00128 0.00017
F25 0.00079 0.00044 0.00171
F26 -0.00009 -0.00010 0.00016
F27 0.00009 0.00053 0.00146
F28 0.00093 -0.00022 -0.00019
Mg1 -0.00817 -0.01305 0.00595
Mg2 0.01178 0.00957 -0.00272
Mg3 -0.00071 0.00304 0.00171
Mg4 -0.00420 0.01831 -0.00085
Mg5 0.00152 -0.00259 0.00137
Zn1 0.00091 -0.00013 -0.00123
Zn2 -0.00596 -0.01087 0.00389
Zn3 0.03138 -0.01167 -0.01658
Zn4 0.03086 0.00537 0.01453
Zn5 0.00016 0.00067 -0.00331
Zn6 0.00079 0.00425 0.00336
Zn7 0.00211 0.00004 -0.00403
Zn8 0.00059 -0.00027 -0.00097
Sn1 0.00344 -0.00326 -0.00031
Sn2 -0.14217 0.04857 0.00211
Sn3 -0.00046 0.00249 -0.00248
Sn4 -0.00186 -0.00046 -0.00664
Sn5 -0.01890 0.00456 -0.01017

Sn2 moved by -0.01500 0.00000 0.00000; energy -91390.119695
O1 0.00269 -0.00038 0.00002
O2 -0.05445 0.03086 0.01809
O3 -0.00438 0.00175 0.00111
O4 -0.00527 -0.00126 -0.00264
F1 0.01130 -0.00289 -0.00480
F2 0.00987 0.00213 0.00516
F3 0.00189 -0.00076 0.00257
F4 -0.01208 0.00919 -0.00401
F5 -0.00071 -0.00009 0.00024
F6 -0.00127 0.00103 -0.00083
F7 0.00125 -0.00057 -0.00017
F8 0.00064 0.00110 -0.00145
F9 0.00633 -0.00027 0.00090
F10 -0.03719 0.01088 -0.03041
F11 0.00206 -0.00375 0.00070
F12 -0.00472 -0.00518 0.00065
F13 -0.00083 0.00626 0.00359
F14 -0.00336 -0.00011 -0.00460
F15 0.00052 0.00067 -0.00062
F16 -0.01893 0.00042 -0.00143
F17 -0.00245 0.00016 0.00186
F18 0.00107 -0.00103 0.00031
F19 0.00474 0.00147 -0.00132
F20 0.00157 0.00074 0.00241
F21 0.00168 0.00228 -0.00331
F22 0.00290 -0.00200 -0.00154
F23 0.00308 0.00046 -0.00406
F24 0.00139 -0.00039 0.00029
F25 0.00047 -0.00006 0.00132
F26 -0.00038 -0.00049 0.00048
F27 -0.00131 0.00041 0.00090
F28 -0.00102 -0.00033 -0.00056
Mg1 0.00772 0.01130 -0.00603
Mg2 -0.01142 -0.00959 0.00576
Mg3 0.00079 -0.00194 -0.00080
Mg4 0.00350 -0.01715 0.00450
Mg5 -0.00198 0.00441 0.00162
Zn1 0.00016 0.00024 -0.00083
Zn2 0.00563 0.01096 -0.00043
Zn3 -0.03150 0.00968 0.01763
Zn4 -0.03090 -0.00627 -0.01327
Zn5 0.00089 -0.00116 -0.00013
Zn6 -0.00106 -0.00194 -0.00305
Zn7 -0.00198 -0.00029 0.00274
Zn8 0.00083 0.00130 -0.00110
Sn1 -0.00507 0.00331 -0.00255
Sn2 0.13664 -0.05079 0.00107
Sn3 -0.00026 0.00092 -0.00099
Sn4 0.00232 -0.00043 0.00613
Sn5 0.02055 -0.00280 0.01083

Sn2 moved by 0.00137 0.01494 0.00000; energy -91390.119819
O1 0.00175 0.00296 -0.00253
O2 -0.03843 0.06028 0.01871
O3 -0.00116 -0.00281 -0.00465
O4 -0.00159 -0.00344 -0.00818
F1 -0.00034 0.01074 -0.00133
F2 -0.00084 0.00431 -0.00416
F3 0.00064 0.00128 0.00129
F4 -0.00358 0.00617 0.00037
F5 0.00063 -0.00375 0.00407
F6 -0.00055 -0.00961 -0.00054
F7 0.00004 -0.00354 -0.00100
F8 -0.00200 -0.00194 0.00420
F9 -0.00012 0.00029 0.00473
F10 -0.00408 0.01801 -0.01006
F11 0.00520 -0.00252 0.00211
F12 0.00302 -0.00820 -0.00008
F13 -0.00208 -0.00547 -0.00549
F14 0.00050 0.00539 -0.00274
F15 -0.00141 -0.00784 -0.00211
F16 -0.00005 0.01588 -0.00006
F17 -0.00067 0.00408 0.00538
F18 -0.00055 0.00002 -0.00355
F19 0.00055 -0.00384 0.00081
F20 0.00160 0.00132 0.00503
F21 -0.00139 -0.00193 0.00470
F22 0.00214 -0.00431 -0.00282
F23 -0.00290 0.00200 -0.00648
F24 0.00155 -0.00142 -0.00192
F25 -0.00013 -0.00110 0.00045
F26 -0.00031 -0.00133 -0.00134
F27 -0.00126 0.00056 0.00245
F28 0.00001 -0.00379 -0.00192
Mg1 -0.01093 -0.00106 -0.02097
Mg2 0.01492 0.00508 -0.00345
Mg3 -0.00010 0.00971 0.00172
Mg4 0.01015 0.02393 -0.00185
Mg5 -0.00379 0.01415 0.00554
Zn1 0.00097 0.00420 -0.00259
Zn2 -0.00986 0.02827 0.01396
Zn3 -0.00481 -0.02445 -0.00202
Zn4 0.00486 -0.01038 0.01392
Zn5 -0.00020 -0.00024 -0.00457
Zn6 0.00082 0.00578 0.00410
Zn7 0.00146 -0.00390 -0.00229
Zn8 0.00056 -0.00024 0.00318
Sn1 -0.00169 0.00430 -0.01096
Sn2 0.03539 -0.12254 -0.02897
Sn3 -0.00140 0.00467 0.00072
Sn4 0.00009 -0.00220 0.01199
Sn5 0.00932 -0.00148 0.02914

Sn2 moved by -0.00137 -0.01494 0.00000; energy -91390.119859
O1 -0.00260 -0.00302 0.00245
O2 0.04045 -0.06153 -0.02214
O3 0.00002 -0.00149 0.00692
O4 0.00109 0.00269 0.00747
F1 0.00069 -0.01056 0.00057
F2 0.00103 -0.00544 0.00315
F3 -0.00108 -0.00125 -0.00054
F4 0.00349 -0.00619 -0.00119
F5 -0.00071 0.00372 -0.00323
F6 0.00002 0.00966 -0.00067
F7 0.00004 0.00308 0.00021
F8 0.00160 0.00230 -0.00472
F9 0.00111 -0.00008 -0.00475
F10 0.00244 -0.01687 0.00759
F11 -0.00591 0.00260 -0.00323
F12 -0.00394 0.00784 -0.00142
F13 0.00188 0.00483 0.00504
F14 -0.00261 -0.00559 0.00258
F15 0.00079 0.00658 0.00035
F16 0.00226 -0.01493 -0.00323
F17 0.00148 -0.00334 -0.00172
F18 -0.00051 -0.00047 0.00391
F19 0.00163 0.00372 -0.00299
F20 -0.00015 0.00003 -0.00032
F21 0.00106 0.00211 -0.00489
F22 -0.00054 0.00237 0.00192
F23 0.00308 -0.00110 0.00476
F24 -0.00052 0.00232 0.00235
F25 0.00141 0.00147 0.00261
F26 -0.00017 0.00076 0.00196
F27 0.00004 0.00039 -0.00009
F28 -0.00008 0.00325 0.00110
Mg1 0.01079 -0.00055 0.02120
Mg2 -0.01490 -0.00476 0.00644
Mg3 0.00021 -0.00864 -0.00073
Mg4 -0.01037 -0.02276 0.00542
Mg5 0.00315 -0.01227 -0.00242
Zn1 0.00008 -0.00409 0.00059
Zn2 0.00990 -0.02862 -0.01081
Zn3 0.00457 0.02266 0.00363
Zn4 -0.00495 0.00902 -0.01300
Zn5 0.00125 -0.00029 0.00117
Zn6 -0.00114 -0.00333 -0.00380
Zn7 -0.00138 0.00373 0.00085
Zn8 0.00089 0.00125 -0.00523
Sn1 -0.00003 -0.00443 0.00806
Sn2 -0.03808 0.12188 0.03439
Sn3 0.00070 -0.00124 -0.00426
Sn4 0.00025 0.00124 -0.01245
Sn5 -0.00778 0.00338 -0.02888

Sn2 moved by 0.00007 0.00493 0.01417; energy -91390.119478
O1 0.00039 -0.00133 -0.00717
O2 -0.05261 0.05318 0.04270
O3 0.00365 -0.00979 -0.01195
O4 -0.00212 -0.01063 -0.00413
F1 -0.00222 0.00321 0.00025
F2 0.00236 -0.00125 0.00447
F3 -0.00106 0.00194 -0.00549
F4 0.00074 0.00762 0.01210
F5 -0.00009 0.00140 -0.00116
F6 -0.00041 -0.00297 0.00215
F7 0.00000 -0.00134 -0.00060
F8 -0.00006 0.00256 -0.00090
F9 0.00298 0.00287 0.00261
F10 0.03036 -0.01071 0.04240
F11 0.00006 0.00375 0.00758
F12 -0.00032 -0.00277 0.00297
F13 -0.00135 -0.00629 0.00124
F14 0.00131 0.00440 -0.00661
F15 -0.00011 -0.00230 0.00243
F16 -0.00081 0.00652 0.01444
F17 0.00249 0.00181 -0.00611
F18 -0.00205 -0.00254 -0.00464
F19 0.00114 -0.00062 0.00190
F20 0.00160 0.00103 0.00041
F21 0.00015 0.00109 0.00105
F22 0.00210 -0.00449 -0.00205
F23 -0.00494 0.00284 -0.00179
F24 0.00279 -0.00451 -0.00629
F25 -0.00057 -0.00092 -0.00394
F26 -0.00038 -0.00129 -0.00366
F27 -0.00177 0.00134 -0.00133
F28 0.00011 -0.00235 -0.00072
Mg1 0.00098 -0.02311 0.00977
Mg2 -0.00119 -0.00450 -0.00758
Mg3 0.00036 0.00419 0.00158
Mg4 0.00218 0.00337 -0.00608
Mg5 -0.00137 0.00647 -0.00141
Zn1 0.00058 0.00032 0.00275
Zn2 -0.00075 0.01852 -0.00943
Zn3 -0.01604 -0.00850 0.00316
Zn4 0.01749 0.01206 0.00230
Zn5 -0.00016 -0.00343 0.00433
Zn6 0.00070 0.00614 0.00027
Zn7 0.00018 -0.00231 0.00721
Zn8 -0.00157 0.00212 0.00961
Sn1 -0.00103 -0.00323 -0.00231
Sn2 0.01299 -0.07087 -0.15242
Sn3 -0.00031 0.00667 0.00729
Sn4 -0.00282 0.00759 0.01681
Sn5 0.00835 0.01907 0.04396

Sn2 moved by -0.00007 -0.00493 -0.01417; energy -91390.119435
O1 -0.00124 0.00126 0.00710
O2 0.05625 -0.05667 -0.04680
O3 -0.00487 0.00566 0.01425
O4 0.00163 0.01003 0.00328
F1 0.00257 -0.00293 -0.00102
F2 -0.00215 0.00026 -0.00557
F3 0.00060 -0.00186 0.00622
F4 -0.00070 -0.00601 -0.01354
F5 0.00003 -0.00145 0.00207
F6 -0.00010 0.00303 -0.00335
F7 0.00008 0.00088 -0.00015
F8 -0.00036 -0.00218 0.00046
F9 -0.00207 -0.00270 -0.00273
F10 -0.02923 0.01091 -0.04179
F11 -0.00067 -0.00364 -0.00869
F12 -0.00068 0.00246 -0.00443
F13 0.00119 0.00559 -0.00155
F14 -0.00350 -0.00467 0.00648
F15 -0.00055 0.00105 -0.00424
F16 0.00225 -0.00612 -0.01751
F17 -0.00164 -0.00100 0.00973
F18 0.00102 0.00213 0.00497
F19 0.00103 0.00050 -0.00412
F20 -0.00016 0.00029 0.00426
F21 -0.00046 -0.00090 -0.00133
F22 -0.00051 0.00257 0.00110
F23 0.00505 -0.00191 0.00022
F24 -0.00172 0.00533 0.00674
F25 0.00186 0.00132 0.00698
F26 -0.00010 0.00068 0.00432
F27 0.00056 -0.00042 0.00369
F28 -0.00019 0.00177 -0.00001
Mg1 -0.00128 0.02116 -0.00982
Mg2 0.00154 0.00482 0.01049
Mg3 -0.00026 -0.00308 -0.00069
Mg4 -0.00277 -0.00253 0.00970
Mg5 0.00086 -0.00469 0.00436
Zn1 0.00047 -0.00015 -0.00482
Zn2 0.00055 -0.01858 0.01300
Zn3 0.01600 0.00679 -0.00146
Zn4 -0.01739 -0.01314 -0.00152
Zn5 0.00123 0.00298 -0.00776
Zn6 -0.00103 -0.00375 0.00016
Zn7 -0.00010 0.00205 -0.00863
Zn8 0.00305 -0.00106 -0.01169
Sn1 -0.00065 0.00313 -0.00040
Sn2 -0.01923 0.07243 0.15662
Sn3 -0.00041 -0.00335 -0.01074
Sn4 0.00303 -0.00839 -0.01726
Sn5 -0.00689 -0.01787 -0.04460

Sn3 moved by 0.01500 0.00000 0.00000; energy -91390.120084
O1 -0.00352 0.00293 -0.00283
O2 0.00225 0.00239 -0.00082
O3 0.02381 0.00431 -0.00559
O4 0.02908 -0.01013 -0.01531
F1 -0.00050 0.00021 -0.00090
F2 -0.00072 0.00018 -0.00048
F3 -0.00582 0.00077 0.00078
F4 0.00036 0.00128 -0.00050
F5 0.00078 0.00049 0.00122
F6 0.00102 -0.00100 -0.00055
F7 -0.00028 -0.00025 -0.00045
F8 -0.00168 -0.00080 -0.00085
F9 0.00003 -0.00133 0.00039
F10 -0.00024 0.00039 -0.00085
F11 -0.00032 -0.00011 -0.00053
F12 -0.00015 -0.00058 -0.00055
F13 -0.00015 -0.00013 -0.00038
F14 0.00020 0.00063 -0.00069
F15 -0.00245 -0.00100 -0.00065
F16 0.00078 0.00081 -0.00166
F17 0.00991 -0.00238 0.00198
F18 -0.00354 0.00125 0.00089
F19 -0.00014 0.00079 -0.00076
F20 -0.00068 0.00090 0.00173
F21 -0.00408 -0.00004 0.00089
F22 -0.00733 -0.00327 -0.00609
F23 0.00095 0.00033 -0.00047
F24 0.00006 0.00107 0.00018
F25 0.01138 -0.00963 0.00204
F26 -0.00024 -0.00042 0.00073
F27 0.00093 0.00082 0.00168
F28 0.00014 -0.00026 -0.00040
Mg1 -0.00682 -0.00036 -0.00369
Mg2 0.00177 0.00031 0.00155
Mg3 -0.00012 0.00016 0.00014
Mg4 -0.00158 -0.00063 0.00425
Mg5 0.00054 0.00118 0.00151
Zn1 0.00126 0.00049 -0.00124
Zn2 -0.01265 0.00377 0.00448
Zn3 0.00031 -0.00076 0.00114
Zn4 0.00069 -0.00049 0.00102
Zn5 -0.00045 -0.00321 -0.00250
Zn6 0.02805 -0.00636 -0.02048
Zn7 0.02058 0.00257 0.01983
Zn8 0.00786 0.00606 -0.00407
Sn1 0.00868 0.00098 -0.00365
Sn2 -0.00014 -0.00287 0.00212
Sn3 -0.08478 0.02710 0.02079
Sn4 -0.00361 -0.00473 0.00127
Sn5 -0.00947 -0.01140 0.00632

Sn3 moved by -0.01500 0.00000 0.00000; energy -91390.120076
O1 0.00262 -0.00312 0.00283
O2 -0.00231 -0.00191 -0.00038
O3 -0.02516 -0.00840 0.00790
O4 -0.02985 0.00998 0.01516
F1 0.00086 0.00005 0.00009
F2 0.00095 -0.00112 -0.00053
F3 0.00547 -0.00069 -0.00009
F4 -0.00032 0.00036 -0.00096
F5 -0.00083 -0.00051 -0.00034
F6 -0.00151 0.00107 -0.00064
F7 0.00036 -0.00019 -0.00032
F8 0.00124 0.00121 0.00040
F9 0.00094 0.00153 -0.00042
F10 -0.00121 0.00056 -0.00136
F11 -0.00030 0.00023 -0.00057
F12 -0.00085 0.00020 -0.00094
F13 0.00002 -0.00057 0.00001
F14 -0.00229 -0.00084 0.00058
F15 0.00177 -0.00024 -0.00114
F16 0.00066 -0.00035 -0.00145
F17 -0.00925 0.00317 0.00150
F18 0.00250 -0.00176 -0.00052
F19 0.00232 -0.00092 -0.00148
F20 0.00215 0.00045 0.00297
F21 0.00380 0.00018 -0.00110
F22 0.00915 0.00141 0.00518
F23 -0.00080 0.00050 -0.00119
F24 0.00097 -0.00020 0.00028
F25 -0.01330 0.01046 0.00065
F26 -0.00021 -0.00013 -0.00010
F27 -0.00218 0.00011 0.00067
F28 -0.00022 -0.00027 -0.00036
Mg1 0.00641 -0.00144 0.00371
Mg2 -0.00150 -0.00004 0.00138
Mg3 0.00021 0.00089 0.00080
Mg4 0.00100 0.00167 -0.00064
Mg5 -0.00105 0.00058 0.00152
Zn1 -0.00019 -0.00042 -0.00080
Zn2 0.01226 -0.00381 -0.00109
Zn3 -0.00046 -0.00101 0.00038
Zn4 -0.00067 -0.00056 -0.00012
Zn5 0.00147 0.00270 -0.00090
Zn6 -0.02832 0.00904 0.02135
Zn7 -0.02047 -0.00280 -0.02172
Zn8 -0.00658 -0.00491 0.00196
Sn1 -0.01043 -0.00120 0.00090
Sn2 0.00006 -0.00077 0.00129
Sn3 0.08776 -0.02480 -0.02441
Sn4 0.00409 0.00387 -0.00175
Sn5 0.01114 0.01281 -0.00618

Sn3 moved by 0.00137 0.01494 0.00000; energy -91390.119090
O1 -0.00290 0.00551 0.00178
O2 -0.00226 -0.00198 -0.00687
O3 0.02199 0.10102 -0.02079
O4 -0.01462 0.04422 0.02904
F1 0.00010 0.00260 -0.00255
F2 0.00121 -0.00080 -0.00315
F3 0.00762 0.00269 -0.00966
F4 0.00044 0.00116 -0.00447
F5 0.00019 -0.00346 -0.00235
F6 -0.00068 0.00295 -0.00041
F7 0.00015 -0.00152 -0.00083
F8 -0.00009 -0.00137 -0.00344
F9 0.00002 -0.00974 0.00220
F10 -0.00200 0.00288 -0.00337
F11 -0.00064 0.00040 -0.00367
F12 -0.00106 -0.00161 0.00379
F13 -0.00018 -0.00173 0.00146
F14 -0.00336 -0.00859 0.00046
F15 0.00078 0.00156 -0.00356
F16 -0.00029 -0.00295 -0.00048
F17 -0.00582 0.00896 -0.01036
F18 -0.00420 -0.00054 -0.00293
F19 0.00131 0.00053 0.00420
F20 0.00118 -0.00276 0.00016
F21 0.00234 -0.00250 -0.00123
F22 0.00350 0.00913 0.00586
F23 0.00391 -0.00221 0.00411
F24 0.00105 -0.00368 0.00055
F25 -0.00902 0.01558 0.00466
F26 -0.00021 -0.00796 0.00233
F27 -0.00090 -0.00440 -0.00075
F28 -0.00014 -0.00278 -0.00039
Mg1 -0.00064 -0.00187 0.01235
Mg2 -0.00029 -0.00087 0.00647
Mg3 0.00017 0.00440 0.00038
Mg4 -0.00053 0.00427 -0.00951
Mg5 -0.00048 0.00104 -0.00158
Zn1 0.00101 0.00674 0.00246
Zn2 0.00462 -0.00453 0.01218
Zn3 0.00191 0.00588 0.00255
Zn4 -0.00052 -0.00183 -0.00148
Zn5 -0.00029 0.01537 0.00127
Zn6 -0.00669 -0.00731 -0.00038
Zn7 0.00125 -0.01015 0.00528
Zn8 0.01655 0.01128 -0.00868
Sn1 -0.00644 0.01065 -0.00853
Sn2 0.00073 0.00095 0.00607
Sn3 0.01695 -0.22414 -0.00682
Sn4 -0.01191 0.00493 -0.01302
Sn5 -0.01287 0.04659 0.02165

Sn3 moved by -0.00137 -0.01494 0.00000; energy -91390.119095
O1 0.00197 -0.00551 -0.00188
O2 0.00215 0.00251 0.00556
O3 -0.02114 -0.09581 0.02044
O4 0.01344 -0.04416 -0.02837
F1 0.00028 -0.00231 0.00168
F2 -0.00095 -0.00006 0.00213
F3 -0.00813 -0.00276 0.01039
F4 -0.00039 0.00050 0.00298
F5 -0.00026 0.00340 0.00328
F6 0.00017 -0.00293 -0.00077
F7 -0.00007 0.00106 0.00008
F8 -0.00032 0.00168 0.00297
F9 0.00091 0.00988 -0.00222
F10 0.00052 -0.00189 0.00110
F11 0.00001 -0.00028 0.00256
F12 0.00010 0.00122 -0.00532
F13 0.00004 0.00103 -0.00184
F14 0.00123 0.00842 -0.00059
F15 -0.00142 -0.00283 0.00181
F16 0.00173 0.00343 -0.00266
F17 0.00662 -0.00833 0.01390
F18 0.00309 0.00018 0.00327
F19 0.00083 -0.00070 -0.00647
F20 0.00024 0.00410 0.00457
F21 -0.00274 0.00269 0.00103
F22 -0.00182 -0.01105 -0.00664
F23 -0.00371 0.00305 -0.00576
F24 -0.00001 0.00459 -0.00007
F25 0.01023 -0.01533 -0.00160
F26 -0.00027 0.00742 -0.00167
F27 -0.00028 0.00537 0.00315
F28 0.00007 0.00223 -0.00036
Mg1 0.00032 0.00016 -0.01226
Mg2 0.00054 0.00113 -0.00352
Mg3 -0.00008 -0.00333 0.00052
Mg4 -0.00001 -0.00321 0.01333
Mg5 -0.00005 0.00078 0.00461
Zn1 0.00003 -0.00661 -0.00460
Zn2 -0.00484 0.00437 -0.00880
Zn3 -0.00201 -0.00773 -0.00100
Zn4 0.00056 0.00072 0.00245
Zn5 0.00137 -0.01603 -0.00482
Zn6 0.00644 0.00956 0.00060
Zn7 -0.00105 0.00994 -0.00648
Zn8 -0.01495 -0.01016 0.00652
Sn1 0.00496 -0.01066 0.00575
Sn2 -0.00082 -0.00463 -0.00257
Sn3 -0.01883 0.21683 0.00415
Sn4 0.01215 -0.00584 0.01242
Sn5 0.01412 -0.04407 -0.02100

Sn3 moved by 0.00007 0.00493 0.01417; energy -91390.119715
O1 -0.00107 0.00665 -0.00004
O2 -0.00001 -0.01067 -0.00464
O3 -0.00341 0.01480 0.02296
O4 -0.02030 0.02895 0.06100
F1 -0.00031 0.00123 -0.00654
F2 0.00182 -0.00671 -0.00462
F3 0.00689 -0.00138 -0.00179
F4 0.00045 -0.00195 -0.00938
F5 0.00036 -0.00541 -0.00141
F6 -0.00098 0.00441 -0.00718
F7 -0.00028 -0.00081 -0.00309
F8 -0.00076 -0.00620 -0.00474
F9 0.00007 -0.00236 0.00035
F10 -0.00219 0.00312 -0.00817
F11 -0.00086 -0.00221 -0.00743
F12 0.00021 0.00184 -0.00083
F13 -0.00038 0.00139 -0.00233
F14 -0.00430 -0.00340 0.00280
F15 0.00094 0.00140 -0.00977
F16 0.00031 -0.00120 -0.00348
F17 -0.00818 0.00165 -0.00439
F18 0.00144 -0.00404 0.00601
F19 0.00008 0.00216 0.00050
F20 0.00141 -0.00013 0.00542
F21 0.00117 -0.00376 0.00295
F22 -0.00550 0.00253 0.00374
F23 0.00028 0.00086 -0.00328
F24 -0.00020 0.00201 0.00339
F25 -0.00195 0.00796 0.02366
F26 -0.00011 -0.00108 0.00132
F27 -0.00057 -0.00182 0.00313
F28 0.00017 0.00017 -0.00318
Mg1 -0.00488 0.00899 0.02452
Mg2 -0.00007 0.00406 0.01312
Mg3 -0.00015 0.00137 0.00615
Mg4 0.00062 -0.00505 0.00279
Mg5 -0.00091 -0.00309 0.00648
Zn1 0.00117 0.00483 -0.00043
Zn2 0.00844 0.00973 0.03142
Zn3 0.00074 0.00417 0.00013
Zn4 0.00030 -0.00378 0.00486
Zn5 0.00012 0.00637 -0.00601
Zn6 -0.01525 0.00479 -0.00375
Zn7 0.00914 -0.00582 0.00286
Zn8 0.00125 -0.00237 -0.00825
Sn1 -0.00097 -0.00044 -0.01008
Sn2 -0.00049 0.00158 0.01126
Sn3 0.03062 -0.08085 -0.11482
Sn4 0.00202 -0.01334 0.00129
Sn5 0.00400 0.04089 -0.01249

Sn3 moved by -0.00007 -0.00493 -0.01417; energy -91390.119777
O1 0.00019 -0.00681 -0.00010
O2 -0.00005 0.01109 0.00346
O3 0.00206 -0.01949 -0.02060
O4 0.01704 -0.02573 -0.05665
F1 0.00071 -0.00101 0.00575
F2 -0.00157 0.00578 0.00366
F3 -0.00748 0.00143 0.00238
F4 -0.00040 0.00358 0.00798
F5 -0.00043 0.00548 0.00226
F6 0.00047 -0.00429 0.00598
F7 0.00036 0.00038 0.00233
F8 0.00036 0.00668 0.00428
F9 0.00088 0.00243 -0.00033
F10 0.00072 -0.00222 0.00603
F11 0.00021 0.00234 0.00637
F12 -0.00119 -0.00222 -0.00061
F13 0.00024 -0.00209 0.00196
F14 0.00217 0.00318 -0.00291
F15 -0.00158 -0.00263 0.00800
F16 0.00111 0.00163 0.00040
F17 0.00905 -0.00090 0.00756
F18 -0.00247 0.00363 -0.00560
F19 0.00208 -0.00228 -0.00266
F20 0.00005 0.00145 -0.00080
F21 -0.00142 0.00383 -0.00321
F22 0.00727 -0.00426 -0.00432
F23 -0.00011 -0.00003 0.00163
F24 0.00127 -0.00117 -0.00295
F25 0.00315 -0.00760 -0.02073
F26 -0.00037 0.00055 -0.00072
F27 -0.00066 0.00275 -0.00083
F28 -0.00025 -0.00070 0.00242
Mg1 0.00469 -0.01097 -0.02489
Mg2 0.00031 -0.00381 -0.01025
Mg3 0.00026 -0.00037 -0.00521
Mg4 -0.00117 0.00608 0.00073
Mg5 0.00037 0.00483 -0.00350
Zn1 -0.00012 -0.00477 -0.00156
Zn2 -0.00859 -0.00965 -0.02765
Zn3 -0.00084 -0.00594 0.00133
Zn4 -0.00025 0.00279 -0.00394
Zn5 0.00094 -0.00688 0.00271
Zn6 0.01486 -0.00236 0.00398
Zn7 -0.00919 0.00574 -0.00407
Zn8 0.00009 0.00334 0.00627
Sn1 -0.00075 0.00047 0.00726
Sn2 0.00039 -0.00515 -0.00792
Sn3 -0.02828 0.08029 0.10648
Sn4 -0.00169 0.01259 -0.00171
Sn5 -0.00250 -0.03898 0.01250

Sn4 moved by 0.01500 0.00000 0.00000; energy -91390.119407
O1 0.07854 0.01226 -0.00802
O2 -0.00162 -0.00001 -0.00199
O3 -0.01230 0.00332 -0.01547
O4 0.00267 0.00080 -0.00269
F1 0.00236 -0.00698 -0.00578
F2 0.00081 -0.00066 -0.00160
F3 -0.00719 -0.00330 0.00075
F4 0.00107 0.00101 -0.00072
F5 -0.00097 -0.00014 0.00048
F6 -0.00096 0.00047 -0.00077
F7 -0.00157 0.00360 -0.00145
F8 0.00104 -0.00046 -0.00006
F9 0.00101 -0.00077 -0.00004
F10 -0.00571 -0.00137 0.00004
F11 -0.00153 0.00027 -0.00129
F12 0.00139 -0.00001 -0.00165
F13 -0.00712 0.00290 -0.00077
F14 -0.00219 -0.00118 -0.00062
F15 0.00037 0.00001 -0.00171
F16 -0.00121 -0.00039 -0.00255
F17 0.00684 0.01068 0.00011
F18 -0.00189 -0.00006 0.00508
F19 -0.00022 0.00086 -0.00401
F20 -0.00141 0.00154 0.00383
F21 -0.00104 0.00076 -0.00081
F22 -0.00063 -0.00063 -0.00120
F23 0.02432 -0.00617 0.01597
F24 0.03825 -0.03297 -0.02276
F25 0.00539 -0.00190 0.00628
F26 -0.00848 0.00034 -0.00051
F27 0.00213 0.00147 0.00246
F28 0.00564 -0.00574 0.00132
Mg1 0.00367 -0.00473 -0.00063
Mg2 -0.00090 0.00271 0.00352
Mg3 0.00832 0.00390 -0.00203
Mg4 0.00137 0.00018 0.00191
Mg5 -0.00720 -0.00849 0.00615
Zn1 -0.00501 -0.00956 0.00110
Zn2 0.00068 -0.00076 0.00359
Zn3 0.00157 -0.00056 0.00091
Zn4 0.03667 0.00840 0.02350
Zn5 0.00173 0.00180 -0.00104
Zn6 -0.00123 0.00157 -0.00113
Zn7 -0.00625 0.02439 -0.00475
Zn8 0.03954 -0.00523 -0.01554
Sn1 -0.00062 -0.00027 -0.00085
Sn2 -0.00220 -0.00169 -0.00142
Sn3 -0.00426 -0.01008 0.00432
Sn4 -0.17459 0.01349 0.01272
Sn5 -0.00714 0.00745 0.00980

Sn4 moved by -0.01500 0.00000 0.00000; energy -91390.119356
O1 -0.08764 -0.01522 0.00921
O2 0.00157 0.00046 0.00076
O3 0.01122 -0.00741 0.01748
O4 -0.00312 -0.00149 0.00184
F1 -0.00206 0.00727 0.00498
F2 -0.00054 -0.00026 0.00057
F3 0.00675 0.00339 -0.00005
F4 -0.00101 0.00064 -0.00076
F5 0.00093 0.00008 0.00041
F6 0.00046 -0.00042 -0.00044
F7 0.00157 -0.00407 0.00067
F8 -0.00148 0.00087 -0.00042
F9 -0.00007 0.00091 0.00004
F10 0.00426 0.00237 -0.00220
F11 0.00089 -0.00014 0.00018
F12 -0.00234 -0.00036 0.00014
F13 0.00696 -0.00362 0.00048
F14 0.00008 0.00093 0.00045
F15 -0.00102 -0.00123 -0.00010
F16 0.00266 0.00085 -0.00053
F17 -0.00591 -0.00995 0.00354
F18 0.00080 -0.00037 -0.00477
F19 0.00235 -0.00099 0.00177
F20 0.00280 -0.00019 0.00089
F21 0.00071 -0.00059 0.00058
F22 0.00223 -0.00126 0.00027
F23 -0.02470 0.00723 -0.01870
F24 -0.03747 0.03518 0.02402
F25 -0.00413 0.00228 -0.00324
F26 0.00797 -0.00105 0.00110
F27 -0.00329 -0.00051 -0.00007
F28 -0.00557 0.00528 -0.00212
Mg1 -0.00403 0.00287 0.00069
Mg2 0.00116 -0.00247 -0.00056
Mg3 -0.00827 -0.00267 0.00288
Mg4 -0.00192 0.00087 0.00168
Mg5 0.00673 0.01017 -0.00301
Zn1 0.00612 0.00948 -0.00313
Zn2 -0.00090 0.00070 -0.00015
Zn3 -0.00168 -0.00123 0.00062
Zn4 -0.03680 -0.00964 -0.02302
Zn5 -0.00069 -0.00221 -0.00234
Zn6 0.00095 0.00082 0.00151
Zn7 0.00654 -0.02479 0.00336
Zn8 -0.03809 0.00624 0.01379
Sn1 -0.00104 0.00019 -0.00196
Sn2 0.00198 -0.00190 0.00484
Sn3 0.00344 0.01337 -0.00781
Sn4 0.18411 -0.01272 -0.01381
Sn5 0.00849 -0.00569 -0.00957

Sn4 moved by 0.00137 0.01494 0.00000; energy -91390.119676
O1 0.02772 0.03206 -0.00616
O2 -0.00110 0.00049 -0.00331
O3 -0.00027 0.00182 0.00716
O4 -0.00139 0.00338 0.00273
F1 -0.00144 -0.00273 -0.00525
F2 0.00007 -0.00085 -0.00153
F3 -0.00053 -0.00350 0.00092
F4 0.00023 -0.00141 -0.00288
F5 -0.00061 -0.00646 0.00009
F6 -0.00108 -0.00226 0.00301
F7 0.00517 -0.00396 0.00418
F8 -0.00071 -0.01050 -0.00049
F9 0.00015 0.00009 -0.00097
F10 -0.00456 0.00285 -0.00521
F11 -0.00032 -0.00276 -0.00108
F12 -0.00138 0.00149 0.00211
F13 -0.00116 0.00634 -0.00099
F14 -0.00043 0.00268 -0.00251
F15 -0.00001 -0.00402 0.00251
F16 0.00179 0.00222 -0.00248
F17 0.00252 -0.00182 0.00363
F18 0.00070 0.00284 0.00220
F19 0.00175 0.00036 0.00095
F20 0.00340 -0.00377 -0.00214
F21 0.00039 -0.00131 -0.00034
F22 0.00157 -0.00122 0.00170
F23 0.00029 0.01535 -0.00823
F24 -0.03709 0.06497 0.03657
F25 0.00078 -0.00208 0.00848
F26 -0.00087 0.00668 -0.00234
F27 -0.00423 -0.00444 -0.00348
F28 -0.00558 -0.00414 0.00471
Mg1 -0.00527 0.01107 0.00506
Mg2 0.00048 0.00805 0.00266
Mg3 0.00651 0.00391 -0.00321
Mg4 0.00006 -0.00128 -0.00056
Mg5 -0.00480 0.00462 -0.01637
Zn1 -0.00398 0.03618 0.00068
Zn2 -0.00044 0.00282 -0.00035
Zn3 -0.00010 -0.00309 0.00280
Zn4 0.00494 -0.01387 0.01519
Zn5 0.00176 0.00324 0.00238
Zn6 0.00017 0.00134 -0.00433
Zn7 0.01759 0.02457 -0.00494
Zn8 0.00015 -0.01958 -0.00520
Sn1 -0.00089 0.00325 0.00051
Sn2 -0.00025 -0.00346 0.01045
Sn3 -0.00494 0.00646 -0.01675
Sn4 -0.00086 -0.14070 -0.02263
Sn5 0.00604 -0.00986 0.00302

Sn4 moved by -0.00137 -0.01494 0.00000; energy -91390.119703
O1 -0.03016 -0.03238 0.00634
O2 0.00103 -0.00005 0.00210
O3 -0.00096 -0.00613 -0.00477
O4 0.00091 -0.00414 -0.00354
F1 0.00189 0.00289 0.00445
F2 0.00020 -0.00009 0.00054
F3 0.00004 0.00351 -0.00021
F4 -0.00020 0.00303 0.00147
F5 0.00051 0.00644 0.00077
F6 0.00055 0.00234 -0.00419
F7 -0.00502 0.00354 -0.00490
F8 0.00032 0.01090 0.00004
F9 0.00080 0.00007 0.00094
F10 0.00309 -0.00198 0.00298
F11 -0.00031 0.00287 0.00000
F12 0.00042 -0.00184 -0.00362
F13 0.00099 -0.00696 0.00059
F14 -0.00169 -0.00289 0.00237
F15 -0.00063 0.00277 -0.00426
F16 -0.00037 -0.00177 -0.00065
F17 -0.00168 0.00222 0.00001
F18 -0.00175 -0.00327 -0.00177
F19 0.00040 -0.00047 -0.00322
F20 -0.00196 0.00512 0.00681
F21 -0.00070 0.00149 0.00009
F22 0.00003 -0.00070 -0.00263
F23 -0.00012 -0.01459 0.00658
F24 0.03538 -0.06031 -0.03315
F25 0.00052 0.00244 -0.00551
F26 0.00043 -0.00712 0.00297
F27 0.00301 0.00538 0.00579
F28 0.00546 0.00389 -0.00552
Mg1 0.00511 -0.01294 -0.00514
Mg2 -0.00025 -0.00778 0.00021
Mg3 -0.00626 -0.00292 0.00410
Mg4 -0.00059 0.00226 0.00424
Mg5 0.00415 -0.00303 0.01922
Zn1 0.00485 -0.03578 -0.00256
Zn2 0.00023 -0.00285 0.00374
Zn3 -0.00003 0.00130 -0.00130
Zn4 -0.00474 0.01306 -0.01414
Zn5 -0.00066 -0.00378 -0.00575
Zn6 -0.00047 0.00111 0.00468
Zn7 -0.01802 -0.02497 0.00367
Zn8 0.00137 0.02054 0.00299
Sn1 -0.00080 -0.00334 -0.00325
Sn2 0.00016 -0.00005 -0.00703
Sn3 0.00432 -0.00296 0.01347
Sn4 0.00567 0.13644 0.01884
Sn5 -0.00453 0.01151 -0.00293

Sn4 moved by 0.00007 0.00493 0.01417; energy -91390.119654
O1 -0.00841 0.00630 0.02693
O2 -0.00164 -0.00360 -0.01271
O3 0.00037 -0.00169 0.00512
O4 -0.00058 0.00375 -0.00346
F1 -0.00205 -0.00520 0.00089
F2 -0.00004 -0.00114 -0.00438
F3 -0.00034 -0.00053 0.00237
F4 0.00059 -0.00147 -0.00170
F5 0.00016 -0.00149 0.00290
F6 -0.00017 0.00223 -0.00148
F7 0.00063 0.00315 0.00694
F8 -0.00047 -0.00262 0.00157
F9 0.00090 -0.00130 -0.00289
F10 -0.00548 0.00279 -0.00178
F11 -0.00068 -0.00085 -0.00143
F12 0.00132 0.00156 -0.00571
F13 -0.00292 0.00224 0.00096
F14 -0.00210 -0.00101 -0.00187
F15 -0.00033 0.00087 -0.00248
F16 0.00044 -0.00147 -0.00549
F17 0.00110 -0.00222 0.00672
F18 -0.00045 0.00085 -0.00298
F19 0.00010 0.00191 -0.00848
F20 0.00224 -0.00319 -0.00086
F21 -0.00020 -0.00027 -0.00312
F22 0.00089 -0.00032 -0.00199
F23 0.01565 -0.00919 0.02835
F24 -0.04100 0.05888 0.04946
F25 0.00175 0.00221 0.00342
F26 0.00124 0.00054 0.00433
F27 -0.00290 -0.00333 -0.00079
F28 -0.00028 0.00589 0.00777
Mg1 -0.00204 0.00412 -0.00146
Mg2 0.00054 0.00397 0.00320
Mg3 -0.00083 -0.00288 -0.00570
Mg4 -0.00043 -0.00186 0.00723
Mg5 -0.00096 -0.01975 0.00908
Zn1 0.00111 0.02061 -0.01374
Zn2 0.00020 -0.00065 0.00564
Zn3 -0.00052 0.00168 0.00763
Zn4 0.02506 0.00980 -0.00295
Zn5 0.00159 0.00308 -0.00170
Zn6 -0.00080 -0.00083 0.00427
Zn7 0.00425 0.00350 -0.01044
Zn8 -0.00233 -0.00593 -0.00532
Sn1 -0.00114 0.00231 0.00766
Sn2 -0.00603 0.00971 0.01750
Sn3 -0.00037 -0.00867 -0.00121
Sn4 0.01781 -0.06979 -0.12710
Sn5 0.00748 -0.00067 0.02324

Sn4 moved by -0.00007 -0.00493 -0.01417; energy -91390.119673
O1 0.00781 -0.00626 -0.02722
O2 0.00147 0.00413 0.01144
O3 -0.00133 -0.00263 -0.00233
O4 0.00008 -0.00432 0.00267
F1 0.00248 0.00548 -0.00183
F2 0.00032 0.00024 0.00336
F3 -0.00015 0.00055 -0.00166
F4 -0.00055 0.00316 0.00018
F5 -0.00022 0.00145 -0.00202
F6 -0.00034 -0.00216 0.00025
F7 -0.00056 -0.00360 -0.00774
F8 0.00005 0.00300 -0.00208
F9 0.00006 0.00140 0.00289
F10 0.00407 -0.00193 -0.00056
F11 0.00004 0.00098 0.00029
F12 -0.00230 -0.00197 0.00425
F13 0.00279 -0.00293 -0.00139
F14 -0.00007 0.00075 0.00179
F15 -0.00032 -0.00210 0.00067
F16 0.00096 0.00190 0.00237
F17 -0.00023 0.00287 -0.00311
F18 -0.00057 -0.00125 0.00341
F19 0.00207 -0.00207 0.00628
F20 -0.00081 0.00454 0.00560
F21 -0.00011 0.00043 0.00292
F22 0.00071 -0.00157 0.00109
F23 -0.01698 0.01086 -0.03227
F24 0.03945 -0.05374 -0.04711
F25 -0.00046 -0.00183 -0.00028
F26 -0.00169 -0.00105 -0.00366
F27 0.00169 0.00426 0.00318
F28 0.00021 -0.00643 -0.00859
Mg1 0.00172 -0.00592 0.00160
Mg2 -0.00030 -0.00375 -0.00020
Mg3 0.00090 0.00391 0.00669
Mg4 -0.00010 0.00292 -0.00358
Mg5 0.00043 0.02167 -0.00601
Zn1 -0.00006 -0.02050 0.01162
Zn2 -0.00041 0.00053 -0.00219
Zn3 0.00042 -0.00346 -0.00614
Zn4 -0.02522 -0.01086 0.00416
Zn5 -0.00052 -0.00356 -0.00179
Zn6 0.00050 0.00319 -0.00393
Zn7 -0.00406 -0.00346 0.00908
Zn8 0.00382 0.00688 0.00300
Sn1 -0.00054 -0.00234 -0.01054
Sn2 0.00605 -0.01344 -0.01411
Sn3 -0.00036 0.01201 -0.00240
Sn4 -0.01408 0.06385 0.12673
Sn5 -0.00581 0.00221 -0.02279

Sn5 moved by 0.01500 0.00000 0.00000; energy -91390.119605
O1 -0.00189 -0.00013 -0.00192
O2 0.04749 -0.01269 0.01696
O3 0.04782 -0.02885 -0.02940
O4 0.02172 -0.00940 0.00077
F1 0.00009 0.00056 -0.00001
F2 -0.00427 0.00040 0.00244
F3 -0.00045 0.00016 -0.00036
F4 0.00271 0.00151 -0.00198
F5 0.00011 -0.00050 0.00076
F6 0.00022 -0.00084 0.00069
F7 -0.00077 -0.00019 -0.00066
F8 -0.00019 0.00029 -0.00026
F9 -0.00225 0.00054 -0.00040
F10 0.00115 -0.00089 -0.00103
F11 -0.00211 0.00066 -0.00185
F12 -0.00004 -0.00080 -0.00065
F13 -0.00007 -0.00074 -0.00012
F14 0.01469 -0.00064 0.00046
F15 -0.00067 -0.00161 0.00046
F16 0.00042 -0.00238 -0.00369
F17 0.00125 0.00101 0.00177
F18 -0.01021 0.00468 -0.00021
F19 0.00047 -0.00023 -0.00085
F20 -0.00254 -0.00015 0.00273
F21 -0.00238 -0.00141 -0.00115
F22 -0.00182 0.00015 -0.00058
F23 0.00103 -0.00004 -0.00003
F24 0.00058 0.00035 -0.00501
F25 0.00170 -0.00211 -0.00012
F26 -0.00078 -0.00109 0.00428
F27 0.00281 0.00139 0.00116
F28 0.00077 -0.00070 -0.00059
Mg1 -0.00017 -0.00096 0.00080
Mg2 0.00066 0.00067 -0.00208
Mg3 0.00003 0.00122 -0.00131
Mg4 -0.00043 0.00224 0.00240
Mg5 -0.00018 0.00192 0.00105
Zn1 0.00072 -0.00319 0.00029
Zn2 -0.00496 -0.01385 0.00618
Zn3 0.03911 -0.00194 0.00896
Zn4 0.00101 -0.00080 0.00147
Zn5 -0.00101 0.01020 -0.00952
Zn6 0.01362 0.01875 -0.00645
Zn7 0.00030 0.00023 0.00076
Zn8 0.02320 -0.00379 -0.00910
Sn1 0.00242 -0.00385 -0.00041
Sn2 -0.01977 0.00852 0.00610
Sn3 -0.01071 -0.01082 0.00619
Sn4 -0.00757 0.00557 0.00474
Sn5 -0.15089 0.04357 0.00832

Sn5 moved by -0.01500 0.00000 0.00000; energy -91390.119600
O1 0.00099 0.00008 0.00191
O2 -0.04585 0.01288 -0.01594
O3 -0.04815 0.02305 0.03003
O4 -0.02235 0.00859 -0.00158
F1 0.00029 -0.00030 -0.00084
F2 0.00454 -0.00127 -0.00359
F3 0.00003 -0.00011 0.00106
F4 -0.00269 0.00013 0.00051
F5 -0.00017 0.00045 0.00012
F6 -0.00072 0.00088 -0.00187
F7 0.00085 -0.00026 -0.00009
F8 -0.00023 0.00009 -0.00022
F9 0.00314 -0.00052 0.00041
F10 -0.00257 0.00186 -0.00116
F11 0.00151 -0.00055 0.00076
F12 -0.00094 0.00042 -0.00084
F13 -0.00006 0.00003 -0.00025
F14 -0.01546 0.00107 -0.00076
F15 -0.00001 0.00039 -0.00223
F16 0.00106 0.00284 0.00054
F17 -0.00045 -0.00025 0.00185
F18 0.00909 -0.00510 0.00058
F19 0.00169 0.00008 -0.00137
F20 0.00398 0.00146 0.00197
F21 0.00209 0.00154 0.00093
F22 0.00351 -0.00199 -0.00039
F23 -0.00088 0.00088 -0.00163
F24 0.00040 0.00051 0.00556
F25 -0.00049 0.00253 0.00315
F26 0.00035 0.00050 -0.00359
F27 -0.00403 -0.00044 0.00118
F28 -0.00086 0.00016 -0.00016
Mg1 -0.00013 -0.00083 -0.00076
Mg2 -0.00040 -0.00045 0.00510
Mg3 0.00006 -0.00014 0.00221
Mg4 -0.00014 -0.00118 0.00125
Mg5 -0.00034 -0.00015 0.00197
Zn1 0.00036 0.00334 -0.00236
Zn2 0.00457 0.01382 -0.00280
Zn3 -0.03921 0.00046 -0.00689
Zn4 -0.00100 -0.00028 -0.00054
Zn5 0.00200 -0.01058 0.00601
Zn6 -0.01375 -0.01689 0.00705
Zn7 -0.00019 -0.00048 -0.00217
Zn8 -0.02188 0.00469 0.00646
Sn1 -0.00406 0.00393 -0.00243
Sn2 0.01967 -0.01225 -0.00298
Sn3 0.00990 0.01443 -0.00957
Sn4 0.00806 -0.00648 -0.00521
Sn5 0.14883 -0.04053 -0.00843

Sn5 moved by 0.00137 0.01494 0.00000; energy -91390.119524
O1 0.00168 0.00285 -0.00198
O2 -0.00125 0.02258 -0.00694
O3 -0.03203 0.05592 0.03060
O4 -0.00152 0.03872 -0.01417
F1 0.00041 0.00117 -0.00185
F2 -0.00078 0.00853 -0.00178
F3 0.00125 -0.00119 -0.00292
F4 0.00086 0.00499 -0.00033
F5 -0.00021 -0.00210 0.00248
F6 0.00075 -0.00413 0.00360
F7 0.00008 -0.00077 0.00178
F8 -0.00010 -0.00207 0.00059
F9 -0.00485 -0.00578 0.00086
F10 -0.00332 0.00199 -0.00491
F11 -0.00081 0.00133 -0.00075
F12 -0.00038 -0.00323 -0.00109
F13 0.00011 -0.00125 -0.00025
F14 -0.00478 0.00079 0.00112
F15 -0.00230 -0.00233 0.00549
F16 0.00057 0.00004 -0.00416
F17 -0.00058 0.00053 -0.00231
F18 0.00648 0.01256 0.00097
F19 0.00112 -0.00196 -0.00260
F20 -0.00147 -0.00276 0.00251
F21 -0.00071 -0.00555 -0.00118
F22 0.00390 -0.00156 0.00077
F23 -0.00116 0.00041 -0.00356
F24 0.00033 0.00241 0.00629
F25 -0.00305 -0.00442 -0.00467
F26 -0.00097 0.00390 0.00485
F27 0.00166 -0.00408 0.00347
F28 -0.00023 0.00005 0.00165
Mg1 -0.00044 -0.00002 0.00204
Mg2 0.00107 -0.00272 -0.00089
Mg3 -0.00030 0.00198 -0.00391
Mg4 -0.00085 0.00690 0.00318
Mg5 0.00033 0.00433 -0.00020
Zn1 -0.00053 0.00345 -0.00753
Zn2 -0.01518 -0.00249 -0.02102
Zn3 0.00965 -0.01222 0.01447
Zn4 0.00110 -0.00058 0.00359
Zn5 0.00408 0.01607 -0.01438
Zn6 0.02392 0.00265 -0.00553
Zn7 0.00091 0.00058 0.00474
Zn8 -0.00540 -0.01630 -0.00242
Sn1 -0.00008 0.01460 -0.00010
Sn2 0.00189 -0.00377 0.02255
Sn3 -0.01318 0.04656 0.02475
Sn4 0.00602 -0.01117 0.00266
Sn5 0.02826 -0.16340 -0.03361

Sn5 moved by -0.00137 -0.01494 0.00000; energy -91390.119464
O1 -0.00257 -0.00297 0.00185
O2 0.00085 -0.02195 0.00551
O3 0.03238 -0.06139 -0.03024
O4 0.00077 -0.04444 0.01534
F1 -0.00002 -0.00091 0.00101
F2 0.00103 -0.00951 0.00083
F3 -0.00171 0.00123 0.00365
F4 -0.00083 -0.00334 -0.00113
F5 0.00014 0.00206 -0.00157
F6 -0.00126 0.00420 -0.00482
F7 0.00000 0.00033 -0.00255
F8 -0.00031 0.00244 -0.00105
F9 0.00576 0.00591 -0.00087
F10 0.00183 -0.00102 0.00266
F11 0.00018 -0.00123 -0.00033
F12 -0.00059 0.00285 -0.00043
F13 -0.00024 0.00057 -0.00014
F14 0.00306 -0.00057 -0.00138
F15 0.00166 0.00109 -0.00731
F16 0.00087 0.00047 0.00103
F17 0.00141 0.00021 0.00598
F18 -0.00776 -0.01294 -0.00059
F19 0.00104 0.00182 0.00034
F20 0.00292 0.00409 0.00220
F21 0.00040 0.00570 0.00095
F22 -0.00234 -0.00038 -0.00170
F23 0.00131 0.00044 0.00186
F24 0.00071 -0.00146 -0.00582
F25 0.00437 0.00479 0.00778
F26 0.00048 -0.00443 -0.00417
F27 -0.00285 0.00500 -0.00106
F28 0.00015 -0.00057 -0.00241
Mg1 0.00015 -0.00176 -0.00203
Mg2 -0.00085 0.00302 0.00381
Mg3 0.00040 -0.00093 0.00483
Mg4 0.00030 -0.00588 0.00052
Mg5 -0.00086 -0.00257 0.00326
Zn1 0.00155 -0.00337 0.00540
Zn2 0.01512 0.00252 0.02465
Zn3 -0.00979 0.01013 -0.01286
Zn4 -0.00106 -0.00049 -0.00263
Zn5 -0.00293 -0.01647 0.01081
Zn6 -0.02454 -0.00020 0.00598
Zn7 -0.00081 -0.00075 -0.00619
Zn8 0.00681 0.01726 0.00045
Sn1 -0.00162 -0.01457 -0.00269
Sn2 -0.00186 -0.00013 -0.01913
Sn3 0.01276 -0.04400 -0.02871
Sn4 -0.00564 0.01030 -0.00300
Sn5 -0.02806 0.17182 0.03406

Sn5 moved by 0.00007 0.00493 0.01417; energy -91390.119280
O1 0.00092 -0.00185 -0.00411
O2 0.03665 -0.01078 0.03229
O3 -0.05168 0.04819 0.06292
O4 -0.00063 0.01087 0.02064
F1 0.00084 -0.00154 -0.00504
F2 -0.00172 0.00191 0.00133
F3 -0.00055 -0.00164 -0.00135
F4 0.00161 0.00267 -0.00587
F5 0.00006 0.00109 -0.00117
F6 -0.00015 0.00161 -0.00109
F7 -0.00021 0.00063 -0.00186
F8 -0.00025 0.00035 -0.00234
F9 -0.00451 -0.00053 0.00264
F10 -0.00249 -0.00126 -0.00717
F11 -0.00194 0.00157 -0.00536
F12 0.00001 -0.00229 -0.00075
F13 0.00010 -0.00098 -0.00316
F14 -0.00258 -0.00099 0.00988
F15 -0.00047 0.00133 -0.00092
F16 -0.00188 -0.00610 -0.00464
F17 0.00046 -0.00258 -0.00060
F18 0.00461 0.00341 0.00975
F19 0.00062 -0.00025 -0.00086
F20 0.00077 0.00107 0.00360
F21 0.00044 -0.00230 0.00173
F22 0.00072 0.00149 0.00440
F23 -0.00329 0.00074 -0.00793
F24 0.00395 -0.00085 0.00426
F25 -0.00093 -0.00148 0.00422
F26 0.00040 0.00496 -0.00081
F27 -0.00052 0.00036 0.00226
F28 0.00012 0.00155 -0.00221
Mg1 -0.00043 -0.00030 0.00723
Mg2 -0.00009 -0.00258 0.00719
Mg3 -0.00032 -0.00176 0.00428
Mg4 0.00022 0.00374 0.00164
Mg5 -0.00054 -0.00046 0.00449
Zn1 0.00096 -0.00353 0.00020
Zn2 0.00239 -0.02215 0.00722
Zn3 0.01365 0.00431 -0.00907
Zn4 0.00242 0.00311 0.00814
Zn5 -0.00017 -0.00092 -0.00519
Zn6 -0.00132 -0.00362 -0.00969
Zn7 0.00062 0.00353 0.00331
Zn8 -0.01749 -0.00636 0.00347
Sn1 -0.00099 0.00448 -0.00529
Sn2 -0.00884 0.02601 0.04339
Sn3 0.00154 0.03650 -0.01239
Sn4 0.01135 -0.00214 0.02267
Sn5 0.01853 -0.08619 -0.17433

Sn5 moved by -0.00007 -0.00493 -0.01417; energy -91390.119255
O1 -0.00180 0.00176 0.00400
O2 -0.03426 0.01086 -0.03086
O3 0.05461 -0.05684 -0.06503
O4 0.00019 -0.01126 -0.02158
F1 -0.00045 0.00181 0.00419
F2 0.00196 -0.00283 -0.00229
F3 0.00011 0.00170 0.00205
F4 -0.00158 -0.00101 0.00437
F5 -0.00013 -0.00113 0.00204
F6 -0.00036 -0.00156 -0.00009
F7 0.00029 -0.00109 0.00109
F8 -0.00016 0.00004 0.00185
F9 0.00542 0.00070 -0.00266
F10 0.00109 0.00221 0.00501
F11 0.00131 -0.00145 0.00425
F12 -0.00099 0.00189 -0.00074
F13 -0.00023 0.00028 0.00279
F14 0.00028 0.00070 -0.00996
F15 -0.00019 -0.00257 -0.00083
F16 0.00330 0.00654 0.00151
F17 0.00036 0.00336 0.00423
F18 -0.00574 -0.00381 -0.00937
F19 0.00154 0.00010 -0.00135
F20 0.00068 0.00027 0.00108
F21 -0.00076 0.00249 -0.00195
F22 0.00088 -0.00340 -0.00532
F23 0.00349 0.00009 0.00631
F24 -0.00306 0.00187 -0.00398
F25 0.00221 0.00186 -0.00122
F26 -0.00088 -0.00560 0.00145
F27 -0.00070 0.00059 0.00010
F28 -0.00019 -0.00211 0.00145
Mg1 0.00014 -0.00151 -0.00718
Mg2 0.00032 0.00281 -0.00423
Mg3 0.00042 0.00284 -0.00336
Mg4 -0.00077 -0.00269 0.00200
Mg5 0.00001 0.00226 -0.00148
Zn1 0.00009 0.00365 -0.00224
Zn2 -0.00259 0.02195 -0.00386
Zn3 -0.01376 -0.00612 0.01043
Zn4 -0.00240 -0.00419 -0.00721
Zn5 0.00122 0.00038 0.00183
Zn6 0.00117 0.00609 0.00997
Zn7 -0.00053 -0.00377 -0.00470
Zn8 0.01915 0.00744 -0.00552
Sn1 -0.00069 -0.00454 0.00246
Sn2 0.00873 -0.02910 -0.03902
Sn3 -0.00223 -0.03339 0.00912
Sn4 -0.01120 0.00129 -0.02350
Sn5 -0.02342 0.09217 0.17592
```

The force constants are Φ(iα, jβ) = −ΔF(jβ)/Δu(iα), with the forces at rest taken off. In the first cell the force on O1 changes by -0.18749 eV/Å along its shift, so its spring that way is 0.18749/0.015 = 12.500 eV/Å² from this one sense. The two senses are averaged, and symmetry supplies the other atoms.

An exact Φ is symmetric, and each row sums to zero over the atoms, since moving the whole crystal costs nothing. The raw one is asymmetric by 0.00038 eV/Å² in root mean square and 0.0087 at most, and its sums miss zero by up to 0.0077. Both faults were taken out. That repair, weighted by the masses and applied to a mode's eigenvector, measures the mode's noise, which is taken as no less than the root-mean-square asymmetry divided by the mode's mean mass, weighted by the squared displacements. For the lowest mode its size is 3.72e-05 eV/Å²/amu, which is worth 521.47 × √3.72e-05 = 3.2 cm⁻¹. A mode whose frequency is under its own noise can't be told from zero.

Each site's own block of Φ gives the springs that hold it when all other atoms stand still, and the frequencies at which it would rattle alone:

| Site | Atoms | Principal springs (eV/Å²) | Lone frequencies (cm⁻¹) |
| --- | --- | --- | --- |
| O1 | 1 | 9.76 11.66 18.04 | 407 445 554 |
| O2 | 1 | 8.99 12.56 14.65 | 391 462 499 |
| O3 | 1 | 3.58 11.29 17.24 | 247 438 541 |
| O4 | 1 | 7.16 11.85 16.99 | 349 449 537 |
| F1 | 1 | 2.98 4.18 14.17 | 206 245 450 |
| F2 | 1 | 2.70 5.77 12.15 | 197 287 417 |
| F3 | 1 | 2.32 4.51 14.73 | 182 254 459 |
| F4 | 1 | 3.40 5.08 9.44 | 220 270 368 |
| F5 | 1 | 3.30 6.29 12.50 | 217 300 423 |
| F6 | 1 | 3.67 6.02 11.08 | 229 293 398 |
| F7 | 1 | 3.70 6.37 11.68 | 230 302 409 |
| F8 | 1 | 3.20 5.80 12.38 | 214 288 421 |
| F9 | 1 | 1.80 4.10 12.23 | 160 242 418 |
| F10 | 1 | 2.98 8.43 9.25 | 206 347 364 |
| F11 | 1 | 3.84 5.95 11.04 | 235 292 398 |
| F12 | 1 | 2.15 4.21 12.82 | 175 245 428 |
| F13 | 1 | 3.34 7.74 13.39 | 219 333 438 |
| F14 | 1 | 2.38 3.83 11.91 | 185 234 413 |
| F15 | 1 | 3.02 5.93 12.88 | 208 291 429 |
| F16 | 1 | 2.30 5.82 9.00 | 181 289 359 |
| F17 | 1 | 2.36 3.97 11.61 | 184 238 408 |
| F18 | 1 | 2.50 5.37 10.21 | 189 277 382 |
| F19 | 1 | 3.01 7.22 14.09 | 208 322 449 |
| F20 | 1 | 2.17 5.95 11.19 | 176 292 400 |
| F21 | 1 | 3.06 5.81 6.48 | 209 288 304 |
| F22 | 1 | 2.57 3.48 11.44 | 192 223 405 |
| F23 | 1 | 2.98 5.87 11.09 | 206 290 398 |
| F24 | 1 | 2.02 5.28 11.86 | 170 275 412 |
| F25 | 1 | 1.85 3.18 7.80 | 163 213 334 |
| F26 | 1 | 2.26 6.81 10.19 | 180 312 382 |
| F27 | 1 | 1.73 4.29 13.10 | 157 248 433 |
| F28 | 1 | 2.99 6.08 11.16 | 207 295 400 |
| Mg1 | 1 | 9.59 12.38 12.58 | 328 372 375 |
| Mg2 | 1 | 10.22 11.88 14.99 | 338 365 410 |
| Mg3 | 1 | 9.89 11.67 15.38 | 333 361 415 |
| Mg4 | 1 | 7.77 9.84 16.86 | 295 332 434 |
| Mg5 | 1 | 9.36 13.08 13.52 | 324 382 389 |
| Zn1 | 1 | 5.96 10.68 14.88 | 157 211 249 |
| Zn2 | 1 | 5.36 8.91 14.03 | 149 192 242 |
| Zn3 | 1 | 7.34 10.89 12.90 | 175 213 232 |
| Zn4 | 1 | 5.58 10.81 14.61 | 152 212 246 |
| Zn5 | 1 | 5.11 8.80 18.10 | 146 191 274 |
| Zn6 | 1 | 5.06 5.54 21.24 | 145 152 297 |
| Zn7 | 1 | 7.33 8.34 16.51 | 175 186 262 |
| Zn8 | 1 | 5.72 8.86 16.11 | 154 192 259 |
| Sn1 | 1 | 6.45 7.93 13.99 | 122 135 179 |
| Sn2 | 1 | 5.05 9.87 13.03 | 108 150 173 |
| Sn3 | 1 | 4.75 8.25 15.31 | 104 137 187 |
| Sn4 | 1 | 7.36 9.76 12.64 | 130 150 170 |
| Sn5 | 1 | 7.55 10.44 15.04 | 131 155 186 |

### The modes

Dividing Φ by the square roots of the two masses gives the dynamical matrix, whose eigenvalues are the squared frequencies. Three are the crystal's rigid translations, which leaves 147 optical modes. The matrix was first split by the point group's representations, so that each mode has a label however close two frequencies lie. By symmetry the optical modes are 147A, allowed in both Raman and infrared spectra.

For the highest mode the eigenvalue is 1.3069 eV/Å²/amu, and 521.47 × √1.3069 = 596.1 cm⁻¹. These are transverse frequencies, without the field of a long polar wave. The number of atoms that take part is the inverse of the sum of the squares of their shares of the kinetic energy.

| Mode | cm⁻¹ | THz | Symmetry | Allowed in | Atoms taking part | Kinetic energy and motion |
| --- | --- | --- | --- | --- | --- | --- |
| 1 | 42.7 | 1.28 | A | Raman and infrared | 13.0 | Sn 48%, Zn 23%, F 22% |
| 2 | 50.8 | 1.52 | A | Raman and infrared | 13.1 | Zn 37%, Sn 32%, F 26% |
| 3 | 52.7 | 1.58 | A | Raman and infrared | 7.1 | Sn 55%, Zn 21%, F 20% |
| 4 | 56.5 | 1.69 | A | Raman and infrared | 10.3 | Sn 64%, Zn 21% |
| 5 | 61.2 | 1.83 | A | Raman and infrared | 9.4 | Sn 54%, F 22%, Zn 18% |
| 6 | 62.8 | 1.88 | A | Raman and infrared | 10.9 | Sn 47%, Zn 28%, F 20% |
| 7 | 67.7 | 2.03 | A | Raman and infrared | 12.6 | Sn 52%, Zn 27%, F 16% |
| 8 | 73.2 | 2.19 | A | Raman and infrared | 10.8 | Zn 41%, Sn 40% |
| 9 | 76.0 | 2.28 | A | Raman and infrared | 10.1 | Sn 50%, F 22%, Zn 22% |
| 10 | 77.5 | 2.32 | A | Raman and infrared | 12.3 | Sn 50%, F 30% |
| 11 | 82.0 | 2.46 | A | Raman and infrared | 12.2 | Sn 46%, Zn 37% |
| 12 | 83.4 | 2.50 | A | Raman and infrared | 12.6 | Sn 36%, F 33%, Zn 27% |
| 13 | 84.6 | 2.54 | A | Raman and infrared | 16.9 | Zn 38%, Sn 30%, F 25% |
| 14 | 90.1 | 2.70 | A | Raman and infrared | 14.9 | Zn 35%, Sn 32%, F 24% |
| 15 | 93.1 | 2.79 | A | Raman and infrared | 17.8 | Zn 41%, Sn 31%, F 21% |
| 16 | 93.5 | 2.80 | A | Raman and infrared | 13.7 | Zn 34%, Sn 33%, F 27% |
| 17 | 98.9 | 2.96 | A | Raman and infrared | 16.5 | Sn 42%, Zn 30%, F 22% |
| 18 | 101.5 | 3.04 | A | Raman and infrared | 15.4 | Zn 41%, Sn 27%, F 27% |
| 19 | 106.8 | 3.20 | A | Raman and infrared | 18.5 | F 42%, Zn 31%, Sn 22% |
| 20 | 109.5 | 3.28 | A | Raman and infrared | 18.2 | Zn 45%, F 24%, Sn 24% |
| 21 | 114.1 | 3.42 | A | Raman and infrared | 15.1 | F 49%, Zn 35% |
| 22 | 115.8 | 3.47 | A | Raman and infrared | 26.5 | F 57%, Sn 21% |
| 23 | 116.3 | 3.49 | A | Raman and infrared | 18.8 | Zn 41%, F 35%, Sn 16% |
| 24 | 120.8 | 3.62 | A | Raman and infrared | 20.5 | F 37%, Zn 30%, Sn 28% |
| 25 | 121.9 | 3.65 | A | Raman and infrared | 18.5 | F 48%, Sn 28%, Zn 21% |
| 26 | 123.6 | 3.71 | A | Raman and infrared | 16.1 | F 55%, Zn 31% |
| 27 | 128.1 | 3.84 | A | Raman and infrared | 21.8 | F 55%, Sn 27% |
| 28 | 129.8 | 3.89 | A | Raman and infrared | 30.6 | F 56%, Zn 28% |
| 29 | 132.4 | 3.97 | A | Raman and infrared | 24.0 | F 60%, Zn 29% |
| 30 | 135.8 | 4.07 | A | Raman and infrared | 23.3 | F 45%, Zn 35% |
| 31 | 136.5 | 4.09 | A | Raman and infrared | 21.3 | F 59%, Zn 24% |
| 32 | 138.3 | 4.15 | A | Raman and infrared | 15.3 | F 63%, Zn 25% |
| 33 | 140.7 | 4.22 | A | Raman and infrared | 20.3 | F 74% |
| 34 | 142.5 | 4.27 | A | Raman and infrared | 21.3 | F 56%, Zn 30% |
| 35 | 144.9 | 4.34 | A | Raman and infrared | 14.6 | F 65%, Zn 24% |
| 36 | 147.8 | 4.43 | A | Raman and infrared | 18.8 | F 78% |
| 37 | 151.5 | 4.54 | A | Raman and infrared | 24.6 | F 69%, Zn 18% |
| 38 | 152.9 | 4.58 | A | Raman and infrared | 19.4 | F 67%, Zn 19% |
| 39 | 154.8 | 4.64 | A | Raman and infrared | 17.1 | F 73%, Zn 21% |
| 40 | 159.6 | 4.79 | A | Raman and infrared | 26.8 | F 59%, Zn 27% |
| 41 | 160.1 | 4.80 | A | Raman and infrared | 21.3 | F 64%, Zn 26% |
| 42 | 162.5 | 4.87 | A | Raman and infrared | 19.8 | F 64%, Zn 27% |
| 43 | 163.1 | 4.89 | A | Raman and infrared | 18.3 | F 52%, Zn 36% |
| 44 | 165.0 | 4.95 | A | Raman and infrared | 22.0 | F 62% |
| 45 | 169.5 | 5.08 | A | Raman and infrared | 19.8 | F 69%, Zn 18% |
| 46 | 170.9 | 5.12 | A | Raman and infrared | 25.6 | F 51%, Zn 31% |
| 47 | 172.4 | 5.17 | A | Raman and infrared | 21.3 | F 50%, Zn 30% |
| 48 | 175.2 | 5.25 | A | Raman and infrared | 22.7 | F 62%, Zn 26% |
| 49 | 176.0 | 5.28 | A | Raman and infrared | 24.7 | F 59%, Zn 28% |
| 50 | 179.7 | 5.39 | A | Raman and infrared | 29.0 | F 59%, Zn 22% |
| 51 | 183.4 | 5.50 | A | Raman and infrared | 26.1 | F 63%, Zn 15% |
| 52 | 185.6 | 5.56 | A | Raman and infrared | 19.9 | F 74% |
| 53 | 187.0 | 5.61 | A | Raman and infrared | 24.3 | F 73%, Zn 16% |
| 54 | 188.9 | 5.66 | A | Raman and infrared | 26.7 | F 70% |
| 55 | 190.0 | 5.70 | A | Raman and infrared | 26.5 | F 68%, Zn 25% |
| 56 | 197.3 | 5.92 | A | Raman and infrared | 20.8 | F 72%, Zn 17% |
| 57 | 199.3 | 5.97 | A | Raman and infrared | 20.5 | F 70%, Zn 17% |
| 58 | 200.7 | 6.02 | A | Raman and infrared | 23.4 | F 66%, Zn 20% |
| 59 | 201.7 | 6.05 | A | Raman and infrared | 25.7 | F 57%, Zn 28% |
| 60 | 204.9 | 6.14 | A | Raman and infrared | 19.7 | Zn 47%, F 43% |
| 61 | 206.4 | 6.19 | A | Raman and infrared | 20.6 | F 57%, Zn 34% |
| 62 | 210.1 | 6.30 | A | Raman and infrared | 25.8 | F 64%, Zn 20% |
| 63 | 211.1 | 6.33 | A | Raman and infrared | 24.9 | F 64%, Zn 24% |
| 64 | 217.6 | 6.52 | A | Raman and infrared | 23.5 | F 56%, Zn 21%, Sn 19% |
| 65 | 221.5 | 6.64 | A | Raman and infrared | 24.9 | F 69%, Zn 20% |
| 66 | 223.2 | 6.69 | A | Raman and infrared | 30.9 | F 64%, Zn 19% |
| 67 | 225.3 | 6.76 | A | Raman and infrared | 23.4 | F 68%, Zn 15% |
| 68 | 227.0 | 6.80 | A | Raman and infrared | 12.9 | F 72% |
| 69 | 229.7 | 6.89 | A | Raman and infrared | 18.8 | F 67%, Zn 22% |
| 70 | 234.6 | 7.03 | A | Raman and infrared | 27.5 | F 68%, Zn 19% |
| 71 | 239.3 | 7.17 | A | Raman and infrared | 18.6 | F 72% |
| 72 | 242.6 | 7.27 | A | Raman and infrared | 22.1 | F 72% |
| 73 | 244.4 | 7.33 | A | Raman and infrared | 22.5 | F 58%, Zn 28% |
| 74 | 245.5 | 7.36 | A | Raman and infrared | 23.2 | F 66%, Zn 23% |
| 75 | 246.4 | 7.39 | A | Raman and infrared | 20.1 | F 55%, Zn 29% |
| 76 | 248.6 | 7.45 | A | Raman and infrared | 22.8 | F 76% |
| 77 | 253.9 | 7.61 | A | Raman and infrared | 22.9 | F 78% |
| 78 | 258.2 | 7.74 | A | Raman and infrared | 16.5 | F 80% |
| 79 | 261.0 | 7.82 | A | Raman and infrared | 21.3 | F 76% |
| 80 | 263.5 | 7.90 | A | Raman and infrared | 19.2 | F 61%, Zn 22% |
| 81 | 265.8 | 7.97 | A | Raman and infrared | 19.2 | F 69% |
| 82 | 271.9 | 8.15 | A | Raman and infrared | 20.6 | F 69% |
| 83 | 274.6 | 8.23 | A | Raman and infrared | 22.4 | F 63%, Mg 19% |
| 84 | 277.9 | 8.33 | A | Raman and infrared | 26.8 | F 71% |
| 85 | 283.1 | 8.49 | A | Raman and infrared | 14.6 | F 77% |
| 86 | 285.7 | 8.56 | A | Raman and infrared | 18.4 | F 77% |
| 87 | 288.0 | 8.63 | A | Raman and infrared | 17.1 | F 77% |
| 88 | 288.6 | 8.65 | A | Raman and infrared | 19.0 | F 76% |
| 89 | 292.1 | 8.76 | A | Raman and infrared | 18.5 | F 83% |
| 90 | 298.3 | 8.94 | A | Raman and infrared | 25.5 | F 75% |
| 91 | 303.0 | 9.08 | A | Raman and infrared | 27.1 | F 71% |
| 92 | 307.7 | 9.23 | A | Raman and infrared | 11.3 | F 80%; stretches Zn–F |
| 93 | 310.5 | 9.31 | A | Raman and infrared | 13.9 | F 65%, Mg 16% |
| 94 | 311.6 | 9.34 | A | Raman and infrared | 20.4 | F 62%, Mg 20% |
| 95 | 314.6 | 9.43 | A | Raman and infrared | 27.0 | F 71% |
| 96 | 317.8 | 9.53 | A | Raman and infrared | 18.3 | F 71% |
| 97 | 319.4 | 9.58 | A | Raman and infrared | 11.1 | F 76%; stretches Zn–F |
| 98 | 326.5 | 9.79 | A | Raman and infrared | 17.6 | F 72% |
| 99 | 328.8 | 9.86 | A | Raman and infrared | 22.9 | F 77% |
| 100 | 334.7 | 10.03 | A | Raman and infrared | 18.0 | F 71%, O 16% |
| 101 | 339.1 | 10.17 | A | Raman and infrared | 22.4 | F 67%, Mg 18% |
| 102 | 342.3 | 10.26 | A | Raman and infrared | 11.4 | F 78% |
| 103 | 350.9 | 10.52 | A | Raman and infrared | 21.2 | F 71% |
| 104 | 352.4 | 10.57 | A | Raman and infrared | 20.5 | F 71%; stretches Zn–F |
| 105 | 361.9 | 10.85 | A | Raman and infrared | 13.8 | F 43%, Mg 28%, O 23% |
| 106 | 362.4 | 10.86 | A | Raman and infrared | 9.5 | F 76% |
| 107 | 365.5 | 10.96 | A | Raman and infrared | 17.2 | F 58%, Mg 30%; stretches Mg–F |
| 108 | 371.2 | 11.13 | A | Raman and infrared | 16.7 | F 60%, Mg 27% |
| 109 | 376.8 | 11.30 | A | Raman and infrared | 16.4 | F 68%, Mg 21%; stretches Zn–F and Mg–F |
| 110 | 382.4 | 11.46 | A | Raman and infrared | 7.4 | Mg 50%, F 35% |
| 111 | 386.1 | 11.57 | A | Raman and infrared | 12.3 | F 62%, Mg 23%; stretches Mg–F |
| 112 | 395.0 | 11.84 | A | Raman and infrared | 20.7 | F 58%, Mg 31%; stretches Mg–F |
| 113 | 396.8 | 11.90 | A | Raman and infrared | 19.5 | F 58%, Mg 33%; stretches Mg–F |
| 114 | 397.1 | 11.90 | A | Raman and infrared | 16.6 | F 65%, Mg 23%; stretches Mg–F |
| 115 | 403.5 | 12.10 | A | Raman and infrared | 19.9 | F 52%, O 27%, Mg 15% |
| 116 | 405.6 | 12.16 | A | Raman and infrared | 17.4 | F 59%, Mg 25% |
| 117 | 409.9 | 12.29 | A | Raman and infrared | 16.0 | F 63%, Mg 20%; stretches Mg–F |
| 118 | 414.1 | 12.42 | A | Raman and infrared | 12.1 | F 49%, Mg 42% |
| 119 | 421.6 | 12.64 | A | Raman and infrared | 14.9 | F 45%, O 38% |
| 120 | 427.8 | 12.83 | A | Raman and infrared | 12.0 | F 43%, Mg 33%, O 20%; stretches Mg–F |
| 121 | 430.6 | 12.91 | A | Raman and infrared | 12.1 | F 54%, Mg 24%, O 19%; stretches Mg–F |
| 122 | 435.3 | 13.05 | A | Raman and infrared | 12.2 | F 69%, Mg 17%; stretches Zn–F and Mg–F |
| 123 | 437.1 | 13.10 | A | Raman and infrared | 15.2 | F 53%, O 26%, Mg 17%; stretches Mg–F and Zn–F |
| 124 | 438.5 | 13.15 | A | Raman and infrared | 14.8 | F 65%, Mg 17%; stretches Mg–F and Zn–F |
| 125 | 444.4 | 13.32 | A | Raman and infrared | 17.6 | F 67%; stretches Zn–F |
| 126 | 447.4 | 13.41 | A | Raman and infrared | 17.4 | F 65%, O 18%; stretches Mg–F and Zn–F |
| 127 | 452.5 | 13.56 | A | Raman and infrared | 11.6 | F 63%, O 22%; stretches Zn–F |
| 128 | 458.1 | 13.73 | A | Raman and infrared | 18.4 | F 68%, O 16%; stretches Zn–F and Mg–F |
| 129 | 461.9 | 13.85 | A | Raman and infrared | 13.2 | F 65%; stretches Mg–F and Zn–F |
| 130 | 465.3 | 13.95 | A | Raman and infrared | 19.7 | F 65%, O 20%; stretches Mg–F and Zn–F |
| 131 | 468.3 | 14.04 | A | Raman and infrared | 13.4 | F 65%; stretches Zn–F |
| 132 | 472.9 | 14.18 | A | Raman and infrared | 8.7 | F 47%, O 39% |
| 133 | 484.3 | 14.52 | A | Raman and infrared | 16.0 | F 68%, Mg 16%; stretches Mg–F and Zn–F |
| 134 | 496.6 | 14.89 | A | Raman and infrared | 13.2 | F 79%; stretches Zn–F and Mg–F |
| 135 | 502.0 | 15.05 | A | Raman and infrared | 15.8 | F 55%, O 25%, Mg 16%; stretches Mg–F |
| 136 | 505.7 | 15.16 | A | Raman and infrared | 13.0 | F 64%, O 21%; stretches Mg–F and Zn–F |
| 137 | 507.1 | 15.20 | A | Raman and infrared | 16.0 | F 65%, O 17%; stretches Mg–F |
| 138 | 508.3 | 15.24 | A | Raman and infrared | 16.9 | F 64%, O 16%, Mg 16%; stretches Mg–F and Zn–F |
| 139 | 517.8 | 15.52 | A | Raman and infrared | 8.3 | F 63%, Mg 28%; stretches Mg–F |
| 140 | 521.4 | 15.63 | A | Raman and infrared | 11.1 | F 56%, O 29% |
| 141 | 528.7 | 15.85 | A | Raman and infrared | 9.4 | F 48%, Mg 35%; stretches Mg–F |
| 142 | 530.5 | 15.90 | A | Raman and infrared | 11.0 | F 50%, O 30%, Mg 16%; stretches Mg–F and Zn–F |
| 143 | 533.8 | 16.00 | A | Raman and infrared | 3.9 | F 50%, Mg 45%; stretches Mg–F |
| 144 | 547.5 | 16.41 | A | Raman and infrared | 8.1 | O 52%, F 28% |
| 145 | 572.3 | 17.16 | A | Raman and infrared | 3.0 | O 83% |
| 146 | 591.4 | 17.73 | A | Raman and infrared | 4.5 | O 83% |
| 147 | 596.1 | 17.87 | A | Raman and infrared | 3.1 | O 83% |

The eigenvectors of the lowest and highest modes follow, weighted by mass and of unit length, with one partner of any degenerate set:

| Atom | 43 cm⁻¹ (A) | 51 cm⁻¹ (A) | 53 cm⁻¹ (A) | 591 cm⁻¹ (A) | 596 cm⁻¹ (A) |
| --- | --- | --- | --- | --- | --- |
| O1 | -0.037 0.007 -0.044 | -0.004 0.007 -0.108 | -0.010 0.031 0.009 | 0.186 -0.191 -0.384 | -0.336 0.297 0.566 |
| O2 | 0.046 -0.025 -0.008 | 0.013 -0.029 0.004 | -0.065 -0.017 -0.029 | 0.113 0.336 0.012 | 0.078 0.123 -0.027 |
| O3 | 0.178 -0.065 0.054 | -0.052 -0.016 -0.022 | 0.031 -0.069 0.006 | 0.181 0.171 -0.190 | 0.283 0.125 -0.194 |
| O4 | 0.070 -0.040 -0.019 | -0.012 -0.030 -0.007 | -0.045 -0.046 -0.039 | -0.613 -0.087 -0.026 | -0.392 -0.052 0.031 |
| F1 | -0.014 -0.001 -0.025 | 0.044 -0.028 -0.059 | -0.068 0.035 -0.032 | -0.043 0.177 0.094 | 0.051 -0.200 -0.122 |
| F2 | 0.069 -0.008 -0.007 | -0.011 -0.007 -0.035 | -0.041 -0.026 -0.024 | 0.001 -0.006 -0.049 | 0.008 -0.026 -0.001 |
| F3 | 0.022 -0.009 -0.019 | 0.022 -0.006 0.020 | -0.074 0.098 -0.037 | 0.062 0.025 -0.002 | -0.016 -0.001 0.003 |
| F4 | 0.003 0.037 -0.016 | 0.014 0.020 -0.013 | -0.056 0.016 -0.012 | -0.014 0.022 0.018 | -0.030 0.000 0.005 |
| F5 | -0.056 0.021 0.002 | 0.041 -0.003 0.042 | 0.045 0.051 0.010 | 0.001 -0.010 -0.007 | 0.000 -0.005 0.007 |
| F6 | -0.045 -0.006 0.015 | 0.017 0.006 0.055 | 0.019 0.008 -0.002 | 0.001 -0.037 0.020 | 0.000 -0.006 0.013 |
| F7 | -0.066 0.030 -0.016 | 0.033 -0.010 0.056 | 0.050 0.054 0.009 | -0.002 -0.011 0.003 | 0.003 0.001 0.001 |
| F8 | 0.005 0.010 -0.012 | 0.004 -0.003 -0.023 | -0.027 0.063 0.005 | -0.002 0.013 0.008 | -0.002 -0.007 -0.019 |
| F9 | 0.047 -0.001 0.005 | 0.013 0.048 0.002 | 0.026 -0.089 0.077 | -0.009 -0.014 0.011 | -0.005 -0.002 -0.003 |
| F10 | -0.062 0.005 0.024 | 0.031 -0.048 0.027 | -0.079 0.061 -0.040 | 0.037 0.033 0.003 | -0.030 -0.012 -0.007 |
| F11 | -0.005 0.004 -0.010 | 0.009 -0.022 -0.005 | -0.050 0.037 -0.023 | 0.021 0.013 0.021 | 0.024 -0.005 -0.001 |
| F12 | -0.045 -0.005 0.023 | 0.024 0.007 0.025 | 0.035 0.010 0.021 | 0.006 -0.011 0.003 | -0.016 0.007 0.002 |
| F13 | -0.063 0.006 0.037 | -0.001 0.020 0.056 | 0.041 0.036 -0.002 | 0.010 -0.044 0.006 | -0.005 0.026 0.011 |
| F14 | 0.094 -0.015 -0.003 | -0.169 0.150 0.169 | 0.034 0.000 -0.016 | 0.011 -0.037 0.042 | 0.012 -0.031 -0.001 |
| F15 | 0.011 0.003 0.000 | 0.026 -0.003 -0.001 | -0.012 0.011 -0.003 | 0.004 0.032 -0.032 | 0.009 0.010 -0.047 |
| F16 | 0.079 -0.038 0.085 | 0.152 -0.031 0.136 | -0.079 0.012 -0.046 | 0.006 -0.044 -0.001 | -0.003 -0.027 -0.030 |
| F17 | 0.007 0.012 0.005 | 0.011 -0.030 -0.026 | -0.048 0.056 -0.006 | -0.045 0.024 -0.013 | 0.035 -0.007 -0.010 |
| F18 | 0.101 0.013 0.012 | -0.117 0.061 -0.048 | -0.016 -0.039 -0.005 | 0.008 -0.008 0.045 | -0.030 -0.017 -0.085 |
| F19 | -0.050 -0.004 0.040 | 0.020 0.027 0.068 | 0.053 -0.018 0.045 | -0.011 -0.010 0.000 | 0.019 0.007 0.003 |
| F20 | -0.082 0.095 0.018 | 0.018 0.027 0.076 | 0.113 0.094 0.031 | 0.012 0.000 0.002 | -0.003 -0.006 0.001 |
| F21 | -0.048 -0.048 0.064 | 0.033 0.074 0.091 | 0.130 0.015 0.003 | 0.009 -0.010 0.015 | 0.005 -0.007 -0.004 |
| F22 | 0.074 -0.035 -0.006 | 0.023 -0.032 -0.015 | -0.055 -0.050 -0.012 | 0.054 -0.030 -0.023 | 0.039 -0.011 -0.009 |
| F23 | -0.006 0.008 0.016 | 0.053 0.008 -0.038 | 0.022 0.021 0.034 | -0.042 -0.068 0.039 | 0.054 0.071 -0.035 |
| F24 | -0.291 0.054 -0.013 | 0.064 0.007 0.028 | -0.040 0.068 -0.006 | 0.026 -0.011 -0.016 | -0.046 -0.023 0.018 |
| F25 | 0.036 0.006 -0.009 | -0.008 0.128 -0.083 | -0.091 -0.097 0.006 | -0.002 0.026 0.055 | -0.006 0.032 0.062 |
| F26 | -0.080 0.041 0.016 | 0.029 0.001 0.107 | 0.053 0.052 0.007 | -0.012 -0.018 0.000 | 0.029 -0.070 0.042 |
| F27 | -0.071 -0.054 0.016 | 0.017 0.092 0.021 | 0.108 0.007 0.009 | -0.014 -0.003 -0.003 | 0.006 -0.004 0.001 |
| F28 | -0.076 -0.009 0.046 | 0.030 0.012 0.053 | 0.049 0.054 0.017 | -0.001 -0.018 0.006 | -0.003 0.009 -0.005 |
| Mg1 | -0.005 0.008 0.006 | 0.044 -0.032 0.015 | -0.065 0.060 -0.039 | -0.008 -0.050 -0.018 | -0.004 0.023 0.009 |
| Mg2 | -0.003 -0.004 -0.009 | 0.001 -0.034 -0.031 | -0.059 0.024 -0.014 | -0.002 -0.097 -0.015 | -0.007 0.098 0.066 |
| Mg3 | -0.078 0.015 0.019 | 0.038 -0.011 0.083 | 0.062 0.052 0.015 | 0.002 0.057 -0.001 | -0.007 -0.006 -0.043 |
| Mg4 | -0.054 -0.043 0.053 | 0.021 -0.002 0.079 | 0.051 0.019 -0.011 | -0.003 0.044 -0.023 | 0.001 -0.001 0.010 |
| Mg5 | -0.045 0.024 0.011 | 0.057 0.029 0.043 | 0.045 0.031 0.045 | 0.006 0.041 -0.009 | -0.006 -0.062 0.017 |
| Zn1 | -0.213 0.093 0.042 | 0.015 0.050 0.126 | 0.159 0.117 0.041 | 0.000 0.005 0.002 | 0.004 0.012 -0.005 |
| Zn2 | 0.124 -0.085 -0.058 | 0.046 -0.099 -0.084 | -0.123 -0.016 -0.046 | 0.017 -0.042 0.042 | 0.009 -0.015 0.023 |
| Zn3 | 0.107 -0.007 0.051 | -0.012 0.085 -0.034 | -0.106 -0.078 -0.003 | -0.037 -0.023 0.000 | -0.025 0.008 0.024 |
| Zn4 | -0.094 -0.039 -0.097 | 0.090 -0.026 -0.328 | -0.068 0.041 0.049 | 0.023 -0.013 0.035 | -0.035 0.013 -0.060 |
| Zn5 | -0.116 0.035 0.059 | 0.029 0.074 0.125 | 0.237 0.117 0.079 | -0.001 0.017 -0.007 | -0.006 0.020 0.001 |
| Zn6 | 0.136 -0.026 -0.097 | -0.035 0.115 -0.075 | -0.099 -0.106 -0.054 | 0.164 0.017 -0.002 | 0.108 0.005 -0.004 |
| Zn7 | 0.027 0.065 0.004 | 0.011 0.033 -0.189 | -0.097 0.062 0.013 | -0.013 0.000 0.003 | 0.008 -0.038 -0.018 |
| Zn8 | 0.168 0.194 0.024 | -0.106 -0.276 -0.198 | -0.040 0.081 0.012 | -0.126 0.024 0.091 | 0.044 -0.076 -0.079 |
| Sn1 | -0.108 0.045 0.118 | 0.047 0.195 0.226 | 0.458 -0.229 0.286 | -0.003 0.007 -0.006 | -0.002 0.001 0.001 |
| Sn2 | -0.092 -0.249 -0.026 | -0.008 -0.290 0.146 | -0.160 0.072 -0.163 | 0.007 -0.032 -0.022 | 0.005 -0.001 0.006 |
| Sn3 | 0.268 -0.093 -0.106 | -0.300 -0.086 -0.143 | -0.032 -0.187 -0.109 | 0.011 -0.037 0.013 | 0.001 -0.042 0.002 |
| Sn4 | -0.265 0.299 0.041 | 0.022 0.071 -0.063 | -0.064 0.136 0.067 | -0.017 0.007 0.023 | 0.035 -0.003 -0.031 |
| Sn5 | 0.288 -0.172 -0.117 | -0.010 0.004 0.011 | -0.100 -0.217 -0.131 | 0.003 -0.007 0.017 | -0.013 0.013 0.029 |

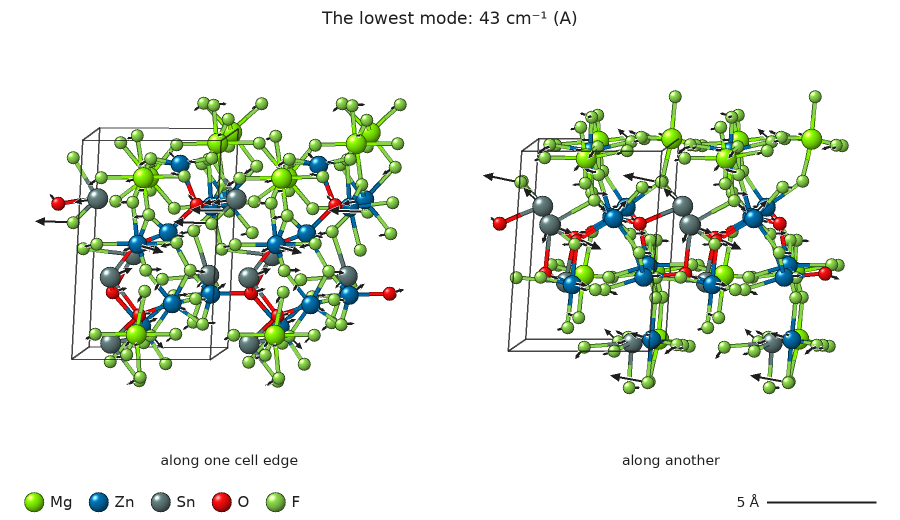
The lowest mode of polymorph F1 of Mg5Zn8Sn5O4F28, at 43 cm⁻¹ (A). Its kinetic energy and motion: Sn 48%, Zn 23%, F 22%. The arrows give the atoms' displacements, much enlarged and seen along two edges of the cell. Those under 15% of the largest are left out.

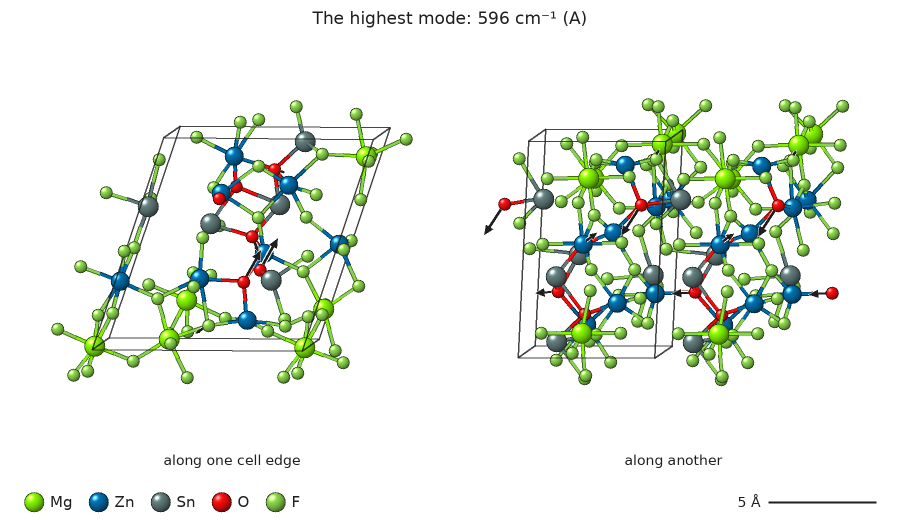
The highest mode of polymorph F1 of Mg5Zn8Sn5O4F28, at 596 cm⁻¹ (A). Its kinetic energy and motion: O 83%. The arrows give the atoms' displacements, much enlarged and seen along two edges of the cell. Those under 15% of the largest are left out.

### Convergence and error bars

To test the settings, a mode was frozen in, by 0.03 Å for the atom that moves most, in both senses. The table has its normal coordinate Q in Å √amu, and the returned forces projected on it, in eV/(Å √amu). The frequency is 521.47 times the root of (F₋ − F₊)/2Q.

| Mode | k-mesh | Cutoff (eV) | Q | F₊ | F₋ | cm⁻¹ |
| --- | --- | --- | --- | --- | --- | --- |
| 51 cm⁻¹ (A) | 4×3×3 | 500 | 0.46359 | -0.004491 | 0.004364 | 50.96 |
| 51 cm⁻¹ (A) | 6×4×4 | 500 | 0.46359 | -0.004491 | 0.004364 | 50.96 |
| 51 cm⁻¹ (A) | 4×3×3 | 650 | 0.46359 | -0.004387 | 0.004449 | 50.91 |
| 596 cm⁻¹ (A) | 4×3×3 | 500 | 0.16619 | -0.211542 | 0.223311 | 596.47 |
| 596 cm⁻¹ (A) | 6×4×4 | 500 | 0.16619 | -0.211541 | 0.223311 | 596.47 |
| 596 cm⁻¹ (A) | 4×3×3 | 650 | 0.16619 | -0.211544 | 0.223211 | 596.40 |

So the mode at 51 cm⁻¹ (A) moves by 0.00 for the finer mesh, 0.06 for the higher cutoff, 0.17 for freezing the mode in place of single atoms and 0.11 for the noise in the force constants, which add in quadrature to ±0.3 cm⁻¹.

So the mode at 596 cm⁻¹ (A) moves by 0.00 for the finer mesh, 0.07 for the higher cutoff, 0.33 for freezing the mode in place of single atoms and 0.03 for the noise in the force constants, which add in quadrature to ±0.4 cm⁻¹.

The error bars are numerical, and rounded up. They leave out the functional's own error, which is usually the larger, and all effects of temperature.

### Against the learned potential

The search for structures calculated the same modes in its learned interatomic potential, which is neither PET-MAD nor PET-OMat, and returned the frequencies in the last column.

| Place | DFT (cm⁻¹) | Potential (cm⁻¹) |
| --- | --- | --- |
| 1 | 43 | 43 |
| 2 | 51 | 46 |
| 3 | 53 | 53 |
| 4 | 57 | 55 |
| 5 | 61 | 60 |
| 6 | 63 | 63 |
| 7 | 68 | 69 |
| 8 | 73 | 75 |
| 9 | 76 | 76 |
| 10 | 78 | 79 |
| 11 | 82 | 84 |
| 12 | 83 | 85 |
| 13 | 85 | 87 |
| 14 | 90 | 91 |
| 15 | 93 | 95 |
| 16 | 93 | 97 |
| 17 | 99 | 98 |
| 18 | 102 | 104 |
| 19 | 107 | 109 |
| 20 | 109 | 112 |
| 21 | 114 | 117 |
| 22 | 116 | 118 |
| 23 | 116 | 121 |
| 24 | 121 | 123 |
| 25 | 122 | 126 |
| 26 | 124 | 127 |
| 27 | 128 | 129 |
| 28 | 130 | 131 |
| 29 | 132 | 136 |
| 30 | 136 | 138 |
| 31 | 137 | 138 |
| 32 | 138 | 142 |
| 33 | 141 | 144 |
| 34 | 142 | 147 |
| 35 | 145 | 150 |
| 36 | 148 | 151 |
| 37 | 151 | 154 |
| 38 | 153 | 157 |
| 39 | 155 | 159 |
| 40 | 160 | 161 |
| 41 | 160 | 165 |
| 42 | 162 | 166 |
| 43 | 163 | 166 |
| 44 | 165 | 169 |
| 45 | 169 | 170 |
| 46 | 171 | 173 |
| 47 | 172 | 174 |
| 48 | 175 | 176 |
| 49 | 176 | 179 |
| 50 | 180 | 183 |
| 51 | 183 | 186 |
| 52 | 186 | 189 |
| 53 | 187 | 191 |
| 54 | 189 | 192 |
| 55 | 190 | 194 |
| 56 | 197 | 199 |
| 57 | 199 | 202 |
| 58 | 201 | 203 |
| 59 | 202 | 205 |
| 60 | 205 | 208 |
| 61 | 206 | 211 |
| 62 | 210 | 214 |
| 63 | 211 | 214 |
| 64 | 218 | 220 |
| 65 | 221 | 224 |
| 66 | 223 | 227 |
| 67 | 225 | 229 |
| 68 | 227 | 231 |
| 69 | 230 | 234 |
| 70 | 235 | 236 |
| 71 | 239 | 243 |
| 72 | 243 | 247 |
| 73 | 244 | 248 |
| 74 | 245 | 250 |
| 75 | 246 | 252 |
| 76 | 249 | 254 |
| 77 | 254 | 257 |
| 78 | 258 | 261 |
| 79 | 261 | 265 |
| 80 | 263 | 269 |
| 81 | 266 | 274 |
| 82 | 272 | 275 |
| 83 | 275 | 280 |
| 84 | 278 | 282 |
| 85 | 283 | 288 |
| 86 | 286 | 289 |
| 87 | 288 | 294 |
| 88 | 289 | 297 |
| 89 | 292 | 297 |
| 90 | 298 | 302 |
| 91 | 303 | 307 |
| 92 | 308 | 310 |
| 93 | 311 | 316 |
| 94 | 312 | 317 |
| 95 | 315 | 323 |
| 96 | 318 | 325 |
| 97 | 319 | 328 |
| 98 | 327 | 333 |
| 99 | 329 | 335 |
| 100 | 335 | 341 |
| 101 | 339 | 344 |
| 102 | 342 | 347 |
| 103 | 351 | 357 |
| 104 | 352 | 359 |
| 105 | 362 | 368 |
| 106 | 362 | 369 |
| 107 | 366 | 371 |
| 108 | 371 | 376 |
| 109 | 377 | 380 |
| 110 | 382 | 386 |
| 111 | 386 | 392 |
| 112 | 395 | 393 |
| 113 | 397 | 399 |
| 114 | 397 | 403 |
| 115 | 404 | 410 |
| 116 | 406 | 414 |
| 117 | 410 | 416 |
| 118 | 414 | 423 |
| 119 | 422 | 426 |
| 120 | 428 | 427 |
| 121 | 431 | 433 |
| 122 | 435 | 436 |
| 123 | 437 | 442 |
| 124 | 439 | 444 |
| 125 | 444 | 450 |
| 126 | 447 | 452 |
| 127 | 452 | 462 |
| 128 | 458 | 464 |
| 129 | 462 | 468 |
| 130 | 465 | 471 |
| 131 | 468 | 475 |
| 132 | 473 | 485 |
| 133 | 484 | 494 |
| 134 | 497 | 503 |
| 135 | 502 | 505 |
| 136 | 506 | 514 |
| 137 | 507 | 516 |
| 138 | 508 | 517 |
| 139 | 518 | 523 |
| 140 | 521 | 531 |
| 141 | 529 | 534 |
| 142 | 531 | 536 |
| 143 | 534 | 546 |
| 144 | 548 | 559 |
| 145 | 572 | 582 |
| 146 | 591 | 599 |
| 147 | 596 | 607 |

Paired in order of frequency, the learned potential's 147 optical modes differ from DFT's by 5 cm⁻¹ in root mean square, and by 12 at most. Above 100 cm⁻¹ the potential is 1.7% higher at the median. Its lowest is 43 cm⁻¹ and its highest 607. Each method is on its own relaxed cell.

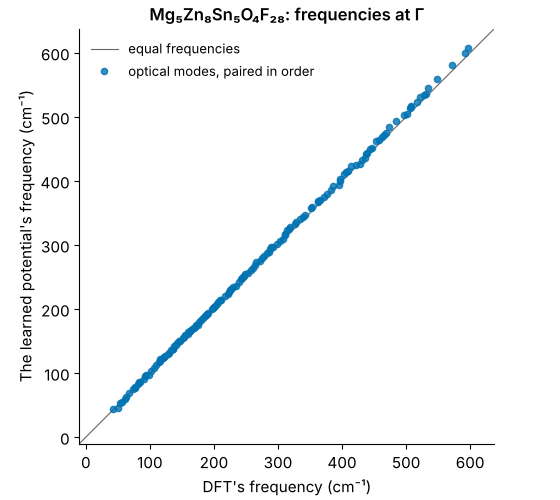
The optical frequencies at Γ of polymorph F1 of Mg5Zn8Sn5O4F28, in the learned potential against DFT, paired in order of frequency and not by symmetry. An imaginary frequency is drawn as negative.

```
Our DFT code, r²SCAN+rVV10, a relaxation of the cell and the atoms: 50 atoms (P1 at rest), 4×3×3 k-points, 500 eV, 33 s on one NVIDIA GB200 GPU
Our DFT code, r²SCAN+rVV10, the forces and stress at rest: 50 atoms (P1 at rest), 4×3×3 k-points, 500 eV, 5 s on one NVIDIA GB200 GPU
Our DFT code, r²SCAN+rVV10, the forces of a displaced cell: 50 atoms (P1 at rest), 4×3×3 k-points, 500 eV, 5 s (median of 300 runs) on one NVIDIA GB200 GPU
Our DFT code, r²SCAN+rVV10, the forces of a frozen mode: 50 atoms (P1 at rest), 4×3×3 k-points, 500 eV, 5 s (median of 4 runs) on one NVIDIA GB200 GPU
Our DFT code, r²SCAN+rVV10, the forces of a frozen mode: 50 atoms (P1 at rest), 6×4×4 k-points, 500 eV, 9 s (median of 4 runs) on one NVIDIA GB200 GPU
Our DFT code, r²SCAN+rVV10, the forces of a frozen mode: 50 atoms (P1 at rest), 4×3×3 k-points, 650 eV, 6 s (median of 4 runs) on one NVIDIA GB200 GPU
```

### Limits

Only Γ was calculated, so these modes say nothing of distortions that enlarge the cell. They are harmonic, at 0 K.

## Permittivity and Born charges: polymorph F1 of Mg5Zn8Sn5O4F28

The state of this polymorph that was run is F1-1.

### The electrons' response

A steady field polarises the electrons while the nuclei stay where they are. Density-functional perturbation theory gives that response, local fields included, here in r²SCAN in our DFT code, starting from a mesh of 3×2×2 k-points. The cell is the one that was relaxed for the vibrations, in r²SCAN+rVV10, and the axes are its Cartesian ones. The gap in this run is 3.29 eV.

It printed the following, with the sites numbered from 0 in the order O1, O2, O3, O4, F1, F2, F3, F4, F5, F6, F7, F8, F9, F10, F11, F12, F13, F14, F15, F16, F17, F18, F19, F20, F21, F22, F23, F24, F25, F26, F27, F28, Mg1, Mg2, Mg3, Mg4, Mg5, Zn1, Zn2, Zn3, Zn4, Zn5, Zn6, Zn7, Zn8, Sn1, Sn2, Sn3, Sn4, Sn5.

```
  ε∞ (high-frequency dielectric tensor):
        2.869928     0.013852     0.016699
        0.013852     2.868478     0.116522
        0.016699     0.116522     2.996800
  Born effective charges Z* (e; rows j = field, columns β = displacement):
    site 0:
        -2.48978   -0.08047    0.18657
        -0.23115   -1.34148   -0.11665
         0.25447   -0.04466   -1.51091
    site 1:
        -1.85724    0.26387   -0.13616
         0.14440   -1.57351   -0.50063
        -0.13372   -0.48910   -2.15052
    site 2:
        -1.58661   -0.00787    0.24022
         0.11576   -2.42045   -0.06305
         0.45577   -0.20889   -2.13831
    site 3:
        -1.53246   -0.00419    0.25583
         0.12666   -2.17805   -0.16642
         0.22398   -0.40967   -1.68076
    site 4:
        -1.08585    0.08433    0.11140
         0.11640   -1.19264   -0.16952
         0.15638   -0.14961   -1.40663
    site 5:
        -1.36402    0.10944   -0.06513
         0.06753   -1.19539   -0.04529
        -0.03151   -0.03137   -1.26372
    site 6:
        -1.54823   -0.14785    0.16541
        -0.07287   -0.86210   -0.14292
         0.18092   -0.03461   -1.23078
    site 7:
        -1.08555   -0.12229    0.11611
        -0.02372   -1.29022    0.12213
         0.12379    0.19911   -1.31361
    site 8:
        -0.82443   -0.02746    0.02673
        -0.00658   -1.37412    0.12750
         0.01737    0.19026   -1.32314
    site 9:
        -0.78923   -0.02022    0.00919
        -0.01782   -1.53090    0.28152
         0.00421    0.29092   -1.26172
    site 10:
        -1.22340   -0.02626   -0.10240
        -0.01248   -0.96578   -0.07161
        -0.09405   -0.08348   -1.23825
    site 11:
        -0.77632   -0.01433    0.01281
        -0.01273   -1.63698    0.08881
         0.01020    0.09407   -1.21745
    site 12:
        -0.96061   -0.07590    0.02600
        -0.30616   -2.37280    0.50635
         0.10676    0.34796   -0.71218
    site 13:
        -1.40203   -0.10094   -0.44502
        -0.23979   -0.83470   -0.15971
        -0.80932    0.11645   -1.71251
    site 14:
        -1.21627   -0.01269   -0.15327
         0.01801   -0.87151   -0.05803
        -0.13340   -0.06990   -1.33551
    site 15:
        -1.26723    0.07513   -0.14720
         0.06256   -1.19065    0.09384
        -0.08358    0.03101   -1.13338
    site 16:
        -1.06684    0.16519   -0.03585
         0.13192   -1.34070    0.04555
        -0.02559    0.05753   -1.22306
    site 17:
        -1.32372   -0.31039    0.00316
        -0.41095   -1.37324    0.29180
         0.04526    0.36069   -1.05613
    site 18:
        -0.84032   -0.04250    0.05225
        -0.02238   -1.28828    0.19952
         0.02194    0.19746   -1.36048
    site 19:
        -1.44769   -0.27035    0.06878
        -0.41632   -1.19290   -0.07332
         0.06346   -0.20953   -1.09422
    site 20:
        -1.25719    0.16639   -0.12443
         0.10366   -1.13272   -0.06609
        -0.10459   -0.01910   -1.43732
    site 21:
        -1.55178    0.18723   -0.22970
         0.03970   -0.96357   -0.09014
        -0.28416   -0.04623   -1.23802
    site 22:
        -1.06401   -0.05038    0.17390
         0.00668   -0.76066   -0.12821
         0.23233   -0.10413   -1.78653
    site 23:
        -1.42017   -0.18086   -0.06355
        -0.17017   -0.92289   -0.45691
        -0.13085   -0.42695   -1.49911
    site 24:
        -1.71898   -0.07402    0.09300
         0.08309   -1.08869    0.09647
        -0.00124    0.05352   -1.00154
    site 25:
        -1.78159   -0.00731   -0.04367
         0.12067   -1.03497   -0.21505
        -0.06633   -0.20024   -0.99229
    site 26:
        -1.25386   -0.00735   -0.29394
         0.02787   -1.00178    0.18223
        -0.50364    0.31901   -1.77550
    site 27:
        -0.86073    0.24336    0.05966
         0.40682   -1.82983   -0.26700
         0.22824   -0.38470   -1.09950
    site 28:
        -1.74374   -0.01424   -0.19332
        -0.14158   -0.93487   -0.01960
        -0.21154   -0.02798   -1.34612
    site 29:
        -0.97494    0.06398   -0.03068
         0.08604   -1.56426    0.08849
        -0.02224    0.04023   -1.17785
    site 30:
        -1.54595    0.12453    0.00229
         0.07713   -1.02746   -0.19994
        -0.03366   -0.12658   -1.07213
    site 31:
        -1.15846   -0.05312    0.10921
         0.00177   -1.24602    0.03183
         0.08591    0.06145   -1.20471
    site 32:
         1.91347   -0.06959    0.00538
        -0.10587    2.10797    0.12189
        -0.05323   -0.11214    2.57785
    site 33:
         2.13250    0.10852   -0.05616
         0.11660    2.03603    0.02281
        -0.06021    0.05066    2.39625
    site 34:
         2.13646    0.05901   -0.05131
         0.06688    2.23994   -0.11449
        -0.03066   -0.05847    2.34874
    site 35:
         2.08156    0.09051   -0.18053
         0.01038    2.34722   -0.16530
        -0.13525   -0.11346    2.13579
    site 36:
         1.82982   -0.01291    0.01175
        -0.01258    2.29675   -0.06913
         0.03625   -0.20780    2.50285
    site 37:
         2.03207   -0.04395    0.06331
        -0.00277    2.70734   -0.01414
        -0.00776    0.09463    2.44444
    site 38:
         1.85179   -0.17551    0.14276
        -0.11528    2.26948   -0.08174
         0.22480   -0.05847    2.39825
    site 39:
         2.69374   -0.07185   -0.10366
         0.15716    2.08164    0.03609
        -0.13718    0.11803    1.87723
    site 40:
         2.55764    0.04221    0.44383
         0.03991    1.96221    0.16834
         0.57243    0.20632    2.23661
    site 41:
         2.38493    0.12692    0.05610
         0.02085    2.64360   -0.08683
         0.10787   -0.10887    2.12210
    site 42:
         2.56151    0.12767   -0.15681
         0.15321    2.03202   -0.01561
        -0.13140    0.03304    1.95706
    site 43:
         2.28865    0.13927    0.16900
         0.09628    2.23346    0.11086
         0.10911   -0.00734    2.25101
    site 44:
         2.57269   -0.14059   -0.23449
        -0.00360    1.66172    0.00139
        -0.32861   -0.02401    2.11233
    site 45:
         2.69861    0.11599   -0.15074
         0.10902    2.96085    0.00779
        -0.11379    0.08508    3.01684
    site 46:
         2.70586   -0.04038   -0.03913
         0.03874    2.46864    0.50902
        -0.02871    0.42185    3.09281
    site 47:
         2.38798   -0.16606    0.01880
        -0.10860    2.64706    0.23832
        -0.00088    0.23693    2.46385
    site 48:
         2.87438   -0.03659    0.36260
        -0.20241    2.44055    0.11712
         0.46689   -0.08764    2.91524
    site 49:
         2.31555    0.11488    0.05110
         0.09013    2.39764    0.06764
        -0.03124    0.23875    2.14466
  Z* charge neutrality: 1.383e-2 e pre-enforcement
  solved inside a basis spanned on kpoints, on 6×4×4 k-points, taken by the longest dipole's decay: ε∞ is read to err by 9.3e-3, Z* by 9.4e-2 e
```

From the change between its meshes, our DFT code puts the error of ε∞ at 0.0093 and that of the charges at 0.094 e.

The principal values of the electronic permittivity ε∞ are 2.799, 2.868 and 3.068, with a mean of 2.912. Their square roots, 1.673, 1.693 and 1.752, are the refractive indices well below the gap and above the vibrations.

### Born charges

A Born charge Z*(αβ) is the dipole along α that appears for each Å that the atom moves along β, which is also the force along β in a field along α. The charges have to sum to zero over the cell. Our DFT code's raw ones missed that by 0.014 e, which it took off itself. The printed tensors come to the following in e, for one atom of each site:

| Site | Atoms | Mean | Principal values of the symmetric part |
| --- | --- | --- | --- |
| O1 | 1 | -1.781 | -2.55 -1.53 -1.26 |
| O2 | 1 | -1.860 | -2.44 -1.95 -1.20 |
| O3 | 1 | -2.048 | -2.52 -2.21 -1.42 |
| O4 | 1 | -1.797 | -2.34 -1.72 -1.33 |
| F1 | 1 | -1.228 | -1.55 -1.11 -1.02 |
| F2 | 1 | -1.274 | -1.41 -1.28 -1.13 |
| F3 | 1 | -1.214 | -1.63 -1.20 -0.81 |
| F4 | 1 | -1.230 | -1.51 -1.15 -1.03 |
| F5 | 1 | -1.174 | -1.51 -1.19 -0.82 |
| F6 | 1 | -1.194 | -1.71 -1.08 -0.79 |
| F7 | 1 | -1.142 | -1.34 -1.14 -0.95 |
| F8 | 1 | -1.210 | -1.66 -1.20 -0.78 |
| F9 | 1 | -1.349 | -2.50 -0.94 -0.61 |
| F10 | 1 | -1.316 | -2.21 -1.00 -0.74 |
| F11 | 1 | -1.141 | -1.44 -1.13 -0.86 |
| F12 | 1 | -1.197 | -1.38 -1.15 -1.06 |
| F13 | 1 | -1.210 | -1.42 -1.21 -1.00 |
| F14 | 1 | -1.251 | -1.80 -1.17 -0.78 |
| F15 | 1 | -1.163 | -1.53 -1.12 -0.84 |
| F16 | 1 | -1.245 | -1.69 -1.19 -0.85 |
| F17 | 1 | -1.276 | -1.49 -1.31 -1.02 |
| F18 | 1 | -1.251 | -1.70 -1.16 -0.89 |
| F19 | 1 | -1.204 | -1.85 -1.02 -0.74 |
| F20 | 1 | -1.281 | -1.81 -1.36 -0.67 |
| F21 | 1 | -1.270 | -1.72 -1.13 -0.96 |
| F22 | 1 | -1.270 | -1.79 -1.22 -0.80 |
| F23 | 1 | -1.344 | -2.04 -1.11 -0.88 |
| F24 | 1 | -1.263 | -2.06 -0.98 -0.75 |
| F25 | 1 | -1.342 | -1.84 -1.26 -0.93 |
| F26 | 1 | -1.239 | -1.58 -1.17 -0.96 |
| F27 | 1 | -1.215 | -1.57 -1.21 -0.87 |
| F28 | 1 | -1.203 | -1.32 -1.21 -1.08 |
| Mg1 | 1 | 2.200 | 1.88 2.14 2.58 |
| Mg2 | 1 | 2.188 | 1.95 2.20 2.41 |
| Mg3 | 1 | 2.242 | 2.11 2.21 2.41 |
| Mg4 | 1 | 2.188 | 1.94 2.17 2.46 |
| Mg5 | 1 | 2.210 | 1.83 2.23 2.57 |
| Zn1 | 1 | 2.395 | 2.03 2.44 2.71 |
| Zn2 | 1 | 2.173 | 1.77 2.24 2.51 |
| Zn3 | 1 | 2.218 | 1.83 2.11 2.71 |
| Zn4 | 1 | 2.252 | 1.77 2.03 2.95 |
| Zn5 | 1 | 2.384 | 2.08 2.40 2.67 |
| Zn6 | 1 | 2.184 | 1.91 2.02 2.62 |
| Zn7 | 1 | 2.258 | 2.11 2.19 2.47 |
| Zn8 | 1 | 2.116 | 1.65 1.98 2.71 |
| Sn1 | 1 | 2.892 | 2.61 3.00 3.07 |
| Sn2 | 1 | 2.756 | 2.22 2.70 3.34 |
| Sn3 | 1 | 2.500 | 2.24 2.42 2.84 |
| Sn4 | 1 | 2.743 | 2.36 2.56 3.32 |
| Sn5 | 1 | 2.286 | 2.07 2.27 2.52 |

The mean Born charges are -1.87 on O (nominally -2), -1.24 on F (nominally -1), +2.21 on Mg (nominally +2), +2.25 on Zn (nominally +2) and +2.64 on Sn (nominally +2). A Born charge differs from the ion's own charge because electrons shift along the bonds as their lengths change. The nominal charges are only those assumed for the formula, and needn't be the ions' own.

### The lattice's part

In a slow field the ions move too, along the modes that were calculated for the vibrations at Γ. A mode with the mass-weighted eigenvector e has the dipole p(α) = Σ Z*(αβ) e(β)/√m, summed over the atoms, and adds 4π(e²/4πε₀) p(α) p(β)/(V ω²) to the permittivity, where e²/4πε₀ = 14.400 eV Å.

For the mode that adds most, at 51 cm⁻¹ (A), |p|² is 0.04062 e²/amu, ω² is 0.00949 eV/Å²/amu and V is 637.00 Å³. So it adds 4π × 14.400 × 0.04062/(637.00 × 0.00949) = 1.216 to the trace, or 0.405 to the mean. All the real modes that carry a dipole follow.

| cm⁻¹ | Symmetry | Dipole p (e/√amu) | Δε xx | yy | zz | yz | xz | xy | Mean |
| --- | --- | --- | --- | --- | --- | --- | --- | --- | --- |
| 42.7 | A | -0.0413 0.0170 -0.1049 | 0.072 | 0.012 | 0.466 | -0.076 | 0.184 | -0.030 | 0.183 |
| 50.8 | A | -0.0825 -0.1223 -0.1373 | 0.204 | 0.448 | 0.564 | 0.503 | 0.339 | 0.302 | 0.405 |
| 52.7 | A | 0.0302 -0.0172 0.0376 | 0.025 | 0.008 | 0.039 | -0.018 | 0.032 | -0.014 | 0.024 |
| 56.5 | A | -0.0495 0.0062 -0.0269 | 0.059 | 0.001 | 0.018 | -0.004 | 0.032 | -0.007 | 0.026 |
| 61.2 | A | -0.0026 0.0344 0.0921 | 0.000 | 0.024 | 0.175 | 0.065 | -0.005 | -0.002 | 0.066 |
| 62.8 | A | -0.0994 -0.0631 0.0218 | 0.193 | 0.078 | 0.009 | -0.027 | -0.042 | 0.123 | 0.094 |
| 67.7 | A | -0.0757 0.0013 -0.0746 | 0.097 | 0.000 | 0.094 | -0.002 | 0.095 | -0.002 | 0.063 |
| 73.2 | A | 0.1546 0.0675 0.0021 | 0.344 | 0.066 | 0.000 | 0.002 | 0.005 | 0.150 | 0.137 |
| 76.0 | A | -0.0497 0.0601 0.1150 | 0.033 | 0.048 | 0.177 | 0.092 | -0.076 | -0.040 | 0.086 |
| 77.5 | A | 0.0651 -0.0193 0.1086 | 0.054 | 0.005 | 0.152 | -0.027 | 0.091 | -0.016 | 0.070 |
| 82.0 | A | -0.0427 -0.0564 0.0291 | 0.021 | 0.037 | 0.010 | -0.019 | -0.014 | 0.028 | 0.022 |
| 83.4 | A | 0.1218 -0.1620 0.0887 | 0.165 | 0.291 | 0.087 | -0.160 | 0.120 | -0.219 | 0.181 |
| 84.6 | A | -0.0749 -0.1630 -0.1020 | 0.061 | 0.287 | 0.112 | 0.180 | 0.082 | 0.132 | 0.153 |
| 90.1 | A | -0.1024 -0.0732 -0.2478 | 0.100 | 0.051 | 0.584 | 0.172 | 0.241 | 0.071 | 0.245 |
| 93.1 | A | 0.0308 0.0058 -0.0365 | 0.008 | 0.000 | 0.012 | -0.002 | -0.010 | 0.002 | 0.007 |
| 93.5 | A | 0.1284 -0.0778 0.0887 | 0.146 | 0.054 | 0.070 | -0.061 | 0.101 | -0.088 | 0.090 |
| 98.9 | A | -0.0300 0.0895 0.1313 | 0.007 | 0.063 | 0.136 | 0.093 | -0.031 | -0.021 | 0.069 |
| 101.5 | A | 0.0401 -0.0519 -0.1496 | 0.012 | 0.020 | 0.168 | 0.058 | -0.045 | -0.016 | 0.067 |
| 106.8 | A | -0.1967 0.1479 -0.1434 | 0.262 | 0.148 | 0.139 | -0.144 | 0.191 | -0.197 | 0.183 |
| 109.5 | A | 0.2720 0.1422 -0.0181 | 0.477 | 0.130 | 0.002 | -0.017 | -0.032 | 0.249 | 0.203 |
| 114.1 | A | 0.0839 0.1965 -0.0485 | 0.042 | 0.229 | 0.014 | -0.057 | -0.024 | 0.098 | 0.095 |
| 115.8 | A | 0.0675 0.2213 -0.0132 | 0.026 | 0.282 | 0.001 | -0.017 | -0.005 | 0.086 | 0.103 |
| 116.3 | A | 0.0704 0.0217 0.0858 | 0.028 | 0.003 | 0.042 | 0.011 | 0.034 | 0.009 | 0.024 |
| 120.8 | A | 0.0454 -0.1591 -0.1208 | 0.011 | 0.134 | 0.077 | 0.102 | -0.029 | -0.038 | 0.074 |
| 121.9 | A | -0.2349 -0.0778 -0.0302 | 0.287 | 0.031 | 0.005 | 0.012 | 0.037 | 0.095 | 0.108 |
| 123.6 | A | -0.0507 -0.0650 -0.0490 | 0.013 | 0.021 | 0.012 | 0.016 | 0.013 | 0.017 | 0.015 |
| 128.1 | A | -0.0065 -0.0299 -0.0722 | 0.000 | 0.004 | 0.024 | 0.010 | 0.002 | 0.001 | 0.010 |
| 129.8 | A | 0.0387 -0.0232 -0.3534 | 0.007 | 0.002 | 0.573 | 0.038 | -0.063 | -0.004 | 0.194 |
| 132.4 | A | 0.0218 -0.0662 -0.0383 | 0.002 | 0.019 | 0.006 | 0.011 | -0.004 | -0.006 | 0.009 |
| 135.8 | A | 0.0817 0.2654 0.1775 | 0.028 | 0.295 | 0.132 | 0.197 | 0.061 | 0.091 | 0.152 |
| 136.5 | A | 0.0256 0.0039 -0.2325 | 0.003 | 0.000 | 0.224 | -0.004 | -0.025 | 0.000 | 0.076 |
| 138.3 | A | 0.2539 -0.0061 -0.2447 | 0.260 | 0.000 | 0.242 | 0.006 | -0.251 | -0.006 | 0.167 |
| 140.7 | A | -0.0716 0.3299 0.0965 | 0.020 | 0.425 | 0.036 | 0.124 | -0.027 | -0.092 | 0.161 |
| 142.5 | A | -0.0500 0.0537 0.0503 | 0.010 | 0.011 | 0.010 | 0.010 | -0.010 | -0.010 | 0.010 |
| 144.9 | A | 0.1045 0.0217 0.0684 | 0.040 | 0.002 | 0.017 | 0.005 | 0.026 | 0.008 | 0.020 |
| 147.8 | A | 0.1222 0.2699 -0.3531 | 0.053 | 0.258 | 0.441 | -0.337 | -0.153 | 0.117 | 0.251 |
| 151.5 | A | 0.1022 -0.0970 -0.0432 | 0.035 | 0.032 | 0.006 | 0.014 | -0.015 | -0.033 | 0.024 |
| 152.9 | A | -0.0756 -0.0696 0.0532 | 0.019 | 0.016 | 0.009 | -0.012 | -0.013 | 0.017 | 0.015 |
| 154.8 | A | -0.1430 0.3134 -0.2118 | 0.066 | 0.317 | 0.145 | -0.214 | 0.098 | -0.144 | 0.176 |
| 159.6 | A | -0.1725 0.0660 -0.0469 | 0.090 | 0.013 | 0.007 | -0.009 | 0.025 | -0.034 | 0.037 |
| 160.1 | A | -0.0361 0.2659 -0.2391 | 0.004 | 0.213 | 0.172 | -0.192 | 0.026 | -0.029 | 0.130 |
| 162.5 | A | -0.1743 -0.0802 0.0972 | 0.089 | 0.019 | 0.028 | -0.023 | -0.050 | 0.041 | 0.045 |
| 163.1 | A | -0.0108 -0.1929 -0.2265 | 0.000 | 0.108 | 0.149 | 0.127 | 0.007 | 0.006 | 0.086 |
| 165.0 | A | 0.1963 0.1158 0.2575 | 0.109 | 0.038 | 0.188 | 0.085 | 0.143 | 0.064 | 0.112 |
| 169.5 | A | -0.2152 -0.1635 0.1809 | 0.125 | 0.072 | 0.088 | -0.080 | -0.105 | 0.095 | 0.095 |
| 170.9 | A | -0.0881 -0.1764 -0.0833 | 0.021 | 0.082 | 0.018 | 0.039 | 0.019 | 0.041 | 0.040 |
| 172.4 | A | 0.0029 -0.1123 -0.0701 | 0.000 | 0.033 | 0.013 | 0.020 | -0.001 | -0.001 | 0.015 |
| 175.2 | A | -0.1788 0.3414 0.0817 | 0.080 | 0.293 | 0.017 | 0.070 | -0.037 | -0.154 | 0.130 |
| 176.0 | A | -0.0496 -0.0038 -0.3042 | 0.006 | 0.000 | 0.231 | 0.003 | 0.038 | 0.000 | 0.079 |
| 179.7 | A | -0.3214 -0.1112 -0.3773 | 0.247 | 0.030 | 0.340 | 0.100 | 0.290 | 0.085 | 0.206 |
| 183.4 | A | 0.0480 0.0184 0.2388 | 0.005 | 0.001 | 0.131 | 0.010 | 0.026 | 0.002 | 0.046 |
| 185.6 | A | -0.1948 0.0198 -0.0773 | 0.085 | 0.001 | 0.013 | -0.003 | 0.034 | -0.009 | 0.033 |
| 187.0 | A | 0.2923 -0.0307 -0.0086 | 0.189 | 0.002 | 0.000 | 0.001 | -0.006 | -0.020 | 0.064 |
| 188.9 | A | -0.0279 0.1563 -0.0336 | 0.002 | 0.053 | 0.002 | -0.011 | 0.002 | -0.009 | 0.019 |
| 190.0 | A | -0.1520 -0.1954 0.0240 | 0.049 | 0.082 | 0.001 | -0.010 | -0.008 | 0.064 | 0.044 |
| 197.3 | A | 0.1351 -0.1609 0.0243 | 0.036 | 0.051 | 0.001 | -0.008 | 0.007 | -0.043 | 0.030 |
| 199.3 | A | -0.2484 0.0441 0.2316 | 0.120 | 0.004 | 0.104 | 0.020 | -0.112 | -0.021 | 0.076 |
| 200.7 | A | 0.0777 0.1437 0.0198 | 0.012 | 0.040 | 0.001 | 0.005 | 0.003 | 0.021 | 0.017 |
| 201.7 | A | -0.0743 0.2019 -0.1930 | 0.010 | 0.077 | 0.071 | -0.074 | 0.027 | -0.028 | 0.053 |
| 204.9 | A | -0.2948 -0.2648 -0.0763 | 0.160 | 0.129 | 0.011 | 0.037 | 0.041 | 0.144 | 0.100 |
| 206.4 | A | 0.2148 0.0109 -0.0950 | 0.084 | 0.000 | 0.016 | -0.002 | -0.037 | 0.004 | 0.033 |
| 210.1 | A | 0.3928 0.1188 0.0235 | 0.270 | 0.025 | 0.001 | 0.005 | 0.016 | 0.082 | 0.099 |
| 211.1 | A | 0.0021 -0.0585 -0.0360 | 0.000 | 0.006 | 0.002 | 0.004 | 0.000 | 0.000 | 0.003 |
| 217.6 | A | 0.0334 0.2253 -0.5428 | 0.002 | 0.083 | 0.481 | -0.200 | -0.030 | 0.012 | 0.189 |
| 221.5 | A | -0.1549 0.1246 -0.1636 | 0.038 | 0.024 | 0.042 | -0.032 | 0.040 | -0.030 | 0.035 |
| 223.2 | A | 0.1884 -0.1714 -0.2179 | 0.055 | 0.046 | 0.074 | 0.058 | -0.064 | -0.050 | 0.058 |
| 225.3 | A | 0.0098 0.0710 0.0574 | 0.000 | 0.008 | 0.005 | 0.006 | 0.001 | 0.001 | 0.004 |
| 227.0 | A | 0.2179 -0.1158 -0.1339 | 0.071 | 0.020 | 0.027 | 0.023 | -0.044 | -0.038 | 0.039 |
| 229.7 | A | -0.0374 0.1198 0.0292 | 0.002 | 0.021 | 0.001 | 0.005 | -0.002 | -0.007 | 0.008 |
| 234.6 | A | -0.1057 -0.0321 0.1055 | 0.016 | 0.001 | 0.016 | -0.005 | -0.016 | 0.005 | 0.011 |
| 239.3 | A | 0.1990 -0.2121 -0.0529 | 0.053 | 0.061 | 0.004 | 0.015 | -0.014 | -0.057 | 0.039 |
| 242.6 | A | 0.2349 0.0324 0.2399 | 0.072 | 0.001 | 0.076 | 0.010 | 0.074 | 0.010 | 0.050 |
| 244.4 | A | -0.0091 -0.3044 -0.0260 | 0.000 | 0.120 | 0.001 | 0.010 | 0.000 | 0.004 | 0.040 |
| 245.5 | A | 0.0063 0.1304 0.0460 | 0.000 | 0.022 | 0.003 | 0.008 | 0.000 | 0.001 | 0.008 |
| 246.4 | A | 0.0060 0.0369 -0.1101 | 0.000 | 0.002 | 0.015 | -0.005 | -0.001 | 0.000 | 0.006 |
| 248.6 | A | 0.3319 -0.0775 -0.0937 | 0.138 | 0.008 | 0.011 | 0.009 | -0.039 | -0.032 | 0.052 |
| 253.9 | A | -0.1975 0.0209 -0.1916 | 0.047 | 0.001 | 0.044 | -0.005 | 0.045 | -0.005 | 0.030 |
| 258.2 | A | -0.0952 0.1161 -0.0268 | 0.011 | 0.016 | 0.001 | -0.004 | 0.003 | -0.013 | 0.009 |
| 261.0 | A | -0.0053 -0.0412 0.0015 | 0.000 | 0.002 | 0.000 | 0.000 | 0.000 | 0.000 | 0.001 |
| 263.5 | A | -0.2273 -0.0448 0.0028 | 0.057 | 0.002 | 0.000 | 0.000 | -0.001 | 0.011 | 0.020 |
| 265.8 | A | 0.1604 -0.1817 -0.3784 | 0.028 | 0.036 | 0.157 | 0.075 | -0.066 | -0.032 | 0.074 |
| 271.9 | A | -0.1254 -0.1987 -0.3003 | 0.016 | 0.041 | 0.094 | 0.062 | 0.039 | 0.026 | 0.051 |
| 274.6 | A | -0.3057 0.2290 0.0294 | 0.096 | 0.054 | 0.001 | 0.007 | -0.009 | -0.072 | 0.050 |
| 277.9 | A | -0.1277 0.2025 0.2149 | 0.016 | 0.041 | 0.046 | 0.044 | -0.027 | -0.026 | 0.035 |
| 283.1 | A | -0.0600 -0.1240 -0.3721 | 0.003 | 0.015 | 0.133 | 0.044 | 0.022 | 0.007 | 0.051 |
| 285.7 | A | -0.2603 -0.1769 -0.0353 | 0.064 | 0.030 | 0.001 | 0.006 | 0.009 | 0.044 | 0.032 |
| 288.0 | A | -0.2716 -0.2924 0.0762 | 0.069 | 0.080 | 0.005 | -0.021 | -0.019 | 0.074 | 0.051 |
| 288.6 | A | 0.0989 0.4378 0.4217 | 0.009 | 0.178 | 0.165 | 0.171 | 0.039 | 0.040 | 0.117 |
| 292.1 | A | -0.0186 0.0152 0.2980 | 0.000 | 0.000 | 0.080 | 0.004 | -0.005 | 0.000 | 0.027 |
| 298.3 | A | -0.2441 -0.0430 -0.3999 | 0.052 | 0.002 | 0.139 | 0.015 | 0.085 | 0.009 | 0.064 |
| 303.0 | A | 0.1665 -0.1849 -0.4606 | 0.023 | 0.029 | 0.179 | 0.072 | -0.065 | -0.026 | 0.077 |
| 307.7 | A | 0.1194 -0.0803 0.2667 | 0.012 | 0.005 | 0.058 | -0.017 | 0.026 | -0.008 | 0.025 |
| 310.5 | A | -0.0242 -0.2797 0.2139 | 0.000 | 0.063 | 0.037 | -0.048 | -0.004 | 0.005 | 0.033 |
| 311.6 | A | 0.2170 -0.0114 0.1800 | 0.037 | 0.000 | 0.026 | -0.002 | 0.031 | -0.002 | 0.021 |
| 314.6 | A | 0.0193 0.0045 -0.3348 | 0.000 | 0.000 | 0.087 | -0.001 | -0.005 | 0.000 | 0.029 |
| 317.8 | A | 0.0107 0.1029 0.0257 | 0.000 | 0.008 | 0.001 | 0.002 | 0.000 | 0.001 | 0.003 |
| 319.4 | A | 0.0214 -0.2444 -0.1181 | 0.000 | 0.045 | 0.011 | 0.022 | -0.002 | -0.004 | 0.019 |
| 326.5 | A | 0.0099 0.3249 0.2251 | 0.000 | 0.076 | 0.037 | 0.053 | 0.002 | 0.002 | 0.038 |
| 328.8 | A | -0.1213 0.0632 0.0243 | 0.011 | 0.003 | 0.000 | 0.001 | -0.002 | -0.005 | 0.005 |
| 334.7 | A | 0.1625 -0.2874 -0.1109 | 0.018 | 0.057 | 0.008 | 0.022 | -0.012 | -0.032 | 0.028 |
| 339.1 | A | -0.2485 0.0392 -0.2403 | 0.041 | 0.001 | 0.039 | -0.006 | 0.040 | -0.007 | 0.027 |
| 342.3 | A | -0.1671 -0.0750 -0.0290 | 0.018 | 0.004 | 0.001 | 0.001 | 0.003 | 0.008 | 0.008 |
| 350.9 | A | 0.3002 0.3997 -0.1364 | 0.057 | 0.100 | 0.012 | -0.034 | -0.026 | 0.075 | 0.056 |
| 352.4 | A | -0.1826 0.2360 -0.0506 | 0.021 | 0.035 | 0.002 | -0.007 | 0.006 | -0.027 | 0.019 |
| 361.9 | A | -0.1634 -0.0165 -0.6314 | 0.016 | 0.000 | 0.235 | 0.006 | 0.061 | 0.002 | 0.084 |
| 362.4 | A | -0.0139 0.1093 0.1433 | 0.000 | 0.007 | 0.012 | 0.009 | -0.001 | -0.001 | 0.006 |
| 365.5 | A | -0.1139 -0.1159 -0.2542 | 0.007 | 0.008 | 0.037 | 0.017 | 0.017 | 0.008 | 0.018 |
| 371.2 | A | 0.3110 -0.0073 0.1976 | 0.054 | 0.000 | 0.022 | -0.001 | 0.034 | -0.001 | 0.025 |
| 376.8 | A | 0.0033 0.3067 -0.5634 | 0.000 | 0.051 | 0.173 | -0.094 | -0.001 | 0.001 | 0.075 |
| 382.4 | A | -0.0209 0.1328 -0.2525 | 0.000 | 0.009 | 0.034 | -0.018 | 0.003 | -0.001 | 0.014 |
| 386.1 | A | 0.2401 -0.1682 -0.0391 | 0.030 | 0.015 | 0.001 | 0.003 | -0.005 | -0.021 | 0.015 |
| 395.0 | A | -0.0009 0.1141 -0.3795 | 0.000 | 0.006 | 0.071 | -0.021 | 0.000 | 0.000 | 0.026 |
| 396.8 | A | 0.0824 0.1174 0.1155 | 0.003 | 0.007 | 0.007 | 0.007 | 0.005 | 0.005 | 0.006 |
| 397.1 | A | 0.3538 0.2216 0.0788 | 0.061 | 0.024 | 0.003 | 0.009 | 0.014 | 0.038 | 0.029 |
| 403.5 | A | -0.0502 0.2249 0.0574 | 0.001 | 0.024 | 0.002 | 0.006 | -0.001 | -0.005 | 0.009 |
| 405.6 | A | -0.2435 -0.0063 -0.0788 | 0.028 | 0.000 | 0.003 | 0.000 | 0.009 | 0.001 | 0.010 |
| 409.9 | A | 0.1143 0.6901 -0.2271 | 0.006 | 0.219 | 0.024 | -0.072 | -0.012 | 0.036 | 0.083 |
| 414.1 | A | 0.0003 0.0837 0.1318 | 0.000 | 0.003 | 0.008 | 0.005 | 0.000 | 0.000 | 0.004 |
| 421.6 | A | 0.1511 -0.3288 -0.3188 | 0.010 | 0.047 | 0.044 | 0.046 | -0.021 | -0.022 | 0.034 |
| 427.8 | A | -0.1127 0.2234 -0.2926 | 0.005 | 0.021 | 0.036 | -0.028 | 0.014 | -0.011 | 0.021 |
| 430.6 | A | -0.5932 0.0075 -0.1179 | 0.147 | 0.000 | 0.006 | 0.000 | 0.029 | -0.002 | 0.051 |
| 435.3 | A | 0.1164 0.3056 -0.0632 | 0.006 | 0.038 | 0.002 | -0.008 | -0.003 | 0.014 | 0.015 |
| 437.1 | A | 0.1223 -0.5112 -0.0882 | 0.006 | 0.106 | 0.003 | 0.018 | -0.004 | -0.025 | 0.038 |
| 438.5 | A | 0.3398 0.4967 -0.2010 | 0.046 | 0.099 | 0.016 | -0.040 | -0.027 | 0.068 | 0.054 |
| 444.4 | A | 0.3233 -0.3786 0.2910 | 0.041 | 0.056 | 0.033 | -0.043 | 0.037 | -0.048 | 0.043 |
| 447.4 | A | -0.2319 0.2188 -0.0932 | 0.021 | 0.018 | 0.003 | -0.008 | 0.008 | -0.020 | 0.014 |
| 452.5 | A | -0.0186 0.4618 0.0131 | 0.000 | 0.080 | 0.000 | 0.002 | 0.000 | -0.003 | 0.027 |
| 458.1 | A | 0.1525 0.1872 -0.1499 | 0.009 | 0.013 | 0.008 | -0.010 | -0.008 | 0.011 | 0.010 |
| 461.9 | A | -0.5312 -0.0137 0.0747 | 0.102 | 0.000 | 0.002 | 0.000 | -0.014 | 0.003 | 0.035 |
| 465.3 | A | -0.1328 0.0280 -0.0365 | 0.006 | 0.000 | 0.000 | 0.000 | 0.002 | -0.001 | 0.002 |
| 468.3 | A | -0.5227 -0.1183 0.3257 | 0.096 | 0.005 | 0.037 | -0.014 | -0.060 | 0.022 | 0.046 |
| 472.9 | A | 0.3678 -0.1563 0.1912 | 0.047 | 0.008 | 0.013 | -0.010 | 0.024 | -0.020 | 0.023 |
| 484.3 | A | -0.1987 -0.0126 -0.0821 | 0.013 | 0.000 | 0.002 | 0.000 | 0.005 | 0.001 | 0.005 |
| 496.6 | A | 0.1368 -0.0216 -0.1480 | 0.006 | 0.000 | 0.007 | 0.001 | -0.006 | -0.001 | 0.004 |
| 502.0 | A | -0.3376 0.4480 0.3998 | 0.035 | 0.062 | 0.049 | 0.055 | -0.041 | -0.046 | 0.048 |
| 505.7 | A | -0.2787 -0.1398 0.1841 | 0.023 | 0.006 | 0.010 | -0.008 | -0.016 | 0.012 | 0.013 |
| 507.1 | A | 0.1432 -0.3210 -0.3705 | 0.006 | 0.031 | 0.041 | 0.036 | -0.016 | -0.014 | 0.026 |
| 508.3 | A | -0.0542 0.2625 0.2113 | 0.001 | 0.021 | 0.013 | 0.017 | -0.003 | -0.004 | 0.012 |
| 517.8 | A | -0.0507 -0.4139 0.1040 | 0.001 | 0.049 | 0.003 | -0.012 | -0.002 | 0.006 | 0.018 |
| 521.4 | A | -0.3101 -0.0708 0.1466 | 0.027 | 0.001 | 0.006 | -0.003 | -0.013 | 0.006 | 0.012 |
| 528.7 | A | -0.0390 0.2291 0.1717 | 0.000 | 0.015 | 0.008 | 0.011 | -0.002 | -0.002 | 0.008 |
| 530.5 | A | -0.0226 -0.0221 -0.2692 | 0.000 | 0.000 | 0.020 | 0.002 | 0.002 | 0.000 | 0.007 |
| 533.8 | A | -0.6302 -0.0674 -0.0399 | 0.108 | 0.001 | 0.000 | 0.001 | 0.007 | 0.012 | 0.036 |
| 547.5 | A | 0.2166 -0.0366 0.0685 | 0.012 | 0.000 | 0.001 | -0.001 | 0.004 | -0.002 | 0.005 |
| 572.3 | A | 0.2888 0.0798 -0.1253 | 0.020 | 0.002 | 0.004 | -0.002 | -0.009 | 0.005 | 0.008 |
| 591.4 | A | -0.0375 -0.1232 0.1331 | 0.000 | 0.003 | 0.004 | -0.004 | -0.001 | 0.001 | 0.003 |
| 596.1 | A | 0.2306 -0.0896 -0.0649 | 0.012 | 0.002 | 0.001 | 0.001 | -0.003 | -0.004 | 0.005 |

With ε∞, the static permittivity is:

```
10.123   0.782   1.293
 0.782  10.490   0.971
 1.293   0.971  12.757
```

Its principal values are 9.42, 10.22 and 13.73, with a mean of 11.12, of which the lattice gives 74%. It is the value at fixed cell shape, harmonic and at 0 K.

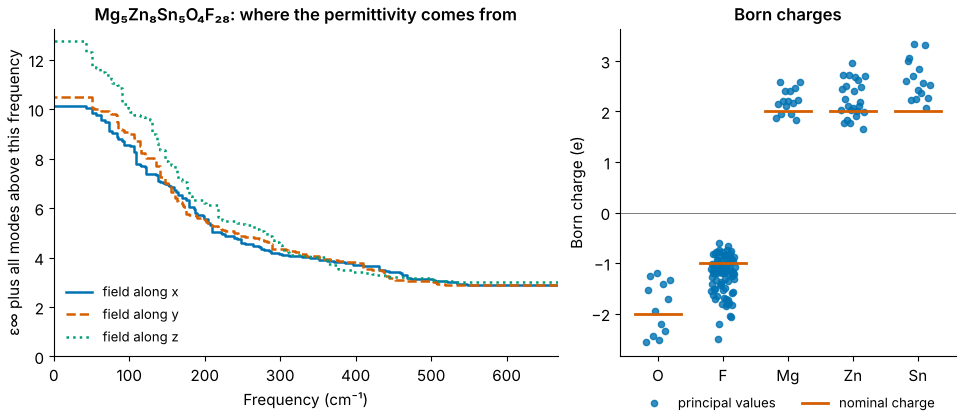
Left: the diagonal entries of the permittivity of polymorph F1 of Mg5Zn8Sn5O4F28, as ε∞ plus what each real polar mode adds, summed from the highest mode down, so that they reach the static values at zero frequency. Right: the three principal values of the Born charge of each site, by element.

### Longitudinal modes

A long longitudinal wave of polarisation carries its own field, which stiffens it. For a wave along the unit vector q, the dynamical matrix gains 4π(e²/4πε₀) (q·p)(q·p)′/(V q·ε∞·q) between any two polar modes. The table has the polar modes' frequencies in cm⁻¹, in order, without that field and for waves along each axis. A row needn't be one mode throughout, since the field mixes them.

| No field | q along x | q along y | q along z |
| --- | --- | --- | --- |
| 42.7 | 42.8 | 42.7 | 43.4 |
| 50.8 | 51.2 | 51.8 | 51.8 |
| 52.7 | 52.8 | 52.8 | 52.9 |
| 56.5 | 56.7 | 56.5 | 56.6 |
| 61.2 | 61.2 | 61.3 | 61.6 |
| 62.8 | 63.3 | 63.0 | 62.8 |
| 67.7 | 68.0 | 67.7 | 67.9 |
| 73.2 | 74.2 | 73.4 | 73.2 |
| 76.0 | 76.2 | 76.2 | 76.4 |
| 77.5 | 77.8 | 77.6 | 78.0 |
| 82.0 | 82.0 | 82.0 | 82.0 |
| 83.4 | 83.9 | 83.9 | 83.6 |
| 84.6 | 85.0 | 86.2 | 84.9 |
| 90.1 | 90.5 | 90.4 | 91.9 |
| 93.1 | 93.1 | 93.1 | 93.1 |
| 93.5 | 94.2 | 93.7 | 94.0 |
| 98.9 | 98.9 | 99.1 | 99.4 |
| 101.5 | 101.6 | 101.6 | 102.4 |
| 106.8 | 107.4 | 107.3 | 107.5 |
| 109.5 | 112.1 | 110.0 | 109.5 |
| 114.1 | 114.5 | 114.7 | 114.2 |
| 115.8 | 115.9 | 116.3 | 115.8 |
| 116.3 | 116.6 | 117.6 | 116.5 |
| 120.8 | 120.8 | 121.5 | 121.1 |
| 121.9 | 123.5 | 122.4 | 121.9 |
| 123.6 | 124.6 | 123.9 | 123.7 |
| 128.1 | 128.1 | 128.2 | 128.2 |
| 129.8 | 129.8 | 129.8 | 131.7 |
| 132.4 | 132.4 | 132.5 | 132.5 |
| 135.8 | 135.9 | 136.5 | 136.0 |
| 136.5 | 136.5 | 136.9 | 137.3 |
| 138.3 | 140.0 | 138.3 | 140.0 |
| 140.7 | 141.1 | 142.3 | 141.3 |
| 142.5 | 142.6 | 143.3 | 142.6 |
| 144.9 | 145.2 | 144.9 | 145.0 |
| 147.8 | 148.3 | 149.5 | 150.5 |
| 151.5 | 151.7 | 151.7 | 151.6 |
| 152.9 | 153.0 | 152.9 | 152.9 |
| 154.8 | 155.3 | 157.0 | 155.9 |
| 159.6 | 160.1 | 159.7 | 159.7 |
| 160.1 | 160.3 | 161.6 | 161.0 |
| 162.5 | 163.0 | 162.6 | 162.5 |
| 163.1 | 163.1 | 164.4 | 163.8 |
| 165.0 | 166.0 | 166.2 | 167.2 |
| 169.5 | 170.4 | 169.9 | 170.3 |
| 170.9 | 171.3 | 171.6 | 171.2 |
| 172.4 | 172.4 | 172.8 | 172.5 |
| 175.2 | 175.7 | 176.0 | 175.2 |
| 176.0 | 176.1 | 179.1 | 177.3 |
| 179.7 | 181.8 | 182.5 | 182.3 |
| 183.4 | 183.5 | 183.5 | 185.4 |
| 185.6 | 185.9 | 185.6 | 187.0 |
| 187.0 | 188.9 | 187.0 | 188.8 |
| 188.9 | 189.2 | 189.3 | 189.8 |
| 190.0 | 191.8 | 192.3 | 190.3 |
| 197.3 | 197.6 | 198.0 | 197.3 |
| 199.3 | 200.3 | 199.3 | 200.3 |
| 200.7 | 201.0 | 200.9 | 200.7 |
| 201.7 | 201.9 | 202.8 | 203.2 |
| 204.9 | 205.8 | 206.4 | 205.2 |
| 206.4 | 207.6 | 208.3 | 206.8 |
| 210.1 | 211.1 | 210.8 | 210.1 |
| 211.1 | 217.0 | 211.8 | 211.2 |
| 217.6 | 217.8 | 219.3 | 220.9 |
| 221.5 | 222.0 | 221.9 | 222.4 |
| 223.2 | 224.7 | 224.5 | 225.2 |
| 225.3 | 225.3 | 225.7 | 226.4 |
| 227.0 | 229.5 | 227.8 | 229.6 |
| 229.7 | 230.4 | 230.6 | 231.1 |
| 234.6 | 235.0 | 234.6 | 235.3 |
| 239.3 | 240.2 | 240.3 | 239.4 |
| 242.6 | 244.2 | 242.6 | 244.1 |
| 244.4 | 244.4 | 245.3 | 244.5 |
| 245.5 | 245.5 | 246.3 | 245.5 |
| 246.4 | 246.4 | 248.0 | 246.9 |
| 248.6 | 251.8 | 249.9 | 248.9 |
| 253.9 | 256.3 | 253.9 | 254.9 |
| 258.2 | 258.8 | 258.6 | 258.2 |
| 261.0 | 261.0 | 261.0 | 261.0 |
| 263.5 | 264.7 | 263.5 | 263.5 |
| 265.8 | 267.4 | 266.5 | 267.9 |
| 271.9 | 272.2 | 272.5 | 273.6 |
| 274.6 | 277.0 | 275.6 | 274.6 |
| 277.9 | 279.4 | 278.9 | 278.6 |
| 283.1 | 283.2 | 283.3 | 284.7 |
| 285.7 | 286.6 | 285.9 | 285.7 |
| 288.0 | 288.5 | 288.2 | 288.0 |
| 288.6 | 292.1 | 292.1 | 290.6 |
| 292.1 | 293.1 | 296.8 | 294.2 |
| 298.3 | 300.8 | 298.5 | 300.2 |
| 303.0 | 305.0 | 304.2 | 306.4 |
| 307.7 | 308.5 | 307.9 | 309.5 |
| 310.5 | 310.5 | 311.6 | 311.2 |
| 311.6 | 314.5 | 313.0 | 313.1 |
| 314.6 | 315.2 | 314.6 | 317.8 |
| 317.8 | 317.8 | 318.0 | 319.1 |
| 319.4 | 319.4 | 321.1 | 323.9 |
| 326.5 | 326.5 | 328.6 | 328.7 |
| 328.8 | 329.2 | 329.8 | 331.3 |
| 334.7 | 335.3 | 337.7 | 335.3 |
| 339.1 | 340.5 | 339.2 | 341.7 |
| 342.3 | 343.5 | 342.5 | 342.4 |
| 350.9 | 351.9 | 352.0 | 351.3 |
| 352.4 | 355.3 | 357.7 | 352.5 |
| 361.9 | 362.4 | 361.9 | 362.4 |
| 362.4 | 362.7 | 362.9 | 364.9 |
| 365.5 | 365.9 | 366.1 | 369.3 |
| 371.2 | 374.3 | 371.2 | 372.3 |
| 376.8 | 376.8 | 378.8 | 381.6 |
| 382.4 | 382.4 | 382.9 | 386.1 |
| 386.1 | 387.4 | 386.8 | 390.5 |
| 395.0 | 395.0 | 395.2 | 396.7 |
| 396.8 | 396.8 | 396.9 | 397.0 |
| 397.1 | 399.8 | 397.9 | 403.3 |
| 403.5 | 403.6 | 404.0 | 405.0 |
| 405.6 | 407.2 | 405.6 | 406.9 |
| 409.9 | 410.3 | 414.0 | 412.9 |
| 414.1 | 414.1 | 416.8 | 416.1 |
| 421.6 | 421.9 | 423.9 | 425.0 |
| 427.8 | 427.9 | 428.6 | 430.3 |
| 430.6 | 434.3 | 430.6 | 434.4 |
| 435.3 | 435.7 | 435.6 | 435.7 |
| 437.1 | 437.2 | 437.8 | 437.3 |
| 438.5 | 441.1 | 442.8 | 441.1 |
| 444.4 | 446.2 | 446.9 | 447.2 |
| 447.4 | 450.1 | 450.0 | 452.4 |
| 452.5 | 452.5 | 457.7 | 453.7 |
| 458.1 | 458.3 | 461.9 | 459.8 |
| 461.9 | 464.5 | 465.3 | 462.3 |
| 465.3 | 465.7 | 467.8 | 465.4 |
| 468.3 | 471.6 | 471.9 | 471.6 |
| 472.9 | 482.7 | 482.8 | 479.2 |
| 484.3 | 490.4 | 484.4 | 484.9 |
| 496.6 | 497.2 | 496.6 | 497.0 |
| 502.0 | 504.0 | 504.5 | 504.0 |
| 505.7 | 506.9 | 506.0 | 506.0 |
| 507.1 | 508.3 | 507.9 | 508.1 |
| 508.3 | 512.7 | 513.9 | 517.1 |
| 517.8 | 517.9 | 521.3 | 520.0 |
| 521.4 | 524.2 | 527.1 | 524.7 |
| 528.7 | 528.7 | 530.5 | 529.3 |
| 530.5 | 530.5 | 533.6 | 533.7 |
| 533.8 | 545.9 | 547.4 | 546.3 |
| 547.5 | 562.7 | 560.5 | 552.2 |
| 572.3 | 583.1 | 573.4 | 573.8 |
| 591.4 | 591.5 | 592.6 | 592.6 |
| 596.1 | 602.8 | 597.0 | 596.5 |

The Lyddane–Sachs–Teller relation checks the bookkeeping: the product of the squared frequencies with the field, over that without it, has to equal ε(0)/ε∞ along q. Along x the product is 3.527, and 10.123/2.870 = 3.527. Along y the product is 3.657, and 10.490/2.868 = 3.657. Along z the product is 4.257, and 12.757/2.997 = 4.257.

Over all directions the highest polar vibration reaches 604 cm⁻¹, against 596 without the field.

### Error bars

The response was calculated again on the same structure in HSE06, from a mesh of 3×2×2, to see how much rests on the functional. That run printed:

```
  ε∞ (high-frequency dielectric tensor):
        2.740861     0.011473     0.013660
        0.011472     2.746846     0.106496
        0.013660     0.106496     2.869337
  Born effective charges Z* (e; rows j = field, columns β = displacement):
    site 0:
        -2.55306   -0.08764    0.19183
        -0.23954   -1.36759   -0.10888
         0.25969   -0.04407   -1.54290
    site 1:
        -1.90680    0.28096   -0.13989
         0.15675   -1.61314   -0.50927
        -0.13483   -0.48720   -2.18607
    site 2:
        -1.60992    0.00665    0.25782
         0.12019   -2.48130   -0.06888
         0.47964   -0.20930   -2.16903
    site 3:
        -1.55525    0.00374    0.25803
         0.13639   -2.23025   -0.17512
         0.22468   -0.40886   -1.71813
    site 4:
        -1.08493    0.08476    0.10327
         0.11517   -1.20123   -0.16896
         0.14541   -0.15075   -1.38901
    site 5:
        -1.34985    0.10429   -0.06250
         0.06852   -1.18940   -0.03900
        -0.02974   -0.02241   -1.26164
    site 6:
        -1.54638   -0.14790    0.15203
        -0.06998   -0.86674   -0.13898
         0.17267   -0.03397   -1.23094
    site 7:
        -1.09154   -0.11678    0.10630
        -0.02699   -1.29730    0.12249
         0.11447    0.20235   -1.30369
    site 8:
        -0.82553   -0.02685    0.02525
        -0.00655   -1.38315    0.12202
         0.01448    0.18145   -1.31858
    site 9:
        -0.79355   -0.02117    0.00930
        -0.01529   -1.52759    0.27403
         0.00263    0.27811   -1.26115
    site 10:
        -1.23456   -0.02318   -0.09706
        -0.00957   -0.96588   -0.07589
        -0.08942   -0.08493   -1.23203
    site 11:
        -0.78240   -0.01676    0.01112
        -0.01352   -1.62896    0.09224
         0.00804    0.09545   -1.22259
    site 12:
        -0.96502   -0.08269    0.02746
        -0.30285   -2.39786    0.51226
         0.10615    0.35635   -0.71871
    site 13:
        -1.40934   -0.09568   -0.45776
        -0.22689   -0.84336   -0.14318
        -0.80615    0.11918   -1.71312
    site 14:
        -1.22724   -0.00841   -0.14478
         0.01864   -0.87723   -0.06294
        -0.12767   -0.06951   -1.32332
    site 15:
        -1.27037    0.07734   -0.13518
         0.06259   -1.18226    0.08907
        -0.07767    0.02525   -1.12759
    site 16:
        -1.06278    0.15923   -0.03522
         0.12891   -1.33845    0.04220
        -0.02607    0.05141   -1.21863
    site 17:
        -1.32917   -0.31420    0.00179
        -0.40295   -1.37219    0.29233
         0.04224    0.36096   -1.06975
    site 18:
        -0.84210   -0.04325    0.04925
        -0.02179   -1.30083    0.18842
         0.02020    0.18921   -1.34809
    site 19:
        -1.46048   -0.27115    0.07726
        -0.40987   -1.20392   -0.06869
         0.06614   -0.20294   -1.08889
    site 20:
        -1.25380    0.16451   -0.11874
         0.10402   -1.12672   -0.06645
        -0.10527   -0.02274   -1.44245
    site 21:
        -1.54131    0.18169   -0.22997
         0.04177   -0.96675   -0.08680
        -0.27290   -0.04534   -1.24180
    site 22:
        -1.07349   -0.04813    0.17716
         0.00311   -0.75885   -0.12014
         0.22842   -0.11182   -1.78451
    site 23:
        -1.42127   -0.17875   -0.07521
        -0.17152   -0.93365   -0.46430
        -0.13321   -0.42696   -1.51723
    site 24:
        -1.74557   -0.07168    0.09503
         0.06763   -1.08494    0.10283
         0.00655    0.05018   -1.00605
    site 25:
        -1.76894   -0.00780   -0.04155
         0.11988   -1.03760   -0.20848
        -0.06557   -0.19799   -0.99677
    site 26:
        -1.25513   -0.00457   -0.30280
         0.03028   -1.00950    0.19045
        -0.50618    0.31805   -1.77334
    site 27:
        -0.87224    0.26389    0.06957
         0.41394   -1.83790   -0.27428
         0.23423   -0.39156   -1.11022
    site 28:
        -1.74960   -0.01795   -0.18600
        -0.12775   -0.93774   -0.01950
        -0.21230   -0.03053   -1.35132
    site 29:
        -0.97565    0.05928   -0.03132
         0.08182   -1.55109    0.08826
        -0.02328    0.04673   -1.18914
    site 30:
        -1.54049    0.12025   -0.00521
         0.07442   -1.03143   -0.19243
        -0.03584   -0.12611   -1.08362
    site 31:
        -1.16788   -0.05164    0.10051
        -0.00029   -1.23474    0.02776
         0.07822    0.05796   -1.19729
    site 32:
         1.92648   -0.07500    0.00636
        -0.10559    2.12161    0.11926
        -0.04854   -0.11015    2.57630
    site 33:
         2.14531    0.11003   -0.05586
         0.11527    2.05061    0.02433
        -0.06106    0.04443    2.38541
    site 34:
         2.14800    0.06258   -0.05029
         0.06546    2.24573   -0.10549
        -0.03034   -0.05542    2.34449
    site 35:
         2.09632    0.09306   -0.18154
         0.01310    2.34898   -0.16581
        -0.13684   -0.10566    2.14061
    site 36:
         1.84916   -0.01654    0.01405
        -0.01313    2.30366   -0.06923
         0.04059   -0.20020    2.49537
    site 37:
         2.04210   -0.04600    0.06201
        -0.00386    2.71662   -0.01461
        -0.01248    0.09042    2.45993
    site 38:
         1.86131   -0.17998    0.14647
        -0.11156    2.29481   -0.09071
         0.22930   -0.06357    2.40242
    site 39:
         2.71909   -0.05466   -0.11111
         0.15826    2.09434    0.03259
        -0.14010    0.10442    1.88799
    site 40:
         2.57371    0.04098    0.44153
         0.03672    1.97786    0.16163
         0.55589    0.19984    2.24027
    site 41:
         2.40012    0.12586    0.05161
         0.02644    2.64833   -0.08852
         0.10575   -0.10595    2.14465
    site 42:
         2.58690    0.13887   -0.15621
         0.15577    2.05216   -0.01704
        -0.13895    0.03312    1.96587
    site 43:
         2.30201    0.14340    0.15966
         0.09461    2.25031    0.10355
         0.10547   -0.00990    2.26379
    site 44:
         2.59711   -0.13618   -0.24692
         0.00383    1.66596   -0.00725
        -0.34285   -0.03237    2.13946
    site 45:
         2.71636    0.11920   -0.13870
         0.12492    2.97672   -0.00945
        -0.11054    0.07961    3.02067
    site 46:
         2.70908   -0.06549   -0.02836
         0.00760    2.47152    0.50953
        -0.02390    0.43007    3.08526
    site 47:
         2.37278   -0.16630    0.01368
        -0.12133    2.69858    0.25163
         0.00129    0.24863    2.47140
    site 48:
         2.90595   -0.04580    0.35555
        -0.20669    2.42867    0.12596
         0.45758   -0.06123    2.92664
    site 49:
         2.31385    0.08156    0.06828
         0.06153    2.43308    0.08747
        -0.00808    0.24826    2.18709
  Z* charge neutrality: 1.938e-5 e pre-enforcement
```

Its mean ε∞ is 2.7857, and its Born charges differ from the first run's by at most 0.064 e.

The mean of ε∞ is 2.91 ± 0.01. Worked out again, it changes by 0.009 with ε∞ raised by the program's estimate of its error. With the field's response in HSE06 instead it is 2.79, which the error bar leaves out.

The mean static permittivity is 11.12 ± 0.52. Worked out again, it changes by 0.065 with every frequency raised by 0.34%, as the tests moved the first frozen mode, with its noise added in quadrature; by 0.507 with the Born charges raised by the program's estimate of their error; by 0.009 with ε∞ raised by the program's estimate of its error. In quadrature those give 0.511. With the field's response in HSE06 instead it is 11.02, which the error bar leaves out.

The error bars are numerical, and rounded up. They leave out the functional's own error, which is usually the larger, and all effects of temperature.

```
Our DFT code, r²SCAN, ε∞ and the Born charges: 50 atoms (P1 at rest), 3×2×2 k-points, 500 eV, 110 s on one NVIDIA GB200 GPU
Our DFT code, HSE06, ε∞ and the Born charges: 50 atoms (P1 at rest), 3×2×2 k-points, 500 eV, 88 s on one NVIDIA GB200 GPU
```

### Limits

The static value is harmonic, at 0 K and fixed cell shape, and leaves out any conduction by ions or electrons.

## The vibrations under pressure: polymorph F1 of Mg5Zn8Sn5O4F28

The state of this polymorph that was run is F1-1.

The modes are from r²SCAN+rVV10, in our DFT code.

Pressure shortens bonds and usually raises their frequencies, and a mode that falls instead may point to a coming distortion. The elastic constants and the atoms' shifts under strain, from strained cells, gave the cell and the atoms for a small pressure of each sign. Each of those cells then had its force constants calculated as the relaxed one had, by displacements of 0.015 Å in r²SCAN+rVV10, in our DFT code.

### The squeezed cell

Its vectors, as rows in Å, are:

```
 6.4441  -0.0029  -0.0042
 0.9066   9.9197  -0.0131
 0.0449   3.4156   9.8412
```

It returned this stress in GPa, positive in tension:

```
-0.7368  -0.0003   0.0001
-0.0003  -0.7269  -0.0057
 0.0001  -0.0057  -0.7386
```

So its pressure is +0.7368 GPa from the relaxed cell's -0.0026, at a volume -1.20% from it. The largest force left on an atom is 16.5 meV/Å. Its displaced cells returned these forces in eV/Å, with the shifts in Å:

```
at rest
O1 -0.00190 -0.00020 0.00075
O2 0.00082 -0.00013 0.00001
O3 0.00018 -0.00231 0.00134
O4 -0.00090 -0.00009 -0.00173
F1 0.00002 0.00029 -0.00025
F2 0.00067 -0.00075 -0.00019
F3 0.00119 0.00061 -0.00011
F4 -0.00003 0.00078 -0.00055
F5 -0.00036 0.00004 0.00057
F6 -0.00075 -0.00058 -0.00084
F7 0.00009 -0.00089 -0.00074
F8 -0.00043 0.00031 -0.00074
F9 -0.00138 -0.00002 0.00013
F10 0.00044 -0.00021 -0.00058
F11 -0.00072 0.00026 0.00000
F12 0.00178 -0.00032 -0.00037
F13 0.00030 -0.00065 -0.00085
F14 -0.00155 0.00023 -0.00089
F15 -0.00036 -0.00039 -0.00071
F16 0.00054 0.00236 -0.00163
F17 -0.00118 -0.00062 0.00063
F18 -0.00107 -0.00093 -0.00102
F19 -0.00042 -0.00044 0.00026
F20 -0.00159 0.00015 0.00048
F21 -0.01027 0.00334 0.01247
F22 -0.00007 0.00011 0.00007
F23 -0.00083 0.00078 -0.00292
F24 0.00066 0.00134 0.00057
F25 0.00078 -0.00055 -0.00397
F26 -0.00092 -0.00076 -0.00232
F27 -0.00361 -0.00136 -0.00070
F28 0.00090 -0.00043 -0.00159
Mg1 -0.00007 -0.00174 -0.00044
Mg2 -0.00046 -0.00065 0.00156
Mg3 0.00029 0.00151 -0.00082
Mg4 -0.00010 0.00110 0.00555
Mg5 -0.00077 0.00197 0.00190
Zn1 0.00095 -0.00049 -0.00057
Zn2 0.00098 0.00044 0.00149
Zn3 0.00004 -0.00243 -0.00124
Zn4 -0.00107 -0.00085 0.00171
Zn5 0.00228 -0.00428 -0.00640
Zn6 0.00023 0.00293 0.00464
Zn7 0.00033 0.00156 -0.00269
Zn8 0.00230 -0.00065 0.00078
Sn1 0.01273 0.00098 -0.00426
Sn2 -0.00076 -0.00229 0.00131
Sn3 -0.00073 0.00359 0.00032
Sn4 0.00202 -0.00109 0.00178
Sn5 0.00169 0.00146 0.00080

O1 moved by 0.01500 -0.00001 -0.00001
O1 -0.18940 0.01122 0.05018
O2 0.00225 -0.00081 -0.00057
O3 0.01768 -0.00499 -0.00212
O4 -0.00058 -0.00003 -0.00290
F1 -0.00816 0.00115 -0.00401
F2 0.00043 -0.00067 -0.00092
F3 0.00607 0.00942 -0.00089
F4 0.00024 0.00116 -0.00061
F5 0.00043 0.00025 0.00114
F6 -0.00045 -0.00050 -0.00128
F7 -0.00154 -0.00061 -0.00111
F8 -0.00124 0.00164 -0.00071
F9 -0.00165 -0.00070 0.00018
F10 0.01081 0.00239 0.00321
F11 -0.00079 0.00079 0.00034
F12 0.00235 -0.00046 -0.00123
F13 0.00769 -0.00625 0.00187
F14 -0.00115 -0.00044 -0.00130
F15 -0.00052 0.00035 -0.00150
F16 0.00108 0.00210 -0.00100
F17 0.00618 -0.00487 0.00039
F18 -0.00372 -0.00160 -0.00769
F19 -0.00092 -0.00034 -0.00052
F20 -0.00267 0.00080 0.00100
F21 -0.01050 0.00325 0.01242
F22 0.00007 0.00047 -0.00010
F23 -0.00767 0.00135 -0.00975
F24 -0.00305 0.01137 0.00481
F25 0.00035 -0.00302 0.00088
F26 0.00797 -0.01005 0.00021
F27 -0.00239 -0.00082 0.00024
F28 0.00146 0.00623 -0.00405
Mg1 -0.00397 -0.00311 -0.00059
Mg2 -0.00002 -0.00186 0.00181
Mg3 -0.00285 0.00163 -0.00142
Mg4 -0.00047 0.00168 0.00525
Mg5 0.00077 0.00004 0.00498
Zn1 0.00270 -0.00532 -0.00124
Zn2 0.00094 0.00004 0.00188
Zn3 -0.00020 -0.00154 -0.00019
Zn4 0.01791 -0.00057 0.01243
Zn5 0.00155 -0.00299 -0.00612
Zn6 0.00081 0.00126 0.00521
Zn7 0.01287 -0.01284 -0.00143
Zn8 0.04785 -0.02223 -0.03856
Sn1 0.01323 0.00111 -0.00414
Sn2 -0.00392 0.00028 0.00142
Sn3 -0.00376 0.00154 0.00042
Sn4 0.08754 0.02146 -0.01574
Sn5 0.00028 0.00369 0.00139

O1 moved by -0.01500 0.00001 0.00001
O1 0.18085 -0.01733 -0.04986
O2 -0.00058 0.00053 0.00060
O3 -0.01752 0.00031 0.00495
O4 -0.00124 -0.00016 -0.00055
F1 0.00803 -0.00033 0.00380
F2 0.00090 -0.00082 0.00055
F3 -0.00351 -0.00824 0.00068
F4 -0.00031 0.00041 -0.00048
F5 -0.00115 -0.00014 0.00000
F6 -0.00104 -0.00064 -0.00042
F7 0.00172 -0.00117 -0.00038
F8 0.00038 -0.00097 -0.00079
F9 -0.00113 0.00066 0.00008
F10 -0.00997 -0.00291 -0.00445
F11 -0.00063 -0.00026 -0.00033
F12 0.00121 -0.00018 0.00048
F13 -0.00704 0.00500 -0.00363
F14 -0.00194 0.00087 -0.00049
F15 -0.00021 -0.00112 0.00007
F16 0.00001 0.00261 -0.00226
F17 -0.00846 0.00350 0.00086
F18 0.00154 -0.00027 0.00551
F19 0.00009 -0.00054 0.00103
F20 -0.00051 -0.00049 -0.00002
F21 -0.01002 0.00342 0.01252
F22 -0.00020 -0.00024 0.00024
F23 0.00579 0.00019 0.00385
F24 0.00425 -0.00859 -0.00363
F25 0.00109 0.00194 -0.00892
F26 -0.00978 0.00867 -0.00482
F27 -0.00484 -0.00189 -0.00164
F28 0.00033 -0.00701 0.00084
Mg1 0.00380 -0.00035 -0.00029
Mg2 -0.00089 0.00049 0.00129
Mg3 0.00339 0.00133 -0.00019
Mg4 0.00027 0.00051 0.00587
Mg5 -0.00229 0.00390 -0.00115
Zn1 -0.00079 0.00428 0.00009
Zn2 0.00101 0.00082 0.00110
Zn3 0.00026 -0.00330 -0.00229
Zn4 -0.02008 -0.00101 -0.00997
Zn5 0.00300 -0.00560 -0.00671
Zn6 -0.00033 0.00458 0.00411
Zn7 -0.01234 0.01619 -0.00397
Zn8 -0.04525 0.02334 0.04339
Sn1 0.01223 0.00084 -0.00438
Sn2 0.00242 -0.00483 0.00122
Sn3 0.00233 0.00567 0.00019
Sn4 -0.07603 -0.02087 0.01811
Sn5 0.00311 -0.00077 0.00018

O1 moved by 0.00137 0.01494 -0.00002
O1 -0.00585 -0.18617 -0.03024
O2 0.00169 -0.00152 0.00179
O3 0.00220 -0.00585 0.00518
O4 -0.00158 -0.00387 -0.00314
F1 -0.00406 0.01068 0.02763
F2 0.00082 -0.00082 0.00258
F3 0.01881 0.01561 -0.00171
F4 -0.00099 0.00090 0.00118
F5 -0.00002 0.00464 0.00008
F6 -0.00072 0.00123 -0.00201
F7 0.00029 0.00171 -0.00187
F8 -0.00106 0.00588 -0.00056
F9 -0.00095 0.00144 0.00006
F10 0.00534 -0.00221 0.00211
F11 0.00019 0.00180 0.00160
F12 0.00197 -0.00029 -0.00196
F13 -0.00166 0.00117 -0.00484
F14 -0.00205 0.00009 0.00096
F15 -0.00040 0.00101 -0.00117
F16 0.00017 0.00104 -0.00167
F17 -0.01349 0.00039 0.00132
F18 0.00032 -0.00352 0.00657
F19 -0.00038 -0.00010 -0.00174
F20 -0.00167 0.00271 0.00144
F21 -0.01014 0.00423 0.01229
F22 -0.00022 -0.00044 -0.00089
F23 0.00613 0.00291 -0.01560
F24 0.01810 0.02290 0.00499
F25 -0.00596 0.00278 -0.02042
F26 -0.00717 0.01097 -0.00210
F27 -0.00330 0.00107 0.00037
F28 0.00101 0.00153 -0.00275
Mg1 -0.00250 -0.00544 -0.00579
Mg2 0.00000 -0.00626 -0.00198
Mg3 0.00105 -0.00413 0.00226
Mg4 0.00002 0.00070 0.00829
Mg5 -0.00133 -0.00158 0.00524
Zn1 0.00044 -0.01135 0.00123
Zn2 0.00099 -0.00007 0.00115
Zn3 -0.00044 -0.00228 -0.00402
Zn4 -0.00116 0.01535 0.00182
Zn5 0.00228 -0.00968 -0.00848
Zn6 -0.00066 0.00567 0.00701
Zn7 -0.00391 0.05609 -0.00742
Zn8 -0.02815 0.02695 0.02760
Sn1 0.01210 -0.00190 -0.00274
Sn2 -0.00072 0.00096 -0.00108
Sn3 0.00183 0.00863 0.00580
Sn4 0.02329 0.03182 -0.00423
Sn5 0.00142 0.00467 -0.00213

O1 moved by -0.00137 -0.01494 0.00002
O1 -0.00035 0.19308 0.02990
O2 -0.00006 0.00126 -0.00177
O3 -0.00174 0.00132 -0.00260
O4 -0.00021 0.00372 -0.00031
F1 0.00416 -0.01016 -0.02871
F2 0.00052 -0.00068 -0.00297
F3 -0.01684 -0.01474 0.00156
F4 0.00094 0.00067 -0.00229
F5 -0.00071 -0.00457 0.00106
F6 -0.00078 -0.00240 0.00032
F7 -0.00011 -0.00350 0.00037
F8 0.00021 -0.00521 -0.00090
F9 -0.00181 -0.00149 0.00021
F10 -0.00444 0.00184 -0.00327
F11 -0.00163 -0.00127 -0.00160
F12 0.00159 -0.00036 0.00122
F13 0.00227 -0.00254 0.00317
F14 -0.00106 0.00035 -0.00274
F15 -0.00032 -0.00180 -0.00025
F16 0.00091 0.00369 -0.00159
F17 0.01133 -0.00172 -0.00006
F18 -0.00246 0.00164 -0.00863
F19 -0.00046 -0.00078 0.00228
F20 -0.00153 -0.00240 -0.00046
F21 -0.01039 0.00245 0.01266
F22 0.00008 0.00067 0.00104
F23 -0.00777 -0.00144 0.00955
F24 -0.01630 -0.01948 -0.00355
F25 0.00758 -0.00391 0.01268
F26 0.00521 -0.01240 -0.00256
F27 -0.00390 -0.00377 -0.00176
F28 0.00082 -0.00244 -0.00044
Mg1 0.00238 0.00196 0.00497
Mg2 -0.00092 0.00498 0.00511
Mg3 -0.00044 0.00718 -0.00387
Mg4 -0.00021 0.00151 0.00278
Mg5 -0.00021 0.00555 -0.00144
Zn1 0.00143 0.01031 -0.00233
Zn2 0.00097 0.00094 0.00184
Zn3 0.00053 -0.00258 0.00154
Zn4 -0.00066 -0.01717 0.00221
Zn5 0.00228 0.00113 -0.00434
Zn6 0.00113 0.00017 0.00227
Zn7 0.00602 -0.05991 0.00274
Zn8 0.03189 -0.02862 -0.02518
Sn1 0.01337 0.00387 -0.00581
Sn2 -0.00082 -0.00556 0.00369
Sn3 -0.00329 -0.00153 -0.00521
Sn4 -0.01819 -0.03405 0.00772
Sn5 0.00194 -0.00172 0.00374

O1 moved by 0.00006 0.00492 0.01417
O1 0.05316 -0.09776 -0.21761
O2 0.00094 0.00122 0.00527
O3 -0.01106 0.00037 0.00232
O4 0.00024 -0.00101 0.00013
F1 -0.00934 0.03267 0.02855
F2 0.00135 0.00017 0.00549
F3 0.00452 0.00310 -0.00442
F4 -0.00128 0.00209 0.00095
F5 -0.00035 0.00169 -0.00080
F6 -0.00069 -0.00156 0.00000
F7 0.00009 -0.00137 -0.00244
F8 -0.00066 0.00329 -0.00246
F9 -0.00139 0.00055 0.00145
F10 0.01067 0.00339 0.00401
F11 0.00033 0.00182 0.00121
F12 0.00168 -0.00102 0.00128
F13 0.00489 -0.00694 0.00271
F14 -0.00200 0.00153 0.00008
F15 -0.00038 -0.00039 0.00069
F16 0.00097 0.00277 0.00104
F17 -0.00500 -0.00006 -0.00236
F18 0.00152 0.00135 0.02123
F19 -0.00056 -0.00096 0.00262
F20 -0.00137 0.00128 0.00062
F21 -0.01037 0.00340 0.01370
F22 -0.00102 -0.00059 0.00145
F23 -0.01997 -0.01379 0.00664
F24 0.01404 0.01481 -0.00226
F25 0.00414 -0.00748 -0.00043
F26 -0.00654 0.00788 -0.00564
F27 -0.00367 -0.00028 -0.00071
F28 0.00094 -0.00108 -0.00341
Mg1 -0.00105 -0.00483 0.00104
Mg2 -0.00004 -0.00800 -0.00196
Mg3 0.00020 0.00259 0.00311
Mg4 -0.00017 0.00259 0.00226
Mg5 -0.00018 0.00605 0.00086
Zn1 0.00075 -0.00500 0.00313
Zn2 0.00093 0.00017 -0.00207
Zn3 0.00114 -0.00623 -0.00850
Zn4 0.02322 0.00010 0.05970
Zn5 0.00237 -0.00721 -0.00653
Zn6 -0.00096 0.00575 -0.00133
Zn7 -0.00153 0.01848 0.01094
Zn8 -0.05605 0.03758 0.06587
Sn1 0.01309 0.00082 -0.00699
Sn2 -0.00076 -0.00367 -0.00591
Sn3 -0.00242 0.00728 0.00151
Sn4 -0.00208 0.00364 0.02960
Sn5 -0.00034 0.00085 -0.00365

O1 moved by -0.00006 -0.00492 -0.01417
O1 -0.04873 0.09406 0.22168
O2 0.00069 -0.00149 -0.00523
O3 0.01141 -0.00491 0.00030
O4 -0.00202 0.00082 -0.00361
F1 0.00964 -0.03316 -0.02999
F2 0.00001 -0.00168 -0.00587
F3 -0.00208 -0.00182 0.00422
F4 0.00125 -0.00053 -0.00204
F5 -0.00037 -0.00159 0.00195
F6 -0.00080 0.00039 -0.00167
F7 0.00009 -0.00042 0.00096
F8 -0.00018 -0.00268 0.00099
F9 -0.00137 -0.00058 -0.00119
F10 -0.00990 -0.00383 -0.00519
F11 -0.00178 -0.00131 -0.00120
F12 0.00189 0.00038 -0.00202
F13 -0.00433 0.00563 -0.00443
F14 -0.00111 -0.00107 -0.00189
F15 -0.00034 -0.00041 -0.00210
F16 0.00014 0.00198 -0.00425
F17 0.00259 -0.00114 0.00365
F18 -0.00361 -0.00315 -0.02276
F19 -0.00029 0.00008 -0.00209
F20 -0.00182 -0.00098 0.00034
F21 -0.01016 0.00328 0.01124
F22 0.00086 0.00080 -0.00130
F23 0.01857 0.01573 -0.01274
F24 -0.01257 -0.01183 0.00331
F25 -0.00258 0.00627 -0.00758
F26 0.00461 -0.00934 0.00094
F27 -0.00355 -0.00244 -0.00070
F28 0.00089 0.00018 0.00025
Mg1 0.00091 0.00134 -0.00196
Mg2 -0.00088 0.00677 0.00507
Mg3 0.00040 0.00046 -0.00475
Mg4 -0.00002 -0.00039 0.00881
Mg5 -0.00137 -0.00211 0.00293
Zn1 0.00113 0.00400 -0.00425
Zn2 0.00104 0.00071 0.00506
Zn3 -0.00103 0.00130 0.00598
Zn4 -0.02820 -0.00111 -0.06196
Zn5 0.00219 -0.00135 -0.00626
Zn6 0.00140 0.00018 0.01058
Zn7 0.00217 -0.01519 -0.01609
Zn8 0.05564 -0.03592 -0.06073
Sn1 0.01237 0.00113 -0.00152
Sn2 -0.00082 -0.00094 0.00849
Sn3 0.00096 -0.00010 -0.00084
Sn4 0.00536 -0.00605 -0.02579
Sn5 0.00366 0.00208 0.00526

O2 moved by 0.01500 -0.00001 -0.00001
O1 -0.00049 0.00055 0.00061
O2 -0.18799 -0.01922 0.02520
O3 -0.01037 0.00440 0.00019
O4 0.00695 0.01299 0.00527
F1 0.00274 0.00255 0.00131
F2 0.02559 -0.01197 0.00589
F3 0.00099 0.00132 0.00074
F4 0.00386 0.00339 -0.00753
F5 -0.00088 -0.00009 0.00117
F6 -0.00181 -0.00206 -0.00035
F7 0.00073 -0.00188 0.00012
F8 0.00028 0.00038 0.00001
F9 0.00092 0.00012 -0.00132
F10 -0.00488 0.00368 0.00098
F11 -0.00073 -0.00335 0.00934
F12 0.00112 -0.00330 0.00082
F13 -0.00043 -0.00013 0.00095
F14 -0.00930 0.00953 -0.01920
F15 0.00097 -0.00258 -0.00033
F16 -0.00574 0.02548 0.01033
F17 -0.00112 0.00013 0.00039
F18 0.01119 -0.00529 -0.01431
F19 0.00058 -0.00054 0.00051
F20 -0.00069 0.00019 -0.00024
F21 -0.01007 0.00476 0.01165
F22 0.00125 -0.00727 -0.00445
F23 0.00222 -0.00127 -0.00402
F24 0.00319 -0.00119 0.00431
F25 0.00209 -0.00026 -0.00392
F26 -0.00118 -0.00189 -0.00363
F27 -0.00471 -0.00212 -0.00095
F28 0.00049 -0.00128 -0.00095
Mg1 0.00303 -0.00337 -0.00290
Mg2 -0.00639 0.00125 -0.00542
Mg3 0.00086 0.00262 -0.00176
Mg4 0.00239 -0.00140 0.00503
Mg5 -0.00176 0.00498 0.00073
Zn1 0.00043 0.00204 -0.00146
Zn2 0.01557 0.01965 -0.00502
Zn3 0.05038 0.02019 -0.01095
Zn4 -0.00338 -0.00264 -0.00249
Zn5 0.00350 -0.00683 -0.00359
Zn6 -0.00846 0.00907 0.00967
Zn7 -0.00017 0.00051 -0.00321
Zn8 0.00431 0.00148 0.00558
Sn1 0.01079 0.00032 -0.00310
Sn2 0.05410 -0.04665 -0.04075
Sn3 0.00167 0.00110 0.00129
Sn4 0.00049 -0.00217 0.00039
Sn5 0.04774 -0.00387 0.03932

O2 moved by -0.01500 0.00001 0.00001
O1 -0.00332 -0.00095 0.00088
O2 0.18580 0.01385 -0.02263
O3 0.01079 -0.00911 0.00249
O4 -0.00865 -0.01341 -0.00882
F1 -0.00267 -0.00197 -0.00181
F2 -0.02372 0.01029 -0.00614
F3 0.00139 -0.00010 -0.00096
F4 -0.00386 -0.00190 0.00656
F5 0.00016 0.00018 -0.00002
F6 0.00032 0.00089 -0.00133
F7 -0.00055 0.00010 -0.00160
F8 -0.00113 0.00025 -0.00150
F9 -0.00372 -0.00032 0.00160
F10 0.00582 -0.00417 -0.00211
F11 -0.00082 0.00383 -0.00938
F12 0.00243 0.00266 -0.00158
F13 0.00105 -0.00116 -0.00265
F14 0.00614 -0.00906 0.01743
F15 -0.00170 0.00179 -0.00110
F16 0.00678 -0.02066 -0.01359
F17 -0.00124 -0.00137 0.00086
F18 -0.01318 0.00339 0.01213
F19 -0.00142 -0.00034 0.00000
F20 -0.00250 0.00011 0.00121
F21 -0.01045 0.00191 0.01329
F22 -0.00146 0.00746 0.00463
F23 -0.00389 0.00284 -0.00183
F24 -0.00190 0.00389 -0.00318
F25 -0.00054 -0.00084 -0.00401
F26 -0.00066 0.00039 -0.00101
F27 -0.00251 -0.00059 -0.00045
F28 0.00132 0.00044 -0.00223
Mg1 -0.00319 -0.00009 0.00206
Mg2 0.00547 -0.00252 0.00848
Mg3 -0.00029 0.00038 0.00013
Mg4 -0.00260 0.00358 0.00608
Mg5 0.00024 -0.00106 0.00308
Zn1 0.00147 -0.00305 0.00032
Zn2 -0.01336 -0.01839 0.00783
Zn3 -0.04512 -0.02174 0.00636
Zn4 0.00123 0.00094 0.00591
Zn5 0.00105 -0.00172 -0.00924
Zn6 0.00888 -0.00314 -0.00035
Zn7 0.00082 0.00263 -0.00217
Zn8 0.00029 -0.00279 -0.00403
Sn1 0.01467 0.00169 -0.00544
Sn2 -0.05659 0.04405 0.04508
Sn3 -0.00312 0.00606 -0.00068
Sn4 0.00356 -0.00001 0.00317
Sn5 -0.04561 0.00694 -0.03977

O2 moved by 0.00137 0.01494 -0.00002
O1 -0.00244 -0.00144 0.00264
O2 -0.03249 -0.21354 0.00031
O3 0.00447 -0.00800 0.00646
O4 0.02854 0.01576 0.02530
F1 -0.00230 -0.00458 0.00275
F2 0.00102 -0.00977 -0.00004
F3 0.00034 -0.00032 0.00115
F4 0.00878 -0.00703 -0.01145
F5 -0.00007 0.00136 -0.00086
F6 -0.00047 0.00144 -0.00111
F7 -0.00019 0.00088 -0.00149
F8 -0.00073 0.00041 -0.00197
F9 0.00089 0.00224 -0.00278
F10 0.00319 -0.00379 0.00343
F11 -0.00903 -0.00068 -0.01680
F12 0.00121 0.00346 -0.00158
F13 -0.00009 0.00309 0.00098
F14 -0.00403 0.00650 -0.01832
F15 -0.00062 0.00129 -0.00293
F16 0.00651 0.03094 0.01201
F17 -0.00068 -0.00227 0.00248
F18 -0.00266 -0.00602 0.00077
F19 0.00013 0.00219 -0.00063
F20 -0.00099 0.00110 0.00031
F21 -0.00969 0.00548 0.01115
F22 -0.00954 0.01179 0.00912
F23 -0.00132 0.00393 0.00042
F24 -0.00027 0.00331 0.00038
F25 0.00257 0.00117 0.00129
F26 -0.00081 -0.00040 -0.00328
F27 -0.00416 -0.00039 -0.00079
F28 0.00098 0.00109 -0.00207
Mg1 -0.00101 0.00311 0.00254
Mg2 0.00184 0.00409 0.00312
Mg3 0.00005 -0.00274 0.00094
Mg4 0.00014 -0.00869 0.00716
Mg5 -0.00056 -0.00377 0.00298
Zn1 0.00100 -0.00271 0.00069
Zn2 0.00393 0.06076 -0.01536
Zn3 0.03539 0.03011 -0.01017
Zn4 -0.00208 -0.00104 -0.00402
Zn5 0.00279 -0.00856 -0.00364
Zn6 -0.00014 0.00702 0.00393
Zn7 0.00010 0.00400 -0.00610
Zn8 0.00284 0.00141 -0.00094
Sn1 0.01164 -0.00467 -0.00217
Sn2 -0.02842 0.05809 0.03448
Sn3 0.00162 0.00099 -0.01041
Sn4 0.00160 -0.00079 -0.00259
Sn5 -0.00685 0.02425 -0.01530

O2 moved by -0.00137 -0.01494 0.00002
O1 -0.00136 0.00107 -0.00110
O2 0.03468 0.21872 -0.00444
O3 -0.00416 0.00350 -0.00383
O4 -0.03098 -0.01641 -0.02922
F1 0.00232 0.00516 -0.00322
F2 0.00023 0.00833 -0.00041
F3 0.00204 0.00154 -0.00137
F4 -0.00890 0.00857 0.01050
F5 -0.00066 -0.00129 0.00202
F6 -0.00102 -0.00243 -0.00066
F7 0.00037 -0.00267 0.00003
F8 -0.00012 0.00020 0.00050
F9 -0.00358 -0.00234 0.00302
F10 -0.00225 0.00339 -0.00452
F11 0.00769 0.00124 0.01696
F12 0.00234 -0.00413 0.00084
F13 0.00069 -0.00434 -0.00265
F14 0.00100 -0.00605 0.01625
F15 -0.00010 -0.00208 0.00152
F16 -0.00496 -0.02524 -0.01479
F17 -0.00167 0.00105 -0.00121
F18 0.00058 0.00427 -0.00278
F19 -0.00095 -0.00306 0.00114
F20 -0.00219 -0.00082 0.00065
F21 -0.01084 0.00120 0.01377
F22 0.00960 -0.01182 -0.00916
F23 -0.00031 -0.00235 -0.00626
F24 0.00160 -0.00065 0.00084
F25 -0.00103 -0.00228 -0.00928
F26 -0.00104 -0.00112 -0.00136
F27 -0.00307 -0.00235 -0.00061
F28 0.00083 -0.00195 -0.00110
Mg1 0.00086 -0.00657 -0.00345
Mg2 -0.00274 -0.00537 0.00001
Mg3 0.00053 0.00576 -0.00258
Mg4 -0.00030 0.01080 0.00393
Mg5 -0.00099 0.00772 0.00082
Zn1 0.00089 0.00176 -0.00186
Zn2 -0.00291 -0.06715 0.02100
Zn3 -0.03357 -0.03466 0.00715
Zn4 -0.00009 -0.00068 0.00736
Zn5 0.00179 0.00002 -0.00917
Zn6 0.00058 -0.00124 0.00537
Zn7 0.00055 -0.00089 0.00071
Zn8 0.00175 -0.00271 0.00245
Sn1 0.01380 0.00669 -0.00633
Sn2 0.02507 -0.06138 -0.03007
Sn3 -0.00309 0.00614 0.01110
Sn4 0.00243 -0.00146 0.00606
Sn5 0.01058 -0.02158 0.01739

O2 moved by 0.00006 0.00492 0.01417
O1 -0.00266 0.00111 0.00603
O2 0.02012 -0.07303 -0.13872
O3 0.00128 0.00132 0.01049
O4 0.01327 0.01461 0.00088
F1 -0.00184 -0.00097 0.00422
F2 0.00074 -0.00368 -0.00847
F3 0.00096 0.00075 0.00334
F4 -0.00847 -0.00597 0.00719
F5 -0.00049 -0.00130 0.00323
F6 -0.00076 -0.00051 -0.00261
F7 0.00040 -0.00091 0.00055
F8 -0.00052 -0.00098 0.00179
F9 -0.00041 -0.00081 -0.00546
F10 0.00104 0.00335 0.00794
F11 0.00371 -0.00672 0.00602
F12 0.00115 0.00513 -0.00271
F13 0.00030 0.00203 0.00130
F14 -0.00174 -0.01171 0.01012
F15 -0.00032 -0.00045 -0.00435
F16 0.00821 0.01998 -0.00211
F17 -0.00134 -0.00010 0.00476
F18 -0.00100 0.00210 0.00329
F19 0.00016 0.00080 -0.00217
F20 -0.00248 -0.00080 0.00096
F21 -0.01026 0.00352 0.00965
F22 -0.00329 0.00634 0.00015
F23 -0.00084 0.00373 0.00330
F24 0.00016 0.00217 0.00646
F25 0.00182 0.00143 -0.00010
F26 -0.00083 -0.00119 0.00098
F27 -0.00267 -0.00270 0.00074
F28 0.00072 -0.00018 -0.00018
Mg1 0.00014 0.00128 -0.00928
Mg2 -0.00035 0.00345 0.00320
Mg3 0.00045 0.00151 -0.00352
Mg4 -0.00161 -0.00501 0.00904
Mg5 -0.00006 -0.00138 0.00180
Zn1 0.00064 0.00151 -0.00449
Zn2 0.00033 0.00960 0.01591
Zn3 -0.01019 0.00052 0.01967
Zn4 -0.00366 -0.00507 -0.00522
Zn5 0.00299 -0.00024 -0.01006
Zn6 -0.00048 0.00086 0.01067
Zn7 -0.00009 0.00089 -0.00890
Zn8 0.00336 -0.00086 -0.00798
Sn1 0.01279 -0.00006 0.00036
Sn2 -0.03101 0.04117 0.05169
Sn3 -0.00011 -0.00299 -0.00540
Sn4 0.00064 -0.00343 -0.01103
Sn5 0.01198 0.00194 0.02704

O2 moved by -0.00006 -0.00492 -0.01417
O1 -0.00113 -0.00151 -0.00451
O2 -0.01237 0.06845 0.13847
O3 -0.00108 -0.00593 -0.00799
O4 -0.01529 -0.01498 -0.00423
F1 0.00191 0.00153 -0.00472
F2 0.00042 0.00224 0.00803
F3 0.00142 0.00046 -0.00354
F4 0.00824 0.00734 -0.00816
F5 -0.00024 0.00138 -0.00208
F6 -0.00073 -0.00065 0.00094
F7 -0.00022 -0.00088 -0.00202
F8 -0.00034 0.00160 -0.00328
F9 -0.00235 0.00077 0.00571
F10 -0.00014 -0.00362 -0.00878
F11 -0.00513 0.00711 -0.00606
F12 0.00241 -0.00577 0.00196
F13 0.00031 -0.00331 -0.00301
F14 -0.00128 0.01239 -0.01203
F15 -0.00041 -0.00031 0.00293
F16 -0.00692 -0.01496 -0.00126
F17 -0.00103 -0.00114 -0.00349
F18 -0.00102 -0.00394 -0.00535
F19 -0.00099 -0.00167 0.00269
F20 -0.00070 0.00110 0.00000
F21 -0.01027 0.00315 0.01528
F22 0.00315 -0.00615 0.00007
F23 -0.00082 -0.00215 -0.00915
F24 0.00115 0.00051 -0.00528
F25 -0.00026 -0.00252 -0.00782
F26 -0.00101 -0.00032 -0.00562
F27 -0.00456 -0.00003 -0.00214
F28 0.00108 -0.00066 -0.00300
Mg1 -0.00029 -0.00469 0.00837
Mg2 -0.00054 -0.00474 -0.00003
Mg3 0.00012 0.00149 0.00189
Mg4 0.00142 0.00719 0.00207
Mg5 -0.00147 0.00530 0.00201
Zn1 0.00125 -0.00249 0.00333
Zn2 0.00160 -0.00812 -0.01309
Zn3 0.00980 -0.00549 -0.02193
Zn4 0.00147 0.00333 0.00863
Zn5 0.00158 -0.00832 -0.00275
Zn6 0.00095 0.00496 -0.00141
Zn7 0.00075 0.00224 0.00351
Zn8 0.00121 -0.00045 0.00954
Sn1 0.01267 0.00203 -0.00886
Sn2 0.02614 -0.04224 -0.04651
Sn3 -0.00133 0.01018 0.00599
Sn4 0.00342 0.00119 0.01456
Sn5 -0.01061 0.00116 -0.02789

O3 moved by 0.01500 -0.00001 -0.00001
O1 0.01581 0.00017 -0.01143
O2 -0.00973 0.00513 -0.00053
O3 -0.16940 -0.04381 0.09072
O4 0.00385 0.00742 -0.01511
F1 0.00085 -0.00038 -0.00253
F2 0.00278 0.00033 0.00047
F3 0.00062 -0.00208 -0.00055
F4 0.00014 0.00162 -0.00161
F5 -0.00068 0.00107 -0.00023
F6 -0.00119 0.00000 -0.00151
F7 0.00072 -0.00094 -0.00179
F8 -0.00015 -0.00003 -0.00139
F9 0.00182 -0.00255 0.00027
F10 -0.00286 0.00072 -0.00329
F11 -0.00108 0.00052 -0.00113
F12 0.00178 -0.00085 -0.00009
F13 -0.00054 -0.00113 -0.00201
F14 -0.00484 0.00766 0.00540
F15 0.00044 -0.00011 -0.00121
F16 -0.00042 0.00182 -0.00157
F17 -0.00064 0.00049 0.00030
F18 0.01960 0.00332 0.01795
F19 -0.00035 -0.00088 0.00085
F20 -0.00079 0.00092 0.00138
F21 -0.01015 0.00428 0.01286
F22 -0.00103 -0.00251 0.00324
F23 0.00571 -0.00009 0.00055
F24 0.00135 0.00317 -0.00122
F25 0.00063 0.00157 -0.00365
F26 -0.00162 0.01045 -0.00800
F27 -0.00443 -0.00139 0.00017
F28 0.00036 -0.00185 -0.00233
Mg1 0.00108 -0.00199 0.00216
Mg2 -0.00097 -0.00074 0.00287
Mg3 0.00098 0.00050 0.00310
Mg4 0.00031 0.00169 0.00557
Mg5 -0.00119 0.00327 0.00221
Zn1 0.00035 -0.00084 0.00004
Zn2 0.00440 -0.00125 0.00151
Zn3 -0.00079 -0.00622 -0.00889
Zn4 -0.00084 -0.00108 0.00782
Zn5 0.00314 -0.00852 -0.00817
Zn6 -0.00659 0.00583 -0.00067
Zn7 -0.00318 0.00533 -0.00133
Zn8 0.07813 0.02392 -0.02940
Sn1 0.01248 0.00271 -0.00638
Sn2 0.00316 -0.00333 0.00617
Sn3 0.02388 0.02259 -0.00938
Sn4 -0.00982 0.00055 0.00210
Sn5 0.04884 -0.03443 -0.04235

O3 moved by -0.01500 0.00001 0.00001
O1 -0.01939 -0.00054 0.01276
O2 0.01143 -0.00547 0.00058
O3 0.16248 0.03391 -0.08676
O4 -0.00550 -0.00770 0.01192
F1 -0.00080 0.00094 0.00203
F2 -0.00142 -0.00184 -0.00084
F3 0.00175 0.00325 0.00031
F4 -0.00020 -0.00005 0.00051
F5 -0.00005 -0.00098 0.00139
F6 -0.00030 -0.00116 -0.00018
F7 -0.00054 -0.00084 0.00032
F8 -0.00070 0.00065 -0.00010
F9 -0.00457 0.00250 -0.00003
F10 0.00375 -0.00116 0.00211
F11 -0.00036 0.00000 0.00113
F12 0.00178 0.00021 -0.00068
F13 0.00115 -0.00016 0.00029
F14 0.00175 -0.00712 -0.00718
F15 -0.00116 -0.00067 -0.00023
F16 0.00150 0.00291 -0.00171
F17 -0.00169 -0.00177 0.00096
F18 -0.02126 -0.00506 -0.01963
F19 -0.00049 0.00000 -0.00035
F20 -0.00240 -0.00062 -0.00040
F21 -0.01041 0.00245 0.01204
F22 0.00088 0.00270 -0.00304
F23 -0.00740 0.00169 -0.00645
F24 -0.00004 -0.00049 0.00236
F25 0.00092 -0.00281 -0.00425
F26 -0.00021 -0.01186 0.00333
F27 -0.00278 -0.00130 -0.00156
F28 0.00145 0.00102 -0.00085
Mg1 -0.00121 -0.00146 -0.00305
Mg2 0.00005 -0.00054 0.00026
Mg3 -0.00041 0.00249 -0.00474
Mg4 -0.00051 0.00049 0.00559
Mg5 -0.00035 0.00065 0.00163
Zn1 0.00154 -0.00017 -0.00121
Zn2 -0.00243 0.00213 0.00150
Zn3 0.00085 0.00132 0.00638
Zn4 -0.00129 -0.00060 -0.00436
Zn5 0.00143 -0.00012 -0.00466
Zn6 0.00700 0.00007 0.00989
Zn7 0.00381 -0.00215 -0.00402
Zn8 -0.06684 -0.02143 0.02786
Sn1 0.01301 -0.00075 -0.00212
Sn2 -0.00470 -0.00123 -0.00356
Sn3 -0.02511 -0.01507 0.00986
Sn4 0.01386 -0.00282 0.00162
Sn5 -0.04595 0.03859 0.04532

O3 moved by 0.00137 0.01494 -0.00002
O1 -0.00300 -0.00346 0.00365
O2 0.00656 -0.00598 0.00594
O3 -0.05315 -0.18395 0.01352
O4 0.01012 -0.01740 -0.01950
F1 -0.00019 -0.00163 0.00166
F2 -0.00061 -0.00561 0.00303
F3 -0.00108 0.00090 0.00377
F4 -0.00037 -0.00178 0.00105
F5 -0.00065 0.00328 0.00191
F6 -0.00091 -0.00003 -0.00309
F7 0.00057 0.00028 -0.00136
F8 -0.00033 0.00155 0.00089
F9 -0.00253 0.01095 -0.00121
F10 0.00343 -0.00267 0.00310
F11 -0.00056 -0.00077 0.00138
F12 0.00204 0.00186 -0.00324
F13 0.00027 0.00065 -0.00222
F14 -0.00153 0.01317 0.00344
F15 0.00003 -0.00081 -0.00276
F16 0.00157 0.00478 -0.00207
F17 0.00229 -0.00141 0.00830
F18 0.00408 -0.00724 0.00504
F19 -0.00061 0.00022 -0.00274
F20 -0.00151 0.00324 0.00229
F21 -0.01472 0.01360 0.00840
F22 -0.00404 -0.00378 -0.00464
F23 -0.00358 0.00346 -0.00556
F24 0.00258 0.00216 -0.00073
F25 0.00955 -0.00439 -0.00259
F26 -0.00033 0.01339 -0.01006
F27 -0.00306 0.00324 0.00083
F28 0.00059 0.00085 -0.00210
Mg1 0.00057 -0.00155 -0.00705
Mg2 -0.00068 0.00215 -0.00065
Mg3 0.00068 -0.00226 0.00283
Mg4 0.00012 -0.00366 0.01199
Mg5 -0.00092 -0.00025 0.00479
Zn1 0.00041 -0.00480 -0.00176
Zn2 0.00306 0.00784 0.00552
Zn3 -0.00059 -0.00501 -0.00510
Zn4 -0.00093 0.00002 0.00151
Zn5 0.00344 -0.01977 -0.00827
Zn6 -0.00250 0.01327 0.00658
Zn7 -0.00100 0.00589 -0.00950
Zn8 0.04398 0.02383 -0.01638
Sn1 0.01471 -0.00969 -0.00043
Sn2 -0.00446 -0.00253 -0.00637
Sn3 0.00671 0.09745 -0.01518
Sn4 0.00650 0.00299 0.00077
Sn5 -0.02009 0.05947 0.03236

O3 moved by -0.00137 -0.01494 0.00002
O1 -0.00093 0.00317 -0.00206
O2 -0.00496 0.00578 -0.00594
O3 0.05479 0.18644 -0.01489
O4 -0.01190 0.01736 0.01621
F1 0.00024 0.00225 -0.00215
F2 0.00194 0.00414 -0.00342
F3 0.00350 0.00028 -0.00404
F4 0.00032 0.00338 -0.00216
F5 -0.00008 -0.00320 -0.00080
F6 -0.00058 -0.00113 0.00143
F7 -0.00037 -0.00209 -0.00013
F8 -0.00053 -0.00093 -0.00240
F9 -0.00019 -0.01110 0.00148
F10 -0.00255 0.00228 -0.00428
F11 -0.00087 0.00131 -0.00139
F12 0.00152 -0.00253 0.00254
F13 0.00033 -0.00198 0.00054
F14 -0.00146 -0.01238 -0.00502
F15 -0.00076 0.00003 0.00134
F16 -0.00049 -0.00007 -0.00117
F17 -0.00474 0.00008 -0.00719
F18 -0.00630 0.00534 -0.00714
F19 -0.00022 -0.00111 0.00331
F20 -0.00164 -0.00296 -0.00135
F21 -0.00578 -0.00698 0.01658
F22 0.00393 0.00404 0.00483
F23 0.00203 -0.00193 -0.00015
F24 -0.00127 0.00047 0.00182
F25 -0.00810 0.00330 -0.00536
F26 -0.00145 -0.01477 0.00526
F27 -0.00420 -0.00601 -0.00226
F28 0.00121 -0.00177 -0.00107
Mg1 -0.00073 -0.00194 0.00624
Mg2 -0.00024 -0.00346 0.00378
Mg3 -0.00010 0.00531 -0.00444
Mg4 -0.00032 0.00591 -0.00098
Mg5 -0.00061 0.00424 -0.00103
Zn1 0.00148 0.00387 0.00065
Zn2 -0.00111 -0.00703 -0.00254
Zn3 0.00064 0.00019 0.00259
Zn4 -0.00124 -0.00174 0.00188
Zn5 0.00112 0.01125 -0.00450
Zn6 0.00298 -0.00747 0.00269
Zn7 0.00169 -0.00286 0.00419
Zn8 -0.03740 -0.02499 0.01719
Sn1 0.01075 0.01175 -0.00815
Sn2 0.00294 -0.00208 0.00899
Sn3 -0.01002 -0.09887 0.01849
Sn4 -0.00253 -0.00511 0.00288
Sn5 0.02221 -0.05563 -0.02895

O3 moved by 0.00006 0.00492 0.01417
O1 -0.00604 0.00268 0.00166
O2 0.00188 0.00283 0.00958
O3 0.07274 -0.05891 -0.12267
O4 -0.01298 -0.01840 0.01083
F1 -0.00055 0.00229 0.00326
F2 -0.00103 -0.00183 0.00388
F3 0.00119 0.00420 0.00008
F4 -0.00050 0.00027 0.00248
F5 -0.00043 -0.00005 0.00069
F6 -0.00061 -0.00288 0.00108
F7 0.00045 -0.00200 -0.00014
F8 -0.00034 0.00116 0.00026
F9 -0.00384 0.00707 0.00060
F10 0.00425 0.00041 0.00585
F11 -0.00032 0.00019 0.00279
F12 0.00152 0.00016 0.00057
F13 -0.00019 -0.00155 0.00176
F14 0.00006 0.00635 -0.00309
F15 -0.00098 -0.00231 0.00250
F16 0.00166 0.00506 0.00060
F17 0.00059 0.00517 0.00189
F18 0.00047 -0.00248 -0.00409
F19 -0.00026 -0.00093 0.00180
F20 -0.00153 0.00029 -0.00101
F21 -0.01173 0.00672 0.01167
F22 -0.00042 -0.00370 -0.00045
F23 0.00786 -0.00136 0.00942
F24 0.00203 -0.00225 -0.00590
F25 0.00117 -0.00163 -0.00874
F26 -0.00123 -0.00493 -0.00416
F27 -0.00385 -0.00030 -0.00249
F28 0.00062 -0.00469 -0.00023
Mg1 0.00026 -0.00415 -0.00534
Mg2 -0.00028 -0.00068 -0.00340
Mg3 0.00117 0.00405 -0.00260
Mg4 -0.00020 0.00030 0.00423
Mg5 -0.00077 0.00611 -0.00250
Zn1 0.00058 0.00136 0.00151
Zn2 -0.00087 0.00464 -0.00431
Zn3 0.00027 -0.00588 -0.00362
Zn4 -0.00394 -0.00397 -0.00422
Zn5 0.00188 -0.00703 -0.00200
Zn6 0.00322 0.00710 0.00642
Zn7 0.00057 -0.00252 -0.00209
Zn8 -0.01031 -0.00081 0.01862
Sn1 0.01366 -0.00370 -0.00240
Sn2 -0.00201 -0.00807 -0.01303
Sn3 -0.00467 0.01679 0.02370
Sn4 -0.01242 0.00738 0.00296
Sn5 -0.03585 0.05449 0.06779

O3 moved by -0.00006 -0.00492 -0.01417
O1 0.00223 -0.00312 -0.00011
O2 -0.00030 -0.00301 -0.00940
O3 -0.06784 0.04980 0.12019
O4 0.01083 0.01789 -0.01394
F1 0.00060 -0.00172 -0.00374
F2 0.00235 0.00032 -0.00427
F3 0.00123 -0.00307 -0.00030
F4 0.00044 0.00129 -0.00357
F5 -0.00030 0.00013 0.00048
F6 -0.00088 0.00172 -0.00277
F7 -0.00028 0.00022 -0.00133
F8 -0.00051 -0.00054 -0.00174
F9 0.00108 -0.00708 -0.00036
F10 -0.00335 -0.00084 -0.00700
F11 -0.00111 0.00033 -0.00278
F12 0.00204 -0.00079 -0.00134
F13 0.00080 0.00026 -0.00346
F14 -0.00313 -0.00573 0.00131
F15 0.00025 0.00153 -0.00392
F16 -0.00057 -0.00031 -0.00388
F17 -0.00306 -0.00654 -0.00070
F18 -0.00259 0.00061 0.00195
F19 -0.00058 0.00005 -0.00131
F20 -0.00166 0.00002 0.00198
F21 -0.00884 0.00003 0.01322
F22 0.00029 0.00389 0.00059
F23 -0.00958 0.00294 -0.01534
F24 -0.00075 0.00497 0.00708
F25 0.00045 0.00050 0.00081
F26 -0.00060 0.00338 -0.00045
F27 -0.00336 -0.00239 0.00110
F28 0.00120 0.00386 -0.00295
Mg1 -0.00040 0.00072 0.00445
Mg2 -0.00064 -0.00060 0.00652
Mg3 -0.00060 -0.00104 0.00095
Mg4 0.00000 0.00187 0.00692
Mg5 -0.00076 -0.00218 0.00633
Zn1 0.00131 -0.00236 -0.00269
Zn2 0.00283 -0.00372 0.00729
Zn3 -0.00024 0.00099 0.00116
Zn4 0.00180 0.00227 0.00764
Zn5 0.00269 -0.00160 -0.01082
Zn6 -0.00274 -0.00123 0.00292
Zn7 0.00008 0.00564 -0.00335
Zn8 0.01444 -0.00044 -0.01651
Sn1 0.01183 0.00563 -0.00609
Sn2 0.00047 0.00348 0.01562
Sn3 0.00324 -0.00897 -0.02317
Sn4 0.01653 -0.00959 0.00049
Sn5 0.03559 -0.04739 -0.06173

O4 moved by 0.01500 -0.00001 -0.00001
O1 -0.00157 -0.00091 0.00219
O2 0.00861 0.02920 0.00506
O3 0.00478 0.00834 -0.01509
O4 -0.25201 -0.01685 -0.00183
F1 -0.00018 -0.00046 -0.00146
F2 0.00914 -0.01632 -0.00917
F3 0.00572 0.00086 -0.00220
F4 -0.00256 0.00089 -0.00001
F5 -0.00031 -0.00065 0.00025
F6 -0.00053 -0.00693 0.00529
F7 0.00115 -0.00051 -0.00146
F8 -0.00047 -0.00008 -0.00140
F9 -0.00121 -0.00033 -0.00029
F10 0.00042 0.00011 -0.00074
F11 0.00079 0.00000 -0.00067
F12 0.00080 0.00052 -0.00056
F13 0.00047 -0.00106 -0.00054
F14 -0.00490 -0.00168 -0.00108
F15 0.00477 0.00600 -0.01859
F16 0.00143 0.00406 -0.00115
F17 -0.00600 0.00079 -0.00325
F18 0.00643 -0.01014 0.00579
F19 0.00087 -0.00022 0.00018
F20 -0.00065 0.00009 0.00123
F21 -0.00880 0.00239 0.01320
F22 0.02187 -0.00767 -0.00335
F23 -0.00158 0.00130 -0.00365
F24 0.00040 0.00174 0.00146
F25 0.00467 0.01379 0.02537
F26 -0.00069 -0.00028 -0.00212
F27 -0.00457 -0.00234 -0.00044
F28 0.00010 0.00019 -0.00219
Mg1 -0.00051 -0.00123 0.00130
Mg2 -0.00120 0.00195 0.00781
Mg3 0.00004 0.00191 -0.00211
Mg4 0.00016 0.00253 0.00590
Mg5 -0.00120 -0.00259 0.00392
Zn1 0.00112 -0.00049 -0.00017
Zn2 0.02996 -0.00103 0.02710
Zn3 -0.00662 0.00055 0.00034
Zn4 -0.00175 -0.00056 0.00153
Zn5 0.00209 -0.00135 -0.00720
Zn6 0.12280 0.01918 -0.00125
Zn7 -0.00052 0.00118 -0.00806
Zn8 -0.00283 -0.00222 -0.00249
Sn1 0.01022 0.00057 -0.00450
Sn2 0.00440 -0.00409 0.00005
Sn3 0.02856 -0.01390 -0.01412
Sn4 0.00505 -0.00259 0.00195
Sn5 0.02379 -0.00159 0.00117

O4 moved by -0.01500 0.00001 0.00001
O1 -0.00224 0.00052 -0.00070
O2 -0.00700 -0.02910 -0.00485
O3 -0.00458 -0.01291 0.01753
O4 0.26190 0.01832 -0.00400
F1 0.00023 0.00105 0.00099
F2 -0.00794 0.01514 0.00904
F3 -0.00341 0.00036 0.00204
F4 0.00254 0.00068 -0.00110
F5 -0.00042 0.00074 0.00091
F6 -0.00098 0.00576 -0.00694
F7 -0.00097 -0.00128 0.00000
F8 -0.00039 0.00071 -0.00009
F9 -0.00152 0.00024 0.00054
F10 0.00046 -0.00054 -0.00043
F11 -0.00228 0.00052 0.00065
F12 0.00277 -0.00118 -0.00019
F13 0.00014 -0.00024 -0.00116
F14 0.00169 0.00214 -0.00071
F15 -0.00551 -0.00689 0.01752
F16 -0.00035 0.00068 -0.00212
F17 0.00368 -0.00204 0.00448
F18 -0.00881 0.00856 -0.00802
F19 -0.00172 -0.00067 0.00034
F20 -0.00255 0.00020 -0.00028
F21 -0.01175 0.00430 0.01171
F22 -0.02111 0.00778 0.00349
F23 -0.00008 0.00026 -0.00220
F24 0.00094 0.00094 -0.00028
F25 -0.00319 -0.01511 -0.03384
F26 -0.00115 -0.00122 -0.00252
F27 -0.00264 -0.00039 -0.00096
F28 0.00172 -0.00104 -0.00097
Mg1 0.00035 -0.00224 -0.00219
Mg2 0.00029 -0.00326 -0.00475
Mg3 0.00053 0.00110 0.00047
Mg4 -0.00035 -0.00032 0.00520
Mg5 -0.00033 0.00656 -0.00014
Zn1 0.00077 -0.00049 -0.00100
Zn2 -0.02643 0.00199 -0.02173
Zn3 0.00676 -0.00550 -0.00282
Zn4 -0.00037 -0.00113 0.00189
Zn5 0.00248 -0.00721 -0.00563
Zn6 -0.13573 -0.01479 0.01104
Zn7 0.00122 0.00195 0.00273
Zn8 0.00749 0.00091 0.00409
Sn1 0.01528 0.00147 -0.00399
Sn2 -0.00593 -0.00049 0.00259
Sn3 -0.03007 0.02069 0.01421
Sn4 -0.00102 0.00038 0.00159
Sn5 -0.02048 0.00416 0.00051

O4 moved by 0.00137 0.01494 -0.00002
O1 -0.00181 -0.00407 0.00124
O2 0.01492 0.01756 0.01099
O3 0.00813 -0.01941 -0.01307
O4 -0.04278 -0.12356 -0.02165
F1 -0.00030 -0.00119 0.00248
F2 -0.00349 -0.00072 0.00370
F3 -0.00491 0.00044 0.00890
F4 -0.00074 -0.00162 0.00333
F5 -0.00022 0.00197 0.00099
F6 -0.00272 0.00272 -0.00707
F7 -0.00004 0.00003 -0.00211
F8 -0.00075 0.00175 0.00027
F9 -0.00199 0.00873 -0.00044
F10 0.00293 -0.00185 0.00356
F11 -0.00008 -0.00149 0.00165
F12 0.00176 0.00340 -0.00184
F13 0.00011 0.00145 -0.00128
F14 0.01109 0.00651 -0.00434
F15 0.00396 -0.00162 -0.01002
F16 0.00142 0.00674 -0.00007
F17 0.00269 -0.00380 0.00971
F18 -0.00081 -0.00459 -0.00201
F19 -0.00022 0.00093 -0.00034
F20 -0.00135 0.00291 0.00134
F21 -0.00978 0.00686 0.01121
F22 -0.00138 -0.00461 -0.00140
F23 -0.00174 0.00247 -0.00321
F24 -0.00110 0.00278 -0.00465
F25 0.00714 0.00186 0.00975
F26 -0.00067 0.00031 -0.00437
F27 -0.00375 0.00303 -0.00144
F28 0.00123 0.00070 -0.00313
Mg1 -0.00062 -0.00133 -0.00735
Mg2 0.00000 0.00448 -0.00078
Mg3 0.00049 -0.00092 0.00217
Mg4 0.00121 -0.00595 0.00741
Mg5 -0.00174 -0.00210 0.00499
Zn1 0.00146 -0.00462 0.00164
Zn2 0.00676 0.01554 0.00853
Zn3 -0.00462 -0.00342 -0.00143
Zn4 -0.00159 -0.00135 -0.00004
Zn5 0.00069 -0.01444 -0.00302
Zn6 0.01815 0.02008 0.00525
Zn7 0.00040 0.00493 -0.00901
Zn8 0.00048 0.00218 0.00345
Sn1 0.01253 -0.00974 -0.00242
Sn2 0.00060 -0.00557 -0.00885
Sn3 -0.00794 0.04740 0.01149
Sn4 0.00349 0.00254 0.00484
Sn5 -0.00454 0.04769 -0.00357

O4 moved by -0.00137 -0.01494 0.00002
O1 -0.00200 0.00366 0.00027
O2 -0.01280 -0.01747 -0.01066
O3 -0.00778 0.01478 0.01572
O4 0.03908 0.11819 0.02172
F1 0.00035 0.00175 -0.00297
F2 0.00474 -0.00086 -0.00404
F3 0.00728 0.00077 -0.00911
F4 0.00069 0.00312 -0.00446
F5 -0.00050 -0.00188 0.00015
F6 0.00124 -0.00376 0.00538
F7 0.00022 -0.00181 0.00061
F8 -0.00010 -0.00111 -0.00177
F9 -0.00077 -0.00877 0.00070
F10 -0.00202 0.00141 -0.00470
F11 -0.00135 0.00200 -0.00164
F12 0.00179 -0.00406 0.00112
F13 0.00050 -0.00273 -0.00043
F14 -0.01412 -0.00604 0.00255
F15 -0.00466 0.00095 0.00847
F16 -0.00034 -0.00199 -0.00318
F17 -0.00504 0.00253 -0.00844
F18 -0.00129 0.00266 0.00002
F19 -0.00061 -0.00180 0.00087
F20 -0.00183 -0.00261 -0.00039
F21 -0.01076 -0.00015 0.01371
F22 0.00107 0.00486 0.00160
F23 0.00007 -0.00089 -0.00263
F24 0.00239 -0.00010 0.00576
F25 -0.00570 -0.00288 -0.01774
F26 -0.00116 -0.00183 -0.00029
F27 -0.00348 -0.00572 0.00002
F28 0.00058 -0.00154 -0.00007
Mg1 0.00048 -0.00214 0.00648
Mg2 -0.00094 -0.00572 0.00395
Mg3 0.00008 0.00391 -0.00377
Mg4 -0.00144 0.00814 0.00365
Mg5 0.00023 0.00597 -0.00118
Zn1 0.00043 0.00361 -0.00276
Zn2 -0.00495 -0.01471 -0.00583
Zn3 0.00465 -0.00141 -0.00105
Zn4 -0.00055 -0.00034 0.00346
Zn5 0.00386 0.00583 -0.00977
Zn6 -0.01699 -0.01367 0.00388
Zn7 0.00024 -0.00178 0.00361
Zn8 0.00411 -0.00346 -0.00191
Sn1 0.01297 0.01168 -0.00610
Sn2 -0.00212 0.00104 0.01141
Sn3 0.00718 -0.04080 -0.01223
Sn4 0.00057 -0.00470 -0.00127
Sn5 0.00841 -0.04006 0.00322

O4 moved by 0.00006 0.00492 0.01417
O1 -0.00298 -0.00267 0.00317
O2 0.01199 0.03026 -0.00283
O3 -0.00991 -0.02380 0.01476
O4 -0.00998 -0.05854 -0.17112
F1 -0.00049 0.00143 0.00378
F2 -0.00755 0.00921 0.00278
F3 -0.00445 0.00127 0.00960
F4 -0.00073 0.00674 0.00955
F5 -0.00029 0.00140 0.00405
F6 0.00235 -0.01231 0.00705
F7 0.00025 -0.00122 0.00158
F8 -0.00088 0.00223 0.00301
F9 0.00020 0.00351 -0.00167
F10 0.00126 0.00018 0.00246
F11 -0.00034 0.00107 0.00315
F12 0.00100 -0.00126 -0.00222
F13 0.00058 -0.00216 0.00093
F14 -0.00035 0.00247 -0.00422
F15 -0.00769 -0.00684 0.00803
F16 0.00167 0.00586 -0.00046
F17 0.00177 -0.00237 0.00888
F18 -0.00193 -0.00309 -0.00535
F19 0.00043 -0.00201 -0.00290
F20 -0.00268 0.00123 0.00064
F21 -0.01104 0.00657 0.00834
F22 0.00396 -0.00437 -0.01013
F23 -0.00004 0.00027 -0.00032
F24 0.00004 0.00137 -0.00100
F25 0.01417 0.00937 0.01204
F26 -0.00091 -0.00234 -0.00131
F27 -0.00260 0.00071 -0.00001
F28 0.00065 -0.00141 0.00077
Mg1 -0.00162 -0.00419 -0.01189
Mg2 0.00276 -0.00298 -0.00726
Mg3 0.00016 0.00270 -0.00680
Mg4 -0.00095 0.00382 0.00935
Mg5 0.00017 0.00699 -0.00011
Zn1 0.00077 -0.00216 -0.00380
Zn2 0.01471 0.00238 0.03615
Zn3 -0.00286 -0.00697 0.00519
Zn4 -0.00202 -0.00103 -0.00220
Zn5 0.00236 -0.00992 -0.00652
Zn6 0.00512 0.00783 0.02078
Zn7 0.00086 0.00232 -0.01095
Zn8 0.00685 0.00375 0.00208
Sn1 0.01343 -0.00255 0.00210
Sn2 0.00179 -0.01112 -0.00298
Sn3 -0.01725 0.04600 0.05141
Sn4 0.00013 0.00335 -0.00147
Sn5 0.00006 0.00110 0.02587

O4 moved by -0.00006 -0.00492 -0.01417
O1 -0.00081 0.00231 -0.00168
O2 -0.01007 -0.03028 0.00278
O3 0.01064 0.01952 -0.01244
O4 0.00193 0.06201 0.17046
F1 0.00054 -0.00084 -0.00428
F2 0.00870 -0.01065 -0.00317
F3 0.00684 -0.00005 -0.00988
F4 0.00066 -0.00507 -0.01047
F5 -0.00043 -0.00133 -0.00290
F6 -0.00382 0.01107 -0.00871
F7 -0.00007 -0.00058 -0.00306
F8 0.00003 -0.00162 -0.00450
F9 -0.00294 -0.00361 0.00192
F10 -0.00039 -0.00059 -0.00365
F11 -0.00111 -0.00056 -0.00321
F12 0.00256 0.00062 0.00148
F13 0.00003 0.00086 -0.00264
F14 -0.00288 -0.00205 0.00245
F15 0.00685 0.00599 -0.00948
F16 -0.00058 -0.00114 -0.00281
F17 -0.00411 0.00115 -0.00759
F18 -0.00015 0.00118 0.00339
F19 -0.00127 0.00114 0.00342
F20 -0.00050 -0.00096 0.00033
F21 -0.00949 0.00008 0.01661
F22 -0.00419 0.00459 0.01032
F23 -0.00162 0.00130 -0.00554
F24 0.00129 0.00131 0.00219
F25 -0.01325 -0.01079 -0.02043
F26 -0.00093 0.00085 -0.00333
F27 -0.00463 -0.00346 -0.00138
F28 0.00115 0.00056 -0.00395
Mg1 0.00146 0.00071 0.01104
Mg2 -0.00362 0.00169 0.01038
Mg3 0.00041 0.00032 0.00517
Mg4 0.00076 -0.00162 0.00174
Mg5 -0.00170 -0.00306 0.00393
Zn1 0.00112 0.00120 0.00264
Zn2 -0.01011 -0.00155 -0.03074
Zn3 0.00295 0.00210 -0.00763
Zn4 -0.00011 -0.00067 0.00564
Zn5 0.00221 0.00143 -0.00632
Zn6 -0.00346 -0.00185 -0.01156
Zn7 -0.00022 0.00079 0.00564
Zn8 -0.00229 -0.00509 -0.00057
Sn1 0.01203 0.00459 -0.01065
Sn2 -0.00333 0.00648 0.00565
Sn3 0.01848 -0.04233 -0.05551
Sn4 0.00391 -0.00557 0.00502
Sn5 0.00344 0.00153 -0.02414

F1 moved by 0.01500 -0.00001 -0.00001
O1 -0.00996 -0.00372 -0.00819
O2 0.00354 -0.00274 -0.00112
O3 0.00102 -0.00261 0.00082
O4 -0.00111 -0.00040 -0.00217
F1 -0.06235 0.04512 0.00970
F2 -0.00229 -0.00050 -0.00082
F3 0.00336 0.00198 -0.00389
F4 0.01444 -0.00766 -0.00599
F5 0.00021 -0.00002 0.00051
F6 -0.00025 -0.00074 -0.00053
F7 -0.00031 -0.00104 -0.00098
F8 -0.00308 -0.00309 0.00121
F9 -0.00180 -0.00005 0.00004
F10 0.02586 -0.00032 0.00237
F11 0.00574 0.00790 0.00316
F12 0.00178 0.00085 -0.00033
F13 0.00049 -0.00113 -0.00059
F14 -0.00139 0.00033 -0.00106
F15 -0.00088 -0.00070 -0.00080
F16 0.00701 0.00185 0.00234
F17 0.00521 -0.00106 0.00729
F18 -0.00125 -0.00100 -0.00189
F19 -0.00061 -0.00056 0.00055
F20 -0.00175 0.00015 0.00043
F21 -0.01027 0.00320 0.01264
F22 0.00007 0.00003 0.00020
F23 -0.00363 -0.00036 -0.00272
F24 -0.00013 0.00094 0.00055
F25 0.00043 -0.00032 -0.00426
F26 -0.00071 -0.00110 -0.00257
F27 -0.00350 -0.00146 -0.00065
F28 0.00099 -0.00073 -0.00163
Mg1 -0.00806 -0.00438 0.00068
Mg2 0.00799 -0.00316 0.00142
Mg3 -0.00021 0.00210 -0.00069
Mg4 -0.00095 0.00156 0.00481
Mg5 -0.00021 0.00234 0.00135
Zn1 0.00129 0.00044 -0.00069
Zn2 -0.00162 0.00140 0.00108
Zn3 -0.00005 -0.00291 -0.00272
Zn4 0.02034 -0.02883 0.00123
Zn5 0.00208 -0.00416 -0.00612
Zn6 0.00047 0.00292 0.00492
Zn7 0.00742 -0.00007 -0.00511
Zn8 0.00092 0.00017 0.00242
Sn1 0.01307 0.00084 -0.00415
Sn2 -0.01189 -0.00158 -0.00133
Sn3 -0.00145 0.00361 -0.00019
Sn4 0.00431 -0.00299 0.00003
Sn5 0.00159 0.00171 0.00142

F1 moved by -0.01500 0.00001 0.00001
O1 0.00624 0.00312 0.00953
O2 -0.00187 0.00240 0.00109
O3 -0.00063 -0.00202 0.00184
O4 -0.00070 0.00022 -0.00130
F1 0.06319 -0.04641 -0.01038
F2 0.00361 -0.00095 0.00061
F3 -0.00093 -0.00077 0.00372
F4 -0.01413 0.00885 0.00472
F5 -0.00094 0.00010 0.00064
F6 -0.00124 -0.00043 -0.00115
F7 0.00050 -0.00075 -0.00049
F8 0.00218 0.00389 -0.00277
F9 -0.00097 0.00002 0.00021
F10 -0.02582 0.00001 -0.00355
F11 -0.00719 -0.00751 -0.00318
F12 0.00177 -0.00146 -0.00041
F13 0.00015 -0.00018 -0.00109
F14 -0.00172 0.00013 -0.00074
F15 0.00015 -0.00006 -0.00060
F16 -0.00586 0.00291 -0.00563
F17 -0.00750 -0.00022 -0.00583
F18 -0.00090 -0.00086 -0.00016
F19 -0.00022 -0.00032 -0.00002
F20 -0.00142 0.00014 0.00051
F21 -0.01026 0.00348 0.01229
F22 -0.00020 0.00020 -0.00006
F23 0.00193 0.00190 -0.00312
F24 0.00142 0.00174 0.00059
F25 0.00110 -0.00078 -0.00371
F26 -0.00112 -0.00042 -0.00208
F27 -0.00373 -0.00126 -0.00077
F28 0.00081 -0.00011 -0.00154
Mg1 0.00789 0.00096 -0.00161
Mg2 -0.00892 0.00232 0.00182
Mg3 0.00078 0.00092 -0.00095
Mg4 0.00074 0.00061 0.00629
Mg5 -0.00131 0.00159 0.00244
Zn1 0.00060 -0.00148 -0.00043
Zn2 0.00356 -0.00050 0.00193
Zn3 0.00009 -0.00192 0.00024
Zn4 -0.02293 0.02894 0.00231
Zn5 0.00248 -0.00441 -0.00667
Zn6 -0.00001 0.00293 0.00435
Zn7 -0.00672 0.00322 -0.00028
Zn8 0.00362 -0.00145 -0.00083
Sn1 0.01240 0.00111 -0.00434
Sn2 0.01032 -0.00296 0.00403
Sn3 0.00000 0.00357 0.00082
Sn4 -0.00017 0.00078 0.00351
Sn5 0.00181 0.00123 0.00020

F1 moved by 0.00137 0.01494 -0.00002
O1 -0.00190 0.00984 0.03127
O2 0.00331 -0.00544 0.00034
O3 -0.00040 -0.00422 0.00406
O4 -0.00167 -0.00152 -0.00009
F1 0.04099 -0.17522 -0.04860
F2 0.00041 -0.00118 0.01354
F3 0.00455 -0.00094 -0.00384
F4 -0.01217 0.00254 0.00476
F5 -0.00044 0.00195 -0.00093
F6 -0.00048 0.00237 -0.00064
F7 0.00060 0.00238 -0.00018
F8 -0.00290 0.02170 -0.01447
F9 -0.00124 0.00054 -0.00065
F10 -0.00879 -0.00916 -0.00018
F11 0.00982 0.00820 0.00444
F12 0.00176 0.00116 -0.00121
F13 0.00002 0.00098 -0.00124
F14 -0.00182 0.00057 -0.00096
F15 -0.00077 0.00333 0.00181
F16 -0.00251 0.00274 -0.00723
F17 -0.00381 -0.00430 -0.00135
F18 -0.00038 -0.00126 0.00269
F19 -0.00022 0.00087 -0.00099
F20 -0.00099 0.00075 -0.00108
F21 -0.01008 0.00377 0.01157
F22 0.00015 0.00026 0.00099
F23 0.00865 0.01465 -0.00225
F24 0.00067 0.00496 0.00105
F25 0.00100 -0.00166 -0.00398
F26 -0.00136 0.00192 -0.00214
F27 -0.00437 -0.00048 -0.00225
F28 0.00064 0.00290 -0.00114
Mg1 -0.00206 0.00195 0.00243
Mg2 -0.00158 0.05954 0.01569
Mg3 0.00013 -0.00354 -0.00027
Mg4 0.00026 -0.00257 0.00703
Mg5 -0.00126 -0.00504 0.00329
Zn1 0.00034 -0.00937 0.00272
Zn2 0.00014 -0.00024 -0.00459
Zn3 -0.00188 0.00139 -0.00176
Zn4 -0.02943 0.05288 0.00198
Zn5 0.00258 -0.00646 -0.00520
Zn6 0.00019 0.00247 0.00107
Zn7 0.00045 0.01553 0.00492
Zn8 0.00565 -0.00306 -0.00351
Sn1 0.01237 -0.00020 -0.00167
Sn2 0.00126 0.00830 0.00059
Sn3 -0.00072 0.00609 0.00068
Sn4 -0.00494 -0.00318 -0.00325
Sn5 0.00212 0.00253 -0.00131

F1 moved by -0.00137 -0.01494 0.00002
O1 -0.00195 -0.01025 -0.02922
O2 -0.00168 0.00519 -0.00032
O3 0.00076 -0.00040 -0.00138
O4 -0.00013 0.00135 -0.00338
F1 -0.03857 0.17880 0.04962
F2 0.00094 -0.00023 -0.01390
F3 -0.00213 0.00221 0.00361
F4 0.01224 -0.00094 -0.00590
F5 -0.00028 -0.00186 0.00209
F6 -0.00102 -0.00354 -0.00106
F7 -0.00043 -0.00418 -0.00130
F8 0.00214 -0.02158 0.01339
F9 -0.00152 -0.00059 0.00092
F10 0.00977 0.00865 -0.00096
F11 -0.01148 -0.00782 -0.00452
F12 0.00181 -0.00182 0.00046
F13 0.00062 -0.00237 -0.00043
F14 -0.00129 -0.00012 -0.00082
F15 0.00005 -0.00414 -0.00328
F16 0.00352 0.00198 0.00391
F17 0.00135 0.00309 0.00253
F18 -0.00176 -0.00060 -0.00471
F19 -0.00063 -0.00175 0.00149
F20 -0.00221 -0.00045 0.00206
F21 -0.01045 0.00291 0.01336
F22 -0.00029 -0.00004 -0.00085
F23 -0.01007 -0.01263 -0.00358
F24 0.00064 -0.00230 0.00009
F25 0.00054 0.00055 -0.00399
F26 -0.00048 -0.00345 -0.00250
F27 -0.00284 -0.00224 0.00086
F28 0.00118 -0.00377 -0.00204
Mg1 0.00194 -0.00551 -0.00334
Mg2 0.00117 -0.06763 -0.01514
Mg3 0.00045 0.00657 -0.00137
Mg4 -0.00044 0.00477 0.00407
Mg5 -0.00028 0.00896 0.00055
Zn1 0.00156 0.00843 -0.00390
Zn2 0.00183 0.00110 0.00762
Zn3 0.00195 -0.00624 -0.00075
Zn4 0.02417 -0.05046 0.00177
Zn5 0.00197 -0.00210 -0.00762
Zn6 0.00027 0.00338 0.00823
Zn7 0.00021 -0.01246 -0.01018
Zn8 -0.00106 0.00177 0.00507
Sn1 0.01309 0.00216 -0.00684
Sn2 -0.00274 -0.01288 0.00195
Sn3 -0.00073 0.00109 -0.00001
Sn4 0.00895 0.00107 0.00674
Sn5 0.00127 0.00039 0.00290

F1 moved by 0.00006 0.00492 0.01417
O1 -0.00547 0.03085 0.03130
O2 0.00303 0.00090 0.00370
O3 -0.00220 -0.00092 0.00506
O4 -0.00228 0.00214 0.00192
F1 0.02421 -0.10561 -0.09408
F2 -0.00057 0.00971 0.02756
F3 -0.00557 -0.00265 0.00238
F4 -0.00914 0.00454 -0.00054
F5 -0.00028 0.00016 -0.00082
F6 -0.00067 0.00093 -0.00118
F7 -0.00028 -0.00020 -0.00195
F8 0.00011 -0.00662 -0.00520
F9 -0.00206 -0.00193 0.00147
F10 -0.00391 -0.00249 -0.00656
F11 0.00509 0.00560 -0.00109
F12 0.00220 -0.00129 -0.00038
F13 0.00034 -0.00094 -0.00289
F14 -0.00168 -0.00025 0.00079
F15 -0.00065 0.00268 -0.00015
F16 -0.00097 -0.00006 -0.00165
F17 0.00862 -0.00279 0.00430
F18 0.00001 -0.00047 0.00498
F19 -0.00069 -0.00026 0.00043
F20 -0.00163 0.00035 0.00143
F21 -0.01024 0.00280 0.01333
F22 0.00064 0.00125 0.00182
F23 0.00086 0.00371 -0.00617
F24 0.00184 0.00447 0.00175
F25 0.00191 -0.00071 0.00002
F26 -0.00175 0.00176 -0.00213
F27 -0.00336 -0.00129 -0.00002
F28 0.00110 0.00052 -0.00284
Mg1 -0.00033 0.00096 0.00762
Mg2 -0.00094 0.03338 0.02196
Mg3 0.00011 -0.00033 0.00140
Mg4 0.00034 0.00231 0.00577
Mg5 -0.00110 -0.00019 0.00418
Zn1 0.00110 -0.00118 -0.00019
Zn2 0.00027 -0.00212 -0.00186
Zn3 -0.00280 0.00041 -0.00886
Zn4 -0.01547 0.02872 0.01209
Zn5 0.00234 -0.00443 -0.00781
Zn6 0.00060 -0.00117 -0.00138
Zn7 -0.00065 0.00469 0.00953
Zn8 0.00711 -0.00401 -0.00618
Sn1 0.01289 0.00240 -0.00682
Sn2 0.00428 -0.00018 0.00219
Sn3 -0.00114 0.00243 -0.00519
Sn4 -0.00552 -0.00589 0.00307
Sn5 0.00224 0.00039 -0.00411

F1 moved by -0.00006 -0.00492 -0.01417
O1 0.00144 -0.03014 -0.02887
O2 -0.00143 -0.00113 -0.00363
O3 0.00253 -0.00369 -0.00239
O4 0.00052 -0.00232 -0.00539
F1 -0.02401 0.10832 0.09236
F2 0.00196 -0.01168 -0.02898
F3 0.00783 0.00382 -0.00257
F4 0.00916 -0.00299 -0.00049
F5 -0.00045 -0.00007 0.00195
F6 -0.00082 -0.00209 -0.00050
F7 0.00047 -0.00159 0.00047
F8 -0.00097 0.00734 0.00357
F9 -0.00070 0.00190 -0.00120
F10 0.00502 0.00206 0.00540
F11 -0.00654 -0.00507 0.00116
F12 0.00136 0.00064 -0.00036
F13 0.00028 -0.00039 0.00118
F14 -0.00143 0.00071 -0.00258
F15 -0.00007 -0.00348 -0.00125
F16 0.00207 0.00481 -0.00155
F17 -0.01078 0.00151 -0.00302
F18 -0.00216 -0.00138 -0.00701
F19 -0.00015 -0.00063 0.00010
F20 -0.00155 -0.00005 -0.00047
F21 -0.01029 0.00387 0.01162
F22 -0.00080 -0.00103 -0.00166
F23 -0.00260 -0.00222 0.00028
F24 -0.00049 -0.00176 -0.00062
F25 -0.00036 -0.00040 -0.00798
F26 -0.00011 -0.00324 -0.00253
F27 -0.00387 -0.00142 -0.00139
F28 0.00070 -0.00137 -0.00035
Mg1 0.00016 -0.00447 -0.00843
Mg2 0.00021 -0.03747 -0.01926
Mg3 0.00047 0.00335 -0.00301
Mg4 -0.00053 -0.00010 0.00530
Mg5 -0.00043 0.00416 -0.00039
Zn1 0.00079 0.00015 -0.00092
Zn2 0.00168 0.00298 0.00481
Zn3 0.00294 -0.00535 0.00639
Zn4 0.01292 -0.02985 -0.00893
Zn5 0.00222 -0.00415 -0.00500
Zn6 -0.00015 0.00711 0.01068
Zn7 0.00133 -0.00193 -0.01303
Zn8 -0.00245 0.00269 0.00770
Sn1 0.01258 -0.00043 -0.00171
Sn2 -0.00586 -0.00444 0.00034
Sn3 -0.00031 0.00475 0.00582
Sn4 0.00951 0.00371 0.00060
Sn5 0.00112 0.00251 0.00570

F2 moved by 0.01500 -0.00001 -0.00001
O1 -0.00214 -0.00003 0.00140
O2 0.02522 -0.00195 0.00068
O3 0.00230 -0.00381 0.00004
O4 0.00766 -0.00511 -0.00874
F1 -0.00292 0.00024 -0.00168
F2 -0.06250 0.03422 -0.02813
F3 0.00158 0.00044 -0.00051
F4 0.01081 -0.00030 0.00780
F5 0.00002 -0.00010 0.00048
F6 -0.00023 -0.00044 -0.00080
F7 -0.00015 -0.00071 -0.00075
F8 -0.00088 0.00024 -0.00059
F9 -0.00389 -0.00495 0.00172
F10 0.00249 -0.00088 0.00080
F11 0.00476 0.00287 -0.00585
F12 0.00176 0.00039 -0.00059
F13 0.00048 -0.00072 -0.00101
F14 0.00103 0.00038 -0.00036
F15 -0.00356 -0.00365 -0.00007
F16 0.00554 0.00015 -0.00344
F17 -0.00157 -0.00041 0.00075
F18 -0.00229 0.00205 0.01187
F19 -0.00061 -0.00052 0.00001
F20 -0.00157 0.00010 0.00067
F21 -0.01003 0.00307 0.01265
F22 0.00249 0.00289 0.00144
F23 -0.00128 0.00080 -0.00286
F24 0.00017 0.00150 0.00053
F25 0.00030 -0.00045 -0.00385
F26 -0.00078 -0.00077 -0.00214
F27 -0.00361 -0.00129 -0.00068
F28 0.00093 -0.00044 -0.00148
Mg1 -0.00261 -0.00101 -0.00050
Mg2 0.00878 -0.00104 0.00097
Mg3 -0.00008 0.00134 -0.00076
Mg4 -0.00085 0.00135 0.00569
Mg5 -0.00030 0.00213 0.00177
Zn1 0.00122 -0.00051 -0.00067
Zn2 -0.00668 -0.00187 0.00174
Zn3 0.02237 -0.02537 0.01510
Zn4 -0.00129 -0.00038 0.00240
Zn5 0.00193 -0.00394 -0.00666
Zn6 0.00598 0.00155 0.00653
Zn7 0.00059 0.00131 -0.00267
Zn8 0.00035 -0.00080 -0.00152
Sn1 0.01305 0.00210 -0.00470
Sn2 -0.01057 -0.00230 0.00369
Sn3 -0.00161 0.00478 0.00165
Sn4 0.00274 -0.00120 0.00164
Sn5 -0.00263 0.00111 -0.00102

F2 moved by -0.01500 0.00001 0.00001
O1 -0.00167 -0.00038 0.00011
O2 -0.02409 0.00175 -0.00073
O3 -0.00189 -0.00086 0.00261
O4 -0.00943 0.00475 0.00513
F1 0.00298 0.00025 0.00102
F2 0.06488 -0.03762 0.02946
F3 0.00082 0.00078 0.00029
F4 -0.01064 0.00178 -0.00860
F5 -0.00075 0.00018 0.00067
F6 -0.00127 -0.00072 -0.00089
F7 0.00034 -0.00108 -0.00074
F8 0.00002 0.00039 -0.00092
F9 0.00110 0.00486 -0.00144
F10 -0.00156 0.00044 -0.00192
F11 -0.00622 -0.00241 0.00597
F12 0.00179 -0.00100 -0.00016
F13 0.00014 -0.00057 -0.00069
F14 -0.00408 0.00008 -0.00141
F15 0.00277 0.00306 -0.00142
F16 -0.00440 0.00462 0.00017
F17 -0.00080 -0.00083 0.00051
F18 0.00028 -0.00396 -0.01379
F19 -0.00022 -0.00034 0.00051
F20 -0.00161 0.00020 0.00029
F21 -0.01049 0.00360 0.01229
F22 -0.00256 -0.00268 -0.00130
F23 -0.00039 0.00078 -0.00298
F24 0.00113 0.00118 0.00059
F25 0.00124 -0.00064 -0.00407
F26 -0.00105 -0.00075 -0.00250
F27 -0.00361 -0.00143 -0.00073
F28 0.00087 -0.00040 -0.00171
Mg1 0.00245 -0.00246 -0.00040
Mg2 -0.00966 -0.00006 0.00183
Mg3 0.00065 0.00167 -0.00087
Mg4 0.00064 0.00081 0.00541
Mg5 -0.00123 0.00175 0.00206
Zn1 0.00067 -0.00049 -0.00046
Zn2 0.00861 0.00282 0.00126
Zn3 -0.02328 0.02239 -0.01903
Zn4 -0.00089 -0.00129 0.00101
Zn5 0.00262 -0.00463 -0.00614
Zn6 -0.00547 0.00435 0.00272
Zn7 0.00006 0.00181 -0.00269
Zn8 0.00420 -0.00050 0.00304
Sn1 0.01241 -0.00014 -0.00383
Sn2 0.00899 -0.00233 -0.00113
Sn3 0.00016 0.00240 -0.00103
Sn4 0.00132 -0.00098 0.00192
Sn5 0.00602 0.00186 0.00267

F2 moved by 0.00137 0.01494 -0.00002
O1 -0.00185 -0.00027 0.00181
O2 -0.00797 -0.00836 -0.00020
O3 0.00145 -0.00740 0.00181
O4 -0.01568 0.00099 0.00763
F1 -0.00001 -0.00028 0.01103
F2 0.03126 -0.09284 0.03497
F3 0.00069 -0.00004 0.00056
F4 -0.00354 -0.00327 -0.00231
F5 -0.00026 0.00052 -0.00044
F6 -0.00089 0.00134 -0.00160
F7 0.00062 0.00017 -0.00224
F8 -0.00050 -0.00024 -0.00263
F9 0.00422 0.01513 -0.00639
F10 0.00215 -0.00252 0.00268
F11 0.00439 -0.00046 -0.00417
F12 0.00098 0.00296 -0.00015
F13 0.00018 0.00135 -0.00034
F14 -0.00123 0.00058 -0.00203
F15 -0.00371 0.02573 -0.01113
F16 -0.00016 0.00665 -0.00042
F17 -0.00080 -0.00157 0.00184
F18 0.00142 -0.01213 0.00021
F19 0.00018 0.00191 0.00115
F20 -0.00137 0.00062 -0.00002
F21 -0.01039 0.00464 0.01204
F22 0.00818 0.00536 0.00335
F23 -0.00070 0.00225 -0.00237
F24 0.00018 0.00240 -0.00018
F25 0.00110 0.00030 -0.00153
F26 -0.00088 -0.00030 -0.00292
F27 -0.00380 -0.00070 -0.00116
F28 0.00052 0.00089 -0.00302
Mg1 -0.00032 0.00097 0.00058
Mg2 0.00013 0.02143 -0.01549
Mg3 0.00022 -0.00062 0.00054
Mg4 -0.00008 -0.00421 0.00560
Mg5 -0.00123 -0.00579 0.00384
Zn1 0.00093 -0.00173 0.00172
Zn2 -0.00073 0.00433 0.00238
Zn3 -0.01993 0.02477 -0.01349
Zn4 -0.00117 -0.00286 -0.00133
Zn5 0.00251 -0.00606 -0.00465
Zn6 0.00157 0.01474 0.00015
Zn7 -0.00006 0.00334 -0.00501
Zn8 0.00215 -0.00030 0.00057
Sn1 0.01243 -0.00687 -0.00306
Sn2 -0.00419 0.00313 -0.00101
Sn3 -0.00015 0.00330 -0.00611
Sn4 0.00190 -0.00141 0.00114
Sn5 0.00220 0.01048 -0.00020

F2 moved by -0.00137 -0.01494 0.00002
O1 -0.00196 -0.00014 -0.00030
O2 0.00973 0.00805 0.00021
O3 -0.00108 0.00283 0.00087
O4 0.01405 -0.00113 -0.01114
F1 0.00007 0.00072 -0.01153
F2 -0.02873 0.09272 -0.03429
F3 0.00169 0.00126 -0.00079
F4 0.00337 0.00487 0.00113
F5 -0.00047 -0.00042 0.00158
F6 -0.00060 -0.00248 -0.00008
F7 -0.00044 -0.00196 0.00078
F8 -0.00034 0.00089 0.00113
F9 -0.00690 -0.01490 0.00651
F10 -0.00122 0.00207 -0.00381
F11 -0.00583 0.00104 0.00419
F12 0.00259 -0.00361 -0.00060
F13 0.00044 -0.00265 -0.00135
F14 -0.00187 -0.00016 0.00028
F15 0.00312 -0.02739 0.01015
F16 0.00121 -0.00187 -0.00282
F17 -0.00156 0.00033 -0.00060
F18 -0.00351 0.01030 -0.00203
F19 -0.00102 -0.00280 -0.00064
F20 -0.00182 -0.00034 0.00097
F21 -0.01015 0.00203 0.01288
F22 -0.00850 -0.00523 -0.00326
F23 -0.00096 -0.00070 -0.00346
F24 0.00113 0.00026 0.00133
F25 0.00045 -0.00139 -0.00642
F26 -0.00096 -0.00122 -0.00172
F27 -0.00342 -0.00202 -0.00026
F28 0.00130 -0.00175 -0.00014
Mg1 0.00018 -0.00444 -0.00142
Mg2 -0.00098 -0.02299 0.01973
Mg3 0.00035 0.00362 -0.00218
Mg4 -0.00011 0.00639 0.00550
Mg5 -0.00029 0.00978 -0.00007
Zn1 0.00096 0.00074 -0.00287
Zn2 0.00272 -0.00355 0.00056
Zn3 0.01837 -0.02856 0.00968
Zn4 -0.00099 0.00121 0.00472
Zn5 0.00206 -0.00248 -0.00815
Zn6 -0.00103 -0.01046 0.00789
Zn7 0.00071 -0.00023 -0.00033
Zn8 0.00242 -0.00099 0.00095
Sn1 0.01304 0.00881 -0.00541
Sn2 0.00267 -0.00751 0.00364
Sn3 -0.00129 0.00385 0.00677
Sn4 0.00215 -0.00076 0.00240
Sn5 0.00120 -0.00759 0.00174

F2 moved by 0.00006 0.00492 0.01417
O1 -0.00256 0.00249 0.00584
O2 0.00307 -0.00314 -0.00822
O3 0.00114 -0.00093 0.00456
O4 -0.01449 0.00482 0.00300
F1 -0.00059 0.01346 0.02776
F2 -0.01506 0.00452 -0.13617
F3 0.00023 0.00082 0.00242
F4 0.00939 -0.00061 0.00354
F5 -0.00044 -0.00090 0.00225
F6 -0.00078 -0.00076 -0.00230
F7 0.00013 -0.00140 -0.00046
F8 -0.00027 -0.00154 0.00244
F9 -0.00184 -0.00174 -0.00107
F10 -0.00006 0.00026 0.00076
F11 -0.00655 -0.00360 0.00221
F12 0.00148 0.00094 -0.00125
F13 0.00019 0.00015 -0.00052
F14 -0.00261 -0.00172 -0.00111
F15 -0.00065 -0.00216 -0.00757
F16 0.00218 0.00377 -0.00340
F17 -0.00029 -0.00020 0.00368
F18 0.00749 -0.00301 0.03319
F19 -0.00031 -0.00013 -0.00083
F20 -0.00181 0.00006 0.00143
F21 -0.01014 0.00363 0.01169
F22 0.00610 0.00456 -0.00022
F23 0.00022 0.00156 -0.00178
F24 0.00018 0.00170 0.00211
F25 0.00078 0.00067 -0.00086
F26 -0.00078 -0.00134 -0.00107
F27 -0.00328 -0.00159 0.00035
F28 0.00095 -0.00069 -0.00133
Mg1 0.00023 -0.00180 -0.00503
Mg2 -0.00113 -0.01180 0.04171
Mg3 0.00048 0.00234 -0.00165
Mg4 -0.00057 -0.00083 0.00718
Mg5 -0.00066 0.00167 0.00263
Zn1 0.00092 0.00124 -0.00282
Zn2 0.00122 0.00333 0.01053
Zn3 0.01187 -0.01238 0.01759
Zn4 0.00081 -0.00719 -0.00125
Zn5 0.00239 -0.00321 -0.00818
Zn6 0.00245 0.01208 0.01819
Zn7 -0.00004 0.00096 -0.01032
Zn8 0.00018 -0.00026 -0.00648
Sn1 0.01256 -0.00005 -0.00348
Sn2 -0.00706 -0.00358 0.00666
Sn3 -0.00046 0.00094 -0.00516
Sn4 0.00088 -0.00213 -0.00207
Sn5 0.00483 0.00281 0.00288

F2 moved by -0.00006 -0.00492 -0.01417
O1 -0.00124 -0.00286 -0.00433
O2 -0.00120 0.00287 0.00827
O3 -0.00083 -0.00366 -0.00188
O4 0.01295 -0.00505 -0.00648
F1 0.00060 -0.01244 -0.02721
F2 0.01649 -0.00288 0.13411
F3 0.00213 0.00039 -0.00263
F4 -0.00931 0.00212 -0.00461
F5 -0.00029 0.00098 -0.00110
F6 -0.00072 -0.00040 0.00061
F7 0.00005 -0.00039 -0.00103
F8 -0.00058 0.00215 -0.00392
F9 -0.00098 0.00156 0.00139
F10 0.00091 -0.00069 -0.00196
F11 0.00508 0.00409 -0.00222
F12 0.00208 -0.00158 0.00050
F13 0.00041 -0.00145 -0.00120
F14 -0.00051 0.00219 -0.00065
F15 -0.00009 0.00157 0.00612
F16 -0.00108 0.00093 0.00008
F17 -0.00204 -0.00104 -0.00241
F18 -0.01006 0.00131 -0.03656
F19 -0.00052 -0.00075 0.00135
F20 -0.00137 0.00024 -0.00046
F21 -0.01039 0.00304 0.01326
F22 -0.00634 -0.00441 0.00038
F23 -0.00187 0.00002 -0.00408
F24 0.00115 0.00099 -0.00097
F25 0.00077 -0.00177 -0.00706
F26 -0.00107 -0.00016 -0.00357
F27 -0.00394 -0.00113 -0.00175
F28 0.00086 -0.00016 -0.00186
Mg1 -0.00038 -0.00167 0.00417
Mg2 0.00028 0.00864 -0.03561
Mg3 0.00010 0.00068 0.00003
Mg4 0.00038 0.00304 0.00392
Mg5 -0.00087 0.00224 0.00121
Zn1 0.00097 -0.00222 0.00167
Zn2 0.00073 -0.00251 -0.00755
Zn3 -0.01194 0.00774 -0.01997
Zn4 -0.00289 0.00543 0.00470
Zn5 0.00217 -0.00535 -0.00465
Zn6 -0.00196 -0.00804 -0.01009
Zn7 0.00069 0.00219 0.00487
Zn8 0.00448 -0.00106 0.00808
Sn1 0.01291 0.00208 -0.00506
Sn2 0.00550 -0.00097 -0.00396
Sn3 -0.00099 0.00624 0.00579
Sn4 0.00313 -0.00008 0.00564
Sn5 -0.00144 0.00008 -0.00137

F3 moved by 0.01500 -0.00001 -0.00001
O1 0.00286 0.01736 -0.00185
O2 0.00062 -0.00097 0.00007
O3 -0.00038 -0.00455 0.00209
O4 0.00366 -0.00661 -0.00544
F1 0.00216 0.00347 -0.00852
F2 0.00105 -0.00129 -0.00101
F3 -0.20580 -0.05059 -0.03032
F4 0.00223 0.00093 0.00036
F5 0.00360 0.01042 0.00264
F6 -0.00080 -0.00005 -0.00122
F7 -0.00126 -0.00122 -0.00134
F8 0.01177 -0.01929 -0.01259
F9 -0.00149 -0.00050 0.00023
F10 0.00063 -0.00569 0.00638
F11 -0.00331 0.00064 0.00118
F12 0.00221 -0.00017 -0.00074
F13 -0.00007 -0.00028 -0.00147
F14 -0.00195 0.00021 -0.00071
F15 -0.00026 -0.00034 -0.00189
F16 0.00022 0.00216 -0.00180
F17 0.02123 -0.00529 0.00042
F18 -0.00104 -0.00072 0.00012
F19 -0.00088 -0.00031 0.00018
F20 -0.00365 -0.00054 0.00166
F21 -0.01155 0.00481 0.01219
F22 -0.00218 -0.00058 -0.00038
F23 0.00036 0.00150 -0.00377
F24 0.00178 0.00227 0.00098
F25 0.01448 0.00214 0.00982
F26 -0.00154 0.00088 -0.00225
F27 -0.00169 -0.00126 0.00027
F28 0.00210 -0.00079 -0.00197
Mg1 0.03777 0.01053 0.03288
Mg2 -0.00039 0.00017 0.00725
Mg3 0.00069 -0.00113 -0.00162
Mg4 0.00018 0.00040 0.00685
Mg5 -0.00099 0.00180 0.00294
Zn1 0.00098 0.00441 -0.00289
Zn2 0.00169 0.00061 0.00207
Zn3 0.00054 -0.00249 -0.00129
Zn4 0.00317 -0.00159 0.00479
Zn5 0.00240 -0.00692 -0.00485
Zn6 -0.00070 0.00236 0.00237
Zn7 0.11404 0.03284 -0.00877
Zn8 0.00592 -0.00197 -0.00192
Sn1 0.01407 0.00165 -0.00576
Sn2 -0.00287 -0.00123 0.00022
Sn3 -0.00605 0.01241 0.00498
Sn4 -0.00506 -0.00059 0.00153
Sn5 0.00146 0.00308 -0.00011

F3 moved by -0.01500 0.00001 0.00001
O1 -0.00673 -0.01754 0.00332
O2 0.00102 0.00071 -0.00003
O3 0.00075 -0.00006 0.00057
O4 -0.00546 0.00650 0.00202
F1 -0.00213 -0.00284 0.00787
F2 0.00029 -0.00021 0.00063
F3 0.19939 0.04907 0.03416
F4 -0.00227 0.00064 -0.00148
F5 -0.00430 -0.01042 -0.00155
F6 -0.00069 -0.00110 -0.00046
F7 0.00143 -0.00057 -0.00014
F8 -0.01242 0.01943 0.01080
F9 -0.00128 0.00045 0.00003
F10 0.00035 0.00521 -0.00747
F11 0.00189 -0.00007 -0.00107
F12 0.00136 -0.00048 0.00000
F13 0.00068 -0.00103 -0.00023
F14 -0.00115 0.00025 -0.00108
F15 -0.00047 -0.00044 0.00047
F16 0.00086 0.00257 -0.00146
F17 -0.02450 0.00430 0.00076
F18 -0.00111 -0.00112 -0.00216
F19 0.00004 -0.00057 0.00034
F20 0.00044 0.00088 -0.00072
F21 -0.00898 0.00185 0.01274
F22 0.00205 0.00081 0.00055
F23 -0.00201 0.00007 -0.00208
F24 -0.00046 0.00041 0.00017
F25 -0.01275 -0.00316 -0.01744
F26 -0.00030 -0.00239 -0.00239
F27 -0.00553 -0.00146 -0.00167
F28 -0.00028 -0.00007 -0.00121
Mg1 -0.04000 -0.01507 -0.03679
Mg2 -0.00046 -0.00148 -0.00412
Mg3 -0.00013 0.00414 -0.00001
Mg4 -0.00038 0.00181 0.00424
Mg5 -0.00053 0.00214 0.00087
Zn1 0.00096 -0.00537 0.00172
Zn2 0.00025 0.00024 0.00087
Zn3 -0.00046 -0.00238 -0.00120
Zn4 -0.00526 -0.00006 -0.00139
Zn5 0.00212 -0.00165 -0.00795
Zn6 0.00118 0.00349 0.00689
Zn7 -0.10200 -0.02599 0.00255
Zn8 -0.00132 0.00071 0.00349
Sn1 0.01142 0.00033 -0.00273
Sn2 0.00132 -0.00335 0.00236
Sn3 0.00450 -0.00529 -0.00435
Sn4 0.00910 -0.00162 0.00204
Sn5 0.00192 -0.00017 0.00172

F3 moved by 0.00137 0.01494 -0.00002
O1 0.00746 0.01589 -0.00195
O2 0.00150 -0.00121 0.00051
O3 -0.00256 -0.00194 0.00509
O4 -0.00022 -0.00091 -0.00133
F1 0.00159 -0.00114 -0.00381
F2 0.00054 -0.00143 0.00018
F3 -0.06725 -0.05310 -0.01463
F4 0.00058 -0.00080 0.00102
F5 0.00732 0.01213 0.00337
F6 -0.00059 0.00008 -0.00014
F7 -0.00044 0.00069 -0.00006
F8 -0.00807 0.00042 0.00232
F9 -0.00139 0.00104 -0.00045
F10 -0.00358 0.00061 -0.00817
F11 -0.00082 0.00034 0.00526
F12 0.00162 0.00019 -0.00083
F13 0.00000 0.00104 -0.00155
F14 -0.00138 0.00153 -0.00144
F15 -0.00054 -0.00035 0.00014
F16 0.00055 0.00271 -0.00237
F17 -0.00206 -0.00446 0.00026
F18 -0.00086 -0.00066 0.00026
F19 -0.00015 -0.00012 -0.00052
F20 -0.00307 0.00516 -0.00366
F21 -0.01000 0.00284 0.01197
F22 -0.00047 -0.00027 0.00043
F23 -0.00030 0.00221 -0.00452
F24 0.00076 0.00501 0.00117
F25 0.00448 -0.00093 0.00055
F26 -0.00134 0.00281 -0.00263
F27 -0.00329 -0.00093 -0.00177
F28 0.00140 0.00169 -0.00124
Mg1 0.01365 0.01385 0.01362
Mg2 0.00083 0.00215 -0.00094
Mg3 0.00018 -0.00364 -0.00267
Mg4 -0.00017 0.00005 0.00624
Mg5 -0.00061 0.00018 0.00173
Zn1 0.00293 -0.00598 -0.00052
Zn2 0.00024 0.00095 -0.00094
Zn3 0.00003 -0.00299 -0.00111
Zn4 -0.00085 -0.00311 0.00663
Zn5 0.00013 -0.00878 -0.00210
Zn6 0.00028 0.00351 0.00272
Zn7 0.04715 0.01828 -0.00434
Zn8 0.00383 -0.00597 -0.00234
Sn1 0.01351 0.00104 -0.00005
Sn2 -0.00017 -0.00102 0.00277
Sn3 -0.00039 0.00715 -0.00180
Sn4 -0.00190 -0.00418 0.00233
Sn5 0.00182 0.00042 -0.00070

F3 moved by -0.00137 -0.01494 0.00002
O1 -0.01101 -0.01603 0.00339
O2 0.00013 0.00093 -0.00048
O3 0.00285 -0.00263 -0.00235
O4 -0.00156 0.00068 -0.00215
F1 -0.00154 0.00168 0.00334
F2 0.00081 -0.00007 -0.00056
F3 0.06869 0.05465 0.01491
F4 -0.00064 0.00237 -0.00211
F5 -0.00831 -0.01234 -0.00235
F6 -0.00090 -0.00123 -0.00156
F7 0.00063 -0.00248 -0.00143
F8 0.00731 0.00032 -0.00383
F9 -0.00137 -0.00107 0.00071
F10 0.00444 -0.00108 0.00695
F11 -0.00061 0.00021 -0.00526
F12 0.00194 -0.00083 0.00008
F13 0.00060 -0.00234 -0.00016
F14 -0.00174 -0.00108 -0.00034
F15 -0.00019 -0.00042 -0.00156
F16 0.00053 0.00201 -0.00089
F17 -0.00023 0.00318 0.00099
F18 -0.00128 -0.00120 -0.00228
F19 -0.00069 -0.00076 0.00104
F20 -0.00007 -0.00502 0.00473
F21 -0.01053 0.00385 0.01297
F22 0.00032 0.00049 -0.00028
F23 -0.00136 -0.00064 -0.00134
F24 0.00057 -0.00234 -0.00003
F25 -0.00291 -0.00020 -0.00852
F26 -0.00050 -0.00434 -0.00201
F27 -0.00394 -0.00178 0.00037
F28 0.00039 -0.00254 -0.00195
Mg1 -0.01402 -0.01709 -0.01471
Mg2 -0.00174 -0.00346 0.00403
Mg3 0.00039 0.00668 0.00108
Mg4 -0.00002 0.00214 0.00487
Mg5 -0.00093 0.00374 0.00209
Zn1 -0.00107 0.00498 -0.00060
Zn2 0.00172 -0.00008 0.00393
Zn3 0.00005 -0.00187 -0.00140
Zn4 -0.00128 0.00146 -0.00316
Zn5 0.00447 0.00025 -0.01076
Zn6 0.00017 0.00236 0.00657
Zn7 -0.04550 -0.01565 -0.00108
Zn8 0.00076 0.00464 0.00386
Sn1 0.01194 0.00090 -0.00851
Sn2 -0.00136 -0.00355 -0.00018
Sn3 -0.00099 0.00010 0.00240
Sn4 0.00591 0.00203 0.00124
Sn5 0.00157 0.00252 0.00226

F3 moved by 0.00006 0.00492 0.01417
O1 0.00024 0.00302 -0.00387
O2 0.00186 0.00067 0.00322
O3 -0.00111 0.00162 0.00144
O4 -0.00280 0.00861 0.00525
F1 -0.00309 -0.00345 0.00241
F2 0.00024 -0.00028 0.00225
F3 -0.04417 -0.02649 -0.07587
F4 0.00121 0.00030 0.00259
F5 0.00440 0.00870 -0.00121
F6 -0.00037 0.00031 0.00097
F7 -0.00021 0.00049 -0.00035
F8 -0.00942 0.00680 -0.00026
F9 -0.00187 -0.00186 0.00114
F10 0.00617 -0.00943 0.00997
F11 -0.00011 0.00407 0.01049
F12 0.00194 -0.00072 0.00089
F13 0.00034 -0.00080 -0.00067
F14 -0.00130 0.00050 -0.00096
F15 -0.00083 0.00021 0.00171
F16 0.00011 0.00178 -0.00017
F17 0.00215 -0.00325 -0.00438
F18 -0.00115 0.00017 -0.00072
F19 -0.00071 -0.00018 0.00195
F20 -0.00178 -0.00108 -0.00210
F21 -0.00948 0.00157 0.01291
F22 0.00044 0.00093 0.00179
F23 -0.00132 0.00095 -0.00362
F24 0.00094 0.00166 0.00003
F25 0.00172 0.00218 -0.00082
F26 -0.00115 0.00092 -0.00345
F27 -0.00361 -0.00196 -0.00295
F28 0.00109 0.00088 -0.00120
Mg1 0.03450 0.01573 0.04817
Mg2 0.00324 -0.00179 -0.00403
Mg3 0.00003 -0.00198 -0.00177
Mg4 -0.00013 0.00190 0.00305
Mg5 -0.00062 0.00092 0.00001
Zn1 0.00125 -0.00416 0.00314
Zn2 -0.00170 -0.00137 -0.00569
Zn3 0.00054 -0.00237 -0.00321
Zn4 0.00091 0.00412 0.00280
Zn5 0.00224 -0.00434 -0.00184
Zn6 0.00184 0.00122 0.00050
Zn7 0.00533 0.00514 0.00556
Zn8 0.00172 -0.00394 0.00201
Sn1 0.01304 0.00424 -0.00559
Sn2 -0.00267 -0.00080 -0.00453
Sn3 -0.00044 -0.00566 0.00128
Sn4 0.00143 -0.00152 0.00388
Sn5 0.00103 -0.00212 -0.00017

F3 moved by -0.00006 -0.00492 -0.01417
O1 -0.00411 -0.00361 0.00536
O2 -0.00022 -0.00091 -0.00320
O3 0.00145 -0.00619 0.00123
O4 0.00098 -0.00868 -0.00865
F1 0.00319 0.00405 -0.00286
F2 0.00110 -0.00121 -0.00262
F3 0.05130 0.02911 0.07896
F4 -0.00129 0.00127 -0.00368
F5 -0.00517 -0.00864 0.00240
F6 -0.00113 -0.00149 -0.00264
F7 0.00041 -0.00228 -0.00111
F8 0.00867 -0.00610 -0.00112
F9 -0.00090 0.00181 -0.00087
F10 -0.00535 0.00914 -0.01120
F11 -0.00134 -0.00363 -0.01069
F12 0.00162 0.00007 -0.00163
F13 0.00027 -0.00050 -0.00101
F14 -0.00181 -0.00004 -0.00084
F15 0.00011 -0.00100 -0.00311
F16 0.00098 0.00295 -0.00309
F17 -0.00436 0.00199 0.00561
F18 -0.00099 -0.00202 -0.00133
F19 -0.00012 -0.00070 -0.00142
F20 -0.00140 0.00141 0.00301
F21 -0.01104 0.00509 0.01202
F22 -0.00059 -0.00072 -0.00167
F23 -0.00035 0.00061 -0.00221
F24 0.00037 0.00099 0.00109
F25 -0.00019 -0.00325 -0.00721
F26 -0.00069 -0.00244 -0.00120
F27 -0.00363 -0.00077 0.00152
F28 0.00072 -0.00173 -0.00197
Mg1 -0.03850 -0.02033 -0.05233
Mg2 -0.00422 0.00050 0.00711
Mg3 0.00055 0.00501 0.00011
Mg4 -0.00007 0.00031 0.00802
Mg5 -0.00091 0.00303 0.00377
Zn1 0.00065 0.00313 -0.00428
Zn2 0.00367 0.00224 0.00869
Zn3 -0.00046 -0.00250 0.00072
Zn4 -0.00307 -0.00580 0.00056
Zn5 0.00229 -0.00423 -0.01094
Zn6 -0.00137 0.00463 0.00878
Zn7 -0.00552 -0.00223 -0.01088
Zn8 0.00283 0.00264 -0.00039
Sn1 0.01244 -0.00224 -0.00290
Sn2 0.00115 -0.00379 0.00712
Sn3 -0.00103 0.01273 -0.00053
Sn4 0.00266 -0.00063 -0.00031
Sn5 0.00235 0.00502 0.00178

F4 moved by 0.01500 -0.00001 -0.00001
O1 -0.00162 -0.00118 -0.00023
O2 0.00466 0.00843 -0.01189
O3 0.00034 -0.00267 0.00096
O4 -0.00343 -0.00057 -0.00228
F1 0.01413 -0.01308 -0.00520
F2 0.01128 -0.00513 0.01104
F3 0.00343 0.00102 0.00108
F4 -0.14385 -0.00394 -0.01442
F5 -0.00075 -0.00244 0.00373
F6 -0.00118 -0.00538 -0.00076
F7 0.00148 -0.00095 -0.00047
F8 0.00667 0.00430 -0.01045
F9 -0.00156 -0.00026 0.00027
F10 0.00872 0.01328 0.00163
F11 0.03792 -0.00616 0.00128
F12 0.00128 -0.00017 -0.00026
F13 0.00031 -0.00056 -0.00077
F14 -0.00150 0.00099 -0.00197
F15 0.00544 0.00713 0.00364
F16 -0.00006 0.00276 -0.00130
F17 -0.00391 -0.00079 0.00009
F18 -0.00084 -0.00114 -0.00022
F19 0.00024 -0.00018 0.00036
F20 -0.00077 0.00032 0.00014
F21 -0.01010 0.00337 0.01244
F22 0.00180 -0.00021 -0.00058
F23 -0.00118 0.00053 -0.00305
F24 0.00051 0.00156 0.00037
F25 0.00049 -0.00069 -0.00434
F26 -0.00085 -0.00113 -0.00236
F27 -0.00446 -0.00114 -0.00116
F28 0.00019 0.00030 -0.00181
Mg1 0.02230 -0.00039 0.01272
Mg2 0.02455 0.00265 0.00195
Mg3 0.00087 0.00332 -0.00168
Mg4 -0.00009 0.00205 0.00603
Mg5 -0.00128 -0.00037 0.00250
Zn1 0.00037 -0.00338 0.00095
Zn2 0.00673 0.00099 0.00431
Zn3 -0.00440 -0.00130 -0.00263
Zn4 -0.00561 0.00070 0.00215
Zn5 0.00234 -0.00430 -0.00704
Zn6 -0.00041 0.00174 0.00061
Zn7 -0.00098 0.00341 0.00114
Zn8 0.00173 -0.00044 0.00099
Sn1 0.01247 0.00084 -0.00428
Sn2 0.01135 -0.00673 0.00350
Sn3 -0.00037 0.00396 0.00065
Sn4 0.00308 -0.00096 0.00235
Sn5 0.00445 0.00203 0.00225

F4 moved by -0.01500 0.00001 0.00001
O1 -0.00217 0.00081 0.00176
O2 -0.00306 -0.00860 0.01176
O3 0.00000 -0.00194 0.00171
O4 0.00167 0.00041 -0.00114
F1 -0.01443 0.01407 0.00488
F2 -0.01016 0.00374 -0.01173
F3 -0.00107 0.00021 -0.00127
F4 0.14683 0.00634 0.01207
F5 -0.00001 0.00254 -0.00260
F6 -0.00034 0.00421 -0.00093
F7 -0.00131 -0.00086 -0.00100
F8 -0.00759 -0.00376 0.00918
F9 -0.00119 0.00021 0.00001
F10 -0.00776 -0.01347 -0.00270
F11 -0.03808 0.00634 -0.00119
F12 0.00229 -0.00052 -0.00048
F13 0.00029 -0.00075 -0.00094
F14 -0.00161 -0.00053 0.00019
F15 -0.00620 -0.00807 -0.00516
F16 0.00105 0.00197 -0.00197
F17 0.00160 -0.00050 0.00106
F18 -0.00130 -0.00071 -0.00183
F19 -0.00109 -0.00071 0.00016
F20 -0.00243 -0.00002 0.00084
F21 -0.01044 0.00330 0.01250
F22 -0.00197 0.00043 0.00072
F23 -0.00046 0.00103 -0.00281
F24 0.00081 0.00111 0.00077
F25 0.00107 -0.00040 -0.00360
F26 -0.00099 -0.00038 -0.00228
F27 -0.00275 -0.00158 -0.00024
F28 0.00163 -0.00116 -0.00137
Mg1 -0.02132 -0.00295 -0.01193
Mg2 -0.03062 -0.00485 0.00122
Mg3 -0.00027 -0.00030 0.00005
Mg4 -0.00008 0.00017 0.00507
Mg5 -0.00027 0.00436 0.00131
Zn1 0.00151 0.00243 -0.00213
Zn2 -0.00445 -0.00039 -0.00172
Zn3 0.00453 -0.00362 0.00016
Zn4 0.00350 -0.00247 0.00130
Zn5 0.00222 -0.00427 -0.00577
Zn6 0.00086 0.00415 0.00873
Zn7 0.00160 -0.00031 -0.00658
Zn8 0.00287 -0.00087 0.00056
Sn1 0.01299 0.00114 -0.00426
Sn2 -0.01278 0.00222 -0.00093
Sn3 -0.00108 0.00320 -0.00002
Sn4 0.00093 -0.00121 0.00122
Sn5 -0.00107 0.00088 -0.00066

F4 moved by 0.00137 0.01494 -0.00002
O1 -0.00150 -0.00022 0.00201
O2 0.00381 -0.00747 -0.00530
O3 0.00104 -0.00501 0.00167
O4 -0.00103 -0.00251 0.00526
F1 -0.00692 0.00150 0.00245
F2 0.00064 -0.00515 0.00084
F3 0.00153 -0.00096 0.00002
F4 -0.01841 -0.05197 -0.00491
F5 -0.00282 0.00290 -0.00625
F6 -0.00327 0.00929 0.00102
F7 0.00001 0.00081 -0.00144
F8 0.00481 -0.00052 -0.00845
F9 -0.00208 0.00175 -0.00229
F10 0.00953 0.00959 0.00287
F11 -0.00774 -0.00469 -0.00084
F12 0.00150 0.00608 -0.00038
F13 0.00016 0.00317 -0.00060
F14 -0.00179 0.00102 -0.00227
F15 0.00733 0.00744 0.00590
F16 0.00900 0.00396 -0.00268
F17 -0.00186 -0.00142 0.00545
F18 -0.00097 -0.00203 -0.00072
F19 -0.00056 0.00174 0.00085
F20 -0.00180 0.00027 -0.00111
F21 -0.01002 0.00404 0.01177
F22 -0.00014 0.00013 0.00199
F23 -0.00133 0.00301 -0.00136
F24 -0.00006 0.00362 0.00019
F25 0.00097 -0.00044 -0.00312
F26 -0.00105 0.00104 -0.00309
F27 -0.00351 -0.00092 -0.00205
F28 0.00156 0.00277 -0.00270
Mg1 0.00654 0.01342 0.00623
Mg2 0.00122 0.01305 0.00101
Mg3 0.00205 -0.00554 0.00193
Mg4 -0.00162 -0.00655 0.00475
Mg5 -0.00100 -0.00575 0.00133
Zn1 0.00011 -0.00403 0.00307
Zn2 0.00793 0.00646 -0.00856
Zn3 -0.00176 0.00008 0.00042
Zn4 -0.00349 -0.00376 -0.00050
Zn5 0.00250 -0.00630 -0.00278
Zn6 -0.00080 0.00512 0.00003
Zn7 0.00068 0.00559 -0.00334
Zn8 0.00241 -0.00142 0.00079
Sn1 0.01301 -0.00189 -0.00221
Sn2 -0.00755 0.00444 0.00627
Sn3 -0.00027 0.00397 -0.00273
Sn4 0.00230 -0.00330 0.00015
Sn5 0.00260 0.00564 0.00138

F4 moved by -0.00137 -0.01494 0.00002
O1 -0.00230 -0.00020 -0.00050
O2 -0.00217 0.00705 0.00535
O3 -0.00066 0.00037 0.00099
O4 -0.00078 0.00233 -0.00871
F1 0.00689 -0.00100 -0.00292
F2 0.00079 0.00360 -0.00110
F3 0.00083 0.00217 -0.00027
F4 0.01827 0.05241 0.00444
F5 0.00211 -0.00277 0.00743
F6 0.00186 -0.01058 -0.00275
F7 0.00018 -0.00258 -0.00003
F8 -0.00563 0.00125 0.00691
F9 -0.00070 -0.00179 0.00252
F10 -0.00830 -0.00972 -0.00389
F11 0.00609 0.00532 0.00088
F12 0.00205 -0.00665 -0.00037
F13 0.00046 -0.00446 -0.00108
F14 -0.00132 -0.00057 0.00049
F15 -0.00825 -0.00831 -0.00743
F16 -0.00777 0.00076 -0.00059
F17 -0.00048 0.00011 -0.00423
F18 -0.00117 0.00017 -0.00130
F19 -0.00027 -0.00262 -0.00034
F20 -0.00139 0.00002 0.00205
F21 -0.01051 0.00264 0.01315
F22 -0.00002 0.00012 -0.00184
F23 -0.00034 -0.00145 -0.00445
F24 0.00137 -0.00094 0.00095
F25 0.00058 -0.00066 -0.00483
F26 -0.00079 -0.00255 -0.00155
F27 -0.00371 -0.00180 0.00062
F28 0.00023 -0.00362 -0.00045
Mg1 -0.00663 -0.01694 -0.00706
Mg2 -0.00238 -0.01433 0.00206
Mg3 -0.00150 0.00853 -0.00361
Mg4 0.00139 0.00870 0.00636
Mg5 -0.00050 0.00967 0.00245
Zn1 0.00178 0.00298 -0.00420
Zn2 -0.00584 -0.00574 0.01130
Zn3 0.00182 -0.00486 -0.00292
Zn4 0.00129 0.00210 0.00389
Zn5 0.00206 -0.00228 -0.01000
Zn6 0.00126 0.00070 0.00924
Zn7 -0.00006 -0.00242 -0.00199
Zn8 0.00218 0.00013 0.00076
Sn1 0.01246 0.00383 -0.00625
Sn2 0.00611 -0.00776 -0.00416
Sn3 -0.00118 0.00321 0.00338
Sn4 0.00174 0.00115 0.00338
Sn5 0.00077 -0.00267 0.00020

F4 moved by 0.00006 0.00492 0.01417
O1 -0.00184 0.00148 0.00210
O2 -0.00486 -0.01240 0.00960
O3 -0.00055 -0.00155 0.00392
O4 -0.00038 0.00278 0.00921
F1 -0.00770 0.00656 -0.00119
F2 0.00805 -0.00438 0.00468
F3 0.00213 0.00150 0.00255
F4 -0.01620 -0.01964 -0.07990
F5 0.00186 -0.00547 0.00465
F6 -0.00209 0.00620 -0.00302
F7 -0.00007 -0.00150 -0.00223
F8 -0.00741 -0.00460 0.00445
F9 -0.00180 -0.00093 0.00023
F10 0.00660 0.01100 -0.00294
F11 -0.00200 -0.00289 -0.00889
F12 0.00202 0.00026 -0.00027
F13 0.00005 0.00064 -0.00204
F14 -0.00174 -0.00135 0.00130
F15 0.00451 0.00482 -0.00054
F16 -0.00001 0.00129 -0.00353
F17 -0.00304 0.00694 0.01654
F18 -0.00088 -0.00087 0.00114
F19 -0.00071 0.00026 0.00070
F20 -0.00143 0.00014 0.00221
F21 -0.01023 0.00325 0.01305
F22 -0.00054 0.00137 0.00216
F23 -0.00032 0.00100 -0.00381
F24 0.00046 0.00168 0.00162
F25 0.00121 0.00043 -0.00026
F26 -0.00081 -0.00150 -0.00165
F27 -0.00362 -0.00174 0.00075
F28 0.00094 -0.00081 -0.00297
Mg1 0.00883 0.00286 0.02166
Mg2 0.00374 0.00413 0.01461
Mg3 0.00002 0.00322 0.00266
Mg4 0.00011 -0.00064 0.00540
Mg5 -0.00107 0.00004 0.00433
Zn1 0.00147 0.00289 -0.00175
Zn2 0.00554 0.00190 0.00533
Zn3 0.00154 0.00076 -0.00250
Zn4 -0.00199 -0.00483 0.00288
Zn5 0.00212 -0.00253 -0.00978
Zn6 -0.00130 0.00163 0.00118
Zn7 0.00372 -0.00104 -0.00700
Zn8 0.00260 -0.00089 -0.00183
Sn1 0.01283 0.00077 -0.00658
Sn2 -0.00034 0.00040 0.01548
Sn3 -0.00037 0.00014 -0.00835
Sn4 0.00211 -0.00403 0.00100
Sn5 0.00072 0.00332 -0.00438

F4 moved by -0.00006 -0.00492 -0.01417
O1 -0.00197 -0.00187 -0.00062
O2 0.00669 0.01240 -0.00971
O3 0.00091 -0.00303 -0.00126
O4 -0.00147 -0.00298 -0.01290
F1 0.00771 -0.00600 0.00062
F2 -0.00685 0.00295 -0.00508
F3 0.00028 -0.00027 -0.00277
F4 0.01356 0.02127 0.07745
F5 -0.00257 0.00551 -0.00349
F6 0.00061 -0.00748 0.00138
F7 0.00026 -0.00029 0.00075
F8 0.00647 0.00516 -0.00594
F9 -0.00096 0.00088 0.00006
F10 -0.00558 -0.01132 0.00174
F11 0.00039 0.00348 0.00894
F12 0.00154 -0.00095 -0.00046
F13 0.00056 -0.00195 0.00033
F14 -0.00137 0.00181 -0.00310
F15 -0.00530 -0.00565 -0.00083
F16 0.00102 0.00344 0.00028
F17 0.00065 -0.00797 -0.01483
F18 -0.00126 -0.00098 -0.00318
F19 -0.00012 -0.00114 -0.00017
F20 -0.00175 0.00015 -0.00125
F21 -0.01030 0.00342 0.01190
F22 0.00040 -0.00114 -0.00199
F23 -0.00134 0.00056 -0.00206
F24 0.00086 0.00099 -0.00049
F25 0.00032 -0.00154 -0.00768
F26 -0.00103 -0.00001 -0.00300
F27 -0.00361 -0.00098 -0.00216
F28 0.00086 -0.00003 -0.00021
Mg1 -0.00705 -0.00621 -0.02052
Mg2 -0.00448 -0.00540 -0.01147
Mg3 0.00056 -0.00021 -0.00429
Mg4 -0.00028 0.00288 0.00570
Mg5 -0.00047 0.00390 -0.00051
Zn1 0.00042 -0.00388 0.00062
Zn2 -0.00299 -0.00153 -0.00311
Zn3 -0.00148 -0.00565 -0.00001
Zn4 -0.00016 0.00314 0.00058
Zn5 0.00244 -0.00603 -0.00303
Zn6 0.00180 0.00423 0.00807
Zn7 -0.00301 0.00416 0.00165
Zn8 0.00198 -0.00041 0.00339
Sn1 0.01263 0.00121 -0.00196
Sn2 -0.00105 -0.00495 -0.01292
Sn3 -0.00113 0.00704 0.00896
Sn4 0.00194 0.00180 0.00259
Sn5 0.00267 -0.00046 0.00598

F5 moved by 0.01500 -0.00001 -0.00001
O1 -0.00112 0.00008 0.00067
O2 0.00030 0.00021 -0.00024
O3 -0.00013 -0.00257 0.00136
O4 -0.00084 0.00005 -0.00171
F1 0.00060 0.00016 -0.00011
F2 0.00106 -0.00068 -0.00029
F3 0.00514 0.00815 0.00236
F4 -0.00038 -0.00165 0.00264
F5 -0.05245 -0.00650 0.00958
F6 -0.00185 -0.00072 -0.00075
F7 0.00969 -0.00711 -0.00548
F8 0.00710 -0.00157 -0.00012
F9 -0.00130 -0.00021 0.00034
F10 0.00000 0.00020 -0.00082
F11 0.00171 0.00344 -0.00718
F12 0.00189 -0.00030 0.00007
F13 -0.00024 -0.00088 -0.00097
F14 -0.00192 0.00029 -0.00081
F15 0.00048 -0.00039 -0.00054
F16 0.00037 0.00234 -0.00165
F17 -0.00067 -0.00435 -0.00022
F18 -0.00104 -0.00093 -0.00101
F19 -0.00049 -0.00057 0.00000
F20 0.00745 -0.00110 0.01008
F21 -0.01040 0.00353 0.01268
F22 -0.00012 0.00000 -0.00023
F23 -0.00020 0.00065 -0.00286
F24 0.00159 0.00141 0.00047
F25 0.00096 -0.00052 -0.00414
F26 -0.00394 -0.00366 -0.00134
F27 0.00423 0.00127 -0.01072
F28 0.00950 0.00908 0.00375
Mg1 0.01003 0.00735 -0.00437
Mg2 -0.00442 -0.00047 0.00032
Mg3 0.01088 -0.00488 -0.00493
Mg4 0.00030 0.00119 0.00560
Mg5 -0.00399 0.00230 0.00153
Zn1 -0.01261 -0.00197 -0.00048
Zn2 0.00275 0.00048 0.00233
Zn3 0.00009 -0.00243 -0.00120
Zn4 -0.00124 -0.00085 0.00184
Zn5 0.01060 -0.00501 -0.00567
Zn6 0.00003 0.00292 0.00470
Zn7 -0.00346 0.00231 -0.00199
Zn8 0.00221 -0.00030 0.00047
Sn1 0.01079 0.00049 -0.00578
Sn2 -0.00008 -0.00168 0.00102
Sn3 0.00014 0.00373 0.00064
Sn4 0.00111 -0.00155 0.00216
Sn5 0.00184 0.00127 0.00096

F5 moved by -0.01500 0.00001 0.00001
O1 -0.00269 -0.00047 0.00084
O2 0.00134 -0.00048 0.00026
O3 0.00050 -0.00204 0.00131
O4 -0.00095 -0.00022 -0.00175
F1 -0.00055 0.00043 -0.00038
F2 0.00029 -0.00082 -0.00009
F3 -0.00277 -0.00681 -0.00254
F4 0.00035 0.00322 -0.00374
F5 0.05231 0.00669 -0.00886
F6 0.00035 -0.00043 -0.00091
F7 -0.00936 0.00515 0.00386
F8 -0.00811 0.00228 -0.00139
F9 -0.00147 0.00016 -0.00008
F10 0.00089 -0.00063 -0.00034
F11 -0.00317 -0.00287 0.00711
F12 0.00168 -0.00034 -0.00082
F13 0.00085 -0.00041 -0.00073
F14 -0.00119 0.00017 -0.00099
F15 -0.00120 -0.00038 -0.00090
F16 0.00071 0.00239 -0.00162
F17 -0.00166 0.00313 0.00147
F18 -0.00110 -0.00092 -0.00103
F19 -0.00036 -0.00031 0.00052
F20 -0.01053 0.00133 -0.00885
F21 -0.01014 0.00314 0.01225
F22 -0.00003 0.00022 0.00038
F23 -0.00146 0.00091 -0.00298
F24 -0.00028 0.00124 0.00067
F25 0.00059 -0.00058 -0.00380
F26 0.00206 0.00228 -0.00333
F27 -0.01150 -0.00406 0.00959
F28 -0.00779 -0.01016 -0.00707
Mg1 -0.01041 -0.01124 0.00367
Mg2 0.00349 -0.00085 0.00284
Mg3 -0.01049 0.00826 0.00353
Mg4 -0.00049 0.00100 0.00550
Mg5 0.00245 0.00164 0.00230
Zn1 0.01453 0.00105 -0.00071
Zn2 -0.00079 0.00040 0.00064
Zn3 -0.00001 -0.00244 -0.00129
Zn4 -0.00088 -0.00085 0.00159
Zn5 -0.00609 -0.00347 -0.00727
Zn6 0.00043 0.00294 0.00459
Zn7 0.00411 0.00077 -0.00341
Zn8 0.00240 -0.00103 0.00109
Sn1 0.01468 0.00147 -0.00276
Sn2 -0.00145 -0.00289 0.00158
Sn3 -0.00160 0.00344 -0.00002
Sn4 0.00292 -0.00062 0.00139
Sn5 0.00154 0.00165 0.00063

F5 moved by 0.00137 0.01494 -0.00002
O1 -0.00163 0.00442 0.00088
O2 0.00063 0.00124 -0.00190
O3 0.00117 0.00080 0.00016
O4 -0.00159 0.00192 -0.00098
F1 0.00002 0.00218 -0.00078
F2 0.00057 -0.00026 -0.00136
F3 0.01206 0.01271 0.00534
F4 -0.00256 0.00362 -0.00713
F5 -0.01272 -0.19148 0.00710
F6 -0.00097 -0.00286 0.00274
F7 -0.00614 -0.00023 0.00261
F8 -0.00171 -0.00399 -0.00040
F9 -0.00167 0.00001 -0.00020
F10 0.00059 0.00363 -0.00259
F11 0.00388 0.00027 -0.00869
F12 0.00176 0.00029 0.00037
F13 -0.00011 0.00285 0.00088
F14 -0.00110 0.00164 -0.00374
F15 -0.00017 -0.00238 -0.00006
F16 0.00113 0.00349 -0.00174
F17 -0.00692 0.00979 0.00378
F18 -0.00145 -0.00008 -0.00186
F19 -0.00041 -0.00030 0.00067
F20 -0.00621 -0.00342 -0.00184
F21 -0.01015 0.00245 0.01202
F22 0.00052 -0.00003 0.00046
F23 -0.00076 0.00243 -0.00306
F24 -0.00046 0.00406 0.00044
F25 0.00064 -0.00016 -0.00221
F26 -0.00539 0.02699 -0.01141
F27 0.00388 -0.00432 -0.00558
F28 0.01211 0.00759 0.00445
Mg1 0.01012 0.06845 -0.02419
Mg2 -0.00085 0.00084 0.00331
Mg3 -0.00492 0.05819 0.02477
Mg4 -0.00019 0.00042 0.00403
Mg5 -0.00143 0.00167 -0.00215
Zn1 -0.00119 0.00516 0.00034
Zn2 0.00145 0.00321 0.00400
Zn3 0.00033 -0.00371 0.00063
Zn4 -0.00126 -0.00557 0.00167
Zn5 0.00267 0.00777 -0.00604
Zn6 0.00049 0.00291 0.00444
Zn7 -0.00104 -0.00198 -0.00312
Zn8 0.00404 -0.00825 0.00404
Sn1 0.01243 0.00240 -0.00301
Sn2 -0.00059 -0.00598 0.00407
Sn3 -0.00007 0.00005 -0.00443
Sn4 0.00186 -0.00773 0.00256
Sn5 0.00123 -0.00065 0.00268

F5 moved by -0.00137 -0.01494 0.00002
O1 -0.00216 -0.00481 0.00062
O2 0.00100 -0.00151 0.00192
O3 -0.00083 -0.00543 0.00254
O4 -0.00021 -0.00208 -0.00247
F1 0.00004 -0.00162 0.00027
F2 0.00078 -0.00124 0.00098
F3 -0.00943 -0.01123 -0.00546
F4 0.00248 -0.00207 0.00598
F5 0.01014 0.18977 0.00006
F6 -0.00052 0.00173 -0.00439
F7 0.00630 -0.00150 -0.00409
F8 0.00089 0.00455 -0.00108
F9 -0.00109 -0.00003 0.00045
F10 0.00030 -0.00402 0.00139
F11 -0.00532 0.00020 0.00868
F12 0.00180 -0.00093 -0.00112
F13 0.00072 -0.00415 -0.00261
F14 -0.00201 -0.00115 0.00196
F15 -0.00056 0.00160 -0.00135
F16 -0.00005 0.00124 -0.00154
F17 0.00446 -0.01084 -0.00248
F18 -0.00068 -0.00177 -0.00016
F19 -0.00043 -0.00057 -0.00017
F20 0.00288 0.00374 0.00269
F21 -0.01038 0.00421 0.01289
F22 -0.00065 0.00025 -0.00030
F23 -0.00090 -0.00085 -0.00280
F24 0.00178 -0.00134 0.00071
F25 0.00091 -0.00095 -0.00570
F26 0.00371 -0.02932 0.00706
F27 -0.01100 0.00167 0.00412
F28 -0.01052 -0.00855 -0.00778
Mg1 -0.00927 -0.06510 0.02024
Mg2 -0.00007 -0.00210 -0.00021
Mg3 0.00625 -0.05963 -0.02980
Mg4 -0.00001 0.00176 0.00709
Mg5 -0.00008 0.00224 0.00596
Zn1 0.00309 -0.00623 -0.00152
Zn2 0.00051 -0.00232 -0.00104
Zn3 -0.00026 -0.00117 -0.00312
Zn4 -0.00089 0.00387 0.00178
Zn5 0.00192 -0.01653 -0.00630
Zn6 -0.00003 0.00297 0.00483
Zn7 0.00169 0.00514 -0.00226
Zn8 0.00053 0.00699 -0.00254
Sn1 0.01304 -0.00041 -0.00544
Sn2 -0.00093 0.00140 -0.00143
Sn3 -0.00139 0.00712 0.00499
Sn4 0.00220 0.00551 0.00100
Sn5 0.00216 0.00355 -0.00110

F5 moved by 0.00006 0.00492 0.01417
O1 -0.00130 0.00080 -0.00040
O2 0.00133 -0.00111 0.00254
O3 -0.00024 0.00010 0.00057
O4 -0.00144 0.00101 0.00184
F1 -0.00006 -0.00052 -0.00131
F2 0.00054 -0.00153 0.00143
F3 0.00663 0.00690 -0.00112
F4 0.00214 -0.00496 0.00363
F5 0.00556 -0.05725 -0.08620
F6 -0.00096 0.00181 0.00734
F7 -0.00828 0.00325 -0.00031
F8 -0.00015 -0.00086 -0.00469
F9 -0.00149 -0.00123 0.00132
F10 0.00067 -0.00094 -0.00098
F11 -0.00736 -0.00569 0.00730
F12 0.00252 0.00050 0.00185
F13 -0.00014 0.00281 -0.00048
F14 -0.00170 -0.00198 0.00040
F15 -0.00024 -0.00058 0.00176
F16 0.00009 0.00250 -0.00056
F17 -0.00306 0.00308 -0.00074
F18 -0.00097 -0.00117 -0.00066
F19 -0.00152 0.00062 0.00411
F20 0.01496 -0.00077 0.00704
F21 -0.01019 0.00401 0.01541
F22 -0.00010 0.00102 0.00243
F23 -0.00115 0.00237 -0.00350
F24 0.00085 0.00032 -0.00098
F25 0.00047 0.00026 -0.00366
F26 -0.00069 -0.00307 -0.00994
F27 -0.02178 -0.00479 0.00620
F28 0.01070 0.00846 -0.00101
Mg1 -0.00024 0.00350 0.01295
Mg2 0.00034 0.00169 0.00152
Mg3 -0.00477 0.04038 0.03638
Mg4 0.00059 -0.00181 0.00105
Mg5 -0.00150 -0.00078 -0.00251
Zn1 0.00131 0.00337 0.01289
Zn2 0.00044 0.00283 -0.00652
Zn3 0.00020 -0.00096 -0.00353
Zn4 -0.00057 -0.00209 0.00265
Zn5 0.00214 -0.00004 0.00525
Zn6 0.00054 0.00255 0.00186
Zn7 -0.00049 0.00067 -0.00035
Zn8 0.00185 -0.00061 0.00160
Sn1 0.01291 -0.00060 -0.01299
Sn2 -0.00057 0.00001 -0.00068
Sn3 0.00023 -0.00042 -0.00200
Sn4 0.00206 -0.00361 0.00462
Sn5 0.00183 0.00262 -0.00082

F5 moved by -0.00006 -0.00492 -0.01417
O1 -0.00251 -0.00119 0.00191
O2 0.00030 0.00084 -0.00251
O3 0.00061 -0.00468 0.00208
O4 -0.00036 -0.00117 -0.00530
F1 0.00011 0.00109 0.00082
F2 0.00080 0.00004 -0.00180
F3 -0.00421 -0.00565 0.00084
F4 -0.00221 0.00657 -0.00471
F5 -0.00694 0.06307 0.08794
F6 -0.00053 -0.00302 -0.00916
F7 0.00852 -0.00506 -0.00113
F8 -0.00066 0.00149 0.00320
F9 -0.00128 0.00117 -0.00105
F10 0.00022 0.00049 -0.00016
F11 0.00601 0.00631 -0.00730
F12 0.00104 -0.00115 -0.00259
F13 0.00076 -0.00414 -0.00122
F14 -0.00141 0.00246 -0.00221
F15 -0.00049 -0.00019 -0.00317
F16 0.00099 0.00222 -0.00270
F17 0.00072 -0.00433 0.00195
F18 -0.00117 -0.00068 -0.00138
F19 0.00069 -0.00150 -0.00358
F20 -0.01782 0.00102 -0.00603
F21 -0.01034 0.00267 0.00955
F22 -0.00003 -0.00078 -0.00229
F23 -0.00051 -0.00081 -0.00234
F24 0.00047 0.00233 0.00211
F25 0.00108 -0.00135 -0.00430
F26 -0.00117 0.00172 0.00520
F27 0.01419 0.00198 -0.00752
F28 -0.00900 -0.00941 -0.00213
Mg1 0.00002 -0.00740 -0.01360
Mg2 -0.00126 -0.00299 0.00156
Mg3 0.00595 -0.04188 -0.04029
Mg4 -0.00078 0.00403 0.01005
Mg5 -0.00003 0.00471 0.00630
Zn1 0.00058 -0.00440 -0.01396
Zn2 0.00151 -0.00201 0.00952
Zn3 -0.00012 -0.00390 0.00103
Zn4 -0.00156 0.00042 0.00077
Zn5 0.00248 -0.00924 -0.01656
Zn6 -0.00008 0.00330 0.00742
Zn7 0.00115 0.00249 -0.00501
Zn8 0.00275 -0.00072 -0.00001
Sn1 0.01255 0.00255 0.00444
Sn2 -0.00096 -0.00457 0.00327
Sn3 -0.00168 0.00757 0.00267
Sn4 0.00198 0.00144 -0.00107
Sn5 0.00155 0.00030 0.00242

F6 moved by 0.01500 -0.00001 -0.00001
O1 -0.00161 -0.00019 0.00081
O2 -0.00025 0.00025 -0.00013
O3 -0.00026 -0.00243 0.00153
O4 -0.00064 -0.00209 0.00225
F1 0.00052 0.00052 -0.00025
F2 0.00119 -0.00094 -0.00016
F3 0.00113 0.00077 0.00024
F4 -0.00043 -0.00175 -0.00110
F5 -0.00146 -0.00009 0.00038
F6 -0.05673 -0.00698 0.00012
F7 0.00856 -0.00174 0.00735
F8 0.00036 0.00032 -0.00084
F9 -0.00127 -0.00056 0.00008
F10 -0.00010 0.00004 -0.00075
F11 0.00260 0.00803 0.00395
F12 0.01050 0.01115 0.00489
F13 -0.00325 -0.00317 0.00033
F14 -0.00180 0.00010 -0.00084
F15 0.00776 -0.00260 0.00027
F16 -0.00004 0.00213 -0.00173
F17 -0.00116 -0.00052 0.00050
F18 -0.00094 -0.00067 -0.00115
F19 0.01242 -0.01083 -0.00763
F20 -0.00187 0.00013 0.00060
F21 -0.01081 0.00322 0.01197
F22 0.00388 0.00191 -0.00589
F23 0.00012 0.00060 -0.00272
F24 0.00121 0.00121 0.00053
F25 0.00104 -0.00030 -0.00397
F26 -0.00139 -0.00087 -0.00214
F27 -0.00348 -0.00162 -0.00113
F28 0.00877 0.00257 -0.01176
Mg1 0.00198 -0.00216 -0.00105
Mg2 -0.00432 0.00036 0.00239
Mg3 0.01084 0.00032 0.00288
Mg4 0.01105 -0.00096 0.00491
Mg5 -0.01343 0.00054 0.00247
Zn1 -0.00227 -0.00003 -0.00064
Zn2 0.00753 0.00663 -0.00217
Zn3 0.00010 -0.00239 -0.00120
Zn4 -0.00127 -0.00040 0.00144
Zn5 0.00264 -0.00417 -0.00637
Zn6 -0.00301 0.00288 0.00341
Zn7 0.00006 0.00143 -0.00271
Zn8 0.00245 -0.00057 0.00080
Sn1 0.01067 0.00208 -0.00157
Sn2 0.00026 -0.00267 0.00127
Sn3 0.00059 0.00303 -0.00023
Sn4 0.00134 -0.00186 0.00214
Sn5 0.00216 0.00243 0.00058

F6 moved by -0.01500 0.00001 0.00001
O1 -0.00221 -0.00020 0.00069
O2 0.00188 -0.00049 0.00015
O3 0.00062 -0.00219 0.00115
O4 -0.00110 0.00192 -0.00567
F1 -0.00047 0.00007 -0.00025
F2 0.00015 -0.00055 -0.00023
F3 0.00124 0.00045 -0.00046
F4 0.00041 0.00333 -0.00001
F5 0.00073 0.00017 0.00075
F6 0.05559 0.00631 -0.00180
F7 -0.00825 -0.00008 -0.00862
F8 -0.00121 0.00033 -0.00064
F9 -0.00149 0.00051 0.00018
F10 0.00099 -0.00046 -0.00041
F11 -0.00407 -0.00741 -0.00393
F12 -0.00704 -0.01207 -0.00577
F13 0.00381 0.00203 -0.00211
F14 -0.00131 0.00036 -0.00095
F15 -0.00870 0.00192 -0.00173
F16 0.00112 0.00260 -0.00153
F17 -0.00119 -0.00072 0.00076
F18 -0.00120 -0.00118 -0.00089
F19 -0.01300 0.00964 0.00794
F20 -0.00133 0.00016 0.00036
F21 -0.00973 0.00346 0.01298
F22 -0.00404 -0.00165 0.00597
F23 -0.00179 0.00095 -0.00312
F24 0.00011 0.00145 0.00062
F25 0.00051 -0.00079 -0.00397
F26 -0.00045 -0.00064 -0.00252
F27 -0.00374 -0.00110 -0.00028
F28 -0.00705 -0.00350 0.00881
Mg1 -0.00212 -0.00131 0.00018
Mg2 0.00341 -0.00170 0.00071
Mg3 -0.01037 0.00278 -0.00475
Mg4 -0.01130 0.00331 0.00623
Mg5 0.01194 0.00348 0.00131
Zn1 0.00416 -0.00097 -0.00054
Zn2 -0.00577 -0.00623 0.00537
Zn3 -0.00001 -0.00248 -0.00129
Zn4 -0.00084 -0.00132 0.00199
Zn5 0.00192 -0.00439 -0.00643
Zn6 0.00346 0.00296 0.00592
Zn7 0.00060 0.00169 -0.00267
Zn8 0.00214 -0.00073 0.00076
Sn1 0.01481 -0.00010 -0.00690
Sn2 -0.00179 -0.00190 0.00134
Sn3 -0.00204 0.00413 0.00085
Sn4 0.00270 -0.00030 0.00141
Sn5 0.00123 0.00050 0.00102

F6 moved by 0.00137 0.01494 -0.00002
O1 -0.00180 0.00161 -0.00089
O2 -0.00076 0.00191 -0.00065
O3 0.00072 -0.00182 -0.00125
O4 -0.00725 0.00354 -0.01506
F1 -0.00008 0.00329 0.00032
F2 0.00086 0.00113 -0.00104
F3 0.00171 0.00123 0.00066
F4 -0.00489 0.01102 0.00309
F5 -0.00061 -0.00228 0.00387
F6 -0.01309 -0.15474 0.03452
F7 -0.00117 -0.00438 -0.00225
F8 -0.00010 -0.00134 0.00110
F9 -0.00164 0.00141 0.00052
F10 0.00156 0.00349 -0.00051
F11 0.01341 0.01461 0.01252
F12 0.01588 0.01125 0.00653
F13 -0.00518 0.02834 -0.01713
F14 -0.00068 0.00173 -0.00172
F15 -0.00101 -0.00456 -0.00026
F16 0.00164 0.00752 -0.00023
F17 -0.00160 0.00074 0.00105
F18 -0.00160 0.00030 -0.00235
F19 -0.01254 0.00387 0.00764
F20 -0.00099 0.00061 0.00187
F21 -0.01107 0.00407 0.01658
F22 0.00737 -0.00217 -0.00904
F23 -0.00251 0.00246 -0.00489
F24 0.00063 0.00188 -0.00038
F25 0.00013 -0.00182 -0.00570
F26 -0.00098 -0.00086 -0.00455
F27 -0.00420 -0.00135 -0.00033
F28 0.00592 -0.00237 -0.00787
Mg1 0.00113 -0.00532 -0.00646
Mg2 -0.00270 -0.00114 0.00075
Mg3 0.00078 0.01898 -0.00211
Mg4 0.00099 0.02076 0.00662
Mg5 -0.00384 0.00713 0.00456
Zn1 0.00056 0.00217 0.00037
Zn2 0.00663 0.05929 -0.02096
Zn3 -0.00017 -0.00640 -0.00110
Zn4 0.00245 -0.00976 0.00334
Zn5 0.00178 -0.00392 -0.00763
Zn6 0.00030 0.00330 0.00532
Zn7 0.00030 -0.00003 -0.00290
Zn8 0.00214 -0.00190 0.00325
Sn1 0.01342 0.00012 -0.01147
Sn2 -0.00165 -0.01194 0.00150
Sn3 -0.00164 0.00657 0.00382
Sn4 0.00240 -0.00358 0.00498
Sn5 0.00089 -0.00261 0.00392

F6 moved by -0.00137 -0.01494 0.00002
O1 -0.00199 -0.00200 0.00241
O2 0.00237 -0.00230 0.00065
O3 -0.00035 -0.00280 0.00392
O4 0.00537 -0.00372 0.01148
F1 0.00013 -0.00270 -0.00080
F2 0.00048 -0.00264 0.00065
F3 0.00067 -0.00002 -0.00087
F4 0.00472 -0.00927 -0.00407
F5 -0.00013 0.00232 -0.00276
F6 0.01048 0.15193 -0.03177
F7 0.00123 0.00261 0.00067
F8 -0.00074 0.00193 -0.00257
F9 -0.00112 -0.00145 -0.00027
F10 -0.00069 -0.00391 -0.00065
F11 -0.01447 -0.01376 -0.01219
F12 -0.01263 -0.01207 -0.00744
F13 0.00594 -0.03042 0.01596
F14 -0.00243 -0.00127 -0.00008
F15 0.00032 0.00372 -0.00114
F16 -0.00055 -0.00281 -0.00305
F17 -0.00075 -0.00198 0.00021
F18 -0.00054 -0.00216 0.00031
F19 0.01179 -0.00470 -0.00715
F20 -0.00220 -0.00032 -0.00092
F21 -0.00946 0.00261 0.00834
F22 -0.00743 0.00233 0.00910
F23 0.00087 -0.00087 -0.00095
F24 0.00068 0.00083 0.00151
F25 0.00142 0.00072 -0.00224
F26 -0.00087 -0.00062 -0.00012
F27 -0.00303 -0.00137 -0.00109
F28 -0.00405 0.00162 0.00463
Mg1 -0.00126 0.00188 0.00553
Mg2 0.00176 -0.00009 0.00238
Mg3 -0.00018 -0.01596 0.00069
Mg4 -0.00089 -0.02218 0.00280
Mg5 0.00231 -0.00329 -0.00080
Zn1 0.00134 -0.00313 -0.00145
Zn2 -0.00404 -0.05263 0.02066
Zn3 0.00025 0.00154 -0.00137
Zn4 -0.00463 0.00809 0.00007
Zn5 0.00278 -0.00465 -0.00514
Zn6 0.00016 0.00258 0.00393
Zn7 0.00035 0.00317 -0.00249
Zn8 0.00245 0.00058 -0.00170
Sn1 0.01206 0.00184 0.00296
Sn2 0.00013 0.00735 0.00114
Sn3 0.00017 0.00061 -0.00320
Sn4 0.00164 0.00135 -0.00141
Sn5 0.00249 0.00553 -0.00231

F6 moved by 0.00006 0.00492 0.01417
O1 -0.00229 -0.00067 0.00141
O2 0.00080 0.00029 -0.00188
O3 -0.00026 -0.00422 0.00314
O4 0.00281 -0.00525 0.00394
F1 0.00027 0.00144 -0.00046
F2 0.00077 -0.00086 -0.00167
F3 0.00101 0.00152 0.00170
F4 -0.00151 0.00597 -0.00220
F5 -0.00033 0.00270 0.00882
F6 -0.00265 -0.01788 -0.09526
F7 0.00849 -0.00282 0.00373
F8 -0.00051 0.00205 0.00029
F9 -0.00121 0.00132 0.00003
F10 -0.00024 0.00063 -0.00144
F11 0.00554 0.00877 -0.00074
F12 0.01154 0.00873 -0.00097
F13 0.00101 -0.00764 -0.00387
F14 -0.00189 0.00012 0.00008
F15 -0.00048 -0.00136 -0.00486
F16 0.00078 0.00401 -0.00309
F17 -0.00095 -0.00022 0.00258
F18 -0.00085 -0.00197 -0.00012
F19 -0.01152 0.00564 0.00179
F20 -0.00088 0.00135 0.00392
F21 -0.01138 0.00526 0.01638
F22 -0.00618 -0.00327 0.00530
F23 -0.00053 0.00023 -0.00433
F24 0.00086 -0.00027 0.00195
F25 0.00129 -0.00045 -0.00201
F26 -0.00066 -0.00298 0.00079
F27 -0.00421 -0.00075 0.00180
F28 -0.00848 -0.00580 0.00527
Mg1 0.00004 -0.00780 -0.00308
Mg2 -0.00137 -0.00215 0.00415
Mg3 0.00290 0.00058 0.03610
Mg4 -0.00019 0.01344 0.02412
Mg5 -0.00062 0.00612 0.01182
Zn1 0.00130 -0.00184 -0.00659
Zn2 -0.00049 -0.00333 0.01617
Zn3 -0.00032 -0.00319 -0.00089
Zn4 -0.00160 -0.00029 0.00265
Zn5 0.00185 -0.00453 -0.01254
Zn6 0.00077 0.00472 0.00568
Zn7 0.00015 0.00061 -0.00497
Zn8 0.00251 0.00099 -0.00146
Sn1 0.01410 -0.00182 -0.01063
Sn2 -0.00086 -0.00542 0.00414
Sn3 -0.00099 0.00473 -0.00531
Sn4 0.00198 0.00159 0.00070
Sn5 0.00263 0.00404 -0.00007

F6 moved by -0.00006 -0.00492 -0.01417
O1 -0.00152 0.00027 0.00009
O2 0.00085 -0.00056 0.00192
O3 0.00061 -0.00038 -0.00046
O4 -0.00458 0.00511 -0.00730
F1 -0.00022 -0.00086 -0.00004
F2 0.00058 -0.00065 0.00130
F3 0.00137 -0.00029 -0.00192
F4 0.00147 -0.00440 0.00104
F5 -0.00039 -0.00256 -0.00752
F6 0.00052 0.02022 0.09004
F7 -0.00821 0.00099 -0.00519
F8 -0.00034 -0.00140 -0.00179
F9 -0.00155 -0.00137 0.00024
F10 0.00113 -0.00106 0.00027
F11 -0.00693 -0.00817 0.00061
F12 -0.00809 -0.00947 0.00030
F13 -0.00042 0.00650 0.00205
F14 -0.00123 0.00032 -0.00185
F15 -0.00021 0.00058 0.00343
F16 0.00030 0.00070 -0.00016
F17 -0.00140 -0.00101 -0.00133
F18 -0.00129 0.00011 -0.00191
F19 0.01080 -0.00656 -0.00119
F20 -0.00229 -0.00105 -0.00295
F21 -0.00912 0.00138 0.00851
F22 0.00609 0.00359 -0.00514
F23 -0.00114 0.00133 -0.00151
F24 0.00046 0.00293 -0.00081
F25 0.00026 -0.00064 -0.00592
F26 -0.00117 0.00143 -0.00541
F27 -0.00303 -0.00197 -0.00319
F28 0.01014 0.00485 -0.00838
Mg1 -0.00020 0.00426 0.00224
Mg2 0.00046 0.00087 -0.00100
Mg3 -0.00195 0.00120 -0.03394
Mg4 0.00014 -0.01325 -0.01372
Mg5 -0.00092 -0.00223 -0.00798
Zn1 0.00060 0.00085 0.00544
Zn2 0.00243 0.00394 -0.01293
Zn3 0.00040 -0.00165 -0.00161
Zn4 -0.00051 -0.00142 0.00078
Zn5 0.00271 -0.00401 -0.00030
Zn6 -0.00031 0.00115 0.00358
Zn7 0.00051 0.00251 -0.00041
Zn8 0.00207 -0.00228 0.00300
Sn1 0.01134 0.00379 0.00210
Sn2 -0.00068 0.00087 -0.00152
Sn3 -0.00044 0.00239 0.00594
Sn4 0.00206 -0.00375 0.00287
Sn5 0.00076 -0.00110 0.00164

F7 moved by 0.01500 -0.00001 -0.00001
O1 -0.00354 0.00015 0.00064
O2 0.00146 -0.00048 0.00046
O3 0.00080 -0.00190 0.00158
O4 0.00016 -0.00031 -0.00149
F1 -0.00038 0.00084 -0.00083
F2 0.00043 -0.00020 -0.00034
F3 -0.00015 0.00020 -0.00029
F4 0.00137 0.00057 -0.00066
F5 0.00909 -0.00699 -0.00581
F6 0.00759 -0.00251 0.00852
F7 -0.17746 -0.00121 0.00039
F8 0.00229 0.01414 0.00027
F9 -0.00157 -0.00007 0.00023
F10 0.00094 -0.00019 -0.00069
F11 -0.00256 -0.00386 0.00168
F12 0.00374 -0.00082 -0.00136
F13 0.00674 0.00890 0.00206
F14 -0.00143 0.00038 -0.00187
F15 0.00201 0.00409 -0.00937
F16 0.00059 0.00325 -0.00092
F17 -0.00004 -0.00101 0.00079
F18 -0.00125 -0.00085 -0.00102
F19 -0.00286 -0.00015 0.00141
F20 -0.00482 0.00041 0.00210
F21 -0.01052 0.00335 0.01284
F22 -0.00114 -0.00002 0.00051
F23 -0.00220 -0.00665 -0.00393
F24 0.00163 -0.00797 0.00665
F25 0.00093 -0.00044 -0.00363
F26 0.00538 0.00454 -0.01106
F27 -0.00167 -0.00120 -0.00006
F28 0.04523 -0.00782 -0.00161
Mg1 -0.00111 0.00248 -0.00023
Mg2 0.00120 -0.00469 0.00392
Mg3 0.05763 0.00591 -0.00378
Mg4 -0.00132 -0.00128 0.00170
Mg5 0.02279 -0.00284 -0.00892
Zn1 0.02069 0.00431 0.01277
Zn2 0.00028 0.00360 -0.00146
Zn3 0.00056 -0.00280 -0.00123
Zn4 0.00217 -0.00394 0.00198
Zn5 0.00113 -0.00315 -0.00178
Zn6 0.00062 0.00230 0.00636
Zn7 0.00106 -0.00081 -0.00387
Zn8 0.00372 -0.00333 0.00225
Sn1 0.01341 0.00084 -0.00512
Sn2 -0.00199 -0.00216 0.00123
Sn3 -0.00105 0.00373 -0.00006
Sn4 0.00039 0.00412 0.00057
Sn5 0.00086 0.00158 0.00048

F7 moved by -0.01500 0.00001 0.00001
O1 -0.00027 -0.00054 0.00086
O2 0.00017 0.00021 -0.00043
O3 -0.00045 -0.00272 0.00110
O4 -0.00196 0.00015 -0.00198
F1 0.00043 -0.00026 0.00034
F2 0.00092 -0.00130 -0.00004
F3 0.00254 0.00103 0.00007
F4 -0.00142 0.00100 -0.00045
F5 -0.00996 0.00726 0.00712
F6 -0.00921 0.00140 -0.01044
F7 0.18283 0.00068 -0.00235
F8 -0.00318 -0.01342 -0.00173
F9 -0.00119 0.00004 0.00003
F10 -0.00005 -0.00024 -0.00048
F11 0.00119 0.00435 -0.00165
F12 -0.00020 0.00017 0.00059
F13 -0.00618 -0.01039 -0.00382
F14 -0.00167 0.00007 0.00009
F15 -0.00278 -0.00485 0.00788
F16 0.00050 0.00147 -0.00236
F17 -0.00232 -0.00022 0.00046
F18 -0.00089 -0.00101 -0.00101
F19 0.00204 -0.00069 -0.00080
F20 0.00169 -0.00013 -0.00120
F21 -0.01000 0.00332 0.01210
F22 0.00101 0.00024 -0.00036
F23 0.00046 0.00830 -0.00192
F24 -0.00039 0.01066 -0.00551
F25 0.00062 -0.00066 -0.00431
F26 -0.00726 -0.00615 0.00657
F27 -0.00560 -0.00153 -0.00136
F28 -0.04201 0.00667 -0.00152
Mg1 0.00094 -0.00600 -0.00063
Mg2 -0.00208 0.00343 -0.00081
Mg3 -0.06527 -0.00374 0.00257
Mg4 0.00109 0.00350 0.00944
Mg5 -0.02315 0.00605 0.01121
Zn1 -0.01787 -0.00480 -0.01235
Zn2 0.00166 -0.00278 0.00446
Zn3 -0.00048 -0.00207 -0.00126
Zn4 -0.00436 0.00225 0.00145
Zn5 0.00341 -0.00542 -0.01109
Zn6 -0.00016 0.00357 0.00292
Zn7 -0.00040 0.00394 -0.00151
Zn8 0.00085 0.00205 -0.00070
Sn1 0.01207 0.00113 -0.00340
Sn2 0.00047 -0.00242 0.00139
Sn3 -0.00041 0.00344 0.00070
Sn4 0.00372 -0.00631 0.00299
Sn5 0.00253 0.00133 0.00111

F7 moved by 0.00137 0.01494 -0.00002
O1 -0.00177 0.00242 -0.00065
O2 -0.00011 0.00170 -0.00061
O3 0.00019 -0.00108 -0.00022
O4 -0.00041 0.00078 -0.00235
F1 -0.00015 0.00363 -0.00071
F2 0.00084 0.00035 -0.00110
F3 0.00074 0.00219 0.00078
F4 0.00005 0.00246 -0.00179
F5 -0.00562 0.00057 0.00399
F6 -0.00080 -0.00419 -0.00077
F7 -0.01750 -0.06298 -0.01568
F8 0.00674 0.01533 0.00242
F9 -0.00149 -0.00029 0.00061
F10 0.00076 0.00179 -0.00072
F11 -0.00480 0.00906 -0.00549
F12 0.00155 -0.00071 0.00096
F13 0.00815 0.00641 0.00256
F14 -0.00148 -0.00010 -0.00129
F15 0.00313 -0.00024 -0.00775
F16 0.00100 0.00370 -0.00050
F17 -0.00064 0.00161 0.00111
F18 -0.00131 -0.00063 -0.00178
F19 -0.00089 -0.00001 0.00598
F20 -0.00294 0.00044 0.00528
F21 -0.01029 0.00345 0.01367
F22 -0.00034 -0.00006 -0.00034
F23 -0.00800 0.01761 -0.00064
F24 -0.00196 -0.00020 -0.00317
F25 0.00076 -0.00015 -0.00379
F26 0.00338 -0.00118 -0.00786
F27 -0.00343 -0.00208 0.00043
F28 0.00107 -0.00696 -0.00372
Mg1 0.00166 -0.00596 -0.00107
Mg2 -0.00375 -0.00696 0.00642
Mg3 0.01114 0.01405 0.00027
Mg4 -0.00159 0.00198 0.00189
Mg5 -0.00235 0.01605 0.00606
Zn1 0.00542 0.01115 0.00555
Zn2 0.00244 0.00097 0.00440
Zn3 0.00031 -0.00337 -0.00110
Zn4 -0.00243 -0.00855 0.00211
Zn5 0.00267 -0.00106 -0.00769
Zn6 0.00037 0.00220 0.00645
Zn7 0.00049 -0.00430 -0.00423
Zn8 0.00206 -0.00213 0.00306
Sn1 0.01302 0.00062 -0.00883
Sn2 -0.00050 -0.00567 0.00128
Sn3 -0.00077 0.00229 0.00008
Sn4 0.00566 -0.00476 0.00656
Sn5 0.00166 0.00088 0.00191

F7 moved by -0.00137 -0.01494 0.00002
O1 -0.00203 -0.00281 0.00217
O2 0.00174 -0.00197 0.00062
O3 0.00018 -0.00353 0.00290
O4 -0.00138 -0.00095 -0.00110
F1 0.00020 -0.00305 0.00021
F2 0.00051 -0.00185 0.00071
F3 0.00163 -0.00096 -0.00099
F4 -0.00011 -0.00090 0.00068
F5 0.00483 -0.00052 -0.00282
F6 -0.00065 0.00301 -0.00084
F7 0.01721 0.06103 0.01439
F8 -0.00736 -0.01440 -0.00376
F9 -0.00127 0.00025 -0.00035
F10 0.00012 -0.00221 -0.00045
F11 0.00323 -0.00827 0.00533
F12 0.00201 0.00009 -0.00170
F13 -0.00776 -0.00784 -0.00435
F14 -0.00163 0.00056 -0.00051
F15 -0.00383 -0.00059 0.00627
F16 0.00008 0.00103 -0.00278
F17 -0.00169 -0.00283 0.00015
F18 -0.00083 -0.00122 -0.00026
F19 0.00006 -0.00084 -0.00547
F20 -0.00024 -0.00016 -0.00432
F21 -0.01024 0.00323 0.01127
F22 0.00020 0.00028 0.00049
F23 0.00659 -0.01655 -0.00537
F24 0.00329 0.00297 0.00435
F25 0.00079 -0.00095 -0.00414
F26 -0.00525 -0.00028 0.00323
F27 -0.00380 -0.00065 -0.00185
F28 0.00054 0.00616 0.00054
Mg1 -0.00179 0.00249 0.00018
Mg2 0.00279 0.00565 -0.00324
Mg3 -0.01028 -0.01083 -0.00191
Mg4 0.00140 0.00017 0.00921
Mg5 0.00096 -0.01206 -0.00241
Zn1 -0.00342 -0.01226 -0.00652
Zn2 -0.00047 -0.00005 -0.00141
Zn3 -0.00023 -0.00150 -0.00138
Zn4 0.00032 0.00689 0.00131
Zn5 0.00188 -0.00750 -0.00510
Zn6 0.00010 0.00367 0.00282
Zn7 0.00017 0.00739 -0.00117
Zn8 0.00253 0.00081 -0.00151
Sn1 0.01244 0.00134 0.00031
Sn2 -0.00103 0.00110 0.00135
Sn3 -0.00068 0.00489 0.00053
Sn4 -0.00165 0.00255 -0.00305
Sn5 0.00173 0.00203 -0.00030

F7 moved by 0.00006 0.00492 0.01417
O1 -0.00217 -0.00038 -0.00105
O2 0.00131 -0.00032 0.00136
O3 -0.00083 -0.00240 0.00158
O4 -0.00146 -0.00102 0.00081
F1 -0.00026 0.00193 -0.00178
F2 0.00072 -0.00184 0.00030
F3 0.00051 0.00185 0.00032
F4 0.00022 0.00064 -0.00220
F5 -0.00679 0.00399 0.00101
F6 0.00650 -0.00376 0.00408
F7 -0.00208 -0.03565 -0.09119
F8 0.00509 0.01611 -0.00429
F9 -0.00142 0.00031 0.00114
F10 0.00080 0.00024 -0.00139
F11 -0.00052 -0.00198 -0.00293
F12 0.00085 0.00132 0.00191
F13 0.00603 0.00576 -0.00181
F14 -0.00181 -0.00089 0.00079
F15 -0.00617 -0.00792 0.00669
F16 0.00097 0.00383 -0.00088
F17 -0.00044 0.00039 0.00125
F18 -0.00094 -0.00161 -0.00005
F19 -0.00082 0.00479 0.01388
F20 -0.00440 0.00429 0.01311
F21 -0.01007 0.00427 0.01574
F22 0.00033 -0.00017 0.00180
F23 -0.00617 0.01449 -0.00570
F24 0.00674 -0.01472 0.00731
F25 0.00091 -0.00024 -0.00281
F26 -0.00598 -0.00583 0.00064
F27 -0.00348 -0.00084 0.00146
F28 0.00266 -0.00474 -0.01249
Mg1 -0.00024 -0.00450 0.00281
Mg2 0.00034 0.00257 0.00765
Mg3 -0.00470 0.00637 0.01387
Mg4 -0.00310 -0.00219 0.00123
Mg5 -0.00594 0.00866 0.02214
Zn1 0.01374 0.01047 0.02884
Zn2 0.00045 0.00482 -0.00028
Zn3 -0.00013 -0.00242 -0.00306
Zn4 -0.00173 -0.00584 0.00437
Zn5 0.00471 -0.00389 -0.01106
Zn6 0.00046 0.00457 0.00062
Zn7 0.00049 -0.00230 -0.00397
Zn8 0.00265 0.00231 -0.00032
Sn1 0.01303 -0.00247 -0.01643
Sn2 -0.00085 -0.00394 0.00123
Sn3 -0.00080 0.00270 -0.00235
Sn4 0.00229 0.00187 0.00910
Sn5 0.00141 0.00337 -0.00105

F7 moved by -0.00006 -0.00492 -0.01417
O1 -0.00164 -0.00001 0.00255
O2 0.00033 0.00004 -0.00132
O3 0.00119 -0.00220 0.00108
O4 -0.00034 0.00085 -0.00427
F1 0.00031 -0.00135 0.00129
F2 0.00062 0.00034 -0.00067
F3 0.00187 -0.00062 -0.00055
F4 -0.00026 0.00092 0.00111
F5 0.00597 -0.00389 0.00007
F6 -0.00811 0.00265 -0.00575
F7 -0.00233 0.03415 0.08936
F8 -0.00586 -0.01527 0.00270
F9 -0.00134 -0.00037 -0.00088
F10 0.00009 -0.00067 0.00023
F11 -0.00090 0.00242 0.00299
F12 0.00274 -0.00198 -0.00265
F13 -0.00547 -0.00705 0.00017
F14 -0.00131 0.00133 -0.00259
F15 0.00553 0.00725 -0.00815
F16 0.00010 0.00089 -0.00237
F17 -0.00190 -0.00163 0.00000
F18 -0.00120 -0.00025 -0.00199
F19 -0.00002 -0.00580 -0.01365
F20 0.00112 -0.00392 -0.01191
F21 -0.01048 0.00241 0.00919
F22 -0.00048 0.00040 -0.00165
F23 0.00456 -0.01305 -0.00009
F24 -0.00535 0.01715 -0.00609
F25 0.00064 -0.00085 -0.00514
F26 0.00409 0.00427 -0.00533
F27 -0.00376 -0.00189 -0.00292
F28 -0.00106 0.00390 0.00925
Mg1 0.00008 0.00106 -0.00366
Mg2 -0.00122 -0.00382 -0.00455
Mg3 0.00574 -0.00332 -0.01556
Mg4 0.00295 0.00439 0.00984
Mg5 0.00643 -0.00570 -0.02034
Zn1 -0.00956 -0.01064 -0.02744
Zn2 0.00150 -0.00395 0.00323
Zn3 0.00022 -0.00243 0.00056
Zn4 -0.00039 0.00412 -0.00096
Zn5 -0.00010 -0.00464 -0.00171
Zn6 0.00000 0.00128 0.00866
Zn7 0.00017 0.00540 -0.00141
Zn8 0.00195 -0.00363 0.00190
Sn1 0.01240 0.00445 0.00793
Sn2 -0.00068 -0.00062 0.00136
Sn3 -0.00065 0.00446 0.00299
Sn4 0.00176 -0.00408 -0.00551
Sn5 0.00197 -0.00045 0.00265

F8 moved by 0.01500 -0.00001 -0.00001
O1 -0.00271 -0.00076 0.00069
O2 0.00152 -0.00049 0.00004
O3 0.00046 -0.00223 0.00140
O4 -0.00094 -0.00041 -0.00210
F1 -0.00259 -0.00205 0.00117
F2 0.00022 -0.00079 -0.00001
F3 0.01320 -0.00808 -0.00657
F4 0.00715 0.00542 -0.00962
F5 0.00734 -0.00201 0.00153
F6 0.00004 -0.00034 -0.00103
F7 0.00285 0.00589 0.00267
F8 -0.05011 -0.00647 -0.00309
F9 -0.00142 0.00017 -0.00001
F10 0.00138 -0.00039 -0.00029
F11 0.00850 -0.00049 0.00908
F12 0.00170 -0.00024 -0.00060
F13 0.00081 -0.00056 -0.00086
F14 -0.00133 0.00022 -0.00085
F15 -0.00157 -0.00052 -0.00110
F16 0.00083 0.00240 -0.00159
F17 0.00585 0.01034 0.00510
F18 -0.00105 -0.00097 -0.00103
F19 -0.00039 -0.00034 0.00048
F20 0.00119 0.00133 -0.00412
F21 -0.01011 0.00323 0.01233
F22 -0.00006 0.00022 0.00041
F23 -0.00139 0.00095 -0.00304
F24 -0.00015 0.00143 0.00070
F25 0.00040 -0.00066 -0.00368
F26 -0.00033 -0.00107 -0.00231
F27 -0.00283 -0.00308 0.00332
F28 0.00093 -0.00449 -0.00300
Mg1 -0.01261 -0.00282 -0.00051
Mg2 0.00922 -0.00261 0.00795
Mg3 -0.00380 0.00243 0.00009
Mg4 -0.00040 0.00099 0.00553
Mg5 0.00145 0.00181 0.00177
Zn1 0.00667 0.00839 -0.00448
Zn2 -0.00165 0.00066 0.00077
Zn3 -0.00008 -0.00240 -0.00138
Zn4 -0.00132 -0.00027 0.00154
Zn5 -0.00086 -0.00387 -0.00756
Zn6 0.00045 0.00294 0.00466
Zn7 0.00855 -0.00076 -0.00413
Zn8 0.00207 -0.00031 0.00089
Sn1 0.01374 0.00107 -0.00335
Sn2 -0.00158 -0.00405 0.00208
Sn3 -0.00228 0.00389 -0.00032
Sn4 0.00329 -0.00175 0.00171
Sn5 0.00172 0.00157 0.00071

F8 moved by -0.01500 0.00001 0.00001
O1 -0.00109 0.00036 0.00080
O2 0.00011 0.00024 -0.00003
O3 -0.00010 -0.00238 0.00128
O4 -0.00086 0.00025 -0.00136
F1 0.00267 0.00252 -0.00160
F2 0.00112 -0.00071 -0.00036
F3 -0.01101 0.00960 0.00657
F4 -0.00711 -0.00375 0.00832
F5 -0.00787 0.00199 -0.00033
F6 -0.00153 -0.00084 -0.00066
F7 -0.00262 -0.00776 -0.00415
F8 0.04886 0.00635 0.00153
F9 -0.00134 -0.00021 0.00028
F10 -0.00048 -0.00002 -0.00088
F11 -0.01010 0.00104 -0.00932
F12 0.00186 -0.00040 -0.00014
F13 -0.00019 -0.00075 -0.00084
F14 -0.00178 0.00024 -0.00094
F15 0.00084 -0.00025 -0.00029
F16 0.00025 0.00233 -0.00167
F17 -0.00814 -0.01129 -0.00374
F18 -0.00108 -0.00089 -0.00100
F19 -0.00044 -0.00054 0.00004
F20 -0.00434 -0.00106 0.00511
F21 -0.01042 0.00344 0.01261
F22 -0.00007 0.00000 -0.00026
F23 -0.00028 0.00061 -0.00280
F24 0.00146 0.00122 0.00044
F25 0.00114 -0.00045 -0.00428
F26 -0.00150 -0.00045 -0.00233
F27 -0.00446 0.00034 -0.00475
F28 0.00084 0.00363 -0.00016
Mg1 0.01244 -0.00074 -0.00035
Mg2 -0.00999 0.00121 -0.00442
Mg3 0.00437 0.00064 -0.00170
Mg4 0.00021 0.00121 0.00557
Mg5 -0.00298 0.00212 0.00203
Zn1 -0.00454 -0.00870 0.00305
Zn2 0.00361 0.00022 0.00224
Zn3 0.00016 -0.00246 -0.00111
Zn4 -0.00084 -0.00140 0.00188
Zn5 0.00542 -0.00467 -0.00529
Zn6 0.00001 0.00292 0.00461
Zn7 -0.00783 0.00375 -0.00130
Zn8 0.00251 -0.00099 0.00066
Sn1 0.01173 0.00089 -0.00517
Sn2 0.00006 -0.00055 0.00053
Sn3 0.00084 0.00327 0.00093
Sn4 0.00077 -0.00044 0.00185
Sn5 0.00167 0.00135 0.00089

F8 moved by 0.00137 0.01494 -0.00002
O1 -0.00068 0.00517 0.00202
O2 0.00095 -0.00008 -0.00137
O3 -0.00014 -0.00102 0.00180
O4 -0.00130 0.00135 -0.00023
F1 -0.00375 0.02231 -0.01534
F2 0.00056 -0.00133 -0.00192
F3 -0.01709 0.00157 0.00557
F4 0.00462 -0.00011 -0.00608
F5 -0.00161 -0.00421 0.00084
F6 -0.00068 -0.00217 0.00152
F7 0.01391 0.01320 0.01118
F8 -0.01088 -0.15139 0.04371
F9 -0.00149 0.00078 -0.00068
F10 -0.00095 0.00111 -0.00240
F11 -0.00133 -0.00385 -0.00087
F12 0.00138 0.00096 0.00033
F13 0.00000 0.00292 -0.00051
F14 -0.00137 0.00258 -0.00264
F15 -0.00048 -0.00261 0.00396
F16 0.00084 0.00377 -0.00253
F17 0.01866 0.01176 0.00632
F18 -0.00115 -0.00013 -0.00092
F19 -0.00001 0.00038 0.00086
F20 0.00597 -0.00057 -0.01034
F21 -0.00981 0.00227 0.01132
F22 0.00055 -0.00026 0.00110
F23 -0.00028 0.00479 -0.00378
F24 -0.00075 0.00551 0.00080
F25 0.00181 0.00063 0.00170
F26 -0.00101 0.00250 -0.00370
F27 -0.01270 -0.00076 -0.01348
F28 -0.00743 0.01277 0.00578
Mg1 -0.00154 0.00559 0.00287
Mg2 -0.00104 0.01747 -0.00888
Mg3 -0.00093 0.00031 -0.00163
Mg4 -0.00034 -0.00053 0.00480
Mg5 -0.00010 -0.00274 -0.00498
Zn1 0.00742 0.06844 -0.02648
Zn2 0.00040 0.00325 0.00115
Zn3 0.00027 -0.00383 0.00072
Zn4 0.00164 -0.00948 0.00226
Zn5 0.00347 -0.00542 -0.00450
Zn6 0.00056 0.00388 0.00185
Zn7 0.00030 0.01232 -0.00190
Zn8 0.00307 -0.00494 0.00058
Sn1 0.01274 0.00292 -0.00049
Sn2 -0.00175 -0.00446 0.00460
Sn3 -0.00187 0.00222 -0.00630
Sn4 0.00148 -0.01197 0.00257
Sn5 0.00180 -0.00081 0.00172

F8 moved by -0.00137 -0.01494 0.00002
O1 -0.00313 -0.00558 -0.00048
O2 0.00070 -0.00021 0.00142
O3 0.00049 -0.00359 0.00089
O4 -0.00050 -0.00152 -0.00320
F1 0.00369 -0.02118 0.01433
F2 0.00079 -0.00020 0.00156
F3 0.01922 -0.00045 -0.00574
F4 -0.00472 0.00156 0.00503
F5 0.00084 0.00435 0.00028
F6 -0.00082 0.00105 -0.00321
F7 -0.01407 -0.01529 -0.01295
F8 0.01097 0.15695 -0.04978
F9 -0.00127 -0.00083 0.00094
F10 0.00182 -0.00156 0.00122
F11 0.00003 0.00436 0.00100
F12 0.00218 -0.00161 -0.00108
F13 0.00061 -0.00423 -0.00120
F14 -0.00174 -0.00213 0.00085
F15 -0.00024 0.00189 -0.00533
F16 0.00022 0.00095 -0.00074
F17 -0.02047 -0.01277 -0.00493
F18 -0.00099 -0.00172 -0.00110
F19 -0.00082 -0.00125 -0.00035
F20 -0.00924 0.00090 0.01141
F21 -0.01071 0.00440 0.01362
F22 -0.00069 0.00049 -0.00094
F23 -0.00137 -0.00323 -0.00207
F24 0.00207 -0.00268 0.00032
F25 -0.00025 -0.00171 -0.00960
F26 -0.00083 -0.00400 -0.00093
F27 0.00557 -0.00192 0.01221
F28 0.00945 -0.01387 -0.00915
Mg1 0.00140 -0.00895 -0.00368
Mg2 0.00009 -0.01883 0.01181
Mg3 0.00152 0.00264 0.00000
Mg4 0.00015 0.00271 0.00630
Mg5 -0.00144 0.00663 0.00885
Zn1 -0.00624 -0.07691 0.02928
Zn2 0.00155 -0.00240 0.00176
Zn3 -0.00019 -0.00102 -0.00321
Zn4 -0.00373 0.00777 0.00116
Zn5 0.00109 -0.00317 -0.00828
Zn6 -0.00010 0.00198 0.00739
Zn7 0.00006 -0.00685 -0.00233
Zn8 0.00152 0.00363 0.00095
Sn1 0.01272 -0.00096 -0.00802
Sn2 0.00021 -0.00005 -0.00199
Sn3 0.00040 0.00495 0.00688
Sn4 0.00255 0.00977 0.00097
Sn5 0.00159 0.00373 -0.00014

F8 moved by 0.00006 0.00492 0.01417
O1 -0.00144 0.00173 -0.00061
O2 0.00155 -0.00133 0.00251
O3 -0.00054 -0.00026 0.00192
O4 -0.00163 0.00143 0.00217
F1 0.00075 -0.00593 -0.00488
F2 0.00080 -0.00271 0.00302
F3 -0.01628 0.00512 0.00102
F4 -0.00789 -0.00600 0.00531
F5 -0.00038 -0.00105 -0.00340
F6 -0.00084 0.00063 0.00038
F7 0.00557 0.00644 -0.00127
F8 -0.00462 -0.00758 -0.09925
F9 -0.00172 -0.00148 0.00103
F10 0.00041 -0.00070 -0.00237
F11 0.00889 -0.00177 0.00512
F12 0.00187 0.00035 0.00108
F13 0.00023 0.00068 -0.00110
F14 -0.00159 -0.00095 0.00005
F15 -0.00025 0.00283 0.00842
F16 0.00008 0.00218 -0.00126
F17 0.01215 0.00761 -0.00032
F18 -0.00094 -0.00068 0.00004
F19 -0.00072 0.00063 0.00293
F20 -0.00568 -0.00198 0.00459
F21 -0.01044 0.00321 0.01390
F22 0.00062 0.00099 0.00246
F23 -0.00123 0.00186 -0.00401
F24 0.00056 0.00204 -0.00018
F25 0.00219 0.00207 0.00167
F26 -0.00084 -0.00055 -0.00375
F27 0.00140 -0.00540 0.00457
F28 -0.00176 0.00559 -0.00278
Mg1 0.00036 0.00300 0.00987
Mg2 0.00349 -0.00350 0.04854
Mg3 -0.00018 0.00004 0.00170
Mg4 0.00023 0.00012 0.00353
Mg5 -0.00097 -0.00418 -0.00066
Zn1 0.00031 -0.00548 0.01266
Zn2 0.00047 -0.00022 -0.00440
Zn3 -0.00005 -0.00103 -0.00328
Zn4 -0.00122 -0.00109 0.00377
Zn5 0.00146 -0.00230 -0.00543
Zn6 0.00048 0.00247 -0.00178
Zn7 -0.00074 0.00773 0.01070
Zn8 0.00236 -0.00178 0.00046
Sn1 0.01355 0.00154 -0.01025
Sn2 0.00005 0.00119 0.00020
Sn3 -0.00167 0.00009 -0.00537
Sn4 0.00200 -0.00501 0.00398
Sn5 0.00169 0.00144 -0.00124

F8 moved by -0.00006 -0.00492 -0.01417
O1 -0.00236 -0.00215 0.00212
O2 0.00008 0.00108 -0.00249
O3 0.00090 -0.00434 0.00074
O4 -0.00014 -0.00159 -0.00563
F1 -0.00069 0.00641 0.00445
F2 0.00054 0.00124 -0.00343
F3 0.01839 -0.00386 -0.00128
F4 0.00794 0.00765 -0.00644
F5 -0.00038 0.00114 0.00455
F6 -0.00065 -0.00180 -0.00205
F7 -0.00539 -0.00827 -0.00007
F8 0.00453 0.00475 0.10238
F9 -0.00105 0.00143 -0.00077
F10 0.00049 0.00029 0.00121
F11 -0.01044 0.00234 -0.00512
F12 0.00169 -0.00100 -0.00182
F13 0.00038 -0.00197 -0.00060
F14 -0.00152 0.00141 -0.00185
F15 -0.00048 -0.00368 -0.01002
F16 0.00100 0.00255 -0.00200
F17 -0.01433 -0.00877 0.00150
F18 -0.00120 -0.00117 -0.00208
F19 -0.00012 -0.00151 -0.00241
F20 0.00250 0.00222 -0.00369
F21 -0.01009 0.00346 0.01103
F22 -0.00077 -0.00077 -0.00232
F23 -0.00043 -0.00029 -0.00183
F24 0.00075 0.00064 0.00132
F25 -0.00062 -0.00312 -0.00951
F26 -0.00100 -0.00095 -0.00090
F27 -0.00864 0.00259 -0.00603
F28 0.00355 -0.00644 -0.00029
Mg1 -0.00050 -0.00642 -0.01076
Mg2 -0.00490 0.00379 -0.05013
Mg3 0.00074 0.00296 -0.00336
Mg4 -0.00043 0.00207 0.00756
Mg5 -0.00055 0.00818 0.00442
Zn1 0.00163 0.00495 -0.01414
Zn2 0.00148 0.00109 0.00738
Zn3 0.00014 -0.00386 0.00080
Zn4 -0.00093 -0.00060 -0.00034
Zn5 0.00310 -0.00627 -0.00734
Zn6 -0.00002 0.00337 0.01108
Zn7 0.00123 -0.00319 -0.01553
Zn8 0.00223 0.00045 0.00111
Sn1 0.01193 0.00046 0.00175
Sn2 -0.00158 -0.00580 0.00241
Sn3 0.00019 0.00708 0.00600
Sn4 0.00204 0.00279 -0.00041
Sn5 0.00169 0.00145 0.00285

F9 moved by 0.01500 -0.00001 -0.00001
O1 -0.00216 0.00025 0.00059
O2 0.00314 0.00189 0.00031
O3 0.00340 -0.00382 -0.00079
O4 -0.00075 -0.00075 0.00016
F1 -0.00039 0.00046 -0.00102
F2 -0.00183 0.00505 -0.00265
F3 0.00109 0.00061 -0.00061
F4 -0.00022 0.00009 -0.00075
F5 -0.00028 -0.00026 0.00057
F6 -0.00063 -0.00085 -0.00057
F7 -0.00010 -0.00099 -0.00075
F8 -0.00047 0.00021 -0.00106
F9 -0.07206 -0.03048 0.01226
F10 0.00290 0.00012 0.00030
F11 -0.00056 0.00043 -0.00034
F12 0.00324 -0.00004 -0.00002
F13 0.00051 -0.00174 -0.00186
F14 0.01289 0.00331 0.00959
F15 -0.00048 0.00030 -0.00042
F16 0.01615 -0.00064 -0.01627
F17 -0.00116 -0.00053 0.00021
F18 -0.00229 0.00428 0.00207
F19 -0.00236 -0.00296 0.00165
F20 -0.00348 -0.00316 0.00076
F21 -0.00668 -0.00828 0.01570
F22 -0.00068 0.00202 0.00104
F23 -0.00153 0.00056 -0.00324
F24 0.00015 0.00162 0.00057
F25 0.00170 0.00158 -0.00503
F26 -0.00090 -0.00054 -0.00125
F27 -0.00229 -0.00158 -0.00066
F28 0.00106 -0.00043 -0.00157
Mg1 -0.00015 -0.00141 0.00010
Mg2 -0.00015 -0.00158 0.00302
Mg3 0.00015 0.00207 -0.00104
Mg4 -0.00189 0.00544 0.00693
Mg5 -0.00039 0.00178 0.00121
Zn1 0.00126 -0.00026 -0.00019
Zn2 0.00062 -0.00092 0.00090
Zn3 0.03167 0.02504 -0.00938
Zn4 -0.00026 -0.00110 0.00460
Zn5 0.00057 -0.00101 -0.01037
Zn6 0.00083 -0.00102 0.00341
Zn7 0.00036 0.00106 -0.00111
Zn8 0.00135 -0.00286 -0.00119
Sn1 0.02702 0.01359 -0.00763
Sn2 -0.00653 -0.00233 0.00419
Sn3 -0.00119 0.00327 0.00005
Sn4 0.00259 -0.00149 0.00241
Sn5 -0.00087 -0.00394 -0.00286

F9 moved by -0.01500 0.00001 0.00001
O1 -0.00164 -0.00066 0.00092
O2 -0.00150 -0.00218 -0.00032
O3 -0.00300 -0.00086 0.00343
O4 -0.00106 0.00051 -0.00360
F1 0.00044 0.00011 0.00054
F2 0.00316 -0.00656 0.00226
F3 0.00130 0.00061 0.00041
F4 0.00016 0.00144 -0.00034
F5 -0.00045 0.00034 0.00059
F6 -0.00085 -0.00031 -0.00112
F7 0.00028 -0.00080 -0.00073
F8 -0.00039 0.00042 -0.00042
F9 0.07176 0.03382 -0.01295
F10 -0.00197 -0.00056 -0.00141
F11 -0.00088 0.00009 0.00034
F12 0.00032 -0.00055 -0.00072
F13 0.00010 0.00046 0.00016
F14 -0.01629 -0.00294 -0.01160
F15 -0.00026 -0.00108 -0.00101
F16 -0.01536 0.00543 0.01337
F17 -0.00120 -0.00071 0.00106
F18 0.00015 -0.00615 -0.00411
F19 0.00155 0.00206 -0.00117
F20 0.00033 0.00346 0.00022
F21 -0.01404 0.01520 0.00918
F22 0.00057 -0.00182 -0.00091
F23 -0.00014 0.00102 -0.00262
F24 0.00116 0.00107 0.00056
F25 -0.00018 -0.00274 -0.00288
F26 -0.00093 -0.00096 -0.00341
F27 -0.00494 -0.00110 -0.00077
F28 0.00075 -0.00041 -0.00161
Mg1 0.00000 -0.00205 -0.00099
Mg2 -0.00077 0.00030 0.00011
Mg3 0.00042 0.00094 -0.00059
Mg4 0.00166 -0.00328 0.00417
Mg5 -0.00111 0.00214 0.00262
Zn1 0.00065 -0.00074 -0.00097
Zn2 0.00132 0.00181 0.00210
Zn3 -0.03335 -0.03272 0.00756
Zn4 -0.00190 -0.00061 -0.00119
Zn5 0.00396 -0.00760 -0.00241
Zn6 -0.00035 0.00694 0.00588
Zn7 0.00030 0.00209 -0.00431
Zn8 0.00322 0.00157 0.00274
Sn1 -0.00157 -0.01228 -0.00070
Sn2 0.00501 -0.00219 -0.00154
Sn3 -0.00025 0.00394 0.00057
Sn4 0.00146 -0.00070 0.00115
Sn5 0.00428 0.00685 0.00440

F9 moved by 0.00137 0.01494 -0.00002
O1 -0.00260 0.00138 0.00079
O2 0.00128 0.00237 -0.00158
O3 -0.00204 0.00883 0.00470
O4 -0.00115 0.00868 -0.00084
F1 -0.00005 0.00088 -0.00254
F2 -0.00439 0.01508 -0.00739
F3 0.00070 0.00171 -0.00248
F4 -0.00027 0.00253 -0.00215
F5 -0.00055 0.00005 -0.00071
F6 -0.00127 0.00087 0.00009
F7 0.00002 -0.00117 -0.00028
F8 -0.00024 0.00109 -0.00259
F9 -0.03864 -0.16849 0.03922
F10 -0.00084 0.00089 -0.00335
F11 -0.00056 0.00153 -0.00110
F12 0.00424 -0.00240 0.00319
F13 0.00026 -0.00304 -0.00070
F14 0.00822 -0.00460 0.01054
F15 0.00004 0.00322 -0.00015
F16 0.00718 -0.00724 -0.00890
F17 -0.00094 0.00031 -0.00164
F18 -0.00146 0.01014 0.00540
F19 -0.00317 0.00263 0.00808
F20 -0.00484 -0.00564 -0.00482
F21 -0.02102 0.00413 0.01186
F22 -0.00245 0.00687 0.00282
F23 -0.00041 -0.00130 -0.00172
F24 0.00103 -0.00108 0.00213
F25 0.00462 0.00871 -0.00799
F26 -0.00099 -0.00249 -0.00088
F27 -0.00091 -0.00517 -0.00250
F28 0.00104 -0.00114 -0.00113
Mg1 0.00019 -0.00328 0.00274
Mg2 -0.00051 -0.00468 0.00615
Mg3 0.00054 0.00281 -0.00163
Mg4 0.00233 0.00626 0.00029
Mg5 -0.00255 0.00167 -0.00313
Zn1 -0.00004 0.00294 0.00189
Zn2 0.00205 -0.00509 0.00075
Zn3 0.02567 0.02599 -0.01026
Zn4 -0.00014 0.00121 0.00412
Zn5 0.00357 0.00434 -0.00713
Zn6 -0.00094 -0.01149 0.00133
Zn7 0.00036 -0.00175 0.00327
Zn8 0.00138 -0.00182 -0.00404
Sn1 0.02838 0.11925 -0.03589
Sn2 -0.00098 -0.00221 0.00442
Sn3 -0.00222 -0.00619 0.00129
Sn4 0.00119 -0.00111 0.00037
Sn5 0.00180 -0.00491 0.00205

F9 moved by -0.00137 -0.01494 0.00002
O1 -0.00120 -0.00176 0.00069
O2 0.00042 -0.00254 0.00160
O3 0.00239 -0.01342 -0.00204
O4 -0.00062 -0.00876 -0.00261
F1 0.00010 -0.00028 0.00204
F2 0.00583 -0.01689 0.00721
F3 0.00167 -0.00048 0.00224
F4 0.00023 -0.00092 0.00104
F5 -0.00018 0.00003 0.00185
F6 -0.00023 -0.00204 -0.00177
F7 0.00016 -0.00062 -0.00119
F8 -0.00061 -0.00047 0.00109
F9 0.03867 0.16196 -0.03640
F10 0.00169 -0.00129 0.00213
F11 -0.00089 -0.00100 0.00111
F12 -0.00067 0.00174 -0.00393
F13 0.00035 0.00172 -0.00102
F14 -0.01133 0.00517 -0.01238
F15 -0.00076 -0.00401 -0.00125
F16 -0.00596 0.01205 0.00555
F17 -0.00141 -0.00154 0.00287
F18 -0.00068 -0.01218 -0.00760
F19 0.00228 -0.00337 -0.00745
F20 0.00165 0.00586 0.00580
F21 0.00036 0.00252 0.01309
F22 0.00226 -0.00660 -0.00264
F23 -0.00126 0.00287 -0.00415
F24 0.00029 0.00376 -0.00098
F25 -0.00303 -0.00975 0.00000
F26 -0.00085 0.00098 -0.00376
F27 -0.00632 0.00243 0.00111
F28 0.00077 0.00029 -0.00204
Mg1 -0.00033 -0.00021 -0.00359
Mg2 -0.00042 0.00338 -0.00307
Mg3 0.00004 0.00022 -0.00001
Mg4 -0.00254 -0.00397 0.01081
Mg5 0.00101 0.00231 0.00692
Zn1 0.00193 -0.00391 -0.00306
Zn2 -0.00007 0.00592 0.00222
Zn3 -0.02933 -0.03423 0.00880
Zn4 -0.00198 -0.00290 -0.00064
Zn5 0.00096 -0.01287 -0.00572
Zn6 0.00136 0.01729 0.00793
Zn7 0.00030 0.00485 -0.00859
Zn8 0.00323 0.00049 0.00563
Sn1 -0.00202 -0.10726 0.02384
Sn2 -0.00054 -0.00246 -0.00178
Sn3 0.00076 0.01331 -0.00065
Sn4 0.00285 -0.00110 0.00322
Sn5 0.00159 0.00776 -0.00047

F9 moved by 0.00006 0.00492 0.01417
O1 -0.00208 0.00022 0.00213
O2 -0.00048 -0.00203 -0.00519
O3 -0.00049 0.00009 0.00343
O4 -0.00139 0.00228 -0.00311
F1 -0.00007 -0.00026 0.00061
F2 0.00053 -0.00187 -0.00161
F3 0.00113 0.00041 0.00033
F4 0.00002 -0.00093 -0.00019
F5 -0.00023 -0.00026 0.00145
F6 -0.00097 0.00029 -0.00079
F7 0.00017 -0.00053 0.00026
F8 -0.00050 -0.00018 -0.00018
F9 -0.00041 -0.01871 -0.02319
F10 0.00191 -0.00093 0.00182
F11 -0.00069 0.00009 -0.00005
F12 0.00222 0.00100 -0.00086
F13 0.00011 0.00010 0.00029
F14 0.00503 0.00103 0.00160
F15 -0.00022 0.00006 -0.00104
F16 -0.00917 0.00129 0.00315
F17 -0.00119 -0.00059 0.00114
F18 -0.00111 0.00270 -0.00007
F19 -0.00035 0.00720 0.00005
F20 -0.00184 -0.00513 0.00319
F21 -0.01097 0.00302 0.00934
F22 0.00013 0.00033 -0.00048
F23 0.00011 0.00063 -0.00097
F24 -0.00026 0.00249 0.00186
F25 0.00102 0.00021 -0.00367
F26 -0.00079 -0.00054 -0.00111
F27 -0.00326 -0.00257 -0.00074
F28 0.00087 -0.00018 -0.00080
Mg1 -0.00013 -0.00071 -0.00160
Mg2 -0.00018 0.00003 0.00139
Mg3 0.00033 0.00098 -0.00237
Mg4 0.00193 -0.00138 0.00602
Mg5 -0.00174 0.00009 -0.00001
Zn1 0.00169 -0.00010 -0.00317
Zn2 0.00112 0.00031 0.00271
Zn3 0.00489 0.00363 0.00362
Zn4 -0.00135 -0.00089 -0.00159
Zn5 0.00040 -0.00228 -0.00793
Zn6 0.00004 0.00198 0.00618
Zn7 0.00032 0.00158 -0.00347
Zn8 0.00208 -0.00194 -0.00151
Sn1 0.01304 0.00662 0.00922
Sn2 -0.00154 0.00241 0.00346
Sn3 -0.00079 0.00252 0.00020
Sn4 0.00169 -0.00196 -0.00137
Sn5 0.00136 0.00048 0.00360

F9 moved by -0.00006 -0.00492 -0.01417
O1 -0.00173 -0.00063 -0.00061
O2 0.00213 0.00173 0.00521
O3 0.00085 -0.00473 -0.00075
O4 -0.00042 -0.00248 -0.00036
F1 0.00011 0.00083 -0.00110
F2 0.00079 0.00041 0.00120
F3 0.00125 0.00081 -0.00054
F4 -0.00007 0.00248 -0.00091
F5 -0.00050 0.00036 -0.00030
F6 -0.00053 -0.00144 -0.00091
F7 0.00001 -0.00125 -0.00174
F8 -0.00035 0.00081 -0.00130
F9 -0.00249 0.01895 0.02316
F10 -0.00100 0.00050 -0.00295
F11 -0.00074 0.00043 0.00005
F12 0.00137 -0.00161 0.00011
F13 0.00050 -0.00139 -0.00200
F14 -0.00821 -0.00059 -0.00335
F15 -0.00050 -0.00083 -0.00039
F16 0.01005 0.00339 -0.00639
F17 -0.00116 -0.00065 0.00013
F18 -0.00104 -0.00461 -0.00196
F19 -0.00054 -0.00783 0.00053
F20 -0.00140 0.00555 -0.00236
F21 -0.00950 0.00362 0.01559
F22 -0.00025 -0.00013 0.00060
F23 -0.00175 0.00094 -0.00485
F24 0.00159 0.00017 -0.00074
F25 0.00051 -0.00136 -0.00423
F26 -0.00105 -0.00097 -0.00353
F27 -0.00394 -0.00012 -0.00067
F28 0.00094 -0.00067 -0.00237
Mg1 -0.00001 -0.00277 0.00071
Mg2 -0.00074 -0.00132 0.00175
Mg3 0.00025 0.00203 0.00074
Mg4 -0.00210 0.00357 0.00512
Mg5 0.00019 0.00382 0.00382
Zn1 0.00018 -0.00091 0.00205
Zn2 0.00084 0.00058 0.00030
Zn3 -0.00436 -0.00805 -0.00613
Zn4 -0.00077 -0.00079 0.00499
Zn5 0.00418 -0.00630 -0.00490
Zn6 0.00043 0.00392 0.00312
Zn7 0.00034 0.00156 -0.00195
Zn8 0.00252 0.00066 0.00306
Sn1 0.01237 -0.00562 -0.01747
Sn2 -0.00002 -0.00695 -0.00085
Sn3 -0.00065 0.00469 0.00042
Sn4 0.00234 -0.00020 0.00491
Sn5 0.00202 0.00247 -0.00198

F10 moved by 0.01500 -0.00001 -0.00001
O1 0.00856 0.00379 0.01027
O2 -0.00449 0.00304 -0.00043
O3 -0.00311 0.00099 0.00422
O4 -0.00091 0.00239 -0.00172
F1 0.02631 -0.01155 -0.00105
F2 0.00269 0.00075 -0.00124
F3 0.00128 -0.00342 0.00737
F4 0.00817 0.00883 0.00296
F5 -0.00081 0.00024 0.00074
F6 -0.00129 0.00060 -0.00198
F7 0.00059 -0.00062 -0.00046
F8 0.00050 -0.00117 -0.00027
F9 0.00105 -0.00150 0.00217
F10 -0.10768 -0.03110 -0.02358
F11 -0.00213 -0.00637 -0.00337
F12 0.00110 -0.00307 -0.00125
F13 -0.00258 0.00954 -0.00330
F14 -0.00250 -0.00067 -0.00025
F15 0.00027 -0.00006 -0.00139
F16 -0.00382 0.00691 -0.01677
F17 0.00677 0.00156 -0.00737
F18 -0.00025 -0.00040 0.00044
F19 0.00034 -0.00023 -0.00082
F20 -0.00155 -0.00004 0.00128
F21 -0.01009 0.00346 0.01187
F22 -0.00019 0.00053 0.00005
F23 0.00138 0.00186 -0.00339
F24 0.00252 0.00074 0.00109
F25 0.00164 -0.00078 -0.00261
F26 -0.00137 -0.00013 -0.00110
F27 -0.00349 -0.00156 -0.00009
F28 0.00052 -0.00026 -0.00132
Mg1 0.01134 0.00881 -0.00254
Mg2 -0.00512 0.00415 0.00534
Mg3 0.00088 -0.00108 -0.00184
Mg4 0.00167 -0.00056 0.00899
Mg5 -0.00177 0.00157 0.00357
Zn1 0.00063 0.00028 -0.00201
Zn2 0.00296 -0.00165 0.00321
Zn3 -0.00091 -0.00105 0.00102
Zn4 0.02295 0.01621 0.00504
Zn5 0.00261 -0.00393 -0.00776
Zn6 -0.00024 0.00220 0.00435
Zn7 -0.00512 0.00447 -0.00833
Zn8 0.00475 -0.00222 -0.00375
Sn1 0.01183 0.00307 -0.00513
Sn2 0.03553 -0.00876 0.03412
Sn3 -0.00016 0.00221 -0.00079
Sn4 -0.00297 -0.00468 -0.00230
Sn5 0.00365 -0.00129 0.00008

F10 moved by -0.01500 0.00001 0.00001
O1 -0.01224 -0.00415 -0.00864
O2 0.00621 -0.00339 0.00052
O3 0.00349 -0.00562 -0.00156
O4 -0.00088 -0.00257 -0.00174
F1 -0.02536 0.01180 0.00052
F2 -0.00135 -0.00226 0.00085
F3 0.00101 0.00463 -0.00761
F4 -0.00831 -0.00755 -0.00417
F5 0.00009 -0.00013 0.00039
F6 -0.00020 -0.00175 0.00029
F7 -0.00041 -0.00117 -0.00102
F8 -0.00136 0.00178 -0.00121
F9 -0.00383 0.00147 -0.00192
F10 0.10646 0.02833 0.02414
F11 0.00061 0.00697 0.00343
F12 0.00246 0.00244 0.00051
F13 0.00315 -0.01077 0.00158
F14 -0.00061 0.00112 -0.00154
F15 -0.00101 -0.00072 -0.00003
F16 0.00483 -0.00220 0.01349
F17 -0.00916 -0.00289 0.00883
F18 -0.00189 -0.00145 -0.00247
F19 -0.00118 -0.00065 0.00135
F20 -0.00164 0.00034 -0.00032
F21 -0.01044 0.00322 0.01307
F22 0.00005 -0.00031 0.00010
F23 -0.00306 -0.00033 -0.00244
F24 -0.00121 0.00195 0.00005
F25 -0.00009 -0.00032 -0.00533
F26 -0.00047 -0.00138 -0.00354
F27 -0.00373 -0.00115 -0.00132
F28 0.00129 -0.00059 -0.00186
Mg1 -0.01140 -0.01240 0.00171
Mg2 0.00425 -0.00539 -0.00220
Mg3 -0.00031 0.00408 0.00021
Mg4 -0.00187 0.00275 0.00210
Mg5 0.00025 0.00237 0.00023
Zn1 0.00126 -0.00128 0.00087
Zn2 -0.00103 0.00252 -0.00025
Zn3 0.00101 -0.00382 -0.00352
Zn4 -0.02245 -0.01533 -0.00152
Zn5 0.00194 -0.00464 -0.00503
Zn6 0.00070 0.00367 0.00492
Zn7 0.00580 -0.00131 0.00289
Zn8 -0.00014 0.00092 0.00530
Sn1 0.01364 -0.00112 -0.00338
Sn2 -0.03829 0.00456 -0.03368
Sn3 -0.00130 0.00497 0.00144
Sn4 0.00694 0.00254 0.00593
Sn5 -0.00029 0.00425 0.00155

F10 moved by 0.00137 0.01494 -0.00002
O1 0.00170 -0.00210 0.00621
O2 0.00423 -0.00375 0.00497
O3 0.00081 -0.00455 0.00316
O4 -0.00057 -0.00150 -0.00077
F1 0.00215 -0.00964 0.00036
F2 0.00020 -0.00282 0.00099
F3 -0.00422 0.00160 -0.00962
F4 0.01384 0.00980 0.00845
F5 0.00001 0.00382 -0.00146
F6 -0.00055 0.00321 -0.00135
F7 0.00017 0.00112 -0.00092
F8 -0.00053 0.00154 -0.00168
F9 -0.00081 0.00089 -0.00079
F10 -0.03964 -0.10989 0.03179
F11 -0.00726 0.01611 0.00723
F12 0.00121 -0.00028 -0.00083
F13 -0.00165 0.01474 -0.00367
F14 -0.00170 0.00011 -0.00076
F15 -0.00049 0.00122 0.00028
F16 -0.00025 0.00578 -0.01768
F17 0.00704 -0.00235 -0.00778
F18 -0.00087 -0.00134 0.00011
F19 0.00032 0.00052 -0.00067
F20 -0.00184 0.00076 -0.00009
F21 -0.01016 0.00403 0.01148
F22 -0.00044 0.00024 0.00068
F23 0.00050 0.00089 -0.00369
F24 -0.00057 0.00449 0.00162
F25 0.00107 -0.00124 -0.00459
F26 -0.00097 0.00086 -0.00159
F27 -0.00336 -0.00078 -0.00105
F28 0.00056 0.00162 -0.00170
Mg1 0.00557 0.02633 -0.00733
Mg2 0.00073 0.00064 0.00051
Mg3 0.00007 -0.00518 -0.00173
Mg4 0.00082 -0.00269 0.00891
Mg5 -0.00092 -0.00083 0.00266
Zn1 0.00104 -0.00402 0.00034
Zn2 0.00016 -0.00223 -0.00485
Zn3 0.00005 0.00055 -0.00069
Zn4 0.02458 0.02568 0.00365
Zn5 0.00235 -0.00618 -0.00508
Zn6 0.00015 0.00364 0.00349
Zn7 0.00082 0.00702 -0.00252
Zn8 0.00335 -0.00104 -0.00171
Sn1 0.01227 -0.00034 -0.00251
Sn2 -0.00813 0.01524 -0.01350
Sn3 -0.00079 0.00592 0.00233
Sn4 -0.00054 0.00160 0.00315
Sn5 0.00043 0.00288 -0.00180

F10 moved by -0.00137 -0.01494 0.00002
O1 -0.00546 0.00169 -0.00466
O2 -0.00261 0.00356 -0.00496
O3 -0.00047 -0.00002 -0.00045
O4 -0.00122 0.00137 -0.00271
F1 -0.00220 0.01026 -0.00088
F2 0.00116 0.00138 -0.00138
F3 0.00664 -0.00034 0.00949
F4 -0.01431 -0.00859 -0.00976
F5 -0.00074 -0.00378 0.00265
F6 -0.00095 -0.00436 -0.00037
F7 0.00003 -0.00292 -0.00055
F8 -0.00032 -0.00090 0.00021
F9 -0.00193 -0.00096 0.00109
F10 0.03904 0.11266 -0.03486
F11 0.00606 -0.01609 -0.00744
F12 0.00234 -0.00042 0.00007
F13 0.00227 -0.01560 0.00188
F14 -0.00142 0.00033 -0.00102
F15 -0.00023 -0.00201 -0.00173
F16 0.00138 -0.00108 0.01412
F17 -0.00941 0.00117 0.00908
F18 -0.00125 -0.00050 -0.00214
F19 -0.00114 -0.00141 0.00118
F20 -0.00134 -0.00046 0.00107
F21 -0.01037 0.00264 0.01346
F22 0.00030 -0.00001 -0.00055
F23 -0.00216 0.00063 -0.00217
F24 0.00188 -0.00181 -0.00046
F25 0.00048 0.00015 -0.00333
F26 -0.00087 -0.00238 -0.00303
F27 -0.00386 -0.00194 -0.00034
F28 0.00123 -0.00248 -0.00147
Mg1 -0.00662 -0.03360 0.00838
Mg2 -0.00166 -0.00199 0.00263
Mg3 0.00050 0.00818 0.00007
Mg4 -0.00100 0.00491 0.00226
Mg5 -0.00062 0.00480 0.00117
Zn1 0.00084 0.00305 -0.00152
Zn2 0.00181 0.00309 0.00795
Zn3 0.00002 -0.00542 -0.00182
Zn4 -0.02438 -0.02608 -0.00009
Zn5 0.00221 -0.00237 -0.00777
Zn6 0.00030 0.00220 0.00580
Zn7 -0.00016 -0.00391 -0.00286
Zn8 0.00125 -0.00026 0.00323
Sn1 0.01319 0.00235 -0.00603
Sn2 0.00683 -0.02011 0.01642
Sn3 -0.00066 0.00123 -0.00172
Sn4 0.00456 -0.00377 0.00044
Sn5 0.00298 0.00000 0.00338

F10 moved by 0.00006 0.00492 0.01417
O1 0.00266 0.00130 0.00612
O2 0.00350 0.00221 0.00862
O3 -0.00208 0.00061 0.00699
O4 -0.00094 0.00331 0.00028
F1 0.00278 -0.00255 -0.00605
F2 0.00175 0.00148 0.00057
F3 0.00599 -0.00682 0.00986
F4 0.00639 0.00657 -0.00102
F5 -0.00045 -0.00057 0.00013
F6 -0.00082 0.00072 -0.00186
F7 0.00000 -0.00035 -0.00158
F8 -0.00021 -0.00098 -0.00226
F9 -0.00045 -0.00235 0.00308
F10 -0.03116 -0.00280 -0.08143
F11 -0.00375 0.00742 -0.00138
F12 0.00182 -0.00308 -0.00097
F13 -0.00052 0.00486 -0.00458
F14 -0.00203 -0.00070 0.00121
F15 -0.00030 0.00044 -0.00110
F16 -0.00339 -0.00657 0.00498
F17 -0.00921 -0.00430 0.00757
F18 -0.00020 -0.00012 0.00161
F19 -0.00049 -0.00075 -0.00014
F20 -0.00166 0.00030 0.00199
F21 -0.01024 0.00246 0.01351
F22 0.00003 0.00092 0.00121
F23 -0.00030 0.00022 -0.00718
F24 -0.00123 0.00586 0.00394
F25 0.00124 -0.00054 -0.00070
F26 -0.00086 0.00046 -0.00123
F27 -0.00332 -0.00137 0.00037
F28 0.00083 0.00107 -0.00276
Mg1 0.00239 0.00439 0.00884
Mg2 -0.00101 -0.00064 0.00523
Mg3 -0.00004 -0.00077 0.00025
Mg4 0.00065 0.00357 0.00800
Mg5 -0.00111 0.00161 0.00469
Zn1 0.00101 -0.00158 -0.00095
Zn2 0.00078 -0.00354 0.00059
Zn3 0.00114 -0.00312 -0.00475
Zn4 -0.00053 0.00149 0.01043
Zn5 0.00239 -0.00379 -0.00890
Zn6 0.00018 0.00146 0.00251
Zn7 -0.00218 0.00409 -0.00359
Zn8 0.00371 -0.00291 -0.00489
Sn1 0.01264 0.00381 -0.00741
Sn2 0.02328 -0.00693 0.03955
Sn3 -0.00044 0.00222 -0.00557
Sn4 0.00235 -0.00408 0.00298
Sn5 0.00131 -0.00159 -0.00481

F10 moved by -0.00006 -0.00492 -0.01417
O1 -0.00641 -0.00170 -0.00460
O2 -0.00197 -0.00251 -0.00886
O3 0.00243 -0.00522 -0.00432
O4 -0.00086 -0.00349 -0.00374
F1 -0.00292 0.00319 0.00555
F2 -0.00041 -0.00298 -0.00092
F3 -0.00353 0.00786 -0.00997
F4 -0.00654 -0.00510 -0.00003
F5 -0.00027 0.00067 0.00100
F6 -0.00067 -0.00187 0.00018
F7 0.00017 -0.00143 0.00009
F8 -0.00065 0.00162 0.00076
F9 -0.00232 0.00231 -0.00282
F10 0.03443 0.00180 0.08307
F11 0.00235 -0.00695 0.00146
F12 0.00175 0.00243 0.00023
F13 0.00114 -0.00621 0.00286
F14 -0.00108 0.00116 -0.00300
F15 -0.00043 -0.00121 -0.00031
F16 0.00459 0.01154 -0.00842
F17 0.00674 0.00297 -0.00630
F18 -0.00193 -0.00174 -0.00364
F19 -0.00035 -0.00012 0.00067
F20 -0.00153 -0.00001 -0.00103
F21 -0.01029 0.00422 0.01143
F22 -0.00017 -0.00069 -0.00105
F23 -0.00140 0.00135 0.00132
F24 0.00252 -0.00315 -0.00278
F25 0.00031 -0.00056 -0.00724
F26 -0.00098 -0.00197 -0.00343
F27 -0.00390 -0.00135 -0.00178
F28 0.00099 -0.00191 -0.00042
Mg1 -0.00252 -0.00774 -0.00975
Mg2 0.00011 -0.00070 -0.00213
Mg3 0.00061 0.00378 -0.00187
Mg4 -0.00084 -0.00138 0.00308
Mg5 -0.00042 0.00232 -0.00088
Zn1 0.00088 0.00057 -0.00017
Zn2 0.00117 0.00443 0.00235
Zn3 -0.00108 -0.00176 0.00225
Zn4 -0.00161 -0.00316 -0.00712
Zn5 0.00217 -0.00478 -0.00390
Zn6 0.00028 0.00440 0.00676
Zn7 0.00282 -0.00094 -0.00174
Zn8 0.00088 0.00159 0.00642
Sn1 0.01282 -0.00185 -0.00111
Sn2 -0.02698 0.00295 -0.03942
Sn3 -0.00101 0.00496 0.00619
Sn4 0.00172 0.00190 0.00060
Sn5 0.00211 0.00452 0.00646

F11 moved by 0.01500 -0.00001 -0.00001
O1 -0.00198 0.00072 0.00156
O2 0.00091 -0.00853 0.00762
O3 -0.00018 -0.00212 0.00169
O4 0.00066 0.00041 -0.00151
F1 0.00650 0.01048 0.00240
F2 0.00618 0.00391 -0.00804
F3 -0.00142 0.00072 0.00046
F4 0.03733 -0.00941 0.00160
F5 0.00210 0.00443 -0.00800
F6 0.00261 0.01304 0.00097
F7 -0.00182 -0.00474 0.00081
F8 0.00895 -0.00122 0.01010
F9 -0.00122 0.00014 0.00010
F10 -0.00088 -0.00683 -0.00152
F11 -0.17153 0.00508 0.01181
F12 0.00288 -0.00070 -0.00032
F13 -0.00012 -0.00004 -0.00145
F14 -0.00165 -0.00017 -0.00017
F15 0.00958 -0.00847 -0.00775
F16 -0.00035 0.00210 -0.00193
F17 0.00112 -0.00122 -0.00037
F18 -0.00113 -0.00070 -0.00158
F19 -0.00144 -0.00079 0.00004
F20 -0.00273 0.00001 0.00098
F21 -0.01054 0.00335 0.01264
F22 -0.00276 0.00027 0.00081
F23 -0.00033 0.00071 -0.00298
F24 0.00097 0.00090 0.00089
F25 0.00115 -0.00037 -0.00355
F26 -0.00123 -0.00008 -0.00228
F27 -0.00226 -0.00158 -0.00026
F28 0.00267 -0.00082 -0.00169
Mg1 0.02534 -0.00825 -0.01554
Mg2 0.06116 0.00507 -0.00145
Mg3 0.00166 -0.00304 0.00159
Mg4 0.00048 -0.00095 0.00456
Mg5 -0.00193 0.00626 0.00188
Zn1 0.00003 0.00317 -0.00377
Zn2 0.01378 0.00215 0.00508
Zn3 0.00343 -0.00417 0.00055
Zn4 0.00195 -0.00321 0.00158
Zn5 0.00245 -0.00479 -0.00489
Zn6 -0.00040 0.00350 0.00957
Zn7 -0.00053 -0.00130 -0.00650
Zn8 0.00289 -0.00097 0.00054
Sn1 0.01297 0.00126 -0.00444
Sn2 -0.00326 0.00342 -0.00027
Sn3 -0.00074 0.00327 -0.00014
Sn4 0.00078 -0.00098 0.00136
Sn5 -0.00015 0.00115 -0.00078

F11 moved by -0.01500 0.00001 0.00001
O1 -0.00183 -0.00111 -0.00004
O2 0.00082 0.00822 -0.00756
O3 0.00054 -0.00249 0.00098
O4 -0.00241 -0.00058 -0.00196
F1 -0.00643 -0.00972 -0.00284
F2 -0.00480 -0.00533 0.00752
F3 0.00378 0.00047 -0.00075
F4 -0.03866 0.01142 -0.00277
F5 -0.00278 -0.00435 0.00922
F6 -0.00406 -0.01432 -0.00270
F7 0.00193 0.00298 -0.00230
F8 -0.00965 0.00181 -0.01133
F9 -0.00154 -0.00017 0.00015
F10 0.00185 0.00632 0.00037
F11 0.16467 -0.00632 -0.01196
F12 0.00068 0.00005 -0.00043
F13 0.00073 -0.00126 -0.00025
F14 -0.00146 0.00063 -0.00162
F15 -0.01014 0.00749 0.00617
F16 0.00144 0.00262 -0.00134
F17 -0.00346 0.00000 0.00164
F18 -0.00101 -0.00116 -0.00047
F19 0.00060 -0.00009 0.00048
F20 -0.00046 0.00028 -0.00001
F21 -0.00999 0.00333 0.01229
F22 0.00258 -0.00002 -0.00062
F23 -0.00133 0.00086 -0.00286
F24 0.00034 0.00177 0.00024
F25 0.00040 -0.00073 -0.00439
F26 -0.00060 -0.00143 -0.00236
F27 -0.00496 -0.00114 -0.00113
F28 -0.00086 -0.00004 -0.00148
Mg1 -0.02653 0.00557 0.01631
Mg2 -0.05429 -0.00534 0.00413
Mg3 -0.00114 0.00602 -0.00321
Mg4 -0.00068 0.00314 0.00653
Mg5 0.00042 -0.00228 0.00191
Zn1 0.00188 -0.00411 0.00262
Zn2 -0.01243 -0.00154 -0.00314
Zn3 -0.00331 -0.00070 -0.00304
Zn4 -0.00404 0.00152 0.00184
Zn5 0.00210 -0.00377 -0.00791
Zn6 0.00088 0.00237 -0.00024
Zn7 0.00123 0.00440 0.00108
Zn8 0.00170 -0.00033 0.00102
Sn1 0.01250 0.00071 -0.00407
Sn2 0.00163 -0.00805 0.00291
Sn3 -0.00073 0.00391 0.00077
Sn4 0.00325 -0.00121 0.00219
Sn5 0.00351 0.00176 0.00237

F11 moved by 0.00137 0.01494 -0.00002
O1 -0.00139 0.00137 0.00196
O2 -0.00278 -0.00156 -0.00638
O3 0.00040 -0.00336 0.00167
O4 -0.00102 -0.00176 -0.00025
F1 0.00840 0.00860 0.00308
F2 0.00382 -0.00134 -0.00463
F3 0.00130 0.00065 0.00398
F4 -0.00272 -0.00464 -0.00212
F5 0.00299 0.00022 -0.00644
F6 0.00711 0.01397 0.00345
F7 -0.00411 0.00766 -0.00595
F8 -0.00039 -0.00385 -0.00057
F9 -0.00120 0.00124 -0.00048
F10 -0.00643 0.01614 0.00121
F11 -0.01018 -0.06353 -0.01249
F12 0.00231 0.00170 0.00017
F13 0.00004 0.00283 -0.00155
F14 -0.00151 0.00094 -0.00164
F15 -0.00594 0.00029 0.00284
F16 0.00070 0.00385 -0.00259
F17 -0.00155 -0.00073 0.00206
F18 -0.00122 -0.00147 -0.00113
F19 -0.00097 0.00102 0.00147
F20 -0.00174 0.00008 0.00005
F21 -0.01019 0.00365 0.01279
F22 -0.00126 0.00022 0.00363
F23 -0.00064 0.00289 -0.00332
F24 -0.00006 0.00348 0.00010
F25 0.00098 -0.00059 -0.00290
F26 -0.00081 0.00069 -0.00330
F27 -0.00323 -0.00122 -0.00108
F28 0.00106 0.00071 -0.00277
Mg1 -0.00427 0.01386 0.00762
Mg2 0.01176 0.01253 0.00249
Mg3 -0.00324 -0.00551 0.00430
Mg4 0.00007 -0.00422 0.00410
Mg5 0.00071 -0.00218 0.00132
Zn1 0.00256 0.00027 0.00251
Zn2 0.00111 0.01062 0.00110
Zn3 -0.00003 -0.00382 0.00149
Zn4 -0.00225 -0.00796 0.00117
Zn5 0.00229 -0.00528 -0.00442
Zn6 0.00113 0.00584 0.00284
Zn7 -0.00145 0.00206 -0.00622
Zn8 0.00269 -0.00192 0.00067
Sn1 0.01286 -0.00036 -0.00509
Sn2 0.00281 -0.00466 0.00603
Sn3 -0.00089 0.00393 -0.00234
Sn4 0.00213 -0.00394 0.00176
Sn5 0.00214 0.00265 0.00182

F11 moved by -0.00137 -0.01494 0.00002
O1 -0.00242 -0.00177 -0.00044
O2 0.00440 0.00119 0.00637
O3 -0.00005 -0.00126 0.00102
O4 -0.00078 0.00159 -0.00320
F1 -0.00812 -0.00786 -0.00350
F2 -0.00245 -0.00019 0.00424
F3 0.00107 0.00055 -0.00419
F4 0.00282 0.00613 0.00104
F5 -0.00374 -0.00009 0.00765
F6 -0.00888 -0.01547 -0.00533
F7 0.00442 -0.00972 0.00464
F8 -0.00053 0.00450 -0.00099
F9 -0.00157 -0.00129 0.00075
F10 0.00709 -0.01607 -0.00225
F11 0.00912 0.06440 0.01225
F12 0.00124 -0.00235 -0.00092
F13 0.00057 -0.00414 -0.00015
F14 -0.00160 -0.00049 -0.00014
F15 0.00527 -0.00104 -0.00428
F16 0.00037 0.00086 -0.00069
F17 -0.00080 -0.00052 -0.00080
F18 -0.00092 -0.00039 -0.00090
F19 0.00015 -0.00190 -0.00096
F20 -0.00144 0.00022 0.00091
F21 -0.01034 0.00302 0.01214
F22 0.00112 0.00002 -0.00348
F23 -0.00101 -0.00132 -0.00252
F24 0.00138 -0.00080 0.00105
F25 0.00057 -0.00051 -0.00504
F26 -0.00103 -0.00220 -0.00133
F27 -0.00399 -0.00150 -0.00033
F28 0.00075 -0.00155 -0.00040
Mg1 0.00393 -0.01744 -0.00827
Mg2 -0.01284 -0.01405 0.00064
Mg3 0.00385 0.00856 -0.00600
Mg4 -0.00027 0.00645 0.00702
Mg5 -0.00226 0.00611 0.00251
Zn1 -0.00069 -0.00131 -0.00367
Zn2 0.00083 -0.00971 0.00183
Zn3 0.00012 -0.00103 -0.00397
Zn4 0.00009 0.00624 0.00225
Zn5 0.00227 -0.00329 -0.00838
Zn6 -0.00067 0.00001 0.00643
Zn7 0.00211 0.00110 0.00083
Zn8 0.00190 0.00062 0.00087
Sn1 0.01260 0.00233 -0.00341
Sn2 -0.00430 0.00014 -0.00336
Sn3 -0.00057 0.00324 0.00297
Sn4 0.00190 0.00176 0.00179
Sn5 0.00124 0.00027 -0.00025

F11 moved by 0.00006 0.00492 0.01417
O1 -0.00141 0.00179 0.00181
O2 0.00845 -0.01705 0.00952
O3 -0.00080 -0.00124 0.00373
O4 -0.00158 0.00098 0.00141
F1 0.00558 0.00670 -0.00179
F2 -0.00400 -0.00449 0.00201
F3 0.00237 0.00558 0.01021
F4 -0.00065 -0.00168 -0.00970
F5 -0.00611 -0.00768 0.00847
F6 0.00547 0.01518 -0.00403
F7 0.00029 -0.00317 -0.00368
F8 0.00812 -0.00272 0.00471
F9 -0.00165 -0.00064 0.00024
F10 -0.00498 0.01255 -0.00394
F11 0.01375 -0.03422 -0.08685
F12 0.00240 0.00090 0.00000
F13 -0.00014 0.00110 -0.00241
F14 -0.00189 -0.00127 0.00109
F15 -0.00723 0.00374 -0.00026
F16 0.00031 0.00177 -0.00338
F17 -0.00241 0.00152 0.00328
F18 -0.00057 -0.00132 0.00078
F19 -0.00113 0.00072 0.00111
F20 -0.00107 0.00005 0.00295
F21 -0.01024 0.00351 0.01351
F22 -0.00233 0.00306 0.00768
F23 -0.00026 0.00109 -0.00378
F24 0.00077 0.00116 0.00157
F25 0.00134 0.00036 -0.00084
F26 -0.00081 -0.00205 -0.00169
F27 -0.00403 -0.00176 0.00130
F28 0.00120 -0.00115 -0.00368
Mg1 -0.01276 0.00926 0.02988
Mg2 -0.00505 0.00405 0.01699
Mg3 0.00115 0.00511 0.00544
Mg4 0.00023 -0.00256 0.00473
Mg5 -0.00111 -0.00058 0.00529
Zn1 0.00045 0.00449 -0.00235
Zn2 0.00312 0.00712 0.01725
Zn3 0.00145 0.00071 -0.00261
Zn4 -0.00184 -0.00550 0.00302
Zn5 0.00223 -0.00188 -0.01108
Zn6 0.00301 0.00288 0.00038
Zn7 -0.00375 -0.00301 -0.00715
Zn8 0.00258 -0.00078 -0.00197
Sn1 0.01287 0.00004 -0.00806
Sn2 -0.00074 -0.00054 0.01006
Sn3 -0.00069 0.00068 -0.00662
Sn4 0.00140 -0.00251 0.00107
Sn5 0.00061 0.00178 -0.00362

F11 moved by -0.00006 -0.00492 -0.01417
O1 -0.00239 -0.00218 -0.00032
O2 -0.00688 0.01705 -0.00957
O3 0.00116 -0.00336 -0.00107
O4 -0.00018 -0.00113 -0.00480
F1 -0.00551 -0.00615 0.00122
F2 0.00539 0.00303 -0.00235
F3 0.00002 -0.00426 -0.01022
F4 0.00080 0.00320 0.00865
F5 0.00530 0.00767 -0.00729
F6 -0.00708 -0.01658 0.00246
F7 -0.00014 0.00147 0.00215
F8 -0.00884 0.00330 -0.00621
F9 -0.00112 0.00058 0.00003
F10 0.00583 -0.01288 0.00271
F11 -0.01085 0.03396 0.08619
F12 0.00115 -0.00155 -0.00074
F13 0.00076 -0.00241 0.00071
F14 -0.00122 0.00173 -0.00288
F15 0.00660 -0.00453 -0.00110
F16 0.00077 0.00296 0.00012
F17 0.00003 -0.00274 -0.00203
F18 -0.00157 -0.00052 -0.00282
F19 0.00030 -0.00160 -0.00058
F20 -0.00211 0.00024 -0.00199
F21 -0.01029 0.00316 0.01143
F22 0.00227 -0.00291 -0.00770
F23 -0.00140 0.00049 -0.00206
F24 0.00054 0.00152 -0.00044
F25 0.00021 -0.00146 -0.00710
F26 -0.00103 0.00054 -0.00296
F27 -0.00320 -0.00096 -0.00271
F28 0.00059 0.00030 0.00050
Mg1 0.01012 -0.01142 -0.02811
Mg2 0.00373 -0.00539 -0.01385
Mg3 -0.00063 -0.00214 -0.00706
Mg4 -0.00042 0.00477 0.00636
Mg5 -0.00040 0.00448 -0.00150
Zn1 0.00145 -0.00548 0.00125
Zn2 -0.00276 -0.00676 -0.01638
Zn3 -0.00139 -0.00557 0.00009
Zn4 -0.00031 0.00383 0.00042
Zn5 0.00233 -0.00668 -0.00173
Zn6 -0.00260 0.00296 0.00887
Zn7 0.00435 0.00612 0.00180
Zn8 0.00201 -0.00054 0.00353
Sn1 0.01260 0.00194 -0.00047
Sn2 -0.00078 -0.00398 -0.00749
Sn3 -0.00073 0.00647 0.00725
Sn4 0.00265 0.00032 0.00251
Sn5 0.00278 0.00114 0.00522

F12 moved by 0.01500 -0.00001 -0.00001
O1 -0.00133 -0.00006 0.00059
O2 0.00014 -0.00064 -0.00046
O3 0.00018 -0.00204 0.00097
O4 -0.00189 -0.00001 -0.00257
F1 0.00003 0.00027 0.00020
F2 0.00066 -0.00156 -0.00022
F3 0.00161 0.00041 0.00013
F4 -0.00053 0.00057 -0.00022
F5 -0.00026 0.00002 0.00136
F6 0.00805 0.01305 0.00487
F7 0.00207 -0.00130 -0.00160
F8 -0.00050 -0.00008 -0.00052
F9 0.00007 0.00229 -0.00024
F10 -0.00025 -0.00072 -0.00038
F11 0.00038 0.00070 0.00051
F12 -0.18915 0.01258 0.02219
F13 0.00771 -0.00337 0.00770
F14 -0.00135 0.00010 -0.00136
F15 0.00014 -0.00674 -0.00152
F16 0.00482 -0.00470 -0.00077
F17 -0.00147 -0.00057 0.00071
F18 -0.00102 -0.00110 -0.00107
F19 0.02647 -0.00153 0.00321
F20 0.00134 0.00278 0.00404
F21 0.00185 0.00365 0.00454
F22 0.00145 -0.00059 -0.00055
F23 0.00471 0.00657 -0.01179
F24 0.00045 0.00186 0.00050
F25 -0.00012 -0.00169 -0.00365
F26 -0.00085 -0.00033 -0.00167
F27 -0.00509 -0.00079 -0.00048
F28 -0.00151 -0.00060 -0.00227
Mg1 -0.00012 -0.00164 -0.00127
Mg2 -0.00058 0.00100 0.00200
Mg3 -0.00061 -0.00028 -0.00546
Mg4 0.10457 -0.00094 0.00706
Mg5 0.02745 -0.01033 -0.01479
Zn1 0.00167 -0.00077 -0.00105
Zn2 0.00021 -0.00279 0.00354
Zn3 -0.00181 -0.00149 0.00048
Zn4 -0.00555 0.00018 0.00012
Zn5 0.00153 -0.00439 -0.00491
Zn6 0.00056 0.00479 0.00358
Zn7 0.00038 0.00204 -0.00355
Zn8 0.00200 -0.00048 0.00069
Sn1 0.00428 -0.00458 -0.01353
Sn2 0.00343 0.00088 0.00037
Sn3 -0.00039 0.00301 0.00130
Sn4 0.00389 -0.00213 0.00392
Sn5 0.00216 0.00153 0.00131

F12 moved by -0.01500 0.00001 0.00001
O1 -0.00247 -0.00034 0.00092
O2 0.00145 0.00038 0.00052
O3 0.00018 -0.00256 0.00170
O4 0.00009 -0.00016 -0.00087
F1 0.00003 0.00031 -0.00070
F2 0.00069 0.00006 -0.00015
F3 0.00076 0.00081 -0.00035
F4 0.00048 0.00103 -0.00090
F5 -0.00047 0.00007 -0.00022
F6 -0.00950 -0.01398 -0.00644
F7 -0.00188 -0.00048 0.00013
F8 -0.00034 0.00071 -0.00098
F9 -0.00284 -0.00237 0.00049
F10 0.00110 0.00028 -0.00080
F11 -0.00182 -0.00017 -0.00050
F12 0.18400 -0.01454 -0.02517
F13 -0.00704 0.00204 -0.00926
F14 -0.00177 0.00034 -0.00042
F15 -0.00081 0.00594 0.00012
F16 -0.00368 0.00930 -0.00248
F17 -0.00088 -0.00067 0.00054
F18 -0.00112 -0.00076 -0.00096
F19 -0.02812 0.00079 -0.00273
F20 -0.00454 -0.00251 -0.00312
F21 -0.02230 0.00301 0.02027
F22 -0.00158 0.00083 0.00070
F23 -0.00637 -0.00505 0.00608
F24 0.00087 0.00081 0.00064
F25 0.00167 0.00060 -0.00429
F26 -0.00100 -0.00118 -0.00297
F27 -0.00212 -0.00194 -0.00095
F28 0.00333 -0.00029 -0.00100
Mg1 -0.00001 -0.00184 0.00041
Mg2 -0.00035 -0.00229 0.00113
Mg3 0.00123 0.00329 0.00382
Mg4 -0.09376 0.00298 0.00412
Mg5 -0.03057 0.01556 0.02048
Zn1 0.00019 -0.00020 -0.00006
Zn2 0.00176 0.00363 -0.00055
Zn3 0.00190 -0.00333 -0.00296
Zn4 0.00340 -0.00183 0.00327
Zn5 0.00304 -0.00415 -0.00787
Zn6 -0.00012 0.00107 0.00568
Zn7 0.00027 0.00108 -0.00182
Zn8 0.00259 -0.00082 0.00086
Sn1 0.02108 0.00658 0.00517
Sn2 -0.00485 -0.00548 0.00223
Sn3 -0.00106 0.00414 -0.00067
Sn4 0.00012 -0.00006 -0.00034
Sn5 0.00123 0.00140 0.00027

F12 moved by 0.00137 0.01494 -0.00002
O1 -0.00199 -0.00013 -0.00003
O2 -0.00218 0.00388 0.00427
O3 -0.00034 -0.00005 0.00102
O4 -0.00013 0.00357 -0.00408
F1 0.00116 0.00168 -0.00169
F2 0.00135 0.00239 0.00000
F3 0.00138 0.00109 -0.00067
F4 0.00011 0.00706 -0.00206
F5 -0.00033 0.00064 0.00130
F6 0.01176 0.01133 0.00561
F7 -0.00022 -0.00129 0.00104
F8 -0.00035 0.00155 -0.00045
F9 -0.00101 -0.00190 0.00218
F10 -0.00233 0.00007 -0.00354
F11 -0.00099 0.00236 0.00063
F12 -0.00125 -0.04447 -0.01600
F13 -0.00042 -0.00427 -0.00170
F14 -0.00136 -0.00010 0.00009
F15 -0.00500 0.01085 0.00093
F16 -0.00245 0.00487 -0.00237
F17 -0.00125 -0.00024 -0.00029
F18 -0.00117 -0.00003 -0.00097
F19 -0.00169 -0.00423 -0.00117
F20 -0.00200 -0.00013 0.00029
F21 -0.01101 0.00158 0.01239
F22 -0.00017 0.00067 -0.00116
F23 0.00190 0.00027 -0.00708
F24 0.00104 -0.00023 0.00098
F25 0.00048 -0.00075 -0.00436
F26 -0.00082 -0.00152 -0.00170
F27 -0.00322 -0.00166 -0.00044
F28 0.00053 -0.00070 0.00354
Mg1 0.00051 -0.00410 0.00044
Mg2 -0.00130 -0.00615 0.00045
Mg3 -0.00122 0.00349 -0.00525
Mg4 0.00724 0.01245 0.00641
Mg5 -0.00906 0.02100 0.01067
Zn1 0.00140 -0.00066 -0.00282
Zn2 0.00022 -0.00747 0.00339
Zn3 0.00081 -0.00372 -0.00286
Zn4 -0.00106 0.00037 0.00339
Zn5 0.00239 -0.00337 -0.00763
Zn6 0.00135 -0.00094 0.00836
Zn7 0.00038 0.00049 -0.00167
Zn8 0.00210 -0.00032 0.00069
Sn1 0.01101 0.00604 -0.00547
Sn2 0.00468 -0.01022 0.00133
Sn3 -0.00108 0.00211 0.00306
Sn4 0.00236 0.00043 0.00327
Sn5 0.00116 -0.00154 -0.00031

F12 moved by -0.00137 -0.01494 0.00002
O1 -0.00181 -0.00025 0.00152
O2 0.00387 -0.00417 -0.00433
O3 0.00071 -0.00459 0.00164
O4 -0.00165 -0.00374 0.00059
F1 -0.00114 -0.00109 0.00123
F2 -0.00003 -0.00390 -0.00040
F3 0.00100 0.00013 0.00047
F4 -0.00016 -0.00559 0.00100
F5 -0.00039 -0.00057 -0.00014
F6 -0.01296 -0.01234 -0.00714
F7 0.00040 -0.00051 -0.00252
F8 -0.00050 -0.00094 -0.00102
F9 -0.00179 0.00187 -0.00196
F10 0.00328 -0.00047 0.00243
F11 -0.00044 -0.00184 -0.00061
F12 0.00582 0.04370 0.01450
F13 0.00096 0.00303 -0.00008
F14 -0.00174 0.00058 -0.00190
F15 0.00415 -0.01144 -0.00228
F16 0.00361 -0.00015 -0.00088
F17 -0.00110 -0.00099 0.00156
F18 -0.00097 -0.00183 -0.00109
F19 0.00095 0.00332 0.00172
F20 -0.00117 0.00046 0.00072
F21 -0.00953 0.00511 0.01260
F22 0.00002 -0.00047 0.00129
F23 -0.00357 0.00136 0.00123
F24 0.00026 0.00293 0.00015
F25 0.00107 -0.00036 -0.00358
F26 -0.00102 0.00001 -0.00295
F27 -0.00402 -0.00105 -0.00096
F28 0.00128 -0.00018 -0.00674
Mg1 -0.00066 0.00064 -0.00136
Mg2 0.00040 0.00487 0.00264
Mg3 0.00180 -0.00043 0.00363
Mg4 -0.00810 -0.01044 0.00466
Mg5 0.00696 -0.01698 -0.00636
Zn1 0.00049 -0.00032 0.00167
Zn2 0.00172 0.00837 -0.00039
Zn3 -0.00073 -0.00118 0.00039
Zn4 -0.00107 -0.00215 0.00003
Zn5 0.00216 -0.00521 -0.00519
Zn6 -0.00087 0.00681 0.00096
Zn7 0.00028 0.00264 -0.00373
Zn8 0.00249 -0.00099 0.00089
Sn1 0.01447 -0.00417 -0.00308
Sn2 -0.00634 0.00566 0.00129
Sn3 -0.00039 0.00510 -0.00242
Sn4 0.00169 -0.00265 0.00032
Sn5 0.00222 0.00447 0.00195

F12 moved by 0.00006 0.00492 0.01417
O1 -0.00276 -0.00161 0.00265
O2 0.00096 -0.00004 -0.00044
O3 0.00029 -0.00432 0.00316
O4 -0.00080 -0.00028 -0.00383
F1 0.00044 -0.00005 -0.00048
F2 0.00070 0.00055 -0.00107
F3 0.00089 0.00038 0.00109
F4 0.00013 0.00287 -0.00097
F5 0.00007 0.00092 0.00277
F6 0.00818 0.00915 -0.00174
F7 -0.00099 0.00034 0.00169
F8 -0.00062 0.00143 0.00055
F9 -0.00097 0.00263 -0.00082
F10 -0.00131 -0.00046 -0.00206
F11 -0.00079 0.00146 0.00038
F12 0.02935 -0.03261 -0.06076
F13 0.00732 -0.00454 0.00367
F14 -0.00119 0.00174 -0.00046
F15 -0.00303 0.00684 -0.00275
F16 -0.00093 0.00359 -0.00483
F17 -0.00075 -0.00135 0.00185
F18 -0.00100 -0.00066 -0.00060
F19 -0.00279 -0.00230 -0.00653
F20 0.00012 0.00387 0.00694
F21 -0.01257 0.00423 0.01483
F22 0.00031 -0.00112 -0.00197
F23 -0.00658 -0.00606 0.00404
F24 0.00022 0.00167 0.00197
F25 0.00032 -0.00240 -0.00299
F26 -0.00062 -0.00030 0.00002
F27 -0.00388 -0.00032 0.00158
F28 0.00036 0.00342 0.00913
Mg1 -0.00006 -0.00268 -0.00157
Mg2 -0.00057 -0.00354 0.00112
Mg3 -0.00303 -0.00099 -0.00591
Mg4 -0.00046 0.00594 0.01993
Mg5 -0.02070 0.02040 0.03470
Zn1 0.00310 -0.00358 -0.00742
Zn2 0.00071 -0.00301 0.00492
Zn3 -0.00041 -0.00485 -0.00028
Zn4 -0.00014 0.00405 0.00197
Zn5 0.00111 -0.00657 -0.01114
Zn6 0.00048 0.00345 0.00816
Zn7 0.00051 0.00272 -0.00481
Zn8 0.00277 -0.00060 -0.00124
Sn1 0.00692 -0.00326 -0.00359
Sn2 -0.00048 -0.00401 0.00482
Sn3 -0.00066 0.00751 -0.00038
Sn4 0.00114 0.00226 -0.00385
Sn5 0.00161 0.00014 0.00056

F12 moved by -0.00006 -0.00492 -0.01417
O1 -0.00105 0.00122 -0.00115
O2 0.00065 -0.00020 0.00051
O3 0.00007 -0.00028 -0.00048
O4 -0.00099 0.00010 0.00040
F1 -0.00039 0.00063 -0.00003
F2 0.00065 -0.00204 0.00070
F3 0.00148 0.00085 -0.00132
F4 -0.00018 -0.00128 -0.00015
F5 -0.00079 -0.00082 -0.00164
F6 -0.00959 -0.01028 -0.00004
F7 0.00115 -0.00212 -0.00317
F8 -0.00024 -0.00078 -0.00205
F9 -0.00182 -0.00270 0.00109
F10 0.00218 0.00004 0.00087
F11 -0.00065 -0.00093 -0.00038
F12 -0.02259 0.03031 0.05796
F13 -0.00662 0.00320 -0.00537
F14 -0.00192 -0.00131 -0.00132
F15 0.00230 -0.00761 0.00129
F16 0.00198 0.00120 0.00158
F17 -0.00159 0.00012 -0.00060
F18 -0.00114 -0.00119 -0.00143
F19 0.00207 0.00140 0.00710
F20 -0.00332 -0.00361 -0.00603
F21 -0.00794 0.00244 0.01013
F22 -0.00047 0.00136 0.00214
F23 0.00481 0.00755 -0.00985
F24 0.00110 0.00098 -0.00083
F25 0.00125 0.00132 -0.00496
F26 -0.00122 -0.00123 -0.00466
F27 -0.00334 -0.00239 -0.00298
F28 0.00143 -0.00417 -0.01209
Mg1 -0.00008 -0.00080 0.00073
Mg2 -0.00036 0.00223 0.00202
Mg3 0.00356 0.00401 0.00432
Mg4 -0.00044 -0.00378 -0.00892
Mg5 0.01651 -0.01489 -0.02878
Zn1 -0.00119 0.00258 0.00627
Zn2 0.00126 0.00390 -0.00195
Zn3 0.00050 -0.00001 -0.00224
Zn4 -0.00198 -0.00574 0.00149
Zn5 0.00345 -0.00198 -0.00165
Zn6 -0.00003 0.00241 0.00109
Zn7 0.00015 0.00039 -0.00055
Zn8 0.00182 -0.00070 0.00279
Sn1 0.01862 0.00527 -0.00507
Sn2 -0.00103 -0.00061 -0.00223
Sn3 -0.00079 -0.00037 0.00099
Sn4 0.00290 -0.00441 0.00740
Sn5 0.00178 0.00279 0.00101

F13 moved by 0.01500 -0.00001 -0.00001
O1 0.00544 -0.00286 0.00654
O2 0.00009 -0.00046 0.00012
O3 -0.00066 -0.00226 0.00081
O4 -0.00073 -0.00030 -0.00136
F1 0.00018 -0.00002 -0.00010
F2 0.00084 -0.00090 -0.00026
F3 0.00082 0.00034 0.00002
F4 -0.00001 0.00063 -0.00076
F5 -0.00091 -0.00033 0.00022
F6 -0.00424 -0.00593 0.00181
F7 0.00657 0.00658 0.00277
F8 0.00007 -0.00003 -0.00070
F9 -0.00118 -0.00009 -0.00005
F10 -0.00241 -0.00192 -0.00085
F11 -0.00115 0.00003 -0.00039
F12 0.00911 -0.00165 0.00733
F13 -0.06810 0.04433 -0.00616
F14 -0.00168 0.00020 -0.00104
F15 0.00036 -0.00059 -0.00067
F16 -0.00716 -0.00021 -0.00823
F17 -0.00088 0.00014 0.00058
F18 -0.00106 -0.00092 -0.00069
F19 0.00416 0.00187 -0.00753
F20 -0.00176 0.00016 0.00063
F21 -0.01065 0.00353 0.01236
F22 -0.00034 0.00022 0.00027
F23 0.02006 0.00131 -0.00114
F24 0.00194 0.00072 0.00023
F25 0.00111 -0.00073 -0.00343
F26 -0.00329 -0.00016 -0.00249
F27 -0.00356 -0.00152 -0.00113
F28 0.01229 -0.00844 -0.00733
Mg1 0.00041 -0.00113 -0.00050
Mg2 -0.00095 -0.00005 0.00185
Mg3 0.00923 0.00181 0.00095
Mg4 0.01122 -0.00013 0.00302
Mg5 -0.01002 -0.00011 0.00296
Zn1 -0.00220 0.00006 -0.00032
Zn2 0.00137 0.00177 0.00094
Zn3 -0.00010 -0.00168 -0.00064
Zn4 0.02436 -0.03217 0.00973
Zn5 0.00257 -0.00440 -0.00620
Zn6 0.00005 0.00308 0.00435
Zn7 -0.00029 0.00294 -0.00301
Zn8 0.00364 -0.00117 -0.00041
Sn1 0.01136 0.00120 -0.00280
Sn2 0.00007 -0.00433 0.00070
Sn3 -0.00081 0.00346 0.00005
Sn4 -0.00492 -0.00148 -0.00101
Sn5 0.00168 0.00165 0.00096

F13 moved by -0.01500 0.00001 0.00001
O1 -0.00930 0.00243 -0.00499
O2 0.00157 0.00019 -0.00010
O3 0.00104 -0.00236 0.00189
O4 -0.00106 0.00013 -0.00208
F1 -0.00016 0.00062 -0.00039
F2 0.00050 -0.00060 -0.00012
F3 0.00156 0.00088 -0.00024
F4 -0.00003 0.00093 -0.00034
F5 0.00019 0.00040 0.00092
F6 0.00282 0.00458 -0.00340
F7 -0.00635 -0.00822 -0.00421
F8 -0.00093 0.00067 -0.00079
F9 -0.00159 0.00004 0.00032
F10 0.00333 0.00151 -0.00031
F11 -0.00030 0.00049 0.00039
F12 -0.00564 0.00106 -0.00829
F13 0.06782 -0.04348 0.00390
F14 -0.00143 0.00026 -0.00076
F15 -0.00108 -0.00018 -0.00075
F16 0.00817 0.00516 0.00517
F17 -0.00147 -0.00140 0.00067
F18 -0.00108 -0.00093 -0.00134
F19 -0.00497 -0.00270 0.00793
F20 -0.00144 0.00013 0.00033
F21 -0.00988 0.00314 0.01259
F22 0.00019 0.00001 -0.00011
F23 -0.02113 0.00018 -0.00467
F24 -0.00064 0.00198 0.00092
F25 0.00045 -0.00037 -0.00451
F26 0.00145 -0.00138 -0.00228
F27 -0.00365 -0.00119 -0.00027
F28 -0.01071 0.00788 0.00431
Mg1 -0.00056 -0.00234 -0.00036
Mg2 0.00003 -0.00125 0.00128
Mg3 -0.00870 0.00077 -0.00272
Mg4 -0.01146 0.00225 0.00821
Mg5 0.00854 0.00398 0.00089
Zn1 0.00411 -0.00106 -0.00085
Zn2 0.00059 -0.00085 0.00202
Zn3 0.00020 -0.00321 -0.00188
Zn4 -0.02587 0.02841 -0.00586
Zn5 0.00198 -0.00415 -0.00660
Zn6 0.00042 0.00278 0.00493
Zn7 0.00096 0.00020 -0.00237
Zn8 0.00096 -0.00017 0.00197
Sn1 0.01413 0.00078 -0.00572
Sn2 -0.00167 -0.00022 0.00193
Sn3 -0.00065 0.00372 0.00057
Sn4 0.00897 -0.00069 0.00451
Sn5 0.00170 0.00126 0.00063

F13 moved by 0.00137 0.01494 -0.00002
O1 -0.00680 0.00193 -0.00613
O2 0.00126 0.00351 0.00155
O3 -0.00038 -0.00094 -0.00015
O4 -0.00130 0.00203 -0.00404
F1 -0.00044 0.00202 -0.00111
F2 0.00062 0.00125 -0.00005
F3 0.00153 0.00224 -0.00083
F4 0.00006 0.00458 -0.00053
F5 -0.00065 0.00354 0.00300
F6 -0.00372 0.02894 -0.01859
F7 0.01038 0.00609 0.00416
F8 -0.00028 0.00385 -0.00057
F9 -0.00245 -0.00230 0.00169
F10 0.01019 0.01368 0.00023
F11 -0.00013 0.00367 0.00063
F12 -0.00021 -0.00387 -0.00250
F13 0.03645 -0.18066 -0.02822
F14 -0.00139 -0.00074 0.00135
F15 -0.00055 0.00154 -0.00234
F16 0.00058 0.02007 0.03027
F17 -0.00135 0.00082 -0.00032
F18 -0.00120 -0.00057 -0.00162
F19 0.00382 -0.00229 -0.00558
F20 -0.00158 0.00019 0.00134
F21 -0.01047 0.00238 0.01219
F22 0.00069 0.00094 -0.00161
F23 -0.00991 -0.00689 -0.00183
F24 0.00214 -0.00383 0.00081
F25 0.00040 0.00012 -0.00538
F26 -0.00080 -0.00297 0.00745
F27 -0.00368 -0.00142 0.00015
F28 -0.00934 0.00272 0.00373
Mg1 -0.00047 -0.00875 0.00085
Mg2 -0.00079 -0.00563 0.00205
Mg3 0.00009 0.06071 0.01686
Mg4 0.00006 0.01781 0.00824
Mg5 -0.00151 0.00640 0.00430
Zn1 0.00039 -0.00153 -0.00645
Zn2 0.00033 -0.00907 0.00576
Zn3 0.00178 -0.00531 -0.00519
Zn4 -0.02619 0.04389 -0.00956
Zn5 0.00239 -0.00436 -0.00976
Zn6 0.00009 0.00092 0.00640
Zn7 0.00087 -0.00292 -0.00143
Zn8 0.00039 0.00386 0.00184
Sn1 0.01276 0.00354 -0.00288
Sn2 -0.00725 -0.00699 -0.00337
Sn3 -0.00052 0.00212 0.00267
Sn4 0.00469 0.00518 0.00198
Sn5 0.00131 0.00059 0.00051

F13 moved by -0.00137 -0.01494 0.00002
O1 0.00308 -0.00232 0.00767
O2 0.00036 -0.00377 -0.00154
O3 0.00074 -0.00367 0.00280
O4 -0.00050 -0.00219 0.00056
F1 0.00047 -0.00136 0.00064
F2 0.00073 -0.00274 -0.00033
F3 0.00085 -0.00102 0.00062
F4 -0.00013 -0.00301 -0.00057
F5 -0.00009 -0.00343 -0.00181
F6 0.00211 -0.02933 0.01638
F7 -0.01001 -0.00776 -0.00556
F8 -0.00057 -0.00321 -0.00091
F9 -0.00031 0.00227 -0.00143
F10 -0.00953 -0.01451 -0.00141
F11 -0.00129 -0.00314 -0.00062
F12 0.00386 0.00318 0.00185
F13 -0.03851 0.17687 0.02364
F14 -0.00172 0.00120 -0.00315
F15 -0.00018 -0.00233 0.00091
F16 0.00058 -0.01553 -0.03429
F17 -0.00102 -0.00204 0.00159
F18 -0.00094 -0.00128 -0.00042
F19 -0.00470 0.00135 0.00615
F20 -0.00160 0.00011 -0.00036
F21 -0.01006 0.00430 0.01278
F22 -0.00081 -0.00072 0.00174
F23 0.00820 0.00853 -0.00404
F24 -0.00083 0.00649 0.00032
F25 0.00115 -0.00122 -0.00256
F26 -0.00104 0.00139 -0.01215
F27 -0.00354 -0.00130 -0.00155
F28 0.01105 -0.00358 -0.00687
Mg1 0.00034 0.00529 -0.00175
Mg2 -0.00013 0.00433 0.00107
Mg3 0.00019 -0.05184 -0.01562
Mg4 -0.00027 -0.01561 0.00272
Mg5 -0.00003 -0.00237 -0.00045
Zn1 0.00149 0.00055 0.00527
Zn2 0.00162 0.00989 -0.00273
Zn3 -0.00171 0.00044 0.00271
Zn4 0.02714 -0.04923 0.01406
Zn5 0.00216 -0.00419 -0.00306
Zn6 0.00037 0.00495 0.00289
Zn7 -0.00022 0.00602 -0.00395
Zn8 0.00420 -0.00518 -0.00027
Sn1 0.01270 -0.00159 -0.00569
Sn2 0.00577 0.00235 0.00604
Sn3 -0.00093 0.00505 -0.00204
Sn4 -0.00066 -0.00738 0.00164
Sn5 0.00207 0.00233 0.00110

F13 moved by 0.00006 0.00492 0.01417
O1 -0.00114 -0.00347 0.00324
O2 0.00266 0.00262 0.00213
O3 -0.00108 -0.00307 0.00389
O4 -0.00074 0.00018 -0.00056
F1 0.00011 0.00045 -0.00243
F2 0.00050 0.00040 0.00003
F3 0.00073 0.00056 0.00003
F4 0.00009 0.00225 -0.00180
F5 -0.00056 0.00288 0.00117
F6 -0.00046 -0.00674 -0.00408
F7 0.00608 0.00423 -0.00131
F8 -0.00040 0.00182 -0.00106
F9 -0.00268 -0.00052 0.00171
F10 0.00150 0.00210 -0.00315
F11 -0.00108 0.00078 -0.00113
F12 0.00889 -0.00292 0.00370
F13 0.00975 -0.08672 -0.12052
F14 -0.00136 -0.00007 0.00303
F15 -0.00028 -0.00060 -0.00207
F16 -0.00184 0.03701 0.03117
F17 -0.00049 -0.00172 0.00086
F18 -0.00066 -0.00084 0.00086
F19 -0.00709 -0.00374 0.00594
F20 -0.00056 0.00177 0.00330
F21 -0.01070 0.00316 0.01606
F22 -0.00010 -0.00013 0.00059
F23 -0.00332 -0.00040 -0.00757
F24 0.00129 0.00125 0.00177
F25 0.00099 -0.00112 -0.00263
F26 -0.00119 0.00626 0.01984
F27 -0.00437 -0.00043 0.00107
F28 -0.00666 0.00383 -0.00156
Mg1 -0.00025 -0.00369 0.00149
Mg2 -0.00076 -0.00205 0.00337
Mg3 0.00065 0.04216 0.02605
Mg4 0.00065 0.00224 0.03421
Mg5 -0.00109 0.00501 0.00953
Zn1 0.00076 -0.00295 -0.00385
Zn2 0.00108 0.00027 0.00168
Zn3 0.00186 -0.00722 -0.00670
Zn4 -0.00407 0.00736 0.00878
Zn5 0.00233 -0.00823 -0.01220
Zn6 0.00041 0.00311 0.00374
Zn7 0.00041 0.00328 -0.00274
Zn8 0.00181 0.00345 -0.00513
Sn1 0.01354 0.00058 -0.01089
Sn2 -0.00649 -0.00842 0.00277
Sn3 -0.00083 0.00470 -0.00167
Sn4 0.00242 0.00029 0.00333
Sn5 0.00164 0.00112 -0.00230

F13 moved by -0.00006 -0.00492 -0.01417
O1 -0.00271 0.00307 -0.00183
O2 -0.00107 -0.00293 -0.00209
O3 0.00142 -0.00155 -0.00124
O4 -0.00106 -0.00036 -0.00290
F1 -0.00006 0.00014 0.00194
F2 0.00085 -0.00191 -0.00040
F3 0.00166 0.00068 -0.00026
F4 -0.00013 -0.00069 0.00071
F5 -0.00018 -0.00276 -0.00003
F6 -0.00102 0.00541 0.00252
F7 -0.00586 -0.00600 -0.00022
F8 -0.00045 -0.00118 -0.00043
F9 -0.00006 0.00050 -0.00146
F10 -0.00052 -0.00242 0.00203
F11 -0.00036 -0.00025 0.00114
F12 -0.00543 0.00232 -0.00447
F13 -0.00871 0.08178 0.12220
F14 -0.00176 0.00051 -0.00480
F15 -0.00044 -0.00018 0.00065
F16 0.00315 -0.03367 -0.03567
F17 -0.00187 0.00049 0.00039
F18 -0.00148 -0.00102 -0.00290
F19 0.00634 0.00292 -0.00545
F20 -0.00261 -0.00146 -0.00233
F21 -0.00982 0.00352 0.00885
F22 -0.00005 0.00036 -0.00043
F23 0.00147 0.00195 0.00172
F24 0.00004 0.00139 -0.00065
F25 0.00055 0.00003 -0.00532
F26 -0.00065 -0.00748 -0.02370
F27 -0.00287 -0.00228 -0.00248
F28 0.00838 -0.00464 -0.00166
Mg1 0.00010 0.00018 -0.00235
Mg2 -0.00016 0.00075 -0.00026
Mg3 -0.00019 -0.03595 -0.02686
Mg4 -0.00103 0.00091 -0.02668
Mg5 -0.00043 -0.00103 -0.00575
Zn1 0.00113 0.00196 0.00273
Zn2 0.00089 0.00064 0.00128
Zn3 -0.00182 0.00242 0.00424
Zn4 0.00171 -0.00867 -0.00537
Zn5 0.00224 -0.00040 -0.00063
Zn6 0.00005 0.00275 0.00553
Zn7 0.00026 -0.00019 -0.00263
Zn8 0.00274 -0.00466 0.00668
Sn1 0.01191 0.00137 0.00237
Sn2 0.00501 0.00387 -0.00025
Sn3 -0.00062 0.00246 0.00232
Sn4 0.00166 -0.00245 0.00029
Sn5 0.00176 0.00182 0.00390

F14 moved by 0.01500 -0.00001 -0.00001
O1 -0.00151 -0.00073 0.00045
O2 -0.00683 -0.00190 0.00038
O3 -0.00309 -0.00202 0.00294
O4 -0.00414 0.01276 -0.00484
F1 0.00019 0.00001 -0.00028
F2 0.00320 -0.00066 -0.00132
F3 0.00079 0.00083 0.00008
F4 0.00003 0.00055 -0.00066
F5 -0.00073 0.00053 0.00026
F6 -0.00099 0.00031 -0.00149
F7 0.00021 -0.00083 -0.00102
F8 -0.00020 0.00048 -0.00084
F9 0.01335 0.00858 0.00420
F10 -0.00049 -0.00027 -0.00105
F11 -0.00082 0.00032 -0.00037
F12 0.00199 -0.00015 -0.00005
F13 0.00018 -0.00047 -0.00070
F14 -0.05550 0.00900 -0.03009
F15 -0.00004 0.00001 -0.00124
F16 -0.00176 0.00313 0.00119
F17 -0.00086 -0.00070 0.00099
F18 0.01591 -0.01894 -0.00028
F19 -0.00042 0.00007 0.00079
F20 0.00301 0.00428 -0.00221
F21 -0.01217 0.00676 0.01347
F22 -0.00124 0.00016 0.00050
F23 -0.00026 0.00058 -0.00254
F24 0.00209 0.00019 0.00069
F25 0.00171 -0.00024 -0.00371
F26 -0.00636 0.00027 -0.00501
F27 0.00254 -0.00457 0.00184
F28 0.00075 -0.00035 -0.00166
Mg1 0.00009 -0.00203 -0.00026
Mg2 -0.00059 -0.00053 0.00202
Mg3 0.00049 0.00095 0.00012
Mg4 0.00078 -0.00010 0.00490
Mg5 -0.00114 0.00147 0.00172
Zn1 -0.00152 -0.00069 -0.00010
Zn2 0.00281 0.00052 0.00325
Zn3 0.01426 -0.00644 0.01498
Zn4 -0.00114 -0.00043 0.00110
Zn5 0.00628 -0.01110 -0.00087
Zn6 -0.00377 0.00319 0.00333
Zn7 0.00000 0.00173 -0.00277
Zn8 0.00554 0.00576 0.00572
Sn1 0.00991 -0.00532 -0.00407
Sn2 0.00158 -0.00089 0.00350
Sn3 0.00055 0.00118 -0.00225
Sn4 0.00087 -0.00033 0.00046
Sn5 0.01640 -0.00387 0.00078

F14 moved by -0.01500 0.00001 0.00001
O1 -0.00230 0.00034 0.00103
O2 0.00859 0.00172 -0.00047
O3 0.00351 -0.00254 -0.00029
O4 0.00244 -0.01315 0.00144
F1 -0.00014 0.00057 -0.00021
F2 -0.00191 -0.00083 0.00099
F3 0.00159 0.00039 -0.00031
F4 -0.00007 0.00102 -0.00043
F5 0.00000 -0.00046 0.00090
F6 -0.00050 -0.00149 -0.00017
F7 -0.00004 -0.00096 -0.00045
F8 -0.00065 0.00014 -0.00064
F9 -0.01582 -0.00840 -0.00379
F10 0.00140 -0.00016 -0.00010
F11 -0.00062 0.00021 0.00038
F12 0.00157 -0.00049 -0.00070
F13 0.00043 -0.00082 -0.00099
F14 0.05216 -0.00680 0.02620
F15 -0.00069 -0.00080 -0.00016
F16 0.00283 0.00161 -0.00449
F17 -0.00149 -0.00054 0.00026
F18 -0.01799 0.01670 -0.00177
F19 -0.00043 -0.00095 -0.00028
F20 -0.00629 -0.00396 0.00313
F21 -0.00844 -0.00022 0.01139
F22 0.00109 0.00006 -0.00034
F23 -0.00141 0.00099 -0.00330
F24 -0.00077 0.00251 0.00043
F25 -0.00016 -0.00088 -0.00425
F26 0.00449 -0.00171 0.00070
F27 -0.00972 0.00191 -0.00329
F28 0.00107 -0.00050 -0.00151
Mg1 -0.00023 -0.00142 -0.00062
Mg2 -0.00033 -0.00076 0.00107
Mg3 0.00008 0.00209 -0.00181
Mg4 -0.00098 0.00231 0.00623
Mg5 -0.00039 0.00247 0.00208
Zn1 0.00341 -0.00031 -0.00105
Zn2 -0.00087 0.00033 -0.00030
Zn3 -0.01358 0.00089 -0.01602
Zn4 -0.00099 -0.00128 0.00232
Zn5 -0.00162 0.00223 -0.01171
Zn6 0.00427 0.00274 0.00592
Zn7 0.00066 0.00140 -0.00260
Zn8 -0.00084 -0.00718 -0.00415
Sn1 0.01561 0.00723 -0.00441
Sn2 -0.00319 -0.00367 -0.00090
Sn3 -0.00203 0.00601 0.00293
Sn4 0.00316 -0.00187 0.00312
Sn5 -0.01398 0.00634 0.00095

F14 moved by 0.00137 0.01494 -0.00002
O1 -0.00253 -0.00031 0.00212
O2 0.00938 0.00514 -0.01445
O3 0.00712 0.00964 0.00357
O4 -0.00310 0.00760 -0.00186
F1 0.00014 0.00060 -0.00088
F2 0.00105 -0.00037 -0.00248
F3 0.00114 0.00194 -0.00027
F4 0.00073 0.00149 -0.00248
F5 -0.00034 0.00147 -0.00226
F6 -0.00090 0.00102 -0.00153
F7 0.00025 -0.00124 -0.00182
F8 -0.00041 0.00269 -0.00282
F9 0.00299 -0.00452 0.00314
F10 -0.00053 -0.00024 -0.00160
F11 -0.00113 0.00102 -0.00187
F12 0.00168 -0.00064 0.00139
F13 0.00026 -0.00161 -0.00081
F14 0.00165 -0.09984 0.05992
F15 -0.00020 0.00102 -0.00182
F16 -0.00024 -0.00048 0.00064
F17 -0.00111 0.00027 0.00071
F18 -0.01138 0.01340 -0.00189
F19 0.00004 0.00011 0.00310
F20 0.01124 0.00703 -0.00360
F21 -0.00425 0.02267 0.02305
F22 0.00000 0.00244 0.00019
F23 -0.00001 -0.00049 -0.00195
F24 0.00123 -0.00308 0.00122
F25 0.00077 0.00177 -0.00307
F26 0.00051 -0.01427 -0.00527
F27 -0.01674 0.00354 -0.00624
F28 0.00075 -0.00146 -0.00246
Mg1 -0.00003 -0.00429 0.00178
Mg2 -0.00048 -0.00214 0.00424
Mg3 0.00044 0.00213 0.00202
Mg4 0.00092 0.00025 0.00006
Mg5 -0.00117 0.00172 0.00152
Zn1 0.00096 0.00245 0.00583
Zn2 0.00164 -0.00379 0.00396
Zn3 -0.01006 0.01165 -0.01387
Zn4 -0.00132 0.00056 0.00084
Zn5 -0.00091 0.03796 -0.03254
Zn6 -0.00010 -0.00285 0.00708
Zn7 0.00010 -0.00104 -0.00287
Zn8 0.00225 0.00172 -0.00837
Sn1 0.00692 -0.00225 -0.01056
Sn2 -0.00054 0.00336 0.00436
Sn3 0.00021 -0.00542 -0.00029
Sn4 0.00083 0.00187 -0.00036
Sn5 0.00221 0.00185 -0.00046

F14 moved by -0.00137 -0.01494 0.00002
O1 -0.00129 -0.00007 -0.00061
O2 -0.00777 -0.00539 0.01477
O3 -0.00701 -0.01460 -0.00101
O4 0.00130 -0.00766 -0.00159
F1 -0.00009 -0.00002 0.00038
F2 0.00029 -0.00110 0.00209
F3 0.00125 -0.00072 0.00004
F4 -0.00079 0.00008 0.00138
F5 -0.00039 -0.00140 0.00344
F6 -0.00060 -0.00217 -0.00015
F7 -0.00008 -0.00056 0.00034
F8 -0.00044 -0.00205 0.00132
F9 -0.00586 0.00429 -0.00285
F10 0.00142 -0.00018 0.00043
F11 -0.00031 -0.00049 0.00188
F12 0.00188 -0.00001 -0.00212
F13 0.00035 0.00030 -0.00089
F14 -0.00436 0.09729 -0.05910
F15 -0.00052 -0.00180 0.00039
F16 0.00135 0.00516 -0.00397
F17 -0.00125 -0.00151 0.00053
F18 0.00966 -0.01548 -0.00005
F19 -0.00087 -0.00099 -0.00255
F20 -0.01418 -0.00664 0.00446
F21 -0.01612 -0.01541 0.00221
F22 -0.00014 -0.00221 -0.00003
F23 -0.00166 0.00206 -0.00390
F24 0.00008 0.00573 -0.00007
F25 0.00078 -0.00286 -0.00487
F26 -0.00235 0.01274 0.00086
F27 0.00932 -0.00621 0.00474
F28 0.00107 0.00060 -0.00072
Mg1 -0.00012 0.00081 -0.00263
Mg2 -0.00044 0.00084 -0.00110
Mg3 0.00013 0.00090 -0.00368
Mg4 -0.00110 0.00197 0.01098
Mg5 -0.00036 0.00222 0.00228
Zn1 0.00093 -0.00341 -0.00693
Zn2 0.00033 0.00464 -0.00096
Zn3 0.01029 -0.01639 0.01161
Zn4 -0.00080 -0.00225 0.00261
Zn5 0.00502 -0.04312 0.01634
Zn6 0.00055 0.00869 0.00218
Zn7 0.00056 0.00415 -0.00250
Zn8 0.00237 -0.00324 0.00981
Sn1 0.01848 0.00428 0.00198
Sn2 -0.00101 -0.00795 -0.00172
Sn3 -0.00165 0.01259 0.00086
Sn4 0.00322 -0.00407 0.00394
Sn5 0.00086 0.00068 0.00212

F14 moved by 0.00006 0.00492 0.01417
O1 -0.00250 0.00156 0.00159
O2 -0.01354 -0.01332 0.01158
O3 0.00848 0.00504 -0.00137
O4 -0.00174 -0.00111 -0.00392
F1 -0.00009 0.00034 0.00125
F2 0.00122 -0.00175 -0.00077
F3 0.00136 0.00050 -0.00003
F4 -0.00080 -0.00020 0.00145
F5 -0.00026 -0.00219 0.00190
F6 -0.00074 -0.00085 0.00017
F7 -0.00078 -0.00128 0.00070
F8 -0.00038 -0.00057 0.00011
F9 0.00979 0.00829 -0.00003
F10 0.00075 -0.00016 0.00117
F11 -0.00016 -0.00026 0.00165
F12 0.00129 0.00056 0.00028
F13 0.00016 0.00118 0.00232
F14 -0.02661 0.02660 -0.09952
F15 -0.00037 -0.00079 -0.00018
F16 -0.00038 0.00529 0.00648
F17 -0.00139 -0.00011 0.00073
F18 -0.00477 0.00009 -0.01031
F19 0.00026 0.00018 0.00056
F20 -0.00571 -0.00341 -0.00120
F21 -0.00797 0.01283 0.01181
F22 0.00013 -0.00024 -0.00075
F23 -0.00039 0.00111 -0.00123
F24 -0.00113 0.00250 0.00014
F25 0.00079 -0.00026 -0.00492
F26 -0.00193 0.00006 0.03586
F27 0.00121 -0.00455 -0.00138
F28 0.00179 -0.00048 -0.00017
Mg1 0.00004 -0.00045 -0.00264
Mg2 -0.00040 0.00036 -0.00005
Mg3 -0.00002 0.00399 -0.00735
Mg4 0.00011 -0.00222 0.00298
Mg5 -0.00070 0.00143 -0.00042
Zn1 0.00094 0.00041 -0.00173
Zn2 0.00110 0.00457 0.00094
Zn3 0.01801 -0.00940 0.02791
Zn4 -0.00187 -0.00251 -0.00245
Zn5 0.00432 -0.01767 0.01392
Zn6 0.00011 0.00298 0.00587
Zn7 0.00039 0.00092 -0.00293
Zn8 0.00607 -0.01239 0.00118
Sn1 0.01061 -0.00263 0.00112
Sn2 0.00365 -0.00346 -0.00322
Sn3 -0.00103 0.00118 0.00289
Sn4 0.00108 -0.00236 0.00005
Sn5 0.00195 0.00271 0.00989

F14 moved by -0.00006 -0.00492 -0.01417
O1 -0.00131 -0.00197 -0.00006
O2 0.01503 0.01273 -0.01138
O3 -0.00823 -0.00985 0.00408
O4 -0.00011 0.00104 0.00043
F1 0.00014 0.00022 -0.00174
F2 0.00011 0.00030 0.00035
F3 0.00102 0.00072 -0.00018
F4 0.00074 0.00175 -0.00254
F5 -0.00047 0.00231 -0.00073
F6 -0.00076 -0.00029 -0.00188
F7 0.00098 -0.00049 -0.00218
F8 -0.00047 0.00119 -0.00159
F9 -0.01241 -0.00828 0.00025
F10 0.00013 -0.00028 -0.00234
F11 -0.00127 0.00078 -0.00164
F12 0.00226 -0.00120 -0.00104
F13 0.00044 -0.00248 -0.00404
F14 0.02195 -0.02558 0.09758
F15 -0.00036 0.00002 -0.00126
F16 0.00146 -0.00049 -0.00951
F17 -0.00096 -0.00114 0.00054
F18 0.00267 -0.00187 0.00836
F19 -0.00108 -0.00105 -0.00006
F20 0.00245 0.00367 0.00220
F21 -0.01253 -0.00601 0.01306
F22 -0.00026 0.00047 0.00089
F23 -0.00126 0.00047 -0.00462
F24 0.00245 0.00019 0.00102
F25 0.00076 -0.00083 -0.00301
F26 0.00015 -0.00143 -0.04213
F27 -0.00834 0.00181 0.00004
F28 0.00000 -0.00036 -0.00301
Mg1 -0.00018 -0.00302 0.00175
Mg2 -0.00052 -0.00165 0.00318
Mg3 0.00060 -0.00103 0.00577
Mg4 -0.00031 0.00437 0.00814
Mg5 -0.00083 0.00249 0.00424
Zn1 0.00095 -0.00143 0.00053
Zn2 0.00087 -0.00368 0.00206
Zn3 -0.01653 0.00348 -0.02888
Zn4 -0.00029 0.00084 0.00585
Zn5 0.00020 0.00965 -0.02678
Zn6 0.00034 0.00285 0.00342
Zn7 0.00027 0.00222 -0.00247
Zn8 -0.00146 0.01102 0.00015
Sn1 0.01487 0.00461 -0.00958
Sn2 -0.00511 -0.00107 0.00583
Sn3 -0.00041 0.00600 -0.00230
Sn4 0.00298 0.00018 0.00349
Sn5 0.00158 0.00016 -0.00830

F15 moved by 0.01500 -0.00001 -0.00001
O1 -0.00206 -0.00022 0.00074
O2 0.00215 -0.00051 0.00019
O3 0.00098 -0.00198 0.00056
O4 0.00423 0.00380 -0.01087
F1 -0.00049 -0.00008 -0.00043
F2 -0.00247 -0.00395 0.00065
F3 0.00129 0.00043 -0.00054
F4 0.00581 0.00814 0.00212
F5 0.00048 0.00016 0.00067
F6 0.00759 -0.00204 -0.00052
F7 0.00250 0.00235 -0.00803
F8 -0.00163 0.00030 -0.00063
F9 -0.00149 0.00039 0.00014
F10 0.00108 -0.00040 -0.00045
F11 0.00906 -0.00619 -0.00502
F12 0.00224 -0.00498 -0.00159
F13 0.00103 -0.00091 -0.00068
F14 -0.00123 0.00036 -0.00095
F15 -0.04794 -0.00044 0.00816
F16 0.00112 0.00247 -0.00167
F17 -0.00125 -0.00061 0.00098
F18 -0.00115 -0.00124 -0.00067
F19 0.00262 0.00619 0.00302
F20 -0.00135 0.00017 0.00040
F21 -0.00980 0.00336 0.01278
F22 0.00885 -0.00043 0.00839
F23 -0.00135 0.00117 -0.00316
F24 0.00024 0.00160 0.00048
F25 0.00054 -0.00080 -0.00398
F26 -0.00047 -0.00059 -0.00242
F27 -0.00377 -0.00116 -0.00047
F28 0.00078 -0.00326 0.00337
Mg1 -0.00294 -0.00111 -0.00010
Mg2 0.01019 -0.00802 -0.00245
Mg3 -0.00410 0.00160 -0.00209
Mg4 -0.00388 0.00209 0.00614
Mg5 0.00877 0.00891 -0.00080
Zn1 0.00333 -0.00065 -0.00016
Zn2 -0.01073 -0.00056 0.00218
Zn3 -0.00052 -0.00187 -0.00157
Zn4 -0.00131 -0.00081 0.00187
Zn5 0.00200 -0.00439 -0.00639
Zn6 0.00699 0.00270 0.00476
Zn7 0.00064 0.00171 -0.00268
Zn8 0.00194 -0.00074 0.00060
Sn1 0.01386 -0.00011 -0.00599
Sn2 -0.00159 -0.00333 0.00190
Sn3 -0.00293 0.00492 0.00116
Sn4 0.00270 -0.00084 0.00168
Sn5 0.00138 -0.00054 0.00134

F15 moved by -0.01500 0.00001 0.00001
O1 -0.00174 -0.00017 0.00076
O2 -0.00052 0.00026 -0.00017
O3 -0.00062 -0.00263 0.00211
O4 -0.00606 -0.00390 0.00725
F1 0.00054 0.00065 -0.00007
F2 0.00386 0.00233 -0.00098
F3 0.00109 0.00080 0.00033
F4 -0.00582 -0.00642 -0.00316
F5 -0.00121 -0.00008 0.00049
F6 -0.00887 0.00079 -0.00114
F7 -0.00229 -0.00418 0.00664
F8 0.00078 0.00032 -0.00089
F9 -0.00127 -0.00044 0.00012
F10 -0.00020 -0.00001 -0.00072
F11 -0.01066 0.00690 0.00518
F12 0.00129 0.00431 0.00084
F13 -0.00042 -0.00041 -0.00102
F14 -0.00188 0.00010 -0.00084
F15 0.04684 -0.00045 -0.00920
F16 -0.00004 0.00226 -0.00160
F17 -0.00111 -0.00063 0.00028
F18 -0.00099 -0.00062 -0.00135
F19 -0.00346 -0.00718 -0.00253
F20 -0.00183 0.00013 0.00056
F21 -0.01073 0.00331 0.01216
F22 -0.00907 0.00068 -0.00848
F23 -0.00030 0.00041 -0.00269
F24 0.00107 0.00108 0.00066
F25 0.00100 -0.00029 -0.00396
F26 -0.00137 -0.00093 -0.00222
F27 -0.00346 -0.00155 -0.00094
F28 0.00100 0.00240 -0.00653
Mg1 0.00281 -0.00238 -0.00080
Mg2 -0.01091 0.00636 0.00534
Mg3 0.00467 0.00144 0.00041
Mg4 0.00369 0.00015 0.00497
Mg5 -0.01012 -0.00444 0.00438
Zn1 -0.00144 -0.00035 -0.00097
Zn2 0.01268 0.00135 0.00087
Zn3 0.00058 -0.00298 -0.00093
Zn4 -0.00083 -0.00088 0.00156
Zn5 0.00256 -0.00417 -0.00642
Zn6 -0.00649 0.00311 0.00464
Zn7 0.00002 0.00142 -0.00269
Zn8 0.00264 -0.00056 0.00095
Sn1 0.01159 0.00208 -0.00252
Sn2 0.00007 -0.00127 0.00072
Sn3 0.00149 0.00225 -0.00052
Sn4 0.00134 -0.00135 0.00188
Sn5 0.00201 0.00346 0.00025

F15 moved by 0.00137 0.01494 -0.00002
O1 -0.00118 0.00114 0.00030
O2 -0.00125 0.00170 -0.00069
O3 0.00053 -0.00273 -0.00060
O4 0.00596 -0.00166 -0.00869
F1 -0.00034 0.00403 0.00169
F2 -0.00303 0.02627 -0.01156
F3 0.00125 0.00063 0.00048
F4 0.00815 0.00867 0.00274
F5 -0.00029 -0.00193 0.00105
F6 -0.00227 -0.00461 -0.00046
F7 0.00476 -0.00081 -0.00934
F8 -0.00067 -0.00194 0.00345
F9 -0.00070 0.00358 -0.00065
F10 0.00083 0.00135 -0.00025
F11 -0.00775 0.00103 0.00345
F12 -0.00442 0.01087 0.00306
F13 0.00016 0.00128 -0.00173
F14 -0.00112 0.00161 -0.00181
F15 -0.00400 -0.19588 0.00544
F16 0.00135 0.00543 -0.00158
F17 -0.00123 0.00025 0.00129
F18 -0.00156 -0.00073 -0.00322
F19 0.00791 0.01030 0.00686
F20 -0.00072 0.00078 0.00168
F21 -0.00951 0.00377 0.01431
F22 -0.00233 -0.00401 -0.00035
F23 -0.00062 0.00528 -0.00560
F24 0.00036 0.00297 -0.00048
F25 0.00052 -0.00154 -0.00450
F26 -0.00093 0.00009 -0.00366
F27 -0.00423 -0.00118 -0.00037
F28 -0.00231 0.00126 -0.00948
Mg1 -0.00050 -0.00154 -0.00416
Mg2 -0.00700 0.06133 0.03018
Mg3 0.00013 0.00292 0.00101
Mg4 0.00026 -0.00137 0.00509
Mg5 0.00543 0.07071 -0.01950
Zn1 0.00146 0.00284 0.00226
Zn2 -0.00047 0.00576 0.00277
Zn3 0.00318 -0.00806 0.00231
Zn4 -0.00137 -0.00546 0.00206
Zn5 0.00192 -0.00475 -0.00625
Zn6 0.00051 0.01477 0.00493
Zn7 0.00044 0.00068 -0.00414
Zn8 0.00251 -0.00180 0.00254
Sn1 0.01215 -0.00278 -0.01172
Sn2 -0.00213 -0.00950 0.00205
Sn3 -0.00133 0.00596 0.00175
Sn4 0.00273 -0.00452 0.00452
Sn5 0.00065 -0.00036 0.00351

F15 moved by -0.00137 -0.01494 0.00002
O1 -0.00263 -0.00154 0.00122
O2 0.00286 -0.00200 0.00070
O3 -0.00017 -0.00191 0.00329
O4 -0.00784 0.00137 0.00528
F1 0.00038 -0.00344 -0.00216
F2 0.00423 -0.02689 0.01083
F3 0.00113 0.00059 -0.00069
F4 -0.00804 -0.00701 -0.00374
F5 -0.00043 0.00202 0.00009
F6 0.00074 0.00351 -0.00123
F7 -0.00459 -0.00093 0.00789
F8 -0.00018 0.00254 -0.00497
F9 -0.00206 -0.00360 0.00089
F10 0.00006 -0.00178 -0.00091
F11 0.00632 -0.00056 -0.00344
F12 0.00812 -0.01174 -0.00387
F13 0.00044 -0.00257 0.00004
F14 -0.00199 -0.00116 0.00002
F15 0.00479 0.19708 -0.01300
F16 -0.00028 -0.00071 -0.00168
F17 -0.00112 -0.00150 -0.00002
F18 -0.00057 -0.00116 0.00118
F19 -0.00897 -0.01142 -0.00644
F20 -0.00247 -0.00049 -0.00073
F21 -0.01103 0.00291 0.01061
F22 0.00235 0.00424 0.00060
F23 -0.00104 -0.00375 -0.00020
F24 0.00095 -0.00029 0.00161
F25 0.00104 0.00045 -0.00342
F26 -0.00091 -0.00160 -0.00098
F27 -0.00299 -0.00153 -0.00105
F28 0.00414 -0.00208 0.00634
Mg1 0.00035 -0.00192 0.00328
Mg2 0.00527 -0.05790 -0.02370
Mg3 0.00044 0.00006 -0.00263
Mg4 -0.00045 0.00352 0.00601
Mg5 -0.00759 -0.07400 0.02650
Zn1 0.00043 -0.00385 -0.00337
Zn2 0.00241 -0.00481 0.00025
Zn3 -0.00304 0.00318 -0.00474
Zn4 -0.00075 0.00377 0.00135
Zn5 0.00264 -0.00381 -0.00655
Zn6 -0.00009 -0.00879 0.00402
Zn7 0.00021 0.00246 -0.00126
Zn8 0.00208 0.00050 -0.00100
Sn1 0.01332 0.00474 0.00330
Sn2 0.00057 0.00495 0.00057
Sn3 -0.00013 0.00119 -0.00118
Sn4 0.00129 0.00235 -0.00100
Sn5 0.00273 0.00335 -0.00192

F15 moved by 0.00006 0.00492 0.01417
O1 -0.00240 -0.00012 0.00212
O2 0.00047 -0.00165 -0.00311
O3 -0.00019 -0.00434 0.00458
O4 -0.01569 -0.00781 0.00750
F1 -0.00018 0.00397 0.00010
F2 0.00020 -0.00216 -0.00717
F3 0.00009 0.00154 0.00219
F4 0.00668 0.00915 -0.00150
F5 -0.00019 -0.00002 0.00299
F6 -0.00054 -0.00155 -0.00498
F7 -0.00662 -0.00690 0.00612
F8 -0.00086 0.00407 0.00840
F9 -0.00088 0.00163 -0.00061
F10 -0.00009 0.00132 -0.00122
F11 -0.00990 0.00468 0.00032
F12 -0.00106 0.00510 -0.00174
F13 0.00028 -0.00155 -0.00197
F14 -0.00193 -0.00032 -0.00030
F15 0.00798 -0.05989 -0.08405
F16 0.00101 0.00281 -0.00267
F17 -0.00037 0.00012 0.00333
F18 -0.00041 -0.00318 0.00021
F19 0.00382 0.00490 -0.00016
F20 -0.00138 0.00120 0.00397
F21 -0.00965 0.00397 0.01303
F22 0.01657 0.00006 0.00594
F23 -0.00047 -0.00003 -0.00334
F24 0.00083 0.00000 0.00190
F25 0.00118 0.00015 -0.00079
F26 -0.00092 -0.00195 -0.00057
F27 -0.00344 -0.00092 0.00189
F28 0.00455 -0.00708 0.00404
Mg1 -0.00012 -0.00453 -0.00427
Mg2 -0.00618 0.04177 0.03863
Mg3 0.00048 0.00386 -0.00063
Mg4 -0.00011 0.00058 0.00814
Mg5 -0.00051 0.00816 0.01525
Zn1 0.00112 0.00189 -0.00951
Zn2 0.00079 0.00350 0.01322
Zn3 -0.00025 -0.00229 0.00020
Zn4 -0.00076 -0.00187 0.00193
Zn5 0.00207 -0.00440 -0.00969
Zn6 0.00009 0.00851 0.01245
Zn7 0.00030 -0.00179 -0.00736
Zn8 0.00273 0.00060 -0.00183
Sn1 0.01180 -0.00305 -0.00830
Sn2 -0.00142 -0.00580 0.00531
Sn3 -0.00064 0.00176 -0.00741
Sn4 0.00142 0.00107 -0.00010
Sn5 0.00261 0.00690 -0.00047

F15 moved by -0.00006 -0.00492 -0.01417
O1 -0.00140 -0.00027 -0.00063
O2 0.00117 0.00141 0.00315
O3 0.00054 -0.00026 -0.00192
O4 0.01415 0.00779 -0.01104
F1 0.00022 -0.00336 -0.00060
F2 0.00116 0.00049 0.00690
F3 0.00228 -0.00031 -0.00241
F4 -0.00668 -0.00752 0.00037
F5 -0.00054 0.00009 -0.00185
F6 -0.00100 0.00040 0.00331
F7 0.00672 0.00502 -0.00759
F8 0.00000 -0.00337 -0.00973
F9 -0.00189 -0.00170 0.00089
F10 0.00098 -0.00175 0.00005
F11 0.00840 -0.00414 -0.00035
F12 0.00464 -0.00576 0.00105
F13 0.00033 0.00026 0.00026
F14 -0.00118 0.00077 -0.00148
F15 -0.00788 0.05369 0.08230
F16 0.00007 0.00193 -0.00059
F17 -0.00197 -0.00135 -0.00209
F18 -0.00173 0.00134 -0.00224
F19 -0.00470 -0.00580 0.00076
F20 -0.00181 -0.00091 -0.00301
F21 -0.01089 0.00270 0.01193
F22 -0.01707 0.00019 -0.00586
F23 -0.00119 0.00164 -0.00253
F24 0.00049 0.00267 -0.00076
F25 0.00037 -0.00124 -0.00716
F26 -0.00092 0.00044 -0.00409
F27 -0.00377 -0.00180 -0.00330
F28 -0.00271 0.00615 -0.00723
Mg1 -0.00004 0.00106 0.00342
Mg2 0.00467 -0.03870 -0.03349
Mg3 0.00009 -0.00085 -0.00095
Mg4 -0.00008 0.00158 0.00294
Mg5 -0.00097 -0.00378 -0.01167
Zn1 0.00078 -0.00281 0.00835
Zn2 0.00118 -0.00259 -0.01032
Zn3 0.00030 -0.00256 -0.00272
Zn4 -0.00137 0.00015 0.00151
Zn5 0.00249 -0.00416 -0.00312
Zn6 0.00026 -0.00209 -0.00471
Zn7 0.00037 0.00488 0.00198
Zn8 0.00186 -0.00191 0.00339
Sn1 0.01368 0.00504 -0.00026
Sn2 -0.00010 0.00121 -0.00270
Sn3 -0.00081 0.00542 0.00807
Sn4 0.00262 -0.00328 0.00368
Sn5 0.00078 -0.00402 0.00207

F16 moved by 0.01500 -0.00001 -0.00001
O1 -0.00137 -0.00061 0.00134
O2 -0.00534 0.00622 0.00584
O3 -0.00077 -0.00120 0.00213
O4 0.00000 0.00072 -0.00082
F1 0.00643 -0.00334 -0.00058
F2 0.00562 -0.00193 0.00189
F3 0.00086 0.00065 -0.00058
F4 -0.00056 0.00917 -0.00400
F5 -0.00053 0.00064 -0.00011
F6 -0.00132 0.00055 -0.00099
F7 0.00013 -0.00044 -0.00044
F8 -0.00014 0.00059 -0.00132
F9 0.01451 0.00516 -0.01210
F10 -0.00381 -0.00060 -0.00466
F11 -0.00162 0.00050 -0.00032
F12 0.00601 -0.00370 -0.00074
F13 -0.00731 -0.00011 -0.00388
F14 -0.00384 -0.00035 -0.00164
F15 0.00021 0.00036 -0.00048
F16 -0.04932 -0.00403 0.02187
F17 -0.00076 -0.00097 -0.00018
F18 -0.00059 -0.00157 -0.00108
F19 0.00380 0.00690 -0.00096
F20 -0.00185 0.00006 -0.00034
F21 -0.01303 0.00382 0.01161
F22 -0.00067 0.00112 0.00051
F23 0.00487 0.00143 -0.00112
F24 0.00130 0.00065 0.00067
F25 0.00116 -0.00008 -0.00402
F26 -0.00102 -0.00084 -0.00231
F27 -0.00336 -0.00150 -0.00114
F28 0.00093 -0.00009 -0.00153
Mg1 0.00136 -0.00241 0.00187
Mg2 -0.00297 -0.00129 0.00196
Mg3 0.00062 0.00017 -0.00098
Mg4 0.01238 -0.00858 0.00692
Mg5 -0.00356 0.00058 0.00165
Zn1 0.00063 -0.00067 -0.00005
Zn2 0.00213 -0.00244 0.00064
Zn3 0.00543 0.00236 0.00063
Zn4 0.00093 0.00105 -0.01023
Zn5 0.00281 -0.00434 -0.00566
Zn6 -0.00032 0.00249 0.00412
Zn7 0.00002 0.00205 -0.00239
Zn8 0.00283 -0.00024 0.00049
Sn1 0.01073 -0.00398 0.00019
Sn2 0.01758 -0.00604 0.00086
Sn3 -0.00067 0.00260 0.00026
Sn4 0.00005 0.00018 0.00105
Sn5 0.00132 0.00136 -0.00185

F16 moved by -0.01500 0.00001 0.00001
O1 -0.00245 0.00023 0.00017
O2 0.00720 -0.00641 -0.00583
O3 0.00115 -0.00344 0.00054
O4 -0.00178 -0.00088 -0.00263
F1 -0.00643 0.00388 0.00019
F2 -0.00432 0.00035 -0.00231
F3 0.00151 0.00057 0.00037
F4 0.00055 -0.00777 0.00296
F5 -0.00019 -0.00057 0.00127
F6 -0.00017 -0.00175 -0.00069
F7 0.00004 -0.00136 -0.00104
F8 -0.00072 0.00002 -0.00015
F9 -0.01701 -0.00515 0.01197
F10 0.00483 0.00025 0.00345
F11 0.00017 0.00001 0.00033
F12 -0.00250 0.00316 -0.00001
F13 0.00801 -0.00144 0.00187
F14 0.00076 0.00083 -0.00010
F15 -0.00094 -0.00116 -0.00094
F16 0.05153 0.01012 -0.02501
F17 -0.00158 -0.00026 0.00145
F18 -0.00156 -0.00027 -0.00095
F19 -0.00467 -0.00770 0.00148
F20 -0.00135 0.00024 0.00131
F21 -0.00754 0.00275 0.01348
F22 0.00052 -0.00090 -0.00037
F23 -0.00648 0.00020 -0.00466
F24 0.00001 0.00203 0.00047
F25 0.00040 -0.00102 -0.00392
F26 -0.00082 -0.00067 -0.00235
F27 -0.00385 -0.00121 -0.00026
F28 0.00090 -0.00077 -0.00165
Mg1 -0.00153 -0.00107 -0.00277
Mg2 0.00209 0.00006 0.00114
Mg3 -0.00005 0.00291 -0.00063
Mg4 -0.01254 0.01088 0.00418
Mg5 0.00204 0.00335 0.00216
Zn1 0.00127 -0.00031 -0.00110
Zn2 -0.00018 0.00333 0.00237
Zn3 -0.00524 -0.00759 -0.00333
Zn4 -0.00283 -0.00285 0.01382
Zn5 0.00174 -0.00422 -0.00719
Zn6 0.00078 0.00340 0.00518
Zn7 0.00064 0.00107 -0.00303
Zn8 0.00176 -0.00108 0.00106
Sn1 0.01481 0.00590 -0.00871
Sn2 -0.02122 0.00060 0.00210
Sn3 -0.00079 0.00460 0.00036
Sn4 0.00397 -0.00238 0.00248
Sn5 0.00200 0.00157 0.00345

F16 moved by 0.00137 0.01494 -0.00002
O1 -0.00211 -0.00154 0.00167
O2 0.02291 0.02597 0.00963
O3 -0.00045 0.00028 0.00337
O4 0.00085 0.00419 0.00056
F1 0.00008 0.00043 -0.00301
F2 -0.00107 0.00360 -0.00003
F3 0.00096 0.00098 -0.00090
F4 0.00031 0.00316 -0.00254
F5 -0.00041 0.00123 0.00027
F6 -0.00103 0.00473 -0.00090
F7 0.00098 0.00040 0.00040
F8 -0.00037 0.00176 -0.00149
F9 -0.00300 -0.00895 0.00124
F10 0.00459 0.00279 -0.01147
F11 -0.00106 0.00181 -0.00117
F12 -0.00485 0.00253 -0.00020
F13 -0.00307 0.01756 0.03023
F14 -0.00101 -0.00271 0.00308
F15 -0.00020 0.00275 -0.00128
F16 -0.01039 -0.13155 -0.02275
F17 -0.00084 -0.00088 -0.00042
F18 -0.00083 -0.00018 0.00059
F19 0.00869 0.00891 -0.00283
F20 -0.00161 -0.00065 -0.00093
F21 -0.00775 0.00909 -0.00072
F22 -0.00049 0.00244 0.00036
F23 0.00231 -0.00123 -0.00077
F24 0.00115 0.00014 0.00161
F25 0.00088 0.00036 -0.00346
F26 -0.00095 -0.00101 0.00010
F27 -0.00335 -0.00199 -0.00130
F28 -0.00008 0.00027 -0.00021
Mg1 -0.00015 -0.00420 0.00195
Mg2 -0.00058 -0.00409 0.00352
Mg3 0.00056 -0.00388 -0.00397
Mg4 -0.00362 0.03122 0.00401
Mg5 -0.00176 -0.00090 -0.00147
Zn1 0.00068 -0.00095 -0.00113
Zn2 0.00102 -0.00827 0.00385
Zn3 -0.00517 0.01591 0.00484
Zn4 -0.00364 0.01266 -0.00293
Zn5 0.00295 -0.00199 -0.00514
Zn6 -0.00019 -0.00054 0.00438
Zn7 0.00035 0.00153 -0.00144
Zn8 0.00217 0.00028 -0.00182
Sn1 0.00774 0.00327 0.00295
Sn2 0.00062 0.01248 0.00259
Sn3 -0.00012 0.00023 -0.00003
Sn4 0.00124 0.00111 -0.00080
Sn5 -0.00096 0.00148 -0.00611

F16 moved by -0.00137 -0.01494 0.00002
O1 -0.00170 0.00114 -0.00018
O2 -0.02191 -0.02716 -0.01002
O3 0.00081 -0.00488 -0.00072
O4 -0.00268 -0.00437 -0.00405
F1 -0.00003 0.00022 0.00249
F2 0.00248 -0.00512 -0.00033
F3 0.00143 0.00024 0.00067
F4 -0.00037 -0.00151 0.00144
F5 -0.00032 -0.00113 0.00088
F6 -0.00047 -0.00584 -0.00077
F7 -0.00079 -0.00219 -0.00187
F8 -0.00048 -0.00111 -0.00001
F9 0.00015 0.00884 -0.00087
F10 -0.00373 -0.00318 0.01051
F11 -0.00037 -0.00127 0.00119
F12 0.00832 -0.00314 -0.00055
F13 0.00359 -0.01864 -0.03116
F14 -0.00210 0.00317 -0.00485
F15 -0.00052 -0.00350 -0.00013
F16 0.01304 0.13306 0.02032
F17 -0.00152 -0.00035 0.00166
F18 -0.00132 -0.00165 -0.00261
F19 -0.00929 -0.00952 0.00329
F20 -0.00157 0.00093 0.00188
F21 -0.01277 -0.00235 0.02545
F22 0.00036 -0.00221 -0.00022
F23 -0.00400 0.00274 -0.00507
F24 0.00017 0.00252 -0.00047
F25 0.00066 -0.00146 -0.00449
F26 -0.00089 -0.00050 -0.00473
F27 -0.00387 -0.00073 -0.00011
F28 0.00188 -0.00112 -0.00296
Mg1 0.00001 0.00069 -0.00280
Mg2 -0.00036 0.00275 -0.00042
Mg3 0.00002 0.00688 0.00231
Mg4 0.00255 -0.02439 0.00666
Mg5 0.00021 0.00484 0.00523
Zn1 0.00121 -0.00004 -0.00001
Zn2 0.00094 0.00914 -0.00090
Zn3 0.00586 -0.02166 -0.00842
Zn4 0.00153 -0.01425 0.00648
Zn5 0.00161 -0.00655 -0.00766
Zn6 0.00065 0.00638 0.00491
Zn7 0.00031 0.00158 -0.00390
Zn8 0.00242 -0.00157 0.00338
Sn1 0.01769 -0.00123 -0.01140
Sn2 -0.00278 -0.01745 0.00009
Sn3 -0.00133 0.00693 0.00070
Sn4 0.00281 -0.00327 0.00439
Sn5 0.00438 0.00139 0.00775

F16 moved by 0.00006 0.00492 0.01417
O1 -0.00139 -0.00072 0.00370
O2 0.01952 0.01992 -0.00136
O3 0.00006 -0.00192 0.00438
O4 0.00012 0.00273 -0.00032
F1 0.00368 -0.00524 0.00072
F2 -0.00172 0.00200 -0.00236
F3 0.00096 0.00005 0.00134
F4 0.00040 0.00035 -0.00268
F5 -0.00039 0.00033 0.00159
F6 -0.00092 0.00248 -0.00281
F7 0.00107 0.00055 0.00001
F8 -0.00037 -0.00007 -0.00031
F9 -0.01615 -0.00857 0.00752
F10 -0.01249 -0.01316 0.00754
F11 -0.00109 -0.00011 -0.00182
F12 0.00034 -0.00010 -0.00326
F13 -0.00705 0.03732 0.03257
F14 0.00133 0.00121 0.00761
F15 -0.00036 0.00067 -0.00197
F16 0.01962 -0.06322 -0.08749
F17 -0.00114 -0.00135 0.00228
F18 -0.00115 0.00053 0.00098
F19 0.00183 0.00132 -0.00403
F20 -0.00225 0.00009 0.00189
F21 -0.01157 -0.00345 0.01731
F22 -0.00014 0.00084 0.00002
F23 0.00558 0.00265 -0.00129
F24 0.00035 0.00243 0.00224
F25 0.00111 -0.00069 -0.00212
F26 -0.00100 0.00020 0.00167
F27 -0.00299 -0.00146 0.00063
F28 -0.00027 0.00091 -0.00062
Mg1 0.00053 0.00134 -0.00114
Mg2 -0.00062 0.00032 0.00422
Mg3 0.00048 -0.00544 -0.00385
Mg4 -0.00110 0.01074 0.01816
Mg5 -0.00122 -0.00037 0.00382
Zn1 0.00097 -0.00146 -0.00347
Zn2 0.00093 -0.00443 0.00500
Zn3 -0.00506 0.00658 0.01115
Zn4 -0.00648 0.00422 -0.00426
Zn5 0.00198 -0.00313 -0.01126
Zn6 0.00026 0.00150 0.00501
Zn7 -0.00006 0.00309 -0.00544
Zn8 0.00292 -0.00172 -0.00427
Sn1 0.01464 0.00643 -0.00355
Sn2 -0.00079 0.00424 0.01707
Sn3 -0.00061 0.00360 -0.00218
Sn4 0.00084 -0.00114 -0.00284
Sn5 -0.00120 -0.00082 -0.00374

F16 moved by -0.00006 -0.00492 -0.01417
O1 -0.00242 0.00031 -0.00222
O2 -0.01817 -0.02059 0.00153
O3 0.00029 -0.00270 -0.00170
O4 -0.00192 -0.00291 -0.00314
F1 -0.00355 0.00576 -0.00125
F2 0.00312 -0.00351 0.00201
F3 0.00142 0.00117 -0.00156
F4 -0.00048 0.00130 0.00155
F5 -0.00034 -0.00024 -0.00044
F6 -0.00057 -0.00363 0.00109
F7 -0.00088 -0.00232 -0.00150
F8 -0.00048 0.00071 -0.00118
F9 0.01370 0.00868 -0.00733
F10 0.01315 0.01239 -0.00852
F11 -0.00034 0.00064 0.00183
F12 0.00328 -0.00058 0.00249
F13 0.00736 -0.03707 -0.03302
F14 -0.00453 -0.00079 -0.00966
F15 -0.00037 -0.00145 0.00054
F16 -0.01944 0.06865 0.08366
F17 -0.00121 0.00011 -0.00103
F18 -0.00099 -0.00237 -0.00298
F19 -0.00271 -0.00226 0.00455
F20 -0.00093 0.00022 -0.00091
F21 -0.00897 0.01021 0.00765
F22 0.00000 -0.00062 0.00014
F23 -0.00715 -0.00106 -0.00458
F24 0.00097 0.00024 -0.00111
F25 0.00045 -0.00041 -0.00582
F26 -0.00084 -0.00171 -0.00630
F27 -0.00425 -0.00125 -0.00203
F28 0.00206 -0.00174 -0.00256
Mg1 -0.00066 -0.00481 0.00028
Mg2 -0.00032 -0.00163 -0.00109
Mg3 0.00010 0.00837 0.00222
Mg4 0.00089 -0.00832 -0.00715
Mg5 -0.00031 0.00432 0.00005
Zn1 0.00092 0.00046 0.00232
Zn2 0.00104 0.00531 -0.00203
Zn3 0.00607 -0.01313 -0.01498
Zn4 0.00465 -0.00589 0.00852
Zn5 0.00257 -0.00549 -0.00154
Zn6 0.00020 0.00436 0.00426
Zn7 0.00071 0.00004 0.00007
Zn8 0.00166 0.00045 0.00581
Sn1 0.01086 -0.00449 -0.00503
Sn2 -0.00069 -0.00897 -0.01445
Sn3 -0.00085 0.00358 0.00281
Sn4 0.00321 -0.00103 0.00641
Sn5 0.00461 0.00376 0.00531

F17 moved by 0.01500 -0.00001 -0.00001
O1 0.00534 -0.01314 0.00126
O2 0.00087 0.00036 -0.00033
O3 0.00070 0.00117 0.00206
O4 -0.00571 0.00423 -0.00010
F1 0.00634 -0.00283 0.01093
F2 0.00029 -0.00033 0.00059
F3 0.02453 -0.00243 0.00434
F4 -0.00278 0.00035 -0.00229
F5 0.00012 -0.00572 0.00057
F6 -0.00073 -0.00101 -0.00046
F7 0.00123 -0.00048 -0.00012
F8 0.00656 0.01908 0.00654
F9 -0.00137 0.00021 0.00003
F10 0.00844 0.00735 -0.01180
F11 0.00157 -0.00033 -0.00112
F12 0.00149 -0.00037 0.00009
F13 0.00059 -0.00084 -0.00006
F14 -0.00124 0.00027 -0.00114
F15 -0.00043 -0.00044 0.00015
F16 0.00095 0.00267 -0.00171
F17 -0.15614 0.01945 0.03865
F18 -0.00094 -0.00143 -0.00212
F19 -0.00009 -0.00052 0.00051
F20 -0.00035 -0.00020 -0.00017
F21 -0.00911 0.00174 0.01295
F22 0.00279 0.00121 0.00108
F23 -0.00197 0.00020 -0.00245
F24 -0.00010 0.00088 0.00035
F25 0.00357 -0.00339 -0.02902
F26 -0.00034 -0.00251 -0.00252
F27 -0.00494 -0.00136 -0.00164
F28 0.00011 -0.00028 -0.00114
Mg1 0.03052 -0.01853 -0.01746
Mg2 -0.00065 -0.00219 -0.00305
Mg3 0.00006 0.00348 -0.00060
Mg4 -0.00028 0.00157 0.00424
Mg5 -0.00060 0.00206 0.00080
Zn1 0.00063 -0.00368 0.00169
Zn2 0.00068 0.00043 0.00137
Zn3 -0.00052 -0.00215 -0.00115
Zn4 -0.00607 -0.00088 -0.00115
Zn5 0.00243 -0.00241 -0.00679
Zn6 0.00028 0.00407 0.00815
Zn7 0.06224 0.00229 -0.00892
Zn8 -0.00127 0.00012 0.00404
Sn1 0.01116 0.00079 -0.00371
Sn2 0.00217 -0.00363 0.00384
Sn3 0.00882 -0.00361 -0.00640
Sn4 0.00851 0.00043 0.00198
Sn5 0.00260 0.00033 0.00119

F17 moved by -0.01500 0.00001 0.00001
O1 -0.00930 0.01312 0.00025
O2 0.00075 -0.00063 0.00035
O3 -0.00036 -0.00579 0.00063
O4 0.00396 -0.00441 -0.00335
F1 -0.00638 0.00349 -0.01173
F2 0.00106 -0.00117 -0.00098
F3 -0.02121 0.00358 -0.00444
F4 0.00273 0.00125 0.00131
F5 -0.00088 0.00582 0.00057
F6 -0.00076 -0.00015 -0.00123
F7 -0.00105 -0.00132 -0.00136
F8 -0.00744 -0.01893 -0.00823
F9 -0.00140 -0.00026 0.00023
F10 -0.00749 -0.00769 0.01039
F11 -0.00302 0.00084 0.00109
F12 0.00207 -0.00027 -0.00083
F13 0.00000 -0.00045 -0.00165
F14 -0.00188 0.00019 -0.00065
F15 -0.00029 -0.00034 -0.00158
F16 0.00012 0.00206 -0.00157
F17 0.15933 -0.01897 -0.03654
F18 -0.00120 -0.00042 0.00009
F19 -0.00075 -0.00036 0.00002
F20 -0.00285 0.00048 0.00114
F21 -0.01143 0.00495 0.01198
F22 -0.00296 -0.00100 -0.00095
F23 0.00037 0.00139 -0.00336
F24 0.00148 0.00174 0.00074
F25 -0.00198 0.00238 0.02159
F26 -0.00153 0.00101 -0.00213
F27 -0.00227 -0.00136 0.00023
F28 0.00170 -0.00061 -0.00203
Mg1 -0.02860 0.01326 0.01468
Mg2 -0.00032 0.00092 0.00621
Mg3 0.00053 -0.00046 -0.00104
Mg4 0.00009 0.00061 0.00687
Mg5 -0.00094 0.00189 0.00300
Zn1 0.00125 0.00276 -0.00286
Zn2 0.00130 0.00044 0.00162
Zn3 0.00061 -0.00271 -0.00133
Zn4 0.00395 -0.00087 0.00462
Zn5 0.00214 -0.00616 -0.00602
Zn6 0.00018 0.00178 0.00110
Zn7 -0.06985 0.00083 0.00456
Zn8 0.00590 -0.00146 -0.00253
Sn1 0.01432 0.00117 -0.00482
Sn2 -0.00367 -0.00093 -0.00124
Sn3 -0.01023 0.01082 0.00713
Sn4 -0.00466 -0.00259 0.00160
Sn5 0.00078 0.00259 0.00042

F17 moved by 0.00137 0.01494 -0.00002
O1 -0.00543 -0.00002 0.00090
O2 0.00158 -0.00183 0.00113
O3 0.00139 -0.00282 0.00792
O4 0.00008 -0.00305 -0.00232
F1 0.00020 -0.00368 -0.00017
F2 0.00085 -0.00169 0.00066
F3 -0.00157 -0.00304 -0.00128
F4 -0.00041 0.00002 0.00739
F5 -0.00398 0.01009 0.00078
F6 -0.00065 0.00074 -0.00088
F7 -0.00020 0.00140 -0.00041
F8 0.01082 0.01326 0.00454
F9 -0.00129 0.00093 -0.00017
F10 0.00339 -0.00153 -0.00476
F11 -0.00111 0.00017 0.00216
F12 0.00181 0.00004 -0.00125
F13 0.00111 0.00069 -0.00244
F14 -0.00161 0.00112 -0.00067
F15 -0.00036 0.00049 -0.00017
F16 0.00022 0.00215 -0.00233
F17 0.00295 -0.04861 -0.01492
F18 -0.00052 -0.00143 0.00046
F19 -0.00035 0.00005 -0.00082
F20 -0.00191 0.00118 -0.00043
F21 -0.01020 0.00376 0.01207
F22 -0.00083 -0.00052 -0.00051
F23 -0.00471 0.00061 -0.00778
F24 -0.00496 0.00941 0.00589
F25 -0.00050 -0.00415 -0.00441
F26 -0.00015 0.00290 -0.00189
F27 -0.00326 0.00038 -0.00170
F28 0.00120 0.00512 -0.00261
Mg1 -0.01092 0.01714 0.00763
Mg2 -0.00225 0.00071 -0.00300
Mg3 -0.00056 -0.00425 -0.00140
Mg4 -0.00013 -0.00001 0.00703
Mg5 -0.00021 -0.00102 0.00355
Zn1 0.00031 -0.01014 0.00120
Zn2 0.00153 0.00041 -0.00053
Zn3 -0.00016 -0.00232 -0.00178
Zn4 -0.00084 0.00172 0.00371
Zn5 0.00315 -0.00836 -0.00384
Zn6 -0.00001 0.00395 0.00399
Zn7 0.00108 0.00910 -0.00171
Zn8 0.00198 -0.00103 -0.00171
Sn1 0.01250 -0.00007 -0.00229
Sn2 -0.00033 0.00142 0.00167
Sn3 -0.00270 0.01247 -0.00168
Sn4 0.01337 -0.00346 -0.00026
Sn5 0.00250 0.00161 -0.00258

F17 moved by -0.00137 -0.01494 0.00002
O1 0.00157 -0.00050 0.00062
O2 0.00007 0.00154 -0.00109
O3 -0.00097 -0.00175 -0.00512
O4 -0.00185 0.00277 -0.00117
F1 -0.00010 0.00420 -0.00023
F2 0.00050 0.00018 -0.00103
F3 0.00382 0.00428 0.00104
F4 0.00036 0.00159 -0.00849
F5 0.00337 -0.01017 0.00033
F6 -0.00084 -0.00188 -0.00084
F7 0.00037 -0.00318 -0.00109
F8 -0.01200 -0.01276 -0.00614
F9 -0.00147 -0.00095 0.00043
F10 -0.00250 0.00102 0.00361
F11 -0.00032 0.00038 -0.00216
F12 0.00176 -0.00069 0.00048
F13 -0.00047 -0.00200 0.00070
F14 -0.00150 -0.00067 -0.00110
F15 -0.00037 -0.00125 -0.00127
F16 0.00085 0.00256 -0.00094
F17 -0.00642 0.04741 0.01708
F18 -0.00161 -0.00045 -0.00247
F19 -0.00049 -0.00092 0.00132
F20 -0.00128 -0.00085 0.00143
F21 -0.01034 0.00295 0.01286
F22 0.00066 0.00072 0.00061
F23 0.00296 0.00091 0.00184
F24 0.00614 -0.00661 -0.00461
F25 0.00209 0.00300 -0.00374
F26 -0.00166 -0.00440 -0.00273
F27 -0.00397 -0.00309 0.00032
F28 0.00061 -0.00589 -0.00061
Mg1 0.01160 -0.02085 -0.00909
Mg2 0.00132 -0.00206 0.00612
Mg3 0.00111 0.00725 -0.00019
Mg4 -0.00007 0.00219 0.00411
Mg5 -0.00131 0.00493 0.00033
Zn1 0.00160 0.00908 -0.00236
Zn2 0.00044 0.00046 0.00354
Zn3 0.00023 -0.00254 -0.00073
Zn4 -0.00129 -0.00331 -0.00028
Zn5 0.00139 -0.00023 -0.00904
Zn6 0.00046 0.00194 0.00533
Zn7 0.00006 -0.00581 -0.00372
Zn8 0.00259 -0.00023 0.00323
Sn1 0.01298 0.00199 -0.00623
Sn2 -0.00121 -0.00596 0.00089
Sn3 0.00125 -0.00514 0.00237
Sn4 -0.00909 0.00147 0.00374
Sn5 0.00090 0.00136 0.00412

F17 moved by 0.00006 0.00492 0.01417
O1 -0.00344 0.00083 -0.00247
O2 0.00084 0.00109 0.00390
O3 0.00029 0.00488 0.00222
O4 -0.00413 0.00783 0.00318
F1 0.00606 -0.00332 0.00397
F2 0.00085 0.00009 0.00272
F3 -0.00052 -0.00085 -0.00550
F4 -0.00052 0.00510 0.01596
F5 -0.00238 0.00657 -0.00174
F6 -0.00084 0.00027 0.00097
F7 0.00013 0.00029 -0.00016
F8 0.00729 0.00909 -0.00175
F9 -0.00175 -0.00182 0.00127
F10 -0.00636 -0.00806 0.00781
F11 -0.00184 0.00169 0.00291
F12 0.00187 -0.00108 0.00087
F13 0.00051 -0.00111 -0.00083
F14 -0.00123 0.00059 -0.00075
F15 -0.00003 0.00049 0.00196
F16 -0.00034 0.00138 0.00012
F17 0.03875 -0.03470 -0.06815
F18 -0.00090 0.00047 -0.00073
F19 -0.00043 -0.00037 0.00157
F20 -0.00144 -0.00030 -0.00191
F21 -0.00912 -0.00012 0.01376
F22 0.00283 0.00272 0.00497
F23 -0.00275 0.00080 -0.00467
F24 0.00079 0.00129 0.00050
F25 -0.00842 -0.00014 0.01238
F26 -0.00100 0.00075 -0.00327
F27 -0.00374 -0.00155 -0.00290
F28 0.00101 0.00121 -0.00139
Mg1 -0.01702 0.01440 0.02176
Mg2 -0.00403 -0.00356 -0.00394
Mg3 0.00031 -0.00129 -0.00155
Mg4 0.00008 0.00251 0.00263
Mg5 -0.00083 0.00102 0.00037
Zn1 0.00056 -0.00425 0.00250
Zn2 0.00223 -0.00302 -0.00630
Zn3 0.00051 -0.00249 -0.00363
Zn4 0.00043 0.00453 0.00330
Zn5 0.00257 -0.00423 -0.00214
Zn6 0.00044 0.00038 0.00002
Zn7 -0.01213 0.00498 0.00843
Zn8 0.00096 -0.00205 0.00271
Sn1 0.01198 0.00426 -0.00455
Sn2 -0.00084 0.00233 -0.00784
Sn3 -0.00109 -0.00505 -0.00101
Sn4 0.00376 0.00003 0.00572
Sn5 0.00199 -0.00246 -0.00133

F17 moved by -0.00006 -0.00492 -0.01417
O1 -0.00031 -0.00134 0.00395
O2 0.00079 -0.00133 -0.00388
O3 0.00017 -0.00935 0.00049
O4 0.00228 -0.00794 -0.00666
F1 -0.00612 0.00392 -0.00442
F2 0.00049 -0.00157 -0.00309
F3 0.00277 0.00208 0.00524
F4 0.00049 -0.00372 -0.01751
F5 0.00165 -0.00648 0.00291
F6 -0.00066 -0.00144 -0.00263
F7 0.00006 -0.00208 -0.00130
F8 -0.00822 -0.00840 0.00040
F9 -0.00101 0.00177 -0.00101
F10 0.00741 0.00774 -0.00901
F11 0.00044 -0.00116 -0.00288
F12 0.00168 0.00044 -0.00160
F13 0.00009 -0.00020 -0.00085
F14 -0.00187 -0.00012 -0.00105
F15 -0.00070 -0.00128 -0.00336
F16 0.00143 0.00335 -0.00337
F17 -0.04336 0.03493 0.07004
F18 -0.00124 -0.00231 -0.00133
F19 -0.00040 -0.00051 -0.00103
F20 -0.00174 0.00059 0.00284
F21 -0.01139 0.00675 0.01119
F22 -0.00292 -0.00246 -0.00476
F23 0.00110 0.00077 -0.00114
F24 0.00056 0.00132 0.00058
F25 0.00950 -0.00101 -0.01993
F26 -0.00085 -0.00228 -0.00139
F27 -0.00349 -0.00117 0.00146
F28 0.00080 -0.00208 -0.00176
Mg1 0.01910 -0.01926 -0.02385
Mg2 0.00317 0.00227 0.00700
Mg3 0.00027 0.00432 -0.00011
Mg4 -0.00028 -0.00030 0.00843
Mg5 -0.00071 0.00293 0.00339
Zn1 0.00132 0.00325 -0.00362
Zn2 -0.00029 0.00389 0.00928
Zn3 -0.00044 -0.00238 0.00115
Zn4 -0.00259 -0.00623 0.00006
Zn5 0.00200 -0.00432 -0.01061
Zn6 0.00001 0.00546 0.00925
Zn7 0.01311 -0.00183 -0.01391
Zn8 0.00358 0.00075 -0.00106
Sn1 0.01347 -0.00226 -0.00395
Sn2 -0.00070 -0.00697 0.01046
Sn3 -0.00019 0.01214 0.00213
Sn4 0.00024 -0.00215 -0.00213
Sn5 0.00141 0.00534 0.00294

F18 moved by 0.01500 -0.00001 -0.00001
O1 -0.00457 0.00147 0.00295
O2 0.01305 -0.00289 0.00103
O3 0.02042 0.00095 0.00161
O4 0.00677 -0.00056 -0.00252
F1 -0.00015 0.00100 0.00066
F2 -0.00069 0.00187 0.00811
F3 0.00123 0.00082 -0.00027
F4 0.00019 0.00086 -0.00038
F5 -0.00033 -0.00034 0.00081
F6 -0.00061 -0.00112 -0.00042
F7 -0.00009 -0.00112 -0.00052
F8 -0.00041 0.00024 -0.00058
F9 -0.00263 -0.00035 0.00020
F10 0.00127 -0.00010 0.00030
F11 -0.00077 0.00012 0.00059
F12 0.00183 -0.00043 -0.00026
F13 0.00032 -0.00078 -0.00037
F14 0.01543 -0.01170 -0.00071
F15 -0.00044 -0.00087 0.00015
F16 0.00103 0.00256 -0.00180
F17 -0.00105 -0.00009 0.00062
F18 -0.06523 0.01906 -0.04007
F19 -0.00057 -0.00051 0.00039
F20 -0.00214 -0.00018 0.00029
F21 -0.01072 0.00310 0.01219
F22 -0.00084 0.00336 -0.00258
F23 -0.00051 0.00054 -0.00192
F24 0.00047 0.00132 -0.00057
F25 0.00243 -0.00543 -0.00716
F26 -0.00024 -0.00221 -0.00116
F27 -0.00289 -0.00116 -0.00099
F28 0.00110 -0.00083 -0.00135
Mg1 0.00000 -0.00180 -0.00102
Mg2 -0.00049 -0.00047 0.00023
Mg3 0.00028 0.00227 -0.00189
Mg4 -0.00028 0.00133 0.00549
Mg5 -0.00065 0.00267 0.00127
Zn1 0.00112 -0.00034 -0.00042
Zn2 -0.00041 0.00044 0.00103
Zn3 0.00535 -0.00893 -0.00391
Zn4 -0.00132 -0.00154 0.00058
Zn5 0.00166 -0.00228 -0.00704
Zn6 0.00489 -0.00230 0.00778
Zn7 0.00077 0.00056 -0.00153
Zn8 0.01807 -0.00532 0.02942
Sn1 0.01367 0.00106 -0.00414
Sn2 -0.00244 -0.00216 -0.00057
Sn3 -0.00374 0.00028 0.00358
Sn4 0.00067 0.00030 0.00124
Sn5 -0.00787 0.00966 0.00363

F18 moved by -0.01500 0.00001 0.00001
O1 0.00068 -0.00181 -0.00133
O2 -0.01134 0.00259 -0.00078
O3 -0.02042 -0.00573 0.00087
O4 -0.00847 0.00035 -0.00089
F1 0.00019 -0.00042 -0.00114
F2 0.00189 -0.00334 -0.00860
F3 0.00116 0.00041 0.00005
F4 -0.00026 0.00070 -0.00072
F5 -0.00040 0.00043 0.00033
F6 -0.00088 -0.00004 -0.00126
F7 0.00027 -0.00067 -0.00096
F8 -0.00044 0.00040 -0.00091
F9 -0.00018 0.00023 0.00007
F10 -0.00036 -0.00033 -0.00144
F11 -0.00065 0.00041 -0.00057
F12 0.00173 -0.00021 -0.00049
F13 0.00030 -0.00052 -0.00133
F14 -0.01848 0.01253 -0.00110
F15 -0.00029 0.00010 -0.00159
F16 0.00007 0.00216 -0.00147
F17 -0.00131 -0.00115 0.00063
F18 0.06373 -0.02138 0.03939
F19 -0.00027 -0.00037 0.00014
F20 -0.00103 0.00047 0.00067
F21 -0.00980 0.00358 0.01276
F22 0.00082 -0.00313 0.00272
F23 -0.00117 0.00103 -0.00392
F24 0.00082 0.00136 0.00170
F25 -0.00094 0.00431 -0.00078
F26 -0.00159 0.00067 -0.00350
F27 -0.00434 -0.00154 -0.00043
F28 0.00071 -0.00002 -0.00183
Mg1 -0.00014 -0.00168 0.00014
Mg2 -0.00043 -0.00084 0.00293
Mg3 0.00029 0.00074 0.00026
Mg4 0.00008 0.00086 0.00560
Mg5 -0.00088 0.00126 0.00254
Zn1 0.00078 -0.00065 -0.00071
Zn2 0.00234 0.00047 0.00194
Zn3 -0.00524 0.00432 0.00163
Zn4 -0.00083 -0.00015 0.00281
Zn5 0.00287 -0.00631 -0.00573
Zn6 -0.00445 0.00789 0.00169
Zn7 -0.00010 0.00253 -0.00385
Zn8 -0.01379 0.00422 -0.02961
Sn1 0.01180 0.00091 -0.00440
Sn2 0.00091 -0.00242 0.00312
Sn3 0.00227 0.00694 -0.00294
Sn4 0.00344 -0.00249 0.00233
Sn5 0.01127 -0.00662 -0.00206

F18 moved by 0.00137 0.01494 -0.00002
O1 -0.00282 -0.00254 0.00423
O2 -0.00237 -0.00512 0.00492
O3 0.00626 -0.00861 0.00203
O4 -0.00948 -0.00289 -0.00303
F1 -0.00006 0.00004 0.00042
F2 0.00350 -0.01200 0.00214
F3 0.00139 0.00089 0.00093
F4 -0.00022 -0.00028 -0.00010
F5 -0.00037 0.00085 0.00004
F6 -0.00049 0.00057 -0.00231
F7 0.00015 -0.00063 -0.00154
F8 -0.00046 0.00111 -0.00075
F9 0.00375 0.01073 0.00028
F10 0.00104 -0.00067 0.00051
F11 -0.00050 -0.00030 -0.00017
F12 0.00162 0.00058 -0.00039
F13 0.00031 -0.00031 -0.00083
F14 -0.01800 0.01531 -0.00536
F15 -0.00068 -0.00019 -0.00309
F16 -0.00006 0.00317 -0.00040
F17 -0.00166 -0.00100 0.00224
F18 0.01315 -0.07197 -0.00722
F19 -0.00045 0.00070 0.00044
F20 -0.00069 0.00147 0.00056
F21 -0.00998 0.00539 0.01294
F22 0.01260 0.01141 -0.00790
F23 -0.00089 0.00078 -0.00228
F24 0.00294 0.00152 -0.00251
F25 -0.00528 0.01029 0.00269
F26 -0.00165 -0.00053 -0.00486
F27 -0.00472 0.00004 -0.00099
F28 0.00092 -0.00032 -0.00236
Mg1 -0.00014 -0.00196 -0.00129
Mg2 -0.00029 0.00071 0.00191
Mg3 0.00038 0.00072 0.00100
Mg4 -0.00012 -0.00145 0.00537
Mg5 -0.00074 0.00056 0.00284
Zn1 0.00078 -0.00205 0.00109
Zn2 -0.00063 0.00484 0.00604
Zn3 -0.00676 0.01539 0.00706
Zn4 -0.00173 -0.00077 0.00021
Zn5 0.00270 -0.00972 -0.00303
Zn6 -0.00229 0.01712 0.00339
Zn7 -0.00023 0.00097 -0.00730
Zn8 0.00214 0.00746 0.00091
Sn1 0.01180 -0.00678 -0.00383
Sn2 -0.00011 -0.00210 -0.00144
Sn3 0.00039 0.00280 -0.00348
Sn4 0.00205 0.00211 0.00177
Sn5 0.00589 0.01473 0.00048

F18 moved by -0.00137 -0.01494 0.00002
O1 -0.00104 0.00222 -0.00260
O2 0.00402 0.00487 -0.00494
O3 -0.00574 0.00414 0.00062
O4 0.00778 0.00273 -0.00040
F1 0.00010 0.00056 -0.00091
F2 -0.00220 0.01050 -0.00268
F3 0.00099 0.00034 -0.00117
F4 0.00017 0.00186 -0.00100
F5 -0.00036 -0.00077 0.00110
F6 -0.00101 -0.00174 0.00064
F7 0.00003 -0.00116 0.00006
F8 -0.00039 -0.00048 -0.00074
F9 -0.00642 -0.01059 0.00003
F10 -0.00015 0.00025 -0.00167
F11 -0.00094 0.00084 0.00018
F12 0.00195 -0.00123 -0.00034
F13 0.00030 -0.00100 -0.00086
F14 0.01441 -0.01459 0.00349
F15 -0.00004 -0.00058 0.00168
F16 0.00114 0.00154 -0.00287
F17 -0.00069 -0.00022 -0.00101
F18 -0.01544 0.07079 0.00229
F19 -0.00039 -0.00158 0.00010
F20 -0.00250 -0.00118 0.00039
F21 -0.01056 0.00128 0.01200
F22 -0.01307 -0.01147 0.00829
F23 -0.00077 0.00077 -0.00355
F24 -0.00159 0.00114 0.00360
F25 0.00704 -0.01169 -0.01084
F26 -0.00019 -0.00101 0.00021
F27 -0.00250 -0.00276 -0.00043
F28 0.00089 -0.00055 -0.00081
Mg1 0.00000 -0.00153 0.00043
Mg2 -0.00063 -0.00204 0.00122
Mg3 0.00019 0.00231 -0.00264
Mg4 -0.00007 0.00367 0.00570
Mg5 -0.00080 0.00339 0.00095
Zn1 0.00111 0.00107 -0.00223
Zn2 0.00262 -0.00403 -0.00310
Zn3 0.00627 -0.01935 -0.00825
Zn4 -0.00042 -0.00092 0.00318
Zn5 0.00187 0.00116 -0.00975
Zn6 0.00352 -0.01264 0.00707
Zn7 0.00090 0.00211 0.00200
Zn8 0.00265 -0.00886 0.00107
Sn1 0.01367 0.00874 -0.00467
Sn2 -0.00142 -0.00246 0.00406
Sn3 -0.00186 0.00429 0.00417
Sn4 0.00200 -0.00426 0.00177
Sn5 -0.00250 -0.01184 0.00115

F18 moved by 0.00006 0.00492 0.01417
O1 -0.00827 0.00671 0.02091
O2 -0.01316 0.00112 0.00500
O3 0.01934 -0.00034 -0.00293
O4 0.00254 -0.00256 -0.00601
F1 -0.00080 0.00377 0.00470
F2 0.01404 -0.00461 0.03593
F3 0.00233 0.00180 0.00016
F4 0.00068 0.00063 0.00168
F5 -0.00036 -0.00049 0.00103
F6 -0.00078 -0.00143 -0.00002
F7 0.00011 -0.00152 0.00021
F8 -0.00045 0.00066 0.00028
F9 0.00329 0.00948 -0.00096
F10 0.00199 0.00058 0.00204
F11 -0.00118 0.00001 0.00175
F12 0.00167 0.00004 0.00000
F13 0.00061 -0.00112 0.00122
F14 -0.00663 0.00446 -0.01140
F15 -0.00014 -0.00244 0.00042
F16 0.00028 0.00414 0.00021
F17 -0.00238 0.00072 0.00096
F18 -0.03062 -0.02764 -0.13367
F19 -0.00029 -0.00054 0.00067
F20 -0.00156 -0.00033 -0.00081
F21 -0.01059 0.00418 0.01191
F22 -0.00381 -0.00434 -0.00144
F23 -0.00128 -0.00029 0.00023
F24 -0.00242 -0.00156 0.00156
F25 -0.00314 0.00679 -0.00552
F26 0.00054 -0.00436 -0.00193
F27 -0.00402 -0.00141 -0.00172
F28 0.00090 -0.00146 -0.00047
Mg1 -0.00017 -0.00261 -0.00316
Mg2 -0.00031 0.00132 -0.00545
Mg3 0.00034 0.00331 -0.00298
Mg4 -0.00002 0.00036 0.00447
Mg5 -0.00066 0.00355 -0.00045
Zn1 0.00100 0.00176 -0.00058
Zn2 0.00199 0.00303 0.00054
Zn3 -0.00483 0.01297 0.02322
Zn4 -0.00324 -0.00231 -0.00572
Zn5 0.00202 -0.00425 -0.00331
Zn6 0.00157 0.00368 0.01725
Zn7 0.00097 -0.00434 -0.00479
Zn8 0.02290 -0.00488 0.04757
Sn1 0.01248 -0.00238 -0.00147
Sn2 -0.00066 -0.00585 -0.00309
Sn3 0.00040 0.00047 0.00587
Sn4 0.00673 0.00135 -0.00191
Sn5 0.00299 0.00622 0.00993

F18 moved by -0.00006 -0.00492 -0.01417
O1 0.00462 -0.00725 -0.01989
O2 0.01455 -0.00140 -0.00500
O3 -0.01908 -0.00428 0.00571
O4 -0.00443 0.00239 0.00253
F1 0.00086 -0.00320 -0.00520
F2 -0.01220 0.00293 -0.03490
F3 0.00004 -0.00058 -0.00037
F4 -0.00071 0.00093 -0.00277
F5 -0.00037 0.00057 0.00012
F6 -0.00071 0.00028 -0.00169
F7 0.00007 -0.00027 -0.00169
F8 -0.00040 -0.00004 -0.00176
F9 -0.00597 -0.00935 0.00119
F10 -0.00112 -0.00101 -0.00322
F11 -0.00028 0.00050 -0.00175
F12 0.00189 -0.00068 -0.00076
F13 -0.00001 -0.00016 -0.00294
F14 0.00351 -0.00411 0.00955
F15 -0.00058 0.00164 -0.00188
F16 0.00082 0.00056 -0.00351
F17 0.00004 -0.00197 0.00031
F18 0.03197 0.02292 0.13245
F19 -0.00055 -0.00033 -0.00016
F20 -0.00163 0.00062 0.00179
F21 -0.00994 0.00249 0.01302
F22 0.00377 0.00466 0.00151
F23 -0.00035 0.00188 -0.00610
F24 0.00376 0.00429 -0.00043
F25 0.00474 -0.00797 -0.00234
F26 -0.00240 0.00286 -0.00272
F27 -0.00320 -0.00131 0.00033
F28 0.00091 0.00061 -0.00272
Mg1 0.00002 -0.00085 0.00227
Mg2 -0.00060 -0.00255 0.00852
Mg3 0.00023 -0.00031 0.00135
Mg4 -0.00017 0.00181 0.00664
Mg5 -0.00087 0.00037 0.00428
Zn1 0.00089 -0.00276 -0.00058
Zn2 -0.00004 -0.00213 0.00252
Zn3 0.00385 -0.01539 -0.02331
Zn4 0.00113 0.00060 0.00919
Zn5 0.00255 -0.00431 -0.00954
Zn6 -0.00100 0.00195 -0.00781
Zn7 -0.00032 0.00753 -0.00062
Zn8 -0.02120 0.00451 -0.05020
Sn1 0.01298 0.00431 -0.00704
Sn2 -0.00090 0.00126 0.00576
Sn3 -0.00187 0.00668 -0.00531
Sn4 -0.00278 -0.00357 0.00546
Sn5 0.00039 -0.00335 -0.00834

F19 moved by 0.01500 -0.00001 -0.00001
O1 -0.00241 -0.00011 0.00058
O2 0.00182 0.00032 0.00045
O3 0.00025 -0.00250 0.00157
O4 0.00039 0.00000 -0.00087
F1 -0.00018 0.00051 -0.00061
F2 0.00048 -0.00013 -0.00029
F3 0.00073 0.00093 -0.00053
F4 0.00064 0.00058 -0.00079
F5 -0.00043 0.00006 -0.00059
F6 0.01183 -0.01379 -0.00796
F7 -0.00236 -0.00117 -0.00110
F8 -0.00040 0.00072 -0.00119
F9 -0.00333 -0.00255 0.00113
F10 0.00121 0.00045 -0.00089
F11 -0.00174 -0.00020 -0.00059
F12 0.02951 -0.00423 -0.00174
F13 0.00485 0.00317 -0.00925
F14 -0.00155 0.00068 -0.00035
F15 0.00267 0.00785 0.00096
F16 0.00478 0.01095 -0.00224
F17 -0.00085 -0.00057 0.00060
F18 -0.00122 -0.00095 -0.00087
F19 -0.19266 -0.02888 -0.03708
F20 -0.00734 -0.00403 -0.00528
F21 -0.00247 0.01011 0.03756
F22 -0.00228 -0.00191 0.00183
F23 -0.00067 -0.00559 0.00645
F24 0.00084 0.00054 0.00045
F25 0.00198 0.00127 -0.00429
F26 -0.00098 -0.00135 -0.00311
F27 -0.00034 -0.00283 -0.00225
F28 0.00290 -0.00027 -0.00098
Mg1 -0.00007 -0.00182 0.00052
Mg2 -0.00003 -0.00233 0.00111
Mg3 -0.00036 0.00324 0.00486
Mg4 0.07173 0.01509 0.00488
Mg5 0.04391 0.01585 0.03537
Zn1 0.00053 0.00035 0.00111
Zn2 0.00072 0.00501 -0.00029
Zn3 0.00165 -0.00378 -0.00275
Zn4 0.00238 -0.00331 0.00436
Zn5 0.00252 -0.00478 -0.00958
Zn6 0.00100 0.00124 0.00575
Zn7 0.00024 0.00068 -0.00155
Zn8 0.00251 -0.00075 0.00085
Sn1 0.03420 0.00558 -0.01470
Sn2 -0.00446 -0.00245 0.00143
Sn3 -0.00200 0.00390 -0.00093
Sn4 0.00070 -0.00030 0.00052
Sn5 0.00106 0.00157 0.00027

F19 moved by -0.01500 0.00001 0.00001
O1 -0.00139 -0.00029 0.00093
O2 -0.00019 -0.00059 -0.00044
O3 0.00011 -0.00211 0.00110
O4 -0.00219 -0.00016 -0.00261
F1 0.00022 0.00007 0.00012
F2 0.00086 -0.00137 -0.00009
F3 0.00165 0.00029 0.00031
F4 -0.00069 0.00099 -0.00031
F5 -0.00030 0.00003 0.00176
F6 -0.01359 0.01300 0.00649
F7 0.00254 -0.00065 -0.00043
F8 -0.00045 -0.00009 -0.00028
F9 0.00057 0.00258 -0.00086
F10 -0.00032 -0.00087 -0.00027
F11 0.00031 0.00074 0.00060
F12 -0.02508 0.00342 0.00100
F13 -0.00428 -0.00454 0.00770
F14 -0.00156 -0.00023 -0.00145
F15 -0.00341 -0.00853 -0.00234
F16 -0.00369 -0.00633 -0.00102
F17 -0.00150 -0.00066 0.00066
F18 -0.00092 -0.00091 -0.00117
F19 0.19803 0.02898 0.03481
F20 0.00420 0.00434 0.00625
F21 -0.01818 -0.00360 -0.01306
F22 0.00217 0.00209 -0.00167
F23 -0.00108 0.00718 -0.01231
F24 0.00048 0.00214 0.00069
F25 -0.00045 -0.00240 -0.00364
F26 -0.00086 -0.00016 -0.00153
F27 -0.00693 0.00014 0.00090
F28 -0.00111 -0.00058 -0.00216
Mg1 -0.00007 -0.00166 -0.00141
Mg2 -0.00088 0.00103 0.00200
Mg3 0.00090 -0.00024 -0.00655
Mg4 -0.08069 -0.01489 0.00640
Mg5 -0.04304 -0.01078 -0.02867
Zn1 0.00137 -0.00135 -0.00228
Zn2 0.00121 -0.00419 0.00331
Zn3 -0.00160 -0.00110 0.00028
Zn4 -0.00456 0.00163 -0.00094
Zn5 0.00205 -0.00378 -0.00320
Zn6 -0.00052 0.00464 0.00355
Zn7 0.00042 0.00245 -0.00385
Zn8 0.00208 -0.00055 0.00070
Sn1 -0.00882 -0.00371 0.00583
Sn2 0.00295 -0.00209 0.00118
Sn3 0.00055 0.00327 0.00158
Sn4 0.00335 -0.00188 0.00304
Sn5 0.00233 0.00134 0.00134

F19 moved by 0.00137 0.01494 -0.00002
O1 -0.00185 0.00014 0.00007
O2 0.00080 0.00254 0.00044
O3 -0.00025 -0.00162 0.00058
O4 -0.00055 0.00126 -0.00379
F1 -0.00011 0.00163 -0.00054
F2 0.00057 0.00167 -0.00069
F3 0.00128 0.00095 0.00002
F4 0.00031 0.00292 -0.00058
F5 -0.00050 0.00019 0.00154
F6 -0.00983 0.00340 0.00319
F7 0.00014 -0.00053 0.00467
F8 -0.00032 0.00115 0.00007
F9 -0.00402 0.00288 0.00693
F10 0.00072 0.00080 -0.00126
F11 -0.00116 0.00171 0.00066
F12 0.00306 -0.00433 -0.00116
F13 0.00300 -0.00230 -0.00445
F14 -0.00104 0.00078 -0.00038
F15 0.00670 0.01075 0.00155
F16 0.00808 0.01157 -0.00278
F17 -0.00122 -0.00012 0.00053
F18 -0.00115 0.00022 -0.00152
F19 -0.04684 -0.05648 -0.02134
F20 -0.00236 0.00035 0.00080
F21 -0.00470 0.00199 0.02288
F22 -0.00149 0.00702 -0.00558
F23 -0.00662 0.00327 -0.01397
F24 0.00092 0.00035 0.00089
F25 0.00037 -0.00141 -0.00416
F26 -0.00103 -0.00130 -0.00192
F27 -0.00313 -0.00135 -0.00031
F28 0.00150 -0.00147 -0.00006
Mg1 0.00008 -0.00324 -0.00110
Mg2 -0.00060 -0.00516 -0.00011
Mg3 0.00144 0.00414 -0.00352
Mg4 0.02316 0.01472 0.00683
Mg5 0.01342 0.01616 0.01402
Zn1 0.00029 -0.00052 -0.00326
Zn2 0.00282 -0.00468 0.00242
Zn3 -0.00026 -0.00695 -0.00227
Zn4 -0.00134 -0.00300 0.00535
Zn5 0.00194 -0.00449 -0.00878
Zn6 -0.00201 -0.00006 0.00920
Zn7 0.00042 0.00064 -0.00273
Zn8 0.00232 -0.00063 0.00111
Sn1 0.01721 0.00953 -0.00689
Sn2 -0.00266 -0.00596 0.00199
Sn3 0.00010 0.00413 0.00244
Sn4 0.00285 -0.00074 0.00370
Sn5 0.00148 -0.00043 0.00123

F19 moved by -0.00137 -0.01494 0.00002
O1 -0.00196 -0.00054 0.00144
O2 0.00082 -0.00281 -0.00042
O3 0.00061 -0.00301 0.00208
O4 -0.00124 -0.00144 0.00030
F1 0.00016 -0.00105 0.00005
F2 0.00078 -0.00316 0.00031
F3 0.00110 0.00027 -0.00023
F4 -0.00035 -0.00135 -0.00051
F5 -0.00023 -0.00011 -0.00037
F6 0.00821 -0.00459 -0.00482
F7 0.00004 -0.00127 -0.00611
F8 -0.00053 -0.00053 -0.00154
F9 0.00133 -0.00312 -0.00688
F10 0.00017 -0.00122 0.00011
F11 -0.00028 -0.00118 -0.00064
F12 0.00042 0.00370 0.00041
F13 -0.00239 0.00105 0.00274
F14 -0.00207 -0.00030 -0.00143
F15 -0.00718 -0.01124 -0.00286
F16 -0.00725 -0.00710 -0.00045
F17 -0.00113 -0.00112 0.00073
F18 -0.00099 -0.00207 -0.00053
F19 0.04620 0.05526 0.02132
F20 -0.00076 0.00000 0.00024
F21 -0.01587 0.00479 0.00204
F22 0.00128 -0.00657 0.00556
F23 0.00503 -0.00166 0.00825
F24 0.00039 0.00234 0.00025
F25 0.00117 0.00027 -0.00378
F26 -0.00081 -0.00020 -0.00273
F27 -0.00413 -0.00133 -0.00105
F28 0.00030 0.00062 -0.00312
Mg1 -0.00023 -0.00023 0.00020
Mg2 -0.00032 0.00384 0.00320
Mg3 -0.00088 -0.00111 0.00189
Mg4 -0.02350 -0.01218 0.00426
Mg5 -0.01473 -0.01243 -0.01000
Zn1 0.00160 -0.00049 0.00208
Zn2 -0.00083 0.00555 0.00054
Zn3 0.00036 0.00211 -0.00019
Zn4 -0.00080 0.00128 -0.00196
Zn5 0.00261 -0.00410 -0.00403
Zn6 0.00243 0.00590 0.00015
Zn7 0.00024 0.00250 -0.00266
Zn8 0.00228 -0.00068 0.00046
Sn1 0.00812 -0.00760 -0.00138
Sn2 0.00116 0.00139 0.00060
Sn3 -0.00154 0.00308 -0.00179
Sn4 0.00119 -0.00145 -0.00014
Sn5 0.00190 0.00334 0.00039

F19 moved by 0.00006 0.00492 0.01417
O1 -0.00260 -0.00192 0.00352
O2 0.00103 -0.00012 -0.00198
O3 0.00060 -0.00498 0.00365
O4 -0.00089 -0.00021 -0.00537
F1 0.00025 -0.00047 0.00024
F2 0.00041 0.00090 -0.00174
F3 0.00115 -0.00001 0.00188
F4 0.00016 0.00205 -0.00032
F5 -0.00065 0.00052 0.00460
F6 -0.01144 0.00876 -0.00054
F7 0.00124 0.00465 0.01309
F8 -0.00018 0.00116 0.00199
F9 -0.00087 0.00820 -0.00040
F10 -0.00051 -0.00068 -0.00094
F11 -0.00105 0.00193 0.00066
F12 0.00424 -0.00317 -0.00685
F13 -0.00627 -0.00623 0.00561
F14 -0.00088 0.00301 -0.00133
F15 0.00448 0.00909 -0.00263
F16 0.00183 0.00248 -0.00531
F17 -0.00097 -0.00149 0.00225
F18 -0.00098 -0.00040 -0.00082
F19 -0.04690 -0.03542 -0.12393
F20 0.00504 0.00705 0.01225
F21 0.00440 0.00813 0.03079
F22 0.00004 -0.00165 -0.00324
F23 0.00830 -0.01347 0.01364
F24 0.00030 0.00303 0.00258
F25 -0.00061 -0.00525 -0.00217
F26 -0.00117 0.00072 0.00098
F27 -0.00850 0.00306 0.00676
F28 0.00214 0.00030 0.00238
Mg1 0.00006 -0.00219 -0.00328
Mg2 -0.00084 -0.00444 0.00016
Mg3 0.00459 -0.00139 -0.00915
Mg4 0.01362 0.00849 0.01907
Mg5 0.02610 0.01550 0.03542
Zn1 -0.00059 -0.00499 -0.01236
Zn2 0.00147 -0.00450 0.00607
Zn3 -0.00178 -0.00614 0.00144
Zn4 0.00049 0.00625 -0.00036
Zn5 0.00159 -0.00848 -0.01191
Zn6 -0.00011 0.00317 0.01082
Zn7 0.00051 0.00385 -0.00677
Zn8 0.00282 -0.00105 -0.00159
Sn1 0.00050 -0.00143 0.02239
Sn2 -0.00109 -0.00170 0.00394
Sn3 -0.00005 0.00879 0.00081
Sn4 -0.00044 0.00131 -0.00570
Sn5 0.00190 -0.00054 0.00166

F19 moved by -0.00006 -0.00492 -0.01417
O1 -0.00121 0.00153 -0.00203
O2 0.00061 -0.00013 0.00203
O3 -0.00024 0.00039 -0.00098
O4 -0.00089 0.00004 0.00195
F1 -0.00020 0.00106 -0.00075
F2 0.00094 -0.00240 0.00137
F3 0.00122 0.00125 -0.00211
F4 -0.00021 -0.00047 -0.00080
F5 -0.00008 -0.00043 -0.00348
F6 0.00986 -0.00993 -0.00126
F7 -0.00103 -0.00632 -0.01429
F8 -0.00066 -0.00050 -0.00351
F9 -0.00187 -0.00840 0.00062
F10 0.00140 0.00026 -0.00024
F11 -0.00040 -0.00140 -0.00068
F12 -0.00083 0.00255 0.00612
F13 0.00678 0.00486 -0.00732
F14 -0.00223 -0.00258 -0.00044
F15 -0.00518 -0.00986 0.00116
F16 -0.00068 0.00238 0.00206
F17 -0.00138 0.00026 -0.00100
F18 -0.00116 -0.00146 -0.00121
F19 0.04183 0.03450 0.12585
F20 -0.00830 -0.00680 -0.01133
F21 -0.02558 -0.00161 -0.00641
F22 -0.00019 0.00181 0.00346
F23 -0.00984 0.01483 -0.01940
F24 0.00103 -0.00040 -0.00144
F25 0.00218 0.00420 -0.00578
F26 -0.00067 -0.00226 -0.00563
F27 0.00134 -0.00583 -0.00824
F28 -0.00031 -0.00116 -0.00558
Mg1 -0.00020 -0.00130 0.00243
Mg2 -0.00009 0.00314 0.00299
Mg3 -0.00396 0.00442 0.00757
Mg4 -0.01344 -0.00619 -0.00788
Mg5 -0.02445 -0.01063 -0.02927
Zn1 0.00245 0.00403 0.01124
Zn2 0.00047 0.00543 -0.00309
Zn3 0.00189 0.00125 -0.00399
Zn4 -0.00261 -0.00797 0.00387
Zn5 0.00295 -0.00005 -0.00089
Zn6 0.00061 0.00271 -0.00159
Zn7 0.00015 -0.00076 0.00143
Zn8 0.00177 -0.00024 0.00314
Sn1 0.02631 0.00285 -0.03436
Sn2 -0.00047 -0.00293 -0.00132
Sn3 -0.00143 -0.00165 -0.00022
Sn4 0.00448 -0.00348 0.00930
Sn5 0.00148 0.00348 -0.00009

F20 moved by 0.01500 -0.00001 -0.00001
O1 -0.00298 -0.00018 0.00099
O2 0.00172 0.00039 -0.00110
O3 0.00098 -0.00231 0.00140
O4 0.00005 0.00006 -0.00293
F1 -0.00014 0.00092 -0.00051
F2 0.00069 -0.00053 -0.00050
F3 -0.00085 -0.00072 0.00017
F4 0.00080 0.00051 -0.00029
F5 0.00857 -0.00525 0.01949
F6 -0.00102 0.00005 -0.00032
F7 -0.00316 -0.00196 -0.00327
F8 0.00234 0.00773 -0.00769
F9 -0.00329 -0.00307 0.00096
F10 0.00049 -0.00046 -0.00056
F11 -0.00185 0.00022 0.00057
F12 0.00470 -0.00100 0.00164
F13 0.00014 -0.00063 0.00022
F14 0.00308 0.01243 -0.00943
F15 -0.00013 0.00046 -0.00079
F16 0.00030 0.00237 -0.00233
F17 0.00007 -0.00104 0.00093
F18 -0.00162 0.00003 -0.00131
F19 -0.00615 -0.00070 0.00742
F20 -0.16645 -0.01458 0.02150
F21 -0.00981 -0.00464 -0.00812
F22 -0.00163 0.00144 0.00014
F23 -0.00065 0.00007 -0.00221
F24 0.00361 -0.01295 -0.00105
F25 0.00221 0.00046 -0.00479
F26 0.00174 0.01095 0.00418
F27 0.02276 0.00019 0.00524
F28 0.00304 -0.00043 -0.00159
Mg1 0.00023 0.00257 -0.00252
Mg2 -0.00023 -0.00165 0.00343
Mg3 0.00094 -0.00121 -0.00659
Mg4 0.00029 0.00202 0.00875
Mg5 -0.00186 0.00186 0.00033
Zn1 0.02069 -0.00508 -0.01940
Zn2 0.00148 -0.00029 0.00129
Zn3 0.00258 -0.00304 0.00152
Zn4 -0.00041 -0.00081 0.00136
Zn5 0.08394 0.00851 -0.01213
Zn6 -0.00037 0.00021 0.00498
Zn7 0.00099 -0.00091 -0.00293
Zn8 0.00455 -0.00447 0.00095
Sn1 0.03498 0.00998 -0.00174
Sn2 -0.00163 -0.00137 0.00189
Sn3 -0.00214 0.00432 0.00084
Sn4 -0.00015 0.00183 0.00242
Sn5 -0.00152 -0.00026 0.00148

F20 moved by -0.01500 0.00001 0.00001
O1 -0.00082 -0.00023 0.00052
O2 -0.00009 -0.00065 0.00114
O3 -0.00063 -0.00230 0.00127
O4 -0.00185 -0.00024 -0.00052
F1 0.00019 -0.00033 0.00001
F2 0.00065 -0.00097 0.00012
F3 0.00324 0.00191 -0.00037
F4 -0.00086 0.00107 -0.00082
F5 -0.00943 0.00547 -0.01884
F6 -0.00048 -0.00122 -0.00137
F7 0.00335 0.00017 0.00182
F8 -0.00319 -0.00703 0.00612
F9 0.00053 0.00308 -0.00073
F10 0.00040 0.00004 -0.00060
F11 0.00042 0.00031 -0.00057
F12 -0.00118 0.00036 -0.00244
F13 0.00046 -0.00067 -0.00194
F14 -0.00622 -0.01222 0.00781
F15 -0.00060 -0.00125 -0.00064
F16 0.00079 0.00236 -0.00093
F17 -0.00243 -0.00018 0.00033
F18 -0.00051 -0.00189 -0.00072
F19 0.00537 -0.00017 -0.00691
F20 0.17091 0.01797 -0.01985
F21 -0.01069 0.01141 0.03341
F22 0.00150 -0.00122 0.00001
F23 -0.00101 0.00150 -0.00365
F24 -0.00234 0.01552 0.00219
F25 -0.00067 -0.00158 -0.00313
F26 -0.00357 -0.01269 -0.00894
F27 -0.02899 -0.00304 -0.00651
F28 -0.00127 -0.00042 -0.00158
Mg1 -0.00040 -0.00610 0.00165
Mg2 -0.00069 0.00036 -0.00030
Mg3 -0.00040 0.00426 0.00501
Mg4 -0.00047 0.00018 0.00234
Mg5 0.00033 0.00208 0.00350
Zn1 -0.01727 0.00343 0.01630
Zn2 0.00048 0.00116 0.00170
Zn3 -0.00254 -0.00185 -0.00402
Zn4 -0.00173 -0.00089 0.00207
Zn5 -0.08940 -0.01932 0.00015
Zn6 0.00084 0.00567 0.00430
Zn7 -0.00031 0.00403 -0.00246
Zn8 0.00002 0.00319 0.00060
Sn1 -0.00948 -0.00784 -0.00630
Sn2 0.00011 -0.00323 0.00073
Sn3 0.00070 0.00284 -0.00022
Sn4 0.00420 -0.00402 0.00115
Sn5 0.00493 0.00320 0.00011

F20 moved by 0.00137 0.01494 -0.00002
O1 -0.00135 0.00230 0.00109
O2 0.00094 0.00087 -0.00142
O3 0.00102 0.00071 0.00044
O4 -0.00086 0.00269 -0.00164
F1 0.00002 0.00095 -0.00027
F2 0.00062 -0.00025 -0.00048
F3 0.00027 0.00572 -0.00323
F4 0.00022 0.00087 -0.00057
F5 -0.00074 -0.00393 0.00263
F6 -0.00079 -0.00006 0.00030
F7 0.00007 -0.00071 0.00325
F8 0.00103 0.00012 -0.00331
F9 -0.00487 -0.00577 -0.00350
F10 0.00026 0.00039 -0.00064
F11 -0.00096 0.00020 -0.00002
F12 0.00469 -0.00091 0.00393
F13 0.00030 -0.00060 0.00093
F14 0.00293 0.00779 -0.00764
F15 -0.00032 0.00032 0.00018
F16 0.00043 0.00159 -0.00150
F17 -0.00140 0.00038 -0.00017
F18 -0.00144 0.00051 -0.00201
F19 -0.00510 0.00011 0.00802
F20 -0.03298 -0.04501 -0.01762
F21 -0.01256 0.00096 0.01283
F22 -0.00083 0.00152 0.00042
F23 -0.00042 0.00034 -0.00145
F24 -0.00726 0.01479 0.00490
F25 0.00073 0.00064 -0.00491
F26 0.00383 0.00753 0.00275
F27 -0.00488 -0.00413 -0.00263
F28 0.00090 -0.00055 -0.00008
Mg1 0.00125 -0.00088 0.00082
Mg2 -0.00037 -0.00105 0.00190
Mg3 -0.00081 0.00246 -0.00527
Mg4 0.00007 0.00195 0.00401
Mg5 -0.00069 0.00114 -0.00297
Zn1 -0.00113 0.00638 0.00357
Zn2 0.00116 -0.00076 0.00105
Zn3 0.00125 -0.00296 0.00189
Zn4 -0.00112 -0.00156 0.00065
Zn5 0.03062 0.00507 -0.00586
Zn6 0.00008 -0.00044 0.00473
Zn7 -0.00159 -0.00166 -0.00101
Zn8 0.00204 -0.00604 0.00182
Sn1 0.02584 0.01782 0.00202
Sn2 -0.00091 -0.00156 0.00151
Sn3 -0.00063 0.00024 0.00073
Sn4 0.00273 -0.00544 -0.00065
Sn5 0.00065 -0.00205 0.00249

F20 moved by -0.00137 -0.01494 0.00002
O1 -0.00245 -0.00270 0.00041
O2 0.00070 -0.00114 0.00145
O3 -0.00066 -0.00534 0.00224
O4 -0.00093 -0.00287 -0.00181
F1 0.00004 -0.00037 -0.00022
F2 0.00072 -0.00126 0.00010
F3 0.00206 -0.00434 0.00291
F4 -0.00027 0.00069 -0.00052
F5 0.00007 0.00398 -0.00137
F6 -0.00071 -0.00110 -0.00199
F7 0.00012 -0.00106 -0.00471
F8 -0.00187 0.00044 0.00182
F9 0.00209 0.00568 0.00380
F10 0.00063 -0.00082 -0.00053
F11 -0.00048 0.00032 0.00004
F12 -0.00111 0.00027 -0.00466
F13 0.00031 -0.00069 -0.00264
F14 -0.00613 -0.00737 0.00591
F15 -0.00041 -0.00110 -0.00159
F16 0.00065 0.00315 -0.00177
F17 -0.00095 -0.00163 0.00143
F18 -0.00069 -0.00237 -0.00002
F19 0.00425 -0.00097 -0.00750
F20 0.03015 0.04513 0.01837
F21 -0.00797 0.00565 0.01203
F22 0.00069 -0.00131 -0.00027
F23 -0.00124 0.00123 -0.00440
F24 0.00879 -0.01234 -0.00391
F25 0.00081 -0.00176 -0.00302
F26 -0.00581 -0.00915 -0.00749
F27 -0.00242 0.00141 0.00118
F28 0.00091 -0.00028 -0.00309
Mg1 -0.00138 -0.00255 -0.00169
Mg2 -0.00055 -0.00023 0.00121
Mg3 0.00138 0.00051 0.00364
Mg4 -0.00027 0.00023 0.00711
Mg5 -0.00083 0.00279 0.00677
Zn1 0.00290 -0.00718 -0.00457
Zn2 0.00080 0.00164 0.00193
Zn3 -0.00116 -0.00190 -0.00440
Zn4 -0.00102 -0.00014 0.00278
Zn5 -0.02636 -0.01325 -0.00692
Zn6 0.00039 0.00631 0.00454
Zn7 0.00221 0.00478 -0.00435
Zn8 0.00255 0.00477 -0.00027
Sn1 -0.00022 -0.01588 -0.01028
Sn2 -0.00062 -0.00301 0.00110
Sn3 -0.00082 0.00694 -0.00011
Sn4 0.00131 0.00327 0.00423
Sn5 0.00274 0.00498 -0.00090

F20 moved by 0.00006 0.00492 0.01417
O1 -0.00122 0.00148 0.00071
O2 0.00015 0.00009 0.00007
O3 0.00128 0.00034 -0.00103
O4 -0.00019 0.00159 -0.00179
F1 -0.00001 -0.00099 0.00122
F2 0.00083 -0.00107 0.00083
F3 0.00207 -0.00181 -0.00226
F4 -0.00029 -0.00064 0.00168
F5 0.00814 -0.00406 0.00832
F6 -0.00064 0.00090 0.00251
F7 0.00172 0.00357 0.01150
F8 -0.00435 -0.00978 0.00618
F9 -0.00222 -0.00693 0.00347
F10 0.00114 -0.00063 0.00112
F11 -0.00030 -0.00020 0.00261
F12 0.00608 -0.00101 0.00768
F13 0.00045 0.00016 0.00226
F14 -0.00268 -0.00110 -0.00341
F15 -0.00042 0.00099 0.00268
F16 -0.00027 0.00084 0.00027
F17 -0.00190 -0.00111 -0.00173
F18 -0.00136 -0.00038 -0.00268
F19 -0.00729 0.00052 0.01422
F20 0.01011 -0.03357 -0.08944
F21 -0.01843 0.00837 0.02641
F22 -0.00192 0.00281 0.00106
F23 -0.00053 0.00087 -0.00028
F24 -0.00682 0.02003 0.00103
F25 0.00097 0.00186 -0.00815
F26 0.00350 0.00767 -0.00126
F27 -0.00971 -0.00371 -0.01072
F28 -0.00002 0.00155 0.00169
Mg1 -0.00042 0.00326 -0.00260
Mg2 -0.00019 0.00065 -0.00416
Mg3 -0.00297 -0.00184 -0.00808
Mg4 0.00070 0.00106 -0.00087
Mg5 0.00011 -0.00161 -0.00946
Zn1 -0.00730 0.00415 0.01872
Zn2 0.00117 -0.00089 -0.00185
Zn3 0.00206 0.00105 -0.00125
Zn4 -0.00155 -0.00074 -0.00094
Zn5 -0.00108 -0.00259 0.00550
Zn6 -0.00050 -0.00186 0.00386
Zn7 0.00091 0.00483 0.00125
Zn8 0.00151 -0.00486 0.00469
Sn1 0.02827 0.01844 0.01553
Sn2 -0.00087 0.00052 -0.00146
Sn3 -0.00132 0.00045 0.00447
Sn4 0.00375 -0.00698 -0.00072
Sn5 0.00179 0.00036 0.00261

F20 moved by -0.00006 -0.00492 -0.01417
O1 -0.00260 -0.00187 0.00080
O2 0.00149 -0.00034 -0.00008
O3 -0.00091 -0.00494 0.00370
O4 -0.00159 -0.00174 -0.00169
F1 0.00006 0.00157 -0.00170
F2 0.00051 -0.00042 -0.00121
F3 0.00031 0.00297 0.00207
F4 0.00025 0.00221 -0.00277
F5 -0.00902 0.00419 -0.00707
F6 -0.00086 -0.00204 -0.00418
F7 -0.00158 -0.00544 -0.01320
F8 0.00356 0.01053 -0.00770
F9 -0.00054 0.00679 -0.00314
F10 -0.00025 0.00020 -0.00228
F11 -0.00114 0.00074 -0.00259
F12 -0.00246 0.00035 -0.00833
F13 0.00016 -0.00147 -0.00394
F14 -0.00037 0.00172 0.00149
F15 -0.00030 -0.00174 -0.00409
F16 0.00135 0.00387 -0.00353
F17 -0.00044 -0.00013 0.00298
F18 -0.00078 -0.00146 0.00063
F19 0.00638 -0.00141 -0.01363
F20 -0.01666 0.03325 0.08901
F21 -0.00255 -0.00157 -0.00100
F22 0.00175 -0.00256 -0.00091
F23 -0.00113 0.00068 -0.00554
F24 0.00820 -0.01753 0.00019
F25 0.00059 -0.00294 0.00017
F26 -0.00542 -0.00917 -0.00331
F27 0.00238 0.00101 0.00931
F28 0.00183 -0.00238 -0.00481
Mg1 0.00026 -0.00671 0.00168
Mg2 -0.00073 -0.00196 0.00727
Mg3 0.00360 0.00483 0.00639
Mg4 -0.00091 0.00114 0.01194
Mg5 -0.00166 0.00554 0.01322
Zn1 0.01133 -0.00576 -0.02164
Zn2 0.00079 0.00174 0.00484
Zn3 -0.00194 -0.00592 -0.00118
Zn4 -0.00058 -0.00093 0.00435
Zn5 0.00617 -0.00597 -0.01834
Zn6 0.00096 0.00765 0.00544
Zn7 -0.00022 -0.00168 -0.00664
Zn8 0.00309 0.00351 -0.00315
Sn1 -0.00146 -0.01529 -0.02137
Sn2 -0.00067 -0.00506 0.00408
Sn3 -0.00016 0.00672 -0.00380
Sn4 0.00028 0.00480 0.00426
Sn5 0.00157 0.00251 -0.00099

F21 moved by 0.01500 -0.00001 -0.00001
O1 -0.00215 -0.00005 0.00059
O2 0.00102 0.00043 -0.00018
O3 0.00031 -0.00682 0.00136
O4 0.00059 0.00027 -0.00269
F1 0.00002 0.00048 -0.00028
F2 0.00090 -0.00089 -0.00001
F3 -0.00010 0.00100 0.00058
F4 0.00015 0.00102 -0.00059
F5 -0.00049 0.00017 0.00061
F6 -0.00128 -0.00135 -0.00178
F7 -0.00017 -0.00090 -0.00053
F8 -0.00027 0.00076 -0.00109
F9 0.00236 -0.01123 0.00321
F10 0.00063 -0.00012 -0.00059
F11 -0.00100 0.00036 -0.00001
F12 0.01383 -0.00216 -0.00212
F13 -0.00008 -0.00082 -0.00126
F14 -0.00339 0.00640 -0.00059
F15 0.00010 0.00034 -0.00031
F16 -0.00219 0.00520 -0.00401
F17 0.00000 -0.00065 0.00184
F18 -0.00153 -0.00059 -0.00148
F19 0.00744 0.00452 0.01454
F20 -0.00118 -0.00223 -0.00718
F21 -0.09180 0.00152 0.01461
F22 -0.00182 0.00074 -0.00020
F23 -0.00031 0.00015 -0.00214
F24 0.00093 0.00061 0.00038
F25 0.00328 0.00305 -0.00630
F26 -0.00110 -0.00090 -0.00173
F27 0.00724 -0.00427 -0.00263
F28 0.00129 -0.00066 -0.00170
Mg1 0.00011 -0.00202 -0.00074
Mg2 -0.00051 -0.00121 0.00142
Mg3 0.00077 0.00165 -0.00080
Mg4 0.01069 0.00246 0.01124
Mg5 -0.00372 0.00209 -0.00028
Zn1 -0.00056 0.00038 0.00093
Zn2 0.00148 0.00061 0.00135
Zn3 0.00442 -0.00106 -0.00112
Zn4 -0.00041 -0.00064 0.00206
Zn5 0.00599 -0.00806 -0.01735
Zn6 -0.00004 -0.00010 0.00409
Zn7 0.00045 0.00085 -0.00118
Zn8 0.00350 -0.00096 0.00035
Sn1 0.05314 0.00926 -0.00423
Sn2 -0.00254 -0.00322 0.00200
Sn3 -0.00461 0.00611 0.00085
Sn4 0.00112 -0.00047 0.00146
Sn5 -0.00056 0.00101 0.00161

F21 moved by -0.01500 0.00001 0.00001
O1 -0.00166 -0.00035 0.00092
O2 0.00063 -0.00069 0.00020
O3 0.00006 0.00218 0.00130
O4 -0.00236 -0.00045 -0.00079
F1 0.00003 0.00011 -0.00021
F2 0.00044 -0.00061 -0.00037
F3 0.00247 0.00023 -0.00081
F4 -0.00020 0.00055 -0.00051
F5 -0.00023 -0.00008 0.00054
F6 -0.00020 0.00018 0.00008
F7 0.00035 -0.00089 -0.00095
F8 -0.00058 -0.00012 -0.00041
F9 -0.00500 0.01091 -0.00288
F10 0.00027 -0.00030 -0.00058
F11 -0.00044 0.00016 0.00001
F12 -0.01032 0.00154 0.00161
F13 0.00069 -0.00049 -0.00046
F14 0.00034 -0.00582 -0.00118
F15 -0.00083 -0.00110 -0.00111
F16 0.00330 -0.00035 0.00063
F17 -0.00233 -0.00059 -0.00056
F18 -0.00062 -0.00126 -0.00056
F19 -0.00825 -0.00529 -0.01369
F20 -0.00208 0.00247 0.00801
F21 0.06591 0.00479 0.01054
F22 0.00165 -0.00051 0.00037
F23 -0.00136 0.00141 -0.00369
F24 0.00038 0.00205 0.00076
F25 -0.00167 -0.00411 -0.00166
F26 -0.00074 -0.00061 -0.00291
F27 -0.01445 0.00148 0.00107
F28 0.00053 -0.00020 -0.00147
Mg1 -0.00025 -0.00146 -0.00014
Mg2 -0.00041 -0.00009 0.00170
Mg3 -0.00020 0.00137 -0.00083
Mg4 -0.01098 -0.00024 -0.00002
Mg5 0.00223 0.00184 0.00406
Zn1 0.00248 -0.00136 -0.00205
Zn2 0.00047 0.00027 0.00164
Zn3 -0.00427 -0.00386 -0.00136
Zn4 -0.00171 -0.00105 0.00139
Zn5 -0.00158 -0.00055 0.00436
Zn6 0.00051 0.00591 0.00518
Zn7 0.00021 0.00226 -0.00419
Zn8 0.00110 -0.00035 0.00119
Sn1 -0.02232 -0.00676 -0.00473
Sn2 0.00096 -0.00134 0.00060
Sn3 0.00312 0.00102 -0.00018
Sn4 0.00291 -0.00170 0.00210
Sn5 0.00391 0.00191 -0.00001

F21 moved by 0.00137 0.01494 -0.00002
O1 -0.00201 0.00071 0.00049
O2 0.00225 0.00193 -0.00050
O3 0.00111 0.00753 0.00132
O4 -0.00171 0.00353 0.00038
F1 -0.00012 0.00075 -0.00097
F2 0.00043 0.00056 -0.00032
F3 0.00255 0.00000 -0.00169
F4 0.00002 0.00150 -0.00089
F5 -0.00018 -0.00085 0.00160
F6 -0.00092 0.00008 0.00086
F7 0.00008 -0.00079 0.00021
F8 -0.00052 -0.00071 -0.00054
F9 -0.01266 0.00082 -0.00048
F10 0.00058 0.00048 -0.00175
F11 -0.00073 0.00058 0.00008
F12 0.00322 -0.00228 0.00099
F13 0.00046 -0.00164 -0.00076
F14 0.00171 0.01920 0.00246
F15 -0.00030 0.00009 -0.00015
F16 0.00083 0.00827 -0.01094
F17 -0.00268 -0.00007 -0.00309
F18 -0.00134 0.00118 -0.00089
F19 0.00708 -0.00208 0.00732
F20 -0.00952 -0.00164 0.00563
F21 -0.01906 -0.04503 0.00792
F22 0.00074 0.00150 0.00025
F23 -0.00112 0.00018 -0.00285
F24 0.00026 0.00229 0.00122
F25 -0.00279 0.00047 -0.00408
F26 -0.00091 0.00058 -0.00088
F27 0.00211 -0.00327 -0.00091
F28 0.00093 -0.00030 -0.00095
Mg1 -0.00037 -0.00105 0.00084
Mg2 -0.00047 -0.00139 0.00156
Mg3 0.00018 0.00182 -0.00277
Mg4 0.00039 0.01265 0.01114
Mg5 -0.00141 0.00183 0.00002
Zn1 0.00185 -0.00064 -0.00283
Zn2 0.00108 -0.00221 0.00058
Zn3 0.00236 -0.00914 0.00139
Zn4 -0.00024 -0.00057 0.00368
Zn5 0.00040 -0.00230 -0.01632
Zn6 0.00005 0.00059 0.00417
Zn7 0.00102 0.00132 -0.00101
Zn8 0.00170 -0.00389 -0.00019
Sn1 0.02751 0.01898 -0.00078
Sn2 -0.00308 -0.00409 0.00309
Sn3 -0.00140 0.00148 -0.00288
Sn4 0.00267 -0.00263 0.00190
Sn5 -0.00012 -0.00427 0.00030

F21 moved by -0.00137 -0.01494 0.00002
O1 -0.00179 -0.00111 0.00101
O2 -0.00063 -0.00220 0.00055
O3 -0.00074 -0.01207 0.00135
O4 -0.00008 -0.00373 -0.00382
F1 0.00017 -0.00017 0.00047
F2 0.00091 -0.00207 -0.00005
F3 -0.00015 0.00121 0.00146
F4 -0.00008 0.00007 -0.00021
F5 -0.00055 0.00093 -0.00044
F6 -0.00058 -0.00126 -0.00254
F7 0.00010 -0.00100 -0.00170
F8 -0.00034 0.00132 -0.00095
F9 0.01006 -0.00092 0.00079
F10 0.00031 -0.00090 0.00058
F11 -0.00070 -0.00006 -0.00007
F12 0.00036 0.00164 -0.00179
F13 0.00014 0.00035 -0.00097
F14 -0.00492 -0.01935 -0.00444
F15 -0.00043 -0.00089 -0.00127
F16 0.00027 -0.00358 0.00785
F17 0.00031 -0.00116 0.00430
F18 -0.00078 -0.00304 -0.00114
F19 -0.00794 0.00107 -0.00681
F20 0.00632 0.00201 -0.00462
F21 -0.00142 0.05258 0.01751
F22 -0.00085 -0.00123 -0.00010
F23 -0.00055 0.00141 -0.00301
F24 0.00105 0.00040 -0.00009
F25 0.00427 -0.00160 -0.00384
F26 -0.00093 -0.00207 -0.00378
F27 -0.00937 0.00058 -0.00047
F28 0.00088 -0.00055 -0.00224
Mg1 0.00022 -0.00241 -0.00170
Mg2 -0.00045 0.00011 0.00155
Mg3 0.00039 0.00120 0.00115
Mg4 -0.00058 -0.01052 -0.00021
Mg5 -0.00012 0.00212 0.00384
Zn1 0.00005 -0.00037 0.00166
Zn2 0.00088 0.00309 0.00239
Zn3 -0.00232 0.00429 -0.00393
Zn4 -0.00190 -0.00114 -0.00025
Zn5 0.00411 -0.00640 0.00334
Zn6 0.00040 0.00531 0.00510
Zn7 -0.00035 0.00182 -0.00438
Zn8 0.00288 0.00260 0.00178
Sn1 -0.00200 -0.01715 -0.00779
Sn2 0.00156 -0.00050 -0.00049
Sn3 -0.00009 0.00576 0.00343
Sn4 0.00138 0.00043 0.00168
Sn5 0.00355 0.00722 0.00128

F21 moved by 0.00006 0.00492 0.01417
O1 -0.00198 -0.00008 0.00197
O2 0.00051 -0.00065 -0.00256
O3 0.00086 -0.00293 0.00192
O4 -0.00050 -0.00016 -0.00474
F1 0.00015 -0.00042 0.00067
F2 0.00076 -0.00072 -0.00088
F3 0.00140 -0.00004 -0.00003
F4 -0.00005 0.00037 0.00014
F5 -0.00010 -0.00067 0.00396
F6 -0.00127 0.00364 0.00232
F7 0.00045 0.00025 0.00245
F8 -0.00058 -0.00109 0.00114
F9 -0.00216 -0.00025 -0.00300
F10 -0.00008 -0.00087 0.00038
F11 -0.00055 0.00066 0.00096
F12 -0.00554 -0.00034 0.00229
F13 0.00026 -0.00125 0.00290
F14 0.00055 0.01604 -0.00373
F15 -0.00006 0.00149 -0.00060
F16 -0.00018 -0.00813 0.00445
F17 -0.00123 -0.00086 0.00084
F18 -0.00142 0.00022 -0.00168
F19 0.02614 0.00672 0.01835
F20 -0.02344 0.00173 0.01509
F21 -0.00917 -0.01744 -0.08516
F22 0.00042 0.00166 -0.00157
F23 0.00029 -0.00058 0.00000
F24 -0.00022 0.00417 0.00142
F25 0.00136 -0.00071 -0.00407
F26 -0.00104 0.00166 0.00006
F27 0.00436 -0.00168 0.00154
F28 0.00069 0.00037 0.00087
Mg1 -0.00004 -0.00019 -0.00250
Mg2 -0.00047 -0.00091 0.00014
Mg3 0.00035 -0.00023 -0.00670
Mg4 -0.00277 0.00872 0.04118
Mg5 -0.00289 -0.00063 -0.00411
Zn1 0.00288 -0.00286 -0.00759
Zn2 0.00159 -0.00310 0.00249
Zn3 0.00052 -0.00148 0.00437
Zn4 -0.00201 0.00088 -0.00177
Zn5 -0.00093 -0.01014 -0.01396
Zn6 -0.00092 0.00189 0.00655
Zn7 0.00049 0.00270 -0.00333
Zn8 0.00303 -0.00308 -0.00015
Sn1 0.00900 0.00882 0.02372
Sn2 0.00157 0.00151 0.00152
Sn3 0.00023 0.00114 0.00285
Sn4 0.00157 -0.00179 -0.00121
Sn5 0.00009 -0.00136 0.00282

F21 moved by -0.00006 -0.00492 -0.01417
O1 -0.00183 -0.00034 -0.00045
O2 0.00112 0.00037 0.00259
O3 -0.00052 -0.00178 0.00077
O4 -0.00130 -0.00002 0.00124
F1 -0.00009 0.00101 -0.00116
F2 0.00059 -0.00077 0.00049
F3 0.00096 0.00128 -0.00016
F4 -0.00001 0.00121 -0.00125
F5 -0.00064 0.00077 -0.00286
F6 -0.00023 -0.00475 -0.00398
F7 -0.00026 -0.00204 -0.00394
F8 -0.00026 0.00176 -0.00264
F9 -0.00066 0.00035 0.00324
F10 0.00096 0.00044 -0.00155
F11 -0.00089 -0.00013 -0.00096
F12 0.00900 -0.00032 -0.00309
F13 0.00035 -0.00008 -0.00458
F14 -0.00369 -0.01592 0.00207
F15 -0.00066 -0.00225 -0.00084
F16 0.00126 0.01277 -0.00771
F17 -0.00110 -0.00038 0.00047
F18 -0.00071 -0.00209 -0.00035
F19 -0.02628 -0.00744 -0.01722
F20 0.02104 -0.00157 -0.01475
F21 -0.01114 0.02433 0.10580
F22 -0.00054 -0.00142 0.00170
F23 -0.00194 0.00213 -0.00583
F24 0.00155 -0.00155 -0.00028
F25 0.00021 -0.00044 -0.00384
F26 -0.00081 -0.00321 -0.00470
F27 -0.01184 -0.00100 -0.00292
F28 0.00111 -0.00124 -0.00405
Mg1 -0.00010 -0.00333 0.00162
Mg2 -0.00045 -0.00040 0.00300
Mg3 0.00023 0.00325 0.00507
Mg4 0.00159 -0.00599 -0.02500
Mg5 0.00132 0.00457 0.00793
Zn1 -0.00106 0.00189 0.00650
Zn2 0.00037 0.00393 0.00053
Zn3 -0.00048 -0.00345 -0.00687
Zn4 -0.00013 -0.00255 0.00519
Zn5 0.00530 0.00122 0.00023
Zn6 0.00137 0.00400 0.00277
Zn7 0.00015 0.00041 -0.00209
Zn8 0.00157 0.00182 0.00169
Sn1 0.01645 -0.00695 -0.03235
Sn2 -0.00309 -0.00610 0.00111
Sn3 -0.00165 0.00606 -0.00216
Sn4 0.00245 -0.00036 0.00476
Sn5 0.00332 0.00431 -0.00122

F22 moved by 0.01500 -0.00001 -0.00001
O1 -0.00177 -0.00035 -0.00019
O2 0.00221 -0.00989 -0.00002
O3 -0.00076 -0.00620 0.00232
O4 0.02019 -0.00312 0.00353
F1 0.00016 0.00050 0.00044
F2 0.00320 0.00746 0.00360
F3 -0.00092 0.00041 0.00050
F4 0.00187 0.00055 -0.00099
F5 -0.00041 0.00063 0.00033
F6 0.00322 0.00645 -0.00975
F7 -0.00099 -0.00107 -0.00025
F8 -0.00042 0.00093 -0.00023
F9 -0.00201 -0.00233 0.00114
F10 0.00032 -0.00058 -0.00036
F11 -0.00339 -0.00070 -0.00212
F12 0.00329 -0.00056 0.00011
F13 0.00004 0.00013 -0.00115
F14 -0.00271 0.00041 -0.00074
F15 0.00865 -0.00357 0.01835
F16 -0.00006 0.00199 -0.00158
F17 0.00170 -0.00162 0.00397
F18 -0.00196 0.01208 -0.00956
F19 -0.00266 -0.00159 0.00080
F20 -0.00315 -0.00048 -0.00124
F21 -0.01200 0.00430 0.01266
F22 -0.16876 -0.02464 0.02298
F23 -0.00050 0.00039 -0.00251
F24 0.00120 0.00101 0.00029
F25 0.01421 -0.00462 -0.01480
F26 -0.00115 -0.00077 -0.00253
F27 -0.00213 -0.00134 -0.00151
F28 0.00191 -0.00086 -0.00116
Mg1 0.00022 -0.00178 -0.00093
Mg2 0.00004 -0.00400 -0.00306
Mg3 0.00064 0.00069 0.00146
Mg4 0.00005 -0.00255 0.00566
Mg5 -0.00092 0.00633 -0.00062
Zn1 0.00064 -0.00042 -0.00054
Zn2 0.01435 -0.00496 -0.01032
Zn3 0.00439 -0.00495 -0.00248
Zn4 -0.00053 -0.00089 0.00174
Zn5 0.00282 -0.00566 -0.00626
Zn6 0.11202 0.02885 0.00066
Zn7 0.00000 0.00194 -0.00075
Zn8 0.00542 -0.00036 0.00356
Sn1 0.01628 0.00334 -0.00397
Sn2 -0.00288 -0.00075 0.00209
Sn3 -0.00858 0.00736 -0.00769
Sn4 0.00052 -0.00009 0.00152
Sn5 -0.00097 0.00499 -0.00044

F22 moved by -0.01500 0.00001 0.00001
O1 -0.00204 -0.00003 0.00169
O2 -0.00050 0.00960 0.00005
O3 0.00115 0.00161 0.00035
O4 -0.02281 0.00325 -0.00713
F1 -0.00011 0.00008 -0.00094
F2 -0.00187 -0.00883 -0.00390
F3 0.00331 0.00081 -0.00074
F4 -0.00190 0.00101 -0.00013
F5 -0.00031 -0.00055 0.00082
F6 -0.00470 -0.00768 0.00819
F7 0.00116 -0.00072 -0.00124
F8 -0.00044 -0.00031 -0.00126
F9 -0.00075 0.00230 -0.00088
F10 0.00056 0.00015 -0.00082
F11 0.00195 0.00121 0.00208
F12 0.00026 -0.00009 -0.00086
F13 0.00057 -0.00143 -0.00056
F14 -0.00039 0.00005 -0.00104
F15 -0.00928 0.00272 -0.01936
F16 0.00114 0.00274 -0.00169
F17 -0.00405 0.00039 -0.00277
F18 -0.00030 -0.01382 0.00744
F19 0.00179 0.00078 -0.00030
F20 -0.00002 0.00077 0.00221
F21 -0.00853 0.00238 0.01229
F22 0.15957 0.01994 -0.02361
F23 -0.00116 0.00118 -0.00335
F24 0.00011 0.00167 0.00085
F25 -0.01260 0.00344 0.00660
F26 -0.00069 -0.00074 -0.00212
F27 -0.00510 -0.00138 0.00011
F28 -0.00010 0.00000 -0.00201
Mg1 -0.00038 -0.00168 0.00009
Mg2 -0.00092 0.00269 0.00618
Mg3 -0.00008 0.00232 -0.00309
Mg4 -0.00028 0.00474 0.00545
Mg5 -0.00057 -0.00237 0.00444
Zn1 0.00125 -0.00057 -0.00060
Zn2 -0.01374 0.00679 0.01491
Zn3 -0.00429 0.00011 -0.00001
Zn4 -0.00161 -0.00080 0.00170
Zn5 0.00173 -0.00290 -0.00656
Zn6 -0.10027 -0.01933 0.00779
Zn7 0.00068 0.00118 -0.00459
Zn8 -0.00083 -0.00093 -0.00203
Sn1 0.00923 -0.00143 -0.00461
Sn2 0.00133 -0.00382 0.00054
Sn3 0.00691 -0.00020 0.00832
Sn4 0.00352 -0.00211 0.00205
Sn5 0.00429 -0.00214 0.00203

F22 moved by 0.00137 0.01494 -0.00002
O1 -0.00154 -0.00080 0.00013
O2 -0.00645 0.01152 0.00233
O3 -0.00251 -0.00633 -0.00129
O4 -0.00658 -0.00445 -0.00448
F1 -0.00005 0.00046 0.00097
F2 0.00371 0.00505 0.00314
F3 0.00031 0.00027 0.00093
F4 -0.00017 0.00078 0.00072
F5 -0.00048 -0.00003 0.00154
F6 0.00138 -0.00230 -0.00445
F7 -0.00014 -0.00107 -0.00095
F8 -0.00031 -0.00001 0.00035
F9 0.00047 0.00629 -0.00181
F10 0.00086 -0.00016 0.00026
F11 -0.00082 0.00025 0.00291
F12 0.00122 0.00030 -0.00184
F13 0.00038 0.00024 -0.00142
F14 -0.00162 0.00256 -0.00206
F15 -0.00014 -0.00473 0.00228
F16 0.00149 0.00456 -0.00163
F17 0.00018 -0.00143 0.00390
F18 0.00217 0.01149 -0.01052
F19 -0.00257 0.00631 -0.00383
F20 -0.00042 0.00139 0.00268
F21 -0.00981 0.00470 0.01364
F22 -0.03770 -0.05197 -0.00051
F23 -0.00137 0.00192 -0.00375
F24 0.00068 0.00250 -0.00004
F25 0.00503 -0.00388 -0.00646
F26 -0.00108 0.00016 -0.00263
F27 -0.00457 0.00024 0.00101
F28 0.00113 -0.00024 -0.00170
Mg1 0.00062 -0.00159 -0.00320
Mg2 -0.00133 0.00031 -0.00183
Mg3 0.00027 0.00123 -0.00002
Mg4 -0.00291 -0.00298 0.00859
Mg5 0.00097 0.00309 0.00428
Zn1 0.00092 -0.00144 -0.00184
Zn2 -0.00564 0.01225 0.01064
Zn3 -0.00075 -0.00990 -0.00118
Zn4 -0.00108 -0.00213 0.00177
Zn5 0.00239 -0.00720 -0.00699
Zn6 0.04766 0.02113 0.00367
Zn7 -0.00028 0.00275 -0.00408
Zn8 0.00410 -0.00131 0.00492
Sn1 0.01297 -0.00654 -0.00682
Sn2 0.00015 -0.00563 -0.00117
Sn3 -0.00353 0.01466 -0.00025
Sn4 0.00221 -0.00126 0.00253
Sn5 0.00251 0.00100 0.00352

F22 moved by -0.00137 -0.01494 0.00002
O1 -0.00227 0.00040 0.00137
O2 0.00795 -0.01164 -0.00224
O3 0.00287 0.00172 0.00396
O4 0.00488 0.00420 0.00109
F1 0.00010 0.00011 -0.00145
F2 -0.00230 -0.00652 -0.00348
F3 0.00207 0.00095 -0.00115
F4 0.00012 0.00076 -0.00183
F5 -0.00025 0.00012 -0.00040
F6 -0.00289 0.00123 0.00278
F7 0.00032 -0.00071 -0.00054
F8 -0.00054 0.00064 -0.00185
F9 -0.00325 -0.00640 0.00210
F10 0.00004 -0.00027 -0.00141
F11 -0.00062 0.00026 -0.00292
F12 0.00235 -0.00093 0.00112
F13 0.00022 -0.00153 -0.00028
F14 -0.00151 -0.00212 0.00027
F15 -0.00065 0.00398 -0.00383
F16 -0.00041 0.00016 -0.00162
F17 -0.00254 0.00019 -0.00264
F18 -0.00415 -0.01315 0.00829
F19 0.00182 -0.00743 0.00453
F20 -0.00278 -0.00110 -0.00175
F21 -0.01074 0.00191 0.01126
F22 0.03656 0.05252 0.00041
F23 -0.00028 -0.00036 -0.00208
F24 0.00064 0.00017 0.00118
F25 -0.00351 0.00281 -0.00139
F26 -0.00076 -0.00168 -0.00202
F27 -0.00263 -0.00297 -0.00245
F28 0.00068 -0.00060 -0.00149
Mg1 -0.00077 -0.00188 0.00233
Mg2 0.00041 -0.00156 0.00497
Mg3 0.00030 0.00177 -0.00160
Mg4 0.00276 0.00519 0.00244
Mg5 -0.00253 0.00078 -0.00048
Zn1 0.00097 0.00045 0.00073
Zn2 0.00730 -0.01151 -0.00739
Zn3 0.00084 0.00503 -0.00132
Zn4 -0.00106 0.00045 0.00164
Zn5 0.00217 -0.00136 -0.00579
Zn6 -0.04607 -0.01563 0.00553
Zn7 0.00093 0.00037 -0.00133
Zn8 0.00050 0.00002 -0.00336
Sn1 0.01247 0.00860 -0.00164
Sn2 -0.00168 0.00109 0.00376
Sn3 0.00210 -0.00756 0.00086
Sn4 0.00182 -0.00092 0.00102
Sn5 0.00089 0.00200 -0.00194

F22 moved by 0.00006 0.00492 0.01417
O1 -0.00194 -0.00128 0.00227
O2 -0.00589 0.01305 -0.00235
O3 0.00228 -0.00827 0.00157
O4 -0.00651 -0.00257 -0.01259
F1 0.00012 0.00121 0.00157
F2 0.00291 0.00394 -0.00057
F3 0.00051 0.00089 0.00183
F4 -0.00074 0.00266 0.00129
F5 -0.00069 0.00039 0.00313
F6 -0.00579 -0.00950 0.00629
F7 0.00046 -0.00138 0.00105
F8 -0.00007 0.00113 0.00167
F9 0.00016 0.00461 -0.00194
F10 0.00056 0.00041 0.00061
F11 0.00001 0.00364 0.00763
F12 0.00096 -0.00123 -0.00253
F13 0.00052 -0.00198 0.00004
F14 -0.00115 0.00105 -0.00213
F15 0.00755 -0.00293 0.00606
F16 0.00129 0.00334 -0.00178
F17 0.00015 -0.00146 0.00667
F18 -0.00251 -0.00473 -0.00271
F19 0.00056 -0.00355 -0.00261
F20 -0.00110 0.00090 0.00213
F21 -0.01033 0.00396 0.01116
F22 0.01525 -0.01939 -0.04827
F23 -0.00041 0.00040 -0.00166
F24 0.00045 0.00142 0.00052
F25 0.00310 -0.00201 -0.00066
F26 -0.00090 -0.00113 -0.00145
F27 -0.00384 0.00022 0.00097
F28 0.00057 -0.00118 0.00023
Mg1 0.00178 -0.00382 -0.00652
Mg2 -0.00292 -0.00367 -0.00276
Mg3 0.00036 0.00295 -0.00537
Mg4 -0.00020 0.00388 0.00905
Mg5 -0.00087 0.00630 0.00092
Zn1 0.00056 -0.00125 -0.00386
Zn2 -0.00928 0.01010 0.02364
Zn3 -0.00177 -0.00576 0.00247
Zn4 -0.00164 -0.00102 0.00007
Zn5 0.00274 -0.00672 -0.00753
Zn6 0.00584 0.00777 0.01513
Zn7 -0.00120 0.00143 -0.00800
Zn8 0.00282 0.00122 -0.00039
Sn1 0.01070 -0.00358 -0.00029
Sn2 0.00068 -0.00584 -0.00034
Sn3 -0.00656 0.01408 0.00237
Sn4 0.00137 0.00105 -0.00029
Sn5 0.00198 0.00231 0.00623

F22 moved by -0.00006 -0.00492 -0.01417
O1 -0.00186 0.00090 -0.00075
O2 0.00749 -0.01320 0.00231
O3 -0.00192 0.00371 0.00111
O4 0.00485 0.00239 0.00917
F1 -0.00007 -0.00063 -0.00207
F2 -0.00153 -0.00547 0.00015
F3 0.00186 0.00034 -0.00203
F4 0.00068 -0.00110 -0.00242
F5 -0.00004 -0.00031 -0.00198
F6 0.00421 0.00819 -0.00790
F7 -0.00027 -0.00041 -0.00254
F8 -0.00078 -0.00051 -0.00316
F9 -0.00294 -0.00469 0.00222
F10 0.00032 -0.00082 -0.00179
F11 -0.00142 -0.00305 -0.00747
F12 0.00259 0.00058 0.00179
F13 0.00010 0.00068 -0.00174
F14 -0.00196 -0.00061 0.00034
F15 -0.00812 0.00212 -0.00753
F16 -0.00020 0.00139 -0.00149
F17 -0.00252 0.00024 -0.00547
F18 0.00037 0.00273 0.00080
F19 -0.00141 0.00273 0.00311
F20 -0.00208 -0.00059 -0.00116
F21 -0.01018 0.00271 0.01379
F22 -0.01269 0.01891 0.04696
F23 -0.00125 0.00117 -0.00419
F24 0.00086 0.00125 0.00063
F25 -0.00158 0.00098 -0.00724
F26 -0.00094 -0.00039 -0.00319
F27 -0.00338 -0.00295 -0.00238
F28 0.00123 0.00033 -0.00341
Mg1 -0.00191 0.00033 0.00564
Mg2 0.00195 0.00238 0.00591
Mg3 0.00021 0.00008 0.00373
Mg4 -0.00002 -0.00170 0.00207
Mg5 -0.00065 -0.00238 0.00292
Zn1 0.00134 0.00027 0.00272
Zn2 0.00927 -0.00820 -0.01914
Zn3 0.00183 0.00094 -0.00493
Zn4 -0.00050 -0.00068 0.00336
Zn5 0.00181 -0.00181 -0.00529
Zn6 -0.00620 -0.00209 -0.00594
Zn7 0.00186 0.00168 0.00264
Zn8 0.00175 -0.00253 0.00189
Sn1 0.01480 0.00556 -0.00829
Sn2 -0.00220 0.00127 0.00297
Sn3 0.00507 -0.00708 -0.00194
Sn4 0.00268 -0.00325 0.00385
Sn5 0.00143 0.00065 -0.00465

F23 moved by 0.01500 -0.00001 -0.00001
O1 -0.00859 0.00736 -0.02220
O2 0.00388 -0.00093 0.00025
O3 0.00676 -0.00571 0.01170
O4 -0.00165 -0.00093 -0.00060
F1 -0.00272 0.00989 -0.00174
F2 0.00023 -0.00058 0.00086
F3 0.00237 0.00103 -0.00078
F4 -0.00039 0.00032 0.00016
F5 0.00027 0.00005 0.00023
F6 0.00021 -0.00235 0.00009
F7 -0.00119 -0.00814 -0.00393
F8 -0.00098 0.00091 -0.00137
F9 -0.00207 0.00047 0.00095
F10 0.00267 0.00095 -0.00040
F11 -0.00022 0.00040 0.00056
F12 0.00732 0.00195 -0.00728
F13 0.02055 -0.01146 0.00031
F14 -0.00098 0.00100 -0.00071
F15 -0.00089 -0.00014 -0.00041
F16 0.00618 0.00500 0.00411
F17 -0.00235 -0.00436 -0.00011
F18 -0.00074 -0.00102 -0.00148
F19 -0.00016 -0.00627 0.01187
F20 -0.00141 0.00054 0.00066
F21 -0.00974 0.00301 0.01376
F22 0.00027 -0.00047 0.00072
F23 -0.08567 -0.02669 -0.00232
F24 -0.00337 0.00502 -0.00052
F25 -0.00041 -0.00040 -0.00504
F26 0.00076 -0.00002 -0.00371
F27 -0.00377 -0.00098 -0.00045
F28 0.00589 0.00545 0.00134
Mg1 -0.00136 -0.00194 0.00055
Mg2 0.00029 -0.00278 0.00024
Mg3 -0.00388 0.00625 0.00221
Mg4 -0.00523 0.00360 -0.00001
Mg5 0.01104 0.01561 -0.00239
Zn1 0.00316 -0.00203 0.00059
Zn2 0.00058 0.00159 -0.00020
Zn3 -0.00023 -0.00484 -0.00363
Zn4 0.02453 0.01370 0.00186
Zn5 0.00179 -0.00459 -0.00624
Zn6 0.00070 0.00324 0.00418
Zn7 0.00264 -0.00079 -0.00030
Zn8 -0.00304 -0.00020 0.00400
Sn1 0.01422 0.00053 -0.00746
Sn2 -0.00375 -0.00523 -0.00327
Sn3 0.00015 0.00741 -0.00074
Sn4 0.02553 -0.00252 0.01841
Sn5 0.00274 0.00010 -0.00234

F23 moved by -0.01500 0.00001 0.00001
O1 0.00489 -0.00777 0.02378
O2 -0.00223 0.00064 -0.00023
O3 -0.00637 0.00109 -0.00904
O4 -0.00015 0.00075 -0.00286
F1 0.00283 -0.00939 0.00126
F2 0.00112 -0.00093 -0.00124
F3 0.00001 0.00019 0.00056
F4 0.00034 0.00124 -0.00125
F5 -0.00099 0.00003 0.00092
F6 -0.00170 0.00121 -0.00178
F7 0.00147 0.00629 0.00242
F8 0.00013 -0.00029 -0.00012
F9 -0.00069 -0.00050 -0.00069
F10 -0.00177 -0.00132 -0.00076
F11 -0.00121 0.00012 -0.00055
F12 -0.00376 -0.00252 0.00638
F13 -0.02063 0.01048 -0.00205
F14 -0.00213 -0.00055 -0.00109
F15 0.00016 -0.00066 -0.00100
F16 -0.00518 -0.00031 -0.00747
F17 0.00001 0.00312 0.00136
F18 -0.00140 -0.00084 -0.00056
F19 -0.00057 0.00542 -0.01136
F20 -0.00177 -0.00024 0.00030
F21 -0.01079 0.00367 0.01118
F22 -0.00040 0.00069 -0.00057
F23 0.08707 0.03059 -0.00503
F24 0.00466 -0.00230 0.00163
F25 0.00196 -0.00071 -0.00289
F26 -0.00260 -0.00149 -0.00093
F27 -0.00346 -0.00174 -0.00096
F28 -0.00407 -0.00613 -0.00444
Mg1 0.00122 -0.00154 -0.00143
Mg2 -0.00120 0.00151 0.00287
Mg3 0.00441 -0.00331 -0.00388
Mg4 0.00501 -0.00145 0.01119
Mg5 -0.01271 -0.01160 0.00618
Zn1 -0.00124 0.00107 -0.00170
Zn2 0.00138 -0.00071 0.00319
Zn3 0.00030 -0.00002 0.00115
Zn4 -0.02960 -0.01787 0.00227
Zn5 0.00277 -0.00398 -0.00656
Zn6 -0.00024 0.00263 0.00509
Zn7 -0.00197 0.00391 -0.00509
Zn8 0.00762 -0.00109 -0.00244
Sn1 0.01125 0.00143 -0.00109
Sn2 0.00226 0.00061 0.00582
Sn3 -0.00161 -0.00024 0.00137
Sn4 -0.02114 0.00005 -0.01381
Sn5 0.00064 0.00283 0.00394

F23 moved by 0.00137 0.01494 -0.00002
O1 -0.00196 0.00266 -0.01752
O2 -0.00094 0.00311 0.00196
O3 -0.00015 0.00018 -0.00106
O4 -0.00044 0.00147 -0.00276
F1 -0.00137 0.01468 -0.00198
F2 0.00065 0.00075 0.00019
F3 0.00201 0.00202 -0.00046
F4 -0.00030 0.00300 -0.00103
F5 -0.00044 0.00171 0.00166
F6 -0.00084 0.00094 -0.00193
F7 -0.00759 0.01647 0.00747
F8 -0.00030 0.00438 -0.00104
F9 -0.00168 -0.00205 0.00075
F10 0.00174 -0.00005 -0.00115
F11 -0.00076 0.00239 -0.00037
F12 0.00809 -0.00122 -0.00785
F13 0.00278 -0.00944 0.00073
F14 -0.00171 -0.00097 -0.00011
F15 -0.00003 0.00414 -0.00314
F16 0.00167 0.00057 0.00155
F17 -0.00187 -0.00101 0.00062
F18 -0.00129 -0.00091 -0.00223
F19 -0.00681 0.00204 -0.01471
F20 -0.00229 -0.00020 0.00074
F21 -0.01085 0.00275 0.01135
F22 -0.00044 0.00124 -0.00069
F23 -0.03688 -0.12551 0.05348
F24 0.00382 -0.00457 0.00245
F25 0.00042 0.00050 -0.00517
F26 -0.00132 -0.00354 -0.00081
F27 -0.00307 -0.00161 -0.00021
F28 0.01052 0.00727 0.00552
Mg1 -0.00035 -0.00475 0.00008
Mg2 -0.00059 -0.00734 0.00109
Mg3 0.00208 0.00283 -0.00221
Mg4 0.00014 0.00490 0.00573
Mg5 0.01087 0.05198 -0.01434
Zn1 -0.00018 -0.00329 -0.00760
Zn2 0.00116 -0.00325 0.00306
Zn3 0.00075 -0.00182 -0.00262
Zn4 0.02323 0.02293 -0.00209
Zn5 0.00241 -0.00304 -0.00761
Zn6 0.00011 0.00061 0.00691
Zn7 0.00147 -0.00294 -0.00048
Zn8 0.00075 0.00309 0.00208
Sn1 0.01262 0.00347 0.00028
Sn2 -0.00128 -0.00081 0.00304
Sn3 -0.00074 0.00122 0.00163
Sn4 -0.00222 0.01372 -0.01203
Sn5 0.00131 0.00135 0.00085

F23 moved by -0.00137 -0.01494 0.00002
O1 -0.00189 -0.00295 0.01928
O2 0.00258 -0.00340 -0.00198
O3 0.00044 -0.00475 0.00354
O4 -0.00134 -0.00164 -0.00073
F1 0.00137 -0.01456 0.00156
F2 0.00070 -0.00224 -0.00059
F3 0.00037 -0.00078 0.00025
F4 0.00026 -0.00142 -0.00007
F5 -0.00029 -0.00160 -0.00048
F6 -0.00066 -0.00210 0.00022
F7 0.00751 -0.01775 -0.00873
F8 -0.00054 -0.00372 -0.00042
F9 -0.00109 0.00200 -0.00050
F10 -0.00085 -0.00032 0.00002
F11 -0.00070 -0.00186 0.00037
F12 -0.00451 0.00053 0.00706
F13 -0.00208 0.00808 -0.00241
F14 -0.00140 0.00141 -0.00169
F15 -0.00069 -0.00486 0.00167
F16 -0.00059 0.00417 -0.00483
F17 -0.00047 -0.00015 0.00065
F18 -0.00086 -0.00095 0.00018
F19 0.00591 -0.00297 0.01510
F20 -0.00090 0.00049 0.00024
F21 -0.00969 0.00393 0.01358
F22 0.00029 -0.00101 0.00082
F23 0.03593 0.12220 -0.05746
F24 -0.00250 0.00719 -0.00126
F25 0.00113 -0.00159 -0.00278
F26 -0.00052 0.00198 -0.00382
F27 -0.00415 -0.00111 -0.00118
F28 -0.00844 -0.00786 -0.00856
Mg1 0.00022 0.00123 -0.00098
Mg2 -0.00034 0.00605 0.00205
Mg3 -0.00151 0.00024 0.00057
Mg4 -0.00034 -0.00269 0.00536
Mg5 -0.01099 -0.04285 0.01570
Zn1 0.00207 0.00228 0.00635
Zn2 0.00081 0.00411 -0.00004
Zn3 -0.00066 -0.00304 0.00015
Zn4 -0.02737 -0.02553 0.00588
Zn5 0.00214 -0.00551 -0.00521
Zn6 0.00035 0.00524 0.00242
Zn7 -0.00083 0.00601 -0.00497
Zn8 0.00387 -0.00436 -0.00051
Sn1 0.01285 -0.00150 -0.00878
Sn2 -0.00024 -0.00378 -0.00047
Sn3 -0.00073 0.00589 -0.00096
Sn4 0.00622 -0.01572 0.01557
Sn5 0.00206 0.00160 0.00081

F23 moved by 0.00006 0.00492 0.01417
O1 -0.00824 -0.01093 0.00902
O2 -0.00085 0.00420 0.00573
O3 0.00324 -0.00426 0.01367
O4 -0.00142 0.00024 0.00060
F1 -0.00018 0.00549 -0.00423
F2 0.00073 0.00024 0.00089
F3 0.00063 -0.00038 -0.00042
F4 -0.00023 0.00298 -0.00211
F5 -0.00035 0.00045 0.00039
F6 -0.00061 -0.00193 -0.00196
F7 -0.00333 0.00729 -0.00164
F8 -0.00049 0.00082 -0.00164
F9 -0.00175 0.00049 0.00184
F10 0.00038 -0.00089 -0.00478
F11 -0.00080 0.00058 -0.00086
F12 -0.00468 -0.00378 0.00542
F13 0.00231 -0.00239 -0.00532
F14 -0.00126 0.00071 0.00074
F15 -0.00046 -0.00147 -0.00102
F16 0.00243 0.00360 0.00026
F17 -0.00095 -0.00528 0.00047
F18 -0.00020 -0.00040 0.00158
F19 0.00628 -0.01066 0.01540
F20 -0.00114 0.00137 0.00272
F21 -0.00973 0.00316 0.01498
F22 0.00020 -0.00033 0.00136
F23 -0.01009 0.01351 -0.07732
F24 0.00097 0.00345 0.00201
F25 0.00084 -0.00158 -0.00198
F26 -0.00048 0.00136 -0.00198
F27 -0.00380 -0.00067 0.00056
F28 0.00490 0.00309 -0.00253
Mg1 -0.00050 -0.00142 0.00230
Mg2 -0.00084 -0.00231 0.00275
Mg3 0.00056 0.00183 0.00248
Mg4 -0.00187 0.00309 0.00506
Mg5 0.00106 0.00924 0.00988
Zn1 0.00062 -0.00389 -0.00178
Zn2 0.00070 -0.00009 0.00081
Zn3 0.00026 -0.00489 -0.00480
Zn4 -0.01018 -0.00579 0.01386
Zn5 0.00200 -0.00539 -0.00864
Zn6 0.00066 0.00336 0.00241
Zn7 0.00107 0.00548 -0.00063
Zn8 0.00174 -0.00292 -0.00246
Sn1 0.01323 0.00083 -0.01296
Sn2 0.00214 -0.00729 0.00298
Sn3 -0.00040 0.00742 -0.00334
Sn4 0.01541 -0.00405 0.02754
Sn5 0.00238 -0.00124 -0.00534

F23 moved by -0.00006 -0.00492 -0.01417
O1 0.00429 0.01027 -0.00735
O2 0.00252 -0.00452 -0.00575
O3 -0.00286 -0.00035 -0.01100
O4 -0.00038 -0.00041 -0.00405
F1 0.00021 -0.00486 0.00375
F2 0.00061 -0.00175 -0.00127
F3 0.00175 0.00159 0.00020
F4 0.00017 -0.00144 0.00102
F5 -0.00038 -0.00037 0.00075
F6 -0.00088 0.00075 0.00030
F7 0.00347 -0.00900 0.00008
F8 -0.00037 -0.00020 0.00015
F9 -0.00101 -0.00052 -0.00160
F10 0.00055 0.00046 0.00364
F11 -0.00064 -0.00006 0.00087
F12 0.00834 0.00323 -0.00619
F13 -0.00156 0.00103 0.00364
F14 -0.00185 -0.00025 -0.00254
F15 -0.00027 0.00067 -0.00038
F16 -0.00137 0.00114 -0.00351
F17 -0.00140 0.00402 0.00078
F18 -0.00194 -0.00145 -0.00362
F19 -0.00727 0.01005 -0.01502
F20 -0.00204 -0.00107 -0.00176
F21 -0.01080 0.00351 0.00996
F22 -0.00034 0.00056 -0.00121
F23 0.00698 -0.01122 0.06958
F24 0.00042 -0.00080 -0.00077
F25 0.00071 0.00048 -0.00596
F26 -0.00136 -0.00288 -0.00268
F27 -0.00342 -0.00204 -0.00198
F28 -0.00304 -0.00389 -0.00069
Mg1 0.00035 -0.00204 -0.00318
Mg2 -0.00007 0.00103 0.00036
Mg3 0.00000 0.00124 -0.00409
Mg4 0.00168 -0.00091 0.00598
Mg5 -0.00263 -0.00561 -0.00598
Zn1 0.00128 0.00290 0.00068
Zn2 0.00126 0.00098 0.00216
Zn3 -0.00018 0.00004 0.00232
Zn4 0.00837 0.00421 -0.01054
Zn5 0.00256 -0.00317 -0.00415
Zn6 -0.00020 0.00251 0.00686
Zn7 -0.00041 -0.00235 -0.00473
Zn8 0.00285 0.00161 0.00403
Sn1 0.01223 0.00111 0.00446
Sn2 -0.00372 0.00274 -0.00038
Sn3 -0.00106 -0.00025 0.00397
Sn4 -0.01021 0.00121 -0.02212
Sn5 0.00100 0.00417 0.00695

F24 moved by 0.01500 -0.00001 -0.00001
O1 -0.00552 0.01732 0.00872
O2 0.00336 -0.00131 -0.00012
O3 0.00086 -0.00045 0.00214
O4 -0.00117 -0.00182 -0.00179
F1 -0.00075 0.00037 0.00095
F2 0.00019 -0.00118 -0.00055
F3 0.00231 0.00060 0.00019
F4 -0.00018 0.00008 -0.00052
F5 0.00057 -0.00116 0.00119
F6 -0.00019 -0.00065 -0.00060
F7 0.00115 -0.00359 0.00661
F8 -0.00123 -0.00103 -0.00038
F9 -0.00188 0.00040 -0.00099
F10 0.00231 -0.00162 -0.00208
F11 -0.00041 -0.00049 0.00039
F12 0.00157 0.00009 -0.00098
F13 0.00159 0.00073 -0.00068
F14 -0.00014 0.00068 -0.00294
F15 -0.00078 -0.00065 -0.00044
F16 0.00119 0.00280 -0.00211
F17 -0.00196 -0.00613 0.00267
F18 -0.00124 0.00134 -0.00504
F19 -0.00024 -0.00019 -0.00021
F20 0.00142 -0.00814 -0.00460
F21 -0.00999 0.00291 0.01168
F22 0.00047 0.00008 -0.00013
F23 -0.00485 0.00434 -0.00385
F24 -0.04560 0.02081 0.02578
F25 0.00023 -0.00042 -0.00396
F26 0.00917 -0.00224 -0.00072
F27 -0.00109 0.00381 0.00231
F28 0.00344 0.00159 -0.00760
Mg1 -0.00132 0.00077 -0.00083
Mg2 0.00000 0.00035 0.00112
Mg3 -0.00406 0.00196 -0.00387
Mg4 -0.00063 0.00057 0.00608
Mg5 0.00162 0.00073 0.00109
Zn1 0.00772 0.01501 -0.00734
Zn2 0.00065 0.00143 0.00133
Zn3 -0.00076 -0.00272 0.00171
Zn4 -0.00251 -0.00203 -0.00055
Zn5 -0.00320 -0.00203 -0.00486
Zn6 0.00105 0.00253 0.00552
Zn7 0.00321 0.00062 -0.00330
Zn8 -0.00682 -0.01019 0.00258
Sn1 0.01401 0.00232 -0.00105
Sn2 -0.00167 -0.00113 0.00333
Sn3 -0.00120 0.00421 -0.00063
Sn4 0.03939 -0.04050 -0.02758
Sn5 0.00184 0.00125 0.00489

F24 moved by -0.01500 0.00001 0.00001
O1 0.00176 -0.01788 -0.00726
O2 -0.00173 0.00104 0.00015
O3 -0.00053 -0.00419 0.00050
O4 -0.00062 0.00164 -0.00167
F1 0.00079 0.00020 -0.00146
F2 0.00116 -0.00032 0.00018
F3 0.00007 0.00062 -0.00041
F4 0.00012 0.00149 -0.00058
F5 -0.00130 0.00126 -0.00005
F6 -0.00130 -0.00051 -0.00108
F7 -0.00087 0.00184 -0.00807
F8 0.00038 0.00166 -0.00112
F9 -0.00088 -0.00043 0.00126
F10 -0.00142 0.00120 0.00093
F11 -0.00103 0.00101 -0.00038
F12 0.00199 -0.00073 0.00024
F13 -0.00100 -0.00203 -0.00103
F14 -0.00300 -0.00022 0.00118
F15 0.00005 -0.00013 -0.00098
F16 -0.00011 0.00193 -0.00115
F17 -0.00038 0.00489 -0.00141
F18 -0.00089 -0.00324 0.00308
F19 -0.00060 -0.00069 0.00074
F20 -0.00453 0.00854 0.00555
F21 -0.01054 0.00376 0.01326
F22 -0.00062 0.00014 0.00029
F23 0.00319 -0.00274 -0.00201
F24 0.04742 -0.01672 -0.02396
F25 0.00132 -0.00068 -0.00398
F26 -0.01137 0.00082 -0.00402
F27 -0.00623 -0.00647 -0.00376
F28 -0.00169 -0.00236 0.00435
Mg1 0.00117 -0.00425 -0.00004
Mg2 -0.00092 -0.00163 0.00199
Mg3 0.00464 0.00102 0.00231
Mg4 0.00044 0.00162 0.00501
Mg5 -0.00314 0.00320 0.00268
Zn1 -0.00613 -0.01649 0.00641
Zn2 0.00131 -0.00055 0.00164
Zn3 0.00084 -0.00216 -0.00423
Zn4 0.00039 0.00034 0.00399
Zn5 0.00780 -0.00663 -0.00798
Zn6 -0.00060 0.00335 0.00374
Zn7 -0.00256 0.00253 -0.00208
Zn8 0.01148 0.00907 -0.00105
Sn1 0.01145 -0.00036 -0.00746
Sn2 0.00014 -0.00345 -0.00072
Sn3 -0.00025 0.00298 0.00127
Sn4 -0.03531 0.03709 0.03047
Sn5 0.00155 0.00166 -0.00328

F24 moved by 0.00137 0.01494 -0.00002
O1 0.00753 0.02131 0.00824
O2 -0.00150 0.00197 0.00009
O3 0.00207 -0.00146 -0.00264
O4 -0.00053 0.00120 -0.00219
F1 -0.00044 0.00395 0.00185
F2 0.00079 0.00027 -0.00023
F3 0.00221 0.00419 -0.00098
F4 0.00019 0.00298 -0.00098
F5 -0.00019 0.00263 -0.00137
F6 -0.00082 -0.00005 -0.00270
F7 -0.00917 -0.00194 -0.01667
F8 -0.00040 0.00421 -0.00136
F9 -0.00115 -0.00245 0.00210
F10 0.00000 0.00286 0.00291
F11 -0.00112 0.00237 -0.00091
F12 0.00229 -0.00191 0.00050
F13 -0.00021 -0.00562 0.00086
F14 -0.00258 -0.00405 0.00164
F15 -0.00014 0.00119 -0.00265
F16 -0.00009 0.00127 -0.00013
F17 -0.00167 0.00695 -0.00199
F18 -0.00111 -0.00052 -0.00453
F19 -0.00120 -0.00134 0.00235
F20 -0.01567 0.01443 0.01487
F21 -0.01096 0.00431 0.01508
F22 -0.00035 0.00131 -0.00026
F23 0.00245 -0.00510 0.00137
F24 0.01373 -0.17014 -0.00901
F25 0.00034 0.00107 -0.00622
F26 -0.00070 -0.00797 -0.00216
F27 0.01344 0.01160 0.01362
F28 0.01098 -0.00540 -0.01619
Mg1 0.00064 -0.00884 0.00031
Mg2 -0.00074 -0.00566 0.00338
Mg3 0.00120 0.00537 0.00121
Mg4 0.00034 0.00338 0.00356
Mg5 -0.00113 0.00746 0.00620
Zn1 0.00745 0.06628 -0.02414
Zn2 0.00117 -0.00247 0.00294
Zn3 0.00060 0.00007 -0.00304
Zn4 -0.00215 0.00111 -0.00426
Zn5 0.00093 -0.00048 -0.00837
Zn6 0.00028 0.00054 0.00639
Zn7 -0.00024 -0.00862 -0.00055
Zn8 -0.00269 0.00526 0.00475
Sn1 0.01306 -0.00133 -0.01419
Sn2 -0.00001 -0.00411 -0.00301
Sn3 -0.00014 -0.00068 0.00338
Sn4 -0.02634 0.05741 0.03422
Sn5 0.00166 0.00325 -0.00112

F24 moved by -0.00137 -0.01494 0.00002
O1 -0.01171 -0.02247 -0.00714
O2 0.00310 -0.00223 -0.00011
O3 -0.00171 -0.00315 0.00528
O4 -0.00127 -0.00130 -0.00127
F1 0.00050 -0.00340 -0.00238
F2 0.00056 -0.00176 -0.00017
F3 0.00015 -0.00298 0.00076
F4 -0.00024 -0.00141 -0.00013
F5 -0.00053 -0.00254 0.00249
F6 -0.00068 -0.00110 0.00101
F7 0.00923 0.00006 0.01501
F8 -0.00046 -0.00372 -0.00007
F9 -0.00161 0.00237 -0.00183
F10 0.00086 -0.00329 -0.00409
F11 -0.00032 -0.00185 0.00090
F12 0.00128 0.00126 -0.00124
F13 0.00082 0.00433 -0.00257
F14 -0.00053 0.00446 -0.00341
F15 -0.00058 -0.00197 0.00123
F16 0.00116 0.00344 -0.00314
F17 -0.00067 -0.00811 0.00324
F18 -0.00104 -0.00133 0.00253
F19 0.00036 0.00046 -0.00181
F20 0.01212 -0.01380 -0.01361
F21 -0.00958 0.00237 0.00989
F22 0.00020 -0.00107 0.00041
F23 -0.00412 0.00668 -0.00722
F24 -0.01496 0.16940 0.01598
F25 0.00122 -0.00216 -0.00171
F26 -0.00106 0.00642 -0.00247
F27 -0.02025 -0.01401 -0.01469
F28 -0.00910 0.00444 0.01288
Mg1 -0.00076 0.00535 -0.00117
Mg2 -0.00018 0.00437 -0.00025
Mg3 -0.00063 -0.00232 -0.00286
Mg4 -0.00053 -0.00118 0.00753
Mg5 -0.00040 -0.00352 -0.00241
Zn1 -0.00486 -0.05984 0.01990
Zn2 0.00079 0.00332 0.00006
Zn3 -0.00052 -0.00492 0.00056
Zn4 0.00001 -0.00284 0.00774
Zn5 0.00361 -0.00797 -0.00442
Zn6 0.00017 0.00530 0.00289
Zn7 0.00084 0.01178 -0.00484
Zn8 0.00719 -0.00672 -0.00319
Sn1 0.01241 0.00330 0.00558
Sn2 -0.00151 -0.00044 0.00567
Sn3 -0.00130 0.00781 -0.00275
Sn4 0.03270 -0.06307 -0.03332
Sn5 0.00177 -0.00037 0.00272

F24 moved by 0.00006 0.00492 0.01417
O1 0.00531 0.01015 -0.00098
O2 0.00356 0.00005 0.00612
O3 -0.00089 -0.00314 -0.00610
O4 0.00005 -0.00467 -0.00174
F1 -0.00013 0.00196 0.00145
F2 0.00069 -0.00113 0.00160
F3 0.00188 0.00232 -0.00113
F4 -0.00015 0.00118 0.00049
F5 -0.00043 0.00079 -0.00159
F6 -0.00083 -0.00130 0.00024
F7 0.00279 -0.00519 0.00198
F8 -0.00027 0.00187 -0.00180
F9 -0.00129 0.00066 0.00161
F10 0.00076 0.00178 0.00364
F11 -0.00055 0.00049 0.00087
F12 0.00189 -0.00045 0.00120
F13 -0.00023 -0.00205 0.00084
F14 -0.00182 -0.00058 -0.00067
F15 -0.00036 -0.00085 0.00032
F16 0.00041 0.00298 0.00021
F17 -0.00150 0.00698 -0.00206
F18 -0.00216 -0.00367 -0.00010
F19 -0.00079 -0.00042 0.00287
F20 -0.00779 0.00938 0.00418
F21 -0.01068 0.00431 0.01397
F22 -0.00044 -0.00005 0.00011
F23 -0.00063 0.00057 -0.00076
F24 0.02895 -0.06703 -0.06906
F25 0.00057 -0.00014 -0.00651
F26 -0.00129 -0.00324 -0.00540
F27 0.00387 0.00656 0.00235
F28 -0.00363 -0.00424 0.00198
Mg1 0.00084 -0.00509 -0.00098
Mg2 -0.00050 -0.00142 0.00029
Mg3 0.00052 0.00331 0.00111
Mg4 0.00016 0.00119 0.00280
Mg5 -0.00080 0.00375 -0.00154
Zn1 -0.00106 -0.01121 0.01081
Zn2 0.00094 0.00148 -0.00009
Zn3 0.00069 -0.00232 -0.00428
Zn4 -0.00191 -0.00173 -0.00189
Zn5 0.00235 -0.00452 -0.00496
Zn6 0.00043 0.00426 0.00410
Zn7 -0.00130 -0.00337 -0.00058
Zn8 0.00582 0.00653 0.00722
Sn1 0.01296 -0.00283 -0.00990
Sn2 -0.00061 -0.00504 -0.00636
Sn3 -0.00059 0.00250 0.00457
Sn4 -0.02945 0.05220 0.04919
Sn5 -0.00344 0.00847 0.00233

F24 moved by -0.00006 -0.00492 -0.01417
O1 -0.00919 -0.01071 0.00252
O2 -0.00188 -0.00032 -0.00605
O3 0.00129 -0.00148 0.00878
O4 -0.00185 0.00445 -0.00172
F1 0.00018 -0.00138 -0.00194
F2 0.00065 -0.00038 -0.00197
F3 0.00050 -0.00111 0.00090
F4 0.00009 0.00038 -0.00158
F5 -0.00030 -0.00072 0.00273
F6 -0.00067 0.00013 -0.00191
F7 -0.00260 0.00350 -0.00341
F8 -0.00058 -0.00125 0.00030
F9 -0.00148 -0.00068 -0.00132
F10 0.00015 -0.00221 -0.00480
F11 -0.00088 0.00002 -0.00085
F12 0.00167 -0.00018 -0.00194
F13 0.00083 0.00077 -0.00253
F14 -0.00131 0.00105 -0.00114
F15 -0.00036 0.00006 -0.00173
F16 0.00067 0.00176 -0.00347
F17 -0.00085 -0.00825 0.00331
F18 0.00000 0.00178 -0.00193
F19 -0.00004 -0.00045 -0.00233
F20 0.00456 -0.00897 -0.00331
F21 -0.00985 0.00237 0.01096
F22 0.00030 0.00027 0.00004
F23 -0.00097 0.00092 -0.00514
F24 -0.02984 0.07392 0.07167
F25 0.00098 -0.00096 -0.00144
F26 -0.00050 0.00173 0.00074
F27 -0.01106 -0.00919 -0.00386
F28 0.00550 0.00352 -0.00517
Mg1 -0.00098 0.00164 0.00010
Mg2 -0.00042 0.00015 0.00280
Mg3 0.00004 -0.00028 -0.00277
Mg4 -0.00036 0.00099 0.00829
Mg5 -0.00073 0.00016 0.00530
Zn1 0.00291 0.00976 -0.01157
Zn2 0.00102 -0.00059 0.00305
Zn3 -0.00060 -0.00254 0.00177
Zn4 -0.00022 0.00001 0.00530
Zn5 0.00223 -0.00403 -0.00780
Zn6 0.00004 0.00161 0.00517
Zn7 0.00196 0.00651 -0.00479
Zn8 -0.00126 -0.00789 -0.00559
Sn1 0.01251 0.00475 0.00139
Sn2 -0.00093 0.00046 0.00895
Sn3 -0.00087 0.00468 -0.00393
Sn4 0.03568 -0.05820 -0.04740
Sn5 0.00677 -0.00550 -0.00074

F25 moved by 0.01500 -0.00001 -0.00001
O1 -0.00223 -0.00699 0.00669
O2 0.00214 0.00155 0.00052
O3 0.00002 0.00662 -0.00137
O4 0.00298 0.00607 0.01075
F1 -0.00031 0.00055 0.00087
F2 0.00020 -0.00039 -0.00031
F3 0.01480 0.00306 -0.00011
F4 -0.00032 0.00101 -0.00015
F5 -0.00018 -0.00011 0.00030
F6 -0.00049 -0.00125 -0.00007
F7 0.00025 -0.00092 -0.00059
F8 -0.00079 0.00140 0.00038
F9 -0.00044 0.00374 -0.00091
F10 0.00131 0.00001 -0.00017
F11 -0.00034 0.00044 0.00054
F12 0.00088 -0.00054 -0.00078
F13 0.00064 -0.00106 -0.00048
F14 -0.00062 0.00013 -0.00085
F15 -0.00059 -0.00063 -0.00020
F16 0.00092 0.00244 -0.00131
F17 0.00157 -0.00220 -0.00844
F18 0.00065 -0.00728 -0.00299
F19 0.00080 -0.00096 -0.00104
F20 -0.00014 -0.00003 0.00074
F21 -0.00777 -0.00045 0.01438
F22 0.01339 0.00323 0.00153
F23 -0.00202 0.00054 -0.00276
F24 0.00011 0.00094 0.00049
F25 -0.04860 0.00281 -0.02244
F26 -0.00058 -0.00095 -0.00262
F27 -0.00487 -0.00126 -0.00057
F28 0.00074 -0.00037 -0.00146
Mg1 -0.00200 -0.00161 -0.00060
Mg2 -0.00015 -0.00098 0.00055
Mg3 0.00012 0.00193 -0.00110
Mg4 -0.00030 0.00195 0.00396
Mg5 -0.00051 0.00235 0.00190
Zn1 0.00108 -0.00121 -0.00047
Zn2 -0.00152 0.00018 -0.00110
Zn3 -0.00148 -0.00218 -0.00015
Zn4 -0.00204 -0.00077 -0.00029
Zn5 0.00229 -0.00240 -0.00529
Zn6 0.00448 0.00479 0.01232
Zn7 0.00641 0.00197 -0.00042
Zn8 -0.00291 0.00132 0.00101
Sn1 0.00675 -0.00068 -0.00304
Sn2 -0.00057 -0.00311 0.00037
Sn3 0.00970 -0.00670 0.00110
Sn4 0.00668 -0.00157 0.00310
Sn5 0.00279 -0.00238 0.00055

F25 moved by -0.01500 0.00001 0.00001
O1 -0.00149 0.00650 -0.00511
O2 -0.00050 -0.00181 -0.00050
O3 0.00031 -0.01113 0.00402
O4 -0.00485 -0.00612 -0.01396
F1 0.00036 0.00003 -0.00134
F2 0.00114 -0.00112 -0.00007
F3 -0.01242 -0.00187 -0.00029
F4 0.00026 0.00057 -0.00094
F5 -0.00055 0.00020 0.00084
F6 -0.00101 0.00008 -0.00161
F7 -0.00006 -0.00087 -0.00088
F8 -0.00005 -0.00073 -0.00185
F9 -0.00233 -0.00378 0.00117
F10 -0.00042 -0.00043 -0.00099
F11 -0.00109 0.00009 -0.00053
F12 0.00268 -0.00011 0.00005
F13 -0.00002 -0.00025 -0.00122
F14 -0.00249 0.00032 -0.00094
F15 -0.00013 -0.00015 -0.00122
F16 0.00016 0.00229 -0.00195
F17 -0.00401 0.00093 0.00948
F18 -0.00272 0.00543 0.00096
F19 -0.00163 0.00007 0.00155
F20 -0.00302 0.00032 0.00023
F21 -0.01271 0.00708 0.01057
F22 -0.01344 -0.00291 -0.00116
F23 0.00035 0.00103 -0.00307
F24 0.00120 0.00172 0.00064
F25 0.04738 -0.00389 0.01424
F26 -0.00125 -0.00057 -0.00203
F27 -0.00237 -0.00146 -0.00086
F28 0.00106 -0.00048 -0.00172
Mg1 0.00189 -0.00188 -0.00027
Mg2 -0.00078 -0.00032 0.00255
Mg3 0.00045 0.00109 -0.00053
Mg4 0.00011 0.00026 0.00712
Mg5 -0.00102 0.00159 0.00190
Zn1 0.00081 0.00021 -0.00066
Zn2 0.00350 0.00067 0.00405
Zn3 0.00155 -0.00268 -0.00234
Zn4 -0.00012 -0.00092 0.00368
Zn5 0.00228 -0.00613 -0.00750
Zn6 -0.00406 0.00110 -0.00290
Zn7 -0.00565 0.00114 -0.00524
Zn8 0.00744 -0.00265 0.00060
Sn1 0.01866 0.00272 -0.00550
Sn2 -0.00095 -0.00147 0.00223
Sn3 -0.00859 0.01361 -0.00022
Sn4 -0.00257 -0.00057 0.00044
Sn5 0.00064 0.00531 0.00104

F25 moved by 0.00137 0.01494 -0.00002
O1 -0.00444 0.00274 -0.00725
O2 0.00123 0.00170 0.00156
O3 0.00239 -0.00555 0.00136
O4 0.01385 0.00148 0.00964
F1 0.00022 -0.00082 0.00008
F2 0.00073 0.00010 0.00080
F3 0.00505 0.00024 0.00298
F4 -0.00020 0.00093 0.00048
F5 -0.00032 0.00043 0.00126
F6 -0.00048 -0.00192 -0.00023
F7 0.00022 -0.00051 -0.00055
F8 -0.00056 0.00159 0.00167
F9 0.00085 0.00929 -0.00227
F10 0.00029 -0.00087 -0.00029
F11 -0.00051 0.00022 0.00103
F12 0.00057 -0.00043 -0.00233
F13 0.00015 0.00000 -0.00166
F14 -0.00116 0.00250 -0.00138
F15 -0.00064 -0.00138 0.00040
F16 0.00104 0.00324 -0.00205
F17 -0.00383 -0.00406 0.00146
F18 -0.00584 0.01006 0.00270
F19 0.00150 -0.00149 -0.00446
F20 -0.00045 0.00125 0.00264
F21 -0.00651 0.00372 0.01223
F22 -0.00284 -0.00260 -0.00036
F23 -0.00078 0.00179 -0.00435
F24 0.00074 0.00290 0.00043
F25 -0.00015 -0.03367 -0.02059
F26 -0.00114 0.00082 -0.00244
F27 -0.00482 -0.00017 0.00015
F28 0.00078 0.00023 -0.00150
Mg1 -0.00066 -0.00160 -0.00262
Mg2 -0.00036 -0.00018 -0.00067
Mg3 0.00018 0.00069 -0.00107
Mg4 -0.00076 0.00116 0.00726
Mg5 -0.00027 0.00244 0.00326
Zn1 0.00098 -0.00340 -0.00192
Zn2 -0.00108 0.00097 -0.00165
Zn3 -0.00078 -0.00677 -0.00278
Zn4 -0.00051 -0.00036 0.00394
Zn5 0.00213 -0.00673 -0.00677
Zn6 0.00022 0.00926 0.00461
Zn7 0.00215 0.00878 -0.00043
Zn8 0.00530 -0.00321 0.00306
Sn1 0.00872 -0.00089 -0.00237
Sn2 -0.00047 -0.00376 0.00053
Sn3 -0.00958 0.01853 0.00308
Sn4 0.00027 -0.00321 0.00473
Sn5 -0.00050 -0.00343 0.00061

F25 moved by -0.00137 -0.01494 0.00002
O1 0.00058 -0.00320 0.00865
O2 0.00040 -0.00199 -0.00152
O3 -0.00194 0.00092 0.00130
O4 -0.01557 -0.00175 -0.01295
F1 -0.00017 0.00138 -0.00056
F2 0.00062 -0.00163 -0.00117
F3 -0.00266 0.00101 -0.00315
F4 0.00014 0.00064 -0.00157
F5 -0.00041 -0.00032 -0.00012
F6 -0.00101 0.00078 -0.00146
F7 -0.00004 -0.00128 -0.00093
F8 -0.00029 -0.00095 -0.00317
F9 -0.00364 -0.00946 0.00257
F10 0.00060 0.00043 -0.00086
F11 -0.00093 0.00030 -0.00102
F12 0.00301 -0.00021 0.00160
F13 0.00046 -0.00130 -0.00004
F14 -0.00196 -0.00204 -0.00041
F15 -0.00009 0.00061 -0.00183
F16 0.00003 0.00149 -0.00120
F17 0.00135 0.00285 -0.00010
F18 0.00353 -0.01164 -0.00461
F19 -0.00237 0.00063 0.00506
F20 -0.00275 -0.00094 -0.00170
F21 -0.01410 0.00299 0.01269
F22 0.00272 0.00280 0.00044
F23 -0.00088 -0.00023 -0.00149
F24 0.00058 -0.00024 0.00069
F25 0.00191 0.03222 0.01170
F26 -0.00070 -0.00234 -0.00221
F27 -0.00239 -0.00257 -0.00157
F28 0.00103 -0.00108 -0.00168
Mg1 0.00052 -0.00190 0.00170
Mg2 -0.00056 -0.00112 0.00378
Mg3 0.00040 0.00232 -0.00056
Mg4 0.00058 0.00102 0.00383
Mg5 -0.00127 0.00148 0.00053
Zn1 0.00092 0.00242 0.00080
Zn2 0.00303 -0.00008 0.00466
Zn3 0.00088 0.00191 0.00025
Zn4 -0.00163 -0.00131 -0.00053
Zn5 0.00242 -0.00186 -0.00603
Zn6 0.00021 -0.00336 0.00494
Zn7 -0.00137 -0.00552 -0.00462
Zn8 -0.00069 0.00192 -0.00147
Sn1 0.01681 0.00282 -0.00614
Sn2 -0.00106 -0.00080 0.00206
Sn3 0.00805 -0.01123 -0.00244
Sn4 0.00377 0.00104 -0.00114
Sn5 0.00386 0.00638 0.00095

F25 moved by 0.00006 0.00492 0.01417
O1 0.00189 -0.01508 0.00714
O2 0.00097 0.00548 0.00262
O3 0.00119 -0.00238 -0.00381
O4 0.03232 0.01099 0.01438
F1 -0.00017 -0.00004 0.00384
F2 0.00081 0.00185 0.00243
F3 0.01486 0.00353 0.00296
F4 -0.00042 0.00168 0.00320
F5 -0.00051 0.00183 0.00056
F6 -0.00066 -0.00266 0.00187
F7 0.00045 -0.00063 0.00044
F8 -0.00018 0.00600 0.00372
F9 -0.00167 -0.00069 0.00092
F10 0.00166 -0.00114 0.00301
F11 -0.00026 0.00123 0.00311
F12 0.00170 -0.00076 0.00010
F13 0.00076 -0.00181 0.00069
F14 -0.00119 0.00182 -0.00231
F15 -0.00046 -0.00122 0.00301
F16 0.00065 0.00315 -0.00010
F17 -0.02567 0.00019 0.01647
F18 -0.00572 0.00959 -0.00371
F19 -0.00011 -0.00093 0.00056
F20 -0.00204 -0.00031 -0.00266
F21 -0.01127 0.00366 0.01220
F22 -0.01162 -0.00238 0.00376
F23 -0.00180 0.00009 -0.00104
F24 0.00071 -0.00027 -0.00126
F25 -0.01524 -0.02600 -0.11959
F26 -0.00072 -0.00141 -0.00331
F27 -0.00385 -0.00078 -0.00276
F28 0.00067 -0.00064 -0.00040
Mg1 0.00123 -0.00560 -0.00696
Mg2 -0.00047 -0.00250 -0.00554
Mg3 0.00031 0.00176 -0.00276
Mg4 -0.00010 0.00239 0.00437
Mg5 -0.00059 0.00380 -0.00093
Zn1 0.00048 -0.00363 0.00071
Zn2 -0.00125 -0.00116 -0.00736
Zn3 0.00070 -0.00525 -0.00268
Zn4 -0.00250 0.00043 -0.00308
Zn5 0.00258 -0.00533 -0.00371
Zn6 -0.00171 0.00435 0.01143
Zn7 0.01054 0.01045 0.03636
Zn8 0.00098 0.00101 0.00870
Sn1 0.01275 0.00049 -0.00131
Sn2 -0.00049 -0.00379 -0.00406
Sn3 -0.00294 0.01197 0.02272
Sn4 0.00589 0.00452 0.00240
Sn5 -0.00057 -0.00583 0.00566

F25 moved by -0.00006 -0.00492 -0.01417
O1 -0.00574 0.01486 -0.00562
O2 0.00067 -0.00568 -0.00260
O3 -0.00081 -0.00236 0.00647
O4 -0.03316 -0.01076 -0.01736
F1 0.00021 0.00063 -0.00430
F2 0.00054 -0.00333 -0.00282
F3 -0.01275 -0.00234 -0.00315
F4 0.00037 -0.00010 -0.00430
F5 -0.00021 -0.00176 0.00061
F6 -0.00083 0.00147 -0.00354
F7 -0.00027 -0.00117 -0.00192
F8 -0.00068 -0.00546 -0.00529
F9 -0.00107 0.00073 -0.00068
F10 -0.00077 0.00073 -0.00419
F11 -0.00118 -0.00070 -0.00311
F12 0.00185 0.00011 -0.00087
F13 -0.00015 0.00051 -0.00240
F14 -0.00192 -0.00135 0.00051
F15 -0.00027 0.00043 -0.00442
F16 0.00043 0.00159 -0.00317
F17 0.02400 -0.00139 -0.01574
F18 0.00349 -0.01127 0.00158
F19 -0.00071 0.00003 -0.00009
F20 -0.00115 0.00062 0.00366
F21 -0.00925 0.00306 0.01271
F22 0.01112 0.00251 -0.00361
F23 0.00014 0.00148 -0.00480
F24 0.00060 0.00296 0.00240
F25 0.01784 0.02367 0.11519
F26 -0.00112 -0.00010 -0.00132
F27 -0.00337 -0.00194 0.00139
F28 0.00115 -0.00022 -0.00277
Mg1 -0.00141 0.00215 0.00609
Mg2 -0.00044 0.00119 0.00867
Mg3 0.00026 0.00126 0.00112
Mg4 -0.00010 -0.00019 0.00677
Mg5 -0.00093 0.00017 0.00475
Zn1 0.00142 0.00268 -0.00189
Zn2 0.00318 0.00204 0.01030
Zn3 -0.00063 0.00034 0.00020
Zn4 0.00035 -0.00214 0.00650
Zn5 0.00196 -0.00326 -0.00914
Zn6 0.00174 0.00239 0.00013
Zn7 -0.01157 -0.00772 -0.04749
Zn8 0.00362 -0.00226 -0.00716
Sn1 0.01271 0.00145 -0.00721
Sn2 -0.00103 -0.00083 0.00669
Sn3 0.00169 -0.00463 -0.02196
Sn4 -0.00185 -0.00671 0.00112
Sn5 0.00395 0.00870 -0.00396

F26 moved by 0.01500 -0.00001 -0.00001
O1 0.00694 -0.00726 -0.00275
O2 0.00057 0.00001 0.00005
O3 -0.00049 -0.00167 0.00078
O4 -0.00067 0.00014 -0.00180
F1 0.00023 -0.00017 -0.00096
F2 0.00081 -0.00072 -0.00005
F3 0.00057 0.00024 -0.00022
F4 0.00005 0.00064 -0.00038
F5 -0.00334 -0.00432 0.00237
F6 -0.00121 -0.00059 -0.00056
F7 0.00643 0.00289 -0.00747
F8 0.00016 0.00017 -0.00061
F9 -0.00137 -0.00009 0.00029
F10 -0.00001 -0.00023 -0.00052
F11 -0.00104 0.00040 0.00008
F12 0.00186 -0.00023 -0.00010
F13 -0.00206 -0.00029 -0.00121
F14 -0.00697 0.00218 -0.00279
F15 0.00009 -0.00043 -0.00071
F16 0.00044 0.00235 -0.00172
F17 -0.00057 0.00007 0.00030
F18 -0.00039 -0.00172 0.00082
F19 -0.00048 -0.00055 0.00003
F20 0.00103 0.00478 0.00362
F21 -0.01045 0.00336 0.01233
F22 -0.00030 -0.00002 0.00014
F23 0.00084 0.00023 -0.00228
F24 0.01106 0.00055 0.00038
F25 0.00111 -0.00080 -0.00367
F26 -0.03799 0.01637 -0.00996
F27 0.00145 -0.00442 -0.00235
F28 0.00963 -0.00241 0.00528
Mg1 0.00049 -0.00096 -0.00076
Mg2 -0.00084 -0.00058 0.00158
Mg3 0.01019 -0.00079 0.00055
Mg4 0.00019 0.00101 0.00570
Mg5 -0.00343 0.00220 0.00176
Zn1 -0.00781 -0.00234 -0.00064
Zn2 0.00120 0.00046 0.00139
Zn3 0.00052 -0.00286 -0.00176
Zn4 -0.00045 0.00008 0.00363
Zn5 0.00971 -0.00627 -0.00616
Zn6 -0.00011 0.00337 0.00415
Zn7 -0.00040 0.00320 -0.00281
Zn8 0.00935 -0.00649 0.00529
Sn1 0.01180 0.00066 -0.00502
Sn2 -0.00061 -0.00239 0.00115
Sn3 -0.00073 0.00361 0.00046
Sn4 -0.00620 -0.00112 0.00343
Sn5 0.00111 0.00081 0.00169

F26 moved by -0.01500 0.00001 0.00001
O1 -0.01080 0.00681 0.00425
O2 0.00109 -0.00027 -0.00003
O3 0.00092 -0.00292 0.00187
O4 -0.00112 -0.00031 -0.00167
F1 -0.00018 0.00075 0.00046
F2 0.00054 -0.00078 -0.00033
F3 0.00180 0.00098 0.00000
F4 -0.00010 0.00092 -0.00072
F5 0.00266 0.00428 -0.00116
F6 -0.00028 -0.00057 -0.00111
F7 -0.00621 -0.00460 0.00585
F8 -0.00101 0.00046 -0.00088
F9 -0.00140 0.00005 -0.00003
F10 0.00090 -0.00020 -0.00065
F11 -0.00041 0.00013 -0.00007
F12 0.00171 -0.00042 -0.00065
F13 0.00267 -0.00095 -0.00039
F14 0.00388 -0.00169 0.00076
F15 -0.00082 -0.00034 -0.00073
F16 0.00064 0.00239 -0.00155
F17 -0.00177 -0.00134 0.00096
F18 -0.00174 -0.00014 -0.00283
F19 -0.00036 -0.00033 0.00049
F20 -0.00426 -0.00442 -0.00260
F21 -0.01009 0.00331 0.01259
F22 0.00016 0.00025 0.00001
F23 -0.00252 0.00134 -0.00358
F24 -0.00947 0.00206 0.00077
F25 0.00044 -0.00030 -0.00426
F26 0.03598 -0.01748 0.00529
F27 -0.00867 0.00176 0.00099
F28 -0.00798 0.00165 -0.00868
Mg1 -0.00064 -0.00248 -0.00012
Mg2 -0.00008 -0.00071 0.00155
Mg3 -0.00960 0.00363 -0.00187
Mg4 -0.00038 0.00119 0.00539
Mg5 0.00190 0.00174 0.00208
Zn1 0.00973 0.00126 -0.00050
Zn2 0.00076 0.00042 0.00160
Zn3 -0.00042 -0.00202 -0.00070
Zn4 -0.00165 -0.00179 -0.00019
Zn5 -0.00509 -0.00245 -0.00674
Zn6 0.00057 0.00249 0.00514
Zn7 0.00107 -0.00006 -0.00258
Zn8 -0.00496 0.00498 -0.00363
Sn1 0.01368 0.00131 -0.00350
Sn2 -0.00093 -0.00218 0.00147
Sn3 -0.00074 0.00355 0.00017
Sn4 0.01028 -0.00098 0.00016
Sn5 0.00223 0.00211 -0.00010

F26 moved by 0.00137 0.01494 -0.00002
O1 -0.01031 0.01162 0.00516
O2 -0.00034 0.00036 -0.00061
O3 0.01112 0.01071 -0.00759
O4 -0.00042 0.00097 -0.00376
F1 -0.00029 0.00296 0.00137
F2 0.00067 -0.00029 -0.00096
F3 0.00277 0.00401 0.00046
F4 -0.00039 0.00261 -0.00196
F5 -0.00366 0.02849 -0.01183
F6 -0.00091 -0.00070 -0.00310
F7 0.00599 -0.00153 -0.00638
F8 -0.00068 0.00357 -0.00166
F9 -0.00118 -0.00179 0.00098
F10 0.00102 0.00136 0.00016
F11 -0.00007 0.00165 -0.00184
F12 0.00221 -0.00111 0.00042
F13 0.00070 -0.00280 0.00712
F14 -0.00106 -0.01319 0.00424
F15 -0.00015 0.00043 -0.00225
F16 0.00045 0.00212 -0.00055
F17 -0.00287 0.00326 0.00088
F18 -0.00245 -0.00063 -0.00478
F19 -0.00102 -0.00095 0.00200
F20 0.01054 0.00789 0.00712
F21 -0.01043 0.00467 0.01456
F22 -0.00011 0.00103 -0.00062
F23 0.00005 -0.00208 0.00034
F24 0.00003 -0.00576 0.00039
F25 0.00062 0.00102 -0.00518
F26 0.01213 -0.11294 0.02429
F27 -0.01208 0.00181 0.00245
F28 -0.00292 -0.00376 -0.00466
Mg1 -0.00071 -0.01097 0.00166
Mg2 -0.00065 -0.00348 0.00314
Mg3 -0.00043 0.02531 -0.01496
Mg4 0.00015 0.00272 0.00357
Mg5 -0.00122 0.00507 0.00346
Zn1 -0.00053 0.00240 0.00123
Zn2 0.00137 -0.00104 0.00423
Zn3 -0.00044 -0.00018 -0.00140
Zn4 -0.00165 -0.00249 -0.00397
Zn5 -0.00022 0.01655 -0.00473
Zn6 0.00024 0.00089 0.00681
Zn7 0.00031 -0.00657 -0.00248
Zn8 -0.00703 0.02571 -0.00769
Sn1 0.01235 -0.00035 -0.01133
Sn2 -0.00054 -0.00340 0.00062
Sn3 -0.00075 -0.00417 0.00218
Sn4 0.00190 0.00562 0.00046
Sn5 0.00082 0.00543 0.00498

F26 moved by -0.00137 -0.01494 0.00002
O1 0.00671 -0.01218 -0.00374
O2 0.00198 -0.00060 0.00063
O3 -0.01098 -0.01554 0.01043
O4 -0.00139 -0.00112 0.00034
F1 0.00034 -0.00239 -0.00189
F2 0.00067 -0.00121 0.00058
F3 -0.00038 -0.00278 -0.00068
F4 0.00034 -0.00103 0.00084
F5 0.00279 -0.02757 0.01258
F6 -0.00059 -0.00048 0.00143
F7 -0.00582 -0.00033 0.00489
F8 -0.00017 -0.00296 0.00017
F9 -0.00160 0.00173 -0.00072
F10 -0.00014 -0.00177 -0.00133
F11 -0.00135 -0.00113 0.00183
F12 0.00135 0.00047 -0.00115
F13 -0.00010 0.00162 -0.00877
F14 -0.00204 0.01363 -0.00633
F15 -0.00057 -0.00122 0.00085
F16 0.00063 0.00262 -0.00271
F17 0.00052 -0.00449 0.00037
F18 0.00031 -0.00123 0.00275
F19 0.00017 0.00007 -0.00145
F20 -0.01349 -0.00747 -0.00605
F21 -0.01011 0.00199 0.01038
F22 -0.00003 -0.00080 0.00078
F23 -0.00172 0.00367 -0.00620
F24 0.00121 0.00849 0.00074
F25 0.00093 -0.00212 -0.00275
F26 -0.01486 0.11168 -0.03108
F27 0.00475 -0.00452 -0.00383
F28 0.00483 0.00285 0.00154
Mg1 0.00056 0.00745 -0.00250
Mg2 -0.00027 0.00220 -0.00002
Mg3 0.00089 -0.02186 0.01207
Mg4 -0.00035 -0.00052 0.00748
Mg5 -0.00031 -0.00114 0.00030
Zn1 0.00241 -0.00329 -0.00232
Zn2 0.00059 0.00192 -0.00125
Zn3 0.00055 -0.00472 -0.00106
Zn4 -0.00046 0.00073 0.00744
Zn5 0.00440 -0.02306 -0.00631
Zn6 0.00022 0.00497 0.00246
Zn7 0.00035 0.00972 -0.00290
Zn8 0.01306 -0.03017 0.01124
Sn1 0.01312 0.00233 0.00276
Sn2 -0.00100 -0.00119 0.00201
Sn3 -0.00071 0.01137 -0.00158
Sn4 0.00210 -0.00797 0.00310
Sn5 0.00256 -0.00259 -0.00339

F26 moved by 0.00006 0.00492 0.01417
O1 -0.00259 0.00393 -0.00095
O2 -0.00082 -0.00079 0.00340
O3 -0.00147 -0.00473 -0.00114
O4 -0.00055 -0.00170 -0.00073
F1 -0.00032 0.00138 0.00045
F2 0.00084 -0.00119 0.00101
F3 0.00179 0.00144 -0.00094
F4 -0.00019 0.00066 -0.00008
F5 -0.00041 0.00045 -0.00799
F6 -0.00061 -0.00272 0.00223
F7 -0.00643 -0.00566 0.00217
F8 -0.00051 0.00008 -0.00202
F9 -0.00028 0.00068 0.00117
F10 0.00180 0.00088 0.00056
F11 -0.00046 -0.00022 0.00036
F12 0.00253 -0.00004 0.00203
F13 0.00041 0.00782 0.01992
F14 -0.00397 -0.00695 0.04162
F15 -0.00040 -0.00137 0.00098
F16 0.00053 0.00456 0.00191
F17 -0.00194 0.00106 -0.00036
F18 -0.00044 -0.00332 -0.00106
F19 -0.00135 -0.00014 0.00398
F20 0.00858 0.00690 0.00207
F21 -0.00975 0.00511 0.01507
F22 -0.00027 0.00015 0.00080
F23 -0.00188 0.00139 -0.00203
F24 0.00173 -0.00099 -0.00257
F25 0.00044 -0.00010 -0.00535
F26 -0.00249 -0.01349 -0.12911
F27 -0.01142 0.00235 -0.00096
F28 0.00790 -0.00328 0.00099
Mg1 -0.00016 -0.00278 0.00030
Mg2 -0.00026 0.00007 0.00068
Mg3 0.00074 -0.00490 0.03229
Mg4 0.00007 0.00089 -0.00166
Mg5 -0.00061 0.00186 -0.00254
Zn1 0.00121 0.00318 0.00887
Zn2 0.00091 0.00240 -0.00067
Zn3 -0.00283 -0.00033 -0.00768
Zn4 0.00128 -0.00815 -0.00071
Zn5 -0.00094 0.01314 0.01544
Zn6 0.00021 0.00384 0.00334
Zn7 0.00013 -0.00125 -0.00109
Zn8 0.00471 -0.00279 0.01317
Sn1 0.01195 -0.00146 -0.01013
Sn2 -0.00081 -0.00421 -0.00244
Sn3 -0.00042 0.00282 0.00136
Sn4 0.00148 -0.00131 0.00629
Sn5 0.00526 0.00688 -0.00028

F26 moved by -0.00006 -0.00492 -0.01417
O1 -0.00128 -0.00426 0.00254
O2 0.00241 0.00049 -0.00335
O3 0.00193 0.00022 0.00372
O4 -0.00124 0.00152 -0.00275
F1 0.00037 -0.00079 -0.00092
F2 0.00050 -0.00032 -0.00139
F3 0.00059 -0.00021 0.00072
F4 0.00013 0.00091 -0.00101
F5 -0.00031 -0.00052 0.00915
F6 -0.00089 0.00159 -0.00393
F7 0.00666 0.00393 -0.00363
F8 -0.00033 0.00056 0.00053
F9 -0.00246 -0.00071 -0.00091
F10 -0.00092 -0.00131 -0.00171
F11 -0.00097 0.00074 -0.00034
F12 0.00102 -0.00060 -0.00278
F13 0.00019 -0.00939 -0.02241
F14 0.00078 0.00720 -0.04181
F15 -0.00033 0.00060 -0.00240
F16 0.00054 0.00013 -0.00519
F17 -0.00042 -0.00229 0.00162
F18 -0.00170 0.00145 -0.00101
F19 0.00053 -0.00073 -0.00347
F20 -0.01159 -0.00650 -0.00112
F21 -0.01078 0.00158 0.00985
F22 0.00013 0.00008 -0.00066
F23 0.00025 0.00016 -0.00378
F24 -0.00048 0.00366 0.00370
F25 0.00111 -0.00099 -0.00260
F26 0.00131 0.00782 0.12462
F27 0.00410 -0.00502 -0.00045
F28 -0.00616 0.00247 -0.00416
Mg1 0.00002 -0.00068 -0.00120
Mg2 -0.00066 -0.00136 0.00243
Mg3 -0.00033 0.00959 -0.03641
Mg4 -0.00026 0.00128 0.01282
Mg5 -0.00092 0.00207 0.00633
Zn1 0.00068 -0.00412 -0.01001
Zn2 0.00105 -0.00154 0.00366
Zn3 0.00285 -0.00448 0.00515
Zn4 -0.00349 0.00655 0.00408
Zn5 0.00512 -0.01917 -0.02656
Zn6 0.00025 0.00202 0.00595
Zn7 0.00053 0.00434 -0.00429
Zn8 -0.00013 0.00148 -0.01174
Sn1 0.01351 0.00340 0.00161
Sn2 -0.00069 -0.00034 0.00504
Sn3 -0.00105 0.00430 -0.00070
Sn4 0.00257 -0.00087 -0.00278
Sn5 -0.00184 -0.00389 0.00193

F27 moved by 0.01500 -0.00001 -0.00001
O1 -0.00067 -0.00001 0.00062
O2 -0.00029 -0.00058 0.00117
O3 -0.00066 -0.00166 0.00086
O4 -0.00186 -0.00012 -0.00064
F1 0.00014 -0.00049 0.00029
F2 0.00067 -0.00094 0.00022
F3 0.00311 0.00076 -0.00015
F4 -0.00088 0.00096 -0.00061
F5 0.00750 0.00684 -0.02107
F6 -0.00062 -0.00118 -0.00126
F7 0.00208 -0.00088 -0.00058
F8 0.00041 -0.00891 0.00776
F9 -0.00006 0.00258 -0.00041
F10 0.00056 0.00003 -0.00036
F11 0.00064 0.00052 -0.00053
F12 0.00030 0.00021 -0.00083
F13 0.00035 -0.00073 -0.00162
F14 0.00461 -0.01354 0.00896
F15 -0.00052 -0.00100 -0.00032
F16 0.00079 0.00260 -0.00105
F17 -0.00251 -0.00014 0.00034
F18 -0.00034 -0.00211 -0.00104
F19 0.00287 -0.00025 -0.00501
F20 0.02376 -0.00347 -0.00475
F21 0.00063 0.00816 0.01943
F22 0.00141 -0.00100 0.00021
F23 -0.00098 0.00134 -0.00331
F24 0.00326 0.01795 0.00266
F25 -0.00048 -0.00166 -0.00383
F26 0.00415 -0.00976 -0.00752
F27 -0.20069 0.01529 -0.02390
F28 -0.00232 0.00090 0.00100
Mg1 -0.00074 -0.00618 0.00108
Mg2 -0.00068 0.00026 -0.00097
Mg3 -0.00015 0.00453 0.00434
Mg4 -0.00091 0.00045 0.00399
Mg5 -0.00021 0.00190 0.00223
Zn1 0.01933 0.00288 0.01887
Zn2 0.00054 0.00105 0.00151
Zn3 -0.00274 -0.00208 -0.00432
Zn4 -0.00174 -0.00074 0.00177
Zn5 0.12823 -0.02135 -0.00478
Zn6 0.00081 0.00509 0.00446
Zn7 0.00003 0.00445 -0.00230
Zn8 -0.00036 0.00261 0.00127
Sn1 0.00341 -0.00112 0.00629
Sn2 -0.00005 -0.00302 0.00036
Sn3 0.00086 0.00312 0.00049
Sn4 0.00475 -0.00484 0.00080
Sn5 0.00511 0.00335 0.00018

F27 moved by -0.01500 0.00001 0.00001
O1 -0.00313 -0.00039 0.00088
O2 0.00190 0.00031 -0.00115
O3 0.00100 -0.00295 0.00182
O4 0.00006 -0.00003 -0.00282
F1 -0.00009 0.00107 -0.00078
F2 0.00068 -0.00056 -0.00061
F3 -0.00073 0.00047 -0.00007
F4 0.00083 0.00061 -0.00049
F5 -0.00821 -0.00662 0.02176
F6 -0.00088 0.00002 -0.00042
F7 -0.00185 -0.00089 -0.00086
F8 -0.00121 0.00955 -0.00927
F9 -0.00271 -0.00263 0.00069
F10 0.00032 -0.00045 -0.00080
F11 -0.00207 0.00001 0.00053
F12 0.00327 -0.00086 0.00011
F13 0.00026 -0.00057 -0.00008
F14 -0.00765 0.01372 -0.01057
F15 -0.00020 0.00022 -0.00109
F16 0.00029 0.00212 -0.00221
F17 0.00016 -0.00110 0.00092
F18 -0.00179 0.00025 -0.00099
F19 -0.00371 -0.00063 0.00559
F20 -0.02797 0.00374 0.00577
F21 -0.02107 -0.00140 0.00570
F22 -0.00156 0.00123 -0.00006
F23 -0.00067 0.00023 -0.00252
F24 -0.00190 -0.01538 -0.00154
F25 0.00202 0.00056 -0.00412
F26 -0.00595 0.00808 0.00277
F27 0.18236 -0.01493 0.02465
F28 0.00410 -0.00172 -0.00412
Mg1 0.00060 0.00268 -0.00195
Mg2 -0.00024 -0.00154 0.00407
Mg3 0.00076 -0.00149 -0.00595
Mg4 0.00073 0.00174 0.00707
Mg5 -0.00134 0.00203 0.00154
Zn1 -0.01883 -0.00439 -0.02219
Zn2 0.00143 -0.00018 0.00148
Zn3 0.00281 -0.00276 0.00181
Zn4 -0.00040 -0.00095 0.00165
Zn5 -0.11040 0.01055 -0.00787
Zn6 -0.00036 0.00076 0.00482
Zn7 0.00061 -0.00131 -0.00308
Zn8 0.00494 -0.00389 0.00028
Sn1 0.02193 0.00307 -0.01490
Sn2 -0.00147 -0.00155 0.00225
Sn3 -0.00230 0.00404 0.00015
Sn4 -0.00072 0.00262 0.00275
Sn5 -0.00168 -0.00046 0.00142

F27 moved by 0.00137 0.01494 -0.00002
O1 -0.00126 0.00219 0.00105
O2 -0.00004 0.00087 -0.00164
O3 0.00006 0.00240 0.00078
O4 -0.00196 0.00437 -0.00096
F1 -0.00006 0.00110 -0.00044
F2 0.00074 -0.00011 -0.00062
F3 0.00146 0.00104 -0.00089
F4 0.00012 0.00122 -0.00110
F5 0.00300 -0.00262 -0.00379
F6 -0.00100 -0.00060 -0.00025
F7 0.00043 -0.00162 0.00008
F8 -0.00208 0.00017 -0.00445
F9 -0.00151 -0.00357 0.00011
F10 0.00025 0.00041 -0.00078
F11 -0.00082 0.00045 -0.00052
F12 0.00222 -0.00063 0.00079
F13 0.00014 -0.00070 0.00007
F14 -0.00421 0.00419 -0.00515
F15 -0.00018 -0.00029 -0.00027
F16 0.00042 0.00177 -0.00147
F17 -0.00130 0.00116 -0.00021
F18 -0.00081 0.00035 -0.00155
F19 -0.00159 -0.00029 0.00442
F20 0.00241 -0.00309 -0.00150
F21 -0.01215 0.00209 0.01331
F22 0.00009 0.00162 0.00120
F23 -0.00047 0.00056 -0.00215
F24 0.00591 0.01506 0.00468
F25 0.00076 0.00054 -0.00375
F26 -0.00352 0.00189 -0.00009
F27 -0.00544 -0.03055 -0.01165
F28 0.00020 -0.00005 0.00178
Mg1 -0.00066 -0.00286 0.00124
Mg2 -0.00042 -0.00115 0.00260
Mg3 0.00106 0.00375 -0.00255
Mg4 0.00066 0.00179 0.00353
Mg5 -0.00167 0.00200 -0.00068
Zn1 0.00774 0.00896 0.00974
Zn2 0.00130 -0.00065 0.00134
Zn3 0.00092 -0.00227 0.00035
Zn4 -0.00113 -0.00146 0.00102
Zn5 -0.01048 0.00209 -0.00451
Zn6 -0.00028 0.00059 0.00432
Zn7 0.00132 -0.00198 -0.00098
Zn8 0.00157 -0.00357 0.00156
Sn1 0.01460 0.00866 -0.00563
Sn2 -0.00061 -0.00226 0.00213
Sn3 -0.00011 -0.00133 -0.00022
Sn4 0.00333 -0.00648 -0.00055
Sn5 0.00294 -0.00312 0.00223

F27 moved by -0.00137 -0.01494 0.00002
O1 -0.00255 -0.00259 0.00045
O2 0.00169 -0.00113 0.00168
O3 0.00030 -0.00697 0.00188
O4 0.00015 -0.00455 -0.00247
F1 0.00011 -0.00053 -0.00006
F2 0.00060 -0.00139 0.00024
F3 0.00092 0.00017 0.00066
F4 -0.00017 0.00034 0.00001
F5 -0.00375 0.00262 0.00504
F6 -0.00050 -0.00056 -0.00142
F7 -0.00025 -0.00016 -0.00155
F8 0.00120 0.00036 0.00295
F9 -0.00127 0.00351 0.00016
F10 0.00064 -0.00084 -0.00038
F11 -0.00062 0.00007 0.00054
F12 0.00134 -0.00002 -0.00154
F13 0.00046 -0.00059 -0.00178
F14 0.00113 -0.00367 0.00334
F15 -0.00054 -0.00049 -0.00114
F16 0.00066 0.00296 -0.00179
F17 -0.00105 -0.00240 0.00145
F18 -0.00133 -0.00220 -0.00049
F19 0.00076 -0.00059 -0.00390
F20 -0.00548 0.00339 0.00241
F21 -0.00840 0.00455 0.01159
F22 -0.00022 -0.00139 -0.00104
F23 -0.00120 0.00102 -0.00371
F24 -0.00481 -0.01261 -0.00370
F25 0.00079 -0.00163 -0.00418
F26 0.00170 -0.00337 -0.00456
F27 -0.00065 0.02757 0.01033
F28 0.00161 -0.00077 -0.00495
Mg1 0.00051 -0.00057 -0.00211
Mg2 -0.00050 -0.00014 0.00050
Mg3 -0.00048 -0.00077 0.00090
Mg4 -0.00086 0.00040 0.00757
Mg5 0.00014 0.00192 0.00448
Zn1 -0.00585 -0.00969 -0.01087
Zn2 0.00065 0.00153 0.00163
Zn3 -0.00084 -0.00261 -0.00283
Zn4 -0.00100 -0.00023 0.00241
Zn5 0.01401 -0.01034 -0.00828
Zn6 0.00075 0.00527 0.00494
Zn7 -0.00064 0.00510 -0.00437
Zn8 0.00303 0.00225 -0.00001
Sn1 0.01090 -0.00668 -0.00286
Sn2 -0.00092 -0.00232 0.00047
Sn3 -0.00135 0.00847 0.00084
Sn4 0.00070 0.00431 0.00414
Sn5 0.00042 0.00604 -0.00065

F27 moved by 0.00006 0.00492 0.01417
O1 -0.00083 0.00151 0.00053
O2 0.00032 0.00015 0.00089
O3 0.00098 0.00062 -0.00111
O4 -0.00097 0.00068 -0.00058
F1 0.00005 -0.00090 0.00087
F2 0.00072 -0.00096 0.00085
F3 0.00214 -0.00036 -0.00223
F4 -0.00039 -0.00030 0.00115
F5 -0.00897 -0.00468 0.00790
F6 -0.00123 -0.00017 0.00172
F7 0.00078 -0.00010 0.00139
F8 0.00281 -0.01192 0.00742
F9 -0.00141 -0.00299 0.00070
F10 0.00096 -0.00041 0.00055
F11 -0.00038 -0.00007 0.00199
F12 0.00219 -0.00021 0.00222
F13 -0.00015 0.00018 0.00096
F14 -0.00019 -0.00350 -0.00144
F15 -0.00007 -0.00003 0.00191
F16 0.00008 0.00163 -0.00008
F17 -0.00206 -0.00093 -0.00151
F18 -0.00127 -0.00071 -0.00213
F19 -0.00239 0.00010 0.00915
F20 0.00463 -0.00316 -0.00927
F21 -0.01294 0.00274 0.01481
F22 -0.00083 0.00236 0.00153
F23 -0.00047 0.00113 -0.00153
F24 0.00518 0.01854 0.00044
F25 0.00095 0.00064 -0.00627
F26 -0.00348 0.00349 -0.00276
F27 -0.02064 -0.01958 -0.06390
F28 -0.00095 0.00428 0.00713
Mg1 0.00041 0.00203 -0.00125
Mg2 -0.00057 0.00059 -0.00324
Mg3 0.00278 -0.00068 -0.00511
Mg4 0.00142 0.00068 0.00021
Mg5 -0.00289 0.00009 -0.00521
Zn1 0.01922 0.00840 0.03621
Zn2 0.00119 -0.00012 -0.00162
Zn3 0.00044 -0.00051 -0.00220
Zn4 -0.00152 -0.00101 0.00006
Zn5 -0.00829 0.00049 0.00401
Zn6 -0.00039 0.00055 0.00342
Zn7 0.00016 0.00383 0.00127
Zn8 0.00105 -0.00308 0.00422
Sn1 0.01965 0.00824 -0.00607
Sn2 -0.00048 -0.00102 -0.00135
Sn3 -0.00005 0.00008 0.00299
Sn4 0.00365 -0.00737 0.00056
Sn5 0.00198 0.00178 0.00177

F27 moved by -0.00006 -0.00492 -0.01417
O1 -0.00298 -0.00191 0.00098
O2 0.00131 -0.00041 -0.00088
O3 -0.00061 -0.00521 0.00379
O4 -0.00082 -0.00083 -0.00289
F1 0.00000 0.00148 -0.00137
F2 0.00063 -0.00053 -0.00123
F3 0.00023 0.00157 0.00200
F4 0.00034 0.00187 -0.00225
F5 0.00839 0.00483 -0.00669
F6 -0.00026 -0.00098 -0.00340
F7 -0.00058 -0.00167 -0.00280
F8 -0.00370 0.01272 -0.00898
F9 -0.00136 0.00291 -0.00044
F10 -0.00007 -0.00002 -0.00172
F11 -0.00107 0.00060 -0.00197
F12 0.00137 -0.00044 -0.00297
F13 0.00076 -0.00148 -0.00265
F14 -0.00296 0.00407 -0.00047
F15 -0.00065 -0.00074 -0.00333
F16 0.00100 0.00308 -0.00319
F17 -0.00028 -0.00032 0.00276
F18 -0.00087 -0.00113 0.00009
F19 0.00153 -0.00098 -0.00853
F20 -0.00773 0.00345 0.01021
F21 -0.00766 0.00388 0.01010
F22 0.00067 -0.00211 -0.00137
F23 -0.00119 0.00043 -0.00430
F24 -0.00396 -0.01605 0.00075
F25 0.00062 -0.00173 -0.00169
F26 0.00165 -0.00495 -0.00184
F27 0.01712 0.01717 0.06527
F28 0.00282 -0.00522 -0.01048
Mg1 -0.00054 -0.00548 0.00036
Mg2 -0.00035 -0.00190 0.00636
Mg3 -0.00225 0.00367 0.00344
Mg4 -0.00161 0.00152 0.01086
Mg5 0.00138 0.00385 0.00900
Zn1 -0.02023 -0.01003 -0.04024
Zn2 0.00078 0.00097 0.00460
Zn3 -0.00034 -0.00435 -0.00025
Zn4 -0.00062 -0.00068 0.00335
Zn5 0.01197 -0.00893 -0.01662
Zn6 0.00083 0.00527 0.00586
Zn7 0.00049 -0.00070 -0.00665
Zn8 0.00356 0.00174 -0.00267
Sn1 0.00586 -0.00610 -0.00237
Sn2 -0.00105 -0.00354 0.00396
Sn3 -0.00140 0.00707 -0.00235
Sn4 0.00038 0.00521 0.00299
Sn5 0.00139 0.00110 -0.00017

F28 moved by 0.01500 -0.00001 -0.00001
O1 -0.00130 -0.00016 0.00076
O2 0.00040 -0.00002 -0.00022
O3 -0.00038 -0.00257 0.00110
O4 -0.00171 0.00031 -0.00214
F1 0.00012 0.00001 0.00007
F2 0.00070 -0.00115 0.00000
F3 0.00239 0.00102 -0.00006
F4 -0.00075 0.00152 -0.00076
F5 0.00832 0.01074 0.00736
F6 0.00720 0.00374 -0.01235
F7 0.04298 -0.00449 0.00228
F8 -0.00036 -0.00817 -0.00061
F9 -0.00123 0.00010 0.00005
F10 0.00005 -0.00052 -0.00055
F11 0.00105 0.00027 0.00032
F12 -0.00065 -0.00046 -0.00085
F13 0.01191 -0.01210 -0.00501
F14 -0.00172 0.00008 0.00011
F15 -0.00045 -0.00362 0.00426
F16 0.00055 0.00136 -0.00253
F17 -0.00198 -0.00023 0.00061
F18 -0.00087 -0.00093 -0.00102
F19 0.00160 -0.00002 0.00139
F20 0.00058 -0.00005 -0.00044
F21 -0.00989 0.00333 0.01224
F22 0.00094 0.00024 -0.00033
F23 0.00415 0.00979 -0.00192
F24 0.00324 0.01115 -0.00763
F25 0.00062 -0.00066 -0.00419
F26 0.00796 -0.00550 0.00682
F27 -0.00685 -0.00179 -0.00257
F28 -0.17213 -0.00315 -0.01413
Mg1 -0.00085 -0.00485 0.00024
Mg2 0.00003 0.00178 0.00005
Mg3 0.04669 0.00543 -0.00091
Mg4 -0.00140 0.00316 0.00963
Mg5 0.02700 0.00538 0.02027
Zn1 0.01442 -0.00431 -0.00522
Zn2 0.00030 -0.00278 0.00326
Zn3 -0.00047 -0.00209 -0.00130
Zn4 -0.00532 0.00122 0.00145
Zn5 0.00181 -0.00569 -0.01129
Zn6 0.00013 0.00330 0.00344
Zn7 0.00004 0.00317 -0.00182
Zn8 0.00055 0.00184 -0.00053
Sn1 0.01252 0.00108 -0.00398
Sn2 0.00025 -0.00235 0.00149
Sn3 -0.00055 0.00345 0.00058
Sn4 0.00765 -0.00693 0.00347
Sn5 0.00253 0.00117 0.00107

F28 moved by -0.01500 0.00001 0.00001
O1 -0.00243 -0.00025 0.00075
O2 0.00122 -0.00024 0.00024
O3 0.00072 -0.00205 0.00154
O4 -0.00009 -0.00048 -0.00133
F1 -0.00006 0.00057 -0.00055
F2 0.00065 -0.00036 -0.00038
F3 0.00000 0.00022 -0.00016
F4 0.00069 0.00005 -0.00034
F5 -0.00897 -0.01042 -0.00607
F6 -0.00862 -0.00481 0.01041
F7 -0.04427 0.00294 -0.00386
F8 -0.00045 0.00881 -0.00088
F9 -0.00153 -0.00014 0.00022
F10 0.00083 0.00009 -0.00060
F11 -0.00248 0.00028 -0.00032
F12 0.00419 -0.00015 0.00017
F13 -0.01108 0.01050 0.00318
F14 -0.00140 0.00037 -0.00188
F15 -0.00022 0.00281 -0.00566
F16 0.00053 0.00335 -0.00075
F17 -0.00038 -0.00097 0.00064
F18 -0.00127 -0.00093 -0.00101
F19 -0.00242 -0.00086 -0.00089
F20 -0.00373 0.00035 0.00140
F21 -0.01064 0.00335 0.01269
F22 -0.00107 -0.00001 0.00047
F23 -0.00581 -0.00833 -0.00399
F24 -0.00190 -0.00854 0.00889
F25 0.00093 -0.00044 -0.00376
F26 -0.00965 0.00387 -0.01123
F27 -0.00042 -0.00094 0.00112
F28 0.16995 0.00147 0.01196
Mg1 0.00072 0.00132 -0.00112
Mg2 -0.00099 -0.00306 0.00306
Mg3 -0.03941 -0.00178 -0.00080
Mg4 0.00125 -0.00095 0.00152
Mg5 -0.02972 -0.00187 -0.01840
Zn1 -0.01325 0.00392 0.00513
Zn2 0.00167 0.00362 -0.00025
Zn3 0.00054 -0.00277 -0.00119
Zn4 0.00315 -0.00285 0.00195
Zn5 0.00278 -0.00290 -0.00158
Zn6 0.00033 0.00257 0.00583
Zn7 0.00061 -0.00005 -0.00356
Zn8 0.00403 -0.00308 0.00207
Sn1 0.01293 0.00088 -0.00453
Sn2 -0.00176 -0.00224 0.00112
Sn3 -0.00090 0.00372 0.00007
Sn4 -0.00369 0.00471 0.00014
Sn5 0.00085 0.00176 0.00053

F28 moved by 0.00137 0.01494 -0.00002
O1 0.00468 0.00120 -0.00041
O2 -0.00007 0.00147 -0.00031
O3 -0.00129 -0.00090 -0.00365
O4 -0.00036 0.00101 -0.00317
F1 -0.00027 0.00362 -0.00039
F2 0.00065 0.00053 -0.00091
F3 0.00094 0.00279 0.00053
F4 0.00064 0.00398 -0.00208
F5 0.01013 0.00826 0.00814
F6 0.00298 -0.00250 -0.00669
F7 -0.00304 -0.00715 -0.00292
F8 -0.00452 0.01332 0.00092
F9 -0.00138 -0.00072 0.00063
F10 0.00058 0.00179 0.00027
F11 -0.00095 0.00142 -0.00114
F12 0.00141 -0.00056 0.00365
F13 -0.00671 0.00222 0.00190
F14 -0.00150 -0.00081 -0.00052
F15 -0.00321 0.00122 -0.00791
F16 0.00088 0.00295 -0.00055
F17 -0.00108 0.00487 0.00046
F18 -0.00145 -0.00077 -0.00216
F19 -0.00008 -0.00145 0.00150
F20 -0.00139 -0.00001 0.00250
F21 -0.01046 0.00348 0.01325
F22 -0.00041 0.00034 -0.00083
F23 0.00528 0.00853 -0.00166
F24 0.00286 -0.00279 -0.00251
F25 0.00082 0.00009 -0.00442
F26 -0.00218 -0.00427 -0.00348
F27 -0.00261 -0.00116 0.00403
F28 -0.01686 -0.05063 -0.01809
Mg1 -0.00060 -0.00837 -0.00004
Mg2 0.00132 -0.00652 0.00515
Mg3 0.00764 0.01466 0.00028
Mg4 0.00100 0.00382 0.00357
Mg5 0.00538 0.01643 0.00960
Zn1 0.00158 0.01041 0.00065
Zn2 0.00062 -0.00174 0.00447
Zn3 0.00028 -0.00272 -0.00132
Zn4 -0.00240 -0.00432 0.00078
Zn5 0.00066 -0.00122 -0.01042
Zn6 0.00027 0.00166 0.00720
Zn7 -0.00041 -0.00539 -0.00368
Zn8 0.00216 0.00107 0.00265
Sn1 0.01289 0.00111 -0.00732
Sn2 -0.00060 -0.00587 0.00034
Sn3 -0.00070 0.00100 0.00165
Sn4 -0.00255 -0.00509 0.00978
Sn5 0.00132 0.00176 0.00265

F28 moved by -0.00137 -0.01494 0.00002
O1 -0.00862 -0.00157 0.00192
O2 0.00172 -0.00175 0.00033
O3 0.00168 -0.00372 0.00639
O4 -0.00144 -0.00119 -0.00027
F1 0.00032 -0.00305 -0.00012
F2 0.00069 -0.00204 0.00053
F3 0.00143 -0.00157 -0.00074
F4 -0.00069 -0.00241 0.00096
F5 -0.01060 -0.00806 -0.00684
F6 -0.00451 0.00126 0.00507
F7 0.00345 0.00532 0.00144
F8 0.00355 -0.01250 -0.00233
F9 -0.00139 0.00069 -0.00037
F10 0.00032 -0.00222 -0.00146
F11 -0.00049 -0.00092 0.00113
F12 0.00215 -0.00004 -0.00439
F13 0.00742 -0.00350 -0.00365
F14 -0.00161 0.00128 -0.00129
F15 0.00247 -0.00205 0.00646
F16 0.00020 0.00179 -0.00272
F17 -0.00126 -0.00617 0.00081
F18 -0.00068 -0.00108 0.00013
F19 -0.00075 0.00059 -0.00096
F20 -0.00178 0.00029 -0.00156
F21 -0.01007 0.00319 0.01170
F22 0.00027 -0.00012 0.00100
F23 -0.00716 -0.00718 -0.00427
F24 -0.00156 0.00559 0.00367
F25 0.00073 -0.00119 -0.00350
F26 0.00028 0.00282 -0.00124
F27 -0.00462 -0.00157 -0.00544
F28 0.01886 0.04986 0.01459
Mg1 0.00044 0.00492 -0.00082
Mg2 -0.00222 0.00525 -0.00199
Mg3 -0.00716 -0.01179 -0.00188
Mg4 -0.00118 -0.00167 0.00750
Mg5 -0.00697 -0.01242 -0.00588
Zn1 0.00006 -0.01137 -0.00147
Zn2 0.00134 0.00266 -0.00150
Zn3 -0.00020 -0.00216 -0.00116
Zn4 0.00030 0.00260 0.00267
Zn5 0.00390 -0.00731 -0.00237
Zn6 0.00019 0.00421 0.00205
Zn7 0.00109 0.00853 -0.00171
Zn8 0.00243 -0.00245 -0.00110
Sn1 0.01258 0.00085 -0.00121
Sn2 -0.00094 0.00129 0.00231
Sn3 -0.00076 0.00619 -0.00106
Sn4 0.00666 0.00279 -0.00629
Sn5 0.00207 0.00115 -0.00107

F28 moved by 0.00006 0.00492 0.01417
O1 -0.00201 -0.00064 -0.00115
O2 0.00114 -0.00012 0.00150
O3 -0.00100 -0.00225 0.00117
O4 -0.00128 -0.00113 0.00066
F1 -0.00012 0.00183 -0.00169
F2 0.00077 -0.00169 0.00031
F3 0.00072 0.00169 0.00035
F4 0.00000 0.00076 -0.00206
F5 0.00801 0.00784 0.00153
F6 -0.00936 -0.00630 0.00612
F7 -0.00205 -0.00491 -0.01173
F8 -0.00311 0.01206 -0.00399
F9 -0.00137 0.00017 0.00093
F10 0.00075 0.00033 -0.00142
F11 -0.00094 -0.00047 -0.00208
F12 0.00113 0.00449 0.00974
F13 -0.00778 0.00611 -0.00165
F14 -0.00160 -0.00094 0.00091
F15 0.00337 -0.00765 0.00516
F16 0.00071 0.00388 -0.00072
F17 -0.00070 0.00022 0.00109
F18 -0.00097 -0.00164 -0.00001
F19 0.00019 0.00062 0.00413
F20 -0.00158 0.00153 0.00391
F21 -0.01045 0.00401 0.01497
F22 0.00019 0.00005 0.00165
F23 0.00378 0.00953 -0.00567
F24 -0.00441 -0.01369 0.00803
F25 0.00092 -0.00026 -0.00296
F26 0.00509 -0.00537 0.00083
F27 -0.00073 0.00174 0.00877
F28 -0.01091 -0.03161 -0.09369
Mg1 -0.00043 -0.00458 0.00252
Mg2 -0.00084 0.00153 0.00652
Mg3 0.00496 0.00714 0.01355
Mg4 0.00393 -0.00166 0.00093
Mg5 0.01211 0.00982 0.03262
Zn1 -0.00317 0.00888 0.01764
Zn2 0.00147 0.00460 0.00004
Zn3 -0.00008 -0.00251 -0.00311
Zn4 -0.00129 -0.00500 0.00428
Zn5 -0.00130 -0.00433 -0.01149
Zn6 0.00023 0.00440 0.00106
Zn7 0.00048 -0.00156 -0.00362
Zn8 0.00285 0.00263 -0.00027
Sn1 0.01284 -0.00122 -0.01241
Sn2 -0.00058 -0.00488 0.00111
Sn3 -0.00075 0.00269 -0.00209
Sn4 0.00177 0.00234 0.01089
Sn5 0.00131 0.00357 -0.00113

F28 moved by -0.00006 -0.00492 -0.01417
O1 -0.00174 0.00023 0.00264
O2 0.00050 -0.00015 -0.00148
O3 0.00135 -0.00235 0.00145
O4 -0.00052 0.00096 -0.00411
F1 0.00017 -0.00124 0.00120
F2 0.00057 0.00019 -0.00069
F3 0.00166 -0.00047 -0.00058
F4 -0.00005 0.00079 0.00097
F5 -0.00860 -0.00766 -0.00044
F6 0.00800 0.00523 -0.00783
F7 0.00243 0.00307 0.01020
F8 0.00223 -0.01128 0.00243
F9 -0.00140 -0.00022 -0.00067
F10 0.00014 -0.00074 0.00027
F11 -0.00050 0.00099 0.00210
F12 0.00244 -0.00524 -0.01073
F13 0.00846 -0.00741 0.00001
F14 -0.00151 0.00138 -0.00270
F15 -0.00413 0.00696 -0.00660
F16 0.00037 0.00085 -0.00253
F17 -0.00165 -0.00142 0.00015
F18 -0.00117 -0.00022 -0.00203
F19 -0.00106 -0.00150 -0.00361
F20 -0.00159 -0.00125 -0.00298
F21 -0.01008 0.00266 0.00997
F22 -0.00034 0.00018 -0.00150
F23 -0.00552 -0.00804 -0.00014
F24 0.00557 0.01611 -0.00677
F25 0.00064 -0.00083 -0.00499
F26 -0.00685 0.00381 -0.00551
F27 -0.00641 -0.00438 -0.00997
F28 0.01688 0.03037 0.09177
Mg1 0.00030 0.00111 -0.00339
Mg2 -0.00010 -0.00280 -0.00341
Mg3 -0.00471 -0.00417 -0.01520
Mg4 -0.00418 0.00386 0.01015
Mg5 -0.01623 -0.00645 -0.03158
Zn1 0.00351 -0.00888 -0.01717
Zn2 0.00049 -0.00373 0.00292
Zn3 0.00017 -0.00234 0.00062
Zn4 -0.00083 0.00330 -0.00088
Zn5 0.00580 -0.00422 -0.00129
Zn6 0.00023 0.00145 0.00822
Zn7 0.00018 0.00465 -0.00175
Zn8 0.00175 -0.00392 0.00185
Sn1 0.01266 0.00319 0.00391
Sn2 -0.00095 0.00032 0.00148
Sn3 -0.00070 0.00446 0.00274
Sn4 0.00219 -0.00453 -0.00728
Sn5 0.00207 -0.00063 0.00273

Mg1 moved by 0.01500 -0.00001 -0.00001
O1 -0.00579 -0.00230 0.00044
O2 0.00393 -0.00135 0.00065
O3 0.00133 -0.00175 0.00149
O4 -0.00134 -0.00059 -0.00317
F1 -0.00796 -0.00106 0.00000
F2 -0.00186 -0.00077 0.00016
F3 0.04109 0.01152 0.03620
F4 0.02120 0.00533 0.00534
F5 0.00997 0.00903 -0.00273
F6 0.00130 0.00043 -0.00108
F7 -0.00092 0.00095 -0.00153
F8 -0.01292 0.00004 -0.00017
F9 -0.00146 0.00025 -0.00003
F10 0.01176 0.00479 0.00022
F11 0.02575 -0.00662 -0.01076
F12 0.00172 0.00027 -0.00057
F13 0.00079 -0.00109 -0.00089
F14 -0.00139 0.00026 -0.00079
F15 -0.00323 -0.00055 -0.00067
F16 0.00198 0.00216 -0.00094
F17 0.02735 -0.01378 -0.01284
F18 -0.00100 -0.00100 -0.00109
F19 -0.00042 -0.00028 0.00035
F20 -0.00125 0.00144 -0.00034
F21 -0.01008 0.00302 0.01261
F22 0.00024 0.00079 0.00179
F23 -0.00213 0.00061 -0.00331
F24 -0.00059 0.00216 0.00125
F25 -0.00117 -0.00096 -0.00241
F26 -0.00035 -0.00146 -0.00218
F27 -0.00431 -0.00188 -0.00003
F28 0.00011 -0.00086 -0.00181
Mg1 -0.15041 -0.00409 -0.01405
Mg2 0.02776 -0.00067 -0.00022
Mg3 -0.00416 0.00188 0.00081
Mg4 -0.00057 0.00085 0.00527
Mg5 0.00090 0.00135 0.00192
Zn1 0.00579 -0.00112 -0.00010
Zn2 -0.01143 0.00164 -0.00101
Zn3 -0.00004 -0.00208 -0.00216
Zn4 0.00160 0.00495 0.00035
Zn5 -0.00008 -0.00391 -0.00816
Zn6 0.00130 0.00294 0.00427
Zn7 0.03273 0.00459 -0.00198
Zn8 0.00165 0.00089 0.00135
Sn1 0.01334 0.00056 -0.00319
Sn2 -0.00856 -0.01252 0.00617
Sn3 -0.00780 0.00391 -0.00475
Sn4 0.00587 -0.00700 0.00172
Sn5 0.00169 0.00116 0.00057

Mg1 moved by -0.01500 0.00001 0.00001
O1 0.00198 0.00188 0.00104
O2 -0.00230 0.00110 -0.00064
O3 -0.00097 -0.00286 0.00118
O4 -0.00047 0.00043 -0.00028
F1 0.00799 0.00150 -0.00044
F2 0.00320 -0.00073 -0.00053
F3 -0.03668 -0.00924 -0.03341
F4 -0.02241 -0.00391 -0.00800
F5 -0.01047 -0.00850 0.00374
F6 -0.00280 -0.00160 -0.00062
F7 0.00114 -0.00271 0.00007
F8 0.01212 0.00071 -0.00140
F9 -0.00130 -0.00029 0.00029
F10 -0.01098 -0.00532 -0.00134
F11 -0.02613 0.00642 0.00919
F12 0.00183 -0.00091 -0.00017
F13 -0.00018 -0.00020 -0.00082
F14 -0.00172 0.00020 -0.00100
F15 0.00252 -0.00023 -0.00073
F16 -0.00090 0.00258 -0.00234
F17 -0.03176 0.01433 0.01597
F18 -0.00114 -0.00085 -0.00095
F19 -0.00042 -0.00060 0.00018
F20 -0.00188 -0.00114 0.00128
F21 -0.01045 0.00365 0.01232
F22 -0.00037 -0.00056 -0.00165
F23 0.00046 0.00095 -0.00254
F24 0.00190 0.00052 -0.00012
F25 0.00271 -0.00014 -0.00553
F26 -0.00148 -0.00009 -0.00246
F27 -0.00297 -0.00082 -0.00140
F28 0.00167 0.00003 -0.00136
Mg1 0.15012 -0.00185 0.01154
Mg2 -0.02867 -0.00070 0.00298
Mg3 0.00472 0.00123 -0.00241
Mg4 0.00038 0.00135 0.00583
Mg5 -0.00243 0.00257 0.00187
Zn1 -0.00390 -0.00005 -0.00095
Zn2 0.01341 -0.00075 0.00405
Zn3 0.00011 -0.00278 -0.00034
Zn4 -0.00384 -0.00657 0.00307
Zn5 0.00465 -0.00462 -0.00473
Zn6 -0.00084 0.00292 0.00500
Zn7 -0.03205 -0.00124 -0.00310
Zn8 0.00292 -0.00218 0.00021
Sn1 0.01212 0.00141 -0.00531
Sn2 0.00717 0.00790 -0.00349
Sn3 0.00638 0.00324 0.00535
Sn4 -0.00180 0.00481 0.00185
Sn5 0.00171 0.00175 0.00103

Mg1 moved by 0.00137 0.01494 -0.00002
O1 -0.00364 -0.00393 -0.00130
O2 -0.00053 0.00477 0.00150
O3 0.00002 -0.00202 -0.00130
O4 -0.00044 0.00025 -0.00456
F1 -0.00338 0.00418 0.00125
F2 0.00116 0.00190 -0.00116
F3 0.01750 0.01573 0.01705
F4 0.00330 0.01630 -0.00036
F5 0.00937 0.06329 -0.01541
F6 -0.00099 -0.00405 -0.00594
F7 0.00419 -0.00533 -0.00216
F8 -0.00258 0.00761 0.00172
F9 -0.00107 -0.00157 0.00175
F10 0.01254 0.03120 -0.00519
F11 -0.00515 0.01597 0.00424
F12 0.00188 -0.00265 -0.00055
F13 0.00095 -0.00776 -0.00044
F14 -0.00184 -0.00229 0.00134
F15 0.00001 -0.00029 -0.00370
F16 0.00001 -0.00003 0.00250
F17 -0.01462 0.01865 0.01027
F18 -0.00113 -0.00114 -0.00188
F19 -0.00050 -0.00193 0.00033
F20 0.00275 0.00071 0.00548
F21 -0.01053 0.00401 0.01390
F22 -0.00009 0.00033 -0.00200
F23 -0.00114 -0.00220 -0.00160
F24 0.00305 -0.00592 -0.00039
F25 0.00073 -0.00045 -0.00793
F26 -0.00011 -0.01011 -0.00021
F27 -0.00808 -0.00215 0.00359
F28 -0.00223 -0.00682 -0.00239
Mg1 -0.01474 -0.19023 -0.00231
Mg2 -0.00148 -0.01010 0.00431
Mg3 -0.00007 0.02832 0.00593
Mg4 0.00002 0.00645 0.00548
Mg5 -0.00109 0.00722 0.00470
Zn1 0.00160 0.00506 -0.00424
Zn2 0.00269 -0.00310 0.01436
Zn3 0.00059 -0.00288 -0.00360
Zn4 0.01025 0.01277 -0.00007
Zn5 0.00145 0.00508 -0.02519
Zn6 -0.00028 0.00165 0.00801
Zn7 0.00204 -0.00389 -0.00058
Zn8 0.00157 0.00540 0.00197
Sn1 0.01259 0.00069 -0.00861
Sn2 -0.01385 -0.00226 -0.02194
Sn3 -0.00078 0.00228 0.01121
Sn4 -0.00162 0.01106 0.00286
Sn5 0.00162 0.00226 0.00124

Mg1 moved by -0.00137 -0.01494 0.00002
O1 -0.00018 0.00359 0.00278
O2 0.00215 -0.00498 -0.00150
O3 0.00035 -0.00257 0.00394
O4 -0.00136 -0.00039 0.00110
F1 0.00339 -0.00353 -0.00176
F2 0.00018 -0.00338 0.00075
F3 -0.01499 -0.01478 -0.01709
F4 -0.00320 -0.01466 -0.00061
F5 -0.01108 -0.07018 0.01962
F6 -0.00051 0.00288 0.00433
F7 -0.00406 0.00356 0.00069
F8 0.00176 -0.00706 -0.00320
F9 -0.00170 0.00152 -0.00148
F10 -0.01070 -0.02773 0.00216
F11 0.00381 -0.01539 -0.00440
F12 0.00169 0.00201 -0.00019
F13 -0.00034 0.00648 -0.00125
F14 -0.00127 0.00275 -0.00314
F15 -0.00073 -0.00053 0.00228
F16 0.00108 0.00477 -0.00576
F17 0.01155 -0.01969 -0.00847
F18 -0.00102 -0.00071 -0.00017
F19 -0.00034 0.00104 0.00021
F20 -0.00595 -0.00042 -0.00454
F21 -0.01000 0.00265 0.01104
F22 -0.00005 -0.00010 0.00215
F23 -0.00051 0.00378 -0.00424
F24 -0.00172 0.00859 0.00151
F25 0.00082 -0.00064 0.00003
F26 -0.00173 0.00858 -0.00445
F27 0.00086 -0.00058 -0.00501
F28 0.00407 0.00599 -0.00079
Mg1 0.01505 0.19005 -0.00038
Mg2 0.00054 0.00884 -0.00116
Mg3 0.00065 -0.02563 -0.00756
Mg4 -0.00022 -0.00427 0.00559
Mg5 -0.00045 -0.00327 -0.00093
Zn1 0.00029 -0.00601 0.00312
Zn2 -0.00072 0.00407 -0.01131
Zn3 -0.00051 -0.00201 0.00112
Zn4 -0.01229 -0.01439 0.00345
Zn5 0.00310 -0.01367 0.01246
Zn6 0.00074 0.00421 0.00127
Zn7 -0.00138 0.00692 -0.00478
Zn8 0.00303 -0.00671 -0.00039
Sn1 0.01288 0.00130 0.00009
Sn2 0.01221 -0.00241 0.02438
Sn3 -0.00067 0.00481 -0.01065
Sn4 0.00561 -0.01325 0.00073
Sn5 0.00176 0.00064 0.00039

Mg1 moved by 0.00006 0.00492 0.01417
O1 -0.00252 -0.00647 0.00337
O2 -0.00204 0.00451 -0.00937
O3 0.00256 -0.00880 -0.00216
O4 0.00093 -0.00673 -0.01177
F1 0.00022 0.00423 0.00734
F2 0.00085 0.00106 -0.00545
F3 0.04045 0.01646 0.05276
F4 0.01124 0.01096 0.01752
F5 -0.00101 0.00139 0.01524
F6 -0.00146 -0.00735 -0.00323
F7 0.00167 -0.00302 0.00224
F8 -0.00090 0.00587 0.00928
F9 -0.00076 0.00242 -0.00152
F10 0.00193 0.00197 0.01008
F11 -0.01671 0.01390 0.02633
F12 0.00103 -0.00017 -0.00190
F13 0.00044 -0.00173 0.00076
F14 -0.00149 0.00146 -0.00307
F15 0.00016 -0.00391 -0.00432
F16 0.00251 0.00364 -0.00175
F17 -0.02250 0.01612 0.02432
F18 -0.00164 -0.00177 -0.00374
F19 0.00046 -0.00163 -0.00234
F20 -0.00213 0.00168 -0.00044
F21 -0.01065 0.00481 0.01045
F22 -0.00059 -0.00242 -0.00584
F23 0.00004 0.00022 0.00011
F24 0.00110 -0.00034 -0.00055
F25 0.00067 -0.00255 -0.01111
F26 -0.00097 -0.00183 -0.00156
F27 -0.00365 -0.00015 -0.00061
F28 0.00053 -0.00221 0.00098
Mg1 -0.01444 -0.06515 -0.18156
Mg2 -0.00329 -0.00220 -0.00193
Mg3 0.00147 0.01065 -0.00817
Mg4 -0.00074 0.00269 0.00859
Mg5 -0.00081 0.00611 0.00114
Zn1 0.00060 -0.00221 -0.00537
Zn2 0.00349 0.00910 0.03043
Zn3 -0.00128 -0.00503 0.00341
Zn4 -0.00304 -0.00186 -0.00427
Zn5 0.00174 -0.00892 -0.00519
Zn6 -0.00091 0.00514 0.01265
Zn7 0.00450 0.00585 -0.00769
Zn8 0.00278 0.00275 0.00325
Sn1 0.01291 -0.00123 0.00198
Sn2 0.00110 -0.02264 0.01066
Sn3 -0.00437 0.01553 0.02572
Sn4 0.00004 0.00821 -0.00121
Sn5 0.00241 0.00364 0.00748

Mg1 moved by -0.00006 -0.00492 -0.01417
O1 -0.00129 0.00608 -0.00185
O2 0.00370 -0.00485 0.00943
O3 -0.00219 0.00413 0.00485
O4 -0.00268 0.00649 0.00830
F1 -0.00014 -0.00366 -0.00785
F2 0.00049 -0.00257 0.00506
F3 -0.03420 -0.01407 -0.04966
F4 -0.01313 -0.00953 -0.02066
F5 0.00039 -0.00072 -0.01437
F6 -0.00003 0.00626 0.00155
F7 -0.00148 0.00122 -0.00375
F8 0.00003 -0.00524 -0.01078
F9 -0.00201 -0.00246 0.00178
F10 -0.00113 -0.00269 -0.01111
F11 0.01768 -0.01468 -0.02897
F12 0.00254 -0.00046 0.00115
F13 0.00016 0.00046 -0.00249
F14 -0.00163 -0.00102 0.00129
F15 -0.00088 0.00313 0.00288
F16 -0.00144 0.00109 -0.00156
F17 0.01797 -0.01593 -0.02187
F18 -0.00050 -0.00009 0.00172
F19 -0.00130 0.00076 0.00286
F20 -0.00104 -0.00137 0.00144
F21 -0.00989 0.00189 0.01449
F22 0.00042 0.00264 0.00598
F23 -0.00169 0.00134 -0.00596
F24 0.00022 0.00301 0.00170
F25 0.00092 0.00146 0.00323
F26 -0.00087 0.00027 -0.00306
F27 -0.00359 -0.00257 -0.00077
F28 0.00127 0.00135 -0.00418
Mg1 0.01207 0.06021 0.18098
Mg2 0.00238 0.00093 0.00513
Mg3 -0.00091 -0.00762 0.00667
Mg4 0.00055 -0.00054 0.00253
Mg5 -0.00073 -0.00218 0.00270
Zn1 0.00130 0.00126 0.00421
Zn2 -0.00152 -0.00832 -0.02774
Zn3 0.00137 0.00018 -0.00590
Zn4 0.00085 0.00010 0.00770
Zn5 0.00281 0.00036 -0.00773
Zn6 0.00137 0.00073 -0.00338
Zn7 -0.00383 -0.00276 0.00226
Zn8 0.00183 -0.00403 -0.00173
Sn1 0.01257 0.00318 -0.01052
Sn2 -0.00263 0.01820 -0.00794
Sn3 0.00283 -0.00824 -0.02490
Sn4 0.00398 -0.01041 0.00474
Sn5 0.00096 -0.00068 -0.00591

Mg2 moved by 0.01500 -0.00001 -0.00001
O1 -0.00147 0.00024 0.00107
O2 -0.00510 0.00267 -0.00080
O3 -0.00033 -0.00248 0.00159
O4 -0.00161 0.00046 0.00149
F1 0.00850 -0.00218 -0.00026
F2 0.00989 -0.00114 -0.00067
F3 0.00119 0.00190 0.00337
F4 0.03020 0.00054 0.00392
F5 -0.00432 0.00003 0.00141
F6 -0.00461 -0.00244 -0.00113
F7 0.00170 -0.00432 0.00126
F8 0.00911 -0.00107 0.00388
F9 -0.00107 -0.00009 0.00045
F10 -0.00425 0.00137 -0.00172
F11 0.05302 0.00684 -0.00714
F12 0.00167 -0.00117 -0.00019
F13 -0.00019 -0.00093 -0.00107
F14 -0.00169 0.00022 -0.00082
F15 0.01009 -0.00731 -0.00393
F16 -0.00201 0.00248 -0.00182
F17 -0.00131 -0.00241 -0.00258
F18 -0.00111 -0.00075 -0.00094
F19 -0.00001 -0.00062 -0.00007
F20 -0.00138 0.00022 0.00075
F21 -0.01032 0.00333 0.01246
F22 0.00038 -0.00081 -0.00217
F23 -0.00008 0.00060 -0.00327
F24 0.00112 0.00101 0.00063
F25 0.00110 -0.00047 -0.00401
F26 -0.00130 -0.00090 -0.00206
F27 -0.00381 -0.00130 -0.00083
F28 0.00143 0.00130 -0.00259
Mg1 0.02813 -0.00529 -0.00220
Mg2 -0.15821 -0.00238 0.00562
Mg3 0.00568 0.00333 -0.00167
Mg4 0.00082 0.00200 0.00587
Mg5 -0.00489 0.00182 0.00307
Zn1 -0.00278 -0.00149 -0.00129
Zn2 0.02685 -0.00089 0.00658
Zn3 0.00014 -0.00470 0.00151
Zn4 -0.00097 -0.00389 0.00138
Zn5 0.00268 -0.00427 -0.00683
Zn6 -0.00483 0.00367 0.00401
Zn7 -0.00586 0.00199 -0.00377
Zn8 0.00260 -0.00068 0.00059
Sn1 0.01230 0.00133 -0.00453
Sn2 0.01065 0.01189 -0.00515
Sn3 0.00098 0.00298 0.00029
Sn4 0.00097 -0.00060 0.00206
Sn5 0.00222 0.00240 0.00025

Mg2 moved by -0.01500 0.00001 0.00001
O1 -0.00234 -0.00061 0.00047
O2 0.00675 -0.00300 0.00091
O3 0.00068 -0.00213 0.00108
O4 -0.00012 -0.00062 -0.00492
F1 -0.00841 0.00217 -0.00043
F2 -0.00855 -0.00057 0.00076
F3 0.00113 -0.00069 -0.00363
F4 -0.02498 0.00191 -0.00500
F5 0.00359 0.00010 -0.00033
F6 0.00313 0.00134 -0.00054
F7 -0.00158 0.00254 -0.00275
F8 -0.01010 0.00181 -0.00583
F9 -0.00169 0.00006 -0.00019
F10 0.00513 -0.00188 0.00056
F11 -0.06243 -0.00733 0.00764
F12 0.00191 0.00051 -0.00055
F13 0.00080 -0.00036 -0.00063
F14 -0.00142 0.00023 -0.00096
F15 -0.01101 0.00700 0.00275
F16 0.00305 0.00224 -0.00144
F17 -0.00098 0.00115 0.00379
F18 -0.00104 -0.00110 -0.00113
F19 -0.00085 -0.00027 0.00059
F20 -0.00183 0.00007 0.00022
F21 -0.01022 0.00334 0.01248
F22 -0.00058 0.00104 0.00234
F23 -0.00157 0.00098 -0.00257
F24 0.00020 0.00165 0.00050
F25 0.00047 -0.00062 -0.00392
F26 -0.00055 -0.00060 -0.00259
F27 -0.00338 -0.00143 -0.00056
F28 0.00041 -0.00216 -0.00059
Mg1 -0.02830 0.00189 0.00156
Mg2 0.16024 0.00129 -0.00296
Mg3 -0.00511 -0.00039 0.00007
Mg4 -0.00101 0.00017 0.00522
Mg5 0.00336 0.00222 0.00073
Zn1 0.00468 0.00060 0.00008
Zn2 -0.02492 0.00167 -0.00384
Zn3 0.00005 -0.00020 -0.00398
Zn4 -0.00107 0.00216 0.00204
Zn5 0.00187 -0.00430 -0.00595
Zn6 0.00529 0.00223 0.00544
Zn7 0.00653 0.00106 -0.00175
Zn8 0.00201 -0.00063 0.00097
Sn1 0.01317 0.00064 -0.00399
Sn2 -0.01219 -0.01625 0.00767
Sn3 -0.00244 0.00419 0.00034
Sn4 0.00303 -0.00158 0.00149
Sn5 0.00113 0.00052 0.00132

Mg2 moved by 0.00137 0.01494 -0.00002
O1 -0.00303 -0.00567 -0.00508
O2 0.00215 0.00472 0.00265
O3 0.00003 0.00050 0.00034
O4 0.00163 0.00482 -0.00560
F1 -0.00217 0.06736 0.01624
F2 0.00099 0.02155 -0.01922
F3 0.00200 0.00348 -0.00193
F4 0.00619 0.01405 0.00020
F5 -0.00053 0.00146 0.00262
F6 -0.00008 -0.00140 -0.00224
F7 -0.00376 -0.00710 0.00482
F8 -0.00145 0.01860 -0.01053
F9 -0.00229 -0.00398 0.00225
F10 0.00478 0.00084 -0.00100
F11 0.00981 0.01383 -0.00021
F12 0.00341 -0.00606 -0.00143
F13 0.00086 -0.00571 -0.00060
F14 -0.00145 -0.00127 0.00070
F15 -0.00614 0.05680 0.01878
F16 -0.00036 -0.00098 0.00055
F17 -0.00274 0.00077 -0.00325
F18 -0.00089 0.00045 0.00055
F19 -0.00205 -0.00480 -0.00223
F20 -0.00257 -0.00017 0.00201
F21 -0.01082 0.00264 0.01245
F22 -0.00336 0.00126 -0.00373
F23 -0.00290 -0.00572 -0.00246
F24 0.00168 -0.00379 0.00151
F25 0.00048 -0.00004 -0.00608
F26 -0.00089 -0.00362 -0.00057
F27 -0.00273 -0.00195 0.00081
F28 0.00334 -0.00635 0.00268
Mg1 0.00252 -0.01157 0.00099
Mg2 -0.01711 -0.20102 -0.02038
Mg3 0.00187 0.00654 -0.00377
Mg4 0.00002 0.00805 0.00600
Mg5 -0.00104 0.02796 0.00168
Zn1 -0.00010 0.00537 -0.01405
Zn2 0.00485 -0.00912 0.00531
Zn3 -0.00367 0.00171 -0.00975
Zn4 -0.00842 0.01812 0.00510
Zn5 0.00221 -0.00234 -0.00906
Zn6 0.00056 -0.01045 0.02053
Zn7 0.00058 -0.00566 0.01522
Zn8 0.00070 0.00183 0.00133
Sn1 0.01319 0.00519 -0.00340
Sn2 0.01012 0.00326 -0.00579
Sn3 -0.00037 0.00244 0.00494
Sn4 0.00453 0.00663 0.00321
Sn5 0.00236 -0.00140 -0.00110

Mg2 moved by -0.00137 -0.01494 0.00002
O1 -0.00077 0.00528 0.00658
O2 -0.00055 -0.00491 -0.00264
O3 0.00032 -0.00510 0.00231
O4 -0.00341 -0.00500 0.00212
F1 0.00169 -0.05991 -0.01422
F2 0.00030 -0.02290 0.01796
F3 0.00037 -0.00222 0.00173
F4 -0.00626 -0.01252 -0.00132
F5 -0.00019 -0.00143 -0.00146
F6 -0.00142 0.00019 0.00058
F7 0.00403 0.00539 -0.00641
F8 0.00061 -0.01779 0.00905
F9 -0.00047 0.00394 -0.00198
F10 -0.00386 -0.00121 -0.00018
F11 -0.01103 -0.01310 0.00016
F12 0.00015 0.00541 0.00071
F13 -0.00024 0.00442 -0.00109
F14 -0.00165 0.00173 -0.00249
F15 0.00620 -0.06243 -0.02360
F16 0.00144 0.00571 -0.00380
F17 0.00038 -0.00196 0.00450
F18 -0.00126 -0.00230 -0.00262
F19 0.00122 0.00393 0.00279
F20 -0.00062 0.00046 -0.00104
F21 -0.00971 0.00403 0.01250
F22 0.00322 -0.00105 0.00387
F23 0.00123 0.00732 -0.00340
F24 -0.00037 0.00648 -0.00039
F25 0.00107 -0.00105 -0.00187
F26 -0.00095 0.00210 -0.00410
F27 -0.00449 -0.00078 -0.00220
F28 -0.00158 0.00554 -0.00592
Mg1 -0.00264 0.00802 -0.00196
Mg2 0.01558 0.19719 0.02532
Mg3 -0.00134 -0.00349 0.00215
Mg4 -0.00022 -0.00585 0.00508
Mg5 -0.00045 -0.02430 0.00200
Zn1 0.00203 -0.00624 0.01305
Zn2 -0.00288 0.01009 -0.00221
Zn3 0.00376 -0.00664 0.00723
Zn4 0.00625 -0.01973 -0.00162
Zn5 0.00234 -0.00621 -0.00375
Zn6 -0.00009 0.01639 -0.01121
Zn7 0.00006 0.00864 -0.02052
Zn8 0.00389 -0.00315 0.00026
Sn1 0.01228 -0.00322 -0.00516
Sn2 -0.01151 -0.00792 0.00835
Sn3 -0.00109 0.00472 -0.00430
Sn4 -0.00048 -0.00884 0.00039
Sn5 0.00102 0.00430 0.00273

Mg2 moved by 0.00006 0.00492 0.01417
O1 -0.00205 -0.00542 -0.00349
O2 -0.00515 0.00346 0.00179
O3 0.00138 -0.00362 -0.00319
O4 0.00585 -0.00129 -0.01095
F1 -0.00108 0.03727 0.02051
F2 0.00014 -0.00916 0.03667
F3 0.00685 -0.00134 -0.00542
F4 0.00149 0.00465 0.01279
F5 -0.00151 0.00230 0.00061
F6 0.00037 -0.00165 0.00155
F7 0.00101 0.00151 0.00565
F8 0.00512 -0.00472 0.05121
F9 -0.00031 0.00293 -0.00085
F10 0.00555 -0.00123 0.00346
F11 -0.00106 0.00568 0.01515
F12 0.00273 -0.00326 -0.00082
F13 0.00077 -0.00187 0.00089
F14 -0.00107 0.00222 -0.00285
F15 -0.00604 0.04322 0.03240
F16 0.00070 0.00310 0.00110
F17 -0.00609 -0.00407 -0.00466
F18 -0.00229 -0.00006 -0.00764
F19 -0.00139 -0.00341 -0.00145
F20 -0.00016 0.00021 -0.00480
F21 -0.01058 0.00313 0.01102
F22 -0.00552 -0.00231 -0.00445
F23 -0.00277 -0.00169 -0.00143
F24 0.00057 0.00141 -0.00098
F25 -0.00029 -0.00241 -0.01107
F26 -0.00089 -0.00020 -0.00314
F27 -0.00570 -0.00035 -0.00541
F28 0.00028 0.00109 0.00361
Mg1 -0.00146 -0.00218 -0.00447
Mg2 0.00161 -0.08773 -0.20486
Mg3 0.00015 0.00049 -0.00516
Mg4 -0.00035 0.00358 0.00483
Mg5 0.00035 0.01605 -0.00759
Zn1 -0.00041 -0.01845 0.00640
Zn2 0.00246 -0.00167 -0.00173
Zn3 0.00792 -0.01321 0.00539
Zn4 -0.00681 0.01038 0.00037
Zn5 0.00275 -0.00652 -0.00241
Zn6 -0.00055 0.00982 0.03625
Zn7 0.00009 0.01938 0.02366
Zn8 0.00155 -0.00009 0.00645
Sn1 0.01271 0.00230 0.00303
Sn2 -0.00164 -0.00533 -0.00841
Sn3 -0.00061 0.00800 0.01212
Sn4 0.00484 0.00250 0.00362
Sn5 -0.00154 -0.00141 0.00670

Mg2 moved by -0.00006 -0.00492 -0.01417
O1 -0.00176 0.00499 0.00504
O2 0.00679 -0.00373 -0.00184
O3 -0.00101 -0.00103 0.00587
O4 -0.00771 0.00110 0.00752
F1 0.00096 -0.03398 -0.02057
F2 0.00116 0.00947 -0.04003
F3 -0.00442 0.00256 0.00518
F4 -0.00192 -0.00310 -0.01393
F5 0.00077 -0.00221 0.00058
F6 -0.00187 0.00046 -0.00326
F7 -0.00082 -0.00332 -0.00710
F8 -0.00548 0.00385 -0.04791
F9 -0.00245 -0.00296 0.00109
F10 -0.00466 0.00083 -0.00459
F11 0.00026 -0.00510 -0.01519
F12 0.00083 0.00262 0.00006
F13 -0.00016 0.00057 -0.00259
F14 -0.00204 -0.00177 0.00106
F15 0.00588 -0.04826 -0.03590
F16 0.00039 0.00164 -0.00438
F17 0.00369 0.00281 0.00591
F18 0.00015 -0.00183 0.00560
F19 0.00055 0.00253 0.00195
F20 -0.00303 0.00010 0.00577
F21 -0.00995 0.00356 0.01391
F22 0.00542 0.00255 0.00460
F23 0.00112 0.00327 -0.00439
F24 0.00075 0.00126 0.00212
F25 0.00183 0.00132 0.00312
F26 -0.00095 -0.00132 -0.00149
F27 -0.00152 -0.00237 0.00401
F28 0.00153 -0.00195 -0.00677
Mg1 0.00131 -0.00136 0.00341
Mg2 -0.00359 0.08768 0.20784
Mg3 0.00043 0.00256 0.00350
Mg4 0.00015 -0.00140 0.00629
Mg5 -0.00188 -0.01209 0.01143
Zn1 0.00230 0.01740 -0.00756
Zn2 -0.00051 0.00260 0.00491
Zn3 -0.00785 0.00837 -0.00786
Zn4 0.00469 -0.01208 0.00302
Zn5 0.00181 -0.00206 -0.01041
Zn6 0.00102 -0.00407 -0.02738
Zn7 0.00056 -0.01600 -0.02869
Zn8 0.00304 -0.00120 -0.00490
Sn1 0.01276 -0.00036 -0.01152
Sn2 0.00006 0.00063 0.01110
Sn3 -0.00084 -0.00082 -0.01149
Sn4 -0.00080 -0.00465 -0.00008
Sn5 0.00494 0.00438 -0.00510

Mg3 moved by 0.01500 -0.00001 -0.00001
O1 -0.00500 0.00084 0.00030
O2 0.00139 -0.00043 0.00029
O3 0.00087 -0.00198 0.00215
O4 -0.00116 0.00015 -0.00194
F1 -0.00047 0.00017 -0.00039
F2 0.00031 -0.00078 0.00002
F3 0.00162 0.00048 -0.00034
F4 0.00053 0.00251 -0.00144
F5 0.01040 -0.00682 -0.00303
F6 0.00990 -0.00109 0.00197
F7 0.06572 0.00467 -0.00858
F8 -0.00451 -0.00057 -0.00092
F9 -0.00151 0.00024 0.00008
F10 0.00103 -0.00049 -0.00083
F11 0.00071 -0.00343 0.00222
F12 0.00084 -0.00175 -0.00333
F13 0.00927 -0.00128 -0.00004
F14 -0.00136 0.00036 -0.00125
F15 -0.00475 -0.00016 -0.00054
F16 0.00087 0.00260 -0.00153
F17 -0.00142 -0.00142 0.00094
F18 -0.00107 -0.00084 -0.00099
F19 -0.00103 0.00080 0.00439
F20 -0.00089 -0.00101 -0.00261
F21 -0.00978 0.00319 0.01258
F22 0.00030 0.00007 0.00016
F23 -0.00497 0.00300 -0.00337
F24 -0.00370 0.00268 0.00037
F25 0.00061 -0.00065 -0.00391
F26 0.00896 -0.00222 -0.00148
F27 -0.00410 -0.00054 0.00167
F28 0.04055 0.00278 0.00212
Mg1 -0.00452 -0.00176 0.00084
Mg2 0.00493 0.00051 0.00099
Mg3 -0.18159 0.00283 0.00245
Mg4 -0.00699 0.00207 0.00542
Mg5 0.02835 0.00017 0.00190
Zn1 0.03194 -0.00156 0.00230
Zn2 -0.00220 -0.00089 0.00082
Zn3 -0.00003 -0.00261 -0.00136
Zn4 -0.00163 -0.00491 0.00163
Zn5 -0.00396 -0.00327 -0.00802
Zn6 0.00064 0.00293 0.00449
Zn7 0.00116 0.00188 -0.00253
Zn8 0.00174 -0.00243 0.00208
Sn1 0.01442 0.00096 -0.00481
Sn2 -0.00149 -0.00240 0.00170
Sn3 -0.00090 0.00372 0.00004
Sn4 0.01015 0.00465 -0.00123
Sn5 0.00168 0.00109 0.00052

Mg3 moved by -0.01500 0.00001 0.00001
O1 0.00125 -0.00123 0.00120
O2 0.00023 0.00016 -0.00026
O3 -0.00053 -0.00264 0.00051
O4 -0.00066 -0.00031 -0.00153
F1 0.00052 0.00040 -0.00009
F2 0.00104 -0.00073 -0.00040
F3 0.00079 0.00075 0.00012
F4 -0.00061 -0.00094 0.00034
F5 -0.01096 0.00642 0.00389
F6 -0.01131 -0.00012 -0.00333
F7 -0.05718 -0.00564 0.00665
F8 0.00366 0.00114 -0.00058
F9 -0.00125 -0.00028 0.00018
F10 -0.00016 0.00005 -0.00033
F11 -0.00208 0.00394 -0.00220
F12 0.00267 0.00112 0.00262
F13 -0.00866 0.00052 -0.00140
F14 -0.00176 0.00009 -0.00051
F15 0.00402 -0.00066 -0.00081
F16 0.00020 0.00210 -0.00177
F17 -0.00095 0.00021 0.00032
F18 -0.00107 -0.00102 -0.00104
F19 0.00023 -0.00166 -0.00383
F20 -0.00223 0.00131 0.00354
F21 -0.01074 0.00348 0.01235
F22 -0.00041 0.00016 -0.00002
F23 0.00332 -0.00135 -0.00248
F24 0.00500 0.00005 0.00074
F25 0.00094 -0.00046 -0.00403
F26 -0.01083 0.00090 -0.00356
F27 -0.00319 -0.00218 -0.00310
F28 -0.04557 -0.00426 -0.00526
Mg1 0.00436 -0.00182 -0.00170
Mg2 -0.00586 -0.00173 0.00210
Mg3 0.18041 -0.00017 -0.00362
Mg4 0.00680 0.00019 0.00582
Mg5 -0.02988 0.00368 0.00169
Zn1 -0.03003 0.00067 -0.00321
Zn2 0.00415 0.00167 0.00222
Zn3 0.00010 -0.00224 -0.00114
Zn4 -0.00062 0.00327 0.00178
Zn5 0.00854 -0.00534 -0.00496
Zn6 -0.00018 0.00295 0.00476
Zn7 -0.00051 0.00126 -0.00284
Zn8 0.00280 0.00121 -0.00056
Sn1 0.01104 0.00100 -0.00371
Sn2 -0.00001 -0.00218 0.00091
Sn3 -0.00055 0.00345 0.00060
Sn4 -0.00609 -0.00696 0.00485
Sn5 0.00172 0.00183 0.00108

Mg3 moved by 0.00137 0.01494 -0.00002
O1 -0.00203 -0.00577 0.00378
O2 0.00199 -0.00452 0.00158
O3 -0.00076 -0.00597 0.00537
O4 -0.00052 -0.00251 0.00035
F1 0.00056 -0.00484 -0.00044
F2 0.00047 -0.00285 0.00145
F3 -0.00140 -0.00432 -0.00211
F4 0.00184 -0.00628 0.00369
F5 -0.00628 0.06123 0.02465
F6 -0.00101 0.01691 -0.00709
F7 0.01030 0.01147 -0.00050
F8 0.00009 -0.00098 -0.00188
F9 -0.00083 0.00124 -0.00085
F10 -0.00207 -0.00670 -0.00075
F11 -0.00516 -0.00674 0.00640
F12 -0.00007 0.00165 -0.00400
F13 0.00182 0.05254 0.01944
F14 -0.00211 0.00090 0.00152
F15 -0.00068 0.00108 0.00128
F16 -0.00080 -0.00287 -0.00707
F17 0.00076 -0.00662 -0.00026
F18 -0.00030 -0.00178 0.00119
F19 0.00125 0.00212 -0.00328
F20 -0.00425 0.00128 -0.00371
F21 -0.01008 0.00362 0.01055
F22 -0.00085 -0.00007 0.00167
F23 0.00354 0.00182 -0.00297
F24 0.00075 0.00521 0.00113
F25 0.00118 -0.00141 -0.00341
F26 -0.00217 0.02273 -0.01763
F27 -0.00066 0.00071 -0.00347
F28 0.00855 0.01285 0.00020
Mg1 -0.00016 0.02535 0.00004
Mg2 0.00191 0.00428 -0.00127
Mg3 -0.01447 -0.18585 -0.04080
Mg4 0.00012 -0.00626 0.02510
Mg5 0.00220 -0.00736 0.00319
Zn1 0.00417 -0.00978 0.00194
Zn2 -0.00043 0.00597 -0.01102
Zn3 -0.00081 -0.00017 -0.00127
Zn4 -0.01030 0.02034 0.00156
Zn5 0.00280 -0.02004 0.00755
Zn6 0.00030 0.00441 0.00214
Zn7 0.00081 0.00962 -0.00233
Zn8 0.00107 0.00571 -0.00751
Sn1 0.01269 0.00053 0.00145
Sn2 0.00160 0.00676 0.00204
Sn3 -0.00116 0.00762 -0.00008
Sn4 0.00617 0.00294 -0.00334
Sn5 0.00238 0.00289 -0.00222

Mg3 moved by -0.00137 -0.01494 0.00002
O1 -0.00176 0.00538 -0.00231
O2 -0.00035 0.00424 -0.00152
O3 0.00111 0.00136 -0.00272
O4 -0.00128 0.00236 -0.00383
F1 -0.00052 0.00541 -0.00006
F2 0.00087 0.00136 -0.00180
F3 0.00378 0.00554 0.00186
F4 -0.00186 0.00780 -0.00474
F5 0.00480 -0.05658 -0.02011
F6 -0.00050 -0.01815 0.00532
F7 -0.01046 -0.01346 -0.00092
F8 -0.00094 0.00168 0.00037
F9 -0.00193 -0.00129 0.00112
F10 0.00297 0.00625 -0.00040
F11 0.00362 0.00718 -0.00627
F12 0.00364 -0.00234 0.00326
F13 -0.00092 -0.05978 -0.02399
F14 -0.00101 -0.00046 -0.00327
F15 -0.00005 -0.00181 -0.00273
F16 0.00187 0.00759 0.00380
F17 -0.00311 0.00539 0.00149
F18 -0.00183 -0.00008 -0.00323
F19 -0.00208 -0.00303 0.00379
F20 0.00106 -0.00096 0.00468
F21 -0.01045 0.00305 0.01439
F22 0.00072 0.00031 -0.00153
F23 -0.00522 -0.00030 -0.00286
F24 0.00059 -0.00263 0.00003
F25 0.00037 0.00032 -0.00455
F26 0.00043 -0.02455 0.01400
F27 -0.00656 -0.00341 0.00207
F28 -0.00644 -0.01359 -0.00336
Mg1 -0.00002 -0.02853 -0.00077
Mg2 -0.00278 -0.00561 0.00438
Mg3 0.01557 0.19075 0.03762
Mg4 -0.00030 0.00860 -0.01408
Mg5 -0.00374 0.01139 0.00073
Zn1 -0.00227 0.00867 -0.00321
Zn2 0.00235 -0.00521 0.01389
Zn3 0.00089 -0.00469 -0.00125
Zn4 0.00823 -0.02215 0.00182
Zn5 0.00176 0.01139 -0.02043
Zn6 0.00016 0.00143 0.00715
Zn7 -0.00015 -0.00652 -0.00303
Zn8 0.00351 -0.00694 0.00911
Sn1 0.01278 0.00144 -0.00997
Sn2 -0.00313 -0.01130 0.00053
Sn3 -0.00030 -0.00046 0.00074
Sn4 -0.00219 -0.00504 0.00694
Sn5 0.00100 0.00003 0.00380

Mg3 moved by 0.00006 0.00492 0.01417
O1 -0.00245 0.00090 0.00468
O2 0.00029 0.00018 -0.00280
O3 0.00356 -0.00042 -0.00022
O4 -0.00199 0.00203 -0.00803
F1 0.00034 -0.00088 0.00172
F2 0.00066 -0.00016 -0.00095
F3 -0.00044 -0.00272 -0.00109
F4 -0.00024 0.00113 0.00340
F5 -0.00674 0.04810 0.03844
F6 0.00234 0.00409 0.03072
F7 -0.00139 0.00438 0.01383
F8 0.00070 -0.00093 0.00173
F9 -0.00142 -0.00035 -0.00149
F10 -0.00137 -0.00310 0.00069
F11 0.00007 0.00276 0.00663
F12 -0.00317 -0.00344 -0.00525
F13 0.00232 0.03156 0.02695
F14 -0.00083 0.00308 -0.00757
F15 -0.00154 0.00191 -0.00055
F16 -0.00008 -0.00232 -0.00545
F17 -0.00032 -0.00317 -0.00017
F18 -0.00184 0.00061 -0.00308
F19 0.00550 -0.00269 -0.00832
F20 -0.00800 -0.00319 -0.00675
F21 -0.01021 0.00156 0.00659
F22 0.00181 0.00059 -0.00415
F23 0.00360 -0.00052 0.00088
F24 -0.00213 0.00479 0.00196
F25 0.00064 -0.00105 -0.00565
F26 -0.00036 -0.00664 0.03253
F27 0.00225 -0.00279 -0.00525
F28 0.00251 0.00490 0.01293
Mg1 0.00153 0.01337 -0.00995
Mg2 -0.00065 -0.00181 -0.00272
Mg3 0.00316 -0.09848 -0.19827
Mg4 -0.00053 0.01810 0.03441
Mg5 0.00034 0.00117 -0.00242
Zn1 0.00119 -0.00263 -0.00558
Zn2 -0.00041 -0.01704 0.00956
Zn3 0.00022 -0.00210 0.00352
Zn4 -0.00850 0.01207 -0.00423
Zn5 0.00145 0.00167 0.02810
Zn6 -0.00022 0.00113 0.00809
Zn7 0.00069 0.00418 -0.00288
Zn8 0.00605 -0.01417 0.00626
Sn1 0.01238 0.00505 0.01069
Sn2 0.00126 0.00167 0.00236
Sn3 -0.00116 0.00496 0.00600
Sn4 0.00079 -0.00319 -0.00491
Sn5 0.00025 -0.00210 0.00505

Mg3 moved by -0.00006 -0.00492 -0.01417
O1 -0.00137 -0.00131 -0.00316
O2 0.00134 -0.00045 0.00281
O3 -0.00320 -0.00421 0.00291
O4 0.00019 -0.00220 0.00457
F1 -0.00029 0.00146 -0.00221
F2 0.00068 -0.00134 0.00056
F3 0.00281 0.00394 0.00089
F4 0.00019 0.00045 -0.00451
F5 0.00540 -0.04361 -0.03495
F6 -0.00421 -0.00421 -0.03622
F7 0.00088 -0.00621 -0.01526
F8 -0.00155 0.00160 -0.00319
F9 -0.00135 0.00033 0.00175
F10 0.00225 0.00267 -0.00187
F11 -0.00151 -0.00221 -0.00666
F12 0.00678 0.00282 0.00452
F13 -0.00162 -0.03596 -0.02962
F14 -0.00228 -0.00258 0.00578
F15 0.00082 -0.00269 -0.00092
F16 0.00116 0.00706 0.00215
F17 -0.00202 0.00193 0.00144
F18 -0.00030 -0.00246 0.00105
F19 -0.00640 0.00182 0.00888
F20 0.00476 0.00348 0.00770
F21 -0.01032 0.00511 0.01835
F22 -0.00195 -0.00038 0.00430
F23 -0.00526 0.00206 -0.00675
F24 0.00344 -0.00212 -0.00079
F25 0.00091 -0.00006 -0.00228
F26 -0.00132 0.00351 -0.03467
F27 -0.00943 0.00007 0.00385
F28 -0.00015 -0.00572 -0.01609
Mg1 -0.00168 -0.01687 0.00904
Mg2 -0.00028 0.00048 0.00587
Mg3 -0.00166 0.10085 0.19659
Mg4 0.00032 -0.01621 -0.02379
Mg5 -0.00187 0.00283 0.00643
Zn1 0.00071 0.00157 0.00421
Zn2 0.00237 0.01799 -0.00657
Zn3 -0.00014 -0.00279 -0.00600
Zn4 0.00637 -0.01375 0.00769
Zn5 0.00307 -0.01015 -0.04044
Zn6 0.00068 0.00475 0.00120
Zn7 -0.00003 -0.00105 -0.00252
Zn8 -0.00145 0.01287 -0.00473
Sn1 0.01311 -0.00310 -0.01922
Sn2 -0.00279 -0.00627 0.00028
Sn3 -0.00030 0.00223 -0.00539
Sn4 0.00327 0.00108 0.00842
Sn5 0.00313 0.00501 -0.00346

Mg4 moved by 0.01500 -0.00001 -0.00001
O1 -0.00226 -0.00006 0.00063
O2 0.00329 -0.00014 -0.00160
O3 0.00059 -0.00212 0.00117
O4 -0.00065 0.00122 -0.00310
F1 -0.00081 0.00072 0.00007
F2 -0.00007 -0.00067 -0.00072
F3 0.00147 0.00051 -0.00011
F4 -0.00004 -0.00071 0.00018
F5 0.00003 -0.00008 0.00135
F6 0.01044 -0.00080 -0.00113
F7 -0.00110 -0.00229 -0.00346
F8 -0.00073 0.00009 -0.00031
F9 -0.00315 0.00261 0.00138
F10 0.00220 0.00053 -0.00007
F11 -0.00013 0.00039 0.00031
F12 0.09543 -0.00157 -0.00037
F13 0.01164 -0.00151 0.00012
F14 -0.00068 0.00116 -0.00100
F15 -0.00415 0.00029 -0.00096
F16 0.01297 -0.00181 -0.00130
F17 -0.00136 -0.00063 0.00082
F18 -0.00125 -0.00093 -0.00093
F19 0.08023 0.01708 0.00845
F20 -0.00119 0.00029 0.00130
F21 0.00056 0.00284 0.01039
F22 0.00011 -0.00276 0.00096
F23 -0.00595 0.00151 -0.00507
F24 0.00013 0.00183 0.00068
F25 0.00056 -0.00121 -0.00374
F26 -0.00064 -0.00053 -0.00221
F27 -0.00444 -0.00051 0.00062
F28 -0.00044 0.00078 0.00228
Mg1 -0.00055 -0.00158 -0.00118
Mg2 0.00045 -0.00061 0.00128
Mg3 -0.00661 0.00230 -0.00162
Mg4 -0.25545 -0.00912 0.01749
Mg5 0.03044 -0.00014 0.00085
Zn1 0.00285 -0.00101 -0.00165
Zn2 -0.00206 0.00008 0.00302
Zn3 -0.00087 -0.00662 -0.00189
Zn4 -0.00155 -0.00561 0.00757
Zn5 0.00123 -0.00535 -0.00791
Zn6 0.00304 0.00334 0.00522
Zn7 0.00043 0.00163 -0.00313
Zn8 0.00204 -0.00095 0.00076
Sn1 0.03741 -0.00167 -0.02796
Sn2 -0.00459 0.00846 0.00016
Sn3 -0.00208 0.00343 0.00127
Sn4 0.00365 -0.00094 0.00157
Sn5 0.00153 0.00089 0.00150

Mg4 moved by -0.01500 0.00001 0.00001
O1 -0.00153 -0.00034 0.00088
O2 -0.00170 -0.00013 0.00163
O3 -0.00023 -0.00248 0.00150
O4 -0.00116 -0.00139 -0.00037
F1 0.00087 -0.00014 -0.00056
F2 0.00142 -0.00084 0.00034
F3 0.00091 0.00072 -0.00011
F4 -0.00003 0.00230 -0.00128
F5 -0.00076 0.00017 -0.00019
F6 -0.01191 -0.00064 -0.00071
F7 0.00131 0.00049 0.00195
F8 -0.00012 0.00053 -0.00117
F9 0.00041 -0.00262 -0.00109
F10 -0.00135 -0.00098 -0.00110
F11 -0.00129 0.00015 -0.00029
F12 -0.10292 0.00113 -0.00037
F13 -0.01105 0.00025 -0.00212
F14 -0.00244 -0.00072 -0.00080
F15 0.00342 -0.00112 -0.00047
F16 -0.01195 0.00665 -0.00198
F17 -0.00099 -0.00060 0.00043
F18 -0.00088 -0.00092 -0.00110
F19 -0.07221 -0.01594 -0.00803
F20 -0.00194 0.00002 -0.00032
F21 -0.02110 0.00388 0.01475
F22 -0.00022 0.00296 -0.00082
F23 0.00429 0.00011 -0.00086
F24 0.00119 0.00085 0.00046
F25 0.00097 0.00010 -0.00420
F26 -0.00120 -0.00098 -0.00242
F27 -0.00281 -0.00220 -0.00202
F28 0.00222 -0.00165 -0.00549
Mg1 0.00041 -0.00190 0.00030
Mg2 -0.00138 -0.00067 0.00185
Mg3 0.00718 0.00064 -0.00015
Mg4 0.25757 0.00921 -0.00571
Mg5 -0.03201 0.00418 0.00308
Zn1 -0.00097 0.00003 0.00051
Zn2 0.00401 0.00071 0.00000
Zn3 0.00089 0.00179 -0.00056
Zn4 -0.00072 0.00395 -0.00418
Zn5 0.00334 -0.00320 -0.00485
Zn6 -0.00258 0.00255 0.00404
Zn7 0.00022 0.00149 -0.00225
Zn8 0.00255 -0.00034 0.00079
Sn1 -0.01188 0.00361 0.01907
Sn2 0.00322 -0.01308 0.00245
Sn3 0.00064 0.00371 -0.00061
Sn4 0.00041 -0.00126 0.00204
Sn5 0.00187 0.00202 0.00010

Mg4 moved by 0.00137 0.01494 -0.00002
O1 -0.00135 -0.00065 0.00248
O2 -0.00144 -0.00966 -0.00324
O3 0.00081 -0.00713 0.00219
O4 0.00056 -0.00715 0.00353
F1 0.00043 -0.00338 0.00233
F2 0.00087 -0.00606 -0.00043
F3 0.00051 -0.00038 0.00107
F4 0.00090 -0.00705 0.00032
F5 -0.00024 -0.00064 -0.00220
F6 -0.00199 0.02291 0.00655
F7 -0.00240 0.00011 -0.00483
F8 -0.00057 -0.00131 -0.00118
F9 0.00278 0.00490 -0.00401
F10 -0.00105 -0.00380 0.00333
F11 -0.00270 -0.00488 -0.00205
F12 0.00926 0.01125 0.00072
F13 0.00018 0.01609 -0.00595
F14 -0.00268 -0.00046 -0.00409
F15 0.00026 -0.00283 -0.00039
F16 -0.00754 0.02828 -0.00127
F17 -0.00071 -0.00177 0.00252
F18 -0.00085 -0.00352 -0.00087
F19 0.02146 0.01300 0.00446
F20 -0.00064 0.00092 0.00022
F21 -0.00792 0.01477 0.01608
F22 -0.00372 -0.00392 0.00444
F23 0.00123 0.00438 -0.00223
F24 0.00009 0.00370 -0.00011
F25 0.00161 -0.00060 -0.00259
F26 -0.00098 0.00089 -0.00306
F27 -0.00432 -0.00053 -0.00129
F28 0.00282 0.00225 -0.00503
Mg1 -0.00036 0.00365 -0.00066
Mg2 0.00053 0.00621 0.00178
Mg3 0.00060 -0.00600 0.01980
Mg4 -0.03325 -0.12172 -0.00220
Mg5 0.00153 -0.00540 0.00533
Zn1 0.00124 -0.00082 0.00295
Zn2 0.00138 0.02734 -0.00520
Zn3 -0.00527 0.01099 0.00866
Zn4 -0.00814 0.00160 -0.01382
Zn5 0.00240 -0.00671 -0.00225
Zn6 0.00160 0.00801 0.00214
Zn7 0.00002 0.00388 -0.00501
Zn8 0.00274 -0.00035 0.00046
Sn1 0.01262 -0.01126 -0.00873
Sn2 0.01646 0.02032 -0.00338
Sn3 -0.00206 0.00754 -0.00709
Sn4 0.00181 -0.00271 -0.00022
Sn5 0.00338 0.00776 0.00201

Mg4 moved by -0.00137 -0.01494 0.00002
O1 -0.00246 0.00024 -0.00096
O2 0.00308 0.00939 0.00329
O3 -0.00046 0.00253 0.00051
O4 -0.00233 0.00696 -0.00692
F1 -0.00037 0.00396 -0.00284
F2 0.00047 0.00457 0.00006
F3 0.00186 0.00161 -0.00130
F4 -0.00095 0.00864 -0.00145
F5 -0.00049 0.00074 0.00333
F6 0.00021 -0.02041 -0.00652
F7 0.00257 -0.00188 0.00335
F8 -0.00028 0.00195 -0.00033
F9 -0.00557 -0.00502 0.00430
F10 0.00193 0.00336 -0.00453
F11 0.00126 0.00540 0.00203
F12 -0.00487 -0.01175 -0.00144
F13 0.00047 -0.01736 0.00414
F14 -0.00044 0.00087 0.00234
F15 -0.00098 0.00210 -0.00104
F16 0.00958 -0.02834 -0.00159
F17 -0.00164 0.00052 -0.00127
F18 -0.00128 0.00165 -0.00115
F19 -0.02219 -0.01418 -0.00396
F20 -0.00254 -0.00065 0.00069
F21 -0.01259 -0.00806 0.00904
F22 0.00351 0.00411 -0.00423
F23 -0.00288 -0.00287 -0.00357
F24 0.00123 -0.00104 0.00126
F25 -0.00005 -0.00047 -0.00534
F26 -0.00086 -0.00241 -0.00156
F27 -0.00290 -0.00220 -0.00014
F28 -0.00101 -0.00308 0.00186
Mg1 0.00022 -0.00714 -0.00018
Mg2 -0.00146 -0.00752 0.00136
Mg3 -0.00004 0.00887 -0.02136
Mg4 0.03167 0.12542 0.01065
Mg5 -0.00303 0.00920 -0.00162
Zn1 0.00065 -0.00017 -0.00407
Zn2 0.00056 -0.02627 0.00820
Zn3 0.00541 -0.01592 -0.01122
Zn4 0.00603 -0.00316 0.01736
Zn5 0.00218 -0.00179 -0.01049
Zn6 -0.00112 -0.00217 0.00713
Zn7 0.00063 -0.00076 -0.00036
Zn8 0.00185 -0.00093 0.00106
Sn1 0.01270 0.01329 0.00042
Sn2 -0.01819 -0.02510 0.00607
Sn3 0.00059 -0.00042 0.00766
Sn4 0.00221 0.00056 0.00375
Sn5 0.00000 -0.00482 -0.00046

Mg4 moved by 0.00006 0.00492 0.01417
O1 -0.00200 0.00229 -0.00287
O2 -0.00049 -0.00170 0.00190
O3 0.00037 0.00224 -0.00187
O4 -0.00009 -0.00067 0.00320
F1 -0.00052 0.00053 0.00034
F2 0.00089 -0.00247 0.00136
F3 0.00219 0.00082 -0.00239
F4 0.00073 -0.00257 -0.00014
F5 -0.00029 -0.00165 -0.00435
F6 -0.00207 0.00937 0.02001
F7 -0.00439 -0.00369 -0.00523
F8 -0.00049 -0.00094 -0.00266
F9 0.00133 -0.00356 0.00093
F10 0.00317 0.00145 0.00217
F11 -0.00232 -0.00273 -0.00103
F12 0.00343 0.00422 0.01417
F13 -0.00238 0.00736 0.02872
F14 -0.00258 -0.00512 -0.00275
F15 0.00049 -0.00169 0.00218
F16 -0.00130 0.01041 0.01158
F17 -0.00226 0.00050 -0.00216
F18 -0.00105 -0.00193 -0.00201
F19 0.00370 0.00482 0.01440
F20 0.00173 -0.00136 -0.00545
F21 -0.00396 0.01174 0.04247
F22 -0.00116 0.00179 0.00395
F23 -0.00532 0.00262 -0.00328
F24 0.00098 0.00018 -0.00174
F25 -0.00044 0.00121 -0.00533
F26 -0.00081 -0.00209 -0.00917
F27 -0.00528 -0.00290 -0.00562
F28 0.00543 -0.00181 -0.00669
Mg1 -0.00042 0.00002 0.00253
Mg2 0.00015 0.00203 0.00075
Mg3 0.00040 0.01783 0.02886
Mg4 0.00595 -0.04690 -0.13272
Mg5 -0.00172 0.00111 -0.00402
Zn1 0.00083 0.00331 0.00922
Zn2 0.00213 0.01342 -0.00885
Zn3 -0.00093 0.00651 -0.00232
Zn4 0.00714 -0.01945 0.00216
Zn5 0.00401 0.00264 0.01056
Zn6 0.00014 0.00259 0.00165
Zn7 0.00045 -0.00039 0.00017
Zn8 0.00117 -0.00086 0.00613
Sn1 -0.01303 -0.00246 -0.00082
Sn2 0.00241 0.00159 -0.00703
Sn3 0.00115 -0.00634 0.00296
Sn4 0.00201 -0.00404 0.00751
Sn5 0.00282 0.00475 0.00061

Mg4 moved by -0.00006 -0.00492 -0.01417
O1 -0.00180 -0.00268 0.00438
O2 0.00211 0.00141 -0.00191
O3 -0.00001 -0.00687 0.00453
O4 -0.00170 0.00052 -0.00669
F1 0.00057 0.00004 -0.00081
F2 0.00046 0.00096 -0.00174
F3 0.00019 0.00040 0.00218
F4 -0.00079 0.00413 -0.00094
F5 -0.00044 0.00172 0.00550
F6 0.00045 -0.00865 -0.02086
F7 0.00452 0.00187 0.00373
F8 -0.00036 0.00155 0.00118
F9 -0.00411 0.00352 -0.00070
F10 -0.00228 -0.00187 -0.00331
F11 0.00089 0.00326 0.00106
F12 0.00107 -0.00486 -0.01489
F13 0.00315 -0.00942 -0.02684
F14 -0.00053 0.00562 0.00096
F15 -0.00122 0.00094 -0.00358
F16 0.00236 -0.00570 -0.01475
F17 -0.00008 -0.00174 0.00343
F18 -0.00109 0.00008 -0.00004
F19 -0.00535 -0.00588 -0.01402
F20 -0.00492 0.00163 0.00637
F21 -0.01559 -0.00568 -0.02270
F22 0.00102 -0.00154 -0.00382
F23 0.00365 -0.00105 -0.00251
F24 0.00033 0.00251 0.00287
F25 0.00199 -0.00231 -0.00262
F26 -0.00104 0.00059 0.00451
F27 -0.00193 0.00018 0.00422
F28 -0.00356 0.00094 0.00349
Mg1 0.00028 -0.00348 -0.00343
Mg2 -0.00107 -0.00331 0.00235
Mg3 0.00017 -0.01451 -0.03001
Mg4 -0.00758 0.04845 0.14423
Mg5 0.00019 0.00277 0.00764
Zn1 0.00105 -0.00429 -0.01034
Zn2 -0.00017 -0.01257 0.01182
Zn3 0.00101 -0.01140 -0.00008
Zn4 -0.00924 0.01766 0.00119
Zn5 0.00057 -0.01121 -0.02344
Zn6 0.00031 0.00326 0.00765
Zn7 0.00020 0.00351 -0.00555
Zn8 0.00343 -0.00046 -0.00456
Sn1 0.03875 0.00453 -0.00756
Sn2 -0.00387 -0.00603 0.00963
Sn3 -0.00262 0.01355 -0.00229
Sn4 0.00202 0.00184 -0.00396
Sn5 0.00055 -0.00186 0.00102

Mg5 moved by 0.01500 -0.00001 -0.00001
O1 -0.00038 -0.00090 0.00163
O2 -0.00018 0.00017 0.00066
O3 -0.00024 -0.00243 0.00138
O4 -0.00131 -0.00104 -0.00040
F1 0.00057 -0.00026 -0.00042
F2 0.00113 -0.00124 0.00009
F3 0.00096 0.00079 -0.00002
F4 -0.00052 0.00058 -0.00079
F5 -0.00359 -0.00034 -0.00006
F6 -0.01347 -0.00259 0.00008
F7 0.02248 -0.00435 -0.00538
F8 0.00179 0.00080 -0.00113
F9 -0.00103 -0.00185 -0.00026
F10 -0.00056 -0.00026 -0.00092
F11 -0.00192 0.00185 -0.00093
F12 0.03157 -0.01171 -0.01743
F13 -0.00899 -0.00047 -0.00123
F14 -0.00193 -0.00014 -0.00069
F15 0.00899 0.00496 -0.00238
F16 -0.00226 0.00165 -0.00184
F17 -0.00101 -0.00008 0.00038
F18 -0.00095 -0.00091 -0.00091
F19 0.04181 0.00918 0.02181
F20 -0.00269 0.00032 0.00137
F21 -0.01325 0.00296 0.01039
F22 -0.00027 0.00188 -0.00064
F23 0.01113 0.01070 -0.00447
F24 0.00304 0.00075 0.00073
F25 0.00103 -0.00007 -0.00396
F26 -0.00358 -0.00098 -0.00208
F27 -0.00305 -0.00232 -0.00263
F28 0.02987 0.00341 0.01293
Mg1 0.00159 -0.00221 -0.00032
Mg2 -0.00458 -0.00063 0.00272
Mg3 0.02940 0.00188 0.00029
Mg4 0.03114 0.00042 0.00443
Mg5 -0.15039 -0.01127 -0.01504
Zn1 -0.01466 0.00070 -0.00136
Zn2 0.00512 0.00133 0.00094
Zn3 0.00056 -0.00130 -0.00137
Zn4 0.00248 0.00407 -0.00039
Zn5 0.00392 -0.00398 -0.00613
Zn6 -0.00225 0.00286 0.00321
Zn7 -0.00011 0.00144 -0.00257
Zn8 0.00273 -0.00026 0.00035
Sn1 0.00376 0.00449 0.00840
Sn2 0.00096 -0.00593 0.00139
Sn3 0.00010 0.00329 -0.00023
Sn4 -0.00485 -0.00495 0.00248
Sn5 0.00178 0.00205 0.00031

Mg5 moved by -0.01500 0.00001 0.00001
O1 -0.00344 0.00050 -0.00011
O2 0.00182 -0.00045 -0.00063
O3 0.00060 -0.00219 0.00130
O4 -0.00044 0.00086 -0.00304
F1 -0.00053 0.00083 -0.00008
F2 0.00021 -0.00022 -0.00048
F3 0.00142 0.00043 -0.00021
F4 0.00050 0.00098 -0.00031
F5 0.00286 0.00043 0.00119
F6 0.01190 0.00126 -0.00167
F7 -0.02348 0.00322 0.00532
F8 -0.00264 -0.00016 -0.00035
F9 -0.00174 0.00179 0.00052
F10 0.00146 -0.00015 -0.00024
F11 0.00044 -0.00135 0.00092
F12 -0.02646 0.00977 0.01480
F13 0.00957 -0.00067 -0.00055
F14 -0.00118 0.00060 -0.00110
F15 -0.00989 -0.00633 0.00116
F16 0.00335 0.00311 -0.00140
F17 -0.00134 -0.00115 0.00087
F18 -0.00119 -0.00094 -0.00113
F19 -0.04513 -0.01120 -0.02416
F20 -0.00051 -0.00002 -0.00041
F21 -0.00730 0.00371 0.01454
F22 0.00008 -0.00166 0.00082
F23 -0.01262 -0.00901 -0.00141
F24 -0.00172 0.00192 0.00041
F25 0.00052 -0.00102 -0.00398
F26 0.00175 -0.00054 -0.00259
F27 -0.00417 -0.00040 0.00122
F28 -0.02684 -0.00384 -0.01421
Mg1 -0.00174 -0.00125 -0.00054
Mg2 0.00368 -0.00076 0.00037
Mg3 -0.02883 0.00123 -0.00156
Mg4 -0.03131 0.00155 0.00634
Mg5 0.14979 0.01719 0.02018
Zn1 0.01656 -0.00171 0.00015
Zn2 -0.00316 -0.00029 0.00195
Zn3 -0.00046 -0.00358 -0.00113
Zn4 -0.00450 -0.00586 0.00384
Zn5 0.00063 -0.00458 -0.00666
Zn6 0.00272 0.00297 0.00617
Zn7 0.00078 0.00167 -0.00281
Zn8 0.00186 -0.00105 0.00121
Sn1 0.02175 -0.00251 -0.01688
Sn2 -0.00253 0.00137 0.00121
Sn3 -0.00156 0.00389 0.00085
Sn4 0.00880 0.00284 0.00097
Sn5 0.00160 0.00087 0.00128

Mg5 moved by 0.00137 0.01494 -0.00002
O1 -0.00369 -0.00365 0.00632
O2 0.00373 -0.00612 -0.00135
O3 0.00144 -0.00467 0.00652
O4 -0.00550 -0.00378 0.00497
F1 0.00045 -0.00680 -0.00012
F2 0.00090 -0.00859 0.00225
F3 0.00100 -0.00113 -0.00060
F4 -0.00244 -0.00674 0.00000
F5 -0.00033 -0.00028 -0.00227
F6 -0.00338 0.00463 0.00177
F7 -0.00225 0.01320 0.00135
F8 -0.00038 -0.00430 -0.00571
F9 -0.00153 -0.00050 -0.00175
F10 -0.00005 -0.00300 -0.00003
F11 0.00345 -0.00413 -0.00121
F12 -0.00822 0.01885 0.00956
F13 -0.00256 0.00389 0.00072
F14 -0.00208 -0.00002 -0.00135
F15 0.00749 0.07557 -0.02113
F16 -0.00109 -0.00046 -0.00316
F17 -0.00107 -0.00355 0.00063
F18 -0.00035 -0.00241 0.00119
F19 0.01668 0.01368 0.01136
F20 -0.00180 -0.00065 -0.00291
F21 -0.01042 0.00314 0.00959
F22 0.00426 0.00104 0.00431
F23 0.01311 0.04521 -0.01014
F24 -0.00035 0.00685 0.00055
F25 0.00118 -0.00006 -0.00221
F26 -0.00093 0.00229 -0.00346
F27 -0.00362 -0.00140 -0.00287
F28 0.00704 0.01394 0.00325
Mg1 -0.00053 0.00351 0.00213
Mg2 -0.00103 0.02566 0.00744
Mg3 0.00119 -0.00769 0.00159
Mg4 0.00058 -0.00602 0.00707
Mg5 -0.02834 -0.20574 0.00800
Zn1 0.00093 -0.00290 0.01428
Zn2 0.00090 0.00613 -0.00314
Zn3 -0.00089 0.00228 -0.00108
Zn4 0.01038 0.01114 -0.00276
Zn5 0.00278 -0.00522 -0.00304
Zn6 -0.00077 0.01070 -0.01446
Zn7 0.00005 0.00776 -0.00260
Zn8 0.00279 -0.00230 -0.00184
Sn1 0.01310 -0.00049 0.00911
Sn2 -0.00422 0.01114 0.00255
Sn3 -0.00037 0.00372 -0.00401
Sn4 -0.00803 0.00343 -0.02140
Sn5 0.00274 0.00491 -0.00190

Mg5 moved by -0.00137 -0.01494 0.00002
O1 -0.00012 0.00325 -0.00482
O2 -0.00210 0.00587 0.00141
O3 -0.00110 0.00008 -0.00386
O4 0.00369 0.00362 -0.00841
F1 -0.00039 0.00736 -0.00038
F2 0.00044 0.00711 -0.00261
F3 0.00138 0.00236 0.00037
F4 0.00237 0.00829 -0.00110
F5 -0.00040 0.00041 0.00341
F6 0.00185 -0.00571 -0.00347
F7 0.00237 -0.01502 -0.00274
F8 -0.00046 0.00495 0.00415
F9 -0.00123 0.00042 0.00204
F10 0.00093 0.00256 -0.00114
F11 -0.00484 0.00465 0.00120
F12 0.01218 -0.01954 -0.01071
F13 0.00320 -0.00526 -0.00242
F14 -0.00103 0.00045 -0.00042
F15 -0.00759 -0.06897 0.01655
F16 0.00218 0.00516 -0.00009
F17 -0.00128 0.00232 0.00061
F18 -0.00178 0.00055 -0.00322
F19 -0.01766 -0.01435 -0.01106
F20 -0.00139 0.00094 0.00386
F21 -0.01013 0.00352 0.01532
F22 -0.00439 -0.00080 -0.00414
F23 -0.01624 -0.04897 0.00671
F24 0.00167 -0.00424 0.00061
F25 0.00037 -0.00103 -0.00574
F26 -0.00090 -0.00383 -0.00115
F27 -0.00359 -0.00132 0.00146
F28 -0.00531 -0.01490 -0.00646
Mg1 0.00038 -0.00701 -0.00296
Mg2 0.00009 -0.02666 -0.00432
Mg3 -0.00061 0.01067 -0.00324
Mg4 -0.00080 0.00829 0.00403
Mg5 0.02752 0.20739 -0.00299
Zn1 0.00095 0.00179 -0.01547
Zn2 0.00106 -0.00530 0.00610
Zn3 0.00097 -0.00713 -0.00143
Zn4 -0.01259 -0.01288 0.00623
Zn5 0.00178 -0.00334 -0.00977
Zn6 0.00123 -0.00482 0.02367
Zn7 0.00060 -0.00463 -0.00275
Zn8 0.00180 0.00103 0.00339
Sn1 0.01237 0.00256 -0.01753
Sn2 0.00275 -0.01573 0.00003
Sn3 -0.00108 0.00342 0.00464
Sn4 0.01213 -0.00558 0.02513
Sn5 0.00064 -0.00198 0.00348

Mg5 moved by 0.00006 0.00492 0.01417
O1 0.00036 0.00158 0.00053
O2 0.00069 -0.00099 -0.00096
O3 0.00089 -0.00037 -0.00231
O4 -0.00047 0.00147 -0.00256
F1 -0.00036 -0.00069 0.00163
F2 0.00059 -0.00144 0.00066
F3 0.00212 -0.00024 -0.00206
F4 -0.00024 -0.00225 0.00226
F5 -0.00064 -0.00388 -0.00341
F6 -0.00072 0.00368 0.00903
F7 -0.01173 0.00926 0.02067
F8 -0.00060 -0.00780 -0.00263
F9 -0.00210 -0.00481 -0.00077
F10 0.00188 -0.00056 0.00219
F11 0.00066 -0.00178 0.00324
F12 -0.01769 0.01513 0.03079
F13 0.00057 0.00303 0.00656
F14 -0.00189 -0.00018 -0.00327
F15 -0.00060 0.00137 0.01425
F16 -0.00016 -0.00170 0.00084
F17 -0.00219 0.00002 -0.00143
F18 -0.00144 -0.00046 -0.00299
F19 0.03287 0.01213 0.03144
F20 -0.00312 -0.00461 -0.01042
F21 -0.01228 0.00165 0.00611
F22 -0.00104 0.00284 -0.00038
F23 -0.00030 0.00242 0.00701
F24 -0.00050 0.00736 -0.00431
F25 0.00089 0.00088 -0.00668
F26 -0.00101 0.00177 -0.00766
F27 -0.00333 -0.00383 -0.00761
F28 0.02178 0.01023 0.03111
Mg1 -0.00024 0.00268 -0.00132
Mg2 0.00056 0.00769 -0.00602
Mg3 -0.00007 -0.00039 -0.00491
Mg4 -0.00173 0.00215 -0.00089
Mg5 -0.02289 -0.05870 -0.18075
Zn1 0.00056 0.01206 0.03230
Zn2 0.00092 -0.00128 -0.00296
Zn3 0.00125 0.00115 -0.00011
Zn4 -0.00256 -0.00244 -0.00302
Zn5 0.00353 -0.00196 0.00301
Zn6 -0.00068 -0.00213 0.00614
Zn7 -0.00005 0.00326 0.00086
Zn8 0.00156 -0.00350 0.00513
Sn1 0.01655 0.01146 0.03000
Sn2 -0.00206 0.00600 -0.00258
Sn3 -0.00063 0.00068 0.00506
Sn4 0.00341 -0.01685 0.00765
Sn5 0.00159 0.00097 0.00351

Mg5 moved by -0.00006 -0.00492 -0.01417
O1 -0.00417 -0.00199 0.00102
O2 0.00094 0.00073 0.00097
O3 -0.00052 -0.00426 0.00499
O4 -0.00131 -0.00164 -0.00094
F1 0.00041 0.00125 -0.00211
F2 0.00075 -0.00002 -0.00106
F3 0.00027 0.00145 0.00185
F4 0.00019 0.00383 -0.00335
F5 -0.00009 0.00397 0.00458
F6 -0.00076 -0.00483 -0.01072
F7 0.00999 -0.01007 -0.02014
F8 -0.00025 0.00836 0.00114
F9 -0.00065 0.00481 0.00102
F10 -0.00101 0.00014 -0.00335
F11 -0.00211 0.00231 -0.00320
F12 0.02382 -0.01737 -0.03368
F13 0.00002 -0.00433 -0.00826
F14 -0.00122 0.00065 0.00147
F15 -0.00019 -0.00280 -0.01537
F16 0.00125 0.00642 -0.00412
F17 -0.00016 -0.00126 0.00268
F18 -0.00070 -0.00139 0.00095
F19 -0.03679 -0.01393 -0.03318
F20 -0.00002 0.00492 0.01141
F21 -0.00822 0.00502 0.01878
F22 0.00089 -0.00263 0.00050
F23 -0.00124 -0.00038 -0.01305
F24 0.00179 -0.00462 0.00543
F25 0.00065 -0.00200 -0.00126
F26 -0.00082 -0.00327 0.00303
F27 -0.00393 0.00112 0.00620
F28 -0.01746 -0.01051 -0.03149
Mg1 0.00010 -0.00614 0.00042
Mg2 -0.00148 -0.00900 0.00903
Mg3 0.00064 0.00338 0.00320
Mg4 0.00154 0.00006 0.01206
Mg5 0.02130 0.06374 0.18406
Zn1 0.00133 -0.01292 -0.03308
Zn2 0.00103 0.00211 0.00597
Zn3 -0.00118 -0.00604 -0.00236
Zn4 0.00049 0.00082 0.00641
Zn5 0.00102 -0.00662 -0.01582
Zn6 0.00115 0.00801 0.00324
Zn7 0.00070 -0.00009 -0.00625
Zn8 0.00303 0.00218 -0.00358
Sn1 0.00878 -0.00959 -0.03876
Sn2 0.00054 -0.01056 0.00521
Sn3 -0.00082 0.00652 -0.00441
Sn4 0.00061 0.01458 -0.00421
Sn5 0.00180 0.00193 -0.00190

Zn1 moved by 0.01500 -0.00001 -0.00001
O1 -0.00017 -0.00085 0.00077
O2 0.00030 -0.00003 -0.00034
O3 -0.00041 -0.00279 0.00112
O4 -0.00072 0.00041 -0.00209
F1 0.00036 -0.00033 0.00012
F2 0.00095 -0.00079 -0.00021
F3 0.00117 0.00261 -0.00048
F4 -0.00058 -0.00001 0.00028
F5 -0.01395 -0.00093 0.00135
F6 -0.00396 -0.00068 -0.00041
F7 0.01896 0.00156 0.00983
F8 0.00508 0.00640 -0.00357
F9 -0.00108 -0.00104 0.00128
F10 0.00013 -0.00009 -0.00055
F11 -0.00167 0.00197 -0.00111
F12 0.00252 0.00008 0.00176
F13 -0.00285 -0.00089 -0.00094
F14 -0.00402 0.00048 -0.00100
F15 0.00203 -0.00010 -0.00065
F16 0.00022 0.00213 -0.00152
F17 -0.00146 -0.00124 0.00045
F18 -0.00090 -0.00111 -0.00090
F19 -0.00084 -0.00106 -0.00113
F20 0.01670 -0.00333 -0.00729
F21 -0.01179 0.00438 0.01420
F22 -0.00038 0.00011 -0.00033
F23 0.00136 -0.00053 -0.00283
F24 0.00769 0.00699 -0.00358
F25 0.00091 -0.00053 -0.00446
F26 -0.00969 -0.00135 -0.00180
F27 0.01606 0.00398 0.01926
F28 0.01505 -0.00119 -0.00546
Mg1 0.00477 -0.00145 -0.00093
Mg2 -0.00418 -0.00139 0.00047
Mg3 0.03127 0.00183 -0.00099
Mg4 0.00181 0.00121 0.00537
Mg5 -0.01638 0.00338 0.00107
Zn1 -0.09510 -0.01149 -0.00888
Zn2 0.00228 0.00027 0.00213
Zn3 0.00062 -0.00164 -0.00159
Zn4 -0.00080 0.00039 0.00170
Zn5 0.03971 -0.00465 -0.00492
Zn6 -0.00011 0.00263 0.00485
Zn7 -0.00262 0.00266 -0.00188
Zn8 0.00343 0.00133 0.00012
Sn1 0.00223 -0.00275 -0.01384
Sn2 -0.00040 -0.00187 0.00120
Sn3 0.00003 0.00399 0.00082
Sn4 -0.00350 -0.00510 0.00389
Sn5 0.00184 0.00044 0.00160

Zn1 moved by -0.01500 0.00001 0.00001
O1 -0.00366 0.00044 0.00073
O2 0.00135 -0.00024 0.00036
O3 0.00078 -0.00182 0.00155
O4 -0.00107 -0.00059 -0.00138
F1 -0.00032 0.00095 -0.00064
F2 0.00039 -0.00071 -0.00018
F3 0.00114 -0.00142 0.00027
F4 0.00056 0.00157 -0.00138
F5 0.01319 0.00089 -0.00016
F6 0.00246 -0.00048 -0.00125
F7 -0.01960 -0.00381 -0.01271
F8 -0.00613 -0.00623 0.00227
F9 -0.00169 0.00100 -0.00102
F10 0.00076 -0.00035 -0.00062
F11 0.00019 -0.00146 0.00113
F12 0.00104 -0.00071 -0.00251
F13 0.00346 -0.00038 -0.00075
F14 0.00092 0.00000 -0.00084
F15 -0.00275 -0.00070 -0.00079
F16 0.00086 0.00260 -0.00175
F17 -0.00084 -0.00001 0.00082
F18 -0.00124 -0.00075 -0.00113
F19 0.00001 0.00018 0.00164
F20 -0.02127 0.00423 0.01000
F21 -0.00875 0.00229 0.01073
F22 0.00023 0.00011 0.00048
F23 -0.00303 0.00211 -0.00303
F24 -0.00615 -0.00403 0.00451
F25 0.00064 -0.00057 -0.00346
F26 0.00785 0.00000 -0.00290
F27 -0.02210 -0.00622 -0.01868
F28 -0.01262 -0.00016 0.00139
Mg1 -0.00491 -0.00187 0.00000
Mg2 0.00327 0.00006 0.00280
Mg3 -0.03069 0.00102 -0.00093
Mg4 -0.00201 0.00097 0.00572
Mg5 0.01484 0.00058 0.00278
Zn1 0.09743 0.01054 0.00608
Zn2 -0.00032 0.00062 0.00084
Zn3 -0.00053 -0.00325 -0.00088
Zn4 -0.00131 -0.00211 0.00173
Zn5 -0.03515 -0.00390 -0.00754
Zn6 0.00057 0.00324 0.00443
Zn7 0.00331 0.00034 -0.00357
Zn8 0.00123 -0.00272 0.00146
Sn1 0.02328 0.00471 0.00535
Sn2 -0.00114 -0.00271 0.00143
Sn3 -0.00150 0.00319 -0.00020
Sn4 0.00741 0.00309 -0.00023
Sn5 0.00151 0.00248 -0.00002

Zn1 moved by 0.00137 0.01494 -0.00002
O1 -0.00652 -0.01065 -0.00037
O2 0.00330 -0.00259 0.00294
O3 -0.00021 -0.00665 0.00475
O4 -0.00088 -0.00415 -0.00211
F1 0.00101 -0.00876 0.00221
F2 0.00069 -0.00198 0.00206
F3 0.00609 -0.00514 -0.00196
F4 -0.00298 -0.00253 0.00425
F5 -0.00312 0.00584 0.00269
F6 -0.00057 0.00203 -0.00314
F7 0.00626 0.01070 0.00727
F8 0.00897 0.07643 -0.03350
F9 -0.00111 0.00327 -0.00050
F10 0.00119 -0.00381 -0.00045
F11 0.00284 0.00089 0.00500
F12 0.00156 -0.00044 -0.00337
F13 0.00058 -0.00179 -0.00306
F14 -0.00197 0.00316 -0.00093
F15 -0.00029 0.00302 0.00061
F16 0.00032 0.00190 -0.00247
F17 -0.00444 -0.00999 -0.00011
F18 -0.00090 -0.00252 0.00191
F19 0.00038 -0.00060 -0.00457
F20 -0.00403 0.00688 0.00241
F21 -0.00954 0.00323 0.01023
F22 -0.00003 -0.00083 -0.00044
F23 -0.00217 -0.00199 -0.00554
F24 0.01663 0.05979 -0.03072
F25 0.00007 -0.00339 -0.00638
F26 -0.00349 0.00214 0.00053
F27 0.00175 0.00797 0.00759
F28 -0.00176 0.01077 0.00336
Mg1 -0.00016 0.00384 -0.00425
Mg2 -0.00185 0.00518 -0.01956
Mg3 0.00199 -0.00755 0.00016
Mg4 -0.00043 0.00084 0.00962
Mg5 -0.00098 -0.00030 0.01583
Zn1 -0.01902 -0.21193 0.02477
Zn2 0.00064 -0.00050 -0.00113
Zn3 -0.00025 -0.00291 -0.00278
Zn4 -0.00025 0.00624 0.00430
Zn5 0.00572 -0.01572 -0.00667
Zn6 0.00009 0.00543 0.00423
Zn7 -0.00013 0.02972 0.00302
Zn8 0.00751 0.00548 -0.00336
Sn1 0.01036 -0.00103 0.00806
Sn2 -0.00096 0.00196 0.00009
Sn3 -0.00024 0.01038 0.00324
Sn4 -0.00811 0.03540 0.01063
Sn5 -0.00163 0.00532 -0.00439

Zn1 moved by -0.00137 -0.01494 0.00002
O1 0.00273 0.01026 0.00187
O2 -0.00168 0.00233 -0.00292
O3 0.00057 0.00204 -0.00212
O4 -0.00091 0.00399 -0.00137
F1 -0.00096 0.00933 -0.00268
F2 0.00066 0.00049 -0.00244
F3 -0.00365 0.00634 0.00173
F4 0.00291 0.00410 -0.00532
F5 0.00236 -0.00566 -0.00157
F6 -0.00093 -0.00316 0.00141
F7 -0.00629 -0.01237 -0.00906
F8 -0.00912 -0.06851 0.02811
F9 -0.00165 -0.00334 0.00078
F10 -0.00030 0.00338 -0.00069
F11 -0.00425 -0.00034 -0.00497
F12 0.00200 -0.00022 0.00262
F13 0.00004 0.00043 0.00137
F14 -0.00114 -0.00277 -0.00082
F15 -0.00043 -0.00375 -0.00205
F16 0.00075 0.00281 -0.00078
F17 0.00205 0.00876 0.00134
F18 -0.00124 0.00066 -0.00396
F19 -0.00122 -0.00030 0.00510
F20 0.00092 -0.00675 -0.00147
F21 -0.01099 0.00347 0.01476
F22 -0.00012 0.00107 0.00057
F23 0.00052 0.00353 -0.00026
F24 -0.01606 -0.06443 0.03509
F25 0.00147 0.00229 -0.00161
F26 0.00169 -0.00375 -0.00517
F27 -0.00891 -0.01094 -0.00890
F28 0.00388 -0.01166 -0.00689
Mg1 0.00003 -0.00737 0.00335
Mg2 0.00092 -0.00647 0.02253
Mg3 -0.00141 0.01063 -0.00177
Mg4 0.00024 0.00138 0.00147
Mg5 -0.00056 0.00435 -0.01195
Zn1 0.02062 0.21143 -0.02437
Zn2 0.00132 0.00133 0.00412
Zn3 0.00033 -0.00192 0.00027
Zn4 -0.00191 -0.00790 -0.00092
Zn5 -0.00119 0.00723 -0.00617
Zn6 0.00037 0.00041 0.00508
Zn7 0.00078 -0.02641 -0.00838
Zn8 -0.00297 -0.00677 0.00495
Sn1 0.01509 0.00291 -0.01673
Sn2 -0.00056 -0.00652 0.00249
Sn3 -0.00120 -0.00324 -0.00255
Sn4 0.01230 -0.03798 -0.00714
Sn5 0.00503 -0.00238 0.00600

Zn1 moved by 0.00006 0.00492 0.01417
O1 -0.00410 -0.00189 0.00346
O2 0.00081 0.00034 -0.00337
O3 0.00065 -0.00492 0.00499
O4 -0.00051 0.00060 -0.00577
F1 0.00021 0.00051 -0.00020
F2 0.00057 0.00102 -0.00246
F3 0.00060 -0.00108 0.00295
F4 0.00048 0.00303 -0.00136
F5 -0.00079 0.00283 0.01438
F6 -0.00066 0.00113 -0.00792
F7 0.01242 0.00710 0.02684
F8 -0.00118 -0.00226 0.01183
F9 -0.00093 0.00343 -0.00353
F10 -0.00066 -0.00039 -0.00129
F11 -0.00255 0.00361 -0.00124
F12 0.00121 -0.00246 -0.00753
F13 0.00072 -0.00658 -0.00294
F14 -0.00117 0.00722 -0.00413
F15 -0.00002 0.00331 -0.01009
F16 0.00098 0.00165 -0.00462
F17 -0.00006 -0.00218 0.00294
F18 -0.00088 0.00011 -0.00058
F19 0.00147 -0.00316 -0.01219
F20 -0.02086 0.00822 0.02058
F21 -0.00857 0.00101 0.00542
F22 -0.00001 -0.00143 -0.00295
F23 -0.00025 -0.00676 -0.00272
F24 -0.00058 0.00155 0.00798
F25 0.00063 -0.00279 -0.00298
F26 -0.00161 0.00194 0.00744
F27 0.01858 0.01000 0.03833
F28 -0.00448 0.00426 0.01627
Mg1 0.00017 -0.00344 -0.00523
Mg2 -0.00146 -0.01145 0.00616
Mg3 0.00265 0.00071 -0.00613
Mg4 -0.00128 0.00443 0.01550
Mg5 -0.00112 0.01528 0.03407
Zn1 -0.01027 -0.04589 -0.15776
Zn2 0.00150 -0.00294 0.00779
Zn3 -0.00065 -0.00603 0.00326
Zn4 0.00003 0.00432 0.00168
Zn5 0.00653 -0.01453 -0.01276
Zn6 0.00026 0.00319 0.01037
Zn7 0.00130 0.00479 -0.00864
Zn8 0.00319 -0.00154 -0.00349
Sn1 0.00876 0.01035 0.02987
Sn2 -0.00099 -0.00244 0.00532
Sn3 -0.00076 0.00928 0.00050
Sn4 0.00074 0.01254 -0.00855
Sn5 0.00192 -0.00354 0.00246

Zn1 moved by -0.00006 -0.00492 -0.01417
O1 0.00028 0.00147 -0.00198
O2 0.00083 -0.00061 0.00339
O3 -0.00031 0.00030 -0.00230
O4 -0.00130 -0.00078 0.00233
F1 -0.00017 0.00013 -0.00033
F2 0.00077 -0.00253 0.00207
F3 0.00174 0.00232 -0.00313
F4 -0.00052 -0.00146 0.00022
F5 0.00008 -0.00278 -0.01323
F6 -0.00084 -0.00231 0.00624
F7 -0.01454 -0.00974 -0.03092
F8 0.00027 0.00251 -0.01301
F9 -0.00182 -0.00343 0.00378
F10 0.00155 -0.00003 0.00010
F11 0.00111 -0.00312 0.00121
F12 0.00233 0.00183 0.00678
F13 -0.00011 0.00531 0.00122
F14 -0.00193 -0.00675 0.00234
F15 -0.00071 -0.00415 0.00873
F16 0.00011 0.00310 0.00135
F17 -0.00225 0.00096 -0.00165
F18 -0.00126 -0.00198 -0.00143
F19 -0.00227 0.00229 0.01268
F20 0.01547 -0.00733 -0.01791
F21 -0.01193 0.00567 0.01954
F22 -0.00011 0.00164 0.00310
F23 -0.00141 0.00842 -0.00316
F24 0.00201 0.00146 -0.00709
F25 0.00092 0.00168 -0.00493
F26 -0.00024 -0.00344 -0.01211
F27 -0.02285 -0.01208 -0.03684
F28 0.00787 -0.00613 -0.02113
Mg1 -0.00032 -0.00005 0.00439
Mg2 0.00055 0.01025 -0.00289
Mg3 -0.00208 0.00232 0.00457
Mg4 0.00107 -0.00225 -0.00440
Mg5 -0.00040 -0.01154 -0.03067
Zn1 0.01219 0.04557 0.15616
Zn2 0.00045 0.00385 -0.00480
Zn3 0.00072 0.00113 -0.00575
Zn4 -0.00216 -0.00607 0.00178
Zn5 -0.00196 0.00594 -0.00010
Zn6 0.00020 0.00270 -0.00112
Zn7 -0.00063 -0.00179 0.00316
Zn8 0.00145 0.00026 0.00501
Sn1 0.01659 -0.00831 -0.03812
Sn2 -0.00054 -0.00217 -0.00268
Sn3 -0.00069 -0.00210 0.00008
Sn4 0.00324 -0.01463 0.01231
Sn5 0.00145 0.00648 -0.00090

Zn2 moved by 0.01500 -0.00001 -0.00001
O1 -0.00194 -0.00019 0.00069
O2 0.01519 0.00183 -0.00142
O3 0.00360 -0.00054 -0.00125
O4 0.02645 0.00317 0.00897
F1 -0.00256 -0.00033 -0.00077
F2 -0.00697 -0.00185 0.00049
F3 0.00191 -0.00020 -0.00267
F4 0.00544 0.00725 0.00186
F5 0.00140 0.00036 -0.00010
F6 0.00598 0.00430 -0.00412
F7 -0.00058 0.00064 -0.00182
F8 -0.00305 -0.00002 -0.00116
F9 -0.00173 0.00107 -0.00010
F10 0.00244 -0.00123 -0.00044
F11 0.01265 -0.00068 0.00384
F12 0.00098 -0.00100 -0.00043
F13 0.00070 -0.00136 -0.00050
F14 0.00028 0.00073 -0.00097
F15 -0.01206 -0.00071 -0.00076
F16 0.00170 0.00231 -0.00167
F17 -0.00148 -0.00005 0.00176
F18 -0.00245 -0.00245 0.00060
F19 -0.00064 0.00143 0.00014
F20 -0.00109 0.00029 0.00063
F21 -0.00976 0.00339 0.01309
F22 0.01453 -0.00811 -0.00780
F23 -0.00123 0.00100 -0.00329
F24 0.00033 0.00156 0.00045
F25 -0.00174 -0.00239 -0.00567
F26 -0.00069 -0.00039 -0.00253
F27 -0.00406 -0.00099 -0.00061
F28 0.00020 -0.00072 -0.00097
Mg1 -0.01248 0.00110 0.00125
Mg2 0.02542 0.00094 0.00262
Mg3 -0.00290 0.00042 -0.00195
Mg4 -0.00314 0.00184 0.00657
Mg5 0.00338 0.00145 0.00201
Zn1 0.00224 -0.00096 0.00014
Zn2 -0.08443 0.00305 -0.01322
Zn3 0.00095 0.00314 -0.00338
Zn4 -0.00118 -0.00001 0.00208
Zn5 0.00195 -0.00451 -0.00599
Zn6 0.03222 0.00563 0.00273
Zn7 0.00169 0.00200 -0.00206
Zn8 0.00093 -0.00060 -0.00036
Sn1 0.01375 -0.00229 -0.00590
Sn2 -0.00647 -0.01182 0.00390
Sn3 -0.01359 0.00950 0.00707
Sn4 0.00282 -0.00150 0.00224
Sn5 -0.00296 -0.01342 0.00874

Zn2 moved by -0.01500 0.00001 0.00001
O1 -0.00187 -0.00021 0.00082
O2 -0.01373 -0.00233 0.00152
O3 -0.00323 -0.00408 0.00392
O4 -0.02994 -0.00346 -0.01469
F1 0.00261 0.00088 0.00027
F2 0.00832 0.00022 -0.00080
F3 0.00047 0.00142 0.00244
F4 -0.00575 -0.00557 -0.00268
F5 -0.00213 -0.00026 0.00126
F6 -0.00731 -0.00514 0.00232
F7 0.00080 -0.00241 0.00033
F8 0.00221 0.00065 -0.00036
F9 -0.00103 -0.00112 0.00036
F10 -0.00155 0.00079 -0.00072
F11 -0.01355 0.00143 -0.00294
F12 0.00253 0.00036 -0.00032
F13 -0.00008 0.00001 -0.00117
F14 -0.00339 -0.00026 -0.00085
F15 0.01134 0.00004 -0.00070
F16 -0.00061 0.00244 -0.00158
F17 -0.00087 -0.00120 -0.00051
F18 0.00030 0.00057 -0.00261
F19 -0.00015 -0.00228 0.00038
F20 -0.00209 0.00001 0.00033
F21 -0.01076 0.00328 0.01184
F22 -0.01356 0.00751 0.00657
F23 -0.00043 0.00058 -0.00255
F24 0.00099 0.00112 0.00068
F25 0.00327 0.00128 -0.00229
F26 -0.00114 -0.00113 -0.00211
F27 -0.00317 -0.00173 -0.00080
F28 0.00157 -0.00012 -0.00221
Mg1 0.01235 -0.00459 -0.00215
Mg2 -0.02635 -0.00210 0.00076
Mg3 0.00345 0.00263 0.00019
Mg4 0.00293 0.00047 0.00458
Mg5 -0.00490 0.00235 0.00185
Zn1 -0.00035 -0.00004 -0.00127
Zn2 0.08646 -0.00181 0.01888
Zn3 -0.00100 -0.00792 0.00086
Zn4 -0.00098 -0.00166 0.00134
Zn5 0.00261 -0.00407 -0.00681
Zn6 -0.03169 0.00021 0.00619
Zn7 -0.00103 0.00114 -0.00331
Zn8 0.00365 -0.00069 0.00191
Sn1 0.01171 0.00424 -0.00263
Sn2 0.00510 0.00720 -0.00138
Sn3 0.01215 -0.00230 -0.00640
Sn4 0.00122 -0.00068 0.00132
Sn5 0.00650 0.01635 -0.00708

Zn2 moved by 0.00137 0.01494 -0.00002
O1 -0.00229 -0.00066 0.00063
O2 0.02162 0.06593 -0.01376
O3 -0.00119 0.00546 0.00287
O4 0.00026 0.01552 -0.00381
F1 0.00073 -0.00050 -0.00272
F2 -0.00238 0.00335 0.00150
F3 0.00144 0.00104 -0.00240
F4 0.00107 0.00747 -0.00054
F5 -0.00017 0.00281 0.00212
F6 0.00595 0.05238 -0.02262
F7 0.00320 -0.00054 0.00368
F8 -0.00044 0.00308 -0.00242
F9 -0.00278 -0.00530 0.00184
F10 -0.00145 -0.00276 -0.00392
F11 0.00236 0.01013 0.00421
F12 -0.00147 -0.00800 -0.00136
F13 0.00164 -0.01030 0.00230
F14 -0.00129 -0.00394 0.00491
F15 -0.00236 0.00490 0.00064
F16 -0.00223 -0.00608 -0.00382
F17 -0.00121 -0.00059 -0.00289
F18 -0.00121 0.00339 0.00031
F19 0.00410 -0.00579 -0.00306
F20 -0.00227 -0.00097 -0.00049
F21 -0.01006 0.00068 0.00977
F22 -0.00447 0.01185 0.00461
F23 0.00028 -0.00298 -0.00222
F24 0.00162 -0.00163 0.00268
F25 0.00030 -0.00018 -0.00602
F26 -0.00088 -0.00220 0.00025
F27 -0.00304 -0.00247 -0.00087
F28 -0.00233 -0.00236 0.00352
Mg1 0.00000 -0.00521 0.01010
Mg2 0.00059 -0.01002 0.00269
Mg3 -0.00128 0.00710 -0.02128
Mg4 -0.00067 0.02787 0.01003
Mg5 0.00041 0.00758 -0.00182
Zn1 0.00088 -0.00142 -0.00378
Zn2 -0.00469 -0.19580 0.03463
Zn3 0.01165 0.00638 -0.00804
Zn4 -0.00074 0.00606 0.00321
Zn5 0.00252 -0.00082 -0.00809
Zn6 -0.00226 -0.00811 0.00679
Zn7 0.00061 0.00071 0.00079
Zn8 0.00211 -0.00014 -0.00162
Sn1 0.01164 0.00824 0.00069
Sn2 -0.01261 0.02678 0.01083
Sn3 0.00206 -0.00072 0.01324
Sn4 0.00136 0.00174 0.00018
Sn5 -0.01273 -0.00091 -0.02149

Zn2 moved by -0.00137 -0.01494 0.00002
O1 -0.00151 0.00028 0.00087
O2 -0.01899 -0.05891 0.01125
O3 0.00155 -0.01003 -0.00024
O4 -0.00180 -0.01559 0.00055
F1 -0.00069 0.00112 0.00223
F2 0.00367 -0.00477 -0.00189
F3 0.00094 0.00019 0.00219
F4 -0.00131 -0.00579 -0.00033
F5 -0.00057 -0.00276 -0.00096
F6 -0.00811 -0.05921 0.02422
F7 -0.00304 -0.00127 -0.00519
F8 -0.00040 -0.00247 0.00096
F9 0.00001 0.00525 -0.00157
F10 0.00234 0.00235 0.00272
F11 -0.00370 -0.00969 -0.00401
F12 0.00508 0.00739 0.00062
F13 -0.00104 0.00902 -0.00403
F14 -0.00181 0.00440 -0.00670
F15 0.00167 -0.00577 -0.00203
F16 0.00332 0.01083 0.00057
F17 -0.00114 -0.00063 0.00414
F18 -0.00094 -0.00520 -0.00235
F19 -0.00501 0.00495 0.00362
F20 -0.00091 0.00127 0.00146
F21 -0.01049 0.00601 0.01521
F22 0.00461 -0.01155 -0.00473
F23 -0.00194 0.00455 -0.00365
F24 -0.00030 0.00430 -0.00154
F25 0.00124 -0.00094 -0.00198
F26 -0.00096 0.00069 -0.00490
F27 -0.00418 -0.00025 -0.00053
F28 0.00417 0.00151 -0.00673
Mg1 -0.00013 0.00166 -0.01104
Mg2 -0.00155 0.00869 0.00041
Mg3 0.00186 -0.00409 0.01981
Mg4 0.00048 -0.02595 0.00106
Mg5 -0.00196 -0.00361 0.00566
Zn1 0.00101 0.00047 0.00264
Zn2 0.00617 0.19458 -0.03277
Zn3 -0.01149 -0.01117 0.00548
Zn4 -0.00138 -0.00779 0.00024
Zn5 0.00204 -0.00773 -0.00474
Zn6 0.00269 0.01395 0.00252
Zn7 0.00004 0.00239 -0.00615
Zn8 0.00248 -0.00118 0.00319
Sn1 0.01385 -0.00625 -0.00928
Sn2 0.01089 -0.03098 -0.00813
Sn3 -0.00353 0.00799 -0.01250
Sn4 0.00268 -0.00395 0.00341
Sn5 0.01597 0.00376 0.02292

Zn2 moved by 0.00006 0.00492 0.01417
O1 -0.00167 -0.00073 -0.00273
O2 0.00100 0.00355 0.01631
O3 -0.00033 0.00398 -0.00521
O4 0.02048 0.00972 0.02770
F1 -0.00008 -0.00574 -0.00239
F2 0.00012 0.00146 0.00912
F3 0.00180 -0.00160 -0.00718
F4 0.00277 -0.00665 0.00736
F5 0.00045 0.00330 -0.00777
F6 -0.00214 -0.00162 0.01275
F7 -0.00166 0.00221 -0.00202
F8 -0.00106 0.00102 -0.00712
F9 -0.00239 -0.00243 0.00213
F10 0.00141 -0.00730 -0.00039
F11 0.00465 0.00315 0.01940
F12 0.00264 -0.00123 0.00215
F13 0.00023 0.00023 -0.00101
F14 0.00016 0.00103 -0.00033
F15 -0.00011 0.00255 0.01111
F16 -0.00122 0.00192 0.00037
F17 -0.00129 -0.00257 -0.00768
F18 -0.00152 0.00489 -0.00314
F19 -0.00059 -0.00121 0.00337
F20 -0.00203 -0.00063 -0.00306
F21 -0.01034 0.00162 0.01282
F22 -0.01282 0.01333 0.01914
F23 -0.00205 0.00115 -0.00389
F24 0.00083 0.00173 -0.00079
F25 -0.00175 -0.00317 -0.01247
F26 -0.00101 0.00137 -0.00454
F27 -0.00339 -0.00187 -0.00383
F28 0.00150 0.00163 -0.00227
Mg1 -0.00209 0.00957 0.02798
Mg2 0.00416 -0.00067 -0.00255
Mg3 -0.00082 -0.00841 0.00452
Mg4 0.00120 0.00350 -0.00105
Mg5 -0.00095 -0.00052 -0.00230
Zn1 0.00150 -0.00336 0.00553
Zn2 -0.01394 -0.03077 -0.13388
Zn3 0.00163 -0.00372 -0.00705
Zn4 0.00047 0.00330 0.00338
Zn5 0.00212 -0.00456 -0.00078
Zn6 -0.00430 -0.00390 -0.00170
Zn7 0.00135 0.00489 0.00685
Zn8 0.00091 -0.00309 0.00595
Sn1 0.01241 0.00711 -0.00366
Sn2 -0.00249 0.01918 -0.01108
Sn3 0.00312 0.01187 0.03116
Sn4 0.00362 -0.00224 0.00598
Sn5 0.00146 -0.02119 0.00676

Zn2 moved by -0.00006 -0.00492 -0.01417
O1 -0.00214 0.00031 0.00423
O2 0.00051 -0.00411 -0.01617
O3 0.00074 -0.00867 0.00789
O4 -0.02498 -0.00984 -0.03367
F1 0.00013 0.00627 0.00190
F2 0.00125 -0.00298 -0.00946
F3 0.00055 0.00281 0.00695
F4 -0.00342 0.00865 -0.00759
F5 -0.00117 -0.00314 0.00885
F6 0.00069 0.00062 -0.01461
F7 0.00185 -0.00397 0.00057
F8 0.00022 -0.00036 0.00560
F9 -0.00036 0.00239 -0.00187
F10 -0.00051 0.00678 -0.00074
F11 -0.00449 -0.00209 -0.01722
F12 0.00089 0.00056 -0.00292
F13 0.00039 -0.00159 -0.00066
F14 -0.00327 -0.00056 -0.00151
F15 -0.00064 -0.00329 -0.01252
F16 0.00229 0.00283 -0.00361
F17 -0.00103 0.00130 0.00894
F18 -0.00064 -0.00677 0.00108
F19 -0.00021 0.00031 -0.00288
F20 -0.00117 0.00093 0.00400
F21 -0.01019 0.00506 0.01210
F22 0.01472 -0.01413 -0.02049
F23 0.00040 0.00041 -0.00193
F24 0.00048 0.00094 0.00191
F25 0.00331 0.00205 0.00448
F26 -0.00083 -0.00288 -0.00010
F27 -0.00382 -0.00083 0.00241
F28 0.00029 -0.00247 -0.00086
Mg1 0.00197 -0.01289 -0.02847
Mg2 -0.00507 -0.00065 0.00559
Mg3 0.00137 0.01134 -0.00630
Mg4 -0.00141 -0.00118 0.01223
Mg5 -0.00056 0.00447 0.00608
Zn1 0.00039 0.00232 -0.00667
Zn2 0.01575 0.03163 0.13808
Zn3 -0.00164 -0.00119 0.00460
Zn4 -0.00261 -0.00493 0.00002
Zn5 0.00244 -0.00404 -0.01198
Zn6 0.00484 0.00978 0.01101
Zn7 -0.00069 -0.00173 -0.01220
Zn8 0.00369 0.00181 -0.00438
Sn1 0.01306 -0.00515 -0.00481
Sn2 0.00101 -0.02363 0.01344
Sn3 -0.00475 -0.00476 -0.03088
Sn4 0.00041 0.00009 -0.00243
Sn5 0.00190 0.02422 -0.00504

Zn3 moved by 0.01500 -0.00001 -0.00001
O1 -0.00213 -0.00066 0.00206
O2 0.04594 0.02850 -0.02021
O3 -0.00068 -0.00280 0.00183
O4 -0.00758 -0.00410 -0.00340
F1 -0.00003 -0.00164 -0.00261
F2 0.02398 -0.02298 0.02042
F3 0.00169 0.00056 0.00043
F4 -0.00448 -0.00060 0.00156
F5 -0.00032 0.00034 0.00064
F6 -0.00069 -0.00079 -0.00115
F7 0.00061 -0.00068 -0.00100
F8 -0.00054 0.00056 -0.00093
F9 0.03200 0.02605 -0.00401
F10 -0.00055 -0.00011 0.00055
F11 0.00265 -0.00012 0.00162
F12 -0.00008 0.00062 -0.00117
F13 0.00015 0.00113 0.00050
F14 0.01210 -0.01090 0.02050
F15 -0.00091 0.00278 -0.00210
F16 0.00585 -0.00352 -0.00531
F17 -0.00174 -0.00076 0.00118
F18 0.00418 -0.00804 -0.00327
F19 0.00121 -0.00090 -0.00153
F20 0.00097 0.00112 0.00224
F21 -0.00593 0.00529 0.01229
F22 0.00425 -0.00109 -0.00143
F23 -0.00107 0.00151 -0.00293
F24 -0.00013 0.00197 0.00105
F25 -0.00074 -0.00124 -0.00302
F26 -0.00046 -0.00131 -0.00514
F27 -0.00639 -0.00023 -0.00067
F28 0.00040 -0.00014 -0.00182
Mg1 -0.00015 -0.00119 -0.00203
Mg2 -0.00042 -0.00436 0.01118
Mg3 0.00022 0.00065 -0.00034
Mg4 -0.00096 -0.00422 0.00636
Mg5 -0.00026 0.00099 0.00352
Zn1 0.00152 -0.00083 -0.00119
Zn2 0.00195 0.01194 -0.00076
Zn3 -0.18648 -0.01419 -0.00766
Zn4 -0.00472 0.00021 -0.00115
Zn5 0.00135 -0.01253 -0.00088
Zn6 0.00259 -0.00939 0.00020
Zn7 0.00037 0.00172 -0.00341
Zn8 -0.00335 0.00370 -0.00044
Sn1 0.01084 0.01821 -0.01037
Sn2 0.03139 -0.00987 -0.01264
Sn3 -0.00036 0.00547 0.00047
Sn4 0.00365 -0.00127 0.00132
Sn5 0.04119 0.00717 0.01259

Zn3 moved by -0.01500 0.00001 0.00001
O1 -0.00167 0.00027 -0.00058
O2 -0.04955 -0.03202 0.02246
O3 0.00094 -0.00172 0.00090
O4 0.00581 0.00399 -0.00011
F1 0.00010 0.00222 0.00212
F2 -0.02167 0.01961 -0.01936
F3 0.00069 0.00067 -0.00065
F4 0.00444 0.00218 -0.00264
F5 -0.00041 -0.00025 0.00051
F6 -0.00080 -0.00036 -0.00054
F7 -0.00043 -0.00112 -0.00048
F8 -0.00031 0.00007 -0.00055
F9 -0.03302 -0.02317 0.00358
F10 0.00138 -0.00031 -0.00175
F11 -0.00410 0.00065 -0.00162
F12 0.00363 -0.00127 0.00043
F13 0.00045 -0.00241 -0.00218
F14 -0.01573 0.01203 -0.02385
F15 0.00019 -0.00357 0.00068
F16 -0.00480 0.00855 0.00233
F17 -0.00061 -0.00047 0.00007
F18 -0.00642 0.00603 0.00108
F19 -0.00204 0.00002 0.00205
F20 -0.00415 -0.00083 -0.00129
F21 -0.01461 0.00139 0.01264
F22 -0.00443 0.00130 0.00159
F23 -0.00056 0.00005 -0.00291
F24 0.00147 0.00069 0.00011
F25 0.00230 0.00014 -0.00493
F26 -0.00139 -0.00021 0.00049
F27 -0.00084 -0.00250 -0.00073
F28 0.00141 -0.00072 -0.00136
Mg1 0.00000 -0.00230 0.00116
Mg2 -0.00051 0.00308 -0.00809
Mg3 0.00035 0.00236 -0.00130
Mg4 0.00080 0.00637 0.00474
Mg5 -0.00128 0.00295 0.00028
Zn1 0.00037 -0.00014 0.00004
Zn2 0.00000 -0.01111 0.00377
Zn3 0.19033 0.01086 0.00349
Zn4 0.00258 -0.00191 0.00451
Zn5 0.00323 0.00395 -0.01192
Zn6 -0.00222 0.01529 0.00905
Zn7 0.00029 0.00141 -0.00197
Zn8 0.00803 -0.00497 0.00210
Sn1 0.01461 -0.01621 0.00185
Sn2 -0.03310 0.00531 0.01551
Sn3 -0.00111 0.00166 0.00017
Sn4 0.00036 -0.00092 0.00222
Sn5 -0.03809 -0.00453 -0.01115

Zn3 moved by 0.00137 0.01494 -0.00002
O1 -0.00105 -0.00017 -0.00312
O2 0.02507 0.03295 -0.00915
O3 -0.00363 -0.00465 -0.00143
O4 0.00150 -0.00177 -0.00624
F1 -0.00047 0.00398 0.00126
F2 -0.02019 0.02561 -0.01825
F3 0.00118 0.00005 0.00020
F4 0.00073 0.00301 0.00221
F5 -0.00035 -0.00120 0.00257
F6 -0.00070 -0.00457 -0.00031
F7 -0.00022 -0.00178 -0.00045
F8 -0.00041 -0.00108 0.00122
F9 0.03223 0.03132 -0.00421
F10 0.00174 0.00266 -0.00218
F11 -0.00213 -0.00101 0.00389
F12 0.00253 -0.00158 -0.00254
F13 0.00105 -0.00343 -0.00479
F14 -0.00402 0.01345 -0.01070
F15 0.00013 -0.00578 0.00126
F16 0.00569 0.02060 0.00249
F17 -0.00095 -0.00054 0.00060
F18 -0.00687 0.01594 0.00680
F19 -0.00162 -0.00491 -0.00227
F20 -0.00195 -0.00023 0.00450
F21 -0.00847 -0.00337 0.01589
F22 -0.00219 -0.00720 -0.00107
F23 -0.00325 0.00168 -0.00580
F24 0.00030 0.00392 -0.00015
F25 0.00088 -0.00498 -0.00531
F26 -0.00129 0.00151 -0.00120
F27 -0.00353 -0.00111 0.00128
F28 0.00120 -0.00071 -0.00160
Mg1 0.00026 -0.00215 -0.00318
Mg2 -0.00268 0.00341 -0.01045
Mg3 0.00010 0.00370 -0.00119
Mg4 -0.00439 0.01449 0.01033
Mg5 0.00043 0.00648 0.00425
Zn1 0.00180 -0.00110 -0.00421
Zn2 0.00651 0.00976 -0.00290
Zn3 -0.03146 -0.15993 0.02239
Zn4 0.00214 -0.00406 0.01240
Zn5 -0.00100 -0.00219 -0.01490
Zn6 -0.00892 0.02671 0.00731
Zn7 0.00053 0.00297 -0.00257
Zn8 0.00863 -0.00604 0.01356
Sn1 0.01962 0.02901 -0.01412
Sn2 -0.00844 -0.02582 -0.00017
Sn3 -0.00056 0.01056 0.00334
Sn4 0.00253 -0.00336 0.00531
Sn5 0.00387 -0.00898 0.01139

Zn3 moved by -0.00137 -0.01494 0.00002
O1 -0.00276 -0.00023 0.00462
O2 -0.02534 -0.03352 0.00981
O3 0.00402 -0.00003 0.00411
O4 -0.00329 0.00153 0.00278
F1 0.00052 -0.00340 -0.00173
F2 0.02326 -0.02817 0.01920
F3 0.00119 0.00117 -0.00042
F4 -0.00077 -0.00147 -0.00328
F5 -0.00037 0.00129 -0.00142
F6 -0.00079 0.00341 -0.00139
F7 0.00041 -0.00001 -0.00104
F8 -0.00045 0.00170 -0.00271
F9 -0.03128 -0.02813 0.00353
F10 -0.00084 -0.00308 0.00103
F11 0.00071 0.00153 -0.00391
F12 0.00103 0.00095 0.00178
F13 -0.00044 0.00214 0.00308
F14 0.00078 -0.01318 0.00881
F15 -0.00087 0.00498 -0.00270
F16 -0.00520 -0.01496 -0.00476
F17 -0.00140 -0.00070 0.00067
F18 0.00534 -0.01873 -0.01018
F19 0.00076 0.00400 0.00278
F20 -0.00123 0.00054 -0.00351
F21 -0.01205 0.00996 0.00912
F22 0.00207 0.00749 0.00123
F23 0.00159 -0.00010 -0.00006
F24 0.00101 -0.00124 0.00127
F25 0.00067 0.00387 -0.00262
F26 -0.00055 -0.00302 -0.00348
F27 -0.00371 -0.00159 -0.00268
F28 0.00061 -0.00014 -0.00159
Mg1 -0.00042 -0.00131 0.00230
Mg2 0.00180 -0.00466 0.01357
Mg3 0.00047 -0.00069 -0.00041
Mg4 0.00413 -0.01221 0.00086
Mg5 -0.00194 -0.00254 -0.00041
Zn1 0.00010 0.00010 0.00307
Zn2 -0.00469 -0.00889 0.00596
Zn3 0.02783 0.15342 -0.02550
Zn4 -0.00428 0.00233 -0.00894
Zn5 0.00552 -0.00648 0.00208
Zn6 0.00958 -0.02104 0.00195
Zn7 0.00012 0.00016 -0.00283
Zn8 -0.00405 0.00481 -0.01199
Sn1 0.00604 -0.02687 0.00549
Sn2 0.00694 0.02114 0.00268
Sn3 -0.00092 -0.00336 -0.00274
Sn4 0.00151 0.00118 -0.00173
Sn5 -0.00045 0.01210 -0.00974

Zn3 moved by 0.00006 0.00492 0.01417
O1 -0.00064 -0.00291 -0.00685
O2 -0.00019 0.00268 0.02080
O3 -0.00821 -0.00603 -0.00092
O4 0.00155 -0.00086 0.00331
F1 -0.00156 0.00122 -0.00721
F2 0.00907 -0.00383 0.01605
F3 0.00114 0.00057 -0.00204
F4 -0.00099 0.00327 -0.00151
F5 -0.00032 0.00139 -0.00167
F6 -0.00069 -0.00177 -0.00033
F7 -0.00002 -0.00107 -0.00248
F8 -0.00054 0.00173 -0.00278
F9 0.00011 0.00077 0.00675
F10 0.00307 0.00108 -0.00477
F11 0.00042 0.00230 -0.00094
F12 0.00371 -0.00246 0.00050
F13 0.00114 -0.00544 -0.00634
F14 0.01122 -0.00795 0.02750
F15 -0.00049 0.00111 0.00028
F16 0.00367 0.01536 0.01127
F17 -0.00101 -0.00109 -0.00162
F18 -0.00529 0.01130 0.02131
F19 -0.00229 -0.00275 0.00251
F20 0.00084 0.00273 0.00074
F21 -0.00969 0.00362 0.01835
F22 -0.00204 -0.00209 0.00337
F23 -0.00390 -0.00006 -0.00703
F24 0.00335 0.00020 -0.00203
F25 0.00188 -0.00351 -0.00536
F26 -0.00155 -0.00014 -0.00825
F27 -0.00641 0.00046 -0.00164
F28 0.00096 -0.00061 -0.00342
Mg1 -0.00082 -0.00406 0.00410
Mg2 0.00141 -0.00753 0.00680
Mg3 0.00012 0.00228 0.00380
Mg4 -0.00211 0.01517 0.00266
Mg5 -0.00050 0.00367 0.00368
Zn1 0.00088 -0.00208 0.00325
Zn2 0.00079 -0.00298 -0.00358
Zn3 -0.00942 -0.03070 -0.11516
Zn4 0.00273 0.00370 0.01921
Zn5 0.00331 -0.01656 0.00128
Zn6 -0.00602 0.01288 -0.01054
Zn7 0.00053 0.00286 0.00290
Zn8 0.00895 0.00608 0.02534
Sn1 0.01331 0.00339 -0.01260
Sn2 -0.02029 -0.01098 0.00369
Sn3 -0.00034 0.00740 0.00025
Sn4 0.00236 0.00008 0.00928
Sn5 0.00870 0.01022 -0.00992

Zn3 moved by -0.00006 -0.00492 -0.01417
O1 -0.00319 0.00252 0.00836
O2 0.00195 -0.00277 -0.02091
O3 0.00869 0.00145 0.00356
O4 -0.00336 0.00065 -0.00683
F1 0.00157 -0.00058 0.00668
F2 -0.00772 0.00222 -0.01666
F3 0.00125 0.00066 0.00181
F4 0.00093 -0.00169 0.00046
F5 -0.00041 -0.00131 0.00281
F6 -0.00081 0.00059 -0.00134
F7 0.00020 -0.00073 0.00101
F8 -0.00031 -0.00109 0.00130
F9 -0.00311 -0.00094 -0.00648
F10 -0.00211 -0.00148 0.00361
F11 -0.00185 -0.00176 0.00098
F12 -0.00013 0.00180 -0.00123
F13 -0.00052 0.00410 0.00463
F14 -0.01582 0.00949 -0.03091
F15 -0.00024 -0.00193 -0.00168
F16 -0.00338 -0.00895 -0.01318
F17 -0.00135 -0.00013 0.00286
F18 0.00424 -0.01557 -0.02573
F19 0.00143 0.00186 -0.00195
F20 -0.00403 -0.00245 0.00019
F21 -0.01088 0.00307 0.00661
F22 0.00191 0.00233 -0.00325
F23 0.00221 0.00161 0.00119
F24 -0.00207 0.00246 0.00317
F25 -0.00033 0.00244 -0.00260
F26 -0.00027 -0.00141 0.00360
F27 -0.00082 -0.00318 0.00021
F28 0.00085 -0.00026 0.00025
Mg1 0.00067 0.00055 -0.00499
Mg2 -0.00231 0.00619 -0.00377
Mg3 0.00045 0.00077 -0.00544
Mg4 0.00190 -0.01285 0.00839
Mg5 -0.00103 0.00030 0.00010
Zn1 0.00102 0.00112 -0.00438
Zn2 0.00118 0.00395 0.00653
Zn3 0.01108 0.02580 0.11569
Zn4 -0.00485 -0.00533 -0.01563
Zn5 0.00123 0.00803 -0.01407
Zn6 0.00652 -0.00705 0.01999
Zn7 0.00014 0.00022 -0.00824
Zn8 -0.00447 -0.00748 -0.02410
Sn1 0.01216 -0.00163 0.00413
Sn2 0.01849 0.00622 -0.00121
Sn3 -0.00113 -0.00027 0.00043
Sn4 0.00170 -0.00226 -0.00571
Sn5 -0.00535 -0.00724 0.01174

Zn4 moved by 0.01500 -0.00001 -0.00001
O1 0.01714 -0.00217 0.02906
O2 -0.00152 -0.00091 -0.00239
O3 0.00036 -0.00215 -0.00177
O4 -0.00158 -0.00053 -0.00257
F1 0.02190 -0.02958 -0.00544
F2 0.00048 -0.00082 0.00179
F3 0.00538 0.00044 0.00203
F4 -0.00457 -0.00119 -0.00082
F5 -0.00054 -0.00012 0.00116
F6 -0.00096 0.00301 -0.00267
F7 0.00337 -0.00258 -0.00088
F8 -0.00066 0.00302 -0.00184
F9 -0.00055 0.00082 -0.00047
F10 0.02184 0.02095 -0.00794
F11 0.00227 -0.00118 -0.00032
F12 -0.00270 0.00008 0.00048
F13 0.02507 -0.02859 0.00582
F14 -0.00164 -0.00003 -0.00164
F15 -0.00060 -0.00068 -0.00029
F16 0.00233 -0.00043 -0.00670
F17 -0.00616 0.00008 0.00200
F18 -0.00131 -0.00156 -0.00309
F19 0.00307 -0.00103 0.00209
F20 -0.00093 0.00004 0.00001
F21 -0.00962 0.00411 0.01120
F22 0.00047 0.00006 -0.00051
F23 0.02771 0.02504 -0.02128
F24 -0.00075 0.00036 0.00000
F25 -0.00018 0.00009 -0.00568
F26 -0.00033 -0.00140 0.00044
F27 -0.00429 -0.00136 -0.00117
F28 -0.00335 -0.00140 -0.00147
Mg1 0.00265 0.00928 -0.00633
Mg2 -0.00042 -0.00800 -0.00195
Mg3 -0.00021 -0.00780 -0.00548
Mg4 -0.00048 -0.00598 0.01671
Mg5 0.00273 0.01321 -0.00363
Zn1 0.00120 0.00033 0.00030
Zn2 0.00088 0.00075 0.00302
Zn3 -0.00361 0.00114 0.00156
Zn4 -0.17631 0.01856 -0.04487
Zn5 0.00243 -0.00477 -0.00625
Zn6 0.00039 0.00265 0.00519
Zn7 -0.00018 -0.00742 0.00840
Zn8 -0.00305 0.00235 0.00068
Sn1 0.01204 0.00033 -0.00440
Sn2 0.03067 -0.00050 0.01855
Sn3 -0.00007 0.00296 0.00077
Sn4 0.03944 0.00013 0.02761
Sn5 0.00270 0.00244 0.00296

Zn4 moved by -0.01500 0.00001 0.00001
O1 -0.02088 0.00176 -0.02640
O2 0.00308 0.00067 0.00245
O3 -0.00007 -0.00242 0.00438
O4 -0.00020 0.00038 -0.00089
F1 -0.02137 0.02819 0.00480
F2 0.00088 -0.00068 -0.00219
F3 -0.00304 0.00078 -0.00226
F4 0.00454 0.00277 -0.00030
F5 -0.00019 0.00021 -0.00001
F6 -0.00054 -0.00414 0.00097
F7 -0.00316 0.00078 -0.00060
F8 -0.00019 -0.00242 0.00036
F9 -0.00219 -0.00087 0.00073
F10 -0.02355 -0.02405 0.00673
F11 -0.00373 0.00171 0.00032
F12 0.00624 -0.00074 -0.00122
F13 -0.02515 0.02951 -0.00798
F14 -0.00148 0.00048 -0.00015
F15 -0.00012 -0.00010 -0.00114
F16 -0.00144 0.00513 0.00317
F17 0.00385 -0.00129 -0.00076
F18 -0.00082 -0.00028 0.00108
F19 -0.00387 0.00015 -0.00156
F20 -0.00225 0.00025 0.00096
F21 -0.01091 0.00257 0.01372
F22 -0.00061 0.00017 0.00066
F23 -0.02641 -0.02080 0.01452
F24 0.00214 0.00226 0.00111
F25 0.00174 -0.00120 -0.00223
F26 -0.00153 -0.00010 -0.00506
F27 -0.00294 -0.00136 -0.00023
F28 0.00513 0.00053 -0.00169
Mg1 -0.00279 -0.01283 0.00548
Mg2 -0.00051 0.00677 0.00510
Mg3 0.00081 0.01075 0.00382
Mg4 0.00035 0.00813 -0.00555
Mg5 -0.00426 -0.00920 0.00741
Zn1 0.00069 -0.00129 -0.00145
Zn2 0.00108 0.00010 -0.00002
Zn3 0.00369 -0.00597 -0.00400
Zn4 0.17401 -0.02045 0.04883
Zn5 0.00213 -0.00379 -0.00657
Zn6 0.00007 0.00321 0.00408
Zn7 0.00074 0.01060 -0.01382
Zn8 0.00773 -0.00369 0.00074
Sn1 0.01341 0.00164 -0.00412
Sn2 -0.03228 -0.00419 -0.01616
Sn3 -0.00140 0.00418 -0.00013
Sn4 -0.03519 -0.00224 -0.02359
Sn5 0.00068 0.00048 -0.00135

Zn4 moved by 0.00137 0.01494 -0.00002
O1 -0.00003 0.01587 -0.00209
O2 -0.00116 -0.00025 -0.00461
O3 -0.00006 -0.00141 -0.00252
O4 -0.00068 -0.00066 -0.00181
F1 -0.02517 0.04990 0.01119
F2 0.00109 -0.00284 -0.00591
F3 0.00080 -0.00162 0.00605
F4 0.00113 -0.00249 -0.00371
F5 -0.00038 -0.00469 0.00093
F6 -0.00030 -0.00922 0.00271
F7 -0.00272 -0.00852 -0.00343
F8 0.00011 -0.00811 0.00190
F9 -0.00155 0.00214 -0.00070
F10 0.01698 0.02557 -0.00739
F11 -0.00279 -0.00673 -0.00253
F12 0.00237 0.00090 0.00445
F13 -0.02914 0.04784 -0.00927
F14 -0.00114 0.00157 -0.00321
F15 -0.00036 -0.00503 -0.00012
F16 0.00262 0.01540 -0.00139
F17 -0.00162 0.00195 0.00554
F18 -0.00178 -0.00085 -0.00276
F19 -0.00257 -0.00240 0.00863
F20 -0.00149 -0.00057 0.00078
F21 -0.01000 0.00368 0.01407
F22 -0.00006 -0.00118 0.00030
F23 0.01839 0.02612 -0.01806
F24 -0.00066 0.00337 -0.00112
F25 0.00077 -0.00004 -0.00292
F26 0.00007 -0.00250 -0.00927
F27 -0.00357 -0.00198 -0.00071
F28 0.00254 -0.00414 -0.00470
Mg1 0.00585 0.01230 -0.00655
Mg2 -0.00341 0.01784 0.00641
Mg3 -0.00389 0.02235 0.00490
Mg4 -0.00495 0.00323 -0.01401
Mg5 0.00456 0.01455 -0.00436
Zn1 0.00224 0.00653 0.00259
Zn2 0.00178 0.00733 0.00357
Zn3 0.00076 -0.00537 0.00490
Zn4 0.00275 -0.18501 0.01854
Zn5 0.00187 -0.00176 -0.00445
Zn6 0.00048 0.00556 0.00535
Zn7 -0.00706 0.00450 -0.02490
Zn8 0.00264 -0.00592 0.00807
Sn1 0.01346 -0.00069 -0.00995
Sn2 0.00807 -0.01255 0.01973
Sn3 -0.00061 0.00228 -0.00281
Sn4 0.01422 -0.01566 0.01980
Sn5 0.00150 0.00151 0.00484

Zn4 moved by -0.00137 -0.01494 0.00002
O1 -0.00390 -0.01624 0.00299
O2 0.00282 -0.00007 0.00465
O3 0.00040 -0.00322 0.00522
O4 -0.00112 0.00047 -0.00164
F1 0.02842 -0.05347 -0.01219
F2 0.00024 0.00134 0.00558
F3 0.00157 0.00284 -0.00634
F4 -0.00119 0.00401 0.00262
F5 -0.00034 0.00478 0.00020
F6 -0.00118 0.00806 -0.00438
F7 0.00286 0.00666 0.00192
F8 -0.00097 0.00874 -0.00339
F9 -0.00120 -0.00216 0.00094
F10 -0.01854 -0.02740 0.00616
F11 0.00139 0.00731 0.00257
F12 0.00118 -0.00152 -0.00520
F13 0.02665 -0.04552 0.00656
F14 -0.00198 -0.00111 0.00140
F15 -0.00038 0.00425 -0.00128
F16 -0.00164 -0.01066 -0.00193
F17 -0.00072 -0.00321 -0.00429
F18 -0.00035 -0.00101 0.00076
F19 0.00172 0.00152 -0.00803
F20 -0.00169 0.00087 0.00017
F21 -0.01053 0.00301 0.01086
F22 -0.00008 0.00140 -0.00014
F23 -0.01795 -0.02362 0.01174
F24 0.00196 -0.00064 0.00225
F25 0.00079 -0.00108 -0.00501
F26 -0.00189 0.00101 0.00456
F27 -0.00365 -0.00073 -0.00071
F28 -0.00074 0.00333 0.00152
Mg1 -0.00612 -0.01582 0.00569
Mg2 0.00259 -0.01922 -0.00333
Mg3 0.00433 -0.01921 -0.00652
Mg4 0.00469 -0.00111 0.02500
Mg5 -0.00597 -0.01060 0.00813
Zn1 -0.00031 -0.00754 -0.00368
Zn2 0.00015 -0.00644 -0.00063
Zn3 -0.00070 0.00058 -0.00736
Zn4 -0.00436 0.18434 -0.01235
Zn5 0.00268 -0.00681 -0.00832
Zn6 -0.00002 0.00031 0.00390
Zn7 0.00783 -0.00130 0.01972
Zn8 0.00199 0.00452 -0.00660
Sn1 0.01200 0.00263 0.00143
Sn2 -0.00958 0.00811 -0.01715
Sn3 -0.00085 0.00492 0.00344
Sn4 -0.01025 0.01331 -0.01626
Sn5 0.00189 0.00142 -0.00325

Zn4 moved by 0.00006 0.00492 0.01417
O1 0.01024 0.00376 0.06321
O2 -0.00371 -0.00517 -0.00661
O3 0.00588 -0.00271 -0.00557
O4 -0.00098 -0.00190 -0.00508
F1 -0.00967 0.01799 0.01436
F2 0.00146 -0.00435 -0.00410
F3 0.00388 0.00427 0.00149
F4 0.00088 -0.00236 0.00028
F5 -0.00025 -0.00158 0.00165
F6 -0.00085 -0.00192 0.00075
F7 -0.00066 -0.00298 0.00094
F8 -0.00040 -0.00200 0.00204
F9 0.00125 0.00265 -0.00410
F10 0.00876 0.00947 0.00565
F11 -0.00161 -0.00251 0.00063
F12 0.00061 0.00179 0.00082
F13 -0.00198 0.00330 0.00751
F14 -0.00199 -0.00012 -0.00550
F15 -0.00021 -0.00158 -0.00044
F16 -0.01023 0.00330 -0.00693
F17 -0.00392 0.00236 0.00312
F18 -0.00236 -0.00220 -0.00853
F19 0.00128 0.00215 -0.00032
F20 -0.00192 -0.00107 -0.00170
F21 -0.00988 0.00524 0.00892
F22 -0.00006 -0.00025 -0.00150
F23 0.00416 0.00452 0.00617
F24 -0.00191 -0.00347 -0.00164
F25 -0.00108 0.00189 -0.00915
F26 0.00120 -0.00692 -0.00513
F27 -0.00352 -0.00224 -0.00210
F28 0.00132 -0.00249 0.00028
Mg1 0.00055 0.00109 -0.00776
Mg2 -0.00175 0.00887 0.00085
Mg3 -0.00113 0.00843 -0.00478
Mg4 0.00386 -0.01321 0.00467
Mg5 -0.00114 0.00169 -0.00327
Zn1 0.00135 0.00428 -0.00049
Zn2 0.00160 0.00405 0.00337
Zn3 -0.00227 0.00681 0.01444
Zn4 -0.04122 -0.04265 -0.09992
Zn5 0.00228 -0.00169 -0.00182
Zn6 0.00008 0.00418 0.00930
Zn7 0.00542 -0.01782 -0.00795
Zn8 -0.00621 0.00648 0.02476
Sn1 0.01093 -0.00241 0.00199
Sn2 0.01434 0.00575 0.00477
Sn3 -0.00022 0.00121 0.00446
Sn4 0.02714 0.00582 -0.00085
Sn5 0.00259 0.00430 0.00881

Zn4 moved by -0.00006 -0.00492 -0.01417
O1 -0.01138 -0.00474 -0.05606
O2 0.00543 0.00494 0.00663
O3 -0.00546 -0.00189 0.00825
O4 -0.00081 0.00175 0.00162
F1 0.01006 -0.01780 -0.01451
F2 -0.00014 0.00290 0.00370
F3 -0.00150 -0.00304 -0.00166
F4 -0.00093 0.00392 -0.00142
F5 -0.00048 0.00165 -0.00048
F6 -0.00064 0.00080 -0.00246
F7 0.00084 0.00122 -0.00240
F8 -0.00045 0.00261 -0.00351
F9 -0.00406 -0.00273 0.00441
F10 -0.00797 -0.00981 -0.00675
F11 0.00017 0.00303 -0.00066
F12 0.00297 -0.00245 -0.00161
F13 0.00292 -0.00520 -0.00926
F14 -0.00111 0.00057 0.00373
F15 -0.00052 0.00081 -0.00100
F16 0.01119 0.00145 0.00294
F17 0.00157 -0.00360 -0.00183
F18 0.00021 0.00036 0.00651
F19 -0.00213 -0.00306 0.00079
F20 -0.00127 0.00137 0.00268
F21 -0.01066 0.00140 0.01604
F22 -0.00007 0.00048 0.00165
F23 -0.00605 -0.00319 -0.01195
F24 0.00318 0.00616 0.00280
F25 0.00263 -0.00299 0.00123
F26 -0.00301 0.00536 0.00050
F27 -0.00370 -0.00049 0.00071
F28 0.00049 0.00166 -0.00343
Mg1 -0.00067 -0.00448 0.00685
Mg2 0.00085 -0.01014 0.00234
Mg3 0.00170 -0.00548 0.00306
Mg4 -0.00409 0.01559 0.00654
Mg5 -0.00041 0.00216 0.00715
Zn1 0.00055 -0.00526 -0.00070
Zn2 0.00035 -0.00322 -0.00034
Zn3 0.00238 -0.01182 -0.01712
Zn4 0.03625 0.04274 0.09777
Zn5 0.00227 -0.00684 -0.01101
Zn6 0.00039 0.00165 -0.00002
Zn7 -0.00475 0.02089 0.00245
Zn8 0.01075 -0.00775 -0.02290
Sn1 0.01456 0.00443 -0.01052
Sn2 -0.01609 -0.01042 -0.00194
Sn3 -0.00124 0.00594 -0.00386
Sn4 -0.02295 -0.00802 0.00424
Sn5 0.00078 -0.00140 -0.00723

Zn5 moved by 0.01500 -0.00001 -0.00001
O1 -0.00262 -0.00013 0.00082
O2 0.00202 0.00025 0.00062
O3 0.00102 -0.00122 0.00052
O4 -0.00110 -0.00164 -0.00110
F1 -0.00017 0.00061 -0.00029
F2 0.00033 -0.00049 -0.00016
F3 0.00134 -0.00158 0.00063
F4 0.00003 0.00101 -0.00080
F5 0.00799 -0.00033 0.00045
F6 -0.00039 -0.00112 -0.00112
F7 -0.00103 -0.00038 0.00166
F8 -0.00357 0.00177 -0.00209
F9 -0.00307 0.00145 -0.00239
F10 0.00078 -0.00017 -0.00048
F11 -0.00054 0.00026 -0.00005
F12 0.00101 -0.00014 -0.00167
F13 0.00060 -0.00056 -0.00084
F14 0.00235 -0.00289 0.00224
F15 -0.00064 -0.00073 -0.00081
F16 0.00107 0.00298 -0.00215
F17 -0.00104 0.00026 0.00063
F18 -0.00166 -0.00047 -0.00146
F19 -0.00015 -0.00080 -0.00034
F20 0.09004 0.02219 -0.01142
F21 -0.00641 0.00118 0.01000
F22 0.00048 0.00017 0.00054
F23 -0.00132 0.00097 -0.00328
F24 -0.00486 0.00056 0.00097
F25 0.00076 -0.00070 -0.00359
F26 0.00645 -0.00371 -0.00447
F27 0.10919 -0.02329 -0.00399
F28 0.00040 -0.00201 -0.00477
Mg1 -0.00245 -0.00239 -0.00077
Mg2 -0.00006 -0.00074 0.00207
Mg3 -0.00598 0.00263 -0.00197
Mg4 -0.00115 0.00130 0.00727
Mg5 0.00088 0.00232 0.00309
Zn1 0.03835 -0.00043 0.00357
Zn2 0.00065 0.00071 0.00124
Zn3 -0.00094 -0.00561 0.00094
Zn4 -0.00092 -0.00126 0.00186
Zn5 -0.26979 -0.00239 -0.00602
Zn6 0.00073 0.00329 0.00461
Zn7 0.00288 0.00104 -0.00290
Zn8 0.00136 -0.00495 0.00090
Sn1 0.03848 0.01037 0.01191
Sn2 -0.00113 -0.00300 0.00079
Sn3 -0.00175 0.00285 0.00021
Sn4 0.00317 -0.00008 0.00252
Sn5 0.00023 0.00511 -0.00115

Zn5 moved by -0.01500 0.00001 0.00001
O1 -0.00117 -0.00028 0.00068
O2 -0.00043 -0.00053 -0.00059
O3 -0.00069 -0.00341 0.00216
O4 -0.00071 0.00150 -0.00235
F1 0.00022 -0.00004 -0.00020
F2 0.00102 -0.00101 -0.00022
F3 0.00106 0.00280 -0.00083
F4 -0.00010 0.00057 -0.00031
F5 -0.00869 0.00045 0.00064
F6 -0.00111 -0.00004 -0.00058
F7 0.00126 -0.00139 -0.00310
F8 0.00272 -0.00118 0.00064
F9 0.00032 -0.00146 0.00261
F10 0.00011 -0.00025 -0.00069
F11 -0.00088 0.00028 0.00005
F12 0.00253 -0.00050 0.00091
F13 0.00001 -0.00074 -0.00089
F14 -0.00555 0.00377 -0.00439
F15 -0.00008 -0.00006 -0.00061
F16 0.00001 0.00174 -0.00110
F17 -0.00133 -0.00148 0.00063
F18 -0.00045 -0.00141 -0.00058
F19 -0.00063 -0.00008 0.00083
F20 -0.08330 -0.01927 0.01145
F21 -0.01399 0.00559 0.01510
F22 -0.00061 0.00005 -0.00040
F23 -0.00034 0.00061 -0.00257
F24 0.00615 0.00225 0.00022
F25 0.00076 -0.00041 -0.00435
F26 -0.00835 0.00229 -0.00004
F27 -0.12943 0.02318 0.00246
F28 0.00136 0.00117 0.00163
Mg1 0.00228 -0.00118 -0.00008
Mg2 -0.00087 -0.00054 0.00102
Mg3 0.00652 0.00045 0.00051
Mg4 0.00096 0.00089 0.00378
Mg5 -0.00241 0.00161 0.00071
Zn1 -0.03651 -0.00056 -0.00504
Zn2 0.00131 0.00017 0.00176
Zn3 0.00093 0.00075 -0.00349
Zn4 -0.00123 -0.00042 0.00157
Zn5 0.27750 -0.01241 -0.00578
Zn6 -0.00027 0.00259 0.00467
Zn7 -0.00223 0.00212 -0.00248
Zn8 0.00315 0.00375 0.00065
Sn1 -0.01298 -0.00822 -0.02005
Sn2 -0.00037 -0.00159 0.00182
Sn3 0.00032 0.00431 0.00043
Sn4 0.00091 -0.00218 0.00102
Sn5 0.00329 -0.00218 0.00274

Zn5 moved by 0.00137 0.01494 -0.00002
O1 -0.00068 -0.00572 -0.00041
O2 -0.00163 -0.00416 0.00575
O3 -0.00391 -0.01737 0.00366
O4 0.00202 -0.01067 -0.00409
F1 0.00013 -0.00186 0.00036
F2 0.00098 -0.00255 0.00156
F3 -0.00145 -0.00387 0.00141
F4 -0.00004 -0.00120 0.00196
F5 -0.00038 0.01231 0.00098
F6 -0.00061 -0.00026 -0.00126
F7 0.00111 0.00226 -0.00122
F8 -0.00031 -0.00067 0.00160
F9 0.00176 0.00840 -0.00087
F10 0.00083 -0.00214 0.00062
F11 -0.00121 -0.00068 0.00286
F12 0.00159 0.00062 -0.00321
F13 0.00020 -0.00072 -0.00493
F14 -0.00762 0.03932 -0.02758
F15 -0.00050 -0.00087 -0.00069
F16 0.00052 0.00470 -0.00122
F17 0.00072 -0.00477 0.00215
F18 0.00088 -0.00652 0.00090
F19 -0.00090 -0.00063 -0.00414
F20 0.02033 0.00978 -0.00159
F21 -0.01362 0.00561 0.00557
F22 -0.00142 -0.00268 -0.00151
F23 -0.00117 0.00206 -0.00455
F24 0.00244 0.00474 -0.00090
F25 0.00265 -0.00316 -0.00413
F26 -0.00196 0.01793 0.00667
F27 -0.00812 0.00409 0.00135
F28 -0.00052 0.00259 -0.00304
Mg1 0.00006 0.00753 -0.00864
Mg2 -0.00041 0.00126 -0.00140
Mg3 0.00075 -0.01414 0.01076
Mg4 -0.00125 -0.00125 0.01379
Mg5 -0.00032 0.00103 0.00479
Zn1 0.00398 -0.01188 -0.00687
Zn2 0.00074 0.00393 0.00001
Zn3 -0.00825 0.00018 -0.01496
Zn4 -0.00154 0.00169 0.00353
Zn5 -0.01881 -0.10704 0.02041
Zn6 0.00006 0.00841 0.00368
Zn7 0.00139 0.00826 -0.00449
Zn8 -0.00294 0.02268 0.00000
Sn1 0.02411 -0.00247 0.00906
Sn2 0.00009 -0.00249 -0.00212
Sn3 -0.00405 0.02024 0.00160
Sn4 0.00402 0.00261 0.00413
Sn5 0.01217 0.01759 -0.00537

Zn5 moved by -0.00137 -0.01494 0.00002
O1 -0.00314 0.00532 0.00193
O2 0.00324 0.00388 -0.00573
O3 0.00431 0.01268 -0.00099
O4 -0.00378 0.01045 0.00056
F1 -0.00008 0.00246 -0.00085
F2 0.00037 0.00105 -0.00196
F3 0.00379 0.00509 -0.00159
F4 -0.00002 0.00278 -0.00308
F5 -0.00037 -0.01207 -0.00023
F6 -0.00089 -0.00088 -0.00044
F7 -0.00093 -0.00407 -0.00029
F8 -0.00054 0.00138 -0.00313
F9 -0.00452 -0.00849 0.00115
F10 0.00006 0.00172 -0.00178
F11 -0.00022 0.00122 -0.00287
F12 0.00198 -0.00127 0.00249
F13 0.00041 -0.00059 0.00324
F14 0.00496 -0.04236 0.02923
F15 -0.00022 0.00011 -0.00075
F16 0.00055 0.00001 -0.00204
F17 -0.00305 0.00354 -0.00086
F18 -0.00302 0.00466 -0.00296
F19 0.00005 -0.00025 0.00472
F20 -0.02308 -0.00978 0.00257
F21 -0.00685 0.00122 0.01964
F22 0.00124 0.00291 0.00162
F23 -0.00047 -0.00051 -0.00127
F24 -0.00113 -0.00218 0.00203
F25 -0.00105 0.00207 -0.00380
F26 0.00048 -0.02150 -0.01307
F27 0.00188 -0.00703 -0.00280
F28 0.00234 -0.00348 -0.00016
Mg1 -0.00022 -0.01107 0.00771
Mg2 -0.00051 -0.00258 0.00456
Mg3 -0.00018 0.01728 -0.01235
Mg4 0.00107 0.00344 -0.00273
Mg5 -0.00122 0.00291 -0.00098
Zn1 -0.00206 0.01100 0.00595
Zn2 0.00124 -0.00307 0.00303
Zn3 0.00835 -0.00502 0.01250
Zn4 -0.00060 -0.00337 -0.00013
Zn5 0.02099 0.10464 -0.03474
Zn6 0.00038 -0.00257 0.00562
Zn7 -0.00071 -0.00519 -0.00092
Zn8 0.00764 -0.02419 0.00152
Sn1 0.00140 0.00430 -0.01779
Sn2 -0.00162 -0.00207 0.00474
Sn3 0.00253 -0.01306 -0.00098
Sn4 -0.00003 -0.00474 -0.00061
Sn5 -0.00882 -0.01467 0.00705

Zn5 moved by 0.00006 0.00492 0.01417
O1 -0.00120 -0.00400 0.00091
O2 0.00264 0.00090 -0.00258
O3 -0.00285 -0.00894 0.00709
O4 -0.00067 -0.00027 -0.00374
F1 0.00032 0.00070 -0.00184
F2 0.00054 0.00033 -0.00195
F3 0.00179 0.00318 0.00353
F4 -0.00063 0.00360 -0.00429
F5 0.00015 0.00449 0.01086
F6 -0.00069 -0.00167 -0.00668
F7 0.00482 -0.00151 -0.00509
F8 -0.00138 0.00185 0.00034
F9 -0.00408 0.00241 -0.00151
F10 -0.00073 0.00055 -0.00317
F11 0.00054 0.00168 -0.00434
F12 0.00315 -0.00131 -0.00559
F13 0.00045 -0.00386 -0.00687
F14 0.00142 -0.01013 0.01822
F15 -0.00039 -0.00042 -0.00403
F16 0.00124 0.00427 -0.00675
F17 -0.00091 0.00050 0.00450
F18 -0.00102 0.00045 0.00162
F19 -0.00364 -0.00248 -0.00598
F20 -0.00269 0.00385 0.01175
F21 -0.02173 -0.00408 0.00654
F22 -0.00038 -0.00139 -0.00137
F23 -0.00078 0.00005 -0.00530
F24 0.00286 0.00045 0.00217
F25 0.00244 -0.00185 -0.00117
F26 -0.00106 0.00533 0.02085
F27 -0.00643 0.00266 0.00976
F28 -0.00411 -0.00279 -0.00588
Mg1 -0.00158 -0.01635 0.00431
Mg2 -0.00086 -0.00249 0.00544
Mg3 -0.00081 0.00971 0.03238
Mg4 -0.00189 0.00440 0.02393
Mg5 -0.00041 0.00483 0.01114
Zn1 0.00221 -0.00456 -0.00883
Zn2 0.00130 -0.00002 0.00715
Zn3 0.00253 -0.01004 0.00474
Zn4 -0.00107 0.00181 0.00628
Zn5 0.00202 -0.01214 -0.08915
Zn6 0.00027 0.00374 0.00603
Zn7 -0.00003 0.00183 -0.00610
Zn8 -0.00075 0.01457 -0.01386
Sn1 0.03525 0.00489 -0.00598
Sn2 -0.00202 -0.00513 0.00714
Sn3 -0.00255 0.01245 -0.00504
Sn4 0.00322 0.00398 0.00134
Sn5 -0.00190 -0.00399 -0.00097

Zn5 moved by -0.00006 -0.00492 -0.01417
O1 -0.00261 0.00362 0.00058
O2 -0.00102 -0.00118 0.00266
O3 0.00321 0.00427 -0.00445
O4 -0.00111 0.00006 0.00028
F1 -0.00027 -0.00011 0.00134
F2 0.00081 -0.00183 0.00158
F3 0.00057 -0.00194 -0.00375
F4 0.00058 -0.00203 0.00319
F5 -0.00094 -0.00367 -0.01130
F6 -0.00081 0.00048 0.00500
F7 -0.00470 -0.00030 0.00361
F8 0.00053 -0.00118 -0.00190
F9 0.00129 -0.00242 0.00180
F10 0.00162 -0.00097 0.00200
F11 -0.00198 -0.00117 0.00435
F12 0.00045 0.00066 0.00483
F13 0.00016 0.00259 0.00517
F14 -0.00451 0.00999 -0.01998
F15 -0.00034 -0.00038 0.00261
F16 -0.00016 0.00051 0.00346
F17 -0.00142 -0.00173 -0.00323
F18 -0.00111 -0.00234 -0.00366
F19 0.00272 0.00159 0.00652
F20 -0.00097 -0.00362 -0.01065
F21 0.00122 0.01114 0.01932
F22 0.00023 0.00161 0.00152
F23 -0.00088 0.00153 -0.00055
F24 -0.00155 0.00214 -0.00107
F25 -0.00087 0.00075 -0.00677
F26 -0.00044 -0.00931 -0.02726
F27 0.00004 -0.00552 -0.01123
F28 0.00600 0.00194 0.00271
Mg1 0.00145 0.01291 -0.00517
Mg2 -0.00005 0.00120 -0.00230
Mg3 0.00141 -0.00679 -0.03454
Mg4 0.00169 -0.00217 -0.01264
Mg5 -0.00113 -0.00089 -0.00733
Zn1 -0.00032 0.00369 0.00804
Zn2 0.00066 0.00093 -0.00419
Zn3 -0.00248 0.00513 -0.00733
Zn4 -0.00106 -0.00353 -0.00284
Zn5 0.00146 0.00575 0.07907
Zn6 0.00020 0.00214 0.00323
Zn7 0.00068 0.00124 0.00073
Zn8 0.00538 -0.01591 0.01552
Sn1 -0.00938 -0.00299 -0.00292
Sn2 0.00048 0.00051 -0.00454
Sn3 0.00107 -0.00525 0.00564
Sn4 0.00079 -0.00616 0.00227
Sn5 0.00534 0.00704 0.00253

Zn6 moved by 0.01500 -0.00001 -0.00001
O1 -0.00134 -0.00115 -0.00018
O2 -0.00786 0.00025 -0.00086
O3 -0.00662 -0.00446 0.00527
O4 0.13508 0.00635 -0.00007
F1 0.00027 0.00024 0.00019
F2 0.00639 0.00001 0.00178
F3 0.00023 0.00076 0.00156
F4 -0.00064 -0.00019 -0.00186
F5 -0.00056 0.00032 0.00080
F6 -0.00398 -0.00020 -0.00040
F7 0.00047 -0.00080 -0.00053
F8 -0.00020 0.00063 -0.00058
F9 -0.00078 -0.00122 0.00033
F10 -0.00003 -0.00024 -0.00062
F11 -0.00138 0.00123 0.00263
F12 0.00213 0.00075 -0.00048
F13 0.00012 -0.00077 -0.00062
F14 -0.00560 0.00027 -0.00101
F15 0.00636 -0.00072 -0.00072
F16 -0.00001 0.00200 -0.00147
F17 -0.00111 -0.00086 0.00095
F18 0.00361 -0.00413 0.00137
F19 0.00033 -0.00273 0.00067
F20 -0.00220 0.00004 -0.00025
F21 -0.01055 0.00319 0.01131
F22 0.10058 0.03551 -0.00661
F23 -0.00035 0.00062 -0.00241
F24 0.00149 0.00131 0.00078
F25 0.00504 -0.00096 -0.00572
F26 -0.00126 -0.00072 -0.00236
F27 -0.00302 -0.00193 -0.00115
F28 0.00081 -0.00038 -0.00159
Mg1 0.00100 -0.00235 -0.00144
Mg2 -0.00551 0.00011 0.00038
Mg3 0.00070 0.00154 -0.00130
Mg4 0.00271 0.00219 0.00507
Mg5 -0.00325 0.00124 0.00120
Zn1 0.00060 -0.00060 -0.00051
Zn2 0.03290 -0.00494 -0.00151
Zn3 0.00252 -0.01198 -0.00457
Zn4 -0.00090 -0.00062 0.00147
Zn5 0.00279 -0.00449 -0.00630
Zn6 -0.31141 -0.03630 0.02506
Zn7 -0.00048 0.00218 -0.00425
Zn8 0.00705 -0.00186 0.00768
Sn1 0.01090 0.00678 -0.00106
Sn2 0.00016 -0.00139 0.00196
Sn3 0.02852 -0.00568 -0.01223
Sn4 0.00092 -0.00067 0.00094
Sn5 0.01529 0.02488 -0.00872

Zn6 moved by -0.01500 0.00001 0.00001
O1 -0.00247 0.00076 0.00166
O2 0.00950 -0.00061 0.00088
O3 0.00696 -0.00019 -0.00257
O4 -0.12345 -0.00539 -0.00387
F1 -0.00022 0.00035 -0.00066
F2 -0.00506 -0.00157 -0.00225
F3 0.00211 0.00046 -0.00176
F4 0.00062 0.00175 0.00074
F5 -0.00017 -0.00023 0.00034
F6 0.00249 -0.00092 -0.00132
F7 -0.00031 -0.00100 -0.00094
F8 -0.00065 0.00000 -0.00090
F9 -0.00197 0.00118 -0.00007
F10 0.00091 -0.00018 -0.00055
F11 -0.00009 -0.00071 -0.00264
F12 0.00145 -0.00140 -0.00027
F13 0.00049 -0.00052 -0.00109
F14 0.00244 0.00019 -0.00077
F15 -0.00712 -0.00007 -0.00069
F16 0.00109 0.00273 -0.00180
F17 -0.00120 -0.00038 0.00032
F18 -0.00572 0.00254 -0.00360
F19 -0.00119 0.00187 -0.00015
F20 -0.00099 0.00025 0.00121
F21 -0.01000 0.00349 0.01363
F22 -0.11170 -0.03932 0.00758
F23 -0.00130 0.00094 -0.00343
F24 -0.00016 0.00136 0.00036
F25 -0.00349 -0.00017 -0.00231
F26 -0.00058 -0.00080 -0.00229
F27 -0.00419 -0.00079 -0.00025
F28 0.00101 -0.00048 -0.00157
Mg1 -0.00115 -0.00113 0.00057
Mg2 0.00460 -0.00146 0.00259
Mg3 -0.00013 0.00147 -0.00031
Mg4 -0.00291 -0.00003 0.00604
Mg5 0.00173 0.00278 0.00258
Zn1 0.00128 -0.00038 -0.00065
Zn2 -0.03100 0.00587 0.00469
Zn3 -0.00230 0.00707 0.00210
Zn4 -0.00122 -0.00108 0.00196
Zn5 0.00178 -0.00408 -0.00651
Zn6 0.30911 0.04476 -0.01541
Zn7 0.00116 0.00095 -0.00107
Zn8 -0.00238 0.00058 -0.00611
Sn1 0.01462 -0.00480 -0.00748
Sn2 -0.00172 -0.00316 0.00069
Sn3 -0.02984 0.01272 0.01256
Sn4 0.00309 -0.00151 0.00261
Sn5 -0.01183 -0.02164 0.01018

Zn6 moved by 0.00137 0.01494 -0.00002
O1 -0.00351 0.00263 0.00261
O2 0.00612 0.00355 -0.00352
O3 0.00244 0.00768 0.00254
O4 0.02759 0.01545 -0.00186
F1 0.00004 -0.00017 -0.00442
F2 -0.00027 0.01287 0.00681
F3 0.00055 0.00125 -0.00197
F4 -0.00129 0.00304 -0.00283
F5 -0.00039 0.00003 0.00022
F6 -0.00108 -0.00021 0.00098
F7 -0.00051 -0.00157 0.00127
F8 -0.00040 0.00129 -0.00152
F9 -0.00529 -0.01412 0.00399
F10 -0.00034 0.00058 -0.00241
F11 -0.00022 0.00323 -0.00078
F12 0.00365 -0.00427 0.00154
F13 0.00044 -0.00270 0.00006
F14 -0.00171 -0.00556 0.00118
F15 0.00008 0.01134 0.00088
F16 0.00004 -0.00109 -0.00194
F17 -0.00004 0.00027 -0.00235
F18 -0.00614 0.01485 -0.00581
F19 -0.00203 -0.00350 0.00150
F20 -0.00435 -0.00297 -0.00346
F21 -0.01325 0.00123 0.01199
F22 0.03283 0.01982 -0.00107
F23 -0.00048 -0.00157 -0.00162
F24 0.00033 -0.00100 0.00281
F25 0.00303 0.00552 -0.00541
F26 -0.00051 -0.00283 -0.00064
F27 -0.00142 -0.00395 -0.00234
F28 0.00126 -0.00174 0.00043
Mg1 0.00004 -0.00307 0.00224
Mg2 -0.00020 -0.01414 0.01342
Mg3 0.00031 0.00301 -0.00331
Mg4 0.00055 0.00628 0.00341
Mg5 -0.00104 0.00971 -0.00617
Zn1 0.00062 0.00203 -0.00122
Zn2 0.00659 -0.01141 -0.00219
Zn3 -0.01213 0.02183 0.00037
Zn4 -0.00133 0.00182 0.00211
Zn5 0.00267 0.00117 -0.00747
Zn6 -0.06705 -0.09208 0.00792
Zn7 0.00202 -0.00137 0.00606
Zn8 -0.00483 -0.00094 -0.01240
Sn1 0.01817 0.02002 -0.00270
Sn2 0.00247 0.00221 0.00519
Sn3 -0.00559 -0.00521 0.00574
Sn4 0.00229 -0.00100 -0.00049
Sn5 0.02118 0.00384 -0.00539

Zn6 moved by -0.00137 -0.01494 0.00002
O1 -0.00030 -0.00300 -0.00111
O2 -0.00445 -0.00368 0.00351
O3 -0.00208 -0.01215 0.00010
O4 -0.02971 -0.01626 -0.00158
F1 0.00001 0.00075 0.00390
F2 0.00147 -0.01276 -0.00589
F3 0.00184 -0.00003 0.00173
F4 0.00122 -0.00143 0.00173
F5 -0.00033 0.00004 0.00094
F6 -0.00041 -0.00101 -0.00261
F7 0.00069 -0.00023 -0.00273
F8 -0.00046 -0.00067 0.00005
F9 0.00254 0.01414 -0.00376
F10 0.00122 -0.00099 0.00122
F11 -0.00121 -0.00268 0.00081
F12 -0.00012 0.00362 -0.00232
F13 0.00017 0.00139 -0.00177
F14 -0.00142 0.00601 -0.00295
F15 -0.00076 -0.01220 -0.00210
F16 0.00105 0.00582 -0.00134
F17 -0.00231 -0.00149 0.00356
F18 0.00318 -0.01523 0.00257
F19 0.00122 0.00259 -0.00102
F20 0.00121 0.00330 0.00450
F21 -0.00721 0.00543 0.01295
F22 -0.03436 -0.01937 0.00132
F23 -0.00118 0.00314 -0.00424
F24 0.00099 0.00369 -0.00165
F25 -0.00141 -0.00669 -0.00283
F26 -0.00133 0.00132 -0.00400
F27 -0.00583 0.00123 0.00098
F28 0.00055 0.00087 -0.00359
Mg1 -0.00019 -0.00041 -0.00310
Mg2 -0.00072 0.01270 -0.01029
Mg3 0.00025 0.00003 0.00164
Mg4 -0.00075 -0.00403 0.00771
Mg5 -0.00048 -0.00570 0.01004
Zn1 0.00128 -0.00302 0.00002
Zn2 -0.00460 0.01214 0.00497
Zn3 0.01198 -0.02644 -0.00283
Zn4 -0.00081 -0.00351 0.00134
Zn5 0.00187 -0.00971 -0.00537
Zn6 0.07002 0.09515 0.00116
Zn7 -0.00134 0.00449 -0.01136
Zn8 0.00938 -0.00040 0.01390
Sn1 0.00720 -0.01811 -0.00582
Sn2 -0.00396 -0.00680 -0.00254
Sn3 0.00408 0.01248 -0.00485
Sn4 0.00176 -0.00121 0.00406
Sn5 -0.01752 -0.00109 0.00693

Zn6 moved by 0.00006 0.00492 0.01417
O1 -0.00192 0.00291 -0.00532
O2 0.00754 -0.00001 0.00533
O3 -0.00388 0.00331 0.00256
O4 -0.00087 0.00619 0.01390
F1 0.00029 -0.00331 -0.00647
F2 0.00203 0.00048 0.01795
F3 -0.00111 -0.00081 -0.00432
F4 -0.00430 -0.00249 -0.00330
F5 -0.00032 -0.00015 -0.00227
F6 -0.00197 0.00030 0.00056
F7 0.00151 0.00046 -0.00466
F8 -0.00040 -0.00200 -0.00653
F9 -0.00385 -0.00765 0.00399
F10 -0.00006 -0.00104 -0.00292
F11 0.00413 -0.00092 -0.00386
F12 0.00140 0.00195 0.00255
F13 0.00008 0.00036 -0.00203
F14 -0.00271 0.00078 0.00017
F15 -0.00027 0.00365 0.00900
F16 -0.00011 0.00104 -0.00128
F17 0.00250 -0.00127 -0.00466
F18 0.00015 0.00221 0.01073
F19 0.00009 0.00281 0.00541
F20 -0.00217 -0.00082 -0.00163
F21 -0.01176 0.00225 0.01437
F22 0.00516 0.00513 0.01063
F23 -0.00117 0.00218 -0.00548
F24 0.00137 0.00215 0.00019
F25 0.00872 0.00022 0.00044
F26 -0.00124 0.00067 -0.00381
F27 -0.00307 -0.00247 -0.00237
F28 -0.00011 0.00169 -0.00539
Mg1 -0.00040 0.00108 0.00737
Mg2 -0.00090 0.01014 0.03231
Mg3 0.00016 -0.00037 0.00264
Mg4 0.00061 0.00037 0.00268
Mg5 -0.00220 -0.01348 0.00694
Zn1 0.00105 -0.00009 0.00513
Zn2 0.00039 -0.00120 -0.00687
Zn3 -0.00822 0.00865 -0.01698
Zn4 -0.00064 0.00068 0.00627
Zn5 0.00237 -0.00341 -0.00502
Zn6 0.00441 -0.02575 -0.07547
Zn7 0.00354 0.00411 0.01855
Zn8 0.00618 -0.00541 0.00630
Sn1 0.01713 0.01054 -0.01234
Sn2 0.00334 0.00275 0.00142
Sn3 -0.02265 0.00221 -0.00191
Sn4 0.00085 -0.00528 0.00666
Sn5 0.00124 -0.00327 -0.00917

Zn6 moved by -0.00006 -0.00492 -0.01417
O1 -0.00187 -0.00338 0.00685
O2 -0.00587 -0.00015 -0.00521
O3 0.00425 -0.00793 0.00001
O4 -0.00153 -0.00636 -0.01748
F1 -0.00024 0.00385 0.00597
F2 -0.00072 -0.00029 -0.01706
F3 0.00354 0.00205 0.00411
F4 0.00418 0.00403 0.00220
F5 -0.00041 0.00025 0.00341
F6 0.00046 -0.00149 -0.00217
F7 -0.00132 -0.00224 0.00318
F8 -0.00045 0.00265 0.00503
F9 0.00109 0.00764 -0.00372
F10 0.00097 0.00060 0.00177
F11 -0.00549 0.00145 0.00386
F12 0.00215 -0.00260 -0.00329
F13 0.00053 -0.00167 0.00034
F14 -0.00038 -0.00028 -0.00197
F15 -0.00033 -0.00498 -0.00884
F16 0.00119 0.00370 -0.00197
F17 -0.00490 0.00004 0.00591
F18 -0.00232 -0.00389 -0.01282
F19 -0.00089 -0.00371 -0.00490
F20 -0.00101 0.00112 0.00258
F21 -0.00875 0.00442 0.01056
F22 -0.00481 -0.00474 -0.01045
F23 -0.00050 -0.00061 -0.00036
F24 -0.00005 0.00053 0.00092
F25 -0.00690 -0.00224 -0.01060
F26 -0.00060 -0.00217 -0.00085
F27 -0.00416 -0.00024 0.00095
F28 0.00191 -0.00253 0.00220
Mg1 0.00025 -0.00455 -0.00823
Mg2 -0.00003 -0.01129 -0.02870
Mg3 0.00041 0.00337 -0.00429
Mg4 -0.00079 0.00187 0.00840
Mg5 0.00066 0.01732 -0.00314
Zn1 0.00084 -0.00093 -0.00624
Zn2 0.00162 0.00195 0.00953
Zn3 0.00822 -0.01353 0.01432
Zn4 -0.00151 -0.00235 -0.00287
Zn5 0.00219 -0.00517 -0.00776
Zn6 -0.00447 0.03113 0.08387
Zn7 -0.00292 -0.00100 -0.02416
Zn8 -0.00160 0.00416 -0.00463
Sn1 0.00828 -0.00856 0.00391
Sn2 -0.00483 -0.00730 0.00113
Sn3 0.02160 0.00506 0.00290
Sn4 0.00322 0.00314 -0.00309
Sn5 0.00202 0.00591 0.01089

Zn7 moved by 0.01500 -0.00001 -0.00001
O1 0.01081 -0.00643 0.00087
O2 0.00032 -0.00031 -0.00036
O3 -0.00332 -0.00336 0.00195
O4 -0.00172 0.00006 -0.00122
F1 0.00709 -0.00023 -0.00114
F2 0.00094 -0.00116 -0.00044
F3 0.10365 0.03537 -0.00719
F4 -0.00130 0.00129 0.00288
F5 -0.00415 -0.00095 0.00008
F6 -0.00101 -0.00058 -0.00104
F7 0.00081 -0.00081 -0.00061
F8 0.00775 -0.00035 -0.00161
F9 -0.00135 -0.00001 0.00011
F10 -0.00502 0.00074 -0.00350
F11 -0.00162 -0.00144 -0.00366
F12 0.00184 -0.00028 -0.00020
F13 -0.00033 -0.00004 -0.00098
F14 -0.00188 0.00003 -0.00076
F15 -0.00005 -0.00030 -0.00078
F16 0.00023 0.00241 -0.00205
F17 0.06899 -0.00631 -0.01171
F18 -0.00064 -0.00152 -0.00011
F19 -0.00051 -0.00034 0.00042
F20 -0.00095 -0.00181 0.00175
F21 -0.01016 0.00403 0.01241
F22 -0.00043 -0.00047 -0.00134
F23 0.00150 0.00174 -0.00248
F24 0.00357 0.00053 -0.00090
F25 0.00675 0.00070 0.00733
F26 -0.00167 -0.00070 -0.00255
F27 -0.00388 -0.00034 -0.00122
F28 0.00063 -0.00116 -0.00118
Mg1 0.03230 -0.00306 0.00415
Mg2 -0.00665 0.00021 0.00111
Mg3 0.00113 0.00190 -0.00058
Mg4 0.00001 0.00078 0.00580
Mg5 -0.00121 0.00173 0.00159
Zn1 -0.00201 -0.00064 0.00051
Zn2 0.00234 0.00059 0.00250
Zn3 0.00009 -0.00223 -0.00111
Zn4 -0.00144 -0.00828 0.00970
Zn5 0.00483 -0.00348 -0.00706
Zn6 -0.00058 0.00468 0.00739
Zn7 -0.23998 -0.02531 -0.00773
Zn8 0.00507 -0.00739 -0.00252
Sn1 0.01142 0.00079 -0.00634
Sn2 0.00128 -0.00107 0.00095
Sn3 0.02063 0.00240 0.01000
Sn4 -0.00408 0.01821 -0.00030
Sn5 0.00190 0.00227 0.00115

Zn7 moved by -0.01500 0.00001 0.00001
O1 -0.01441 0.00584 0.00067
O2 0.00131 0.00005 0.00039
O3 0.00368 -0.00131 0.00069
O4 0.00001 -0.00027 -0.00226
F1 -0.00705 0.00085 0.00066
F2 0.00041 -0.00034 0.00004
F3 -0.11238 -0.03804 0.00779
F4 0.00128 0.00030 -0.00393
F5 0.00342 0.00110 0.00107
F6 -0.00048 -0.00058 -0.00065
F7 -0.00066 -0.00100 -0.00088
F8 -0.00863 0.00090 0.00012
F9 -0.00141 -0.00005 0.00015
F10 0.00590 -0.00124 0.00243
F11 0.00014 0.00198 0.00371
F12 0.00173 -0.00036 -0.00055
F13 0.00092 -0.00125 -0.00073
F14 -0.00123 0.00042 -0.00103
F15 -0.00067 -0.00048 -0.00065
F16 0.00084 0.00232 -0.00122
F17 -0.06310 0.00476 0.01183
F18 -0.00151 -0.00031 -0.00190
F19 -0.00033 -0.00053 0.00010
F20 -0.00226 0.00212 -0.00079
F21 -0.01039 0.00267 0.01252
F22 0.00025 0.00069 0.00148
F23 -0.00311 -0.00015 -0.00336
F24 -0.00220 0.00213 0.00201
F25 -0.00533 -0.00175 -0.01505
F26 -0.00019 -0.00080 -0.00210
F27 -0.00330 -0.00237 -0.00017
F28 0.00120 0.00028 -0.00200
Mg1 -0.03248 -0.00059 -0.00524
Mg2 0.00573 -0.00143 0.00216
Mg3 -0.00055 0.00109 -0.00106
Mg4 -0.00020 0.00141 0.00532
Mg5 -0.00032 0.00221 0.00222
Zn1 0.00392 -0.00023 -0.00170
Zn2 -0.00038 0.00027 0.00048
Zn3 0.00001 -0.00264 -0.00137
Zn4 -0.00052 0.00654 -0.00623
Zn5 -0.00028 -0.00512 -0.00573
Zn6 0.00105 0.00116 0.00180
Zn7 0.24343 0.03272 0.00221
Zn8 -0.00036 0.00610 0.00405
Sn1 0.01408 0.00121 -0.00220
Sn2 -0.00285 -0.00349 0.00160
Sn3 -0.02212 0.00485 -0.00904
Sn4 0.00786 -0.02023 0.00384
Sn5 0.00146 0.00066 0.00046

Zn7 moved by 0.00137 0.01494 -0.00002
O1 -0.01598 0.06203 -0.00238
O2 -0.00029 0.00240 -0.00161
O3 0.00359 0.00167 -0.00434
O4 -0.00135 0.00336 -0.00202
F1 -0.00098 0.01437 -0.00177
F2 0.00045 0.00102 -0.00148
F3 0.03975 0.01844 -0.00198
F4 0.00170 0.00464 -0.00432
F5 0.00005 -0.00370 0.00082
F6 -0.00090 -0.00217 -0.00130
F7 -0.00219 -0.00650 -0.00281
F8 -0.00175 0.00892 0.00100
F9 -0.00190 -0.00328 0.00127
F10 0.00283 0.00510 -0.00004
F11 -0.00361 0.00083 -0.00537
F12 0.00226 -0.00143 0.00127
F13 0.00161 -0.00518 0.00257
F14 -0.00142 -0.00239 -0.00068
F15 -0.00020 -0.00129 -0.00389
F16 0.00100 0.00231 -0.00004
F17 0.00530 0.00614 0.00061
F18 -0.00201 -0.00146 -0.00704
F19 -0.00131 -0.00128 0.00301
F20 -0.00397 -0.00302 0.00503
F21 -0.01095 0.00320 0.01374
F22 0.00028 0.00122 -0.00057
F23 -0.00296 -0.00338 0.00273
F24 -0.00003 -0.00883 -0.00125
F25 0.00170 0.00657 0.00393
F26 0.00063 -0.00903 -0.00243
F27 -0.00079 -0.00505 0.00291
F28 0.00247 -0.00759 -0.00235
Mg1 0.00577 -0.00743 0.00655
Mg2 -0.00055 -0.00768 0.02252
Mg3 0.00067 0.00958 -0.00084
Mg4 -0.00002 0.00338 0.00270
Mg5 -0.00092 0.00815 0.00146
Zn1 0.00184 0.02728 -0.00667
Zn2 0.00153 -0.00043 0.00534
Zn3 0.00020 -0.00103 -0.00032
Zn4 -0.01015 0.00217 -0.01931
Zn5 0.00198 0.00257 -0.00848
Zn6 0.00078 0.00007 0.00854
Zn7 -0.04912 -0.14040 -0.00356
Zn8 -0.00925 0.01136 0.01323
Sn1 0.01407 0.00369 -0.01289
Sn2 -0.00038 -0.00605 0.00021
Sn3 0.00374 -0.00710 -0.00153
Sn4 0.02662 0.02320 -0.00274
Sn5 0.00209 0.00206 0.00457

Zn7 moved by -0.00137 -0.01494 0.00002
O1 0.01065 -0.05550 0.00315
O2 0.00192 -0.00266 0.00162
O3 -0.00321 -0.00621 0.00698
O4 -0.00043 -0.00346 -0.00139
F1 0.00100 -0.01380 0.00123
F2 0.00089 -0.00252 0.00109
F3 -0.03838 -0.01682 0.00183
F4 -0.00177 -0.00312 0.00322
F5 -0.00079 0.00374 0.00033
F6 -0.00059 0.00100 -0.00036
F7 0.00240 0.00474 0.00136
F8 0.00124 -0.01055 -0.00357
F9 -0.00087 0.00323 -0.00102
F10 -0.00195 -0.00548 -0.00116
F11 0.00221 -0.00034 0.00541
F12 0.00130 0.00080 -0.00200
F13 -0.00101 0.00389 -0.00425
F14 -0.00169 0.00286 -0.00113
F15 -0.00053 0.00050 0.00252
F16 0.00008 0.00244 -0.00323
F17 -0.00816 -0.00762 0.00072
F18 -0.00013 -0.00038 0.00495
F19 0.00048 0.00040 -0.00249
F20 0.00083 0.00333 -0.00415
F21 -0.00957 0.00345 0.01120
F22 -0.00041 -0.00099 0.00075
F23 0.00131 0.00496 -0.00857
F24 0.00135 0.01155 0.00240
F25 -0.00023 -0.00789 -0.01221
F26 -0.00248 0.00754 -0.00223
F27 -0.00648 0.00236 -0.00438
F28 -0.00068 0.00675 -0.00080
Mg1 -0.00594 0.00413 -0.00730
Mg2 -0.00037 0.00655 -0.01960
Mg3 -0.00010 -0.00657 -0.00081
Mg4 -0.00018 -0.00119 0.00838
Mg5 -0.00061 -0.00422 0.00230
Zn1 0.00005 -0.02858 0.00558
Zn2 0.00042 0.00130 -0.00240
Zn3 -0.00012 -0.00385 -0.00214
Zn4 0.00793 -0.00392 0.02254
Zn5 0.00258 -0.01113 -0.00429
Zn6 -0.00031 0.00574 0.00064
Zn7 0.05254 0.13853 0.00076
Zn8 0.01375 -0.01258 -0.01161
Sn1 0.01139 -0.00167 0.00443
Sn2 -0.00115 0.00146 0.00244
Sn3 -0.00529 0.01417 0.00198
Sn4 -0.02227 -0.02512 0.00622
Sn5 0.00130 0.00081 -0.00295

Zn7 moved by 0.00006 0.00492 0.01417
O1 -0.00538 0.01437 0.01492
O2 -0.00002 -0.00249 -0.00560
O3 0.00265 -0.00758 0.00241
O4 -0.00615 -0.00448 -0.00818
F1 -0.00275 0.01243 0.00712
F2 0.00060 -0.00239 -0.00741
F3 0.00637 0.00458 0.00806
F4 0.00419 0.00107 -0.00588
F5 0.00054 -0.00165 0.00315
F6 -0.00081 -0.00129 -0.00321
F7 -0.00180 -0.00409 -0.00224
F8 -0.00236 0.00314 0.01271
F9 -0.00004 0.00440 -0.00216
F10 -0.00391 0.00215 -0.00149
F11 -0.00520 -0.00251 -0.00509
F12 0.00112 0.00036 -0.00234
F13 0.00044 -0.00093 -0.00022
F14 -0.00158 -0.00081 -0.00098
F15 -0.00032 -0.00204 -0.00596
F16 0.00100 0.00347 -0.00425
F17 -0.00713 0.00338 0.01165
F18 -0.00029 -0.00563 -0.00353
F19 0.00038 -0.00085 -0.00290
F20 -0.00261 0.00076 0.00537
F21 -0.00907 0.00475 0.01176
F22 0.00188 -0.00098 -0.00493
F23 0.00067 0.00131 0.00027
F24 -0.00022 0.00012 0.00140
F25 0.00406 0.00377 0.04252
F26 -0.00050 -0.00327 -0.00082
F27 -0.00230 -0.00103 0.00393
F28 0.00225 -0.00377 -0.00245
Mg1 0.00154 -0.00162 -0.00379
Mg2 -0.00125 0.01390 0.02857
Mg3 0.00053 0.00447 -0.00110
Mg4 -0.00049 -0.00030 0.00822
Mg5 -0.00069 0.00407 0.00532
Zn1 0.00211 0.01401 -0.01035
Zn2 0.00172 0.00339 0.01113
Zn3 -0.00059 -0.00177 0.00455
Zn4 0.00642 -0.02169 -0.00286
Zn5 0.00192 -0.00372 -0.00993
Zn6 -0.00104 0.01039 0.02438
Zn7 -0.01628 -0.04494 -0.11451
Zn8 -0.00195 0.00867 -0.00084
Sn1 0.00931 -0.00727 -0.00107
Sn2 -0.00394 -0.00480 0.00947
Sn3 0.01949 0.00387 0.00120
Sn4 0.00618 0.00242 -0.00821
Sn5 0.00324 0.00672 0.00418

Zn7 moved by -0.00006 -0.00492 -0.01417
O1 0.00159 -0.01477 -0.01369
O2 0.00168 0.00221 0.00564
O3 -0.00231 0.00298 0.00033
O4 0.00431 0.00435 0.00476
F1 0.00281 -0.01164 -0.00940
F2 0.00074 0.00089 0.00707
F3 -0.00315 -0.00306 -0.00830
F4 -0.00431 0.00050 0.00478
F5 -0.00128 0.00169 -0.00202
F6 -0.00069 0.00015 0.00151
F7 0.00198 0.00231 0.00075
F8 0.00170 -0.00395 -0.01486
F9 -0.00272 -0.00443 0.00242
F10 0.00484 -0.00257 0.00024
F11 0.00384 0.00306 0.00510
F12 0.00244 -0.00101 0.00158
F13 0.00016 -0.00036 -0.00151
F14 -0.00153 0.00125 -0.00078
F15 -0.00041 0.00129 0.00454
F16 0.00008 0.00124 0.00099
F17 0.00451 -0.00453 -0.01025
F18 -0.00183 0.00373 0.00151
F19 -0.00121 -0.00002 0.00341
F20 -0.00056 -0.00047 -0.00437
F21 -0.01145 0.00192 0.01319
F22 -0.00199 0.00122 0.00507
F23 -0.00234 0.00025 -0.00617
F24 0.00154 0.00261 -0.00023
F25 -0.00093 -0.00459 -0.04480
F26 -0.00135 0.00178 -0.00382
F27 -0.00493 -0.00169 -0.00533
F28 -0.00045 0.00294 -0.00074
Mg1 -0.00170 -0.00175 0.00320
Mg2 0.00036 -0.01553 -0.02585
Mg3 0.00003 -0.00147 -0.00050
Mg4 0.00029 0.00250 0.00288
Mg5 -0.00084 -0.00015 -0.00148
Zn1 -0.00023 -0.01504 0.00925
Zn2 0.00023 -0.00253 -0.00817
Zn3 0.00066 -0.00307 -0.00706
Zn4 -0.00864 0.02018 0.00647
Zn5 0.00265 -0.00483 -0.00292
Zn6 0.00153 -0.00451 -0.01498
Zn7 0.01448 0.04886 0.10623
Zn8 0.00652 -0.00995 0.00224
Sn1 0.01613 0.00921 -0.00750
Sn2 0.00246 0.00026 -0.00685
Sn3 -0.02071 0.00321 -0.00076
Sn4 -0.00223 -0.00481 0.01178
Sn5 0.00017 -0.00379 -0.00262

Zn8 moved by 0.01500 -0.00001 -0.00001
O1 0.04561 -0.03580 -0.04833
O2 0.00280 0.00024 0.00102
O3 0.06930 0.02993 -0.02254
O4 -0.00605 -0.00142 0.00362
F1 -0.00133 0.00378 0.00360
F2 -0.00125 -0.00071 -0.00245
F3 0.00481 0.00182 -0.00114
F4 -0.00059 0.00095 -0.00027
F5 -0.00046 0.00182 -0.00052
F6 -0.00059 -0.00075 -0.00055
F7 0.00154 -0.00126 -0.00025
F8 -0.00064 0.00111 -0.00095
F9 -0.00230 -0.00086 0.00019
F10 0.00289 0.00062 0.00062
F11 -0.00013 0.00061 0.00018
F12 0.00148 -0.00049 0.00019
F13 0.00164 -0.00269 -0.00065
F14 0.00161 -0.00008 0.00324
F15 -0.00071 -0.00015 -0.00033
F16 0.00107 0.00219 -0.00090
F17 -0.00476 -0.00058 -0.00076
F18 0.01496 -0.00265 0.02356
F19 -0.00020 -0.00044 0.00082
F20 0.00069 -0.00032 -0.00020
F21 -0.00906 0.00264 0.01348
F22 0.00305 0.00163 0.00010
F23 -0.00614 -0.00029 -0.00310
F24 -0.00851 -0.00279 0.00582
F25 -0.00441 0.00294 -0.00656
F26 0.00637 -0.01136 0.00385
F27 -0.00628 -0.00185 -0.00186
F28 -0.00085 -0.00041 -0.00100
Mg1 -0.00070 -0.00242 0.00030
Mg2 -0.00017 -0.00228 0.00133
Mg3 -0.00023 0.00033 0.00360
Mg4 -0.00035 0.00157 0.00418
Mg5 -0.00033 0.00243 0.00096
Zn1 0.00204 0.00472 -0.00146
Zn2 -0.00038 0.00036 0.00005
Zn3 -0.00565 0.00444 0.00344
Zn4 -0.00648 -0.00004 -0.00750
Zn5 0.00140 -0.00956 -0.00783
Zn6 0.00493 -0.00461 0.01135
Zn7 0.00303 -0.01025 -0.00310
Zn8 -0.18415 0.02423 0.05218
Sn1 0.01193 0.00166 -0.00444
Sn2 -0.00087 -0.00239 -0.00108
Sn3 0.00589 0.01861 -0.00439
Sn4 0.04171 -0.00563 0.00025
Sn5 0.02474 -0.00648 -0.01577

Zn8 moved by -0.01500 0.00001 0.00001
O1 -0.04748 0.03322 0.04643
O2 -0.00122 -0.00049 -0.00100
O3 -0.07569 -0.03857 0.02817
O4 0.00426 0.00128 -0.00703
F1 0.00138 -0.00322 -0.00411
F2 0.00260 -0.00078 0.00209
F3 -0.00244 -0.00060 0.00091
F4 0.00054 0.00062 -0.00083
F5 -0.00027 -0.00171 0.00166
F6 -0.00091 -0.00041 -0.00113
F7 -0.00133 -0.00053 -0.00122
F8 -0.00020 -0.00049 -0.00054
F9 -0.00044 0.00081 0.00007
F10 -0.00202 -0.00104 -0.00179
F11 -0.00131 -0.00008 -0.00018
F12 0.00207 -0.00016 -0.00094
F13 -0.00104 0.00139 -0.00107
F14 -0.00477 0.00060 -0.00495
F15 -0.00001 -0.00064 -0.00108
F16 0.00000 0.00253 -0.00236
F17 0.00242 -0.00063 0.00200
F18 -0.01689 0.00071 -0.02402
F19 -0.00063 -0.00044 -0.00030
F20 -0.00384 0.00061 0.00116
F21 -0.01146 0.00404 0.01147
F22 -0.00319 -0.00140 0.00005
F23 0.00453 0.00187 -0.00272
F24 0.00978 0.00545 -0.00461
F25 0.00595 -0.00402 -0.00139
F26 -0.00794 0.01007 -0.00863
F27 -0.00098 -0.00087 0.00044
F28 0.00263 -0.00046 -0.00216
Mg1 0.00057 -0.00107 -0.00117
Mg2 -0.00076 0.00099 0.00179
Mg3 0.00082 0.00266 -0.00517
Mg4 0.00016 0.00063 0.00691
Mg5 -0.00120 0.00152 0.00284
Zn1 -0.00016 -0.00560 0.00029
Zn2 0.00234 0.00050 0.00293
Zn3 0.00571 -0.00932 -0.00600
Zn4 0.00432 -0.00164 0.01100
Zn5 0.00319 0.00092 -0.00500
Zn6 -0.00449 0.01049 -0.00207
Zn7 -0.00240 0.01337 -0.00230
Zn8 0.19333 -0.01934 -0.05172
Sn1 0.01353 0.00032 -0.00408
Sn2 -0.00064 -0.00219 0.00370
Sn3 -0.00739 -0.01146 0.00504
Sn4 -0.03761 0.00328 0.00301
Sn5 -0.02152 0.00937 0.01761

Zn8 moved by 0.00137 0.01494 -0.00002
O1 -0.01990 0.02665 0.02455
O2 0.00312 0.00177 -0.00074
O3 0.02856 0.02308 -0.00873
O4 -0.00291 0.00274 0.00240
F1 0.00071 -0.00190 -0.00257
F2 0.00035 -0.00039 -0.00006
F3 0.00018 -0.00445 -0.00186
F4 0.00014 0.00000 -0.00049
F5 -0.00001 -0.00745 0.00320
F6 -0.00065 -0.00184 0.00135
F7 -0.00247 -0.00215 0.00289
F8 -0.00012 -0.00393 -0.00043
F9 -0.00368 -0.00104 -0.00090
F10 -0.00090 -0.00039 -0.00274
F11 -0.00099 -0.00095 0.00034
F12 0.00192 -0.00002 -0.00038
F13 -0.00006 0.00375 0.00187
F14 0.00517 0.00220 -0.01356
F15 -0.00048 -0.00151 0.00106
F16 0.00101 0.00324 -0.00302
F17 -0.00071 -0.00110 -0.00082
F18 -0.00454 0.00755 -0.00706
F19 -0.00049 -0.00041 -0.00013
F20 -0.00522 -0.00498 -0.00223
F21 -0.01046 0.00005 0.01109
F22 0.00049 -0.00046 0.00229
F23 -0.00088 0.00438 -0.00661
F24 -0.00980 0.00790 0.00631
F25 0.00227 -0.00300 -0.00155
F26 -0.00667 0.02831 -0.01483
F27 -0.00061 -0.00462 -0.00226
F28 0.00320 0.00113 0.00138
Mg1 0.00139 0.00413 0.00112
Mg2 -0.00046 0.00171 0.00124
Mg3 -0.00160 0.00790 -0.01697
Mg4 -0.00042 0.00145 0.00511
Mg5 -0.00033 0.00030 -0.00060
Zn1 0.00309 0.00593 -0.00369
Zn2 0.00090 0.00095 -0.00142
Zn3 0.00387 -0.00771 0.00830
Zn4 0.00146 -0.00625 0.01027
Zn5 -0.00217 0.01922 0.00132
Zn6 -0.00057 0.00215 0.00024
Zn7 -0.00607 0.01306 0.00272
Zn8 0.00810 -0.09603 0.00896
Sn1 0.01422 0.00588 -0.00048
Sn2 -0.00159 -0.00300 0.00303
Sn3 0.00525 0.01554 -0.00673
Sn4 -0.00010 -0.02127 0.00218
Sn5 -0.00062 -0.01604 -0.00237

Zn8 moved by -0.00137 -0.01494 0.00002
O1 0.01681 -0.02679 -0.02356
O2 -0.00149 -0.00203 0.00079
O3 -0.02978 -0.02786 0.01205
O4 0.00112 -0.00295 -0.00584
F1 -0.00066 0.00244 0.00206
F2 0.00101 -0.00111 -0.00027
F3 0.00219 0.00569 0.00166
F4 -0.00019 0.00156 -0.00059
F5 -0.00071 0.00753 -0.00203
F6 -0.00084 0.00068 -0.00302
F7 0.00263 0.00036 -0.00434
F8 -0.00074 0.00455 -0.00104
F9 0.00091 0.00102 0.00115
F10 0.00178 -0.00005 0.00158
F11 -0.00045 0.00147 -0.00031
F12 0.00164 -0.00062 -0.00038
F13 0.00067 -0.00501 -0.00357
F14 -0.00828 -0.00151 0.01175
F15 -0.00024 0.00072 -0.00246
F16 0.00008 0.00150 -0.00026
F17 -0.00162 -0.00016 0.00207
F18 0.00214 -0.00931 0.00453
F19 -0.00034 -0.00047 0.00064
F20 0.00200 0.00523 0.00317
F21 -0.01007 0.00661 0.01383
F22 -0.00064 0.00066 -0.00215
F23 -0.00079 -0.00278 0.00074
F24 0.01103 -0.00509 -0.00514
F25 -0.00074 0.00186 -0.00640
F26 0.00350 -0.02666 0.00830
F27 -0.00660 0.00189 0.00084
F28 -0.00139 -0.00195 -0.00454
Mg1 -0.00156 -0.00759 -0.00203
Mg2 -0.00046 -0.00298 0.00185
Mg3 0.00214 -0.00485 0.01524
Mg4 0.00023 0.00073 0.00601
Mg5 -0.00120 0.00362 0.00440
Zn1 -0.00115 -0.00689 0.00250
Zn2 0.00106 -0.00006 0.00438
Zn3 -0.00374 0.00270 -0.01080
Zn4 -0.00358 0.00459 -0.00676
Zn5 0.00663 -0.02751 -0.01409
Zn6 0.00102 0.00382 0.00900
Zn7 0.00685 -0.00994 -0.00818
Zn8 -0.00085 0.09099 -0.00518
Sn1 0.01127 -0.00390 -0.00798
Sn2 0.00005 -0.00158 -0.00043
Sn3 -0.00685 -0.00833 0.00744
Sn4 0.00412 0.01899 0.00145
Sn5 0.00402 0.01887 0.00389

Zn8 moved by 0.00006 0.00492 0.01417
O1 -0.04543 0.03664 0.06162
O2 0.00610 -0.00155 -0.00837
O3 -0.01888 -0.00813 0.02060
O4 -0.00454 0.00373 -0.00013
F1 0.00181 -0.00474 -0.00662
F2 -0.00155 -0.00061 -0.00737
F3 -0.00179 -0.00378 0.00148
F4 0.00025 0.00052 -0.00316
F5 -0.00054 0.00070 0.00117
F6 -0.00071 0.00135 -0.00318
F7 0.00061 0.00074 -0.00140
F8 -0.00021 -0.00128 -0.00091
F9 -0.00399 -0.00478 -0.00096
F10 -0.00433 -0.00225 -0.00628
F11 -0.00105 -0.00022 -0.00262
F12 0.00176 -0.00031 -0.00238
F13 -0.00098 0.00193 -0.00625
F14 0.00525 -0.00813 -0.00142
F15 -0.00056 0.00093 -0.00334
F16 0.00041 0.00020 -0.00631
F17 0.00218 -0.00340 0.00297
F18 0.02685 -0.00108 0.04822
F19 -0.00038 -0.00013 -0.00235
F20 -0.00267 -0.00053 0.00321
F21 -0.01076 0.00136 0.01139
F22 0.00268 0.00358 -0.00162
F23 0.00231 0.00294 -0.00774
F24 -0.00078 0.00721 0.00746
F25 0.00160 0.00070 0.00409
F26 0.00145 -0.00086 0.00954
F27 -0.00208 -0.00171 0.00203
F28 0.00047 0.00198 -0.00235
Mg1 0.00097 0.00126 0.00219
Mg2 -0.00064 0.00069 0.00697
Mg3 0.00093 -0.00436 0.00208
Mg4 -0.00021 0.00094 0.01088
Mg5 -0.00104 -0.00103 0.00632
Zn1 0.00098 -0.00244 -0.00447
Zn2 -0.00009 -0.00159 0.00651
Zn3 0.00030 0.00798 0.02243
Zn4 -0.00006 0.00431 0.02603
Zn5 0.00096 0.00281 -0.01836
Zn6 0.00639 -0.01024 0.01301
Zn7 -0.00494 0.01770 -0.00660
Zn8 0.05335 -0.02815 -0.16938
Sn1 0.01381 0.00426 -0.00437
Sn2 -0.00102 0.00152 0.01132
Sn3 -0.00161 0.00035 -0.00698
Sn4 -0.01327 -0.00986 -0.00152
Sn5 -0.00736 -0.00512 0.00489

Zn8 moved by -0.00006 -0.00492 -0.01417
O1 0.04646 -0.04008 -0.06377
O2 -0.00438 0.00128 0.00835
O3 0.01965 0.00370 -0.01857
O4 0.00274 -0.00387 -0.00329
F1 -0.00177 0.00531 0.00607
F2 0.00288 -0.00087 0.00700
F3 0.00417 0.00502 -0.00171
F4 -0.00029 0.00106 0.00204
F5 -0.00019 -0.00058 -0.00003
F6 -0.00079 -0.00251 0.00149
F7 -0.00042 -0.00253 -0.00010
F8 -0.00064 0.00192 -0.00059
F9 0.00119 0.00469 0.00122
F10 0.00524 0.00183 0.00512
F11 -0.00039 0.00075 0.00262
F12 0.00181 -0.00034 0.00163
F13 0.00160 -0.00326 0.00454
F14 -0.00833 0.00872 -0.00015
F15 -0.00016 -0.00170 0.00191
F16 0.00068 0.00452 0.00303
F17 -0.00451 0.00215 -0.00172
F18 -0.02605 -0.00157 -0.04608
F19 -0.00046 -0.00075 0.00287
F20 -0.00051 0.00084 -0.00221
F21 -0.00977 0.00528 0.01356
F22 -0.00281 -0.00333 0.00177
F23 -0.00401 -0.00136 0.00185
F24 0.00217 -0.00452 -0.00634
F25 -0.00006 -0.00180 -0.01202
F26 -0.00329 -0.00084 -0.01390
F27 -0.00513 -0.00100 -0.00341
F28 0.00133 -0.00282 -0.00085
Mg1 -0.00112 -0.00477 -0.00304
Mg2 -0.00028 -0.00200 -0.00383
Mg3 -0.00036 0.00737 -0.00362
Mg4 0.00001 0.00128 0.00022
Mg5 -0.00049 0.00497 -0.00248
Zn1 0.00091 0.00139 0.00333
Zn2 0.00203 0.00243 -0.00351
Zn3 -0.00014 -0.01276 -0.02458
Zn4 -0.00198 -0.00607 -0.02288
Zn5 0.00359 -0.01135 0.00538
Zn6 -0.00588 0.01605 -0.00371
Zn7 0.00566 -0.01460 0.00123
Zn8 -0.05716 0.03060 0.17067
Sn1 0.01167 -0.00226 -0.00419
Sn2 -0.00055 -0.00608 -0.00869
Sn3 0.00018 0.00689 0.00754
Sn4 0.01736 0.00770 0.00517
Sn5 0.01052 0.00793 -0.00334

Sn1 moved by 0.01500 -0.00001 -0.00001
O1 -0.00140 -0.00088 0.00137
O2 -0.00113 -0.00103 0.00039
O3 -0.00008 -0.00034 0.00160
O4 -0.00342 -0.00008 -0.00099
F1 0.00036 -0.00010 0.00005
F2 0.00100 -0.00110 -0.00026
F3 0.00249 0.00129 -0.00003
F4 -0.00029 0.00109 -0.00054
F5 -0.00233 -0.00009 0.00083
F6 -0.00284 0.00029 0.00032
F7 0.00076 -0.00066 -0.00047
F8 0.00059 0.00023 0.00014
F9 0.01295 0.01414 -0.00451
F10 -0.00046 -0.00059 -0.00054
F11 -0.00049 0.00038 0.00011
F12 -0.00656 -0.00132 -0.00625
F13 -0.00110 -0.00050 -0.00003
F14 -0.00442 -0.00526 -0.00123
F15 0.00079 -0.00107 -0.00147
F16 -0.00153 -0.00241 0.00203
F17 -0.00275 -0.00072 -0.00011
F18 -0.00014 -0.00195 -0.00095
F19 0.02103 0.00216 -0.01416
F20 0.02056 0.01104 0.01194
F21 0.02451 0.01432 0.00472
F22 0.00341 0.00010 -0.00207
F23 0.00067 0.00053 -0.00229
F24 0.00195 0.00155 0.00072
F25 -0.00517 -0.00408 -0.00270
F26 -0.00187 -0.00105 -0.00303
F27 -0.01283 0.00136 0.00575
F28 0.00071 -0.00025 -0.00154
Mg1 0.00055 -0.00193 -0.00020
Mg2 -0.00090 -0.00016 0.00135
Mg3 0.00199 0.00130 -0.00115
Mg4 0.02457 -0.00120 -0.02091
Mg5 -0.00986 0.00316 0.00559
Zn1 -0.00967 -0.00191 -0.00420
Zn2 0.00202 -0.00077 0.00155
Zn3 -0.00174 0.00459 -0.00305
Zn4 -0.00174 -0.00005 -0.00049
Zn5 0.02808 0.00469 0.01376
Zn6 -0.00167 0.00858 0.00737
Zn7 -0.00102 0.00302 -0.00679
Zn8 0.00151 0.00090 0.00137
Sn1 -0.09464 -0.03928 0.01291
Sn2 0.00339 -0.00376 0.00158
Sn3 0.00899 -0.00280 0.00249
Sn4 0.00222 -0.00119 0.00147
Sn5 0.00486 0.00188 0.00051

Sn1 moved by -0.01500 0.00001 0.00001
O1 -0.00240 0.00049 0.00013
O2 0.00275 0.00078 -0.00037
O3 0.00045 -0.00437 0.00107
O4 0.00164 -0.00011 -0.00248
F1 -0.00031 0.00068 -0.00054
F2 0.00036 -0.00043 -0.00011
F3 -0.00015 -0.00004 -0.00019
F4 0.00024 0.00049 -0.00056
F5 0.00156 0.00017 0.00033
F6 0.00130 -0.00147 -0.00203
F7 -0.00058 -0.00113 -0.00100
F8 -0.00142 0.00040 -0.00163
F9 -0.01564 -0.01368 0.00460
F10 0.00135 0.00017 -0.00062
F11 -0.00095 0.00015 -0.00010
F12 0.01022 0.00065 0.00537
F13 0.00168 -0.00080 -0.00168
F14 0.00128 0.00582 -0.00059
F15 -0.00148 0.00030 0.00005
F16 0.00256 0.00722 -0.00533
F17 0.00041 -0.00052 0.00138
F18 -0.00200 0.00008 -0.00111
F19 -0.02198 -0.00299 0.01513
F20 -0.02391 -0.01107 -0.01157
F21 -0.05095 -0.00841 0.02089
F22 -0.00363 0.00024 0.00226
F23 -0.00230 0.00103 -0.00352
F24 -0.00060 0.00112 0.00040
F25 0.00675 0.00295 -0.00523
F26 0.00000 -0.00046 -0.00160
F27 0.00569 -0.00405 -0.00704
F28 0.00111 -0.00060 -0.00163
Mg1 -0.00067 -0.00154 -0.00068
Mg2 -0.00003 -0.00114 0.00176
Mg3 -0.00138 0.00171 -0.00048
Mg4 -0.02471 0.00344 0.03252
Mg5 0.00814 0.00079 -0.00184
Zn1 0.01137 0.00093 0.00306
Zn2 -0.00002 0.00165 0.00142
Zn3 0.00203 -0.00937 0.00055
Zn4 -0.00037 -0.00164 0.00391
Zn5 -0.02338 -0.01345 -0.02694
Zn6 0.00205 -0.00277 0.00191
Zn7 0.00164 0.00008 0.00143
Zn8 0.00311 -0.00220 0.00018
Sn1 0.12627 0.04165 -0.02186
Sn2 -0.00496 -0.00085 0.00104
Sn3 -0.01044 0.01012 -0.00189
Sn4 0.00179 -0.00099 0.00208
Sn5 -0.00153 0.00105 0.00111

Sn1 moved by 0.00137 0.01494 -0.00002
O1 -0.00173 -0.00318 0.00168
O2 -0.00004 -0.00586 0.00087
O3 0.00188 -0.01301 0.00023
O4 -0.00161 -0.01077 -0.00173
F1 -0.00007 -0.00092 0.00168
F2 0.00181 -0.00874 0.00142
F3 0.00198 0.00070 0.00332
F4 -0.00020 -0.00204 0.00020
F5 -0.00103 0.00150 -0.00158
F6 0.00014 -0.00141 -0.00337
F7 0.00001 -0.00122 -0.00423
F8 -0.00024 0.00227 -0.00077
F9 0.01226 0.10801 -0.03090
F10 0.00245 -0.00178 0.00293
F11 -0.00042 -0.00109 -0.00052
F12 -0.00451 0.00524 -0.00728
F13 0.00038 0.00189 -0.00205
F14 -0.00805 -0.00301 -0.00376
F15 -0.00135 -0.00409 -0.00380
F16 -0.00456 0.00459 0.00354
F17 -0.00151 -0.00163 0.00437
F18 -0.00091 -0.00882 -0.00183
F19 0.00623 0.00799 -0.00626
F20 0.00920 0.01717 0.01340
F21 0.00110 0.02176 0.01394
F22 0.00265 -0.00771 -0.00229
F23 -0.00113 0.00326 -0.00384
F24 0.00210 -0.00110 -0.00255
F25 -0.00149 -0.00255 -0.00377
F26 -0.00133 -0.00212 -0.00448
F27 -0.00648 0.00675 0.00462
F28 0.00098 -0.00030 -0.00394
Mg1 -0.00044 -0.00205 -0.00265
Mg2 -0.00015 0.00356 0.00151
Mg3 0.00043 0.00103 0.00359
Mg4 -0.00040 -0.01114 0.00351
Mg5 0.00187 0.00017 0.01386
Zn1 -0.00372 -0.00222 0.00953
Zn2 -0.00220 0.00786 0.00542
Zn3 0.01696 0.02450 -0.00794
Zn4 -0.00178 -0.00234 -0.00156
Zn5 0.01385 -0.00759 0.00106
Zn6 0.00590 0.02211 0.00858
Zn7 -0.00002 0.00438 -0.01277
Zn8 0.00288 0.00434 0.00256
Sn1 -0.03717 -0.17778 0.01662
Sn2 -0.00387 0.00251 -0.00383
Sn3 0.00148 0.01355 -0.00398
Sn4 0.00177 0.00248 0.00295
Sn5 -0.00200 0.01693 0.00026

Sn1 moved by -0.00137 -0.01494 0.00002
O1 -0.00208 0.00274 -0.00013
O2 0.00168 0.00554 -0.00089
O3 -0.00151 0.00839 0.00248
O4 -0.00024 0.01057 -0.00173
F1 0.00012 0.00149 -0.00217
F2 -0.00047 0.00720 -0.00182
F3 0.00041 0.00056 -0.00351
F4 0.00014 0.00361 -0.00132
F5 0.00029 -0.00137 0.00267
F6 -0.00164 0.00034 0.00166
F7 0.00018 -0.00057 0.00275
F8 -0.00061 -0.00157 -0.00075
F9 -0.01619 -0.11866 0.03500
F10 -0.00157 0.00135 -0.00409
F11 -0.00101 0.00163 0.00050
F12 0.00811 -0.00579 0.00661
F13 0.00022 -0.00322 0.00038
F14 0.00498 0.00338 0.00202
F15 0.00062 0.00335 0.00231
F16 0.00565 0.00007 -0.00681
F17 -0.00085 0.00040 -0.00307
F18 -0.00122 0.00691 -0.00018
F19 -0.00696 -0.00876 0.00670
F20 -0.01262 -0.01693 -0.01300
F21 -0.02170 -0.01498 0.01097
F22 -0.00274 0.00787 0.00238
F23 -0.00051 -0.00174 -0.00194
F24 -0.00079 0.00371 0.00372
F25 0.00298 0.00149 -0.00418
F26 -0.00051 0.00054 -0.00015
F27 -0.00061 -0.00948 -0.00622
F28 0.00083 -0.00057 0.00076
Mg1 0.00030 -0.00149 0.00178
Mg2 -0.00077 -0.00487 0.00166
Mg3 0.00015 0.00199 -0.00522
Mg4 0.00032 0.01334 0.00738
Mg5 -0.00346 0.00364 -0.01015
Zn1 0.00559 0.00131 -0.01056
Zn2 0.00411 -0.00699 -0.00231
Zn3 -0.01700 -0.02952 0.00555
Zn4 -0.00035 0.00071 0.00495
Zn5 -0.00931 -0.00077 -0.01381
Zn6 -0.00531 -0.01600 0.00085
Zn7 0.00065 -0.00129 0.00724
Zn8 0.00169 -0.00559 -0.00107
Sn1 0.06370 0.19007 -0.02811
Sn2 0.00234 -0.00701 0.00646
Sn3 -0.00283 -0.00644 0.00455
Sn4 0.00226 -0.00460 0.00055
Sn5 0.00543 -0.01395 0.00132

Sn1 moved by 0.00006 0.00492 0.01417
O1 -0.00174 0.00031 -0.00222
O2 0.00169 -0.00010 0.00426
O3 -0.00126 -0.00201 0.00145
O4 -0.00128 -0.00181 0.00404
F1 0.00007 0.00234 -0.00302
F2 0.00063 -0.00224 0.00076
F3 -0.00001 0.00473 -0.00178
F4 -0.00009 0.00175 -0.00326
F5 -0.00196 0.00178 -0.00927
F6 0.00213 -0.00800 -0.00561
F7 -0.00077 -0.00528 -0.01260
F8 0.00046 0.00440 -0.00797
F9 -0.00036 0.00922 0.01243
F10 0.00031 0.00102 -0.00317
F11 -0.00080 -0.00098 -0.00368
F12 -0.00897 0.00121 -0.00149
F13 0.00175 0.00141 -0.00834
F14 -0.00347 -0.00663 0.00554
F15 -0.00237 -0.00863 -0.00327
F16 0.00312 0.00968 -0.00149
F17 -0.00073 0.00087 0.00091
F18 -0.00092 -0.00311 0.00135
F19 -0.00916 0.00087 0.02942
F20 0.00296 0.01048 0.01949
F21 -0.00717 0.01245 0.04007
F22 0.00100 -0.00492 0.00427
F23 -0.00399 0.00622 -0.01358
F24 0.00410 -0.00907 -0.00277
F25 0.00138 0.00060 -0.00160
F26 -0.00175 -0.00779 -0.00660
F27 0.00567 -0.00106 -0.00034
F28 0.00118 -0.00331 -0.00951
Mg1 0.00079 -0.00600 0.00653
Mg2 -0.00060 0.00163 0.00849
Mg3 -0.00023 0.00683 0.01371
Mg4 -0.02322 -0.00525 0.00978
Mg5 0.01242 0.01301 0.03628
Zn1 -0.00929 0.01153 0.03232
Zn2 -0.00164 0.00781 0.00162
Zn3 -0.00002 -0.00241 -0.00873
Zn4 -0.00143 -0.00678 0.00883
Zn5 0.02042 0.00569 -0.00991
Zn6 0.00516 0.01022 -0.00278
Zn7 -0.00169 -0.00556 0.00019
Zn8 0.00234 0.00449 0.00006
Sn1 0.01673 -0.03886 -0.12002
Sn2 -0.00068 -0.01013 0.00192
Sn3 -0.00259 0.00010 -0.00782
Sn4 0.00248 0.00172 0.01084
Sn5 0.00135 0.00763 -0.00372

Sn1 moved by -0.00006 -0.00492 -0.01417
O1 -0.00205 -0.00067 0.00369
O2 -0.00007 -0.00016 -0.00421
O3 0.00163 -0.00255 0.00117
O4 -0.00049 0.00166 -0.00745
F1 -0.00003 -0.00177 0.00254
F2 0.00072 0.00068 -0.00109
F3 0.00240 -0.00356 0.00153
F4 0.00003 -0.00021 0.00219
F5 0.00124 -0.00172 0.01045
F6 -0.00359 0.00679 0.00394
F7 0.00096 0.00349 0.01111
F8 -0.00132 -0.00384 0.00651
F9 -0.00244 -0.00869 -0.01229
F10 0.00060 -0.00145 0.00203
F11 -0.00063 0.00149 0.00371
F12 0.01243 -0.00182 0.00100
F13 -0.00113 -0.00267 0.00662
F14 0.00035 0.00710 -0.00742
F15 0.00162 0.00775 0.00189
F16 -0.00204 -0.00490 -0.00170
F17 -0.00163 -0.00211 0.00029
F18 -0.00122 0.00124 -0.00341
F19 0.00700 -0.00114 -0.02512
F20 -0.00746 -0.01153 -0.02158
F21 -0.01327 -0.00574 -0.01510
F22 -0.00120 0.00517 -0.00402
F23 0.00231 -0.00457 0.00764
F24 -0.00282 0.01185 0.00392
F25 0.00021 -0.00162 -0.00640
F26 -0.00008 0.00633 0.00193
F27 -0.01289 -0.00181 -0.00133
F28 0.00061 0.00248 0.00633
Mg1 -0.00095 0.00259 -0.00742
Mg2 -0.00032 -0.00286 -0.00542
Mg3 0.00078 -0.00383 -0.01533
Mg4 0.02273 0.00730 0.00114
Mg5 -0.01375 -0.00896 -0.03207
Zn1 0.01133 -0.01264 -0.03381
Zn2 0.00358 -0.00688 0.00129
Zn3 0.00027 -0.00226 0.00620
Zn4 -0.00073 0.00502 -0.00540
Zn5 -0.01610 -0.01430 -0.00268
Zn6 -0.00468 -0.00442 0.01193
Zn7 0.00237 0.00872 -0.00546
Zn8 0.00224 -0.00584 0.00156
Sn1 0.01156 0.04111 0.11086
Sn2 -0.00086 0.00557 0.00062
Sn3 0.00110 0.00694 0.00850
Sn4 0.00161 -0.00400 -0.00723
Sn5 0.00201 -0.00469 0.00534

Sn2 moved by 0.01500 -0.00001 -0.00001
O1 -0.00508 0.00013 0.00065
O2 0.05688 -0.03318 -0.02039
O3 0.00412 -0.00639 0.00141
O4 0.00424 0.00081 0.00064
F1 -0.01105 0.00333 0.00403
F2 -0.00908 -0.00323 -0.00585
F3 -0.00089 0.00140 -0.00239
F4 0.01196 -0.00729 0.00256
F5 0.00032 0.00014 0.00075
F6 0.00029 -0.00157 -0.00060
F7 -0.00114 -0.00052 -0.00096
F8 -0.00126 -0.00058 0.00044
F9 -0.00717 0.00023 -0.00071
F10 0.03811 -0.01125 0.03075
F11 -0.00312 0.00408 -0.00128
F12 0.00588 0.00488 -0.00190
F13 0.00121 -0.00728 -0.00466
F14 0.00084 0.00026 0.00372
F15 -0.00121 -0.00165 -0.00097
F16 0.02126 0.00277 -0.00197
F17 0.00172 -0.00044 0.00050
F18 -0.00274 -0.00011 -0.00115
F19 -0.00413 -0.00203 0.00050
F20 -0.00246 0.00008 0.00041
F21 -0.01201 0.00116 0.01571
F22 -0.00215 0.00122 0.00122
F23 -0.00385 0.00051 0.00025
F24 -0.00026 0.00219 0.00046
F25 0.00096 -0.00028 -0.00378
F26 -0.00076 -0.00054 -0.00246
F27 -0.00291 -0.00127 -0.00043
F28 0.00190 -0.00035 -0.00142
Mg1 -0.00801 -0.01406 0.00580
Mg2 0.01102 0.00902 -0.00274
Mg3 -0.00046 0.00396 0.00047
Mg4 -0.00408 0.01890 0.00273
Mg5 0.00102 -0.00168 0.00178
Zn1 0.00132 -0.00073 -0.00073
Zn2 -0.00487 -0.01077 0.00360
Zn3 0.03229 -0.01321 -0.01844
Zn4 0.03037 0.00524 0.01576
Zn5 0.00189 -0.00339 -0.00804
Zn6 0.00118 0.00603 0.00784
Zn7 0.00240 0.00174 -0.00610
Zn8 0.00216 -0.00147 0.00081
Sn1 0.01694 -0.00246 -0.00299
Sn2 -0.14190 0.04891 0.00228
Sn3 -0.00085 0.00443 -0.00046
Sn4 -0.00028 -0.00097 -0.00469
Sn5 -0.01863 0.00531 -0.00999

Sn2 moved by -0.01500 0.00001 0.00001
O1 0.00126 -0.00056 0.00079
O2 -0.05385 0.03080 0.01847
O3 -0.00373 0.00175 0.00122
O4 -0.00610 -0.00101 -0.00412
F1 0.01115 -0.00272 -0.00471
F2 0.01049 0.00189 0.00560
F3 0.00330 -0.00018 0.00218
F4 -0.01217 0.00864 -0.00359
F5 -0.00104 -0.00007 0.00042
F6 -0.00176 0.00039 -0.00108
F7 0.00132 -0.00128 -0.00053
F8 0.00038 0.00124 -0.00193
F9 0.00438 -0.00037 0.00106
F10 -0.03571 0.01044 -0.02958
F11 0.00178 -0.00350 0.00130
F12 -0.00239 -0.00543 0.00114
F13 -0.00052 0.00595 0.00293
F14 -0.00393 0.00022 -0.00552
F15 0.00045 0.00090 -0.00047
F16 -0.01755 0.00290 -0.00170
F17 -0.00412 -0.00079 0.00078
F18 0.00061 -0.00173 -0.00086
F19 0.00328 0.00112 0.00003
F20 -0.00072 0.00021 0.00056
F21 -0.00851 0.00549 0.00926
F22 0.00206 -0.00102 -0.00109
F23 0.00214 0.00100 -0.00616
F24 0.00155 0.00051 0.00068
F25 0.00058 -0.00083 -0.00417
F26 -0.00108 -0.00098 -0.00218
F27 -0.00432 -0.00145 -0.00097
F28 -0.00010 -0.00051 -0.00175
Mg1 0.00772 0.01064 -0.00680
Mg2 -0.01182 -0.01060 0.00596
Mg3 0.00101 -0.00092 -0.00212
Mg4 0.00372 -0.01658 0.00836
Mg5 -0.00247 0.00566 0.00200
Zn1 0.00058 -0.00026 -0.00042
Zn2 0.00671 0.01180 -0.00058
Zn3 -0.03220 0.00815 0.01548
Zn4 -0.03258 -0.00676 -0.01200
Zn5 0.00265 -0.00517 -0.00478
Zn6 -0.00070 -0.00026 0.00138
Zn7 -0.00173 0.00135 0.00084
Zn8 0.00239 0.00016 0.00076
Sn1 0.00858 0.00454 -0.00558
Sn2 0.13491 -0.05194 0.00007
Sn3 -0.00061 0.00276 0.00110
Sn4 0.00447 -0.00126 0.00827
Sn5 0.02213 -0.00228 0.01200

Sn2 moved by 0.00137 0.01494 -0.00002
O1 0.00038 0.00288 -0.00174
O2 -0.03814 0.05994 0.01908
O3 -0.00050 -0.00286 -0.00472
O4 -0.00224 -0.00318 -0.00963
F1 -0.00031 0.01105 -0.00121
F2 -0.00025 0.00422 -0.00393
F3 0.00206 0.00183 0.00087
F4 -0.00345 0.00574 0.00061
F5 0.00030 -0.00369 0.00428
F6 -0.00106 -0.01028 -0.00081
F7 0.00010 -0.00426 -0.00134
F8 -0.00223 -0.00183 0.00375
F9 -0.00196 0.00017 0.00493
F10 -0.00295 0.01718 -0.00952
F11 0.00474 -0.00234 0.00267
F12 0.00535 -0.00807 0.00053
F13 -0.00170 -0.00571 -0.00615
F14 0.00005 0.00577 -0.00367
F15 -0.00145 -0.00765 -0.00194
F16 -0.00063 0.01787 -0.00007
F17 -0.00226 0.00320 0.00422
F18 -0.00109 -0.00070 -0.00484
F19 -0.00092 -0.00423 0.00221
F20 -0.00074 0.00080 0.00320
F21 -0.01137 0.00144 0.01739
F22 0.00126 -0.00330 -0.00235
F23 -0.00401 0.00254 -0.00855
F24 0.00172 -0.00051 -0.00168
F25 -0.00002 -0.00194 -0.00501
F26 -0.00101 -0.00182 -0.00400
F27 -0.00428 -0.00124 0.00062
F28 0.00094 -0.00399 -0.00310
Mg1 -0.01089 -0.00176 -0.02161
Mg2 0.01448 0.00458 -0.00350
Mg3 0.00012 0.01077 0.00038
Mg4 0.01045 0.02452 0.00168
Mg5 -0.00429 0.01546 0.00591
Zn1 0.00140 0.00368 -0.00217
Zn2 -0.00887 0.02902 0.01384
Zn3 -0.00464 -0.02620 -0.00386
Zn4 0.00355 -0.01096 0.01512
Zn5 0.00154 -0.00436 -0.00947
Zn6 0.00118 0.00767 0.00866
Zn7 0.00171 -0.00226 -0.00438
Zn8 0.00219 -0.00143 0.00503
Sn1 0.01164 0.00552 -0.01416
Sn2 0.03547 -0.12374 -0.02950
Sn3 -0.00181 0.00652 0.00277
Sn4 0.00200 -0.00314 0.01446
Sn5 0.01037 -0.00087 0.03066

Sn2 moved by -0.00137 -0.01494 0.00002
O1 -0.00413 -0.00324 0.00325
O2 0.04192 -0.06194 -0.02123
O3 0.00090 -0.00186 0.00731
O4 0.00042 0.00294 0.00629
F1 0.00032 -0.01056 0.00081
F2 0.00151 -0.00594 0.00356
F3 0.00032 -0.00065 -0.00105
F4 0.00327 -0.00582 -0.00106
F5 -0.00103 0.00378 -0.00317
F6 -0.00046 0.00911 -0.00088
F7 0.00008 0.00246 -0.00016
F8 0.00140 0.00243 -0.00527
F9 -0.00077 -0.00015 -0.00468
F10 0.00367 -0.01743 0.00813
F11 -0.00625 0.00283 -0.00268
F12 -0.00173 0.00745 -0.00128
F13 0.00224 0.00446 0.00437
F14 -0.00315 -0.00528 0.00185
F15 0.00076 0.00685 0.00055
F16 0.00246 -0.01266 -0.00337
F17 -0.00011 -0.00446 -0.00294
F18 -0.00104 -0.00118 0.00279
F19 0.00011 0.00337 -0.00165
F20 -0.00243 -0.00048 -0.00222
F21 -0.00918 0.00525 0.00759
F22 -0.00141 0.00349 0.00252
F23 0.00234 -0.00090 0.00263
F24 -0.00042 0.00322 0.00279
F25 0.00157 0.00083 -0.00292
F26 -0.00083 0.00033 -0.00067
F27 -0.00295 -0.00146 -0.00203
F28 0.00088 0.00314 -0.00013
Mg1 0.01091 -0.00152 0.02092
Mg2 -0.01564 -0.00582 0.00667
Mg3 0.00047 -0.00775 -0.00194
Mg4 -0.01031 -0.02217 0.00933
Mg5 0.00264 -0.01142 -0.00200
Zn1 0.00049 -0.00468 0.00108
Zn2 0.01109 -0.02844 -0.01114
Zn3 0.00460 0.02133 0.00147
Zn4 -0.00581 0.00896 -0.01171
Zn5 0.00302 -0.00424 -0.00331
Zn6 -0.00075 -0.00175 0.00056
Zn7 -0.00107 0.00543 -0.00105
Zn8 0.00240 0.00011 -0.00345
Sn1 0.01378 -0.00362 0.00554
Sn2 -0.03963 0.12214 0.03408
Sn3 0.00037 0.00070 -0.00221
Sn4 0.00208 0.00084 -0.01082
Sn5 -0.00697 0.00404 -0.02905

Sn2 moved by 0.00006 0.00492 0.01417
O1 -0.00096 -0.00146 -0.00647
O2 -0.05245 0.05318 0.04312
O3 0.00442 -0.01005 -0.01234
O4 -0.00268 -0.01058 -0.00544
F1 -0.00234 0.00337 0.00042
F2 0.00288 -0.00145 0.00482
F3 0.00051 0.00249 -0.00606
F4 0.00066 0.00764 0.01220
F5 -0.00043 0.00143 -0.00108
F6 -0.00090 -0.00358 0.00194
F7 0.00005 -0.00204 -0.00097
F8 -0.00028 0.00269 -0.00144
F9 0.00126 0.00274 0.00288
F10 0.03177 -0.01170 0.04242
F11 -0.00034 0.00392 0.00811
F12 0.00195 -0.00288 0.00348
F13 -0.00096 -0.00656 0.00060
F14 0.00096 0.00472 -0.00739
F15 -0.00015 -0.00209 0.00265
F16 -0.00103 0.00863 0.01427
F17 0.00080 0.00080 -0.00741
F18 -0.00277 -0.00331 -0.00586
F19 -0.00036 -0.00099 0.00329
F20 -0.00075 0.00049 -0.00146
F21 -0.00992 0.00442 0.01360
F22 0.00115 -0.00345 -0.00159
F23 -0.00614 0.00347 -0.00382
F24 0.00296 -0.00362 -0.00634
F25 -0.00037 -0.00166 -0.00947
F26 -0.00111 -0.00178 -0.00638
F27 -0.00474 -0.00047 -0.00323
F28 0.00106 -0.00257 -0.00193
Mg1 0.00111 -0.02391 0.00939
Mg2 -0.00181 -0.00532 -0.00762
Mg3 0.00062 0.00520 0.00031
Mg4 0.00231 0.00384 -0.00245
Mg5 -0.00187 0.00767 -0.00113
Zn1 0.00098 -0.00021 0.00327
Zn2 0.00034 0.01894 -0.00969
Zn3 -0.01557 -0.01007 0.00097
Zn4 0.01611 0.01171 0.00343
Zn5 0.00157 -0.00750 -0.00042
Zn6 0.00111 0.00801 0.00481
Zn7 0.00042 -0.00075 0.00536
Zn8 0.00003 0.00098 0.01155
Sn1 0.01253 -0.00234 -0.00514
Sn2 0.01301 -0.07193 -0.15293
Sn3 -0.00077 0.00854 0.00960
Sn4 -0.00103 0.00709 0.01985
Sn5 0.00908 0.02036 0.04571

Sn2 moved by -0.00006 -0.00492 -0.01417
O1 -0.00279 0.00110 0.00799
O2 0.05784 -0.05739 -0.04589
O3 -0.00410 0.00551 0.01497
O4 0.00087 0.01050 0.00194
F1 0.00236 -0.00277 -0.00085
F2 -0.00160 -0.00011 -0.00528
F3 0.00186 -0.00125 0.00586
F4 -0.00072 -0.00612 -0.01327
F5 -0.00030 -0.00136 0.00226
F6 -0.00059 0.00241 -0.00362
F7 0.00013 0.00024 -0.00048
F8 -0.00058 -0.00207 -0.00001
F9 -0.00407 -0.00275 -0.00274
F10 -0.02829 0.01050 -0.04078
F11 -0.00108 -0.00340 -0.00809
F12 0.00158 0.00230 -0.00419
F13 0.00155 0.00526 -0.00223
F14 -0.00413 -0.00429 0.00560
F15 -0.00059 0.00130 -0.00409
F16 0.00213 -0.00394 -0.01750
F17 -0.00313 -0.00199 0.00865
F18 0.00067 0.00147 0.00378
F19 -0.00046 0.00013 -0.00278
F20 -0.00244 -0.00021 0.00240
F21 -0.01061 0.00228 0.01128
F22 -0.00130 0.00366 0.00171
F23 0.00440 -0.00179 -0.00194
F24 -0.00161 0.00625 0.00747
F25 0.00193 0.00057 0.00152
F26 -0.00074 0.00024 0.00174
F27 -0.00248 -0.00227 0.00182
F28 0.00074 0.00168 -0.00122
Mg1 -0.00125 0.02029 -0.01037
Mg2 0.00100 0.00409 0.01069
Mg3 -0.00005 -0.00215 -0.00198
Mg4 -0.00255 -0.00183 0.01353
Mg5 0.00035 -0.00373 0.00486
Zn1 0.00091 -0.00073 -0.00444
Zn2 0.00164 -0.01806 0.01282
Zn3 0.01573 0.00529 -0.00326
Zn4 -0.01817 -0.01342 -0.00016
Zn5 0.00300 -0.00102 -0.01238
Zn6 -0.00069 -0.00216 0.00453
Zn7 0.00021 0.00383 -0.01076
Zn8 0.00459 -0.00227 -0.00999
Sn1 0.01294 0.00427 -0.00328
Sn2 -0.02071 0.07255 0.15635
Sn3 -0.00068 -0.00145 -0.00894
Sn4 0.00497 -0.00922 -0.01620
Sn5 -0.00576 -0.01792 -0.04505

Sn3 moved by 0.01500 -0.00001 -0.00001
O1 -0.00495 0.00259 -0.00198
O2 0.00324 0.00202 -0.00008
O3 0.02458 0.00382 -0.00511
O4 0.02827 -0.01012 -0.01686
F1 -0.00071 0.00036 -0.00069
F2 -0.00023 -0.00009 -0.00012
F3 -0.00403 0.00140 -0.00006
F4 0.00033 0.00121 -0.00028
F5 0.00052 0.00064 0.00138
F6 0.00058 -0.00161 -0.00078
F7 -0.00023 -0.00091 -0.00081
F8 -0.00200 -0.00066 -0.00136
F9 -0.00185 -0.00143 0.00055
F10 0.00103 -0.00034 -0.00023
F11 -0.00072 0.00010 0.00009
F12 0.00210 -0.00070 -0.00017
F13 0.00023 -0.00044 -0.00104
F14 -0.00025 0.00106 -0.00150
F15 -0.00259 -0.00079 -0.00047
F16 0.00061 0.00297 -0.00171
F17 0.00826 -0.00346 0.00101
F18 -0.00406 0.00043 -0.00029
F19 -0.00168 0.00050 0.00066
F20 -0.00300 0.00038 -0.00021
F21 -0.01412 0.00303 0.01359
F22 -0.00769 -0.00198 -0.00528
F23 0.00003 0.00070 -0.00256
F24 0.00017 0.00197 0.00049
F25 0.00846 -0.01003 -0.00327
F26 -0.00091 -0.00076 -0.00199
F27 -0.00205 -0.00088 -0.00017
F28 0.00108 -0.00041 -0.00162
Mg1 -0.00722 -0.00115 -0.00445
Mg2 0.00127 -0.00044 0.00158
Mg3 0.00011 0.00108 -0.00112
Mg4 -0.00147 -0.00009 0.00795
Mg5 0.00007 0.00224 0.00191
Zn1 0.00171 -0.00011 -0.00075
Zn2 -0.01199 0.00443 0.00429
Zn3 0.00040 -0.00228 -0.00088
Zn4 -0.00041 -0.00077 0.00221
Zn5 0.00123 -0.00750 -0.00718
Zn6 0.02942 -0.00448 -0.01603
Zn7 0.02172 0.00417 0.01733
Zn8 0.00885 0.00486 -0.00211
Sn1 0.02241 0.00217 -0.00666
Sn2 -0.00089 -0.00338 0.00161
Sn3 -0.08374 0.02962 0.02309
Sn4 -0.00172 -0.00557 0.00329
Sn5 -0.00824 -0.01131 0.00678

Sn3 moved by -0.01500 0.00001 0.00001
O1 0.00114 -0.00309 0.00356
O2 -0.00155 -0.00229 0.00013
O3 -0.02440 -0.00836 0.00776
O4 -0.03037 0.01050 0.01411
F1 0.00074 0.00022 0.00022
F2 0.00154 -0.00141 -0.00025
F3 0.00653 -0.00017 -0.00020
F4 -0.00038 0.00036 -0.00080
F5 -0.00123 -0.00054 -0.00023
F6 -0.00205 0.00045 -0.00090
F7 0.00041 -0.00087 -0.00067
F8 0.00113 0.00132 -0.00010
F9 -0.00090 0.00146 -0.00031
F10 -0.00011 -0.00010 -0.00091
F11 -0.00071 0.00042 -0.00007
F12 0.00143 0.00005 -0.00057
F13 0.00039 -0.00086 -0.00066
F14 -0.00283 -0.00058 -0.00027
F15 0.00183 0.00001 -0.00096
F16 0.00048 0.00176 -0.00155
F17 -0.01080 0.00225 0.00007
F18 0.00195 -0.00238 -0.00174
F19 0.00086 -0.00137 -0.00016
F20 -0.00016 -0.00007 0.00117
F21 -0.00639 0.00362 0.01136
F22 0.00781 0.00227 0.00549
F23 -0.00173 0.00087 -0.00331
F24 0.00112 0.00071 0.00064
F25 -0.00984 0.00935 -0.00498
F26 -0.00092 -0.00072 -0.00267
F27 -0.00522 -0.00185 -0.00125
F28 0.00073 -0.00043 -0.00156
Mg1 0.00697 -0.00232 0.00356
Mg2 -0.00216 -0.00085 0.00152
Mg3 0.00045 0.00192 -0.00050
Mg4 0.00124 0.00230 0.00311
Mg5 -0.00159 0.00168 0.00191
Zn1 0.00019 -0.00092 -0.00038
Zn2 0.01377 -0.00353 -0.00135
Zn3 -0.00035 -0.00256 -0.00160
Zn4 -0.00174 -0.00090 0.00118
Zn5 0.00330 -0.00107 -0.00559
Zn6 -0.02894 0.01062 0.02584
Zn7 -0.02105 -0.00105 -0.02321
Zn8 -0.00443 -0.00607 0.00363
Sn1 0.00298 -0.00037 -0.00179
Sn2 -0.00065 -0.00121 0.00097
Sn3 0.08569 -0.02352 -0.02270
Sn4 0.00593 0.00337 0.00033
Sn5 0.01178 0.01398 -0.00528

Sn3 moved by 0.00137 0.01494 -0.00002
O1 -0.00425 0.00537 0.00257
O2 -0.00144 -0.00225 -0.00615
O3 0.02218 0.09939 -0.02062
O4 -0.01576 0.04505 0.02827
F1 -0.00003 0.00281 -0.00239
F2 0.00177 -0.00104 -0.00284
F3 0.00948 0.00332 -0.01077
F4 0.00038 0.00118 -0.00428
F5 -0.00015 -0.00346 -0.00231
F6 -0.00117 0.00233 -0.00063
F7 0.00020 -0.00221 -0.00121
F8 -0.00026 -0.00121 -0.00400
F9 -0.00177 -0.00987 0.00239
F10 -0.00088 0.00226 -0.00286
F11 -0.00104 0.00062 -0.00316
F12 0.00126 -0.00180 0.00428
F13 0.00017 -0.00208 0.00081
F14 -0.00384 -0.00845 -0.00044
F15 0.00076 0.00181 -0.00337
F16 -0.00045 -0.00082 -0.00051
F17 -0.00751 0.00850 -0.01168
F18 -0.00469 -0.00120 -0.00408
F19 -0.00022 0.00013 0.00560
F20 -0.00101 -0.00325 -0.00169
F21 -0.00813 0.00095 0.01081
F22 0.00305 0.01069 0.00705
F23 0.00308 -0.00190 0.00207
F24 0.00122 -0.00289 0.00091
F25 -0.00853 0.01430 -0.00060
F26 -0.00089 -0.00851 -0.00037
F27 -0.00391 -0.00616 -0.00263
F28 0.00079 -0.00301 -0.00162
Mg1 -0.00038 -0.00293 0.01217
Mg2 -0.00090 -0.00171 0.00657
Mg3 0.00041 0.00550 -0.00083
Mg4 -0.00037 0.00499 -0.00602
Mg5 -0.00099 0.00220 -0.00123
Zn1 0.00141 0.00633 0.00302
Zn2 0.00568 -0.00414 0.01211
Zn3 0.00198 0.00434 0.00049
Zn4 -0.00162 -0.00212 -0.00028
Zn5 0.00148 0.01205 -0.00300
Zn6 -0.00625 -0.00585 0.00399
Zn7 0.00108 -0.00871 0.00326
Zn8 0.01795 0.01045 -0.00670
Sn1 0.00728 0.01171 -0.01170
Sn2 0.00005 0.00043 0.00563
Sn3 0.01737 -0.22267 -0.00465
Sn4 -0.01054 0.00457 -0.01171
Sn5 -0.01214 0.04704 0.02233

Sn3 moved by -0.00137 -0.01494 0.00002
O1 0.00041 -0.00567 -0.00108
O2 0.00308 0.00204 0.00610
O3 -0.01992 -0.09461 0.02058
O4 0.01325 -0.04447 -0.03024
F1 0.00007 -0.00220 0.00187
F2 -0.00044 -0.00040 0.00246
F3 -0.00716 -0.00224 0.01057
F4 -0.00043 0.00040 0.00316
F5 -0.00058 0.00352 0.00350
F6 -0.00032 -0.00354 -0.00103
F7 -0.00003 0.00042 -0.00026
F8 -0.00059 0.00176 0.00251
F9 -0.00101 0.00983 -0.00214
F10 0.00176 -0.00265 0.00165
F11 -0.00040 -0.00010 0.00316
F12 0.00232 0.00115 -0.00507
F13 0.00044 0.00079 -0.00253
F14 0.00073 0.00897 -0.00135
F15 -0.00148 -0.00263 0.00200
F16 0.00153 0.00558 -0.00279
F17 0.00512 -0.00987 0.01284
F18 0.00251 -0.00058 0.00201
F19 -0.00063 -0.00104 -0.00513
F20 -0.00221 0.00355 0.00269
F21 -0.01249 0.00574 0.01417
F22 -0.00310 -0.01048 -0.00675
F23 -0.00472 0.00348 -0.00792
F24 0.00008 0.00560 0.00025
F25 0.01001 -0.01554 -0.00732
F26 -0.00095 0.00704 -0.00426
F27 -0.00329 0.00347 0.00126
F28 0.00103 0.00215 -0.00154
Mg1 0.00021 -0.00044 -0.01298
Mg2 -0.00001 0.00042 -0.00345
Mg3 0.00016 -0.00248 -0.00084
Mg4 0.00018 -0.00277 0.01728
Mg5 -0.00054 0.00179 0.00506
Zn1 0.00047 -0.00730 -0.00425
Zn2 -0.00372 0.00492 -0.00919
Zn3 -0.00188 -0.00926 -0.00294
Zn4 -0.00051 0.00039 0.00374
Zn5 0.00311 -0.02080 -0.00994
Zn6 0.00674 0.01156 0.00515
Zn7 -0.00034 0.01184 -0.00844
Zn8 -0.01322 -0.01168 0.00817
Sn1 0.01838 -0.00968 0.00322
Sn2 -0.00160 -0.00505 -0.00296
Sn3 -0.01983 0.21921 0.00611
Sn4 0.01451 -0.00682 0.01519
Sn5 0.01524 -0.04326 -0.02034

Sn3 moved by 0.00006 0.00492 0.01417
O1 -0.00247 0.00672 0.00076
O2 0.00096 -0.01123 -0.00410
O3 -0.00270 0.01413 0.02346
O4 -0.02123 0.02946 0.06007
F1 -0.00045 0.00145 -0.00654
F2 0.00231 -0.00710 -0.00436
F3 0.00841 -0.00089 -0.00197
F4 0.00041 -0.00204 -0.00938
F5 -0.00001 -0.00557 -0.00120
F6 -0.00144 0.00381 -0.00757
F7 -0.00022 -0.00150 -0.00350
F8 -0.00092 -0.00631 -0.00532
F9 -0.00174 -0.00231 0.00044
F10 -0.00105 0.00257 -0.00786
F11 -0.00126 -0.00210 -0.00709
F12 0.00252 0.00171 -0.00038
F13 0.00001 0.00113 -0.00307
F14 -0.00479 -0.00297 0.00200
F15 0.00086 0.00166 -0.00980
F16 0.00016 0.00094 -0.00362
F17 -0.00988 0.00113 -0.00477
F18 0.00092 -0.00496 0.00491
F19 -0.00150 0.00185 0.00183
F20 -0.00085 -0.00062 0.00374
F21 -0.00893 -0.00053 0.01542
F22 -0.00632 0.00391 0.00480
F23 -0.00058 0.00122 -0.00540
F24 -0.00003 0.00291 0.00388
F25 -0.00193 0.00719 0.01851
F26 -0.00077 -0.00152 -0.00130
F27 -0.00361 -0.00348 0.00146
F28 0.00110 0.00000 -0.00445
Mg1 -0.00468 0.00858 0.02517
Mg2 -0.00067 0.00339 0.01345
Mg3 0.00007 0.00244 0.00502
Mg4 0.00073 -0.00467 0.00666
Mg5 -0.00137 -0.00204 0.00699
Zn1 0.00156 0.00441 -0.00006
Zn2 0.00928 0.01059 0.03205
Zn3 0.00082 0.00269 -0.00181
Zn4 -0.00083 -0.00422 0.00623
Zn5 0.00193 0.00244 -0.01094
Zn6 -0.01441 0.00636 0.00045
Zn7 0.00893 -0.00430 0.00061
Zn8 0.00273 -0.00350 -0.00660
Sn1 0.01270 0.00028 -0.01336
Sn2 -0.00123 0.00111 0.01109
Sn3 0.03072 -0.07909 -0.11582
Sn4 0.00387 -0.01479 0.00333
Sn5 0.00475 0.04173 -0.01210

Sn3 moved by -0.00006 -0.00492 -0.01417
O1 -0.00132 -0.00719 0.00069
O2 0.00072 0.01090 0.00418
O3 0.00288 -0.01922 -0.02077
O4 0.01661 -0.02570 -0.05838
F1 0.00051 -0.00092 0.00610
F2 -0.00099 0.00560 0.00403
F3 -0.00616 0.00210 0.00161
F4 -0.00046 0.00360 0.00836
F5 -0.00073 0.00576 0.00231
F6 -0.00006 -0.00492 0.00589
F7 0.00041 -0.00027 0.00202
F8 0.00008 0.00703 0.00385
F9 -0.00103 0.00221 -0.00015
F10 0.00195 -0.00307 0.00679
F11 -0.00018 0.00263 0.00714
F12 0.00103 -0.00236 -0.00031
F13 0.00059 -0.00243 0.00138
F14 0.00167 0.00344 -0.00377
F15 -0.00158 -0.00243 0.00839
F16 0.00091 0.00376 0.00038
F17 0.00755 -0.00239 0.00548
F18 -0.00303 0.00312 -0.00690
F19 0.00067 -0.00271 -0.00125
F20 -0.00233 0.00091 -0.00286
F21 -0.01154 0.00710 0.00948
F22 0.00639 -0.00350 -0.00428
F23 -0.00110 0.00036 -0.00045
F24 0.00137 -0.00026 -0.00277
F25 0.00338 -0.00831 -0.02656
F26 -0.00107 0.00006 -0.00339
F27 -0.00364 0.00074 -0.00293
F28 0.00071 -0.00083 0.00128
Mg1 0.00465 -0.01224 -0.02648
Mg2 -0.00026 -0.00469 -0.01042
Mg3 0.00050 0.00051 -0.00664
Mg4 -0.00093 0.00687 0.00430
Mg5 -0.00017 0.00594 -0.00323
Zn1 0.00032 -0.00546 -0.00101
Zn2 -0.00725 -0.00956 -0.02872
Zn3 -0.00072 -0.00753 -0.00073
Zn4 -0.00129 0.00260 -0.00282
Zn5 0.00263 -0.01100 -0.00173
Zn6 0.01478 -0.00048 0.00869
Zn7 -0.00843 0.00757 -0.00579
Zn8 0.00174 0.00213 0.00826
Sn1 0.01273 0.00178 0.00483
Sn2 -0.00033 -0.00563 -0.00858
Sn3 -0.02909 0.08228 0.11166
Sn4 0.00020 0.01271 0.00034
Sn5 -0.00140 -0.03856 0.01347

Sn4 moved by 0.01500 -0.00001 -0.00001
O1 0.07578 0.01178 -0.00758
O2 -0.00069 -0.00043 -0.00134
O3 -0.01161 0.00334 -0.01603
O4 0.00215 0.00109 -0.00417
F1 0.00222 -0.00688 -0.00570
F2 0.00138 -0.00094 -0.00132
F3 -0.00588 -0.00265 0.00040
F4 0.00105 0.00097 -0.00053
F5 -0.00126 -0.00005 0.00065
F6 -0.00142 -0.00014 -0.00103
F7 -0.00161 0.00291 -0.00179
F8 0.00083 -0.00032 -0.00055
F9 -0.00082 -0.00091 0.00010
F10 -0.00449 -0.00231 0.00054
F11 -0.00195 0.00049 -0.00073
F12 0.00368 -0.00016 -0.00138
F13 -0.00665 0.00266 -0.00153
F14 -0.00269 -0.00087 -0.00153
F15 0.00032 0.00028 -0.00159
F16 -0.00142 0.00176 -0.00265
F17 0.00546 0.01003 -0.00124
F18 -0.00247 -0.00077 0.00394
F19 -0.00176 0.00051 -0.00267
F20 -0.00380 0.00108 0.00202
F21 -0.01117 0.00406 0.01175
F22 -0.00157 0.00045 -0.00073
F23 0.02222 -0.00546 0.01220
F24 0.03788 -0.03112 -0.02222
F25 0.00539 -0.00272 0.00085
F26 -0.00918 -0.00017 -0.00312
F27 -0.00085 -0.00027 0.00066
F28 0.00664 -0.00553 -0.00008
Mg1 0.00373 -0.00575 -0.00115
Mg2 -0.00148 0.00195 0.00364
Mg3 0.00838 0.00504 -0.00340
Mg4 0.00152 0.00076 0.00562
Mg5 -0.00756 -0.00756 0.00677
Zn1 -0.00448 -0.01036 0.00153
Zn2 0.00178 -0.00030 0.00344
Zn3 0.00169 -0.00207 -0.00103
Zn4 0.03616 0.00797 0.02473
Zn5 0.00340 -0.00231 -0.00577
Zn6 -0.00085 0.00329 0.00327
Zn7 -0.00555 0.02654 -0.00690
Zn8 0.04194 -0.00642 -0.01345
Sn1 0.01296 0.00071 -0.00372
Sn2 -0.00321 -0.00210 -0.00194
Sn3 -0.00460 -0.00867 0.00651
Sn4 -0.17078 0.01114 0.01755
Sn5 -0.00685 0.00847 0.01066

Sn4 moved by -0.01500 0.00001 0.00001
O1 -0.08780 -0.01498 0.01038
O2 0.00238 0.00013 0.00138
O3 0.01210 -0.00784 0.01839
O4 -0.00392 -0.00127 0.00068
F1 -0.00225 0.00749 0.00524
F2 -0.00004 -0.00056 0.00094
F3 0.00827 0.00390 -0.00063
F4 -0.00109 0.00060 -0.00057
F5 0.00055 0.00012 0.00051
F6 -0.00006 -0.00103 -0.00065
F7 0.00171 -0.00472 0.00030
F8 -0.00169 0.00098 -0.00095
F9 -0.00195 0.00087 0.00017
F10 0.00541 0.00191 -0.00164
F11 0.00051 0.00004 0.00074
F12 -0.00009 -0.00048 0.00061
F13 0.00724 -0.00398 -0.00010
F14 -0.00040 0.00132 -0.00030
F15 -0.00105 -0.00105 0.00015
F16 0.00251 0.00298 -0.00058
F17 -0.00771 -0.01132 0.00251
F18 0.00030 -0.00108 -0.00603
F19 0.00089 -0.00139 0.00318
F20 0.00056 -0.00076 -0.00104
F21 -0.00937 0.00261 0.01318
F22 0.00143 -0.00021 0.00088
F23 -0.02444 0.00724 -0.01907
F24 -0.03683 0.03511 0.02416
F25 -0.00386 0.00163 -0.00880
F26 0.00730 -0.00146 -0.00158
F27 -0.00632 -0.00242 -0.00204
F28 -0.00470 0.00476 -0.00313
Mg1 -0.00394 0.00222 0.00030
Mg2 0.00057 -0.00326 -0.00052
Mg3 -0.00785 -0.00186 0.00169
Mg4 -0.00172 0.00145 0.00541
Mg5 0.00609 0.01140 -0.00285
Zn1 0.00643 0.00918 -0.00266
Zn2 0.00018 0.00118 -0.00045
Zn3 -0.00160 -0.00279 -0.00145
Zn4 -0.03848 -0.00984 -0.02176
Zn5 0.00114 -0.00616 -0.00699
Zn6 0.00132 0.00256 0.00602
Zn7 0.00639 -0.02361 0.00154
Zn8 -0.03736 0.00509 0.01534
Sn1 0.01252 0.00124 -0.00481
Sn2 0.00153 -0.00243 0.00453
Sn3 0.00305 0.01575 -0.00590
Sn4 0.18402 -0.01174 -0.01464
Sn5 0.01005 -0.00544 -0.00909

Sn4 moved by 0.00137 0.01494 -0.00002
O1 0.02586 0.03192 -0.00572
O2 -0.00038 0.00025 -0.00266
O3 0.00077 0.00205 0.00738
O4 -0.00210 0.00375 0.00146
F1 -0.00162 -0.00237 -0.00511
F2 0.00062 -0.00110 -0.00124
F3 0.00104 -0.00286 0.00055
F4 0.00019 -0.00146 -0.00281
F5 -0.00093 -0.00654 0.00019
F6 -0.00160 -0.00292 0.00281
F7 0.00517 -0.00466 0.00372
F8 -0.00095 -0.01055 -0.00107
F9 -0.00172 -0.00005 -0.00082
F10 -0.00359 0.00254 -0.00466
F11 -0.00071 -0.00258 -0.00055
F12 0.00093 0.00135 0.00249
F13 -0.00073 0.00601 -0.00168
F14 -0.00089 0.00304 -0.00330
F15 -0.00005 -0.00379 0.00272
F16 0.00163 0.00438 -0.00252
F17 0.00094 -0.00246 0.00250
F18 0.00021 0.00214 0.00100
F19 0.00025 -0.00005 0.00240
F20 0.00112 -0.00438 -0.00401
F21 -0.00973 0.00182 0.01219
F22 0.00080 -0.00013 0.00235
F23 -0.00001 0.01503 -0.00945
F24 -0.03586 0.06393 0.03609
F25 0.00070 -0.00283 0.00308
F26 -0.00172 0.00618 -0.00500
F27 -0.00709 -0.00632 -0.00546
F28 -0.00439 -0.00416 0.00335
Mg1 -0.00552 0.01056 0.00487
Mg2 -0.00007 0.00729 0.00281
Mg3 0.00689 0.00525 -0.00453
Mg4 0.00022 -0.00061 0.00304
Mg5 -0.00534 0.00588 -0.01599
Zn1 -0.00371 0.03581 0.00120
Zn2 0.00064 0.00327 -0.00059
Zn3 0.00001 -0.00466 0.00078
Zn4 0.00356 -0.01451 0.01625
Zn5 0.00345 -0.00055 -0.00222
Zn6 0.00055 0.00305 0.00004
Zn7 0.01867 0.02617 -0.00705
Zn8 0.00149 -0.02095 -0.00298
Sn1 0.01265 0.00449 -0.00240
Sn2 -0.00084 -0.00422 0.01027
Sn3 -0.00549 0.00863 -0.01561
Sn4 -0.00057 -0.14034 -0.02000
Sn5 0.00720 -0.00969 0.00386

Sn4 moved by -0.00137 -0.01494 0.00002
O1 -0.03115 -0.03252 0.00749
O2 0.00205 -0.00057 0.00271
O3 -0.00045 -0.00679 -0.00465
O4 0.00030 -0.00399 -0.00492
F1 0.00173 0.00284 0.00465
F2 0.00072 -0.00043 0.00089
F3 0.00130 0.00404 -0.00078
F4 -0.00025 0.00299 0.00178
F5 0.00017 0.00664 0.00094
F6 0.00008 0.00178 -0.00446
F7 -0.00492 0.00290 -0.00516
F8 0.00013 0.01120 -0.00039
F9 -0.00104 0.00004 0.00106
F10 0.00449 -0.00308 0.00349
F11 -0.00072 0.00310 0.00059
F12 0.00265 -0.00196 -0.00325
F13 0.00131 -0.00722 -0.00005
F14 -0.00222 -0.00256 0.00150
F15 -0.00067 0.00300 -0.00411
F16 -0.00057 0.00034 -0.00077
F17 -0.00327 0.00079 -0.00124
F18 -0.00233 -0.00401 -0.00297
F19 -0.00109 -0.00079 -0.00194
F20 -0.00430 0.00470 0.00494
F21 -0.01080 0.00486 0.01273
F22 -0.00095 0.00033 -0.00221
F23 -0.00167 -0.01351 0.00359
F24 0.03449 -0.05758 -0.03204
F25 0.00086 0.00171 -0.01109
F26 -0.00009 -0.00754 0.00034
F27 -0.00015 0.00360 0.00400
F28 0.00616 0.00360 -0.00657
Mg1 0.00553 -0.01411 -0.00587
Mg2 -0.00087 -0.00857 0.00023
Mg3 -0.00616 -0.00230 0.00286
Mg4 -0.00039 0.00276 0.00809
Mg5 0.00369 -0.00213 0.01963
Zn1 0.00541 -0.03652 -0.00217
Zn2 0.00132 -0.00236 0.00353
Zn3 0.00006 -0.00021 -0.00328
Zn4 -0.00553 0.01307 -0.01271
Zn5 0.00115 -0.00806 -0.01053
Zn6 -0.00009 0.00286 0.00923
Zn7 -0.01856 -0.02322 0.00180
Zn8 0.00316 0.01955 0.00441
Sn1 0.01280 -0.00255 -0.00605
Sn2 -0.00072 -0.00023 -0.00768
Sn3 0.00414 -0.00134 0.01645
Sn4 0.00899 0.13488 0.02035
Sn5 -0.00384 0.01260 -0.00243

Sn4 moved by 0.00006 0.00492 0.01417
O1 -0.01044 0.00596 0.02794
O2 -0.00090 -0.00396 -0.01226
O3 0.00104 -0.00209 0.00560
O4 -0.00121 0.00410 -0.00484
F1 -0.00220 -0.00496 0.00107
F2 0.00050 -0.00143 -0.00417
F3 0.00107 0.00008 0.00200
F4 0.00055 -0.00151 -0.00158
F5 -0.00015 -0.00142 0.00305
F6 -0.00066 0.00164 -0.00178
F7 0.00065 0.00243 0.00643
F8 -0.00071 -0.00249 0.00106
F9 -0.00091 -0.00144 -0.00283
F10 -0.00461 0.00235 -0.00137
F11 -0.00108 -0.00065 -0.00090
F12 0.00345 0.00141 -0.00545
F13 -0.00246 0.00184 0.00027
F14 -0.00259 -0.00077 -0.00269
F15 -0.00037 0.00110 -0.00237
F16 0.00025 0.00063 -0.00568
F17 -0.00045 -0.00340 0.00586
F18 -0.00111 0.00013 -0.00416
F19 -0.00135 0.00157 -0.00711
F20 -0.00005 -0.00373 -0.00268
F21 -0.01037 0.00294 0.00938
F22 0.00000 0.00077 -0.00147
F23 0.01340 -0.00843 0.02327
F24 -0.04059 0.05890 0.04977
F25 0.00190 0.00143 -0.00200
F26 0.00059 0.00014 0.00185
F27 -0.00574 -0.00517 -0.00275
F28 0.00060 0.00592 0.00646
Mg1 -0.00206 0.00344 -0.00192
Mg2 -0.00003 0.00319 0.00335
Mg3 -0.00067 -0.00197 -0.00699
Mg4 -0.00025 -0.00129 0.01110
Mg5 -0.00136 -0.01852 0.00955
Zn1 0.00152 0.01989 -0.01341
Zn2 0.00128 -0.00022 0.00552
Zn3 -0.00042 0.00021 0.00573
Zn4 0.02357 0.00928 -0.00180
Zn5 0.00335 -0.00091 -0.00631
Zn6 -0.00043 0.00085 0.00875
Zn7 0.00469 0.00510 -0.01259
Zn8 -0.00029 -0.00676 -0.00369
Sn1 0.01242 0.00335 0.00493
Sn2 -0.00679 0.00958 0.01801
Sn3 -0.00082 -0.00736 0.00077
Sn4 0.02174 -0.06984 -0.12415
Sn5 0.00841 0.00013 0.02524

Sn4 moved by -0.00006 -0.00492 -0.01417
O1 0.00691 -0.00623 -0.02664
O2 0.00247 0.00375 0.01225
O3 -0.00044 -0.00267 -0.00243
O4 -0.00061 -0.00415 0.00142
F1 0.00230 0.00556 -0.00167
F2 0.00084 -0.00004 0.00378
F3 0.00127 0.00110 -0.00222
F4 -0.00060 0.00313 0.00043
F5 -0.00057 0.00150 -0.00190
F6 -0.00083 -0.00279 0.00007
F7 -0.00048 -0.00422 -0.00794
F8 -0.00015 0.00311 -0.00257
F9 -0.00185 0.00136 0.00311
F10 0.00557 -0.00289 0.00009
F11 -0.00036 0.00119 0.00088
F12 0.00010 -0.00209 0.00473
F13 0.00307 -0.00314 -0.00203
F14 -0.00056 0.00119 0.00095
F15 -0.00035 -0.00188 0.00094
F16 0.00079 0.00408 0.00241
F17 -0.00186 0.00204 -0.00463
F18 -0.00099 -0.00196 0.00219
F19 0.00052 -0.00246 0.00764
F20 -0.00314 0.00405 0.00368
F21 -0.01016 0.00372 0.01558
F22 -0.00014 -0.00053 0.00164
F23 -0.01645 0.01077 -0.03121
F24 0.03931 -0.05200 -0.04672
F25 -0.00033 -0.00253 -0.00584
F26 -0.00239 -0.00157 -0.00646
F27 -0.00147 0.00244 0.00137
F28 0.00121 -0.00676 -0.00970
Mg1 0.00190 -0.00691 0.00115
Mg2 -0.00089 -0.00453 -0.00018
Mg3 0.00120 0.00496 0.00542
Mg4 0.00007 0.00352 0.00000
Mg5 -0.00017 0.02261 -0.00570
Zn1 0.00037 -0.02089 0.01219
Zn2 0.00068 0.00103 -0.00252
Zn3 0.00052 -0.00507 -0.00825
Zn4 -0.02590 -0.01097 0.00551
Zn5 0.00123 -0.00764 -0.00657
Zn6 0.00088 0.00497 0.00050
Zn7 -0.00395 -0.00171 0.00725
Zn8 0.00491 0.00536 0.00501
Sn1 0.01305 -0.00134 -0.01351
Sn2 0.00535 -0.01426 -0.01545
Sn3 -0.00064 0.01449 -0.00028
Sn4 -0.01443 0.06271 0.12762
Sn5 -0.00488 0.00268 -0.02341

Sn5 moved by 0.01500 -0.00001 -0.00001
O1 -0.00332 -0.00031 -0.00127
O2 0.04836 -0.01328 0.01737
O3 0.04801 -0.02874 -0.02867
O4 0.02117 -0.00870 -0.00066
F1 -0.00009 0.00073 0.00019
F2 -0.00365 0.00017 0.00277
F3 0.00098 0.00075 -0.00087
F4 0.00272 0.00145 -0.00182
F5 -0.00021 -0.00045 0.00089
F6 -0.00028 -0.00144 0.00045
F7 -0.00074 -0.00086 -0.00104
F8 -0.00040 0.00042 -0.00078
F9 -0.00398 0.00026 -0.00031
F10 0.00244 -0.00167 -0.00048
F11 -0.00253 0.00087 -0.00133
F12 0.00224 -0.00090 -0.00026
F13 0.00030 -0.00103 -0.00078
F14 0.01433 -0.00014 -0.00062
F15 -0.00069 -0.00140 0.00062
F16 0.00022 -0.00028 -0.00380
F17 -0.00028 0.00010 0.00067
F18 -0.01068 0.00416 -0.00137
F19 -0.00105 -0.00059 0.00053
F20 -0.00482 -0.00062 0.00088
F21 -0.01249 0.00168 0.01134
F22 -0.00265 0.00119 -0.00001
F23 0.00021 0.00032 -0.00204
F24 0.00076 0.00126 -0.00477
F25 0.00181 -0.00282 -0.00558
F26 -0.00146 -0.00158 0.00174
F27 -0.00022 -0.00040 -0.00075
F28 0.00174 -0.00088 -0.00183
Mg1 -0.00008 -0.00180 0.00035
Mg2 0.00009 -0.00005 -0.00205
Mg3 0.00026 0.00221 -0.00259
Mg4 -0.00028 0.00282 0.00616
Mg5 -0.00067 0.00301 0.00143
Zn1 0.00112 -0.00383 0.00083
Zn2 -0.00384 -0.01350 0.00611
Zn3 0.03968 -0.00372 0.00680
Zn4 -0.00007 -0.00114 0.00276
Zn5 0.00071 0.00645 -0.01397
Zn6 0.01387 0.02084 -0.00202
Zn7 0.00055 0.00192 -0.00121
Zn8 0.02536 -0.00516 -0.00754
Sn1 0.01595 -0.00297 -0.00324
Sn2 -0.02115 0.00822 0.00538
Sn3 -0.01079 -0.00916 0.00812
Sn4 -0.00634 0.00520 0.00667
Sn5 -0.15021 0.04346 0.00959

Sn5 moved by -0.01500 0.00001 0.00001
O1 -0.00049 -0.00005 0.00286
O2 -0.04495 0.01271 -0.01509
O3 -0.04682 0.02256 0.02964
O4 -0.02310 0.00840 -0.00279
F1 0.00013 -0.00015 -0.00070
F2 0.00499 -0.00162 -0.00328
F3 0.00143 0.00046 0.00063
F4 -0.00280 0.00012 0.00073
F5 -0.00051 0.00052 0.00027
F6 -0.00120 0.00025 -0.00211
F7 0.00092 -0.00093 -0.00043
F8 -0.00045 0.00021 -0.00071
F9 0.00115 -0.00042 0.00059
F10 -0.00150 0.00125 -0.00064
F11 0.00113 -0.00035 0.00136
F12 0.00131 0.00025 -0.00048
F13 0.00032 -0.00027 -0.00092
F14 -0.01605 0.00126 -0.00135
F15 -0.00006 0.00064 -0.00203
F16 0.00090 0.00502 0.00050
F17 -0.00210 -0.00134 0.00057
F18 0.00847 -0.00600 -0.00067
F19 0.00021 -0.00030 -0.00002
F20 0.00163 0.00089 0.00009
F21 -0.00802 0.00495 0.01360
F22 0.00261 -0.00090 0.00012
F23 -0.00190 0.00126 -0.00382
F24 0.00048 0.00141 0.00600
F25 -0.00034 0.00176 -0.00237
F26 -0.00034 0.00007 -0.00635
F27 -0.00701 -0.00231 -0.00067
F28 0.00006 0.00003 -0.00134
Mg1 -0.00006 -0.00166 -0.00122
Mg2 -0.00100 -0.00129 0.00525
Mg3 0.00030 0.00082 0.00093
Mg4 0.00006 -0.00060 0.00494
Mg5 -0.00084 0.00092 0.00238
Zn1 0.00080 0.00288 -0.00200
Zn2 0.00562 0.01441 -0.00317
Zn3 -0.03959 -0.00083 -0.00872
Zn4 -0.00209 -0.00056 0.00066
Zn5 0.00377 -0.01488 0.00108
Zn6 -0.01325 -0.01553 0.01153
Zn7 0.00011 0.00117 -0.00418
Zn8 -0.02091 0.00372 0.00852
Sn1 0.00956 0.00508 -0.00530
Sn2 0.01958 -0.01290 -0.00311
Sn3 0.00924 0.01655 -0.00739
Sn4 0.01057 -0.00745 -0.00305
Sn5 0.14997 -0.03917 -0.00836

Sn5 moved by 0.00137 0.01494 -0.00002
O1 0.00019 0.00277 -0.00115
O2 -0.00051 0.02218 -0.00634
O3 -0.03101 0.05560 0.03031
O4 -0.00187 0.04066 -0.01618
F1 0.00026 0.00137 -0.00168
F2 -0.00010 0.00837 -0.00159
F3 0.00278 -0.00059 -0.00352
F4 0.00079 0.00494 -0.00008
F5 -0.00054 -0.00209 0.00257
F6 0.00025 -0.00481 0.00342
F7 0.00014 -0.00147 0.00145
F8 -0.00031 -0.00197 0.00005
F9 -0.00700 -0.00583 0.00109
F10 -0.00215 0.00135 -0.00437
F11 -0.00119 0.00152 -0.00018
F12 0.00188 -0.00338 -0.00073
F13 0.00050 -0.00156 -0.00091
F14 -0.00505 0.00144 0.00006
F15 -0.00237 -0.00216 0.00574
F16 0.00041 0.00221 -0.00426
F17 -0.00222 -0.00034 -0.00353
F18 0.00606 0.01210 -0.00040
F19 -0.00036 -0.00235 -0.00120
F20 -0.00362 -0.00328 0.00057
F21 -0.01092 -0.00252 0.01135
F22 0.00323 -0.00064 0.00120
F23 -0.00211 0.00075 -0.00570
F24 0.00047 0.00322 0.00681
F25 -0.00295 -0.00532 -0.01015
F26 -0.00162 0.00327 0.00233
F27 -0.00140 -0.00604 0.00132
F28 0.00069 -0.00012 0.00049
Mg1 -0.00036 -0.00089 0.00159
Mg2 0.00052 -0.00350 -0.00083
Mg3 -0.00008 0.00302 -0.00524
Mg4 -0.00067 0.00759 0.00692
Mg5 -0.00017 0.00544 0.00019
Zn1 -0.00007 0.00312 -0.00712
Zn2 -0.01422 -0.00176 -0.02152
Zn3 0.00945 -0.01378 0.01254
Zn4 0.00001 -0.00092 0.00483
Zn5 0.00582 0.01253 -0.01847
Zn6 0.02447 0.00496 -0.00099
Zn7 0.00115 0.00218 0.00276
Zn8 -0.00350 -0.01783 -0.00093
Sn1 0.01343 0.01608 -0.00300
Sn2 0.00124 -0.00428 0.02276
Sn3 -0.01405 0.04832 0.02710
Sn4 0.00820 -0.01230 0.00501
Sn5 0.02842 -0.16520 -0.03239

Sn5 moved by -0.00137 -0.01494 0.00002
O1 -0.00399 -0.00320 0.00261
O2 0.00185 -0.02230 0.00616
O3 0.03287 -0.06147 -0.02960
O4 -0.00021 -0.04603 0.01477
F1 -0.00020 -0.00080 0.00119
F2 0.00142 -0.00992 0.00128
F3 -0.00041 0.00179 0.00332
F4 -0.00086 -0.00338 -0.00100
F5 -0.00019 0.00216 -0.00139
F6 -0.00175 0.00365 -0.00511
F7 0.00004 -0.00031 -0.00293
F8 -0.00054 0.00258 -0.00152
F9 0.00420 0.00579 -0.00083
F10 0.00302 -0.00177 0.00319
F11 -0.00025 -0.00102 0.00022
F12 0.00168 0.00274 -0.00004
F13 0.00011 0.00028 -0.00081
F14 0.00235 -0.00053 -0.00199
F15 0.00166 0.00137 -0.00720
F16 0.00067 0.00257 0.00098
F17 -0.00013 -0.00093 0.00482
F18 -0.00841 -0.01391 -0.00162
F19 -0.00047 0.00147 0.00168
F20 0.00043 0.00358 0.00042
F21 -0.00961 0.00918 0.01358
F22 -0.00340 0.00082 -0.00107
F23 0.00042 0.00084 -0.00019
F24 0.00085 -0.00046 -0.00565
F25 0.00453 0.00422 0.00227
F26 -0.00023 -0.00473 -0.00694
F27 -0.00581 0.00330 -0.00268
F28 0.00112 -0.00070 -0.00367
Mg1 0.00022 -0.00256 -0.00250
Mg2 -0.00145 0.00226 0.00392
Mg3 0.00065 -0.00003 0.00360
Mg4 0.00048 -0.00540 0.00423
Mg5 -0.00136 -0.00153 0.00365
Zn1 0.00194 -0.00415 0.00590
Zn2 0.01634 0.00273 0.02471
Zn3 -0.00939 0.00862 -0.01494
Zn4 -0.00213 -0.00078 -0.00137
Zn5 -0.00116 -0.02099 0.00552
Zn6 -0.02434 0.00094 0.01035
Zn7 -0.00050 0.00100 -0.00819
Zn8 0.00804 0.01645 0.00260
Sn1 0.01201 -0.01400 -0.00549
Sn2 -0.00267 -0.00058 -0.02016
Sn3 0.01291 -0.04196 -0.02695
Sn4 -0.00409 0.01010 -0.00125
Sn5 -0.02633 0.17504 0.03408

Sn5 moved by 0.00006 0.00492 0.01417
O1 -0.00061 -0.00205 -0.00330
O2 0.03788 -0.01157 0.03272
O3 -0.05092 0.04837 0.06324
O4 -0.00139 0.01135 0.01922
F1 0.00068 -0.00142 -0.00493
F2 -0.00123 0.00149 0.00169
F3 0.00086 -0.00112 -0.00173
F4 0.00154 0.00257 -0.00572
F5 -0.00027 0.00113 -0.00102
F6 -0.00063 0.00102 -0.00135
F7 -0.00017 -0.00002 -0.00223
F8 -0.00047 0.00045 -0.00284
F9 -0.00661 -0.00042 0.00273
F10 -0.00111 -0.00207 -0.00659
F11 -0.00232 0.00178 -0.00483
F12 0.00230 -0.00245 -0.00033
F13 0.00052 -0.00124 -0.00387
F14 -0.00333 -0.00066 0.00898
F15 -0.00051 0.00158 -0.00075
F16 -0.00201 -0.00398 -0.00476
F17 -0.00119 -0.00375 -0.00177
F18 0.00422 0.00269 0.00852
F19 -0.00089 -0.00062 0.00051
F20 -0.00152 0.00059 0.00176
F21 -0.00966 0.00093 0.01433
F22 -0.00007 0.00255 0.00496
F23 -0.00423 0.00106 -0.01006
F24 0.00437 -0.00015 0.00494
F25 -0.00071 -0.00220 -0.00114
F26 -0.00029 0.00445 -0.00337
F27 -0.00356 -0.00149 0.00043
F28 0.00107 0.00141 -0.00343
Mg1 -0.00038 -0.00103 0.00677
Mg2 -0.00066 -0.00339 0.00739
Mg3 -0.00009 -0.00083 0.00300
Mg4 0.00038 0.00431 0.00538
Mg5 -0.00103 0.00060 0.00492
Zn1 0.00137 -0.00421 0.00067
Zn2 0.00355 -0.02176 0.00714
Zn3 0.01334 0.00289 -0.01101
Zn4 0.00129 0.00279 0.00945
Zn5 0.00163 -0.00479 -0.00988
Zn6 -0.00095 -0.00188 -0.00534
Zn7 0.00092 0.00528 0.00125
Zn8 -0.01587 -0.00769 0.00514
Sn1 0.01259 0.00556 -0.00825
Sn2 -0.00997 0.02645 0.04403
Sn3 0.00080 0.03834 -0.01053
Sn4 0.01353 -0.00278 0.02606
Sn5 0.01975 -0.08603 -0.17621

Sn5 moved by -0.00006 -0.00492 -0.01417
O1 -0.00318 0.00166 0.00478
O2 -0.03376 0.01089 -0.03005
O3 0.05539 -0.05746 -0.06507
O4 -0.00036 -0.01121 -0.02280
F1 -0.00063 0.00200 0.00443
F2 0.00254 -0.00298 -0.00201
F3 0.00153 0.00233 0.00150
F4 -0.00160 -0.00099 0.00459
F5 -0.00046 -0.00104 0.00216
F6 -0.00085 -0.00219 -0.00032
F7 0.00035 -0.00178 0.00075
F8 -0.00037 0.00018 0.00135
F9 0.00381 0.00040 -0.00249
F10 0.00208 0.00163 0.00550
F11 0.00088 -0.00125 0.00483
F12 0.00126 0.00178 -0.00041
F13 0.00009 -0.00006 0.00217
F14 0.00004 0.00106 -0.01071
F15 -0.00023 -0.00236 -0.00063
F16 0.00307 0.00870 0.00147
F17 -0.00117 0.00253 0.00302
F18 -0.00643 -0.00452 -0.01054
F19 0.00005 -0.00027 0.00002
F20 -0.00165 -0.00029 -0.00080
F21 -0.01087 0.00576 0.01061
F22 -0.00007 -0.00232 -0.00481
F23 0.00259 0.00051 0.00425
F24 -0.00322 0.00298 -0.00399
F25 0.00226 0.00109 -0.00686
F26 -0.00156 -0.00601 -0.00129
F27 -0.00367 -0.00122 -0.00184
F28 0.00074 -0.00228 0.00026
Mg1 0.00025 -0.00244 -0.00764
Mg2 -0.00028 0.00206 -0.00426
Mg3 0.00067 0.00386 -0.00465
Mg4 -0.00058 -0.00209 0.00571
Mg5 -0.00050 0.00336 -0.00112
Zn1 0.00051 0.00322 -0.00179
Zn2 -0.00158 0.02249 -0.00423
Zn3 -0.01326 -0.00778 0.00835
Zn4 -0.00345 -0.00450 -0.00602
Zn5 0.00293 -0.00383 -0.00286
Zn6 0.00155 0.00782 0.01454
Zn7 -0.00028 -0.00217 -0.00662
Zn8 0.02066 0.00642 -0.00354
Sn1 0.01287 -0.00359 -0.00029
Sn2 0.00840 -0.03045 -0.04042
Sn3 -0.00223 -0.03144 0.01137
Sn4 -0.00965 0.00059 -0.02283
Sn5 -0.02275 0.09325 0.17920
```

### The stretched cell

Its vectors, as rows in Å, are:

```
 6.4860  -0.0008   0.0004
 0.9157   9.9919   0.0176
 0.0533   3.4703   9.9535
```

It returned this stress in GPa, positive in tension:

```
 0.6766   0.0002   0.0009
 0.0002   0.6860  -0.0040
 0.0009  -0.0040   0.6770
```

So its pressure is -0.6772 GPa from the relaxed cell's -0.0026, at a volume +1.20% from it. The largest force left on an atom is 14.7 meV/Å. Its displaced cells returned these forces in eV/Å, with the shifts in Å:

```
at rest
O1 -0.00175 -0.00012 0.00088
O2 0.00087 -0.00006 0.00001
O3 0.00016 -0.00245 0.00118
O4 -0.00083 -0.00015 -0.00169
F1 0.00008 0.00034 -0.00032
F2 0.00068 -0.00066 -0.00025
F3 0.00099 0.00053 0.00001
F4 0.00001 0.00080 -0.00056
F5 -0.00042 0.00001 0.00063
F6 -0.00076 -0.00054 -0.00088
F7 0.00011 -0.00083 -0.00076
F8 -0.00038 0.00021 -0.00063
F9 -0.00125 -0.00001 0.00020
F10 0.00043 -0.00017 -0.00061
F11 -0.00071 0.00019 -0.00001
F12 0.00132 -0.00026 -0.00056
F13 0.00020 -0.00068 -0.00079
F14 -0.00154 0.00016 -0.00127
F15 -0.00032 -0.00040 -0.00079
F16 0.00064 0.00219 -0.00161
F17 -0.00104 -0.00041 0.00078
F18 -0.00098 -0.00099 -0.00094
F19 -0.00040 -0.00031 0.00008
F20 -0.00160 0.00008 0.00040
F21 -0.01235 0.00115 0.00771
F22 -0.00008 -0.00006 0.00004
F23 -0.00090 0.00078 -0.00302
F24 0.00061 0.00128 0.00064
F25 0.00064 -0.00050 -0.00320
F26 -0.00078 -0.00105 -0.00238
F27 -0.00351 -0.00111 -0.00049
F28 0.00085 -0.00040 -0.00154
Mg1 -0.00002 -0.00169 -0.00043
Mg2 -0.00044 -0.00068 0.00154
Mg3 0.00027 0.00151 -0.00068
Mg4 -0.00035 0.00108 0.00530
Mg5 -0.00065 0.00188 0.00191
Zn1 0.00112 -0.00042 -0.00056
Zn2 0.00098 0.00037 0.00155
Zn3 0.00000 -0.00231 -0.00125
Zn4 -0.00108 -0.00086 0.00163
Zn5 0.00329 -0.00157 -0.00070
Zn6 0.00014 0.00275 0.00410
Zn7 0.00022 0.00134 -0.00272
Zn8 0.00192 -0.00035 0.00066
Sn1 0.01391 0.00077 -0.00475
Sn2 -0.00087 -0.00225 0.00131
Sn3 -0.00041 0.00346 0.00022
Sn4 0.00228 -0.00111 0.00189
Sn5 0.00169 0.00157 0.00066

O1 moved by 0.01500 0.00000 0.00000
O1 -0.18912 0.00822 0.05034
O2 0.00222 -0.00071 -0.00061
O3 0.01713 -0.00511 -0.00303
O4 -0.00038 -0.00004 -0.00288
F1 -0.00784 0.00117 -0.00390
F2 0.00047 -0.00055 -0.00095
F3 0.00548 0.00949 -0.00053
F4 0.00029 0.00117 -0.00063
F5 0.00036 0.00025 0.00120
F6 -0.00045 -0.00046 -0.00133
F7 -0.00160 -0.00050 -0.00116
F8 -0.00119 0.00157 -0.00059
F9 -0.00149 -0.00070 0.00025
F10 0.01032 0.00249 0.00327
F11 -0.00079 0.00073 0.00032
F12 0.00197 -0.00041 -0.00151
F13 0.00696 -0.00659 0.00231
F14 -0.00118 -0.00054 -0.00163
F15 -0.00049 0.00039 -0.00161
F16 0.00117 0.00195 -0.00097
F17 0.00587 -0.00446 0.00050
F18 -0.00321 -0.00181 -0.00710
F19 -0.00095 -0.00021 -0.00077
F20 -0.00268 0.00072 0.00094
F21 -0.01260 0.00108 0.00764
F22 0.00002 0.00029 -0.00018
F23 -0.00777 0.00167 -0.01048
F24 -0.00368 0.01080 0.00487
F25 0.00050 -0.00314 0.00197
F26 0.00775 -0.01054 0.00012
F27 -0.00220 -0.00058 0.00047
F28 0.00155 0.00645 -0.00409
Mg1 -0.00390 -0.00316 -0.00063
Mg2 0.00000 -0.00189 0.00180
Mg3 -0.00290 0.00178 -0.00125
Mg4 -0.00075 0.00169 0.00494
Mg5 0.00088 -0.00025 0.00516
Zn1 0.00284 -0.00535 -0.00126
Zn2 0.00094 -0.00005 0.00198
Zn3 -0.00025 -0.00142 -0.00022
Zn4 0.01812 -0.00035 0.01121
Zn5 0.00248 -0.00020 -0.00044
Zn6 0.00069 0.00114 0.00467
Zn7 0.01335 -0.01241 -0.00156
Zn8 0.04661 -0.01989 -0.03827
Sn1 0.01438 0.00093 -0.00459
Sn2 -0.00398 0.00015 0.00126
Sn3 -0.00350 0.00121 0.00029
Sn4 0.09029 0.02216 -0.01473
Sn5 0.00023 0.00388 0.00136

O1 moved by -0.01500 0.00000 0.00000
O1 0.18082 -0.01409 -0.04978
O2 -0.00046 0.00058 0.00063
O3 -0.01701 0.00015 0.00556
O4 -0.00130 -0.00029 -0.00048
F1 0.00783 -0.00026 0.00353
F2 0.00087 -0.00077 0.00046
F3 -0.00331 -0.00847 0.00056
F4 -0.00029 0.00043 -0.00049
F5 -0.00119 -0.00021 0.00006
F6 -0.00106 -0.00060 -0.00045
F7 0.00181 -0.00115 -0.00037
F8 0.00042 -0.00110 -0.00067
F9 -0.00102 0.00067 0.00015
F10 -0.00950 -0.00292 -0.00456
F11 -0.00062 -0.00034 -0.00035
F12 0.00066 -0.00012 0.00037
F13 -0.00653 0.00526 -0.00396
F14 -0.00190 0.00083 -0.00089
F15 -0.00016 -0.00118 0.00003
F16 0.00012 0.00242 -0.00225
F17 -0.00790 0.00353 0.00107
F18 0.00121 -0.00017 0.00508
F19 0.00015 -0.00040 0.00092
F20 -0.00052 -0.00054 -0.00012
F21 -0.01210 0.00122 0.00778
F22 -0.00017 -0.00041 0.00024
F23 0.00576 -0.00013 0.00437
F24 0.00478 -0.00815 -0.00355
F25 0.00066 0.00215 -0.00846
F26 -0.00927 0.00857 -0.00485
F27 -0.00481 -0.00163 -0.00145
F28 0.00013 -0.00717 0.00098
Mg1 0.00383 -0.00021 -0.00024
Mg2 -0.00088 0.00047 0.00125
Mg3 0.00342 0.00120 -0.00009
Mg4 0.00004 0.00047 0.00569
Mg5 -0.00217 0.00400 -0.00132
Zn1 -0.00060 0.00446 0.00015
Zn2 0.00101 0.00078 0.00112
Zn3 0.00023 -0.00317 -0.00227
Zn4 -0.02030 -0.00127 -0.00889
Zn5 0.00409 -0.00297 -0.00098
Zn6 -0.00038 0.00433 0.00357
Zn7 -0.01302 0.01523 -0.00389
Zn8 -0.04466 0.02148 0.04282
Sn1 0.01344 0.00060 -0.00490
Sn2 0.00225 -0.00462 0.00137
Sn3 0.00272 0.00574 0.00014
Sn4 -0.07830 -0.02149 0.01735
Sn5 0.00316 -0.00073 -0.00006

O1 moved by 0.00137 0.01494 0.00003
O1 -0.00865 -0.17726 -0.02921
O2 0.00164 -0.00136 0.00178
O3 0.00240 -0.00585 0.00474
O4 -0.00147 -0.00378 -0.00314
F1 -0.00385 0.01041 0.02631
F2 0.00087 -0.00072 0.00242
F3 0.01852 0.01584 -0.00098
F4 -0.00092 0.00090 0.00117
F5 -0.00007 0.00466 0.00012
F6 -0.00073 0.00127 -0.00204
F7 0.00027 0.00177 -0.00189
F8 -0.00101 0.00584 -0.00037
F9 -0.00083 0.00133 0.00017
F10 0.00523 -0.00205 0.00217
F11 0.00018 0.00172 0.00161
F12 0.00156 -0.00022 -0.00212
F13 -0.00176 0.00107 -0.00476
F14 -0.00201 -0.00001 0.00057
F15 -0.00036 0.00103 -0.00123
F16 0.00028 0.00086 -0.00162
F17 -0.01260 0.00080 0.00150
F18 0.00029 -0.00325 0.00645
F19 -0.00040 0.00001 -0.00193
F20 -0.00165 0.00260 0.00135
F21 -0.01225 0.00193 0.00745
F22 -0.00021 -0.00058 -0.00083
F23 0.00596 0.00295 -0.01565
F24 0.01694 0.02164 0.00449
F25 -0.00658 0.00224 -0.01925
F26 -0.00689 0.01067 -0.00208
F27 -0.00317 0.00129 0.00048
F28 0.00096 0.00169 -0.00273
Mg1 -0.00255 -0.00544 -0.00586
Mg2 0.00003 -0.00623 -0.00200
Mg3 0.00098 -0.00410 0.00240
Mg4 -0.00026 0.00073 0.00805
Mg5 -0.00119 -0.00171 0.00528
Zn1 0.00063 -0.01124 0.00119
Zn2 0.00100 -0.00020 0.00120
Zn3 -0.00043 -0.00219 -0.00401
Zn4 -0.00082 0.01566 0.00202
Zn5 0.00334 -0.00706 -0.00280
Zn6 -0.00075 0.00531 0.00622
Zn7 -0.00348 0.04872 -0.00662
Zn8 -0.02716 0.02639 0.02685
Sn1 0.01329 -0.00181 -0.00331
Sn2 -0.00086 0.00085 -0.00110
Sn3 0.00249 0.00842 0.00525
Sn4 0.02456 0.03181 -0.00362
Sn5 0.00146 0.00465 -0.00212

O1 moved by -0.00137 -0.01494 -0.00003
O1 0.00265 0.18371 0.02931
O2 0.00009 0.00125 -0.00176
O3 -0.00196 0.00103 -0.00247
O4 -0.00018 0.00350 -0.00023
F1 0.00406 -0.00979 -0.02750
F2 0.00048 -0.00060 -0.00293
F3 -0.01694 -0.01514 0.00104
F4 0.00094 0.00071 -0.00230
F5 -0.00078 -0.00466 0.00113
F6 -0.00078 -0.00237 0.00029
F7 -0.00006 -0.00343 0.00035
F8 0.00025 -0.00539 -0.00085
F9 -0.00168 -0.00137 0.00024
F10 -0.00435 0.00176 -0.00339
F11 -0.00161 -0.00134 -0.00165
F12 0.00108 -0.00031 0.00101
F13 0.00216 -0.00251 0.00320
F14 -0.00108 0.00031 -0.00309
F15 -0.00029 -0.00185 -0.00035
F16 0.00101 0.00354 -0.00159
F17 0.01068 -0.00170 0.00006
F18 -0.00225 0.00126 -0.00835
F19 -0.00041 -0.00063 0.00210
F20 -0.00157 -0.00243 -0.00053
F21 -0.01245 0.00036 0.00798
F22 0.00004 0.00046 0.00091
F23 -0.00773 -0.00149 0.00940
F24 -0.01527 -0.01838 -0.00294
F25 0.00793 -0.00326 0.01304
F26 0.00522 -0.01269 -0.00269
F27 -0.00383 -0.00350 -0.00145
F28 0.00075 -0.00254 -0.00036
Mg1 0.00252 0.00206 0.00506
Mg2 -0.00092 0.00489 0.00510
Mg3 -0.00040 0.00716 -0.00373
Mg4 -0.00044 0.00144 0.00252
Mg5 -0.00014 0.00549 -0.00146
Zn1 0.00158 0.01035 -0.00226
Zn2 0.00096 0.00093 0.00190
Zn3 0.00043 -0.00241 0.00151
Zn4 -0.00103 -0.01750 0.00181
Zn5 0.00324 0.00392 0.00139
Zn6 0.00104 0.00017 0.00198
Zn7 0.00535 -0.05239 0.00182
Zn8 0.03022 -0.02746 -0.02472
Sn1 0.01454 0.00336 -0.00621
Sn2 -0.00090 -0.00537 0.00371
Sn3 -0.00331 -0.00158 -0.00484
Sn4 -0.01882 -0.03403 0.00731
Sn5 0.00190 -0.00148 0.00346

O1 moved by 0.00008 0.00494 0.01416
O1 0.05236 -0.09335 -0.21579
O2 0.00092 0.00136 0.00525
O3 -0.01073 0.00029 0.00287
O4 0.00022 -0.00103 0.00026
F1 -0.00911 0.03195 0.02755
F2 0.00132 0.00024 0.00528
F3 0.00451 0.00328 -0.00426
F4 -0.00124 0.00208 0.00094
F5 -0.00039 0.00173 -0.00074
F6 -0.00070 -0.00154 -0.00005
F7 0.00011 -0.00129 -0.00246
F8 -0.00061 0.00323 -0.00229
F9 -0.00124 0.00060 0.00149
F10 0.01039 0.00330 0.00398
F11 0.00034 0.00176 0.00125
F12 0.00119 -0.00097 0.00097
F13 0.00481 -0.00727 0.00280
F14 -0.00193 0.00143 -0.00027
F15 -0.00035 -0.00038 0.00059
F16 0.00108 0.00259 0.00104
F17 -0.00478 0.00023 -0.00214
F18 0.00142 0.00151 0.02017
F19 -0.00053 -0.00081 0.00240
F20 -0.00132 0.00121 0.00054
F21 -0.01249 0.00114 0.00891
F22 -0.00099 -0.00072 0.00147
F23 -0.02004 -0.01381 0.00579
F24 0.01327 0.01360 -0.00230
F25 0.00439 -0.00759 0.00047
F26 -0.00622 0.00787 -0.00581
F27 -0.00360 -0.00005 -0.00058
F28 0.00083 -0.00092 -0.00334
Mg1 -0.00104 -0.00484 0.00093
Mg2 -0.00002 -0.00808 -0.00207
Mg3 0.00014 0.00258 0.00332
Mg4 -0.00043 0.00261 0.00201
Mg5 -0.00005 0.00589 0.00092
Zn1 0.00094 -0.00491 0.00304
Zn2 0.00090 0.00007 -0.00205
Zn3 0.00112 -0.00602 -0.00839
Zn4 0.02207 0.00069 0.05804
Zn5 0.00343 -0.00463 -0.00077
Zn6 -0.00099 0.00536 -0.00175
Zn7 -0.00149 0.01652 0.01172
Zn8 -0.05587 0.03601 0.06739
Sn1 0.01426 0.00057 -0.00736
Sn2 -0.00091 -0.00364 -0.00573
Sn3 -0.00209 0.00717 0.00124
Sn4 -0.00083 0.00417 0.02922
Sn5 -0.00005 0.00084 -0.00374

O1 moved by -0.00008 -0.00494 -0.01416
O1 -0.04763 0.08992 0.21985
O2 0.00081 -0.00148 -0.00522
O3 0.01105 -0.00510 -0.00056
O4 -0.00186 0.00071 -0.00365
F1 0.00951 -0.03230 -0.02908
F2 0.00004 -0.00157 -0.00578
F3 -0.00246 -0.00216 0.00430
F4 0.00128 -0.00049 -0.00206
F5 -0.00045 -0.00171 0.00201
F6 -0.00081 0.00044 -0.00171
F7 0.00010 -0.00037 0.00094
F8 -0.00015 -0.00283 0.00106
F9 -0.00126 -0.00061 -0.00109
F10 -0.00963 -0.00366 -0.00521
F11 -0.00179 -0.00140 -0.00127
F12 0.00145 0.00045 -0.00208
F13 -0.00447 0.00590 -0.00440
F14 -0.00116 -0.00110 -0.00228
F15 -0.00030 -0.00044 -0.00216
F16 0.00023 0.00182 -0.00421
F17 0.00263 -0.00102 0.00373
F18 -0.00332 -0.00344 -0.02157
F19 -0.00028 0.00020 -0.00224
F20 -0.00189 -0.00104 0.00026
F21 -0.01222 0.00116 0.00651
F22 0.00081 0.00058 -0.00140
F23 0.01849 0.01575 -0.01206
F24 -0.01191 -0.01076 0.00350
F25 -0.00309 0.00647 -0.00693
F26 0.00458 -0.00990 0.00100
F27 -0.00341 -0.00217 -0.00041
F28 0.00088 0.00007 0.00028
Mg1 0.00100 0.00144 -0.00184
Mg2 -0.00087 0.00680 0.00514
Mg3 0.00043 0.00048 -0.00468
Mg4 -0.00027 -0.00044 0.00857
Mg5 -0.00127 -0.00213 0.00289
Zn1 0.00128 0.00406 -0.00413
Zn2 0.00107 0.00068 0.00514
Zn3 -0.00109 0.00135 0.00586
Zn4 -0.02700 -0.00179 -0.06043
Zn5 0.00315 0.00148 -0.00060
Zn6 0.00125 0.00020 0.00993
Zn7 0.00192 -0.01372 -0.01697
Zn8 0.05465 -0.03380 -0.06228
Sn1 0.01357 0.00096 -0.00213
Sn2 -0.00087 -0.00090 0.00832
Sn3 0.00127 -0.00025 -0.00076
Sn4 0.00462 -0.00664 -0.02520
Sn5 0.00337 0.00233 0.00508

O2 moved by 0.01500 0.00000 0.00000
O1 -0.00041 0.00054 0.00070
O2 -0.18485 -0.01730 0.02422
O3 -0.01026 0.00400 0.00012
O4 0.00684 0.01245 0.00510
F1 0.00263 0.00251 0.00120
F2 0.02512 -0.01192 0.00594
F3 0.00082 0.00122 0.00076
F4 0.00369 0.00329 -0.00725
F5 -0.00092 -0.00013 0.00120
F6 -0.00179 -0.00198 -0.00039
F7 0.00070 -0.00175 0.00005
F8 0.00031 0.00030 0.00011
F9 0.00088 0.00029 -0.00127
F10 -0.00519 0.00373 0.00041
F11 -0.00073 -0.00329 0.00914
F12 0.00062 -0.00314 0.00053
F13 -0.00045 -0.00021 0.00092
F14 -0.00918 0.00922 -0.01909
F15 0.00100 -0.00257 -0.00035
F16 -0.00572 0.02418 0.01029
F17 -0.00096 0.00026 0.00056
F18 0.01080 -0.00553 -0.01421
F19 0.00054 -0.00042 0.00040
F20 -0.00068 0.00017 -0.00033
F21 -0.01216 0.00248 0.00695
F22 0.00148 -0.00737 -0.00424
F23 0.00189 -0.00110 -0.00397
F24 0.00289 -0.00103 0.00387
F25 0.00194 -0.00018 -0.00310
F26 -0.00100 -0.00220 -0.00358
F27 -0.00470 -0.00178 -0.00073
F28 0.00047 -0.00124 -0.00097
Mg1 0.00301 -0.00340 -0.00276
Mg2 -0.00623 0.00109 -0.00535
Mg3 0.00082 0.00259 -0.00155
Mg4 0.00204 -0.00134 0.00472
Mg5 -0.00165 0.00482 0.00079
Zn1 0.00060 0.00197 -0.00134
Zn2 0.01570 0.01783 -0.00447
Zn3 0.04991 0.02015 -0.01080
Zn4 -0.00314 -0.00243 -0.00235
Zn5 0.00449 -0.00393 0.00226
Zn6 -0.00862 0.00889 0.00909
Zn7 -0.00029 0.00031 -0.00321
Zn8 0.00403 0.00178 0.00531
Sn1 0.01208 -0.00007 -0.00364
Sn2 0.05344 -0.04526 -0.03966
Sn3 0.00177 0.00109 0.00095
Sn4 0.00064 -0.00190 0.00066
Sn5 0.04775 -0.00364 0.03838

O2 moved by -0.01500 0.00000 0.00000
O1 -0.00309 -0.00078 0.00106
O2 0.18266 0.01227 -0.02161
O3 0.01064 -0.00898 0.00225
O4 -0.00842 -0.01299 -0.00857
F1 -0.00245 -0.00184 -0.00184
F2 -0.02325 0.01042 -0.00632
F3 0.00116 -0.00016 -0.00075
F4 -0.00361 -0.00176 0.00626
F5 0.00009 0.00015 0.00007
F6 0.00029 0.00088 -0.00136
F7 -0.00050 0.00010 -0.00157
F8 -0.00107 0.00013 -0.00137
F9 -0.00342 -0.00046 0.00169
F10 0.00611 -0.00414 -0.00158
F11 -0.00080 0.00363 -0.00921
F12 0.00201 0.00262 -0.00166
F13 0.00085 -0.00115 -0.00251
F14 0.00605 -0.00889 0.01658
F15 -0.00165 0.00175 -0.00122
F16 0.00697 -0.01971 -0.01350
F17 -0.00113 -0.00108 0.00101
F18 -0.01262 0.00351 0.01220
F19 -0.00134 -0.00019 -0.00025
F20 -0.00253 -0.00001 0.00114
F21 -0.01254 -0.00019 0.00847
F22 -0.00170 0.00720 0.00434
F23 -0.00369 0.00266 -0.00208
F24 -0.00169 0.00360 -0.00260
F25 -0.00067 -0.00082 -0.00328
F26 -0.00055 0.00010 -0.00117
F27 -0.00231 -0.00043 -0.00025
F28 0.00123 0.00045 -0.00211
Mg1 -0.00307 0.00004 0.00193
Mg2 0.00534 -0.00241 0.00836
Mg3 -0.00028 0.00043 0.00020
Mg4 -0.00276 0.00349 0.00590
Mg5 0.00035 -0.00107 0.00304
Zn1 0.00164 -0.00283 0.00023
Zn2 -0.01352 -0.01675 0.00741
Zn3 -0.04477 -0.02149 0.00620
Zn4 0.00098 0.00070 0.00560
Zn5 0.00208 0.00079 -0.00367
Zn6 0.00888 -0.00332 -0.00084
Zn7 0.00074 0.00239 -0.00223
Zn8 -0.00019 -0.00248 -0.00399
Sn1 0.01574 0.00166 -0.00587
Sn2 -0.05603 0.04260 0.04389
Sn3 -0.00257 0.00581 -0.00052
Sn4 0.00395 -0.00034 0.00313
Sn5 -0.04558 0.00692 -0.03906

O2 moved by 0.00137 0.01494 0.00003
O1 -0.00227 -0.00129 0.00283
O2 -0.03037 -0.20460 -0.00240
O3 0.00424 -0.00765 0.00623
O4 0.02782 0.01528 0.02450
F1 -0.00207 -0.00434 0.00255
F2 0.00118 -0.00952 -0.00021
F3 0.00023 -0.00036 0.00120
F4 0.00836 -0.00729 -0.01097
F5 -0.00013 0.00129 -0.00078
F6 -0.00046 0.00159 -0.00127
F7 -0.00015 0.00084 -0.00148
F8 -0.00069 0.00032 -0.00182
F9 0.00100 0.00212 -0.00270
F10 0.00366 -0.00386 0.00358
F11 -0.00876 -0.00101 -0.01627
F12 0.00079 0.00361 -0.00162
F13 -0.00014 0.00302 0.00101
F14 -0.00422 0.00627 -0.01843
F15 -0.00059 0.00123 -0.00305
F16 0.00606 0.02915 0.01175
F17 -0.00060 -0.00187 0.00264
F18 -0.00230 -0.00591 0.00075
F19 0.00012 0.00226 -0.00075
F20 -0.00095 0.00102 0.00020
F21 -0.01175 0.00327 0.00640
F22 -0.00986 0.01131 0.00860
F23 -0.00126 0.00365 0.00026
F24 -0.00023 0.00311 0.00056
F25 0.00237 0.00106 0.00204
F26 -0.00066 -0.00085 -0.00321
F27 -0.00408 -0.00022 -0.00068
F28 0.00092 0.00106 -0.00197
Mg1 -0.00096 0.00308 0.00235
Mg2 0.00185 0.00404 0.00312
Mg3 0.00006 -0.00258 0.00099
Mg4 -0.00026 -0.00865 0.00683
Mg5 -0.00039 -0.00375 0.00292
Zn1 0.00117 -0.00246 0.00068
Zn2 0.00296 0.05451 -0.01319
Zn3 0.03421 0.03019 -0.00979
Zn4 -0.00224 -0.00115 -0.00406
Zn5 0.00375 -0.00561 0.00221
Zn6 -0.00026 0.00714 0.00371
Zn7 -0.00006 0.00359 -0.00614
Zn8 0.00260 0.00163 -0.00124
Sn1 0.01277 -0.00473 -0.00270
Sn2 -0.02794 0.05803 0.03392
Sn3 0.00191 0.00070 -0.01010
Sn4 0.00195 -0.00105 -0.00242
Sn5 -0.00636 0.02443 -0.01459

O2 moved by -0.00137 -0.01494 -0.00003
O1 -0.00122 0.00108 -0.00104
O2 0.03254 0.20949 -0.00161
O3 -0.00397 0.00287 -0.00390
O4 -0.03011 -0.01606 -0.02832
F1 0.00220 0.00501 -0.00316
F2 0.00008 0.00826 -0.00036
F3 0.00175 0.00142 -0.00118
F4 -0.00840 0.00886 0.00999
F5 -0.00070 -0.00128 0.00206
F6 -0.00105 -0.00252 -0.00058
F7 0.00036 -0.00250 -0.00003
F8 -0.00007 0.00009 0.00058
F9 -0.00344 -0.00219 0.00308
F10 -0.00275 0.00354 -0.00472
F11 0.00742 0.00142 0.01639
F12 0.00184 -0.00417 0.00051
F13 0.00052 -0.00434 -0.00256
F14 0.00121 -0.00596 0.01562
F15 -0.00005 -0.00205 0.00149
F16 -0.00434 -0.02385 -0.01450
F17 -0.00149 0.00107 -0.00107
F18 0.00039 0.00403 -0.00260
F19 -0.00091 -0.00287 0.00091
F20 -0.00225 -0.00086 0.00061
F21 -0.01294 -0.00097 0.00899
F22 0.00991 -0.01169 -0.00870
F23 -0.00051 -0.00208 -0.00629
F24 0.00146 -0.00056 0.00079
F25 -0.00111 -0.00206 -0.00848
F26 -0.00089 -0.00126 -0.00153
F27 -0.00293 -0.00203 -0.00031
F28 0.00078 -0.00186 -0.00110
Mg1 0.00091 -0.00644 -0.00324
Mg2 -0.00273 -0.00538 -0.00003
Mg3 0.00049 0.00561 -0.00235
Mg4 -0.00041 0.01074 0.00378
Mg5 -0.00093 0.00752 0.00090
Zn1 0.00105 0.00166 -0.00181
Zn2 -0.00182 -0.06056 0.01879
Zn3 -0.03251 -0.03450 0.00676
Zn4 0.00006 -0.00059 0.00723
Zn5 0.00284 0.00248 -0.00361
Zn6 0.00053 -0.00173 0.00452
Zn7 0.00050 -0.00092 0.00068
Zn8 0.00122 -0.00233 0.00252
Sn1 0.01504 0.00632 -0.00677
Sn2 0.02443 -0.06124 -0.02948
Sn3 -0.00274 0.00618 0.01060
Sn4 0.00262 -0.00123 0.00611
Sn5 0.01009 -0.02153 0.01640

O2 moved by 0.00008 0.00494 0.01416
O1 -0.00253 0.00120 0.00617
O2 0.01975 -0.07242 -0.13907
O3 0.00097 0.00181 0.01020
O4 0.01275 0.01408 0.00049
F1 -0.00174 -0.00085 0.00411
F2 0.00086 -0.00366 -0.00852
F3 0.00089 0.00067 0.00338
F4 -0.00820 -0.00591 0.00699
F5 -0.00055 -0.00142 0.00326
F6 -0.00074 -0.00038 -0.00264
F7 0.00040 -0.00083 0.00052
F8 -0.00046 -0.00114 0.00190
F9 -0.00029 -0.00067 -0.00528
F10 0.00158 0.00274 0.00748
F11 0.00378 -0.00671 0.00598
F12 0.00079 0.00521 -0.00261
F13 0.00025 0.00203 0.00138
F14 -0.00170 -0.01136 0.00921
F15 -0.00029 -0.00050 -0.00437
F16 0.00821 0.01937 -0.00186
F17 -0.00128 0.00013 0.00493
F18 -0.00101 0.00197 0.00332
F19 0.00014 0.00093 -0.00233
F20 -0.00259 -0.00092 0.00089
F21 -0.01224 0.00153 0.00497
F22 -0.00336 0.00596 -0.00019
F23 -0.00068 0.00343 0.00319
F24 0.00007 0.00224 0.00613
F25 0.00172 0.00142 0.00064
F26 -0.00073 -0.00155 0.00087
F27 -0.00251 -0.00246 0.00105
F28 0.00067 -0.00017 -0.00009
Mg1 0.00014 0.00140 -0.00921
Mg2 -0.00026 0.00346 0.00315
Mg3 0.00042 0.00147 -0.00341
Mg4 -0.00196 -0.00518 0.00869
Mg5 0.00013 -0.00144 0.00169
Zn1 0.00077 0.00159 -0.00449
Zn2 0.00034 0.00934 0.01673
Zn3 -0.01015 0.00077 0.02004
Zn4 -0.00376 -0.00508 -0.00540
Zn5 0.00403 0.00241 -0.00475
Zn6 -0.00066 0.00094 0.01039
Zn7 -0.00023 0.00062 -0.00893
Zn8 0.00317 -0.00054 -0.00809
Sn1 0.01392 -0.00023 -0.00015
Sn2 -0.03132 0.04160 0.05179
Sn3 0.00000 -0.00332 -0.00512
Sn4 0.00092 -0.00352 -0.01053
Sn5 0.01251 0.00202 0.02752

O2 moved by -0.00008 -0.00494 -0.01416
O1 -0.00095 -0.00143 -0.00439
O2 -0.01192 0.06800 0.13875
O3 -0.00080 -0.00671 -0.00800
O4 -0.01462 -0.01458 -0.00375
F1 0.00191 0.00151 -0.00475
F2 0.00031 0.00240 0.00796
F3 0.00110 0.00039 -0.00335
F4 0.00805 0.00732 -0.00799
F5 -0.00029 0.00144 -0.00200
F6 -0.00077 -0.00071 0.00089
F7 -0.00019 -0.00083 -0.00204
F8 -0.00031 0.00156 -0.00315
F9 -0.00222 0.00064 0.00568
F10 -0.00071 -0.00294 -0.00841
F11 -0.00519 0.00696 -0.00605
F12 0.00184 -0.00573 0.00148
F13 0.00014 -0.00338 -0.00296
F14 -0.00131 0.01189 -0.01184
F15 -0.00036 -0.00030 0.00280
F16 -0.00672 -0.01468 -0.00145
F17 -0.00082 -0.00095 -0.00335
F18 -0.00083 -0.00392 -0.00521
F19 -0.00094 -0.00154 0.00249
F20 -0.00061 0.00108 -0.00008
F21 -0.01247 0.00077 0.01045
F22 0.00320 -0.00612 0.00033
F23 -0.00112 -0.00187 -0.00923
F24 0.00114 0.00033 -0.00481
F25 -0.00044 -0.00241 -0.00702
F26 -0.00082 -0.00055 -0.00562
F27 -0.00450 0.00023 -0.00204
F28 0.00102 -0.00062 -0.00298
Mg1 -0.00020 -0.00472 0.00833
Mg2 -0.00059 -0.00481 -0.00003
Mg3 0.00012 0.00154 0.00206
Mg4 0.00126 0.00732 0.00192
Mg5 -0.00143 0.00518 0.00214
Zn1 0.00146 -0.00242 0.00337
Zn2 0.00158 -0.00806 -0.01378
Zn3 0.00969 -0.00549 -0.02232
Zn4 0.00156 0.00332 0.00864
Zn5 0.00256 -0.00555 0.00336
Zn6 0.00095 0.00452 -0.00221
Zn7 0.00067 0.00207 0.00348
Zn8 0.00064 -0.00016 0.00941
Sn1 0.01391 0.00178 -0.00933
Sn2 0.02627 -0.04253 -0.04647
Sn3 -0.00079 0.01026 0.00552
Sn4 0.00367 0.00125 0.01427
Sn5 -0.01116 0.00130 -0.02870

O3 moved by 0.01500 0.00000 0.00000
O1 0.01543 0.00055 -0.01105
O2 -0.00955 0.00499 -0.00075
O3 -0.17587 -0.04411 0.09487
O4 0.00441 0.00725 -0.01509
F1 0.00084 -0.00043 -0.00251
F2 0.00270 0.00029 0.00047
F3 0.00038 -0.00187 -0.00037
F4 0.00019 0.00157 -0.00164
F5 -0.00070 0.00108 -0.00011
F6 -0.00120 0.00007 -0.00162
F7 0.00071 -0.00082 -0.00179
F8 -0.00013 -0.00012 -0.00122
F9 0.00183 -0.00220 0.00028
F10 -0.00270 0.00057 -0.00329
F11 -0.00108 0.00042 -0.00112
F12 0.00130 -0.00073 -0.00044
F13 -0.00051 -0.00103 -0.00209
F14 -0.00495 0.00685 0.00459
F15 0.00049 -0.00011 -0.00138
F16 -0.00031 0.00164 -0.00167
F17 -0.00057 0.00019 0.00018
F18 0.02027 0.00375 0.01871
F19 -0.00034 -0.00070 0.00048
F20 -0.00082 0.00090 0.00137
F21 -0.01239 0.00206 0.00788
F22 -0.00097 -0.00258 0.00324
F23 0.00514 0.00006 0.00005
F24 0.00140 0.00298 -0.00102
F25 0.00079 0.00189 -0.00291
F26 -0.00150 0.01025 -0.00810
F27 -0.00429 -0.00104 0.00039
F28 0.00029 -0.00159 -0.00230
Mg1 0.00101 -0.00189 0.00199
Mg2 -0.00095 -0.00068 0.00285
Mg3 0.00092 0.00036 0.00320
Mg4 0.00005 0.00157 0.00563
Mg5 -0.00106 0.00297 0.00242
Zn1 0.00054 -0.00090 -0.00011
Zn2 0.00450 -0.00122 0.00169
Zn3 -0.00063 -0.00630 -0.00887
Zn4 -0.00074 -0.00095 0.00767
Zn5 0.00421 -0.00595 -0.00253
Zn6 -0.00689 0.00575 -0.00116
Zn7 -0.00305 0.00518 -0.00161
Zn8 0.08235 0.02414 -0.03340
Sn1 0.01370 0.00226 -0.00660
Sn2 0.00280 -0.00307 0.00609
Sn3 0.02419 0.02349 -0.00974
Sn4 -0.00929 -0.00001 0.00266
Sn5 0.04998 -0.03474 -0.04219

O3 moved by -0.01500 0.00000 0.00000
O1 -0.01871 -0.00075 0.01265
O2 0.01135 -0.00518 0.00080
O3 0.16865 0.03401 -0.09099
O4 -0.00594 -0.00767 0.01200
F1 -0.00069 0.00108 0.00187
F2 -0.00133 -0.00162 -0.00096
F3 0.00160 0.00289 0.00037
F4 -0.00017 0.00003 0.00052
F5 -0.00014 -0.00106 0.00139
F6 -0.00031 -0.00115 -0.00015
F7 -0.00050 -0.00083 0.00028
F8 -0.00063 0.00053 -0.00003
F9 -0.00432 0.00217 0.00011
F10 0.00356 -0.00093 0.00207
F11 -0.00035 -0.00004 0.00110
F12 0.00133 0.00021 -0.00070
F13 0.00090 -0.00033 0.00049
F14 0.00189 -0.00645 -0.00711
F15 -0.00113 -0.00069 -0.00020
F16 0.00160 0.00275 -0.00156
F17 -0.00150 -0.00104 0.00140
F18 -0.02174 -0.00559 -0.02022
F19 -0.00047 0.00009 -0.00034
F20 -0.00239 -0.00072 -0.00055
F21 -0.01235 0.00028 0.00750
F22 0.00079 0.00242 -0.00313
F23 -0.00697 0.00153 -0.00615
F24 -0.00020 -0.00042 0.00231
F25 0.00048 -0.00304 -0.00344
F26 -0.00004 -0.01225 0.00331
F27 -0.00272 -0.00116 -0.00136
F28 0.00141 0.00081 -0.00078
Mg1 -0.00104 -0.00148 -0.00286
Mg2 0.00006 -0.00066 0.00023
Mg3 -0.00037 0.00265 -0.00456
Mg4 -0.00075 0.00057 0.00503
Mg5 -0.00025 0.00077 0.00143
Zn1 0.00169 0.00004 -0.00103
Zn2 -0.00254 0.00196 0.00143
Zn3 0.00061 0.00165 0.00634
Zn4 -0.00140 -0.00077 -0.00439
Zn5 0.00237 0.00274 0.00112
Zn6 0.00712 -0.00022 0.00931
Zn7 0.00347 -0.00244 -0.00380
Zn8 -0.07152 -0.02109 0.03130
Sn1 0.01414 -0.00072 -0.00288
Sn2 -0.00456 -0.00142 -0.00348
Sn3 -0.02480 -0.01631 0.01007
Sn4 0.01389 -0.00230 0.00127
Sn5 -0.04712 0.03918 0.04495

O3 moved by 0.00137 0.01494 0.00003
O1 -0.00288 -0.00321 0.00382
O2 0.00636 -0.00542 0.00644
O3 -0.05343 -0.18302 0.01388
O4 0.01024 -0.01833 -0.01898
F1 -0.00009 -0.00141 0.00153
F2 -0.00040 -0.00539 0.00287
F3 -0.00109 0.00067 0.00373
F4 -0.00037 -0.00166 0.00100
F5 -0.00068 0.00309 0.00169
F6 -0.00092 -0.00007 -0.00307
F7 0.00059 0.00026 -0.00143
F8 -0.00029 0.00144 0.00091
F9 -0.00223 0.01069 -0.00102
F10 0.00319 -0.00237 0.00296
F11 -0.00053 -0.00081 0.00133
F12 0.00162 0.00182 -0.00325
F13 0.00014 0.00048 -0.00214
F14 -0.00165 0.01231 0.00253
F15 0.00007 -0.00085 -0.00275
F16 0.00169 0.00464 -0.00195
F17 0.00178 -0.00164 0.00762
F18 0.00466 -0.00707 0.00551
F19 -0.00062 0.00027 -0.00278
F20 -0.00124 0.00320 0.00217
F21 -0.01690 0.01059 0.00363
F22 -0.00382 -0.00388 -0.00449
F23 -0.00317 0.00316 -0.00526
F24 0.00243 0.00198 -0.00076
F25 0.01014 -0.00475 -0.00140
F26 -0.00014 0.01273 -0.01023
F27 -0.00326 0.00325 0.00088
F28 0.00050 0.00072 -0.00211
Mg1 0.00058 -0.00162 -0.00673
Mg2 -0.00066 0.00199 -0.00062
Mg3 0.00066 -0.00205 0.00308
Mg4 -0.00013 -0.00348 0.01151
Mg5 -0.00082 -0.00008 0.00470
Zn1 0.00060 -0.00451 -0.00153
Zn2 0.00305 0.00770 0.00543
Zn3 -0.00074 -0.00505 -0.00535
Zn4 -0.00108 -0.00006 0.00139
Zn5 0.00434 -0.01617 -0.00198
Zn6 -0.00265 0.01332 0.00588
Zn7 -0.00119 0.00538 -0.00959
Zn8 0.04341 0.02383 -0.01732
Sn1 0.01612 -0.00975 -0.00133
Sn2 -0.00418 -0.00281 -0.00618
Sn3 0.00740 0.09997 -0.01532
Sn4 0.00627 0.00216 0.00154
Sn5 -0.02074 0.05984 0.03147

O3 moved by -0.00137 -0.01494 -0.00003
O1 -0.00075 0.00307 -0.00196
O2 -0.00465 0.00536 -0.00645
O3 0.05549 0.18536 -0.01559
O4 -0.01188 0.01815 0.01576
F1 0.00024 0.00212 -0.00216
F2 0.00174 0.00409 -0.00338
F3 0.00310 0.00037 -0.00377
F4 0.00039 0.00328 -0.00214
F5 -0.00016 -0.00308 -0.00046
F6 -0.00059 -0.00102 0.00133
F7 -0.00037 -0.00194 -0.00009
F8 -0.00047 -0.00102 -0.00219
F9 -0.00024 -0.01082 0.00143
F10 -0.00233 0.00206 -0.00419
F11 -0.00089 0.00120 -0.00137
F12 0.00100 -0.00237 0.00217
F13 0.00025 -0.00187 0.00057
F14 -0.00133 -0.01168 -0.00487
F15 -0.00072 0.00004 0.00119
F16 -0.00041 -0.00027 -0.00125
F17 -0.00394 0.00077 -0.00618
F18 -0.00670 0.00505 -0.00745
F19 -0.00018 -0.00089 0.00299
F20 -0.00193 -0.00305 -0.00138
F21 -0.00778 -0.00834 0.01183
F22 0.00368 0.00379 0.00459
F23 0.00148 -0.00164 -0.00066
F24 -0.00123 0.00052 0.00201
F25 -0.00898 0.00376 -0.00501
F26 -0.00136 -0.01472 0.00533
F27 -0.00379 -0.00552 -0.00189
F28 0.00119 -0.00157 -0.00096
Mg1 -0.00063 -0.00178 0.00593
Mg2 -0.00023 -0.00337 0.00372
Mg3 -0.00010 0.00511 -0.00441
Mg4 -0.00058 0.00569 -0.00098
Mg5 -0.00049 0.00388 -0.00092
Zn1 0.00163 0.00372 0.00045
Zn2 -0.00111 -0.00703 -0.00232
Zn3 0.00071 0.00050 0.00283
Zn4 -0.00111 -0.00169 0.00182
Zn5 0.00222 0.01306 0.00063
Zn6 0.00297 -0.00788 0.00231
Zn7 0.00166 -0.00279 0.00422
Zn8 -0.03773 -0.02448 0.01792
Sn1 0.01169 0.01139 -0.00822
Sn2 0.00245 -0.00171 0.00880
Sn3 -0.01029 -0.10172 0.01839
Sn4 -0.00176 -0.00432 0.00232
Sn5 0.02279 -0.05572 -0.02829

O3 moved by 0.00008 0.00494 0.01416
O1 -0.00658 0.00259 0.00257
O2 0.00191 0.00296 0.00964
O3 0.07640 -0.05856 -0.12166
O4 -0.01253 -0.01867 0.00999
F1 -0.00047 0.00232 0.00310
F2 -0.00090 -0.00175 0.00358
F3 0.00103 0.00374 0.00038
F4 -0.00047 0.00026 0.00237
F5 -0.00047 -0.00012 0.00083
F6 -0.00062 -0.00278 0.00094
F7 0.00042 -0.00188 -0.00014
F8 -0.00033 0.00101 0.00040
F9 -0.00349 0.00684 0.00057
F10 0.00410 0.00043 0.00556
F11 -0.00031 0.00011 0.00274
F12 0.00108 0.00022 0.00031
F13 -0.00009 -0.00148 0.00166
F14 0.00003 0.00598 -0.00364
F15 -0.00090 -0.00227 0.00228
F16 0.00179 0.00487 0.00051
F17 0.00006 0.00429 0.00147
F18 0.00050 -0.00254 -0.00420
F19 -0.00026 -0.00077 0.00147
F20 -0.00150 0.00029 -0.00103
F21 -0.01396 0.00444 0.00682
F22 -0.00034 -0.00375 -0.00040
F23 0.00693 -0.00135 0.00846
F24 0.00197 -0.00240 -0.00548
F25 0.00120 -0.00163 -0.00764
F26 -0.00107 -0.00554 -0.00395
F27 -0.00379 -0.00006 -0.00221
F28 0.00058 -0.00431 -0.00021
Mg1 0.00019 -0.00389 -0.00525
Mg2 -0.00026 -0.00070 -0.00331
Mg3 0.00107 0.00395 -0.00255
Mg4 -0.00044 0.00025 0.00418
Mg5 -0.00062 0.00578 -0.00222
Zn1 0.00083 0.00129 0.00133
Zn2 -0.00075 0.00462 -0.00405
Zn3 0.00004 -0.00575 -0.00348
Zn4 -0.00379 -0.00381 -0.00436
Zn5 0.00288 -0.00405 0.00388
Zn6 0.00304 0.00686 0.00583
Zn7 0.00061 -0.00269 -0.00242
Zn8 -0.01296 -0.00070 0.01995
Sn1 0.01501 -0.00398 -0.00297
Sn2 -0.00207 -0.00768 -0.01205
Sn3 -0.00473 0.01772 0.02291
Sn4 -0.01083 0.00687 0.00286
Sn5 -0.03714 0.05549 0.06662

O3 moved by -0.00008 -0.00494 -0.01416
O1 0.00309 -0.00288 -0.00077
O2 -0.00024 -0.00298 -0.00946
O3 -0.07166 0.04906 0.11890
O4 0.01053 0.01804 -0.01303
F1 0.00062 -0.00166 -0.00373
F2 0.00224 0.00042 -0.00409
F3 0.00100 -0.00276 -0.00037
F4 0.00048 0.00133 -0.00349
F5 -0.00037 0.00014 0.00045
F6 -0.00089 0.00169 -0.00271
F7 -0.00022 0.00022 -0.00137
F8 -0.00043 -0.00060 -0.00164
F9 0.00099 -0.00684 -0.00019
F10 -0.00322 -0.00077 -0.00676
F11 -0.00111 0.00026 -0.00276
F12 0.00156 -0.00074 -0.00146
F13 0.00048 0.00013 -0.00325
F14 -0.00308 -0.00551 0.00111
F15 0.00025 0.00146 -0.00385
F16 -0.00049 -0.00046 -0.00374
F17 -0.00224 -0.00521 0.00005
F18 -0.00244 0.00055 0.00222
F19 -0.00054 0.00015 -0.00134
F20 -0.00171 -0.00011 0.00186
F21 -0.01078 -0.00208 0.00856
F22 0.00020 0.00358 0.00046
F23 -0.00879 0.00293 -0.01456
F24 -0.00080 0.00500 0.00680
F25 0.00015 0.00061 0.00125
F26 -0.00048 0.00339 -0.00077
F27 -0.00321 -0.00214 0.00124
F28 0.00113 0.00354 -0.00287
Mg1 -0.00023 0.00055 0.00438
Mg2 -0.00063 -0.00064 0.00639
Mg3 -0.00053 -0.00093 0.00117
Mg4 -0.00027 0.00189 0.00648
Mg5 -0.00068 -0.00204 0.00607
Zn1 0.00140 -0.00215 -0.00247
Zn2 0.00271 -0.00384 0.00715
Zn3 -0.00009 0.00112 0.00100
Zn4 0.00163 0.00207 0.00761
Zn5 0.00371 0.00085 -0.00528
Zn6 -0.00273 -0.00136 0.00243
Zn7 -0.00018 0.00538 -0.00308
Zn8 0.01640 0.00012 -0.01804
Sn1 0.01284 0.00548 -0.00649
Sn2 0.00032 0.00316 0.01464
Sn3 0.00396 -0.01014 -0.02257
Sn4 0.01550 -0.00913 0.00085
Sn5 0.03685 -0.04816 -0.06095

O4 moved by 0.01500 0.00000 0.00000
O1 -0.00129 -0.00081 0.00222
O2 0.00849 0.02850 0.00465
O3 0.00526 0.00823 -0.01489
O4 -0.24364 -0.01554 0.00225
F1 -0.00012 -0.00039 -0.00148
F2 0.00908 -0.01574 -0.00901
F3 0.00502 0.00071 -0.00176
F4 -0.00250 0.00089 -0.00003
F5 -0.00036 -0.00061 0.00041
F6 -0.00039 -0.00675 0.00510
F7 0.00116 -0.00045 -0.00146
F8 -0.00042 -0.00023 -0.00134
F9 -0.00114 -0.00044 -0.00017
F10 0.00046 0.00011 -0.00075
F11 0.00081 -0.00005 -0.00064
F12 0.00031 0.00060 -0.00076
F13 0.00034 -0.00109 -0.00049
F14 -0.00481 -0.00172 -0.00146
F15 0.00447 0.00562 -0.01783
F16 0.00150 0.00384 -0.00111
F17 -0.00572 0.00076 -0.00289
F18 0.00633 -0.00973 0.00569
F19 0.00082 -0.00005 0.00002
F20 -0.00077 0.00000 0.00110
F21 -0.01095 0.00032 0.00829
F22 0.02085 -0.00726 -0.00330
F23 -0.00156 0.00127 -0.00368
F24 0.00034 0.00168 0.00148
F25 0.00330 0.01285 0.02483
F26 -0.00056 -0.00052 -0.00221
F27 -0.00430 -0.00202 -0.00028
F28 0.00006 0.00019 -0.00213
Mg1 -0.00048 -0.00116 0.00120
Mg2 -0.00115 0.00189 0.00772
Mg3 0.00006 0.00190 -0.00200
Mg4 -0.00012 0.00250 0.00568
Mg5 -0.00108 -0.00262 0.00390
Zn1 0.00127 -0.00040 -0.00015
Zn2 0.02688 -0.00130 0.02308
Zn3 -0.00664 0.00063 0.00029
Zn4 -0.00177 -0.00059 0.00146
Zn5 0.00313 0.00099 -0.00153
Zn6 0.12047 0.01825 -0.00196
Zn7 -0.00054 0.00083 -0.00786
Zn8 -0.00336 -0.00198 -0.00252
Sn1 0.01147 0.00055 -0.00500
Sn2 0.00397 -0.00404 -0.00017
Sn3 0.02915 -0.01302 -0.01394
Sn4 0.00504 -0.00248 0.00195
Sn5 0.02359 -0.00207 0.00148

O4 moved by -0.01500 0.00000 0.00000
O1 -0.00221 0.00058 -0.00046
O2 -0.00678 -0.02826 -0.00446
O3 -0.00509 -0.01308 0.01701
O4 0.25360 0.01658 -0.00796
F1 0.00028 0.00106 0.00087
F2 -0.00788 0.01473 0.00874
F3 -0.00309 0.00035 0.00183
F4 0.00254 0.00071 -0.00110
F5 -0.00047 0.00063 0.00087
F6 -0.00113 0.00566 -0.00683
F7 -0.00095 -0.00121 -0.00004
F8 -0.00035 0.00065 0.00009
F9 -0.00134 0.00037 0.00056
F10 0.00039 -0.00046 -0.00047
F11 -0.00229 0.00042 0.00058
F12 0.00233 -0.00115 -0.00036
F13 0.00005 -0.00028 -0.00109
F14 0.00162 0.00204 -0.00107
F15 -0.00513 -0.00653 0.01659
F16 -0.00021 0.00056 -0.00211
F17 0.00367 -0.00158 0.00443
F18 -0.00851 0.00801 -0.00775
F19 -0.00163 -0.00058 0.00013
F20 -0.00245 0.00016 -0.00031
F21 -0.01378 0.00199 0.00710
F22 -0.02021 0.00706 0.00338
F23 -0.00023 0.00028 -0.00235
F24 0.00089 0.00088 -0.00016
F25 -0.00208 -0.01403 -0.03171
F26 -0.00100 -0.00158 -0.00253
F27 -0.00270 -0.00022 -0.00070
F28 0.00164 -0.00099 -0.00094
Mg1 0.00042 -0.00222 -0.00207
Mg2 0.00027 -0.00327 -0.00471
Mg3 0.00049 0.00112 0.00063
Mg4 -0.00058 -0.00032 0.00493
Mg5 -0.00022 0.00641 -0.00010
Zn1 0.00096 -0.00044 -0.00099
Zn2 -0.02340 0.00212 -0.01777
Zn3 0.00669 -0.00532 -0.00278
Zn4 -0.00038 -0.00113 0.00179
Zn5 0.00346 -0.00413 0.00012
Zn6 -0.13342 -0.01405 0.01077
Zn7 0.00102 0.00186 0.00247
Zn8 0.00725 0.00129 0.00389
Sn1 0.01639 0.00106 -0.00446
Sn2 -0.00571 -0.00046 0.00282
Sn3 -0.03003 0.01960 0.01391
Sn4 -0.00047 0.00022 0.00181
Sn5 -0.02026 0.00491 -0.00007

O4 moved by 0.00137 0.01494 0.00003
O1 -0.00159 -0.00384 0.00137
O2 0.01448 0.01724 0.01054
O3 0.00803 -0.02041 -0.01306
O4 -0.04046 -0.11822 -0.02111
F1 -0.00018 -0.00103 0.00228
F2 -0.00316 -0.00071 0.00346
F3 -0.00422 0.00045 0.00784
F4 -0.00070 -0.00144 0.00328
F5 -0.00029 0.00180 0.00084
F6 -0.00266 0.00251 -0.00677
F7 -0.00002 0.00003 -0.00212
F8 -0.00065 0.00162 0.00026
F9 -0.00165 0.00822 -0.00032
F10 0.00276 -0.00170 0.00333
F11 -0.00007 -0.00151 0.00156
F12 0.00133 0.00339 -0.00199
F13 0.00000 0.00130 -0.00120
F14 0.01089 0.00660 -0.00466
F15 0.00371 -0.00178 -0.00952
F16 0.00154 0.00643 -0.00003
F17 0.00266 -0.00290 0.00968
F18 -0.00077 -0.00454 -0.00201
F19 -0.00022 0.00102 -0.00042
F20 -0.00117 0.00277 0.00116
F21 -0.01203 0.00436 0.00660
F22 -0.00048 -0.00474 -0.00146
F23 -0.00173 0.00233 -0.00332
F24 -0.00088 0.00243 -0.00415
F25 0.00662 0.00137 0.00969
F26 -0.00051 -0.00018 -0.00436
F27 -0.00370 0.00296 -0.00142
F28 0.00114 0.00063 -0.00304
Mg1 -0.00042 -0.00146 -0.00705
Mg2 0.00000 0.00426 -0.00076
Mg3 0.00046 -0.00075 0.00230
Mg4 0.00096 -0.00573 0.00710
Mg5 -0.00164 -0.00200 0.00497
Zn1 0.00165 -0.00426 0.00172
Zn2 0.00642 0.01592 0.00828
Zn3 -0.00470 -0.00317 -0.00146
Zn4 -0.00160 -0.00133 -0.00010
Zn5 0.00169 -0.01091 0.00300
Zn6 0.01572 0.02027 0.00498
Zn7 -0.00005 0.00438 -0.00887
Zn8 0.00020 0.00253 0.00314
Sn1 0.01372 -0.00939 -0.00315
Sn2 0.00047 -0.00554 -0.00845
Sn3 -0.00713 0.04624 0.01143
Sn4 0.00364 0.00233 0.00480
Sn5 -0.00544 0.04415 -0.00284

O4 moved by -0.00137 -0.01494 -0.00003
O1 -0.00191 0.00359 0.00040
O2 -0.01228 -0.01702 -0.01024
O3 -0.00771 0.01550 0.01541
O4 0.03685 0.11309 0.02110
F1 0.00034 0.00169 -0.00291
F2 0.00444 -0.00070 -0.00393
F3 0.00620 0.00060 -0.00782
F4 0.00072 0.00298 -0.00442
F5 -0.00055 -0.00177 0.00042
F6 0.00116 -0.00348 0.00500
F7 0.00023 -0.00168 0.00059
F8 -0.00011 -0.00119 -0.00153
F9 -0.00086 -0.00825 0.00073
F10 -0.00189 0.00134 -0.00453
F11 -0.00135 0.00188 -0.00159
F12 0.00129 -0.00393 0.00090
F13 0.00040 -0.00265 -0.00038
F14 -0.01390 -0.00627 0.00213
F15 -0.00433 0.00108 0.00783
F16 -0.00025 -0.00202 -0.00317
F17 -0.00475 0.00206 -0.00810
F18 -0.00115 0.00250 0.00017
F19 -0.00059 -0.00162 0.00059
F20 -0.00203 -0.00260 -0.00036
F21 -0.01268 -0.00203 0.00880
F22 0.00015 0.00462 0.00159
F23 -0.00008 -0.00076 -0.00272
F24 0.00207 0.00013 0.00541
F25 -0.00544 -0.00230 -0.01614
F26 -0.00104 -0.00193 -0.00041
F27 -0.00332 -0.00516 0.00042
F28 0.00056 -0.00141 -0.00006
Mg1 0.00038 -0.00191 0.00619
Mg2 -0.00091 -0.00556 0.00388
Mg3 0.00008 0.00376 -0.00362
Mg4 -0.00169 0.00789 0.00348
Mg5 0.00035 0.00569 -0.00114
Zn1 0.00058 0.00339 -0.00279
Zn2 -0.00456 -0.01523 -0.00542
Zn3 0.00465 -0.00141 -0.00104
Zn4 -0.00056 -0.00039 0.00335
Zn5 0.00487 0.00772 -0.00437
Zn6 -0.01470 -0.01425 0.00308
Zn7 0.00048 -0.00168 0.00341
Zn8 0.00363 -0.00321 -0.00184
Sn1 0.01413 0.01091 -0.00635
Sn2 -0.00220 0.00108 0.01101
Sn3 0.00697 -0.03989 -0.01234
Sn4 0.00094 -0.00454 -0.00101
Sn5 0.00929 -0.03663 0.00233

O4 moved by 0.00008 0.00494 0.01416
O1 -0.00283 -0.00259 0.00341
O2 0.01169 0.02945 -0.00315
O3 -0.00997 -0.02381 0.01362
O4 -0.00549 -0.05641 -0.16499
F1 -0.00039 0.00149 0.00363
F2 -0.00718 0.00886 0.00251
F3 -0.00380 0.00129 0.00867
F4 -0.00061 0.00668 0.00920
F5 -0.00036 0.00121 0.00391
F6 0.00234 -0.01184 0.00669
F7 0.00027 -0.00116 0.00156
F8 -0.00077 0.00208 0.00306
F9 0.00034 0.00344 -0.00157
F10 0.00129 0.00020 0.00240
F11 -0.00030 0.00100 0.00308
F12 0.00066 -0.00125 -0.00215
F13 0.00051 -0.00218 0.00095
F14 -0.00047 0.00235 -0.00454
F15 -0.00736 -0.00664 0.00780
F16 0.00179 0.00554 -0.00045
F17 0.00180 -0.00170 0.00928
F18 -0.00189 -0.00310 -0.00537
F19 0.00036 -0.00188 -0.00299
F20 -0.00252 0.00114 0.00056
F21 -0.01304 0.00403 0.00378
F22 0.00421 -0.00418 -0.00967
F23 -0.00014 0.00021 -0.00042
F24 0.00011 0.00113 -0.00071
F25 0.01341 0.00881 0.01291
F26 -0.00075 -0.00276 -0.00130
F27 -0.00268 0.00082 0.00020
F28 0.00059 -0.00141 0.00079
Mg1 -0.00137 -0.00418 -0.01164
Mg2 0.00270 -0.00307 -0.00717
Mg3 0.00016 0.00281 -0.00656
Mg4 -0.00123 0.00377 0.00894
Mg5 0.00028 0.00689 -0.00014
Zn1 0.00093 -0.00194 -0.00373
Zn2 0.01071 0.00221 0.03211
Zn3 -0.00292 -0.00670 0.00522
Zn4 -0.00204 -0.00103 -0.00229
Zn5 0.00335 -0.00648 -0.00079
Zn6 0.00338 0.00749 0.02101
Zn7 0.00034 0.00191 -0.01106
Zn8 0.00656 0.00406 0.00177
Sn1 0.01457 -0.00263 0.00124
Sn2 0.00138 -0.01079 -0.00296
Sn3 -0.01632 0.04431 0.05083
Sn4 0.00068 0.00315 -0.00123
Sn5 -0.00002 0.00143 0.02574

O4 moved by -0.00008 -0.00494 -0.01416
O1 -0.00065 0.00239 -0.00165
O2 -0.00967 -0.02934 0.00308
O3 0.01066 0.01924 -0.01158
O4 -0.00210 0.05967 0.16471
F1 0.00055 -0.00081 -0.00428
F2 0.00835 -0.01015 -0.00303
F3 0.00580 -0.00024 -0.00871
F4 0.00062 -0.00498 -0.01016
F5 -0.00048 -0.00121 -0.00264
F6 -0.00382 0.01069 -0.00843
F7 -0.00006 -0.00050 -0.00308
F8 0.00000 -0.00168 -0.00432
F9 -0.00283 -0.00353 0.00197
F10 -0.00044 -0.00053 -0.00364
F11 -0.00113 -0.00064 -0.00317
F12 0.00197 0.00072 0.00103
F13 -0.00012 0.00081 -0.00254
F14 -0.00274 -0.00207 0.00202
F15 0.00661 0.00577 -0.00940
F16 -0.00049 -0.00115 -0.00278
F17 -0.00388 0.00090 -0.00770
F18 -0.00001 0.00108 0.00357
F19 -0.00116 0.00126 0.00315
F20 -0.00068 -0.00099 0.00026
F21 -0.01166 -0.00177 0.01166
F22 -0.00446 0.00404 0.00978
F23 -0.00166 0.00136 -0.00563
F24 0.00111 0.00142 0.00204
F25 -0.01273 -0.01011 -0.01978
F26 -0.00080 0.00067 -0.00345
F27 -0.00434 -0.00307 -0.00118
F28 0.00110 0.00062 -0.00387
Mg1 0.00131 0.00080 0.01080
Mg2 -0.00353 0.00173 0.01025
Mg3 0.00038 0.00023 0.00521
Mg4 0.00053 -0.00160 0.00166
Mg5 -0.00159 -0.00315 0.00398
Zn1 0.00130 0.00112 0.00260
Zn2 -0.00636 -0.00150 -0.02679
Zn3 0.00293 0.00208 -0.00767
Zn4 -0.00011 -0.00070 0.00556
Zn5 0.00324 0.00340 -0.00064
Zn6 -0.00194 -0.00189 -0.01287
Zn7 0.00009 0.00076 0.00569
Zn8 -0.00276 -0.00480 -0.00050
Sn1 0.01324 0.00424 -0.01077
Sn2 -0.00315 0.00623 0.00564
Sn3 0.01810 -0.04084 -0.05513
Sn4 0.00390 -0.00542 0.00500
Sn5 0.00353 0.00146 -0.02429

F1 moved by 0.01500 0.00000 0.00000
O1 -0.00954 -0.00345 -0.00789
O2 0.00343 -0.00247 -0.00113
O3 0.00094 -0.00269 0.00068
O4 -0.00104 -0.00040 -0.00210
F1 -0.06205 0.04399 0.00952
F2 -0.00204 -0.00036 -0.00077
F3 0.00305 0.00200 -0.00391
F4 0.01391 -0.00702 -0.00586
F5 0.00015 -0.00006 0.00057
F6 -0.00029 -0.00069 -0.00059
F7 -0.00029 -0.00100 -0.00101
F8 -0.00297 -0.00323 0.00129
F9 -0.00163 -0.00006 0.00015
F10 0.02503 -0.00005 0.00243
F11 0.00558 0.00762 0.00317
F12 0.00136 0.00073 -0.00047
F13 0.00027 -0.00114 -0.00060
F14 -0.00139 0.00025 -0.00142
F15 -0.00083 -0.00074 -0.00091
F16 0.00693 0.00176 0.00228
F17 0.00527 -0.00100 0.00719
F18 -0.00113 -0.00105 -0.00177
F19 -0.00060 -0.00043 0.00036
F20 -0.00176 0.00010 0.00038
F21 -0.01236 0.00100 0.00789
F22 0.00003 -0.00014 0.00016
F23 -0.00354 -0.00022 -0.00287
F24 -0.00015 0.00093 0.00066
F25 0.00028 -0.00025 -0.00342
F26 -0.00058 -0.00140 -0.00262
F27 -0.00338 -0.00123 -0.00042
F28 0.00095 -0.00071 -0.00158
Mg1 -0.00796 -0.00432 0.00072
Mg2 0.00824 -0.00276 0.00160
Mg3 -0.00018 0.00214 -0.00054
Mg4 -0.00112 0.00162 0.00456
Mg5 -0.00015 0.00227 0.00143
Zn1 0.00146 0.00056 -0.00072
Zn2 -0.00156 0.00129 0.00114
Zn3 -0.00009 -0.00281 -0.00263
Zn4 0.02074 -0.02899 0.00124
Zn5 0.00308 -0.00143 -0.00044
Zn6 0.00040 0.00272 0.00437
Zn7 0.00758 -0.00026 -0.00544
Zn8 0.00058 0.00046 0.00225
Sn1 0.01422 0.00067 -0.00471
Sn2 -0.01194 -0.00192 -0.00128
Sn3 -0.00104 0.00339 -0.00031
Sn4 0.00452 -0.00298 0.00011
Sn5 0.00161 0.00178 0.00127

F1 moved by -0.01500 0.00000 0.00000
O1 0.00613 0.00302 0.00949
O2 -0.00165 0.00228 0.00110
O3 -0.00059 -0.00222 0.00167
O4 -0.00064 0.00008 -0.00128
F1 0.06298 -0.04518 -0.01036
F2 0.00338 -0.00092 0.00043
F3 -0.00101 -0.00095 0.00398
F4 -0.01355 0.00826 0.00457
F5 -0.00099 0.00007 0.00071
F6 -0.00122 -0.00041 -0.00117
F7 0.00051 -0.00065 -0.00050
F8 0.00216 0.00381 -0.00261
F9 -0.00088 0.00003 0.00024
F10 -0.02496 -0.00020 -0.00366
F11 -0.00702 -0.00738 -0.00322
F12 0.00126 -0.00123 -0.00065
F13 0.00015 -0.00023 -0.00096
F14 -0.00170 0.00007 -0.00113
F15 0.00018 -0.00004 -0.00065
F16 -0.00558 0.00266 -0.00552
F17 -0.00731 0.00014 -0.00542
F18 -0.00083 -0.00093 -0.00012
F19 -0.00020 -0.00018 -0.00020
F20 -0.00144 0.00007 0.00041
F21 -0.01234 0.00129 0.00752
F22 -0.00018 0.00001 -0.00009
F23 0.00171 0.00176 -0.00316
F24 0.00133 0.00164 0.00063
F25 0.00098 -0.00075 -0.00301
F26 -0.00096 -0.00071 -0.00214
F27 -0.00365 -0.00099 -0.00058
F28 0.00074 -0.00008 -0.00149
Mg1 0.00789 0.00100 -0.00163
Mg2 -0.00912 0.00183 0.00158
Mg3 0.00073 0.00089 -0.00083
Mg4 0.00041 0.00052 0.00605
Mg5 -0.00115 0.00148 0.00238
Zn1 0.00077 -0.00145 -0.00037
Zn2 0.00350 -0.00052 0.00199
Zn3 0.00005 -0.00178 0.00013
Zn4 -0.02336 0.02908 0.00214
Zn5 0.00350 -0.00172 -0.00094
Zn6 -0.00011 0.00276 0.00383
Zn7 -0.00709 0.00296 0.00001
Zn8 0.00320 -0.00113 -0.00089
Sn1 0.01360 0.00086 -0.00476
Sn2 0.01015 -0.00254 0.00399
Sn3 0.00024 0.00353 0.00076
Sn4 0.00014 0.00073 0.00365
Sn5 0.00179 0.00138 0.00007

F1 moved by 0.00137 0.01494 0.00003
O1 -0.00178 0.00961 0.03077
O2 0.00327 -0.00513 0.00036
O3 -0.00052 -0.00417 0.00384
O4 -0.00157 -0.00147 -0.00006
F1 0.04002 -0.16866 -0.04686
F2 0.00060 -0.00106 0.01268
F3 0.00435 -0.00103 -0.00382
F4 -0.01171 0.00215 0.00461
F5 -0.00045 0.00196 -0.00082
F6 -0.00050 0.00238 -0.00071
F7 0.00062 0.00243 -0.00017
F8 -0.00265 0.02111 -0.01396
F9 -0.00111 0.00048 -0.00054
F10 -0.00875 -0.00893 -0.00038
F11 0.00976 0.00791 0.00452
F12 0.00133 0.00115 -0.00133
F13 -0.00010 0.00089 -0.00112
F14 -0.00180 0.00049 -0.00136
F15 -0.00074 0.00333 0.00168
F16 -0.00253 0.00247 -0.00705
F17 -0.00370 -0.00392 -0.00126
F18 -0.00029 -0.00124 0.00270
F19 -0.00020 0.00098 -0.00117
F20 -0.00105 0.00068 -0.00108
F21 -0.01215 0.00158 0.00688
F22 0.00015 0.00011 0.00098
F23 0.00825 0.01410 -0.00203
F24 0.00057 0.00494 0.00114
F25 0.00090 -0.00166 -0.00309
F26 -0.00122 0.00163 -0.00218
F27 -0.00434 -0.00018 -0.00200
F28 0.00062 0.00289 -0.00114
Mg1 -0.00209 0.00190 0.00236
Mg2 -0.00134 0.05520 0.01466
Mg3 0.00012 -0.00347 -0.00017
Mg4 0.00002 -0.00251 0.00678
Mg5 -0.00114 -0.00505 0.00332
Zn1 0.00052 -0.00926 0.00272
Zn2 0.00010 -0.00037 -0.00442
Zn3 -0.00185 0.00136 -0.00184
Zn4 -0.02903 0.05298 0.00181
Zn5 0.00361 -0.00385 0.00039
Zn6 0.00014 0.00222 0.00052
Zn7 0.00041 0.01534 0.00516
Zn8 0.00531 -0.00274 -0.00370
Sn1 0.01355 -0.00032 -0.00229
Sn2 0.00120 0.00800 0.00069
Sn3 -0.00037 0.00586 0.00047
Sn4 -0.00457 -0.00361 -0.00316
Sn5 0.00211 0.00255 -0.00137

F1 moved by -0.00137 -0.01494 -0.00003
O1 -0.00175 -0.00986 -0.02849
O2 -0.00153 0.00503 -0.00034
O3 0.00085 -0.00073 -0.00147
O4 -0.00009 0.00116 -0.00333
F1 -0.03744 0.17197 0.04766
F2 0.00075 -0.00017 -0.01317
F3 -0.00233 0.00214 0.00382
F4 0.01185 -0.00053 -0.00577
F5 -0.00039 -0.00193 0.00210
F6 -0.00101 -0.00347 -0.00106
F7 -0.00043 -0.00409 -0.00135
F8 0.00197 -0.02118 0.01310
F9 -0.00139 -0.00051 0.00094
F10 0.00971 0.00851 -0.00082
F11 -0.01140 -0.00768 -0.00463
F12 0.00131 -0.00169 0.00020
F13 0.00052 -0.00234 -0.00043
F14 -0.00129 -0.00019 -0.00117
F15 0.00010 -0.00417 -0.00330
F16 0.00375 0.00190 0.00378
F17 0.00151 0.00314 0.00274
F18 -0.00166 -0.00073 -0.00456
F19 -0.00061 -0.00159 0.00131
F20 -0.00217 -0.00051 0.00191
F21 -0.01256 0.00072 0.00853
F22 -0.00031 -0.00024 -0.00092
F23 -0.00981 -0.01212 -0.00398
F24 0.00064 -0.00240 0.00014
F25 0.00037 0.00066 -0.00333
F26 -0.00033 -0.00374 -0.00257
F27 -0.00266 -0.00205 0.00103
F28 0.00110 -0.00370 -0.00193
Mg1 0.00207 -0.00537 -0.00326
Mg2 0.00095 -0.06300 -0.01408
Mg3 0.00044 0.00651 -0.00119
Mg4 -0.00071 0.00469 0.00383
Mg5 -0.00018 0.00878 0.00053
Zn1 0.00172 0.00846 -0.00387
Zn2 0.00188 0.00109 0.00756
Zn3 0.00184 -0.00597 -0.00069
Zn4 0.02373 -0.05056 0.00179
Zn5 0.00296 0.00071 -0.00179
Zn6 0.00014 0.00326 0.00771
Zn7 0.00003 -0.01272 -0.01046
Zn8 -0.00148 0.00206 0.00503
Sn1 0.01427 0.00187 -0.00719
Sn2 -0.00290 -0.01250 0.00186
Sn3 -0.00043 0.00107 0.00002
Sn4 0.00911 0.00145 0.00687
Sn5 0.00127 0.00060 0.00268

F1 moved by 0.00008 0.00494 0.01416
O1 -0.00517 0.02950 0.03066
O2 0.00302 0.00090 0.00370
O3 -0.00217 -0.00108 0.00482
O4 -0.00217 0.00197 0.00193
F1 0.02390 -0.10154 -0.08900
F2 -0.00019 0.00898 0.02537
F3 -0.00586 -0.00291 0.00240
F4 -0.00892 0.00431 -0.00050
F5 -0.00034 0.00015 -0.00078
F6 -0.00068 0.00098 -0.00123
F7 -0.00025 -0.00012 -0.00195
F8 0.00003 -0.00584 -0.00525
F9 -0.00191 -0.00192 0.00153
F10 -0.00386 -0.00249 -0.00652
F11 0.00525 0.00557 -0.00095
F12 0.00170 -0.00113 -0.00068
F13 0.00024 -0.00103 -0.00276
F14 -0.00163 -0.00034 0.00040
F15 -0.00063 0.00269 -0.00024
F16 -0.00079 -0.00023 -0.00166
F17 0.00848 -0.00275 0.00406
F18 0.00004 -0.00049 0.00490
F19 -0.00066 -0.00012 0.00022
F20 -0.00163 0.00027 0.00132
F21 -0.01235 0.00062 0.00851
F22 0.00060 0.00105 0.00172
F23 0.00076 0.00376 -0.00619
F24 0.00162 0.00443 0.00172
F25 0.00191 -0.00059 0.00072
F26 -0.00159 0.00147 -0.00222
F27 -0.00324 -0.00105 0.00012
F28 0.00105 0.00062 -0.00277
Mg1 -0.00028 0.00097 0.00776
Mg2 -0.00078 0.03072 0.02155
Mg3 0.00010 -0.00032 0.00152
Mg4 0.00006 0.00223 0.00559
Mg5 -0.00098 -0.00036 0.00421
Zn1 0.00125 -0.00126 -0.00010
Zn2 0.00021 -0.00217 -0.00185
Zn3 -0.00275 0.00041 -0.00869
Zn4 -0.01562 0.02905 0.01234
Zn5 0.00335 -0.00177 -0.00206
Zn6 0.00060 -0.00129 -0.00182
Zn7 -0.00074 0.00499 0.00732
Zn8 0.00664 -0.00366 -0.00627
Sn1 0.01407 0.00216 -0.00717
Sn2 0.00403 -0.00010 0.00218
Sn3 -0.00088 0.00231 -0.00499
Sn4 -0.00505 -0.00602 0.00315
Sn5 0.00218 0.00050 -0.00410

F1 moved by -0.00008 -0.00494 -0.01416
O1 0.00146 -0.02869 -0.02802
O2 -0.00132 -0.00099 -0.00364
O3 0.00247 -0.00381 -0.00246
O4 0.00053 -0.00228 -0.00531
F1 -0.02357 0.10422 0.08725
F2 0.00157 -0.01072 -0.02679
F3 0.00772 0.00391 -0.00236
F4 0.00902 -0.00273 -0.00056
F5 -0.00049 -0.00013 0.00204
F6 -0.00083 -0.00207 -0.00053
F7 0.00046 -0.00154 0.00043
F8 -0.00080 0.00635 0.00386
F9 -0.00059 0.00190 -0.00112
F10 0.00494 0.00214 0.00531
F11 -0.00669 -0.00519 0.00098
F12 0.00094 0.00059 -0.00044
F13 0.00016 -0.00037 0.00117
F14 -0.00146 0.00066 -0.00293
F15 -0.00002 -0.00352 -0.00132
F16 0.00210 0.00464 -0.00150
F17 -0.01038 0.00189 -0.00248
F18 -0.00200 -0.00147 -0.00677
F19 -0.00015 -0.00050 -0.00004
F20 -0.00157 -0.00010 -0.00052
F21 -0.01236 0.00167 0.00691
F22 -0.00078 -0.00119 -0.00164
F23 -0.00263 -0.00228 0.00010
F24 -0.00038 -0.00184 -0.00044
F25 -0.00063 -0.00042 -0.00713
F26 0.00002 -0.00353 -0.00255
F27 -0.00378 -0.00117 -0.00112
F28 0.00065 -0.00142 -0.00032
Mg1 0.00021 -0.00439 -0.00856
Mg2 0.00009 -0.03482 -0.01894
Mg3 0.00045 0.00335 -0.00285
Mg4 -0.00077 -0.00005 0.00500
Mg5 -0.00032 0.00414 -0.00040
Zn1 0.00098 0.00038 -0.00098
Zn2 0.00175 0.00289 0.00492
Zn3 0.00281 -0.00509 0.00620
Zn4 0.01303 -0.03017 -0.00935
Zn5 0.00322 -0.00139 0.00067
Zn6 -0.00032 0.00685 0.01005
Zn7 0.00123 -0.00263 -0.01103
Zn8 -0.00274 0.00294 0.00756
Sn1 0.01376 -0.00061 -0.00234
Sn2 -0.00582 -0.00444 0.00036
Sn3 0.00007 0.00461 0.00543
Sn4 0.00957 0.00380 0.00074
Sn5 0.00118 0.00263 0.00541

F2 moved by 0.01500 0.00000 0.00000
O1 -0.00195 0.00009 0.00149
O2 0.02481 -0.00170 0.00071
O3 0.00221 -0.00373 -0.00006
O4 0.00766 -0.00482 -0.00843
F1 -0.00263 0.00047 -0.00137
F2 -0.06006 0.03103 -0.02623
F3 0.00131 0.00037 -0.00036
F4 0.01030 0.00000 0.00709
F5 -0.00004 -0.00011 0.00053
F6 -0.00024 -0.00039 -0.00083
F7 -0.00015 -0.00067 -0.00074
F8 -0.00083 0.00011 -0.00042
F9 -0.00375 -0.00487 0.00170
F10 0.00234 -0.00075 0.00065
F11 0.00486 0.00288 -0.00607
F12 0.00135 0.00029 -0.00073
F13 0.00034 -0.00077 -0.00095
F14 0.00087 0.00032 -0.00067
F15 -0.00337 -0.00405 0.00004
F16 0.00534 0.00014 -0.00337
F17 -0.00140 -0.00020 0.00089
F18 -0.00224 0.00195 0.01107
F19 -0.00060 -0.00041 -0.00019
F20 -0.00160 0.00003 0.00060
F21 -0.01213 0.00089 0.00786
F22 0.00236 0.00290 0.00145
F23 -0.00128 0.00078 -0.00297
F24 0.00018 0.00141 0.00066
F25 0.00017 -0.00041 -0.00316
F26 -0.00065 -0.00106 -0.00219
F27 -0.00347 -0.00107 -0.00047
F28 0.00089 -0.00044 -0.00140
Mg1 -0.00255 -0.00097 -0.00044
Mg2 0.00907 -0.00124 0.00104
Mg3 -0.00007 0.00137 -0.00064
Mg4 -0.00104 0.00140 0.00545
Mg5 -0.00020 0.00221 0.00174
Zn1 0.00139 -0.00040 -0.00071
Zn2 -0.00666 -0.00203 0.00173
Zn3 0.02053 -0.02259 0.01341
Zn4 -0.00122 -0.00048 0.00230
Zn5 0.00296 -0.00124 -0.00097
Zn6 0.00598 0.00145 0.00617
Zn7 0.00051 0.00110 -0.00272
Zn8 0.00006 -0.00060 -0.00155
Sn1 0.01416 0.00192 -0.00516
Sn2 -0.01051 -0.00239 0.00377
Sn3 -0.00119 0.00460 0.00168
Sn4 0.00293 -0.00125 0.00173
Sn5 -0.00279 0.00096 -0.00098

F2 moved by -0.01500 0.00000 0.00000
O1 -0.00155 -0.00034 0.00028
O2 -0.02357 0.00163 -0.00077
O3 -0.00183 -0.00122 0.00241
O4 -0.00930 0.00434 0.00492
F1 0.00280 0.00012 0.00059
F2 0.06243 -0.03411 0.02729
F3 0.00068 0.00069 0.00037
F4 -0.01008 0.00152 -0.00794
F5 -0.00080 0.00012 0.00074
F6 -0.00128 -0.00069 -0.00093
F7 0.00036 -0.00098 -0.00079
F8 0.00006 0.00031 -0.00086
F9 0.00123 0.00479 -0.00128
F10 -0.00143 0.00040 -0.00183
F11 -0.00631 -0.00257 0.00615
F12 0.00127 -0.00079 -0.00039
F13 0.00005 -0.00059 -0.00063
F14 -0.00390 0.00000 -0.00184
F15 0.00266 0.00342 -0.00168
F16 -0.00400 0.00429 0.00015
F17 -0.00070 -0.00062 0.00068
F18 0.00041 -0.00398 -0.01282
F19 -0.00020 -0.00019 0.00035
F20 -0.00160 0.00014 0.00021
F21 -0.01257 0.00140 0.00755
F22 -0.00245 -0.00304 -0.00139
F23 -0.00052 0.00079 -0.00306
F24 0.00102 0.00116 0.00061
F25 0.00109 -0.00058 -0.00323
F26 -0.00090 -0.00105 -0.00256
F27 -0.00354 -0.00115 -0.00053
F28 0.00080 -0.00035 -0.00169
Mg1 0.00249 -0.00241 -0.00044
Mg2 -0.00992 0.00006 0.00176
Mg3 0.00062 0.00166 -0.00071
Mg4 0.00033 0.00074 0.00516
Mg5 -0.00111 0.00149 0.00210
Zn1 0.00085 -0.00046 -0.00039
Zn2 0.00859 0.00284 0.00138
Zn3 -0.02145 0.01970 -0.01725
Zn4 -0.00097 -0.00122 0.00094
Zn5 0.00361 -0.00191 -0.00042
Zn6 -0.00565 0.00411 0.00201
Zn7 -0.00007 0.00159 -0.00270
Zn8 0.00374 -0.00009 0.00283
Sn1 0.01366 -0.00038 -0.00434
Sn2 0.00871 -0.00217 -0.00121
Sn3 0.00039 0.00233 -0.00124
Sn4 0.00166 -0.00098 0.00205
Sn5 0.00617 0.00223 0.00235

F2 moved by 0.00137 0.01494 0.00003
O1 -0.00166 -0.00017 0.00193
O2 -0.00798 -0.00811 -0.00033
O3 0.00130 -0.00736 0.00161
O4 -0.01516 0.00082 0.00731
F1 0.00011 -0.00018 0.01018
F2 0.02796 -0.09020 0.03025
F3 0.00053 -0.00008 0.00063
F4 -0.00310 -0.00323 -0.00201
F5 -0.00032 0.00046 -0.00037
F6 -0.00086 0.00135 -0.00168
F7 0.00063 0.00019 -0.00224
F8 -0.00046 -0.00033 -0.00247
F9 0.00415 0.01531 -0.00632
F10 0.00201 -0.00234 0.00252
F11 0.00442 -0.00064 -0.00427
F12 0.00053 0.00288 -0.00029
F13 0.00006 0.00127 -0.00030
F14 -0.00143 0.00051 -0.00247
F15 -0.00372 0.02452 -0.01110
F16 -0.00013 0.00634 -0.00039
F17 -0.00068 -0.00124 0.00197
F18 0.00142 -0.01168 -0.00012
F19 0.00017 0.00201 0.00101
F20 -0.00139 0.00053 -0.00015
F21 -0.01255 0.00245 0.00737
F22 0.00869 0.00553 0.00335
F23 -0.00071 0.00218 -0.00249
F24 0.00021 0.00225 -0.00004
F25 0.00094 0.00023 -0.00077
F26 -0.00074 -0.00066 -0.00295
F27 -0.00369 -0.00053 -0.00099
F28 0.00046 0.00088 -0.00292
Mg1 -0.00030 0.00092 0.00053
Mg2 -0.00007 0.02080 -0.01374
Mg3 0.00022 -0.00052 0.00065
Mg4 -0.00029 -0.00411 0.00527
Mg5 -0.00112 -0.00575 0.00380
Zn1 0.00110 -0.00155 0.00170
Zn2 -0.00097 0.00440 0.00263
Zn3 -0.01669 0.02207 -0.01121
Zn4 -0.00113 -0.00295 -0.00142
Zn5 0.00351 -0.00322 0.00106
Zn6 0.00115 0.01632 0.00111
Zn7 -0.00019 0.00300 -0.00504
Zn8 0.00186 -0.00002 0.00045
Sn1 0.01367 -0.00697 -0.00361
Sn2 -0.00420 0.00273 -0.00102
Sn3 0.00017 0.00308 -0.00596
Sn4 0.00214 -0.00152 0.00128
Sn5 0.00209 0.01033 0.00004

F2 moved by -0.00137 -0.01494 -0.00003
O1 -0.00184 -0.00007 -0.00016
O2 0.00983 0.00794 0.00035
O3 -0.00097 0.00251 0.00076
O4 0.01366 -0.00110 -0.01074
F1 0.00005 0.00072 -0.01082
F2 -0.02561 0.09039 -0.02954
F3 0.00146 0.00115 -0.00062
F4 0.00302 0.00486 0.00081
F5 -0.00052 -0.00043 0.00163
F6 -0.00065 -0.00242 -0.00008
F7 -0.00043 -0.00185 0.00075
F8 -0.00030 0.00077 0.00121
F9 -0.00658 -0.01506 0.00659
F10 -0.00111 0.00197 -0.00370
F11 -0.00584 0.00107 0.00426
F12 0.00211 -0.00342 -0.00084
F13 0.00034 -0.00264 -0.00127
F14 -0.00165 -0.00023 -0.00003
F15 0.00321 -0.02615 0.00995
F16 0.00138 -0.00190 -0.00280
F17 -0.00141 0.00042 -0.00042
F18 -0.00333 0.00974 -0.00156
F19 -0.00098 -0.00264 -0.00085
F20 -0.00182 -0.00037 0.00094
F21 -0.01217 -0.00015 0.00804
F22 -0.00905 -0.00576 -0.00334
F23 -0.00108 -0.00064 -0.00354
F24 0.00100 0.00029 0.00134
F25 0.00033 -0.00121 -0.00563
F26 -0.00081 -0.00145 -0.00180
F27 -0.00332 -0.00170 -0.00001
F28 0.00124 -0.00168 -0.00013
Mg1 0.00026 -0.00430 -0.00135
Mg2 -0.00074 -0.02239 0.01784
Mg3 0.00032 0.00354 -0.00202
Mg4 -0.00040 0.00626 0.00533
Mg5 -0.00018 0.00955 -0.00001
Zn1 0.00113 0.00071 -0.00282
Zn2 0.00295 -0.00375 0.00042
Zn3 0.01521 -0.02570 0.00750
Zn4 -0.00104 0.00126 0.00464
Zn5 0.00307 0.00009 -0.00245
Zn6 -0.00073 -0.01254 0.00574
Zn7 0.00063 -0.00032 -0.00037
Zn8 0.00195 -0.00067 0.00084
Sn1 0.01415 0.00848 -0.00584
Sn2 0.00246 -0.00705 0.00365
Sn3 -0.00096 0.00381 0.00643
Sn4 0.00244 -0.00070 0.00248
Sn5 0.00131 -0.00721 0.00123

F2 moved by 0.00008 0.00494 0.01416
O1 -0.00237 0.00246 0.00584
O2 0.00322 -0.00312 -0.00822
O3 0.00114 -0.00114 0.00418
O4 -0.01406 0.00452 0.00278
F1 -0.00043 0.01265 0.02543
F2 -0.01415 0.00117 -0.13026
F3 0.00013 0.00075 0.00245
F4 0.00898 -0.00036 0.00312
F5 -0.00050 -0.00099 0.00227
F6 -0.00078 -0.00071 -0.00237
F7 0.00013 -0.00134 -0.00049
F8 -0.00023 -0.00167 0.00257
F9 -0.00172 -0.00176 -0.00104
F10 -0.00009 0.00037 0.00067
F11 -0.00694 -0.00386 0.00237
F12 0.00107 0.00091 -0.00134
F13 0.00009 0.00012 -0.00048
F14 -0.00251 -0.00173 -0.00143
F15 -0.00055 -0.00258 -0.00747
F16 0.00215 0.00362 -0.00338
F17 -0.00022 0.00003 0.00377
F18 0.00716 -0.00300 0.03155
F19 -0.00031 0.00001 -0.00101
F20 -0.00182 -0.00001 0.00136
F21 -0.01220 0.00148 0.00695
F22 0.00661 0.00472 -0.00032
F23 0.00016 0.00151 -0.00186
F24 0.00012 0.00162 0.00208
F25 0.00068 0.00066 -0.00012
F26 -0.00064 -0.00167 -0.00113
F27 -0.00315 -0.00136 0.00055
F28 0.00090 -0.00068 -0.00127
Mg1 0.00036 -0.00175 -0.00503
Mg2 -0.00086 -0.00988 0.03872
Mg3 0.00047 0.00234 -0.00147
Mg4 -0.00081 -0.00084 0.00691
Mg5 -0.00055 0.00165 0.00263
Zn1 0.00108 0.00133 -0.00279
Zn2 0.00121 0.00336 0.01074
Zn3 0.01097 -0.01108 0.01777
Zn4 0.00079 -0.00718 -0.00142
Zn5 0.00336 -0.00046 -0.00254
Zn6 0.00195 0.01336 0.01911
Zn7 -0.00022 0.00069 -0.01018
Zn8 -0.00017 -0.00015 -0.00661
Sn1 0.01369 -0.00024 -0.00401
Sn2 -0.00693 -0.00354 0.00654
Sn3 -0.00022 0.00083 -0.00507
Sn4 0.00122 -0.00212 -0.00176
Sn5 0.00476 0.00309 0.00270

F2 moved by -0.00008 -0.00494 -0.01416
O1 -0.00112 -0.00267 -0.00407
O2 -0.00125 0.00300 0.00826
O3 -0.00086 -0.00373 -0.00180
O4 0.01264 -0.00488 -0.00617
F1 0.00055 -0.01158 -0.02514
F2 0.01553 0.00072 0.12832
F3 0.00184 0.00031 -0.00243
F4 -0.00883 0.00191 -0.00422
F5 -0.00033 0.00101 -0.00100
F6 -0.00074 -0.00038 0.00061
F7 0.00008 -0.00032 -0.00103
F8 -0.00053 0.00206 -0.00380
F9 -0.00084 0.00159 0.00151
F10 0.00092 -0.00071 -0.00192
F11 0.00548 0.00419 -0.00243
F12 0.00156 -0.00143 0.00022
F13 0.00030 -0.00149 -0.00112
F14 -0.00058 0.00205 -0.00107
F15 -0.00012 0.00196 0.00586
F16 -0.00084 0.00074 0.00011
F17 -0.00184 -0.00084 -0.00220
F18 -0.00951 0.00118 -0.03466
F19 -0.00049 -0.00062 0.00116
F20 -0.00138 0.00018 -0.00054
F21 -0.01250 0.00081 0.00848
F22 -0.00688 -0.00492 0.00040
F23 -0.00194 0.00006 -0.00420
F24 0.00110 0.00095 -0.00079
F25 0.00060 -0.00166 -0.00627
F26 -0.00092 -0.00042 -0.00363
F27 -0.00386 -0.00087 -0.00153
F28 0.00079 -0.00012 -0.00182
Mg1 -0.00040 -0.00163 0.00419
Mg2 0.00007 0.00676 -0.03275
Mg3 0.00008 0.00069 0.00013
Mg4 0.00011 0.00302 0.00371
Mg5 -0.00076 0.00208 0.00122
Zn1 0.00115 -0.00217 0.00167
Zn2 0.00074 -0.00268 -0.00765
Zn3 -0.01116 0.00671 -0.02020
Zn4 -0.00289 0.00539 0.00470
Zn5 0.00321 -0.00269 0.00113
Zn6 -0.00158 -0.00983 -0.01217
Zn7 0.00066 0.00202 0.00467
Zn8 0.00406 -0.00056 0.00798
Sn1 0.01413 0.00184 -0.00551
Sn2 0.00515 -0.00094 -0.00384
Sn3 -0.00059 0.00609 0.00552
Sn4 0.00332 -0.00014 0.00554
Sn5 -0.00137 0.00002 -0.00147

F3 moved by 0.01500 0.00000 0.00000
O1 0.00262 0.01739 -0.00154
O2 0.00070 -0.00081 0.00016
O3 -0.00044 -0.00449 0.00191
O4 0.00322 -0.00573 -0.00482
F1 0.00210 0.00354 -0.00871
F2 0.00099 -0.00115 -0.00098
F3 -0.19794 -0.04829 -0.02951
F4 0.00228 0.00094 0.00045
F5 0.00322 0.01021 0.00255
F6 -0.00080 0.00000 -0.00115
F7 -0.00129 -0.00114 -0.00135
F8 0.01136 -0.01917 -0.01242
F9 -0.00136 -0.00048 0.00031
F10 0.00080 -0.00591 0.00675
F11 -0.00329 0.00068 0.00149
F12 0.00169 -0.00015 -0.00092
F13 -0.00019 -0.00033 -0.00139
F14 -0.00189 0.00011 -0.00109
F15 -0.00025 -0.00036 -0.00190
F16 0.00029 0.00195 -0.00170
F17 0.02060 -0.00455 0.00040
F18 -0.00097 -0.00077 0.00016
F19 -0.00082 -0.00018 0.00002
F20 -0.00365 -0.00041 0.00130
F21 -0.01354 0.00232 0.00742
F22 -0.00184 -0.00059 -0.00026
F23 0.00024 0.00150 -0.00386
F24 0.00165 0.00221 0.00101
F25 0.01346 0.00223 0.00917
F26 -0.00137 0.00062 -0.00233
F27 -0.00154 -0.00109 0.00041
F28 0.00203 -0.00069 -0.00189
Mg1 0.03580 0.00975 0.02945
Mg2 -0.00027 0.00009 0.00708
Mg3 0.00065 -0.00120 -0.00151
Mg4 -0.00009 0.00049 0.00642
Mg5 -0.00087 0.00170 0.00289
Zn1 0.00130 0.00440 -0.00286
Zn2 0.00154 0.00044 0.00184
Zn3 0.00050 -0.00236 -0.00135
Zn4 0.00334 -0.00147 0.00461
Zn5 0.00324 -0.00426 0.00111
Zn6 -0.00069 0.00228 0.00208
Zn7 0.11106 0.03068 -0.00588
Zn8 0.00552 -0.00158 -0.00200
Sn1 0.01532 0.00138 -0.00597
Sn2 -0.00298 -0.00121 -0.00009
Sn3 -0.00636 0.01147 0.00489
Sn4 -0.00458 -0.00093 0.00177
Sn5 0.00144 0.00296 -0.00018

F3 moved by -0.01500 0.00000 0.00000
O1 -0.00618 -0.01741 0.00327
O2 0.00104 0.00069 -0.00013
O3 0.00078 -0.00040 0.00044
O4 -0.00489 0.00547 0.00149
F1 -0.00197 -0.00282 0.00792
F2 0.00036 -0.00017 0.00048
F3 0.19129 0.04672 0.03329
F4 -0.00225 0.00067 -0.00159
F5 -0.00403 -0.01027 -0.00133
F6 -0.00071 -0.00108 -0.00060
F7 0.00149 -0.00052 -0.00017
F8 -0.01193 0.01912 0.01087
F9 -0.00115 0.00044 0.00010
F10 0.00015 0.00551 -0.00789
F11 0.00188 -0.00026 -0.00142
F12 0.00094 -0.00038 -0.00020
F13 0.00058 -0.00104 -0.00020
F14 -0.00119 0.00021 -0.00144
F15 -0.00041 -0.00044 0.00033
F16 0.00099 0.00243 -0.00152
F17 -0.02354 0.00396 0.00110
F18 -0.00099 -0.00119 -0.00203
F19 0.00002 -0.00043 0.00014
F20 0.00043 0.00061 -0.00052
F21 -0.01117 -0.00004 0.00799
F22 0.00169 0.00048 0.00036
F23 -0.00203 0.00005 -0.00218
F24 -0.00044 0.00035 0.00028
F25 -0.01202 -0.00315 -0.01529
F26 -0.00018 -0.00272 -0.00242
F27 -0.00547 -0.00114 -0.00140
F28 -0.00033 -0.00011 -0.00119
Mg1 -0.03798 -0.01419 -0.03325
Mg2 -0.00056 -0.00145 -0.00399
Mg3 -0.00011 0.00422 0.00016
Mg4 -0.00061 0.00168 0.00418
Mg5 -0.00043 0.00205 0.00093
Zn1 0.00098 -0.00522 0.00172
Zn2 0.00039 0.00028 0.00123
Zn3 -0.00050 -0.00226 -0.00116
Zn4 -0.00545 -0.00020 -0.00138
Zn5 0.00330 0.00111 -0.00249
Zn6 0.00099 0.00320 0.00610
Zn7 -0.09941 -0.02438 -0.00015
Zn8 -0.00168 0.00092 0.00333
Sn1 0.01252 0.00017 -0.00350
Sn2 0.00121 -0.00330 0.00268
Sn3 0.00547 -0.00460 -0.00447
Sn4 0.00915 -0.00132 0.00202
Sn5 0.00194 0.00017 0.00150

F3 moved by 0.00137 0.01494 0.00003
O1 0.00773 0.01628 -0.00167
O2 0.00154 -0.00109 0.00051
O3 -0.00229 -0.00225 0.00459
O4 -0.00028 -0.00077 -0.00114
F1 0.00172 -0.00111 -0.00407
F2 0.00054 -0.00131 0.00013
F3 -0.06451 -0.05279 -0.01429
F4 0.00062 -0.00079 0.00100
F5 0.00667 0.01167 0.00334
F6 -0.00060 0.00012 -0.00016
F7 -0.00043 0.00078 -0.00006
F8 -0.00836 0.00068 0.00265
F9 -0.00125 0.00102 -0.00036
F10 -0.00360 0.00054 -0.00804
F11 -0.00079 0.00025 0.00523
F12 0.00119 0.00023 -0.00095
F13 -0.00013 0.00102 -0.00149
F14 -0.00134 0.00147 -0.00187
F15 -0.00050 -0.00035 0.00010
F16 0.00065 0.00253 -0.00235
F17 -0.00151 -0.00425 0.00040
F18 -0.00077 -0.00068 0.00035
F19 -0.00014 0.00000 -0.00073
F20 -0.00292 0.00465 -0.00352
F21 -0.01207 0.00073 0.00723
F22 -0.00040 -0.00041 0.00049
F23 -0.00036 0.00224 -0.00464
F24 0.00068 0.00501 0.00123
F25 0.00423 -0.00074 0.00098
F26 -0.00121 0.00254 -0.00268
F27 -0.00314 -0.00059 -0.00151
F28 0.00134 0.00173 -0.00120
Mg1 0.01291 0.01405 0.01234
Mg2 0.00087 0.00219 -0.00103
Mg3 0.00015 -0.00362 -0.00251
Mg4 -0.00045 0.00004 0.00598
Mg5 -0.00048 0.00008 0.00172
Zn1 0.00313 -0.00606 -0.00048
Zn2 0.00021 0.00083 -0.00093
Zn3 -0.00001 -0.00288 -0.00111
Zn4 -0.00085 -0.00320 0.00668
Zn5 0.00119 -0.00640 0.00336
Zn6 0.00022 0.00330 0.00224
Zn7 0.04516 0.01819 -0.00338
Zn8 0.00350 -0.00566 -0.00260
Sn1 0.01460 0.00080 -0.00063
Sn2 -0.00029 -0.00094 0.00276
Sn3 -0.00025 0.00682 -0.00166
Sn4 -0.00175 -0.00434 0.00244
Sn5 0.00180 0.00047 -0.00072

F3 moved by -0.00137 -0.01494 -0.00003
O1 -0.01097 -0.01624 0.00338
O2 0.00019 0.00096 -0.00048
O3 0.00256 -0.00261 -0.00217
O4 -0.00137 0.00041 -0.00226
F1 -0.00157 0.00175 0.00345
F2 0.00081 -0.00002 -0.00062
F3 0.06558 0.05413 0.01479
F4 -0.00059 0.00240 -0.00212
F5 -0.00774 -0.01192 -0.00219
F6 -0.00091 -0.00119 -0.00162
F7 0.00065 -0.00244 -0.00146
F8 0.00769 -0.00015 -0.00393
F9 -0.00126 -0.00105 0.00077
F10 0.00444 -0.00093 0.00677
F11 -0.00063 0.00016 -0.00526
F12 0.00145 -0.00075 -0.00017
F13 0.00052 -0.00239 -0.00011
F14 -0.00175 -0.00117 -0.00065
F15 -0.00015 -0.00045 -0.00167
F16 0.00064 0.00185 -0.00087
F17 -0.00053 0.00341 0.00116
F18 -0.00118 -0.00130 -0.00221
F19 -0.00067 -0.00062 0.00089
F20 -0.00024 -0.00462 0.00442
F21 -0.01264 0.00158 0.00820
F22 0.00023 0.00028 -0.00041
F23 -0.00144 -0.00067 -0.00141
F24 0.00054 -0.00245 0.00005
F25 -0.00294 -0.00029 -0.00741
F26 -0.00034 -0.00466 -0.00207
F27 -0.00389 -0.00162 0.00053
F28 0.00035 -0.00253 -0.00189
Mg1 -0.01321 -0.01723 -0.01344
Mg2 -0.00175 -0.00356 0.00409
Mg3 0.00039 0.00667 0.00119
Mg4 -0.00025 0.00212 0.00463
Mg5 -0.00083 0.00367 0.00211
Zn1 -0.00093 0.00520 -0.00060
Zn2 0.00175 -0.00010 0.00403
Zn3 0.00001 -0.00173 -0.00141
Zn4 -0.00129 0.00152 -0.00338
Zn5 0.00542 0.00329 -0.00480
Zn6 0.00006 0.00221 0.00597
Zn7 -0.04373 -0.01595 -0.00210
Zn8 0.00033 0.00494 0.00388
Sn1 0.01321 0.00072 -0.00890
Sn2 -0.00146 -0.00355 -0.00017
Sn3 -0.00050 0.00016 0.00209
Sn4 0.00628 0.00214 0.00134
Sn5 0.00160 0.00269 0.00200

F3 moved by 0.00008 0.00494 0.01416
O1 0.00069 0.00383 -0.00386
O2 0.00181 0.00069 0.00316
O3 -0.00098 0.00127 0.00141
O4 -0.00245 0.00740 0.00466
F1 -0.00313 -0.00349 0.00221
F2 0.00027 -0.00024 0.00212
F3 -0.04306 -0.02624 -0.07158
F4 0.00122 0.00030 0.00239
F5 0.00396 0.00838 -0.00103
F6 -0.00041 0.00035 0.00081
F7 -0.00020 0.00053 -0.00039
F8 -0.00937 0.00656 -0.00029
F9 -0.00174 -0.00179 0.00116
F10 0.00596 -0.00916 0.00949
F11 -0.00008 0.00389 0.01027
F12 0.00146 -0.00061 0.00056
F13 0.00019 -0.00080 -0.00069
F14 -0.00132 0.00047 -0.00131
F15 -0.00077 0.00021 0.00149
F16 0.00020 0.00160 -0.00022
F17 0.00209 -0.00297 -0.00398
F18 -0.00103 0.00004 -0.00051
F19 -0.00069 -0.00004 0.00169
F20 -0.00184 -0.00114 -0.00195
F21 -0.01174 -0.00031 0.00823
F22 0.00029 0.00074 0.00185
F23 -0.00134 0.00099 -0.00384
F24 0.00090 0.00173 0.00018
F25 0.00194 0.00222 -0.00007
F26 -0.00101 0.00068 -0.00346
F27 -0.00344 -0.00152 -0.00253
F28 0.00104 0.00090 -0.00122
Mg1 0.03212 0.01498 0.04504
Mg2 0.00327 -0.00180 -0.00386
Mg3 0.00002 -0.00189 -0.00154
Mg4 -0.00033 0.00177 0.00302
Mg5 -0.00053 0.00081 0.00018
Zn1 0.00140 -0.00400 0.00303
Zn2 -0.00156 -0.00138 -0.00534
Zn3 0.00051 -0.00224 -0.00319
Zn4 0.00093 0.00411 0.00302
Zn5 0.00338 -0.00200 0.00353
Zn6 0.00158 0.00116 0.00011
Zn7 0.00577 0.00515 0.00639
Zn8 0.00145 -0.00386 0.00164
Sn1 0.01421 0.00383 -0.00623
Sn2 -0.00264 -0.00083 -0.00429
Sn3 0.00046 -0.00470 0.00035
Sn4 0.00143 -0.00176 0.00386
Sn5 0.00109 -0.00177 -0.00051

F3 moved by -0.00008 -0.00494 -0.01416
O1 -0.00424 -0.00424 0.00561
O2 -0.00007 -0.00079 -0.00314
O3 0.00129 -0.00613 0.00095
O4 0.00077 -0.00762 -0.00798
F1 0.00333 0.00418 -0.00280
F2 0.00108 -0.00108 -0.00262
F3 0.04949 0.02864 0.07471
F4 -0.00122 0.00131 -0.00351
F5 -0.00483 -0.00839 0.00233
F6 -0.00111 -0.00145 -0.00256
F7 0.00042 -0.00219 -0.00111
F8 0.00872 -0.00608 -0.00085
F9 -0.00077 0.00175 -0.00075
F10 -0.00516 0.00895 -0.01077
F11 -0.00137 -0.00359 -0.01050
F12 0.00116 0.00007 -0.00167
F13 0.00020 -0.00057 -0.00088
F14 -0.00176 -0.00015 -0.00123
F15 0.00013 -0.00102 -0.00305
F16 0.00110 0.00279 -0.00299
F17 -0.00405 0.00213 0.00552
F18 -0.00093 -0.00200 -0.00138
F19 -0.00011 -0.00057 -0.00152
F20 -0.00136 0.00133 0.00271
F21 -0.01295 0.00260 0.00718
F22 -0.00045 -0.00087 -0.00179
F23 -0.00047 0.00056 -0.00218
F24 0.00030 0.00080 0.00109
F25 -0.00069 -0.00320 -0.00641
F26 -0.00054 -0.00279 -0.00130
F27 -0.00359 -0.00071 0.00152
F28 0.00065 -0.00169 -0.00185
Mg1 -0.03581 -0.01943 -0.04894
Mg2 -0.00421 0.00044 0.00690
Mg3 0.00053 0.00494 0.00017
Mg4 -0.00037 0.00040 0.00757
Mg5 -0.00078 0.00296 0.00362
Zn1 0.00084 0.00312 -0.00414
Zn2 0.00354 0.00212 0.00845
Zn3 -0.00051 -0.00238 0.00069
Zn4 -0.00309 -0.00581 0.00017
Zn5 0.00317 -0.00115 -0.00490
Zn6 -0.00129 0.00433 0.00810
Zn7 -0.00612 -0.00267 -0.01181
Zn8 0.00235 0.00316 -0.00025
Sn1 0.01363 -0.00226 -0.00324
Sn2 0.00090 -0.00369 0.00688
Sn3 -0.00126 0.01152 0.00019
Sn4 0.00320 -0.00044 -0.00007
Sn5 0.00229 0.00489 0.00184

F4 moved by 0.01500 0.00000 0.00000
O1 -0.00145 -0.00106 -0.00010
O2 0.00450 0.00808 -0.01150
O3 0.00034 -0.00284 0.00082
O4 -0.00333 -0.00062 -0.00214
F1 0.01364 -0.01255 -0.00525
F2 0.01076 -0.00464 0.01038
F3 0.00325 0.00093 0.00116
F4 -0.13153 -0.00365 -0.01223
F5 -0.00073 -0.00250 0.00367
F6 -0.00114 -0.00504 -0.00079
F7 0.00148 -0.00083 -0.00051
F8 0.00635 0.00415 -0.00985
F9 -0.00143 -0.00025 0.00033
F10 0.00850 0.01306 0.00156
F11 0.03715 -0.00605 0.00108
F12 0.00080 -0.00006 -0.00045
F13 0.00022 -0.00057 -0.00073
F14 -0.00151 0.00091 -0.00232
F15 0.00537 0.00712 0.00343
F16 0.00000 0.00253 -0.00129
F17 -0.00384 -0.00055 0.00028
F18 -0.00074 -0.00120 -0.00018
F19 0.00023 -0.00004 0.00019
F20 -0.00080 0.00025 0.00009
F21 -0.01218 0.00117 0.00767
F22 0.00180 -0.00035 -0.00057
F23 -0.00124 0.00055 -0.00315
F24 0.00047 0.00149 0.00045
F25 0.00036 -0.00063 -0.00355
F26 -0.00071 -0.00142 -0.00241
F27 -0.00440 -0.00088 -0.00096
F28 0.00014 0.00031 -0.00177
Mg1 0.01962 -0.00074 0.00907
Mg2 0.01870 0.00172 0.00196
Mg3 0.00082 0.00325 -0.00149
Mg4 -0.00036 0.00198 0.00577
Mg5 -0.00114 -0.00050 0.00250
Zn1 0.00055 -0.00327 0.00098
Zn2 0.00587 0.00178 0.00570
Zn3 -0.00436 -0.00122 -0.00260
Zn4 -0.00564 0.00068 0.00206
Zn5 0.00338 -0.00157 -0.00132
Zn6 -0.00051 0.00152 0.00003
Zn7 -0.00101 0.00311 0.00105
Zn8 0.00136 -0.00015 0.00087
Sn1 0.01366 0.00063 -0.00477
Sn2 0.01115 -0.00705 0.00370
Sn3 -0.00007 0.00384 0.00053
Sn4 0.00328 -0.00099 0.00245
Sn5 0.00434 0.00220 0.00213

F4 moved by -0.01500 0.00000 0.00000
O1 -0.00203 0.00085 0.00189
O2 -0.00280 -0.00811 0.01138
O3 -0.00002 -0.00205 0.00155
O4 0.00171 0.00033 -0.00120
F1 -0.01381 0.01361 0.00478
F2 -0.00962 0.00341 -0.01118
F3 -0.00128 0.00014 -0.00113
F4 0.13420 0.00601 0.00997
F5 -0.00013 0.00253 -0.00241
F6 -0.00040 0.00394 -0.00098
F7 -0.00128 -0.00085 -0.00100
F8 -0.00718 -0.00381 0.00881
F9 -0.00106 0.00023 0.00009
F10 -0.00757 -0.01317 -0.00268
F11 -0.03735 0.00609 -0.00104
F12 0.00184 -0.00052 -0.00067
F13 0.00016 -0.00080 -0.00087
F14 -0.00158 -0.00059 -0.00021
F15 -0.00605 -0.00809 -0.00509
F16 0.00119 0.00185 -0.00194
F17 0.00178 -0.00031 0.00118
F18 -0.00122 -0.00077 -0.00171
F19 -0.00104 -0.00058 -0.00003
F20 -0.00241 -0.00008 0.00073
F21 -0.01253 0.00112 0.00775
F22 -0.00199 0.00022 0.00064
F23 -0.00054 0.00101 -0.00291
F24 0.00074 0.00106 0.00084
F25 0.00093 -0.00036 -0.00285
F26 -0.00085 -0.00068 -0.00234
F27 -0.00261 -0.00135 -0.00002
F28 0.00157 -0.00111 -0.00131
Mg1 -0.01860 -0.00253 -0.00842
Mg2 -0.02428 -0.00390 0.00117
Mg3 -0.00025 -0.00022 0.00013
Mg4 -0.00032 0.00021 0.00484
Mg5 -0.00018 0.00431 0.00134
Zn1 0.00168 0.00247 -0.00212
Zn2 -0.00360 -0.00129 -0.00295
Zn3 0.00440 -0.00345 0.00011
Zn4 0.00351 -0.00247 0.00121
Zn5 0.00320 -0.00158 -0.00008
Zn6 0.00078 0.00401 0.00824
Zn7 0.00142 -0.00045 -0.00655
Zn8 0.00248 -0.00055 0.00044
Sn1 0.01416 0.00092 -0.00474
Sn2 -0.01277 0.00262 -0.00113
Sn3 -0.00073 0.00307 -0.00008
Sn4 0.00127 -0.00123 0.00134
Sn5 -0.00096 0.00094 -0.00082

F4 moved by 0.00137 0.01494 0.00003
O1 -0.00135 -0.00015 0.00213
O2 0.00370 -0.00772 -0.00509
O3 0.00095 -0.00503 0.00146
O4 -0.00097 -0.00243 0.00521
F1 -0.00632 0.00114 0.00227
F2 0.00090 -0.00504 0.00099
F3 0.00133 -0.00104 0.00013
F4 -0.01698 -0.05089 -0.00356
F5 -0.00281 0.00290 -0.00585
F6 -0.00313 0.00878 0.00079
F7 0.00003 0.00087 -0.00144
F8 0.00464 -0.00043 -0.00808
F9 -0.00193 0.00165 -0.00213
F10 0.00934 0.00918 0.00290
F11 -0.00752 -0.00477 -0.00084
F12 0.00108 0.00605 -0.00039
F13 0.00006 0.00308 -0.00048
F14 -0.00180 0.00089 -0.00267
F15 0.00725 0.00745 0.00560
F16 0.00955 0.00386 -0.00261
F17 -0.00175 -0.00139 0.00535
F18 -0.00084 -0.00205 -0.00064
F19 -0.00051 0.00186 0.00065
F20 -0.00181 0.00019 -0.00120
F21 -0.01208 0.00190 0.00707
F22 -0.00014 -0.00011 0.00188
F23 -0.00131 0.00290 -0.00147
F24 -0.00007 0.00352 0.00030
F25 0.00083 -0.00040 -0.00233
F26 -0.00091 0.00070 -0.00311
F27 -0.00344 -0.00066 -0.00184
F28 0.00148 0.00275 -0.00257
Mg1 0.00607 0.01362 0.00561
Mg2 -0.00040 0.01307 0.00104
Mg3 0.00193 -0.00541 0.00189
Mg4 -0.00189 -0.00653 0.00449
Mg5 -0.00082 -0.00583 0.00131
Zn1 0.00033 -0.00393 0.00302
Zn2 0.00869 0.00594 -0.00937
Zn3 -0.00183 0.00031 0.00044
Zn4 -0.00359 -0.00367 -0.00070
Zn5 0.00350 -0.00364 0.00288
Zn6 -0.00091 0.00492 -0.00047
Zn7 0.00056 0.00524 -0.00331
Zn8 0.00203 -0.00109 0.00064
Sn1 0.01416 -0.00203 -0.00274
Sn2 -0.00866 0.00534 0.00588
Sn3 0.00012 0.00372 -0.00269
Sn4 0.00256 -0.00332 0.00027
Sn5 0.00263 0.00575 0.00135

F4 moved by -0.00137 -0.01494 -0.00003
O1 -0.00214 -0.00011 -0.00036
O2 -0.00196 0.00744 0.00514
O3 -0.00061 0.00011 0.00090
O4 -0.00070 0.00212 -0.00858
F1 0.00640 -0.00055 -0.00289
F2 0.00053 0.00366 -0.00138
F3 0.00064 0.00209 -0.00014
F4 0.01692 0.05137 0.00303
F5 0.00200 -0.00284 0.00714
F6 0.00170 -0.00998 -0.00259
F7 0.00018 -0.00250 -0.00007
F8 -0.00538 0.00095 0.00678
F9 -0.00060 -0.00168 0.00251
F10 -0.00815 -0.00925 -0.00397
F11 0.00589 0.00525 0.00084
F12 0.00154 -0.00651 -0.00073
F13 0.00034 -0.00444 -0.00108
F14 -0.00129 -0.00059 0.00014
F15 -0.00809 -0.00835 -0.00727
F16 -0.00810 0.00052 -0.00061
F17 -0.00033 0.00050 -0.00384
F18 -0.00112 0.00008 -0.00122
F19 -0.00029 -0.00247 -0.00050
F20 -0.00139 -0.00002 0.00198
F21 -0.01262 0.00040 0.00833
F22 -0.00004 -0.00001 -0.00180
F23 -0.00050 -0.00134 -0.00453
F24 0.00128 -0.00096 0.00098
F25 0.00044 -0.00060 -0.00409
F26 -0.00064 -0.00279 -0.00164
F27 -0.00358 -0.00156 0.00083
F28 0.00021 -0.00355 -0.00048
Mg1 -0.00604 -0.01704 -0.00640
Mg2 -0.00075 -0.01442 0.00199
Mg3 -0.00141 0.00842 -0.00329
Mg4 0.00116 0.00865 0.00613
Mg5 -0.00046 0.00956 0.00249
Zn1 0.00191 0.00303 -0.00412
Zn2 -0.00661 -0.00537 0.01224
Zn3 0.00181 -0.00485 -0.00295
Zn4 0.00138 0.00198 0.00392
Zn5 0.00308 0.00048 -0.00424
Zn6 0.00120 0.00055 0.00867
Zn7 -0.00015 -0.00251 -0.00208
Zn8 0.00179 0.00040 0.00068
Sn1 0.01367 0.00355 -0.00669
Sn2 0.00700 -0.00855 -0.00379
Sn3 -0.00092 0.00320 0.00316
Sn4 0.00202 0.00112 0.00348
Sn5 0.00073 -0.00256 -0.00004

F4 moved by 0.00008 0.00494 0.01416
O1 -0.00169 0.00155 0.00224
O2 -0.00457 -0.01201 0.00932
O3 -0.00060 -0.00169 0.00367
O4 -0.00033 0.00268 0.00892
F1 -0.00731 0.00630 -0.00120
F2 0.00751 -0.00396 0.00419
F3 0.00203 0.00139 0.00248
F4 -0.01385 -0.01801 -0.07289
F5 0.00170 -0.00538 0.00430
F6 -0.00204 0.00576 -0.00304
F7 -0.00004 -0.00143 -0.00226
F8 -0.00682 -0.00455 0.00402
F9 -0.00167 -0.00093 0.00030
F10 0.00651 0.01094 -0.00299
F11 -0.00193 -0.00296 -0.00879
F12 0.00153 0.00031 -0.00052
F13 -0.00006 0.00059 -0.00194
F14 -0.00173 -0.00144 0.00091
F15 0.00440 0.00472 -0.00076
F16 0.00005 0.00118 -0.00346
F17 -0.00311 0.00688 0.01664
F18 -0.00080 -0.00093 0.00119
F19 -0.00066 0.00038 0.00049
F20 -0.00145 0.00007 0.00209
F21 -0.01235 0.00106 0.00824
F22 -0.00056 0.00108 0.00192
F23 -0.00041 0.00102 -0.00388
F24 0.00038 0.00166 0.00163
F25 0.00112 0.00050 0.00050
F26 -0.00068 -0.00176 -0.00173
F27 -0.00345 -0.00156 0.00088
F28 0.00088 -0.00076 -0.00288
Mg1 0.00525 0.00258 0.01781
Mg2 0.00327 0.00412 0.01487
Mg3 0.00004 0.00312 0.00272
Mg4 -0.00014 -0.00061 0.00522
Mg5 -0.00096 -0.00005 0.00431
Zn1 0.00161 0.00287 -0.00168
Zn2 0.00703 0.00072 0.00369
Zn3 0.00151 0.00080 -0.00251
Zn4 -0.00202 -0.00482 0.00272
Zn5 0.00313 0.00026 -0.00399
Zn6 -0.00141 0.00153 0.00072
Zn7 0.00367 -0.00124 -0.00696
Zn8 0.00225 -0.00060 -0.00194
Sn1 0.01400 0.00061 -0.00691
Sn2 -0.00036 0.00054 0.01557
Sn3 -0.00006 0.00000 -0.00801
Sn4 0.00238 -0.00383 0.00117
Sn5 0.00078 0.00335 -0.00438

F4 moved by -0.00008 -0.00494 -0.01416
O1 -0.00180 -0.00178 -0.00049
O2 0.00650 0.01215 -0.00944
O3 0.00093 -0.00317 -0.00131
O4 -0.00138 -0.00302 -0.01251
F1 0.00743 -0.00566 0.00048
F2 -0.00629 0.00270 -0.00470
F3 -0.00001 -0.00032 -0.00247
F4 0.01163 0.01963 0.07051
F5 -0.00252 0.00535 -0.00303
F6 0.00055 -0.00696 0.00132
F7 0.00025 -0.00023 0.00073
F8 0.00598 0.00491 -0.00529
F9 -0.00083 0.00089 0.00012
F10 -0.00550 -0.01117 0.00174
F11 0.00034 0.00340 0.00881
F12 0.00110 -0.00088 -0.00060
F13 0.00045 -0.00196 0.00035
F14 -0.00136 0.00176 -0.00345
F15 -0.00512 -0.00557 -0.00076
F16 0.00116 0.00321 0.00026
F17 0.00098 -0.00750 -0.01464
F18 -0.00116 -0.00104 -0.00306
F19 -0.00014 -0.00100 -0.00032
F20 -0.00175 0.00009 -0.00128
F21 -0.01236 0.00122 0.00719
F22 0.00040 -0.00120 -0.00182
F23 -0.00139 0.00054 -0.00218
F24 0.00083 0.00090 -0.00034
F25 0.00014 -0.00151 -0.00690
F26 -0.00088 -0.00034 -0.00303
F27 -0.00357 -0.00067 -0.00187
F28 0.00082 -0.00003 -0.00021
Mg1 -0.00360 -0.00586 -0.01684
Mg2 -0.00403 -0.00546 -0.01178
Mg3 0.00051 -0.00010 -0.00406
Mg4 -0.00054 0.00281 0.00538
Mg5 -0.00036 0.00381 -0.00048
Zn1 0.00062 -0.00372 0.00059
Zn2 -0.00458 -0.00042 -0.00126
Zn3 -0.00153 -0.00544 -0.00001
Zn4 -0.00015 0.00311 0.00056
Zn5 0.00344 -0.00340 0.00259
Zn6 0.00174 0.00397 0.00746
Zn7 -0.00317 0.00392 0.00155
Zn8 0.00158 -0.00010 0.00327
Sn1 0.01382 0.00096 -0.00261
Sn2 -0.00124 -0.00502 -0.01300
Sn3 -0.00078 0.00692 0.00845
Sn4 0.00221 0.00156 0.00264
Sn5 0.00260 -0.00026 0.00571

F5 moved by 0.01500 0.00000 0.00000
O1 -0.00098 0.00017 0.00081
O2 0.00037 0.00027 -0.00024
O3 -0.00011 -0.00268 0.00122
O4 -0.00077 -0.00003 -0.00167
F1 0.00064 0.00026 -0.00021
F2 0.00105 -0.00059 -0.00037
F3 0.00461 0.00748 0.00225
F4 -0.00028 -0.00159 0.00251
F5 -0.05138 -0.00579 0.00968
F6 -0.00188 -0.00065 -0.00075
F7 0.01011 -0.00741 -0.00578
F8 0.00631 -0.00123 -0.00018
F9 -0.00119 -0.00023 0.00042
F10 -0.00002 0.00020 -0.00083
F11 0.00143 0.00335 -0.00700
F12 0.00140 -0.00023 -0.00013
F13 -0.00035 -0.00090 -0.00089
F14 -0.00194 0.00024 -0.00123
F15 0.00054 -0.00038 -0.00063
F16 0.00046 0.00216 -0.00162
F17 -0.00041 -0.00408 -0.00007
F18 -0.00095 -0.00099 -0.00093
F19 -0.00049 -0.00044 -0.00012
F20 0.00652 -0.00103 0.00972
F21 -0.01246 0.00132 0.00788
F22 -0.00012 -0.00015 -0.00023
F23 -0.00026 0.00061 -0.00294
F24 0.00156 0.00129 0.00059
F25 0.00083 -0.00047 -0.00338
F26 -0.00369 -0.00350 -0.00149
F27 0.00451 0.00162 -0.01021
F28 0.00932 0.00869 0.00344
Mg1 0.01008 0.00593 -0.00353
Mg2 -0.00433 -0.00055 0.00050
Mg3 0.01079 -0.00409 -0.00416
Mg4 0.00008 0.00117 0.00534
Mg5 -0.00395 0.00224 0.00162
Zn1 -0.01229 -0.00160 -0.00088
Zn2 0.00272 0.00043 0.00233
Zn3 0.00008 -0.00230 -0.00119
Zn4 -0.00122 -0.00087 0.00174
Zn5 0.01171 -0.00224 -0.00017
Zn6 -0.00007 0.00273 0.00417
Zn7 -0.00347 0.00192 -0.00212
Zn8 0.00186 -0.00006 0.00039
Sn1 0.01229 0.00025 -0.00635
Sn2 -0.00018 -0.00163 0.00102
Sn3 0.00033 0.00362 0.00061
Sn4 0.00129 -0.00158 0.00224
Sn5 0.00182 0.00138 0.00083

F5 moved by -0.01500 0.00000 0.00000
O1 -0.00253 -0.00040 0.00096
O2 0.00137 -0.00039 0.00026
O3 0.00045 -0.00221 0.00115
O4 -0.00088 -0.00028 -0.00171
F1 -0.00049 0.00043 -0.00042
F2 0.00030 -0.00073 -0.00013
F3 -0.00264 -0.00631 -0.00221
F4 0.00032 0.00320 -0.00364
F5 0.05098 0.00592 -0.00881
F6 0.00036 -0.00043 -0.00098
F7 -0.00974 0.00557 0.00411
F8 -0.00722 0.00174 -0.00110
F9 -0.00132 0.00019 -0.00001
F10 0.00088 -0.00055 -0.00039
F11 -0.00289 -0.00294 0.00689
F12 0.00124 -0.00030 -0.00099
F13 0.00074 -0.00046 -0.00068
F14 -0.00115 0.00008 -0.00131
F15 -0.00119 -0.00042 -0.00095
F16 0.00083 0.00222 -0.00159
F17 -0.00166 0.00329 0.00164
F18 -0.00101 -0.00098 -0.00094
F19 -0.00032 -0.00017 0.00028
F20 -0.00966 0.00114 -0.00866
F21 -0.01225 0.00097 0.00754
F22 -0.00005 0.00002 0.00031
F23 -0.00154 0.00094 -0.00309
F24 -0.00035 0.00125 0.00069
F25 0.00045 -0.00053 -0.00302
F26 0.00210 0.00153 -0.00329
F27 -0.01157 -0.00392 0.00949
F28 -0.00772 -0.00971 -0.00664
Mg1 -0.01033 -0.00972 0.00284
Mg2 0.00344 -0.00083 0.00262
Mg3 -0.01040 0.00749 0.00304
Mg4 -0.00078 0.00099 0.00526
Mg5 0.00263 0.00152 0.00223
Zn1 0.01452 0.00082 -0.00028
Zn2 -0.00076 0.00031 0.00076
Zn3 -0.00008 -0.00232 -0.00131
Zn4 -0.00092 -0.00085 0.00151
Zn5 -0.00517 -0.00082 -0.00137
Zn6 0.00036 0.00277 0.00404
Zn7 0.00391 0.00072 -0.00333
Zn8 0.00199 -0.00066 0.00094
Sn1 0.01554 0.00128 -0.00316
Sn2 -0.00156 -0.00286 0.00159
Sn3 -0.00114 0.00329 -0.00016
Sn4 0.00327 -0.00063 0.00153
Sn5 0.00155 0.00177 0.00049

F5 moved by 0.00137 0.01494 0.00003
O1 -0.00144 0.00455 0.00107
O2 0.00068 0.00127 -0.00197
O3 0.00119 0.00051 0.00001
O4 -0.00145 0.00171 -0.00103
F1 0.00006 0.00228 -0.00085
F2 0.00060 -0.00020 -0.00147
F3 0.01165 0.01214 0.00526
F4 -0.00253 0.00367 -0.00702
F5 -0.01173 -0.18396 0.00505
F6 -0.00097 -0.00289 0.00278
F7 -0.00665 -0.00003 0.00275
F8 -0.00140 -0.00411 -0.00022
F9 -0.00153 0.00003 -0.00013
F10 0.00059 0.00365 -0.00260
F11 0.00402 0.00041 -0.00908
F12 0.00130 0.00036 0.00022
F13 -0.00026 0.00286 0.00097
F14 -0.00111 0.00159 -0.00407
F15 -0.00013 -0.00244 -0.00018
F16 0.00128 0.00334 -0.00172
F17 -0.00701 0.00966 0.00400
F18 -0.00135 -0.00018 -0.00180
F19 -0.00040 -0.00016 0.00053
F20 -0.00617 -0.00360 -0.00201
F21 -0.01222 0.00039 0.00737
F22 0.00040 -0.00025 0.00030
F23 -0.00082 0.00244 -0.00317
F24 -0.00052 0.00400 0.00052
F25 0.00057 -0.00001 -0.00149
F26 -0.00482 0.02528 -0.01116
F27 0.00417 -0.00422 -0.00512
F28 0.01176 0.00716 0.00412
Mg1 0.00839 0.06314 -0.02060
Mg2 -0.00095 0.00078 0.00333
Mg3 -0.00413 0.05757 0.02392
Mg4 -0.00044 0.00034 0.00375
Mg5 -0.00127 0.00161 -0.00217
Zn1 -0.00075 0.00537 0.00021
Zn2 0.00151 0.00323 0.00420
Zn3 0.00028 -0.00358 0.00067
Zn4 -0.00128 -0.00569 0.00156
Zn5 0.00364 0.01120 -0.00088
Zn6 0.00039 0.00274 0.00398
Zn7 -0.00110 -0.00229 -0.00326
Zn8 0.00362 -0.00784 0.00386
Sn1 0.01369 0.00203 -0.00360
Sn2 -0.00078 -0.00593 0.00412
Sn3 0.00008 0.00006 -0.00410
Sn4 0.00206 -0.00749 0.00257
Sn5 0.00124 -0.00045 0.00256

F5 moved by -0.00137 -0.01494 -0.00003
O1 -0.00204 -0.00478 0.00069
O2 0.00106 -0.00139 0.00198
O3 -0.00088 -0.00542 0.00238
O4 -0.00022 -0.00201 -0.00233
F1 0.00009 -0.00161 0.00020
F2 0.00075 -0.00113 0.00097
F3 -0.00942 -0.01084 -0.00515
F4 0.00253 -0.00209 0.00585
F5 0.00929 0.18243 0.00188
F6 -0.00054 0.00183 -0.00450
F7 0.00685 -0.00157 -0.00427
F8 0.00066 0.00446 -0.00103
F9 -0.00098 -0.00005 0.00053
F10 0.00027 -0.00396 0.00135
F11 -0.00543 -0.00009 0.00902
F12 0.00133 -0.00088 -0.00135
F13 0.00066 -0.00423 -0.00258
F14 -0.00198 -0.00124 0.00154
F15 -0.00051 0.00163 -0.00139
F16 0.00001 0.00105 -0.00151
F17 0.00481 -0.01029 -0.00239
F18 -0.00060 -0.00179 -0.00006
F19 -0.00040 -0.00045 -0.00039
F20 0.00281 0.00378 0.00270
F21 -0.01248 0.00190 0.00803
F22 -0.00056 0.00012 -0.00022
F23 -0.00097 -0.00087 -0.00288
F24 0.00173 -0.00139 0.00077
F25 0.00071 -0.00099 -0.00489
F26 0.00341 -0.02813 0.00668
F27 -0.01107 0.00207 0.00408
F28 -0.01027 -0.00804 -0.00734
Mg1 -0.00759 -0.05992 0.01695
Mg2 0.00007 -0.00210 -0.00026
Mg3 0.00536 -0.05905 -0.02864
Mg4 -0.00027 0.00180 0.00688
Mg5 -0.00003 0.00212 0.00600
Zn1 0.00299 -0.00629 -0.00135
Zn2 0.00044 -0.00247 -0.00113
Zn3 -0.00028 -0.00104 -0.00317
Zn4 -0.00088 0.00396 0.00172
Zn5 0.00296 -0.01458 0.00002
Zn6 -0.00009 0.00277 0.00421
Zn7 0.00153 0.00500 -0.00218
Zn8 0.00019 0.00719 -0.00259
Sn1 0.01414 -0.00047 -0.00582
Sn2 -0.00095 0.00143 -0.00148
Sn3 -0.00089 0.00686 0.00448
Sn4 0.00252 0.00522 0.00121
Sn5 0.00215 0.00358 -0.00125

F5 moved by 0.00008 0.00494 0.01416
O1 -0.00113 0.00089 -0.00024
O2 0.00135 -0.00103 0.00248
O3 -0.00019 -0.00036 0.00060
O4 -0.00126 0.00068 0.00172
F1 -0.00001 -0.00040 -0.00142
F2 0.00054 -0.00145 0.00131
F3 0.00623 0.00662 -0.00091
F4 0.00204 -0.00460 0.00313
F5 0.00585 -0.05671 -0.08546
F6 -0.00099 0.00184 0.00741
F7 -0.00871 0.00347 -0.00036
F8 -0.00017 -0.00087 -0.00449
F9 -0.00136 -0.00119 0.00135
F10 0.00064 -0.00080 -0.00107
F11 -0.00709 -0.00579 0.00696
F12 0.00199 0.00062 0.00149
F13 -0.00029 0.00277 -0.00045
F14 -0.00172 -0.00199 0.00012
F15 -0.00022 -0.00066 0.00153
F16 0.00020 0.00236 -0.00060
F17 -0.00303 0.00328 -0.00045
F18 -0.00088 -0.00128 -0.00055
F19 -0.00147 0.00077 0.00386
F20 0.01474 -0.00063 0.00767
F21 -0.01246 0.00174 0.01036
F22 -0.00026 0.00070 0.00222
F23 -0.00121 0.00237 -0.00366
F24 0.00078 0.00020 -0.00094
F25 0.00039 0.00030 -0.00281
F26 -0.00050 -0.00368 -0.00982
F27 -0.02172 -0.00462 0.00572
F28 0.01027 0.00796 -0.00128
Mg1 0.00002 0.00469 0.01274
Mg2 0.00042 0.00162 0.00168
Mg3 -0.00398 0.03939 0.03558
Mg4 0.00033 -0.00188 0.00100
Mg5 -0.00132 -0.00082 -0.00232
Zn1 0.00168 0.00349 0.01281
Zn2 0.00041 0.00291 -0.00621
Zn3 0.00015 -0.00083 -0.00353
Zn4 -0.00059 -0.00217 0.00261
Zn5 0.00318 0.00234 0.01224
Zn6 0.00047 0.00251 0.00140
Zn7 -0.00057 0.00031 -0.00056
Zn8 0.00149 -0.00022 0.00136
Sn1 0.01403 -0.00076 -0.01325
Sn2 -0.00063 -0.00010 -0.00051
Sn3 0.00045 -0.00032 -0.00217
Sn4 0.00222 -0.00349 0.00465
Sn5 0.00184 0.00284 -0.00100

F5 moved by -0.00008 -0.00494 -0.01416
O1 -0.00237 -0.00113 0.00201
O2 0.00038 0.00091 -0.00245
O3 0.00053 -0.00451 0.00175
O4 -0.00041 -0.00097 -0.00510
F1 0.00016 0.00106 0.00079
F2 0.00081 0.00013 -0.00181
F3 -0.00421 -0.00553 0.00086
F4 -0.00203 0.00623 -0.00423
F5 -0.00725 0.06240 0.08730
F6 -0.00051 -0.00297 -0.00931
F7 0.00899 -0.00515 -0.00112
F8 -0.00055 0.00129 0.00323
F9 -0.00115 0.00115 -0.00094
F10 0.00023 0.00043 -0.00012
F11 0.00574 0.00626 -0.00700
F12 0.00063 -0.00115 -0.00261
F13 0.00069 -0.00417 -0.00113
F14 -0.00137 0.00233 -0.00268
F15 -0.00044 -0.00014 -0.00309
F16 0.00109 0.00202 -0.00262
F17 0.00095 -0.00411 0.00197
F18 -0.00108 -0.00069 -0.00133
F19 0.00067 -0.00139 -0.00369
F20 -0.01762 0.00075 -0.00680
F21 -0.01224 0.00055 0.00507
F22 0.00010 -0.00082 -0.00215
F23 -0.00059 -0.00082 -0.00237
F24 0.00043 0.00233 0.00222
F25 0.00088 -0.00129 -0.00361
F26 -0.00106 0.00172 0.00497
F27 0.01436 0.00231 -0.00664
F28 -0.00867 -0.00884 -0.00177
Mg1 -0.00013 -0.00847 -0.01342
Mg2 -0.00131 -0.00298 0.00135
Mg3 0.00505 -0.04077 -0.03913
Mg4 -0.00104 0.00407 0.00961
Mg5 0.00002 0.00457 0.00613
Zn1 0.00055 -0.00437 -0.01385
Zn2 0.00154 -0.00223 0.00932
Zn3 -0.00015 -0.00378 0.00102
Zn4 -0.00157 0.00047 0.00063
Zn5 0.00343 -0.00625 -0.01215
Zn6 -0.00018 0.00298 0.00681
Zn7 0.00102 0.00240 -0.00486
Zn8 0.00235 -0.00049 -0.00001
Sn1 0.01379 0.00229 0.00373
Sn2 -0.00111 -0.00438 0.00310
Sn3 -0.00125 0.00722 0.00264
Sn4 0.00234 0.00128 -0.00087
Sn5 0.00153 0.00030 0.00232

F6 moved by 0.01500 0.00000 0.00000
O1 -0.00144 -0.00012 0.00094
O2 -0.00017 0.00034 -0.00011
O3 -0.00028 -0.00257 0.00138
O4 -0.00044 -0.00211 0.00228
F1 0.00054 0.00055 -0.00031
F2 0.00120 -0.00081 -0.00022
F3 0.00095 0.00069 0.00032
F4 -0.00035 -0.00159 -0.00110
F5 -0.00154 -0.00011 0.00041
F6 -0.05562 -0.00710 -0.00075
F7 0.00846 -0.00165 0.00740
F8 0.00039 0.00028 -0.00074
F9 -0.00118 -0.00057 0.00016
F10 -0.00010 0.00005 -0.00078
F11 0.00214 0.00752 0.00362
F12 0.01004 0.01125 0.00435
F13 -0.00316 -0.00311 0.00034
F14 -0.00180 0.00002 -0.00121
F15 0.00717 -0.00234 0.00003
F16 0.00005 0.00199 -0.00171
F17 -0.00102 -0.00033 0.00067
F18 -0.00085 -0.00073 -0.00108
F19 0.01155 -0.01021 -0.00735
F20 -0.00190 0.00003 0.00046
F21 -0.01296 0.00101 0.00720
F22 0.00386 0.00187 -0.00576
F23 0.00004 0.00059 -0.00282
F24 0.00117 0.00107 0.00064
F25 0.00091 -0.00026 -0.00317
F26 -0.00124 -0.00116 -0.00220
F27 -0.00341 -0.00134 -0.00087
F28 0.00824 0.00244 -0.01087
Mg1 0.00196 -0.00206 -0.00099
Mg2 -0.00417 0.00020 0.00228
Mg3 0.01093 0.00039 0.00248
Mg4 0.01094 -0.00041 0.00491
Mg5 -0.01315 0.00070 0.00246
Zn1 -0.00204 -0.00004 -0.00075
Zn2 0.00796 0.00531 -0.00155
Zn3 0.00009 -0.00227 -0.00122
Zn4 -0.00126 -0.00041 0.00136
Zn5 0.00369 -0.00146 -0.00066
Zn6 -0.00313 0.00263 0.00301
Zn7 -0.00004 0.00121 -0.00274
Zn8 0.00209 -0.00027 0.00069
Sn1 0.01219 0.00190 -0.00197
Sn2 0.00014 -0.00262 0.00126
Sn3 0.00081 0.00291 -0.00041
Sn4 0.00155 -0.00183 0.00223
Sn5 0.00216 0.00254 0.00042

F6 moved by -0.01500 0.00000 0.00000
O1 -0.00206 -0.00012 0.00082
O2 0.00191 -0.00044 0.00012
O3 0.00061 -0.00232 0.00099
O4 -0.00117 0.00181 -0.00562
F1 -0.00039 0.00013 -0.00032
F2 0.00016 -0.00050 -0.00028
F3 0.00103 0.00038 -0.00031
F4 0.00039 0.00320 -0.00003
F5 0.00070 0.00012 0.00083
F6 0.05441 0.00652 -0.00098
F7 -0.00813 -0.00004 -0.00871
F8 -0.00115 0.00016 -0.00051
F9 -0.00133 0.00053 0.00024
F10 0.00097 -0.00039 -0.00044
F11 -0.00361 -0.00706 -0.00363
F12 -0.00752 -0.01205 -0.00560
F13 0.00351 0.00188 -0.00200
F14 -0.00129 0.00030 -0.00133
F15 -0.00800 0.00161 -0.00164
F16 0.00124 0.00241 -0.00150
F17 -0.00107 -0.00048 0.00089
F18 -0.00110 -0.00124 -0.00080
F19 -0.01212 0.00930 0.00732
F20 -0.00131 0.00013 0.00035
F21 -0.01176 0.00129 0.00823
F22 -0.00404 -0.00196 0.00577
F23 -0.00184 0.00095 -0.00321
F24 0.00004 0.00147 0.00065
F25 0.00037 -0.00074 -0.00323
F26 -0.00032 -0.00094 -0.00256
F27 -0.00359 -0.00088 -0.00012
F28 -0.00662 -0.00330 0.00799
Mg1 -0.00200 -0.00132 0.00014
Mg2 0.00329 -0.00160 0.00077
Mg3 -0.01047 0.00272 -0.00407
Mg4 -0.01169 0.00270 0.00573
Mg5 0.01187 0.00313 0.00134
Zn1 0.00427 -0.00082 -0.00039
Zn2 -0.00617 -0.00503 0.00486
Zn3 -0.00009 -0.00235 -0.00129
Zn4 -0.00086 -0.00134 0.00189
Zn5 0.00289 -0.00168 -0.00073
Zn6 0.00341 0.00285 0.00524
Zn7 0.00049 0.00147 -0.00270
Zn8 0.00175 -0.00043 0.00064
Sn1 0.01565 -0.00034 -0.00748
Sn2 -0.00190 -0.00188 0.00135
Sn3 -0.00162 0.00400 0.00085
Sn4 0.00302 -0.00038 0.00154
Sn5 0.00122 0.00061 0.00089

F6 moved by 0.00137 0.01494 0.00003
O1 -0.00164 0.00170 -0.00078
O2 -0.00066 0.00211 -0.00060
O3 0.00073 -0.00204 -0.00130
O4 -0.00700 0.00324 -0.01447
F1 -0.00002 0.00330 0.00027
F2 0.00087 0.00119 -0.00108
F3 0.00153 0.00115 0.00078
F4 -0.00455 0.01045 0.00276
F5 -0.00063 -0.00238 0.00397
F6 -0.01304 -0.14464 0.03173
F7 -0.00126 -0.00433 -0.00239
F8 -0.00007 -0.00144 0.00118
F9 -0.00149 0.00147 0.00056
F10 0.00154 0.00347 -0.00052
F11 0.01286 0.01438 0.01215
F12 0.01556 0.01122 0.00583
F13 -0.00508 0.02705 -0.01613
F14 -0.00067 0.00166 -0.00209
F15 -0.00085 -0.00454 -0.00027
F16 0.00185 0.00735 -0.00022
F17 -0.00147 0.00084 0.00120
F18 -0.00150 0.00025 -0.00228
F19 -0.01203 0.00398 0.00732
F20 -0.00095 0.00054 0.00175
F21 -0.01339 0.00188 0.01180
F22 0.00761 -0.00216 -0.00896
F23 -0.00254 0.00245 -0.00508
F24 0.00059 0.00179 -0.00028
F25 0.00004 -0.00164 -0.00499
F26 -0.00083 -0.00115 -0.00464
F27 -0.00407 -0.00115 -0.00021
F28 0.00566 -0.00228 -0.00743
Mg1 0.00122 -0.00518 -0.00639
Mg2 -0.00280 -0.00120 0.00065
Mg3 0.00081 0.01921 -0.00153
Mg4 0.00112 0.01797 0.00490
Mg5 -0.00353 0.00718 0.00458
Zn1 0.00078 0.00225 0.00041
Zn2 0.00510 0.05355 -0.01790
Zn3 -0.00024 -0.00626 -0.00109
Zn4 0.00233 -0.00980 0.00327
Zn5 0.00282 -0.00110 -0.00166
Zn6 0.00011 0.00294 0.00471
Zn7 0.00023 -0.00021 -0.00289
Zn8 0.00174 -0.00157 0.00316
Sn1 0.01481 -0.00024 -0.01167
Sn2 -0.00181 -0.01177 0.00145
Sn3 -0.00133 0.00644 0.00368
Sn4 0.00266 -0.00349 0.00502
Sn5 0.00087 -0.00236 0.00370

F6 moved by -0.00137 -0.01494 -0.00003
O1 -0.00184 -0.00193 0.00256
O2 0.00237 -0.00234 0.00060
O3 -0.00040 -0.00286 0.00367
O4 0.00527 -0.00355 0.01097
F1 0.00017 -0.00261 -0.00089
F2 0.00048 -0.00253 0.00057
F3 0.00046 -0.00009 -0.00076
F4 0.00446 -0.00869 -0.00377
F5 -0.00021 0.00235 -0.00274
F6 0.01061 0.14212 -0.02937
F7 0.00136 0.00269 0.00077
F8 -0.00069 0.00183 -0.00243
F9 -0.00102 -0.00149 -0.00016
F10 -0.00069 -0.00382 -0.00069
F11 -0.01393 -0.01368 -0.01186
F12 -0.01324 -0.01192 -0.00711
F13 0.00562 -0.02914 0.01503
F14 -0.00242 -0.00134 -0.00046
F15 0.00024 0.00368 -0.00127
F16 -0.00055 -0.00298 -0.00302
F17 -0.00062 -0.00166 0.00037
F18 -0.00046 -0.00222 0.00041
F19 0.01132 -0.00454 -0.00719
F20 -0.00226 -0.00038 -0.00096
F21 -0.01131 0.00042 0.00360
F22 -0.00769 0.00196 0.00895
F23 0.00076 -0.00086 -0.00095
F24 0.00062 0.00080 0.00155
F25 0.00123 0.00063 -0.00142
F26 -0.00073 -0.00092 -0.00014
F27 -0.00294 -0.00107 -0.00080
F28 -0.00389 0.00157 0.00429
Mg1 -0.00124 0.00183 0.00547
Mg2 0.00189 -0.00009 0.00243
Mg3 -0.00023 -0.01620 0.00042
Mg4 -0.00157 -0.01927 0.00414
Mg5 0.00222 -0.00352 -0.00080
Zn1 0.00146 -0.00306 -0.00146
Zn2 -0.00264 -0.04739 0.01794
Zn3 0.00024 0.00165 -0.00140
Zn4 -0.00453 0.00811 -0.00003
Zn5 0.00376 -0.00205 0.00031
Zn6 0.00018 0.00258 0.00347
Zn7 0.00022 0.00291 -0.00256
Zn8 0.00209 0.00086 -0.00184
Sn1 0.01302 0.00178 0.00219
Sn2 0.00007 0.00726 0.00119
Sn3 0.00051 0.00049 -0.00324
Sn4 0.00191 0.00122 -0.00124
Sn5 0.00252 0.00551 -0.00237

F6 moved by 0.00008 0.00494 0.01416
O1 -0.00214 -0.00059 0.00153
O2 0.00086 0.00030 -0.00182
O3 -0.00033 -0.00433 0.00290
O4 0.00277 -0.00507 0.00370
F1 0.00031 0.00145 -0.00053
F2 0.00077 -0.00081 -0.00175
F3 0.00091 0.00145 0.00168
F4 -0.00137 0.00562 -0.00223
F5 -0.00035 0.00268 0.00899
F6 -0.00345 -0.01698 -0.09209
F7 0.00862 -0.00277 0.00380
F8 -0.00043 0.00191 0.00032
F9 -0.00110 0.00132 0.00009
F10 -0.00025 0.00066 -0.00147
F11 0.00518 0.00843 -0.00081
F12 0.01097 0.00851 -0.00165
F13 0.00088 -0.00728 -0.00386
F14 -0.00186 -0.00005 -0.00026
F15 -0.00047 -0.00130 -0.00483
F16 0.00090 0.00383 -0.00302
F17 -0.00088 0.00009 0.00264
F18 -0.00076 -0.00201 -0.00001
F19 -0.01085 0.00553 0.00147
F20 -0.00082 0.00125 0.00382
F21 -0.01376 0.00311 0.01154
F22 -0.00630 -0.00356 0.00508
F23 -0.00061 0.00022 -0.00440
F24 0.00081 -0.00035 0.00198
F25 0.00121 -0.00039 -0.00127
F26 -0.00053 -0.00327 0.00067
F27 -0.00407 -0.00061 0.00186
F28 -0.00793 -0.00551 0.00457
Mg1 0.00014 -0.00771 -0.00293
Mg2 -0.00141 -0.00215 0.00410
Mg3 0.00241 0.00089 0.03497
Mg4 -0.00016 0.01122 0.02306
Mg5 -0.00060 0.00601 0.01172
Zn1 0.00135 -0.00171 -0.00637
Zn2 -0.00026 -0.00227 0.01633
Zn3 -0.00037 -0.00303 -0.00093
Zn4 -0.00156 -0.00032 0.00255
Zn5 0.00289 -0.00152 -0.00670
Zn6 0.00074 0.00459 0.00520
Zn7 0.00001 0.00038 -0.00495
Zn8 0.00215 0.00129 -0.00159
Sn1 0.01547 -0.00204 -0.01084
Sn2 -0.00100 -0.00530 0.00405
Sn3 -0.00070 0.00459 -0.00510
Sn4 0.00230 0.00153 0.00093
Sn5 0.00262 0.00409 -0.00017

F6 moved by -0.00008 -0.00494 -0.01416
O1 -0.00136 0.00035 0.00023
O2 0.00089 -0.00042 0.00185
O3 0.00066 -0.00055 -0.00052
O4 -0.00441 0.00480 -0.00699
F1 -0.00015 -0.00078 -0.00011
F2 0.00058 -0.00052 0.00125
F3 0.00108 -0.00038 -0.00168
F4 0.00141 -0.00402 0.00105
F5 -0.00048 -0.00261 -0.00756
F6 0.00137 0.01922 0.08690
F7 -0.00830 0.00107 -0.00529
F8 -0.00034 -0.00147 -0.00159
F9 -0.00141 -0.00136 0.00032
F10 0.00111 -0.00100 0.00025
F11 -0.00656 -0.00798 0.00065
F12 -0.00845 -0.00913 0.00061
F13 -0.00051 0.00606 0.00216
F14 -0.00123 0.00035 -0.00226
F15 -0.00014 0.00049 0.00326
F16 0.00038 0.00054 -0.00019
F17 -0.00121 -0.00090 -0.00108
F18 -0.00120 0.00003 -0.00185
F19 0.01016 -0.00619 -0.00124
F20 -0.00237 -0.00108 -0.00300
F21 -0.01092 -0.00085 0.00383
F22 0.00619 0.00352 -0.00500
F23 -0.00120 0.00133 -0.00164
F24 0.00040 0.00289 -0.00069
F25 0.00006 -0.00059 -0.00512
F26 -0.00102 0.00113 -0.00541
F27 -0.00295 -0.00162 -0.00284
F28 0.00950 0.00463 -0.00760
Mg1 -0.00020 0.00427 0.00210
Mg2 0.00054 0.00081 -0.00099
Mg3 -0.00154 0.00091 -0.03265
Mg4 -0.00043 -0.01093 -0.01311
Mg5 -0.00072 -0.00230 -0.00786
Zn1 0.00088 0.00087 0.00525
Zn2 0.00221 0.00279 -0.01301
Zn3 0.00037 -0.00157 -0.00159
Zn4 -0.00057 -0.00141 0.00071
Zn5 0.00368 -0.00160 0.00527
Zn6 -0.00046 0.00091 0.00298
Zn7 0.00044 0.00229 -0.00049
Zn8 0.00168 -0.00196 0.00290
Sn1 0.01231 0.00358 0.00134
Sn2 -0.00074 0.00083 -0.00144
Sn3 -0.00009 0.00227 0.00555
Sn4 0.00227 -0.00374 0.00285
Sn5 0.00076 -0.00092 0.00147

F7 moved by 0.01500 0.00000 0.00000
O1 -0.00345 0.00021 0.00078
O2 0.00147 -0.00037 0.00043
O3 0.00077 -0.00203 0.00137
O4 0.00022 -0.00037 -0.00145
F1 -0.00033 0.00090 -0.00088
F2 0.00042 -0.00010 -0.00042
F3 -0.00039 0.00012 -0.00017
F4 0.00139 0.00060 -0.00066
F5 0.00943 -0.00757 -0.00603
F6 0.00748 -0.00261 0.00865
F7 -0.16762 -0.00156 -0.00078
F8 0.00226 0.01404 0.00027
F9 -0.00143 -0.00005 0.00029
F10 0.00090 -0.00011 -0.00071
F11 -0.00247 -0.00345 0.00143
F12 0.00337 -0.00079 -0.00159
F13 0.00631 0.00888 0.00213
F14 -0.00142 0.00030 -0.00218
F15 0.00204 0.00418 -0.00934
F16 0.00073 0.00307 -0.00089
F17 0.00013 -0.00080 0.00092
F18 -0.00116 -0.00092 -0.00093
F19 -0.00280 -0.00006 0.00111
F20 -0.00466 0.00026 0.00177
F21 -0.01261 0.00117 0.00807
F22 -0.00118 -0.00020 0.00047
F23 -0.00229 -0.00663 -0.00396
F24 0.00146 -0.00832 0.00693
F25 0.00080 -0.00040 -0.00288
F26 0.00525 0.00417 -0.01095
F27 -0.00146 -0.00096 0.00011
F28 0.04307 -0.00747 -0.00147
Mg1 -0.00097 0.00257 -0.00028
Mg2 0.00119 -0.00459 0.00386
Mg3 0.05186 0.00549 -0.00291
Mg4 -0.00160 -0.00131 0.00145
Mg5 0.02181 -0.00213 -0.00751
Zn1 0.02030 0.00429 0.01180
Zn2 0.00032 0.00357 -0.00135
Zn3 0.00050 -0.00268 -0.00124
Zn4 0.00214 -0.00395 0.00194
Zn5 0.00193 -0.00048 0.00419
Zn6 0.00054 0.00213 0.00582
Zn7 0.00091 -0.00098 -0.00392
Zn8 0.00333 -0.00295 0.00205
Sn1 0.01455 0.00064 -0.00552
Sn2 -0.00205 -0.00215 0.00124
Sn3 -0.00072 0.00359 -0.00016
Sn4 0.00084 0.00418 0.00071
Sn5 0.00090 0.00167 0.00037

F7 moved by -0.01500 0.00000 0.00000
O1 -0.00005 -0.00044 0.00098
O2 0.00027 0.00025 -0.00041
O3 -0.00045 -0.00287 0.00100
O4 -0.00189 0.00007 -0.00194
F1 0.00048 -0.00023 0.00025
F2 0.00093 -0.00122 -0.00008
F3 0.00238 0.00095 0.00018
F4 -0.00137 0.00101 -0.00047
F5 -0.01041 0.00778 0.00747
F6 -0.00911 0.00158 -0.01064
F7 0.17283 0.00107 -0.00114
F8 -0.00307 -0.01354 -0.00150
F9 -0.00108 0.00002 0.00011
F10 -0.00004 -0.00024 -0.00051
F11 0.00110 0.00380 -0.00144
F12 -0.00075 0.00026 0.00045
F13 -0.00596 -0.01044 -0.00378
F14 -0.00167 0.00002 -0.00034
F15 -0.00273 -0.00497 0.00771
F16 0.00056 0.00131 -0.00234
F17 -0.00223 0.00000 0.00064
F18 -0.00080 -0.00105 -0.00094
F19 0.00201 -0.00052 -0.00087
F20 0.00151 -0.00011 -0.00102
F21 -0.01208 0.00112 0.00735
F22 0.00103 0.00008 -0.00040
F23 0.00041 0.00827 -0.00209
F24 -0.00033 0.01089 -0.00564
F25 0.00047 -0.00060 -0.00353
F26 -0.00684 -0.00637 0.00635
F27 -0.00560 -0.00126 -0.00111
F28 -0.03998 0.00639 -0.00155
Mg1 0.00090 -0.00599 -0.00056
Mg2 -0.00203 0.00327 -0.00080
Mg3 -0.05906 -0.00330 0.00190
Mg4 0.00086 0.00350 0.00920
Mg5 -0.02197 0.00519 0.00988
Zn1 -0.01718 -0.00464 -0.01140
Zn2 0.00162 -0.00288 0.00446
Zn3 -0.00050 -0.00194 -0.00126
Zn4 -0.00434 0.00224 0.00131
Zn5 0.00463 -0.00268 -0.00564
Zn6 -0.00025 0.00337 0.00238
Zn7 -0.00046 0.00367 -0.00151
Zn8 0.00048 0.00228 -0.00074
Sn1 0.01328 0.00091 -0.00397
Sn2 0.00032 -0.00235 0.00138
Sn3 -0.00009 0.00333 0.00061
Sn4 0.00381 -0.00642 0.00307
Sn5 0.00249 0.00146 0.00094

F7 moved by 0.00137 0.01494 0.00003
O1 -0.00157 0.00248 -0.00050
O2 0.00000 0.00167 -0.00056
O3 0.00023 -0.00131 -0.00029
O4 -0.00035 0.00064 -0.00229
F1 -0.00013 0.00367 -0.00077
F2 0.00080 0.00039 -0.00115
F3 0.00055 0.00213 0.00086
F4 0.00015 0.00246 -0.00180
F5 -0.00601 0.00065 0.00414
F6 -0.00076 -0.00418 -0.00077
F7 -0.01695 -0.06261 -0.01505
F8 0.00680 0.01547 0.00233
F9 -0.00135 -0.00024 0.00065
F10 0.00077 0.00177 -0.00074
F11 -0.00437 0.00770 -0.00488
F12 0.00105 -0.00066 0.00070
F13 0.00781 0.00641 0.00261
F14 -0.00148 -0.00020 -0.00158
F15 0.00316 -0.00021 -0.00776
F16 0.00113 0.00353 -0.00050
F17 -0.00049 0.00175 0.00129
F18 -0.00121 -0.00072 -0.00169
F19 -0.00086 0.00016 0.00572
F20 -0.00289 0.00032 0.00495
F21 -0.01238 0.00124 0.00885
F22 -0.00036 -0.00024 -0.00037
F23 -0.00799 0.01749 -0.00110
F24 -0.00213 -0.00049 -0.00339
F25 0.00064 -0.00008 -0.00305
F26 0.00335 -0.00149 -0.00783
F27 -0.00332 -0.00193 0.00057
F28 0.00109 -0.00672 -0.00366
Mg1 0.00161 -0.00583 -0.00094
Mg2 -0.00352 -0.00688 0.00638
Mg3 0.01021 0.01439 0.00062
Mg4 -0.00185 0.00193 0.00164
Mg5 -0.00161 0.01565 0.00553
Zn1 0.00539 0.01160 0.00542
Zn2 0.00235 0.00093 0.00430
Zn3 0.00025 -0.00320 -0.00112
Zn4 -0.00236 -0.00845 0.00200
Zn5 0.00364 0.00188 -0.00189
Zn6 0.00028 0.00205 0.00590
Zn7 0.00037 -0.00451 -0.00429
Zn8 0.00169 -0.00177 0.00286
Sn1 0.01418 0.00036 -0.00920
Sn2 -0.00069 -0.00552 0.00131
Sn3 -0.00048 0.00222 0.00002
Sn4 0.00596 -0.00472 0.00678
Sn5 0.00166 0.00106 0.00171

F7 moved by -0.00137 -0.01494 -0.00003
O1 -0.00192 -0.00271 0.00229
O2 0.00173 -0.00179 0.00057
O3 0.00011 -0.00359 0.00266
O4 -0.00131 -0.00095 -0.00107
F1 0.00029 -0.00299 0.00013
F2 0.00055 -0.00172 0.00065
F3 0.00142 -0.00107 -0.00084
F4 -0.00013 -0.00087 0.00067
F5 0.00511 -0.00067 -0.00285
F6 -0.00070 0.00308 -0.00091
F7 0.01670 0.06085 0.01364
F8 -0.00733 -0.01474 -0.00344
F9 -0.00116 0.00022 -0.00025
F10 0.00009 -0.00212 -0.00048
F11 0.00283 -0.00710 0.00472
F12 0.00157 0.00015 -0.00182
F13 -0.00764 -0.00791 -0.00428
F14 -0.00161 0.00052 -0.00096
F15 -0.00378 -0.00064 0.00613
F16 0.00016 0.00086 -0.00273
F17 -0.00159 -0.00255 0.00027
F18 -0.00075 -0.00125 -0.00018
F19 0.00006 -0.00076 -0.00558
F20 -0.00031 -0.00016 -0.00415
F21 -0.01233 0.00106 0.00657
F22 0.00020 0.00010 0.00046
F23 0.00645 -0.01643 -0.00508
F24 0.00336 0.00315 0.00472
F25 0.00064 -0.00092 -0.00334
F26 -0.00494 -0.00057 0.00310
F27 -0.00370 -0.00031 -0.00157
F28 0.00042 0.00597 0.00057
Mg1 -0.00164 0.00246 0.00007
Mg2 0.00259 0.00551 -0.00324
Mg3 -0.00942 -0.01117 -0.00198
Mg4 0.00115 0.00019 0.00898
Mg5 0.00044 -0.01186 -0.00186
Zn1 -0.00303 -0.01254 -0.00633
Zn2 -0.00038 -0.00014 -0.00120
Zn3 -0.00026 -0.00141 -0.00137
Zn4 0.00023 0.00676 0.00124
Zn5 0.00293 -0.00502 0.00052
Zn6 0.00001 0.00346 0.00229
Zn7 0.00008 0.00716 -0.00117
Zn8 0.00215 0.00105 -0.00155
Sn1 0.01365 0.00118 -0.00030
Sn2 -0.00106 0.00103 0.00132
Sn3 -0.00033 0.00470 0.00041
Sn4 -0.00142 0.00246 -0.00305
Sn5 0.00173 0.00208 -0.00038

F7 moved by 0.00008 0.00494 0.01416
O1 -0.00203 -0.00028 -0.00092
O2 0.00133 -0.00025 0.00136
O3 -0.00081 -0.00262 0.00150
O4 -0.00137 -0.00111 0.00085
F1 -0.00022 0.00201 -0.00184
F2 0.00075 -0.00175 0.00022
F3 0.00033 0.00179 0.00040
F4 0.00026 0.00069 -0.00223
F5 -0.00722 0.00418 0.00102
F6 0.00657 -0.00387 0.00417
F7 -0.00323 -0.03458 -0.08860
F8 0.00522 0.01632 -0.00443
F9 -0.00128 0.00033 0.00117
F10 0.00077 0.00032 -0.00143
F11 -0.00057 -0.00189 -0.00283
F12 0.00027 0.00139 0.00152
F13 0.00579 0.00583 -0.00172
F14 -0.00179 -0.00102 0.00047
F15 -0.00610 -0.00809 0.00632
F16 0.00109 0.00367 -0.00087
F17 -0.00030 0.00063 0.00140
F18 -0.00086 -0.00167 0.00007
F19 -0.00074 0.00486 0.01330
F20 -0.00425 0.00387 0.01223
F21 -0.01219 0.00197 0.01076
F22 0.00027 -0.00041 0.00171
F23 -0.00620 0.01438 -0.00614
F24 0.00684 -0.01573 0.00770
F25 0.00081 -0.00018 -0.00206
F26 -0.00554 -0.00596 0.00034
F27 -0.00334 -0.00075 0.00137
F28 0.00249 -0.00455 -0.01203
Mg1 -0.00018 -0.00448 0.00283
Mg2 0.00031 0.00243 0.00773
Mg3 -0.00422 0.00658 0.01439
Mg4 -0.00330 -0.00222 0.00102
Mg5 -0.00431 0.00772 0.02070
Zn1 0.01288 0.01066 0.02820
Zn2 0.00045 0.00480 -0.00021
Zn3 -0.00018 -0.00228 -0.00307
Zn4 -0.00164 -0.00586 0.00427
Zn5 0.00574 -0.00091 -0.00515
Zn6 0.00039 0.00447 0.00017
Zn7 0.00036 -0.00254 -0.00406
Zn8 0.00229 0.00253 -0.00044
Sn1 0.01414 -0.00261 -0.01647
Sn2 -0.00098 -0.00390 0.00129
Sn3 -0.00048 0.00264 -0.00235
Sn4 0.00253 0.00203 0.00950
Sn5 0.00144 0.00346 -0.00116

F7 moved by -0.00008 -0.00494 -0.01416
O1 -0.00147 0.00006 0.00268
O2 0.00040 0.00012 -0.00133
O3 0.00114 -0.00226 0.00086
O4 -0.00029 0.00081 -0.00423
F1 0.00037 -0.00133 0.00121
F2 0.00060 0.00042 -0.00072
F3 0.00165 -0.00072 -0.00039
F4 -0.00022 0.00091 0.00111
F5 0.00629 -0.00414 0.00018
F6 -0.00819 0.00283 -0.00593
F7 -0.00096 0.03312 0.08662
F8 -0.00589 -0.01569 0.00307
F9 -0.00123 -0.00038 -0.00077
F10 0.00010 -0.00067 0.00022
F11 -0.00084 0.00220 0.00284
F12 0.00239 -0.00193 -0.00264
F13 -0.00544 -0.00720 0.00020
F14 -0.00130 0.00133 -0.00301
F15 0.00554 0.00738 -0.00792
F16 0.00020 0.00071 -0.00233
F17 -0.00178 -0.00144 0.00016
F18 -0.00110 -0.00030 -0.00194
F19 -0.00007 -0.00560 -0.01341
F20 0.00095 -0.00365 -0.01121
F21 -0.01253 0.00033 0.00465
F22 -0.00044 0.00029 -0.00163
F23 0.00446 -0.01293 0.00016
F24 -0.00556 0.01803 -0.00633
F25 0.00047 -0.00081 -0.00435
F26 0.00394 0.00382 -0.00515
F27 -0.00370 -0.00149 -0.00242
F28 -0.00099 0.00377 0.00890
Mg1 0.00012 0.00113 -0.00366
Mg2 -0.00116 -0.00374 -0.00467
Mg3 0.00518 -0.00352 -0.01579
Mg4 0.00265 0.00439 0.00955
Mg5 0.00492 -0.00490 -0.01879
Zn1 -0.00840 -0.01065 -0.02674
Zn2 0.00149 -0.00406 0.00326
Zn3 0.00019 -0.00232 0.00056
Zn4 -0.00050 0.00411 -0.00103
Zn5 0.00088 -0.00220 0.00380
Zn6 -0.00010 0.00102 0.00804
Zn7 0.00008 0.00520 -0.00138
Zn8 0.00155 -0.00324 0.00178
Sn1 0.01366 0.00416 0.00700
Sn2 -0.00077 -0.00059 0.00131
Sn3 -0.00033 0.00427 0.00280
Sn4 0.00205 -0.00429 -0.00568
Sn5 0.00194 -0.00031 0.00248

F8 moved by 0.01500 0.00000 0.00000
O1 -0.00255 -0.00068 0.00083
O2 0.00155 -0.00042 0.00005
O3 0.00041 -0.00237 0.00121
O4 -0.00087 -0.00042 -0.00200
F1 -0.00247 -0.00180 0.00090
F2 0.00023 -0.00070 -0.00007
F3 0.01255 -0.00844 -0.00635
F4 0.00681 0.00527 -0.00901
F5 0.00642 -0.00169 0.00140
F6 0.00002 -0.00031 -0.00102
F7 0.00280 0.00597 0.00272
F8 -0.04915 -0.00686 -0.00333
F9 -0.00129 0.00017 0.00006
F10 0.00136 -0.00036 -0.00031
F11 0.00812 -0.00066 0.00875
F12 0.00125 -0.00019 -0.00077
F13 0.00068 -0.00056 -0.00079
F14 -0.00130 0.00014 -0.00122
F15 -0.00158 -0.00057 -0.00121
F16 0.00095 0.00224 -0.00156
F17 0.00604 0.01031 0.00525
F18 -0.00097 -0.00102 -0.00095
F19 -0.00037 -0.00020 0.00028
F20 0.00097 0.00113 -0.00384
F21 -0.01222 0.00104 0.00760
F22 -0.00010 0.00003 0.00035
F23 -0.00144 0.00097 -0.00315
F24 -0.00022 0.00141 0.00074
F25 0.00028 -0.00057 -0.00284
F26 -0.00020 -0.00132 -0.00240
F27 -0.00251 -0.00303 0.00358
F28 0.00087 -0.00427 -0.00284
Mg1 -0.01243 -0.00257 -0.00053
Mg2 0.00936 -0.00251 0.00749
Mg3 -0.00377 0.00230 0.00013
Mg4 -0.00067 0.00096 0.00526
Mg5 0.00158 0.00172 0.00173
Zn1 0.00740 0.00816 -0.00447
Zn2 -0.00158 0.00055 0.00078
Zn3 -0.00013 -0.00228 -0.00138
Zn4 -0.00129 -0.00033 0.00145
Zn5 0.00008 -0.00116 -0.00171
Zn6 0.00039 0.00275 0.00411
Zn7 0.00876 -0.00029 -0.00387
Zn8 0.00171 -0.00003 0.00079
Sn1 0.01477 0.00089 -0.00382
Sn2 -0.00177 -0.00397 0.00206
Sn3 -0.00177 0.00364 -0.00050
Sn4 0.00355 -0.00172 0.00184
Sn5 0.00170 0.00167 0.00058

F8 moved by -0.01500 0.00000 0.00000
O1 -0.00094 0.00044 0.00092
O2 0.00018 0.00032 -0.00004
O3 -0.00008 -0.00252 0.00116
O4 -0.00080 0.00012 -0.00137
F1 0.00266 0.00237 -0.00147
F2 0.00112 -0.00063 -0.00042
F3 -0.01075 0.00980 0.00657
F4 -0.00671 -0.00358 0.00771
F5 -0.00711 0.00162 -0.00009
F6 -0.00153 -0.00079 -0.00074
F7 -0.00254 -0.00770 -0.00424
F8 0.04803 0.00650 0.00198
F9 -0.00122 -0.00020 0.00034
F10 -0.00049 0.00002 -0.00091
F11 -0.00970 0.00106 -0.00901
F12 0.00137 -0.00033 -0.00035
F13 -0.00029 -0.00081 -0.00080
F14 -0.00179 0.00018 -0.00132
F15 0.00093 -0.00022 -0.00033
F16 0.00034 0.00215 -0.00165
F17 -0.00807 -0.01085 -0.00358
F18 -0.00099 -0.00095 -0.00092
F19 -0.00043 -0.00041 -0.00012
F20 -0.00414 -0.00098 0.00467
F21 -0.01248 0.00125 0.00782
F22 -0.00006 -0.00016 -0.00028
F23 -0.00036 0.00059 -0.00289
F24 0.00143 0.00113 0.00055
F25 0.00098 -0.00043 -0.00358
F26 -0.00135 -0.00080 -0.00235
F27 -0.00458 0.00078 -0.00459
F28 0.00079 0.00346 -0.00022
Mg1 0.01236 -0.00090 -0.00031
Mg2 -0.01011 0.00106 -0.00402
Mg3 0.00431 0.00078 -0.00146
Mg4 -0.00003 0.00121 0.00535
Mg5 -0.00288 0.00202 0.00209
Zn1 -0.00493 -0.00835 0.00308
Zn2 0.00354 0.00019 0.00235
Zn3 0.00012 -0.00234 -0.00112
Zn4 -0.00088 -0.00137 0.00181
Zn5 0.00650 -0.00197 0.00028
Zn6 -0.00010 0.00275 0.00409
Zn7 -0.00827 0.00288 -0.00161
Zn8 0.00211 -0.00067 0.00053
Sn1 0.01305 0.00065 -0.00568
Sn2 0.00003 -0.00056 0.00056
Sn3 0.00097 0.00326 0.00093
Sn4 0.00103 -0.00052 0.00195
Sn5 0.00168 0.00147 0.00074

F8 moved by 0.00137 0.01494 0.00003
O1 -0.00049 0.00532 0.00216
O2 0.00102 0.00000 -0.00144
O3 -0.00014 -0.00118 0.00161
O4 -0.00128 0.00127 -0.00022
F1 -0.00371 0.02188 -0.01436
F2 0.00054 -0.00122 -0.00199
F3 -0.01716 0.00181 0.00546
F4 0.00455 0.00009 -0.00594
F5 -0.00130 -0.00427 0.00100
F6 -0.00062 -0.00214 0.00146
F7 0.01392 0.01347 0.01139
F8 -0.01106 -0.14460 0.04446
F9 -0.00136 0.00078 -0.00059
F10 -0.00092 0.00117 -0.00245
F11 -0.00149 -0.00383 -0.00107
F12 0.00092 0.00100 0.00021
F13 -0.00009 0.00286 -0.00042
F14 -0.00139 0.00259 -0.00315
F15 -0.00049 -0.00267 0.00393
F16 0.00097 0.00359 -0.00250
F17 0.01838 0.01124 0.00634
F18 -0.00105 -0.00021 -0.00086
F19 -0.00001 0.00051 0.00071
F20 0.00527 -0.00064 -0.00959
F21 -0.01187 0.00024 0.00680
F22 0.00049 -0.00044 0.00098
F23 -0.00036 0.00475 -0.00386
F24 -0.00081 0.00543 0.00085
F25 0.00175 0.00069 0.00189
F26 -0.00088 0.00217 -0.00373
F27 -0.01337 -0.00024 -0.01313
F28 -0.00708 0.01194 0.00519
Mg1 -0.00140 0.00560 0.00295
Mg2 -0.00088 0.01754 -0.00835
Mg3 -0.00117 0.00031 -0.00154
Mg4 -0.00060 -0.00056 0.00453
Mg5 0.00017 -0.00278 -0.00493
Zn1 0.00794 0.06741 -0.02630
Zn2 0.00042 0.00318 0.00132
Zn3 0.00024 -0.00370 0.00073
Zn4 0.00160 -0.00949 0.00207
Zn5 0.00471 -0.00301 0.00092
Zn6 0.00046 0.00372 0.00151
Zn7 0.00083 0.00726 -0.00409
Zn8 0.00268 -0.00457 0.00045
Sn1 0.01396 0.00245 -0.00126
Sn2 -0.00182 -0.00441 0.00458
Sn3 -0.00154 0.00200 -0.00591
Sn4 0.00171 -0.01165 0.00256
Sn5 0.00179 -0.00067 0.00161

F8 moved by -0.00137 -0.01494 -0.00003
O1 -0.00300 -0.00557 -0.00037
O2 0.00072 -0.00015 0.00148
O3 0.00046 -0.00371 0.00078
O4 -0.00039 -0.00157 -0.00314
F1 0.00376 -0.02067 0.01324
F2 0.00082 -0.00013 0.00152
F3 0.01888 -0.00085 -0.00540
F4 -0.00457 0.00140 0.00485
F5 0.00042 0.00434 0.00024
F6 -0.00089 0.00109 -0.00323
F7 -0.01405 -0.01544 -0.01320
F8 0.01118 0.15016 -0.05011
F9 -0.00115 -0.00081 0.00099
F10 0.00176 -0.00154 0.00122
F11 0.00020 0.00419 0.00116
F12 0.00172 -0.00153 -0.00134
F13 0.00048 -0.00423 -0.00118
F14 -0.00170 -0.00228 0.00063
F15 -0.00016 0.00191 -0.00545
F16 0.00031 0.00080 -0.00073
F17 -0.01994 -0.01184 -0.00465
F18 -0.00090 -0.00177 -0.00100
F19 -0.00079 -0.00112 -0.00056
F20 -0.00855 0.00083 0.01050
F21 -0.01283 0.00205 0.00862
F22 -0.00065 0.00032 -0.00089
F23 -0.00142 -0.00319 -0.00218
F24 0.00202 -0.00272 0.00042
F25 -0.00047 -0.00167 -0.00825
F26 -0.00067 -0.00427 -0.00101
F27 0.00646 -0.00195 0.01227
F28 0.00896 -0.01295 -0.00844
Mg1 0.00135 -0.00886 -0.00374
Mg2 -0.00005 -0.01893 0.01120
Mg3 0.00173 0.00265 0.00018
Mg4 -0.00010 0.00271 0.00609
Mg5 -0.00149 0.00649 0.00881
Zn1 -0.00644 -0.07562 0.02913
Zn2 0.00152 -0.00247 0.00171
Zn3 -0.00024 -0.00090 -0.00324
Zn4 -0.00371 0.00774 0.00118
Zn5 0.00187 -0.00016 -0.00228
Zn6 -0.00017 0.00178 0.00665
Zn7 -0.00060 -0.00257 -0.00036
Zn8 0.00115 0.00387 0.00085
Sn1 0.01385 -0.00091 -0.00823
Sn2 0.00008 -0.00003 -0.00196
Sn3 0.00073 0.00490 0.00631
Sn4 0.00285 0.00940 0.00120
Sn5 0.00160 0.00381 -0.00031

F8 moved by 0.00008 0.00494 0.01416
O1 -0.00127 0.00192 -0.00046
O2 0.00159 -0.00123 0.00247
O3 -0.00050 -0.00051 0.00181
O4 -0.00164 0.00124 0.00217
F1 0.00075 -0.00562 -0.00491
F2 0.00084 -0.00260 0.00295
F3 -0.01639 0.00534 0.00084
F4 -0.00741 -0.00573 0.00473
F5 -0.00045 -0.00102 -0.00325
F6 -0.00083 0.00063 0.00026
F7 0.00549 0.00642 -0.00139
F8 -0.00499 -0.00472 -0.09484
F9 -0.00158 -0.00143 0.00107
F10 0.00037 -0.00061 -0.00245
F11 0.00863 -0.00191 0.00487
F12 0.00131 0.00046 0.00075
F13 0.00011 0.00062 -0.00105
F14 -0.00157 -0.00109 -0.00022
F15 -0.00026 0.00295 0.00859
F16 0.00018 0.00201 -0.00126
F17 0.01220 0.00751 -0.00020
F18 -0.00085 -0.00080 0.00014
F19 -0.00064 0.00078 0.00269
F20 -0.00543 -0.00186 0.00431
F21 -0.01259 0.00103 0.00907
F22 0.00060 0.00074 0.00231
F23 -0.00129 0.00187 -0.00415
F24 0.00048 0.00202 -0.00016
F25 0.00208 0.00196 0.00179
F26 -0.00067 -0.00090 -0.00380
F27 0.00195 -0.00537 0.00467
F28 -0.00167 0.00522 -0.00285
Mg1 0.00034 0.00297 0.00990
Mg2 0.00308 -0.00311 0.04623
Mg3 -0.00024 0.00009 0.00182
Mg4 0.00000 0.00010 0.00337
Mg5 -0.00083 -0.00434 -0.00048
Zn1 0.00034 -0.00521 0.01322
Zn2 0.00042 -0.00023 -0.00413
Zn3 -0.00013 -0.00088 -0.00330
Zn4 -0.00124 -0.00112 0.00371
Zn5 0.00236 0.00053 0.00043
Zn6 0.00042 0.00248 -0.00214
Zn7 -0.00032 0.00362 0.00924
Zn8 0.00198 -0.00144 0.00027
Sn1 0.01466 0.00122 -0.01042
Sn2 0.00000 0.00113 0.00030
Sn3 -0.00134 0.00004 -0.00519
Sn4 0.00222 -0.00480 0.00402
Sn5 0.00171 0.00163 -0.00139

F8 moved by -0.00008 -0.00494 -0.01416
O1 -0.00221 -0.00217 0.00222
O2 0.00014 0.00112 -0.00245
O3 0.00084 -0.00438 0.00055
O4 0.00000 -0.00153 -0.00556
F1 -0.00059 0.00619 0.00434
F2 0.00050 0.00130 -0.00348
F3 0.01809 -0.00424 -0.00088
F4 0.00752 0.00741 -0.00588
F5 -0.00041 0.00104 0.00451
F6 -0.00067 -0.00173 -0.00201
F7 -0.00528 -0.00811 0.00002
F8 0.00491 0.00190 0.09801
F9 -0.00093 0.00140 -0.00066
F10 0.00050 0.00027 0.00123
F11 -0.01017 0.00232 -0.00491
F12 0.00132 -0.00099 -0.00187
F13 0.00028 -0.00198 -0.00053
F14 -0.00152 0.00142 -0.00233
F15 -0.00039 -0.00384 -0.01035
F16 0.00112 0.00238 -0.00195
F17 -0.01410 -0.00825 0.00168
F18 -0.00112 -0.00116 -0.00203
F19 -0.00016 -0.00140 -0.00253
F20 0.00223 0.00198 -0.00357
F21 -0.01212 0.00126 0.00634
F22 -0.00078 -0.00087 -0.00224
F23 -0.00051 -0.00030 -0.00189
F24 0.00072 0.00055 0.00144
F25 -0.00077 -0.00291 -0.00811
F26 -0.00088 -0.00119 -0.00097
F27 -0.00898 0.00306 -0.00571
F28 0.00334 -0.00601 -0.00014
Mg1 -0.00038 -0.00629 -0.01077
Mg2 -0.00442 0.00333 -0.04765
Mg3 0.00078 0.00292 -0.00321
Mg4 -0.00070 0.00206 0.00723
Mg5 -0.00046 0.00814 0.00425
Zn1 0.00194 0.00481 -0.01466
Zn2 0.00154 0.00096 0.00723
Zn3 0.00013 -0.00375 0.00081
Zn4 -0.00093 -0.00060 -0.00045
Zn5 0.00422 -0.00369 -0.00179
Zn6 -0.00012 0.00299 0.01038
Zn7 0.00063 0.00030 -0.01415
Zn8 0.00186 0.00073 0.00106
Sn1 0.01317 0.00035 0.00095
Sn2 -0.00175 -0.00566 0.00231
Sn3 0.00051 0.00687 0.00564
Sn4 0.00235 0.00253 -0.00023
Sn5 0.00167 0.00149 0.00272

F9 moved by 0.01500 0.00000 0.00000
O1 -0.00198 0.00032 0.00074
O2 0.00303 0.00196 0.00029
O3 0.00326 -0.00376 -0.00078
O4 -0.00073 -0.00059 0.00014
F1 -0.00030 0.00051 -0.00107
F2 -0.00182 0.00496 -0.00267
F3 0.00089 0.00055 -0.00051
F4 -0.00018 0.00013 -0.00077
F5 -0.00035 -0.00027 0.00062
F6 -0.00068 -0.00078 -0.00063
F7 -0.00007 -0.00091 -0.00076
F8 -0.00041 0.00011 -0.00093
F9 -0.07183 -0.03091 0.01155
F10 0.00277 0.00017 0.00022
F11 -0.00055 0.00036 -0.00036
F12 0.00261 -0.00021 -0.00026
F13 0.00035 -0.00173 -0.00173
F14 0.01266 0.00289 0.00934
F15 -0.00042 0.00028 -0.00054
F16 0.01570 -0.00068 -0.01590
F17 -0.00103 -0.00034 0.00037
F18 -0.00209 0.00417 0.00221
F19 -0.00230 -0.00246 0.00155
F20 -0.00352 -0.00317 0.00059
F21 -0.00970 -0.01079 0.01080
F22 -0.00061 0.00179 0.00097
F23 -0.00152 0.00057 -0.00327
F24 0.00016 0.00150 0.00066
F25 0.00143 0.00140 -0.00409
F26 -0.00078 -0.00082 -0.00137
F27 -0.00223 -0.00150 -0.00041
F28 0.00100 -0.00040 -0.00152
Mg1 -0.00010 -0.00138 0.00012
Mg2 -0.00014 -0.00157 0.00297
Mg3 0.00016 0.00205 -0.00090
Mg4 -0.00185 0.00525 0.00662
Mg5 -0.00042 0.00166 0.00122
Zn1 0.00136 -0.00019 -0.00019
Zn2 0.00065 -0.00099 0.00101
Zn3 0.03302 0.02618 -0.00921
Zn4 -0.00027 -0.00109 0.00434
Zn5 0.00190 0.00165 -0.00447
Zn6 0.00073 -0.00107 0.00295
Zn7 0.00024 0.00083 -0.00119
Zn8 0.00095 -0.00243 -0.00119
Sn1 0.02895 0.01281 -0.00813
Sn2 -0.00682 -0.00232 0.00392
Sn3 -0.00083 0.00301 -0.00009
Sn4 0.00280 -0.00147 0.00241
Sn5 -0.00112 -0.00321 -0.00270

F9 moved by -0.01500 0.00000 0.00000
O1 -0.00151 -0.00057 0.00103
O2 -0.00128 -0.00210 -0.00030
O3 -0.00290 -0.00120 0.00312
O4 -0.00093 0.00022 -0.00350
F1 0.00045 0.00016 0.00045
F2 0.00316 -0.00628 0.00216
F3 0.00110 0.00051 0.00053
F4 0.00019 0.00143 -0.00034
F5 -0.00048 0.00029 0.00065
F6 -0.00083 -0.00030 -0.00113
F7 0.00028 -0.00075 -0.00076
F8 -0.00035 0.00031 -0.00031
F9 0.07178 0.03434 -0.01206
F10 -0.00187 -0.00053 -0.00139
F11 -0.00087 0.00002 0.00033
F12 0.00001 -0.00028 -0.00086
F13 0.00005 0.00038 0.00015
F14 -0.01603 -0.00265 -0.01210
F15 -0.00024 -0.00109 -0.00104
F16 -0.01468 0.00513 0.01303
F17 -0.00106 -0.00048 0.00120
F18 0.00013 -0.00616 -0.00408
F19 0.00152 0.00182 -0.00143
F20 0.00035 0.00334 0.00024
F21 -0.01517 0.01332 0.00458
F22 0.00047 -0.00195 -0.00091
F23 -0.00028 0.00100 -0.00278
F24 0.00104 0.00108 0.00062
F25 -0.00018 -0.00245 -0.00228
F26 -0.00077 -0.00128 -0.00340
F27 -0.00480 -0.00069 -0.00060
F28 0.00070 -0.00039 -0.00156
Mg1 0.00005 -0.00199 -0.00100
Mg2 -0.00075 0.00023 0.00011
Mg3 0.00038 0.00097 -0.00045
Mg4 0.00111 -0.00313 0.00399
Mg5 -0.00087 0.00209 0.00264
Zn1 0.00089 -0.00067 -0.00094
Zn2 0.00129 0.00175 0.00209
Zn3 -0.03483 -0.03367 0.00735
Zn4 -0.00190 -0.00065 -0.00110
Zn5 0.00464 -0.00483 0.00311
Zn6 -0.00042 0.00662 0.00527
Zn7 0.00021 0.00187 -0.00429
Zn8 0.00287 0.00174 0.00251
Sn1 -0.00113 -0.01193 -0.00117
Sn2 0.00508 -0.00212 -0.00128
Sn3 0.00004 0.00395 0.00053
Sn4 0.00178 -0.00076 0.00137
Sn5 0.00452 0.00634 0.00397

F9 moved by 0.00137 0.01494 0.00003
O1 -0.00245 0.00135 0.00100
O2 0.00147 0.00230 -0.00141
O3 -0.00174 0.00840 0.00441
O4 -0.00121 0.00812 -0.00073
F1 0.00000 0.00086 -0.00258
F2 -0.00431 0.01533 -0.00756
F3 0.00052 0.00162 -0.00230
F4 -0.00024 0.00245 -0.00214
F5 -0.00062 0.00004 -0.00062
F6 -0.00130 0.00096 0.00003
F7 0.00005 -0.00107 -0.00030
F8 -0.00019 0.00098 -0.00242
F9 -0.03882 -0.16822 0.03872
F10 -0.00077 0.00085 -0.00325
F11 -0.00051 0.00144 -0.00114
F12 0.00344 -0.00226 0.00275
F13 0.00012 -0.00301 -0.00057
F14 0.00823 -0.00489 0.01028
F15 0.00005 0.00317 -0.00037
F16 0.00687 -0.00730 -0.00863
F17 -0.00085 0.00038 -0.00135
F18 -0.00130 0.01018 0.00587
F19 -0.00285 0.00266 0.00807
F20 -0.00499 -0.00582 -0.00506
F21 -0.02377 0.00235 0.00788
F22 -0.00204 0.00651 0.00264
F23 -0.00048 -0.00122 -0.00179
F24 0.00090 -0.00100 0.00207
F25 0.00394 0.00750 -0.00641
F26 -0.00084 -0.00270 -0.00101
F27 -0.00093 -0.00462 -0.00206
F28 0.00097 -0.00106 -0.00109
Mg1 0.00024 -0.00317 0.00271
Mg2 -0.00045 -0.00463 0.00623
Mg3 0.00053 0.00273 -0.00150
Mg4 0.00236 0.00604 -0.00030
Mg5 -0.00254 0.00141 -0.00299
Zn1 0.00008 0.00281 0.00184
Zn2 0.00199 -0.00508 0.00091
Zn3 0.02629 0.02719 -0.01024
Zn4 -0.00021 0.00120 0.00393
Zn5 0.00472 0.00674 -0.00185
Zn6 -0.00091 -0.01108 0.00105
Zn7 0.00017 -0.00186 0.00290
Zn8 0.00084 -0.00150 -0.00415
Sn1 0.02981 0.11917 -0.03696
Sn2 -0.00114 -0.00211 0.00448
Sn3 -0.00184 -0.00625 0.00090
Sn4 0.00154 -0.00102 0.00053
Sn5 0.00213 -0.00484 0.00157

F9 moved by -0.00137 -0.01494 -0.00003
O1 -0.00104 -0.00157 0.00074
O2 0.00034 -0.00232 0.00142
O3 0.00205 -0.01326 -0.00205
O4 -0.00043 -0.00835 -0.00264
F1 0.00016 -0.00017 0.00194
F2 0.00575 -0.01696 0.00726
F3 0.00146 -0.00055 0.00228
F4 0.00027 -0.00081 0.00100
F5 -0.00022 -0.00003 0.00188
F6 -0.00022 -0.00205 -0.00178
F7 0.00016 -0.00060 -0.00121
F8 -0.00057 -0.00056 0.00116
F9 0.03932 0.16183 -0.03577
F10 0.00160 -0.00117 0.00199
F11 -0.00093 -0.00105 0.00112
F12 -0.00080 0.00172 -0.00386
F13 0.00027 0.00162 -0.00102
F14 -0.01130 0.00532 -0.01285
F15 -0.00069 -0.00400 -0.00118
F16 -0.00544 0.01177 0.00533
F17 -0.00123 -0.00119 0.00289
F18 -0.00066 -0.01234 -0.00791
F19 0.00201 -0.00314 -0.00780
F20 0.00178 0.00591 0.00589
F21 -0.00109 -0.00007 0.00754
F22 0.00183 -0.00660 -0.00253
F23 -0.00132 0.00278 -0.00427
F24 0.00031 0.00356 -0.00078
F25 -0.00263 -0.00844 -0.00003
F26 -0.00071 0.00060 -0.00375
F27 -0.00609 0.00238 0.00108
F28 0.00072 0.00026 -0.00198
Mg1 -0.00028 -0.00023 -0.00354
Mg2 -0.00044 0.00326 -0.00319
Mg3 0.00002 0.00031 0.00014
Mg4 -0.00308 -0.00379 0.01091
Mg5 0.00121 0.00239 0.00680
Zn1 0.00216 -0.00363 -0.00297
Zn2 -0.00001 0.00578 0.00217
Zn3 -0.03013 -0.03528 0.00873
Zn4 -0.00193 -0.00293 -0.00062
Zn5 0.00182 -0.00986 0.00042
Zn6 0.00116 0.01653 0.00713
Zn7 0.00027 0.00453 -0.00827
Zn8 0.00301 0.00078 0.00550
Sn1 -0.00120 -0.10763 0.02398
Sn2 -0.00060 -0.00249 -0.00184
Sn3 0.00103 0.01311 -0.00045
Sn4 0.00303 -0.00123 0.00328
Sn5 0.00126 0.00791 -0.00026

F9 moved by 0.00008 0.00494 0.01416
O1 -0.00193 0.00031 0.00224
O2 -0.00039 -0.00197 -0.00503
O3 -0.00046 -0.00002 0.00309
O4 -0.00131 0.00210 -0.00303
F1 0.00002 -0.00020 0.00053
F2 0.00047 -0.00170 -0.00176
F3 0.00094 0.00034 0.00042
F4 0.00004 -0.00086 -0.00021
F5 -0.00029 -0.00030 0.00148
F6 -0.00098 0.00031 -0.00082
F7 0.00018 -0.00048 0.00022
F8 -0.00045 -0.00027 -0.00009
F9 -0.00127 -0.01927 -0.02283
F10 0.00177 -0.00086 0.00166
F11 -0.00068 0.00002 -0.00008
F12 0.00162 0.00082 -0.00095
F13 0.00001 0.00004 0.00033
F14 0.00518 0.00086 0.00141
F15 -0.00019 0.00004 -0.00109
F16 -0.00894 0.00105 0.00315
F17 -0.00107 -0.00039 0.00127
F18 -0.00101 0.00290 0.00018
F19 -0.00019 0.00705 -0.00016
F20 -0.00192 -0.00507 0.00302
F21 -0.01331 0.00128 0.00469
F22 0.00013 0.00019 -0.00050
F23 0.00000 0.00063 -0.00111
F24 -0.00023 0.00235 0.00186
F25 0.00086 0.00020 -0.00291
F26 -0.00066 -0.00084 -0.00118
F27 -0.00309 -0.00213 -0.00049
F28 0.00082 -0.00017 -0.00078
Mg1 -0.00008 -0.00068 -0.00154
Mg2 -0.00017 -0.00001 0.00140
Mg3 0.00032 0.00100 -0.00221
Mg4 0.00173 -0.00144 0.00557
Mg5 -0.00163 0.00009 0.00003
Zn1 0.00182 -0.00001 -0.00303
Zn2 0.00112 0.00024 0.00274
Zn3 0.00551 0.00445 0.00371
Zn4 -0.00136 -0.00091 -0.00163
Zn5 0.00148 0.00032 -0.00251
Zn6 -0.00002 0.00173 0.00567
Zn7 0.00020 0.00132 -0.00346
Zn8 0.00168 -0.00159 -0.00163
Sn1 0.01430 0.00654 0.00857
Sn2 -0.00160 0.00234 0.00326
Sn3 -0.00050 0.00230 0.00013
Sn4 0.00198 -0.00197 -0.00108
Sn5 0.00156 0.00036 0.00348

F9 moved by -0.00008 -0.00494 -0.01416
O1 -0.00157 -0.00055 -0.00047
O2 0.00214 0.00182 0.00505
O3 0.00079 -0.00490 -0.00072
O4 -0.00035 -0.00244 -0.00035
F1 0.00013 0.00087 -0.00116
F2 0.00086 0.00041 0.00123
F3 0.00104 0.00072 -0.00039
F4 -0.00002 0.00245 -0.00091
F5 -0.00055 0.00033 -0.00022
F6 -0.00054 -0.00139 -0.00094
F7 0.00003 -0.00117 -0.00173
F8 -0.00031 0.00070 -0.00117
F9 -0.00136 0.01954 0.02293
F10 -0.00088 0.00050 -0.00285
F11 -0.00074 0.00036 0.00004
F12 0.00103 -0.00132 -0.00018
F13 0.00038 -0.00141 -0.00192
F14 -0.00834 -0.00057 -0.00391
F15 -0.00046 -0.00084 -0.00049
F16 0.01003 0.00328 -0.00634
F17 -0.00102 -0.00043 0.00031
F18 -0.00096 -0.00492 -0.00204
F19 -0.00066 -0.00742 0.00038
F20 -0.00134 0.00536 -0.00234
F21 -0.01134 0.00098 0.01072
F22 -0.00027 -0.00034 0.00056
F23 -0.00178 0.00093 -0.00491
F24 0.00146 0.00020 -0.00059
F25 0.00040 -0.00124 -0.00347
F26 -0.00089 -0.00126 -0.00357
F27 -0.00391 -0.00007 -0.00050
F28 0.00089 -0.00062 -0.00230
Mg1 0.00004 -0.00270 0.00067
Mg2 -0.00072 -0.00134 0.00169
Mg3 0.00023 0.00202 0.00085
Mg4 -0.00241 0.00359 0.00508
Mg5 0.00031 0.00363 0.00379
Zn1 0.00040 -0.00085 0.00193
Zn2 0.00084 0.00050 0.00038
Zn3 -0.00508 -0.00863 -0.00622
Zn4 -0.00078 -0.00081 0.00486
Zn5 0.00513 -0.00348 0.00110
Zn6 0.00032 0.00381 0.00255
Zn7 0.00024 0.00137 -0.00201
Zn8 0.00217 0.00091 0.00295
Sn1 0.01348 -0.00596 -0.01778
Sn2 -0.00017 -0.00680 -0.00064
Sn3 -0.00030 0.00465 0.00031
Sn4 0.00258 -0.00024 0.00484
Sn5 0.00181 0.00281 -0.00213

F10 moved by 0.01500 0.00000 0.00000
O1 0.00822 0.00379 0.01014
O2 -0.00474 0.00364 -0.00002
O3 -0.00296 0.00060 0.00401
O4 -0.00079 0.00218 -0.00158
F1 0.02550 -0.01138 -0.00109
F2 0.00256 0.00073 -0.00129
F3 0.00127 -0.00356 0.00731
F4 0.00801 0.00870 0.00290
F5 -0.00086 0.00022 0.00077
F6 -0.00128 0.00063 -0.00200
F7 0.00058 -0.00053 -0.00051
F8 0.00054 -0.00123 -0.00020
F9 0.00106 -0.00142 0.00208
F10 -0.10366 -0.02838 -0.02463
F11 -0.00216 -0.00630 -0.00343
F12 0.00060 -0.00283 -0.00155
F13 -0.00251 0.00944 -0.00324
F14 -0.00239 -0.00071 -0.00053
F15 0.00031 -0.00005 -0.00145
F16 -0.00393 0.00664 -0.01659
F17 0.00647 0.00173 -0.00668
F18 -0.00027 -0.00048 0.00054
F19 0.00034 -0.00012 -0.00100
F20 -0.00158 -0.00008 0.00121
F21 -0.01215 0.00127 0.00712
F22 -0.00022 0.00039 0.00004
F23 0.00125 0.00190 -0.00348
F24 0.00227 0.00082 0.00116
F25 0.00156 -0.00072 -0.00186
F26 -0.00119 -0.00037 -0.00116
F27 -0.00336 -0.00129 0.00013
F28 0.00048 -0.00014 -0.00134
Mg1 0.01135 0.00757 -0.00186
Mg2 -0.00511 0.00402 0.00534
Mg3 0.00084 -0.00112 -0.00163
Mg4 0.00136 -0.00053 0.00875
Mg5 -0.00163 0.00146 0.00360
Zn1 0.00081 0.00025 -0.00194
Zn2 0.00292 -0.00184 0.00324
Zn3 -0.00069 -0.00096 0.00076
Zn4 0.02113 0.01423 0.00516
Zn5 0.00362 -0.00127 -0.00212
Zn6 -0.00031 0.00204 0.00382
Zn7 -0.00525 0.00419 -0.00815
Zn8 0.00431 -0.00186 -0.00385
Sn1 0.01300 0.00277 -0.00556
Sn2 0.03599 -0.00879 0.03367
Sn3 0.00000 0.00222 -0.00084
Sn4 -0.00275 -0.00428 -0.00168
Sn5 0.00343 -0.00114 -0.00048

F10 moved by -0.01500 0.00000 0.00000
O1 -0.01160 -0.00398 -0.00825
O2 0.00655 -0.00384 0.00009
O3 0.00330 -0.00551 -0.00165
O4 -0.00086 -0.00249 -0.00180
F1 -0.02449 0.01174 0.00043
F2 -0.00121 -0.00206 0.00078
F3 0.00062 0.00461 -0.00732
F4 -0.00806 -0.00738 -0.00413
F5 0.00003 -0.00018 0.00048
F6 -0.00022 -0.00171 0.00024
F7 -0.00037 -0.00113 -0.00101
F8 -0.00131 0.00164 -0.00105
F9 -0.00358 0.00140 -0.00168
F10 0.10247 0.02582 0.02510
F11 0.00065 0.00675 0.00345
F12 0.00203 0.00231 0.00043
F13 0.00286 -0.01073 0.00164
F14 -0.00070 0.00102 -0.00200
F15 -0.00096 -0.00076 -0.00012
F16 0.00515 -0.00227 0.01336
F17 -0.00859 -0.00264 0.00844
F18 -0.00169 -0.00149 -0.00241
F19 -0.00115 -0.00049 0.00116
F20 -0.00163 0.00025 -0.00040
F21 -0.01255 0.00103 0.00829
F22 0.00005 -0.00052 0.00004
F23 -0.00306 -0.00037 -0.00255
F24 -0.00106 0.00176 0.00012
F25 -0.00028 -0.00028 -0.00454
F26 -0.00036 -0.00172 -0.00360
F27 -0.00365 -0.00094 -0.00113
F28 0.00122 -0.00065 -0.00174
Mg1 -0.01133 -0.01107 0.00106
Mg2 0.00428 -0.00531 -0.00225
Mg3 -0.00030 0.00413 0.00028
Mg4 -0.00207 0.00269 0.00186
Mg5 0.00033 0.00229 0.00022
Zn1 0.00143 -0.00110 0.00083
Zn2 -0.00099 0.00257 -0.00017
Zn3 0.00069 -0.00365 -0.00327
Zn4 -0.02070 -0.01351 -0.00177
Zn5 0.00296 -0.00189 0.00074
Zn6 0.00060 0.00347 0.00439
Zn7 0.00571 -0.00148 0.00265
Zn8 -0.00046 0.00117 0.00517
Sn1 0.01483 -0.00123 -0.00392
Sn2 -0.03892 0.00465 -0.03319
Sn3 -0.00082 0.00470 0.00130
Sn4 0.00726 0.00208 0.00552
Sn5 -0.00008 0.00433 0.00183

F10 moved by 0.00137 0.01494 0.00003
O1 0.00187 -0.00193 0.00616
O2 0.00427 -0.00374 0.00440
O3 0.00061 -0.00443 0.00289
O4 -0.00054 -0.00146 -0.00076
F1 0.00239 -0.00943 0.00019
F2 0.00028 -0.00260 0.00096
F3 -0.00463 0.00144 -0.00922
F4 0.01361 0.00937 0.00845
F5 -0.00009 0.00377 -0.00130
F6 -0.00059 0.00319 -0.00139
F7 0.00022 0.00113 -0.00089
F8 -0.00049 0.00146 -0.00152
F9 -0.00068 0.00082 -0.00066
F10 -0.03675 -0.10339 0.02956
F11 -0.00722 0.01568 0.00727
F12 0.00072 -0.00021 -0.00102
F13 -0.00141 0.01451 -0.00357
F14 -0.00170 0.00005 -0.00117
F15 -0.00045 0.00122 0.00017
F16 -0.00018 0.00546 -0.01755
F17 0.00694 -0.00190 -0.00725
F18 -0.00077 -0.00137 0.00015
F19 0.00033 0.00063 -0.00087
F20 -0.00184 0.00065 -0.00017
F21 -0.01221 0.00183 0.00676
F22 -0.00043 0.00007 0.00066
F23 0.00051 0.00095 -0.00368
F24 -0.00050 0.00428 0.00156
F25 0.00092 -0.00125 -0.00377
F26 -0.00086 0.00053 -0.00162
F27 -0.00326 -0.00053 -0.00084
F28 0.00051 0.00156 -0.00162
Mg1 0.00476 0.02313 -0.00569
Mg2 0.00073 0.00063 0.00057
Mg3 0.00013 -0.00510 -0.00166
Mg4 0.00052 -0.00272 0.00870
Mg5 -0.00082 -0.00089 0.00263
Zn1 0.00120 -0.00386 0.00031
Zn2 0.00017 -0.00222 -0.00466
Zn3 -0.00006 0.00057 -0.00069
Zn4 0.02161 0.02380 0.00371
Zn5 0.00336 -0.00351 0.00055
Zn6 0.00007 0.00340 0.00295
Zn7 0.00059 0.00676 -0.00259
Zn8 0.00294 -0.00071 -0.00184
Sn1 0.01343 -0.00044 -0.00303
Sn2 -0.00756 0.01550 -0.01289
Sn3 -0.00042 0.00565 0.00197
Sn4 0.00017 0.00079 0.00304
Sn5 0.00058 0.00287 -0.00172

F10 moved by -0.00137 -0.01494 -0.00003
O1 -0.00533 0.00168 -0.00435
O2 -0.00255 0.00369 -0.00439
O3 -0.00030 -0.00042 -0.00049
O4 -0.00112 0.00119 -0.00263
F1 -0.00233 0.01014 -0.00085
F2 0.00108 0.00133 -0.00147
F3 0.00665 -0.00034 0.00932
F4 -0.01399 -0.00811 -0.00978
F5 -0.00075 -0.00380 0.00260
F6 -0.00093 -0.00427 -0.00040
F7 0.00001 -0.00280 -0.00062
F8 -0.00028 -0.00103 0.00029
F9 -0.00180 -0.00087 0.00110
F10 0.03616 0.10609 -0.03254
F11 0.00602 -0.01579 -0.00751
F12 0.00190 -0.00037 -0.00011
F13 0.00182 -0.01545 0.00189
F14 -0.00139 0.00025 -0.00134
F15 -0.00019 -0.00204 -0.00177
F16 0.00151 -0.00111 0.01405
F17 -0.00905 0.00114 0.00885
F18 -0.00118 -0.00059 -0.00201
F19 -0.00113 -0.00125 0.00101
F20 -0.00136 -0.00049 0.00100
F21 -0.01249 0.00046 0.00866
F22 0.00027 -0.00019 -0.00060
F23 -0.00231 0.00057 -0.00237
F24 0.00171 -0.00172 -0.00026
F25 0.00036 0.00026 -0.00262
F26 -0.00070 -0.00264 -0.00311
F27 -0.00375 -0.00170 -0.00013
F28 0.00118 -0.00236 -0.00145
Mg1 -0.00563 -0.03008 0.00661
Mg2 -0.00163 -0.00204 0.00253
Mg3 0.00043 0.00811 0.00027
Mg4 -0.00121 0.00491 0.00198
Mg5 -0.00050 0.00468 0.00122
Zn1 0.00103 0.00303 -0.00145
Zn2 0.00180 0.00294 0.00787
Zn3 0.00005 -0.00519 -0.00183
Zn4 -0.02157 -0.02432 -0.00031
Zn5 0.00321 0.00037 -0.00199
Zn6 0.00022 0.00207 0.00527
Zn7 -0.00015 -0.00409 -0.00284
Zn8 0.00090 0.00002 0.00312
Sn1 0.01438 0.00202 -0.00649
Sn2 0.00606 -0.02030 0.01582
Sn3 -0.00039 0.00124 -0.00153
Sn4 0.00438 -0.00301 0.00076
Sn5 0.00282 0.00023 0.00302

F10 moved by 0.00008 0.00494 0.01416
O1 0.00292 0.00147 0.00618
O2 0.00302 0.00245 0.00795
O3 -0.00214 0.00043 0.00658
O4 -0.00087 0.00308 0.00034
F1 0.00302 -0.00262 -0.00605
F2 0.00167 0.00149 0.00048
F3 0.00607 -0.00683 0.00957
F4 0.00632 0.00652 -0.00106
F5 -0.00050 -0.00059 0.00015
F6 -0.00084 0.00076 -0.00191
F7 0.00003 -0.00030 -0.00160
F8 -0.00015 -0.00110 -0.00217
F9 -0.00037 -0.00226 0.00301
F10 -0.03130 -0.00267 -0.08126
F11 -0.00379 0.00731 -0.00134
F12 0.00130 -0.00293 -0.00132
F13 -0.00052 0.00495 -0.00456
F14 -0.00193 -0.00076 0.00085
F15 -0.00026 0.00043 -0.00119
F16 -0.00341 -0.00686 0.00503
F17 -0.00861 -0.00401 0.00715
F18 -0.00021 -0.00019 0.00170
F19 -0.00046 -0.00062 -0.00037
F20 -0.00167 0.00023 0.00192
F21 -0.01236 0.00026 0.00869
F22 -0.00004 0.00072 0.00112
F23 -0.00031 0.00038 -0.00710
F24 -0.00119 0.00571 0.00364
F25 0.00122 -0.00044 0.00002
F26 -0.00077 0.00017 -0.00130
F27 -0.00318 -0.00114 0.00055
F28 0.00078 0.00102 -0.00270
Mg1 0.00257 0.00530 0.00890
Mg2 -0.00103 -0.00064 0.00527
Mg3 0.00001 -0.00079 0.00038
Mg4 0.00043 0.00357 0.00790
Mg5 -0.00104 0.00149 0.00471
Zn1 0.00116 -0.00145 -0.00092
Zn2 0.00078 -0.00357 0.00064
Zn3 0.00113 -0.00303 -0.00479
Zn4 -0.00158 0.00095 0.01088
Zn5 0.00340 -0.00112 -0.00318
Zn6 0.00014 0.00132 0.00201
Zn7 -0.00228 0.00370 -0.00364
Zn8 0.00330 -0.00257 -0.00503
Sn1 0.01382 0.00352 -0.00778
Sn2 0.02383 -0.00698 0.04067
Sn3 -0.00025 0.00213 -0.00533
Sn4 0.00281 -0.00440 0.00326
Sn5 0.00133 -0.00150 -0.00496

F10 moved by -0.00008 -0.00494 -0.01416
O1 -0.00635 -0.00172 -0.00439
O2 -0.00139 -0.00258 -0.00816
O3 0.00246 -0.00532 -0.00421
O4 -0.00080 -0.00339 -0.00371
F1 -0.00304 0.00335 0.00540
F2 -0.00032 -0.00282 -0.00096
F3 -0.00400 0.00772 -0.00946
F4 -0.00640 -0.00502 -0.00001
F5 -0.00033 0.00063 0.00110
F6 -0.00067 -0.00184 0.00015
F7 0.00017 -0.00135 0.00007
F8 -0.00061 0.00153 0.00090
F9 -0.00214 0.00223 -0.00260
F10 0.03453 0.00173 0.08290
F11 0.00240 -0.00699 0.00139
F12 0.00134 0.00240 0.00020
F13 0.00093 -0.00637 0.00296
F14 -0.00116 0.00108 -0.00339
F15 -0.00039 -0.00124 -0.00037
F16 0.00481 0.01149 -0.00842
F17 0.00642 0.00311 -0.00558
F18 -0.00175 -0.00179 -0.00356
F19 -0.00035 0.00002 0.00053
F20 -0.00154 -0.00006 -0.00112
F21 -0.01234 0.00204 0.00673
F22 -0.00013 -0.00085 -0.00103
F23 -0.00152 0.00118 0.00104
F24 0.00238 -0.00312 -0.00234
F25 0.00006 -0.00056 -0.00642
F26 -0.00079 -0.00227 -0.00346
F27 -0.00383 -0.00108 -0.00154
F28 0.00092 -0.00181 -0.00039
Mg1 -0.00260 -0.00857 -0.00977
Mg2 0.00017 -0.00076 -0.00222
Mg3 0.00054 0.00382 -0.00172
Mg4 -0.00113 -0.00141 0.00268
Mg5 -0.00027 0.00225 -0.00088
Zn1 0.00108 0.00058 -0.00017
Zn2 0.00117 0.00431 0.00241
Zn3 -0.00115 -0.00158 0.00227
Zn4 -0.00054 -0.00263 -0.00772
Zn5 0.00318 -0.00203 0.00179
Zn6 0.00015 0.00418 0.00618
Zn7 0.00271 -0.00100 -0.00175
Zn8 0.00052 0.00185 0.00633
Sn1 0.01401 -0.00199 -0.00171
Sn2 -0.02777 0.00307 -0.04065
Sn3 -0.00056 0.00480 0.00577
Sn4 0.00179 0.00216 0.00054
Sn5 0.00208 0.00466 0.00632

F11 moved by 0.01500 0.00000 0.00000
O1 -0.00184 0.00079 0.00170
O2 0.00095 -0.00822 0.00762
O3 -0.00020 -0.00223 0.00154
O4 0.00074 0.00035 -0.00144
F1 0.00639 0.01047 0.00250
F2 0.00628 0.00403 -0.00855
F3 -0.00160 0.00067 0.00062
F4 0.03664 -0.00914 0.00154
F5 0.00177 0.00456 -0.00773
F6 0.00214 0.01258 0.00071
F7 -0.00171 -0.00427 0.00059
F8 0.00860 -0.00149 0.00999
F9 -0.00110 0.00019 0.00016
F10 -0.00094 -0.00673 -0.00160
F11 -0.16212 0.00423 0.01125
F12 0.00241 -0.00066 -0.00054
F13 -0.00022 -0.00010 -0.00136
F14 -0.00163 -0.00026 -0.00053
F15 0.00937 -0.00838 -0.00749
F16 -0.00030 0.00194 -0.00190
F17 0.00129 -0.00100 -0.00025
F18 -0.00107 -0.00077 -0.00152
F19 -0.00138 -0.00065 -0.00013
F20 -0.00272 -0.00006 0.00085
F21 -0.01264 0.00117 0.00789
F22 -0.00283 0.00006 0.00071
F23 -0.00042 0.00073 -0.00306
F24 0.00090 0.00086 0.00096
F25 0.00102 -0.00032 -0.00281
F26 -0.00107 -0.00038 -0.00235
F27 -0.00210 -0.00136 -0.00002
F28 0.00257 -0.00078 -0.00162
Mg1 0.02395 -0.00710 -0.01373
Mg2 0.05563 0.00402 -0.00070
Mg3 0.00163 -0.00273 0.00160
Mg4 0.00020 -0.00091 0.00435
Mg5 -0.00176 0.00610 0.00187
Zn1 0.00029 0.00323 -0.00373
Zn2 0.01318 0.00174 0.00367
Zn3 0.00348 -0.00406 0.00056
Zn4 0.00198 -0.00328 0.00147
Zn5 0.00341 -0.00211 0.00080
Zn6 -0.00056 0.00345 0.00907
Zn7 -0.00071 -0.00139 -0.00644
Zn8 0.00251 -0.00066 0.00043
Sn1 0.01417 0.00101 -0.00491
Sn2 -0.00314 0.00358 -0.00033
Sn3 -0.00042 0.00313 -0.00022
Sn4 0.00110 -0.00102 0.00148
Sn5 -0.00011 0.00122 -0.00097

F11 moved by -0.01500 0.00000 0.00000
O1 -0.00166 -0.00102 0.00008
O2 0.00088 0.00806 -0.00756
O3 0.00053 -0.00266 0.00083
O4 -0.00236 -0.00065 -0.00195
F1 -0.00621 -0.00962 -0.00308
F2 -0.00489 -0.00527 0.00791
F3 0.00356 0.00036 -0.00067
F4 -0.03786 0.01117 -0.00273
F5 -0.00256 -0.00456 0.00906
F6 -0.00361 -0.01377 -0.00250
F7 0.00186 0.00264 -0.00212
F8 -0.00922 0.00187 -0.01100
F9 -0.00141 -0.00021 0.00024
F10 0.00188 0.00630 0.00040
F11 0.15555 -0.00545 -0.01148
F12 0.00022 0.00013 -0.00059
F13 0.00062 -0.00127 -0.00022
F14 -0.00145 0.00057 -0.00200
F15 -0.00986 0.00738 0.00576
F16 0.00159 0.00245 -0.00132
F17 -0.00336 0.00020 0.00182
F18 -0.00089 -0.00120 -0.00036
F19 0.00057 0.00003 0.00029
F20 -0.00049 0.00023 -0.00004
F21 -0.01206 0.00113 0.00752
F22 0.00263 -0.00017 -0.00060
F23 -0.00138 0.00083 -0.00297
F24 0.00031 0.00170 0.00033
F25 0.00025 -0.00067 -0.00359
F26 -0.00048 -0.00172 -0.00241
F27 -0.00491 -0.00087 -0.00096
F28 -0.00087 -0.00002 -0.00145
Mg1 -0.02497 0.00445 0.01443
Mg2 -0.04910 -0.00445 0.00342
Mg3 -0.00112 0.00572 -0.00294
Mg4 -0.00091 0.00306 0.00626
Mg5 0.00047 -0.00231 0.00193
Zn1 0.00196 -0.00403 0.00260
Zn2 -0.01181 -0.00126 -0.00157
Zn3 -0.00344 -0.00055 -0.00306
Zn4 -0.00410 0.00156 0.00178
Zn5 0.00316 -0.00104 -0.00219
Zn6 0.00087 0.00206 -0.00081
Zn7 0.00120 0.00405 0.00097
Zn8 0.00133 -0.00003 0.00089
Sn1 0.01366 0.00053 -0.00457
Sn2 0.00130 -0.00812 0.00297
Sn3 -0.00040 0.00379 0.00067
Sn4 0.00347 -0.00121 0.00230
Sn5 0.00347 0.00192 0.00227

F11 moved by 0.00137 0.01494 0.00003
O1 -0.00122 0.00144 0.00211
O2 -0.00256 -0.00177 -0.00617
O3 0.00036 -0.00346 0.00150
O4 -0.00093 -0.00178 -0.00021
F1 0.00824 0.00844 0.00313
F2 0.00390 -0.00136 -0.00487
F3 0.00122 0.00054 0.00403
F4 -0.00255 -0.00462 -0.00214
F5 0.00288 0.00040 -0.00645
F6 0.00665 0.01387 0.00313
F7 -0.00361 0.00648 -0.00540
F8 -0.00044 -0.00387 -0.00055
F9 -0.00107 0.00123 -0.00041
F10 -0.00631 0.01582 0.00124
F11 -0.01017 -0.06172 -0.01151
F12 0.00184 0.00174 -0.00006
F13 -0.00009 0.00277 -0.00148
F14 -0.00151 0.00084 -0.00200
F15 -0.00579 0.00027 0.00256
F16 0.00079 0.00369 -0.00258
F17 -0.00143 -0.00057 0.00217
F18 -0.00111 -0.00152 -0.00105
F19 -0.00093 0.00115 0.00124
F20 -0.00177 0.00002 -0.00002
F21 -0.01230 0.00149 0.00804
F22 -0.00142 0.00002 0.00363
F23 -0.00068 0.00281 -0.00341
F24 -0.00007 0.00337 0.00020
F25 0.00088 -0.00051 -0.00214
F26 -0.00070 0.00037 -0.00331
F27 -0.00309 -0.00099 -0.00088
F28 0.00106 0.00073 -0.00268
Mg1 -0.00313 0.01347 0.00657
Mg2 0.01036 0.01271 0.00265
Mg3 -0.00297 -0.00530 0.00427
Mg4 -0.00019 -0.00425 0.00390
Mg5 0.00075 -0.00219 0.00144
Zn1 0.00264 0.00030 0.00239
Zn2 0.00084 0.01074 0.00067
Zn3 -0.00004 -0.00363 0.00150
Zn4 -0.00227 -0.00796 0.00099
Zn5 0.00328 -0.00262 0.00133
Zn6 0.00110 0.00574 0.00239
Zn7 -0.00154 0.00185 -0.00615
Zn8 0.00232 -0.00157 0.00049
Sn1 0.01404 -0.00059 -0.00552
Sn2 0.00282 -0.00459 0.00613
Sn3 -0.00057 0.00377 -0.00226
Sn4 0.00236 -0.00392 0.00186
Sn5 0.00212 0.00277 0.00166

F11 moved by -0.00137 -0.01494 -0.00003
O1 -0.00228 -0.00168 -0.00034
O2 0.00428 0.00155 0.00616
O3 -0.00003 -0.00144 0.00087
O4 -0.00074 0.00148 -0.00316
F1 -0.00786 -0.00762 -0.00369
F2 -0.00253 0.00000 0.00436
F3 0.00076 0.00050 -0.00401
F4 0.00273 0.00614 0.00103
F5 -0.00375 -0.00034 0.00777
F6 -0.00842 -0.01529 -0.00507
F7 0.00394 -0.00836 0.00402
F8 -0.00038 0.00431 -0.00078
F9 -0.00144 -0.00126 0.00081
F10 0.00695 -0.01568 -0.00233
F11 0.00911 0.06238 0.01129
F12 0.00078 -0.00228 -0.00107
F13 0.00048 -0.00414 -0.00010
F14 -0.00157 -0.00053 -0.00053
F15 0.00519 -0.00104 -0.00415
F16 0.00049 0.00069 -0.00065
F17 -0.00066 -0.00026 -0.00061
F18 -0.00085 -0.00045 -0.00082
F19 0.00013 -0.00176 -0.00109
F20 -0.00144 0.00014 0.00082
F21 -0.01240 0.00080 0.00737
F22 0.00126 -0.00014 -0.00356
F23 -0.00110 -0.00125 -0.00262
F24 0.00128 -0.00082 0.00109
F25 0.00039 -0.00048 -0.00426
F26 -0.00086 -0.00247 -0.00144
F27 -0.00393 -0.00124 -0.00012
F28 0.00063 -0.00152 -0.00039
Mg1 0.00292 -0.01694 -0.00724
Mg2 -0.01140 -0.01425 0.00043
Mg3 0.00356 0.00836 -0.00569
Mg4 -0.00052 0.00644 0.00673
Mg5 -0.00207 0.00593 0.00239
Zn1 -0.00042 -0.00119 -0.00351
Zn2 0.00107 -0.00998 0.00235
Zn3 0.00004 -0.00096 -0.00400
Zn4 0.00010 0.00621 0.00225
Zn5 0.00330 -0.00054 -0.00272
Zn6 -0.00081 -0.00025 0.00580
Zn7 0.00198 0.00088 0.00070
Zn8 0.00151 0.00088 0.00081
Sn1 0.01378 0.00213 -0.00395
Sn2 -0.00452 0.00015 -0.00346
Sn3 -0.00024 0.00315 0.00271
Sn4 0.00221 0.00169 0.00190
Sn5 0.00126 0.00038 -0.00036

F11 moved by 0.00008 0.00494 0.01416
O1 -0.00125 0.00190 0.00198
O2 0.00836 -0.01656 0.00939
O3 -0.00081 -0.00140 0.00355
O4 -0.00146 0.00084 0.00141
F1 0.00560 0.00679 -0.00170
F2 -0.00415 -0.00451 0.00211
F3 0.00252 0.00542 0.01011
F4 -0.00070 -0.00163 -0.00961
F5 -0.00597 -0.00802 0.00830
F6 0.00503 0.01490 -0.00412
F7 0.00024 -0.00292 -0.00358
F8 0.00782 -0.00296 0.00462
F9 -0.00152 -0.00066 0.00031
F10 -0.00499 0.01255 -0.00391
F11 0.01286 -0.03246 -0.08349
F12 0.00192 0.00095 -0.00030
F13 -0.00024 0.00109 -0.00232
F14 -0.00187 -0.00139 0.00075
F15 -0.00686 0.00352 -0.00066
F16 0.00043 0.00165 -0.00337
F17 -0.00236 0.00168 0.00340
F18 -0.00050 -0.00141 0.00091
F19 -0.00108 0.00085 0.00088
F20 -0.00108 -0.00002 0.00285
F21 -0.01238 0.00133 0.00866
F22 -0.00262 0.00285 0.00759
F23 -0.00034 0.00112 -0.00385
F24 0.00069 0.00114 0.00157
F25 0.00127 0.00042 -0.00011
F26 -0.00067 -0.00233 -0.00176
F27 -0.00385 -0.00159 0.00142
F28 0.00113 -0.00109 -0.00358
Mg1 -0.01046 0.00806 0.02791
Mg2 -0.00461 0.00423 0.01731
Mg3 0.00105 0.00486 0.00556
Mg4 -0.00004 -0.00258 0.00458
Mg5 -0.00097 -0.00061 0.00526
Zn1 0.00064 0.00451 -0.00229
Zn2 0.00185 0.00670 0.01552
Zn3 0.00138 0.00089 -0.00267
Zn4 -0.00185 -0.00563 0.00288
Zn5 0.00324 0.00099 -0.00531
Zn6 0.00305 0.00279 0.00000
Zn7 -0.00383 -0.00312 -0.00714
Zn8 0.00222 -0.00049 -0.00215
Sn1 0.01403 -0.00013 -0.00833
Sn2 -0.00074 -0.00053 0.01017
Sn3 -0.00047 0.00066 -0.00627
Sn4 0.00165 -0.00247 0.00123
Sn5 0.00068 0.00188 -0.00371

F11 moved by -0.00008 -0.00494 -0.01416
O1 -0.00224 -0.00212 -0.00024
O2 -0.00668 0.01670 -0.00944
O3 0.00114 -0.00347 -0.00119
O4 -0.00017 -0.00113 -0.00472
F1 -0.00543 -0.00615 0.00099
F2 0.00555 0.00322 -0.00256
F3 -0.00051 -0.00425 -0.00989
F4 0.00092 0.00317 0.00854
F5 0.00506 0.00794 -0.00701
F6 -0.00664 -0.01621 0.00247
F7 -0.00005 0.00134 0.00202
F8 -0.00847 0.00333 -0.00590
F9 -0.00099 0.00061 0.00010
F10 0.00582 -0.01280 0.00264
F11 -0.01020 0.03213 0.08281
F12 0.00070 -0.00148 -0.00082
F13 0.00064 -0.00246 0.00074
F14 -0.00122 0.00171 -0.00328
F15 0.00628 -0.00433 -0.00084
F16 0.00086 0.00274 0.00016
F17 0.00024 -0.00248 -0.00184
F18 -0.00146 -0.00056 -0.00278
F19 0.00028 -0.00146 -0.00071
F20 -0.00212 0.00018 -0.00205
F21 -0.01232 0.00096 0.00676
F22 0.00254 -0.00305 -0.00769
F23 -0.00146 0.00045 -0.00219
F24 0.00052 0.00142 -0.00029
F25 0.00001 -0.00141 -0.00629
F26 -0.00088 0.00023 -0.00300
F27 -0.00317 -0.00064 -0.00241
F28 0.00056 0.00030 0.00050
Mg1 0.00805 -0.01022 -0.02618
Mg2 0.00338 -0.00562 -0.01421
Mg3 -0.00055 -0.00189 -0.00690
Mg4 -0.00066 0.00476 0.00603
Mg5 -0.00032 0.00433 -0.00146
Zn1 0.00161 -0.00535 0.00122
Zn2 -0.00141 -0.00649 -0.01447
Zn3 -0.00140 -0.00549 0.00013
Zn4 -0.00031 0.00394 0.00039
Zn5 0.00333 -0.00413 0.00392
Zn6 -0.00281 0.00268 0.00818
Zn7 0.00423 0.00579 0.00173
Zn8 0.00161 -0.00021 0.00348
Sn1 0.01379 0.00170 -0.00117
Sn2 -0.00100 -0.00391 -0.00760
Sn3 -0.00031 0.00624 0.00671
Sn4 0.00293 0.00023 0.00257
Sn5 0.00271 0.00126 0.00502

F12 moved by 0.01500 0.00000 0.00000
O1 -0.00109 0.00006 0.00068
O2 0.00015 -0.00052 -0.00037
O3 0.00015 -0.00213 0.00082
O4 -0.00184 -0.00004 -0.00241
F1 0.00014 0.00034 0.00008
F2 0.00072 -0.00146 -0.00023
F3 0.00136 0.00037 0.00022
F4 -0.00051 0.00064 -0.00027
F5 -0.00034 -0.00002 0.00136
F6 0.00805 0.01322 0.00465
F7 0.00217 -0.00127 -0.00173
F8 -0.00044 -0.00019 -0.00050
F9 0.00004 0.00199 -0.00020
F10 -0.00029 -0.00071 -0.00045
F11 0.00038 0.00063 0.00047
F12 -0.18801 0.01407 0.02389
F13 0.00788 -0.00359 0.00789
F14 -0.00137 0.00003 -0.00173
F15 0.00025 -0.00691 -0.00153
F16 0.00471 -0.00500 -0.00088
F17 -0.00132 -0.00034 0.00082
F18 -0.00092 -0.00113 -0.00099
F19 0.02608 -0.00101 0.00330
F20 0.00089 0.00221 0.00328
F21 -0.00055 0.00139 0.00020
F22 0.00140 -0.00062 -0.00050
F23 0.00460 0.00659 -0.01178
F24 0.00046 0.00170 0.00053
F25 -0.00010 -0.00130 -0.00301
F26 -0.00072 -0.00067 -0.00176
F27 -0.00466 -0.00071 -0.00038
F28 -0.00170 -0.00066 -0.00250
Mg1 -0.00004 -0.00160 -0.00117
Mg2 -0.00062 0.00103 0.00203
Mg3 -0.00056 -0.00032 -0.00539
Mg4 0.10264 -0.00175 0.00530
Mg5 0.02867 -0.01100 -0.01516
Zn1 0.00169 -0.00054 -0.00075
Zn2 0.00031 -0.00290 0.00354
Zn3 -0.00173 -0.00130 0.00036
Zn4 -0.00558 0.00024 0.00004
Zn5 0.00266 -0.00176 0.00043
Zn6 0.00038 0.00452 0.00283
Zn7 0.00027 0.00173 -0.00338
Zn8 0.00163 -0.00017 0.00060
Sn1 0.00499 -0.00409 -0.01330
Sn2 0.00344 0.00079 0.00040
Sn3 -0.00003 0.00279 0.00114
Sn4 0.00410 -0.00223 0.00432
Sn5 0.00213 0.00164 0.00114

F12 moved by -0.01500 0.00000 0.00000
O1 -0.00240 -0.00030 0.00109
O2 0.00154 0.00041 0.00042
O3 0.00018 -0.00275 0.00155
O4 0.00017 -0.00027 -0.00095
F1 0.00003 0.00033 -0.00072
F2 0.00064 0.00013 -0.00026
F3 0.00062 0.00070 -0.00021
F4 0.00053 0.00100 -0.00086
F5 -0.00050 0.00004 -0.00010
F6 -0.00951 -0.01407 -0.00630
F7 -0.00195 -0.00038 0.00023
F8 -0.00032 0.00061 -0.00076
F9 -0.00255 -0.00204 0.00059
F10 0.00113 0.00035 -0.00079
F11 -0.00181 -0.00024 -0.00050
F12 0.18203 -0.01586 -0.02717
F13 -0.00742 0.00219 -0.00932
F14 -0.00172 0.00027 -0.00080
F15 -0.00085 0.00609 -0.00003
F16 -0.00337 0.00925 -0.00232
F17 -0.00077 -0.00047 0.00073
F18 -0.00103 -0.00084 -0.00088
F19 -0.02769 0.00052 -0.00321
F20 -0.00410 -0.00206 -0.00251
F21 -0.02409 0.00089 0.01510
F22 -0.00156 0.00051 0.00057
F23 -0.00640 -0.00507 0.00589
F24 0.00076 0.00085 0.00075
F25 0.00138 0.00031 -0.00340
F26 -0.00083 -0.00143 -0.00299
F27 -0.00235 -0.00152 -0.00063
F28 0.00342 -0.00018 -0.00069
Mg1 0.00001 -0.00179 0.00033
Mg2 -0.00028 -0.00238 0.00105
Mg3 0.00116 0.00334 0.00402
Mg4 -0.09258 0.00367 0.00521
Mg5 -0.03171 0.01613 0.02096
Zn1 0.00052 -0.00029 -0.00033
Zn2 0.00167 0.00361 -0.00044
Zn3 0.00173 -0.00327 -0.00286
Zn4 0.00343 -0.00193 0.00318
Zn5 0.00393 -0.00137 -0.00180
Zn6 -0.00011 0.00098 0.00536
Zn7 0.00018 0.00095 -0.00205
Zn8 0.00220 -0.00052 0.00072
Sn1 0.02275 0.00567 0.00397
Sn2 -0.00508 -0.00532 0.00220
Sn3 -0.00077 0.00411 -0.00069
Sn4 0.00044 -0.00001 -0.00053
Sn5 0.00126 0.00151 0.00017

F12 moved by 0.00137 0.01494 0.00003
O1 -0.00183 -0.00004 0.00010
O2 -0.00203 0.00403 0.00427
O3 -0.00030 -0.00029 0.00090
O4 -0.00005 0.00344 -0.00406
F1 0.00105 0.00168 -0.00164
F2 0.00121 0.00236 -0.00011
F3 0.00114 0.00100 -0.00049
F4 0.00019 0.00700 -0.00207
F5 -0.00038 0.00062 0.00143
F6 0.01181 0.01128 0.00527
F7 -0.00023 -0.00124 0.00104
F8 -0.00032 0.00142 -0.00028
F9 -0.00111 -0.00181 0.00197
F10 -0.00216 0.00011 -0.00348
F11 -0.00101 0.00227 0.00061
F12 -0.00012 -0.04428 -0.01674
F13 -0.00069 -0.00436 -0.00182
F14 -0.00134 -0.00012 -0.00028
F15 -0.00486 0.01053 0.00077
F16 -0.00249 0.00501 -0.00226
F17 -0.00109 -0.00004 -0.00008
F18 -0.00111 -0.00011 -0.00089
F19 -0.00150 -0.00420 -0.00132
F20 -0.00190 -0.00010 0.00044
F21 -0.01289 -0.00056 0.00759
F22 -0.00020 0.00054 -0.00119
F23 0.00176 0.00032 -0.00709
F24 0.00095 -0.00026 0.00104
F25 0.00034 -0.00065 -0.00368
F26 -0.00065 -0.00178 -0.00177
F27 -0.00321 -0.00133 -0.00010
F28 0.00044 -0.00068 0.00390
Mg1 0.00054 -0.00403 0.00039
Mg2 -0.00126 -0.00612 0.00042
Mg3 -0.00135 0.00360 -0.00517
Mg4 0.00631 0.01282 0.00604
Mg5 -0.00968 0.02151 0.01103
Zn1 0.00163 -0.00065 -0.00288
Zn2 0.00024 -0.00753 0.00348
Zn3 0.00087 -0.00365 -0.00289
Zn4 -0.00097 0.00020 0.00338
Zn5 0.00333 -0.00075 -0.00197
Zn6 0.00123 -0.00113 0.00772
Zn7 0.00029 0.00031 -0.00176
Zn8 0.00172 -0.00003 0.00061
Sn1 0.01236 0.00522 -0.00575
Sn2 0.00434 -0.01066 0.00145
Sn3 -0.00078 0.00209 0.00290
Sn4 0.00264 0.00043 0.00342
Sn5 0.00109 -0.00137 -0.00043

F12 moved by -0.00137 -0.01494 -0.00003
O1 -0.00166 -0.00019 0.00166
O2 0.00383 -0.00418 -0.00434
O3 0.00063 -0.00462 0.00144
O4 -0.00161 -0.00375 0.00066
F1 -0.00092 -0.00100 0.00104
F2 0.00012 -0.00370 -0.00041
F3 0.00085 0.00006 0.00052
F4 -0.00017 -0.00549 0.00099
F5 -0.00046 -0.00061 -0.00015
F6 -0.01302 -0.01222 -0.00688
F7 0.00044 -0.00043 -0.00256
F8 -0.00045 -0.00102 -0.00096
F9 -0.00142 0.00180 -0.00159
F10 0.00309 -0.00043 0.00231
F11 -0.00042 -0.00190 -0.00063
F12 0.00376 0.04361 0.01488
F13 0.00101 0.00305 0.00016
F14 -0.00174 0.00045 -0.00226
F15 0.00409 -0.01116 -0.00227
F16 0.00387 -0.00063 -0.00094
F17 -0.00100 -0.00076 0.00166
F18 -0.00086 -0.00186 -0.00100
F19 0.00079 0.00357 0.00151
F20 -0.00129 0.00028 0.00040
F21 -0.01184 0.00287 0.00788
F22 0.00003 -0.00068 0.00125
F23 -0.00356 0.00130 0.00105
F24 0.00026 0.00283 0.00024
F25 0.00093 -0.00036 -0.00273
F26 -0.00090 -0.00032 -0.00300
F27 -0.00381 -0.00089 -0.00089
F28 0.00126 -0.00015 -0.00701
Mg1 -0.00060 0.00067 -0.00128
Mg2 0.00039 0.00478 0.00263
Mg3 0.00192 -0.00052 0.00383
Mg4 -0.00767 -0.01083 0.00455
Mg5 0.00778 -0.01768 -0.00671
Zn1 0.00060 -0.00018 0.00177
Zn2 0.00170 0.00829 -0.00036
Zn3 -0.00088 -0.00099 0.00041
Zn4 -0.00118 -0.00201 -0.00012
Zn5 0.00324 -0.00241 0.00057
Zn6 -0.00093 0.00664 0.00052
Zn7 0.00016 0.00237 -0.00370
Zn8 0.00212 -0.00067 0.00072
Sn1 0.01548 -0.00376 -0.00377
Sn2 -0.00621 0.00619 0.00117
Sn3 -0.00004 0.00485 -0.00244
Sn4 0.00194 -0.00269 0.00039
Sn5 0.00229 0.00452 0.00179

F12 moved by 0.00008 0.00494 0.01416
O1 -0.00268 -0.00151 0.00265
O2 0.00094 0.00022 -0.00020
O3 0.00013 -0.00431 0.00289
O4 -0.00074 -0.00032 -0.00355
F1 0.00049 0.00005 -0.00064
F2 0.00070 0.00064 -0.00107
F3 0.00069 0.00035 0.00107
F4 0.00019 0.00303 -0.00110
F5 0.00000 0.00092 0.00267
F6 0.00786 0.00872 -0.00220
F7 -0.00103 0.00033 0.00150
F8 -0.00055 0.00138 0.00053
F9 -0.00096 0.00244 -0.00067
F10 -0.00135 -0.00041 -0.00222
F11 -0.00082 0.00135 0.00027
F12 0.03101 -0.03309 -0.06038
F13 0.00721 -0.00467 0.00335
F14 -0.00121 0.00149 -0.00073
F15 -0.00284 0.00645 -0.00284
F16 -0.00096 0.00379 -0.00475
F17 -0.00064 -0.00102 0.00184
F18 -0.00091 -0.00068 -0.00048
F19 -0.00227 -0.00228 -0.00632
F20 -0.00016 0.00323 0.00604
F21 -0.01539 0.00176 0.00991
F22 0.00019 -0.00106 -0.00177
F23 -0.00630 -0.00574 0.00344
F24 0.00019 0.00149 0.00203
F25 0.00044 -0.00196 -0.00233
F26 -0.00049 -0.00069 -0.00010
F27 -0.00363 -0.00013 0.00184
F28 0.00025 0.00367 0.00971
Mg1 0.00002 -0.00271 -0.00134
Mg2 -0.00058 -0.00354 0.00125
Mg3 -0.00326 -0.00093 -0.00553
Mg4 -0.00120 0.00593 0.01983
Mg5 -0.02201 0.02105 0.03545
Zn1 0.00319 -0.00339 -0.00705
Zn2 0.00081 -0.00298 0.00481
Zn3 -0.00035 -0.00472 -0.00055
Zn4 -0.00014 0.00392 0.00210
Zn5 0.00228 -0.00356 -0.00510
Zn6 0.00027 0.00309 0.00725
Zn7 0.00036 0.00238 -0.00461
Zn8 0.00241 -0.00021 -0.00134
Sn1 0.00849 -0.00288 -0.00455
Sn2 -0.00045 -0.00459 0.00475
Sn3 -0.00036 0.00720 -0.00057
Sn4 0.00161 0.00224 -0.00351
Sn5 0.00157 0.00030 0.00032

F12 moved by -0.00008 -0.00494 -0.01416
O1 -0.00082 0.00127 -0.00089
O2 0.00078 -0.00031 0.00026
O3 0.00020 -0.00057 -0.00051
O4 -0.00092 0.00001 0.00021
F1 -0.00033 0.00063 -0.00001
F2 0.00066 -0.00196 0.00058
F3 0.00129 0.00072 -0.00106
F4 -0.00016 -0.00141 -0.00004
F5 -0.00083 -0.00089 -0.00142
F6 -0.00929 -0.00977 0.00034
F7 0.00122 -0.00199 -0.00302
F8 -0.00021 -0.00094 -0.00179
F9 -0.00156 -0.00249 0.00108
F10 0.00221 0.00007 0.00098
F11 -0.00061 -0.00097 -0.00031
F12 -0.02520 0.03093 0.05725
F13 -0.00673 0.00326 -0.00494
F14 -0.00188 -0.00120 -0.00179
F15 0.00219 -0.00726 0.00123
F16 0.00224 0.00065 0.00155
F17 -0.00145 0.00021 -0.00029
F18 -0.00105 -0.00129 -0.00139
F19 0.00158 0.00166 0.00653
F20 -0.00306 -0.00309 -0.00528
F21 -0.00928 0.00053 0.00553
F22 -0.00036 0.00094 0.00187
F23 0.00440 0.00723 -0.00945
F24 0.00103 0.00105 -0.00074
F25 0.00084 0.00098 -0.00407
F26 -0.00106 -0.00142 -0.00465
F27 -0.00338 -0.00209 -0.00282
F28 0.00144 -0.00435 -0.01256
Mg1 -0.00006 -0.00069 0.00051
Mg2 -0.00031 0.00218 0.00185
Mg3 0.00376 0.00396 0.00422
Mg4 -0.00020 -0.00380 -0.00928
Mg5 0.01803 -0.01576 -0.02961
Zn1 -0.00093 0.00253 0.00594
Zn2 0.00116 0.00373 -0.00173
Zn3 0.00036 0.00012 -0.00199
Zn4 -0.00199 -0.00565 0.00118
Zn5 0.00430 0.00043 0.00372
Zn6 0.00001 0.00240 0.00093
Zn7 0.00008 0.00029 -0.00082
Zn8 0.00142 -0.00048 0.00266
Sn1 0.01941 0.00446 -0.00506
Sn2 -0.00127 0.00006 -0.00216
Sn3 -0.00045 -0.00031 0.00100
Sn4 0.00297 -0.00443 0.00729
Sn5 0.00181 0.00286 0.00097

F13 moved by 0.01500 0.00000 0.00000
O1 0.00497 -0.00273 0.00669
O2 0.00023 -0.00033 0.00016
O3 -0.00053 -0.00244 0.00090
O4 -0.00068 -0.00037 -0.00127
F1 0.00013 0.00003 -0.00016
F2 0.00082 -0.00082 -0.00031
F3 0.00061 0.00024 0.00010
F4 0.00004 0.00065 -0.00078
F5 -0.00096 -0.00041 0.00026
F6 -0.00406 -0.00571 0.00169
F7 0.00626 0.00643 0.00267
F8 0.00010 -0.00011 -0.00060
F9 -0.00111 -0.00011 0.00004
F10 -0.00224 -0.00154 -0.00088
F11 -0.00114 -0.00006 -0.00040
F12 0.00891 -0.00180 0.00722
F13 -0.06686 0.04228 -0.00749
F14 -0.00165 0.00015 -0.00140
F15 0.00039 -0.00064 -0.00075
F16 -0.00685 0.00043 -0.00711
F17 -0.00073 0.00012 0.00077
F18 -0.00096 -0.00097 -0.00059
F19 0.00419 0.00200 -0.00768
F20 -0.00180 0.00006 0.00049
F21 -0.01282 0.00132 0.00766
F22 -0.00035 0.00003 0.00026
F23 0.02004 0.00124 -0.00084
F24 0.00178 0.00080 0.00042
F25 0.00100 -0.00068 -0.00263
F26 -0.00312 -0.00050 -0.00283
F27 -0.00347 -0.00126 -0.00089
F28 0.01165 -0.00775 -0.00688
Mg1 0.00041 -0.00108 -0.00041
Mg2 -0.00090 -0.00005 0.00185
Mg3 0.00934 0.00159 0.00097
Mg4 0.01101 -0.00023 0.00298
Mg5 -0.00975 -0.00020 0.00305
Zn1 -0.00193 0.00007 -0.00034
Zn2 0.00135 0.00172 0.00095
Zn3 -0.00006 -0.00169 -0.00077
Zn4 0.02326 -0.03095 0.00899
Zn5 0.00360 -0.00163 -0.00043
Zn6 -0.00004 0.00292 0.00379
Zn7 -0.00037 0.00275 -0.00303
Zn8 0.00327 -0.00101 -0.00048
Sn1 0.01279 0.00102 -0.00320
Sn2 -0.00017 -0.00429 0.00066
Sn3 -0.00050 0.00339 -0.00010
Sn4 -0.00481 -0.00158 -0.00106
Sn5 0.00168 0.00172 0.00072

F13 moved by -0.01500 0.00000 0.00000
O1 -0.00853 0.00246 -0.00488
O2 0.00153 0.00021 -0.00015
O3 0.00088 -0.00246 0.00150
O4 -0.00098 0.00006 -0.00209
F1 0.00000 0.00066 -0.00047
F2 0.00053 -0.00051 -0.00019
F3 0.00137 0.00082 -0.00009
F4 -0.00002 0.00094 -0.00035
F5 0.00013 0.00041 0.00100
F6 0.00261 0.00444 -0.00336
F7 -0.00601 -0.00795 -0.00415
F8 -0.00086 0.00054 -0.00065
F9 -0.00141 0.00007 0.00037
F10 0.00314 0.00122 -0.00033
F11 -0.00030 0.00043 0.00036
F12 -0.00639 0.00133 -0.00855
F13 0.06640 -0.04162 0.00540
F14 -0.00143 0.00017 -0.00113
F15 -0.00104 -0.00016 -0.00083
F16 0.00809 0.00417 0.00408
F17 -0.00135 -0.00095 0.00079
F18 -0.00100 -0.00100 -0.00128
F19 -0.00497 -0.00257 0.00772
F20 -0.00141 0.00010 0.00032
F21 -0.01189 0.00097 0.00778
F22 0.00019 -0.00016 -0.00018
F23 -0.02123 0.00024 -0.00515
F24 -0.00058 0.00178 0.00088
F25 0.00028 -0.00032 -0.00376
F26 0.00157 -0.00163 -0.00205
F27 -0.00353 -0.00096 -0.00009
F28 -0.01016 0.00722 0.00394
Mg1 -0.00046 -0.00230 -0.00044
Mg2 0.00001 -0.00131 0.00123
Mg3 -0.00882 0.00102 -0.00246
Mg4 -0.01175 0.00232 0.00777
Mg5 0.00849 0.00389 0.00081
Zn1 0.00418 -0.00093 -0.00080
Zn2 0.00062 -0.00094 0.00212
Zn3 0.00007 -0.00295 -0.00176
Zn4 -0.02488 0.02731 -0.00534
Zn5 0.00297 -0.00150 -0.00095
Zn6 0.00033 0.00258 0.00442
Zn7 0.00082 -0.00005 -0.00241
Zn8 0.00057 0.00028 0.00180
Sn1 0.01505 0.00053 -0.00628
Sn2 -0.00163 -0.00018 0.00197
Sn3 -0.00031 0.00353 0.00054
Sn4 0.00940 -0.00063 0.00477
Sn5 0.00170 0.00142 0.00058

F13 moved by 0.00137 0.01494 0.00003
O1 -0.00698 0.00199 -0.00629
O2 0.00128 0.00355 0.00161
O3 -0.00025 -0.00124 -0.00012
O4 -0.00123 0.00185 -0.00393
F1 -0.00038 0.00200 -0.00122
F2 0.00060 0.00129 -0.00009
F3 0.00131 0.00218 -0.00069
F4 0.00012 0.00454 -0.00055
F5 -0.00069 0.00355 0.00304
F6 -0.00359 0.02767 -0.01779
F7 0.01039 0.00616 0.00423
F8 -0.00021 0.00372 -0.00048
F9 -0.00229 -0.00223 0.00173
F10 0.01011 0.01356 0.00037
F11 -0.00016 0.00357 0.00063
F12 -0.00080 -0.00387 -0.00276
F13 0.03462 -0.17528 -0.02643
F14 -0.00138 -0.00080 0.00094
F15 -0.00047 0.00154 -0.00235
F16 0.00163 0.01911 0.02895
F17 -0.00118 0.00094 -0.00013
F18 -0.00111 -0.00066 -0.00151
F19 0.00375 -0.00223 -0.00573
F20 -0.00159 0.00013 0.00125
F21 -0.01254 0.00015 0.00734
F22 0.00072 0.00078 -0.00160
F23 -0.00993 -0.00697 -0.00219
F24 0.00202 -0.00380 0.00094
F25 0.00019 0.00015 -0.00463
F26 -0.00068 -0.00331 0.00729
F27 -0.00361 -0.00114 0.00037
F28 -0.00890 0.00231 0.00342
Mg1 -0.00041 -0.00871 0.00087
Mg2 -0.00078 -0.00563 0.00198
Mg3 -0.00050 0.05872 0.01586
Mg4 -0.00026 0.01798 0.00787
Mg5 -0.00151 0.00619 0.00422
Zn1 0.00050 -0.00153 -0.00629
Zn2 0.00041 -0.00905 0.00576
Zn3 0.00168 -0.00507 -0.00515
Zn4 -0.02467 0.04352 -0.00899
Zn5 0.00343 -0.00168 -0.00410
Zn6 -0.00001 0.00075 0.00579
Zn7 0.00081 -0.00307 -0.00148
Zn8 -0.00002 0.00410 0.00185
Sn1 0.01397 0.00333 -0.00341
Sn2 -0.00738 -0.00707 -0.00336
Sn3 -0.00019 0.00211 0.00246
Sn4 0.00483 0.00522 0.00223
Sn5 0.00130 0.00073 0.00027

F13 moved by -0.00137 -0.01494 -0.00003
O1 0.00357 -0.00222 0.00809
O2 0.00045 -0.00367 -0.00160
O3 0.00058 -0.00366 0.00247
O4 -0.00045 -0.00214 0.00053
F1 0.00051 -0.00125 0.00061
F2 0.00075 -0.00261 -0.00041
F3 0.00068 -0.00111 0.00071
F4 -0.00012 -0.00293 -0.00058
F5 -0.00015 -0.00351 -0.00173
F6 0.00198 -0.02804 0.01555
F7 -0.00999 -0.00770 -0.00566
F8 -0.00055 -0.00329 -0.00076
F9 -0.00021 0.00222 -0.00133
F10 -0.00948 -0.01430 -0.00160
F11 -0.00125 -0.00319 -0.00066
F12 0.00353 0.00329 0.00172
F13 -0.03678 0.17169 0.02196
F14 -0.00170 0.00112 -0.00348
F15 -0.00018 -0.00236 0.00077
F16 -0.00028 -0.01490 -0.03289
F17 -0.00091 -0.00174 0.00170
F18 -0.00085 -0.00131 -0.00037
F19 -0.00460 0.00156 0.00594
F20 -0.00161 0.00004 -0.00043
F21 -0.01217 0.00215 0.00810
F22 -0.00087 -0.00092 0.00166
F23 0.00808 0.00861 -0.00388
F24 -0.00081 0.00635 0.00034
F25 0.00108 -0.00115 -0.00178
F26 -0.00087 0.00113 -0.01210
F27 -0.00341 -0.00109 -0.00135
F28 0.01051 -0.00311 -0.00647
Mg1 0.00038 0.00535 -0.00176
Mg2 -0.00011 0.00427 0.00111
Mg3 0.00069 -0.04995 -0.01443
Mg4 -0.00045 -0.01581 0.00259
Mg5 0.00019 -0.00235 -0.00036
Zn1 0.00172 0.00069 0.00515
Zn2 0.00154 0.00974 -0.00261
Zn3 -0.00169 0.00046 0.00266
Zn4 0.02557 -0.04900 0.01332
Zn5 0.00314 -0.00145 0.00269
Zn6 0.00030 0.00475 0.00242
Zn7 -0.00037 0.00574 -0.00396
Zn8 0.00385 -0.00480 -0.00051
Sn1 0.01385 -0.00181 -0.00613
Sn2 0.00569 0.00251 0.00604
Sn3 -0.00062 0.00481 -0.00200
Sn4 -0.00027 -0.00746 0.00160
Sn5 0.00208 0.00241 0.00107

F13 moved by 0.00008 0.00494 0.01416
O1 -0.00072 -0.00341 0.00330
O2 0.00262 0.00266 0.00216
O3 -0.00118 -0.00323 0.00362
O4 -0.00068 0.00009 -0.00054
F1 0.00010 0.00054 -0.00247
F2 0.00050 0.00045 -0.00003
F3 0.00055 0.00049 0.00008
F4 0.00012 0.00232 -0.00179
F5 -0.00059 0.00289 0.00118
F6 -0.00048 -0.00615 -0.00423
F7 0.00613 0.00431 -0.00126
F8 -0.00033 0.00174 -0.00097
F9 -0.00248 -0.00045 0.00174
F10 0.00148 0.00215 -0.00318
F11 -0.00106 0.00071 -0.00111
F12 0.00848 -0.00307 0.00318
F13 0.00785 -0.08305 -0.11893
F14 -0.00135 -0.00019 0.00256
F15 -0.00024 -0.00060 -0.00215
F16 -0.00035 0.03519 0.02948
F17 -0.00040 -0.00129 0.00092
F18 -0.00060 -0.00089 0.00093
F19 -0.00709 -0.00364 0.00580
F20 -0.00054 0.00168 0.00321
F21 -0.01294 0.00087 0.01116
F22 -0.00013 -0.00031 0.00050
F23 -0.00322 -0.00050 -0.00768
F24 0.00127 0.00111 0.00175
F25 0.00092 -0.00102 -0.00191
F26 -0.00111 0.00578 0.01947
F27 -0.00421 -0.00022 0.00115
F28 -0.00637 0.00353 -0.00164
Mg1 -0.00017 -0.00373 0.00150
Mg2 -0.00074 -0.00210 0.00331
Mg3 0.00010 0.04057 0.02554
Mg4 0.00065 0.00198 0.03514
Mg5 -0.00097 0.00491 0.00960
Zn1 0.00090 -0.00286 -0.00374
Zn2 0.00106 0.00013 0.00176
Zn3 0.00171 -0.00690 -0.00659
Zn4 -0.00404 0.00740 0.00906
Zn5 0.00340 -0.00556 -0.00634
Zn6 0.00033 0.00293 0.00323
Zn7 0.00026 0.00301 -0.00272
Zn8 0.00144 0.00373 -0.00513
Sn1 0.01479 0.00033 -0.01118
Sn2 -0.00659 -0.00845 0.00275
Sn3 -0.00052 0.00457 -0.00164
Sn4 0.00280 0.00033 0.00353
Sn5 0.00163 0.00124 -0.00238

F13 moved by -0.00008 -0.00494 -0.01416
O1 -0.00281 0.00317 -0.00164
O2 -0.00093 -0.00282 -0.00213
O3 0.00150 -0.00168 -0.00128
O4 -0.00098 -0.00041 -0.00283
F1 0.00006 0.00013 0.00184
F2 0.00086 -0.00179 -0.00046
F3 0.00144 0.00059 -0.00008
F4 -0.00009 -0.00072 0.00067
F5 -0.00024 -0.00284 0.00008
F6 -0.00101 0.00490 0.00258
F7 -0.00587 -0.00594 -0.00030
F8 -0.00043 -0.00131 -0.00029
F9 0.00000 0.00043 -0.00134
F10 -0.00053 -0.00239 0.00200
F11 -0.00037 -0.00033 0.00108
F12 -0.00594 0.00259 -0.00432
F13 -0.00692 0.07802 0.12072
F14 -0.00175 0.00049 -0.00506
F15 -0.00041 -0.00021 0.00058
F16 0.00180 -0.03211 -0.03385
F17 -0.00169 0.00049 0.00064
F18 -0.00136 -0.00109 -0.00281
F19 0.00637 0.00308 -0.00567
F20 -0.00264 -0.00151 -0.00240
F21 -0.01175 0.00143 0.00424
F22 -0.00004 0.00018 -0.00042
F23 0.00124 0.00204 0.00164
F24 -0.00004 0.00141 -0.00048
F25 0.00035 0.00003 -0.00450
F26 -0.00044 -0.00761 -0.02346
F27 -0.00282 -0.00199 -0.00214
F28 0.00799 -0.00430 -0.00148
Mg1 0.00012 0.00031 -0.00234
Mg2 -0.00014 0.00074 -0.00024
Mg3 0.00030 -0.03442 -0.02608
Mg4 -0.00156 0.00117 -0.02814
Mg5 -0.00033 -0.00112 -0.00580
Zn1 0.00133 0.00202 0.00265
Zn2 0.00091 0.00064 0.00131
Zn3 -0.00174 0.00235 0.00412
Zn4 0.00168 -0.00876 -0.00581
Zn5 0.00319 0.00235 0.00492
Zn6 -0.00004 0.00258 0.00497
Zn7 0.00020 -0.00036 -0.00270
Zn8 0.00235 -0.00433 0.00644
Sn1 0.01301 0.00119 0.00168
Sn2 0.00489 0.00397 -0.00022
Sn3 -0.00029 0.00234 0.00209
Sn4 0.00181 -0.00253 0.00031
Sn5 0.00177 0.00193 0.00371

F14 moved by 0.01500 0.00000 0.00000
O1 -0.00139 -0.00061 0.00064
O2 -0.00669 -0.00204 0.00050
O3 -0.00322 -0.00227 0.00279
O4 -0.00400 0.01249 -0.00488
F1 0.00023 0.00007 -0.00031
F2 0.00304 -0.00076 -0.00122
F3 0.00064 0.00076 0.00016
F4 0.00005 0.00054 -0.00067
F5 -0.00081 0.00047 0.00030
F6 -0.00101 0.00035 -0.00152
F7 0.00023 -0.00077 -0.00104
F8 -0.00014 0.00034 -0.00070
F9 0.01323 0.00858 0.00440
F10 -0.00040 -0.00025 -0.00098
F11 -0.00081 0.00023 -0.00037
F12 0.00149 -0.00008 -0.00028
F13 0.00009 -0.00051 -0.00063
F14 -0.05386 0.00809 -0.02809
F15 0.00000 -0.00002 -0.00133
F16 -0.00153 0.00283 0.00104
F17 -0.00076 -0.00047 0.00114
F18 0.01472 -0.01784 -0.00058
F19 -0.00041 0.00023 0.00072
F20 0.00338 0.00457 -0.00256
F21 -0.01390 0.00434 0.00874
F22 -0.00116 -0.00002 0.00045
F23 -0.00034 0.00058 -0.00259
F24 0.00199 0.00022 0.00074
F25 0.00156 -0.00017 -0.00288
F26 -0.00548 -0.00033 -0.00496
F27 0.00275 -0.00437 0.00238
F28 0.00071 -0.00032 -0.00158
Mg1 0.00016 -0.00197 -0.00028
Mg2 -0.00058 -0.00053 0.00196
Mg3 0.00050 0.00098 0.00020
Mg4 0.00054 -0.00011 0.00460
Mg5 -0.00105 0.00137 0.00170
Zn1 -0.00153 -0.00058 -0.00007
Zn2 0.00283 0.00054 0.00331
Zn3 0.01313 -0.00555 0.01244
Zn4 -0.00116 -0.00047 0.00099
Zn5 0.00751 -0.00767 0.00490
Zn6 -0.00388 0.00297 0.00296
Zn7 -0.00013 0.00147 -0.00284
Zn8 0.00490 0.00594 0.00532
Sn1 0.01111 -0.00571 -0.00482
Sn2 0.00133 -0.00094 0.00325
Sn3 0.00078 0.00105 -0.00235
Sn4 0.00116 -0.00042 0.00058
Sn5 0.01616 -0.00420 0.00131

F14 moved by -0.01500 0.00000 0.00000
O1 -0.00211 0.00039 0.00111
O2 0.00855 0.00201 -0.00059
O3 0.00361 -0.00257 -0.00044
O4 0.00243 -0.01300 0.00157
F1 -0.00008 0.00061 -0.00032
F2 -0.00173 -0.00055 0.00077
F3 0.00134 0.00029 -0.00015
F4 -0.00002 0.00106 -0.00045
F5 -0.00002 -0.00048 0.00099
F6 -0.00050 -0.00145 -0.00023
F7 -0.00003 -0.00089 -0.00047
F8 -0.00062 0.00007 -0.00055
F9 -0.01546 -0.00839 -0.00385
F10 0.00128 -0.00010 -0.00022
F11 -0.00063 0.00015 0.00035
F12 0.00115 -0.00045 -0.00085
F13 0.00031 -0.00085 -0.00094
F14 0.05055 -0.00617 0.02358
F15 -0.00065 -0.00080 -0.00023
F16 0.00281 0.00157 -0.00428
F17 -0.00133 -0.00035 0.00041
F18 -0.01663 0.01552 -0.00131
F19 -0.00041 -0.00084 -0.00057
F20 -0.00668 -0.00438 0.00332
F21 -0.01087 -0.00215 0.00662
F22 0.00099 -0.00012 -0.00037
F23 -0.00146 0.00099 -0.00344
F24 -0.00077 0.00236 0.00052
F25 -0.00029 -0.00085 -0.00354
F26 0.00390 -0.00168 0.00049
F27 -0.00971 0.00220 -0.00341
F28 0.00100 -0.00047 -0.00149
Mg1 -0.00020 -0.00139 -0.00059
Mg2 -0.00031 -0.00081 0.00109
Mg3 0.00005 0.00206 -0.00161
Mg4 -0.00125 0.00228 0.00603
Mg5 -0.00026 0.00239 0.00211
Zn1 0.00376 -0.00028 -0.00105
Zn2 -0.00089 0.00017 -0.00024
Zn3 -0.01256 0.00029 -0.01360
Zn4 -0.00098 -0.00127 0.00227
Zn5 -0.00084 0.00423 -0.00604
Zn6 0.00420 0.00259 0.00522
Zn7 0.00058 0.00123 -0.00259
Zn8 -0.00097 -0.00674 -0.00398
Sn1 0.01676 0.00720 -0.00462
Sn2 -0.00314 -0.00355 -0.00064
Sn3 -0.00162 0.00588 0.00285
Sn4 0.00340 -0.00183 0.00322
Sn5 -0.01368 0.00691 0.00012

F14 moved by 0.00137 0.01494 0.00003
O1 -0.00240 -0.00025 0.00224
O2 0.00915 0.00504 -0.01393
O3 0.00637 0.00879 0.00334
O4 -0.00300 0.00765 -0.00194
F1 0.00018 0.00065 -0.00096
F2 0.00105 -0.00030 -0.00246
F3 0.00091 0.00188 -0.00012
F4 0.00076 0.00145 -0.00250
F5 -0.00037 0.00145 -0.00215
F6 -0.00092 0.00105 -0.00167
F7 0.00025 -0.00120 -0.00189
F8 -0.00038 0.00266 -0.00281
F9 0.00278 -0.00468 0.00320
F10 -0.00051 -0.00019 -0.00160
F11 -0.00113 0.00091 -0.00193
F12 0.00121 -0.00052 0.00098
F13 0.00018 -0.00163 -0.00080
F14 0.00091 -0.09088 0.05894
F15 -0.00016 0.00098 -0.00197
F16 -0.00016 -0.00062 0.00037
F17 -0.00097 0.00044 0.00092
F18 -0.01012 0.01213 -0.00130
F19 -0.00004 0.00022 0.00286
F20 0.01229 0.00743 -0.00372
F21 -0.00711 0.01668 0.01644
F22 -0.00003 0.00216 0.00008
F23 -0.00014 -0.00045 -0.00210
F24 0.00120 -0.00319 0.00123
F25 0.00069 0.00167 -0.00219
F26 0.00051 -0.01350 -0.00467
F27 -0.01699 0.00360 -0.00665
F28 0.00072 -0.00145 -0.00251
Mg1 0.00003 -0.00425 0.00180
Mg2 -0.00046 -0.00214 0.00431
Mg3 0.00039 0.00222 0.00222
Mg4 0.00059 0.00031 0.00032
Mg5 -0.00105 0.00161 0.00171
Zn1 0.00126 0.00256 0.00610
Zn2 0.00171 -0.00375 0.00414
Zn3 -0.00932 0.01187 -0.01293
Zn4 -0.00129 0.00051 0.00088
Zn5 0.00050 0.03706 -0.02631
Zn6 -0.00031 -0.00270 0.00655
Zn7 -0.00002 -0.00124 -0.00298
Zn8 0.00224 0.00103 -0.00879
Sn1 0.00820 -0.00238 -0.01120
Sn2 -0.00068 0.00331 0.00439
Sn3 0.00036 -0.00512 -0.00068
Sn4 0.00118 0.00180 -0.00005
Sn5 0.00190 0.00135 -0.00026

F14 moved by -0.00137 -0.01494 -0.00003
O1 -0.00110 0.00003 -0.00047
O2 -0.00744 -0.00516 0.01423
O3 -0.00627 -0.01401 -0.00106
O4 0.00133 -0.00787 -0.00142
F1 -0.00003 0.00003 0.00032
F2 0.00030 -0.00100 0.00196
F3 0.00107 -0.00081 0.00012
F4 -0.00074 0.00015 0.00137
F5 -0.00046 -0.00145 0.00345
F6 -0.00059 -0.00213 -0.00009
F7 -0.00005 -0.00046 0.00037
F8 -0.00038 -0.00223 0.00154
F9 -0.00539 0.00446 -0.00277
F10 0.00137 -0.00015 0.00038
F11 -0.00029 -0.00054 0.00190
F12 0.00142 -0.00001 -0.00209
F13 0.00021 0.00025 -0.00078
F14 -0.00365 0.08883 -0.05898
F15 -0.00048 -0.00178 0.00040
F16 0.00147 0.00496 -0.00365
F17 -0.00113 -0.00125 0.00063
F18 0.00853 -0.01430 -0.00050
F19 -0.00075 -0.00084 -0.00268
F20 -0.01524 -0.00717 0.00443
F21 -0.01746 -0.01394 -0.00076
F22 -0.00013 -0.00228 0.00001
F23 -0.00166 0.00201 -0.00394
F24 0.00000 0.00574 0.00007
F25 0.00058 -0.00267 -0.00421
F26 -0.00206 0.01140 0.00011
F27 0.00979 -0.00579 0.00557
F28 0.00099 0.00065 -0.00057
Mg1 -0.00007 0.00087 -0.00264
Mg2 -0.00043 0.00078 -0.00122
Mg3 0.00016 0.00083 -0.00360
Mg4 -0.00129 0.00188 0.01023
Mg5 -0.00026 0.00214 0.00211
Zn1 0.00097 -0.00337 -0.00717
Zn2 0.00026 0.00447 -0.00104
Zn3 0.00949 -0.01640 0.01069
Zn4 -0.00085 -0.00223 0.00239
Zn5 0.00568 -0.03737 0.02166
Zn6 0.00059 0.00819 0.00164
Zn7 0.00046 0.00391 -0.00245
Zn8 0.00160 -0.00190 0.01005
Sn1 0.01955 0.00399 0.00164
Sn2 -0.00108 -0.00782 -0.00174
Sn3 -0.00115 0.01204 0.00108
Sn4 0.00341 -0.00405 0.00384
Sn5 0.00118 0.00141 0.00164

F14 moved by 0.00008 0.00494 0.01416
O1 -0.00232 0.00161 0.00174
O2 -0.01310 -0.01310 0.01113
O3 0.00781 0.00424 -0.00156
O4 -0.00168 -0.00105 -0.00387
F1 -0.00003 0.00036 0.00116
F2 0.00128 -0.00173 -0.00074
F3 0.00114 0.00037 0.00013
F4 -0.00074 -0.00023 0.00142
F5 -0.00035 -0.00218 0.00205
F6 -0.00075 -0.00081 0.00014
F7 -0.00071 -0.00116 0.00069
F8 -0.00034 -0.00078 0.00034
F9 0.00993 0.00833 0.00017
F10 0.00083 -0.00017 0.00118
F11 -0.00015 -0.00034 0.00164
F12 0.00083 0.00063 0.00013
F13 0.00006 0.00110 0.00227
F14 -0.02452 0.02866 -0.09537
F15 -0.00033 -0.00083 -0.00023
F16 -0.00020 0.00483 0.00596
F17 -0.00125 -0.00005 0.00090
F18 -0.00402 -0.00039 -0.00950
F19 0.00028 0.00030 0.00037
F20 -0.00645 -0.00391 -0.00133
F21 -0.01009 0.00937 0.00734
F22 0.00014 -0.00044 -0.00074
F23 -0.00049 0.00110 -0.00139
F24 -0.00104 0.00256 0.00034
F25 0.00065 -0.00029 -0.00411
F26 -0.00222 0.00139 0.03114
F27 0.00215 -0.00467 -0.00059
F28 0.00169 -0.00039 -0.00008
Mg1 0.00007 -0.00028 -0.00267
Mg2 -0.00038 0.00037 -0.00013
Mg3 -0.00001 0.00380 -0.00710
Mg4 -0.00020 -0.00217 0.00273
Mg5 -0.00058 0.00133 -0.00042
Zn1 0.00099 0.00031 -0.00210
Zn2 0.00111 0.00453 0.00098
Zn3 0.01519 -0.00797 0.02449
Zn4 -0.00188 -0.00250 -0.00238
Zn5 0.00540 -0.01682 0.02268
Zn6 -0.00006 0.00291 0.00528
Zn7 0.00029 0.00084 -0.00296
Zn8 0.00585 -0.01230 0.00078
Sn1 0.01178 -0.00293 0.00076
Sn2 0.00336 -0.00323 -0.00336
Sn3 -0.00079 0.00130 0.00260
Sn4 0.00151 -0.00247 0.00023
Sn5 0.00231 0.00299 0.00988

F14 moved by -0.00008 -0.00494 -0.01416
O1 -0.00117 -0.00186 0.00004
O2 0.01469 0.01266 -0.01095
O3 -0.00758 -0.00931 0.00397
O4 -0.00003 0.00084 0.00046
F1 0.00019 0.00030 -0.00179
F2 0.00005 0.00045 0.00020
F3 0.00084 0.00069 -0.00012
F4 0.00076 0.00182 -0.00254
F5 -0.00048 0.00222 -0.00077
F6 -0.00077 -0.00026 -0.00191
F7 0.00094 -0.00048 -0.00221
F8 -0.00042 0.00120 -0.00158
F9 -0.01229 -0.00830 0.00020
F10 0.00002 -0.00018 -0.00240
F11 -0.00127 0.00071 -0.00167
F12 0.00179 -0.00115 -0.00126
F13 0.00032 -0.00247 -0.00387
F14 0.02009 -0.02816 0.09279
F15 -0.00032 0.00003 -0.00135
F16 0.00148 -0.00039 -0.00896
F17 -0.00083 -0.00077 0.00067
F18 0.00209 -0.00151 0.00771
F19 -0.00107 -0.00091 -0.00023
F20 0.00318 0.00404 0.00218
F21 -0.01458 -0.00694 0.00803
F22 -0.00030 0.00032 0.00081
F23 -0.00129 0.00046 -0.00465
F24 0.00226 0.00000 0.00096
F25 0.00062 -0.00070 -0.00228
F26 0.00074 -0.00342 -0.03727
F27 -0.00909 0.00244 -0.00033
F28 -0.00001 -0.00039 -0.00300
Mg1 -0.00011 -0.00309 0.00181
Mg2 -0.00051 -0.00172 0.00322
Mg3 0.00056 -0.00083 0.00580
Mg4 -0.00050 0.00429 0.00789
Mg5 -0.00073 0.00241 0.00425
Zn1 0.00124 -0.00119 0.00093
Zn2 0.00086 -0.00377 0.00214
Zn3 -0.01395 0.00240 -0.02562
Zn4 -0.00029 0.00080 0.00562
Zn5 0.00112 0.01450 -0.02435
Zn6 0.00033 0.00255 0.00294
Zn7 0.00015 0.00186 -0.00249
Zn8 -0.00203 0.01162 0.00038
Sn1 0.01605 0.00448 -0.01019
Sn2 -0.00504 -0.00123 0.00597
Sn3 -0.00001 0.00563 -0.00219
Sn4 0.00307 0.00024 0.00353
Sn5 0.00121 0.00011 -0.00856

F15 moved by 0.01500 0.00000 0.00000
O1 -0.00191 -0.00014 0.00086
O2 0.00220 -0.00045 0.00017
O3 0.00098 -0.00212 0.00045
O4 0.00395 0.00349 -0.01044
F1 -0.00043 -0.00004 -0.00051
F2 -0.00232 -0.00393 0.00068
F3 0.00108 0.00035 -0.00040
F4 0.00574 0.00805 0.00198
F5 0.00044 0.00012 0.00071
F6 0.00692 -0.00182 -0.00065
F7 0.00250 0.00243 -0.00804
F8 -0.00164 0.00016 -0.00055
F9 -0.00135 0.00036 0.00021
F10 0.00107 -0.00036 -0.00047
F11 0.00882 -0.00611 -0.00473
F12 0.00185 -0.00482 -0.00164
F13 0.00091 -0.00090 -0.00063
F14 -0.00122 0.00029 -0.00132
F15 -0.04720 0.00062 0.00741
F16 0.00123 0.00227 -0.00164
F17 -0.00113 -0.00038 0.00109
F18 -0.00104 -0.00129 -0.00057
F19 0.00222 0.00571 0.00265
F20 -0.00136 0.00012 0.00035
F21 -0.01186 0.00117 0.00800
F22 0.00850 -0.00074 0.00822
F23 -0.00141 0.00115 -0.00324
F24 0.00018 0.00157 0.00054
F25 0.00039 -0.00074 -0.00323
F26 -0.00033 -0.00088 -0.00248
F27 -0.00363 -0.00095 -0.00030
F28 0.00072 -0.00322 0.00329
Mg1 -0.00288 -0.00108 -0.00007
Mg2 0.01056 -0.00777 -0.00225
Mg3 -0.00413 0.00161 -0.00189
Mg4 -0.00405 0.00199 0.00585
Mg5 0.00937 0.00807 -0.00047
Zn1 0.00350 -0.00054 -0.00006
Zn2 -0.01070 -0.00057 0.00224
Zn3 -0.00059 -0.00172 -0.00160
Zn4 -0.00131 -0.00081 0.00177
Zn5 0.00298 -0.00168 -0.00067
Zn6 0.00726 0.00264 0.00396
Zn7 0.00054 0.00149 -0.00269
Zn8 0.00156 -0.00044 0.00047
Sn1 0.01482 -0.00029 -0.00646
Sn2 -0.00177 -0.00329 0.00191
Sn3 -0.00241 0.00472 0.00117
Sn4 0.00299 -0.00088 0.00180
Sn5 0.00134 -0.00036 0.00118

F15 moved by -0.01500 0.00000 0.00000
O1 -0.00158 -0.00010 0.00090
O2 -0.00046 0.00034 -0.00016
O3 -0.00064 -0.00277 0.00191
O4 -0.00565 -0.00373 0.00692
F1 0.00058 0.00071 -0.00013
F2 0.00371 0.00249 -0.00114
F3 0.00091 0.00072 0.00042
F4 -0.00567 -0.00630 -0.00304
F5 -0.00128 -0.00010 0.00057
F6 -0.00826 0.00066 -0.00109
F7 -0.00227 -0.00413 0.00660
F8 0.00088 0.00026 -0.00074
F9 -0.00116 -0.00040 0.00019
F10 -0.00020 0.00003 -0.00074
F11 -0.01041 0.00667 0.00484
F12 0.00075 0.00427 0.00052
F13 -0.00052 -0.00048 -0.00095
F14 -0.00187 0.00002 -0.00121
F15 0.04621 -0.00155 -0.00861
F16 0.00006 0.00212 -0.00158
F17 -0.00096 -0.00043 0.00047
F18 -0.00091 -0.00068 -0.00129
F19 -0.00302 -0.00641 -0.00252
F20 -0.00184 0.00005 0.00046
F21 -0.01284 0.00112 0.00742
F22 -0.00874 0.00064 -0.00838
F23 -0.00038 0.00042 -0.00280
F24 0.00103 0.00098 0.00074
F25 0.00087 -0.00026 -0.00318
F26 -0.00122 -0.00122 -0.00227
F27 -0.00338 -0.00128 -0.00069
F28 0.00095 0.00242 -0.00635
Mg1 0.00284 -0.00231 -0.00082
Mg2 -0.01126 0.00608 0.00511
Mg3 0.00468 0.00144 0.00048
Mg4 0.00336 0.00022 0.00477
Mg5 -0.01052 -0.00382 0.00409
Zn1 -0.00128 -0.00031 -0.00103
Zn2 0.01264 0.00123 0.00093
Zn3 0.00057 -0.00288 -0.00092
Zn4 -0.00085 -0.00091 0.00148
Zn5 0.00360 -0.00146 -0.00072
Zn6 -0.00694 0.00281 0.00433
Zn7 -0.00010 0.00120 -0.00274
Zn8 0.00227 -0.00026 0.00085
Sn1 0.01300 0.00183 -0.00303
Sn2 0.00003 -0.00123 0.00072
Sn3 0.00161 0.00220 -0.00071
Sn4 0.00158 -0.00135 0.00199
Sn5 0.00205 0.00350 0.00013

F15 moved by 0.00137 0.01494 0.00003
O1 -0.00098 0.00125 0.00044
O2 -0.00117 0.00171 -0.00073
O3 0.00053 -0.00290 -0.00067
O4 0.00559 -0.00186 -0.00832
F1 -0.00032 0.00410 0.00164
F2 -0.00339 0.02513 -0.01168
F3 0.00104 0.00056 0.00061
F4 0.00819 0.00871 0.00259
F5 -0.00032 -0.00202 0.00108
F6 -0.00204 -0.00456 -0.00044
F7 0.00486 -0.00071 -0.00951
F8 -0.00067 -0.00208 0.00376
F9 -0.00058 0.00355 -0.00057
F10 0.00084 0.00140 -0.00027
F11 -0.00769 0.00095 0.00325
F12 -0.00504 0.01065 0.00259
F13 0.00002 0.00127 -0.00167
F14 -0.00113 0.00151 -0.00219
F15 -0.00278 -0.18659 0.00350
F16 0.00148 0.00525 -0.00154
F17 -0.00110 0.00041 0.00147
F18 -0.00148 -0.00078 -0.00315
F19 0.00738 0.00985 0.00653
F20 -0.00075 0.00068 0.00152
F21 -0.01166 0.00154 0.00948
F22 -0.00225 -0.00421 -0.00035
F23 -0.00069 0.00516 -0.00571
F24 0.00032 0.00288 -0.00040
F25 0.00043 -0.00137 -0.00376
F26 -0.00078 -0.00022 -0.00374
F27 -0.00402 -0.00103 -0.00029
F28 -0.00240 0.00133 -0.00936
Mg1 -0.00046 -0.00145 -0.00418
Mg2 -0.00669 0.05881 0.02791
Mg3 0.00012 0.00289 0.00117
Mg4 0.00008 -0.00138 0.00482
Mg5 0.00478 0.06600 -0.01678
Zn1 0.00167 0.00306 0.00232
Zn2 -0.00045 0.00571 0.00287
Zn3 0.00311 -0.00784 0.00232
Zn4 -0.00135 -0.00551 0.00191
Zn5 0.00293 -0.00198 -0.00036
Zn6 0.00062 0.01444 0.00576
Zn7 0.00034 0.00041 -0.00416
Zn8 0.00212 -0.00145 0.00244
Sn1 0.01331 -0.00297 -0.01178
Sn2 -0.00225 -0.00938 0.00209
Sn3 -0.00095 0.00576 0.00159
Sn4 0.00291 -0.00453 0.00462
Sn5 0.00068 -0.00013 0.00329

F15 moved by -0.00137 -0.01494 -0.00003
O1 -0.00251 -0.00149 0.00134
O2 0.00288 -0.00188 0.00073
O3 -0.00020 -0.00202 0.00306
O4 -0.00733 0.00145 0.00500
F1 0.00047 -0.00341 -0.00225
F2 0.00459 -0.02564 0.01083
F3 0.00095 0.00050 -0.00059
F4 -0.00801 -0.00702 -0.00362
F5 -0.00051 0.00204 0.00018
F6 0.00050 0.00353 -0.00133
F7 -0.00466 -0.00090 0.00802
F8 -0.00009 0.00247 -0.00504
F9 -0.00192 -0.00357 0.00096
F10 0.00003 -0.00175 -0.00094
F11 0.00627 -0.00063 -0.00328
F12 0.00781 -0.01138 -0.00377
F13 0.00037 -0.00263 0.00010
F14 -0.00196 -0.00120 -0.00034
F15 0.00359 0.18754 -0.01087
F16 -0.00019 -0.00087 -0.00168
F17 -0.00099 -0.00123 0.00011
F18 -0.00047 -0.00122 0.00127
F19 -0.00839 -0.01069 -0.00647
F20 -0.00246 -0.00052 -0.00073
F21 -0.01305 0.00076 0.00591
F22 0.00225 0.00408 0.00052
F23 -0.00111 -0.00364 -0.00029
F24 0.00088 -0.00032 0.00168
F25 0.00085 0.00038 -0.00262
F26 -0.00077 -0.00188 -0.00101
F27 -0.00299 -0.00119 -0.00071
F28 0.00412 -0.00209 0.00632
Mg1 0.00040 -0.00191 0.00332
Mg2 0.00499 -0.05549 -0.02160
Mg3 0.00043 0.00011 -0.00251
Mg4 -0.00079 0.00350 0.00578
Mg5 -0.00667 -0.06922 0.02358
Zn1 0.00056 -0.00393 -0.00340
Zn2 0.00239 -0.00490 0.00025
Zn3 -0.00306 0.00322 -0.00477
Zn4 -0.00079 0.00379 0.00132
Zn5 0.00365 -0.00117 -0.00102
Zn6 -0.00037 -0.00881 0.00213
Zn7 0.00010 0.00229 -0.00130
Zn8 0.00171 0.00076 -0.00113
Sn1 0.01452 0.00451 0.00238
Sn2 0.00048 0.00490 0.00053
Sn3 0.00014 0.00113 -0.00120
Sn4 0.00164 0.00231 -0.00087
Sn5 0.00270 0.00334 -0.00197

F15 moved by 0.00008 0.00494 0.01416
O1 -0.00226 -0.00001 0.00223
O2 0.00058 -0.00163 -0.00305
O3 -0.00030 -0.00441 0.00427
O4 -0.01493 -0.00747 0.00733
F1 -0.00017 0.00398 0.00004
F2 0.00026 -0.00231 -0.00711
F3 -0.00005 0.00148 0.00216
F4 0.00660 0.00898 -0.00163
F5 -0.00026 -0.00011 0.00289
F6 -0.00060 -0.00144 -0.00492
F7 -0.00647 -0.00679 0.00573
F8 -0.00086 0.00396 0.00882
F9 -0.00080 0.00150 -0.00047
F10 -0.00008 0.00133 -0.00125
F11 -0.00954 0.00437 -0.00002
F12 -0.00153 0.00500 -0.00201
F13 0.00016 -0.00151 -0.00194
F14 -0.00193 -0.00047 -0.00063
F15 0.00776 -0.05857 -0.07896
F16 0.00113 0.00266 -0.00262
F17 -0.00026 0.00044 0.00339
F18 -0.00030 -0.00318 0.00032
F19 0.00355 0.00480 -0.00021
F20 -0.00142 0.00105 0.00376
F21 -0.01180 0.00173 0.00820
F22 0.01616 -0.00043 0.00571
F23 -0.00055 0.00004 -0.00346
F24 0.00077 -0.00007 0.00191
F25 0.00109 0.00017 -0.00007
F26 -0.00078 -0.00225 -0.00068
F27 -0.00316 -0.00083 0.00194
F28 0.00437 -0.00688 0.00361
Mg1 -0.00007 -0.00440 -0.00408
Mg2 -0.00585 0.03897 0.03679
Mg3 0.00048 0.00386 -0.00030
Mg4 -0.00034 0.00049 0.00781
Mg5 -0.00040 0.00874 0.01548
Zn1 0.00131 0.00217 -0.00927
Zn2 0.00073 0.00355 0.01303
Zn3 -0.00031 -0.00209 0.00011
Zn4 -0.00076 -0.00195 0.00185
Zn5 0.00303 -0.00147 -0.00390
Zn6 -0.00024 0.00950 0.00933
Zn7 0.00014 -0.00208 -0.00728
Zn8 0.00238 0.00087 -0.00196
Sn1 0.01295 -0.00306 -0.00868
Sn2 -0.00159 -0.00572 0.00525
Sn3 -0.00031 0.00164 -0.00711
Sn4 0.00178 0.00099 0.00019
Sn5 0.00265 0.00691 -0.00057

F15 moved by -0.00008 -0.00494 -0.01416
O1 -0.00123 -0.00022 -0.00047
O2 0.00116 0.00153 0.00308
O3 0.00062 -0.00047 -0.00192
O4 0.01352 0.00731 -0.01078
F1 0.00032 -0.00327 -0.00068
F2 0.00112 0.00083 0.00671
F3 0.00203 -0.00042 -0.00215
F4 -0.00652 -0.00732 0.00048
F5 -0.00057 0.00012 -0.00164
F6 -0.00095 0.00035 0.00317
F7 0.00660 0.00503 -0.00725
F8 0.00009 -0.00347 -0.00990
F9 -0.00172 -0.00155 0.00089
F10 0.00094 -0.00168 0.00003
F11 0.00806 -0.00398 -0.00005
F12 0.00417 -0.00553 0.00094
F13 0.00023 0.00016 0.00034
F14 -0.00115 0.00079 -0.00190
F15 -0.00762 0.05265 0.07699
F16 0.00016 0.00174 -0.00060
F17 -0.00182 -0.00124 -0.00183
F18 -0.00166 0.00122 -0.00219
F19 -0.00439 -0.00542 0.00044
F20 -0.00179 -0.00089 -0.00295
F21 -0.01291 0.00056 0.00723
F22 -0.01668 0.00032 -0.00570
F23 -0.00124 0.00156 -0.00261
F24 0.00044 0.00263 -0.00064
F25 0.00018 -0.00116 -0.00634
F26 -0.00078 0.00015 -0.00409
F27 -0.00385 -0.00140 -0.00293
F28 -0.00264 0.00601 -0.00671
Mg1 0.00002 0.00102 0.00324
Mg2 0.00439 -0.03615 -0.03181
Mg3 0.00007 -0.00084 -0.00101
Mg4 -0.00036 0.00164 0.00277
Mg5 -0.00087 -0.00458 -0.01186
Zn1 0.00094 -0.00295 0.00815
Zn2 0.00124 -0.00277 -0.01002
Zn3 0.00028 -0.00251 -0.00265
Zn4 -0.00139 0.00020 0.00142
Zn5 0.00354 -0.00167 0.00251
Zn6 0.00044 -0.00352 -0.00249
Zn7 0.00031 0.00473 0.00184
Zn8 0.00145 -0.00157 0.00329
Sn1 0.01489 0.00463 -0.00086
Sn2 -0.00015 0.00121 -0.00263
Sn3 -0.00050 0.00528 0.00759
Sn4 0.00279 -0.00324 0.00362
Sn5 0.00073 -0.00380 0.00189

F16 moved by 0.01500 0.00000 0.00000
O1 -0.00123 -0.00053 0.00148
O2 -0.00537 0.00576 0.00593
O3 -0.00078 -0.00132 0.00200
O4 0.00004 0.00067 -0.00077
F1 0.00631 -0.00341 -0.00053
F2 0.00532 -0.00189 0.00170
F3 0.00064 0.00057 -0.00048
F4 -0.00056 0.00964 -0.00423
F5 -0.00060 0.00066 -0.00006
F6 -0.00135 0.00070 -0.00104
F7 0.00019 -0.00036 -0.00045
F8 -0.00007 0.00051 -0.00123
F9 0.01405 0.00483 -0.01179
F10 -0.00404 -0.00056 -0.00481
F11 -0.00166 0.00043 -0.00033
F12 0.00533 -0.00378 -0.00104
F13 -0.00724 0.00084 -0.00261
F14 -0.00370 -0.00045 -0.00190
F15 0.00026 0.00037 -0.00055
F16 -0.04990 -0.00764 0.02062
F17 -0.00060 -0.00074 -0.00007
F18 -0.00054 -0.00164 -0.00100
F19 0.00382 0.00669 -0.00105
F20 -0.00187 -0.00004 -0.00049
F21 -0.01506 0.00190 0.00658
F22 -0.00067 0.00093 0.00048
F23 0.00429 0.00127 -0.00136
F24 0.00121 0.00062 0.00073
F25 0.00100 -0.00009 -0.00321
F26 -0.00087 -0.00112 -0.00228
F27 -0.00330 -0.00124 -0.00089
F28 0.00083 -0.00005 -0.00151
Mg1 0.00149 -0.00241 0.00196
Mg2 -0.00310 -0.00129 0.00197
Mg3 0.00063 0.00000 -0.00091
Mg4 0.01228 -0.00775 0.00647
Mg5 -0.00347 0.00055 0.00164
Zn1 0.00078 -0.00063 -0.00003
Zn2 0.00219 -0.00259 0.00067
Zn3 0.00494 0.00438 0.00229
Zn4 0.00060 0.00125 -0.01130
Zn5 0.00383 -0.00161 0.00006
Zn6 -0.00042 0.00233 0.00359
Zn7 -0.00012 0.00184 -0.00244
Zn8 0.00245 0.00007 0.00032
Sn1 0.01197 -0.00411 -0.00017
Sn2 0.02066 -0.00551 0.00079
Sn3 -0.00035 0.00243 0.00014
Sn4 0.00038 0.00012 0.00118
Sn5 0.00136 0.00144 -0.00208

F16 moved by -0.01500 0.00000 0.00000
O1 -0.00228 0.00031 0.00029
O2 0.00732 -0.00581 -0.00592
O3 0.00113 -0.00360 0.00037
O4 -0.00168 -0.00097 -0.00260
F1 -0.00620 0.00404 -0.00001
F2 -0.00401 0.00048 -0.00224
F3 0.00134 0.00050 0.00050
F4 0.00062 -0.00821 0.00317
F5 -0.00023 -0.00065 0.00133
F6 -0.00016 -0.00182 -0.00072
F7 0.00001 -0.00131 -0.00107
F8 -0.00069 -0.00010 -0.00001
F9 -0.01632 -0.00480 0.01182
F10 0.00503 0.00029 0.00354
F11 0.00023 -0.00005 0.00029
F12 -0.00274 0.00335 -0.00009
F13 0.00770 -0.00245 0.00073
F14 0.00064 0.00079 -0.00058
F15 -0.00091 -0.00120 -0.00102
F16 0.05251 0.01345 -0.02377
F17 -0.00148 -0.00007 0.00165
F18 -0.00143 -0.00032 -0.00087
F19 -0.00465 -0.00722 0.00120
F20 -0.00135 0.00021 0.00130
F21 -0.00970 0.00029 0.00898
F22 0.00050 -0.00107 -0.00040
F23 -0.00605 0.00034 -0.00462
F24 -0.00001 0.00195 0.00055
F25 0.00028 -0.00091 -0.00319
F26 -0.00068 -0.00098 -0.00249
F27 -0.00370 -0.00098 -0.00010
F28 0.00089 -0.00075 -0.00158
Mg1 -0.00156 -0.00098 -0.00284
Mg2 0.00225 0.00001 0.00108
Mg3 -0.00008 0.00309 -0.00042
Mg4 -0.01295 0.01003 0.00415
Mg5 0.00216 0.00319 0.00219
Zn1 0.00145 -0.00021 -0.00108
Zn2 -0.00024 0.00334 0.00245
Zn3 -0.00481 -0.00931 -0.00497
Zn4 -0.00251 -0.00308 0.01470
Zn5 0.00274 -0.00153 -0.00148
Zn6 0.00071 0.00319 0.00464
Zn7 0.00057 0.00084 -0.00303
Zn8 0.00139 -0.00078 0.00100
Sn1 0.01593 0.00561 -0.00932
Sn2 -0.02470 0.00004 0.00221
Sn3 -0.00047 0.00451 0.00030
Sn4 0.00418 -0.00237 0.00257
Sn5 0.00197 0.00172 0.00340

F16 moved by 0.00137 0.01494 0.00003
O1 -0.00193 -0.00148 0.00180
O2 0.02187 0.02454 0.00965
O3 -0.00048 0.00017 0.00319
O4 0.00087 0.00399 0.00048
F1 0.00021 0.00035 -0.00303
F2 -0.00094 0.00353 -0.00004
F3 0.00073 0.00090 -0.00079
F4 0.00029 0.00330 -0.00255
F5 -0.00047 0.00122 0.00035
F6 -0.00102 0.00478 -0.00096
F7 0.00100 0.00047 0.00040
F8 -0.00031 0.00164 -0.00136
F9 -0.00283 -0.00889 0.00126
F10 0.00441 0.00268 -0.01157
F11 -0.00105 0.00174 -0.00114
F12 -0.00545 0.00290 -0.00013
F13 -0.00239 0.01675 0.02898
F14 -0.00111 -0.00275 0.00244
F15 -0.00019 0.00273 -0.00134
F16 -0.01370 -0.12101 -0.01896
F17 -0.00069 -0.00062 -0.00026
F18 -0.00077 -0.00026 0.00069
F19 0.00825 0.00831 -0.00281
F20 -0.00176 -0.00073 -0.00098
F21 -0.00923 0.00735 -0.00521
F22 -0.00048 0.00224 0.00030
F23 0.00207 -0.00121 -0.00087
F24 0.00107 0.00014 0.00161
F25 0.00071 0.00033 -0.00269
F26 -0.00081 -0.00128 0.00001
F27 -0.00323 -0.00168 -0.00097
F28 -0.00012 0.00030 -0.00015
Mg1 -0.00006 -0.00418 0.00198
Mg2 -0.00058 -0.00411 0.00348
Mg3 0.00057 -0.00389 -0.00386
Mg4 -0.00274 0.02587 0.00447
Mg5 -0.00148 -0.00105 -0.00150
Zn1 0.00084 -0.00094 -0.00113
Zn2 0.00107 -0.00827 0.00386
Zn3 -0.00310 0.01303 0.00192
Zn4 -0.00360 0.01281 -0.00313
Zn5 0.00390 0.00042 0.00003
Zn6 -0.00025 -0.00067 0.00384
Zn7 0.00022 0.00135 -0.00148
Zn8 0.00181 0.00057 -0.00189
Sn1 0.00856 0.00313 0.00241
Sn2 0.00156 0.01277 0.00260
Sn3 0.00016 0.00013 -0.00015
Sn4 0.00149 0.00104 -0.00060
Sn5 -0.00088 0.00153 -0.00620

F16 moved by -0.00137 -0.01494 -0.00003
O1 -0.00157 0.00124 -0.00005
O2 -0.02073 -0.02552 -0.01003
O3 0.00080 -0.00504 -0.00084
O4 -0.00256 -0.00431 -0.00389
F1 -0.00005 0.00039 0.00237
F2 0.00235 -0.00487 -0.00044
F3 0.00126 0.00017 0.00079
F4 -0.00028 -0.00161 0.00142
F5 -0.00037 -0.00119 0.00091
F6 -0.00049 -0.00582 -0.00078
F7 -0.00078 -0.00212 -0.00190
F8 -0.00045 -0.00120 0.00010
F9 0.00023 0.00880 -0.00076
F10 -0.00358 -0.00298 0.01056
F11 -0.00037 -0.00134 0.00113
F12 0.00800 -0.00339 -0.00099
F13 0.00271 -0.01791 -0.02983
F14 -0.00198 0.00307 -0.00495
F15 -0.00045 -0.00352 -0.00022
F16 0.01654 0.12236 0.01633
F17 -0.00140 -0.00019 0.00181
F18 -0.00120 -0.00169 -0.00255
F19 -0.00883 -0.00869 0.00292
F20 -0.00145 0.00088 0.00177
F21 -0.01546 -0.00499 0.02042
F22 0.00033 -0.00236 -0.00024
F23 -0.00389 0.00272 -0.00517
F24 0.00015 0.00240 -0.00033
F25 0.00056 -0.00133 -0.00373
F26 -0.00074 -0.00083 -0.00475
F27 -0.00378 -0.00055 -0.00003
F28 0.00181 -0.00110 -0.00292
Mg1 0.00003 0.00077 -0.00281
Mg2 -0.00033 0.00271 -0.00042
Mg3 -0.00002 0.00690 0.00248
Mg4 0.00131 -0.01939 0.00581
Mg5 0.00016 0.00480 0.00527
Zn1 0.00139 0.00010 0.00002
Zn2 0.00090 0.00900 -0.00079
Zn3 0.00359 -0.01840 -0.00535
Zn4 0.00148 -0.01443 0.00653
Zn5 0.00268 -0.00354 -0.00142
Zn6 0.00054 0.00614 0.00437
Zn7 0.00023 0.00132 -0.00392
Zn8 0.00201 -0.00125 0.00321
Sn1 0.01922 -0.00151 -0.01184
Sn2 -0.00399 -0.01770 0.00009
Sn3 -0.00097 0.00677 0.00063
Sn4 0.00309 -0.00324 0.00441
Sn5 0.00431 0.00156 0.00757

F16 moved by 0.00008 0.00494 0.01416
O1 -0.00122 -0.00064 0.00381
O2 0.01915 0.01928 -0.00106
O3 -0.00008 -0.00195 0.00407
O4 0.00018 0.00264 -0.00033
F1 0.00368 -0.00507 0.00059
F2 -0.00162 0.00205 -0.00241
F3 0.00083 -0.00004 0.00139
F4 0.00041 0.00045 -0.00266
F5 -0.00044 0.00030 0.00160
F6 -0.00092 0.00252 -0.00280
F7 0.00109 0.00059 -0.00001
F8 -0.00032 -0.00017 -0.00022
F9 -0.01564 -0.00835 0.00748
F10 -0.01238 -0.01309 0.00750
F11 -0.00107 -0.00020 -0.00184
F12 -0.00030 0.00016 -0.00333
F13 -0.00586 0.03549 0.03086
F14 0.00112 0.00086 0.00671
F15 -0.00032 0.00068 -0.00201
F16 0.01750 -0.05605 -0.08059
F17 -0.00105 -0.00107 0.00234
F18 -0.00107 0.00047 0.00111
F19 0.00179 0.00138 -0.00415
F20 -0.00222 0.00001 0.00180
F21 -0.01374 -0.00545 0.01187
F22 -0.00017 0.00066 -0.00005
F23 0.00494 0.00238 -0.00139
F24 0.00031 0.00237 0.00224
F25 0.00102 -0.00060 -0.00139
F26 -0.00088 -0.00009 0.00148
F27 -0.00288 -0.00120 0.00082
F28 -0.00029 0.00088 -0.00061
Mg1 0.00059 0.00138 -0.00108
Mg2 -0.00061 0.00028 0.00420
Mg3 0.00053 -0.00536 -0.00367
Mg4 -0.00113 0.00956 0.01838
Mg5 -0.00106 -0.00040 0.00367
Zn1 0.00112 -0.00137 -0.00337
Zn2 0.00097 -0.00450 0.00505
Zn3 -0.00277 0.00270 0.00779
Zn4 -0.00725 0.00432 -0.00615
Zn5 0.00306 -0.00048 -0.00539
Zn6 0.00018 0.00131 0.00449
Zn7 -0.00019 0.00282 -0.00540
Zn8 0.00253 -0.00129 -0.00422
Sn1 0.01579 0.00614 -0.00401
Sn2 -0.00101 0.00423 0.01729
Sn3 -0.00034 0.00339 -0.00213
Sn4 0.00114 -0.00124 -0.00244
Sn5 -0.00111 -0.00066 -0.00380

F16 moved by -0.00008 -0.00494 -0.01416
O1 -0.00228 0.00038 -0.00207
O2 -0.01770 -0.01981 0.00122
O3 0.00040 -0.00295 -0.00169
O4 -0.00185 -0.00296 -0.00305
F1 -0.00345 0.00569 -0.00126
F2 0.00302 -0.00338 0.00194
F3 0.00116 0.00111 -0.00137
F4 -0.00041 0.00123 0.00151
F5 -0.00039 -0.00027 -0.00034
F6 -0.00059 -0.00360 0.00101
F7 -0.00086 -0.00223 -0.00151
F8 -0.00044 0.00060 -0.00104
F9 0.01345 0.00849 -0.00716
F10 0.01302 0.01240 -0.00853
F11 -0.00035 0.00058 0.00181
F12 0.00299 -0.00073 0.00218
F13 0.00601 -0.03540 -0.03127
F14 -0.00429 -0.00058 -0.00949
F15 -0.00032 -0.00149 0.00044
F16 -0.01696 0.06089 0.07683
F17 -0.00104 0.00025 -0.00078
F18 -0.00089 -0.00244 -0.00294
F19 -0.00264 -0.00205 0.00430
F20 -0.00098 0.00017 -0.00098
F21 -0.01098 0.00782 0.00358
F22 0.00001 -0.00079 0.00013
F23 -0.00666 -0.00080 -0.00467
F24 0.00091 0.00018 -0.00095
F25 0.00026 -0.00040 -0.00501
F26 -0.00067 -0.00201 -0.00622
F27 -0.00414 -0.00101 -0.00181
F28 0.00196 -0.00166 -0.00247
Mg1 -0.00062 -0.00475 0.00024
Mg2 -0.00030 -0.00165 -0.00111
Mg3 0.00002 0.00830 0.00231
Mg4 0.00041 -0.00712 -0.00785
Mg5 -0.00025 0.00416 0.00022
Zn1 0.00112 0.00051 0.00226
Zn2 0.00100 0.00524 -0.00197
Zn3 0.00352 -0.00871 -0.01148
Zn4 0.00535 -0.00600 0.01012
Zn5 0.00351 -0.00272 0.00401
Zn6 0.00011 0.00419 0.00370
Zn7 0.00063 -0.00012 -0.00003
Zn8 0.00130 0.00062 0.00553
Sn1 0.01206 -0.00463 -0.00554
Sn2 -0.00067 -0.00889 -0.01468
Sn3 -0.00047 0.00353 0.00257
Sn4 0.00344 -0.00097 0.00623
Sn5 0.00452 0.00383 0.00510

F17 moved by 0.01500 0.00000 0.00000
O1 0.00507 -0.01227 0.00122
O2 0.00095 0.00038 -0.00039
O3 0.00062 0.00038 0.00142
O4 -0.00550 0.00399 -0.00010
F1 0.00632 -0.00284 0.01061
F2 0.00033 -0.00026 0.00046
F3 0.02349 -0.00201 0.00407
F4 -0.00280 0.00037 -0.00250
F5 0.00019 -0.00598 0.00061
F6 -0.00073 -0.00097 -0.00055
F7 0.00128 -0.00040 -0.00014
F8 0.00665 0.01856 0.00669
F9 -0.00124 0.00017 0.00011
F10 0.00799 0.00723 -0.01129
F11 0.00161 -0.00042 -0.00121
F12 0.00104 -0.00029 -0.00012
F13 0.00050 -0.00084 -0.00005
F14 -0.00126 0.00021 -0.00151
F15 -0.00041 -0.00045 0.00006
F16 0.00108 0.00251 -0.00173
F17 -0.15202 0.01964 0.03872
F18 -0.00083 -0.00150 -0.00200
F19 -0.00010 -0.00037 0.00032
F20 -0.00040 -0.00023 -0.00017
F21 -0.01122 -0.00024 0.00816
F22 0.00240 0.00084 0.00077
F23 -0.00194 0.00018 -0.00255
F24 -0.00008 0.00083 0.00044
F25 0.00249 -0.00409 -0.02775
F26 -0.00022 -0.00278 -0.00253
F27 -0.00490 -0.00105 -0.00137
F28 0.00004 -0.00029 -0.00111
Mg1 0.02970 -0.01705 -0.01647
Mg2 -0.00063 -0.00217 -0.00310
Mg3 0.00004 0.00352 -0.00042
Mg4 -0.00054 0.00150 0.00412
Mg5 -0.00048 0.00196 0.00085
Zn1 0.00077 -0.00368 0.00169
Zn2 0.00064 0.00043 0.00157
Zn3 -0.00056 -0.00203 -0.00111
Zn4 -0.00616 -0.00084 -0.00108
Zn5 0.00345 0.00027 -0.00133
Zn6 0.00027 0.00379 0.00747
Zn7 0.06221 0.00138 -0.00910
Zn8 -0.00153 0.00040 0.00373
Sn1 0.01239 0.00065 -0.00428
Sn2 0.00191 -0.00358 0.00404
Sn3 0.00922 -0.00355 -0.00630
Sn4 0.00836 0.00044 0.00199
Sn5 0.00248 0.00056 0.00113

F17 moved by -0.01500 0.00000 0.00000
O1 -0.00871 0.01238 0.00055
O2 0.00078 -0.00050 0.00040
O3 -0.00031 -0.00528 0.00096
O4 0.00388 -0.00431 -0.00327
F1 -0.00625 0.00359 -0.01154
F2 0.00103 -0.00107 -0.00098
F3 -0.02066 0.00303 -0.00396
F4 0.00282 0.00127 0.00150
F5 -0.00106 0.00600 0.00065
F6 -0.00078 -0.00011 -0.00121
F7 -0.00108 -0.00128 -0.00138
F8 -0.00745 -0.01860 -0.00814
F9 -0.00127 -0.00020 0.00030
F10 -0.00707 -0.00749 0.00985
F11 -0.00305 0.00078 0.00115
F12 0.00159 -0.00024 -0.00100
F13 -0.00012 -0.00051 -0.00153
F14 -0.00183 0.00010 -0.00102
F15 -0.00024 -0.00036 -0.00163
F16 0.00020 0.00188 -0.00150
F17 0.15555 -0.01897 -0.03632
F18 -0.00113 -0.00047 0.00014
F19 -0.00071 -0.00024 -0.00016
F20 -0.00281 0.00038 0.00099
F21 -0.01349 0.00255 0.00725
F22 -0.00259 -0.00098 -0.00071
F23 0.00020 0.00140 -0.00346
F24 0.00135 0.00167 0.00080
F25 -0.00116 0.00318 0.02181
F26 -0.00135 0.00069 -0.00222
F27 -0.00210 -0.00117 0.00038
F28 0.00166 -0.00054 -0.00196
Mg1 -0.02762 0.01193 0.01371
Mg2 -0.00031 0.00084 0.00622
Mg3 0.00052 -0.00049 -0.00094
Mg4 -0.00016 0.00066 0.00650
Mg5 -0.00084 0.00180 0.00297
Zn1 0.00144 0.00291 -0.00283
Zn2 0.00134 0.00030 0.00153
Zn3 0.00056 -0.00259 -0.00139
Zn4 0.00402 -0.00095 0.00437
Zn5 0.00313 -0.00342 -0.00006
Zn6 0.00002 0.00170 0.00071
Zn7 -0.07014 0.00145 0.00473
Zn8 0.00540 -0.00113 -0.00245
Sn1 0.01544 0.00089 -0.00522
Sn2 -0.00362 -0.00090 -0.00144
Sn3 -0.00999 0.01050 0.00684
Sn4 -0.00397 -0.00264 0.00180
Sn5 0.00090 0.00259 0.00020

F17 moved by 0.00137 0.01494 0.00003
O1 -0.00512 0.00032 0.00103
O2 0.00155 -0.00156 0.00109
O3 0.00084 -0.00344 0.00670
O4 -0.00009 -0.00239 -0.00203
F1 0.00012 -0.00347 -0.00048
F2 0.00085 -0.00148 0.00058
F3 -0.00129 -0.00313 -0.00111
F4 -0.00037 -0.00016 0.00719
F5 -0.00398 0.00970 0.00094
F6 -0.00068 0.00067 -0.00078
F7 -0.00019 0.00140 -0.00038
F8 0.01065 0.01243 0.00456
F9 -0.00118 0.00079 -0.00006
F10 0.00329 -0.00127 -0.00472
F11 -0.00110 0.00004 0.00211
F12 0.00136 0.00009 -0.00130
F13 0.00077 0.00059 -0.00213
F14 -0.00158 0.00101 -0.00119
F15 -0.00031 0.00042 -0.00011
F16 0.00034 0.00203 -0.00225
F17 0.00367 -0.04518 -0.01436
F18 -0.00052 -0.00132 0.00041
F19 -0.00033 0.00014 -0.00090
F20 -0.00194 0.00100 -0.00058
F21 -0.01222 0.00137 0.00737
F22 -0.00059 -0.00051 -0.00018
F23 -0.00444 0.00073 -0.00758
F24 -0.00460 0.00914 0.00530
F25 -0.00100 -0.00397 -0.00251
F26 -0.00019 0.00241 -0.00204
F27 -0.00313 0.00078 -0.00155
F28 0.00119 0.00470 -0.00243
Mg1 -0.00980 0.01655 0.00683
Mg2 -0.00221 0.00080 -0.00298
Mg3 -0.00048 -0.00398 -0.00138
Mg4 -0.00039 0.00008 0.00654
Mg5 -0.00016 -0.00096 0.00327
Zn1 0.00033 -0.00972 0.00122
Zn2 0.00150 0.00026 -0.00060
Zn3 -0.00016 -0.00225 -0.00173
Zn4 -0.00083 0.00135 0.00357
Zn5 0.00426 -0.00574 0.00196
Zn6 -0.00007 0.00355 0.00325
Zn7 0.00015 0.00927 -0.00156
Zn8 0.00178 -0.00084 -0.00167
Sn1 0.01364 -0.00002 -0.00289
Sn2 -0.00035 0.00122 0.00177
Sn3 -0.00221 0.01124 -0.00240
Sn4 0.01286 -0.00415 0.00046
Sn5 0.00231 0.00147 -0.00229

F17 moved by -0.00137 -0.01494 -0.00003
O1 0.00158 -0.00067 0.00075
O2 0.00020 0.00142 -0.00105
O3 -0.00046 -0.00144 -0.00423
O4 -0.00155 0.00199 -0.00138
F1 0.00009 0.00408 -0.00006
F2 0.00050 0.00015 -0.00107
F3 0.00316 0.00421 0.00111
F4 0.00039 0.00180 -0.00831
F5 0.00325 -0.00984 0.00029
F6 -0.00083 -0.00174 -0.00101
F7 0.00039 -0.00305 -0.00116
F8 -0.01173 -0.01212 -0.00592
F9 -0.00132 -0.00080 0.00046
F10 -0.00241 0.00085 0.00351
F11 -0.00033 0.00036 -0.00215
F12 0.00127 -0.00062 0.00016
F13 -0.00036 -0.00197 0.00052
F14 -0.00151 -0.00070 -0.00132
F15 -0.00034 -0.00121 -0.00148
F16 0.00094 0.00234 -0.00097
F17 -0.00681 0.04447 0.01676
F18 -0.00143 -0.00068 -0.00227
F19 -0.00047 -0.00075 0.00104
F20 -0.00127 -0.00081 0.00142
F21 -0.01250 0.00095 0.00804
F22 0.00041 0.00037 0.00022
F23 0.00256 0.00079 0.00145
F24 0.00568 -0.00646 -0.00389
F25 0.00229 0.00291 -0.00409
F26 -0.00134 -0.00451 -0.00269
F27 -0.00388 -0.00300 0.00059
F28 0.00052 -0.00542 -0.00069
Mg1 0.01050 -0.02012 -0.00820
Mg2 0.00131 -0.00221 0.00606
Mg3 0.00100 0.00699 0.00006
Mg4 -0.00031 0.00208 0.00411
Mg5 -0.00113 0.00469 0.00062
Zn1 0.00193 0.00881 -0.00234
Zn2 0.00047 0.00047 0.00372
Zn3 0.00015 -0.00236 -0.00080
Zn4 -0.00132 -0.00298 -0.00031
Zn5 0.00230 0.00258 -0.00341
Zn6 0.00035 0.00198 0.00499
Zn7 0.00080 -0.00645 -0.00393
Zn8 0.00203 0.00019 0.00295
Sn1 0.01419 0.00152 -0.00661
Sn2 -0.00140 -0.00568 0.00080
Sn3 0.00140 -0.00417 0.00288
Sn4 -0.00805 0.00205 0.00326
Sn5 0.00108 0.00171 0.00356

F17 moved by 0.00008 0.00494 0.01416
O1 -0.00327 0.00101 -0.00227
O2 0.00088 0.00122 0.00389
O3 -0.00017 0.00380 0.00141
O4 -0.00395 0.00779 0.00362
F1 0.00583 -0.00327 0.00345
F2 0.00084 0.00019 0.00261
F3 -0.00069 -0.00094 -0.00511
F4 -0.00046 0.00477 0.01594
F5 -0.00244 0.00650 -0.00153
F6 -0.00083 0.00026 0.00088
F7 0.00012 0.00037 -0.00018
F8 0.00727 0.00866 -0.00166
F9 -0.00162 -0.00174 0.00129
F10 -0.00588 -0.00765 0.00713
F11 -0.00186 0.00155 0.00287
F12 0.00138 -0.00098 0.00055
F13 0.00037 -0.00112 -0.00079
F14 -0.00122 0.00055 -0.00117
F15 -0.00003 0.00047 0.00182
F16 -0.00027 0.00123 0.00007
F17 0.03888 -0.03291 -0.06508
F18 -0.00089 0.00040 -0.00060
F19 -0.00041 -0.00022 0.00133
F20 -0.00157 -0.00033 -0.00187
F21 -0.01125 -0.00193 0.00902
F22 0.00222 0.00219 0.00433
F23 -0.00276 0.00080 -0.00483
F24 0.00057 0.00153 0.00068
F25 -0.00831 0.00076 0.01377
F26 -0.00084 0.00051 -0.00328
F27 -0.00361 -0.00118 -0.00251
F28 0.00097 0.00126 -0.00140
Mg1 -0.01608 0.01348 0.02130
Mg2 -0.00404 -0.00345 -0.00390
Mg3 0.00027 -0.00129 -0.00140
Mg4 -0.00017 0.00242 0.00256
Mg5 -0.00070 0.00092 0.00047
Zn1 0.00076 -0.00424 0.00244
Zn2 0.00205 -0.00298 -0.00611
Zn3 0.00050 -0.00240 -0.00356
Zn4 0.00040 0.00436 0.00334
Zn5 0.00355 -0.00198 0.00326
Zn6 0.00062 0.00025 -0.00063
Zn7 -0.01212 0.00502 0.00899
Zn8 0.00073 -0.00177 0.00246
Sn1 0.01323 0.00386 -0.00506
Sn2 -0.00069 0.00224 -0.00756
Sn3 -0.00117 -0.00525 -0.00304
Sn4 0.00408 -0.00038 0.00543
Sn5 0.00176 -0.00234 -0.00139

F17 moved by -0.00008 -0.00494 -0.01416
O1 -0.00017 -0.00136 0.00401
O2 0.00086 -0.00131 -0.00388
O3 0.00057 -0.00859 0.00097
O4 0.00224 -0.00802 -0.00700
F1 -0.00577 0.00396 -0.00403
F2 0.00051 -0.00150 -0.00310
F3 0.00255 0.00200 0.00509
F4 0.00050 -0.00334 -0.01751
F5 0.00160 -0.00647 0.00283
F6 -0.00067 -0.00136 -0.00262
F7 0.00010 -0.00202 -0.00132
F8 -0.00810 -0.00818 0.00054
F9 -0.00089 0.00169 -0.00088
F10 0.00689 0.00740 -0.00836
F11 0.00046 -0.00117 -0.00287
F12 0.00125 0.00045 -0.00165
F13 0.00003 -0.00025 -0.00077
F14 -0.00187 -0.00023 -0.00138
F15 -0.00063 -0.00129 -0.00337
F16 0.00157 0.00316 -0.00327
F17 -0.04308 0.03347 0.06734
F18 -0.00107 -0.00236 -0.00130
F19 -0.00039 -0.00039 -0.00116
F20 -0.00163 0.00048 0.00265
F21 -0.01344 0.00417 0.00641
F22 -0.00233 -0.00229 -0.00421
F23 0.00097 0.00076 -0.00118
F24 0.00068 0.00096 0.00056
F25 0.00911 -0.00178 -0.01975
F26 -0.00072 -0.00263 -0.00149
F27 -0.00342 -0.00104 0.00149
F28 0.00072 -0.00207 -0.00166
Mg1 0.01822 -0.01815 -0.02335
Mg2 0.00320 0.00210 0.00691
Mg3 0.00028 0.00433 0.00002
Mg4 -0.00054 -0.00024 0.00801
Mg5 -0.00061 0.00285 0.00331
Zn1 0.00146 0.00337 -0.00353
Zn2 -0.00011 0.00371 0.00920
Zn3 -0.00051 -0.00222 0.00106
Zn4 -0.00258 -0.00608 -0.00014
Zn5 0.00304 -0.00116 -0.00461
Zn6 -0.00034 0.00523 0.00882
Zn7 0.01285 -0.00231 -0.01452
Zn8 0.00306 0.00107 -0.00106
Sn1 0.01457 -0.00228 -0.00441
Sn2 -0.00106 -0.00681 0.01018
Sn3 0.00049 0.01209 0.00386
Sn4 0.00046 -0.00179 -0.00162
Sn5 0.00164 0.00544 0.00274

F18 moved by 0.01500 0.00000 0.00000
O1 -0.00400 0.00138 0.00295
O2 0.01261 -0.00250 0.00081
O3 0.02099 0.00125 0.00121
O4 0.00664 -0.00066 -0.00253
F1 -0.00008 0.00104 0.00052
F2 -0.00072 0.00184 0.00766
F3 0.00101 0.00074 -0.00012
F4 0.00024 0.00091 -0.00041
F5 -0.00039 -0.00037 0.00087
F6 -0.00063 -0.00108 -0.00046
F7 -0.00008 -0.00105 -0.00055
F8 -0.00037 0.00014 -0.00046
F9 -0.00239 -0.00027 0.00026
F10 0.00115 -0.00004 0.00017
F11 -0.00079 0.00006 0.00054
F12 0.00137 -0.00039 -0.00044
F13 0.00021 -0.00081 -0.00034
F14 0.01416 -0.01048 -0.00083
F15 -0.00040 -0.00090 0.00010
F16 0.00110 0.00237 -0.00177
F17 -0.00090 0.00004 0.00072
F18 -0.06342 0.01512 -0.03629
F19 -0.00053 -0.00039 0.00019
F20 -0.00215 -0.00023 0.00022
F21 -0.01279 0.00099 0.00748
F22 -0.00122 0.00291 -0.00246
F23 -0.00059 0.00052 -0.00209
F24 0.00048 0.00126 -0.00049
F25 0.00248 -0.00516 -0.00632
F26 -0.00008 -0.00256 -0.00118
F27 -0.00278 -0.00095 -0.00073
F28 0.00104 -0.00078 -0.00130
Mg1 0.00003 -0.00175 -0.00097
Mg2 -0.00049 -0.00052 0.00018
Mg3 0.00028 0.00226 -0.00174
Mg4 -0.00051 0.00134 0.00523
Mg5 -0.00055 0.00258 0.00129
Zn1 0.00128 -0.00030 -0.00044
Zn2 -0.00035 0.00023 0.00107
Zn3 0.00578 -0.00889 -0.00410
Zn4 -0.00130 -0.00151 0.00056
Zn5 0.00270 0.00032 -0.00136
Zn6 0.00462 -0.00063 0.00591
Zn7 0.00068 0.00042 -0.00158
Zn8 0.01669 -0.00397 0.02744
Sn1 0.01479 0.00082 -0.00462
Sn2 -0.00239 -0.00212 -0.00021
Sn3 -0.00345 0.00005 0.00348
Sn4 0.00102 0.00020 0.00163
Sn5 -0.00803 0.00954 0.00326

F18 moved by -0.01500 0.00000 0.00000
O1 0.00042 -0.00156 -0.00107
O2 -0.01080 0.00235 -0.00057
O3 -0.02102 -0.00632 0.00096
O4 -0.00821 0.00032 -0.00080
F1 0.00022 -0.00036 -0.00115
F2 0.00193 -0.00314 -0.00826
F3 0.00098 0.00033 0.00013
F4 -0.00023 0.00068 -0.00071
F5 -0.00044 0.00039 0.00039
F6 -0.00088 -0.00001 -0.00130
F7 0.00029 -0.00061 -0.00097
F8 -0.00039 0.00029 -0.00080
F9 -0.00017 0.00017 0.00014
F10 -0.00026 -0.00031 -0.00136
F11 -0.00062 0.00031 -0.00057
F12 0.00126 -0.00013 -0.00068
F13 0.00018 -0.00055 -0.00124
F14 -0.01719 0.01113 -0.00172
F15 -0.00026 0.00011 -0.00169
F16 0.00021 0.00202 -0.00146
F17 -0.00120 -0.00085 0.00084
F18 0.06206 -0.01746 0.03570
F19 -0.00027 -0.00022 -0.00003
F20 -0.00105 0.00040 0.00058
F21 -0.01191 0.00131 0.00795
F22 0.00118 -0.00302 0.00252
F23 -0.00122 0.00104 -0.00395
F24 0.00071 0.00129 0.00178
F25 -0.00126 0.00413 -0.00009
F26 -0.00146 0.00043 -0.00359
F27 -0.00424 -0.00126 -0.00028
F28 0.00065 -0.00001 -0.00178
Mg1 -0.00008 -0.00163 0.00011
Mg2 -0.00040 -0.00084 0.00293
Mg3 0.00027 0.00078 0.00039
Mg4 -0.00020 0.00082 0.00537
Mg5 -0.00076 0.00116 0.00253
Zn1 0.00096 -0.00054 -0.00067
Zn2 0.00228 0.00054 0.00202
Zn3 -0.00575 0.00454 0.00182
Zn4 -0.00087 -0.00021 0.00266
Zn5 0.00386 -0.00349 0.00001
Zn6 -0.00433 0.00586 0.00249
Zn7 -0.00023 0.00223 -0.00386
Zn8 -0.01315 0.00340 -0.02779
Sn1 0.01303 0.00073 -0.00489
Sn2 0.00064 -0.00238 0.00276
Sn3 0.00263 0.00691 -0.00303
Sn4 0.00361 -0.00243 0.00216
Sn5 0.01142 -0.00628 -0.00198

F18 moved by 0.00137 0.01494 0.00003
O1 -0.00280 -0.00212 0.00453
O2 -0.00258 -0.00484 0.00478
O3 0.00684 -0.00850 0.00178
O4 -0.00892 -0.00290 -0.00297
F1 0.00000 0.00016 0.00038
F2 0.00351 -0.01142 0.00208
F3 0.00121 0.00085 0.00096
F4 -0.00018 -0.00023 -0.00012
F5 -0.00042 0.00078 0.00006
F6 -0.00049 0.00061 -0.00233
F7 0.00016 -0.00059 -0.00155
F8 -0.00041 0.00099 -0.00070
F9 0.00385 0.01086 0.00056
F10 0.00101 -0.00059 0.00046
F11 -0.00051 -0.00037 -0.00022
F12 0.00118 0.00061 -0.00053
F13 0.00022 -0.00038 -0.00074
F14 -0.01694 0.01404 -0.00574
F15 -0.00063 -0.00020 -0.00310
F16 0.00003 0.00298 -0.00035
F17 -0.00154 -0.00063 0.00232
F18 0.00943 -0.06738 -0.01147
F19 -0.00044 0.00081 0.00037
F20 -0.00068 0.00138 0.00038
F21 -0.01220 0.00302 0.00811
F22 0.01209 0.01076 -0.00816
F23 -0.00094 0.00071 -0.00236
F24 0.00274 0.00127 -0.00233
F25 -0.00523 0.00927 0.00298
F26 -0.00147 -0.00096 -0.00479
F27 -0.00458 0.00015 -0.00092
F28 0.00087 -0.00033 -0.00228
Mg1 -0.00008 -0.00195 -0.00122
Mg2 -0.00027 0.00063 0.00185
Mg3 0.00037 0.00081 0.00109
Mg4 -0.00035 -0.00138 0.00507
Mg5 -0.00064 0.00053 0.00278
Zn1 0.00095 -0.00184 0.00116
Zn2 -0.00069 0.00470 0.00602
Zn3 -0.00645 0.01499 0.00641
Zn4 -0.00175 -0.00079 0.00005
Zn5 0.00375 -0.00654 0.00294
Zn6 -0.00119 0.01408 0.00533
Zn7 -0.00034 0.00061 -0.00700
Zn8 0.00292 0.00818 0.00282
Sn1 0.01307 -0.00670 -0.00442
Sn2 -0.00019 -0.00206 -0.00130
Sn3 0.00089 0.00255 -0.00310
Sn4 0.00233 0.00204 0.00190
Sn5 0.00549 0.01437 0.00051

F18 moved by -0.00137 -0.01494 -0.00003
O1 -0.00074 0.00196 -0.00266
O2 0.00433 0.00473 -0.00480
O3 -0.00635 0.00376 0.00056
O4 0.00736 0.00261 -0.00037
F1 0.00015 0.00053 -0.00100
F2 -0.00220 0.01009 -0.00272
F3 0.00078 0.00022 -0.00096
F4 0.00020 0.00184 -0.00101
F5 -0.00042 -0.00077 0.00121
F6 -0.00102 -0.00171 0.00059
F7 0.00005 -0.00107 0.00003
F8 -0.00035 -0.00056 -0.00056
F9 -0.00626 -0.01070 -0.00011
F10 -0.00014 0.00025 -0.00168
F11 -0.00092 0.00076 0.00019
F12 0.00145 -0.00114 -0.00058
F13 0.00018 -0.00100 -0.00083
F14 0.01342 -0.01348 0.00313
F15 -0.00001 -0.00060 0.00154
F16 0.00126 0.00139 -0.00287
F17 -0.00054 -0.00017 -0.00078
F18 -0.01146 0.06582 0.00687
F19 -0.00036 -0.00143 -0.00019
F20 -0.00253 -0.00122 0.00041
F21 -0.01251 -0.00073 0.00731
F22 -0.01257 -0.01115 0.00848
F23 -0.00085 0.00083 -0.00366
F24 -0.00151 0.00126 0.00357
F25 0.00670 -0.01053 -0.00957
F26 -0.00008 -0.00117 0.00003
F27 -0.00244 -0.00238 -0.00008
F28 0.00083 -0.00048 -0.00080
Mg1 0.00004 -0.00144 0.00037
Mg2 -0.00062 -0.00201 0.00123
Mg3 0.00018 0.00224 -0.00246
Mg4 -0.00034 0.00356 0.00551
Mg5 -0.00068 0.00323 0.00102
Zn1 0.00128 0.00101 -0.00225
Zn2 0.00267 -0.00403 -0.00296
Zn3 0.00587 -0.01872 -0.00762
Zn4 -0.00042 -0.00093 0.00317
Zn5 0.00284 0.00340 -0.00430
Zn6 0.00214 -0.00977 0.00388
Zn7 0.00080 0.00204 0.00164
Zn8 0.00110 -0.00891 -0.00110
Sn1 0.01475 0.00823 -0.00506
Sn2 -0.00155 -0.00243 0.00392
Sn3 -0.00172 0.00429 0.00360
Sn4 0.00225 -0.00425 0.00186
Sn5 -0.00211 -0.01126 0.00085

F18 moved by 0.00008 0.00494 0.01416
O1 -0.00770 0.00661 0.02006
O2 -0.01315 0.00113 0.00495
O3 0.02013 -0.00010 -0.00343
O4 0.00259 -0.00266 -0.00605
F1 -0.00072 0.00375 0.00451
F2 0.01315 -0.00478 0.03417
F3 0.00209 0.00175 0.00037
F4 0.00067 0.00065 0.00163
F5 -0.00042 -0.00055 0.00112
F6 -0.00080 -0.00140 -0.00002
F7 0.00013 -0.00146 0.00023
F8 -0.00041 0.00053 0.00041
F9 0.00345 0.00990 -0.00078
F10 0.00199 0.00057 0.00203
F11 -0.00120 -0.00006 0.00177
F12 0.00122 0.00009 -0.00013
F13 0.00052 -0.00115 0.00127
F14 -0.00662 0.00453 -0.01124
F15 -0.00009 -0.00247 0.00040
F16 0.00037 0.00398 0.00028
F17 -0.00221 0.00086 0.00118
F18 -0.02817 -0.03010 -0.12835
F19 -0.00028 -0.00039 0.00055
F20 -0.00156 -0.00039 -0.00095
F21 -0.01273 0.00200 0.00718
F22 -0.00387 -0.00462 -0.00129
F23 -0.00126 -0.00033 0.00014
F24 -0.00229 -0.00167 0.00172
F25 -0.00332 0.00643 -0.00464
F26 0.00076 -0.00491 -0.00177
F27 -0.00397 -0.00117 -0.00151
F28 0.00084 -0.00145 -0.00039
Mg1 -0.00011 -0.00253 -0.00320
Mg2 -0.00036 0.00124 -0.00551
Mg3 0.00033 0.00333 -0.00291
Mg4 -0.00026 0.00034 0.00417
Mg5 -0.00055 0.00348 -0.00050
Zn1 0.00118 0.00188 -0.00056
Zn2 0.00209 0.00297 0.00057
Zn3 -0.00466 0.01228 0.02255
Zn4 -0.00324 -0.00235 -0.00576
Zn5 0.00300 -0.00135 0.00258
Zn6 0.00098 0.00505 0.01615
Zn7 0.00088 -0.00440 -0.00475
Zn8 0.02012 -0.00274 0.04512
Sn1 0.01375 -0.00268 -0.00202
Sn2 -0.00071 -0.00564 -0.00308
Sn3 0.00073 0.00018 0.00577
Sn4 0.00688 0.00133 -0.00185
Sn5 0.00279 0.00651 0.00981

F18 moved by -0.00008 -0.00494 -0.01416
O1 0.00436 -0.00699 -0.01875
O2 0.01465 -0.00127 -0.00495
O3 -0.01991 -0.00479 0.00590
O4 -0.00434 0.00235 0.00265
F1 0.00088 -0.00310 -0.00514
F2 -0.01135 0.00327 -0.03335
F3 -0.00012 -0.00069 -0.00035
F4 -0.00063 0.00094 -0.00275
F5 -0.00042 0.00057 0.00016
F6 -0.00071 0.00033 -0.00176
F7 0.00008 -0.00020 -0.00175
F8 -0.00035 -0.00012 -0.00166
F9 -0.00588 -0.00976 0.00116
F10 -0.00114 -0.00093 -0.00326
F11 -0.00025 0.00043 -0.00181
F12 0.00141 -0.00061 -0.00101
F13 -0.00014 -0.00020 -0.00287
F14 0.00352 -0.00432 0.00865
F15 -0.00056 0.00163 -0.00201
F16 0.00093 0.00039 -0.00353
F17 0.00014 -0.00169 0.00040
F18 0.02974 0.02549 0.12737
F19 -0.00052 -0.00021 -0.00040
F20 -0.00165 0.00056 0.00177
F21 -0.01198 0.00029 0.00824
F22 0.00381 0.00458 0.00128
F23 -0.00051 0.00191 -0.00619
F24 0.00353 0.00428 -0.00045
F25 0.00465 -0.00750 -0.00168
F26 -0.00233 0.00283 -0.00299
F27 -0.00304 -0.00106 0.00054
F28 0.00086 0.00067 -0.00269
Mg1 0.00007 -0.00085 0.00233
Mg2 -0.00052 -0.00253 0.00854
Mg3 0.00022 -0.00032 0.00157
Mg4 -0.00044 0.00180 0.00645
Mg5 -0.00075 0.00025 0.00434
Zn1 0.00105 -0.00274 -0.00057
Zn2 -0.00014 -0.00220 0.00261
Zn3 0.00357 -0.01446 -0.02264
Zn4 0.00112 0.00061 0.00907
Zn5 0.00359 -0.00178 -0.00402
Zn6 -0.00056 0.00021 -0.00773
Zn7 -0.00045 0.00715 -0.00072
Zn8 -0.01915 0.00276 -0.04805
Sn1 0.01407 0.00419 -0.00746
Sn2 -0.00106 0.00113 0.00574
Sn3 -0.00155 0.00671 -0.00539
Sn4 -0.00240 -0.00360 0.00563
Sn5 0.00060 -0.00341 -0.00849

F19 moved by 0.01500 0.00000 0.00000
O1 -0.00230 -0.00006 0.00073
O2 0.00181 0.00037 0.00042
O3 0.00023 -0.00268 0.00141
O4 0.00039 -0.00008 -0.00093
F1 -0.00013 0.00056 -0.00066
F2 0.00047 -0.00006 -0.00036
F3 0.00057 0.00083 -0.00040
F4 0.00064 0.00064 -0.00078
F5 -0.00050 0.00002 -0.00049
F6 0.01096 -0.01317 -0.00751
F7 -0.00230 -0.00108 -0.00104
F8 -0.00035 0.00060 -0.00101
F9 -0.00316 -0.00225 0.00126
F10 0.00117 0.00049 -0.00090
F11 -0.00169 -0.00025 -0.00057
F12 0.02859 -0.00395 -0.00147
F13 0.00476 0.00307 -0.00918
F14 -0.00154 0.00051 -0.00068
F15 0.00229 0.00731 0.00074
F16 0.00488 0.01033 -0.00214
F17 -0.00074 -0.00037 0.00076
F18 -0.00111 -0.00101 -0.00080
F19 -0.17938 -0.02646 -0.03724
F20 -0.00691 -0.00387 -0.00516
F21 -0.00428 0.00771 0.03372
F22 -0.00222 -0.00179 0.00152
F23 -0.00083 -0.00532 0.00609
F24 0.00076 0.00056 0.00054
F25 0.00173 0.00093 -0.00341
F26 -0.00084 -0.00162 -0.00314
F27 -0.00098 -0.00221 -0.00159
F28 0.00281 -0.00024 -0.00084
Mg1 -0.00003 -0.00179 0.00047
Mg2 -0.00002 -0.00235 0.00110
Mg3 -0.00043 0.00324 0.00480
Mg4 0.06329 0.01279 0.00490
Mg5 0.04059 0.01516 0.03179
Zn1 0.00068 0.00031 0.00093
Zn2 0.00074 0.00469 -0.00018
Zn3 0.00149 -0.00361 -0.00268
Zn4 0.00228 -0.00333 0.00421
Zn5 0.00376 -0.00177 -0.00319
Zn6 0.00083 0.00112 0.00530
Zn7 0.00012 0.00052 -0.00171
Zn8 0.00212 -0.00044 0.00073
Sn1 0.03562 0.00530 -0.01466
Sn2 -0.00450 -0.00247 0.00148
Sn3 -0.00159 0.00385 -0.00087
Sn4 0.00105 -0.00031 0.00053
Sn5 0.00111 0.00165 0.00016

F19 moved by -0.01500 0.00000 0.00000
O1 -0.00119 -0.00018 0.00104
O2 -0.00007 -0.00049 -0.00041
O3 0.00010 -0.00222 0.00096
O4 -0.00206 -0.00022 -0.00247
F1 0.00028 0.00012 0.00003
F2 0.00087 -0.00126 -0.00014
F3 0.00142 0.00023 0.00042
F4 -0.00062 0.00097 -0.00034
F5 -0.00033 0.00000 0.00178
F6 -0.01271 0.01243 0.00594
F7 0.00251 -0.00060 -0.00053
F8 -0.00041 -0.00018 -0.00023
F9 0.00066 0.00229 -0.00084
F10 -0.00031 -0.00084 -0.00031
F11 0.00027 0.00063 0.00055
F12 -0.02517 0.00328 0.00039
F13 -0.00440 -0.00451 0.00775
F14 -0.00154 -0.00020 -0.00186
F15 -0.00296 -0.00803 -0.00228
F16 -0.00359 -0.00605 -0.00108
F17 -0.00135 -0.00045 0.00081
F18 -0.00085 -0.00096 -0.00107
F19 0.18434 0.02661 0.03475
F20 0.00376 0.00406 0.00598
F21 -0.02055 -0.00558 -0.01877
F22 0.00208 0.00163 -0.00143
F23 -0.00105 0.00690 -0.01215
F24 0.00044 0.00201 0.00075
F25 -0.00047 -0.00196 -0.00298
F26 -0.00071 -0.00047 -0.00160
F27 -0.00608 0.00002 0.00064
F28 -0.00112 -0.00055 -0.00220
Mg1 -0.00002 -0.00159 -0.00134
Mg2 -0.00087 0.00100 0.00197
Mg3 0.00094 -0.00023 -0.00622
Mg4 -0.07213 -0.01238 0.00592
Mg5 -0.03967 -0.01031 -0.02529
Zn1 0.00156 -0.00117 -0.00207
Zn2 0.00119 -0.00401 0.00332
Zn3 -0.00152 -0.00102 0.00019
Zn4 -0.00447 0.00162 -0.00097
Zn5 0.00282 -0.00138 0.00182
Zn6 -0.00052 0.00439 0.00293
Zn7 0.00032 0.00218 -0.00375
Zn8 0.00171 -0.00026 0.00059
Sn1 -0.00792 -0.00385 0.00489
Sn2 0.00277 -0.00200 0.00114
Sn3 0.00079 0.00307 0.00134
Sn4 0.00354 -0.00192 0.00326
Sn5 0.00228 0.00148 0.00117

F19 moved by 0.00137 0.01494 0.00003
O1 -0.00170 0.00020 0.00023
O2 0.00083 0.00255 0.00044
O3 -0.00022 -0.00186 0.00051
O4 -0.00045 0.00115 -0.00375
F1 -0.00007 0.00165 -0.00059
F2 0.00054 0.00174 -0.00075
F3 0.00108 0.00085 0.00015
F4 0.00034 0.00293 -0.00060
F5 -0.00056 0.00016 0.00163
F6 -0.00946 0.00344 0.00297
F7 0.00011 -0.00042 0.00462
F8 -0.00027 0.00105 0.00022
F9 -0.00353 0.00278 0.00675
F10 0.00068 0.00081 -0.00129
F11 -0.00115 0.00164 0.00064
F12 0.00297 -0.00440 -0.00140
F13 0.00287 -0.00242 -0.00438
F14 -0.00101 0.00069 -0.00075
F15 0.00607 0.01015 0.00137
F16 0.00785 0.01069 -0.00262
F17 -0.00108 0.00005 0.00072
F18 -0.00107 0.00014 -0.00142
F19 -0.04340 -0.05403 -0.02163
F20 -0.00214 0.00044 0.00096
F21 -0.00656 -0.00076 0.01804
F22 -0.00135 0.00620 -0.00492
F23 -0.00627 0.00281 -0.01346
F24 0.00086 0.00030 0.00097
F25 0.00027 -0.00126 -0.00346
F26 -0.00088 -0.00156 -0.00196
F27 -0.00320 -0.00107 0.00000
F28 0.00147 -0.00143 0.00001
Mg1 0.00013 -0.00318 -0.00111
Mg2 -0.00058 -0.00515 -0.00011
Mg3 0.00146 0.00413 -0.00343
Mg4 0.01951 0.01460 0.00674
Mg5 0.01265 0.01649 0.01328
Zn1 0.00047 -0.00051 -0.00334
Zn2 0.00280 -0.00469 0.00251
Zn3 -0.00040 -0.00674 -0.00221
Zn4 -0.00134 -0.00295 0.00520
Zn5 0.00297 -0.00170 -0.00283
Zn6 -0.00203 -0.00040 0.00852
Zn7 0.00032 0.00048 -0.00279
Zn8 0.00193 -0.00032 0.00099
Sn1 0.01840 0.00950 -0.00768
Sn2 -0.00272 -0.00589 0.00199
Sn3 0.00027 0.00409 0.00221
Sn4 0.00306 -0.00067 0.00369
Sn5 0.00148 -0.00028 0.00108

F19 moved by -0.00137 -0.01494 -0.00003
O1 -0.00179 -0.00043 0.00153
O2 0.00089 -0.00267 -0.00043
O3 0.00056 -0.00304 0.00185
O4 -0.00120 -0.00146 0.00035
F1 0.00022 -0.00098 -0.00003
F2 0.00081 -0.00305 0.00024
F3 0.00091 0.00021 -0.00013
F4 -0.00031 -0.00133 -0.00051
F5 -0.00028 -0.00015 -0.00035
F6 0.00783 -0.00454 -0.00468
F7 0.00009 -0.00125 -0.00610
F8 -0.00049 -0.00064 -0.00145
F9 0.00108 -0.00300 -0.00655
F10 0.00018 -0.00116 0.00009
F11 -0.00029 -0.00126 -0.00066
F12 -0.00042 0.00388 0.00028
F13 -0.00248 0.00110 0.00279
F14 -0.00208 -0.00035 -0.00180
F15 -0.00650 -0.01069 -0.00284
F16 -0.00678 -0.00653 -0.00057
F17 -0.00101 -0.00086 0.00085
F18 -0.00089 -0.00211 -0.00047
F19 0.04267 0.05307 0.02121
F20 -0.00100 -0.00022 -0.00007
F21 -0.01818 0.00317 -0.00263
F22 0.00112 -0.00612 0.00486
F23 0.00453 -0.00120 0.00753
F24 0.00035 0.00227 0.00031
F25 0.00100 0.00023 -0.00294
F26 -0.00067 -0.00053 -0.00279
F27 -0.00385 -0.00113 -0.00096
F28 0.00023 0.00063 -0.00308
Mg1 -0.00018 -0.00020 0.00023
Mg2 -0.00031 0.00377 0.00315
Mg3 -0.00092 -0.00109 0.00207
Mg4 -0.02032 -0.01215 0.00387
Mg5 -0.01367 -0.01291 -0.00918
Zn1 0.00176 -0.00035 0.00219
Zn2 -0.00081 0.00542 0.00057
Zn3 0.00041 0.00215 -0.00027
Zn4 -0.00082 0.00120 -0.00198
Zn5 0.00359 -0.00147 0.00143
Zn6 0.00229 0.00587 -0.00025
Zn7 0.00012 0.00222 -0.00266
Zn8 0.00191 -0.00038 0.00034
Sn1 0.00930 -0.00800 -0.00158
Sn2 0.00100 0.00139 0.00061
Sn3 -0.00107 0.00286 -0.00174
Sn4 0.00152 -0.00157 0.00010
Sn5 0.00190 0.00342 0.00026

F19 moved by 0.00008 0.00494 0.01416
O1 -0.00252 -0.00186 0.00363
O2 0.00114 -0.00001 -0.00197
O3 0.00042 -0.00501 0.00333
O4 -0.00078 -0.00019 -0.00527
F1 0.00030 -0.00043 0.00014
F2 0.00038 0.00102 -0.00181
F3 0.00097 -0.00013 0.00193
F4 0.00021 0.00205 -0.00036
F5 -0.00066 0.00051 0.00460
F6 -0.01087 0.00860 -0.00073
F7 0.00112 0.00462 0.01266
F8 -0.00015 0.00108 0.00205
F9 -0.00056 0.00832 -0.00050
F10 -0.00052 -0.00065 -0.00101
F11 -0.00103 0.00180 0.00061
F12 0.00420 -0.00314 -0.00669
F13 -0.00635 -0.00627 0.00570
F14 -0.00076 0.00288 -0.00169
F15 0.00414 0.00879 -0.00256
F16 0.00193 0.00228 -0.00524
F17 -0.00084 -0.00120 0.00233
F18 -0.00090 -0.00036 -0.00070
F19 -0.04594 -0.03437 -0.12066
F20 0.00525 0.00721 0.01270
F21 0.00359 0.00559 0.02628
F22 0.00006 -0.00154 -0.00319
F23 0.00792 -0.01309 0.01365
F24 0.00022 0.00294 0.00269
F25 -0.00054 -0.00455 -0.00166
F26 -0.00100 0.00043 0.00092
F27 -0.00732 0.00251 0.00579
F28 0.00209 0.00031 0.00234
Mg1 0.00009 -0.00213 -0.00320
Mg2 -0.00078 -0.00440 0.00022
Mg3 0.00454 -0.00138 -0.00888
Mg4 0.01206 0.00842 0.01978
Mg5 0.02313 0.01511 0.03315
Zn1 -0.00016 -0.00486 -0.01213
Zn2 0.00146 -0.00449 0.00604
Zn3 -0.00192 -0.00622 0.00139
Zn4 0.00044 0.00622 -0.00033
Zn5 0.00213 -0.00570 -0.00606
Zn6 -0.00016 0.00272 0.00996
Zn7 0.00043 0.00365 -0.00667
Zn8 0.00248 -0.00071 -0.00172
Sn1 0.00237 -0.00195 0.02051
Sn2 -0.00122 -0.00173 0.00391
Sn3 0.00013 0.00863 0.00076
Sn4 -0.00011 0.00118 -0.00559
Sn5 0.00186 -0.00047 0.00154

F19 moved by -0.00008 -0.00494 -0.01416
O1 -0.00098 0.00162 -0.00188
O2 0.00060 -0.00010 0.00202
O3 -0.00009 0.00013 -0.00096
O4 -0.00087 -0.00012 0.00193
F1 -0.00014 0.00112 -0.00079
F2 0.00097 -0.00234 0.00131
F3 0.00101 0.00120 -0.00193
F4 -0.00018 -0.00044 -0.00077
F5 -0.00019 -0.00048 -0.00336
F6 0.00928 -0.00970 -0.00115
F7 -0.00088 -0.00617 -0.01392
F8 -0.00060 -0.00063 -0.00333
F9 -0.00194 -0.00850 0.00087
F10 0.00139 0.00032 -0.00023
F11 -0.00040 -0.00142 -0.00066
F12 -0.00171 0.00264 0.00557
F13 0.00665 0.00484 -0.00729
F14 -0.00233 -0.00259 -0.00081
F15 -0.00476 -0.00960 0.00094
F16 -0.00057 0.00224 0.00203
F17 -0.00125 0.00039 -0.00078
F18 -0.00106 -0.00162 -0.00116
F19 0.04131 0.03372 0.12234
F20 -0.00854 -0.00710 -0.01196
F21 -0.02897 -0.00344 -0.01142
F22 -0.00023 0.00135 0.00333
F23 -0.00959 0.01444 -0.01960
F24 0.00100 -0.00043 -0.00140
F25 0.00183 0.00360 -0.00475
F26 -0.00055 -0.00256 -0.00568
F27 0.00036 -0.00477 -0.00684
F28 -0.00037 -0.00112 -0.00544
Mg1 -0.00013 -0.00127 0.00237
Mg2 -0.00011 0.00304 0.00290
Mg3 -0.00393 0.00442 0.00758
Mg4 -0.01247 -0.00618 -0.00910
Mg5 -0.02141 -0.01039 -0.02703
Zn1 0.00236 0.00404 0.01106
Zn2 0.00048 0.00529 -0.00294
Zn3 0.00194 0.00160 -0.00395
Zn4 -0.00258 -0.00798 0.00366
Zn5 0.00444 0.00259 0.00467
Zn6 0.00049 0.00280 -0.00180
Zn7 0.00002 -0.00100 0.00127
Zn8 0.00135 0.00003 0.00303
Sn1 0.02667 0.00292 -0.03349
Sn2 -0.00055 -0.00283 -0.00129
Sn3 -0.00096 -0.00175 -0.00035
Sn4 0.00468 -0.00340 0.00940
Sn5 0.00151 0.00363 -0.00025

F20 moved by 0.01500 0.00000 0.00000
O1 -0.00282 -0.00006 0.00117
O2 0.00179 0.00051 -0.00123
O3 0.00095 -0.00218 0.00120
O4 0.00001 0.00020 -0.00279
F1 -0.00008 0.00092 -0.00055
F2 0.00068 -0.00044 -0.00056
F3 -0.00104 -0.00064 0.00018
F4 0.00082 0.00052 -0.00031
F5 0.00762 -0.00521 0.01934
F6 -0.00105 0.00014 -0.00030
F7 -0.00298 -0.00183 -0.00314
F8 0.00217 0.00696 -0.00708
F9 -0.00319 -0.00322 0.00101
F10 0.00046 -0.00042 -0.00059
F11 -0.00183 0.00013 0.00055
F12 0.00379 -0.00080 0.00113
F13 0.00000 -0.00066 0.00031
F14 0.00347 0.01341 -0.01096
F15 -0.00008 0.00043 -0.00088
F16 0.00038 0.00207 -0.00222
F17 0.00016 -0.00085 0.00096
F18 -0.00153 -0.00001 -0.00122
F19 -0.00571 -0.00040 0.00743
F20 -0.15483 -0.01863 0.01198
F21 -0.01341 -0.00550 -0.00854
F22 -0.00146 0.00127 0.00017
F23 -0.00072 0.00008 -0.00229
F24 0.00342 -0.01236 -0.00119
F25 0.00201 0.00046 -0.00386
F26 0.00160 0.01032 0.00397
F27 0.02127 0.00050 0.00469
F28 0.00307 -0.00044 -0.00158
Mg1 0.00029 0.00269 -0.00241
Mg2 -0.00021 -0.00166 0.00335
Mg3 0.00097 -0.00124 -0.00641
Mg4 0.00025 0.00190 0.00784
Mg5 -0.00182 0.00170 0.00032
Zn1 0.01526 -0.00253 -0.01340
Zn2 0.00148 -0.00042 0.00133
Zn3 0.00271 -0.00286 0.00171
Zn4 -0.00043 -0.00080 0.00123
Zn5 0.08342 0.01089 -0.00398
Zn6 -0.00048 0.00016 0.00445
Zn7 0.00078 -0.00105 -0.00289
Zn8 0.00409 -0.00410 0.00081
Sn1 0.03554 0.00924 -0.00333
Sn2 -0.00169 -0.00128 0.00193
Sn3 -0.00180 0.00392 0.00072
Sn4 0.00026 0.00173 0.00250
Sn5 -0.00159 -0.00049 0.00142

F20 moved by -0.01500 0.00000 0.00000
O1 -0.00067 -0.00018 0.00060
O2 -0.00006 -0.00063 0.00126
O3 -0.00062 -0.00272 0.00117
O4 -0.00168 -0.00051 -0.00058
F1 0.00024 -0.00024 -0.00009
F2 0.00067 -0.00088 0.00006
F3 0.00304 0.00167 -0.00014
F4 -0.00080 0.00109 -0.00082
F5 -0.00856 0.00535 -0.01853
F6 -0.00046 -0.00123 -0.00147
F7 0.00320 0.00018 0.00164
F8 -0.00294 -0.00647 0.00575
F9 0.00069 0.00324 -0.00065
F10 0.00040 0.00008 -0.00062
F11 0.00041 0.00026 -0.00059
F12 -0.00120 0.00028 -0.00230
F13 0.00039 -0.00071 -0.00190
F14 -0.00659 -0.01335 0.00862
F15 -0.00057 -0.00125 -0.00069
F16 0.00091 0.00232 -0.00100
F17 -0.00225 0.00005 0.00060
F18 -0.00043 -0.00197 -0.00065
F19 0.00495 -0.00021 -0.00729
F20 0.15948 0.02199 -0.01014
F21 -0.01127 0.00786 0.02419
F22 0.00130 -0.00140 -0.00009
F23 -0.00108 0.00149 -0.00375
F24 -0.00225 0.01482 0.00247
F25 -0.00075 -0.00148 -0.00253
F26 -0.00315 -0.01263 -0.00884
F27 -0.02746 -0.00286 -0.00560
F28 -0.00140 -0.00036 -0.00149
Mg1 -0.00036 -0.00612 0.00156
Mg2 -0.00068 0.00031 -0.00026
Mg3 -0.00045 0.00431 0.00510
Mg4 -0.00095 0.00026 0.00276
Mg5 0.00052 0.00207 0.00353
Zn1 -0.01171 0.00118 0.01066
Zn2 0.00048 0.00116 0.00178
Zn3 -0.00275 -0.00177 -0.00422
Zn4 -0.00172 -0.00092 0.00203
Zn5 -0.08671 -0.01646 0.00292
Zn6 0.00077 0.00536 0.00376
Zn7 -0.00031 0.00373 -0.00256
Zn8 -0.00027 0.00343 0.00050
Sn1 -0.00768 -0.00754 -0.00574
Sn2 -0.00004 -0.00324 0.00068
Sn3 0.00100 0.00298 -0.00028
Sn4 0.00431 -0.00396 0.00128
Sn5 0.00500 0.00365 -0.00011

F20 moved by 0.00137 0.01494 0.00003
O1 -0.00122 0.00235 0.00123
O2 0.00104 0.00092 -0.00148
O3 0.00105 0.00063 0.00032
O4 -0.00083 0.00257 -0.00160
F1 0.00008 0.00098 -0.00035
F2 0.00062 -0.00019 -0.00053
F3 0.00028 0.00518 -0.00297
F4 0.00025 0.00086 -0.00057
F5 -0.00072 -0.00409 0.00296
F6 -0.00083 -0.00002 0.00025
F7 0.00001 -0.00068 0.00294
F8 0.00090 -0.00005 -0.00294
F9 -0.00468 -0.00591 -0.00324
F10 0.00027 0.00039 -0.00066
F11 -0.00096 0.00013 -0.00004
F12 0.00368 -0.00070 0.00307
F13 0.00016 -0.00063 0.00098
F14 0.00332 0.00825 -0.00875
F15 -0.00027 0.00027 0.00003
F16 0.00049 0.00139 -0.00147
F17 -0.00124 0.00047 0.00005
F18 -0.00134 0.00043 -0.00193
F19 -0.00485 0.00037 0.00811
F20 -0.03585 -0.04595 -0.01577
F21 -0.01455 -0.00057 0.00858
F22 -0.00077 0.00137 0.00040
F23 -0.00046 0.00034 -0.00152
F24 -0.00691 0.01398 0.00512
F25 0.00063 0.00073 -0.00403
F26 0.00360 0.00709 0.00268
F27 -0.00481 -0.00347 -0.00208
F28 0.00086 -0.00051 -0.00005
Mg1 0.00130 -0.00077 0.00084
Mg2 -0.00037 -0.00107 0.00188
Mg3 -0.00072 0.00240 -0.00512
Mg4 0.00010 0.00191 0.00356
Mg5 -0.00075 0.00105 -0.00284
Zn1 0.00047 0.00677 0.00216
Zn2 0.00119 -0.00082 0.00112
Zn3 0.00133 -0.00281 0.00202
Zn4 -0.00114 -0.00157 0.00055
Zn5 0.03307 0.00878 0.00055
Zn6 -0.00006 -0.00044 0.00421
Zn7 -0.00167 -0.00183 -0.00107
Zn8 0.00169 -0.00563 0.00170
Sn1 0.02645 0.01689 -0.00020
Sn2 -0.00103 -0.00149 0.00154
Sn3 -0.00032 0.00002 0.00061
Sn4 0.00292 -0.00530 -0.00057
Sn5 0.00055 -0.00197 0.00229

F20 moved by -0.00137 -0.01494 -0.00003
O1 -0.00227 -0.00258 0.00053
O2 0.00069 -0.00105 0.00151
O3 -0.00072 -0.00553 0.00205
O4 -0.00083 -0.00288 -0.00177
F1 0.00008 -0.00031 -0.00029
F2 0.00073 -0.00114 0.00004
F3 0.00167 -0.00398 0.00288
F4 -0.00023 0.00073 -0.00054
F5 -0.00007 0.00407 -0.00159
F6 -0.00068 -0.00107 -0.00201
F7 0.00021 -0.00095 -0.00444
F8 -0.00165 0.00041 0.00168
F9 0.00215 0.00583 0.00368
F10 0.00059 -0.00074 -0.00057
F11 -0.00047 0.00024 0.00002
F12 -0.00104 0.00018 -0.00418
F13 0.00023 -0.00073 -0.00257
F14 -0.00650 -0.00798 0.00628
F15 -0.00038 -0.00108 -0.00160
F16 0.00079 0.00300 -0.00175
F17 -0.00085 -0.00130 0.00152
F18 -0.00062 -0.00241 0.00006
F19 0.00404 -0.00096 -0.00795
F20 0.03315 0.04598 0.01639
F21 -0.01016 0.00282 0.00680
F22 0.00061 -0.00151 -0.00033
F23 -0.00133 0.00123 -0.00453
F24 0.00832 -0.01163 -0.00398
F25 0.00063 -0.00175 -0.00236
F26 -0.00528 -0.00930 -0.00753
F27 -0.00226 0.00125 0.00105
F28 0.00083 -0.00026 -0.00302
Mg1 -0.00133 -0.00256 -0.00169
Mg2 -0.00052 -0.00027 0.00118
Mg3 0.00127 0.00058 0.00377
Mg4 -0.00081 0.00024 0.00707
Mg5 -0.00055 0.00269 0.00665
Zn1 0.00167 -0.00748 -0.00317
Zn2 0.00076 0.00157 0.00197
Zn3 -0.00132 -0.00180 -0.00454
Zn4 -0.00102 -0.00015 0.00271
Zn5 -0.02699 -0.01156 -0.00194
Zn6 0.00035 0.00595 0.00399
Zn7 0.00208 0.00452 -0.00435
Zn8 0.00215 0.00496 -0.00038
Sn1 0.00152 -0.01535 -0.00904
Sn2 -0.00071 -0.00301 0.00107
Sn3 -0.00049 0.00689 -0.00018
Sn4 0.00165 0.00307 0.00436
Sn5 0.00284 0.00512 -0.00097

F20 moved by 0.00008 0.00494 0.01416
O1 -0.00105 0.00154 0.00084
O2 0.00021 0.00012 0.00006
O3 0.00135 0.00018 -0.00111
O4 -0.00018 0.00141 -0.00173
F1 0.00007 -0.00088 0.00110
F2 0.00084 -0.00104 0.00079
F3 0.00167 -0.00179 -0.00195
F4 -0.00023 -0.00066 0.00163
F5 0.00786 -0.00423 0.00920
F6 -0.00073 0.00090 0.00245
F7 0.00145 0.00338 0.01068
F8 -0.00401 -0.00914 0.00591
F9 -0.00217 -0.00713 0.00357
F10 0.00114 -0.00061 0.00112
F11 -0.00035 -0.00027 0.00257
F12 0.00479 -0.00064 0.00636
F13 0.00027 0.00011 0.00231
F14 -0.00279 -0.00101 -0.00406
F15 -0.00036 0.00088 0.00247
F16 -0.00025 0.00069 0.00028
F17 -0.00168 -0.00100 -0.00141
F18 -0.00126 -0.00052 -0.00263
F19 -0.00703 0.00086 0.01462
F20 -0.00010 -0.03101 -0.07909
F21 -0.01889 0.00572 0.01967
F22 -0.00175 0.00260 0.00106
F23 -0.00052 0.00084 -0.00036
F24 -0.00663 0.01947 0.00153
F25 0.00078 0.00167 -0.00694
F26 0.00332 0.00753 -0.00111
F27 -0.01009 -0.00298 -0.00958
F28 -0.00005 0.00159 0.00176
Mg1 -0.00035 0.00343 -0.00263
Mg2 -0.00019 0.00063 -0.00402
Mg3 -0.00273 -0.00190 -0.00799
Mg4 0.00093 0.00107 -0.00113
Mg5 -0.00011 -0.00163 -0.00918
Zn1 -0.00180 0.00242 0.01407
Zn2 0.00122 -0.00090 -0.00174
Zn3 0.00215 0.00132 -0.00123
Zn4 -0.00157 -0.00076 -0.00105
Zn5 0.00545 0.00085 0.01119
Zn6 -0.00065 -0.00165 0.00331
Zn7 0.00080 0.00436 0.00112
Zn8 0.00119 -0.00454 0.00460
Sn1 0.02821 0.01633 0.01044
Sn2 -0.00094 0.00050 -0.00142
Sn3 -0.00088 0.00025 0.00400
Sn4 0.00387 -0.00693 -0.00071
Sn5 0.00172 0.00061 0.00237

F20 moved by -0.00008 -0.00494 -0.01416
O1 -0.00245 -0.00178 0.00094
O2 0.00153 -0.00024 -0.00007
O3 -0.00101 -0.00505 0.00348
O4 -0.00147 -0.00169 -0.00167
F1 0.00009 0.00156 -0.00172
F2 0.00051 -0.00028 -0.00130
F3 0.00031 0.00280 0.00198
F4 0.00026 0.00225 -0.00275
F5 -0.00885 0.00429 -0.00784
F6 -0.00079 -0.00196 -0.00420
F7 -0.00127 -0.00511 -0.01239
F8 0.00330 0.00967 -0.00719
F9 -0.00033 0.00700 -0.00309
F10 -0.00027 0.00026 -0.00232
F11 -0.00108 0.00065 -0.00258
F12 -0.00211 0.00010 -0.00741
F13 0.00012 -0.00149 -0.00387
F14 -0.00024 0.00150 0.00138
F15 -0.00028 -0.00166 -0.00404
F16 0.00153 0.00368 -0.00349
F17 -0.00040 0.00018 0.00297
F18 -0.00071 -0.00143 0.00074
F19 0.00615 -0.00148 -0.01436
F20 -0.00603 0.03053 0.07852
F21 -0.00616 -0.00329 -0.00382
F22 0.00156 -0.00271 -0.00099
F23 -0.00127 0.00069 -0.00565
F24 0.00790 -0.01709 -0.00018
F25 0.00050 -0.00265 0.00051
F26 -0.00495 -0.00962 -0.00358
F27 0.00300 0.00078 0.00860
F28 0.00175 -0.00237 -0.00479
Mg1 0.00029 -0.00678 0.00173
Mg2 -0.00070 -0.00200 0.00708
Mg3 0.00334 0.00491 0.00658
Mg4 -0.00164 0.00110 0.01170
Mg5 -0.00123 0.00538 0.01295
Zn1 0.00583 -0.00378 -0.01679
Zn2 0.00075 0.00161 0.00484
Zn3 -0.00212 -0.00593 -0.00121
Zn4 -0.00058 -0.00094 0.00427
Zn5 0.00158 -0.00401 -0.01255
Zn6 0.00093 0.00708 0.00492
Zn7 -0.00032 -0.00165 -0.00656
Zn8 0.00265 0.00380 -0.00329
Sn1 0.00080 -0.01369 -0.01747
Sn2 -0.00081 -0.00496 0.00404
Sn3 0.00004 0.00666 -0.00351
Sn4 0.00069 0.00470 0.00447
Sn5 0.00163 0.00248 -0.00103

F21 moved by 0.01500 0.00000 0.00000
O1 -0.00200 0.00001 0.00070
O2 0.00106 0.00053 -0.00007
O3 0.00015 -0.00703 0.00109
O4 0.00060 0.00004 -0.00251
F1 0.00006 0.00055 -0.00039
F2 0.00090 -0.00088 -0.00002
F3 -0.00019 0.00093 0.00052
F4 0.00018 0.00105 -0.00064
F5 -0.00052 0.00016 0.00046
F6 -0.00135 -0.00154 -0.00205
F7 -0.00017 -0.00083 -0.00057
F8 -0.00025 0.00069 -0.00104
F9 0.00153 -0.01178 0.00323
F10 0.00064 -0.00005 -0.00067
F11 -0.00100 0.00026 -0.00007
F12 0.01305 -0.00186 -0.00319
F13 -0.00027 -0.00082 -0.00138
F14 -0.00303 0.00554 -0.00073
F15 0.00016 0.00025 -0.00043
F16 -0.00202 0.00563 -0.00429
F17 0.00010 -0.00038 0.00193
F18 -0.00142 -0.00079 -0.00140
F19 0.00774 0.00481 0.01569
F20 -0.00270 -0.00203 -0.00564
F21 -0.11401 -0.00183 0.01052
F22 -0.00180 0.00060 -0.00003
F23 -0.00039 0.00017 -0.00227
F24 0.00087 0.00047 0.00041
F25 0.00344 0.00274 -0.00521
F26 -0.00094 -0.00129 -0.00190
F27 0.00499 -0.00362 -0.00259
F28 0.00125 -0.00067 -0.00180
Mg1 0.00017 -0.00204 -0.00062
Mg2 -0.00050 -0.00121 0.00145
Mg3 0.00076 0.00173 -0.00037
Mg4 0.01072 0.00223 0.01204
Mg5 -0.00391 0.00197 -0.00019
Zn1 -0.00005 0.00051 0.00125
Zn2 0.00152 0.00076 0.00138
Zn3 0.00455 -0.00101 -0.00128
Zn4 -0.00034 -0.00071 0.00211
Zn5 0.00591 -0.00533 -0.01139
Zn6 -0.00021 -0.00003 0.00355
Zn7 0.00028 0.00054 -0.00122
Zn8 0.00310 -0.00052 0.00030
Sn1 0.07964 0.01004 -0.00830
Sn2 -0.00280 -0.00343 0.00201
Sn3 -0.00443 0.00665 0.00051
Sn4 0.00143 -0.00047 0.00169
Sn5 -0.00055 0.00133 0.00139

F21 moved by -0.01500 0.00000 0.00000
O1 -0.00150 -0.00024 0.00106
O2 0.00069 -0.00064 0.00009
O3 0.00018 0.00212 0.00127
O4 -0.00224 -0.00036 -0.00089
F1 0.00009 0.00013 -0.00025
F2 0.00045 -0.00045 -0.00048
F3 0.00217 0.00014 -0.00051
F4 -0.00016 0.00055 -0.00048
F5 -0.00031 -0.00014 0.00080
F6 -0.00015 0.00044 0.00027
F7 0.00037 -0.00083 -0.00094
F8 -0.00051 -0.00025 -0.00022
F9 -0.00394 0.01150 -0.00277
F10 0.00024 -0.00029 -0.00055
F11 -0.00043 0.00012 0.00004
F12 -0.01048 0.00135 0.00229
F13 0.00066 -0.00055 -0.00022
F14 0.00000 -0.00513 -0.00178
F15 -0.00082 -0.00105 -0.00114
F16 0.00335 -0.00112 0.00096
F17 -0.00217 -0.00044 -0.00035
F18 -0.00054 -0.00118 -0.00048
F19 -0.00853 -0.00531 -0.01518
F20 -0.00057 0.00216 0.00637
F21 0.08221 0.00374 0.00532
F22 0.00162 -0.00073 0.00012
F23 -0.00142 0.00138 -0.00376
F24 0.00034 0.00208 0.00087
F25 -0.00210 -0.00372 -0.00121
F26 -0.00061 -0.00081 -0.00285
F27 -0.01199 0.00134 0.00149
F28 0.00045 -0.00013 -0.00128
Mg1 -0.00021 -0.00135 -0.00023
Mg2 -0.00039 -0.00015 0.00163
Mg3 -0.00022 0.00131 -0.00097
Mg4 -0.01155 -0.00004 -0.00131
Mg5 0.00264 0.00177 0.00399
Zn1 0.00232 -0.00134 -0.00233
Zn2 0.00043 -0.00001 0.00172
Zn3 -0.00449 -0.00366 -0.00123
Zn4 -0.00180 -0.00101 0.00117
Zn5 0.00051 0.00215 0.00987
Zn6 0.00051 0.00549 0.00465
Zn7 0.00016 0.00213 -0.00421
Zn8 0.00074 -0.00018 0.00102
Sn1 -0.04466 -0.00797 -0.00198
Sn2 0.00100 -0.00106 0.00059
Sn3 0.00359 0.00021 -0.00002
Sn4 0.00313 -0.00175 0.00209
Sn5 0.00390 0.00182 -0.00007

F21 moved by 0.00137 0.01494 0.00003
O1 -0.00184 0.00069 0.00058
O2 0.00221 0.00198 -0.00029
O3 0.00106 0.00654 0.00134
O4 -0.00153 0.00312 0.00016
F1 -0.00007 0.00080 -0.00103
F2 0.00044 0.00064 -0.00033
F3 0.00207 0.00003 -0.00130
F4 0.00005 0.00157 -0.00091
F5 -0.00026 -0.00075 0.00152
F6 -0.00095 0.00010 0.00086
F7 0.00011 -0.00074 0.00009
F8 -0.00047 -0.00065 -0.00047
F9 -0.01291 0.00120 -0.00009
F10 0.00057 0.00052 -0.00178
F11 -0.00072 0.00053 0.00006
F12 0.00263 -0.00215 0.00042
F13 0.00032 -0.00170 -0.00079
F14 0.00150 0.01543 0.00205
F15 -0.00026 0.00003 -0.00027
F16 0.00121 0.00856 -0.01087
F17 -0.00234 -0.00006 -0.00246
F18 -0.00118 0.00092 -0.00073
F19 0.00698 -0.00248 0.00713
F20 -0.00837 -0.00117 0.00505
F21 -0.02400 -0.04254 0.00557
F22 0.00078 0.00146 0.00019
F23 -0.00116 0.00021 -0.00297
F24 0.00026 0.00210 0.00122
F25 -0.00288 0.00042 -0.00333
F26 -0.00079 0.00016 -0.00117
F27 0.00070 -0.00263 -0.00070
F28 0.00086 -0.00031 -0.00098
Mg1 -0.00031 -0.00118 0.00078
Mg2 -0.00047 -0.00143 0.00157
Mg3 0.00019 0.00188 -0.00242
Mg4 0.00003 0.01276 0.01121
Mg5 -0.00132 0.00178 0.00021
Zn1 0.00200 -0.00050 -0.00249
Zn2 0.00113 -0.00229 0.00066
Zn3 0.00199 -0.00910 0.00086
Zn4 -0.00022 -0.00057 0.00366
Zn5 0.00079 -0.00128 -0.01193
Zn6 -0.00010 0.00060 0.00365
Zn7 0.00090 0.00111 -0.00112
Zn8 0.00126 -0.00311 -0.00003
Sn1 0.03306 0.01889 -0.00265
Sn2 -0.00327 -0.00428 0.00301
Sn3 -0.00073 0.00105 -0.00282
Sn4 0.00283 -0.00241 0.00202
Sn5 0.00018 -0.00371 0.00006

F21 moved by -0.00137 -0.01494 -0.00003
O1 -0.00165 -0.00092 0.00118
O2 -0.00048 -0.00211 0.00033
O3 -0.00072 -0.01138 0.00103
O4 -0.00013 -0.00345 -0.00352
F1 0.00022 -0.00012 0.00039
F2 0.00091 -0.00197 -0.00016
F3 -0.00007 0.00102 0.00131
F4 -0.00003 0.00003 -0.00021
F5 -0.00058 0.00077 -0.00025
F6 -0.00056 -0.00121 -0.00261
F7 0.00010 -0.00092 -0.00162
F8 -0.00029 0.00106 -0.00078
F9 0.01059 -0.00130 0.00054
F10 0.00030 -0.00086 0.00057
F11 -0.00071 -0.00016 -0.00008
F12 0.00001 0.00162 -0.00160
F13 0.00007 0.00035 -0.00081
F14 -0.00468 -0.01560 -0.00474
F15 -0.00039 -0.00086 -0.00130
F16 0.00009 -0.00423 0.00784
F17 0.00023 -0.00075 0.00398
F18 -0.00077 -0.00290 -0.00114
F19 -0.00782 0.00173 -0.00700
F20 0.00518 0.00139 -0.00423
F21 -0.00058 0.04569 0.01022
F22 -0.00092 -0.00154 -0.00011
F23 -0.00064 0.00137 -0.00309
F24 0.00095 0.00047 0.00006
F25 0.00408 -0.00145 -0.00305
F26 -0.00076 -0.00225 -0.00360
F27 -0.00775 0.00043 -0.00027
F28 0.00084 -0.00048 -0.00210
Mg1 0.00026 -0.00219 -0.00163
Mg2 -0.00042 0.00010 0.00150
Mg3 0.00036 0.00115 0.00108
Mg4 -0.00072 -0.01067 -0.00081
Mg5 0.00002 0.00199 0.00366
Zn1 0.00024 -0.00035 0.00136
Zn2 0.00083 0.00303 0.00242
Zn3 -0.00202 0.00451 -0.00341
Zn4 -0.00193 -0.00117 -0.00040
Zn5 0.00576 -0.00196 0.01052
Zn6 0.00038 0.00494 0.00455
Zn7 -0.00045 0.00159 -0.00433
Zn8 0.00256 0.00242 0.00137
Sn1 -0.00535 -0.01755 -0.00689
Sn2 0.00154 -0.00023 -0.00041
Sn3 -0.00011 0.00592 0.00319
Sn4 0.00175 0.00016 0.00178
Sn5 0.00324 0.00688 0.00124

F21 moved by 0.00008 0.00494 0.01416
O1 -0.00184 -0.00011 0.00207
O2 0.00059 -0.00056 -0.00242
O3 0.00063 -0.00332 0.00173
O4 -0.00054 -0.00016 -0.00464
F1 0.00021 -0.00032 0.00053
F2 0.00074 -0.00055 -0.00094
F3 0.00110 -0.00007 0.00025
F4 -0.00002 0.00046 0.00005
F5 -0.00021 -0.00057 0.00367
F6 -0.00129 0.00365 0.00222
F7 0.00046 0.00024 0.00220
F8 -0.00052 -0.00092 0.00109
F9 -0.00230 0.00066 -0.00298
F10 -0.00008 -0.00080 0.00028
F11 -0.00053 0.00061 0.00085
F12 -0.00562 -0.00035 0.00187
F13 0.00019 -0.00140 0.00282
F14 0.00050 0.01307 -0.00327
F15 -0.00004 0.00140 -0.00073
F16 -0.00024 -0.00787 0.00371
F17 -0.00106 -0.00065 0.00113
F18 -0.00126 0.00004 -0.00152
F19 0.02697 0.00644 0.01842
F20 -0.01894 0.00189 0.01285
F21 -0.01116 -0.01570 -0.08586
F22 0.00061 0.00145 -0.00149
F23 0.00017 -0.00057 -0.00018
F24 -0.00016 0.00376 0.00149
F25 0.00120 -0.00088 -0.00316
F26 -0.00090 0.00106 -0.00018
F27 0.00174 -0.00113 0.00158
F28 0.00062 0.00031 0.00076
Mg1 0.00000 -0.00041 -0.00241
Mg2 -0.00046 -0.00099 0.00028
Mg3 0.00036 -0.00005 -0.00619
Mg4 -0.00371 0.00892 0.04491
Mg5 -0.00276 -0.00064 -0.00373
Zn1 0.00285 -0.00251 -0.00692
Zn2 0.00158 -0.00313 0.00264
Zn3 0.00022 -0.00198 0.00397
Zn4 -0.00198 0.00092 -0.00160
Zn5 -0.00117 -0.00970 -0.01341
Zn6 -0.00096 0.00190 0.00602
Zn7 0.00035 0.00239 -0.00351
Zn8 0.00259 -0.00232 -0.00021
Sn1 0.00998 0.00802 0.02207
Sn2 0.00140 0.00127 0.00161
Sn3 0.00045 0.00190 0.00264
Sn4 0.00185 -0.00162 -0.00097
Sn5 0.00036 -0.00103 0.00257

F21 moved by -0.00008 -0.00494 -0.01416
O1 -0.00166 -0.00014 -0.00030
O2 0.00114 0.00043 0.00244
O3 -0.00032 -0.00166 0.00065
O4 -0.00113 -0.00015 0.00123
F1 -0.00005 0.00099 -0.00116
F2 0.00061 -0.00076 0.00043
F3 0.00087 0.00115 -0.00022
F4 0.00004 0.00116 -0.00118
F5 -0.00064 0.00060 -0.00244
F6 -0.00023 -0.00468 -0.00395
F7 -0.00024 -0.00191 -0.00373
F8 -0.00024 0.00138 -0.00236
F9 -0.00025 -0.00055 0.00337
F10 0.00094 0.00046 -0.00150
F11 -0.00089 -0.00022 -0.00089
F12 0.00816 -0.00020 -0.00303
F13 0.00020 0.00000 -0.00438
F14 -0.00362 -0.01304 0.00084
F15 -0.00061 -0.00219 -0.00086
F16 0.00153 0.01218 -0.00694
F17 -0.00102 -0.00016 0.00047
F18 -0.00070 -0.00202 -0.00034
F19 -0.02706 -0.00691 -0.01766
F20 0.01639 -0.00185 -0.01260
F21 -0.01327 0.01788 0.09602
F22 -0.00075 -0.00156 0.00154
F23 -0.00195 0.00212 -0.00585
F24 0.00139 -0.00125 -0.00021
F25 0.00009 -0.00017 -0.00322
F26 -0.00065 -0.00320 -0.00458
F27 -0.00895 -0.00106 -0.00254
F28 0.00107 -0.00112 -0.00384
Mg1 -0.00004 -0.00301 0.00155
Mg2 -0.00043 -0.00038 0.00281
Mg3 0.00020 0.00309 0.00483
Mg4 0.00196 -0.00628 -0.02905
Mg5 0.00143 0.00439 0.00756
Zn1 -0.00068 0.00169 0.00587
Zn2 0.00038 0.00383 0.00049
Zn3 -0.00027 -0.00269 -0.00649
Zn4 -0.00018 -0.00261 0.00485
Zn5 0.00778 0.00657 0.01184
Zn6 0.00125 0.00362 0.00222
Zn7 0.00008 0.00029 -0.00197
Zn8 0.00125 0.00167 0.00151
Sn1 0.01765 -0.00657 -0.03165
Sn2 -0.00314 -0.00578 0.00102
Sn3 -0.00123 0.00504 -0.00214
Sn4 0.00271 -0.00057 0.00474
Sn5 0.00305 0.00420 -0.00125

F22 moved by 0.01500 0.00000 0.00000
O1 -0.00165 -0.00025 -0.00003
O2 0.00250 -0.01014 0.00004
O3 -0.00070 -0.00612 0.00219
O4 0.01933 -0.00222 0.00349
F1 0.00018 0.00056 0.00033
F2 0.00307 0.00809 0.00390
F3 -0.00077 0.00038 0.00045
F4 0.00191 0.00057 -0.00101
F5 -0.00045 0.00050 0.00027
F6 0.00320 0.00675 -0.01001
F7 -0.00100 -0.00101 -0.00032
F8 -0.00040 0.00078 -0.00010
F9 -0.00179 -0.00191 0.00108
F10 0.00030 -0.00051 -0.00045
F11 -0.00345 -0.00091 -0.00237
F12 0.00279 -0.00052 -0.00020
F13 -0.00007 0.00014 -0.00113
F14 -0.00262 0.00031 -0.00108
F15 0.00833 -0.00352 0.01783
F16 0.00007 0.00184 -0.00158
F17 0.00145 -0.00114 0.00341
F18 -0.00223 0.01157 -0.00939
F19 -0.00257 -0.00132 0.00060
F20 -0.00298 -0.00048 -0.00114
F21 -0.01406 0.00216 0.00810
F22 -0.16674 -0.02658 0.02241
F23 -0.00061 0.00042 -0.00267
F24 0.00111 0.00099 0.00037
F25 0.01293 -0.00404 -0.01260
F26 -0.00100 -0.00104 -0.00260
F27 -0.00240 -0.00106 -0.00102
F28 0.00186 -0.00081 -0.00116
Mg1 0.00014 -0.00166 -0.00065
Mg2 0.00016 -0.00393 -0.00310
Mg3 0.00059 0.00067 0.00178
Mg4 -0.00021 -0.00264 0.00534
Mg5 -0.00079 0.00623 -0.00053
Zn1 0.00085 -0.00034 -0.00055
Zn2 0.01391 -0.00431 -0.00948
Zn3 0.00450 -0.00486 -0.00243
Zn4 -0.00052 -0.00095 0.00170
Zn5 0.00380 -0.00264 -0.00052
Zn6 0.11351 0.02804 -0.00090
Zn7 -0.00001 0.00173 -0.00096
Zn8 0.00502 0.00002 0.00341
Sn1 0.01760 0.00289 -0.00463
Sn2 -0.00292 -0.00071 0.00225
Sn3 -0.00908 0.00656 -0.00750
Sn4 0.00092 -0.00031 0.00174
Sn5 -0.00104 0.00473 -0.00060

F22 moved by -0.01500 0.00000 0.00000
O1 -0.00185 0.00002 0.00178
O2 -0.00069 0.01001 -0.00002
O3 0.00106 0.00125 0.00018
O4 -0.02174 0.00219 -0.00701
F1 -0.00003 0.00012 -0.00097
F2 -0.00174 -0.00927 -0.00431
F3 0.00276 0.00069 -0.00046
F4 -0.00187 0.00102 -0.00013
F5 -0.00038 -0.00048 0.00099
F6 -0.00470 -0.00791 0.00837
F7 0.00120 -0.00065 -0.00120
F8 -0.00036 -0.00036 -0.00116
F9 -0.00072 0.00189 -0.00067
F10 0.00057 0.00016 -0.00078
F11 0.00202 0.00127 0.00229
F12 -0.00016 -0.00002 -0.00093
F13 0.00047 -0.00151 -0.00046
F14 -0.00046 0.00001 -0.00145
F15 -0.00890 0.00264 -0.01901
F16 0.00123 0.00255 -0.00164
F17 -0.00354 0.00033 -0.00189
F18 0.00016 -0.01343 0.00745
F19 0.00173 0.00077 -0.00046
F20 -0.00022 0.00064 0.00196
F21 -0.01064 0.00014 0.00733
F22 0.15742 0.02145 -0.02319
F23 -0.00119 0.00114 -0.00338
F24 0.00010 0.00156 0.00091
F25 -0.01162 0.00298 0.00597
F26 -0.00055 -0.00106 -0.00216
F27 -0.00462 -0.00117 0.00004
F28 -0.00016 0.00001 -0.00192
Mg1 -0.00020 -0.00171 -0.00018
Mg2 -0.00101 0.00257 0.00618
Mg3 -0.00005 0.00235 -0.00312
Mg4 -0.00053 0.00480 0.00527
Mg5 -0.00048 -0.00246 0.00437
Zn1 0.00139 -0.00050 -0.00056
Zn2 -0.01339 0.00601 0.01421
Zn3 -0.00448 0.00028 -0.00007
Zn4 -0.00163 -0.00077 0.00157
Zn5 0.00277 -0.00050 -0.00087
Zn6 -0.10185 -0.01883 0.00823
Zn7 0.00048 0.00095 -0.00444
Zn8 -0.00119 -0.00071 -0.00212
Sn1 0.01026 -0.00141 -0.00492
Sn2 0.00117 -0.00378 0.00038
Sn3 0.00812 0.00034 0.00801
Sn4 0.00365 -0.00193 0.00205
Sn5 0.00437 -0.00166 0.00192

F22 moved by 0.00137 0.01494 0.00003
O1 -0.00139 -0.00068 0.00030
O2 -0.00631 0.01126 0.00220
O3 -0.00240 -0.00639 -0.00132
O4 -0.00605 -0.00442 -0.00409
F1 0.00001 0.00054 0.00087
F2 0.00390 0.00553 0.00335
F3 0.00030 0.00022 0.00101
F4 -0.00010 0.00074 0.00061
F5 -0.00050 -0.00012 0.00146
F6 0.00150 -0.00207 -0.00466
F7 -0.00013 -0.00100 -0.00103
F8 -0.00028 -0.00012 0.00040
F9 0.00055 0.00617 -0.00167
F10 0.00087 -0.00012 0.00021
F11 -0.00085 0.00015 0.00286
F12 0.00089 0.00038 -0.00180
F13 0.00027 0.00023 -0.00137
F14 -0.00160 0.00238 -0.00242
F15 -0.00024 -0.00475 0.00188
F16 0.00158 0.00436 -0.00161
F17 0.00009 -0.00101 0.00357
F18 0.00194 0.01093 -0.01039
F19 -0.00226 0.00581 -0.00352
F20 -0.00041 0.00135 0.00258
F21 -0.01186 0.00265 0.00881
F22 -0.03921 -0.05204 -0.00032
F23 -0.00140 0.00186 -0.00383
F24 0.00063 0.00236 0.00007
F25 0.00457 -0.00353 -0.00523
F26 -0.00092 -0.00018 -0.00270
F27 -0.00428 0.00022 0.00086
F28 0.00107 -0.00022 -0.00171
Mg1 0.00062 -0.00152 -0.00302
Mg2 -0.00134 0.00042 -0.00183
Mg3 0.00025 0.00124 0.00028
Mg4 -0.00315 -0.00303 0.00831
Mg5 0.00109 0.00284 0.00435
Zn1 0.00116 -0.00127 -0.00167
Zn2 -0.00577 0.01254 0.01058
Zn3 -0.00069 -0.00981 -0.00110
Zn4 -0.00108 -0.00217 0.00167
Zn5 0.00326 -0.00422 -0.00114
Zn6 0.04895 0.02192 0.00282
Zn7 -0.00031 0.00245 -0.00414
Zn8 0.00369 -0.00079 0.00473
Sn1 0.01412 -0.00716 -0.00736
Sn2 -0.00011 -0.00546 -0.00116
Sn3 -0.00367 0.01357 -0.00063
Sn4 0.00245 -0.00135 0.00261
Sn5 0.00253 0.00134 0.00332

F22 moved by -0.00137 -0.01494 -0.00003
O1 -0.00210 0.00044 0.00146
O2 0.00792 -0.01125 -0.00212
O3 0.00273 0.00150 0.00369
O4 0.00447 0.00404 0.00078
F1 0.00014 0.00013 -0.00150
F2 -0.00247 -0.00680 -0.00379
F3 0.00169 0.00084 -0.00100
F4 0.00013 0.00083 -0.00174
F5 -0.00033 0.00015 -0.00021
F6 -0.00302 0.00108 0.00292
F7 0.00035 -0.00065 -0.00049
F8 -0.00048 0.00055 -0.00167
F9 -0.00308 -0.00627 0.00210
F10 0.00000 -0.00024 -0.00142
F11 -0.00058 0.00021 -0.00291
F12 0.00175 -0.00090 0.00070
F13 0.00012 -0.00159 -0.00021
F14 -0.00151 -0.00208 -0.00011
F15 -0.00047 0.00398 -0.00357
F16 -0.00030 0.00001 -0.00160
F17 -0.00219 0.00019 -0.00201
F18 -0.00375 -0.01272 0.00834
F19 0.00153 -0.00663 0.00383
F20 -0.00281 -0.00119 -0.00181
F21 -0.01287 -0.00041 0.00658
F22 0.03800 0.05221 0.00019
F23 -0.00039 -0.00030 -0.00219
F24 0.00058 0.00019 0.00121
F25 -0.00333 0.00257 -0.00110
F26 -0.00063 -0.00193 -0.00206
F27 -0.00272 -0.00246 -0.00188
F28 0.00063 -0.00057 -0.00138
Mg1 -0.00066 -0.00186 0.00217
Mg2 0.00045 -0.00172 0.00493
Mg3 0.00030 0.00178 -0.00161
Mg4 0.00249 0.00521 0.00224
Mg5 -0.00242 0.00084 -0.00054
Zn1 0.00107 0.00042 0.00059
Zn2 0.00743 -0.01194 -0.00722
Zn3 0.00070 0.00520 -0.00141
Zn4 -0.00107 0.00046 0.00157
Zn5 0.00332 0.00108 -0.00022
Zn6 -0.04746 -0.01676 0.00530
Zn7 0.00075 0.00024 -0.00132
Zn8 0.00016 0.00011 -0.00340
Sn1 0.01368 0.00882 -0.00207
Sn2 -0.00163 0.00099 0.00375
Sn3 0.00290 -0.00673 0.00105
Sn4 0.00211 -0.00087 0.00116
Sn5 0.00087 0.00187 -0.00201

F22 moved by 0.00008 0.00494 0.01416
O1 -0.00183 -0.00110 0.00243
O2 -0.00559 0.01254 -0.00253
O3 0.00234 -0.00821 0.00148
O4 -0.00617 -0.00265 -0.01190
F1 0.00017 0.00129 0.00142
F2 0.00303 0.00419 -0.00063
F3 0.00052 0.00089 0.00200
F4 -0.00065 0.00258 0.00107
F5 -0.00070 0.00022 0.00301
F6 -0.00559 -0.00931 0.00599
F7 0.00046 -0.00132 0.00095
F8 -0.00005 0.00094 0.00167
F9 0.00024 0.00444 -0.00180
F10 0.00058 0.00046 0.00052
F11 -0.00006 0.00358 0.00754
F12 0.00063 -0.00115 -0.00241
F13 0.00044 -0.00197 0.00003
F14 -0.00115 0.00089 -0.00243
F15 0.00740 -0.00293 0.00569
F16 0.00139 0.00314 -0.00178
F17 -0.00004 -0.00084 0.00597
F18 -0.00236 -0.00513 -0.00235
F19 0.00041 -0.00295 -0.00276
F20 -0.00105 0.00085 0.00208
F21 -0.01221 0.00178 0.00651
F22 0.01406 -0.01917 -0.04718
F23 -0.00049 0.00039 -0.00181
F24 0.00041 0.00129 0.00067
F25 0.00270 -0.00193 0.00013
F26 -0.00074 -0.00150 -0.00149
F27 -0.00371 0.00018 0.00097
F28 0.00052 -0.00117 0.00016
Mg1 0.00173 -0.00368 -0.00618
Mg2 -0.00293 -0.00358 -0.00262
Mg3 0.00034 0.00301 -0.00503
Mg4 -0.00062 0.00367 0.00874
Mg5 -0.00069 0.00607 0.00106
Zn1 0.00080 -0.00103 -0.00369
Zn2 -0.00942 0.00994 0.02350
Zn3 -0.00177 -0.00548 0.00257
Zn4 -0.00165 -0.00109 0.00003
Zn5 0.00356 -0.00352 -0.00186
Zn6 0.00707 0.00845 0.01489
Zn7 -0.00112 0.00108 -0.00785
Zn8 0.00239 0.00157 -0.00081
Sn1 0.01205 -0.00408 -0.00126
Sn2 0.00037 -0.00562 -0.00023
Sn3 -0.00673 0.01253 0.00163
Sn4 0.00174 0.00079 -0.00008
Sn5 0.00193 0.00269 0.00594

F22 moved by -0.00008 -0.00494 -0.01416
O1 -0.00167 0.00088 -0.00066
O2 0.00729 -0.01255 0.00249
O3 -0.00202 0.00337 0.00089
O4 0.00464 0.00233 0.00857
F1 -0.00002 -0.00061 -0.00206
F2 -0.00164 -0.00555 0.00008
F3 0.00147 0.00018 -0.00197
F4 0.00067 -0.00099 -0.00222
F5 -0.00013 -0.00021 -0.00174
F6 0.00400 0.00809 -0.00768
F7 -0.00025 -0.00034 -0.00248
F8 -0.00071 -0.00052 -0.00293
F9 -0.00276 -0.00451 0.00221
F10 0.00028 -0.00079 -0.00174
F11 -0.00134 -0.00314 -0.00742
F12 0.00200 0.00062 0.00130
F13 -0.00004 0.00060 -0.00162
F14 -0.00194 -0.00059 -0.00010
F15 -0.00790 0.00209 -0.00730
F16 -0.00010 0.00125 -0.00144
F17 -0.00206 0.00004 -0.00445
F18 0.00040 0.00302 0.00061
F19 -0.00123 0.00240 0.00290
F20 -0.00215 -0.00068 -0.00126
F21 -0.01249 0.00051 0.00892
F22 -0.01158 0.01837 0.04585
F23 -0.00130 0.00117 -0.00424
F24 0.00080 0.00127 0.00062
F25 -0.00147 0.00099 -0.00650
F26 -0.00081 -0.00061 -0.00326
F27 -0.00331 -0.00241 -0.00196
F28 0.00117 0.00037 -0.00325
Mg1 -0.00176 0.00029 0.00532
Mg2 0.00200 0.00224 0.00573
Mg3 0.00021 0.00003 0.00367
Mg4 -0.00010 -0.00152 0.00188
Mg5 -0.00060 -0.00233 0.00280
Zn1 0.00143 0.00019 0.00258
Zn2 0.00944 -0.00823 -0.01896
Zn3 0.00175 0.00091 -0.00505
Zn4 -0.00051 -0.00064 0.00323
Zn5 0.00301 0.00041 0.00046
Zn6 -0.00761 -0.00312 -0.00679
Zn7 0.00157 0.00160 0.00243
Zn8 0.00142 -0.00228 0.00208
Sn1 0.01580 0.00564 -0.00829
Sn2 -0.00211 0.00112 0.00286
Sn3 0.00593 -0.00576 -0.00134
Sn4 0.00283 -0.00304 0.00386
Sn5 0.00147 0.00049 -0.00465

F23 moved by 0.01500 0.00000 0.00000
O1 -0.00846 0.00741 -0.02207
O2 0.00366 -0.00070 0.00044
O3 0.00623 -0.00536 0.01048
O4 -0.00150 -0.00092 -0.00061
F1 -0.00252 0.00960 -0.00174
F2 0.00030 -0.00045 0.00079
F3 0.00213 0.00097 -0.00061
F4 -0.00034 0.00042 0.00009
F5 0.00022 0.00003 0.00030
F6 0.00019 -0.00228 0.00003
F7 -0.00120 -0.00798 -0.00394
F8 -0.00093 0.00079 -0.00124
F9 -0.00187 0.00047 0.00098
F10 0.00259 0.00106 -0.00040
F11 -0.00023 0.00035 0.00052
F12 0.00681 0.00195 -0.00709
F13 0.02048 -0.01146 0.00053
F14 -0.00099 0.00087 -0.00110
F15 -0.00084 -0.00016 -0.00050
F16 0.00578 0.00469 0.00359
F17 -0.00211 -0.00382 -0.00001
F18 -0.00066 -0.00106 -0.00131
F19 -0.00024 -0.00574 0.01125
F20 -0.00142 0.00050 0.00065
F21 -0.01183 0.00084 0.00894
F22 0.00021 -0.00060 0.00065
F23 -0.08108 -0.02086 -0.00764
F24 -0.00344 0.00525 -0.00054
F25 -0.00062 -0.00041 -0.00421
F26 0.00081 -0.00043 -0.00379
F27 -0.00358 -0.00074 -0.00027
F28 0.00593 0.00551 0.00130
Mg1 -0.00129 -0.00192 0.00055
Mg2 0.00027 -0.00280 0.00026
Mg3 -0.00392 0.00630 0.00231
Mg4 -0.00536 0.00352 -0.00019
Mg5 0.01119 0.01350 -0.00153
Zn1 0.00330 -0.00203 0.00063
Zn2 0.00058 0.00144 -0.00010
Zn3 -0.00030 -0.00451 -0.00349
Zn4 0.01869 0.00951 0.00350
Zn5 0.00276 -0.00189 -0.00049
Zn6 0.00062 0.00302 0.00357
Zn7 0.00263 -0.00084 -0.00037
Zn8 -0.00316 0.00020 0.00382
Sn1 0.01516 0.00029 -0.00797
Sn2 -0.00386 -0.00481 -0.00283
Sn3 0.00045 0.00711 -0.00092
Sn4 0.02821 -0.00410 0.02221
Sn5 0.00254 0.00029 -0.00245

F23 moved by -0.01500 0.00000 0.00000
O1 0.00506 -0.00766 0.02392
O2 -0.00192 0.00056 -0.00043
O3 -0.00588 0.00046 -0.00814
O4 -0.00016 0.00061 -0.00277
F1 0.00273 -0.00901 0.00113
F2 0.00105 -0.00088 -0.00129
F3 -0.00014 0.00009 0.00063
F4 0.00036 0.00117 -0.00121
F5 -0.00105 -0.00001 0.00097
F6 -0.00169 0.00122 -0.00180
F7 0.00150 0.00626 0.00238
F8 0.00016 -0.00038 -0.00001
F9 -0.00063 -0.00048 -0.00058
F10 -0.00172 -0.00137 -0.00081
F11 -0.00119 0.00002 -0.00054
F12 -0.00419 -0.00241 0.00582
F13 -0.02079 0.01041 -0.00216
F14 -0.00210 -0.00056 -0.00144
F15 0.00019 -0.00068 -0.00106
F16 -0.00456 -0.00033 -0.00689
F17 0.00003 0.00301 0.00156
F18 -0.00130 -0.00091 -0.00056
F19 -0.00046 0.00516 -0.01110
F20 -0.00178 -0.00034 0.00015
F21 -0.01286 0.00146 0.00648
F22 -0.00037 0.00047 -0.00058
F23 0.08195 0.02441 0.00016
F24 0.00463 -0.00265 0.00179
F25 0.00189 -0.00059 -0.00219
F26 -0.00236 -0.00167 -0.00095
F27 -0.00344 -0.00149 -0.00072
F28 -0.00421 -0.00613 -0.00431
Mg1 0.00125 -0.00146 -0.00141
Mg2 -0.00115 0.00147 0.00281
Mg3 0.00443 -0.00334 -0.00370
Mg4 0.00464 -0.00140 0.01088
Mg5 -0.01260 -0.00964 0.00531
Zn1 -0.00104 0.00121 -0.00172
Zn2 0.00138 -0.00070 0.00319
Zn3 0.00029 -0.00009 0.00101
Zn4 -0.02338 -0.01338 0.00029
Zn5 0.00381 -0.00126 -0.00090
Zn6 -0.00033 0.00249 0.00462
Zn7 -0.00218 0.00352 -0.00508
Zn8 0.00699 -0.00088 -0.00250
Sn1 0.01267 0.00125 -0.00155
Sn2 0.00216 0.00028 0.00539
Sn3 -0.00127 -0.00020 0.00137
Sn4 -0.02328 0.00155 -0.01729
Sn5 0.00084 0.00286 0.00378

F23 moved by 0.00137 0.01494 0.00003
O1 -0.00150 0.00276 -0.01741
O2 -0.00075 0.00291 0.00179
O3 -0.00004 -0.00023 -0.00114
O4 -0.00039 0.00128 -0.00273
F1 -0.00116 0.01418 -0.00183
F2 0.00064 0.00077 0.00011
F3 0.00181 0.00197 -0.00031
F4 -0.00025 0.00292 -0.00100
F5 -0.00052 0.00169 0.00171
F6 -0.00085 0.00097 -0.00198
F7 -0.00757 0.01640 0.00736
F8 -0.00024 0.00423 -0.00091
F9 -0.00153 -0.00195 0.00080
F10 0.00176 0.00005 -0.00104
F11 -0.00073 0.00225 -0.00033
F12 0.00762 -0.00110 -0.00767
F13 0.00262 -0.00955 0.00073
F14 -0.00170 -0.00100 -0.00049
F15 -0.00001 0.00401 -0.00311
F16 0.00158 0.00042 0.00123
F17 -0.00174 -0.00067 0.00073
F18 -0.00122 -0.00103 -0.00214
F19 -0.00649 0.00174 -0.01431
F20 -0.00229 -0.00025 0.00065
F21 -0.01291 0.00060 0.00659
F22 -0.00042 0.00100 -0.00071
F23 -0.03059 -0.11365 0.04926
F24 0.00390 -0.00475 0.00275
F25 0.00020 0.00049 -0.00441
F26 -0.00115 -0.00381 -0.00086
F27 -0.00301 -0.00131 0.00007
F28 0.01054 0.00726 0.00541
Mg1 -0.00031 -0.00471 0.00004
Mg2 -0.00054 -0.00725 0.00102
Mg3 0.00199 0.00288 -0.00199
Mg4 -0.00020 0.00473 0.00545
Mg5 0.00915 0.04327 -0.01081
Zn1 0.00000 -0.00325 -0.00746
Zn2 0.00116 -0.00318 0.00307
Zn3 0.00065 -0.00166 -0.00251
Zn4 0.01800 0.02025 -0.00086
Zn5 0.00341 -0.00033 -0.00199
Zn6 0.00003 0.00053 0.00631
Zn7 0.00140 -0.00314 -0.00059
Zn8 0.00032 0.00343 0.00205
Sn1 0.01383 0.00322 -0.00051
Sn2 -0.00106 -0.00111 0.00268
Sn3 -0.00041 0.00121 0.00151
Sn4 -0.00241 0.01502 -0.01301
Sn5 0.00132 0.00152 0.00077

F23 moved by -0.00137 -0.01494 -0.00003
O1 -0.00203 -0.00290 0.01943
O2 0.00249 -0.00305 -0.00181
O3 0.00030 -0.00463 0.00334
O4 -0.00125 -0.00158 -0.00068
F1 0.00127 -0.01393 0.00126
F2 0.00071 -0.00209 -0.00064
F3 0.00017 -0.00088 0.00033
F4 0.00028 -0.00130 -0.00013
F5 -0.00032 -0.00165 -0.00042
F6 -0.00066 -0.00205 0.00019
F7 0.00752 -0.01755 -0.00865
F8 -0.00052 -0.00378 -0.00032
F9 -0.00098 0.00192 -0.00040
F10 -0.00089 -0.00035 -0.00015
F11 -0.00072 -0.00186 0.00029
F12 -0.00497 0.00053 0.00651
F13 -0.00214 0.00812 -0.00229
F14 -0.00139 0.00130 -0.00205
F15 -0.00064 -0.00476 0.00149
F16 -0.00029 0.00397 -0.00447
F17 -0.00034 -0.00007 0.00084
F18 -0.00075 -0.00095 0.00025
F19 0.00563 -0.00240 0.01435
F20 -0.00092 0.00042 0.00017
F21 -0.01180 0.00170 0.00882
F22 0.00025 -0.00113 0.00077
F23 0.02944 0.11087 -0.05363
F24 -0.00268 0.00724 -0.00142
F25 0.00108 -0.00148 -0.00201
F26 -0.00041 0.00166 -0.00388
F27 -0.00400 -0.00092 -0.00105
F28 -0.00857 -0.00779 -0.00835
Mg1 0.00028 0.00128 -0.00092
Mg2 -0.00036 0.00590 0.00208
Mg3 -0.00144 0.00020 0.00062
Mg4 -0.00051 -0.00256 0.00515
Mg5 -0.00920 -0.03495 0.01245
Zn1 0.00222 0.00239 0.00624
Zn2 0.00081 0.00390 0.00006
Zn3 -0.00065 -0.00295 0.00003
Zn4 -0.02193 -0.02283 0.00439
Zn5 0.00316 -0.00280 0.00058
Zn6 0.00025 0.00496 0.00194
Zn7 -0.00097 0.00576 -0.00491
Zn8 0.00355 -0.00409 -0.00071
Sn1 0.01399 -0.00167 -0.00897
Sn2 -0.00068 -0.00340 -0.00010
Sn3 -0.00041 0.00565 -0.00102
Sn4 0.00693 -0.01704 0.01673
Sn5 0.00204 0.00166 0.00062

F23 moved by 0.00008 0.00494 0.01416
O1 -0.00857 -0.01075 0.00832
O2 -0.00061 0.00409 0.00568
O3 0.00289 -0.00411 0.01256
O4 -0.00130 0.00010 0.00063
F1 -0.00014 0.00569 -0.00425
F2 0.00071 0.00029 0.00085
F3 0.00044 -0.00047 -0.00040
F4 -0.00018 0.00296 -0.00208
F5 -0.00040 0.00041 0.00040
F6 -0.00062 -0.00198 -0.00194
F7 -0.00326 0.00697 -0.00191
F8 -0.00044 0.00073 -0.00157
F9 -0.00156 0.00053 0.00186
F10 0.00039 -0.00071 -0.00462
F11 -0.00077 0.00049 -0.00083
F12 -0.00504 -0.00366 0.00482
F13 0.00257 -0.00273 -0.00520
F14 -0.00121 0.00060 0.00032
F15 -0.00041 -0.00152 -0.00108
F16 0.00236 0.00344 0.00018
F17 -0.00082 -0.00474 0.00046
F18 -0.00019 -0.00047 0.00165
F19 0.00612 -0.01012 0.01530
F20 -0.00115 0.00132 0.00264
F21 -0.01185 0.00096 0.01014
F22 0.00014 -0.00051 0.00127
F23 -0.01325 0.01391 -0.08286
F24 0.00091 0.00370 0.00229
F25 0.00074 -0.00149 -0.00125
F26 -0.00038 0.00103 -0.00217
F27 -0.00358 -0.00045 0.00065
F28 0.00482 0.00303 -0.00269
Mg1 -0.00046 -0.00144 0.00234
Mg2 -0.00081 -0.00236 0.00265
Mg3 0.00046 0.00203 0.00276
Mg4 -0.00213 0.00304 0.00468
Mg5 0.00132 0.00992 0.01011
Zn1 0.00083 -0.00392 -0.00150
Zn2 0.00070 -0.00006 0.00078
Zn3 0.00021 -0.00470 -0.00477
Zn4 -0.01003 -0.00573 0.01448
Zn5 0.00298 -0.00271 -0.00276
Zn6 0.00060 0.00320 0.00184
Zn7 0.00100 0.00526 -0.00055
Zn8 0.00143 -0.00252 -0.00248
Sn1 0.01433 0.00043 -0.01324
Sn2 0.00214 -0.00742 0.00274
Sn3 -0.00011 0.00723 -0.00338
Sn4 0.01891 -0.00576 0.03447
Sn5 0.00222 -0.00099 -0.00541

F23 moved by -0.00008 -0.00494 -0.01416
O1 0.00494 0.01026 -0.00641
O2 0.00238 -0.00426 -0.00570
O3 -0.00254 -0.00078 -0.01019
O4 -0.00036 -0.00042 -0.00400
F1 0.00027 -0.00497 0.00363
F2 0.00064 -0.00162 -0.00134
F3 0.00154 0.00152 0.00041
F4 0.00020 -0.00138 0.00096
F5 -0.00044 -0.00041 0.00086
F6 -0.00089 0.00088 0.00020
F7 0.00343 -0.00856 0.00031
F8 -0.00032 -0.00032 0.00031
F9 -0.00095 -0.00055 -0.00147
F10 0.00051 0.00036 0.00342
F11 -0.00065 -0.00012 0.00080
F12 0.00776 0.00321 -0.00596
F13 -0.00204 0.00132 0.00364
F14 -0.00188 -0.00028 -0.00286
F15 -0.00024 0.00069 -0.00047
F16 -0.00108 0.00096 -0.00339
F17 -0.00127 0.00391 0.00110
F18 -0.00177 -0.00151 -0.00353
F19 -0.00707 0.00977 -0.01530
F20 -0.00206 -0.00115 -0.00184
F21 -0.01286 0.00133 0.00527
F22 -0.00030 0.00038 -0.00119
F23 0.00986 -0.01152 0.07457
F24 0.00038 -0.00116 -0.00090
F25 0.00053 0.00050 -0.00515
F26 -0.00117 -0.00313 -0.00261
F27 -0.00343 -0.00178 -0.00165
F28 -0.00307 -0.00378 -0.00043
Mg1 0.00041 -0.00193 -0.00320
Mg2 -0.00008 0.00102 0.00041
Mg3 0.00007 0.00105 -0.00410
Mg4 0.00144 -0.00089 0.00587
Mg5 -0.00266 -0.00640 -0.00624
Zn1 0.00141 0.00307 0.00044
Zn2 0.00126 0.00082 0.00230
Zn3 -0.00021 0.00010 0.00227
Zn4 0.00813 0.00407 -0.01132
Zn5 0.00359 -0.00043 0.00139
Zn6 -0.00031 0.00231 0.00636
Zn7 -0.00056 -0.00257 -0.00487
Zn8 0.00240 0.00182 0.00381
Sn1 0.01349 0.00109 0.00377
Sn2 -0.00394 0.00295 -0.00013
Sn3 -0.00070 -0.00031 0.00382
Sn4 -0.01297 0.00275 -0.02846
Sn5 0.00116 0.00415 0.00674

F24 moved by 0.01500 0.00000 0.00000
O1 -0.00596 0.01635 0.00845
O2 0.00315 -0.00112 -0.00019
O3 0.00095 -0.00069 0.00202
O4 -0.00110 -0.00162 -0.00170
F1 -0.00067 0.00037 0.00073
F2 0.00026 -0.00102 -0.00063
F3 0.00204 0.00050 0.00032
F4 -0.00012 0.00013 -0.00057
F5 0.00053 -0.00120 0.00123
F6 -0.00019 -0.00061 -0.00064
F7 0.00105 -0.00367 0.00681
F8 -0.00121 -0.00113 -0.00029
F9 -0.00169 0.00033 -0.00081
F10 0.00209 -0.00143 -0.00207
F11 -0.00042 -0.00052 0.00032
F12 0.00116 0.00010 -0.00113
F13 0.00137 0.00063 -0.00056
F14 -0.00018 0.00064 -0.00318
F15 -0.00075 -0.00065 -0.00052
F16 0.00126 0.00260 -0.00207
F17 -0.00175 -0.00551 0.00250
F18 -0.00109 0.00114 -0.00473
F19 -0.00024 -0.00006 -0.00042
F20 0.00126 -0.00776 -0.00456
F21 -0.01209 0.00078 0.00702
F22 0.00042 -0.00009 -0.00016
F23 -0.00493 0.00447 -0.00401
F24 -0.04704 0.02268 0.02638
F25 0.00011 -0.00039 -0.00311
F26 0.00966 -0.00245 -0.00076
F27 -0.00063 0.00399 0.00248
F28 0.00365 0.00169 -0.00762
Mg1 -0.00126 0.00075 -0.00074
Mg2 0.00000 0.00029 0.00118
Mg3 -0.00416 0.00200 -0.00376
Mg4 -0.00089 0.00058 0.00579
Mg5 0.00178 0.00062 0.00119
Zn1 0.00834 0.01520 -0.00727
Zn2 0.00065 0.00127 0.00141
Zn3 -0.00080 -0.00254 0.00155
Zn4 -0.00233 -0.00201 -0.00044
Zn5 -0.00244 0.00082 0.00079
Zn6 0.00094 0.00233 0.00491
Zn7 0.00313 0.00058 -0.00332
Zn8 -0.00671 -0.00995 0.00242
Sn1 0.01501 0.00205 -0.00167
Sn2 -0.00172 -0.00117 0.00329
Sn3 -0.00084 0.00400 -0.00078
Sn4 0.04064 -0.04265 -0.02727
Sn5 0.00174 0.00137 0.00415

F24 moved by -0.01500 0.00000 0.00000
O1 0.00250 -0.01673 -0.00673
O2 -0.00143 0.00100 0.00022
O3 -0.00065 -0.00422 0.00032
O4 -0.00055 0.00130 -0.00167
F1 0.00082 0.00030 -0.00137
F2 0.00110 -0.00030 0.00014
F3 -0.00005 0.00056 -0.00031
F4 0.00015 0.00147 -0.00055
F5 -0.00137 0.00124 0.00003
F6 -0.00132 -0.00047 -0.00111
F7 -0.00074 0.00205 -0.00831
F8 0.00045 0.00156 -0.00097
F9 -0.00082 -0.00035 0.00121
F10 -0.00123 0.00109 0.00086
F11 -0.00101 0.00090 -0.00035
F12 0.00147 -0.00062 0.00001
F13 -0.00099 -0.00199 -0.00103
F14 -0.00294 -0.00032 0.00067
F15 0.00010 -0.00016 -0.00104
F16 0.00003 0.00179 -0.00114
F17 -0.00032 0.00469 -0.00094
F18 -0.00086 -0.00316 0.00293
F19 -0.00056 -0.00055 0.00058
F20 -0.00441 0.00803 0.00536
F21 -0.01262 0.00152 0.00840
F22 -0.00059 -0.00005 0.00024
F23 0.00314 -0.00287 -0.00205
F24 0.04879 -0.01873 -0.02440
F25 0.00117 -0.00061 -0.00329
F26 -0.01160 0.00043 -0.00409
F27 -0.00648 -0.00615 -0.00350
F28 -0.00200 -0.00240 0.00445
Mg1 0.00122 -0.00413 -0.00012
Mg2 -0.00089 -0.00163 0.00189
Mg3 0.00471 0.00100 0.00248
Mg4 0.00019 0.00158 0.00481
Mg5 -0.00308 0.00313 0.00260
Zn1 -0.00640 -0.01650 0.00636
Zn2 0.00131 -0.00054 0.00168
Zn3 0.00080 -0.00208 -0.00408
Zn4 0.00019 0.00029 0.00370
Zn5 0.00906 -0.00407 -0.00223
Zn6 -0.00066 0.00319 0.00328
Zn7 -0.00268 0.00213 -0.00212
Zn8 0.01062 0.00942 -0.00112
Sn1 0.01280 -0.00051 -0.00782
Sn2 -0.00002 -0.00333 -0.00068
Sn3 0.00003 0.00292 0.00123
Sn4 -0.03605 0.03918 0.03037
Sn5 0.00165 0.00177 -0.00283

F24 moved by 0.00137 0.01494 0.00003
O1 0.00715 0.02017 0.00751
O2 -0.00124 0.00189 0.00028
O3 0.00193 -0.00170 -0.00287
O4 -0.00046 0.00085 -0.00224
F1 -0.00034 0.00403 0.00178
F2 0.00076 0.00028 -0.00027
F3 0.00201 0.00417 -0.00075
F4 0.00022 0.00296 -0.00094
F5 -0.00031 0.00260 -0.00139
F6 -0.00091 -0.00003 -0.00275
F7 -0.00943 -0.00206 -0.01758
F8 -0.00032 0.00408 -0.00121
F9 -0.00109 -0.00230 0.00205
F10 0.00010 0.00274 0.00285
F11 -0.00111 0.00226 -0.00088
F12 0.00173 -0.00181 0.00017
F13 -0.00018 -0.00559 0.00083
F14 -0.00248 -0.00419 0.00144
F15 -0.00007 0.00115 -0.00274
F16 0.00003 0.00116 -0.00012
F17 -0.00152 0.00701 -0.00149
F18 -0.00101 -0.00078 -0.00441
F19 -0.00111 -0.00121 0.00215
F20 -0.01506 0.01355 0.01456
F21 -0.01313 0.00200 0.01000
F22 -0.00032 0.00106 -0.00036
F23 0.00266 -0.00524 0.00165
F24 0.01550 -0.16786 -0.01119
F25 0.00010 0.00103 -0.00546
F26 -0.00056 -0.00844 -0.00225
F27 0.01431 0.01117 0.01304
F28 0.01066 -0.00548 -0.01527
Mg1 0.00073 -0.00881 0.00022
Mg2 -0.00074 -0.00566 0.00331
Mg3 0.00146 0.00552 0.00134
Mg4 0.00010 0.00335 0.00339
Mg5 -0.00119 0.00751 0.00618
Zn1 0.00750 0.06381 -0.02209
Zn2 0.00119 -0.00240 0.00300
Zn3 0.00050 0.00018 -0.00303
Zn4 -0.00237 0.00090 -0.00437
Zn5 0.00186 0.00278 -0.00216
Zn6 0.00020 0.00055 0.00589
Zn7 -0.00043 -0.00889 -0.00067
Zn8 -0.00322 0.00516 0.00490
Sn1 0.01409 -0.00135 -0.01420
Sn2 -0.00012 -0.00409 -0.00299
Sn3 0.00019 -0.00061 0.00324
Sn4 -0.02796 0.06105 0.03481
Sn5 0.00163 0.00360 -0.00095

F24 moved by -0.00137 -0.01494 -0.00003
O1 -0.01097 -0.02113 -0.00612
O2 0.00294 -0.00201 -0.00031
O3 -0.00160 -0.00318 0.00522
O4 -0.00121 -0.00110 -0.00114
F1 0.00050 -0.00338 -0.00245
F2 0.00059 -0.00159 -0.00024
F3 -0.00004 -0.00312 0.00076
F4 -0.00019 -0.00136 -0.00019
F5 -0.00052 -0.00258 0.00263
F6 -0.00061 -0.00104 0.00098
F7 0.00952 0.00030 0.01587
F8 -0.00045 -0.00380 0.00002
F9 -0.00142 0.00224 -0.00164
F10 0.00074 -0.00310 -0.00409
F11 -0.00032 -0.00188 0.00084
F12 0.00091 0.00128 -0.00129
F13 0.00058 0.00423 -0.00241
F14 -0.00061 0.00446 -0.00396
F15 -0.00058 -0.00195 0.00116
F16 0.00125 0.00322 -0.00311
F17 -0.00056 -0.00776 0.00305
F18 -0.00096 -0.00118 0.00257
F19 0.00030 0.00059 -0.00197
F20 0.01151 -0.01308 -0.01345
F21 -0.01158 0.00030 0.00545
F22 0.00015 -0.00117 0.00043
F23 -0.00447 0.00681 -0.00769
F24 -0.01706 0.16737 0.01825
F25 0.00118 -0.00201 -0.00093
F26 -0.00091 0.00630 -0.00250
F27 -0.02091 -0.01311 -0.01372
F28 -0.00889 0.00458 0.01208
Mg1 -0.00076 0.00542 -0.00106
Mg2 -0.00015 0.00431 -0.00022
Mg3 -0.00092 -0.00247 -0.00271
Mg4 -0.00080 -0.00119 0.00720
Mg5 -0.00012 -0.00375 -0.00238
Zn1 -0.00455 -0.05734 0.01804
Zn2 0.00077 0.00311 0.00011
Zn3 -0.00050 -0.00477 0.00054
Zn4 0.00021 -0.00265 0.00767
Zn5 0.00469 -0.00581 0.00079
Zn6 0.00009 0.00492 0.00232
Zn7 0.00082 0.01160 -0.00478
Zn8 0.00697 -0.00600 -0.00357
Sn1 0.01373 0.00290 0.00462
Sn2 -0.00162 -0.00039 0.00565
Sn3 -0.00099 0.00748 -0.00280
Sn4 0.03497 -0.06699 -0.03382
Sn5 0.00181 -0.00049 0.00227

F24 moved by 0.00008 0.00494 0.01416
O1 0.00529 0.00938 -0.00107
O2 0.00320 0.00021 0.00573
O3 -0.00083 -0.00341 -0.00590
O4 0.00007 -0.00442 -0.00163
F1 -0.00003 0.00203 0.00128
F2 0.00074 -0.00101 0.00142
F3 0.00165 0.00226 -0.00089
F4 -0.00010 0.00122 0.00041
F5 -0.00046 0.00077 -0.00159
F6 -0.00082 -0.00125 0.00015
F7 0.00288 -0.00549 0.00206
F8 -0.00025 0.00174 -0.00171
F9 -0.00117 0.00059 0.00160
F10 0.00079 0.00164 0.00328
F11 -0.00055 0.00044 0.00079
F12 0.00135 -0.00039 0.00095
F13 -0.00018 -0.00203 0.00075
F14 -0.00179 -0.00074 -0.00083
F15 -0.00033 -0.00087 0.00019
F16 0.00052 0.00275 0.00018
F17 -0.00136 0.00652 -0.00147
F18 -0.00207 -0.00369 0.00004
F19 -0.00074 -0.00029 0.00271
F20 -0.00782 0.00921 0.00442
F21 -0.01284 0.00201 0.00913
F22 -0.00043 -0.00021 0.00012
F23 -0.00069 0.00072 -0.00061
F24 0.03006 -0.06855 -0.06882
F25 0.00038 -0.00011 -0.00566
F26 -0.00119 -0.00364 -0.00549
F27 0.00426 0.00637 0.00228
F28 -0.00363 -0.00428 0.00172
Mg1 0.00085 -0.00499 -0.00092
Mg2 -0.00048 -0.00150 0.00038
Mg3 0.00048 0.00332 0.00129
Mg4 -0.00007 0.00122 0.00261
Mg5 -0.00065 0.00378 -0.00146
Zn1 -0.00094 -0.01033 0.01093
Zn2 0.00093 0.00131 0.00004
Zn3 0.00063 -0.00212 -0.00431
Zn4 -0.00211 -0.00182 -0.00186
Zn5 0.00344 -0.00151 0.00102
Zn6 0.00031 0.00406 0.00351
Zn7 -0.00138 -0.00361 -0.00069
Zn8 0.00527 0.00682 0.00698
Sn1 0.01409 -0.00281 -0.01036
Sn2 -0.00062 -0.00481 -0.00566
Sn3 -0.00022 0.00239 0.00418
Sn4 -0.03024 0.05487 0.04903
Sn5 -0.00325 0.00829 0.00176

F24 moved by -0.00008 -0.00494 -0.01416
O1 -0.00886 -0.00976 0.00286
O2 -0.00142 -0.00034 -0.00566
O3 0.00119 -0.00150 0.00827
O4 -0.00173 0.00407 -0.00174
F1 0.00018 -0.00136 -0.00190
F2 0.00061 -0.00033 -0.00191
F3 0.00033 -0.00121 0.00090
F4 0.00012 0.00037 -0.00153
F5 -0.00038 -0.00077 0.00285
F6 -0.00069 0.00015 -0.00189
F7 -0.00266 0.00394 -0.00352
F8 -0.00051 -0.00133 0.00045
F9 -0.00134 -0.00060 -0.00118
F10 0.00010 -0.00198 -0.00449
F11 -0.00087 -0.00007 -0.00080
F12 0.00128 -0.00013 -0.00206
F13 0.00057 0.00068 -0.00233
F14 -0.00131 0.00107 -0.00172
F15 -0.00032 0.00005 -0.00174
F16 0.00077 0.00164 -0.00339
F17 -0.00073 -0.00736 0.00303
F18 0.00009 0.00168 -0.00190
F19 -0.00007 -0.00031 -0.00254
F20 0.00456 -0.00892 -0.00369
F21 -0.01187 0.00029 0.00629
F22 0.00027 0.00008 -0.00004
F23 -0.00105 0.00074 -0.00550
F24 -0.03107 0.07539 0.07159
F25 0.00090 -0.00089 -0.00075
F26 -0.00032 0.00154 0.00072
F27 -0.01124 -0.00852 -0.00337
F28 0.00539 0.00361 -0.00481
Mg1 -0.00090 0.00163 0.00006
Mg2 -0.00040 0.00017 0.00268
Mg3 0.00006 -0.00028 -0.00268
Mg4 -0.00063 0.00093 0.00798
Mg5 -0.00066 -0.00006 0.00524
Zn1 0.00312 0.00903 -0.01168
Zn2 0.00102 -0.00056 0.00304
Zn3 -0.00062 -0.00249 0.00179
Zn4 -0.00004 0.00008 0.00510
Zn5 0.00316 -0.00163 -0.00237
Zn6 -0.00002 0.00145 0.00469
Zn7 0.00182 0.00631 -0.00473
Zn8 -0.00147 -0.00756 -0.00559
Sn1 0.01374 0.00431 0.00087
Sn2 -0.00113 0.00031 0.00825
Sn3 -0.00059 0.00454 -0.00372
Sn4 0.03702 -0.06100 -0.04700
Sn5 0.00658 -0.00510 -0.00045

F25 moved by 0.01500 0.00000 0.00000
O1 -0.00178 -0.00745 0.00741
O2 0.00218 0.00157 0.00059
O3 0.00031 0.00720 -0.00162
O4 0.00181 0.00569 0.01023
F1 -0.00027 0.00064 0.00094
F2 0.00022 -0.00032 -0.00033
F3 0.01374 0.00295 0.00041
F4 -0.00028 0.00102 -0.00011
F5 -0.00023 -0.00008 0.00040
F6 -0.00049 -0.00117 -0.00004
F7 0.00027 -0.00085 -0.00057
F8 -0.00073 0.00137 0.00050
F9 -0.00045 0.00321 -0.00068
F10 0.00136 0.00002 -0.00006
F11 -0.00032 0.00040 0.00058
F12 0.00057 -0.00050 -0.00068
F13 0.00056 -0.00117 -0.00032
F14 -0.00062 0.00013 -0.00124
F15 -0.00056 -0.00059 -0.00023
F16 0.00100 0.00223 -0.00122
F17 0.00073 -0.00223 -0.00791
F18 0.00092 -0.00713 -0.00302
F19 0.00070 -0.00077 -0.00102
F20 -0.00021 -0.00005 0.00059
F21 -0.00956 -0.00263 0.00960
F22 0.01223 0.00282 0.00128
F23 -0.00216 0.00045 -0.00278
F24 0.00007 0.00078 0.00054
F25 -0.05254 0.00394 -0.02106
F26 -0.00041 -0.00128 -0.00272
F27 -0.00463 -0.00105 -0.00061
F28 0.00069 -0.00037 -0.00137
Mg1 -0.00196 -0.00171 -0.00073
Mg2 -0.00012 -0.00108 0.00041
Mg3 0.00011 0.00195 -0.00102
Mg4 -0.00060 0.00198 0.00357
Mg5 -0.00037 0.00225 0.00173
Zn1 0.00125 -0.00118 -0.00038
Zn2 -0.00152 0.00000 -0.00112
Zn3 -0.00148 -0.00195 -0.00019
Zn4 -0.00212 -0.00073 -0.00065
Zn5 0.00323 0.00006 0.00043
Zn6 0.00465 0.00534 0.01349
Zn7 0.00661 0.00171 -0.00396
Zn8 -0.00390 0.00188 0.00110
Sn1 0.00782 -0.00064 -0.00345
Sn2 -0.00074 -0.00301 0.00020
Sn3 0.01697 -0.00819 0.00183
Sn4 0.00721 -0.00120 0.00304
Sn5 0.00283 -0.00222 0.00022

F25 moved by -0.01500 0.00000 0.00000
O1 -0.00161 0.00713 -0.00559
O2 -0.00044 -0.00168 -0.00056
O3 -0.00001 -0.01199 0.00396
O4 -0.00356 -0.00590 -0.01338
F1 0.00043 0.00004 -0.00155
F2 0.00113 -0.00101 -0.00017
F3 -0.01175 -0.00192 -0.00055
F4 0.00029 0.00058 -0.00100
F5 -0.00061 0.00010 0.00086
F6 -0.00103 0.00008 -0.00170
F7 -0.00006 -0.00081 -0.00094
F8 -0.00002 -0.00091 -0.00173
F9 -0.00206 -0.00324 0.00109
F10 -0.00049 -0.00036 -0.00115
F11 -0.00110 -0.00002 -0.00061
F12 0.00206 -0.00003 -0.00043
F13 -0.00016 -0.00020 -0.00125
F14 -0.00247 0.00018 -0.00129
F15 -0.00008 -0.00021 -0.00133
F16 0.00029 0.00215 -0.00199
F17 -0.00292 0.00138 0.00930
F18 -0.00282 0.00517 0.00115
F19 -0.00149 0.00016 0.00117
F20 -0.00297 0.00021 0.00022
F21 -0.01510 0.00488 0.00583
F22 -0.01232 -0.00286 -0.00102
F23 0.00035 0.00110 -0.00325
F24 0.00114 0.00177 0.00074
F25 0.05065 -0.00484 0.01432
F26 -0.00114 -0.00082 -0.00204
F27 -0.00239 -0.00117 -0.00039
F28 0.00101 -0.00043 -0.00170
Mg1 0.00195 -0.00169 -0.00013
Mg2 -0.00077 -0.00028 0.00265
Mg3 0.00044 0.00108 -0.00034
Mg4 -0.00011 0.00020 0.00701
Mg5 -0.00093 0.00150 0.00208
Zn1 0.00097 0.00032 -0.00072
Zn2 0.00351 0.00071 0.00419
Zn3 0.00147 -0.00265 -0.00232
Zn4 -0.00004 -0.00099 0.00386
Zn5 0.00336 -0.00318 -0.00181
Zn6 -0.00444 0.00021 -0.00510
Zn7 -0.00613 0.00095 -0.00182
Zn8 0.00766 -0.00261 0.00027
Sn1 0.01995 0.00226 -0.00606
Sn2 -0.00100 -0.00149 0.00239
Sn3 -0.01468 0.01479 -0.00100
Sn4 -0.00258 -0.00098 0.00071
Sn5 0.00060 0.00538 0.00109

F25 moved by 0.00137 0.01494 0.00003
O1 -0.00440 0.00217 -0.00701
O2 0.00130 0.00161 0.00156
O3 0.00268 -0.00606 0.00129
O4 0.01288 0.00093 0.00918
F1 0.00029 -0.00082 0.00013
F2 0.00072 0.00007 0.00073
F3 0.00486 0.00030 0.00309
F4 -0.00015 0.00093 0.00051
F5 -0.00037 0.00050 0.00128
F6 -0.00049 -0.00175 -0.00029
F7 0.00022 -0.00042 -0.00055
F8 -0.00049 0.00152 0.00163
F9 0.00072 0.00802 -0.00183
F10 0.00030 -0.00090 -0.00022
F11 -0.00050 0.00018 0.00102
F12 0.00046 -0.00035 -0.00208
F13 0.00005 -0.00007 -0.00153
F14 -0.00113 0.00230 -0.00180
F15 -0.00059 -0.00127 0.00027
F16 0.00108 0.00299 -0.00195
F17 -0.00460 -0.00366 0.00252
F18 -0.00552 0.00890 0.00270
F19 0.00112 -0.00121 -0.00399
F20 -0.00052 0.00122 0.00228
F21 -0.00892 0.00147 0.00726
F22 -0.00247 -0.00255 -0.00045
F23 -0.00092 0.00172 -0.00438
F24 0.00066 0.00273 0.00051
F25 0.00039 -0.03183 -0.01771
F26 -0.00098 0.00046 -0.00250
F27 -0.00453 0.00010 0.00012
F28 0.00074 0.00027 -0.00145
Mg1 -0.00051 -0.00175 -0.00279
Mg2 -0.00035 -0.00027 -0.00068
Mg3 0.00017 0.00067 -0.00094
Mg4 -0.00097 0.00111 0.00695
Mg5 -0.00020 0.00222 0.00308
Zn1 0.00113 -0.00330 -0.00175
Zn2 -0.00108 0.00087 -0.00141
Zn3 -0.00069 -0.00630 -0.00279
Zn4 -0.00055 -0.00023 0.00368
Zn5 0.00316 -0.00401 -0.00088
Zn6 0.00087 0.00816 0.00119
Zn7 0.00221 0.00982 -0.00081
Zn8 0.00491 -0.00265 0.00300
Sn1 0.00984 -0.00151 -0.00258
Sn2 -0.00064 -0.00352 0.00042
Sn3 -0.00943 0.01941 0.00277
Sn4 0.00075 -0.00318 0.00492
Sn5 -0.00056 -0.00300 0.00031

F25 moved by -0.00137 -0.01494 -0.00003
O1 0.00086 -0.00246 0.00867
O2 0.00043 -0.00176 -0.00153
O3 -0.00226 0.00115 0.00108
O4 -0.01447 -0.00134 -0.01242
F1 -0.00014 0.00148 -0.00074
F2 0.00064 -0.00143 -0.00122
F3 -0.00287 0.00079 -0.00303
F4 0.00017 0.00066 -0.00163
F5 -0.00047 -0.00047 -0.00001
F6 -0.00102 0.00068 -0.00147
F7 -0.00001 -0.00124 -0.00097
F8 -0.00028 -0.00108 -0.00290
F9 -0.00325 -0.00816 0.00226
F10 0.00057 0.00054 -0.00098
F11 -0.00092 0.00020 -0.00105
F12 0.00219 -0.00017 0.00097
F13 0.00034 -0.00130 -0.00005
F14 -0.00197 -0.00198 -0.00073
F15 -0.00006 0.00047 -0.00185
F16 0.00020 0.00139 -0.00126
F17 0.00239 0.00289 -0.00086
F18 0.00340 -0.01063 -0.00445
F19 -0.00195 0.00062 0.00421
F20 -0.00270 -0.00105 -0.00149
F21 -0.01585 0.00087 0.00815
F22 0.00232 0.00240 0.00047
F23 -0.00087 -0.00016 -0.00165
F24 0.00055 -0.00019 0.00077
F25 0.00113 0.03045 0.01061
F26 -0.00057 -0.00256 -0.00226
F27 -0.00247 -0.00234 -0.00111
F28 0.00096 -0.00106 -0.00163
Mg1 0.00047 -0.00166 0.00190
Mg2 -0.00054 -0.00108 0.00376
Mg3 0.00038 0.00235 -0.00041
Mg4 0.00028 0.00104 0.00366
Mg5 -0.00111 0.00151 0.00074
Zn1 0.00111 0.00246 0.00066
Zn2 0.00303 -0.00012 0.00454
Zn3 0.00071 0.00170 0.00025
Zn4 -0.00161 -0.00148 -0.00044
Zn5 0.00340 0.00084 -0.00050
Zn6 -0.00060 -0.00260 0.00719
Zn7 -0.00166 -0.00699 -0.00441
Zn8 -0.00106 0.00197 -0.00164
Sn1 0.01806 0.00302 -0.00690
Sn2 -0.00111 -0.00096 0.00217
Sn3 0.00850 -0.01235 -0.00232
Sn4 0.00382 0.00096 -0.00110
Sn5 0.00391 0.00618 0.00097

F25 moved by 0.00008 0.00494 0.01416
O1 0.00228 -0.01484 0.00730
O2 0.00107 0.00546 0.00260
O3 0.00124 -0.00225 -0.00375
O4 0.03077 0.01004 0.01462
F1 -0.00004 0.00008 0.00369
F2 0.00073 0.00188 0.00234
F3 0.01337 0.00328 0.00310
F4 -0.00036 0.00170 0.00317
F5 -0.00057 0.00179 0.00070
F6 -0.00065 -0.00264 0.00182
F7 0.00044 -0.00059 0.00041
F8 -0.00006 0.00534 0.00335
F9 -0.00146 -0.00033 0.00085
F10 0.00164 -0.00107 0.00294
F11 -0.00029 0.00114 0.00306
F12 0.00123 -0.00076 -0.00004
F13 0.00067 -0.00187 0.00073
F14 -0.00111 0.00181 -0.00269
F15 -0.00043 -0.00124 0.00288
F16 0.00078 0.00295 -0.00010
F17 -0.02529 0.00142 0.01716
F18 -0.00548 0.00870 -0.00338
F19 -0.00012 -0.00083 0.00035
F20 -0.00191 -0.00026 -0.00243
F21 -0.01316 0.00140 0.00753
F22 -0.01010 -0.00216 0.00362
F23 -0.00182 0.00005 -0.00116
F24 0.00072 -0.00038 -0.00110
F25 -0.01451 -0.02300 -0.10205
F26 -0.00057 -0.00168 -0.00336
F27 -0.00394 -0.00043 -0.00229
F28 0.00062 -0.00066 -0.00038
Mg1 0.00148 -0.00551 -0.00693
Mg2 -0.00047 -0.00252 -0.00534
Mg3 0.00029 0.00180 -0.00262
Mg4 -0.00039 0.00239 0.00409
Mg5 -0.00047 0.00371 -0.00089
Zn1 0.00067 -0.00336 0.00060
Zn2 -0.00139 -0.00122 -0.00718
Zn3 0.00059 -0.00512 -0.00263
Zn4 -0.00251 0.00038 -0.00314
Zn5 0.00360 -0.00268 0.00198
Zn6 -0.00003 0.00062 0.00230
Zn7 0.00862 0.01081 0.02811
Zn8 0.00048 0.00127 0.00867
Sn1 0.01409 0.00066 -0.00216
Sn2 -0.00061 -0.00374 -0.00400
Sn3 -0.00310 0.01174 0.02199
Sn4 0.00608 0.00434 0.00245
Sn5 -0.00065 -0.00563 0.00521

F25 moved by -0.00008 -0.00494 -0.01416
O1 -0.00583 0.01479 -0.00552
O2 0.00067 -0.00551 -0.00258
O3 -0.00089 -0.00278 0.00611
O4 -0.03151 -0.00997 -0.01750
F1 0.00018 0.00061 -0.00430
F2 0.00062 -0.00319 -0.00285
F3 -0.01163 -0.00226 -0.00308
F4 0.00039 -0.00009 -0.00430
F5 -0.00026 -0.00179 0.00059
F6 -0.00086 0.00153 -0.00357
F7 -0.00024 -0.00108 -0.00193
F8 -0.00071 -0.00500 -0.00466
F9 -0.00103 0.00038 -0.00047
F10 -0.00076 0.00075 -0.00417
F11 -0.00114 -0.00076 -0.00309
F12 0.00140 0.00023 -0.00110
F13 -0.00028 0.00050 -0.00232
F14 -0.00197 -0.00148 0.00015
F15 -0.00022 0.00042 -0.00444
F16 0.00052 0.00145 -0.00313
F17 0.02389 -0.00223 -0.01614
F18 0.00344 -0.01051 0.00142
F19 -0.00067 0.00020 -0.00024
F20 -0.00130 0.00044 0.00327
F21 -0.01154 0.00094 0.00786
F22 0.00962 0.00194 -0.00355
F23 0.00004 0.00151 -0.00488
F24 0.00049 0.00294 0.00239
F25 0.01656 0.02129 0.09924
F26 -0.00098 -0.00043 -0.00138
F27 -0.00307 -0.00179 0.00133
F28 0.00108 -0.00014 -0.00270
Mg1 -0.00156 0.00216 0.00609
Mg2 -0.00041 0.00115 0.00843
Mg3 0.00026 0.00124 0.00126
Mg4 -0.00032 -0.00022 0.00656
Mg5 -0.00084 0.00007 0.00473
Zn1 0.00157 0.00255 -0.00175
Zn2 0.00331 0.00195 0.01023
Zn3 -0.00061 0.00046 0.00014
Zn4 0.00035 -0.00212 0.00639
Zn5 0.00296 -0.00050 -0.00340
Zn6 0.00004 0.00544 0.00746
Zn7 -0.00973 -0.00868 -0.03865
Zn8 0.00336 -0.00192 -0.00737
Sn1 0.01373 0.00084 -0.00732
Sn2 -0.00113 -0.00080 0.00663
Sn3 0.00247 -0.00465 -0.02140
Sn4 -0.00151 -0.00657 0.00129
Sn5 0.00402 0.00873 -0.00378

F26 moved by 0.01500 0.00000 0.00000
O1 0.00674 -0.00700 -0.00249
O2 0.00065 0.00007 0.00001
O3 -0.00053 -0.00176 0.00063
O4 -0.00061 0.00009 -0.00175
F1 0.00027 -0.00013 -0.00101
F2 0.00080 -0.00064 -0.00011
F3 0.00039 0.00014 -0.00011
F4 0.00008 0.00066 -0.00041
F5 -0.00329 -0.00392 0.00232
F6 -0.00121 -0.00055 -0.00061
F7 0.00617 0.00283 -0.00714
F8 0.00019 0.00005 -0.00046
F9 -0.00127 -0.00008 0.00034
F10 0.00002 -0.00022 -0.00059
F11 -0.00101 0.00029 0.00006
F12 0.00137 -0.00015 -0.00030
F13 -0.00215 -0.00034 -0.00119
F14 -0.00622 0.00190 -0.00351
F15 0.00012 -0.00045 -0.00077
F16 0.00055 0.00217 -0.00171
F17 -0.00047 0.00010 0.00054
F18 -0.00029 -0.00175 0.00097
F19 -0.00047 -0.00041 -0.00012
F20 0.00075 0.00435 0.00331
F21 -0.01252 0.00114 0.00757
F22 -0.00031 -0.00019 0.00012
F23 0.00068 0.00027 -0.00244
F24 0.01139 0.00045 0.00041
F25 0.00100 -0.00074 -0.00290
F26 -0.03835 0.01474 -0.00710
F27 0.00176 -0.00430 -0.00201
F28 0.00937 -0.00233 0.00510
Mg1 0.00050 -0.00088 -0.00073
Mg2 -0.00079 -0.00059 0.00155
Mg3 0.01048 -0.00055 0.00030
Mg4 -0.00006 0.00099 0.00546
Mg5 -0.00329 0.00206 0.00175
Zn1 -0.00732 -0.00249 -0.00074
Zn2 0.00120 0.00039 0.00144
Zn3 0.00053 -0.00278 -0.00170
Zn4 -0.00044 0.00003 0.00350
Zn5 0.01059 -0.00471 -0.00134
Zn6 -0.00020 0.00319 0.00361
Zn7 -0.00051 0.00300 -0.00286
Zn8 0.00848 -0.00362 0.00403
Sn1 0.01317 0.00045 -0.00549
Sn2 -0.00074 -0.00231 0.00123
Sn3 -0.00044 0.00349 0.00033
Sn4 -0.00589 -0.00082 0.00340
Sn5 0.00110 0.00087 0.00157

F26 moved by -0.01500 0.00000 0.00000
O1 -0.01029 0.00671 0.00426
O2 0.00110 -0.00019 0.00001
O3 0.00093 -0.00311 0.00172
O4 -0.00105 -0.00040 -0.00163
F1 -0.00012 0.00080 0.00037
F2 0.00055 -0.00068 -0.00039
F3 0.00158 0.00091 0.00012
F4 -0.00006 0.00094 -0.00072
F5 0.00250 0.00381 -0.00100
F6 -0.00029 -0.00053 -0.00114
F7 -0.00592 -0.00441 0.00549
F8 -0.00095 0.00037 -0.00079
F9 -0.00125 0.00005 0.00006
F10 0.00085 -0.00013 -0.00064
F11 -0.00042 0.00008 -0.00009
F12 0.00126 -0.00038 -0.00083
F13 0.00253 -0.00097 -0.00029
F14 0.00316 -0.00155 0.00077
F15 -0.00077 -0.00035 -0.00081
F16 0.00074 0.00222 -0.00151
F17 -0.00161 -0.00095 0.00103
F18 -0.00166 -0.00023 -0.00282
F19 -0.00034 -0.00021 0.00028
F20 -0.00400 -0.00413 -0.00246
F21 -0.01219 0.00114 0.00784
F22 0.00014 0.00006 -0.00005
F23 -0.00249 0.00130 -0.00362
F24 -0.00988 0.00205 0.00089
F25 0.00028 -0.00026 -0.00350
F26 0.03655 -0.01644 0.00239
F27 -0.00877 0.00214 0.00106
F28 -0.00782 0.00161 -0.00839
Mg1 -0.00054 -0.00246 -0.00014
Mg2 -0.00009 -0.00076 0.00153
Mg3 -0.00992 0.00342 -0.00139
Mg4 -0.00065 0.00117 0.00514
Mg5 0.00199 0.00169 0.00211
Zn1 0.00958 0.00155 -0.00037
Zn2 0.00076 0.00035 0.00166
Zn3 -0.00052 -0.00185 -0.00078
Zn4 -0.00168 -0.00177 -0.00023
Zn5 -0.00392 0.00136 -0.00018
Zn6 0.00049 0.00231 0.00460
Zn7 0.00096 -0.00030 -0.00259
Zn8 -0.00481 0.00275 -0.00263
Sn1 0.01467 0.00110 -0.00400
Sn2 -0.00101 -0.00218 0.00140
Sn3 -0.00038 0.00342 0.00012
Sn4 0.01050 -0.00132 0.00041
Sn5 0.00225 0.00228 -0.00027

F26 moved by 0.00137 0.01494 0.00003
O1 -0.01037 0.01172 0.00557
O2 -0.00029 0.00027 -0.00062
O3 0.01119 0.01021 -0.00798
O4 -0.00029 0.00070 -0.00377
F1 -0.00025 0.00300 0.00130
F2 0.00068 -0.00026 -0.00103
F3 0.00261 0.00394 0.00061
F4 -0.00035 0.00257 -0.00192
F5 -0.00324 0.02697 -0.01164
F6 -0.00091 -0.00066 -0.00312
F7 0.00589 -0.00147 -0.00619
F8 -0.00059 0.00343 -0.00159
F9 -0.00103 -0.00170 0.00102
F10 0.00107 0.00135 0.00015
F11 -0.00007 0.00155 -0.00185
F12 0.00170 -0.00101 0.00013
F13 0.00054 -0.00286 0.00707
F14 -0.00130 -0.01222 0.00538
F15 -0.00011 0.00040 -0.00233
F16 0.00057 0.00198 -0.00052
F17 -0.00272 0.00326 0.00116
F18 -0.00240 -0.00082 -0.00491
F19 -0.00099 -0.00078 0.00182
F20 0.01016 0.00767 0.00721
F21 -0.01261 0.00237 0.00953
F22 -0.00009 0.00080 -0.00072
F23 -0.00014 -0.00205 0.00019
F24 0.00010 -0.00601 0.00041
F25 0.00044 0.00101 -0.00436
F26 0.01105 -0.11148 0.01109
F27 -0.01226 0.00220 0.00244
F28 -0.00290 -0.00376 -0.00453
Mg1 -0.00062 -0.01091 0.00158
Mg2 -0.00063 -0.00345 0.00310
Mg3 -0.00025 0.02421 -0.01135
Mg4 -0.00010 0.00266 0.00337
Mg5 -0.00111 0.00489 0.00347
Zn1 -0.00030 0.00244 0.00146
Zn2 0.00138 -0.00101 0.00430
Zn3 -0.00064 0.00012 -0.00155
Zn4 -0.00162 -0.00263 -0.00414
Zn5 -0.00048 0.02663 0.00639
Zn6 0.00016 0.00085 0.00630
Zn7 0.00029 -0.00677 -0.00260
Zn8 -0.00448 0.01901 -0.00465
Sn1 0.01352 -0.00052 -0.01159
Sn2 -0.00070 -0.00330 0.00065
Sn3 -0.00068 -0.00410 0.00198
Sn4 0.00226 0.00570 0.00043
Sn5 0.00088 0.00586 0.00482

F26 moved by -0.00137 -0.01494 -0.00003
O1 0.00710 -0.01212 -0.00390
O2 0.00204 -0.00037 0.00063
O3 -0.01107 -0.01532 0.01052
O4 -0.00139 -0.00099 0.00043
F1 0.00040 -0.00234 -0.00196
F2 0.00067 -0.00106 0.00053
F3 -0.00061 -0.00288 -0.00060
F4 0.00037 -0.00096 0.00078
F5 0.00228 -0.02620 0.01254
F6 -0.00061 -0.00045 0.00138
F7 -0.00569 -0.00025 0.00466
F8 -0.00018 -0.00303 0.00033
F9 -0.00149 0.00166 -0.00061
F10 -0.00021 -0.00169 -0.00137
F11 -0.00135 -0.00118 0.00180
F12 0.00094 0.00049 -0.00123
F13 -0.00016 0.00162 -0.00860
F14 -0.00178 0.01252 -0.00816
F15 -0.00053 -0.00122 0.00077
F16 0.00072 0.00242 -0.00269
F17 0.00063 -0.00407 0.00040
F18 0.00045 -0.00116 0.00305
F19 0.00018 0.00017 -0.00164
F20 -0.01315 -0.00739 -0.00630
F21 -0.01210 -0.00009 0.00590
F22 -0.00007 -0.00093 0.00080
F23 -0.00167 0.00363 -0.00625
F24 0.00103 0.00862 0.00087
F25 0.00083 -0.00201 -0.00203
F26 -0.01317 0.10883 -0.01829
F27 0.00515 -0.00441 -0.00340
F28 0.00470 0.00291 0.00151
Mg1 0.00057 0.00748 -0.00241
Mg2 -0.00025 0.00211 -0.00002
Mg3 0.00070 -0.02075 0.00883
Mg4 -0.00060 -0.00050 0.00719
Mg5 -0.00020 -0.00116 0.00031
Zn1 0.00252 -0.00319 -0.00252
Zn2 0.00058 0.00176 -0.00121
Zn3 0.00066 -0.00476 -0.00093
Zn4 -0.00051 0.00085 0.00744
Zn5 0.00655 -0.02726 -0.00563
Zn6 0.00013 0.00465 0.00189
Zn7 0.00016 0.00948 -0.00284
Zn8 0.00951 -0.02244 0.00770
Sn1 0.01430 0.00207 0.00205
Sn2 -0.00106 -0.00122 0.00198
Sn3 -0.00013 0.01104 -0.00156
Sn4 0.00227 -0.00809 0.00336
Sn5 0.00250 -0.00280 -0.00352

F26 moved by 0.00008 0.00494 0.01416
O1 -0.00253 0.00411 -0.00087
O2 -0.00067 -0.00067 0.00330
O3 -0.00148 -0.00508 -0.00106
O4 -0.00050 -0.00177 -0.00066
F1 -0.00026 0.00144 0.00035
F2 0.00085 -0.00110 0.00093
F3 0.00158 0.00138 -0.00077
F4 -0.00015 0.00069 -0.00011
F5 -0.00040 0.00030 -0.00782
F6 -0.00063 -0.00272 0.00215
F7 -0.00627 -0.00553 0.00195
F8 -0.00049 0.00000 -0.00192
F9 -0.00021 0.00065 0.00124
F10 0.00180 0.00092 0.00051
F11 -0.00046 -0.00025 0.00032
F12 0.00202 0.00001 0.00174
F13 0.00000 0.00763 0.01967
F14 -0.00397 -0.00614 0.03664
F15 -0.00036 -0.00142 0.00086
F16 0.00071 0.00435 0.00181
F17 -0.00176 0.00112 -0.00010
F18 -0.00033 -0.00331 -0.00088
F19 -0.00132 -0.00001 0.00380
F20 0.00831 0.00680 0.00228
F21 -0.01198 0.00267 0.01012
F22 -0.00028 -0.00006 0.00076
F23 -0.00201 0.00140 -0.00227
F24 0.00172 -0.00114 -0.00253
F25 0.00024 -0.00007 -0.00456
F26 0.00007 -0.02554 -0.12374
F27 -0.01141 0.00270 -0.00100
F28 0.00785 -0.00328 0.00096
Mg1 -0.00012 -0.00277 0.00032
Mg2 -0.00026 0.00000 0.00070
Mg3 0.00056 -0.00193 0.02715
Mg4 -0.00019 0.00095 -0.00183
Mg5 -0.00053 0.00181 -0.00244
Zn1 0.00151 0.00328 0.00885
Zn2 0.00089 0.00232 -0.00059
Zn3 -0.00272 -0.00020 -0.00750
Zn4 0.00129 -0.00824 -0.00077
Zn5 -0.00123 0.02332 0.02628
Zn6 0.00014 0.00370 0.00279
Zn7 0.00008 -0.00149 -0.00115
Zn8 0.00394 -0.00154 0.01323
Sn1 0.01315 -0.00159 -0.01051
Sn2 -0.00097 -0.00411 -0.00230
Sn3 -0.00003 0.00283 0.00115
Sn4 0.00170 -0.00128 0.00604
Sn5 0.00507 0.00688 -0.00053

F26 moved by -0.00008 -0.00494 -0.01416
O1 -0.00102 -0.00428 0.00272
O2 0.00237 0.00052 -0.00327
O3 0.00190 0.00027 0.00335
O4 -0.00116 0.00146 -0.00274
F1 0.00041 -0.00076 -0.00096
F2 0.00050 -0.00023 -0.00143
F3 0.00040 -0.00031 0.00078
F4 0.00017 0.00091 -0.00100
F5 -0.00042 -0.00043 0.00910
F6 -0.00089 0.00167 -0.00393
F7 0.00653 0.00393 -0.00345
F8 -0.00027 0.00043 0.00066
F9 -0.00228 -0.00067 -0.00083
F10 -0.00094 -0.00128 -0.00172
F11 -0.00096 0.00063 -0.00034
F12 0.00060 -0.00054 -0.00287
F13 0.00039 -0.00926 -0.02203
F14 0.00080 0.00630 -0.03779
F15 -0.00028 0.00062 -0.00243
F16 0.00057 0.00001 -0.00504
F17 -0.00033 -0.00193 0.00166
F18 -0.00163 0.00132 -0.00102
F19 0.00053 -0.00060 -0.00365
F20 -0.01136 -0.00653 -0.00147
F21 -0.01272 -0.00036 0.00529
F22 0.00012 -0.00006 -0.00070
F23 0.00025 0.00015 -0.00374
F24 -0.00058 0.00369 0.00381
F25 0.00103 -0.00092 -0.00185
F26 -0.00089 0.01898 0.11886
F27 0.00430 -0.00488 0.00000
F28 -0.00622 0.00253 -0.00403
Mg1 0.00008 -0.00059 -0.00120
Mg2 -0.00063 -0.00135 0.00237
Mg3 -0.00016 0.00644 -0.03075
Mg4 -0.00051 0.00119 0.01249
Mg5 -0.00078 0.00193 0.00626
Zn1 0.00072 -0.00408 -0.00996
Zn2 0.00107 -0.00159 0.00369
Zn3 0.00266 -0.00436 0.00496
Zn4 -0.00351 0.00662 0.00397
Zn5 0.00732 -0.02345 -0.02578
Zn6 0.00015 0.00180 0.00543
Zn7 0.00037 0.00414 -0.00429
Zn8 -0.00010 0.00080 -0.01201
Sn1 0.01467 0.00311 0.00102
Sn2 -0.00075 -0.00037 0.00490
Sn3 -0.00079 0.00404 -0.00068
Sn4 0.00288 -0.00095 -0.00231
Sn5 -0.00165 -0.00366 0.00190

F27 moved by 0.01500 0.00000 0.00000
O1 -0.00044 0.00009 0.00070
O2 -0.00034 -0.00053 0.00123
O3 -0.00063 -0.00211 0.00076
O4 -0.00163 -0.00026 -0.00076
F1 0.00021 -0.00052 0.00026
F2 0.00071 -0.00085 0.00020
F3 0.00296 0.00073 0.00000
F4 -0.00089 0.00096 -0.00055
F5 0.00764 0.00703 -0.02117
F6 -0.00067 -0.00112 -0.00127
F7 0.00220 -0.00082 -0.00056
F8 0.00068 -0.00984 0.00865
F9 0.00003 0.00245 -0.00023
F10 0.00057 0.00006 -0.00034
F11 0.00069 0.00049 -0.00049
F12 0.00016 0.00014 -0.00082
F13 0.00023 -0.00079 -0.00149
F14 0.00472 -0.01401 0.00964
F15 -0.00045 -0.00091 -0.00024
F16 0.00084 0.00244 -0.00103
F17 -0.00245 0.00009 0.00051
F18 -0.00024 -0.00213 -0.00104
F19 0.00215 -0.00020 -0.00401
F20 0.02235 -0.00345 -0.00539
F21 -0.00384 0.00463 0.01218
F22 0.00103 -0.00094 0.00013
F23 -0.00097 0.00128 -0.00327
F24 0.00355 0.01862 0.00275
F25 -0.00048 -0.00142 -0.00334
F26 0.00452 -0.01036 -0.00756
F27 -0.19892 0.01807 -0.02368
F28 -0.00269 0.00110 0.00132
Mg1 -0.00065 -0.00629 0.00106
Mg2 -0.00070 0.00027 -0.00133
Mg3 -0.00007 0.00463 0.00453
Mg4 -0.00103 0.00057 0.00412
Mg5 -0.00028 0.00176 0.00181
Zn1 0.02103 0.00291 0.01957
Zn2 0.00061 0.00092 0.00150
Zn3 -0.00281 -0.00181 -0.00447
Zn4 -0.00179 -0.00069 0.00162
Zn5 0.12896 -0.01970 0.00177
Zn6 0.00061 0.00451 0.00386
Zn7 -0.00007 0.00444 -0.00213
Zn8 -0.00070 0.00290 0.00115
Sn1 0.00523 -0.00081 0.00434
Sn2 -0.00017 -0.00294 0.00028
Sn3 0.00112 0.00301 0.00045
Sn4 0.00495 -0.00514 0.00068
Sn5 0.00516 0.00357 0.00007

F27 moved by -0.01500 0.00000 0.00000
O1 -0.00305 -0.00033 0.00106
O2 0.00205 0.00041 -0.00122
O3 0.00094 -0.00279 0.00161
O4 -0.00003 -0.00002 -0.00262
F1 -0.00006 0.00119 -0.00089
F2 0.00064 -0.00047 -0.00070
F3 -0.00097 0.00034 0.00001
F4 0.00090 0.00065 -0.00058
F5 -0.00845 -0.00688 0.02199
F6 -0.00085 0.00004 -0.00049
F7 -0.00194 -0.00082 -0.00092
F8 -0.00138 0.01029 -0.00993
F9 -0.00254 -0.00249 0.00064
F10 0.00029 -0.00040 -0.00087
F11 -0.00211 -0.00010 0.00045
F12 0.00247 -0.00067 -0.00029
F13 0.00016 -0.00058 -0.00009
F14 -0.00774 0.01406 -0.01198
F15 -0.00020 0.00010 -0.00132
F16 0.00044 0.00194 -0.00218
F17 0.00036 -0.00091 0.00105
F18 -0.00170 0.00015 -0.00084
F19 -0.00296 -0.00040 0.00422
F20 -0.02639 0.00356 0.00628
F21 -0.02082 -0.00228 0.00336
F22 -0.00120 0.00082 -0.00005
F23 -0.00082 0.00028 -0.00276
F24 -0.00230 -0.01620 -0.00149
F25 0.00176 0.00043 -0.00307
F26 -0.00602 0.00808 0.00271
F27 0.18100 -0.01687 0.02514
F28 0.00438 -0.00187 -0.00434
Mg1 0.00062 0.00289 -0.00191
Mg2 -0.00019 -0.00161 0.00439
Mg3 0.00065 -0.00159 -0.00587
Mg4 0.00034 0.00159 0.00646
Mg5 -0.00104 0.00198 0.00198
Zn1 -0.02045 -0.00430 -0.02307
Zn2 0.00136 -0.00019 0.00160
Zn3 0.00280 -0.00279 0.00194
Zn4 -0.00037 -0.00103 0.00163
Zn5 -0.10921 0.01406 -0.00301
Zn6 -0.00033 0.00098 0.00435
Zn7 0.00049 -0.00174 -0.00331
Zn8 0.00453 -0.00357 0.00017
Sn1 0.02251 0.00232 -0.01394
Sn2 -0.00156 -0.00155 0.00233
Sn3 -0.00191 0.00390 0.00001
Sn4 -0.00039 0.00288 0.00309
Sn5 -0.00173 -0.00045 0.00126

F27 moved by 0.00137 0.01494 0.00003
O1 -0.00111 0.00225 0.00116
O2 0.00009 0.00087 -0.00163
O3 0.00015 0.00199 0.00070
O4 -0.00180 0.00397 -0.00098
F1 -0.00003 0.00120 -0.00053
F2 0.00072 -0.00009 -0.00067
F3 0.00119 0.00105 -0.00061
F4 0.00016 0.00124 -0.00117
F5 0.00304 -0.00280 -0.00376
F6 -0.00098 -0.00061 -0.00037
F7 0.00044 -0.00165 -0.00006
F8 -0.00219 0.00026 -0.00456
F9 -0.00155 -0.00326 0.00029
F10 0.00027 0.00045 -0.00082
F11 -0.00083 0.00036 -0.00060
F12 0.00161 -0.00048 0.00054
F13 0.00005 -0.00070 0.00009
F14 -0.00423 0.00390 -0.00576
F15 -0.00017 -0.00039 -0.00045
F16 0.00053 0.00167 -0.00146
F17 -0.00111 0.00153 0.00002
F18 -0.00076 0.00017 -0.00144
F19 -0.00128 -0.00017 0.00352
F20 0.00235 -0.00275 -0.00128
F21 -0.01406 0.00015 0.00853
F22 0.00008 0.00119 0.00095
F23 -0.00053 0.00060 -0.00227
F24 0.00583 0.01446 0.00452
F25 0.00060 0.00064 -0.00291
F26 -0.00349 0.00172 -0.00009
F27 -0.00299 -0.03078 -0.01078
F28 0.00017 -0.00005 0.00188
Mg1 -0.00073 -0.00293 0.00139
Mg2 -0.00039 -0.00116 0.00274
Mg3 0.00108 0.00388 -0.00232
Mg4 0.00026 0.00168 0.00339
Mg5 -0.00149 0.00196 -0.00047
Zn1 0.00896 0.00946 0.01047
Zn2 0.00126 -0.00059 0.00152
Zn3 0.00091 -0.00216 0.00030
Zn4 -0.00115 -0.00158 0.00096
Zn5 -0.01285 0.00637 0.00115
Zn6 -0.00027 0.00071 0.00384
Zn7 0.00135 -0.00241 -0.00111
Zn8 0.00125 -0.00320 0.00150
Sn1 0.01608 0.00705 -0.00647
Sn2 -0.00077 -0.00226 0.00210
Sn3 -0.00003 -0.00155 -0.00061
Sn4 0.00343 -0.00643 -0.00047
Sn5 0.00287 -0.00274 0.00206

F27 moved by -0.00137 -0.01494 -0.00003
O1 -0.00239 -0.00249 0.00060
O2 0.00166 -0.00098 0.00166
O3 0.00018 -0.00684 0.00165
O4 0.00014 -0.00429 -0.00237
F1 0.00018 -0.00053 -0.00010
F2 0.00063 -0.00123 0.00018
F3 0.00079 0.00000 0.00061
F4 -0.00014 0.00035 0.00005
F5 -0.00391 0.00273 0.00512
F6 -0.00053 -0.00047 -0.00138
F7 -0.00023 0.00000 -0.00145
F8 0.00140 0.00006 0.00330
F9 -0.00097 0.00322 0.00012
F10 0.00059 -0.00080 -0.00040
F11 -0.00060 0.00001 0.00059
F12 0.00102 -0.00004 -0.00166
F13 0.00034 -0.00066 -0.00167
F14 0.00117 -0.00352 0.00321
F15 -0.00048 -0.00042 -0.00111
F16 0.00075 0.00272 -0.00176
F17 -0.00098 -0.00233 0.00153
F18 -0.00120 -0.00213 -0.00043
F19 0.00048 -0.00044 -0.00336
F20 -0.00546 0.00292 0.00205
F21 -0.01065 0.00213 0.00686
F22 -0.00023 -0.00132 -0.00087
F23 -0.00127 0.00096 -0.00378
F24 -0.00482 -0.01211 -0.00338
F25 0.00068 -0.00163 -0.00348
F26 0.00196 -0.00379 -0.00467
F27 -0.00297 0.02817 0.00985
F28 0.00153 -0.00071 -0.00495
Mg1 0.00068 -0.00041 -0.00224
Mg2 -0.00050 -0.00018 0.00031
Mg3 -0.00053 -0.00089 0.00094
Mg4 -0.00097 0.00048 0.00722
Mg5 0.00018 0.00179 0.00428
Zn1 -0.00673 -0.01003 -0.01157
Zn2 0.00070 0.00132 0.00156
Zn3 -0.00091 -0.00246 -0.00280
Zn4 -0.00100 -0.00015 0.00230
Zn5 0.01848 -0.00914 -0.00253
Zn6 0.00056 0.00480 0.00436
Zn7 -0.00088 0.00509 -0.00429
Zn8 0.00258 0.00249 -0.00018
Sn1 0.01177 -0.00549 -0.00300
Sn2 -0.00098 -0.00224 0.00050
Sn3 -0.00079 0.00843 0.00104
Sn4 0.00114 0.00420 0.00428
Sn5 0.00049 0.00589 -0.00076

F27 moved by 0.00008 0.00494 0.01416
O1 -0.00067 0.00149 0.00060
O2 0.00041 0.00010 0.00103
O3 0.00101 0.00025 -0.00112
O4 -0.00093 0.00033 -0.00049
F1 0.00012 -0.00080 0.00072
F2 0.00072 -0.00094 0.00080
F3 0.00186 -0.00034 -0.00187
F4 -0.00036 -0.00029 0.00104
F5 -0.00869 -0.00457 0.00719
F6 -0.00118 -0.00024 0.00154
F7 0.00075 -0.00013 0.00105
F8 0.00283 -0.01183 0.00730
F9 -0.00130 -0.00266 0.00077
F10 0.00097 -0.00037 0.00050
F11 -0.00035 -0.00016 0.00185
F12 0.00156 0.00001 0.00201
F13 -0.00023 0.00016 0.00087
F14 0.00012 -0.00425 -0.00112
F15 -0.00008 -0.00020 0.00168
F16 0.00023 0.00159 -0.00011
F17 -0.00185 -0.00072 -0.00113
F18 -0.00114 -0.00095 -0.00199
F19 -0.00182 0.00028 0.00749
F20 0.00397 -0.00268 -0.00846
F21 -0.01508 0.00068 0.00995
F22 -0.00057 0.00173 0.00134
F23 -0.00056 0.00121 -0.00178
F24 0.00507 0.01757 0.00040
F25 0.00055 0.00050 -0.00513
F26 -0.00326 0.00302 -0.00297
F27 -0.01992 -0.01873 -0.06348
F28 -0.00099 0.00434 0.00713
Mg1 0.00034 0.00184 -0.00109
Mg2 -0.00053 0.00064 -0.00306
Mg3 0.00280 -0.00050 -0.00461
Mg4 0.00088 0.00058 0.00027
Mg5 -0.00262 0.00008 -0.00470
Zn1 0.02193 0.00878 0.03731
Zn2 0.00108 0.00004 -0.00140
Zn3 0.00022 -0.00041 -0.00244
Zn4 -0.00155 -0.00111 0.00011
Zn5 -0.01026 0.00439 0.00992
Zn6 -0.00026 0.00096 0.00287
Zn7 0.00018 0.00335 0.00108
Zn8 0.00068 -0.00253 0.00406
Sn1 0.02063 0.00642 -0.00714
Sn2 -0.00059 -0.00109 -0.00129
Sn3 0.00014 -0.00008 0.00239
Sn4 0.00371 -0.00717 0.00074
Sn5 0.00201 0.00245 0.00134

F27 moved by -0.00008 -0.00494 -0.01416
O1 -0.00284 -0.00173 0.00116
O2 0.00132 -0.00022 -0.00103
O3 -0.00067 -0.00512 0.00349
O4 -0.00072 -0.00062 -0.00290
F1 0.00004 0.00147 -0.00135
F2 0.00064 -0.00038 -0.00130
F3 0.00012 0.00140 0.00187
F4 0.00038 0.00188 -0.00216
F5 0.00800 0.00464 -0.00586
F6 -0.00033 -0.00083 -0.00330
F7 -0.00053 -0.00151 -0.00251
F8 -0.00363 0.01241 -0.00862
F9 -0.00122 0.00260 -0.00036
F10 -0.00011 0.00002 -0.00171
F11 -0.00108 0.00054 -0.00188
F12 0.00107 -0.00054 -0.00313
F13 0.00062 -0.00153 -0.00244
F14 -0.00325 0.00468 -0.00153
F15 -0.00056 -0.00059 -0.00325
F16 0.00106 0.00278 -0.00310
F17 -0.00023 -0.00010 0.00269
F18 -0.00082 -0.00101 0.00012
F19 0.00100 -0.00089 -0.00725
F20 -0.00710 0.00285 0.00924
F21 -0.00969 0.00157 0.00546
F22 0.00039 -0.00183 -0.00126
F23 -0.00123 0.00034 -0.00424
F24 -0.00395 -0.01518 0.00094
F25 0.00073 -0.00149 -0.00129
F26 0.00171 -0.00507 -0.00174
F27 0.01666 0.01676 0.06510
F28 0.00274 -0.00522 -0.01038
Mg1 -0.00037 -0.00519 0.00021
Mg2 -0.00035 -0.00200 0.00613
Mg3 -0.00229 0.00351 0.00321
Mg4 -0.00158 0.00159 0.01031
Mg5 0.00133 0.00366 0.00852
Zn1 -0.02267 -0.01021 -0.04115
Zn2 0.00088 0.00068 0.00449
Zn3 -0.00020 -0.00420 -0.00003
Zn4 -0.00060 -0.00061 0.00313
Zn5 0.01596 -0.00740 -0.01109
Zn6 0.00054 0.00450 0.00534
Zn7 0.00025 -0.00066 -0.00652
Zn8 0.00316 0.00180 -0.00274
Sn1 0.00728 -0.00474 -0.00231
Sn2 -0.00116 -0.00338 0.00391
Sn3 -0.00094 0.00697 -0.00193
Sn4 0.00086 0.00496 0.00302
Sn5 0.00137 0.00066 -0.00001

F28 moved by 0.01500 0.00000 0.00000
O1 -0.00100 -0.00009 0.00084
O2 0.00048 0.00005 -0.00021
O3 -0.00040 -0.00275 0.00098
O4 -0.00162 0.00021 -0.00208
F1 0.00018 0.00009 -0.00002
F2 0.00072 -0.00106 -0.00005
F3 0.00218 0.00092 0.00007
F4 -0.00071 0.00150 -0.00077
F5 0.00814 0.01039 0.00711
F6 0.00670 0.00363 -0.01170
F7 0.04099 -0.00420 0.00202
F8 -0.00032 -0.00784 -0.00048
F9 -0.00110 0.00010 0.00012
F10 0.00005 -0.00047 -0.00057
F11 0.00101 0.00026 0.00025
F12 -0.00126 -0.00042 -0.00108
F13 0.01120 -0.01156 -0.00477
F14 -0.00170 0.00003 -0.00032
F15 -0.00041 -0.00369 0.00409
F16 0.00061 0.00122 -0.00247
F17 -0.00186 0.00002 0.00078
F18 -0.00078 -0.00099 -0.00095
F19 0.00157 0.00013 0.00121
F20 0.00065 -0.00010 -0.00050
F21 -0.01195 0.00112 0.00748
F22 0.00093 0.00007 -0.00036
F23 0.00417 0.00985 -0.00208
F24 0.00344 0.01081 -0.00742
F25 0.00048 -0.00059 -0.00341
F26 0.00789 -0.00573 0.00676
F27 -0.00706 -0.00147 -0.00235
F28 -0.15945 -0.00398 -0.01530
Mg1 -0.00074 -0.00484 0.00020
Mg2 -0.00002 0.00171 0.00007
Mg3 0.04183 0.00484 -0.00108
Mg4 -0.00169 0.00314 0.00942
Mg5 0.02554 0.00465 0.01797
Zn1 0.01203 -0.00216 -0.00153
Zn2 0.00035 -0.00280 0.00333
Zn3 -0.00050 -0.00197 -0.00130
Zn4 -0.00530 0.00122 0.00131
Zn5 0.00276 -0.00313 -0.00589
Zn6 0.00004 0.00311 0.00291
Zn7 -0.00005 0.00286 -0.00186
Zn8 0.00020 0.00215 -0.00062
Sn1 0.01368 0.00086 -0.00453
Sn2 0.00009 -0.00229 0.00146
Sn3 -0.00023 0.00334 0.00050
Sn4 0.00776 -0.00743 0.00388
Sn5 0.00248 0.00133 0.00090

F28 moved by -0.01500 0.00000 0.00000
O1 -0.00242 -0.00016 0.00093
O2 0.00125 -0.00017 0.00023
O3 0.00071 -0.00215 0.00136
O4 -0.00004 -0.00051 -0.00130
F1 -0.00002 0.00058 -0.00061
F2 0.00063 -0.00027 -0.00045
F3 -0.00018 0.00015 -0.00006
F4 0.00072 0.00010 -0.00036
F5 -0.00890 -0.01014 -0.00570
F6 -0.00815 -0.00464 0.00972
F7 -0.04205 0.00276 -0.00364
F8 -0.00040 0.00827 -0.00078
F9 -0.00141 -0.00013 0.00028
F10 0.00080 0.00013 -0.00064
F11 -0.00243 0.00014 -0.00029
F12 0.00386 -0.00007 0.00003
F13 -0.01061 0.00992 0.00307
F14 -0.00140 0.00028 -0.00220
F15 -0.00018 0.00285 -0.00563
F16 0.00067 0.00315 -0.00076
F17 -0.00024 -0.00080 0.00078
F18 -0.00117 -0.00099 -0.00092
F19 -0.00236 -0.00075 -0.00107
F20 -0.00382 0.00027 0.00131
F21 -0.01275 0.00117 0.00794
F22 -0.00108 -0.00019 0.00043
F23 -0.00597 -0.00840 -0.00402
F24 -0.00222 -0.00833 0.00883
F25 0.00080 -0.00040 -0.00299
F26 -0.00930 0.00351 -0.01128
F27 0.00001 -0.00076 0.00131
F28 0.15750 0.00246 0.01331
Mg1 0.00071 0.00141 -0.00106
Mg2 -0.00090 -0.00304 0.00300
Mg3 -0.03490 -0.00123 -0.00040
Mg4 0.00102 -0.00096 0.00124
Mg5 -0.02802 -0.00129 -0.01601
Zn1 -0.01048 0.00185 0.00132
Zn2 0.00162 0.00350 -0.00020
Zn3 0.00049 -0.00264 -0.00121
Zn4 0.00312 -0.00288 0.00191
Zn5 0.00385 -0.00004 0.00443
Zn6 0.00024 0.00240 0.00529
Zn7 0.00048 -0.00018 -0.00357
Zn8 0.00363 -0.00278 0.00192
Sn1 0.01412 0.00068 -0.00496
Sn2 -0.00182 -0.00222 0.00114
Sn3 -0.00058 0.00357 -0.00004
Sn4 -0.00328 0.00516 -0.00006
Sn5 0.00090 0.00182 0.00043

F28 moved by 0.00137 0.01494 0.00003
O1 0.00503 0.00139 -0.00020
O2 -0.00001 0.00148 -0.00031
O3 -0.00107 -0.00121 -0.00338
O4 -0.00032 0.00084 -0.00312
F1 -0.00023 0.00363 -0.00038
F2 0.00063 0.00058 -0.00097
F3 0.00081 0.00272 0.00063
F4 0.00066 0.00395 -0.00205
F5 0.00965 0.00776 0.00774
F6 0.00275 -0.00239 -0.00642
F7 -0.00290 -0.00688 -0.00288
F8 -0.00428 0.01237 0.00090
F9 -0.00125 -0.00066 0.00066
F10 0.00065 0.00174 0.00020
F11 -0.00093 0.00135 -0.00113
F12 0.00084 -0.00050 0.00372
F13 -0.00623 0.00175 0.00181
F14 -0.00148 -0.00090 -0.00081
F15 -0.00314 0.00124 -0.00781
F16 0.00099 0.00278 -0.00058
F17 -0.00098 0.00465 0.00078
F18 -0.00134 -0.00087 -0.00208
F19 -0.00006 -0.00130 0.00132
F20 -0.00143 -0.00006 0.00245
F21 -0.01258 0.00125 0.00841
F22 -0.00040 0.00016 -0.00087
F23 0.00526 0.00851 -0.00186
F24 0.00288 -0.00302 -0.00243
F25 0.00065 0.00015 -0.00371
F26 -0.00197 -0.00460 -0.00354
F27 -0.00235 -0.00096 0.00432
F28 -0.01674 -0.04874 -0.01564
Mg1 -0.00053 -0.00822 -0.00007
Mg2 0.00126 -0.00644 0.00498
Mg3 0.00665 0.01514 0.00039
Mg4 0.00082 0.00377 0.00335
Mg5 0.00476 0.01652 0.00878
Zn1 0.00338 0.00993 -0.00134
Zn2 0.00064 -0.00176 0.00449
Zn3 0.00022 -0.00256 -0.00132
Zn4 -0.00249 -0.00437 0.00061
Zn5 0.00152 0.00175 -0.00466
Zn6 0.00018 0.00152 0.00667
Zn7 -0.00050 -0.00551 -0.00371
Zn8 0.00170 0.00133 0.00260
Sn1 0.01404 0.00088 -0.00763
Sn2 -0.00076 -0.00574 0.00044
Sn3 -0.00039 0.00102 0.00155
Sn4 -0.00302 -0.00535 0.00965
Sn5 0.00137 0.00190 0.00245

F28 moved by -0.00137 -0.01494 -0.00003
O1 -0.00866 -0.00161 0.00197
O2 0.00175 -0.00161 0.00032
O3 0.00143 -0.00368 0.00581
O4 -0.00135 -0.00115 -0.00024
F1 0.00038 -0.00297 -0.00026
F2 0.00072 -0.00192 0.00047
F3 0.00117 -0.00166 -0.00061
F4 -0.00063 -0.00235 0.00091
F5 -0.01025 -0.00764 -0.00633
F6 -0.00429 0.00123 0.00472
F7 0.00333 0.00518 0.00136
F8 0.00341 -0.01178 -0.00209
F9 -0.00126 0.00063 -0.00026
F10 0.00022 -0.00208 -0.00143
F11 -0.00049 -0.00099 0.00109
F12 0.00179 0.00001 -0.00484
F13 0.00671 -0.00308 -0.00344
F14 -0.00161 0.00123 -0.00173
F15 0.00248 -0.00209 0.00622
F16 0.00030 0.00162 -0.00264
F17 -0.00110 -0.00552 0.00079
F18 -0.00061 -0.00109 0.00022
F19 -0.00074 0.00070 -0.00114
F20 -0.00176 0.00022 -0.00165
F21 -0.01212 0.00104 0.00701
F22 0.00024 -0.00029 0.00096
F23 -0.00728 -0.00716 -0.00427
F24 -0.00169 0.00570 0.00374
F25 0.00062 -0.00115 -0.00267
F26 0.00036 0.00256 -0.00129
F27 -0.00467 -0.00128 -0.00531
F28 0.01862 0.04798 0.01227
Mg1 0.00047 0.00486 -0.00077
Mg2 -0.00212 0.00511 -0.00186
Mg3 -0.00617 -0.01224 -0.00171
Mg4 -0.00150 -0.00166 0.00722
Mg5 -0.00614 -0.01270 -0.00504
Zn1 -0.00137 -0.01071 0.00054
Zn2 0.00131 0.00255 -0.00141
Zn3 -0.00022 -0.00206 -0.00118
Zn4 0.00038 0.00263 0.00267
Zn5 0.00506 -0.00487 0.00329
Zn6 0.00012 0.00399 0.00151
Zn7 0.00096 0.00821 -0.00175
Zn8 0.00214 -0.00210 -0.00129
Sn1 0.01379 0.00066 -0.00187
Sn2 -0.00099 0.00123 0.00220
Sn3 -0.00042 0.00591 -0.00115
Sn4 0.00767 0.00301 -0.00593
Sn5 0.00201 0.00123 -0.00115

F28 moved by 0.00008 0.00494 0.01416
O1 -0.00186 -0.00052 -0.00096
O2 0.00112 -0.00002 0.00152
O3 -0.00095 -0.00251 0.00115
O4 -0.00120 -0.00120 0.00065
F1 -0.00007 0.00182 -0.00170
F2 0.00079 -0.00157 0.00024
F3 0.00057 0.00160 0.00040
F4 0.00002 0.00085 -0.00204
F5 0.00747 0.00733 0.00124
F6 -0.00863 -0.00596 0.00533
F7 -0.00183 -0.00475 -0.01132
F8 -0.00290 0.01105 -0.00381
F9 -0.00124 0.00018 0.00098
F10 0.00070 0.00037 -0.00146
F11 -0.00091 -0.00050 -0.00205
F12 0.00038 0.00483 0.01005
F13 -0.00729 0.00555 -0.00165
F14 -0.00156 -0.00111 0.00064
F15 0.00328 -0.00759 0.00464
F16 0.00079 0.00371 -0.00077
F17 -0.00060 0.00042 0.00121
F18 -0.00088 -0.00168 0.00008
F19 0.00028 0.00075 0.00385
F20 -0.00164 0.00144 0.00387
F21 -0.01268 0.00173 0.01005
F22 0.00014 -0.00018 0.00151
F23 0.00365 0.00939 -0.00596
F24 -0.00448 -0.01298 0.00751
F25 0.00080 -0.00021 -0.00224
F26 0.00502 -0.00559 0.00067
F27 -0.00032 0.00197 0.00895
F28 -0.01265 -0.02829 -0.08662
Mg1 -0.00036 -0.00455 0.00248
Mg2 -0.00080 0.00136 0.00640
Mg3 0.00443 0.00725 0.01406
Mg4 0.00388 -0.00158 0.00085
Mg5 0.00992 0.00920 0.03048
Zn1 0.00087 0.00631 0.01312
Zn2 0.00142 0.00439 0.00016
Zn3 -0.00014 -0.00236 -0.00314
Zn4 -0.00130 -0.00493 0.00417
Zn5 -0.00062 -0.00142 -0.00571
Zn6 0.00016 0.00426 0.00066
Zn7 0.00035 -0.00165 -0.00360
Zn8 0.00239 0.00289 -0.00042
Sn1 0.01398 -0.00133 -0.01240
Sn2 -0.00067 -0.00486 0.00115
Sn3 -0.00042 0.00265 -0.00206
Sn4 0.00214 0.00246 0.01103
Sn5 0.00139 0.00361 -0.00123

F28 moved by -0.00008 -0.00494 -0.01416
O1 -0.00158 0.00028 0.00272
O2 0.00061 -0.00011 -0.00149
O3 0.00127 -0.00238 0.00117
O4 -0.00045 0.00089 -0.00403
F1 0.00023 -0.00114 0.00107
F2 0.00056 0.00025 -0.00074
F3 0.00141 -0.00053 -0.00040
F4 0.00000 0.00074 0.00093
F5 -0.00819 -0.00723 -0.00004
F6 0.00723 0.00496 -0.00709
F7 0.00223 0.00304 0.00975
F8 0.00211 -0.01049 0.00249
F9 -0.00127 -0.00022 -0.00057
F10 0.00017 -0.00071 0.00025
F11 -0.00052 0.00088 0.00202
F12 0.00227 -0.00547 -0.01143
F13 0.00775 -0.00691 0.00013
F14 -0.00153 0.00141 -0.00317
F15 -0.00396 0.00686 -0.00622
F16 0.00050 0.00067 -0.00244
F17 -0.00148 -0.00120 0.00035
F18 -0.00108 -0.00030 -0.00196
F19 -0.00112 -0.00137 -0.00369
F20 -0.00156 -0.00129 -0.00309
F21 -0.01202 0.00056 0.00536
F22 -0.00031 0.00006 -0.00144
F23 -0.00553 -0.00790 -0.00005
F24 0.00554 0.01529 -0.00612
F25 0.00047 -0.00078 -0.00417
F26 -0.00650 0.00345 -0.00546
F27 -0.00661 -0.00411 -0.00973
F28 0.01810 0.02723 0.08493
Mg1 0.00032 0.00118 -0.00333
Mg2 -0.00010 -0.00269 -0.00333
Mg3 -0.00416 -0.00425 -0.01542
Mg4 -0.00463 0.00374 0.00973
Mg5 -0.01366 -0.00595 -0.02928
Zn1 0.00010 -0.00633 -0.01290
Zn2 0.00054 -0.00365 0.00292
Zn3 0.00014 -0.00224 0.00063
Zn4 -0.00084 0.00320 -0.00093
Zn5 0.00713 -0.00170 0.00434
Zn6 0.00013 0.00123 0.00755
Zn7 0.00009 0.00431 -0.00183
Zn8 0.00146 -0.00358 0.00176
Sn1 0.01388 0.00287 0.00291
Sn2 -0.00108 0.00038 0.00144
Sn3 -0.00039 0.00424 0.00253
Sn4 0.00234 -0.00470 -0.00720
Sn5 0.00198 -0.00045 0.00256

Mg1 moved by 0.01500 0.00000 0.00000
O1 -0.00562 -0.00232 0.00057
O2 0.00390 -0.00127 0.00059
O3 0.00119 -0.00193 0.00122
O4 -0.00129 -0.00051 -0.00298
F1 -0.00785 -0.00110 -0.00004
F2 -0.00184 -0.00071 0.00019
F3 0.03892 0.01075 0.03385
F4 0.01858 0.00506 0.00182
F5 0.00988 0.00730 -0.00187
F6 0.00122 0.00051 -0.00109
F7 -0.00081 0.00090 -0.00151
F8 -0.01276 0.00003 -0.00013
F9 -0.00133 0.00026 0.00004
F10 0.01173 0.00394 0.00064
F11 0.02425 -0.00542 -0.00883
F12 0.00129 0.00031 -0.00072
F13 0.00063 -0.00111 -0.00080
F14 -0.00136 0.00019 -0.00118
F15 -0.00318 -0.00057 -0.00074
F16 0.00217 0.00201 -0.00092
F17 0.02656 -0.01236 -0.01213
F18 -0.00092 -0.00105 -0.00101
F19 -0.00040 -0.00015 0.00014
F20 -0.00125 0.00138 -0.00040
F21 -0.01216 0.00084 0.00784
F22 0.00009 0.00056 0.00166
F23 -0.00217 0.00060 -0.00341
F24 -0.00064 0.00215 0.00127
F25 -0.00132 -0.00082 -0.00147
F26 -0.00025 -0.00171 -0.00226
F27 -0.00417 -0.00175 0.00010
F28 0.00011 -0.00082 -0.00174
Mg1 -0.14393 -0.00300 -0.01146
Mg2 0.02738 -0.00072 -0.00045
Mg3 -0.00387 0.00190 0.00084
Mg4 -0.00083 0.00082 0.00500
Mg5 0.00096 0.00129 0.00191
Zn1 0.00589 -0.00122 0.00002
Zn2 -0.01120 0.00146 -0.00106
Zn3 -0.00012 -0.00195 -0.00214
Zn4 0.00151 0.00494 0.00024
Zn5 0.00090 -0.00115 -0.00234
Zn6 0.00130 0.00274 0.00368
Zn7 0.03265 0.00429 -0.00210
Zn8 0.00130 0.00120 0.00129
Sn1 0.01442 0.00038 -0.00365
Sn2 -0.00883 -0.01240 0.00607
Sn3 -0.00656 0.00337 -0.00489
Sn4 0.00615 -0.00636 0.00182
Sn5 0.00166 0.00127 0.00049

Mg1 moved by -0.01500 0.00000 0.00000
O1 0.00212 0.00206 0.00116
O2 -0.00218 0.00116 -0.00058
O3 -0.00086 -0.00296 0.00114
O4 -0.00038 0.00021 -0.00039
F1 0.00799 0.00163 -0.00055
F2 0.00319 -0.00061 -0.00067
F3 -0.03486 -0.00863 -0.03091
F4 -0.01964 -0.00358 -0.00433
F5 -0.01053 -0.00685 0.00301
F6 -0.00273 -0.00160 -0.00069
F7 0.00106 -0.00254 0.00001
F8 0.01204 0.00051 -0.00121
F9 -0.00118 -0.00028 0.00036
F10 -0.01096 -0.00438 -0.00181
F11 -0.02467 0.00513 0.00732
F12 0.00134 -0.00084 -0.00040
F13 -0.00023 -0.00024 -0.00079
F14 -0.00173 0.00013 -0.00135
F15 0.00254 -0.00023 -0.00080
F16 -0.00088 0.00238 -0.00231
F17 -0.03076 0.01327 0.01558
F18 -0.00103 -0.00092 -0.00086
F19 -0.00040 -0.00046 0.00002
F20 -0.00190 -0.00121 0.00119
F21 -0.01254 0.00145 0.00758
F22 -0.00024 -0.00069 -0.00159
F23 0.00037 0.00096 -0.00263
F24 0.00184 0.00042 0.00001
F25 0.00259 -0.00018 -0.00493
F26 -0.00130 -0.00043 -0.00249
F27 -0.00290 -0.00046 -0.00111
F28 0.00156 0.00005 -0.00133
Mg1 0.14377 -0.00287 0.00877
Mg2 -0.02825 -0.00071 0.00317
Mg3 0.00441 0.00122 -0.00217
Mg4 0.00013 0.00135 0.00561
Mg5 -0.00227 0.00245 0.00190
Zn1 -0.00366 0.00020 -0.00104
Zn2 0.01317 -0.00072 0.00421
Zn3 0.00011 -0.00266 -0.00037
Zn4 -0.00377 -0.00659 0.00301
Zn5 0.00568 -0.00195 0.00086
Zn6 -0.00101 0.00276 0.00452
Zn7 -0.03219 -0.00138 -0.00305
Zn8 0.00252 -0.00189 0.00003
Sn1 0.01340 0.00117 -0.00583
Sn2 0.00723 0.00786 -0.00338
Sn3 0.00579 0.00353 0.00531
Sn4 -0.00155 0.00413 0.00198
Sn5 0.00173 0.00187 0.00084

Mg1 moved by 0.00137 0.01494 0.00003
O1 -0.00358 -0.00391 -0.00120
O2 -0.00058 0.00478 0.00155
O3 0.00006 -0.00229 -0.00121
O4 -0.00034 0.00000 -0.00452
F1 -0.00331 0.00412 0.00121
F2 0.00116 0.00189 -0.00119
F3 0.01641 0.01583 0.01615
F4 0.00272 0.01648 -0.00108
F5 0.00791 0.05810 -0.01249
F6 -0.00095 -0.00393 -0.00597
F7 0.00426 -0.00520 -0.00222
F8 -0.00233 0.00746 0.00179
F9 -0.00096 -0.00149 0.00177
F10 0.01119 0.02779 -0.00306
F11 -0.00421 0.01547 0.00339
F12 0.00141 -0.00257 -0.00082
F13 0.00084 -0.00780 -0.00045
F14 -0.00182 -0.00236 0.00110
F15 0.00004 -0.00026 -0.00371
F16 0.00008 -0.00023 0.00254
F17 -0.01319 0.01815 0.00969
F18 -0.00104 -0.00124 -0.00175
F19 -0.00050 -0.00177 0.00015
F20 0.00280 0.00068 0.00551
F21 -0.01268 0.00165 0.00890
F22 -0.00004 0.00016 -0.00198
F23 -0.00124 -0.00220 -0.00175
F24 0.00293 -0.00598 -0.00026
F25 0.00045 -0.00056 -0.00706
F26 0.00006 -0.01038 -0.00029
F27 -0.00813 -0.00202 0.00358
F28 -0.00232 -0.00668 -0.00238
Mg1 -0.01313 -0.18002 -0.00292
Mg2 -0.00151 -0.01007 0.00410
Mg3 -0.00011 0.02760 0.00627
Mg4 -0.00022 0.00646 0.00528
Mg5 -0.00097 0.00703 0.00475
Zn1 0.00156 0.00487 -0.00400
Zn2 0.00267 -0.00312 0.01403
Zn3 0.00055 -0.00273 -0.00364
Zn4 0.01036 0.01274 0.00002
Zn5 0.00263 0.00853 -0.01943
Zn6 -0.00038 0.00151 0.00736
Zn7 0.00195 -0.00357 -0.00066
Zn8 0.00117 0.00565 0.00186
Sn1 0.01374 0.00055 -0.00896
Sn2 -0.01361 -0.00252 -0.02190
Sn3 -0.00048 0.00257 0.01015
Sn4 -0.00099 0.01044 0.00285
Sn5 0.00163 0.00245 0.00089

Mg1 moved by -0.00137 -0.01494 -0.00003
O1 0.00007 0.00373 0.00293
O2 0.00230 -0.00484 -0.00156
O3 0.00027 -0.00258 0.00355
O4 -0.00132 -0.00028 0.00114
F1 0.00342 -0.00338 -0.00185
F2 0.00019 -0.00319 0.00066
F3 -0.01425 -0.01502 -0.01593
F4 -0.00258 -0.01483 0.00005
F5 -0.00957 -0.06482 0.01654
F6 -0.00057 0.00283 0.00429
F7 -0.00410 0.00356 0.00071
F8 0.00160 -0.00711 -0.00303
F9 -0.00155 0.00145 -0.00136
F10 -0.00947 -0.02447 0.00013
F11 0.00286 -0.01505 -0.00357
F12 0.00123 0.00204 -0.00029
F13 -0.00045 0.00645 -0.00112
F14 -0.00127 0.00269 -0.00364
F15 -0.00067 -0.00058 0.00215
F16 0.00122 0.00462 -0.00574
F17 0.01045 -0.01881 -0.00765
F18 -0.00092 -0.00073 -0.00013
F19 -0.00031 0.00116 0.00002
F20 -0.00602 -0.00053 -0.00472
F21 -0.01202 0.00063 0.00652
F22 -0.00012 -0.00029 0.00205
F23 -0.00055 0.00377 -0.00428
F24 -0.00171 0.00853 0.00152
F25 0.00082 -0.00042 0.00070
F26 -0.00161 0.00827 -0.00448
F27 0.00112 -0.00021 -0.00458
F28 0.00404 0.00591 -0.00070
Mg1 0.01341 0.17998 0.00040
Mg2 0.00059 0.00875 -0.00099
Mg3 0.00066 -0.02487 -0.00762
Mg4 -0.00048 -0.00430 0.00530
Mg5 -0.00034 -0.00327 -0.00097
Zn1 0.00067 -0.00567 0.00292
Zn2 -0.00070 0.00395 -0.01088
Zn3 -0.00054 -0.00191 0.00114
Zn4 -0.01241 -0.01440 0.00320
Zn5 0.00394 -0.01172 0.01811
Zn6 0.00068 0.00398 0.00085
Zn7 -0.00149 0.00615 -0.00476
Zn8 0.00266 -0.00635 -0.00051
Sn1 0.01409 0.00101 -0.00054
Sn2 0.01175 -0.00208 0.02434
Sn3 -0.00034 0.00427 -0.00976
Sn4 0.00551 -0.01268 0.00096
Sn5 0.00176 0.00068 0.00046

Mg1 moved by 0.00008 0.00494 0.01416
O1 -0.00244 -0.00648 0.00340
O2 -0.00189 0.00440 -0.00923
O3 0.00239 -0.00864 -0.00226
O4 0.00091 -0.00653 -0.01158
F1 0.00028 0.00416 0.00743
F2 0.00090 0.00107 -0.00549
F3 0.03657 0.01538 0.04955
F4 0.00786 0.01071 0.01381
F5 -0.00075 0.00289 0.01499
F6 -0.00140 -0.00722 -0.00314
F7 0.00165 -0.00282 0.00217
F8 -0.00083 0.00579 0.00938
F9 -0.00063 0.00241 -0.00140
F10 0.00214 0.00252 0.01022
F11 -0.01466 0.01249 0.02446
F12 0.00064 -0.00018 -0.00186
F13 0.00041 -0.00177 0.00079
F14 -0.00150 0.00141 -0.00344
F15 0.00022 -0.00393 -0.00417
F16 0.00268 0.00346 -0.00167
F17 -0.02098 0.01509 0.02405
F18 -0.00151 -0.00178 -0.00371
F19 0.00042 -0.00150 -0.00244
F20 -0.00201 0.00163 -0.00052
F21 -0.01265 0.00249 0.00572
F22 -0.00031 -0.00244 -0.00557
F23 -0.00005 0.00016 0.00004
F24 0.00111 -0.00051 -0.00038
F25 0.00036 -0.00270 -0.01024
F26 -0.00079 -0.00222 -0.00159
F27 -0.00363 0.00020 -0.00036
F28 0.00041 -0.00220 0.00098
Mg1 -0.01141 -0.06238 -0.16978
Mg2 -0.00346 -0.00229 -0.00222
Mg3 0.00134 0.01034 -0.00768
Mg4 -0.00102 0.00269 0.00817
Mg5 -0.00065 0.00597 0.00105
Zn1 0.00078 -0.00218 -0.00528
Zn2 0.00363 0.00880 0.02967
Zn3 -0.00130 -0.00488 0.00339
Zn4 -0.00302 -0.00167 -0.00447
Zn5 0.00281 -0.00611 0.00018
Zn6 -0.00110 0.00483 0.01195
Zn7 0.00416 0.00603 -0.00738
Zn8 0.00235 0.00308 0.00322
Sn1 0.01405 -0.00133 0.00125
Sn2 0.00050 -0.02233 0.01036
Sn3 -0.00353 0.01491 0.02330
Sn4 0.00055 0.00748 -0.00095
Sn5 0.00240 0.00373 0.00727

Mg1 moved by -0.00008 -0.00494 -0.01416
O1 -0.00106 0.00626 -0.00162
O2 0.00364 -0.00459 0.00928
O3 -0.00206 0.00369 0.00465
O4 -0.00253 0.00616 0.00820
F1 -0.00010 -0.00349 -0.00808
F2 0.00045 -0.00241 0.00498
F3 -0.03092 -0.01321 -0.04645
F4 -0.00945 -0.00924 -0.01678
F5 0.00000 -0.00232 -0.01395
F6 -0.00011 0.00620 0.00138
F7 -0.00143 0.00115 -0.00372
F8 0.00006 -0.00536 -0.01064
F9 -0.00188 -0.00244 0.00180
F10 -0.00136 -0.00313 -0.01133
F11 0.01552 -0.01333 -0.02707
F12 0.00199 -0.00034 0.00074
F13 -0.00002 0.00043 -0.00240
F14 -0.00160 -0.00111 0.00093
F15 -0.00086 0.00312 0.00259
F16 -0.00140 0.00093 -0.00158
F17 0.01675 -0.01457 -0.02131
F18 -0.00045 -0.00020 0.00185
F19 -0.00123 0.00089 0.00260
F20 -0.00118 -0.00145 0.00136
F21 -0.01206 -0.00018 0.00970
F22 0.00012 0.00230 0.00564
F23 -0.00174 0.00140 -0.00608
F24 0.00010 0.00306 0.00167
F25 0.00095 0.00170 0.00390
F26 -0.00076 0.00008 -0.00315
F27 -0.00340 -0.00242 -0.00060
F28 0.00128 0.00139 -0.00408
Mg1 0.00920 0.05757 0.16921
Mg2 0.00258 0.00096 0.00537
Mg3 -0.00080 -0.00730 0.00645
Mg4 0.00032 -0.00057 0.00245
Mg5 -0.00066 -0.00223 0.00281
Zn1 0.00146 0.00138 0.00415
Zn2 -0.00166 -0.00815 -0.02686
Zn3 0.00131 0.00029 -0.00590
Zn4 0.00081 -0.00012 0.00772
Zn5 0.00377 0.00297 -0.00168
Zn6 0.00138 0.00067 -0.00375
Zn7 -0.00370 -0.00337 0.00189
Zn8 0.00151 -0.00375 -0.00193
Sn1 0.01378 0.00285 -0.01077
Sn2 -0.00225 0.01797 -0.00764
Sn3 0.00264 -0.00789 -0.02269
Sn4 0.00400 -0.00972 0.00471
Sn5 0.00098 -0.00054 -0.00598

Mg2 moved by 0.01500 0.00000 0.00000
O1 -0.00131 0.00033 0.00119
O2 -0.00492 0.00274 -0.00073
O3 -0.00034 -0.00262 0.00145
O4 -0.00151 0.00037 0.00145
F1 0.00878 -0.00188 -0.00024
F2 0.01017 -0.00129 -0.00039
F3 0.00111 0.00182 0.00349
F4 0.02391 -0.00059 0.00382
F5 -0.00430 -0.00013 0.00160
F6 -0.00449 -0.00253 -0.00118
F7 0.00168 -0.00404 0.00113
F8 0.00929 -0.00105 0.00353
F9 -0.00094 -0.00004 0.00050
F10 -0.00427 0.00140 -0.00178
F11 0.04787 0.00590 -0.00648
F12 0.00115 -0.00108 -0.00042
F13 -0.00026 -0.00097 -0.00101
F14 -0.00168 0.00015 -0.00119
F15 0.01050 -0.00704 -0.00376
F16 -0.00205 0.00231 -0.00180
F17 -0.00118 -0.00216 -0.00247
F18 -0.00103 -0.00081 -0.00093
F19 0.00001 -0.00048 -0.00022
F20 -0.00138 0.00013 0.00065
F21 -0.01241 0.00113 0.00770
F22 0.00048 -0.00101 -0.00224
F23 -0.00018 0.00063 -0.00335
F24 0.00106 0.00094 0.00071
F25 0.00097 -0.00043 -0.00326
F26 -0.00113 -0.00121 -0.00212
F27 -0.00375 -0.00104 -0.00061
F28 0.00130 0.00126 -0.00250
Mg1 0.02778 -0.00525 -0.00240
Mg2 -0.14730 -0.00058 0.00467
Mg3 0.00535 0.00330 -0.00150
Mg4 0.00055 0.00203 0.00564
Mg5 -0.00461 0.00160 0.00306
Zn1 -0.00245 -0.00140 -0.00127
Zn2 0.02620 -0.00078 0.00691
Zn3 0.00023 -0.00457 0.00147
Zn4 -0.00095 -0.00393 0.00128
Zn5 0.00371 -0.00153 -0.00116
Zn6 -0.00501 0.00358 0.00344
Zn7 -0.00590 0.00182 -0.00365
Zn8 0.00222 -0.00038 0.00049
Sn1 0.01353 0.00111 -0.00502
Sn2 0.01091 0.01160 -0.00500
Sn3 0.00114 0.00293 0.00021
Sn4 0.00124 -0.00068 0.00217
Sn5 0.00218 0.00247 0.00010

Mg2 moved by -0.01500 0.00000 0.00000
O1 -0.00219 -0.00054 0.00060
O2 0.00666 -0.00292 0.00083
O3 0.00066 -0.00228 0.00093
O4 -0.00009 -0.00066 -0.00480
F1 -0.00858 0.00201 -0.00058
F2 -0.00882 -0.00022 0.00031
F3 0.00082 -0.00078 -0.00352
F4 -0.01908 0.00298 -0.00493
F5 0.00347 0.00019 -0.00039
F6 0.00298 0.00150 -0.00056
F7 -0.00154 0.00239 -0.00265
F8 -0.01018 0.00158 -0.00522
F9 -0.00156 0.00003 -0.00010
F10 0.00512 -0.00183 0.00057
F11 -0.05687 -0.00644 0.00685
F12 0.00150 0.00053 -0.00070
F13 0.00065 -0.00039 -0.00058
F14 -0.00141 0.00016 -0.00133
F15 -0.01133 0.00666 0.00242
F16 0.00330 0.00207 -0.00141
F17 -0.00085 0.00133 0.00398
F18 -0.00094 -0.00116 -0.00097
F19 -0.00084 -0.00014 0.00037
F20 -0.00185 0.00003 0.00016
F21 -0.01230 0.00117 0.00772
F22 -0.00070 0.00089 0.00234
F23 -0.00160 0.00094 -0.00268
F24 0.00016 0.00161 0.00057
F25 0.00032 -0.00057 -0.00314
F26 -0.00043 -0.00089 -0.00263
F27 -0.00324 -0.00119 -0.00036
F28 0.00043 -0.00206 -0.00059
Mg1 -0.02786 0.00195 0.00178
Mg2 0.14942 -0.00060 -0.00194
Mg3 -0.00480 -0.00035 0.00017
Mg4 -0.00125 0.00011 0.00495
Mg5 0.00330 0.00226 0.00075
Zn1 0.00469 0.00065 0.00010
Zn2 -0.02426 0.00143 -0.00405
Zn3 -0.00013 -0.00008 -0.00395
Zn4 -0.00110 0.00217 0.00197
Zn5 0.00286 -0.00162 -0.00021
Zn6 0.00530 0.00196 0.00494
Zn7 0.00635 0.00079 -0.00193
Zn8 0.00163 -0.00031 0.00083
Sn1 0.01430 0.00043 -0.00448
Sn2 -0.01266 -0.01589 0.00752
Sn3 -0.00196 0.00398 0.00024
Sn4 0.00330 -0.00154 0.00160
Sn5 0.00116 0.00068 0.00119

Mg2 moved by 0.00137 0.01494 0.00003
O1 -0.00288 -0.00553 -0.00504
O2 0.00206 0.00479 0.00269
O3 0.00011 0.00022 0.00022
O4 0.00169 0.00457 -0.00560
F1 -0.00168 0.06273 0.01489
F2 0.00087 0.02101 -0.01692
F3 0.00178 0.00347 -0.00184
F4 0.00475 0.01412 0.00019
F5 -0.00063 0.00139 0.00266
F6 -0.00020 -0.00138 -0.00224
F7 -0.00362 -0.00692 0.00468
F8 -0.00125 0.01857 -0.00989
F9 -0.00212 -0.00387 0.00228
F10 0.00468 0.00091 -0.00099
F11 0.00836 0.01393 -0.00001
F12 0.00300 -0.00595 -0.00161
F13 0.00078 -0.00571 -0.00056
F14 -0.00141 -0.00131 0.00035
F15 -0.00585 0.05437 0.01689
F16 -0.00025 -0.00115 0.00058
F17 -0.00257 0.00110 -0.00302
F18 -0.00083 0.00033 0.00057
F19 -0.00203 -0.00463 -0.00234
F20 -0.00256 -0.00023 0.00192
F21 -0.01288 0.00043 0.00764
F22 -0.00327 0.00121 -0.00370
F23 -0.00296 -0.00560 -0.00260
F24 0.00160 -0.00382 0.00152
F25 0.00027 -0.00005 -0.00531
F26 -0.00072 -0.00385 -0.00069
F27 -0.00260 -0.00169 0.00108
F28 0.00323 -0.00622 0.00257
Mg1 0.00252 -0.01146 0.00089
Mg2 -0.01422 -0.19311 -0.01993
Mg3 0.00182 0.00654 -0.00352
Mg4 -0.00028 0.00797 0.00574
Mg5 -0.00093 0.02738 0.00148
Zn1 0.00013 0.00550 -0.01374
Zn2 0.00482 -0.00899 0.00526
Zn3 -0.00359 0.00158 -0.00951
Zn4 -0.00857 0.01815 0.00523
Zn5 0.00319 0.00040 -0.00336
Zn6 0.00048 -0.01074 0.01980
Zn7 0.00059 -0.00590 0.01473
Zn8 0.00030 0.00207 0.00131
Sn1 0.01439 0.00487 -0.00398
Sn2 0.00957 0.00275 -0.00555
Sn3 -0.00012 0.00246 0.00461
Sn4 0.00477 0.00658 0.00333
Sn5 0.00223 -0.00126 -0.00117

Mg2 moved by -0.00137 -0.01494 -0.00003
O1 -0.00061 0.00530 0.00680
O2 -0.00036 -0.00483 -0.00269
O3 0.00022 -0.00511 0.00213
O4 -0.00334 -0.00488 0.00220
F1 0.00131 -0.05553 -0.01309
F2 0.00043 -0.02220 0.01562
F3 0.00020 -0.00237 0.00187
F4 -0.00473 -0.01253 -0.00133
F5 -0.00020 -0.00143 -0.00138
F6 -0.00131 0.00025 0.00050
F7 0.00391 0.00534 -0.00631
F8 0.00050 -0.01798 0.00868
F9 -0.00038 0.00385 -0.00187
F10 -0.00378 -0.00120 -0.00024
F11 -0.00958 -0.01338 -0.00007
F12 -0.00037 0.00541 0.00051
F13 -0.00039 0.00435 -0.00102
F14 -0.00167 0.00163 -0.00288
F15 0.00598 -0.05996 -0.02170
F16 0.00153 0.00554 -0.00377
F17 0.00047 -0.00187 0.00458
F18 -0.00113 -0.00230 -0.00247
F19 0.00123 0.00402 0.00254
F20 -0.00064 0.00039 -0.00111
F21 -0.01182 0.00186 0.00779
F22 0.00311 -0.00135 0.00378
F23 0.00116 0.00719 -0.00345
F24 -0.00039 0.00639 -0.00026
F25 0.00101 -0.00095 -0.00109
F26 -0.00083 0.00175 -0.00409
F27 -0.00441 -0.00055 -0.00206
F28 -0.00157 0.00546 -0.00571
Mg1 -0.00254 0.00801 -0.00185
Mg2 0.01271 0.18956 0.02463
Mg3 -0.00131 -0.00348 0.00218
Mg4 -0.00043 -0.00580 0.00485
Mg5 -0.00034 -0.02389 0.00223
Zn1 0.00213 -0.00623 0.01277
Zn2 -0.00286 0.00981 -0.00206
Zn3 0.00361 -0.00626 0.00698
Zn4 0.00638 -0.01979 -0.00192
Zn5 0.00338 -0.00353 0.00197
Zn6 -0.00019 0.01632 -0.01155
Zn7 -0.00015 0.00845 -0.02009
Zn8 0.00353 -0.00277 0.00004
Sn1 0.01344 -0.00332 -0.00554
Sn2 -0.01119 -0.00734 0.00811
Sn3 -0.00070 0.00445 -0.00416
Sn4 -0.00019 -0.00883 0.00049
Sn5 0.00115 0.00439 0.00252

Mg2 moved by 0.00008 0.00494 0.01416
O1 -0.00188 -0.00532 -0.00348
O2 -0.00505 0.00354 0.00178
O3 0.00140 -0.00374 -0.00323
O4 0.00585 -0.00134 -0.01083
F1 -0.00071 0.03481 0.02004
F2 0.00012 -0.00767 0.03388
F3 0.00650 -0.00144 -0.00510
F4 0.00125 0.00475 0.01305
F5 -0.00140 0.00227 0.00084
F6 0.00023 -0.00169 0.00152
F7 0.00102 0.00156 0.00569
F8 0.00474 -0.00434 0.04880
F9 -0.00020 0.00306 -0.00079
F10 0.00553 -0.00111 0.00348
F11 -0.00070 0.00578 0.01549
F12 0.00234 -0.00321 -0.00085
F13 0.00070 -0.00196 0.00093
F14 -0.00109 0.00226 -0.00331
F15 -0.00575 0.04036 0.03072
F16 0.00084 0.00290 0.00113
F17 -0.00596 -0.00376 -0.00442
F18 -0.00223 -0.00015 -0.00760
F19 -0.00136 -0.00323 -0.00154
F20 -0.00022 0.00017 -0.00472
F21 -0.01261 0.00096 0.00640
F22 -0.00550 -0.00241 -0.00431
F23 -0.00279 -0.00172 -0.00160
F24 0.00059 0.00130 -0.00080
F25 -0.00056 -0.00235 -0.01008
F26 -0.00074 -0.00050 -0.00317
F27 -0.00590 0.00011 -0.00504
F28 0.00025 0.00098 0.00355
Mg1 -0.00160 -0.00228 -0.00470
Mg2 0.00145 -0.08429 -0.19767
Mg3 0.00011 0.00061 -0.00503
Mg4 -0.00063 0.00358 0.00449
Mg5 0.00047 0.01587 -0.00751
Zn1 -0.00027 -0.01825 0.00626
Zn2 0.00269 -0.00174 -0.00168
Zn3 0.00795 -0.01302 0.00552
Zn4 -0.00700 0.01056 0.00045
Zn5 0.00384 -0.00402 0.00314
Zn6 -0.00084 0.00965 0.03546
Zn7 0.00031 0.01855 0.02304
Zn8 0.00114 0.00027 0.00644
Sn1 0.01396 0.00193 0.00209
Sn2 -0.00166 -0.00518 -0.00819
Sn3 -0.00021 0.00783 0.01148
Sn4 0.00502 0.00236 0.00364
Sn5 -0.00147 -0.00126 0.00635

Mg2 moved by -0.00008 -0.00494 -0.01416
O1 -0.00162 0.00505 0.00529
O2 0.00680 -0.00367 -0.00183
O3 -0.00107 -0.00119 0.00561
O4 -0.00757 0.00101 0.00748
F1 0.00069 -0.03147 -0.02019
F2 0.00115 0.00805 -0.03728
F3 -0.00447 0.00249 0.00510
F4 -0.00155 -0.00315 -0.01421
F5 0.00055 -0.00225 0.00047
F6 -0.00175 0.00058 -0.00331
F7 -0.00081 -0.00324 -0.00719
F8 -0.00506 0.00326 -0.04548
F9 -0.00231 -0.00307 0.00118
F10 -0.00466 0.00079 -0.00466
F11 -0.00013 -0.00535 -0.01555
F12 0.00029 0.00268 -0.00029
F13 -0.00030 0.00059 -0.00251
F14 -0.00201 -0.00194 0.00078
F15 0.00566 -0.04523 -0.03424
F16 0.00046 0.00150 -0.00436
F17 0.00383 0.00292 0.00598
F18 0.00027 -0.00186 0.00572
F19 0.00056 0.00262 0.00168
F20 -0.00298 0.00001 0.00553
F21 -0.01209 0.00135 0.00901
F22 0.00539 0.00229 0.00439
F23 0.00101 0.00329 -0.00442
F24 0.00062 0.00125 0.00209
F25 0.00182 0.00135 0.00367
F26 -0.00081 -0.00161 -0.00157
F27 -0.00111 -0.00233 0.00406
F28 0.00145 -0.00179 -0.00662
Mg1 0.00154 -0.00117 0.00366
Mg2 -0.00331 0.08413 0.20059
Mg3 0.00045 0.00245 0.00365
Mg4 -0.00008 -0.00143 0.00614
Mg5 -0.00178 -0.01210 0.01137
Zn1 0.00250 0.01735 -0.00739
Zn2 -0.00074 0.00254 0.00497
Zn3 -0.00796 0.00843 -0.00800
Zn4 0.00486 -0.01230 0.00277
Zn5 0.00274 0.00087 -0.00454
Zn6 0.00115 -0.00425 -0.02766
Zn7 0.00013 -0.01563 -0.02814
Zn8 0.00269 -0.00094 -0.00513
Sn1 0.01386 -0.00041 -0.01156
Sn2 -0.00014 0.00056 0.01088
Sn3 -0.00059 -0.00091 -0.01104
Sn4 -0.00045 -0.00456 0.00011
Sn5 0.00486 0.00446 -0.00502

Mg3 moved by 0.01500 0.00000 0.00000
O1 -0.00488 0.00087 0.00040
O2 0.00141 -0.00033 0.00026
O3 0.00080 -0.00213 0.00191
O4 -0.00105 0.00006 -0.00188
F1 -0.00038 0.00022 -0.00045
F2 0.00033 -0.00069 -0.00004
F3 0.00138 0.00038 -0.00021
F4 0.00053 0.00243 -0.00138
F5 0.01025 -0.00596 -0.00235
F6 0.00998 -0.00103 0.00148
F7 0.05953 0.00439 -0.00790
F8 -0.00442 -0.00090 -0.00078
F9 -0.00136 0.00025 0.00016
F10 0.00100 -0.00038 -0.00082
F11 0.00069 -0.00323 0.00202
F12 0.00043 -0.00181 -0.00371
F13 0.00927 -0.00185 -0.00032
F14 -0.00132 0.00025 -0.00159
F15 -0.00473 -0.00018 -0.00060
F16 0.00100 0.00244 -0.00144
F17 -0.00129 -0.00112 0.00102
F18 -0.00097 -0.00090 -0.00091
F19 -0.00107 0.00095 0.00415
F20 -0.00086 -0.00098 -0.00246
F21 -0.01186 0.00101 0.00783
F22 0.00026 -0.00012 0.00012
F23 -0.00507 0.00293 -0.00353
F24 -0.00384 0.00291 0.00031
F25 0.00047 -0.00059 -0.00315
F26 0.00941 -0.00239 -0.00173
F27 -0.00390 -0.00028 0.00190
F28 0.03599 0.00225 0.00182
Mg1 -0.00416 -0.00175 0.00073
Mg2 0.00463 0.00047 0.00093
Mg3 -0.17001 0.00274 0.00242
Mg4 -0.00748 0.00203 0.00514
Mg5 0.02847 0.00005 0.00197
Zn1 0.03125 -0.00122 0.00293
Zn2 -0.00201 -0.00087 0.00093
Zn3 -0.00009 -0.00249 -0.00136
Zn4 -0.00154 -0.00482 0.00158
Zn5 -0.00340 -0.00062 -0.00244
Zn6 0.00056 0.00274 0.00396
Zn7 0.00103 0.00171 -0.00254
Zn8 0.00140 -0.00200 0.00184
Sn1 0.01535 0.00073 -0.00536
Sn2 -0.00162 -0.00232 0.00164
Sn3 -0.00056 0.00360 -0.00002
Sn4 0.01077 0.00432 -0.00088
Sn5 0.00168 0.00124 0.00039

Mg3 moved by -0.01500 0.00000 0.00000
O1 0.00144 -0.00111 0.00136
O2 0.00031 0.00021 -0.00024
O3 -0.00049 -0.00277 0.00045
O4 -0.00063 -0.00036 -0.00150
F1 0.00053 0.00045 -0.00018
F2 0.00102 -0.00065 -0.00046
F3 0.00063 0.00069 0.00023
F4 -0.00053 -0.00083 0.00026
F5 -0.01094 0.00548 0.00332
F6 -0.01142 -0.00010 -0.00292
F7 -0.05141 -0.00523 0.00601
F8 0.00366 0.00127 -0.00049
F9 -0.00114 -0.00027 0.00024
F10 -0.00015 0.00002 -0.00039
F11 -0.00206 0.00359 -0.00203
F12 0.00216 0.00130 0.00263
F13 -0.00889 0.00100 -0.00101
F14 -0.00177 0.00006 -0.00091
F15 0.00408 -0.00068 -0.00090
F16 0.00029 0.00192 -0.00180
F17 -0.00081 0.00032 0.00054
F18 -0.00098 -0.00108 -0.00096
F19 0.00031 -0.00154 -0.00395
F20 -0.00228 0.00114 0.00324
F21 -0.01284 0.00128 0.00758
F22 -0.00039 -0.00001 -0.00005
F23 0.00328 -0.00129 -0.00252
F24 0.00503 -0.00030 0.00094
F25 0.00080 -0.00041 -0.00325
F26 -0.01099 0.00044 -0.00336
F27 -0.00318 -0.00195 -0.00292
F28 -0.04076 -0.00363 -0.00482
Mg1 0.00411 -0.00173 -0.00158
Mg2 -0.00552 -0.00175 0.00212
Mg3 0.16904 -0.00007 -0.00347
Mg4 0.00679 0.00021 0.00562
Mg5 -0.02978 0.00362 0.00164
Zn1 -0.02899 0.00047 -0.00381
Zn2 0.00396 0.00151 0.00222
Zn3 0.00007 -0.00212 -0.00114
Zn4 -0.00072 0.00314 0.00166
Zn5 0.01000 -0.00258 0.00087
Zn6 -0.00027 0.00278 0.00422
Zn7 -0.00059 0.00100 -0.00289
Zn8 0.00239 0.00139 -0.00056
Sn1 0.01246 0.00080 -0.00414
Sn2 -0.00009 -0.00219 0.00097
Sn3 -0.00025 0.00332 0.00048
Sn4 -0.00618 -0.00668 0.00472
Sn5 0.00172 0.00191 0.00093

Mg3 moved by 0.00137 0.01494 0.00003
O1 -0.00175 -0.00568 0.00391
O2 0.00199 -0.00429 0.00147
O3 -0.00092 -0.00589 0.00503
O4 -0.00047 -0.00241 0.00043
F1 0.00065 -0.00473 -0.00050
F2 0.00050 -0.00268 0.00136
F3 -0.00167 -0.00438 -0.00191
F4 0.00180 -0.00615 0.00355
F5 -0.00556 0.06064 0.02392
F6 -0.00094 0.01720 -0.00687
F7 0.00937 0.01190 -0.00035
F8 0.00001 -0.00109 -0.00171
F9 -0.00073 0.00116 -0.00074
F10 -0.00212 -0.00657 -0.00081
F11 -0.00484 -0.00662 0.00607
F12 -0.00059 0.00180 -0.00420
F13 0.00149 0.05058 0.01855
F14 -0.00206 0.00090 0.00090
F15 -0.00065 0.00103 0.00121
F16 -0.00086 -0.00303 -0.00696
F17 0.00093 -0.00614 -0.00021
F18 -0.00024 -0.00176 0.00125
F19 0.00127 0.00224 -0.00350
F20 -0.00431 0.00116 -0.00384
F21 -0.01210 0.00148 0.00593
F22 -0.00088 -0.00026 0.00168
F23 0.00351 0.00184 -0.00287
F24 0.00071 0.00533 0.00114
F25 0.00105 -0.00139 -0.00260
F26 -0.00177 0.02132 -0.01408
F27 -0.00043 0.00108 -0.00314
F28 0.00749 0.01334 0.00017
Mg1 -0.00007 0.02466 -0.00011
Mg2 0.00186 0.00425 -0.00120
Mg3 -0.01357 -0.18204 -0.04348
Mg4 -0.00022 -0.00635 0.02520
Mg5 0.00240 -0.00750 0.00297
Zn1 0.00455 -0.00940 0.00201
Zn2 -0.00037 0.00594 -0.01064
Zn3 -0.00080 -0.00012 -0.00124
Zn4 -0.01019 0.02039 0.00131
Zn5 0.00365 -0.01830 0.01354
Zn6 0.00024 0.00419 0.00162
Zn7 0.00062 0.00929 -0.00234
Zn8 0.00079 0.00577 -0.00736
Sn1 0.01385 0.00037 0.00080
Sn2 0.00158 0.00662 0.00201
Sn3 -0.00073 0.00724 -0.00027
Sn4 0.00614 0.00222 -0.00287
Sn5 0.00236 0.00287 -0.00222

Mg3 moved by -0.00137 -0.01494 -0.00003
O1 -0.00174 0.00545 -0.00217
O2 -0.00025 0.00416 -0.00141
O3 0.00123 0.00100 -0.00268
O4 -0.00120 0.00212 -0.00382
F1 -0.00051 0.00539 -0.00013
F2 0.00085 0.00136 -0.00183
F3 0.00365 0.00544 0.00189
F4 -0.00175 0.00770 -0.00462
F5 0.00406 -0.05601 -0.01929
F6 -0.00059 -0.01835 0.00499
F7 -0.00945 -0.01374 -0.00111
F8 -0.00077 0.00159 0.00043
F9 -0.00178 -0.00120 0.00116
F10 0.00300 0.00620 -0.00039
F11 0.00332 0.00690 -0.00598
F12 0.00323 -0.00237 0.00308
F13 -0.00073 -0.05777 -0.02290
F14 -0.00103 -0.00060 -0.00339
F15 -0.00001 -0.00178 -0.00281
F16 0.00215 0.00741 0.00374
F17 -0.00302 0.00533 0.00175
F18 -0.00171 -0.00021 -0.00313
F19 -0.00207 -0.00289 0.00364
F20 0.00110 -0.00097 0.00466
F21 -0.01261 0.00081 0.00949
F22 0.00073 0.00014 -0.00161
F23 -0.00533 -0.00034 -0.00316
F24 0.00053 -0.00287 0.00016
F25 0.00022 0.00040 -0.00381
F26 0.00031 -0.02375 0.01024
F27 -0.00658 -0.00329 0.00216
F28 -0.00552 -0.01403 -0.00323
Mg1 -0.00001 -0.02777 -0.00061
Mg2 -0.00270 -0.00564 0.00426
Mg3 0.01447 0.18681 0.04068
Mg4 -0.00047 0.00866 -0.01466
Mg5 -0.00372 0.01134 0.00096
Zn1 -0.00231 0.00844 -0.00324
Zn2 0.00229 -0.00533 0.01363
Zn3 0.00080 -0.00448 -0.00130
Zn4 0.00810 -0.02224 0.00190
Zn5 0.00292 0.01506 -0.01502
Zn6 0.00005 0.00129 0.00660
Zn7 -0.00017 -0.00663 -0.00308
Zn8 0.00303 -0.00640 0.00872
Sn1 0.01397 0.00117 -0.01029
Sn2 -0.00333 -0.01109 0.00056
Sn3 -0.00008 -0.00034 0.00075
Sn4 -0.00162 -0.00436 0.00668
Sn5 0.00102 0.00029 0.00352

Mg3 moved by 0.00008 0.00494 0.01416
O1 -0.00222 0.00096 0.00488
O2 0.00040 0.00022 -0.00284
O3 0.00345 -0.00038 -0.00055
O4 -0.00195 0.00202 -0.00788
F1 0.00042 -0.00086 0.00165
F2 0.00066 -0.00006 -0.00097
F3 -0.00069 -0.00277 -0.00087
F4 -0.00018 0.00100 0.00331
F5 -0.00594 0.04675 0.03756
F6 0.00185 0.00458 0.02947
F7 -0.00075 0.00468 0.01415
F8 0.00060 -0.00108 0.00186
F9 -0.00129 -0.00038 -0.00138
F10 -0.00134 -0.00312 0.00067
F11 0.00004 0.00257 0.00655
F12 -0.00371 -0.00337 -0.00518
F13 0.00202 0.02988 0.02642
F14 -0.00086 0.00312 -0.00794
F15 -0.00143 0.00190 -0.00044
F16 -0.00009 -0.00251 -0.00535
F17 -0.00014 -0.00299 -0.00001
F18 -0.00174 0.00053 -0.00306
F19 0.00533 -0.00255 -0.00837
F20 -0.00797 -0.00325 -0.00690
F21 -0.01200 -0.00042 0.00220
F22 0.00196 0.00056 -0.00402
F23 0.00351 -0.00043 0.00096
F24 -0.00220 0.00478 0.00207
F25 0.00046 -0.00101 -0.00486
F26 -0.00051 -0.00398 0.02702
F27 0.00246 -0.00241 -0.00467
F28 0.00197 0.00506 0.01333
Mg1 0.00149 0.01344 -0.00972
Mg2 -0.00061 -0.00171 -0.00275
Mg3 0.00303 -0.09964 -0.19232
Mg4 -0.00091 0.01821 0.03443
Mg5 0.00052 0.00084 -0.00281
Zn1 0.00168 -0.00245 -0.00550
Zn2 -0.00029 -0.01699 0.00942
Zn3 0.00020 -0.00202 0.00351
Zn4 -0.00846 0.01214 -0.00442
Zn5 0.00219 0.00417 0.03489
Zn6 -0.00035 0.00082 0.00743
Zn7 0.00057 0.00395 -0.00286
Zn8 0.00560 -0.01365 0.00607
Sn1 0.01353 0.00477 0.00967
Sn2 0.00111 0.00178 0.00229
Sn3 -0.00084 0.00460 0.00562
Sn4 0.00114 -0.00334 -0.00469
Sn5 0.00026 -0.00196 0.00492

Mg3 moved by -0.00008 -0.00494 -0.01416
O1 -0.00129 -0.00121 -0.00310
O2 0.00134 -0.00034 0.00285
O3 -0.00313 -0.00453 0.00294
O4 0.00029 -0.00233 0.00450
F1 -0.00026 0.00154 -0.00228
F2 0.00069 -0.00125 0.00046
F3 0.00267 0.00383 0.00090
F4 0.00020 0.00062 -0.00445
F5 0.00458 -0.04241 -0.03402
F6 -0.00368 -0.00463 -0.03493
F7 0.00033 -0.00638 -0.01564
F8 -0.00136 0.00154 -0.00308
F9 -0.00122 0.00037 0.00178
F10 0.00219 0.00277 -0.00189
F11 -0.00147 -0.00217 -0.00661
F12 0.00640 0.00287 0.00408
F13 -0.00150 -0.03427 -0.02895
F14 -0.00222 -0.00276 0.00541
F15 0.00079 -0.00271 -0.00118
F16 0.00139 0.00692 0.00210
F17 -0.00195 0.00217 0.00158
F18 -0.00022 -0.00250 0.00120
F19 -0.00620 0.00195 0.00857
F20 0.00472 0.00340 0.00769
F21 -0.01271 0.00271 0.01323
F22 -0.00212 -0.00070 0.00410
F23 -0.00530 0.00196 -0.00703
F24 0.00340 -0.00223 -0.00074
F25 0.00082 0.00001 -0.00153
F26 -0.00090 0.00045 -0.02951
F27 -0.00942 0.00018 0.00369
F28 0.00023 -0.00583 -0.01640
Mg1 -0.00154 -0.01683 0.00882
Mg2 -0.00029 0.00032 0.00586
Mg3 -0.00174 0.10185 0.19108
Mg4 0.00019 -0.01637 -0.02432
Mg5 -0.00183 0.00298 0.00683
Zn1 0.00056 0.00153 0.00417
Zn2 0.00225 0.01779 -0.00632
Zn3 -0.00020 -0.00262 -0.00601
Zn4 0.00631 -0.01386 0.00770
Zn5 0.00434 -0.00723 -0.03577
Zn6 0.00065 0.00469 0.00079
Zn7 -0.00012 -0.00126 -0.00260
Zn8 -0.00176 0.01295 -0.00478
Sn1 0.01431 -0.00323 -0.01917
Sn2 -0.00285 -0.00630 0.00036
Sn3 0.00003 0.00233 -0.00519
Sn4 0.00346 0.00118 0.00843
Sn5 0.00312 0.00509 -0.00360

Mg4 moved by 0.01500 0.00000 0.00000
O1 -0.00213 0.00001 0.00076
O2 0.00325 -0.00021 -0.00166
O3 0.00056 -0.00225 0.00102
O4 -0.00061 0.00116 -0.00308
F1 -0.00068 0.00077 -0.00002
F2 0.00000 -0.00055 -0.00077
F3 0.00126 0.00041 0.00007
F4 -0.00001 -0.00072 0.00018
F5 0.00001 -0.00012 0.00141
F6 0.01057 -0.00035 -0.00098
F7 -0.00111 -0.00222 -0.00344
F8 -0.00070 -0.00001 -0.00018
F9 -0.00272 0.00287 0.00142
F10 0.00212 0.00053 -0.00004
F11 -0.00015 0.00031 0.00028
F12 0.09342 -0.00202 -0.00087
F13 0.01156 -0.00162 0.00050
F14 -0.00065 0.00101 -0.00141
F15 -0.00403 0.00035 -0.00103
F16 0.01324 -0.00093 -0.00139
F17 -0.00123 -0.00043 0.00098
F18 -0.00113 -0.00097 -0.00084
F19 0.07143 0.01440 0.00783
F20 -0.00098 0.00049 0.00163
F21 -0.00122 0.00053 0.00500
F22 0.00010 -0.00292 0.00075
F23 -0.00590 0.00142 -0.00514
F24 0.00006 0.00178 0.00076
F25 0.00038 -0.00111 -0.00302
F26 -0.00048 -0.00083 -0.00228
F27 -0.00420 -0.00043 0.00058
F28 -0.00052 0.00087 0.00251
Mg1 -0.00050 -0.00151 -0.00120
Mg2 0.00045 -0.00067 0.00125
Mg3 -0.00686 0.00226 -0.00157
Mg4 -0.24456 -0.00703 0.01941
Mg5 0.03047 -0.00016 0.00102
Zn1 0.00312 -0.00096 -0.00169
Zn2 -0.00198 0.00003 0.00302
Zn3 -0.00115 -0.00623 -0.00171
Zn4 -0.00165 -0.00561 0.00720
Zn5 0.00221 -0.00257 -0.00201
Zn6 0.00291 0.00315 0.00471
Zn7 0.00036 0.00145 -0.00318
Zn8 0.00165 -0.00063 0.00065
Sn1 0.03659 -0.00232 -0.03014
Sn2 -0.00458 0.00825 0.00032
Sn3 -0.00162 0.00331 0.00130
Sn4 0.00396 -0.00092 0.00166
Sn5 0.00158 0.00100 0.00140

Mg4 moved by -0.01500 0.00000 0.00000
O1 -0.00135 -0.00025 0.00101
O2 -0.00156 0.00008 0.00168
O3 -0.00024 -0.00263 0.00134
O4 -0.00107 -0.00147 -0.00031
F1 0.00085 -0.00010 -0.00061
F2 0.00136 -0.00078 0.00027
F3 0.00073 0.00065 -0.00006
F4 0.00002 0.00234 -0.00131
F5 -0.00085 0.00014 -0.00013
F6 -0.01207 -0.00098 -0.00093
F7 0.00135 0.00055 0.00189
F8 -0.00006 0.00043 -0.00108
F9 0.00023 -0.00286 -0.00099
F10 -0.00130 -0.00090 -0.00118
F11 -0.00126 0.00008 -0.00030
F12 -0.10181 0.00180 -0.00008
F13 -0.01119 0.00029 -0.00238
F14 -0.00244 -0.00071 -0.00112
F15 0.00338 -0.00121 -0.00054
F16 -0.01200 0.00542 -0.00184
F17 -0.00086 -0.00038 0.00058
F18 -0.00082 -0.00100 -0.00103
F19 -0.06400 -0.01324 -0.00780
F20 -0.00218 -0.00031 -0.00081
F21 -0.02350 0.00181 0.01063
F22 -0.00023 0.00278 -0.00068
F23 0.00410 0.00019 -0.00098
F24 0.00115 0.00078 0.00052
F25 0.00088 0.00010 -0.00338
F26 -0.00107 -0.00127 -0.00245
F27 -0.00283 -0.00179 -0.00156
F28 0.00219 -0.00169 -0.00563
Mg1 0.00046 -0.00187 0.00034
Mg2 -0.00135 -0.00066 0.00184
Mg3 0.00741 0.00069 0.00007
Mg4 0.24656 0.00723 -0.00826
Mg5 -0.03180 0.00402 0.00293
Zn1 -0.00089 0.00012 0.00059
Zn2 0.00393 0.00062 0.00012
Zn3 0.00109 0.00165 -0.00076
Zn4 -0.00063 0.00392 -0.00398
Zn5 0.00438 -0.00057 0.00065
Zn6 -0.00262 0.00237 0.00348
Zn7 0.00009 0.00124 -0.00227
Zn8 0.00218 -0.00005 0.00066
Sn1 -0.00872 0.00383 0.02027
Sn2 0.00300 -0.01279 0.00229
Sn3 0.00082 0.00358 -0.00083
Sn4 0.00063 -0.00133 0.00217
Sn5 0.00182 0.00214 -0.00007

Mg4 moved by 0.00137 0.01494 0.00003
O1 -0.00118 -0.00053 0.00262
O2 -0.00131 -0.00954 -0.00341
O3 0.00070 -0.00704 0.00192
O4 0.00061 -0.00698 0.00347
F1 0.00056 -0.00327 0.00217
F2 0.00094 -0.00587 -0.00051
F3 0.00042 -0.00046 0.00107
F4 0.00089 -0.00700 0.00036
F5 -0.00029 -0.00073 -0.00220
F6 -0.00140 0.02000 0.00512
F7 -0.00242 0.00015 -0.00487
F8 -0.00054 -0.00142 -0.00107
F9 0.00277 0.00474 -0.00393
F10 -0.00102 -0.00378 0.00335
F11 -0.00264 -0.00496 -0.00206
F12 0.00793 0.01169 0.00038
F13 -0.00002 0.01627 -0.00614
F14 -0.00266 -0.00046 -0.00443
F15 0.00022 -0.00283 -0.00054
F16 -0.00667 0.02311 -0.00071
F17 -0.00064 -0.00145 0.00255
F18 -0.00073 -0.00348 -0.00082
F19 0.01830 0.01305 0.00418
F20 -0.00073 0.00086 0.00019
F21 -0.01018 0.01272 0.01158
F22 -0.00380 -0.00412 0.00422
F23 0.00110 0.00423 -0.00232
F24 0.00006 0.00363 0.00000
F25 0.00151 -0.00059 -0.00180
F26 -0.00084 0.00055 -0.00305
F27 -0.00408 -0.00041 -0.00118
F28 0.00277 0.00226 -0.00487
Mg1 -0.00033 0.00372 -0.00064
Mg2 0.00059 0.00611 0.00179
Mg3 0.00052 -0.00608 0.02022
Mg4 -0.03039 -0.11361 -0.00170
Mg5 0.00173 -0.00525 0.00526
Zn1 0.00146 -0.00068 0.00289
Zn2 0.00126 0.02700 -0.00528
Zn3 -0.00505 0.01064 0.00856
Zn4 -0.00812 0.00167 -0.01373
Zn5 0.00333 -0.00398 0.00311
Zn6 0.00150 0.00784 0.00175
Zn7 -0.00011 0.00357 -0.00498
Zn8 0.00240 -0.00012 0.00024
Sn1 0.01334 -0.01135 -0.00892
Sn2 0.01633 0.02033 -0.00319
Sn3 -0.00162 0.00712 -0.00665
Sn4 0.00209 -0.00290 0.00000
Sn5 0.00339 0.00767 0.00196

Mg4 moved by -0.00137 -0.01494 -0.00003
O1 -0.00232 0.00027 -0.00084
O2 0.00306 0.00942 0.00345
O3 -0.00037 0.00216 0.00047
O4 -0.00225 0.00666 -0.00678
F1 -0.00040 0.00395 -0.00283
F2 0.00041 0.00455 0.00002
F3 0.00156 0.00153 -0.00107
F4 -0.00087 0.00863 -0.00151
F5 -0.00055 0.00076 0.00344
F6 -0.00036 -0.01757 -0.00528
F7 0.00262 -0.00178 0.00334
F8 -0.00022 0.00186 -0.00020
F9 -0.00531 -0.00485 0.00437
F10 0.00187 0.00343 -0.00460
F11 0.00121 0.00534 0.00201
F12 -0.00446 -0.01210 -0.00148
F13 0.00044 -0.01761 0.00445
F14 -0.00044 0.00074 0.00194
F15 -0.00087 0.00207 -0.00104
F16 0.00876 -0.02319 -0.00219
F17 -0.00144 0.00063 -0.00099
F18 -0.00122 0.00150 -0.00103
F19 -0.01904 -0.01392 -0.00404
F20 -0.00247 -0.00072 0.00056
F21 -0.01450 -0.01039 0.00405
F22 0.00358 0.00396 -0.00409
F23 -0.00288 -0.00272 -0.00367
F24 0.00116 -0.00109 0.00129
F25 -0.00022 -0.00039 -0.00459
F26 -0.00071 -0.00266 -0.00168
F27 -0.00293 -0.00183 0.00017
F28 -0.00107 -0.00303 0.00180
Mg1 0.00029 -0.00712 -0.00018
Mg2 -0.00148 -0.00748 0.00131
Mg3 0.00001 0.00896 -0.02149
Mg4 0.02845 0.11706 0.00986
Mg5 -0.00300 0.00886 -0.00154
Zn1 0.00077 -0.00017 -0.00398
Zn2 0.00068 -0.02606 0.00839
Zn3 0.00510 -0.01532 -0.01114
Zn4 0.00600 -0.00326 0.01710
Zn5 0.00326 0.00089 -0.00446
Zn6 -0.00119 -0.00236 0.00644
Zn7 0.00055 -0.00088 -0.00044
Zn8 0.00143 -0.00056 0.00104
Sn1 0.01433 0.01296 -0.00037
Sn2 -0.01826 -0.02504 0.00588
Sn3 0.00079 -0.00026 0.00704
Sn4 0.00247 0.00070 0.00375
Sn5 -0.00001 -0.00451 -0.00068

Mg4 moved by 0.00008 0.00494 0.01416
O1 -0.00190 0.00241 -0.00275
O2 -0.00048 -0.00171 0.00177
O3 0.00062 0.00192 -0.00179
O4 -0.00001 -0.00076 0.00308
F1 -0.00045 0.00059 0.00030
F2 0.00092 -0.00243 0.00128
F3 0.00185 0.00075 -0.00210
F4 0.00074 -0.00257 -0.00006
F5 -0.00035 -0.00172 -0.00411
F6 -0.00165 0.00687 0.01919
F7 -0.00438 -0.00362 -0.00520
F8 -0.00047 -0.00107 -0.00245
F9 0.00135 -0.00393 0.00092
F10 0.00316 0.00150 0.00229
F11 -0.00226 -0.00277 -0.00097
F12 0.00142 0.00439 0.01407
F13 -0.00233 0.00718 0.02994
F14 -0.00261 -0.00468 -0.00327
F15 0.00046 -0.00173 0.00201
F16 -0.00113 0.00912 0.01203
F17 -0.00203 0.00051 -0.00179
F18 -0.00096 -0.00200 -0.00198
F19 0.00322 0.00511 0.01513
F20 0.00107 -0.00155 -0.00548
F21 -0.00512 0.00977 0.04151
F22 -0.00127 0.00155 0.00381
F23 -0.00535 0.00253 -0.00350
F24 0.00090 0.00021 -0.00162
F25 -0.00069 0.00120 -0.00457
F26 -0.00065 -0.00233 -0.00914
F27 -0.00477 -0.00260 -0.00516
F28 0.00541 -0.00174 -0.00645
Mg1 -0.00040 0.00012 0.00236
Mg2 0.00020 0.00197 0.00065
Mg3 0.00031 0.01803 0.02927
Mg4 0.00834 -0.04349 -0.13810
Mg5 -0.00147 0.00103 -0.00406
Zn1 0.00103 0.00331 0.00895
Zn2 0.00202 0.01324 -0.00875
Zn3 -0.00076 0.00666 -0.00204
Zn4 0.00693 -0.01957 0.00195
Zn5 0.00469 0.00435 0.01409
Zn6 0.00007 0.00253 0.00123
Zn7 0.00040 -0.00059 0.00011
Zn8 0.00078 -0.00072 0.00594
Sn1 -0.01363 -0.00199 -0.00003
Sn2 0.00258 0.00201 -0.00689
Sn3 0.00155 -0.00612 0.00260
Sn4 0.00230 -0.00392 0.00730
Sn5 0.00276 0.00478 0.00049

Mg4 moved by -0.00008 -0.00494 -0.01416
O1 -0.00159 -0.00264 0.00451
O2 0.00221 0.00157 -0.00179
O3 -0.00028 -0.00683 0.00414
O4 -0.00165 0.00047 -0.00648
F1 0.00060 0.00008 -0.00091
F2 0.00043 0.00110 -0.00179
F3 0.00013 0.00031 0.00212
F4 -0.00072 0.00415 -0.00105
F5 -0.00049 0.00172 0.00537
F6 0.00003 -0.00621 -0.02015
F7 0.00454 0.00194 0.00367
F8 -0.00029 0.00147 0.00120
F9 -0.00388 0.00391 -0.00054
F10 -0.00230 -0.00184 -0.00348
F11 0.00084 0.00315 0.00096
F12 0.00213 -0.00493 -0.01519
F13 0.00291 -0.00934 -0.02790
F14 -0.00048 0.00503 0.00074
F15 -0.00110 0.00095 -0.00356
F16 0.00241 -0.00480 -0.01517
F17 -0.00006 -0.00132 0.00336
F18 -0.00100 0.00004 0.00010
F19 -0.00477 -0.00588 -0.01510
F20 -0.00428 0.00169 0.00625
F21 -0.01855 -0.00803 -0.03144
F22 0.00111 -0.00166 -0.00375
F23 0.00354 -0.00098 -0.00249
F24 0.00031 0.00236 0.00290
F25 0.00197 -0.00220 -0.00184
F26 -0.00090 0.00024 0.00437
F27 -0.00223 0.00037 0.00417
F28 -0.00366 0.00094 0.00335
Mg1 0.00035 -0.00349 -0.00324
Mg2 -0.00109 -0.00331 0.00240
Mg3 0.00024 -0.01470 -0.03012
Mg4 -0.01067 0.04516 0.14933
Mg5 0.00016 0.00267 0.00769
Zn1 0.00120 -0.00414 -0.01004
Zn2 -0.00006 -0.01252 0.01183
Zn3 0.00076 -0.01130 -0.00038
Zn4 -0.00905 0.01776 0.00123
Zn5 0.00190 -0.00750 -0.01553
Zn6 0.00021 0.00295 0.00701
Zn7 0.00004 0.00328 -0.00555
Zn8 0.00306 0.00000 -0.00461
Sn1 0.04172 0.00363 -0.00934
Sn2 -0.00426 -0.00638 0.00950
Sn3 -0.00237 0.01307 -0.00211
Sn4 0.00226 0.00166 -0.00353
Sn5 0.00061 -0.00166 0.00086

Mg5 moved by 0.01500 0.00000 0.00000
O1 -0.00023 -0.00079 0.00175
O2 -0.00013 0.00030 0.00072
O3 -0.00024 -0.00257 0.00126
O4 -0.00124 -0.00112 -0.00035
F1 0.00058 -0.00020 -0.00049
F2 0.00113 -0.00116 0.00003
F3 0.00077 0.00073 0.00007
F4 -0.00046 0.00066 -0.00083
F5 -0.00371 -0.00031 0.00004
F6 -0.01330 -0.00237 -0.00010
F7 0.02142 -0.00355 -0.00402
F8 0.00185 0.00085 -0.00105
F9 -0.00103 -0.00192 -0.00016
F10 -0.00054 -0.00024 -0.00099
F11 -0.00185 0.00169 -0.00089
F12 0.03235 -0.01247 -0.01889
F13 -0.00894 -0.00062 -0.00111
F14 -0.00194 -0.00021 -0.00106
F15 0.00955 0.00415 -0.00219
F16 -0.00216 0.00164 -0.00181
F17 -0.00086 0.00006 0.00057
F18 -0.00087 -0.00098 -0.00084
F19 0.03857 0.00865 0.01880
F20 -0.00278 0.00009 0.00100
F21 -0.01564 0.00078 0.00563
F22 -0.00027 0.00171 -0.00061
F23 0.01107 0.00892 -0.00381
F24 0.00303 0.00052 0.00090
F25 0.00092 -0.00006 -0.00316
F26 -0.00341 -0.00127 -0.00217
F27 -0.00312 -0.00198 -0.00229
F28 0.02823 0.00279 0.01063
Mg1 0.00159 -0.00215 -0.00026
Mg2 -0.00439 -0.00066 0.00271
Mg3 0.02939 0.00197 0.00045
Mg4 0.03079 0.00049 0.00429
Mg5 -0.14722 -0.00737 -0.01119
Zn1 -0.01437 0.00064 -0.00164
Zn2 0.00503 0.00118 0.00103
Zn3 0.00059 -0.00121 -0.00144
Zn4 0.00233 0.00379 -0.00031
Zn5 0.00513 -0.00123 -0.00040
Zn6 -0.00234 0.00269 0.00270
Zn7 -0.00022 0.00118 -0.00261
Zn8 0.00235 0.00002 0.00027
Sn1 0.00642 0.00442 0.00830
Sn2 0.00087 -0.00590 0.00138
Sn3 0.00036 0.00318 -0.00041
Sn4 -0.00485 -0.00488 0.00237
Sn5 0.00177 0.00216 0.00014

Mg5 moved by -0.01500 0.00000 0.00000
O1 -0.00328 0.00055 0.00002
O2 0.00187 -0.00043 -0.00069
O3 0.00057 -0.00232 0.00111
O4 -0.00038 0.00080 -0.00301
F1 -0.00043 0.00086 -0.00015
F2 0.00022 -0.00014 -0.00054
F3 0.00121 0.00033 -0.00006
F4 0.00051 0.00093 -0.00030
F5 0.00287 0.00033 0.00120
F6 0.01173 0.00112 -0.00158
F7 -0.02237 0.00252 0.00386
F8 -0.00261 -0.00041 -0.00019
F9 -0.00148 0.00188 0.00056
F10 0.00142 -0.00010 -0.00022
F11 0.00038 -0.00134 0.00085
F12 -0.02802 0.01056 0.01579
F13 0.00931 -0.00059 -0.00054
F14 -0.00115 0.00052 -0.00148
F15 -0.01034 -0.00550 0.00079
F16 0.00346 0.00278 -0.00138
F17 -0.00122 -0.00088 0.00099
F18 -0.00109 -0.00100 -0.00104
F19 -0.04168 -0.01038 -0.02130
F20 -0.00043 0.00008 -0.00019
F21 -0.00909 0.00152 0.00978
F22 0.00005 -0.00185 0.00072
F23 -0.01273 -0.00728 -0.00225
F24 -0.00182 0.00203 0.00039
F25 0.00036 -0.00093 -0.00324
F26 0.00187 -0.00084 -0.00261
F27 -0.00388 -0.00024 0.00130
F28 -0.02534 -0.00321 -0.01192
Mg1 -0.00164 -0.00122 -0.00057
Mg2 0.00352 -0.00078 0.00033
Mg3 -0.02885 0.00116 -0.00144
Mg4 -0.03148 0.00145 0.00601
Mg5 0.14653 0.01324 0.01640
Zn1 0.01662 -0.00151 0.00046
Zn2 -0.00307 -0.00028 0.00198
Zn3 -0.00058 -0.00341 -0.00107
Zn4 -0.00436 -0.00561 0.00359
Zn5 0.00145 -0.00192 -0.00099
Zn6 0.00264 0.00277 0.00560
Zn7 0.00067 0.00150 -0.00283
Zn8 0.00149 -0.00072 0.00106
Sn1 0.02145 -0.00286 -0.01776
Sn2 -0.00265 0.00141 0.00123
Sn3 -0.00117 0.00374 0.00084
Sn4 0.00934 0.00272 0.00131
Sn5 0.00161 0.00099 0.00117

Mg5 moved by 0.00137 0.01494 0.00003
O1 -0.00372 -0.00359 0.00639
O2 0.00370 -0.00592 -0.00136
O3 0.00122 -0.00454 0.00602
O4 -0.00537 -0.00368 0.00496
F1 0.00052 -0.00666 -0.00029
F2 0.00107 -0.00838 0.00224
F3 0.00080 -0.00123 -0.00051
F4 -0.00244 -0.00670 0.00000
F5 -0.00037 -0.00029 -0.00217
F6 -0.00312 0.00480 0.00168
F7 -0.00157 0.01298 0.00072
F8 -0.00032 -0.00434 -0.00568
F9 -0.00145 -0.00068 -0.00152
F10 -0.00007 -0.00293 -0.00008
F11 0.00340 -0.00412 -0.00117
F12 -0.00924 0.01949 0.00992
F13 -0.00265 0.00374 0.00084
F14 -0.00209 -0.00010 -0.00173
F15 0.00681 0.07065 -0.01877
F16 -0.00093 -0.00068 -0.00304
F17 -0.00095 -0.00319 0.00072
F18 -0.00026 -0.00241 0.00127
F19 0.01587 0.01418 0.01047
F20 -0.00190 -0.00073 -0.00298
F21 -0.01256 0.00099 0.00488
F22 0.00423 0.00071 0.00418
F23 0.01108 0.03721 -0.00674
F24 -0.00041 0.00693 0.00069
F25 0.00103 -0.00013 -0.00140
F26 -0.00083 0.00193 -0.00347
F27 -0.00358 -0.00110 -0.00259
F28 0.00624 0.01417 0.00249
Mg1 -0.00045 0.00346 0.00212
Mg2 -0.00114 0.02513 0.00743
Mg3 0.00116 -0.00773 0.00150
Mg4 0.00039 -0.00579 0.00675
Mg5 -0.02409 -0.19315 0.00423
Zn1 0.00106 -0.00288 0.01409
Zn2 0.00086 0.00586 -0.00291
Zn3 -0.00093 0.00234 -0.00118
Zn4 0.01002 0.01091 -0.00251
Zn5 0.00383 -0.00261 0.00251
Zn6 -0.00081 0.01055 -0.01467
Zn7 -0.00007 0.00748 -0.00257
Zn8 0.00249 -0.00196 -0.00202
Sn1 0.01425 -0.00015 0.00821
Sn2 -0.00400 0.01071 0.00244
Sn3 -0.00001 0.00344 -0.00398
Sn4 -0.00744 0.00305 -0.02146
Sn5 0.00272 0.00495 -0.00196

Mg5 moved by -0.00137 -0.01494 -0.00003
O1 0.00022 0.00335 -0.00463
O2 -0.00197 0.00581 0.00141
O3 -0.00090 -0.00034 -0.00366
O4 0.00370 0.00338 -0.00831
F1 -0.00036 0.00733 -0.00036
F2 0.00027 0.00707 -0.00272
F3 0.00119 0.00230 0.00051
F4 0.00244 0.00828 -0.00112
F5 -0.00048 0.00035 0.00343
F6 0.00159 -0.00580 -0.00346
F7 0.00173 -0.01465 -0.00214
F8 -0.00043 0.00478 0.00435
F9 -0.00106 0.00062 0.00195
F10 0.00093 0.00258 -0.00114
F11 -0.00478 0.00449 0.00113
F12 0.01230 -0.02006 -0.01146
F13 0.00308 -0.00517 -0.00241
F14 -0.00100 0.00040 -0.00078
F15 -0.00688 -0.06436 0.01427
F16 0.00222 0.00503 -0.00016
F17 -0.00114 0.00238 0.00083
F18 -0.00170 0.00043 -0.00313
F19 -0.01689 -0.01463 -0.01059
F20 -0.00131 0.00089 0.00378
F21 -0.01216 0.00129 0.01051
F22 -0.00438 -0.00082 -0.00409
F23 -0.01418 -0.04035 0.00284
F24 0.00164 -0.00444 0.00061
F25 0.00024 -0.00085 -0.00501
F26 -0.00072 -0.00406 -0.00126
F27 -0.00343 -0.00113 0.00160
F28 -0.00462 -0.01506 -0.00560
Mg1 0.00041 -0.00686 -0.00294
Mg2 0.00023 -0.02620 -0.00436
Mg3 -0.00060 0.01072 -0.00288
Mg4 -0.00112 0.00802 0.00385
Mg5 0.02340 0.19427 0.00093
Zn1 0.00116 0.00191 -0.01524
Zn2 0.00110 -0.00517 0.00599
Zn3 0.00093 -0.00693 -0.00135
Zn4 -0.01225 -0.01267 0.00581
Zn5 0.00275 -0.00053 -0.00391
Zn6 0.00110 -0.00503 0.02280
Zn7 0.00051 -0.00479 -0.00284
Zn8 0.00134 0.00130 0.00333
Sn1 0.01358 0.00178 -0.01761
Sn2 0.00232 -0.01522 0.00014
Sn3 -0.00079 0.00344 0.00444
Sn4 0.01208 -0.00525 0.02541
Sn5 0.00066 -0.00179 0.00326

Mg5 moved by 0.00008 0.00494 0.01416
O1 0.00062 0.00166 0.00069
O2 0.00076 -0.00095 -0.00106
O3 0.00099 -0.00051 -0.00227
O4 -0.00042 0.00144 -0.00257
F1 -0.00024 -0.00062 0.00154
F2 0.00062 -0.00137 0.00063
F3 0.00186 -0.00033 -0.00179
F4 -0.00023 -0.00228 0.00225
F5 -0.00061 -0.00393 -0.00316
F6 -0.00068 0.00374 0.00886
F7 -0.01012 0.00850 0.01908
F8 -0.00059 -0.00784 -0.00237
F9 -0.00199 -0.00474 -0.00065
F10 0.00188 -0.00056 0.00218
F11 0.00063 -0.00172 0.00316
F12 -0.01876 0.01571 0.03153
F13 0.00052 0.00286 0.00673
F14 -0.00191 -0.00008 -0.00371
F15 -0.00050 0.00254 0.01420
F16 -0.00007 -0.00193 0.00075
F17 -0.00202 0.00001 -0.00111
F18 -0.00133 -0.00056 -0.00294
F19 0.02947 0.01188 0.02905
F20 -0.00316 -0.00451 -0.01025
F21 -0.01430 -0.00034 0.00168
F22 -0.00097 0.00267 -0.00033
F23 -0.00021 0.00286 0.00727
F24 -0.00047 0.00734 -0.00415
F25 0.00059 0.00073 -0.00581
F26 -0.00089 0.00147 -0.00762
F27 -0.00364 -0.00331 -0.00697
F28 0.01920 0.00966 0.02887
Mg1 -0.00020 0.00274 -0.00144
Mg2 0.00052 0.00735 -0.00589
Mg3 -0.00001 -0.00061 -0.00516
Mg4 -0.00178 0.00214 -0.00119
Mg5 -0.01790 -0.05827 -0.17362
Zn1 0.00063 0.01190 0.03138
Zn2 0.00096 -0.00135 -0.00280
Zn3 0.00119 0.00122 -0.00003
Zn4 -0.00269 -0.00230 -0.00312
Zn5 0.00465 0.00042 0.00840
Zn6 -0.00077 -0.00224 0.00545
Zn7 -0.00010 0.00301 0.00074
Zn8 0.00116 -0.00320 0.00498
Sn1 0.01769 0.01111 0.02737
Sn2 -0.00208 0.00593 -0.00241
Sn3 -0.00030 0.00058 0.00474
Sn4 0.00333 -0.01693 0.00753
Sn5 0.00160 0.00105 0.00332

Mg5 moved by -0.00008 -0.00494 -0.01416
O1 -0.00411 -0.00191 0.00112
O2 0.00097 0.00084 0.00106
O3 -0.00066 -0.00439 0.00465
O4 -0.00122 -0.00174 -0.00085
F1 0.00039 0.00127 -0.00216
F2 0.00072 0.00008 -0.00115
F3 0.00013 0.00138 0.00181
F4 0.00026 0.00389 -0.00335
F5 -0.00023 0.00394 0.00444
F6 -0.00081 -0.00482 -0.01063
F7 0.00851 -0.00924 -0.01867
F8 -0.00017 0.00820 0.00112
F9 -0.00051 0.00475 0.00104
F10 -0.00103 0.00022 -0.00340
F11 -0.00207 0.00211 -0.00316
F12 0.02398 -0.01780 -0.03469
F13 -0.00015 -0.00421 -0.00830
F14 -0.00118 0.00041 0.00117
F15 -0.00021 -0.00396 -0.01551
F16 0.00136 0.00631 -0.00399
F17 -0.00007 -0.00083 0.00267
F18 -0.00063 -0.00140 0.00106
F19 -0.03321 -0.01345 -0.03110
F20 0.00000 0.00470 0.01108
F21 -0.01038 0.00263 0.01369
F22 0.00080 -0.00281 0.00038
F23 -0.00148 -0.00092 -0.01347
F24 0.00166 -0.00471 0.00541
F25 0.00067 -0.00174 -0.00059
F26 -0.00065 -0.00356 0.00288
F27 -0.00340 0.00110 0.00598
F28 -0.01514 -0.00993 -0.02929
Mg1 0.00015 -0.00611 0.00055
Mg2 -0.00140 -0.00873 0.00885
Mg3 0.00055 0.00361 0.00374
Mg4 0.00108 0.00004 0.01186
Mg5 0.01642 0.06330 0.17701
Zn1 0.00159 -0.01261 -0.03214
Zn2 0.00099 0.00205 0.00592
Zn3 -0.00120 -0.00586 -0.00245
Zn4 0.00060 0.00065 0.00635
Zn5 0.00192 -0.00359 -0.00979
Zn6 0.00107 0.00774 0.00285
Zn7 0.00054 -0.00029 -0.00619
Zn8 0.00267 0.00248 -0.00366
Sn1 0.00999 -0.00966 -0.03707
Sn2 0.00034 -0.01042 0.00504
Sn3 -0.00051 0.00636 -0.00427
Sn4 0.00123 0.01461 -0.00386
Sn5 0.00178 0.00207 -0.00199

Zn1 moved by 0.01500 0.00000 0.00000
O1 -0.00004 -0.00076 0.00091
O2 0.00035 0.00005 -0.00039
O3 -0.00040 -0.00291 0.00105
O4 -0.00067 0.00037 -0.00207
F1 0.00042 -0.00028 0.00003
F2 0.00094 -0.00070 -0.00028
F3 0.00112 0.00254 -0.00040
F4 -0.00054 0.00005 0.00022
F5 -0.01384 -0.00071 0.00156
F6 -0.00391 -0.00060 -0.00058
F7 0.01846 0.00144 0.00884
F8 0.00569 0.00663 -0.00373
F9 -0.00102 -0.00108 0.00132
F10 0.00012 -0.00007 -0.00061
F11 -0.00157 0.00180 -0.00108
F12 0.00190 0.00020 0.00146
F13 -0.00286 -0.00101 -0.00088
F14 -0.00418 0.00056 -0.00154
F15 0.00207 -0.00007 -0.00073
F16 0.00031 0.00195 -0.00152
F17 -0.00135 -0.00119 0.00069
F18 -0.00083 -0.00116 -0.00080
F19 -0.00084 -0.00091 -0.00105
F20 0.01129 -0.00152 -0.00235
F21 -0.01354 0.00213 0.00924
F22 -0.00036 0.00000 -0.00032
F23 0.00127 -0.00053 -0.00289
F24 0.00809 0.00676 -0.00351
F25 0.00078 -0.00050 -0.00367
F26 -0.00923 -0.00162 -0.00171
F27 0.01796 0.00510 0.02204
F28 0.01240 0.00074 -0.00202
Mg1 0.00475 -0.00160 -0.00085
Mg2 -0.00400 -0.00137 0.00040
Mg3 0.03040 0.00212 -0.00062
Mg4 0.00165 0.00124 0.00515
Mg5 -0.01616 0.00326 0.00103
Zn1 -0.09155 -0.01630 -0.01872
Zn2 0.00225 0.00014 0.00220
Zn3 0.00064 -0.00152 -0.00154
Zn4 -0.00084 0.00033 0.00161
Zn5 0.04189 -0.00222 0.00069
Zn6 -0.00024 0.00245 0.00432
Zn7 -0.00276 0.00256 -0.00197
Zn8 0.00299 0.00149 0.00003
Sn1 0.00479 -0.00301 -0.01441
Sn2 -0.00050 -0.00184 0.00125
Sn3 0.00029 0.00391 0.00077
Sn4 -0.00344 -0.00480 0.00391
Sn5 0.00187 0.00047 0.00150

Zn1 moved by -0.01500 0.00000 0.00000
O1 -0.00348 0.00051 0.00084
O2 0.00140 -0.00017 0.00041
O3 0.00075 -0.00198 0.00132
O4 -0.00098 -0.00068 -0.00131
F1 -0.00027 0.00100 -0.00069
F2 0.00041 -0.00062 -0.00023
F3 0.00080 -0.00151 0.00042
F4 0.00059 0.00154 -0.00135
F5 0.01298 0.00060 -0.00024
F6 0.00240 -0.00049 -0.00115
F7 -0.01903 -0.00355 -0.01171
F8 -0.00665 -0.00665 0.00266
F9 -0.00149 0.00106 -0.00092
F10 0.00074 -0.00029 -0.00062
F11 0.00010 -0.00144 0.00107
F12 0.00073 -0.00072 -0.00258
F13 0.00325 -0.00033 -0.00069
F14 0.00111 -0.00022 -0.00103
F15 -0.00271 -0.00075 -0.00086
F16 0.00098 0.00244 -0.00170
F17 -0.00068 0.00036 0.00089
F18 -0.00114 -0.00080 -0.00106
F19 0.00004 0.00030 0.00119
F20 -0.01568 0.00215 0.00458
F21 -0.01117 0.00015 0.00618
F22 0.00019 -0.00013 0.00039
F23 -0.00307 0.00210 -0.00317
F24 -0.00665 -0.00396 0.00460
F25 0.00050 -0.00049 -0.00272
F26 0.00768 -0.00033 -0.00309
F27 -0.02352 -0.00680 -0.02079
F28 -0.01012 -0.00195 -0.00180
Mg1 -0.00480 -0.00162 -0.00006
Mg2 0.00313 -0.00002 0.00282
Mg3 -0.02984 0.00075 -0.00101
Mg4 -0.00235 0.00091 0.00546
Mg5 0.01483 0.00051 0.00284
Zn1 0.09378 0.01553 0.01580
Zn2 -0.00029 0.00061 0.00088
Zn3 -0.00063 -0.00311 -0.00095
Zn4 -0.00128 -0.00209 0.00165
Zn5 -0.03532 -0.00093 -0.00174
Zn6 0.00054 0.00306 0.00389
Zn7 0.00323 0.00000 -0.00353
Zn8 0.00091 -0.00226 0.00132
Sn1 0.02308 0.00456 0.00496
Sn2 -0.00125 -0.00266 0.00137
Sn3 -0.00111 0.00302 -0.00033
Sn4 0.00788 0.00274 -0.00003
Sn5 0.00148 0.00267 -0.00019

Zn1 moved by 0.00137 0.01494 0.00003
O1 -0.00647 -0.01052 -0.00021
O2 0.00320 -0.00233 0.00286
O3 -0.00035 -0.00657 0.00440
O4 -0.00080 -0.00393 -0.00202
F1 0.00111 -0.00867 0.00198
F2 0.00073 -0.00180 0.00199
F3 0.00582 -0.00536 -0.00170
F4 -0.00290 -0.00248 0.00413
F5 -0.00286 0.00594 0.00280
F6 -0.00066 0.00209 -0.00316
F7 0.00616 0.01111 0.00719
F8 0.00877 0.07517 -0.03288
F9 -0.00099 0.00308 -0.00037
F10 0.00107 -0.00367 -0.00044
F11 0.00283 0.00076 0.00494
F12 0.00124 -0.00045 -0.00343
F13 0.00042 -0.00191 -0.00298
F14 -0.00193 0.00315 -0.00153
F15 -0.00022 0.00316 0.00067
F16 0.00040 0.00166 -0.00242
F17 -0.00437 -0.00944 -0.00010
F18 -0.00085 -0.00244 0.00200
F19 0.00030 -0.00051 -0.00469
F20 -0.00221 0.00715 0.00085
F21 -0.01154 0.00109 0.00569
F22 -0.00002 -0.00090 -0.00035
F23 -0.00231 -0.00203 -0.00573
F24 0.01668 0.05731 -0.02910
F25 -0.00010 -0.00331 -0.00540
F26 -0.00354 0.00184 0.00056
F27 0.00204 0.00872 0.00828
F28 0.00003 0.01019 0.00132
Mg1 -0.00028 0.00361 -0.00422
Mg2 -0.00180 0.00524 -0.01948
Mg3 0.00219 -0.00723 0.00033
Mg4 -0.00071 0.00090 0.00931
Mg5 -0.00101 -0.00044 0.01571
Zn1 -0.02336 -0.20809 0.02677
Zn2 0.00064 -0.00072 -0.00105
Zn3 -0.00025 -0.00281 -0.00275
Zn4 -0.00021 0.00636 0.00423
Zn5 0.00701 -0.01348 -0.00162
Zn6 -0.00001 0.00500 0.00352
Zn7 -0.00001 0.02918 0.00305
Zn8 0.00695 0.00571 -0.00345
Sn1 0.01177 -0.00113 0.00644
Sn2 -0.00097 0.00192 0.00009
Sn3 0.00016 0.00998 0.00295
Sn4 -0.00739 0.03496 0.01112
Sn5 -0.00144 0.00497 -0.00412

Zn1 moved by -0.00137 -0.01494 -0.00003
O1 0.00299 0.01028 0.00196
O2 -0.00148 0.00221 -0.00284
O3 0.00069 0.00168 -0.00207
O4 -0.00086 0.00363 -0.00138
F1 -0.00096 0.00935 -0.00259
F2 0.00062 0.00048 -0.00248
F3 -0.00377 0.00640 0.00170
F4 0.00291 0.00408 -0.00523
F5 0.00199 -0.00582 -0.00157
F6 -0.00086 -0.00315 0.00136
F7 -0.00619 -0.01267 -0.00906
F8 -0.00883 -0.06757 0.02772
F9 -0.00151 -0.00314 0.00079
F10 -0.00021 0.00332 -0.00075
F11 -0.00423 -0.00036 -0.00494
F12 0.00139 -0.00009 0.00231
F13 -0.00002 0.00048 0.00140
F14 -0.00116 -0.00291 -0.00097
F15 -0.00042 -0.00392 -0.00227
F16 0.00088 0.00271 -0.00079
F17 0.00225 0.00862 0.00165
F18 -0.00111 0.00047 -0.00389
F19 -0.00111 -0.00011 0.00485
F20 -0.00095 -0.00710 -0.00004
F21 -0.01317 0.00123 0.00977
F22 -0.00014 0.00079 0.00042
F23 0.00052 0.00356 -0.00026
F24 -0.01625 -0.06195 0.03345
F25 0.00136 0.00231 -0.00105
F26 0.00203 -0.00404 -0.00530
F27 -0.00899 -0.01120 -0.00918
F28 0.00195 -0.01106 -0.00472
Mg1 0.00025 -0.00705 0.00334
Mg2 0.00090 -0.00659 0.02241
Mg3 -0.00163 0.01032 -0.00167
Mg4 0.00001 0.00129 0.00129
Mg5 -0.00031 0.00430 -0.01182
Zn1 0.02541 0.20777 -0.02618
Zn2 0.00132 0.00141 0.00416
Zn3 0.00024 -0.00177 0.00023
Zn4 -0.00197 -0.00805 -0.00103
Zn5 -0.00047 0.01043 0.00020
Zn6 0.00029 0.00047 0.00472
Zn7 0.00044 -0.02631 -0.00847
Zn8 -0.00316 -0.00640 0.00480
Sn1 0.01604 0.00260 -0.01608
Sn2 -0.00076 -0.00640 0.00249
Sn3 -0.00096 -0.00309 -0.00245
Sn4 0.01210 -0.03759 -0.00741
Sn5 0.00484 -0.00180 0.00544

Zn1 moved by 0.00008 0.00494 0.01416
O1 -0.00402 -0.00186 0.00351
O2 0.00092 0.00044 -0.00340
O3 0.00043 -0.00479 0.00450
O4 -0.00043 0.00069 -0.00568
F1 0.00024 0.00054 -0.00025
F2 0.00054 0.00112 -0.00249
F3 0.00039 -0.00121 0.00298
F4 0.00054 0.00299 -0.00133
F5 -0.00116 0.00269 0.01440
F6 -0.00082 0.00123 -0.00775
F7 0.01150 0.00712 0.02618
F8 -0.00122 -0.00249 0.01260
F9 -0.00082 0.00331 -0.00329
F10 -0.00066 -0.00037 -0.00127
F11 -0.00252 0.00339 -0.00118
F12 0.00107 -0.00250 -0.00729
F13 0.00056 -0.00649 -0.00282
F14 -0.00114 0.00741 -0.00504
F15 0.00011 0.00341 -0.00991
F16 0.00107 0.00145 -0.00450
F17 0.00002 -0.00187 0.00296
F18 -0.00083 0.00014 -0.00051
F19 0.00127 -0.00308 -0.01213
F20 -0.01443 0.00628 0.01565
F21 -0.01035 -0.00087 0.00129
F22 -0.00004 -0.00142 -0.00283
F23 -0.00032 -0.00666 -0.00262
F24 -0.00052 0.00257 0.00806
F25 0.00055 -0.00259 -0.00231
F26 -0.00167 0.00184 0.00730
F27 0.01943 0.01086 0.03935
F28 -0.00046 0.00188 0.01204
Mg1 0.00027 -0.00325 -0.00521
Mg2 -0.00144 -0.01118 0.00592
Mg3 0.00333 0.00081 -0.00594
Mg4 -0.00160 0.00435 0.01496
Mg5 -0.00137 0.01490 0.03318
Zn1 -0.02096 -0.04163 -0.14595
Zn2 0.00154 -0.00304 0.00766
Zn3 -0.00059 -0.00595 0.00330
Zn4 0.00001 0.00423 0.00158
Zn5 0.00747 -0.01304 -0.00857
Zn6 0.00012 0.00270 0.00970
Zn7 0.00111 0.00464 -0.00854
Zn8 0.00290 -0.00121 -0.00347
Sn1 0.01056 0.00919 0.02701
Sn2 -0.00114 -0.00236 0.00514
Sn3 -0.00048 0.00888 0.00059
Sn4 0.00119 0.01233 -0.00801
Sn5 0.00181 -0.00346 0.00241

Zn1 moved by -0.00008 -0.00494 -0.01416
O1 0.00052 0.00161 -0.00177
O2 0.00083 -0.00057 0.00342
O3 -0.00012 -0.00012 -0.00212
O4 -0.00124 -0.00101 0.00232
F1 -0.00009 0.00019 -0.00043
F2 0.00081 -0.00245 0.00199
F3 0.00155 0.00228 -0.00293
F4 -0.00049 -0.00138 0.00017
F5 0.00034 -0.00271 -0.01313
F6 -0.00070 -0.00233 0.00600
F7 -0.01357 -0.00966 -0.03032
F8 0.00041 0.00255 -0.01355
F9 -0.00168 -0.00330 0.00368
F10 0.00152 0.00003 0.00003
F11 0.00108 -0.00304 0.00112
F12 0.00154 0.00199 0.00617
F13 -0.00017 0.00516 0.00122
F14 -0.00194 -0.00708 0.00252
F15 -0.00076 -0.00428 0.00841
F16 0.00022 0.00295 0.00127
F17 -0.00207 0.00108 -0.00137
F18 -0.00113 -0.00212 -0.00134
F19 -0.00205 0.00248 0.01226
F20 0.00938 -0.00562 -0.01331
F21 -0.01432 0.00317 0.01414
F22 -0.00011 0.00128 0.00292
F23 -0.00148 0.00831 -0.00345
F24 0.00184 0.00030 -0.00701
F25 0.00072 0.00159 -0.00405
F26 0.00010 -0.00392 -0.01208
F27 -0.02344 -0.01250 -0.03760
F28 0.00345 -0.00352 -0.01652
Mg1 -0.00032 -0.00014 0.00439
Mg2 0.00057 0.00992 -0.00268
Mg3 -0.00278 0.00224 0.00465
Mg4 0.00089 -0.00220 -0.00435
Mg5 0.00007 -0.01134 -0.02975
Zn1 0.02307 0.04150 0.14446
Zn2 0.00042 0.00381 -0.00455
Zn3 0.00057 0.00130 -0.00581
Zn4 -0.00216 -0.00600 0.00171
Zn5 -0.00090 0.00986 0.00712
Zn6 0.00017 0.00283 -0.00153
Zn7 -0.00065 -0.00207 0.00300
Zn8 0.00098 0.00054 0.00476
Sn1 0.01716 -0.00760 -0.03627
Sn2 -0.00061 -0.00217 -0.00250
Sn3 -0.00033 -0.00195 -0.00019
Sn4 0.00332 -0.01447 0.01199
Sn5 0.00156 0.00663 -0.00112

Zn2 moved by 0.01500 0.00000 0.00000
O1 -0.00178 -0.00010 0.00079
O2 0.01540 0.00088 -0.00105
O3 0.00369 -0.00069 -0.00128
O4 0.02349 0.00298 0.00506
F1 -0.00245 -0.00034 -0.00089
F2 -0.00695 -0.00200 0.00052
F3 0.00157 -0.00029 -0.00241
F4 0.00463 0.00808 0.00316
F5 0.00132 0.00040 -0.00010
F6 0.00637 0.00283 -0.00340
F7 -0.00053 0.00061 -0.00181
F8 -0.00294 -0.00011 -0.00111
F9 -0.00157 0.00102 -0.00001
F10 0.00239 -0.00118 -0.00047
F11 0.01204 -0.00096 0.00249
F12 0.00061 -0.00093 -0.00051
F13 0.00056 -0.00131 -0.00049
F14 0.00031 0.00072 -0.00136
F15 -0.01199 -0.00071 -0.00089
F16 0.00186 0.00218 -0.00161
F17 -0.00139 0.00014 0.00173
F18 -0.00230 -0.00256 0.00081
F19 -0.00061 0.00154 -0.00004
F20 -0.00110 0.00025 0.00059
F21 -0.01180 0.00125 0.00830
F22 0.01417 -0.00837 -0.00798
F23 -0.00130 0.00100 -0.00339
F24 0.00027 0.00152 0.00051
F25 -0.00189 -0.00234 -0.00505
F26 -0.00056 -0.00067 -0.00260
F27 -0.00388 -0.00079 -0.00050
F28 0.00020 -0.00067 -0.00097
Mg1 -0.01220 0.00111 0.00145
Mg2 0.02478 0.00093 0.00281
Mg3 -0.00272 0.00046 -0.00170
Mg4 -0.00331 0.00170 0.00625
Mg5 0.00340 0.00132 0.00207
Zn1 0.00238 -0.00089 0.00020
Zn2 -0.08110 0.00473 -0.01056
Zn3 0.00067 0.00337 -0.00348
Zn4 -0.00117 -0.00001 0.00201
Zn5 0.00291 -0.00186 -0.00022
Zn6 0.03264 0.00562 0.00195
Zn7 0.00163 0.00177 -0.00201
Zn8 0.00051 -0.00033 -0.00052
Sn1 0.01469 -0.00247 -0.00641
Sn2 -0.00660 -0.01156 0.00383
Sn3 -0.01244 0.00933 0.00753
Sn4 0.00307 -0.00152 0.00235
Sn5 -0.00303 -0.01307 0.00838

Zn2 moved by -0.01500 0.00000 0.00000
O1 -0.00171 -0.00014 0.00098
O2 -0.01381 -0.00120 0.00114
O3 -0.00335 -0.00422 0.00365
O4 -0.02680 -0.00341 -0.01051
F1 0.00261 0.00098 0.00024
F2 0.00830 0.00054 -0.00095
F3 0.00042 0.00135 0.00243
F4 -0.00485 -0.00640 -0.00406
F5 -0.00216 -0.00036 0.00138
F6 -0.00775 -0.00362 0.00154
F7 0.00077 -0.00225 0.00028
F8 0.00219 0.00053 -0.00017
F9 -0.00093 -0.00106 0.00041
F10 -0.00152 0.00082 -0.00073
F11 -0.01295 0.00157 -0.00168
F12 0.00198 0.00041 -0.00062
F13 -0.00016 -0.00011 -0.00106
F14 -0.00341 -0.00040 -0.00121
F15 0.01135 0.00001 -0.00072
F16 -0.00057 0.00223 -0.00159
F17 -0.00069 -0.00096 -0.00017
F18 0.00033 0.00057 -0.00265
F19 -0.00016 -0.00213 0.00019
F20 -0.00210 -0.00008 0.00021
F21 -0.01289 0.00104 0.00710
F22 -0.01312 0.00739 0.00663
F23 -0.00049 0.00057 -0.00265
F24 0.00093 0.00104 0.00077
F25 0.00314 0.00132 -0.00138
F26 -0.00099 -0.00143 -0.00215
F27 -0.00313 -0.00143 -0.00049
F28 0.00146 -0.00012 -0.00211
Mg1 0.01217 -0.00451 -0.00232
Mg2 -0.02568 -0.00215 0.00051
Mg3 0.00325 0.00259 0.00021
Mg4 0.00260 0.00058 0.00441
Mg5 -0.00470 0.00230 0.00181
Zn1 -0.00015 0.00003 -0.00130
Zn2 0.08297 -0.00357 0.01631
Zn3 -0.00080 -0.00790 0.00094
Zn4 -0.00100 -0.00169 0.00123
Zn5 0.00366 -0.00130 -0.00117
Zn6 -0.03227 -0.00015 0.00590
Zn7 -0.00119 0.00093 -0.00342
Zn8 0.00331 -0.00036 0.00183
Sn1 0.01313 0.00400 -0.00309
Sn2 0.00501 0.00702 -0.00132
Sn3 0.01165 -0.00240 -0.00705
Sn4 0.00151 -0.00071 0.00143
Sn5 0.00656 0.01623 -0.00701

Zn2 moved by 0.00137 0.01494 0.00003
O1 -0.00216 -0.00063 0.00072
O2 0.01986 0.05939 -0.01168
O3 -0.00110 0.00525 0.00278
O4 -0.00010 0.01593 -0.00437
F1 0.00075 -0.00052 -0.00276
F2 -0.00246 0.00356 0.00153
F3 0.00113 0.00092 -0.00223
F4 0.00190 0.00702 -0.00145
F5 -0.00020 0.00287 0.00228
F6 0.00478 0.04710 -0.01970
F7 0.00324 -0.00047 0.00370
F8 -0.00043 0.00298 -0.00228
F9 -0.00265 -0.00524 0.00191
F10 -0.00158 -0.00264 -0.00393
F11 0.00198 0.01025 0.00369
F12 -0.00196 -0.00792 -0.00142
F13 0.00155 -0.01024 0.00226
F14 -0.00118 -0.00392 0.00454
F15 -0.00227 0.00491 0.00071
F16 -0.00220 -0.00615 -0.00381
F17 -0.00101 -0.00046 -0.00263
F18 -0.00126 0.00328 0.00042
F19 0.00388 -0.00556 -0.00319
F20 -0.00234 -0.00102 -0.00051
F21 -0.01192 -0.00153 0.00505
F22 -0.00385 0.01198 0.00446
F23 0.00013 -0.00283 -0.00227
F24 0.00148 -0.00154 0.00260
F25 0.00004 -0.00015 -0.00526
F26 -0.00073 -0.00240 0.00014
F27 -0.00299 -0.00209 -0.00049
F28 -0.00233 -0.00229 0.00340
Mg1 -0.00004 -0.00510 0.00996
Mg2 0.00075 -0.00985 0.00262
Mg3 -0.00118 0.00717 -0.02101
Mg4 -0.00091 0.02754 0.00970
Mg5 0.00043 0.00729 -0.00176
Zn1 0.00100 -0.00149 -0.00372
Zn2 -0.00268 -0.18365 0.03210
Zn3 0.01172 0.00635 -0.00817
Zn4 -0.00071 0.00605 0.00316
Zn5 0.00355 0.00163 -0.00271
Zn6 -0.00225 -0.00839 0.00592
Zn7 0.00053 0.00062 0.00071
Zn8 0.00172 0.00012 -0.00161
Sn1 0.01278 0.00793 -0.00002
Sn2 -0.01199 0.02622 0.01109
Sn3 0.00208 -0.00066 0.01245
Sn4 0.00164 0.00175 0.00034
Sn5 -0.01246 -0.00131 -0.02129

Zn2 moved by -0.00137 -0.01494 -0.00003
O1 -0.00133 0.00042 0.00103
O2 -0.01725 -0.05270 0.00932
O3 0.00143 -0.01010 -0.00045
O4 -0.00135 -0.01615 0.00115
F1 -0.00059 0.00124 0.00212
F2 0.00377 -0.00481 -0.00204
F3 0.00086 0.00016 0.00225
F4 -0.00205 -0.00529 0.00054
F5 -0.00064 -0.00289 -0.00100
F6 -0.00683 -0.05349 0.02101
F7 -0.00305 -0.00121 -0.00525
F8 -0.00032 -0.00258 0.00105
F9 0.00014 0.00520 -0.00150
F10 0.00245 0.00231 0.00268
F11 -0.00329 -0.00994 -0.00350
F12 0.00464 0.00742 0.00030
F13 -0.00116 0.00890 -0.00387
F14 -0.00189 0.00424 -0.00708
F15 0.00165 -0.00580 -0.00225
F16 0.00350 0.01056 0.00060
F17 -0.00107 -0.00034 0.00420
F18 -0.00071 -0.00520 -0.00229
F19 -0.00474 0.00499 0.00338
F20 -0.00086 0.00119 0.00133
F21 -0.01280 0.00383 0.01041
F22 0.00395 -0.01203 -0.00463
F23 -0.00193 0.00440 -0.00380
F24 -0.00026 0.00409 -0.00131
F25 0.00122 -0.00087 -0.00119
F26 -0.00082 0.00030 -0.00491
F27 -0.00403 -0.00014 -0.00049
F28 0.00406 0.00150 -0.00651
Mg1 0.00002 0.00164 -0.01088
Mg2 -0.00167 0.00846 0.00044
Mg3 0.00174 -0.00415 0.01981
Mg4 0.00022 -0.02564 0.00090
Mg5 -0.00176 -0.00351 0.00562
Zn1 0.00123 0.00068 0.00261
Zn2 0.00417 0.18240 -0.03006
Zn3 -0.01164 -0.01089 0.00559
Zn4 -0.00143 -0.00780 0.00012
Zn5 0.00302 -0.00477 0.00130
Zn6 0.00251 0.01386 0.00231
Zn7 -0.00008 0.00205 -0.00614
Zn8 0.00212 -0.00083 0.00295
Sn1 0.01507 -0.00637 -0.00954
Sn2 0.01006 -0.03035 -0.00839
Sn3 -0.00290 0.00767 -0.01189
Sn4 0.00293 -0.00401 0.00346
Sn5 0.01571 0.00438 0.02245

Zn2 moved by 0.00008 0.00494 0.01416
O1 -0.00148 -0.00066 -0.00264
O2 0.00096 0.00365 0.01701
O3 -0.00019 0.00368 -0.00509
O4 0.01680 0.00976 0.02376
F1 -0.00004 -0.00560 -0.00252
F2 0.00002 0.00176 0.00917
F3 0.00130 -0.00170 -0.00675
F4 0.00437 -0.00778 0.00556
F5 0.00035 0.00346 -0.00746
F6 -0.00203 -0.00065 0.01289
F7 -0.00158 0.00213 -0.00196
F8 -0.00107 0.00104 -0.00681
F9 -0.00221 -0.00231 0.00214
F10 0.00133 -0.00709 -0.00046
F11 0.00309 0.00279 0.01751
F12 0.00211 -0.00116 0.00183
F13 0.00009 0.00015 -0.00094
F14 0.00020 0.00111 -0.00076
F15 -0.00008 0.00256 0.01082
F16 -0.00117 0.00172 0.00040
F17 -0.00099 -0.00249 -0.00731
F18 -0.00149 0.00475 -0.00306
F19 -0.00061 -0.00104 0.00311
F20 -0.00208 -0.00066 -0.00307
F21 -0.01238 -0.00056 0.00815
F22 -0.01189 0.01305 0.01900
F23 -0.00210 0.00114 -0.00404
F24 0.00078 0.00172 -0.00070
F25 -0.00200 -0.00293 -0.01164
F26 -0.00087 0.00112 -0.00459
F27 -0.00337 -0.00145 -0.00344
F28 0.00147 0.00163 -0.00220
Mg1 -0.00220 0.00919 0.02724
Mg2 0.00450 -0.00075 -0.00256
Mg3 -0.00075 -0.00809 0.00439
Mg4 0.00090 0.00333 -0.00121
Mg5 -0.00083 -0.00049 -0.00223
Zn1 0.00167 -0.00333 0.00536
Zn2 -0.01096 -0.02945 -0.12452
Zn3 0.00164 -0.00372 -0.00705
Zn4 0.00046 0.00331 0.00338
Zn5 0.00317 -0.00229 0.00488
Zn6 -0.00430 -0.00468 -0.00263
Zn7 0.00132 0.00468 0.00668
Zn8 0.00046 -0.00274 0.00597
Sn1 0.01370 0.00661 -0.00418
Sn2 -0.00225 0.01886 -0.01084
Sn3 0.00323 0.01141 0.02926
Sn4 0.00374 -0.00223 0.00589
Sn5 0.00125 -0.02072 0.00626

Zn2 moved by -0.00008 -0.00494 -0.01416
O1 -0.00202 0.00041 0.00440
O2 0.00065 -0.00401 -0.01688
O3 0.00057 -0.00865 0.00747
O4 -0.02092 -0.01004 -0.02943
F1 0.00019 0.00623 0.00189
F2 0.00136 -0.00310 -0.00963
F3 0.00066 0.00275 0.00674
F4 -0.00485 0.00975 -0.00591
F5 -0.00119 -0.00337 0.00866
F6 0.00055 -0.00031 -0.01481
F7 0.00180 -0.00376 0.00047
F8 0.00032 -0.00059 0.00553
F9 -0.00029 0.00229 -0.00174
F10 -0.00045 0.00666 -0.00072
F11 -0.00300 -0.00186 -0.01544
F12 0.00049 0.00060 -0.00297
F13 0.00031 -0.00159 -0.00060
F14 -0.00329 -0.00077 -0.00182
F15 -0.00060 -0.00333 -0.01237
F16 0.00245 0.00269 -0.00359
F17 -0.00107 0.00165 0.00887
F18 -0.00048 -0.00674 0.00117
F19 -0.00016 0.00041 -0.00298
F20 -0.00114 0.00083 0.00386
F21 -0.01232 0.00286 0.00724
F22 0.01374 -0.01415 -0.02035
F23 0.00031 0.00041 -0.00198
F24 0.00043 0.00083 0.00197
F25 0.00328 0.00190 0.00519
F26 -0.00068 -0.00322 -0.00016
F27 -0.00364 -0.00077 0.00244
F28 0.00021 -0.00242 -0.00084
Mg1 0.00218 -0.01242 -0.02772
Mg2 -0.00538 -0.00063 0.00556
Mg3 0.00128 0.01104 -0.00589
Mg4 -0.00162 -0.00105 0.01190
Mg5 -0.00046 0.00425 0.00602
Zn1 0.00056 0.00244 -0.00647
Zn2 0.01252 0.03016 0.12868
Zn3 -0.00173 -0.00093 0.00458
Zn4 -0.00261 -0.00497 -0.00015
Zn5 0.00341 -0.00090 -0.00623
Zn6 0.00466 0.01020 0.01086
Zn7 -0.00088 -0.00197 -0.01209
Zn8 0.00339 0.00207 -0.00464
Sn1 0.01412 -0.00507 -0.00526
Sn2 0.00055 -0.02324 0.01321
Sn3 -0.00421 -0.00456 -0.02913
Sn4 0.00082 0.00004 -0.00211
Sn5 0.00212 0.02398 -0.00483

Zn3 moved by 0.01500 0.00000 0.00000
O1 -0.00198 -0.00053 0.00219
O2 0.04560 0.02756 -0.01985
O3 -0.00050 -0.00307 0.00152
O4 -0.00749 -0.00420 -0.00335
F1 0.00001 -0.00150 -0.00261
F2 0.02212 -0.01950 0.01831
F3 0.00149 0.00048 0.00056
F4 -0.00437 -0.00062 0.00158
F5 -0.00034 0.00029 0.00069
F6 -0.00066 -0.00079 -0.00119
F7 0.00061 -0.00062 -0.00103
F8 -0.00050 0.00046 -0.00085
F9 0.03356 0.02669 -0.00348
F10 -0.00028 -0.00017 0.00059
F11 0.00274 -0.00017 0.00156
F12 -0.00041 0.00077 -0.00129
F13 0.00013 0.00102 0.00045
F14 0.01105 -0.01018 0.01709
F15 -0.00090 0.00274 -0.00219
F16 0.00549 -0.00147 -0.00351
F17 -0.00160 -0.00051 0.00136
F18 0.00474 -0.00777 -0.00305
F19 0.00111 -0.00085 -0.00178
F20 0.00113 0.00116 0.00227
F21 -0.00784 0.00275 0.00738
F22 0.00439 -0.00118 -0.00146
F23 -0.00118 0.00146 -0.00302
F24 -0.00018 0.00185 0.00112
F25 -0.00083 -0.00107 -0.00237
F26 -0.00025 -0.00175 -0.00499
F27 -0.00632 0.00006 -0.00066
F28 0.00036 -0.00013 -0.00178
Mg1 -0.00014 -0.00114 -0.00201
Mg2 -0.00027 -0.00432 0.01122
Mg3 0.00020 0.00071 -0.00019
Mg4 -0.00146 -0.00394 0.00624
Mg5 -0.00007 0.00089 0.00352
Zn1 0.00175 -0.00072 -0.00107
Zn2 0.00171 0.01201 -0.00073
Zn3 -0.18305 -0.02062 -0.00526
Zn4 -0.00459 0.00016 -0.00100
Zn5 0.00220 -0.00952 0.00525
Zn6 0.00282 -0.01006 -0.00040
Zn7 0.00029 0.00147 -0.00342
Zn8 -0.00366 0.00356 -0.00113
Sn1 0.01155 0.01812 -0.01069
Sn2 0.02969 -0.00980 -0.01344
Sn3 -0.00002 0.00540 0.00040
Sn4 0.00388 -0.00130 0.00143
Sn5 0.04025 0.00791 0.01304

Zn3 moved by -0.01500 0.00000 0.00000
O1 -0.00150 0.00030 -0.00044
O2 -0.04908 -0.03090 0.02209
O3 0.00073 -0.00172 0.00091
O4 0.00584 0.00395 -0.00007
F1 0.00016 0.00218 0.00199
F2 -0.01986 0.01646 -0.01747
F3 0.00049 0.00059 -0.00055
F4 0.00440 0.00224 -0.00268
F5 -0.00050 -0.00027 0.00058
F6 -0.00085 -0.00029 -0.00058
F7 -0.00039 -0.00104 -0.00048
F8 -0.00026 -0.00004 -0.00040
F9 -0.03429 -0.02372 0.00323
F10 0.00109 -0.00018 -0.00183
F11 -0.00418 0.00055 -0.00160
F12 0.00304 -0.00131 0.00017
F13 0.00026 -0.00238 -0.00202
F14 -0.01464 0.01115 -0.02107
F15 0.00026 -0.00357 0.00063
F16 -0.00425 0.00612 0.00053
F17 -0.00048 -0.00030 0.00020
F18 -0.00679 0.00564 0.00102
F19 -0.00190 0.00024 0.00194
F20 -0.00433 -0.00100 -0.00147
F21 -0.01688 -0.00045 0.00803
F22 -0.00459 0.00104 0.00154
F23 -0.00059 0.00010 -0.00301
F24 0.00141 0.00070 0.00018
F25 0.00212 0.00006 -0.00405
F26 -0.00130 -0.00036 0.00023
F27 -0.00070 -0.00229 -0.00033
F28 0.00134 -0.00067 -0.00129
Mg1 0.00010 -0.00226 0.00115
Mg2 -0.00063 0.00298 -0.00818
Mg3 0.00035 0.00231 -0.00117
Mg4 0.00078 0.00606 0.00437
Mg5 -0.00124 0.00287 0.00030
Zn1 0.00047 -0.00011 -0.00005
Zn2 0.00024 -0.01131 0.00385
Zn3 0.18680 0.01736 0.00108
Zn4 0.00244 -0.00189 0.00420
Zn5 0.00440 0.00636 -0.00663
Zn6 -0.00261 0.01559 0.00858
Zn7 0.00015 0.00121 -0.00201
Zn8 0.00758 -0.00422 0.00255
Sn1 0.01626 -0.01654 0.00120
Sn2 -0.03161 0.00531 0.01631
Sn3 -0.00080 0.00147 0.00006
Sn4 0.00066 -0.00093 0.00233
Sn5 -0.03715 -0.00506 -0.01188

Zn3 moved by 0.00137 0.01494 0.00003
O1 -0.00090 -0.00013 -0.00292
O2 0.02494 0.03290 -0.00898
O3 -0.00385 -0.00495 -0.00155
O4 0.00153 -0.00171 -0.00607
F1 -0.00044 0.00388 0.00108
F2 -0.01765 0.02304 -0.01625
F3 0.00099 -0.00004 0.00033
F4 0.00072 0.00314 0.00206
F5 -0.00040 -0.00124 0.00263
F6 -0.00070 -0.00452 -0.00031
F7 -0.00022 -0.00167 -0.00047
F8 -0.00037 -0.00117 0.00135
F9 0.03355 0.03246 -0.00374
F10 0.00172 0.00260 -0.00224
F11 -0.00214 -0.00103 0.00390
F12 0.00215 -0.00158 -0.00270
F13 0.00082 -0.00335 -0.00459
F14 -0.00333 0.01350 -0.01001
F15 0.00019 -0.00571 0.00125
F16 0.00768 0.01734 -0.00065
F17 -0.00081 -0.00039 0.00072
F18 -0.00684 0.01541 0.00628
F19 -0.00157 -0.00469 -0.00270
F20 -0.00188 -0.00027 0.00458
F21 -0.01062 -0.00568 0.01050
F22 -0.00222 -0.00740 -0.00091
F23 -0.00314 0.00169 -0.00585
F24 0.00030 0.00383 0.00000
F25 0.00085 -0.00458 -0.00466
F26 -0.00119 0.00137 -0.00132
F27 -0.00329 -0.00089 0.00145
F28 0.00114 -0.00066 -0.00154
Mg1 0.00032 -0.00207 -0.00314
Mg2 -0.00264 0.00314 -0.01030
Mg3 0.00008 0.00364 -0.00106
Mg4 -0.00441 0.01401 0.01026
Mg5 0.00051 0.00632 0.00422
Zn1 0.00197 -0.00104 -0.00421
Zn2 0.00659 0.00954 -0.00297
Zn3 -0.03769 -0.15516 0.02307
Zn4 0.00206 -0.00399 0.01180
Zn5 0.00022 0.00042 -0.00894
Zn6 -0.00930 0.02617 0.00651
Zn7 0.00046 0.00278 -0.00258
Zn8 0.00821 -0.00510 0.01367
Sn1 0.02052 0.02894 -0.01423
Sn2 -0.00872 -0.02538 -0.00026
Sn3 -0.00027 0.01044 0.00313
Sn4 0.00274 -0.00332 0.00527
Sn5 0.00430 -0.00879 0.01105

Zn3 moved by -0.00137 -0.01494 -0.00003
O1 -0.00260 -0.00011 0.00468
O2 -0.02507 -0.03332 0.00963
O3 0.00420 0.00000 0.00392
O4 -0.00319 0.00133 0.00269
F1 0.00060 -0.00320 -0.00169
F2 0.02057 -0.02533 0.01698
F3 0.00100 0.00111 -0.00031
F4 -0.00070 -0.00156 -0.00316
F5 -0.00043 0.00126 -0.00137
F6 -0.00080 0.00343 -0.00147
F7 0.00043 0.00001 -0.00106
F8 -0.00040 0.00159 -0.00260
F9 -0.03225 -0.02914 0.00325
F10 -0.00084 -0.00294 0.00103
F11 0.00072 0.00140 -0.00395
F12 0.00049 0.00106 0.00156
F13 -0.00042 0.00199 0.00299
F14 0.00008 -0.01334 0.00734
F15 -0.00085 0.00488 -0.00283
F16 -0.00685 -0.01216 -0.00174
F17 -0.00127 -0.00043 0.00085
F18 0.00549 -0.01830 -0.00947
F19 0.00074 0.00405 0.00285
F20 -0.00131 0.00045 -0.00374
F21 -0.01408 0.00788 0.00498
F22 0.00208 0.00733 0.00099
F23 0.00133 -0.00012 -0.00021
F24 0.00091 -0.00127 0.00127
F25 0.00042 0.00358 -0.00173
F26 -0.00036 -0.00347 -0.00347
F27 -0.00375 -0.00131 -0.00244
F28 0.00056 -0.00014 -0.00155
Mg1 -0.00037 -0.00130 0.00228
Mg2 0.00178 -0.00446 0.01338
Mg3 0.00046 -0.00061 -0.00027
Mg4 0.00364 -0.01178 0.00043
Mg5 -0.00180 -0.00256 -0.00037
Zn1 0.00027 0.00019 0.00311
Zn2 -0.00477 -0.00880 0.00613
Zn3 0.03389 0.14876 -0.02593
Zn4 -0.00420 0.00223 -0.00852
Zn5 0.00632 -0.00367 0.00755
Zn6 0.00980 -0.02086 0.00168
Zn7 -0.00002 -0.00009 -0.00288
Zn8 -0.00438 0.00447 -0.01235
Sn1 0.00751 -0.02722 0.00463
Sn2 0.00700 0.02077 0.00277
Sn3 -0.00056 -0.00350 -0.00271
Sn4 0.00183 0.00110 -0.00147
Sn5 -0.00088 0.01214 -0.00969

Zn3 moved by 0.00008 0.00494 0.01416
O1 -0.00050 -0.00280 -0.00659
O2 0.00000 0.00310 0.02110
O3 -0.00827 -0.00645 -0.00082
O4 0.00156 -0.00092 0.00343
F1 -0.00141 0.00117 -0.00711
F2 0.00831 -0.00251 0.01618
F3 0.00090 0.00050 -0.00190
F4 -0.00092 0.00335 -0.00157
F5 -0.00036 0.00140 -0.00162
F6 -0.00071 -0.00172 -0.00040
F7 0.00000 -0.00100 -0.00251
F8 -0.00049 0.00165 -0.00268
F9 0.00083 0.00118 0.00701
F10 0.00281 0.00112 -0.00484
F11 0.00044 0.00226 -0.00101
F12 0.00317 -0.00243 0.00007
F13 0.00088 -0.00537 -0.00613
F14 0.00918 -0.00701 0.02394
F15 -0.00046 0.00114 0.00013
F16 0.00603 0.01100 0.00774
F17 -0.00082 -0.00084 -0.00141
F18 -0.00541 0.01045 0.02072
F19 -0.00218 -0.00254 0.00218
F20 0.00103 0.00278 0.00070
F21 -0.01194 0.00089 0.01316
F22 -0.00201 -0.00223 0.00347
F23 -0.00377 0.00005 -0.00711
F24 0.00317 0.00017 -0.00197
F25 0.00175 -0.00335 -0.00457
F26 -0.00135 -0.00049 -0.00810
F27 -0.00639 0.00068 -0.00166
F28 0.00091 -0.00056 -0.00339
Mg1 -0.00075 -0.00405 0.00412
Mg2 0.00139 -0.00742 0.00689
Mg3 0.00011 0.00228 0.00392
Mg4 -0.00211 0.01491 0.00279
Mg5 -0.00046 0.00348 0.00380
Zn1 0.00110 -0.00200 0.00330
Zn2 0.00076 -0.00317 -0.00351
Zn3 -0.00955 -0.02824 -0.10775
Zn4 0.00271 0.00347 0.01843
Zn5 0.00426 -0.01319 0.00788
Zn6 -0.00607 0.01222 -0.01146
Zn7 0.00044 0.00264 0.00268
Zn8 0.00863 0.00638 0.02453
Sn1 0.01449 0.00348 -0.01310
Sn2 -0.02064 -0.01112 0.00417
Sn3 0.00001 0.00739 -0.00004
Sn4 0.00249 0.00010 0.00912
Sn5 0.00919 0.01018 -0.01023

Zn3 moved by -0.00008 -0.00494 -0.01416
O1 -0.00301 0.00257 0.00836
O2 0.00185 -0.00305 -0.02120
O3 0.00872 0.00159 0.00316
O4 -0.00323 0.00057 -0.00686
F1 0.00153 -0.00044 0.00643
F2 -0.00692 0.00104 -0.01686
F3 0.00110 0.00058 0.00190
F4 0.00094 -0.00173 0.00050
F5 -0.00048 -0.00139 0.00288
F6 -0.00080 0.00061 -0.00135
F7 0.00021 -0.00067 0.00099
F8 -0.00027 -0.00122 0.00143
F9 -0.00357 -0.00134 -0.00662
F10 -0.00188 -0.00144 0.00363
F11 -0.00186 -0.00187 0.00101
F12 -0.00051 0.00190 -0.00117
F13 -0.00048 0.00396 0.00453
F14 -0.01362 0.00833 -0.02794
F15 -0.00019 -0.00198 -0.00169
F16 -0.00536 -0.00520 -0.00976
F17 -0.00127 0.00004 0.00296
F18 0.00457 -0.01481 -0.02499
F19 0.00136 0.00192 -0.00198
F20 -0.00424 -0.00264 0.00008
F21 -0.01280 0.00141 0.00228
F22 0.00186 0.00211 -0.00343
F23 0.00194 0.00149 0.00107
F24 -0.00199 0.00237 0.00325
F25 -0.00048 0.00238 -0.00185
F26 -0.00018 -0.00165 0.00334
F27 -0.00063 -0.00291 0.00065
F28 0.00079 -0.00025 0.00032
Mg1 0.00069 0.00064 -0.00499
Mg2 -0.00225 0.00602 -0.00390
Mg3 0.00044 0.00078 -0.00529
Mg4 0.00139 -0.01262 0.00777
Mg5 -0.00085 0.00030 0.00000
Zn1 0.00113 0.00118 -0.00439
Zn2 0.00121 0.00400 0.00657
Zn3 0.01076 0.02395 0.10823
Zn4 -0.00484 -0.00514 -0.01503
Zn5 0.00229 0.01008 -0.00925
Zn6 0.00640 -0.00674 0.01983
Zn7 0.00001 0.00001 -0.00808
Zn8 -0.00490 -0.00717 -0.02351
Sn1 0.01335 -0.00214 0.00366
Sn2 0.01861 0.00642 -0.00168
Sn3 -0.00083 -0.00051 0.00054
Sn4 0.00211 -0.00232 -0.00533
Sn5 -0.00584 -0.00698 0.01177

Zn4 moved by 0.01500 0.00000 0.00000
O1 0.01749 -0.00182 0.02787
O2 -0.00123 -0.00101 -0.00245
O3 0.00046 -0.00244 -0.00171
O4 -0.00152 -0.00060 -0.00255
F1 0.02238 -0.02913 -0.00577
F2 0.00056 -0.00070 0.00170
F3 0.00537 0.00034 0.00217
F4 -0.00455 -0.00126 -0.00081
F5 -0.00057 -0.00018 0.00122
F6 -0.00096 0.00294 -0.00263
F7 0.00336 -0.00243 -0.00082
F8 -0.00058 0.00288 -0.00172
F9 -0.00043 0.00078 -0.00039
F10 0.02007 0.01834 -0.00819
F11 0.00232 -0.00128 -0.00033
F12 -0.00320 0.00024 0.00026
F13 0.02396 -0.02706 0.00540
F14 -0.00164 -0.00006 -0.00203
F15 -0.00056 -0.00067 -0.00036
F16 0.00209 -0.00051 -0.00748
F17 -0.00611 0.00031 0.00213
F18 -0.00120 -0.00163 -0.00301
F19 0.00299 -0.00088 0.00186
F20 -0.00095 -0.00004 -0.00008
F21 -0.01162 0.00194 0.00647
F22 0.00047 -0.00012 -0.00055
F23 0.02143 0.02011 -0.01946
F24 -0.00062 0.00007 -0.00005
F25 -0.00039 0.00013 -0.00491
F26 -0.00017 -0.00166 0.00039
F27 -0.00422 -0.00112 -0.00099
F28 -0.00337 -0.00146 -0.00139
Mg1 0.00262 0.00947 -0.00636
Mg2 -0.00038 -0.00815 -0.00211
Mg3 -0.00013 -0.00766 -0.00533
Mg4 -0.00083 -0.00600 0.01626
Mg5 0.00269 0.01279 -0.00365
Zn1 0.00134 0.00046 0.00029
Zn2 0.00089 0.00072 0.00305
Zn3 -0.00351 0.00118 0.00158
Zn4 -0.16604 0.02349 -0.04486
Zn5 0.00345 -0.00208 -0.00058
Zn6 0.00029 0.00246 0.00465
Zn7 -0.00011 -0.00764 0.00839
Zn8 -0.00340 0.00266 0.00067
Sn1 0.01316 0.00012 -0.00482
Sn2 0.02937 0.00003 0.01899
Sn3 0.00029 0.00285 0.00076
Sn4 0.03853 0.00073 0.02832
Sn5 0.00269 0.00257 0.00291

Zn4 moved by -0.01500 0.00000 0.00000
O1 -0.02093 0.00159 -0.02501
O2 0.00290 0.00092 0.00250
O3 -0.00020 -0.00242 0.00403
O4 -0.00013 0.00031 -0.00083
F1 -0.02172 0.02782 0.00497
F2 0.00081 -0.00063 -0.00222
F3 -0.00343 0.00071 -0.00217
F4 0.00460 0.00288 -0.00032
F5 -0.00027 0.00020 0.00005
F6 -0.00056 -0.00399 0.00085
F7 -0.00312 0.00076 -0.00069
F8 -0.00018 -0.00249 0.00048
F9 -0.00206 -0.00081 0.00079
F10 -0.02176 -0.02123 0.00691
F11 -0.00376 0.00166 0.00030
F12 0.00581 -0.00079 -0.00138
F13 -0.02417 0.02778 -0.00740
F14 -0.00146 0.00036 -0.00050
F15 -0.00009 -0.00014 -0.00122
F16 -0.00101 0.00486 0.00402
F17 0.00406 -0.00110 -0.00058
F18 -0.00076 -0.00034 0.00116
F19 -0.00376 0.00027 -0.00170
F20 -0.00225 0.00020 0.00089
F21 -0.01308 0.00036 0.00893
F22 -0.00064 0.00000 0.00062
F23 -0.02065 -0.01622 0.01267
F24 0.00190 0.00243 0.00131
F25 0.00169 -0.00113 -0.00146
F26 -0.00141 -0.00042 -0.00512
F27 -0.00280 -0.00111 0.00000
F28 0.00505 0.00065 -0.00168
Mg1 -0.00266 -0.01293 0.00553
Mg2 -0.00052 0.00686 0.00522
Mg3 0.00070 0.01062 0.00394
Mg4 0.00019 0.00812 -0.00559
Mg5 -0.00400 -0.00896 0.00745
Zn1 0.00089 -0.00127 -0.00141
Zn2 0.00107 -0.00001 0.00006
Zn3 0.00352 -0.00575 -0.00404
Zn4 0.16396 -0.02508 0.04849
Zn5 0.00313 -0.00107 -0.00082
Zn6 -0.00001 0.00304 0.00355
Zn7 0.00046 0.01038 -0.01386
Zn8 0.00732 -0.00339 0.00051
Sn1 0.01465 0.00143 -0.00467
Sn2 -0.03120 -0.00464 -0.01660
Sn3 -0.00111 0.00403 -0.00031
Sn4 -0.03375 -0.00287 -0.02408
Sn5 0.00069 0.00057 -0.00158

Zn4 moved by 0.00137 0.01494 0.00003
O1 0.00043 0.01628 -0.00134
O2 -0.00088 -0.00031 -0.00460
O3 0.00011 -0.00163 -0.00247
O4 -0.00063 -0.00070 -0.00178
F1 -0.02524 0.05005 0.01138
F2 0.00103 -0.00280 -0.00594
F3 0.00076 -0.00179 0.00621
F4 0.00116 -0.00238 -0.00373
F5 -0.00044 -0.00483 0.00097
F6 -0.00030 -0.00923 0.00268
F7 -0.00270 -0.00833 -0.00347
F8 0.00011 -0.00821 0.00202
F9 -0.00138 0.00216 -0.00065
F10 0.01500 0.02378 -0.00746
F11 -0.00283 -0.00678 -0.00266
F12 0.00198 0.00079 0.00421
F13 -0.02815 0.04760 -0.00909
F14 -0.00116 0.00148 -0.00356
F15 -0.00031 -0.00509 -0.00025
F16 0.00287 0.01537 -0.00143
F17 -0.00145 0.00180 0.00565
F18 -0.00164 -0.00091 -0.00272
F19 -0.00256 -0.00222 0.00843
F20 -0.00148 -0.00064 0.00070
F21 -0.01213 0.00151 0.00935
F22 -0.00012 -0.00138 0.00021
F23 0.01335 0.02340 -0.01705
F24 -0.00067 0.00308 -0.00107
F25 0.00067 0.00016 -0.00226
F26 0.00019 -0.00292 -0.00937
F27 -0.00341 -0.00184 -0.00055
F28 0.00250 -0.00416 -0.00454
Mg1 0.00589 0.01236 -0.00637
Mg2 -0.00342 0.01784 0.00655
Mg3 -0.00379 0.02241 0.00507
Mg4 -0.00517 0.00331 -0.01442
Mg5 0.00439 0.01424 -0.00417
Zn1 0.00236 0.00674 0.00246
Zn2 0.00180 0.00726 0.00364
Zn3 0.00068 -0.00515 0.00469
Zn4 0.00830 -0.18095 0.01557
Zn5 0.00285 0.00115 0.00142
Zn6 0.00035 0.00540 0.00492
Zn7 -0.00721 0.00380 -0.02470
Zn8 0.00223 -0.00548 0.00778
Sn1 0.01459 -0.00103 -0.01027
Sn2 0.00754 -0.01194 0.01968
Sn3 -0.00033 0.00212 -0.00260
Sn4 0.01468 -0.01502 0.02021
Sn5 0.00156 0.00167 0.00472

Zn4 moved by -0.00137 -0.01494 -0.00003
O1 -0.00404 -0.01651 0.00252
O2 0.00263 0.00014 0.00463
O3 0.00020 -0.00328 0.00486
O4 -0.00103 0.00037 -0.00159
F1 0.02862 -0.05355 -0.01255
F2 0.00031 0.00147 0.00549
F3 0.00122 0.00285 -0.00627
F4 -0.00114 0.00393 0.00262
F5 -0.00039 0.00486 0.00028
F6 -0.00119 0.00815 -0.00443
F7 0.00287 0.00660 0.00192
F8 -0.00089 0.00863 -0.00328
F9 -0.00111 -0.00217 0.00103
F10 -0.01644 -0.02544 0.00616
F11 0.00144 0.00721 0.00267
F12 0.00065 -0.00130 -0.00533
F13 0.02549 -0.04522 0.00647
F14 -0.00193 -0.00115 0.00101
F15 -0.00035 0.00427 -0.00130
F16 -0.00168 -0.01097 -0.00186
F17 -0.00062 -0.00264 -0.00410
F18 -0.00031 -0.00106 0.00089
F19 0.00174 0.00160 -0.00819
F20 -0.00172 0.00081 0.00010
F21 -0.01257 0.00080 0.00606
F22 -0.00004 0.00125 -0.00012
F23 -0.01327 -0.02094 0.01060
F24 0.00186 -0.00046 0.00235
F25 0.00061 -0.00118 -0.00413
F26 -0.00172 0.00083 0.00455
F27 -0.00361 -0.00038 -0.00044
F28 -0.00081 0.00340 0.00146
Mg1 -0.00607 -0.01578 0.00554
Mg2 0.00264 -0.01927 -0.00351
Mg3 0.00421 -0.01926 -0.00641
Mg4 0.00439 -0.00122 0.02492
Mg5 -0.00558 -0.01048 0.00795
Zn1 -0.00010 -0.00760 -0.00352
Zn2 0.00014 -0.00651 -0.00058
Zn3 -0.00071 0.00061 -0.00717
Zn4 -0.00991 0.18012 -0.00958
Zn5 0.00372 -0.00430 -0.00277
Zn6 -0.00006 0.00011 0.00326
Zn7 0.00776 -0.00104 0.01945
Zn8 0.00165 0.00469 -0.00654
Sn1 0.01323 0.00254 0.00077
Sn2 -0.00927 0.00758 -0.01709
Sn3 -0.00049 0.00483 0.00305
Sn4 -0.01017 0.01262 -0.01644
Sn5 0.00183 0.00149 -0.00341

Zn4 moved by 0.00008 0.00494 0.01416
O1 0.00932 0.00419 0.06184
O2 -0.00337 -0.00509 -0.00671
O3 0.00586 -0.00288 -0.00571
O4 -0.00090 -0.00192 -0.00506
F1 -0.00961 0.01797 0.01477
F2 0.00143 -0.00427 -0.00423
F3 0.00364 0.00428 0.00188
F4 0.00091 -0.00242 0.00023
F5 -0.00031 -0.00168 0.00176
F6 -0.00085 -0.00190 0.00069
F7 -0.00060 -0.00292 0.00089
F8 -0.00038 -0.00222 0.00221
F9 0.00123 0.00258 -0.00397
F10 0.00830 0.00908 0.00608
F11 -0.00164 -0.00268 0.00054
F12 0.00018 0.00186 0.00081
F13 -0.00235 0.00385 0.00775
F14 -0.00201 -0.00006 -0.00576
F15 -0.00017 -0.00167 -0.00051
F16 -0.01094 0.00318 -0.00856
F17 -0.00362 0.00238 0.00341
F18 -0.00218 -0.00231 -0.00840
F19 0.00124 0.00224 -0.00037
F20 -0.00196 -0.00114 -0.00179
F21 -0.01186 0.00312 0.00441
F22 -0.00004 -0.00045 -0.00151
F23 0.00441 0.00491 0.00664
F24 -0.00176 -0.00362 -0.00145
F25 -0.00145 0.00186 -0.00834
F26 0.00130 -0.00733 -0.00515
F27 -0.00345 -0.00199 -0.00179
F28 0.00122 -0.00257 0.00036
Mg1 0.00059 0.00134 -0.00787
Mg2 -0.00177 0.00908 0.00098
Mg3 -0.00108 0.00834 -0.00467
Mg4 0.00333 -0.01301 0.00418
Mg5 -0.00094 0.00188 -0.00332
Zn1 0.00150 0.00443 -0.00055
Zn2 0.00162 0.00402 0.00350
Zn3 -0.00212 0.00642 0.01386
Zn4 -0.03946 -0.04412 -0.09790
Zn5 0.00324 0.00114 0.00371
Zn6 -0.00006 0.00407 0.00873
Zn7 0.00540 -0.01786 -0.00831
Zn8 -0.00639 0.00651 0.02419
Sn1 0.01216 -0.00254 0.00130
Sn2 0.01416 0.00602 0.00495
Sn3 0.00018 0.00113 0.00420
Sn4 0.02752 0.00634 -0.00056
Sn5 0.00253 0.00443 0.00856

Zn4 moved by -0.00008 -0.00494 -0.01416
O1 -0.01022 -0.00496 -0.05446
O2 0.00519 0.00501 0.00673
O3 -0.00547 -0.00200 0.00809
O4 -0.00076 0.00164 0.00168
F1 0.01012 -0.01773 -0.01507
F2 -0.00010 0.00300 0.00372
F3 -0.00165 -0.00321 -0.00182
F4 -0.00089 0.00402 -0.00140
F5 -0.00052 0.00169 -0.00047
F6 -0.00066 0.00085 -0.00249
F7 0.00081 0.00128 -0.00239
F8 -0.00038 0.00261 -0.00345
F9 -0.00378 -0.00266 0.00442
F10 -0.00756 -0.00936 -0.00724
F11 0.00022 0.00305 -0.00060
F12 0.00247 -0.00240 -0.00198
F13 0.00305 -0.00579 -0.00939
F14 -0.00106 0.00037 0.00325
F15 -0.00048 0.00087 -0.00108
F16 0.01216 0.00122 0.00474
F17 0.00153 -0.00319 -0.00181
F18 0.00022 0.00036 0.00654
F19 -0.00206 -0.00288 0.00047
F20 -0.00125 0.00130 0.00262
F21 -0.01285 -0.00085 0.01103
F22 -0.00011 0.00033 0.00158
F23 -0.00637 -0.00354 -0.01264
F24 0.00292 0.00620 0.00274
F25 0.00273 -0.00287 0.00196
F26 -0.00282 0.00518 0.00041
F27 -0.00355 -0.00024 0.00081
F28 0.00048 0.00179 -0.00342
Mg1 -0.00061 -0.00464 0.00698
Mg2 0.00089 -0.01041 0.00218
Mg3 0.00163 -0.00537 0.00323
Mg4 -0.00407 0.01535 0.00655
Mg5 -0.00039 0.00178 0.00722
Zn1 0.00074 -0.00526 -0.00061
Zn2 0.00033 -0.00332 -0.00036
Zn3 0.00215 -0.01116 -0.01653
Zn4 0.03442 0.04413 0.09552
Zn5 0.00333 -0.00425 -0.00513
Zn6 0.00035 0.00141 -0.00052
Zn7 -0.00494 0.02048 0.00275
Zn8 0.01017 -0.00718 -0.02257
Sn1 0.01569 0.00414 -0.01081
Sn2 -0.01613 -0.01062 -0.00212
Sn3 -0.00100 0.00576 -0.00378
Sn4 -0.02279 -0.00858 0.00418
Sn5 0.00083 -0.00130 -0.00726

Zn5 moved by 0.01500 0.00000 0.00000
O1 -0.00254 0.00000 0.00099
O2 0.00205 0.00028 0.00067
O3 0.00107 -0.00147 0.00040
O4 -0.00100 -0.00173 -0.00107
F1 -0.00013 0.00068 -0.00036
F2 0.00035 -0.00041 -0.00025
F3 0.00098 -0.00160 0.00087
F4 0.00009 0.00101 -0.00081
F5 0.00803 -0.00041 0.00059
F6 -0.00035 -0.00105 -0.00113
F7 -0.00122 -0.00035 0.00168
F8 -0.00359 0.00191 -0.00217
F9 -0.00262 0.00159 -0.00230
F10 0.00076 -0.00013 -0.00051
F11 -0.00058 0.00017 -0.00006
F12 0.00067 -0.00016 -0.00167
F13 0.00051 -0.00057 -0.00073
F14 0.00259 -0.00264 0.00183
F15 -0.00064 -0.00074 -0.00094
F16 0.00119 0.00276 -0.00204
F17 -0.00089 0.00057 0.00071
F18 -0.00155 -0.00048 -0.00142
F19 0.00009 -0.00066 -0.00104
F20 0.08834 0.02394 -0.00599
F21 -0.00959 -0.00155 0.00397
F22 0.00044 -0.00014 0.00035
F23 -0.00142 0.00096 -0.00340
F24 -0.00516 0.00045 0.00116
F25 0.00056 -0.00062 -0.00282
F26 0.00643 -0.00515 -0.00538
F27 0.10913 -0.02635 -0.00576
F28 0.00028 -0.00211 -0.00502
Mg1 -0.00242 -0.00218 -0.00076
Mg2 -0.00002 -0.00080 0.00215
Mg3 -0.00644 0.00254 -0.00203
Mg4 -0.00143 0.00121 0.00673
Mg5 0.00119 0.00224 0.00322
Zn1 0.03969 -0.00020 0.00344
Zn2 0.00060 0.00067 0.00132
Zn3 -0.00114 -0.00526 0.00080
Zn4 -0.00093 -0.00131 0.00173
Zn5 -0.26276 0.00295 -0.00149
Zn6 0.00074 0.00313 0.00411
Zn7 0.00285 0.00068 -0.00296
Zn8 0.00099 -0.00472 0.00089
Sn1 0.03545 0.01010 0.01248
Sn2 -0.00122 -0.00294 0.00084
Sn3 -0.00128 0.00269 0.00001
Sn4 0.00361 -0.00001 0.00258
Sn5 0.00027 0.00525 -0.00140

Zn5 moved by -0.01500 0.00000 0.00000
O1 -0.00093 -0.00024 0.00077
O2 -0.00036 -0.00041 -0.00064
O3 -0.00077 -0.00344 0.00198
O4 -0.00067 0.00144 -0.00230
F1 0.00029 -0.00001 -0.00026
F2 0.00100 -0.00091 -0.00025
F3 0.00104 0.00265 -0.00084
F4 -0.00009 0.00060 -0.00033
F5 -0.00885 0.00045 0.00064
F6 -0.00116 -0.00004 -0.00064
F7 0.00148 -0.00129 -0.00315
F8 0.00283 -0.00153 0.00096
F9 0.00013 -0.00159 0.00266
F10 0.00010 -0.00021 -0.00071
F11 -0.00083 0.00021 0.00002
F12 0.00194 -0.00037 0.00054
F13 -0.00012 -0.00080 -0.00087
F14 -0.00576 0.00334 -0.00475
F15 -0.00001 -0.00008 -0.00063
F16 0.00010 0.00163 -0.00116
F17 -0.00121 -0.00137 0.00085
F18 -0.00039 -0.00151 -0.00045
F19 -0.00085 0.00005 0.00117
F20 -0.08178 -0.02092 0.00644
F21 -0.01498 0.00392 0.01157
F22 -0.00059 0.00001 -0.00027
F23 -0.00037 0.00061 -0.00264
F24 0.00634 0.00224 0.00018
F25 0.00070 -0.00039 -0.00358
F26 -0.00808 0.00321 0.00082
F27 -0.12904 0.02700 0.00472
F28 0.00137 0.00133 0.00198
Mg1 0.00236 -0.00130 -0.00007
Mg2 -0.00087 -0.00054 0.00090
Mg3 0.00696 0.00056 0.00086
Mg4 0.00073 0.00094 0.00385
Mg5 -0.00249 0.00151 0.00060
Zn1 -0.03751 -0.00063 -0.00486
Zn2 0.00135 0.00007 0.00178
Zn3 0.00105 0.00066 -0.00337
Zn4 -0.00124 -0.00041 0.00152
Zn5 0.27260 -0.01283 0.00048
Zn6 -0.00045 0.00238 0.00410
Zn7 -0.00240 0.00205 -0.00248
Zn8 0.00277 0.00413 0.00042
Sn1 -0.00760 -0.00839 -0.02164
Sn2 -0.00050 -0.00157 0.00177
Sn3 0.00050 0.00422 0.00044
Sn4 0.00100 -0.00230 0.00117
Sn5 0.00324 -0.00208 0.00271

Zn5 moved by 0.00137 0.01494 0.00003
O1 -0.00045 -0.00573 -0.00037
O2 -0.00138 -0.00387 0.00560
O3 -0.00407 -0.01661 0.00352
O4 0.00172 -0.00986 -0.00356
F1 0.00020 -0.00192 0.00027
F2 0.00098 -0.00232 0.00150
F3 -0.00170 -0.00426 0.00128
F4 0.00002 -0.00124 0.00205
F5 -0.00036 0.01301 0.00044
F6 -0.00061 -0.00012 -0.00104
F7 0.00109 0.00255 -0.00105
F8 -0.00028 -0.00106 0.00194
F9 0.00185 0.00812 -0.00083
F10 0.00077 -0.00214 0.00057
F11 -0.00123 -0.00080 0.00301
F12 0.00107 0.00059 -0.00306
F13 0.00016 -0.00078 -0.00492
F14 -0.00689 0.03618 -0.02893
F15 -0.00046 -0.00082 -0.00057
F16 0.00065 0.00423 -0.00116
F17 0.00081 -0.00464 0.00187
F18 0.00086 -0.00609 0.00102
F19 -0.00057 -0.00043 -0.00435
F20 0.01999 0.01093 -0.00074
F21 -0.01585 0.00163 -0.00141
F22 -0.00111 -0.00262 -0.00113
F23 -0.00126 0.00205 -0.00469
F24 0.00252 0.00522 -0.00068
F25 0.00227 -0.00308 -0.00342
F26 -0.00290 0.02453 0.01151
F27 -0.00892 0.00561 0.00209
F28 -0.00074 0.00287 -0.00293
Mg1 0.00015 0.00831 -0.00879
Mg2 -0.00036 0.00127 -0.00165
Mg3 0.00063 -0.01510 0.01113
Mg4 -0.00145 -0.00126 0.01253
Mg5 -0.00014 0.00084 0.00454
Zn1 0.00402 -0.01225 -0.00801
Zn2 0.00067 0.00362 -0.00029
Zn3 -0.00800 0.00022 -0.01423
Zn4 -0.00156 0.00187 0.00351
Zn5 -0.01451 -0.10858 0.02378
Zn6 0.00001 0.00788 0.00300
Zn7 0.00121 0.00833 -0.00423
Zn8 -0.00340 0.02267 -0.00105
Sn1 0.02364 -0.00214 0.00952
Sn2 0.00002 -0.00228 -0.00208
Sn3 -0.00318 0.01866 0.00177
Sn4 0.00444 0.00210 0.00430
Sn5 0.01158 0.01673 -0.00558

Zn5 moved by -0.00137 -0.01494 -0.00003
O1 -0.00306 0.00549 0.00215
O2 0.00309 0.00373 -0.00559
O3 0.00443 0.01166 -0.00116
O4 -0.00334 0.00951 0.00012
F1 -0.00005 0.00260 -0.00090
F2 0.00037 0.00099 -0.00201
F3 0.00365 0.00532 -0.00123
F4 0.00000 0.00285 -0.00319
F5 -0.00049 -0.01281 0.00035
F6 -0.00090 -0.00095 -0.00074
F7 -0.00088 -0.00423 -0.00049
F8 -0.00049 0.00156 -0.00324
F9 -0.00435 -0.00818 0.00125
F10 0.00010 0.00179 -0.00177
F11 -0.00020 0.00119 -0.00306
F12 0.00157 -0.00112 0.00195
F13 0.00023 -0.00059 0.00335
F14 0.00417 -0.03881 0.02975
F15 -0.00018 0.00003 -0.00102
F16 0.00063 0.00015 -0.00205
F17 -0.00288 0.00384 -0.00027
F18 -0.00282 0.00410 -0.00292
F19 -0.00025 -0.00018 0.00455
F20 -0.02266 -0.01102 0.00160
F21 -0.00885 0.00078 0.01692
F22 0.00092 0.00250 0.00117
F23 -0.00053 -0.00051 -0.00133
F24 -0.00131 -0.00276 0.00196
F25 -0.00095 0.00209 -0.00298
F26 0.00184 -0.02913 -0.01841
F27 0.00290 -0.00812 -0.00312
F28 0.00245 -0.00371 -0.00018
Mg1 -0.00021 -0.01175 0.00787
Mg2 -0.00053 -0.00264 0.00476
Mg3 -0.00008 0.01825 -0.01243
Mg4 0.00075 0.00341 -0.00194
Mg5 -0.00117 0.00291 -0.00071
Zn1 -0.00174 0.01149 0.00711
Zn2 0.00130 -0.00289 0.00344
Zn3 0.00800 -0.00479 0.01174
Zn4 -0.00059 -0.00359 -0.00028
Zn5 0.01859 0.11148 -0.02601
Zn6 0.00026 -0.00240 0.00523
Zn7 -0.00075 -0.00569 -0.00123
Zn8 0.00734 -0.02356 0.00234
Sn1 0.00423 0.00357 -0.01919
Sn2 -0.00176 -0.00221 0.00469
Sn3 0.00232 -0.01174 -0.00133
Sn4 0.00009 -0.00428 -0.00055
Sn5 -0.00823 -0.01357 0.00698

Zn5 moved by 0.00008 0.00494 0.01416
O1 -0.00104 -0.00398 0.00107
O2 0.00289 0.00118 -0.00307
O3 -0.00299 -0.00826 0.00693
O4 -0.00076 0.00023 -0.00362
F1 0.00036 0.00061 -0.00184
F2 0.00052 0.00047 -0.00209
F3 0.00180 0.00272 0.00331
F4 -0.00057 0.00356 -0.00418
F5 -0.00006 0.00417 0.01222
F6 -0.00068 -0.00133 -0.00658
F7 0.00507 -0.00129 -0.00486
F8 -0.00120 0.00136 0.00079
F9 -0.00379 0.00192 -0.00159
F10 -0.00081 0.00051 -0.00317
F11 0.00052 0.00165 -0.00426
F12 0.00232 -0.00127 -0.00533
F13 0.00042 -0.00394 -0.00666
F14 0.00170 -0.01103 0.02066
F15 -0.00034 -0.00023 -0.00402
F16 0.00136 0.00351 -0.00638
F17 -0.00103 0.00077 0.00417
F18 -0.00100 0.00079 0.00182
F19 -0.00287 -0.00214 -0.00608
F20 -0.00016 0.00457 0.01158
F21 -0.02370 -0.00834 -0.00432
F22 -0.00027 -0.00136 -0.00135
F23 -0.00081 -0.00003 -0.00522
F24 0.00281 0.00104 0.00239
F25 0.00224 -0.00163 -0.00050
F26 -0.00207 0.01214 0.02570
F27 -0.00577 0.00327 0.01042
F28 -0.00450 -0.00258 -0.00574
Mg1 -0.00141 -0.01601 0.00393
Mg2 -0.00088 -0.00251 0.00518
Mg3 -0.00099 0.00955 0.03355
Mg4 -0.00195 0.00399 0.02127
Mg5 -0.00026 0.00453 0.01079
Zn1 0.00225 -0.00524 -0.01050
Zn2 0.00133 -0.00050 0.00716
Zn3 0.00297 -0.00977 0.00580
Zn4 -0.00112 0.00201 0.00599
Zn5 0.00309 -0.01268 -0.08856
Zn6 0.00011 0.00319 0.00560
Zn7 -0.00009 0.00198 -0.00602
Zn8 -0.00120 0.01453 -0.01427
Sn1 0.03353 0.00509 -0.00361
Sn2 -0.00205 -0.00467 0.00715
Sn3 -0.00206 0.01110 -0.00429
Sn4 0.00360 0.00363 0.00136
Sn5 -0.00251 -0.00525 -0.00073

Zn5 moved by -0.00008 -0.00494 -0.01416
O1 -0.00245 0.00375 0.00068
O2 -0.00117 -0.00131 0.00314
O3 0.00331 0.00332 -0.00459
O4 -0.00089 -0.00058 0.00025
F1 -0.00020 0.00008 0.00120
F2 0.00083 -0.00180 0.00160
F3 0.00017 -0.00163 -0.00330
F4 0.00060 -0.00196 0.00305
F5 -0.00081 -0.00337 -0.01253
F6 -0.00083 0.00022 0.00483
F7 -0.00493 -0.00039 0.00335
F8 0.00044 -0.00090 -0.00211
F9 0.00126 -0.00191 0.00202
F10 0.00168 -0.00085 0.00195
F11 -0.00195 -0.00128 0.00423
F12 0.00035 0.00074 0.00419
F13 -0.00003 0.00260 0.00507
F14 -0.00475 0.01049 -0.02294
F15 -0.00031 -0.00060 0.00246
F16 -0.00007 0.00093 0.00314
F17 -0.00104 -0.00157 -0.00260
F18 -0.00095 -0.00279 -0.00369
F19 0.00199 0.00151 0.00626
F20 -0.00349 -0.00447 -0.01071
F21 -0.00119 0.01064 0.01991
F22 0.00010 0.00123 0.00143
F23 -0.00099 0.00160 -0.00083
F24 -0.00160 0.00143 -0.00115
F25 -0.00094 0.00063 -0.00589
F26 0.00096 -0.01722 -0.03241
F27 -0.00040 -0.00564 -0.01147
F28 0.00628 0.00178 0.00267
Mg1 0.00138 0.01266 -0.00477
Mg2 -0.00001 0.00117 -0.00208
Mg3 0.00157 -0.00662 -0.03545
Mg4 0.00123 -0.00181 -0.01049
Mg5 -0.00106 -0.00077 -0.00696
Zn1 -0.00001 0.00452 0.00974
Zn2 0.00062 0.00127 -0.00407
Zn3 -0.00300 0.00512 -0.00839
Zn4 -0.00102 -0.00376 -0.00272
Zn5 0.00245 0.01282 0.09072
Zn6 0.00019 0.00232 0.00259
Zn7 0.00053 0.00065 0.00059
Zn8 0.00506 -0.01524 0.01568
Sn1 -0.00531 -0.00361 -0.00622
Sn2 0.00029 0.00012 -0.00454
Sn3 0.00122 -0.00415 0.00470
Sn4 0.00094 -0.00585 0.00246
Sn5 0.00594 0.00852 0.00202

Zn6 moved by 0.01500 0.00000 0.00000
O1 -0.00121 -0.00106 0.00001
O2 -0.00788 0.00030 -0.00094
O3 -0.00685 -0.00465 0.00505
O4 0.13276 0.00398 -0.00113
F1 0.00033 0.00032 0.00019
F2 0.00649 -0.00029 0.00139
F3 0.00014 0.00069 0.00148
F4 -0.00061 -0.00020 -0.00189
F5 -0.00063 0.00027 0.00089
F6 -0.00403 -0.00026 -0.00034
F7 0.00049 -0.00074 -0.00053
F8 -0.00014 0.00051 -0.00044
F9 -0.00068 -0.00110 0.00040
F10 -0.00002 -0.00021 -0.00060
F11 -0.00145 0.00120 0.00273
F12 0.00157 0.00080 -0.00080
F13 0.00001 -0.00082 -0.00055
F14 -0.00561 0.00008 -0.00142
F15 0.00677 -0.00057 -0.00112
F16 0.00007 0.00185 -0.00145
F17 -0.00090 -0.00063 0.00137
F18 0.00350 -0.00294 0.00048
F19 0.00027 -0.00253 0.00050
F20 -0.00223 -0.00007 -0.00038
F21 -0.01272 0.00095 0.00661
F22 0.10207 0.03650 -0.00580
F23 -0.00042 0.00062 -0.00249
F24 0.00141 0.00126 0.00082
F25 0.00520 -0.00020 -0.00343
F26 -0.00113 -0.00101 -0.00240
F27 -0.00303 -0.00157 -0.00076
F28 0.00076 -0.00036 -0.00153
Mg1 0.00113 -0.00233 -0.00153
Mg2 -0.00559 0.00011 0.00016
Mg3 0.00069 0.00157 -0.00122
Mg4 0.00241 0.00216 0.00483
Mg5 -0.00314 0.00118 0.00120
Zn1 0.00072 -0.00053 -0.00055
Zn2 0.03340 -0.00496 -0.00141
Zn3 0.00278 -0.01216 -0.00444
Zn4 -0.00092 -0.00067 0.00135
Zn5 0.00388 -0.00175 -0.00068
Zn6 -0.30999 -0.03644 0.02576
Zn7 -0.00064 0.00189 -0.00431
Zn8 0.00676 -0.00129 0.00768
Sn1 0.01255 0.00629 -0.00167
Sn2 0.00002 -0.00133 0.00188
Sn3 0.02689 -0.00574 -0.01327
Sn4 0.00117 -0.00070 0.00106
Sn5 0.01554 0.02463 -0.00877

Zn6 moved by -0.01500 0.00000 0.00000
O1 -0.00228 0.00084 0.00173
O2 0.00962 -0.00051 0.00095
O3 0.00716 -0.00028 -0.00266
O4 -0.12113 -0.00336 -0.00284
F1 -0.00018 0.00037 -0.00080
F2 -0.00514 -0.00111 -0.00199
F3 0.00182 0.00038 -0.00146
F4 0.00067 0.00180 0.00074
F5 -0.00021 -0.00025 0.00037
F6 0.00252 -0.00079 -0.00146
F7 -0.00030 -0.00093 -0.00098
F8 -0.00063 -0.00008 -0.00080
F9 -0.00182 0.00108 0.00000
F10 0.00088 -0.00014 -0.00062
F11 -0.00002 -0.00083 -0.00278
F12 0.00108 -0.00133 -0.00033
F13 0.00038 -0.00054 -0.00104
F14 0.00248 0.00023 -0.00110
F15 -0.00744 -0.00026 -0.00042
F16 0.00121 0.00254 -0.00177
F17 -0.00115 -0.00019 0.00020
F18 -0.00545 0.00122 -0.00256
F19 -0.00109 0.00193 -0.00035
F20 -0.00098 0.00023 0.00118
F21 -0.01200 0.00135 0.00881
F22 -0.11330 -0.04075 0.00672
F23 -0.00137 0.00093 -0.00355
F24 -0.00019 0.00129 0.00047
F25 -0.00389 -0.00084 -0.00310
F26 -0.00043 -0.00109 -0.00235
F27 -0.00397 -0.00066 -0.00022
F28 0.00096 -0.00044 -0.00154
Mg1 -0.00118 -0.00105 0.00068
Mg2 0.00472 -0.00152 0.00278
Mg3 -0.00014 0.00145 -0.00012
Mg4 -0.00312 -0.00003 0.00578
Mg5 0.00184 0.00265 0.00260
Zn1 0.00151 -0.00030 -0.00058
Zn2 -0.03151 0.00575 0.00469
Zn3 -0.00265 0.00751 0.00195
Zn4 -0.00122 -0.00106 0.00191
Zn5 0.00270 -0.00140 -0.00072
Zn6 0.30772 0.04488 -0.01705
Zn7 0.00110 0.00080 -0.00107
Zn8 -0.00285 0.00062 -0.00634
Sn1 0.01532 -0.00474 -0.00784
Sn2 -0.00180 -0.00315 0.00077
Sn3 -0.02756 0.01252 0.01344
Sn4 0.00336 -0.00153 0.00271
Sn5 -0.01208 -0.02116 0.00995

Zn6 moved by 0.00137 0.01494 0.00003
O1 -0.00329 0.00253 0.00257
O2 0.00617 0.00392 -0.00336
O3 0.00249 0.00775 0.00224
O4 0.02659 0.01566 -0.00222
F1 0.00008 -0.00018 -0.00441
F2 -0.00021 0.01477 0.00780
F3 0.00046 0.00114 -0.00175
F4 -0.00130 0.00302 -0.00277
F5 -0.00046 0.00002 0.00042
F6 -0.00116 -0.00036 0.00107
F7 -0.00047 -0.00148 0.00131
F8 -0.00036 0.00120 -0.00122
F9 -0.00503 -0.01356 0.00383
F10 -0.00033 0.00056 -0.00238
F11 -0.00008 0.00323 -0.00073
F12 0.00309 -0.00421 0.00117
F13 0.00035 -0.00272 0.00011
F14 -0.00173 -0.00532 0.00082
F15 0.00026 0.01117 0.00211
F16 0.00017 -0.00120 -0.00195
F17 0.00002 0.00027 -0.00207
F18 -0.00416 0.01168 -0.00299
F19 -0.00195 -0.00350 0.00111
F20 -0.00423 -0.00287 -0.00319
F21 -0.01510 -0.00080 0.00738
F22 0.03230 0.02076 -0.00048
F23 -0.00059 -0.00147 -0.00173
F24 0.00025 -0.00086 0.00279
F25 0.00365 0.00463 -0.00769
F26 -0.00037 -0.00298 -0.00070
F27 -0.00172 -0.00336 -0.00161
F28 0.00119 -0.00167 0.00050
Mg1 0.00007 -0.00298 0.00211
Mg2 -0.00012 -0.01427 0.01355
Mg3 0.00029 0.00298 -0.00328
Mg4 0.00029 0.00627 0.00328
Mg5 -0.00091 0.00962 -0.00609
Zn1 0.00078 0.00186 -0.00144
Zn2 0.00683 -0.01157 -0.00274
Zn3 -0.01265 0.02161 -0.00010
Zn4 -0.00135 0.00183 0.00209
Zn5 0.00371 0.00353 -0.00203
Zn6 -0.06709 -0.08928 0.00527
Zn7 0.00188 -0.00121 0.00549
Zn8 -0.00504 -0.00126 -0.01212
Sn1 0.01925 0.01814 -0.00318
Sn2 0.00226 0.00195 0.00499
Sn3 -0.00577 -0.00479 0.00568
Sn4 0.00258 -0.00099 -0.00029
Sn5 0.02044 0.00284 -0.00520

Zn6 moved by -0.00137 -0.01494 -0.00003
O1 -0.00021 -0.00274 -0.00081
O2 -0.00440 -0.00392 0.00334
O3 -0.00216 -0.01251 0.00010
O4 -0.02863 -0.01660 -0.00114
F1 0.00007 0.00086 0.00375
F2 0.00138 -0.01437 -0.00689
F3 0.00154 -0.00008 0.00175
F4 0.00131 -0.00138 0.00165
F5 -0.00038 -0.00001 0.00087
F6 -0.00035 -0.00079 -0.00278
F7 0.00068 -0.00019 -0.00281
F8 -0.00040 -0.00079 -0.00002
F9 0.00254 0.01358 -0.00345
F10 0.00118 -0.00089 0.00114
F11 -0.00135 -0.00282 0.00072
F12 -0.00048 0.00368 -0.00233
F13 0.00004 0.00134 -0.00170
F14 -0.00137 0.00563 -0.00334
F15 -0.00087 -0.01207 -0.00349
F16 0.00113 0.00559 -0.00129
F17 -0.00210 -0.00107 0.00359
F18 0.00149 -0.01239 0.00009
F19 0.00118 0.00286 -0.00099
F20 0.00107 0.00306 0.00407
F21 -0.00954 0.00307 0.00803
F22 -0.03388 -0.02070 0.00067
F23 -0.00121 0.00303 -0.00432
F24 0.00096 0.00343 -0.00149
F25 -0.00233 -0.00572 0.00107
F26 -0.00118 0.00089 -0.00404
F27 -0.00532 0.00114 0.00066
F28 0.00051 0.00086 -0.00356
Mg1 -0.00011 -0.00040 -0.00296
Mg2 -0.00078 0.01278 -0.01047
Mg3 0.00025 0.00007 0.00189
Mg4 -0.00099 -0.00405 0.00736
Mg5 -0.00038 -0.00580 0.00998
Zn1 0.00146 -0.00270 0.00027
Zn2 -0.00483 0.01217 0.00564
Zn3 0.01241 -0.02598 -0.00238
Zn4 -0.00080 -0.00355 0.00118
Zn5 0.00285 -0.00665 0.00060
Zn6 0.06996 0.09216 0.00239
Zn7 -0.00142 0.00390 -0.01086
Zn8 0.00883 0.00053 0.01339
Sn1 0.00848 -0.01664 -0.00631
Sn2 -0.00398 -0.00647 -0.00234
Sn3 0.00491 0.01181 -0.00500
Sn4 0.00200 -0.00127 0.00407
Sn5 -0.01681 0.00013 0.00647

Zn6 moved by 0.00008 0.00494 0.01416
O1 -0.00174 0.00271 -0.00505
O2 0.00754 0.00045 0.00553
O3 -0.00383 0.00309 0.00237
O4 -0.00116 0.00651 0.01452
F1 0.00033 -0.00327 -0.00642
F2 0.00220 0.00267 0.01927
F3 -0.00104 -0.00085 -0.00404
F4 -0.00431 -0.00243 -0.00322
F5 -0.00036 -0.00009 -0.00212
F6 -0.00186 0.00018 0.00066
F7 0.00154 0.00053 -0.00458
F8 -0.00037 -0.00188 -0.00625
F9 -0.00361 -0.00724 0.00394
F10 -0.00007 -0.00101 -0.00289
F11 0.00421 -0.00087 -0.00373
F12 0.00069 0.00192 0.00197
F13 -0.00004 0.00027 -0.00193
F14 -0.00256 0.00079 -0.00025
F15 -0.00044 0.00493 0.00616
F16 0.00001 0.00087 -0.00125
F17 0.00246 -0.00129 -0.00452
F18 -0.00043 0.00365 0.01021
F19 0.00020 0.00273 0.00488
F20 -0.00213 -0.00081 -0.00161
F21 -0.01377 0.00013 0.00966
F22 0.00411 0.00510 0.01115
F23 -0.00131 0.00216 -0.00560
F24 0.00124 0.00219 0.00017
F25 0.01032 -0.00272 -0.00674
F26 -0.00110 0.00045 -0.00390
F27 -0.00316 -0.00206 -0.00202
F28 -0.00016 0.00175 -0.00520
Mg1 -0.00042 0.00101 0.00720
Mg2 -0.00092 0.00978 0.03214
Mg3 0.00015 -0.00037 0.00261
Mg4 0.00038 0.00051 0.00253
Mg5 -0.00205 -0.01324 0.00673
Zn1 0.00122 -0.00028 0.00499
Zn2 0.00026 -0.00159 -0.00732
Zn3 -0.00849 0.00851 -0.01744
Zn4 -0.00066 0.00076 0.00614
Zn5 0.00342 -0.00096 0.00076
Zn6 0.00525 -0.02713 -0.06701
Zn7 0.00346 0.00414 0.01726
Zn8 0.00581 -0.00489 0.00659
Sn1 0.01803 0.00905 -0.01190
Sn2 0.00316 0.00250 0.00125
Sn3 -0.02232 0.00244 -0.00150
Sn4 0.00123 -0.00514 0.00669
Sn5 0.00109 -0.00363 -0.00893

Zn6 moved by -0.00008 -0.00494 -0.01416
O1 -0.00173 -0.00302 0.00684
O2 -0.00577 -0.00046 -0.00542
O3 0.00417 -0.00800 -0.00010
O4 -0.00106 -0.00681 -0.01801
F1 -0.00018 0.00391 0.00578
F2 -0.00091 -0.00215 -0.01841
F3 0.00307 0.00192 0.00405
F4 0.00426 0.00401 0.00210
F5 -0.00047 0.00013 0.00338
F6 0.00034 -0.00130 -0.00234
F7 -0.00131 -0.00218 0.00305
F8 -0.00039 0.00232 0.00498
F9 0.00111 0.00725 -0.00353
F10 0.00095 0.00065 0.00169
F11 -0.00556 0.00126 0.00370
F12 0.00192 -0.00245 -0.00308
F13 0.00044 -0.00165 0.00035
F14 -0.00051 -0.00044 -0.00229
F15 -0.00010 -0.00620 -0.00632
F16 0.00128 0.00352 -0.00196
F17 -0.00461 0.00048 0.00608
F18 -0.00157 -0.00546 -0.01218
F19 -0.00097 -0.00337 -0.00473
F20 -0.00106 0.00099 0.00241
F21 -0.01091 0.00216 0.00575
F22 -0.00378 -0.00507 -0.01105
F23 -0.00050 -0.00060 -0.00044
F24 -0.00003 0.00036 0.00109
F25 -0.00895 0.00114 -0.00114
F26 -0.00045 -0.00254 -0.00087
F27 -0.00387 -0.00015 0.00102
F28 0.00185 -0.00253 0.00212
Mg1 0.00037 -0.00439 -0.00805
Mg2 0.00001 -0.01099 -0.02858
Mg3 0.00040 0.00339 -0.00398
Mg4 -0.00107 0.00170 0.00805
Mg5 0.00074 0.01691 -0.00291
Zn1 0.00101 -0.00060 -0.00608
Zn2 0.00176 0.00220 0.01008
Zn3 0.00841 -0.01314 0.01477
Zn4 -0.00150 -0.00246 -0.00291
Zn5 0.00316 -0.00221 -0.00212
Zn6 -0.00530 0.03157 0.07373
Zn7 -0.00305 -0.00147 -0.02292
Zn8 -0.00200 0.00425 -0.00517
Sn1 0.00974 -0.00749 0.00249
Sn2 -0.00486 -0.00699 0.00130
Sn3 0.02193 0.00458 0.00230
Sn4 0.00338 0.00295 -0.00290
Sn5 0.00217 0.00650 0.01038

Zn7 moved by 0.01500 0.00000 0.00000
O1 0.01153 -0.00580 0.00097
O2 0.00035 -0.00030 -0.00038
O3 -0.00309 -0.00360 0.00200
O4 -0.00157 -0.00037 -0.00149
F1 0.00741 -0.00013 -0.00124
F2 0.00097 -0.00110 -0.00057
F3 0.10074 0.03370 -0.00618
F4 -0.00118 0.00127 0.00293
F5 -0.00411 -0.00094 0.00016
F6 -0.00102 -0.00051 -0.00112
F7 0.00078 -0.00075 -0.00065
F8 0.00812 0.00011 -0.00116
F9 -0.00124 -0.00007 0.00020
F10 -0.00505 0.00067 -0.00348
F11 -0.00169 -0.00148 -0.00368
F12 0.00136 -0.00020 -0.00043
F13 -0.00041 -0.00004 -0.00099
F14 -0.00190 -0.00005 -0.00112
F15 0.00000 -0.00032 -0.00092
F16 0.00030 0.00222 -0.00206
F17 0.06931 -0.00700 -0.01119
F18 -0.00053 -0.00159 -0.00001
F19 -0.00051 -0.00020 0.00026
F20 -0.00108 -0.00185 0.00167
F21 -0.01230 0.00183 0.00762
F22 -0.00035 -0.00057 -0.00121
F23 0.00153 0.00177 -0.00254
F24 0.00354 0.00038 -0.00077
F25 0.00697 0.00087 0.00611
F26 -0.00152 -0.00091 -0.00257
F27 -0.00377 0.00003 -0.00092
F28 0.00059 -0.00112 -0.00115
Mg1 0.03238 -0.00303 0.00389
Mg2 -0.00657 0.00029 0.00141
Mg3 0.00109 0.00182 -0.00044
Mg4 -0.00021 0.00074 0.00562
Mg5 -0.00111 0.00163 0.00166
Zn1 -0.00187 -0.00032 0.00035
Zn2 0.00239 0.00054 0.00264
Zn3 0.00008 -0.00208 -0.00110
Zn4 -0.00128 -0.00838 0.00973
Zn5 0.00591 -0.00084 -0.00129
Zn6 -0.00072 0.00447 0.00691
Zn7 -0.23761 -0.02366 -0.00822
Zn8 0.00475 -0.00709 -0.00289
Sn1 0.01282 0.00064 -0.00688
Sn2 0.00113 -0.00097 0.00101
Sn3 0.01930 0.00325 0.01052
Sn4 -0.00463 0.01664 -0.00002
Sn5 0.00196 0.00245 0.00095

Zn7 moved by -0.01500 0.00000 0.00000
O1 -0.01484 0.00544 0.00081
O2 0.00138 0.00017 0.00040
O3 0.00342 -0.00134 0.00034
O4 -0.00001 0.00003 -0.00190
F1 -0.00726 0.00084 0.00059
F2 0.00039 -0.00023 0.00005
F3 -0.10972 -0.03645 0.00678
F4 0.00124 0.00035 -0.00400
F5 0.00328 0.00102 0.00111
F6 -0.00049 -0.00057 -0.00065
F7 -0.00059 -0.00092 -0.00088
F8 -0.00890 0.00022 -0.00011
F9 -0.00127 0.00003 0.00021
F10 0.00591 -0.00109 0.00236
F11 0.00022 0.00187 0.00368
F12 0.00127 -0.00032 -0.00069
F13 0.00079 -0.00133 -0.00061
F14 -0.00119 0.00036 -0.00142
F15 -0.00065 -0.00049 -0.00067
F16 0.00098 0.00217 -0.00117
F17 -0.06304 0.00573 0.01157
F18 -0.00144 -0.00036 -0.00185
F19 -0.00030 -0.00042 -0.00010
F20 -0.00216 0.00203 -0.00086
F21 -0.01242 0.00048 0.00780
F22 0.00015 0.00044 0.00128
F23 -0.00327 -0.00018 -0.00349
F24 -0.00228 0.00216 0.00203
F25 -0.00577 -0.00181 -0.01225
F26 -0.00005 -0.00117 -0.00218
F27 -0.00321 -0.00226 -0.00005
F28 0.00113 0.00029 -0.00193
Mg1 -0.03245 -0.00052 -0.00495
Mg2 0.00568 -0.00158 0.00181
Mg3 -0.00053 0.00118 -0.00093
Mg4 -0.00048 0.00142 0.00500
Mg5 -0.00021 0.00213 0.00217
Zn1 0.00412 -0.00041 -0.00152
Zn2 -0.00043 0.00019 0.00045
Zn3 -0.00007 -0.00254 -0.00140
Zn4 -0.00070 0.00662 -0.00645
Zn5 0.00066 -0.00233 -0.00009
Zn6 0.00101 0.00100 0.00122
Zn7 0.24055 0.03066 0.00292
Zn8 -0.00081 0.00641 0.00419
Sn1 0.01504 0.00093 -0.00263
Sn2 -0.00292 -0.00351 0.00155
Sn3 -0.02015 0.00375 -0.00977
Sn4 0.00895 -0.01874 0.00379
Sn5 0.00140 0.00071 0.00038

Zn7 moved by 0.00137 0.01494 0.00003
O1 -0.01507 0.05435 -0.00144
O2 -0.00022 0.00227 -0.00162
O3 0.00367 0.00122 -0.00434
O4 -0.00142 0.00294 -0.00212
F1 -0.00088 0.01449 -0.00132
F2 0.00046 0.00098 -0.00158
F3 0.03744 0.01847 -0.00165
F4 0.00167 0.00454 -0.00428
F5 -0.00017 -0.00380 0.00078
F6 -0.00091 -0.00209 -0.00136
F7 -0.00214 -0.00643 -0.00285
F8 -0.00106 0.00429 -0.00110
F9 -0.00177 -0.00316 0.00127
F10 0.00274 0.00510 -0.00023
F11 -0.00350 0.00076 -0.00528
F12 0.00170 -0.00132 0.00092
F13 0.00153 -0.00515 0.00255
F14 -0.00145 -0.00243 -0.00090
F15 -0.00015 -0.00135 -0.00404
F16 0.00111 0.00217 -0.00010
F17 0.00466 0.00677 0.00093
F18 -0.00184 -0.00166 -0.00675
F19 -0.00123 -0.00109 0.00283
F20 -0.00391 -0.00305 0.00470
F21 -0.01313 0.00103 0.00887
F22 0.00029 0.00096 -0.00072
F23 -0.00284 -0.00339 0.00266
F24 0.00010 -0.00895 -0.00116
F25 0.00157 0.00787 0.00496
F26 0.00079 -0.00931 -0.00249
F27 -0.00048 -0.00503 0.00295
F28 0.00233 -0.00746 -0.00220
Mg1 0.00574 -0.00685 0.00676
Mg2 -0.00050 -0.00773 0.02201
Mg3 0.00071 0.00947 -0.00068
Mg4 -0.00024 0.00326 0.00252
Mg5 -0.00085 0.00800 0.00147
Zn1 0.00211 0.02708 -0.00656
Zn2 0.00152 -0.00037 0.00541
Zn3 0.00013 -0.00087 -0.00032
Zn4 -0.01010 0.00165 -0.01904
Zn5 0.00285 0.00557 -0.00251
Zn6 0.00062 0.00029 0.00822
Zn7 -0.04715 -0.12951 -0.00433
Zn8 -0.00955 0.01129 0.01320
Sn1 0.01529 0.00324 -0.01277
Sn2 -0.00056 -0.00594 0.00045
Sn3 0.00414 -0.00667 -0.00136
Sn4 0.02581 0.02327 -0.00262
Sn5 0.00205 0.00234 0.00424

Zn7 moved by -0.00137 -0.01494 -0.00003
O1 0.01010 -0.04825 0.00254
O2 0.00195 -0.00238 0.00163
O3 -0.00332 -0.00605 0.00667
O4 -0.00023 -0.00317 -0.00120
F1 0.00100 -0.01381 0.00063
F2 0.00089 -0.00231 0.00107
F3 -0.03645 -0.01705 0.00170
F4 -0.00167 -0.00298 0.00315
F5 -0.00068 0.00377 0.00049
F6 -0.00060 0.00100 -0.00038
F7 0.00238 0.00480 0.00136
F8 0.00056 -0.00581 -0.00107
F9 -0.00074 0.00313 -0.00087
F10 -0.00189 -0.00539 -0.00102
F11 0.00211 -0.00041 0.00528
F12 0.00093 0.00080 -0.00204
F13 -0.00115 0.00380 -0.00411
F14 -0.00163 0.00277 -0.00165
F15 -0.00050 0.00054 0.00251
F16 0.00018 0.00223 -0.00312
F17 -0.00730 -0.00779 0.00071
F18 -0.00013 -0.00029 0.00483
F19 0.00044 0.00048 -0.00266
F20 0.00075 0.00323 -0.00397
F21 -0.01157 0.00124 0.00654
F22 -0.00045 -0.00108 0.00083
F23 0.00106 0.00495 -0.00868
F24 0.00111 0.01155 0.00245
F25 -0.00034 -0.00909 -0.01155
F26 -0.00236 0.00722 -0.00227
F27 -0.00658 0.00284 -0.00400
F28 -0.00065 0.00667 -0.00085
Mg1 -0.00582 0.00364 -0.00750
Mg2 -0.00039 0.00655 -0.01913
Mg3 -0.00015 -0.00644 -0.00069
Mg4 -0.00047 -0.00111 0.00807
Mg5 -0.00046 -0.00426 0.00231
Zn1 0.00011 -0.02823 0.00551
Zn2 0.00043 0.00111 -0.00236
Zn3 -0.00013 -0.00375 -0.00216
Zn4 0.00787 -0.00345 0.02210
Zn5 0.00373 -0.00872 0.00114
Zn6 -0.00031 0.00517 -0.00010
Zn7 0.05041 0.12749 0.00106
Zn8 0.01328 -0.01190 -0.01181
Sn1 0.01253 -0.00165 0.00333
Sn2 -0.00119 0.00142 0.00220
Sn3 -0.00506 0.01349 0.00164
Sn4 -0.02095 -0.02524 0.00632
Sn5 0.00133 0.00076 -0.00290

Zn7 moved by 0.00008 0.00494 0.01416
O1 -0.00513 0.01286 0.01587
O2 0.00007 -0.00247 -0.00560
O3 0.00243 -0.00786 0.00202
O4 -0.00591 -0.00448 -0.00830
F1 -0.00299 0.01273 0.00509
F2 0.00059 -0.00231 -0.00731
F3 0.00827 0.00529 0.00886
F4 0.00415 0.00112 -0.00583
F5 0.00033 -0.00181 0.00302
F6 -0.00082 -0.00119 -0.00322
F7 -0.00179 -0.00405 -0.00232
F8 -0.00186 -0.00045 0.01134
F9 0.00004 0.00412 -0.00198
F10 -0.00374 0.00213 -0.00157
F11 -0.00508 -0.00248 -0.00506
F12 0.00082 0.00036 -0.00231
F13 0.00036 -0.00097 -0.00013
F14 -0.00163 -0.00095 -0.00128
F15 -0.00025 -0.00205 -0.00596
F16 0.00108 0.00331 -0.00418
F17 -0.00735 0.00390 0.01236
F18 -0.00019 -0.00541 -0.00343
F19 0.00029 -0.00071 -0.00295
F20 -0.00253 0.00065 0.00512
F21 -0.01119 0.00249 0.00684
F22 0.00170 -0.00119 -0.00482
F23 0.00062 0.00122 0.00032
F24 -0.00020 -0.00007 0.00142
F25 0.00052 0.00424 0.03457
F26 -0.00037 -0.00365 -0.00088
F27 -0.00194 -0.00100 0.00396
F28 0.00215 -0.00371 -0.00232
Mg1 0.00152 -0.00143 -0.00334
Mg2 -0.00111 0.01333 0.02796
Mg3 0.00056 0.00447 -0.00091
Mg4 -0.00075 -0.00031 0.00795
Mg5 -0.00060 0.00401 0.00522
Zn1 0.00226 0.01410 -0.01020
Zn2 0.00178 0.00328 0.01107
Zn3 -0.00063 -0.00163 0.00435
Zn4 0.00641 -0.02162 -0.00324
Zn5 0.00285 -0.00062 -0.00412
Zn6 -0.00120 0.00976 0.02281
Zn7 -0.01633 -0.04211 -0.10327
Zn8 -0.00230 0.00893 -0.00090
Sn1 0.01056 -0.00657 -0.00194
Sn2 -0.00391 -0.00462 0.00922
Sn3 0.02077 0.00385 0.00171
Sn4 0.00647 0.00274 -0.00784
Sn5 0.00318 0.00686 0.00413

Zn7 moved by -0.00008 -0.00494 -0.01416
O1 0.00165 -0.01305 -0.01435
O2 0.00169 0.00234 0.00563
O3 -0.00211 0.00296 0.00041
O4 0.00420 0.00421 0.00496
F1 0.00314 -0.01188 -0.00736
F2 0.00076 0.00098 0.00686
F3 -0.00549 -0.00395 -0.00884
F4 -0.00419 0.00048 0.00471
F5 -0.00117 0.00178 -0.00178
F6 -0.00069 0.00013 0.00145
F7 0.00201 0.00241 0.00078
F8 0.00124 -0.00038 -0.01324
F9 -0.00255 -0.00413 0.00238
F10 0.00464 -0.00247 0.00027
F11 0.00372 0.00289 0.00503
F12 0.00181 -0.00089 0.00118
F13 0.00003 -0.00038 -0.00148
F14 -0.00146 0.00125 -0.00122
F15 -0.00040 0.00127 0.00439
F16 0.00020 0.00106 0.00096
F17 0.00503 -0.00463 -0.01066
F18 -0.00175 0.00339 0.00157
F19 -0.00109 0.00010 0.00310
F20 -0.00066 -0.00050 -0.00427
F21 -0.01350 -0.00020 0.00859
F22 -0.00184 0.00107 0.00488
F23 -0.00242 0.00034 -0.00641
F24 0.00141 0.00268 -0.00011
F25 0.00218 -0.00480 -0.03595
F26 -0.00119 0.00157 -0.00387
F27 -0.00508 -0.00123 -0.00494
F28 -0.00046 0.00293 -0.00078
Mg1 -0.00157 -0.00185 0.00277
Mg2 0.00024 -0.01499 -0.02527
Mg3 -0.00002 -0.00145 -0.00041
Mg4 0.00004 0.00247 0.00267
Mg5 -0.00071 -0.00028 -0.00136
Zn1 -0.00003 -0.01499 0.00914
Zn2 0.00016 -0.00256 -0.00799
Zn3 0.00061 -0.00296 -0.00688
Zn4 -0.00865 0.02008 0.00667
Zn5 0.00373 -0.00251 0.00269
Zn6 0.00151 -0.00425 -0.01449
Zn7 0.01455 0.04522 0.09531
Zn8 0.00611 -0.00960 0.00207
Sn1 0.01723 0.00809 -0.00759
Sn2 0.00221 0.00015 -0.00660
Sn3 -0.02134 0.00298 -0.00143
Sn4 -0.00200 -0.00517 0.01163
Sn5 0.00022 -0.00370 -0.00284

Zn8 moved by 0.01500 0.00000 0.00000
O1 0.04479 -0.03407 -0.04804
O2 0.00296 0.00044 0.00116
O3 0.07356 0.02934 -0.02495
O4 -0.00614 -0.00139 0.00374
F1 -0.00123 0.00385 0.00341
F2 -0.00116 -0.00053 -0.00252
F3 0.00460 0.00179 -0.00094
F4 -0.00055 0.00098 -0.00026
F5 -0.00048 0.00175 -0.00043
F6 -0.00059 -0.00073 -0.00057
F7 0.00154 -0.00119 -0.00025
F8 -0.00058 0.00099 -0.00084
F9 -0.00220 -0.00102 0.00030
F10 0.00280 0.00064 0.00057
F11 -0.00012 0.00054 0.00019
F12 0.00103 -0.00044 0.00003
F13 0.00154 -0.00275 -0.00057
F14 0.00137 0.00023 0.00291
F15 -0.00068 -0.00017 -0.00037
F16 0.00117 0.00204 -0.00091
F17 -0.00450 -0.00020 -0.00050
F18 0.01403 -0.00149 0.02065
F19 -0.00020 -0.00032 0.00069
F20 0.00059 -0.00035 -0.00023
F21 -0.01117 0.00039 0.00868
F22 0.00302 0.00143 0.00002
F23 -0.00594 -0.00037 -0.00308
F24 -0.00808 -0.00307 0.00580
F25 -0.00515 0.00304 -0.00593
F26 0.00598 -0.00857 0.00233
F27 -0.00614 -0.00154 -0.00165
F28 -0.00088 -0.00047 -0.00101
Mg1 -0.00063 -0.00239 0.00027
Mg2 -0.00015 -0.00232 0.00129
Mg3 -0.00021 0.00042 0.00363
Mg4 -0.00061 0.00160 0.00392
Mg5 -0.00022 0.00242 0.00092
Zn1 0.00215 0.00461 -0.00129
Zn2 -0.00042 0.00029 0.00003
Zn3 -0.00563 0.00451 0.00353
Zn4 -0.00644 -0.00006 -0.00736
Zn5 0.00241 -0.00692 -0.00217
Zn6 0.00494 -0.00466 0.01080
Zn7 0.00298 -0.01038 -0.00312
Zn8 -0.18472 0.01830 0.05935
Sn1 0.01307 0.00154 -0.00499
Sn2 -0.00099 -0.00246 -0.00110
Sn3 0.00737 0.01871 -0.00442
Sn4 0.04031 -0.00504 -0.00086
Sn5 0.02358 -0.00689 -0.01586

Zn8 moved by -0.01500 0.00000 0.00000
O1 -0.04648 0.03178 0.04647
O2 -0.00127 -0.00055 -0.00115
O3 -0.08031 -0.03823 0.03058
O4 0.00448 0.00111 -0.00706
F1 0.00139 -0.00320 -0.00407
F2 0.00252 -0.00079 0.00203
F3 -0.00261 -0.00073 0.00094
F4 0.00057 0.00063 -0.00086
F5 -0.00036 -0.00171 0.00169
F6 -0.00092 -0.00035 -0.00119
F7 -0.00130 -0.00047 -0.00126
F8 -0.00018 -0.00058 -0.00042
F9 -0.00029 0.00099 0.00011
F10 -0.00196 -0.00098 -0.00178
F11 -0.00131 -0.00016 -0.00022
F12 0.00160 -0.00009 -0.00115
F13 -0.00115 0.00138 -0.00103
F14 -0.00451 0.00014 -0.00537
F15 0.00003 -0.00064 -0.00119
F16 0.00011 0.00234 -0.00231
F17 0.00243 -0.00059 0.00206
F18 -0.01581 -0.00050 -0.02107
F19 -0.00060 -0.00030 -0.00052
F20 -0.00377 0.00051 0.00103
F21 -0.01353 0.00191 0.00674
F22 -0.00319 -0.00155 0.00006
F23 0.00421 0.00194 -0.00293
F24 0.00925 0.00560 -0.00445
F25 0.00641 -0.00402 -0.00048
F26 -0.00731 0.00667 -0.00721
F27 -0.00091 -0.00069 0.00065
F28 0.00255 -0.00034 -0.00206
Mg1 0.00060 -0.00100 -0.00111
Mg2 -0.00074 0.00098 0.00179
Mg3 0.00077 0.00259 -0.00493
Mg4 -0.00009 0.00057 0.00669
Mg5 -0.00109 0.00135 0.00289
Zn1 0.00008 -0.00536 0.00016
Zn2 0.00238 0.00043 0.00307
Zn3 0.00561 -0.00914 -0.00610
Zn4 0.00428 -0.00166 0.01068
Zn5 0.00419 0.00370 0.00075
Zn6 -0.00467 0.01017 -0.00259
Zn7 -0.00258 0.01306 -0.00235
Zn8 0.19368 -0.01300 -0.05938
Sn1 0.01474 0.00001 -0.00450
Sn2 -0.00074 -0.00205 0.00371
Sn3 -0.00823 -0.01181 0.00489
Sn4 -0.03566 0.00267 0.00434
Sn5 -0.02035 0.01000 0.01740

Zn8 moved by 0.00137 0.01494 0.00003
O1 -0.01791 0.02582 0.02331
O2 0.00318 0.00178 -0.00072
O3 0.02889 0.02268 -0.00926
O4 -0.00295 0.00273 0.00245
F1 0.00075 -0.00184 -0.00262
F2 0.00026 -0.00030 -0.00035
F3 0.00006 -0.00454 -0.00195
F4 0.00016 0.00005 -0.00053
F5 -0.00012 -0.00738 0.00332
F6 -0.00066 -0.00178 0.00129
F7 -0.00237 -0.00204 0.00277
F8 -0.00008 -0.00397 -0.00030
F9 -0.00342 -0.00105 -0.00078
F10 -0.00087 -0.00033 -0.00275
F11 -0.00098 -0.00098 0.00028
F12 0.00147 0.00002 -0.00048
F13 -0.00032 0.00365 0.00191
F14 0.00506 0.00114 -0.01389
F15 -0.00045 -0.00149 0.00092
F16 0.00112 0.00305 -0.00287
F17 -0.00058 -0.00099 -0.00063
F18 -0.00336 0.00788 -0.00515
F19 -0.00047 -0.00026 -0.00029
F20 -0.00517 -0.00493 -0.00231
F21 -0.01242 -0.00168 0.00665
F22 0.00056 -0.00042 0.00223
F23 -0.00082 0.00440 -0.00663
F24 -0.00987 0.00741 0.00652
F25 0.00233 -0.00271 -0.00089
F26 -0.00390 0.02064 -0.01129
F27 -0.00051 -0.00429 -0.00181
F28 0.00315 0.00110 0.00139
Mg1 0.00145 0.00412 0.00117
Mg2 -0.00045 0.00161 0.00130
Mg3 -0.00147 0.00768 -0.01653
Mg4 -0.00066 0.00137 0.00473
Mg5 -0.00025 0.00025 -0.00059
Zn1 0.00310 0.00593 -0.00364
Zn2 0.00086 0.00084 -0.00129
Zn3 0.00338 -0.00689 0.00814
Zn4 0.00145 -0.00614 0.00996
Zn5 -0.00125 0.02158 0.00669
Zn6 -0.00037 0.00130 0.00018
Zn7 -0.00619 0.01249 0.00275
Zn8 0.00155 -0.08647 0.00544
Sn1 0.01531 0.00536 -0.00115
Sn2 -0.00164 -0.00292 0.00298
Sn3 0.00572 0.01474 -0.00670
Sn4 0.00002 -0.02088 0.00136
Sn5 -0.00035 -0.01531 -0.00239

Zn8 moved by -0.00137 -0.01494 -0.00003
O1 0.01506 -0.02581 -0.02200
O2 -0.00146 -0.00188 0.00077
O3 -0.02998 -0.02766 0.01225
O4 0.00129 -0.00307 -0.00579
F1 -0.00059 0.00247 0.00197
F2 0.00111 -0.00102 -0.00011
F3 0.00191 0.00561 0.00198
F4 -0.00014 0.00155 -0.00058
F5 -0.00071 0.00738 -0.00203
F6 -0.00085 0.00069 -0.00304
F7 0.00257 0.00037 -0.00425
F8 -0.00068 0.00438 -0.00093
F9 0.00091 0.00104 0.00116
F10 0.00173 -0.00003 0.00154
F11 -0.00045 0.00135 -0.00029
F12 0.00116 -0.00055 -0.00065
F13 0.00071 -0.00498 -0.00348
F14 -0.00812 -0.00066 0.01127
F15 -0.00020 0.00067 -0.00248
F16 0.00017 0.00134 -0.00036
F17 -0.00148 0.00015 0.00219
F18 0.00115 -0.00982 0.00281
F19 -0.00033 -0.00035 0.00043
F20 0.00193 0.00505 0.00310
F21 -0.01229 0.00396 0.00875
F22 -0.00074 0.00027 -0.00216
F23 -0.00098 -0.00282 0.00057
F24 0.01099 -0.00473 -0.00520
F25 -0.00108 0.00168 -0.00552
F26 0.00125 -0.02001 0.00491
F27 -0.00649 0.00205 0.00081
F28 -0.00144 -0.00187 -0.00446
Mg1 -0.00152 -0.00748 -0.00207
Mg2 -0.00044 -0.00294 0.00175
Mg3 0.00199 -0.00462 0.01507
Mg4 -0.00004 0.00079 0.00589
Mg5 -0.00105 0.00348 0.00441
Zn1 -0.00083 -0.00675 0.00249
Zn2 0.00109 -0.00009 0.00437
Zn3 -0.00333 0.00213 -0.01065
Zn4 -0.00359 0.00444 -0.00663
Zn5 0.00773 -0.02446 -0.00805
Zn6 0.00063 0.00431 0.00799
Zn7 0.00676 -0.00981 -0.00827
Zn8 0.00460 0.08253 -0.00217
Sn1 0.01253 -0.00380 -0.00828
Sn2 -0.00011 -0.00159 -0.00037
Sn3 -0.00666 -0.00778 0.00722
Sn4 0.00453 0.01854 0.00249
Sn5 0.00375 0.01835 0.00364

Zn8 moved by 0.00008 0.00494 0.01416
O1 -0.04420 0.03560 0.06292
O2 0.00601 -0.00164 -0.00830
O3 -0.02234 -0.00885 0.02198
O4 -0.00443 0.00349 -0.00021
F1 0.00180 -0.00473 -0.00663
F2 -0.00149 -0.00052 -0.00752
F3 -0.00192 -0.00401 0.00132
F4 0.00028 0.00052 -0.00316
F5 -0.00058 0.00063 0.00115
F6 -0.00070 0.00143 -0.00325
F7 0.00057 0.00076 -0.00143
F8 -0.00015 -0.00139 -0.00084
F9 -0.00371 -0.00477 -0.00086
F10 -0.00430 -0.00219 -0.00632
F11 -0.00104 -0.00033 -0.00270
F12 0.00132 -0.00021 -0.00253
F13 -0.00108 0.00201 -0.00611
F14 0.00498 -0.00886 -0.00203
F15 -0.00053 0.00095 -0.00346
F16 0.00047 0.00010 -0.00609
F17 0.00212 -0.00307 0.00295
F18 0.02544 0.00103 0.04597
F19 -0.00037 0.00001 -0.00254
F20 -0.00269 -0.00058 0.00315
F21 -0.01274 -0.00041 0.00670
F22 0.00267 0.00342 -0.00195
F23 0.00222 0.00305 -0.00775
F24 -0.00092 0.00725 0.00737
F25 0.00173 0.00083 0.00491
F26 0.00134 -0.00035 0.00968
F27 -0.00199 -0.00139 0.00225
F28 0.00045 0.00205 -0.00236
Mg1 0.00107 0.00130 0.00230
Mg2 -0.00061 0.00072 0.00705
Mg3 0.00084 -0.00417 0.00216
Mg4 -0.00045 0.00079 0.01055
Mg5 -0.00090 -0.00118 0.00632
Zn1 0.00113 -0.00233 -0.00432
Zn2 -0.00014 -0.00156 0.00669
Zn3 -0.00045 0.00852 0.02157
Zn4 0.00001 0.00408 0.02548
Zn5 0.00204 0.00457 -0.01272
Zn6 0.00650 -0.01030 0.01294
Zn7 -0.00530 0.01748 -0.00659
Zn8 0.05795 -0.02813 -0.16924
Sn1 0.01485 0.00392 -0.00482
Sn2 -0.00105 0.00148 0.01109
Sn3 -0.00153 -0.00024 -0.00661
Sn4 -0.01346 -0.01049 -0.00104
Sn5 -0.00677 -0.00424 0.00489

Zn8 moved by -0.00008 -0.00494 -0.01416
O1 0.04558 -0.03886 -0.06503
O2 -0.00419 0.00152 0.00828
O3 0.02303 0.00408 -0.02031
O4 0.00276 -0.00377 -0.00313
F1 -0.00166 0.00539 0.00595
F2 0.00283 -0.00078 0.00702
F3 0.00390 0.00509 -0.00132
F4 -0.00025 0.00109 0.00202
F5 -0.00025 -0.00057 0.00010
F6 -0.00080 -0.00251 0.00148
F7 -0.00036 -0.00241 -0.00011
F8 -0.00061 0.00182 -0.00041
F9 0.00117 0.00470 0.00127
F10 0.00519 0.00186 0.00511
F11 -0.00039 0.00071 0.00266
F12 0.00132 -0.00032 0.00141
F13 0.00148 -0.00340 0.00452
F14 -0.00800 0.00921 -0.00036
F15 -0.00012 -0.00175 0.00188
F16 0.00083 0.00428 0.00286
F17 -0.00419 0.00224 -0.00139
F18 -0.02449 -0.00359 -0.04361
F19 -0.00044 -0.00063 0.00269
F20 -0.00052 0.00076 -0.00231
F21 -0.01196 0.00268 0.00873
F22 -0.00282 -0.00352 0.00203
F23 -0.00405 -0.00148 0.00167
F24 0.00220 -0.00468 -0.00611
F25 -0.00047 -0.00183 -0.01129
F26 -0.00292 -0.00187 -0.01421
F27 -0.00502 -0.00082 -0.00321
F28 0.00124 -0.00284 -0.00075
Mg1 -0.00113 -0.00471 -0.00313
Mg2 -0.00027 -0.00208 -0.00395
Mg3 -0.00030 0.00719 -0.00341
Mg4 -0.00025 0.00140 0.00005
Mg5 -0.00040 0.00493 -0.00247
Zn1 0.00110 0.00143 0.00321
Zn2 0.00208 0.00227 -0.00358
Zn3 0.00052 -0.01305 -0.02375
Zn4 -0.00207 -0.00587 -0.02249
Zn5 0.00453 -0.00771 0.01115
Zn6 -0.00616 0.01574 -0.00470
Zn7 0.00580 -0.01481 0.00116
Zn8 -0.06248 0.03106 0.17063
Sn1 0.01298 -0.00235 -0.00470
Sn2 -0.00074 -0.00596 -0.00845
Sn3 0.00075 0.00723 0.00699
Sn4 0.01808 0.00828 0.00492
Sn5 0.00994 0.00728 -0.00362

Sn1 moved by 0.01500 0.00000 0.00000
O1 -0.00127 -0.00079 0.00148
O2 -0.00097 -0.00103 0.00036
O3 -0.00005 -0.00025 0.00155
O4 -0.00328 -0.00015 -0.00098
F1 0.00039 -0.00005 -0.00002
F2 0.00094 -0.00094 -0.00038
F3 0.00238 0.00111 0.00010
F4 -0.00024 0.00107 -0.00056
F5 -0.00207 -0.00007 0.00080
F6 -0.00251 0.00051 0.00042
F7 0.00074 -0.00062 -0.00057
F8 0.00049 0.00018 0.00017
F9 0.01383 0.01442 -0.00447
F10 -0.00048 -0.00057 -0.00057
F11 -0.00046 0.00030 0.00008
F12 -0.00754 -0.00102 -0.00612
F13 -0.00095 -0.00052 0.00010
F14 -0.00439 -0.00524 -0.00162
F15 0.00060 -0.00109 -0.00157
F16 -0.00136 -0.00294 0.00216
F17 -0.00256 -0.00054 0.00013
F18 -0.00010 -0.00192 -0.00080
F19 0.02134 0.00231 -0.01362
F20 0.01994 0.01045 0.01085
F21 0.04594 0.01438 -0.00094
F22 0.00355 -0.00013 -0.00191
F23 0.00037 0.00058 -0.00250
F24 0.00172 0.00136 0.00079
F25 -0.00542 -0.00409 -0.00173
F26 -0.00154 -0.00137 -0.00306
F27 -0.01213 0.00186 0.00567
F28 0.00063 -0.00025 -0.00154
Mg1 0.00050 -0.00191 -0.00021
Mg2 -0.00083 -0.00016 0.00140
Mg3 0.00173 0.00133 -0.00103
Mg4 0.02233 -0.00142 -0.02300
Mg5 -0.00826 0.00290 0.00566
Zn1 -0.00813 -0.00172 -0.00355
Zn2 0.00178 -0.00085 0.00174
Zn3 -0.00225 0.00449 -0.00299
Zn4 -0.00182 -0.00010 -0.00051
Zn5 0.02490 0.00610 0.01690
Zn6 -0.00128 0.00826 0.00657
Zn7 -0.00091 0.00283 -0.00676
Zn8 0.00110 0.00112 0.00114
Sn1 -0.11427 -0.04028 0.01727
Sn2 0.00344 -0.00326 0.00145
Sn3 0.00898 -0.00317 0.00229
Sn4 0.00248 -0.00115 0.00160
Sn5 0.00494 0.00209 0.00030

Sn1 moved by -0.01500 0.00000 0.00000
O1 -0.00222 0.00055 0.00028
O2 0.00269 0.00092 -0.00034
O3 0.00039 -0.00474 0.00082
O4 0.00163 -0.00018 -0.00241
F1 -0.00023 0.00073 -0.00061
F2 0.00043 -0.00042 -0.00010
F3 -0.00043 -0.00003 -0.00010
F4 0.00026 0.00053 -0.00056
F5 0.00119 0.00008 0.00048
F6 0.00095 -0.00161 -0.00220
F7 -0.00053 -0.00103 -0.00094
F8 -0.00123 0.00024 -0.00142
F9 -0.01626 -0.01392 0.00471
F10 0.00135 0.00022 -0.00065
F11 -0.00097 0.00008 -0.00010
F12 0.01022 0.00047 0.00483
F13 0.00131 -0.00085 -0.00169
F14 0.00126 0.00564 -0.00093
F15 -0.00122 0.00029 0.00001
F16 0.00260 0.00741 -0.00542
F17 0.00049 -0.00028 0.00144
F18 -0.00186 -0.00007 -0.00110
F19 -0.02220 -0.00288 0.01411
F20 -0.02327 -0.01057 -0.01059
F21 -0.07837 -0.01286 0.01736
F22 -0.00379 0.00010 0.00202
F23 -0.00213 0.00097 -0.00351
F24 -0.00049 0.00119 0.00048
F25 0.00671 0.00306 -0.00466
F26 -0.00004 -0.00073 -0.00168
F27 0.00515 -0.00403 -0.00650
F28 0.00108 -0.00054 -0.00154
Mg1 -0.00052 -0.00146 -0.00065
Mg2 -0.00006 -0.00119 0.00166
Mg3 -0.00115 0.00170 -0.00033
Mg4 -0.02298 0.00362 0.03411
Mg5 0.00676 0.00086 -0.00187
Zn1 0.01017 0.00088 0.00244
Zn2 0.00022 0.00159 0.00135
Zn3 0.00246 -0.00901 0.00048
Zn4 -0.00032 -0.00162 0.00375
Zn5 -0.01816 -0.00939 -0.01859
Zn6 0.00149 -0.00280 0.00164
Zn7 0.00131 -0.00017 0.00134
Zn8 0.00276 -0.00182 0.00018
Sn1 0.15002 0.04214 -0.02754
Sn2 -0.00522 -0.00127 0.00117
Sn3 -0.00977 0.01021 -0.00188
Sn4 0.00207 -0.00107 0.00217
Sn5 -0.00161 0.00107 0.00104

Sn1 moved by 0.00137 0.01494 0.00003
O1 -0.00154 -0.00279 0.00165
O2 -0.00015 -0.00562 0.00087
O3 0.00163 -0.01294 -0.00003
O4 -0.00133 -0.01029 -0.00171
F1 0.00001 -0.00078 0.00154
F2 0.00184 -0.00854 0.00136
F3 0.00173 0.00058 0.00324
F4 -0.00016 -0.00195 0.00021
F5 -0.00109 0.00132 -0.00146
F6 0.00020 -0.00152 -0.00336
F7 0.00003 -0.00121 -0.00419
F8 -0.00018 0.00192 -0.00071
F9 0.01193 0.10827 -0.03093
F10 0.00233 -0.00163 0.00278
F11 -0.00045 -0.00118 -0.00051
F12 -0.00436 0.00465 -0.00660
F13 0.00034 0.00187 -0.00205
F14 -0.00821 -0.00298 -0.00422
F15 -0.00130 -0.00410 -0.00367
F16 -0.00436 0.00446 0.00347
F17 -0.00131 -0.00118 0.00424
F18 -0.00084 -0.00855 -0.00193
F19 0.00618 0.00832 -0.00668
F20 0.00862 0.01635 0.01155
F21 0.00231 0.01986 0.00850
F22 0.00242 -0.00830 -0.00245
F23 -0.00126 0.00324 -0.00418
F24 0.00199 -0.00100 -0.00232
F25 -0.00139 -0.00294 -0.00240
F26 -0.00117 -0.00239 -0.00448
F27 -0.00579 0.00555 0.00364
F28 0.00092 -0.00029 -0.00380
Mg1 -0.00036 -0.00194 -0.00253
Mg2 -0.00014 0.00343 0.00138
Mg3 0.00038 0.00110 0.00367
Mg4 -0.00133 -0.01103 0.00379
Mg5 0.00228 0.00061 0.01366
Zn1 -0.00352 -0.00202 0.00868
Zn2 -0.00220 0.00770 0.00521
Zn3 0.01697 0.02472 -0.00774
Zn4 -0.00179 -0.00250 -0.00149
Zn5 0.01449 -0.00445 0.00677
Zn6 0.00557 0.02024 0.00718
Zn7 -0.00004 0.00392 -0.01174
Zn8 0.00259 0.00433 0.00240
Sn1 -0.03876 -0.17394 0.01878
Sn2 -0.00354 0.00215 -0.00344
Sn3 0.00140 0.01334 -0.00347
Sn4 0.00210 0.00201 0.00321
Sn5 -0.00172 0.01615 0.00027

Sn1 moved by -0.00137 -0.01494 -0.00003
O1 -0.00196 0.00252 0.00016
O2 0.00190 0.00545 -0.00089
O3 -0.00129 0.00804 0.00243
O4 -0.00037 0.00996 -0.00167
F1 0.00015 0.00146 -0.00218
F2 -0.00049 0.00717 -0.00188
F3 0.00027 0.00051 -0.00320
F4 0.00018 0.00355 -0.00135
F5 0.00024 -0.00127 0.00267
F6 -0.00172 0.00053 0.00158
F7 0.00018 -0.00045 0.00268
F8 -0.00058 -0.00143 -0.00058
F9 -0.01550 -0.11887 0.03512
F10 -0.00148 0.00128 -0.00400
F11 -0.00097 0.00156 0.00045
F12 0.00701 -0.00510 0.00553
F13 0.00005 -0.00327 0.00050
F14 0.00517 0.00322 0.00175
F15 0.00065 0.00333 0.00204
F16 0.00567 -0.00014 -0.00670
F17 -0.00079 0.00037 -0.00264
F18 -0.00110 0.00654 0.00008
F19 -0.00688 -0.00882 0.00677
F20 -0.01204 -0.01626 -0.01130
F21 -0.02693 -0.01742 0.00691
F22 -0.00253 0.00809 0.00246
F23 -0.00052 -0.00172 -0.00180
F24 -0.00078 0.00349 0.00363
F25 0.00261 0.00197 -0.00399
F26 -0.00038 0.00022 -0.00027
F27 -0.00112 -0.00779 -0.00478
F28 0.00078 -0.00051 0.00072
Mg1 0.00032 -0.00150 0.00168
Mg2 -0.00075 -0.00480 0.00175
Mg3 0.00019 0.00193 -0.00502
Mg4 0.00076 0.01320 0.00660
Mg5 -0.00365 0.00303 -0.00991
Zn1 0.00572 0.00125 -0.00969
Zn2 0.00411 -0.00697 -0.00199
Zn3 -0.01710 -0.02950 0.00534
Zn4 -0.00036 0.00083 0.00471
Zn5 -0.00792 0.00150 -0.00812
Zn6 -0.00517 -0.01453 0.00115
Zn7 0.00046 -0.00127 0.00617
Zn8 0.00122 -0.00497 -0.00115
Sn1 0.06740 0.18582 -0.03125
Sn2 0.00179 -0.00657 0.00608
Sn3 -0.00211 -0.00648 0.00386
Sn4 0.00246 -0.00418 0.00051
Sn5 0.00514 -0.01295 0.00103

Sn1 moved by 0.00008 0.00494 0.01416
O1 -0.00154 0.00040 -0.00200
O2 0.00162 -0.00003 0.00424
O3 -0.00109 -0.00252 0.00132
O4 -0.00117 -0.00196 0.00378
F1 0.00007 0.00230 -0.00293
F2 0.00067 -0.00219 0.00068
F3 0.00004 0.00454 -0.00184
F4 -0.00006 0.00175 -0.00309
F5 -0.00210 0.00163 -0.00893
F6 0.00222 -0.00773 -0.00545
F7 -0.00066 -0.00509 -0.01219
F8 0.00054 0.00397 -0.00746
F9 -0.00041 0.00885 0.01250
F10 0.00032 0.00107 -0.00310
F11 -0.00079 -0.00100 -0.00349
F12 -0.00854 0.00119 -0.00196
F13 0.00173 0.00135 -0.00809
F14 -0.00379 -0.00681 0.00531
F15 -0.00230 -0.00822 -0.00330
F16 0.00335 0.00947 -0.00145
F17 -0.00065 0.00106 0.00099
F18 -0.00083 -0.00318 0.00133
F19 -0.00864 0.00069 0.02788
F20 0.00183 0.00866 0.01503
F21 -0.01193 0.00923 0.03429
F22 0.00076 -0.00529 0.00371
F23 -0.00409 0.00595 -0.01345
F24 0.00392 -0.00859 -0.00277
F25 0.00137 0.00074 -0.00110
F26 -0.00159 -0.00784 -0.00659
F27 0.00455 -0.00146 -0.00097
F28 0.00107 -0.00309 -0.00899
Mg1 0.00087 -0.00583 0.00630
Mg2 -0.00059 0.00145 0.00802
Mg3 -0.00031 0.00666 0.01334
Mg4 -0.02522 -0.00481 0.01091
Mg5 0.01291 0.01256 0.03417
Zn1 -0.00924 0.01047 0.03008
Zn2 -0.00166 0.00751 0.00162
Zn3 0.00016 -0.00182 -0.00880
Zn4 -0.00138 -0.00670 0.00854
Zn5 0.02242 0.00934 -0.00161
Zn6 0.00488 0.00956 -0.00265
Zn7 -0.00183 -0.00528 -0.00010
Zn8 0.00193 0.00453 0.00003
Sn1 0.02208 -0.03566 -0.11353
Sn2 -0.00098 -0.00958 0.00177
Sn3 -0.00208 0.00056 -0.00708
Sn4 0.00276 0.00164 0.01073
Sn5 0.00139 0.00757 -0.00364

Sn1 moved by -0.00008 -0.00494 -0.01416
O1 -0.00194 -0.00061 0.00373
O2 0.00010 -0.00008 -0.00420
O3 0.00144 -0.00232 0.00100
O4 -0.00047 0.00167 -0.00711
F1 0.00008 -0.00163 0.00230
F2 0.00069 0.00081 -0.00114
F3 0.00196 -0.00352 0.00182
F4 0.00007 -0.00018 0.00199
F5 0.00128 -0.00164 0.01023
F6 -0.00370 0.00660 0.00370
F7 0.00088 0.00343 0.01066
F8 -0.00131 -0.00361 0.00624
F9 -0.00214 -0.00832 -0.01221
F10 0.00056 -0.00142 0.00191
F11 -0.00063 0.00136 0.00349
F12 0.01107 -0.00169 0.00105
F13 -0.00133 -0.00268 0.00649
F14 0.00068 0.00714 -0.00793
F15 0.00163 0.00731 0.00177
F16 -0.00207 -0.00503 -0.00168
F17 -0.00145 -0.00188 0.00053
F18 -0.00113 0.00119 -0.00323
F19 0.00662 -0.00067 -0.02391
F20 -0.00622 -0.00975 -0.01704
F21 -0.01254 -0.00689 -0.01885
F22 -0.00097 0.00517 -0.00355
F23 0.00227 -0.00431 0.00732
F24 -0.00274 0.01125 0.00406
F25 -0.00007 -0.00167 -0.00535
F26 0.00005 0.00579 0.00182
F27 -0.01159 -0.00087 -0.00022
F28 0.00061 0.00231 0.00591
Mg1 -0.00093 0.00251 -0.00716
Mg2 -0.00030 -0.00274 -0.00499
Mg3 0.00084 -0.00365 -0.01470
Mg4 0.02418 0.00683 -0.00046
Mg5 -0.01401 -0.00870 -0.02999
Zn1 0.01163 -0.01142 -0.03150
Zn2 0.00360 -0.00671 0.00140
Zn3 0.00000 -0.00259 0.00626
Zn4 -0.00080 0.00491 -0.00528
Zn5 -0.01610 -0.01256 0.00038
Zn6 -0.00457 -0.00411 0.01074
Zn7 0.00230 0.00800 -0.00525
Zn8 0.00189 -0.00528 0.00136
Sn1 0.00825 0.03733 0.10315
Sn2 -0.00078 0.00510 0.00076
Sn3 0.00125 0.00623 0.00757
Sn4 0.00185 -0.00396 -0.00690
Sn5 0.00197 -0.00441 0.00498

Sn2 moved by 0.01500 0.00000 0.00000
O1 -0.00487 0.00017 0.00074
O2 0.05624 -0.03234 -0.02078
O3 0.00386 -0.00612 0.00116
O4 0.00398 0.00073 0.00036
F1 -0.01094 0.00342 0.00380
F2 -0.00890 -0.00304 -0.00567
F3 -0.00109 0.00132 -0.00213
F4 0.01188 -0.00828 0.00300
F5 0.00028 0.00002 0.00089
F6 0.00027 -0.00159 -0.00066
F7 -0.00108 -0.00054 -0.00097
F8 -0.00129 -0.00065 0.00061
F9 -0.00722 0.00022 -0.00058
F10 0.03862 -0.01069 0.03127
F11 -0.00289 0.00411 -0.00122
F12 0.00554 0.00469 -0.00186
F13 0.00096 -0.00732 -0.00457
F14 0.00070 0.00015 0.00317
F15 -0.00124 -0.00168 -0.00110
F16 0.02473 0.00345 -0.00238
F17 0.00170 -0.00013 0.00088
F18 -0.00249 -0.00016 -0.00101
F19 -0.00405 -0.00186 0.00028
F20 -0.00242 0.00000 0.00037
F21 -0.01425 -0.00111 0.01092
F22 -0.00210 0.00087 0.00102
F23 -0.00393 0.00083 0.00016
F24 -0.00025 0.00212 0.00063
F25 0.00076 -0.00028 -0.00301
F26 -0.00064 -0.00088 -0.00256
F27 -0.00282 -0.00107 -0.00021
F28 0.00180 -0.00037 -0.00133
Mg1 -0.00812 -0.01367 0.00520
Mg2 0.01140 0.00854 -0.00255
Mg3 -0.00050 0.00406 0.00053
Mg4 -0.00422 0.01886 0.00277
Mg5 0.00114 -0.00144 0.00177
Zn1 0.00150 -0.00056 -0.00079
Zn2 -0.00488 -0.01010 0.00378
Zn3 0.03065 -0.01307 -0.01871
Zn4 0.02917 0.00487 0.01570
Zn5 0.00293 -0.00065 -0.00226
Zn6 0.00107 0.00575 0.00726
Zn7 0.00226 0.00147 -0.00597
Zn8 0.00178 -0.00110 0.00076
Sn1 0.01827 -0.00225 -0.00383
Sn2 -0.14404 0.04724 0.00111
Sn3 -0.00049 0.00421 -0.00048
Sn4 0.00053 -0.00129 -0.00437
Sn5 -0.01733 0.00520 -0.00915

Sn2 moved by -0.01500 0.00000 0.00000
O1 0.00136 -0.00044 0.00096
O2 -0.05323 0.03022 0.01893
O3 -0.00351 0.00121 0.00118
O4 -0.00570 -0.00106 -0.00377
F1 0.01115 -0.00271 -0.00461
F2 0.01032 0.00187 0.00530
F3 0.00311 -0.00025 0.00215
F4 -0.01204 0.00966 -0.00406
F5 -0.00110 -0.00002 0.00040
F6 -0.00177 0.00048 -0.00110
F7 0.00129 -0.00113 -0.00055
F8 0.00051 0.00110 -0.00186
F9 0.00469 -0.00034 0.00107
F10 -0.03629 0.00998 -0.03018
F11 0.00155 -0.00368 0.00120
F12 -0.00297 -0.00513 0.00073
F13 -0.00050 0.00593 0.00297
F14 -0.00377 0.00018 -0.00571
F15 0.00056 0.00089 -0.00048
F16 -0.02064 0.00201 -0.00128
F17 -0.00384 -0.00067 0.00071
F18 0.00055 -0.00180 -0.00083
F19 0.00323 0.00121 -0.00012
F20 -0.00078 0.00017 0.00045
F21 -0.01044 0.00338 0.00452
F22 0.00199 -0.00102 -0.00096
F23 0.00209 0.00068 -0.00626
F24 0.00144 0.00046 0.00066
F25 0.00050 -0.00073 -0.00340
F26 -0.00091 -0.00122 -0.00220
F27 -0.00420 -0.00115 -0.00078
F28 -0.00011 -0.00043 -0.00174
Mg1 0.00794 0.01035 -0.00618
Mg2 -0.01217 -0.01016 0.00572
Mg3 0.00103 -0.00101 -0.00190
Mg4 0.00336 -0.01657 0.00784
Mg5 -0.00238 0.00523 0.00203
Zn1 0.00074 -0.00028 -0.00032
Zn2 0.00673 0.01099 -0.00066
Zn3 -0.03065 0.00827 0.01575
Zn4 -0.03140 -0.00642 -0.01212
Zn5 0.00364 -0.00250 0.00085
Zn6 -0.00076 -0.00034 0.00089
Zn7 -0.00179 0.00119 0.00064
Zn8 0.00202 0.00041 0.00056
Sn1 0.00960 0.00391 -0.00572
Sn2 0.13683 -0.05046 0.00124
Sn3 -0.00032 0.00273 0.00094
Sn4 0.00418 -0.00098 0.00818
Sn5 0.02084 -0.00195 0.01088

Sn2 moved by 0.00137 0.01494 0.00003
O1 0.00037 0.00282 -0.00160
O2 -0.03691 0.05989 0.01957
O3 -0.00030 -0.00331 -0.00442
O4 -0.00219 -0.00325 -0.00932
F1 -0.00064 0.01080 -0.00117
F2 -0.00034 0.00392 -0.00381
F3 0.00184 0.00180 0.00090
F4 -0.00377 0.00653 0.00049
F5 0.00025 -0.00372 0.00419
F6 -0.00104 -0.01012 -0.00079
F7 0.00009 -0.00409 -0.00139
F8 -0.00215 -0.00192 0.00377
F9 -0.00187 0.00024 0.00488
F10 -0.00286 0.01748 -0.00955
F11 0.00487 -0.00237 0.00265
F12 0.00477 -0.00851 -0.00011
F13 -0.00182 -0.00586 -0.00610
F14 -0.00003 0.00563 -0.00385
F15 -0.00141 -0.00758 -0.00198
F16 0.00035 0.01801 -0.00019
F17 -0.00213 0.00317 0.00431
F18 -0.00099 -0.00075 -0.00459
F19 -0.00096 -0.00406 0.00196
F20 -0.00069 0.00075 0.00305
F21 -0.01372 -0.00097 0.01241
F22 0.00126 -0.00336 -0.00225
F23 -0.00372 0.00221 -0.00870
F24 0.00160 -0.00058 -0.00141
F25 -0.00010 -0.00169 -0.00431
F26 -0.00083 -0.00206 -0.00403
F27 -0.00414 -0.00105 0.00072
F28 0.00091 -0.00387 -0.00310
Mg1 -0.01076 -0.00199 -0.02124
Mg2 0.01420 0.00400 -0.00325
Mg3 0.00015 0.01061 0.00064
Mg4 0.00994 0.02450 0.00181
Mg5 -0.00419 0.01491 0.00595
Zn1 0.00156 0.00368 -0.00209
Zn2 -0.00867 0.02839 0.01369
Zn3 -0.00482 -0.02566 -0.00417
Zn4 0.00399 -0.01046 0.01513
Zn5 0.00257 -0.00148 -0.00335
Zn6 0.00112 0.00718 0.00793
Zn7 0.00166 -0.00242 -0.00423
Zn8 0.00169 -0.00108 0.00485
Sn1 0.01329 0.00492 -0.01399
Sn2 0.03364 -0.12229 -0.02922
Sn3 -0.00141 0.00648 0.00268
Sn4 0.00217 -0.00264 0.01374
Sn5 0.01013 -0.00072 0.02888

Sn2 moved by -0.00137 -0.01494 -0.00003
O1 -0.00381 -0.00302 0.00338
O2 0.04073 -0.06174 -0.02174
O3 0.00066 -0.00169 0.00672
O4 0.00051 0.00289 0.00606
F1 0.00077 -0.01021 0.00062
F2 0.00162 -0.00544 0.00332
F3 0.00015 -0.00077 -0.00085
F4 0.00366 -0.00662 -0.00095
F5 -0.00109 0.00374 -0.00296
F6 -0.00049 0.00902 -0.00098
F7 0.00011 0.00243 -0.00016
F8 0.00141 0.00231 -0.00505
F9 -0.00060 -0.00020 -0.00449
F10 0.00356 -0.01764 0.00809
F11 -0.00637 0.00272 -0.00269
F12 -0.00208 0.00799 -0.00101
F13 0.00214 0.00455 0.00444
F14 -0.00305 -0.00528 0.00129
F15 0.00079 0.00675 0.00044
F16 0.00175 -0.01311 -0.00321
F17 0.00003 -0.00402 -0.00273
F18 -0.00096 -0.00125 0.00271
F19 0.00018 0.00346 -0.00177
F20 -0.00250 -0.00056 -0.00222
F21 -0.01101 0.00328 0.00304
F22 -0.00143 0.00320 0.00235
F23 0.00192 -0.00058 0.00259
F24 -0.00040 0.00318 0.00266
F25 0.00138 0.00069 -0.00208
F26 -0.00072 -0.00003 -0.00075
F27 -0.00288 -0.00116 -0.00171
F28 0.00080 0.00308 -0.00004
Mg1 0.01087 -0.00119 0.02057
Mg2 -0.01531 -0.00529 0.00637
Mg3 0.00041 -0.00758 -0.00193
Mg4 -0.01033 -0.02218 0.00872
Mg5 0.00277 -0.01107 -0.00203
Zn1 0.00067 -0.00454 0.00102
Zn2 0.01088 -0.02794 -0.01087
Zn3 0.00470 0.02105 0.00177
Zn4 -0.00626 0.00844 -0.01189
Zn5 0.00400 -0.00171 0.00198
Zn6 -0.00086 -0.00163 0.00022
Zn7 -0.00124 0.00515 -0.00126
Zn8 0.00214 0.00036 -0.00351
Sn1 0.01449 -0.00344 0.00442
Sn2 -0.03801 0.12076 0.03381
Sn3 0.00062 0.00048 -0.00229
Sn4 0.00243 0.00030 -0.00989
Sn5 -0.00674 0.00410 -0.02755

Sn2 moved by 0.00008 0.00494 0.01416
O1 -0.00100 -0.00141 -0.00616
O2 -0.05092 0.05244 0.04348
O3 0.00441 -0.01008 -0.01142
O4 -0.00281 -0.01024 -0.00542
F1 -0.00238 0.00341 0.00035
F2 0.00291 -0.00153 0.00470
F3 0.00002 0.00246 -0.00574
F4 0.00076 0.00754 0.01235
F5 -0.00048 0.00145 -0.00091
F6 -0.00091 -0.00356 0.00185
F7 0.00007 -0.00192 -0.00096
F8 -0.00024 0.00257 -0.00125
F9 0.00112 0.00284 0.00268
F10 0.03129 -0.01107 0.04340
F11 -0.00035 0.00392 0.00816
F12 0.00148 -0.00288 0.00302
F13 -0.00110 -0.00665 0.00062
F14 0.00070 0.00469 -0.00786
F15 -0.00011 -0.00206 0.00251
F16 -0.00083 0.00852 0.01448
F17 0.00113 0.00103 -0.00703
F18 -0.00233 -0.00326 -0.00574
F19 -0.00033 -0.00086 0.00306
F20 -0.00070 0.00046 -0.00153
F21 -0.01208 0.00207 0.00890
F22 0.00129 -0.00358 -0.00147
F23 -0.00567 0.00296 -0.00405
F24 0.00285 -0.00364 -0.00551
F25 -0.00064 -0.00162 -0.00863
F26 -0.00088 -0.00202 -0.00629
F27 -0.00470 -0.00025 -0.00299
F28 0.00099 -0.00241 -0.00188
Mg1 0.00106 -0.02394 0.00923
Mg2 -0.00172 -0.00526 -0.00741
Mg3 0.00057 0.00513 0.00043
Mg4 0.00214 0.00406 -0.00251
Mg5 -0.00177 0.00734 -0.00090
Zn1 0.00119 -0.00018 0.00314
Zn2 0.00034 0.01898 -0.00956
Zn3 -0.01633 -0.00987 0.00134
Zn4 0.01669 0.01176 0.00357
Zn5 0.00262 -0.00472 0.00541
Zn6 0.00096 0.00755 0.00411
Zn7 0.00038 -0.00076 0.00506
Zn8 -0.00041 0.00122 0.01120
Sn1 0.01373 -0.00231 -0.00568
Sn2 0.01136 -0.07068 -0.15270
Sn3 -0.00026 0.00845 0.00902
Sn4 -0.00063 0.00674 0.01804
Sn5 0.00947 0.01920 0.04351

Sn2 moved by -0.00008 -0.00494 -0.01416
O1 -0.00244 0.00120 0.00794
O2 0.05639 -0.05656 -0.04638
O3 -0.00412 0.00525 0.01376
O4 0.00114 0.01002 0.00201
F1 0.00250 -0.00273 -0.00092
F2 -0.00162 0.00014 -0.00528
F3 0.00197 -0.00138 0.00577
F4 -0.00074 -0.00597 -0.01345
F5 -0.00036 -0.00145 0.00221
F6 -0.00060 0.00247 -0.00360
F7 0.00015 0.00025 -0.00054
F8 -0.00053 -0.00215 0.00004
F9 -0.00367 -0.00283 -0.00239
F10 -0.02781 0.00996 -0.04171
F11 -0.00106 -0.00354 -0.00819
F12 0.00112 0.00242 -0.00411
F13 0.00147 0.00528 -0.00213
F14 -0.00385 -0.00441 0.00533
F15 -0.00055 0.00124 -0.00410
F16 0.00211 -0.00419 -0.01765
F17 -0.00319 -0.00180 0.00857
F18 0.00041 0.00130 0.00384
F19 -0.00046 0.00027 -0.00291
F20 -0.00251 -0.00032 0.00231
F21 -0.01262 0.00024 0.00647
F22 -0.00146 0.00344 0.00152
F23 0.00380 -0.00130 -0.00191
F24 -0.00161 0.00615 0.00679
F25 0.00192 0.00063 0.00222
F26 -0.00068 -0.00011 0.00155
F27 -0.00231 -0.00199 0.00200
F28 0.00070 0.00158 -0.00117
Mg1 -0.00111 0.02041 -0.01018
Mg2 0.00093 0.00397 0.01044
Mg3 -0.00002 -0.00206 -0.00182
Mg4 -0.00289 -0.00208 0.01309
Mg5 0.00048 -0.00359 0.00465
Zn1 0.00104 -0.00062 -0.00428
Zn2 0.00164 -0.01824 0.01280
Zn3 0.01642 0.00535 -0.00367
Zn4 -0.01876 -0.01349 -0.00047
Zn5 0.00396 0.00161 -0.00681
Zn6 -0.00071 -0.00206 0.00416
Zn7 0.00004 0.00340 -0.01052
Zn8 0.00427 -0.00190 -0.00988
Sn1 0.01409 0.00382 -0.00372
Sn2 -0.01928 0.07137 0.15604
Sn3 -0.00056 -0.00160 -0.00854
Sn4 0.00510 -0.00891 -0.01419
Sn5 -0.00616 -0.01648 -0.04303

Sn3 moved by 0.01500 0.00000 0.00000
O1 -0.00486 0.00304 -0.00196
O2 0.00306 0.00207 -0.00032
O3 0.02458 0.00423 -0.00588
O4 0.02863 -0.00967 -0.01631
F1 -0.00057 0.00042 -0.00084
F2 -0.00013 -0.00003 -0.00027
F3 -0.00488 0.00121 0.00072
F4 0.00034 0.00129 -0.00035
F5 0.00033 0.00043 0.00138
F6 0.00047 -0.00157 -0.00085
F7 -0.00021 -0.00087 -0.00082
F8 -0.00176 -0.00079 -0.00124
F9 -0.00168 -0.00138 0.00058
F10 0.00085 -0.00023 -0.00042
F11 -0.00072 0.00002 -0.00004
F12 0.00167 -0.00067 -0.00038
F13 0.00011 -0.00046 -0.00099
F14 -0.00032 0.00083 -0.00191
F15 -0.00235 -0.00077 -0.00055
F16 0.00071 0.00276 -0.00173
F17 0.00848 -0.00310 0.00071
F18 -0.00401 0.00056 -0.00026
F19 -0.00159 0.00048 0.00038
F20 -0.00299 0.00031 -0.00015
F21 -0.01635 0.00118 0.00861
F22 -0.00860 -0.00255 -0.00576
F23 -0.00006 0.00070 -0.00269
F24 0.00016 0.00192 0.00062
F25 0.01473 -0.01072 -0.00279
F26 -0.00080 -0.00130 -0.00189
F27 -0.00201 -0.00088 -0.00002
F28 0.00102 -0.00039 -0.00156
Mg1 -0.00625 -0.00118 -0.00385
Mg2 0.00112 -0.00052 0.00167
Mg3 0.00012 0.00120 -0.00102
Mg4 -0.00159 -0.00002 0.00775
Mg5 0.00012 0.00219 0.00191
Zn1 0.00182 0.00005 -0.00080
Zn2 -0.01116 0.00398 0.00428
Zn3 0.00038 -0.00219 -0.00084
Zn4 -0.00038 -0.00084 0.00223
Zn5 0.00238 -0.00426 -0.00148
Zn6 0.02738 -0.00494 -0.01650
Zn7 0.01995 0.00411 0.01827
Zn8 0.00963 0.00521 -0.00253
Sn1 0.02325 0.00161 -0.00685
Sn2 -0.00096 -0.00326 0.00180
Sn3 -0.08676 0.02821 0.02235
Sn4 -0.00148 -0.00527 0.00346
Sn5 -0.00884 -0.01011 0.00708

Sn3 moved by -0.01500 0.00000 0.00000
O1 0.00136 -0.00337 0.00380
O2 -0.00127 -0.00220 0.00036
O3 -0.02441 -0.00898 0.00820
O4 -0.03056 0.00987 0.01358
F1 0.00071 0.00024 0.00023
F2 0.00145 -0.00131 -0.00023
F3 0.00695 -0.00013 -0.00071
F4 -0.00032 0.00031 -0.00076
F5 -0.00115 -0.00040 -0.00012
F6 -0.00196 0.00049 -0.00090
F7 0.00043 -0.00078 -0.00070
F8 0.00098 0.00124 0.00001
F9 -0.00081 0.00142 -0.00019
F10 0.00004 -0.00012 -0.00078
F11 -0.00070 0.00036 0.00002
F12 0.00094 0.00014 -0.00074
F13 0.00029 -0.00091 -0.00059
F14 -0.00273 -0.00048 -0.00061
F15 0.00167 -0.00004 -0.00103
F16 0.00059 0.00163 -0.00148
F17 -0.01073 0.00230 0.00070
F18 0.00207 -0.00261 -0.00161
F19 0.00080 -0.00108 -0.00024
F20 -0.00019 -0.00012 0.00096
F21 -0.00833 0.00108 0.00682
F22 0.00861 0.00245 0.00581
F23 -0.00177 0.00086 -0.00336
F24 0.00103 0.00064 0.00066
F25 -0.01693 0.01020 -0.00403
F26 -0.00074 -0.00077 -0.00289
F27 -0.00504 -0.00136 -0.00098
F28 0.00067 -0.00039 -0.00153
Mg1 0.00610 -0.00219 0.00297
Mg2 -0.00198 -0.00082 0.00139
Mg3 0.00043 0.00182 -0.00032
Mg4 0.00085 0.00219 0.00281
Mg5 -0.00141 0.00155 0.00192
Zn1 0.00043 -0.00094 -0.00030
Zn2 0.01294 -0.00323 -0.00122
Zn3 -0.00041 -0.00240 -0.00165
Zn4 -0.00178 -0.00086 0.00099
Zn5 0.00416 0.00110 0.00012
Zn6 -0.02706 0.01071 0.02519
Zn7 -0.01950 -0.00144 -0.02418
Zn8 -0.00597 -0.00580 0.00381
Sn1 0.00450 -0.00021 -0.00258
Sn2 -0.00079 -0.00124 0.00078
Sn3 0.08994 -0.02241 -0.02193
Sn4 0.00621 0.00303 0.00037
Sn5 0.01236 0.01301 -0.00587

Sn3 moved by 0.00137 0.01494 0.00003
O1 -0.00430 0.00543 0.00272
O2 -0.00128 -0.00237 -0.00633
O3 0.02332 0.10191 -0.02069
O4 -0.01473 0.04386 0.02721
F1 -0.00006 0.00276 -0.00244
F2 0.00173 -0.00104 -0.00288
F3 0.00843 0.00314 -0.00943
F4 0.00043 0.00108 -0.00430
F5 -0.00019 -0.00338 -0.00207
F6 -0.00118 0.00237 -0.00071
F7 0.00020 -0.00209 -0.00119
F8 -0.00032 -0.00139 -0.00378
F9 -0.00177 -0.00978 0.00236
F10 -0.00077 0.00216 -0.00284
F11 -0.00105 0.00051 -0.00309
F12 0.00070 -0.00163 0.00386
F13 0.00011 -0.00200 0.00083
F14 -0.00385 -0.00812 -0.00067
F15 0.00075 0.00175 -0.00345
F16 -0.00038 -0.00096 -0.00058
F17 -0.00718 0.00764 -0.01129
F18 -0.00469 -0.00137 -0.00410
F19 -0.00013 0.00032 0.00536
F20 -0.00127 -0.00337 -0.00179
F21 -0.00956 -0.00157 0.00708
F22 0.00225 0.00956 0.00577
F23 0.00283 -0.00178 0.00185
F24 0.00110 -0.00273 0.00095
F25 -0.00940 0.01540 -0.00030
F26 -0.00075 -0.00862 -0.00033
F27 -0.00380 -0.00602 -0.00242
F28 0.00075 -0.00283 -0.00152
Mg1 -0.00069 -0.00244 0.01165
Mg2 -0.00082 -0.00161 0.00651
Mg3 0.00040 0.00527 -0.00083
Mg4 -0.00059 0.00471 -0.00580
Mg5 -0.00086 0.00195 -0.00113
Zn1 0.00162 0.00612 0.00283
Zn2 0.00573 -0.00405 0.01185
Zn3 0.00200 0.00447 0.00059
Zn4 -0.00160 -0.00218 -0.00028
Zn5 0.00246 0.01338 0.00189
Zn6 -0.00647 -0.00550 0.00364
Zn7 0.00183 -0.00846 0.00330
Zn8 0.01789 0.01006 -0.00714
Sn1 0.00820 0.01140 -0.01156
Sn2 -0.00015 0.00057 0.00567
Sn3 0.01607 -0.22191 -0.00502
Sn4 -0.00928 0.00394 -0.01015
Sn5 -0.01173 0.04750 0.02218

Sn3 moved by -0.00137 -0.01494 -0.00003
O1 0.00077 -0.00558 -0.00097
O2 0.00302 0.00231 0.00628
O3 -0.02085 -0.09737 0.02041
O4 0.01240 -0.04341 -0.02911
F1 0.00020 -0.00206 0.00177
F2 -0.00039 -0.00022 0.00238
F3 -0.00650 -0.00220 0.00945
F4 -0.00040 0.00054 0.00316
F5 -0.00066 0.00338 0.00338
F6 -0.00033 -0.00350 -0.00103
F7 0.00000 0.00043 -0.00032
F8 -0.00044 0.00174 0.00253
F9 -0.00075 0.00975 -0.00196
F10 0.00163 -0.00248 0.00158
F11 -0.00039 -0.00013 0.00306
F12 0.00195 0.00109 -0.00502
F13 0.00028 0.00064 -0.00242
F14 0.00076 0.00849 -0.00186
F15 -0.00139 -0.00259 0.00192
F16 0.00168 0.00538 -0.00267
F17 0.00507 -0.00859 0.01276
F18 0.00269 -0.00053 0.00220
F19 -0.00069 -0.00096 -0.00525
F20 -0.00196 0.00354 0.00263
F21 -0.01524 0.00388 0.00835
F22 -0.00234 -0.00969 -0.00556
F23 -0.00460 0.00335 -0.00789
F24 0.00011 0.00533 0.00035
F25 0.01059 -0.01654 -0.00609
F26 -0.00081 0.00657 -0.00442
F27 -0.00320 0.00383 0.00147
F28 0.00095 0.00203 -0.00154
Mg1 0.00062 -0.00084 -0.01245
Mg2 -0.00006 0.00026 -0.00343
Mg3 0.00015 -0.00223 -0.00055
Mg4 -0.00011 -0.00252 0.01657
Mg5 -0.00044 0.00185 0.00497
Zn1 0.00060 -0.00695 -0.00402
Zn2 -0.00377 0.00469 -0.00881
Zn3 -0.00199 -0.00913 -0.00306
Zn4 -0.00055 0.00042 0.00356
Zn5 0.00414 -0.01667 -0.00339
Zn6 0.00680 0.01084 0.00442
Zn7 -0.00130 0.01116 -0.00853
Zn8 -0.01391 -0.01068 0.00838
Sn1 0.01981 -0.00981 0.00210
Sn2 -0.00161 -0.00511 -0.00300
Sn3 -0.01819 0.21807 0.00625
Sn4 0.01378 -0.00623 0.01386
Sn5 0.01484 -0.04348 -0.02046

Sn3 moved by 0.00008 0.00494 0.01416
O1 -0.00243 0.00636 0.00087
O2 0.00081 -0.01079 -0.00392
O3 -0.00260 0.01492 0.02264
O4 -0.02061 0.02888 0.05928
F1 -0.00045 0.00138 -0.00627
F2 0.00241 -0.00681 -0.00430
F3 0.00795 -0.00079 -0.00237
F4 0.00043 -0.00191 -0.00901
F5 0.00000 -0.00517 -0.00128
F6 -0.00152 0.00382 -0.00731
F7 -0.00022 -0.00138 -0.00342
F8 -0.00099 -0.00595 -0.00506
F9 -0.00170 -0.00257 0.00059
F10 -0.00098 0.00232 -0.00745
F11 -0.00125 -0.00200 -0.00669
F12 0.00196 0.00175 -0.00071
F13 -0.00013 0.00102 -0.00286
F14 -0.00479 -0.00321 0.00157
F15 0.00098 0.00159 -0.00946
F16 0.00022 0.00076 -0.00347
F17 -0.00948 0.00040 -0.00614
F18 0.00097 -0.00462 0.00480
F19 -0.00132 0.00186 0.00172
F20 -0.00098 -0.00074 0.00329
F21 -0.01103 -0.00268 0.01085
F22 -0.00635 0.00313 0.00378
F23 -0.00078 0.00124 -0.00547
F24 -0.00015 0.00286 0.00365
F25 -0.00177 0.00728 0.01857
F26 -0.00067 -0.00186 -0.00140
F27 -0.00344 -0.00355 0.00126
F28 0.00107 0.00007 -0.00427
Mg1 -0.00484 0.00779 0.02303
Mg2 -0.00063 0.00315 0.01295
Mg3 0.00008 0.00226 0.00486
Mg4 0.00060 -0.00428 0.00612
Mg5 -0.00133 -0.00208 0.00677
Zn1 0.00178 0.00421 0.00012
Zn2 0.00976 0.00976 0.03042
Zn3 0.00082 0.00271 -0.00194
Zn4 -0.00076 -0.00399 0.00591
Zn5 0.00283 0.00495 -0.00476
Zn6 -0.01538 0.00648 0.00044
Zn7 0.00973 -0.00420 0.00111
Zn8 0.00252 -0.00327 -0.00639
Sn1 0.01370 0.00066 -0.01302
Sn2 -0.00131 0.00115 0.01062
Sn3 0.02994 -0.07896 -0.11005
Sn4 0.00416 -0.01330 0.00345
Sn5 0.00510 0.04142 -0.01167

Sn3 moved by -0.00008 -0.00494 -0.01416
O1 -0.00105 -0.00666 0.00083
O2 0.00096 0.01061 0.00399
O3 0.00275 -0.02030 -0.02025
O4 0.01620 -0.02531 -0.05749
F1 0.00062 -0.00075 0.00569
F2 -0.00108 0.00548 0.00386
F3 -0.00611 0.00184 0.00227
F4 -0.00040 0.00350 0.00797
F5 -0.00085 0.00528 0.00252
F6 0.00001 -0.00486 0.00556
F7 0.00043 -0.00025 0.00191
F8 0.00025 0.00647 0.00382
F9 -0.00081 0.00248 -0.00016
F10 0.00185 -0.00274 0.00632
F11 -0.00019 0.00239 0.00670
F12 0.00066 -0.00228 -0.00036
F13 0.00052 -0.00239 0.00128
F14 0.00169 0.00354 -0.00409
F15 -0.00162 -0.00238 0.00790
F16 0.00106 0.00360 0.00028
F17 0.00745 -0.00124 0.00729
F18 -0.00289 0.00266 -0.00663
F19 0.00052 -0.00246 -0.00151
F20 -0.00222 0.00090 -0.00256
F21 -0.01361 0.00487 0.00454
F22 0.00634 -0.00310 -0.00339
F23 -0.00103 0.00033 -0.00058
F24 0.00139 -0.00033 -0.00240
F25 0.00298 -0.00831 -0.02509
F26 -0.00089 -0.00019 -0.00340
F27 -0.00359 0.00132 -0.00230
F28 0.00063 -0.00085 0.00119
Mg1 0.00491 -0.01134 -0.02427
Mg2 -0.00026 -0.00451 -0.00995
Mg3 0.00047 0.00071 -0.00620
Mg4 -0.00131 0.00644 0.00436
Mg5 0.00002 0.00579 -0.00298
Zn1 0.00044 -0.00511 -0.00117
Zn2 -0.00774 -0.00889 -0.02699
Zn3 -0.00080 -0.00730 -0.00062
Zn4 -0.00138 0.00233 -0.00267
Zn5 0.00375 -0.00811 0.00348
Zn6 0.01557 -0.00095 0.00764
Zn7 -0.00946 0.00703 -0.00636
Zn8 0.00119 0.00251 0.00781
Sn1 0.01408 0.00098 0.00352
Sn2 -0.00046 -0.00559 -0.00810
Sn3 -0.02772 0.08198 0.10557
Sn4 0.00043 0.01116 0.00043
Sn5 -0.00174 -0.03802 0.01276

Sn4 moved by 0.01500 0.00000 0.00000
O1 0.07846 0.01254 -0.00675
O2 -0.00076 -0.00026 -0.00137
O3 -0.01139 0.00273 -0.01465
O4 0.00194 0.00095 -0.00382
F1 0.00222 -0.00671 -0.00559
F2 0.00131 -0.00087 -0.00130
F3 -0.00587 -0.00286 0.00029
F4 0.00102 0.00098 -0.00054
F5 -0.00140 -0.00014 0.00063
F6 -0.00149 -0.00010 -0.00102
F7 -0.00142 0.00301 -0.00185
F8 0.00087 -0.00046 -0.00046
F9 -0.00074 -0.00081 0.00016
F10 -0.00456 -0.00181 0.00057
F11 -0.00190 0.00038 -0.00075
F12 0.00316 -0.00008 -0.00137
F13 -0.00692 0.00252 -0.00131
F14 -0.00266 -0.00086 -0.00175
F15 0.00038 0.00018 -0.00153
F16 -0.00125 0.00157 -0.00258
F17 0.00517 0.00951 -0.00079
F18 -0.00229 -0.00084 0.00391
F19 -0.00166 0.00059 -0.00278
F20 -0.00366 0.00091 0.00183
F21 -0.01321 0.00177 0.00704
F22 -0.00144 0.00024 -0.00064
F23 0.02457 -0.00619 0.01561
F24 0.03883 -0.03309 -0.02254
F25 0.00552 -0.00250 0.00149
F26 -0.00899 -0.00037 -0.00324
F27 -0.00080 -0.00020 0.00070
F28 0.00644 -0.00623 0.00036
Mg1 0.00380 -0.00534 -0.00101
Mg2 -0.00147 0.00189 0.00355
Mg3 0.00873 0.00472 -0.00308
Mg4 0.00131 0.00074 0.00541
Mg5 -0.00773 -0.00734 0.00631
Zn1 -0.00452 -0.00980 0.00159
Zn2 0.00176 -0.00035 0.00335
Zn3 0.00161 -0.00199 -0.00116
Zn4 0.03499 0.00818 0.02467
Zn5 0.00458 0.00054 0.00001
Zn6 -0.00095 0.00313 0.00284
Zn7 -0.00648 0.02537 -0.00660
Zn8 0.03989 -0.00608 -0.01410
Sn1 0.01412 0.00056 -0.00419
Sn2 -0.00277 -0.00218 -0.00174
Sn3 -0.00430 -0.00784 0.00614
Sn4 -0.17451 0.01452 0.01192
Sn5 -0.00559 0.00781 0.01012

Sn4 moved by -0.01500 0.00000 0.00000
O1 -0.09013 -0.01569 0.00977
O2 0.00255 0.00011 0.00140
O3 0.01179 -0.00751 0.01668
O4 -0.00357 -0.00127 0.00040
F1 -0.00215 0.00741 0.00499
F2 0.00004 -0.00046 0.00079
F3 0.00786 0.00395 -0.00028
F4 -0.00099 0.00062 -0.00059
F5 0.00058 0.00014 0.00065
F6 -0.00001 -0.00099 -0.00075
F7 0.00155 -0.00468 0.00031
F8 -0.00164 0.00091 -0.00079
F9 -0.00177 0.00078 0.00025
F10 0.00545 0.00150 -0.00172
F11 0.00047 0.00001 0.00072
F12 -0.00050 -0.00045 0.00022
F13 0.00729 -0.00390 -0.00019
F14 -0.00042 0.00117 -0.00082
F15 -0.00103 -0.00097 -0.00006
F16 0.00255 0.00283 -0.00061
F17 -0.00716 -0.01036 0.00237
F18 0.00030 -0.00114 -0.00583
F19 0.00083 -0.00119 0.00291
F20 0.00040 -0.00073 -0.00099
F21 -0.01151 0.00052 0.00837
F22 0.00128 -0.00036 0.00071
F23 -0.02693 0.00799 -0.02280
F24 -0.03786 0.03701 0.02463
F25 -0.00427 0.00150 -0.00790
F26 0.00740 -0.00186 -0.00156
F27 -0.00615 -0.00200 -0.00166
F28 -0.00460 0.00551 -0.00347
Mg1 -0.00390 0.00191 0.00017
Mg2 0.00059 -0.00326 -0.00046
Mg3 -0.00822 -0.00153 0.00164
Mg4 -0.00202 0.00143 0.00514
Mg5 0.00647 0.01098 -0.00237
Zn1 0.00681 0.00875 -0.00268
Zn2 0.00020 0.00109 -0.00024
Zn3 -0.00161 -0.00261 -0.00133
Zn4 -0.03730 -0.01007 -0.02187
Zn5 0.00198 -0.00359 -0.00135
Zn6 0.00124 0.00235 0.00538
Zn7 0.00710 -0.02285 0.00117
Zn8 -0.03608 0.00535 0.01573
Sn1 0.01371 0.00097 -0.00530
Sn2 0.00088 -0.00227 0.00433
Sn3 0.00339 0.01465 -0.00570
Sn4 0.18829 -0.01510 -0.00862
Sn5 0.00879 -0.00455 -0.00881

Sn4 moved by 0.00137 0.01494 0.00003
O1 0.02682 0.03198 -0.00488
O2 -0.00005 0.00006 -0.00269
O3 0.00023 0.00109 0.00712
O4 -0.00192 0.00347 0.00140
F1 -0.00154 -0.00272 -0.00513
F2 0.00060 -0.00109 -0.00124
F3 0.00054 -0.00306 0.00047
F4 0.00022 -0.00143 -0.00259
F5 -0.00100 -0.00630 0.00031
F6 -0.00155 -0.00278 0.00270
F7 0.00527 -0.00454 0.00390
F8 -0.00085 -0.01032 -0.00081
F9 -0.00156 0.00006 -0.00077
F10 -0.00319 0.00183 -0.00471
F11 -0.00072 -0.00261 -0.00051
F12 0.00039 0.00143 0.00229
F13 -0.00095 0.00604 -0.00157
F14 -0.00095 0.00294 -0.00375
F15 -0.00002 -0.00380 0.00259
F16 0.00170 0.00415 -0.00257
F17 0.00106 -0.00291 0.00251
F18 0.00022 0.00204 0.00107
F19 0.00028 0.00017 0.00206
F20 0.00105 -0.00427 -0.00409
F21 -0.01180 -0.00013 0.00754
F22 0.00059 -0.00036 0.00210
F23 -0.00133 0.01637 -0.01134
F24 -0.03811 0.06778 0.03779
F25 0.00098 -0.00276 0.00367
F26 -0.00125 0.00596 -0.00502
F27 -0.00727 -0.00598 -0.00507
F28 -0.00494 -0.00439 0.00370
Mg1 -0.00482 0.00998 0.00436
Mg2 -0.00012 0.00723 0.00266
Mg3 0.00659 0.00455 -0.00431
Mg4 0.00001 -0.00079 0.00303
Mg5 -0.00515 0.00543 -0.01594
Zn1 -0.00324 0.03550 0.00109
Zn2 0.00065 0.00323 -0.00051
Zn3 -0.00004 -0.00447 0.00081
Zn4 0.00414 -0.01388 0.01653
Zn5 0.00457 0.00168 0.00331
Zn6 0.00046 0.00291 -0.00031
Zn7 0.01697 0.02609 -0.00685
Zn8 0.00157 -0.02026 -0.00390
Sn1 0.01388 0.00384 -0.00277
Sn2 -0.00122 -0.00364 0.00981
Sn3 -0.00484 0.00795 -0.01393
Sn4 0.00286 -0.14258 -0.02096
Sn5 0.00674 -0.00868 0.00340

Sn4 moved by -0.00137 -0.01494 -0.00003
O1 -0.03190 -0.03246 0.00692
O2 0.00182 -0.00022 0.00274
O3 0.00005 -0.00609 -0.00470
O4 0.00026 -0.00384 -0.00477
F1 0.00176 0.00329 0.00453
F2 0.00075 -0.00025 0.00077
F3 0.00141 0.00407 -0.00047
F4 -0.00021 0.00300 0.00153
F5 0.00013 0.00634 0.00093
F6 0.00002 0.00172 -0.00443
F7 -0.00500 0.00290 -0.00537
F8 0.00012 0.01075 -0.00042
F9 -0.00095 -0.00006 0.00116
F10 0.00406 -0.00227 0.00349
F11 -0.00070 0.00298 0.00051
F12 0.00226 -0.00193 -0.00343
F13 0.00130 -0.00732 -0.00004
F14 -0.00214 -0.00260 0.00120
F15 -0.00062 0.00298 -0.00412
F16 -0.00043 0.00022 -0.00067
F17 -0.00314 0.00177 -0.00095
F18 -0.00216 -0.00403 -0.00289
F19 -0.00109 -0.00075 -0.00196
F20 -0.00425 0.00446 0.00487
F21 -0.01291 0.00243 0.00786
F22 -0.00076 0.00022 -0.00203
F23 -0.00048 -0.01490 0.00531
F24 0.03651 -0.06132 -0.03348
F25 0.00030 0.00174 -0.01014
F26 -0.00026 -0.00792 0.00026
F27 0.00024 0.00375 0.00403
F28 0.00659 0.00388 -0.00682
Mg1 0.00492 -0.01342 -0.00533
Mg2 -0.00079 -0.00857 0.00034
Mg3 -0.00590 -0.00159 0.00292
Mg4 -0.00069 0.00290 0.00761
Mg5 0.00372 -0.00187 0.01960
Zn1 0.00529 -0.03607 -0.00203
Zn2 0.00131 -0.00247 0.00357
Zn3 0.00003 -0.00015 -0.00332
Zn4 -0.00612 0.01242 -0.01317
Zn5 0.00205 -0.00487 -0.00465
Zn6 -0.00018 0.00263 0.00851
Zn7 -0.01704 -0.02359 0.00153
Zn8 0.00233 0.01949 0.00509
Sn1 0.01393 -0.00232 -0.00665
Sn2 -0.00055 -0.00075 -0.00722
Sn3 0.00412 -0.00093 0.01456
Sn4 0.00632 0.13682 0.02141
Sn5 -0.00338 0.01182 -0.00222

Sn4 moved by 0.00008 0.00494 0.01416
O1 -0.00913 0.00641 0.02766
O2 -0.00060 -0.00390 -0.01189
O3 0.00124 -0.00187 0.00489
O4 -0.00120 0.00384 -0.00468
F1 -0.00217 -0.00507 0.00099
F2 0.00049 -0.00133 -0.00402
F3 0.00089 -0.00006 0.00193
F4 0.00058 -0.00148 -0.00145
F5 -0.00025 -0.00147 0.00308
F6 -0.00067 0.00164 -0.00169
F7 0.00073 0.00259 0.00672
F8 -0.00063 -0.00261 0.00119
F9 -0.00087 -0.00134 -0.00260
F10 -0.00401 0.00189 -0.00116
F11 -0.00108 -0.00072 -0.00086
F12 0.00324 0.00151 -0.00543
F13 -0.00274 0.00200 0.00038
F14 -0.00258 -0.00065 -0.00309
F15 -0.00034 0.00108 -0.00229
F16 0.00037 0.00054 -0.00543
F17 -0.00040 -0.00283 0.00537
F18 -0.00078 0.00008 -0.00413
F19 -0.00143 0.00165 -0.00730
F20 -0.00010 -0.00376 -0.00285
F21 -0.01233 0.00083 0.00478
F22 0.00003 0.00054 -0.00146
F23 0.01614 -0.00929 0.02938
F24 -0.04120 0.06060 0.04990
F25 0.00173 0.00156 -0.00138
F26 0.00068 -0.00027 0.00148
F27 -0.00595 -0.00490 -0.00240
F28 0.00067 0.00558 0.00671
Mg1 -0.00181 0.00318 -0.00191
Mg2 -0.00004 0.00316 0.00320
Mg3 -0.00054 -0.00183 -0.00684
Mg4 -0.00051 -0.00127 0.01057
Mg5 -0.00145 -0.01889 0.00940
Zn1 0.00171 0.02027 -0.01314
Zn2 0.00129 -0.00023 0.00536
Zn3 -0.00047 0.00019 0.00551
Zn4 0.02434 0.00968 -0.00168
Zn5 0.00435 0.00170 -0.00076
Zn6 -0.00051 0.00076 0.00816
Zn7 0.00425 0.00502 -0.01229
Zn8 -0.00160 -0.00713 -0.00342
Sn1 0.01362 0.00310 0.00421
Sn2 -0.00682 0.00895 0.01623
Sn3 -0.00033 -0.00633 0.00082
Sn4 0.01774 -0.07103 -0.12630
Sn5 0.00840 -0.00008 0.02252

Sn4 moved by -0.00008 -0.00494 -0.01416
O1 0.00594 -0.00651 -0.02608
O2 0.00227 0.00383 0.01188
O3 -0.00071 -0.00312 -0.00211
O4 -0.00048 -0.00403 0.00133
F1 0.00238 0.00576 -0.00172
F2 0.00086 0.00003 0.00351
F3 0.00106 0.00107 -0.00192
F4 -0.00055 0.00312 0.00029
F5 -0.00059 0.00149 -0.00181
F6 -0.00084 -0.00272 -0.00009
F7 -0.00052 -0.00426 -0.00827
F8 -0.00014 0.00303 -0.00247
F9 -0.00163 0.00127 0.00302
F10 0.00494 -0.00233 -0.00017
F11 -0.00035 0.00110 0.00080
F12 -0.00062 -0.00207 0.00433
F13 0.00314 -0.00335 -0.00202
F14 -0.00055 0.00093 0.00061
F15 -0.00031 -0.00188 0.00071
F16 0.00088 0.00383 0.00220
F17 -0.00165 0.00191 -0.00383
F18 -0.00114 -0.00202 0.00232
F19 0.00063 -0.00227 0.00747
F20 -0.00311 0.00394 0.00370
F21 -0.01237 0.00145 0.01065
F22 -0.00019 -0.00066 0.00156
F23 -0.01957 0.01177 -0.03790
F24 0.03981 -0.05373 -0.04674
F25 -0.00044 -0.00256 -0.00493
F26 -0.00221 -0.00177 -0.00621
F27 -0.00106 0.00266 0.00144
F28 0.00104 -0.00638 -0.00985
Mg1 0.00175 -0.00655 0.00115
Mg2 -0.00085 -0.00456 -0.00008
Mg3 0.00105 0.00484 0.00554
Mg4 -0.00017 0.00347 0.00004
Mg5 0.00014 0.02278 -0.00554
Zn1 0.00052 -0.02112 0.01196
Zn2 0.00067 0.00090 -0.00225
Zn3 0.00048 -0.00480 -0.00804
Zn4 -0.02669 -0.01140 0.00520
Zn5 0.00224 -0.00484 -0.00069
Zn6 0.00078 0.00470 0.00002
Zn7 -0.00373 -0.00208 0.00690
Zn8 0.00546 0.00634 0.00452
Sn1 0.01419 -0.00152 -0.01376
Sn2 0.00516 -0.01353 -0.01365
Sn3 -0.00048 0.01321 -0.00050
Sn4 -0.00958 0.06356 0.13052
Sn5 -0.00487 0.00312 -0.02101

Sn5 moved by 0.01500 0.00000 0.00000
O1 -0.00322 -0.00018 -0.00085
O2 0.04840 -0.01277 0.01779
O3 0.04914 -0.02951 -0.02993
O4 0.02102 -0.00964 -0.00039
F1 -0.00002 0.00076 0.00006
F2 -0.00380 0.00016 0.00268
F3 0.00076 0.00065 -0.00068
F4 0.00265 0.00151 -0.00179
F5 -0.00028 -0.00047 0.00096
F6 -0.00028 -0.00143 0.00042
F7 -0.00069 -0.00080 -0.00102
F8 -0.00037 0.00030 -0.00064
F9 -0.00410 0.00062 -0.00015
F10 0.00221 -0.00146 -0.00055
F11 -0.00249 0.00078 -0.00128
F12 0.00175 -0.00091 -0.00047
F13 0.00019 -0.00107 -0.00073
F14 0.01404 -0.00051 -0.00050
F15 -0.00069 -0.00138 0.00058
F16 0.00036 -0.00038 -0.00371
F17 -0.00026 0.00014 0.00065
F18 -0.01073 0.00373 -0.00136
F19 -0.00098 -0.00047 0.00032
F20 -0.00490 -0.00078 0.00077
F21 -0.01456 -0.00020 0.00676
F22 -0.00274 0.00105 -0.00010
F23 -0.00006 0.00035 -0.00232
F24 0.00062 0.00119 -0.00449
F25 0.00172 -0.00282 -0.00486
F26 -0.00133 -0.00182 0.00147
F27 -0.00007 -0.00023 -0.00049
F28 0.00164 -0.00079 -0.00171
Mg1 -0.00006 -0.00174 0.00035
Mg2 0.00007 -0.00019 -0.00195
Mg3 0.00025 0.00219 -0.00244
Mg4 -0.00049 0.00281 0.00585
Mg5 -0.00057 0.00290 0.00146
Zn1 0.00132 -0.00358 0.00068
Zn2 -0.00390 -0.01333 0.00588
Zn3 0.03871 -0.00311 0.00711
Zn4 -0.00009 -0.00109 0.00260
Zn5 0.00177 0.00858 -0.00873
Zn6 0.01403 0.01993 -0.00251
Zn7 0.00050 0.00166 -0.00127
Zn8 0.02381 -0.00447 -0.00717
Sn1 0.01720 -0.00291 -0.00377
Sn2 -0.01998 0.00791 0.00597
Sn3 -0.01104 -0.00882 0.00826
Sn4 -0.00482 0.00459 0.00698
Sn5 -0.14967 0.04507 0.00827

Sn5 moved by -0.01500 0.00000 0.00000
O1 -0.00029 -0.00002 0.00269
O2 -0.04494 0.01237 -0.01552
O3 -0.04796 0.02299 0.03057
O4 -0.02284 0.00920 -0.00297
F1 0.00016 -0.00009 -0.00071
F2 0.00515 -0.00142 -0.00331
F3 0.00126 0.00040 0.00067
F4 -0.00265 0.00008 0.00067
F5 -0.00055 0.00047 0.00031
F6 -0.00122 0.00032 -0.00215
F7 0.00090 -0.00087 -0.00048
F8 -0.00039 0.00011 -0.00062
F9 0.00154 -0.00077 0.00057
F10 -0.00130 0.00112 -0.00063
F11 0.00109 -0.00041 0.00127
F12 0.00088 0.00037 -0.00065
F13 0.00021 -0.00030 -0.00086
F14 -0.01581 0.00149 -0.00220
F15 0.00001 0.00059 -0.00214
F16 0.00097 0.00477 0.00046
F17 -0.00185 -0.00095 0.00090
F18 0.00873 -0.00568 -0.00051
F19 0.00018 -0.00015 -0.00017
F20 0.00169 0.00092 0.00005
F21 -0.01012 0.00246 0.00866
F22 0.00267 -0.00112 0.00014
F23 -0.00176 0.00122 -0.00374
F24 0.00053 0.00136 0.00587
F25 -0.00052 0.00187 -0.00155
F26 -0.00018 -0.00029 -0.00619
F27 -0.00695 -0.00199 -0.00052
F28 0.00005 0.00000 -0.00136
Mg1 0.00001 -0.00162 -0.00120
Mg2 -0.00095 -0.00120 0.00511
Mg3 0.00029 0.00085 0.00106
Mg4 -0.00024 -0.00062 0.00476
Mg5 -0.00072 0.00085 0.00236
Zn1 0.00094 0.00277 -0.00181
Zn2 0.00569 0.01409 -0.00282
Zn3 -0.03869 -0.00119 -0.00906
Zn4 -0.00208 -0.00064 0.00065
Zn5 0.00473 -0.01161 0.00725
Zn6 -0.01359 -0.01497 0.01095
Zn7 -0.00005 0.00100 -0.00417
Zn8 -0.02012 0.00363 0.00794
Sn1 0.01065 0.00459 -0.00574
Sn2 0.01820 -0.01251 -0.00367
Sn3 0.01015 0.01595 -0.00772
Sn4 0.00956 -0.00688 -0.00315
Sn5 0.14949 -0.04052 -0.00731

Sn5 moved by 0.00137 0.01494 0.00003
O1 0.00042 0.00271 -0.00110
O2 -0.00020 0.02231 -0.00628
O3 -0.03151 0.05567 0.03104
O4 -0.00242 0.03729 -0.01477
F1 0.00028 0.00133 -0.00174
F2 -0.00038 0.00821 -0.00140
F3 0.00235 -0.00070 -0.00314
F4 0.00088 0.00496 -0.00020
F5 -0.00060 -0.00203 0.00271
F6 0.00025 -0.00465 0.00327
F7 0.00013 -0.00135 0.00138
F8 -0.00028 -0.00204 0.00024
F9 -0.00629 -0.00588 0.00098
F10 -0.00214 0.00129 -0.00440
F11 -0.00122 0.00146 -0.00022
F12 0.00142 -0.00328 -0.00089
F13 0.00035 -0.00157 -0.00086
F14 -0.00552 0.00077 0.00015
F15 -0.00227 -0.00206 0.00553
F16 0.00048 0.00198 -0.00418
F17 -0.00198 -0.00039 -0.00331
F18 0.00592 0.01155 0.00003
F19 -0.00037 -0.00218 -0.00143
F20 -0.00396 -0.00335 0.00064
F21 -0.01280 -0.00426 0.00670
F22 0.00283 -0.00054 0.00136
F23 -0.00212 0.00081 -0.00571
F24 0.00042 0.00336 0.00653
F25 -0.00303 -0.00495 -0.00939
F26 -0.00153 0.00330 0.00202
F27 -0.00118 -0.00554 0.00203
F28 0.00068 -0.00006 0.00045
Mg1 -0.00032 -0.00078 0.00158
Mg2 0.00048 -0.00351 -0.00080
Mg3 -0.00006 0.00289 -0.00501
Mg4 -0.00093 0.00738 0.00664
Mg5 -0.00006 0.00527 0.00020
Zn1 0.00003 0.00276 -0.00701
Zn2 -0.01396 -0.00234 -0.02091
Zn3 0.01000 -0.01361 0.01239
Zn4 0.00002 -0.00089 0.00476
Zn5 0.00685 0.01422 -0.01395
Zn6 0.02403 0.00363 -0.00170
Zn7 0.00111 0.00211 0.00271
Zn8 -0.00454 -0.01681 -0.00040
Sn1 0.01471 0.01498 -0.00339
Sn2 0.00097 -0.00417 0.02156
Sn3 -0.01272 0.04845 0.02642
Sn4 0.00783 -0.01141 0.00453
Sn5 0.02997 -0.16028 -0.03365

Sn5 moved by -0.00137 -0.01494 -0.00003
O1 -0.00390 -0.00298 0.00282
O2 0.00165 -0.02227 0.00609
O3 0.03339 -0.06185 -0.03066
O4 0.00050 -0.04246 0.01332
F1 -0.00012 -0.00066 0.00111
F2 0.00171 -0.00959 0.00096
F3 -0.00037 0.00174 0.00317
F4 -0.00087 -0.00337 -0.00090
F5 -0.00024 0.00204 -0.00142
F6 -0.00176 0.00356 -0.00504
F7 0.00007 -0.00031 -0.00290
F8 -0.00048 0.00244 -0.00147
F9 0.00375 0.00586 -0.00058
F10 0.00299 -0.00163 0.00318
F11 -0.00020 -0.00111 0.00022
F12 0.00121 0.00275 -0.00026
F13 0.00004 0.00022 -0.00074
F14 0.00282 0.00000 -0.00281
F15 0.00163 0.00125 -0.00713
F16 0.00082 0.00247 0.00095
F17 -0.00010 -0.00045 0.00490
F18 -0.00808 -0.01348 -0.00189
F19 -0.00043 0.00156 0.00155
F20 0.00076 0.00351 0.00019
F21 -0.01191 0.00653 0.00870
F22 -0.00303 0.00037 -0.00130
F23 0.00029 0.00078 -0.00038
F24 0.00080 -0.00072 -0.00523
F25 0.00434 0.00394 0.00305
F26 -0.00003 -0.00535 -0.00674
F27 -0.00581 0.00330 -0.00297
F28 0.00102 -0.00071 -0.00353
Mg1 0.00028 -0.00258 -0.00247
Mg2 -0.00139 0.00220 0.00385
Mg3 0.00061 0.00012 0.00365
Mg4 0.00023 -0.00521 0.00402
Mg5 -0.00124 -0.00154 0.00366
Zn1 0.00218 -0.00364 0.00582
Zn2 0.01606 0.00317 0.02421
Zn3 -0.01002 0.00870 -0.01480
Zn4 -0.00216 -0.00084 -0.00147
Zn5 -0.00018 -0.01727 0.01241
Zn6 -0.02406 0.00192 0.00998
Zn7 -0.00067 0.00063 -0.00820
Zn8 0.00833 0.01605 0.00182
Sn1 0.01309 -0.01334 -0.00608
Sn2 -0.00263 -0.00060 -0.01896
Sn3 0.01221 -0.04237 -0.02645
Sn4 -0.00319 0.00916 -0.00057
Sn5 -0.02795 0.17005 0.03527

Sn5 moved by 0.00008 0.00494 0.01416
O1 -0.00032 -0.00188 -0.00320
O2 0.03719 -0.01067 0.03310
O3 -0.05088 0.04745 0.06276
O4 -0.00111 0.01085 0.01947
F1 0.00071 -0.00131 -0.00487
F2 -0.00114 0.00184 0.00156
F3 0.00066 -0.00109 -0.00177
F4 0.00162 0.00270 -0.00567
F5 -0.00032 0.00115 -0.00098
F6 -0.00065 0.00102 -0.00136
F7 -0.00013 0.00001 -0.00222
F8 -0.00042 0.00039 -0.00272
F9 -0.00601 -0.00081 0.00288
F10 -0.00151 -0.00180 -0.00672
F11 -0.00237 0.00170 -0.00480
F12 0.00180 -0.00235 -0.00061
F13 0.00031 -0.00135 -0.00372
F14 -0.00282 -0.00068 0.00878
F15 -0.00047 0.00153 -0.00079
F16 -0.00200 -0.00411 -0.00466
F17 -0.00094 -0.00321 -0.00166
F18 0.00402 0.00264 0.00867
F19 -0.00085 -0.00049 0.00033
F20 -0.00157 0.00045 0.00164
F21 -0.01176 -0.00122 0.00953
F22 -0.00023 0.00238 0.00486
F23 -0.00425 0.00114 -0.01008
F24 0.00377 0.00019 0.00435
F25 -0.00102 -0.00219 -0.00065
F26 -0.00014 0.00425 -0.00360
F27 -0.00339 -0.00120 0.00052
F28 0.00100 0.00140 -0.00336
Mg1 -0.00028 -0.00119 0.00677
Mg2 -0.00067 -0.00335 0.00715
Mg3 -0.00009 -0.00074 0.00313
Mg4 0.00015 0.00432 0.00512
Mg5 -0.00094 0.00055 0.00485
Zn1 0.00155 -0.00389 0.00066
Zn2 0.00340 -0.02168 0.00691
Zn3 0.01411 0.00279 -0.01116
Zn4 0.00137 0.00278 0.00925
Zn5 0.00254 -0.00242 -0.00417
Zn6 -0.00102 -0.00208 -0.00566
Zn7 0.00077 0.00492 0.00136
Zn8 -0.01636 -0.00709 0.00533
Sn1 0.01374 0.00523 -0.00853
Sn2 -0.00927 0.02471 0.04201
Sn3 0.00187 0.03831 -0.01024
Sn4 0.01315 -0.00285 0.02355
Sn5 0.01918 -0.08501 -0.17138

Sn5 moved by -0.00008 -0.00494 -0.01416
O1 -0.00316 0.00164 0.00494
O2 -0.03295 0.01015 -0.03039
O3 0.05532 -0.05678 -0.06479
O4 -0.00050 -0.01088 -0.02296
F1 -0.00056 0.00198 0.00423
F2 0.00246 -0.00316 -0.00200
F3 0.00133 0.00215 0.00177
F4 -0.00161 -0.00110 0.00452
F5 -0.00051 -0.00113 0.00224
F6 -0.00085 -0.00212 -0.00038
F7 0.00034 -0.00168 0.00070
F8 -0.00034 0.00004 0.00146
F9 0.00346 0.00081 -0.00249
F10 0.00245 0.00144 0.00557
F11 0.00094 -0.00132 0.00476
F12 0.00083 0.00180 -0.00051
F13 0.00008 -0.00002 0.00214
F14 -0.00043 0.00094 -0.01126
F15 -0.00019 -0.00233 -0.00074
F16 0.00327 0.00849 0.00142
F17 -0.00116 0.00241 0.00322
F18 -0.00604 -0.00459 -0.01053
F19 0.00005 -0.00013 -0.00016
F20 -0.00162 -0.00028 -0.00084
F21 -0.01295 0.00353 0.00590
F22 0.00007 -0.00251 -0.00478
F23 0.00247 0.00041 0.00407
F24 -0.00269 0.00250 -0.00324
F25 0.00230 0.00119 -0.00580
F26 -0.00142 -0.00640 -0.00116
F27 -0.00363 -0.00101 -0.00152
F28 0.00070 -0.00221 0.00028
Mg1 0.00025 -0.00219 -0.00763
Mg2 -0.00024 0.00198 -0.00406
Mg3 0.00064 0.00378 -0.00450
Mg4 -0.00086 -0.00213 0.00548
Mg5 -0.00036 0.00322 -0.00104
Zn1 0.00068 0.00305 -0.00176
Zn2 -0.00143 0.02228 -0.00389
Zn3 -0.01409 -0.00742 0.00849
Zn4 -0.00354 -0.00451 -0.00600
Zn5 0.00402 -0.00077 0.00285
Zn6 0.00144 0.00764 0.01379
Zn7 -0.00034 -0.00225 -0.00679
Zn8 0.02039 0.00642 -0.00398
Sn1 0.01407 -0.00368 -0.00098
Sn2 0.00748 -0.02869 -0.03852
Sn3 -0.00265 -0.03168 0.01089
Sn4 -0.00872 0.00062 -0.02004
Sn5 -0.02224 0.09252 0.17397
```

### The modes' shifts

Each relaxed mode's eigenvector was applied to the two cells' dynamical matrices, which gives its frequency in each to first order and keeps the modes paired. The bulk modulus from the two cells is 1.4140/0.02400 = 58.9 GPa. For the highest mode the slope is (598.67 − 593.47)/1.4140 = 3.68 cm⁻¹ per GPa, and its Grüneisen parameter, the modulus times the slope over the frequency, is 58.9 × 3.68/596.1 = 0.36. An error bar is half the difference between the slopes from squeezing and from stretching, so it holds both the noise and the curvature.

| cm⁻¹ | Symmetry | Squeezed | Stretched | Slope (cm⁻¹ per GPa) | Grüneisen parameter | Kinetic energy and motion |
| --- | --- | --- | --- | --- | --- | --- |
| 42.71 | A | 41.45 | 44.27 | -2.00 ± 0.30 | -2.75 | Sn 48%, Zn 23%, F 22% |
| 50.80 | A | 51.14 | 51.03 | 0.07 ± 0.42 | 0.09 | Zn 37%, Sn 32%, F 26% |
| 52.74 | A | 52.92 | 52.79 | 0.10 ± 0.17 | 0.11 | Sn 55%, Zn 21%, F 20% |
| 56.53 | A | 57.51 | 56.05 | 1.03 ± 0.31 | 1.07 | Sn 64%, Zn 21% |
| 61.19 | A | 62.21 | 60.63 | 1.12 ± 0.28 | 1.08 | Sn 54%, F 22%, Zn 18% |
| 62.82 | A | 64.21 | 62.55 | 1.18 ± 0.75 | 1.11 | Sn 47%, Zn 28%, F 20% |
| 67.70 | A | 68.07 | 67.62 | 0.32 ± 0.20 | 0.28 | Sn 52%, Zn 27%, F 16% |
| 73.19 | A | 74.78 | 73.39 | 0.98 ± 1.23 | 0.79 | Zn 41%, Sn 40% |
| 76.03 | A | 77.13 | 75.92 | 0.86 ± 0.68 | 0.66 | Sn 50%, F 22%, Zn 22% |
| 77.54 | A | 78.50 | 76.82 | 1.19 ± 0.12 | 0.91 | Sn 50%, F 30% |
| 81.98 | A | 82.64 | 81.49 | 0.81 ± 0.09 | 0.59 | Sn 46%, Zn 37% |
| 83.43 | A | 84.62 | 82.61 | 1.42 ± 0.20 | 1.00 | Sn 36%, F 33%, Zn 27% |
| 84.58 | A | 86.19 | 83.66 | 1.78 ± 0.42 | 1.24 | Zn 38%, Sn 30%, F 25% |
| 90.13 | A | 91.16 | 89.42 | 1.23 ± 0.17 | 0.80 | Zn 35%, Sn 32%, F 24% |
| 93.10 | A | 93.99 | 92.62 | 0.97 ± 0.25 | 0.61 | Zn 41%, Sn 31%, F 21% |
| 93.46 | A | 94.28 | 92.80 | 1.05 ± 0.07 | 0.66 | Zn 34%, Sn 33%, F 27% |
| 98.87 | A | 101.56 | 97.71 | 2.72 ± 0.97 | 1.62 | Sn 42%, Zn 30%, F 22% |
| 101.54 | A | 103.22 | 100.11 | 2.20 ± 0.09 | 1.28 | Zn 41%, Sn 27%, F 27% |
| 106.82 | A | 107.74 | 106.31 | 1.01 ± 0.26 | 0.56 | F 42%, Zn 31%, Sn 22% |
| 109.46 | A | 110.37 | 108.89 | 1.05 ± 0.21 | 0.57 | Zn 45%, F 24%, Sn 24% |
| 114.14 | A | 115.32 | 113.26 | 1.46 ± 0.16 | 0.75 | F 49%, Zn 35% |
| 115.77 | A | 116.45 | 115.34 | 0.79 ± 0.15 | 0.40 | F 57%, Sn 21% |
| 116.29 | A | 117.25 | 115.53 | 1.22 ± 0.10 | 0.62 | Zn 41%, F 35%, Sn 16% |
| 120.79 | A | 122.64 | 119.57 | 2.17 ± 0.37 | 1.06 | F 37%, Zn 30%, Sn 28% |
| 121.86 | A | 123.19 | 120.85 | 1.65 ± 0.15 | 0.80 | F 48%, Sn 28%, Zn 21% |
| 123.65 | A | 124.85 | 122.71 | 1.52 ± 0.13 | 0.72 | F 55%, Zn 31% |
| 128.13 | A | 130.00 | 126.54 | 2.45 ± 0.11 | 1.13 | F 55%, Sn 27% |
| 129.77 | A | 130.40 | 129.40 | 0.71 ± 0.15 | 0.32 | F 56%, Zn 28% |
| 132.42 | A | 133.77 | 131.28 | 1.76 ± 0.08 | 0.78 | F 60%, Zn 29% |
| 135.83 | A | 137.38 | 134.43 | 2.08 ± 0.03 | 0.90 | F 45%, Zn 35% |
| 136.53 | A | 138.73 | 134.76 | 2.81 ± 0.19 | 1.21 | F 59%, Zn 24% |
| 138.31 | A | 138.76 | 138.36 | 0.28 ± 0.35 | 0.12 | F 63%, Zn 25% |
| 140.65 | A | 141.34 | 140.23 | 0.79 ± 0.17 | 0.33 | F 74% |
| 142.46 | A | 144.02 | 141.08 | 2.08 ± 0.04 | 0.86 | F 56%, Zn 30% |
| 144.88 | A | 145.59 | 144.34 | 0.88 ± 0.09 | 0.36 | F 65%, Zn 24% |
| 147.78 | A | 148.86 | 147.00 | 1.32 ± 0.16 | 0.52 | F 78% |
| 151.45 | A | 152.85 | 150.28 | 1.82 ± 0.08 | 0.71 | F 69%, Zn 18% |
| 152.87 | A | 153.43 | 152.37 | 0.75 ± 0.02 | 0.29 | F 67%, Zn 19% |
| 154.81 | A | 155.75 | 154.05 | 1.20 ± 0.08 | 0.46 | F 73%, Zn 21% |
| 159.65 | A | 160.10 | 159.29 | 0.58 ± 0.05 | 0.21 | F 59%, Zn 27% |
| 160.11 | A | 161.14 | 159.24 | 1.34 ± 0.06 | 0.49 | F 64%, Zn 26% |
| 162.47 | A | 164.46 | 160.85 | 2.55 ± 0.17 | 0.93 | F 64%, Zn 27% |
| 163.07 | A | 164.58 | 161.66 | 2.06 ± 0.02 | 0.74 | F 52%, Zn 36% |
| 165.03 | A | 165.97 | 164.31 | 1.17 ± 0.10 | 0.42 | F 62% |
| 169.46 | A | 170.45 | 168.53 | 1.36 ± 0.02 | 0.47 | F 69%, Zn 18% |
| 170.90 | A | 171.85 | 170.07 | 1.26 ± 0.04 | 0.43 | F 51%, Zn 31% |
| 172.36 | A | 173.55 | 171.32 | 1.57 ± 0.04 | 0.54 | F 50%, Zn 30% |
| 175.16 | A | 176.89 | 173.73 | 2.23 ± 0.12 | 0.75 | F 62%, Zn 26% |
| 176.03 | A | 177.57 | 174.78 | 1.98 ± 0.13 | 0.66 | F 59%, Zn 28% |
| 179.74 | A | 181.43 | 178.26 | 2.24 ± 0.05 | 0.74 | F 59%, Zn 22% |
| 183.40 | A | 184.85 | 182.08 | 1.96 ± 0.01 | 0.63 | F 63%, Zn 15% |
| 185.56 | A | 186.95 | 184.52 | 1.72 ± 0.19 | 0.55 | F 74% |
| 186.97 | A | 188.14 | 186.04 | 1.49 ± 0.10 | 0.47 | F 73%, Zn 16% |
| 188.95 | A | 189.92 | 188.15 | 1.26 ± 0.07 | 0.39 | F 70% |
| 190.04 | A | 192.30 | 187.98 | 3.05 ± 0.01 | 0.95 | F 68%, Zn 25% |
| 197.31 | A | 199.55 | 195.43 | 2.91 ± 0.14 | 0.87 | F 72%, Zn 17% |
| 199.29 | A | 200.16 | 198.58 | 1.12 ± 0.07 | 0.33 | F 70%, Zn 17% |
| 200.67 | A | 201.53 | 200.08 | 1.03 ± 0.16 | 0.30 | F 66%, Zn 20% |
| 201.68 | A | 203.72 | 199.71 | 2.84 ± 0.07 | 0.83 | F 57%, Zn 28% |
| 204.93 | A | 206.45 | 203.62 | 2.01 ± 0.07 | 0.58 | Zn 47%, F 43% |
| 206.43 | A | 206.95 | 206.02 | 0.66 ± 0.05 | 0.19 | F 57%, Zn 34% |
| 210.11 | A | 210.81 | 209.61 | 0.84 ± 0.11 | 0.24 | F 64%, Zn 20% |
| 211.15 | A | 213.29 | 209.14 | 2.93 ± 0.03 | 0.82 | F 64%, Zn 24% |
| 217.55 | A | 219.15 | 216.11 | 2.15 ± 0.02 | 0.58 | F 56%, Zn 21%, Sn 19% |
| 221.46 | A | 222.41 | 220.71 | 1.20 ± 0.10 | 0.32 | F 69%, Zn 20% |
| 223.19 | A | 223.82 | 222.67 | 0.81 ± 0.05 | 0.21 | F 64%, Zn 19% |
| 225.33 | A | 227.30 | 223.63 | 2.59 ± 0.08 | 0.68 | F 68%, Zn 15% |
| 226.95 | A | 228.12 | 225.94 | 1.54 ± 0.05 | 0.40 | F 72% |
| 229.72 | A | 231.70 | 227.87 | 2.70 ± 0.03 | 0.69 | F 67%, Zn 22% |
| 234.60 | A | 237.27 | 232.05 | 3.69 ± 0.08 | 0.93 | F 68%, Zn 19% |
| 239.27 | A | 241.74 | 236.96 | 3.37 ± 0.04 | 0.83 | F 72% |
| 242.55 | A | 243.28 | 242.03 | 0.88 ± 0.11 | 0.21 | F 72% |
| 244.43 | A | 246.20 | 242.77 | 2.43 ± 0.03 | 0.59 | F 58%, Zn 28% |
| 245.47 | A | 247.53 | 243.51 | 2.85 ± 0.05 | 0.68 | F 66%, Zn 23% |
| 246.35 | A | 247.14 | 245.72 | 1.00 ± 0.08 | 0.24 | F 55%, Zn 29% |
| 248.56 | A | 249.31 | 247.96 | 0.95 ± 0.07 | 0.23 | F 76% |
| 253.90 | A | 256.87 | 251.13 | 4.06 ± 0.04 | 0.94 | F 78% |
| 258.17 | A | 260.73 | 255.70 | 3.55 ± 0.09 | 0.81 | F 80% |
| 260.96 | A | 263.88 | 258.17 | 4.04 ± 0.08 | 0.91 | F 76% |
| 263.46 | A | 265.34 | 261.72 | 2.56 ± 0.01 | 0.57 | F 61%, Zn 22% |
| 265.80 | A | 265.08 | 266.76 | -1.19 ± 0.22 | -0.26 | F 69% |
| 271.94 | A | 273.94 | 270.00 | 2.78 ± 0.08 | 0.60 | F 69% |
| 274.55 | A | 276.02 | 273.33 | 1.90 ± 0.10 | 0.41 | F 63%, Mg 19% |
| 277.92 | A | 280.23 | 275.80 | 3.13 ± 0.01 | 0.66 | F 71% |
| 283.14 | A | 283.39 | 282.97 | 0.30 ± 0.05 | 0.06 | F 77% |
| 285.65 | A | 287.51 | 284.48 | 2.14 ± 0.40 | 0.44 | F 77% |
| 288.00 | A | 287.36 | 289.27 | -1.35 ± 0.52 | -0.28 | F 77% |
| 288.58 | A | 290.40 | 287.04 | 2.38 ± 0.10 | 0.49 | F 76% |
| 292.12 | A | 295.34 | 289.08 | 4.43 ± 0.06 | 0.89 | F 83% |
| 298.27 | A | 301.46 | 295.31 | 4.35 ± 0.03 | 0.86 | F 75% |
| 302.96 | A | 306.35 | 299.78 | 4.65 ± 0.05 | 0.90 | F 71% |
| 307.73 | A | 313.19 | 302.68 | 7.43 ± 0.04 | 1.42 | F 80%; stretches Zn–F |
| 310.52 | A | 312.13 | 309.62 | 1.78 ± 0.43 | 0.34 | F 65%, Mg 16% |
| 311.61 | A | 314.68 | 308.73 | 4.21 ± 0.05 | 0.80 | F 62%, Mg 20% |
| 314.64 | A | 316.80 | 312.77 | 2.85 ± 0.09 | 0.53 | F 71% |
| 317.79 | A | 319.75 | 315.92 | 2.71 ± 0.05 | 0.50 | F 71% |
| 319.41 | A | 321.62 | 317.70 | 2.78 ± 0.24 | 0.51 | F 76%; stretches Zn–F |
| 326.53 | A | 329.65 | 323.55 | 4.31 ± 0.09 | 0.78 | F 72% |
| 328.76 | A | 331.42 | 326.48 | 3.49 ± 0.12 | 0.63 | F 77% |
| 334.70 | A | 337.51 | 332.11 | 3.82 ± 0.01 | 0.67 | F 71%, O 16% |
| 339.07 | A | 341.77 | 336.51 | 3.72 ± 0.06 | 0.65 | F 67%, Mg 18% |
| 342.30 | A | 345.98 | 338.72 | 5.13 ± 0.15 | 0.88 | F 78% |
| 350.92 | A | 355.56 | 346.32 | 6.53 ± 0.25 | 1.10 | F 71% |
| 352.44 | A | 356.60 | 348.37 | 5.82 ± 0.19 | 0.97 | F 71%; stretches Zn–F |
| 361.86 | A | 364.55 | 359.31 | 3.70 ± 0.06 | 0.60 | F 43%, Mg 28%, O 23% |
| 362.42 | A | 365.12 | 359.70 | 3.84 ± 0.18 | 0.62 | F 76% |
| 365.53 | A | 369.02 | 362.11 | 4.89 ± 0.16 | 0.79 | F 58%, Mg 30%; stretches Mg–F |
| 371.22 | A | 374.19 | 368.33 | 4.15 ± 0.12 | 0.66 | F 60%, Mg 27% |
| 376.80 | A | 382.82 | 370.73 | 8.55 ± 0.40 | 1.34 | F 68%, Mg 21%; stretches Zn–F and Mg–F |
| 382.41 | A | 385.99 | 378.83 | 5.06 ± 0.22 | 0.78 | Mg 50%, F 35% |
| 386.10 | A | 388.82 | 383.49 | 3.77 ± 0.08 | 0.57 | F 62%, Mg 23%; stretches Mg–F |
| 395.02 | A | 397.64 | 392.46 | 3.67 ± 0.11 | 0.55 | F 58%, Mg 31%; stretches Mg–F |
| 396.82 | A | 402.24 | 391.48 | 7.61 ± 0.26 | 1.13 | F 58%, Mg 33%; stretches Mg–F |
| 397.08 | A | 403.29 | 390.93 | 8.74 ± 0.32 | 1.30 | F 65%, Mg 23%; stretches Mg–F |
| 403.53 | A | 408.96 | 398.18 | 7.63 ± 0.27 | 1.11 | F 52%, O 27%, Mg 15% |
| 405.64 | A | 408.36 | 402.86 | 3.89 ± 0.22 | 0.56 | F 59%, Mg 25% |
| 409.92 | A | 416.19 | 403.72 | 8.82 ± 0.32 | 1.27 | F 63%, Mg 20%; stretches Mg–F |
| 414.12 | A | 416.63 | 411.62 | 3.54 ± 0.15 | 0.50 | F 49%, Mg 42% |
| 421.65 | A | 425.91 | 417.42 | 6.01 ± 0.24 | 0.84 | F 45%, O 38% |
| 427.82 | A | 432.70 | 422.97 | 6.88 ± 0.27 | 0.95 | F 43%, Mg 33%, O 20%; stretches Mg–F |
| 430.61 | A | 436.10 | 425.10 | 7.78 ± 0.35 | 1.06 | F 54%, Mg 24%, O 19%; stretches Mg–F |
| 435.30 | A | 441.63 | 428.75 | 9.11 ± 0.54 | 1.23 | F 69%, Mg 17%; stretches Zn–F and Mg–F |
| 437.07 | A | 441.64 | 432.46 | 6.49 ± 0.31 | 0.88 | F 53%, O 26%, Mg 17%; stretches Mg–F and Zn–F |
| 438.55 | A | 442.99 | 433.99 | 6.36 ± 0.36 | 0.85 | F 65%, Mg 17%; stretches Mg–F and Zn–F |
| 444.38 | A | 447.89 | 440.78 | 5.03 ± 0.28 | 0.67 | F 67%; stretches Zn–F |
| 447.44 | A | 452.03 | 442.78 | 6.54 ± 0.32 | 0.86 | F 65%, O 18%; stretches Mg–F and Zn–F |
| 452.46 | A | 454.56 | 450.29 | 3.02 ± 0.19 | 0.39 | F 63%, O 22%; stretches Zn–F |
| 458.13 | A | 462.29 | 453.95 | 5.90 ± 0.26 | 0.76 | F 68%, O 16%; stretches Zn–F and Mg–F |
| 461.87 | A | 465.94 | 457.72 | 5.81 ± 0.30 | 0.74 | F 65%; stretches Mg–F and Zn–F |
| 465.33 | A | 470.19 | 460.53 | 6.83 ± 0.24 | 0.86 | F 65%, O 20%; stretches Mg–F and Zn–F |
| 468.30 | A | 472.07 | 464.61 | 5.28 ± 0.17 | 0.66 | F 65%; stretches Zn–F |
| 472.94 | A | 476.01 | 469.90 | 4.32 ± 0.16 | 0.54 | F 47%, O 39% |
| 484.35 | A | 488.27 | 480.44 | 5.54 ± 0.22 | 0.67 | F 68%, Mg 16%; stretches Mg–F and Zn–F |
| 496.60 | A | 500.23 | 493.03 | 5.09 ± 0.18 | 0.60 | F 79%; stretches Zn–F and Mg–F |
| 501.96 | A | 506.27 | 497.64 | 6.10 ± 0.27 | 0.72 | F 55%, O 25%, Mg 16%; stretches Mg–F |
| 505.75 | A | 509.31 | 502.15 | 5.06 ± 0.24 | 0.59 | F 64%, O 21%; stretches Mg–F and Zn–F |
| 507.13 | A | 511.63 | 502.65 | 6.35 ± 0.26 | 0.74 | F 65%, O 17%; stretches Mg–F |
| 508.34 | A | 512.83 | 503.82 | 6.37 ± 0.30 | 0.74 | F 64%, O 16%, Mg 16%; stretches Mg–F and Zn–F |
| 517.78 | A | 522.99 | 512.50 | 7.41 ± 0.36 | 0.84 | F 63%, Mg 28%; stretches Mg–F |
| 521.42 | A | 526.12 | 516.68 | 6.68 ± 0.33 | 0.75 | F 56%, O 29% |
| 528.66 | A | 532.10 | 525.17 | 4.90 ± 0.24 | 0.55 | F 48%, Mg 35%; stretches Mg–F |
| 530.52 | A | 534.91 | 526.06 | 6.26 ± 0.31 | 0.70 | F 50%, O 30%, Mg 16%; stretches Mg–F and Zn–F |
| 533.76 | A | 540.96 | 526.62 | 10.14 ± 0.39 | 1.12 | F 50%, Mg 45%; stretches Mg–F |
| 547.51 | A | 552.37 | 542.64 | 6.88 ± 0.30 | 0.74 | O 52%, F 28% |
| 572.28 | A | 572.75 | 571.66 | 0.77 ± 0.15 | 0.08 | O 83% |
| 591.35 | A | 595.00 | 587.64 | 5.21 ± 0.27 | 0.52 | O 83% |
| 596.14 | A | 598.67 | 593.47 | 3.68 ± 0.26 | 0.36 | O 83% |

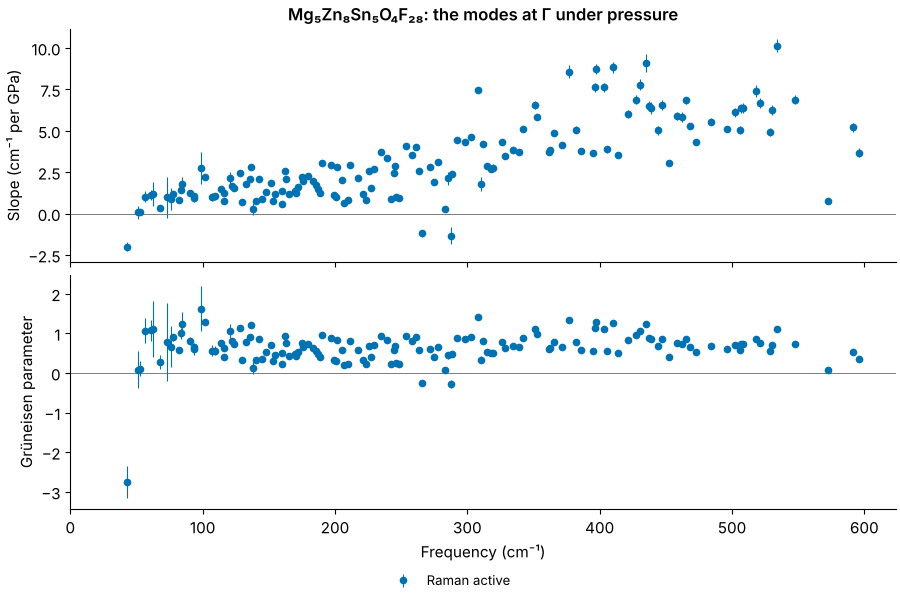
The slope with pressure (top) and the Grüneisen parameter (bottom) of each mode at Γ of polymorph F1 of Mg5Zn8Sn5O4F28. An error bar is half the difference between the slopes from squeezing and from stretching.

The error bars are numerical, and rounded up. They leave out the functional's own error, which is usually the larger, and all effects of temperature.

```
Our DFT code, r²SCAN+rVV10, the forces in the squeezed cell: 50 atoms (P1 at rest), 4×3×3 k-points, 500 eV, 5 s (median of 301 runs) on one NVIDIA GB200 GPU
Our DFT code, r²SCAN+rVV10, the forces in the stretched cell: 50 atoms (P1 at rest), 4×3×3 k-points, 500 eV, 5 s (median of 301 runs) on one NVIDIA GB200 GPU
```

